# Simulated properties of K6CaPbSe4O12F2, polymorph F1 (part 2 of 4)

The nominal charges in K6CaPbSe4O12F2 are K +1, Ca +2, Pb +2, Se +4, O -2 and F -1. A structure search gave the polymorphs and their orderings their names. “The learned potential” is the interatomic potential of that search. PET-MAD and PET-OMat are open learned potentials, and are named wherever they're used. Our DFT code, like VASP, is a plane-wave DFT code. These logs supplement a report on the compound, whose other calculations supply the inputs that aren't derived here.

F1-1, one ordering of polymorph F1, as relaxed in r²SCAN+rVV10 with no U, in fractional coordinates:
P1; a 7.346, b 8.725, c 14.717, α 77.1, β 80.5, γ 75.0
K 0.511 0.000 0.991
K 0.654 0.314 0.587
K 0.008 0.015 0.735
K 0.195 0.316 0.822
K 0.513 0.984 0.743
K 0.360 0.667 0.896
K 0.512 0.995 0.492
K 0.371 0.679 0.394
K 0.668 0.331 0.083
K 0.025 0.981 0.242
K 0.830 0.681 0.158
K 0.521 0.013 0.240
Ca 0.012 0.999 0.989
Ca 0.012 0.997 0.489
Pb 0.836 0.655 0.662
Pb 0.192 0.342 0.316
Se 0.858 0.665 0.913
Se 0.169 0.342 0.563
Se 0.333 0.658 0.649
Se 0.690 0.344 0.828
Se 0.169 0.335 0.067
Se 0.336 0.656 0.150
Se 0.698 0.335 0.331
Se 0.858 0.648 0.417
O 0.045 0.224 0.533
O 0.294 0.216 0.648
O 0.345 0.355 0.979
O 0.734 0.712 0.817
O 0.165 0.638 0.742
O 0.896 0.848 0.915
O 0.602 0.204 0.799
O 0.841 0.238 0.908
O 0.850 0.379 0.729
O 0.236 0.838 0.583
O 0.682 0.644 0.001
O 0.497 0.710 0.699
O 0.124 0.156 0.062
O 0.295 0.278 0.162
O 0.342 0.359 0.470
O 0.729 0.771 0.333
O 0.174 0.618 0.248
O 0.981 0.770 0.444
O 0.531 0.297 0.277
O 0.788 0.148 0.392
O 0.868 0.357 0.239
O 0.185 0.761 0.070
O 0.689 0.631 0.511
O 0.418 0.798 0.181
F 0.250 0.994 0.874
F 0.776 0.991 0.607
F 0.251 0.005 0.372
F 0.776 0.003 0.105
K has 6 to 10 O/F at 2.49–3.40 Å (uncounted ones from 3.33); Ca has 6 O/F at 2.22–2.32 Å; Pb has 5 O at 2.37–2.81 Å (uncounted ones from 2.80, among them F); Se has 3 O at 1.68–1.74 Å.
By those neighbours, the K polyhedra share corners, edges and faces with one another and form a three-dimensional network; no two Ca share an anion; no two Pb share an anion; no two Se share an anion. All the bonds between cations and anions together form a three-dimensional network.

A calculation below may use another cell or other axes, or relax the structure again.

## Vibrations at the zone centre, in DFT: polymorph F1 of K6CaPbSe4O12F2

The state of this polymorph that was run is F1-1.

### The relaxed cell

Frequencies are curvatures of the energy at its minimum, and a low one moves a lot with a small error in the structure. So the cell and the atoms were relaxed again with the settings that give the forces: r²SCAN+rVV10 in our DFT code, with projector-augmented waves up to 500 eV and a mesh of 4×3×2 k-points through Γ. All the runs here are without spin polarisation or spin–orbit coupling. Our DFT code's steps follow, between which the energy can also shift slightly as the basis follows the cell. The aim was forces under 0.004 eV/Å and stresses under 0.01 GPa.

| Step | Energy above the lowest (meV/atom) | Largest force component (eV/Å) | Pressure (GPa) |
| --- | --- | --- | --- |
| 1 | 0.120 | 0.1649 | -0.246 |
| 2 | 0.059 | 0.0673 | -0.095 |
| 3 | 0.022 | 0.0281 | -0.035 |
| 4 | 0.018 | 0.0418 | -0.016 |
| 5 | 0.014 | 0.0150 | -0.005 |
| 6 | 0.014 | 0.0265 | 0.013 |
| 7 | 0.010 | 0.0151 | 0.008 |
| 8 | 0.009 | 0.0090 | -0.004 |
| 9 | 0.007 | 0.0123 | -0.005 |
| 10 | 0.005 | 0.0331 | -0.009 |
| 11 | 0.004 | 0.0276 | -0.007 |
| 12 | 0.003 | 0.0115 | -0.003 |
| 13 | 0.002 | 0.0096 | -0.002 |
| 14 | 0.001 | 0.0102 | -0.003 |
| 15 | 0.001 | 0.0050 | 0.001 |
| 16 | 0.000 | 0.0032 | 0.002 |
| 17 | 0.000 | 0.0023 | 0.000 |
| 18 | 0.005 | 0.0023 | 0.000 |

The volume went from 16.961 to 16.947 Å³ per atom. The total energy at rest is -2051.7322 eV per atom, which compares only with runs of the same build and settings. The space group is P1 and the point group 1. The gap on this mesh is 4.47 eV. The primitive cell that it returned, averaged over that symmetry, has these vectors, as rows in Å. They fix the Cartesian axes x, y and z of every tensor below:

```
 7.3459   0.0150   0.0019
 2.2801   8.4257   0.0171
 2.4471   2.7898  14.2517
```

| Atom | Fractional coordinates in the primitive cell |
| --- | --- |
| O1 | 0.05052 0.21992 0.53698 |
| O2 | 0.30075 0.22046 0.64724 |
| O3 | 0.34407 0.35224 0.97833 |
| O4 | 0.73665 0.70987 0.81745 |
| O5 | 0.16754 0.64120 0.74164 |
| O6 | 0.89753 0.84683 0.91412 |
| O7 | 0.60776 0.20095 0.80045 |
| O8 | 0.84326 0.24056 0.90880 |
| O9 | 0.85109 0.37970 0.72949 |
| O10 | 0.24122 0.83241 0.57914 |
| O11 | 0.68259 0.64462 0.00097 |
| O12 | 0.49852 0.71376 0.69750 |
| O13 | 0.12724 0.15107 0.06429 |
| O14 | 0.29054 0.28446 0.16184 |
| O15 | 0.33828 0.36289 0.46918 |
| O16 | 0.72543 0.77338 0.33217 |
| O17 | 0.17503 0.61661 0.24926 |
| O18 | 0.97616 0.77547 0.44182 |
| O19 | 0.52856 0.28493 0.28057 |
| O20 | 0.78523 0.16078 0.39902 |
| O21 | 0.86064 0.35512 0.23802 |
| O22 | 0.18287 0.75657 0.07008 |
| O23 | 0.68945 0.63175 0.51041 |
| O24 | 0.41762 0.79638 0.17872 |
| F1 | 0.25130 0.99431 0.87462 |
| F2 | 0.77943 0.98801 0.60835 |
| F3 | 0.24771 0.00780 0.37088 |
| F4 | 0.77507 0.00203 0.10446 |
| K1 | 0.51276 0.99853 0.98986 |
| K2 | 0.65811 0.31358 0.58488 |
| K3 | 0.01123 0.01429 0.73501 |
| K4 | 0.19671 0.31717 0.82127 |
| K5 | 0.51555 0.98418 0.74374 |
| K6 | 0.36104 0.66644 0.89578 |
| K7 | 0.51311 0.99725 0.49026 |
| K8 | 0.36852 0.68174 0.39458 |
| K9 | 0.66590 0.33011 0.08331 |
| K10 | 0.01711 0.98189 0.24373 |
| K11 | 0.82962 0.67912 0.15803 |
| K12 | 0.51288 0.01170 0.23630 |
| Ca1 | 0.01287 0.99841 0.98940 |
| Ca2 | 0.01333 0.99764 0.48942 |
| Se1 | 0.85923 0.66395 0.91278 |
| Se2 | 0.17037 0.34324 0.56356 |
| Se3 | 0.33726 0.65693 0.64924 |
| Se4 | 0.69163 0.34328 0.82835 |
| Se5 | 0.16746 0.33284 0.06651 |
| Se6 | 0.33452 0.65382 0.15055 |
| Se7 | 0.69056 0.33830 0.33019 |
| Se8 | 0.85672 0.65148 0.41570 |
| Pb1 | 0.83759 0.65529 0.66235 |
| Pb2 | 0.18965 0.34076 0.31649 |

### Displaced cells and force constants

Each atom that symmetry doesn't relate to an earlier one was moved by 0.015 Å, in as many directions as its site's symmetry needs, and in both senses unless symmetry turns one into the other. That takes 312 cells, where there would be 312 without symmetry. Our DFT code returned these energies in eV (at zero smearing) and forces along x, y and z in eV/Å, with the shifts in Å:

```
at rest; energy -106690.072884
O1 0.00087 -0.00043 0.00156
O2 -0.00032 -0.00027 -0.00086
O3 0.00013 0.00030 -0.00038
O4 -0.00154 0.00075 -0.00163
O5 0.00116 0.00019 -0.00056
O6 0.00045 -0.00103 0.00008
O7 0.00193 0.00078 0.00104
O8 -0.00157 0.00046 -0.00124
O9 0.00124 0.00037 -0.00133
O10 -0.00013 0.00047 0.00024
O11 0.00003 -0.00076 -0.00047
O12 0.00054 -0.00006 0.00080
O13 -0.00012 0.00098 -0.00039
O14 -0.00034 0.00000 0.00072
O15 0.00078 0.00021 0.00039
O16 -0.00019 0.00063 0.00060
O17 -0.00076 -0.00064 0.00033
O18 0.00010 0.00120 -0.00106
O19 -0.00015 0.00079 0.00060
O20 0.00062 0.00146 -0.00076
O21 0.00008 -0.00010 0.00041
O22 0.00063 -0.00065 0.00073
O23 0.00006 0.00023 -0.00124
O24 -0.00130 -0.00114 -0.00094
F1 -0.00069 -0.00004 0.00205
F2 -0.00033 0.00049 -0.00055
F3 0.00103 -0.00047 -0.00003
F4 0.00057 0.00024 -0.00109
K1 -0.00011 -0.00013 -0.00005
K2 0.00029 0.00002 0.00025
K3 -0.00011 0.00015 0.00010
K4 -0.00036 0.00005 -0.00025
K5 0.00017 -0.00013 -0.00071
K6 0.00002 0.00038 0.00009
K7 0.00034 0.00038 -0.00069
K8 -0.00047 0.00042 -0.00025
K9 -0.00019 -0.00078 -0.00010
K10 -0.00030 -0.00042 -0.00005
K11 0.00022 0.00042 0.00005
K12 -0.00046 0.00043 0.00059
Ca1 0.00050 0.00083 -0.00013
Ca2 -0.00130 0.00001 -0.00013
Se1 0.00132 0.00081 0.00218
Se2 -0.00148 0.00069 -0.00095
Se3 -0.00170 -0.00131 -0.00038
Se4 -0.00097 -0.00171 0.00156
Se5 -0.00045 -0.00101 0.00029
Se6 0.00146 0.00142 0.00033
Se7 -0.00103 -0.00234 0.00012
Se8 0.00036 -0.00179 0.00180
Pb1 -0.00010 -0.00047 -0.00025
Pb2 0.00158 0.00017 -0.00048

O1 moved by 0.01500 0.00003 0.00000; energy -106690.070888
O1 -0.26858 -0.19941 -0.06561
O2 0.02705 0.00767 0.02454
O3 0.00014 0.00042 0.00008
O4 -0.00108 0.00048 -0.00115
O5 0.00099 0.00118 -0.00103
O6 0.00057 -0.00069 -0.00012
O7 0.00380 0.00113 0.00077
O8 -0.00177 0.00066 -0.00147
O9 0.00041 -0.00083 -0.00399
O10 -0.00350 0.00289 -0.00165
O11 -0.00001 -0.00072 -0.00020
O12 0.00021 0.00014 0.00071
O13 -0.00021 0.00094 -0.00005
O14 0.00007 -0.00027 0.00063
O15 0.02971 0.01957 -0.01696
O16 0.00097 -0.00024 0.00143
O17 -0.00101 -0.00084 0.00023
O18 0.00157 0.00588 -0.00039
O19 0.00155 0.00042 0.00107
O20 0.00875 -0.00091 0.00725
O21 -0.00141 -0.00114 0.00118
O22 0.00070 -0.00070 0.00096
O23 0.00051 -0.00178 -0.00126
O24 -0.00122 -0.00098 -0.00091
F1 -0.00117 -0.00052 0.00285
F2 0.00788 0.00699 -0.00472
F3 -0.00189 -0.00041 0.00159
F4 0.00054 0.00025 -0.00074
K1 -0.00028 -0.00010 -0.00033
K2 -0.00099 -0.00040 -0.00033
K3 0.00303 -0.00042 0.00316
K4 -0.00001 -0.00094 -0.00246
K5 -0.00247 0.00206 -0.00147
K6 0.00003 0.00046 -0.00010
K7 -0.00234 0.00300 0.00051
K8 -0.00109 -0.00197 0.00068
K9 -0.00023 -0.00075 -0.00034
K10 -0.00011 -0.00070 -0.00088
K11 0.00023 0.00037 -0.00025
K12 -0.00064 0.00044 0.00039
Ca1 0.00092 0.00088 -0.00065
Ca2 0.00804 0.00640 0.00181
Se1 0.00120 0.00048 0.00194
Se2 0.19076 0.15368 0.05088
Se3 -0.00169 -0.00391 0.00083
Se4 -0.00237 -0.00219 0.00326
Se5 -0.00013 -0.00103 -0.00025
Se6 0.00123 0.00142 0.00033
Se7 -0.00582 0.00395 -0.00480
Se8 0.00024 -0.00004 0.00143
Pb1 0.00133 -0.00261 0.00068
Pb2 0.00759 0.00276 0.00290

O1 moved by -0.01500 -0.00003 0.00000; energy -106690.070921
O1 0.25842 0.18471 0.06390
O2 -0.02704 -0.00769 -0.02548
O3 0.00012 0.00018 -0.00083
O4 -0.00199 0.00101 -0.00212
O5 0.00133 -0.00079 -0.00008
O6 0.00033 -0.00138 0.00027
O7 0.00009 0.00044 0.00134
O8 -0.00138 0.00025 -0.00099
O9 0.00210 0.00156 0.00131
O10 0.00322 -0.00186 0.00210
O11 0.00007 -0.00080 -0.00075
O12 0.00087 -0.00025 0.00090
O13 -0.00004 0.00102 -0.00072
O14 -0.00075 0.00028 0.00086
O15 -0.02731 -0.01828 0.01744
O16 -0.00135 0.00149 -0.00024
O17 -0.00053 -0.00047 0.00045
O18 -0.00138 -0.00352 -0.00173
O19 -0.00190 0.00115 0.00011
O20 -0.00759 0.00379 -0.00887
O21 0.00159 0.00092 -0.00039
O22 0.00055 -0.00059 0.00052
O23 -0.00037 0.00226 -0.00122
O24 -0.00139 -0.00131 -0.00096
F1 -0.00022 0.00044 0.00126
F2 -0.00862 -0.00614 0.00368
F3 0.00398 -0.00049 -0.00163
F4 0.00061 0.00022 -0.00144
K1 0.00006 -0.00016 0.00022
K2 0.00090 0.00069 0.00100
K3 -0.00329 0.00072 -0.00294
K4 -0.00069 0.00105 0.00197
K5 0.00282 -0.00230 0.00003
K6 0.00001 0.00029 0.00027
K7 0.00310 -0.00225 -0.00189
K8 0.00017 0.00280 -0.00118
K9 -0.00014 -0.00081 0.00014
K10 -0.00050 -0.00014 0.00078
K11 0.00020 0.00048 0.00035
K12 -0.00027 0.00042 0.00080
Ca1 0.00008 0.00079 0.00039
Ca2 -0.01070 -0.00686 -0.00224
Se1 0.00145 0.00115 0.00242
Se2 -0.18253 -0.13957 -0.04845
Se3 -0.00170 0.00127 -0.00158
Se4 0.00041 -0.00126 -0.00015
Se5 -0.00080 -0.00098 0.00082
Se6 0.00171 0.00142 0.00033
Se7 0.00377 -0.00863 0.00514
Se8 0.00045 -0.00353 0.00219
Pb1 -0.00154 0.00170 -0.00120
Pb2 -0.00439 -0.00239 -0.00392

O1 moved by 0.00392 0.01448 0.00003; energy -106690.070309
O1 -0.26185 -0.28718 -0.07985
O2 0.01037 -0.03274 0.01336
O3 -0.00019 0.00047 0.00044
O4 -0.00049 0.00097 0.00083
O5 0.00224 0.00216 -0.00270
O6 0.00101 -0.00012 -0.00032
O7 0.00294 0.00000 0.00104
O8 -0.00110 -0.00019 -0.00042
O9 -0.00103 0.00071 0.00054
O10 -0.00677 0.01682 -0.00781
O11 -0.00003 -0.00065 0.00032
O12 -0.00319 0.00073 -0.00023
O13 -0.00016 0.00085 0.00018
O14 0.00020 -0.00035 0.00095
O15 0.02366 -0.01074 -0.02754
O16 -0.00043 0.00219 0.00034
O17 -0.00125 -0.00187 0.00102
O18 0.00496 0.01337 0.00056
O19 0.00155 -0.00011 0.00077
O20 0.00989 -0.00438 0.00789
O21 -0.00132 -0.00141 0.00139
O22 0.00086 -0.00079 0.00133
O23 0.00049 0.00130 -0.00299
O24 -0.00142 -0.00078 -0.00058
F1 -0.00132 -0.00060 0.00256
F2 0.01080 0.00719 -0.00730
F3 -0.00225 0.00218 0.00762
F4 0.00049 0.00026 -0.00047
K1 -0.00016 -0.00005 -0.00053
K2 -0.00664 0.00471 0.00132
K3 0.00127 0.00101 0.00594
K4 -0.00045 -0.00061 -0.00292
K5 -0.00141 0.00174 -0.00054
K6 0.00021 0.00027 -0.00007
K7 0.00388 0.00035 -0.00086
K8 -0.00124 -0.00356 0.00134
K9 -0.00020 -0.00075 -0.00062
K10 -0.00069 -0.00092 -0.00143
K11 0.00021 0.00038 -0.00017
K12 -0.00007 0.00019 -0.00038
Ca1 0.00064 0.00126 -0.00086
Ca2 0.00788 0.01959 0.00591
Se1 0.00014 0.00010 0.00113
Se2 0.20460 0.27882 0.07751
Se3 0.00087 -0.00879 0.00683
Se4 -0.00103 -0.00055 0.00062
Se5 -0.00017 -0.00094 -0.00079
Se6 0.00152 0.00115 -0.00051
Se7 -0.00583 0.00529 -0.00409
Se8 -0.00119 -0.00460 0.00355
Pb1 0.00351 -0.00850 -0.00201
Pb2 0.00767 0.00718 0.00068

O1 moved by -0.00392 -0.01448 -0.00003; energy -106690.070392
O1 0.24582 0.27508 0.07804
O2 -0.01130 0.03152 -0.01508
O3 0.00045 0.00012 -0.00118
O4 -0.00257 0.00052 -0.00405
O5 0.00005 -0.00177 0.00165
O6 -0.00011 -0.00193 0.00048
O7 0.00092 0.00155 0.00103
O8 -0.00206 0.00111 -0.00206
O9 0.00352 -0.00007 -0.00324
O10 0.00660 -0.01605 0.00837
O11 0.00008 -0.00087 -0.00125
O12 0.00431 -0.00081 0.00188
O13 -0.00008 0.00112 -0.00095
O14 -0.00087 0.00037 0.00058
O15 -0.02191 0.01092 0.02806
O16 0.00004 -0.00096 0.00085
O17 -0.00030 0.00054 -0.00032
O18 -0.00488 -0.01119 -0.00276
O19 -0.00193 0.00171 0.00041
O20 -0.00872 0.00742 -0.00951
O21 0.00150 0.00121 -0.00060
O22 0.00039 -0.00050 0.00015
O23 -0.00038 -0.00090 0.00052
O24 -0.00120 -0.00152 -0.00130
F1 -0.00007 0.00053 0.00155
F2 -0.01164 -0.00625 0.00633
F3 0.00440 -0.00312 -0.00782
F4 0.00066 0.00021 -0.00171
K1 -0.00005 -0.00021 0.00043
K2 0.00716 -0.00472 -0.00084
K3 -0.00152 -0.00081 -0.00567
K4 -0.00026 0.00075 0.00242
K5 0.00176 -0.00205 -0.00088
K6 -0.00018 0.00048 0.00022
K7 -0.00316 0.00035 -0.00051
K8 0.00029 0.00443 -0.00181
K9 -0.00017 -0.00081 0.00042
K10 0.00009 0.00009 0.00135
K11 0.00022 0.00047 0.00027
K12 -0.00085 0.00067 0.00158
Ca1 0.00036 0.00040 0.00060
Ca2 -0.01195 -0.02251 -0.00731
Se1 0.00250 0.00153 0.00321
Se2 -0.18807 -0.26176 -0.07294
Se3 -0.00434 0.00615 -0.00769
Se4 -0.00091 -0.00287 0.00253
Se5 -0.00077 -0.00107 0.00134
Se6 0.00143 0.00171 0.00115
Se7 0.00377 -0.01000 0.00439
Se8 0.00197 0.00115 0.00003
Pb1 -0.00359 0.00763 0.00142
Pb2 -0.00445 -0.00689 -0.00180

O1 moved by 0.00249 0.00284 0.01452; energy -106690.071815
O1 -0.14407 -0.14118 -0.09674
O2 0.02952 0.00636 0.01222
O3 -0.00120 0.00058 0.00343
O4 -0.00038 0.00045 0.00081
O5 0.00148 0.00084 -0.00145
O6 0.00037 -0.00149 0.00180
O7 0.00275 0.00133 0.00270
O8 -0.00026 -0.00047 0.00168
O9 -0.00088 0.00398 0.00217
O10 -0.00288 0.00432 -0.00509
O11 -0.00111 -0.00071 0.00193
O12 -0.00052 0.00027 0.00021
O13 0.00071 0.00198 0.00145
O14 0.00196 0.00105 0.00847
O15 -0.00322 -0.02084 -0.02475
O16 0.00000 0.00055 -0.00036
O17 -0.00319 -0.00513 0.00460
O18 0.00188 0.00560 -0.00242
O19 -0.00189 0.00042 0.00054
O20 0.00743 0.00050 0.00326
O21 -0.00010 -0.00079 0.00190
O22 0.00183 -0.00183 0.00359
O23 0.00140 -0.00048 -0.00584
O24 -0.00211 -0.00138 0.00015
F1 -0.00075 -0.00048 0.00449
F2 0.00268 0.00135 -0.00624
F3 -0.00043 0.00321 0.00381
F4 0.00035 0.00032 0.00054
K1 0.00006 -0.00016 -0.00176
K2 -0.00358 0.00124 0.00504
K3 0.00167 0.00241 -0.00005
K4 -0.00055 -0.00115 -0.00348
K5 -0.00146 0.00238 -0.00201
K6 0.00014 0.00057 -0.00132
K7 0.00180 0.00011 0.00248
K8 -0.00078 -0.00096 0.00154
K9 0.00001 -0.00087 -0.00182
K10 -0.00071 -0.00094 -0.00124
K11 -0.00002 0.00071 -0.00113
K12 0.00006 -0.00021 -0.00047
Ca1 0.00011 0.00143 -0.00412
Ca2 0.00498 0.01181 0.01235
Se1 0.00132 0.00124 -0.00099
Se2 0.10506 0.12756 0.09092
Se3 -0.00146 -0.00496 0.00290
Se4 -0.00101 -0.00149 -0.00242
Se5 -0.00247 -0.00098 -0.00549
Se6 0.00286 0.00187 -0.00450
Se7 -0.00394 0.00226 -0.00204
Se8 -0.00119 -0.00038 0.00699
Pb1 0.00199 -0.00459 0.00133
Pb2 0.00773 0.00476 -0.00761

O1 moved by -0.00249 -0.00284 -0.01452; energy -106690.071774
O1 0.14083 0.13705 0.10006
O2 -0.02928 -0.00651 -0.01373
O3 0.00147 0.00001 -0.00423
O4 -0.00271 0.00105 -0.00412
O5 0.00084 -0.00047 0.00033
O6 0.00052 -0.00058 -0.00166
O7 0.00112 0.00022 -0.00063
O8 -0.00290 0.00139 -0.00417
O9 0.00335 -0.00322 -0.00480
O10 0.00262 -0.00334 0.00556
O11 0.00118 -0.00082 -0.00290
O12 0.00161 -0.00039 0.00138
O13 -0.00097 -0.00004 -0.00224
O14 -0.00267 -0.00108 -0.00714
O15 0.00468 0.02104 0.02556
O16 -0.00039 0.00070 0.00158
O17 0.00169 0.00394 -0.00397
O18 -0.00169 -0.00325 0.00031
O19 0.00164 0.00116 0.00068
O20 -0.00628 0.00240 -0.00481
O21 0.00025 0.00060 -0.00107
O22 -0.00059 0.00055 -0.00214
O23 -0.00130 0.00093 0.00341
O24 -0.00048 -0.00090 -0.00203
F1 -0.00063 0.00040 -0.00040
F2 -0.00332 -0.00035 0.00519
F3 0.00252 -0.00423 -0.00394
F4 0.00080 0.00015 -0.00273
K1 -0.00027 -0.00009 0.00167
K2 0.00417 -0.00121 -0.00458
K3 -0.00191 -0.00217 0.00043
K4 -0.00016 0.00126 0.00301
K5 0.00180 -0.00265 0.00060
K6 -0.00011 0.00018 0.00150
K7 -0.00109 0.00063 -0.00389
K8 -0.00015 0.00183 -0.00207
K9 -0.00039 -0.00069 0.00163
K10 0.00011 0.00011 0.00114
K11 0.00045 0.00013 0.00123
K12 -0.00098 0.00108 0.00166
Ca1 0.00090 0.00024 0.00388
Ca2 -0.00796 -0.01261 -0.01268
Se1 0.00133 0.00039 0.00539
Se2 -0.10339 -0.12215 -0.09318
Se3 -0.00194 0.00235 -0.00364
Se4 -0.00092 -0.00192 0.00556
Se5 0.00160 -0.00104 0.00613
Se6 0.00004 0.00097 0.00520
Se7 0.00190 -0.00700 0.00226
Se8 0.00194 -0.00320 -0.00346
Pb1 -0.00219 0.00367 -0.00182
Pb2 -0.00467 -0.00449 0.00665

O2 moved by 0.01500 0.00003 0.00000; energy -106690.071554
O1 0.02761 0.00344 0.02610
O2 -0.17664 0.10291 -0.15657
O3 -0.00030 0.00058 0.00113
O4 -0.00046 -0.00094 -0.00205
O5 0.00099 0.00126 -0.00093
O6 0.00063 -0.00092 0.00010
O7 0.00753 0.00455 0.00527
O8 -0.00048 0.00056 -0.00020
O9 0.00590 -0.00090 -0.00492
O10 -0.00186 0.00458 -0.00171
O11 -0.00033 -0.00069 0.00019
O12 0.00114 -0.00108 0.00037
O13 0.00007 0.00134 0.00048
O14 0.00043 0.00020 0.00308
O15 -0.02284 0.01476 -0.00466
O16 0.00047 -0.00024 0.00076
O17 -0.00147 -0.00144 0.00187
O18 0.00124 0.00066 -0.00097
O19 -0.00078 0.00099 0.00150
O20 0.00221 0.00195 -0.00060
O21 -0.00032 0.00017 0.00134
O22 0.00114 -0.00122 0.00198
O23 0.00185 -0.00010 -0.00336
O24 -0.00142 -0.00120 -0.00034
F1 -0.00239 -0.00033 0.00389
F2 0.00464 -0.00246 -0.00247
F3 0.00061 0.00008 0.00042
F4 0.00048 0.00024 -0.00031
K1 -0.00022 -0.00005 -0.00126
K2 -0.00220 0.00030 0.00220
K3 0.00008 -0.00089 0.00221
K4 0.00208 -0.00116 -0.00217
K5 0.00657 -0.00709 0.00599
K6 0.00027 0.00072 -0.00058
K7 0.00174 0.00229 0.00251
K8 0.00008 0.00085 -0.00030
K9 -0.00015 -0.00086 -0.00086
K10 -0.00030 -0.00047 -0.00064
K11 0.00017 0.00052 -0.00059
K12 -0.00043 0.00034 0.00014
Ca1 0.00082 0.00119 -0.00172
Ca2 -0.00470 -0.00650 0.00036
Se1 0.00155 0.00037 0.00122
Se2 0.15575 -0.10716 0.12464
Se3 -0.00060 -0.00421 0.00061
Se4 -0.00618 -0.00633 0.00214
Se5 -0.00083 -0.00118 -0.00202
Se6 0.00168 0.00171 -0.00159
Se7 -0.00046 -0.00237 -0.00088
Se8 -0.00217 -0.00013 0.00236
Pb1 -0.00228 0.00275 0.00360
Pb2 0.00209 0.00062 -0.00478

O2 moved by -0.01500 -0.00003 0.00000; energy -106690.071550
O1 -0.02650 -0.00415 -0.02392
O2 0.17870 -0.10799 0.16283
O3 0.00055 0.00001 -0.00189
O4 -0.00260 0.00242 -0.00121
O5 0.00132 -0.00088 -0.00017
O6 0.00027 -0.00115 0.00005
O7 -0.00361 -0.00298 -0.00313
O8 -0.00264 0.00034 -0.00226
O9 -0.00343 0.00166 0.00229
O10 0.00159 -0.00360 0.00218
O11 0.00038 -0.00084 -0.00113
O12 -0.00006 0.00097 0.00123
O13 -0.00031 0.00062 -0.00125
O14 -0.00112 -0.00020 -0.00161
O15 0.02453 -0.01458 0.00560
O16 -0.00086 0.00151 0.00042
O17 -0.00006 0.00016 -0.00119
O18 -0.00103 0.00174 -0.00116
O19 0.00047 0.00060 -0.00029
O20 -0.00098 0.00097 -0.00095
O21 0.00049 -0.00037 -0.00052
O22 0.00011 -0.00008 -0.00050
O23 -0.00172 0.00058 0.00086
O24 -0.00119 -0.00109 -0.00153
F1 0.00099 0.00026 0.00021
F2 -0.00527 0.00338 0.00137
F3 0.00146 -0.00102 -0.00049
F4 0.00067 0.00023 -0.00186
K1 0.00002 -0.00021 0.00115
K2 0.00325 -0.00014 -0.00187
K3 -0.00046 0.00113 -0.00195
K4 -0.00276 0.00125 0.00166
K5 -0.00610 0.00649 -0.00715
K6 -0.00023 0.00003 0.00075
K7 -0.00102 -0.00154 -0.00389
K8 -0.00100 0.00001 -0.00019
K9 -0.00022 -0.00070 0.00065
K10 -0.00031 -0.00037 0.00053
K11 0.00026 0.00033 0.00069
K12 -0.00049 0.00052 0.00105
Ca1 0.00017 0.00047 0.00146
Ca2 0.00208 0.00654 -0.00061
Se1 0.00109 0.00126 0.00313
Se2 -0.16143 0.11342 -0.13387
Se3 -0.00279 0.00156 -0.00138
Se4 0.00421 0.00289 0.00094
Se5 -0.00008 -0.00084 0.00259
Se6 0.00125 0.00114 0.00224
Se7 -0.00158 -0.00233 0.00114
Se8 0.00287 -0.00345 0.00126
Pb1 0.00207 -0.00367 -0.00410
Pb2 0.00104 -0.00030 0.00377

O2 moved by 0.00392 0.01448 0.00003; energy -106690.072158
O1 0.01541 -0.03365 0.01992
O2 0.05575 -0.11495 0.09941
O3 0.00052 0.00030 -0.00096
O4 -0.00212 0.00286 -0.00073
O5 0.00153 0.00234 -0.00023
O6 0.00091 0.00008 -0.00101
O7 0.00137 -0.00219 0.00074
O8 -0.00160 -0.00021 -0.00150
O9 -0.00011 -0.00083 0.00099
O10 0.00077 0.00690 0.00091
O11 0.00049 -0.00055 -0.00112
O12 0.00037 0.00405 0.00197
O13 -0.00038 0.00035 -0.00097
O14 -0.00076 -0.00022 -0.00118
O15 0.00621 -0.01191 -0.01323
O16 -0.00087 0.00186 0.00004
O17 -0.00022 -0.00041 -0.00099
O18 -0.00043 0.00285 -0.00131
O19 0.00018 0.00026 -0.00002
O20 0.00107 0.00033 0.00035
O21 -0.00030 -0.00045 -0.00015
O22 0.00012 -0.00001 -0.00050
O23 -0.00052 0.00176 -0.00080
O24 -0.00128 -0.00109 -0.00146
F1 -0.00022 -0.00031 -0.00178
F2 -0.00257 0.00226 0.00124
F3 0.00142 -0.00065 0.00066
F4 0.00070 0.00014 -0.00178
K1 0.00008 0.00014 0.00093
K2 0.00241 0.00402 -0.00164
K3 -0.00340 -0.00044 0.00205
K4 -0.00016 0.00480 0.00331
K5 -0.00471 0.00705 -0.00664
K6 -0.00017 -0.00069 0.00077
K7 0.00189 -0.00170 -0.00543
K8 -0.00109 -0.00091 0.00038
K9 -0.00024 -0.00075 0.00042
K10 -0.00033 -0.00045 0.00030
K11 0.00027 0.00031 0.00067
K12 -0.00047 0.00045 0.00076
Ca1 -0.00006 0.00130 0.00220
Ca2 -0.00201 -0.00162 -0.00295
Se1 0.00058 -0.00022 0.00300
Se2 -0.07212 0.14593 -0.09991
Se3 -0.00259 -0.00762 -0.00069
Se4 -0.00022 -0.00035 0.00078
Se5 0.00020 -0.00080 0.00157
Se6 0.00136 0.00103 0.00207
Se7 -0.00230 -0.00082 0.00015
Se8 0.00200 -0.00370 0.00312
Pb1 0.00248 -0.00547 -0.00485
Pb2 0.00312 0.00160 0.00311

O2 moved by -0.00392 -0.01448 -0.00003; energy -106690.072160
O1 -0.01377 0.03265 -0.01681
O2 -0.05474 0.11557 -0.09976
O3 -0.00026 0.00029 0.00021
O4 -0.00094 -0.00138 -0.00253
O5 0.00077 -0.00196 -0.00086
O6 -0.00002 -0.00216 0.00118
O7 0.00249 0.00376 0.00133
O8 -0.00156 0.00112 -0.00097
O9 0.00261 0.00154 -0.00366
O10 -0.00108 -0.00599 -0.00047
O11 -0.00045 -0.00098 0.00019
O12 0.00074 -0.00417 -0.00035
O13 0.00014 0.00162 0.00021
O14 0.00008 0.00022 0.00266
O15 -0.00469 0.01219 0.01415
O16 0.00048 -0.00060 0.00115
O17 -0.00131 -0.00088 0.00168
O18 0.00065 -0.00045 -0.00082
O19 -0.00049 0.00133 0.00124
O20 0.00019 0.00260 -0.00186
O21 0.00045 0.00025 0.00099
O22 0.00114 -0.00129 0.00198
O23 0.00064 -0.00131 -0.00170
O24 -0.00133 -0.00121 -0.00040
F1 -0.00117 0.00023 0.00592
F2 0.00193 -0.00128 -0.00236
F3 0.00064 -0.00028 -0.00073
F4 0.00044 0.00033 -0.00038
K1 -0.00029 -0.00041 -0.00104
K2 -0.00174 -0.00396 0.00213
K3 0.00309 0.00066 -0.00181
K4 -0.00056 -0.00467 -0.00367
K5 0.00529 -0.00751 0.00546
K6 0.00020 0.00145 -0.00061
K7 -0.00121 0.00241 0.00407
K8 0.00016 0.00178 -0.00087
K9 -0.00013 -0.00081 -0.00063
K10 -0.00027 -0.00039 -0.00042
K11 0.00017 0.00054 -0.00058
K12 -0.00045 0.00041 0.00042
Ca1 0.00106 0.00036 -0.00249
Ca2 -0.00058 0.00154 0.00272
Se1 0.00208 0.00186 0.00134
Se2 0.06737 -0.14510 0.09615
Se3 -0.00080 0.00503 -0.00010
Se4 -0.00171 -0.00307 0.00235
Se5 -0.00111 -0.00121 -0.00101
Se6 0.00157 0.00182 -0.00144
Se7 0.00025 -0.00387 0.00007
Se8 -0.00129 0.00012 0.00050
Pb1 -0.00269 0.00455 0.00434
Pb2 0.00003 -0.00127 -0.00414

O2 moved by 0.00249 0.00284 0.01452; energy -106690.070879
O1 0.03061 0.00133 0.01518
O2 -0.15959 0.12629 -0.27083
O3 -0.00085 0.00128 0.00492
O4 -0.00049 -0.00097 -0.00223
O5 0.00253 0.00172 -0.00412
O6 0.00007 -0.00179 0.00126
O7 0.00739 0.00361 0.00387
O8 -0.00139 0.00049 0.00136
O9 0.00005 0.00384 -0.00531
O10 -0.00154 0.00584 -0.00493
O11 -0.00116 -0.00063 0.00163
O12 0.00073 -0.00104 -0.00121
O13 0.00044 0.00203 0.00225
O14 0.00167 0.00057 0.00832
O15 0.00482 -0.01967 0.03790
O16 -0.00008 0.00016 0.00099
O17 -0.00239 -0.00230 0.00477
O18 0.00093 0.00099 -0.00210
O19 -0.00068 0.00154 0.00288
O20 0.00132 0.00198 0.00066
O21 0.00004 0.00031 0.00345
O22 0.00218 -0.00240 0.00434
O23 0.00061 -0.00086 -0.00483
O24 -0.00152 -0.00126 0.00080
F1 -0.00168 -0.00249 0.00728
F2 0.00137 0.00097 -0.00517
F3 0.00116 0.00059 0.00063
F4 0.00021 0.00026 0.00115
K1 -0.00046 0.00021 -0.00259
K2 -0.00260 0.00051 0.00674
K3 0.00243 0.00218 0.00324
K4 -0.00084 0.00145 0.00409
K5 0.00617 -0.00716 0.00869
K6 0.00009 0.00090 -0.00119
K7 0.00135 -0.00218 0.00102
K8 0.00018 0.00238 -0.00045
K9 -0.00008 -0.00104 -0.00240
K10 -0.00035 -0.00070 -0.00157
K11 0.00011 0.00077 -0.00171
K12 -0.00036 0.00005 -0.00106
Ca1 0.00146 0.00208 -0.00573
Ca2 -0.00350 -0.00755 0.00218
Se1 0.00257 0.00076 0.00007
Se2 0.11781 -0.09850 0.19834
Se3 -0.00247 -0.00459 0.00602
Se4 -0.00439 -0.00546 0.00074
Se5 -0.00154 -0.00166 -0.00718
Se6 0.00208 0.00228 -0.00530
Se7 0.00071 -0.00222 -0.00321
Se8 -0.00117 -0.00036 0.00345
Pb1 -0.00055 -0.00141 0.00747
Pb2 -0.00143 -0.00109 -0.01259

O2 moved by -0.00249 -0.00284 -0.01452; energy -106690.070856
O1 -0.02967 -0.00194 -0.01239
O2 0.16909 -0.13742 0.27999
O3 0.00112 -0.00068 -0.00566
O4 -0.00259 0.00246 -0.00107
O5 -0.00019 -0.00133 0.00296
O6 0.00082 -0.00028 -0.00112
O7 -0.00347 -0.00205 -0.00177
O8 -0.00178 0.00043 -0.00383
O9 0.00245 -0.00310 0.00259
O10 0.00127 -0.00486 0.00539
O11 0.00122 -0.00089 -0.00257
O12 0.00034 0.00092 0.00279
O13 -0.00069 -0.00008 -0.00301
O14 -0.00235 -0.00057 -0.00685
O15 -0.00342 0.02092 -0.03835
O16 -0.00030 0.00109 0.00023
O17 0.00086 0.00103 -0.00410
O18 -0.00072 0.00140 0.00000
O19 0.00038 0.00004 -0.00167
O20 -0.00008 0.00091 -0.00215
O21 0.00010 -0.00052 -0.00263
O22 -0.00093 0.00110 -0.00286
O23 -0.00049 0.00132 0.00237
O24 -0.00108 -0.00103 -0.00267
F1 0.00029 0.00237 -0.00314
F2 -0.00205 0.00002 0.00407
F3 0.00090 -0.00153 -0.00068
F4 0.00094 0.00021 -0.00331
K1 0.00024 -0.00046 0.00248
K2 0.00318 -0.00046 -0.00622
K3 -0.00268 -0.00188 -0.00299
K4 0.00007 -0.00097 -0.00390
K5 -0.00561 0.00653 -0.00996
K6 -0.00006 -0.00015 0.00137
K7 -0.00066 0.00288 -0.00247
K8 -0.00111 -0.00154 -0.00007
K9 -0.00029 -0.00052 0.00219
K10 -0.00025 -0.00014 0.00145
K11 0.00032 0.00008 0.00180
K12 -0.00056 0.00082 0.00224
Ca1 -0.00044 -0.00040 0.00545
Ca2 0.00090 0.00758 -0.00248
Se1 0.00009 0.00085 0.00431
Se2 -0.13016 0.10942 -0.21042
Se3 -0.00095 0.00195 -0.00673
Se4 0.00243 0.00200 0.00242
Se5 0.00063 -0.00036 0.00773
Se6 0.00084 0.00057 0.00596
Se7 -0.00279 -0.00244 0.00342
Se8 0.00188 -0.00321 0.00010
Pb1 0.00036 0.00048 -0.00792
Pb2 0.00464 0.00146 0.01165

O3 moved by 0.01500 0.00003 0.00000; energy -106690.071175
O1 0.00088 -0.00076 0.00024
O2 -0.00074 0.00025 -0.00190
O3 -0.22649 0.00291 0.18675
O4 0.00089 0.00069 -0.00069
O5 0.00071 0.00006 -0.00160
O6 0.00160 -0.00109 0.00089
O7 0.00328 -0.00174 -0.00188
O8 0.00456 -0.00288 -0.00042
O9 0.00575 -0.00065 -0.00661
O10 -0.00056 0.00145 -0.00115
O11 0.00384 -0.00068 0.00058
O12 0.00014 0.00007 -0.00068
O13 0.01560 0.02785 -0.01080
O14 -0.03165 0.00865 0.00164
O15 0.00127 -0.00039 -0.00196
O16 -0.00055 0.00120 -0.00068
O17 -0.00215 -0.00085 0.00119
O18 0.00006 0.00115 -0.00222
O19 -0.00054 0.00064 0.00066
O20 0.00028 0.00278 -0.00279
O21 0.00326 -0.00073 -0.00313
O22 -0.00021 0.00073 0.00263
O23 0.00057 -0.00010 -0.00327
O24 -0.00173 0.00048 -0.00039
F1 -0.00139 0.00183 0.00379
F2 -0.00020 0.00077 -0.00163
F3 0.00096 -0.00022 -0.00116
F4 0.00361 -0.00076 0.00059
K1 0.00234 0.00275 -0.00194
K2 0.00051 0.00016 0.00166
K3 -0.00046 0.00056 0.00052
K4 0.00413 0.00141 0.00253
K5 0.00049 0.00002 -0.00004
K6 0.00192 -0.00091 -0.00025
K7 0.00026 0.00019 0.00025
K8 -0.00046 0.00043 0.00044
K9 -0.00479 -0.00063 -0.00409
K10 -0.00111 -0.00161 0.00207
K11 -0.00075 0.00235 0.00014
K12 0.00030 0.00012 -0.00006
Ca1 -0.00623 -0.00325 -0.00717
Ca2 -0.00099 -0.00041 0.00228
Se1 -0.00203 0.00239 0.00058
Se2 -0.00207 0.00093 0.00156
Se3 -0.00096 -0.00172 0.00192
Se4 -0.00782 0.00275 0.00687
Se5 0.23459 -0.04025 -0.17419
Se6 0.00324 -0.00048 -0.00229
Se7 -0.00280 -0.00342 0.00173
Se8 0.00012 -0.00190 0.00393
Pb1 -0.00068 -0.00238 0.00221
Pb2 0.00221 0.00230 0.00528

O3 moved by -0.01500 -0.00003 0.00000; energy -106690.071126
O1 0.00087 -0.00010 0.00286
O2 0.00010 -0.00079 0.00019
O3 0.23574 -0.00279 -0.20181
O4 -0.00396 0.00080 -0.00257
O5 0.00160 0.00031 0.00052
O6 -0.00070 -0.00099 -0.00074
O7 0.00057 0.00325 0.00392
O8 -0.00765 0.00377 -0.00208
O9 -0.00320 0.00136 0.00389
O10 0.00029 -0.00052 0.00163
O11 -0.00376 -0.00083 -0.00156
O12 0.00093 -0.00018 0.00228
O13 -0.01615 -0.02626 0.01047
O14 0.03141 -0.00881 -0.00053
O15 0.00028 0.00080 0.00272
O16 0.00017 0.00005 0.00188
O17 0.00062 -0.00043 -0.00051
O18 0.00014 0.00124 0.00010
O19 0.00021 0.00095 0.00056
O20 0.00097 0.00012 0.00129
O21 -0.00311 0.00054 0.00401
O22 0.00145 -0.00204 -0.00118
O23 -0.00045 0.00056 0.00079
O24 -0.00088 -0.00277 -0.00148
F1 0.00002 -0.00190 0.00031
F2 -0.00047 0.00021 0.00053
F3 0.00111 -0.00072 0.00109
F4 -0.00246 0.00121 -0.00276
K1 -0.00252 -0.00303 0.00184
K2 0.00007 -0.00011 -0.00116
K3 0.00023 -0.00025 -0.00033
K4 -0.00492 -0.00137 -0.00322
K5 -0.00015 -0.00028 -0.00139
K6 -0.00186 0.00170 0.00039
K7 0.00043 0.00057 -0.00162
K8 -0.00047 0.00042 -0.00095
K9 0.00472 -0.00092 0.00404
K10 0.00050 0.00078 -0.00219
K11 0.00118 -0.00151 -0.00004
K12 -0.00121 0.00074 0.00124
Ca1 0.00720 0.00495 0.00695
Ca2 -0.00161 0.00043 -0.00255
Se1 0.00463 -0.00075 0.00382
Se2 -0.00090 0.00045 -0.00345
Se3 -0.00242 -0.00090 -0.00271
Se4 0.00582 -0.00612 -0.00364
Se5 -0.24494 0.03929 0.18893
Se6 -0.00029 0.00332 0.00296
Se7 0.00075 -0.00125 -0.00152
Se8 0.00059 -0.00167 -0.00035
Pb1 0.00048 0.00143 -0.00272
Pb2 0.00098 -0.00193 -0.00620

O3 moved by 0.00392 0.01448 0.00003; energy -106690.072332
O1 0.00099 -0.00038 0.00144
O2 -0.00016 -0.00020 -0.00019
O3 -0.05756 -0.06116 0.04218
O4 -0.00138 0.00136 -0.00300
O5 0.00073 -0.00049 -0.00194
O6 0.00034 0.00214 0.00055
O7 -0.00017 -0.00079 0.00298
O8 -0.00042 -0.00150 -0.00013
O9 0.00169 -0.00110 -0.00117
O10 -0.00034 0.00099 -0.00034
O11 0.00109 0.00137 -0.00057
O12 0.00067 -0.00026 -0.00033
O13 0.03550 -0.00376 -0.02843
O14 -0.00081 -0.00957 -0.00322
O15 0.00056 0.00002 0.00028
O16 -0.00021 0.00096 0.00036
O17 -0.00148 -0.00051 0.00166
O18 0.00013 0.00128 -0.00133
O19 -0.00054 0.00036 0.00071
O20 0.00070 0.00110 -0.00060
O21 -0.00035 -0.00051 0.00158
O22 0.00096 0.00243 0.00281
O23 0.00018 0.00010 -0.00172
O24 -0.00049 0.00165 -0.00073
F1 0.00017 0.00351 0.00332
F2 -0.00033 0.00064 -0.00058
F3 0.00098 -0.00051 -0.00033
F4 0.00098 0.00120 -0.00181
K1 0.00128 -0.00152 -0.00025
K2 0.00032 0.00012 0.00011
K3 -0.00011 -0.00047 0.00009
K4 0.00100 0.00301 0.00071
K5 0.00000 -0.00142 -0.00095
K6 0.00190 0.00791 -0.00271
K7 0.00034 0.00026 -0.00055
K8 -0.00045 0.00035 -0.00019
K9 -0.00013 0.00281 -0.00043
K10 -0.00035 -0.00095 0.00135
K11 0.00036 -0.00073 -0.00028
K12 -0.00029 0.00032 0.00173
Ca1 -0.00214 -0.00506 -0.00298
Ca2 -0.00127 -0.00021 0.00024
Se1 0.00123 -0.00187 0.00329
Se2 -0.00179 0.00104 -0.00123
Se3 -0.00156 -0.00130 0.00086
Se4 -0.00019 0.00349 0.00086
Se5 0.01910 0.05982 -0.01047
Se6 0.00035 -0.00138 -0.00333
Se7 -0.00078 -0.00194 -0.00025
Se8 0.00026 -0.00193 0.00212
Pb1 -0.00023 0.00029 0.00068
Pb2 0.00172 0.00101 0.00005

O3 moved by -0.00392 -0.01448 -0.00003; energy -106690.072326
O1 0.00076 -0.00049 0.00164
O2 -0.00050 -0.00033 -0.00156
O3 0.05667 0.06137 -0.04120
O4 -0.00168 0.00014 -0.00028
O5 0.00159 0.00086 0.00080
O6 0.00055 -0.00422 -0.00039
O7 0.00403 0.00234 -0.00089
O8 -0.00271 0.00239 -0.00232
O9 0.00084 0.00181 -0.00155
O10 0.00006 -0.00004 0.00078
O11 -0.00100 -0.00292 -0.00034
O12 0.00041 0.00014 0.00190
O13 -0.03657 0.00553 0.02835
O14 -0.00002 0.00963 0.00429
O15 0.00100 0.00038 0.00043
O16 -0.00018 0.00030 0.00082
O17 -0.00009 -0.00080 -0.00093
O18 0.00007 0.00111 -0.00080
O19 0.00022 0.00122 0.00049
O20 0.00054 0.00184 -0.00094
O21 0.00054 0.00030 -0.00081
O22 0.00031 -0.00369 -0.00127
O23 -0.00005 0.00036 -0.00080
O24 -0.00211 -0.00392 -0.00112
F1 -0.00157 -0.00357 0.00079
F2 -0.00032 0.00034 -0.00054
F3 0.00108 -0.00042 0.00024
F4 0.00017 -0.00072 -0.00034
K1 -0.00145 0.00094 0.00014
K2 0.00026 -0.00007 0.00040
K3 -0.00011 0.00078 0.00012
K4 -0.00175 -0.00290 -0.00128
K5 0.00032 0.00115 -0.00045
K6 -0.00168 -0.00652 0.00252
K7 0.00035 0.00049 -0.00081
K8 -0.00049 0.00050 -0.00030
K9 -0.00024 -0.00436 0.00020
K10 -0.00027 0.00009 -0.00145
K11 0.00007 0.00161 0.00037
K12 -0.00062 0.00052 -0.00055
Ca1 0.00312 0.00669 0.00265
Ca2 -0.00131 0.00021 -0.00047
Se1 0.00140 0.00351 0.00105
Se2 -0.00117 0.00033 -0.00061
Se3 -0.00184 -0.00132 -0.00158
Se4 -0.00180 -0.00680 0.00230
Se5 -0.01807 -0.06177 0.00938
Se6 0.00257 0.00423 0.00388
Se7 -0.00129 -0.00275 0.00052
Se8 0.00045 -0.00164 0.00150
Pb1 0.00003 -0.00123 -0.00115
Pb2 0.00148 -0.00059 -0.00088

O3 moved by 0.00249 0.00284 0.01452; energy -106690.071189
O1 0.00133 0.00022 0.00500
O2 0.00112 -0.00119 0.00437
O3 0.15598 -0.01982 -0.25725
O4 -0.00279 0.00011 -0.00225
O5 0.00069 -0.00109 0.00381
O6 0.00024 -0.00198 -0.00173
O7 -0.00252 0.00250 0.00460
O8 -0.00448 0.00348 -0.00572
O9 -0.00185 0.00039 0.00412
O10 0.00055 -0.00187 0.00359
O11 0.00170 -0.00072 -0.00506
O12 0.00041 -0.00030 0.00258
O13 -0.00417 -0.01875 -0.01371
O14 -0.01061 0.00353 0.05205
O15 0.00071 0.00155 0.00715
O16 0.00041 -0.00005 0.00254
O17 0.00018 0.00117 -0.00080
O18 0.00037 0.00192 0.00098
O19 0.00145 0.00144 0.00233
O20 0.00124 -0.00060 0.00217
O21 -0.00196 0.00079 0.00317
O22 -0.00067 0.00062 -0.00283
O23 -0.00115 0.00118 0.00285
O24 -0.00081 -0.00080 -0.00153
F1 0.00066 0.00107 -0.00011
F2 -0.00063 0.00005 0.00146
F3 0.00078 -0.00146 0.00226
F4 0.00020 -0.00084 -0.00339
K1 0.00024 -0.00214 0.00481
K2 0.00023 -0.00017 -0.00218
K3 -0.00013 -0.00043 -0.00094
K4 0.00109 0.00070 0.00354
K5 0.00026 -0.00113 -0.00212
K6 0.00022 0.00101 0.00354
K7 0.00043 0.00077 -0.00259
K8 -0.00059 0.00028 -0.00169
K9 0.00134 -0.00044 0.00501
K10 0.00065 0.00081 -0.00134
K11 0.00075 -0.00069 0.00092
K12 -0.00174 0.00284 -0.00038
Ca1 0.00245 0.00169 0.00886
Ca2 -0.00163 0.00105 -0.00470
Se1 -0.00005 0.00235 0.00664
Se2 -0.00148 0.00101 -0.00850
Se3 -0.00041 0.00001 -0.00607
Se4 0.00736 -0.00375 0.00028
Se5 -0.14540 0.03532 0.20681
Se6 0.00108 -0.00150 0.00344
Se7 -0.00102 -0.00166 -0.00354
Se8 0.00097 -0.00233 -0.00205
Pb1 -0.00023 0.00168 -0.00503
Pb2 -0.00079 -0.00577 -0.01338

O3 moved by -0.00249 -0.00284 -0.01452; energy -106690.071233
O1 0.00041 -0.00109 -0.00190
O2 -0.00177 0.00065 -0.00612
O3 -0.14447 0.02050 0.24728
O4 -0.00026 0.00139 -0.00097
O5 0.00163 0.00149 -0.00494
O6 0.00065 -0.00008 0.00191
O7 0.00643 -0.00099 -0.00257
O8 0.00135 -0.00260 0.00334
O9 0.00435 0.00033 -0.00682
O10 -0.00082 0.00282 -0.00313
O11 -0.00168 -0.00081 0.00416
O12 0.00068 0.00020 -0.00097
O13 0.00411 0.02071 0.01273
O14 0.00931 -0.00347 -0.04875
O15 0.00087 -0.00114 -0.00638
O16 -0.00080 0.00132 -0.00137
O17 -0.00168 -0.00242 0.00142
O18 -0.00016 0.00048 -0.00310
O19 -0.00173 0.00015 -0.00114
O20 0.00000 0.00352 -0.00370
O21 0.00211 -0.00100 -0.00239
O22 0.00189 -0.00192 0.00427
O23 0.00127 -0.00071 -0.00534
O24 -0.00180 -0.00148 -0.00036
F1 -0.00205 -0.00118 0.00425
F2 -0.00003 0.00092 -0.00256
F3 0.00128 0.00051 -0.00233
F4 0.00095 0.00133 0.00121
K1 -0.00045 0.00187 -0.00495
K2 0.00035 0.00022 0.00269
K3 -0.00009 0.00075 0.00112
K4 -0.00220 -0.00077 -0.00459
K5 0.00007 0.00088 0.00069
K6 -0.00017 -0.00024 -0.00340
K7 0.00026 -0.00001 0.00123
K8 -0.00034 0.00056 0.00120
K9 -0.00156 -0.00110 -0.00514
K10 -0.00125 -0.00164 0.00126
K11 -0.00033 0.00155 -0.00080
K12 0.00082 -0.00196 0.00159
Ca1 -0.00149 -0.00005 -0.00922
Ca2 -0.00095 -0.00104 0.00445
Se1 0.00269 -0.00073 -0.00235
Se2 -0.00148 0.00036 0.00664
Se3 -0.00301 -0.00265 0.00532
Se4 -0.00938 0.00038 0.00281
Se5 0.13392 -0.03723 -0.19801
Se6 0.00184 0.00433 -0.00270
Se7 -0.00105 -0.00303 0.00381
Se8 -0.00025 -0.00125 0.00567
Pb1 0.00004 -0.00265 0.00452
Pb2 0.00395 0.00602 0.01238

O4 moved by 0.01500 0.00003 0.00000; energy -106690.071398
O1 0.00132 0.00053 0.00250
O2 0.00074 -0.00115 0.00021
O3 0.00256 -0.00021 -0.00200
O4 -0.19724 0.02336 -0.17227
O5 0.00846 -0.00226 -0.00877
O6 0.01296 0.02355 0.01364
O7 0.00111 0.00436 0.00019
O8 -0.00600 0.00383 -0.00554
O9 0.00105 0.00290 -0.00322
O10 0.00164 -0.00057 0.00185
O11 -0.03189 0.00721 -0.00697
O12 0.01608 0.00586 0.01339
O13 0.00068 0.00083 -0.00047
O14 0.00134 -0.00079 0.00324
O15 0.00010 0.00091 0.00279
O16 0.00060 -0.00002 0.00269
O17 -0.00200 -0.00082 0.00287
O18 0.00051 0.00164 0.00120
O19 0.00016 0.00095 0.00171
O20 0.00100 0.00032 0.00092
O21 -0.00044 -0.00008 0.00221
O22 0.00227 -0.00137 0.00167
O23 0.00012 0.00064 0.00105
O24 -0.00139 -0.00064 0.00037
F1 0.00280 -0.00143 -0.00088
F2 -0.00143 0.00002 0.00064
F3 0.00085 -0.00073 0.00117
F4 0.00043 0.00122 0.00016
K1 0.00150 -0.00036 0.00192
K2 0.00040 0.00006 -0.00050
K3 -0.00136 -0.00163 0.00310
K4 -0.00110 0.00153 0.00188
K5 0.00445 -0.00557 0.00361
K6 -0.00174 0.00104 0.00303
K7 0.00032 0.00061 -0.00195
K8 -0.00044 0.00037 -0.00140
K9 0.00044 -0.00002 -0.00029
K10 -0.00025 -0.00045 -0.00119
K11 0.00002 0.00025 -0.00258
K12 -0.00048 0.00041 -0.00048
Ca1 -0.00432 -0.00444 -0.00065
Ca2 -0.00123 0.00078 -0.00236
Se1 0.18767 -0.03800 0.16559
Se2 -0.00122 -0.00033 -0.00292
Se3 -0.00932 -0.00401 0.00152
Se4 0.00388 -0.00814 0.00650
Se5 -0.00333 0.00138 0.00029
Se6 0.00264 0.00122 -0.00263
Se7 -0.00085 -0.00182 -0.00227
Se8 -0.00026 -0.00202 -0.00145
Pb1 0.00671 -0.00922 -0.01707
Pb2 0.00147 0.00039 -0.00407

O4 moved by -0.01500 -0.00003 0.00000; energy -106690.071464
O1 0.00042 -0.00138 0.00062
O2 -0.00140 0.00063 -0.00193
O3 -0.00229 0.00078 0.00125
O4 0.19023 -0.02166 0.15830
O5 -0.00604 0.00259 0.00757
O6 -0.01176 -0.02524 -0.01301
O7 0.00276 -0.00284 0.00187
O8 0.00284 -0.00291 0.00304
O9 0.00147 -0.00212 0.00051
O10 -0.00194 0.00154 -0.00141
O11 0.03148 -0.00862 0.00598
O12 -0.01522 -0.00601 -0.01207
O13 -0.00092 0.00112 -0.00030
O14 -0.00200 0.00078 -0.00175
O15 0.00145 -0.00048 -0.00201
O16 -0.00097 0.00126 -0.00146
O17 0.00046 -0.00046 -0.00217
O18 -0.00031 0.00075 -0.00328
O19 -0.00046 0.00064 -0.00049
O20 0.00025 0.00259 -0.00242
O21 0.00058 -0.00012 -0.00137
O22 -0.00101 0.00008 -0.00015
O23 0.00006 -0.00014 -0.00341
O24 -0.00120 -0.00164 -0.00222
F1 -0.00419 0.00138 0.00497
F2 0.00077 0.00093 -0.00172
F3 0.00122 -0.00022 -0.00123
F4 0.00071 -0.00074 -0.00232
K1 -0.00172 0.00010 -0.00202
K2 0.00017 -0.00001 0.00099
K3 0.00117 0.00194 -0.00289
K4 0.00040 -0.00142 -0.00235
K5 -0.00418 0.00557 -0.00516
K6 0.00128 -0.00033 -0.00263
K7 0.00036 0.00015 0.00058
K8 -0.00049 0.00048 0.00089
K9 -0.00082 -0.00154 0.00008
K10 -0.00036 -0.00039 0.00106
K11 0.00042 0.00060 0.00265
K12 -0.00045 0.00046 0.00165
Ca1 0.00532 0.00608 0.00038
Ca2 -0.00134 -0.00075 0.00209
Se1 -0.17991 0.03870 -0.15086
Se2 -0.00173 0.00169 0.00103
Se3 0.00588 0.00134 -0.00227
Se4 -0.00588 0.00472 -0.00329
Se5 0.00241 -0.00336 0.00025
Se6 0.00027 0.00163 0.00324
Se7 -0.00121 -0.00286 0.00249
Se8 0.00101 -0.00155 0.00497
Pb1 -0.00731 0.00834 0.01665
Pb2 0.00170 -0.00005 0.00307

O4 moved by 0.00392 0.01448 0.00003; energy -106690.072378
O1 0.00073 0.00012 0.00148
O2 -0.00168 0.00207 -0.00252
O3 0.00070 0.00080 -0.00154
O4 -0.02993 -0.06209 -0.04066
O5 0.00189 -0.00151 -0.00126
O6 0.03285 -0.00416 0.03255
O7 0.00393 0.00959 0.00245
O8 -0.00408 0.00345 -0.00317
O9 0.00244 0.00495 0.00066
O10 0.00014 -0.00025 0.00051
O11 0.00012 -0.01047 0.00252
O12 0.00470 -0.00107 0.00396
O13 0.00056 0.00312 0.00006
O14 -0.00064 0.00032 0.00055
O15 0.00070 0.00063 0.00037
O16 0.00021 0.00018 0.00175
O17 -0.00131 -0.00081 0.00148
O18 -0.00005 0.00103 0.00071
O19 -0.00012 0.00084 0.00082
O20 0.00065 0.00136 -0.00065
O21 0.00005 -0.00011 0.00069
O22 0.00180 -0.00176 0.00212
O23 0.00141 0.00133 0.00174
O24 -0.00117 -0.00106 -0.00034
F1 -0.00129 0.00127 0.00257
F2 0.00003 -0.00119 -0.00347
F3 0.00099 -0.00061 0.00013
F4 0.00043 0.00105 0.00002
K1 0.00058 -0.00249 -0.00208
K2 -0.00018 -0.00091 0.00020
K3 -0.00280 -0.00292 0.00266
K4 0.00040 -0.00177 -0.00010
K5 -0.00566 0.00961 -0.00550
K6 0.00149 0.00402 -0.00009
K7 0.00037 0.00083 -0.00046
K8 -0.00051 0.00038 -0.00060
K9 -0.00016 -0.00081 0.00041
K10 -0.00031 -0.00046 -0.00051
K11 0.00016 0.00083 -0.00089
K12 -0.00043 0.00034 0.00015
Ca1 -0.00101 -0.00373 -0.00200
Ca2 -0.00143 0.00109 0.00023
Se1 0.00098 0.05355 -0.00506
Se2 -0.00057 -0.00030 -0.00046
Se3 -0.00313 -0.00218 -0.00052
Se4 -0.00019 -0.00900 0.00429
Se5 -0.00077 -0.00237 0.00101
Se6 0.00140 0.00189 -0.00113
Se7 -0.00101 -0.00247 -0.00033
Se8 0.00055 -0.00205 -0.00070
Pb1 -0.00359 0.01153 0.00886
Pb2 0.00173 0.00038 -0.00095

O4 moved by -0.00392 -0.01448 -0.00003; energy -106690.072369
O1 0.00101 -0.00099 0.00161
O2 0.00102 -0.00259 0.00078
O3 -0.00047 -0.00018 0.00081
O4 0.02819 0.06300 0.03927
O5 0.00039 0.00189 0.00021
O6 -0.03127 0.00225 -0.03170
O7 -0.00008 -0.00814 -0.00038
O8 0.00099 -0.00259 0.00077
O9 0.00002 -0.00435 -0.00340
O10 -0.00042 0.00119 -0.00006
O11 0.00005 0.00890 -0.00374
O12 -0.00371 0.00094 -0.00240
O13 -0.00080 -0.00115 -0.00083
O14 -0.00006 -0.00031 0.00087
O15 0.00086 -0.00022 0.00036
O16 -0.00061 0.00108 -0.00058
O17 -0.00020 -0.00046 -0.00085
O18 0.00025 0.00135 -0.00285
O19 -0.00019 0.00074 0.00037
O20 0.00059 0.00157 -0.00089
O21 0.00011 -0.00010 0.00010
O22 -0.00055 0.00046 -0.00066
O23 -0.00129 -0.00087 -0.00422
O24 -0.00143 -0.00124 -0.00155
F1 -0.00011 -0.00137 0.00157
F2 -0.00069 0.00217 0.00234
F3 0.00107 -0.00033 -0.00022
F4 0.00071 -0.00059 -0.00219
K1 -0.00079 0.00225 0.00193
K2 0.00075 0.00095 0.00032
K3 0.00254 0.00323 -0.00246
K4 -0.00113 0.00188 -0.00043
K5 0.00567 -0.00955 0.00379
K6 -0.00148 -0.00325 0.00024
K7 0.00032 -0.00007 -0.00089
K8 -0.00042 0.00046 0.00012
K9 -0.00022 -0.00078 -0.00061
K10 -0.00029 -0.00037 0.00041
K11 0.00028 0.00003 0.00101
K12 -0.00049 0.00052 0.00105
Ca1 0.00204 0.00547 0.00171
Ca2 -0.00117 -0.00108 -0.00045
Se1 0.00011 -0.05175 0.00767
Se2 -0.00241 0.00168 -0.00138
Se3 -0.00027 -0.00044 -0.00026
Se4 -0.00184 0.00561 -0.00124
Se5 -0.00011 0.00032 -0.00043
Se6 0.00149 0.00096 0.00184
Se7 -0.00106 -0.00222 0.00061
Se8 0.00018 -0.00151 0.00433
Pb1 0.00341 -0.01232 -0.00945
Pb2 0.00145 -0.00005 0.00003

O4 moved by 0.00249 0.00284 0.01452; energy -106690.070082
O1 0.00136 0.00209 0.00359
O2 -0.00085 0.00107 -0.00173
O3 0.00145 -0.00127 -0.00130
O4 -0.19800 -0.00324 -0.35311
O5 0.00024 -0.00023 -0.00776
O6 0.02787 0.03085 0.00924
O7 0.00299 0.00398 -0.00349
O8 -0.00700 0.00557 -0.01051
O9 0.00840 0.00977 -0.01361
O10 0.00066 -0.00159 0.00217
O11 -0.00241 -0.00554 0.05139
O12 0.01692 0.00400 0.00896
O13 0.00080 0.00161 0.00054
O14 0.00220 -0.00089 0.00731
O15 -0.00107 0.00262 0.00594
O16 0.00227 -0.00206 0.00875
O17 -0.00464 -0.00131 0.00858
O18 0.00000 0.00143 0.00730
O19 0.00058 0.00123 0.00393
O20 0.00166 -0.00189 0.00386
O21 -0.00117 -0.00015 0.00602
O22 0.00332 -0.00177 0.00511
O23 0.00468 0.00461 0.01522
O24 -0.00219 0.00029 0.00325
F1 0.00155 0.00157 -0.00320
F2 -0.00091 -0.00321 0.00110
F3 0.00045 -0.00142 0.00321
F4 0.00065 0.00187 0.00183
K1 0.00193 -0.00491 0.00041
K2 -0.00021 -0.00083 -0.00013
K3 0.00062 0.00055 0.00618
K4 -0.00010 0.00011 0.00478
K5 0.00331 -0.00468 0.00694
K6 -0.00214 0.00203 0.00776
K7 -0.00012 0.00173 -0.00308
K8 -0.00070 0.00017 -0.00362
K9 0.00095 0.00275 -0.00217
K10 -0.00003 -0.00043 -0.00355
K11 -0.00149 -0.00040 -0.00636
K12 -0.00061 0.00040 -0.00283
Ca1 -0.00520 -0.00839 -0.00187
Ca2 -0.00023 0.00360 -0.00599
Se1 0.16499 -0.02885 0.24608
Se2 0.00068 -0.00303 -0.00323
Se3 -0.00662 -0.00343 0.00032
Se4 -0.00414 -0.00783 0.01982
Se5 -0.00391 0.00174 -0.00285
Se6 0.00516 0.00133 -0.00981
Se7 -0.00042 -0.00118 -0.00715
Se8 0.00180 -0.00238 -0.01297
Pb1 -0.01491 0.00301 0.02081
Pb2 0.00158 0.00096 -0.01013

O4 moved by -0.00249 -0.00284 -0.01452; energy -106690.070230
O1 0.00038 -0.00297 -0.00047
O2 0.00024 -0.00166 0.00008
O3 -0.00116 0.00187 0.00049
O4 0.17785 0.00842 0.33195
O5 0.00199 0.00063 0.00682
O6 -0.02629 -0.03264 -0.00886
O7 0.00086 -0.00241 0.00561
O8 0.00385 -0.00463 0.00806
O9 -0.00599 -0.00915 0.01112
O10 -0.00093 0.00254 -0.00169
O11 0.00271 0.00371 -0.05049
O12 -0.01627 -0.00416 -0.00758
O13 -0.00104 0.00035 -0.00133
O14 -0.00291 0.00089 -0.00592
O15 0.00264 -0.00223 -0.00519
O16 -0.00267 0.00334 -0.00759
O17 0.00311 0.00004 -0.00792
O18 0.00021 0.00097 -0.00950
O19 -0.00089 0.00035 -0.00274
O20 -0.00041 0.00481 -0.00539
O21 0.00134 -0.00006 -0.00522
O22 -0.00210 0.00050 -0.00371
O23 -0.00466 -0.00417 -0.01780
O24 -0.00043 -0.00257 -0.00513
F1 -0.00290 -0.00168 0.00730
F2 0.00025 0.00424 -0.00220
F3 0.00162 0.00048 -0.00329
F4 0.00050 -0.00140 -0.00403
K1 -0.00214 0.00467 -0.00047
K2 0.00079 0.00090 0.00060
K3 -0.00080 -0.00021 -0.00604
K4 -0.00060 -0.00002 -0.00530
K5 -0.00302 0.00451 -0.00837
K6 0.00212 -0.00129 -0.00760
K7 0.00081 -0.00098 0.00171
K8 -0.00023 0.00068 0.00313
K9 -0.00132 -0.00430 0.00200
K10 -0.00058 -0.00041 0.00346
K11 0.00191 0.00124 0.00647
K12 -0.00031 0.00045 0.00403
Ca1 0.00621 0.01007 0.00166
Ca2 -0.00238 -0.00362 0.00574
Se1 -0.14616 0.02802 -0.22260
Se2 -0.00366 0.00446 0.00131
Se3 0.00319 0.00084 -0.00120
Se4 0.00230 0.00434 -0.01683
Se5 0.00300 -0.00376 0.00349
Se6 -0.00218 0.00149 0.01052
Se7 -0.00164 -0.00350 0.00740
Se8 -0.00106 -0.00119 0.01665
Pb1 0.01527 -0.00514 -0.02439
Pb2 0.00159 -0.00060 0.00921

O5 moved by 0.01500 0.00003 0.00000; energy -106690.071333
O1 0.00071 0.00073 0.00169
O2 -0.00048 0.00017 0.00051
O3 -0.00031 -0.00002 -0.00074
O4 0.00564 -0.00041 -0.00347
O5 -0.20922 0.01248 0.18977
O6 0.00022 -0.00323 -0.00114
O7 0.00299 0.00114 0.00154
O8 -0.00030 -0.00004 -0.00149
O9 0.00406 0.00221 -0.00319
O10 -0.01340 0.01782 -0.00520
O11 0.00320 -0.00206 -0.00281
O12 0.07057 0.00541 -0.01814
O13 -0.00035 0.00088 -0.00079
O14 -0.00086 0.00012 -0.00052
O15 0.00003 -0.00012 0.00022
O16 -0.00059 0.00037 0.00066
O17 -0.00037 -0.00048 -0.00067
O18 -0.00134 0.00017 -0.00076
O19 -0.00029 0.00080 0.00010
O20 0.00024 0.00234 -0.00167
O21 0.00027 -0.00010 -0.00040
O22 0.00019 -0.00028 0.00043
O23 0.00583 0.00201 0.00397
O24 -0.00117 -0.00127 -0.00156
F1 -0.00098 0.00127 0.00253
F2 -0.00070 -0.00175 0.00089
F3 0.00100 0.00010 -0.00152
F4 0.00058 0.00011 -0.00165
K1 -0.00042 0.00016 0.00018
K2 -0.00072 0.00103 0.00003
K3 0.00173 0.00134 -0.00138
K4 0.00152 0.00041 -0.00097
K5 -0.00168 -0.00167 -0.00203
K6 0.00229 0.00035 -0.00043
K7 -0.00133 -0.00040 0.00055
K8 -0.00054 0.00093 0.00157
K9 -0.00039 -0.00097 0.00040
K10 -0.00020 -0.00038 0.00049
K11 0.00035 0.00046 0.00081
K12 -0.00058 0.00047 0.00122
Ca1 0.00141 0.00109 0.00070
Ca2 0.00306 -0.00195 0.00155
Se1 -0.00068 0.00357 0.00667
Se2 -0.00094 -0.00005 -0.00263
Se3 0.16092 -0.03994 -0.16708
Se4 -0.00502 -0.00043 0.00283
Se5 0.00030 -0.00127 0.00139
Se6 0.00096 0.00150 0.00148
Se7 -0.00111 -0.00276 0.00121
Se8 0.00294 -0.00152 0.00004
Pb1 -0.02869 0.00195 -0.00429
Pb2 0.00165 -0.00025 0.00104

O5 moved by -0.01500 -0.00003 0.00000; energy -106690.071337
O1 0.00104 -0.00163 0.00143
O2 -0.00015 -0.00071 -0.00219
O3 0.00058 0.00063 -0.00005
O4 -0.00885 0.00196 0.00037
O5 0.20394 -0.01129 -0.17849
O6 0.00072 0.00122 0.00128
O7 0.00083 0.00040 0.00054
O8 -0.00284 0.00094 -0.00096
O9 -0.00166 -0.00158 0.00063
O10 0.01298 -0.01692 0.00595
O11 -0.00320 0.00056 0.00191
O12 -0.06806 -0.00543 0.01885
O13 0.00011 0.00107 0.00001
O14 0.00017 -0.00012 0.00196
O15 0.00154 0.00053 0.00055
O16 0.00021 0.00090 0.00050
O17 -0.00115 -0.00080 0.00135
O18 0.00158 0.00225 -0.00137
O19 -0.00001 0.00078 0.00110
O20 0.00101 0.00056 0.00016
O21 -0.00011 -0.00011 0.00122
O22 0.00106 -0.00101 0.00103
O23 -0.00579 -0.00162 -0.00663
O24 -0.00144 -0.00102 -0.00031
F1 -0.00041 -0.00135 0.00157
F2 0.00008 0.00278 -0.00201
F3 0.00107 -0.00105 0.00147
F4 0.00057 0.00036 -0.00053
K1 0.00022 -0.00043 -0.00029
K2 0.00132 -0.00099 0.00046
K3 -0.00200 -0.00100 0.00159
K4 -0.00225 -0.00029 0.00048
K5 0.00204 0.00137 0.00060
K6 -0.00214 0.00045 0.00077
K7 0.00205 0.00115 -0.00192
K8 -0.00039 -0.00009 -0.00209
K9 0.00002 -0.00059 -0.00061
K10 -0.00041 -0.00046 -0.00060
K11 0.00008 0.00039 -0.00072
K12 -0.00034 0.00039 -0.00004
Ca1 -0.00043 0.00058 -0.00095
Ca2 -0.00575 0.00199 -0.00185
Se1 0.00330 -0.00202 -0.00237
Se2 -0.00206 0.00146 0.00071
Se3 -0.15771 0.03632 0.15451
Se4 0.00317 -0.00295 0.00020
Se5 -0.00122 -0.00074 -0.00078
Se6 0.00197 0.00134 -0.00082
Se7 -0.00095 -0.00192 -0.00098
Se8 -0.00228 -0.00206 0.00361
Pb1 0.02842 -0.00279 0.00372
Pb2 0.00151 0.00060 -0.00201

O5 moved by 0.00392 0.01448 0.00003; energy -106690.072420
O1 0.00176 0.00156 0.00173
O2 0.00066 0.00171 0.00044
O3 -0.00011 -0.00042 -0.00159
O4 -0.00202 -0.00062 -0.00198
O5 -0.04014 -0.05362 0.03328
O6 -0.00117 -0.00180 0.00234
O7 0.00051 0.00196 0.00079
O8 -0.00107 0.00110 -0.00177
O9 0.00252 -0.00011 -0.00074
O10 0.01427 -0.01127 -0.03075
O11 0.00022 -0.00132 -0.00002
O12 0.03170 -0.01365 -0.01902
O13 -0.00002 0.00127 -0.00068
O14 -0.00044 0.00002 0.00040
O15 0.00108 0.00093 0.00127
O16 -0.00002 0.00013 0.00110
O17 -0.00097 -0.00071 0.00076
O18 -0.00128 -0.00010 -0.00128
O19 -0.00021 0.00090 0.00066
O20 0.00046 0.00200 -0.00102
O21 0.00012 -0.00005 0.00043
O22 0.00083 -0.00068 0.00145
O23 -0.00148 0.00017 0.00181
O24 -0.00123 -0.00107 -0.00079
F1 0.00020 0.00309 0.00276
F2 -0.00144 -0.00022 -0.00105
F3 0.00093 0.00003 -0.00122
F4 0.00056 0.00045 -0.00097
K1 0.00005 -0.00077 0.00003
K2 0.00110 -0.00154 0.00007
K3 0.00086 -0.00384 0.00028
K4 0.00071 0.00817 -0.00321
K5 -0.00070 -0.00217 -0.00076
K6 -0.00004 0.00245 -0.00096
K7 -0.00042 -0.00010 -0.00021
K8 -0.00072 0.00127 -0.00079
K9 -0.00019 -0.00060 -0.00005
K10 -0.00023 -0.00045 -0.00001
K11 0.00020 0.00047 -0.00023
K12 -0.00053 0.00040 0.00068
Ca1 0.00014 -0.00096 -0.00076
Ca2 0.00113 -0.00199 0.00197
Se1 0.00274 0.00418 0.00072
Se2 -0.00319 -0.00153 -0.00300
Se3 -0.00243 0.06587 0.01631
Se4 -0.00050 -0.00163 0.00241
Se5 -0.00079 -0.00080 0.00129
Se6 0.00132 0.00164 -0.00040
Se7 -0.00091 -0.00272 0.00006
Se8 0.00156 -0.00085 0.00005
Pb1 -0.00490 0.00602 0.00096
Pb2 0.00151 -0.00013 -0.00079

O5 moved by -0.00392 -0.01448 -0.00003; energy -106690.072400
O1 -0.00003 -0.00246 0.00136
O2 -0.00131 -0.00225 -0.00221
O3 0.00037 0.00102 0.00086
O4 -0.00111 0.00213 -0.00132
O5 0.04390 0.05467 -0.03637
O6 0.00206 -0.00027 -0.00219
O7 0.00336 -0.00040 0.00129
O8 -0.00211 -0.00017 -0.00070
O9 -0.00007 0.00088 -0.00196
O10 -0.01448 0.01203 0.03079
O11 -0.00020 -0.00018 -0.00090
O12 -0.03045 0.01324 0.02052
O13 -0.00023 0.00069 -0.00008
O14 -0.00023 -0.00002 0.00108
O15 0.00051 -0.00051 -0.00052
O16 -0.00035 0.00112 0.00012
O17 -0.00057 -0.00056 -0.00007
O18 0.00148 0.00250 -0.00082
O19 -0.00009 0.00069 0.00056
O20 0.00079 0.00090 -0.00048
O21 0.00003 -0.00015 0.00040
O22 0.00042 -0.00061 0.00004
O23 0.00156 0.00030 -0.00424
O24 -0.00137 -0.00122 -0.00107
F1 -0.00157 -0.00319 0.00136
F2 0.00078 0.00119 -0.00007
F3 0.00114 -0.00099 0.00118
F4 0.00059 0.00002 -0.00119
K1 -0.00027 0.00051 -0.00014
K2 -0.00052 0.00157 0.00044
K3 -0.00108 0.00430 -0.00007
K4 -0.00152 -0.00874 0.00309
K5 0.00101 0.00193 -0.00064
K6 0.00009 -0.00168 0.00117
K7 0.00112 0.00088 -0.00117
K8 -0.00022 -0.00043 0.00026
K9 -0.00018 -0.00096 -0.00016
K10 -0.00037 -0.00038 -0.00011
K11 0.00024 0.00037 0.00032
K12 -0.00039 0.00046 0.00049
Ca1 0.00088 0.00264 0.00046
Ca2 -0.00377 0.00206 -0.00227
Se1 -0.00004 -0.00262 0.00363
Se2 0.00022 0.00290 0.00118
Se3 -0.00261 -0.06810 -0.01501
Se4 -0.00143 -0.00182 0.00072
Se5 -0.00012 -0.00121 -0.00075
Se6 0.00160 0.00121 0.00103
Se7 -0.00115 -0.00196 0.00015
Se8 -0.00083 -0.00272 0.00350
Pb1 0.00488 -0.00701 -0.00134
Pb2 0.00166 0.00048 -0.00020

O5 moved by 0.00249 0.00284 0.01452; energy -106690.071137
O1 0.00058 -0.00195 0.00121
O2 -0.00051 0.00060 -0.00399
O3 -0.00100 -0.00100 0.00411
O4 -0.00874 0.00176 -0.00814
O5 0.14139 -0.02170 -0.25895
O6 -0.00214 0.00139 0.00231
O7 0.00246 0.00033 -0.00107
O8 -0.00313 0.00082 -0.00277
O9 0.00183 0.00254 -0.00791
O10 -0.00334 -0.02061 0.02110
O11 -0.00300 0.00108 0.00228
O12 0.00271 -0.01563 -0.02888
O13 -0.00042 0.00063 0.00116
O14 0.00132 -0.00020 0.00592
O15 0.00188 0.00121 0.00127
O16 0.00071 -0.00031 0.00376
O17 -0.00239 -0.00108 0.00434
O18 0.00047 0.00164 0.00020
O19 0.00041 0.00097 0.00226
O20 0.00131 -0.00066 0.00167
O21 -0.00068 0.00012 0.00300
O22 0.00207 -0.00140 0.00455
O23 -0.00447 0.00136 0.00377
O24 -0.00105 -0.00049 0.00115
F1 -0.00005 0.00088 0.00185
F2 0.00006 -0.00028 -0.00259
F3 0.00106 -0.00178 0.00319
F4 0.00034 0.00048 0.00069
K1 -0.00014 -0.00072 -0.00085
K2 0.00126 -0.00212 0.00121
K3 0.00018 -0.00267 0.00533
K4 -0.00008 0.00141 0.00267
K5 -0.00012 -0.00001 0.00285
K6 -0.00160 -0.00006 0.00037
K7 0.00217 0.00198 -0.00191
K8 -0.00092 -0.00052 -0.00362
K9 -0.00020 -0.00027 -0.00173
K10 -0.00024 -0.00035 -0.00203
K11 0.00009 0.00028 -0.00220
K12 -0.00049 0.00064 -0.00142
Ca1 0.00038 -0.00088 -0.00301
Ca2 -0.00701 0.00467 -0.00425
Se1 0.00888 -0.00192 0.00138
Se2 -0.00148 -0.00091 0.00089
Se3 -0.14061 0.05620 0.24907
Se4 -0.00234 -0.00107 0.00741
Se5 0.00017 -0.00020 -0.00600
Se6 0.00129 0.00172 -0.00530
Se7 -0.00098 -0.00163 -0.00325
Se8 0.00119 -0.00160 -0.00305
Pb1 0.01127 -0.00136 0.01734
Pb2 0.00163 0.00070 -0.00545

O5 moved by -0.00249 -0.00284 -0.01452; energy -106690.071103
O1 0.00117 0.00111 0.00192
O2 -0.00013 -0.00112 0.00229
O3 0.00125 0.00157 -0.00486
O4 0.00558 -0.00025 0.00484
O5 -0.15111 0.02219 0.26869
O6 0.00301 -0.00342 -0.00213
O7 0.00141 0.00123 0.00314
O8 -0.00003 0.00010 0.00027
O9 0.00070 -0.00179 0.00520
O10 0.00343 0.02191 -0.02119
O11 0.00303 -0.00259 -0.00319
O12 -0.00176 0.01576 0.03092
O13 0.00017 0.00131 -0.00194
O14 -0.00200 0.00020 -0.00445
O15 -0.00033 -0.00079 -0.00048
O16 -0.00109 0.00156 -0.00255
O17 0.00086 -0.00020 -0.00365
O18 -0.00026 0.00076 -0.00228
O19 -0.00071 0.00062 -0.00104
O20 -0.00006 0.00357 -0.00318
O21 0.00083 -0.00032 -0.00217
O22 -0.00082 0.00011 -0.00306
O23 0.00464 -0.00088 -0.00621
O24 -0.00156 -0.00180 -0.00301
F1 -0.00133 -0.00093 0.00225
F2 -0.00072 0.00123 0.00151
F3 0.00100 0.00084 -0.00326
F4 0.00081 -0.00001 -0.00286
K1 -0.00008 0.00045 0.00074
K2 -0.00069 0.00217 -0.00072
K3 -0.00040 0.00300 -0.00510
K4 -0.00064 -0.00133 -0.00314
K5 0.00045 -0.00025 -0.00426
K6 0.00188 0.00090 0.00010
K7 -0.00149 -0.00122 0.00053
K8 -0.00001 0.00137 0.00312
K9 -0.00018 -0.00128 0.00152
K10 -0.00037 -0.00049 0.00192
K11 0.00034 0.00057 0.00229
K12 -0.00044 0.00022 0.00260
Ca1 0.00062 0.00252 0.00274
Ca2 0.00445 -0.00466 0.00397
Se1 -0.00616 0.00352 0.00295
Se2 -0.00149 0.00226 -0.00282
Se3 0.14916 -0.05971 -0.26087
Se4 0.00038 -0.00233 -0.00423
Se5 -0.00106 -0.00181 0.00656
Se6 0.00163 0.00113 0.00593
Se7 -0.00108 -0.00305 0.00348
Se8 -0.00047 -0.00198 0.00660
Pb1 -0.01191 0.00041 -0.01787
Pb2 0.00154 -0.00036 0.00446

O6 moved by 0.01500 0.00003 0.00000; energy -106690.071793
O1 0.00099 0.00012 0.00135
O2 -0.00014 0.00017 -0.00136
O3 0.00128 -0.00011 -0.00072
O4 0.01076 0.03020 0.01828
O5 0.00090 -0.00142 -0.00285
O6 -0.14546 -0.17356 -0.01560
O7 0.00132 -0.00073 0.00147
O8 -0.00505 0.00616 -0.00350
O9 0.00156 0.00231 -0.00230
O10 0.00012 0.00001 0.00023
O11 0.01524 0.03198 -0.01390
O12 0.00342 0.00049 0.00182
O13 0.00378 0.00632 0.00162
O14 0.00046 0.00048 0.00145
O15 0.00072 0.00046 0.00059
O16 0.00000 0.00031 0.00120
O17 -0.00091 -0.00165 0.00204
O18 0.00002 0.00118 -0.00018
O19 0.00014 0.00081 0.00064
O20 0.00064 0.00142 -0.00062
O21 -0.00016 0.00007 0.00011
O22 0.00876 -0.00587 0.00940
O23 0.00064 0.00067 0.00026
O24 0.00130 -0.00006 -0.00025
F1 0.00988 0.00428 -0.00043
F2 -0.00078 -0.00015 -0.00039
F3 0.00100 -0.00057 0.00024
F4 -0.00269 0.00090 0.00091
K1 0.00090 0.00061 -0.00036
K2 0.00028 -0.00010 0.00019
K3 0.00268 0.00012 0.00117
K4 -0.00073 -0.00104 0.00040
K5 -0.00280 0.00143 -0.00182
K6 -0.00741 0.00445 0.00076
K7 0.00019 0.00052 -0.00085
K8 -0.00053 0.00043 -0.00052
K9 -0.00029 -0.00266 0.00046
K10 -0.00026 -0.00063 -0.00083
K11 0.00236 0.00126 0.00042
K12 -0.00051 0.00038 0.00056
Ca1 0.01901 0.01385 0.00874
Ca2 -0.00091 0.00045 -0.00034
Se1 0.08895 0.08851 0.00024
Se2 -0.00130 -0.00016 -0.00070
Se3 -0.00380 -0.00180 0.00035
Se4 0.00138 -0.00417 0.00461
Se5 -0.00204 -0.00296 0.00026
Se6 -0.00395 0.00429 -0.00357
Se7 -0.00127 -0.00240 0.00014
Se8 0.00057 -0.00190 0.00048
Pb1 0.00005 -0.00313 -0.00818
Pb2 0.00168 0.00047 -0.00116

O6 moved by -0.01500 -0.00003 0.00000; energy -106690.071778
O1 0.00075 -0.00098 0.00176
O2 -0.00050 -0.00070 -0.00035
O3 -0.00102 0.00071 -0.00006
O4 -0.01394 -0.02947 -0.02191
O5 0.00140 0.00179 0.00175
O6 0.14658 0.17577 0.01496
O7 0.00256 0.00228 0.00061
O8 0.00188 -0.00519 0.00102
O9 0.00092 -0.00158 -0.00036
O10 -0.00039 0.00092 0.00025
O11 -0.01540 -0.03440 0.01334
O12 -0.00234 -0.00061 -0.00022
O13 -0.00399 -0.00428 -0.00236
O14 -0.00116 -0.00046 0.00000
O15 0.00084 -0.00004 0.00019
O16 -0.00038 0.00094 0.00000
O17 -0.00062 0.00036 -0.00134
O18 0.00019 0.00121 -0.00193
O19 -0.00044 0.00078 0.00057
O20 0.00061 0.00149 -0.00090
O21 0.00031 -0.00028 0.00070
O22 -0.00743 0.00452 -0.00782
O23 -0.00052 -0.00020 -0.00273
O24 -0.00387 -0.00222 -0.00161
F1 -0.01109 -0.00426 0.00448
F2 0.00012 0.00112 -0.00070
F3 0.00106 -0.00037 -0.00031
F4 0.00380 -0.00045 -0.00309
K1 -0.00134 -0.00071 0.00036
K2 0.00030 0.00015 0.00030
K3 -0.00289 0.00021 -0.00099
K4 0.00002 0.00111 -0.00090
K5 0.00311 -0.00170 0.00042
K6 0.00745 -0.00367 -0.00057
K7 0.00049 0.00024 -0.00053
K8 -0.00040 0.00042 0.00002
K9 -0.00009 0.00108 -0.00064
K10 -0.00034 -0.00021 0.00071
K11 -0.00192 -0.00042 -0.00029
K12 -0.00041 0.00049 0.00062
Ca1 -0.01744 -0.01117 -0.00834
Ca2 -0.00168 -0.00043 0.00007
Se1 -0.08677 -0.09075 0.00404
Se2 -0.00166 0.00153 -0.00119
Se3 0.00040 -0.00081 -0.00112
Se4 -0.00331 0.00075 -0.00149
Se5 0.00115 0.00090 0.00033
Se6 0.00683 -0.00143 0.00420
Se7 -0.00080 -0.00229 0.00009
Se8 0.00015 -0.00167 0.00311
Pb1 -0.00026 0.00216 0.00762
Pb2 0.00149 -0.00013 0.00019

O6 moved by 0.00392 0.01448 0.00003; energy -106690.069535
O1 0.00124 0.00052 0.00084
O2 -0.00017 0.00093 -0.00198
O3 0.00039 0.00339 -0.00205
O4 0.02503 -0.00103 0.03281
O5 -0.00107 -0.00038 0.00170
O6 -0.19809 -0.40221 -0.02406
O7 0.00043 0.00817 -0.00164
O8 -0.00245 0.01717 -0.00489
O9 0.00418 0.00501 -0.00536
O10 0.00073 -0.00192 0.00145
O11 0.02993 -0.00364 -0.02564
O12 0.00334 0.00053 0.00258
O13 0.00603 0.01388 0.00379
O14 -0.00028 0.00231 0.00116
O15 0.00080 0.00066 0.00034
O16 0.00021 -0.00018 0.00186
O17 -0.00050 -0.00188 0.00124
O18 0.00004 0.00107 0.00020
O19 0.00008 0.00113 0.00070
O20 0.00064 0.00148 -0.00062
O21 -0.00007 0.00027 -0.00005
O22 0.00697 -0.00828 0.00653
O23 0.00060 0.00100 0.00138
O24 0.00013 -0.00213 -0.00063
F1 0.01099 0.00142 -0.00238
F2 -0.00108 -0.00087 -0.00096
F3 0.00093 -0.00055 0.00059
F4 -0.00195 0.00424 0.00802
K1 0.00370 0.00115 -0.00189
K2 0.00045 -0.00054 0.00086
K3 0.00078 0.00222 0.00392
K4 0.00024 -0.00508 -0.00025
K5 0.00010 0.00321 0.00127
K6 -0.00489 0.00455 0.00024
K7 0.00030 0.00078 -0.00096
K8 -0.00051 0.00043 -0.00074
K9 -0.00105 -0.00590 0.00125
K10 -0.00077 -0.00053 -0.00170
K11 0.00232 0.00391 -0.00014
K12 0.00006 0.00017 -0.00078
Ca1 0.01388 0.01737 0.00826
Ca2 -0.00121 0.00112 -0.00032
Se1 0.11223 0.36705 0.00401
Se2 -0.00151 -0.00103 0.00001
Se3 -0.00244 -0.00045 -0.00184
Se4 -0.00272 -0.01310 0.00741
Se5 -0.00233 -0.00968 0.00194
Se6 -0.00388 0.00487 -0.00132
Se7 -0.00134 -0.00261 0.00020
Se8 0.00057 -0.00175 -0.00039
Pb1 -0.00075 -0.00634 -0.01309
Pb2 0.00170 0.00008 -0.00090

O6 moved by -0.00392 -0.01448 -0.00003; energy -106690.069385
O1 0.00050 -0.00140 0.00227
O2 -0.00048 -0.00147 0.00026
O3 -0.00010 -0.00279 0.00127
O4 -0.02857 0.00254 -0.03668
O5 0.00336 0.00083 -0.00271
O6 0.21428 0.43252 0.02363
O7 0.00339 -0.00667 0.00368
O8 -0.00075 -0.01613 0.00237
O9 -0.00170 -0.00428 0.00267
O10 -0.00101 0.00285 -0.00097
O11 -0.03039 0.00220 0.02521
O12 -0.00232 -0.00065 -0.00100
O13 -0.00620 -0.01181 -0.00452
O14 -0.00038 -0.00230 0.00033
O15 0.00076 -0.00025 0.00043
O16 -0.00059 0.00143 -0.00068
O17 -0.00103 0.00062 -0.00059
O18 0.00017 0.00133 -0.00232
O19 -0.00038 0.00046 0.00051
O20 0.00061 0.00143 -0.00089
O21 0.00023 -0.00046 0.00088
O22 -0.00587 0.00700 -0.00519
O23 -0.00049 -0.00054 -0.00386
O24 -0.00276 -0.00016 -0.00127
F1 -0.01227 -0.00158 0.00643
F2 0.00042 0.00185 -0.00013
F3 0.00113 -0.00040 -0.00065
F4 0.00305 -0.00381 -0.01013
K1 -0.00399 -0.00132 0.00182
K2 0.00012 0.00059 -0.00036
K3 -0.00096 -0.00182 -0.00387
K4 -0.00099 0.00520 -0.00021
K5 0.00019 -0.00346 -0.00272
K6 0.00506 -0.00386 -0.00008
K7 0.00039 -0.00002 -0.00041
K8 -0.00042 0.00041 0.00024
K9 0.00070 0.00435 -0.00148
K10 0.00016 -0.00030 0.00158
K11 -0.00191 -0.00308 0.00035
K12 -0.00097 0.00071 0.00196
Ca1 -0.01118 -0.01398 -0.00716
Ca2 -0.00139 -0.00110 0.00005
Se1 -0.12561 -0.39983 -0.00031
Se2 -0.00146 0.00241 -0.00190
Se3 -0.00091 -0.00215 0.00104
Se4 0.00090 0.00970 -0.00419
Se5 0.00136 0.00764 -0.00138
Se6 0.00687 -0.00211 0.00203
Se7 -0.00072 -0.00208 0.00003
Se8 0.00014 -0.00182 0.00399
Pb1 0.00052 0.00539 0.01265
Pb2 0.00147 0.00024 -0.00008

O6 moved by 0.00249 0.00284 0.01452; energy -106690.072047
O1 0.00077 -0.00053 0.00322
O2 -0.00024 -0.00109 0.00027
O3 0.00111 0.00112 -0.00276
O4 0.01764 0.03211 0.00868
O5 -0.00048 0.00246 0.00153
O6 -0.07174 -0.12303 -0.07899
O7 0.00212 -0.00108 -0.00046
O8 -0.00458 0.00691 -0.00711
O9 0.00249 0.00173 -0.00348
O10 0.00039 -0.00058 0.00240
O11 -0.00249 -0.02323 -0.01319
O12 0.00186 0.00046 0.00198
O13 0.00347 0.00779 0.00138
O14 -0.00031 0.00099 0.00176
O15 0.00011 0.00069 0.00292
O16 0.00075 -0.00039 0.00356
O17 -0.00201 -0.00196 0.00399
O18 0.00040 0.00164 0.00098
O19 0.00017 0.00104 0.00176
O20 0.00107 0.00033 0.00115
O21 -0.00036 -0.00021 0.00193
O22 0.00937 -0.00598 0.00756
O23 -0.00033 0.00097 0.00246
O24 -0.00007 -0.00061 0.00081
F1 0.00224 -0.00073 -0.00375
F2 0.00000 0.00015 0.00127
F3 0.00077 -0.00069 0.00161
F4 -0.00029 0.00569 0.00525
K1 0.00130 -0.00033 0.00324
K2 0.00016 0.00014 -0.00061
K3 -0.00019 0.00046 0.00570
K4 -0.00009 -0.00123 0.00121
K5 -0.00217 0.00179 -0.00110
K6 -0.00157 0.00152 0.00412
K7 0.00041 0.00059 -0.00200
K8 -0.00052 0.00039 -0.00179
K9 -0.00035 -0.00209 0.00057
K10 -0.00068 -0.00083 -0.00193
K11 0.00133 0.00307 -0.00526
K12 0.00002 -0.00011 -0.00118
Ca1 0.01461 0.01595 0.01881
Ca2 -0.00153 0.00047 -0.00360
Se1 0.03201 0.08738 0.05688
Se2 -0.00083 0.00087 -0.00341
Se3 -0.00118 -0.00086 -0.00270
Se4 0.00072 -0.00438 0.00782
Se5 -0.00244 -0.00435 0.00146
Se6 -0.00100 0.00412 -0.00500
Se7 -0.00101 -0.00184 -0.00248
Se8 0.00029 -0.00153 -0.00247
Pb1 -0.00076 -0.00419 -0.00919
Pb2 0.00162 0.00109 -0.00386

O6 moved by -0.00249 -0.00284 -0.01452; energy -106690.072055
O1 0.00098 -0.00032 -0.00011
O2 -0.00040 0.00056 -0.00198
O3 -0.00083 -0.00051 0.00197
O4 -0.02138 -0.03149 -0.01200
O5 0.00280 -0.00211 -0.00264
O6 0.07199 0.12002 0.07821
O7 0.00174 0.00262 0.00254
O8 0.00142 -0.00592 0.00460
O9 -0.00001 -0.00099 0.00083
O10 -0.00066 0.00151 -0.00192
O11 0.00258 0.02176 0.01203
O12 -0.00077 -0.00057 -0.00037
O13 -0.00366 -0.00575 -0.00212
O14 -0.00038 -0.00097 -0.00033
O15 0.00144 -0.00027 -0.00214
O16 -0.00112 0.00164 -0.00234
O17 0.00048 0.00067 -0.00330
O18 -0.00019 0.00075 -0.00308
O19 -0.00047 0.00055 -0.00055
O20 0.00017 0.00259 -0.00266
O21 0.00051 0.00000 -0.00112
O22 -0.00797 0.00460 -0.00599
O23 0.00045 -0.00051 -0.00491
O24 -0.00250 -0.00167 -0.00267
F1 -0.00360 0.00062 0.00781
F2 -0.00066 0.00082 -0.00236
F3 0.00129 -0.00025 -0.00167
F4 0.00141 -0.00510 -0.00730
K1 -0.00153 0.00011 -0.00331
K2 0.00041 -0.00009 0.00111
K3 0.00011 0.00002 -0.00585
K4 -0.00063 0.00131 -0.00172
K5 0.00251 -0.00205 -0.00033
K6 0.00159 -0.00076 -0.00395
K7 0.00028 0.00017 0.00063
K8 -0.00041 0.00046 0.00128
K9 -0.00003 0.00049 -0.00075
K10 0.00006 -0.00001 0.00180
K11 -0.00087 -0.00218 0.00532
K12 -0.00093 0.00097 0.00236
Ca1 -0.01260 -0.01314 -0.01862
Ca2 -0.00106 -0.00045 0.00333
Se1 -0.02941 -0.08543 -0.05154
Se2 -0.00213 0.00050 0.00151
Se3 -0.00224 -0.00177 0.00192
Se4 -0.00265 0.00096 -0.00469
Se5 0.00151 0.00228 -0.00084
Se6 0.00387 -0.00124 0.00563
Se7 -0.00105 -0.00284 0.00271
Se8 0.00042 -0.00204 0.00603
Pb1 0.00056 0.00323 0.00862
Pb2 0.00155 -0.00075 0.00290

O7 moved by 0.01500 0.00003 0.00000; energy -106690.071180
O1 0.00271 0.00011 0.00197
O2 0.00524 -0.00237 0.00418
O3 0.00150 -0.00223 -0.00474
O4 -0.00237 0.00306 -0.00083
O5 0.00225 -0.00157 0.00014
O6 -0.00018 -0.00237 0.00063
O7 -0.22961 -0.22078 -0.06328
O8 0.02155 0.01628 0.02059
O9 0.02841 0.03475 -0.01779
O10 0.00053 -0.00048 0.00026
O11 -0.00040 0.00019 -0.00007
O12 -0.00110 0.00183 0.00082
O13 0.00251 0.00179 0.00031
O14 -0.00043 0.00017 -0.00019
O15 0.00094 -0.00042 0.00143
O16 -0.00031 0.00068 0.00038
O17 -0.00073 -0.00068 0.00035
O18 0.00019 0.00106 -0.00189
O19 -0.00021 0.00085 0.00087
O20 0.00066 0.00149 -0.00053
O21 0.00022 -0.00007 0.00064
O22 0.00110 -0.00090 0.00078
O23 -0.00052 -0.00036 -0.00213
O24 -0.00117 -0.00079 -0.00120
F1 0.00491 0.00153 -0.00005
F2 -0.00164 0.00381 -0.00024
F3 0.00108 -0.00040 0.00002
F4 -0.00003 -0.00042 -0.00036
K1 0.00207 -0.00137 0.00283
K2 0.00332 0.00055 -0.00141
K3 -0.00008 0.00120 0.00080
K4 -0.00416 0.00078 -0.00017
K5 0.00944 0.01036 0.00371
K6 0.00018 -0.00012 0.00047
K7 0.00052 -0.00008 -0.00109
K8 -0.00046 0.00052 -0.00032
K9 0.00069 -0.00143 -0.00164
K10 -0.00045 -0.00044 -0.00013
K11 0.00023 0.00046 -0.00003
K12 -0.00025 0.00044 0.00062
Ca1 -0.00418 0.00663 -0.00244
Ca2 -0.00178 -0.00072 0.00023
Se1 0.00163 0.00001 0.00189
Se2 -0.00522 0.00350 -0.00370
Se3 -0.00121 0.00136 -0.00043
Se4 0.16527 0.15966 0.05319
Se5 -0.00362 -0.00267 0.00268
Se6 0.00141 0.00100 0.00032
Se7 -0.00104 -0.00229 -0.00029
Se8 0.00033 -0.00139 0.00249
Pb1 0.00066 -0.00998 0.00297
Pb2 0.00154 0.00028 -0.00065

O7 moved by -0.01500 -0.00003 0.00000; energy -106690.071154
O1 -0.00100 -0.00098 0.00114
O2 -0.00593 0.00184 -0.00596
O3 -0.00120 0.00284 0.00397
O4 -0.00072 -0.00158 -0.00241
O5 0.00008 0.00196 -0.00126
O6 0.00106 0.00034 -0.00050
O7 0.22721 0.21011 0.06173
O8 -0.02424 -0.01468 -0.02241
O9 -0.02540 -0.03301 0.01480
O10 -0.00080 0.00142 0.00021
O11 0.00045 -0.00172 -0.00088
O12 0.00217 -0.00196 0.00080
O13 -0.00275 0.00017 -0.00107
O14 -0.00026 -0.00017 0.00164
O15 0.00063 0.00083 -0.00068
O16 -0.00007 0.00057 0.00082
O17 -0.00080 -0.00060 0.00031
O18 0.00001 0.00133 -0.00023
O19 -0.00009 0.00073 0.00034
O20 0.00059 0.00142 -0.00099
O21 -0.00006 -0.00014 0.00018
O22 0.00015 -0.00038 0.00068
O23 0.00064 0.00081 -0.00035
O24 -0.00144 -0.00150 -0.00068
F1 -0.00635 -0.00165 0.00419
F2 0.00099 -0.00280 -0.00085
F3 0.00099 -0.00054 -0.00009
F4 0.00117 0.00089 -0.00182
K1 -0.00231 0.00110 -0.00292
K2 -0.00276 -0.00051 0.00188
K3 -0.00001 -0.00097 -0.00064
K4 0.00299 -0.00049 -0.00026
K5 -0.00930 -0.01113 -0.00534
K6 -0.00016 0.00089 -0.00030
K7 0.00016 0.00083 -0.00028
K8 -0.00048 0.00032 -0.00017
K9 -0.00106 -0.00012 0.00146
K10 -0.00015 -0.00040 0.00002
K11 0.00020 0.00038 0.00013
K12 -0.00067 0.00043 0.00057
Ca1 0.00522 -0.00494 0.00217
Ca2 -0.00080 0.00073 -0.00049
Se1 0.00102 0.00160 0.00248
Se2 0.00228 -0.00213 0.00184
Se3 -0.00222 -0.00399 -0.00033
Se4 -0.16138 -0.15210 -0.04657
Se5 0.00271 0.00063 -0.00210
Se6 0.00151 0.00184 0.00035
Se7 -0.00102 -0.00239 0.00052
Se8 0.00039 -0.00218 0.00110
Pb1 -0.00082 0.00901 -0.00350
Pb2 0.00163 0.00006 -0.00031

O7 moved by 0.00392 0.01448 0.00003; energy -106690.069679
O1 0.00169 -0.00116 0.00234
O2 0.00481 -0.00477 0.00345
O3 -0.00189 -0.00131 0.00076
O4 0.00174 0.00930 -0.00040
O5 0.00180 0.00080 -0.00110
O6 -0.00116 0.00642 -0.00288
O7 -0.27603 -0.37404 -0.09809
O8 0.01721 -0.03131 0.01449
O9 0.03178 0.00671 -0.03025
O10 -0.00041 0.00193 -0.00018
O11 0.00146 0.00183 -0.00073
O12 -0.00085 0.00466 -0.00025
O13 0.00163 -0.00004 0.00040
O14 0.00011 -0.00001 0.00183
O15 0.00107 -0.00076 0.00149
O16 -0.00028 0.00072 0.00042
O17 -0.00067 -0.00055 0.00039
O18 0.00028 0.00148 -0.00161
O19 -0.00004 0.00088 0.00110
O20 0.00081 0.00103 0.00010
O21 -0.00001 0.00001 0.00112
O22 0.00115 -0.00075 0.00092
O23 -0.00038 -0.00033 -0.00234
O24 -0.00092 -0.00037 -0.00142
F1 0.00579 0.00020 -0.00171
F2 -0.00157 0.00601 0.00318
F3 0.00097 -0.00042 0.00031
F4 -0.00049 -0.00080 -0.00067
K1 -0.00002 0.00011 0.00537
K2 0.00220 0.00364 -0.00271
K3 0.00401 -0.00028 -0.00140
K4 -0.00700 0.00479 0.00042
K5 0.01280 0.01623 0.00634
K6 0.00140 -0.00382 0.00002
K7 0.00012 -0.00023 -0.00162
K8 -0.00046 0.00048 -0.00029
K9 0.00024 -0.00120 -0.00285
K10 -0.00038 -0.00034 -0.00030
K11 0.00035 0.00021 0.00021
K12 -0.00031 0.00064 0.00063
Ca1 -0.00207 0.00800 -0.00012
Ca2 -0.00070 -0.00119 -0.00154
Se1 -0.00402 -0.00639 0.00045
Se2 -0.00461 0.00459 -0.00275
Se3 -0.00067 -0.00144 0.00197
Se4 0.21274 0.36973 0.10204
Se5 -0.00160 -0.00096 -0.00073
Se6 0.00104 0.00036 0.00017
Se7 -0.00113 -0.00198 -0.00086
Se8 0.00012 -0.00162 0.00243
Pb1 -0.00116 -0.01473 0.00595
Pb2 0.00149 0.00006 -0.00150

O7 moved by -0.00392 -0.01448 -0.00003; energy -106690.069781
O1 0.00005 0.00029 0.00078
O2 -0.00540 0.00426 -0.00514
O3 0.00222 0.00184 -0.00164
O4 -0.00475 -0.00775 -0.00288
O5 0.00053 -0.00046 -0.00001
O6 0.00210 -0.00849 0.00307
O7 0.25837 0.35251 0.09169
O8 -0.02025 0.03147 -0.01674
O9 -0.02876 -0.00594 0.02711
O10 0.00014 -0.00101 0.00065
O11 -0.00140 -0.00334 -0.00018
O12 0.00188 -0.00483 0.00183
O13 -0.00186 0.00203 -0.00117
O14 -0.00081 0.00001 -0.00041
O15 0.00051 0.00116 -0.00072
O16 -0.00010 0.00054 0.00078
O17 -0.00086 -0.00073 0.00029
O18 -0.00008 0.00091 -0.00051
O19 -0.00026 0.00071 0.00011
O20 0.00044 0.00189 -0.00162
O21 0.00016 -0.00021 -0.00030
O22 0.00011 -0.00055 0.00057
O23 0.00048 0.00078 -0.00014
O24 -0.00168 -0.00191 -0.00044
F1 -0.00721 -0.00026 0.00584
F2 0.00093 -0.00503 -0.00431
F3 0.00110 -0.00052 -0.00038
F4 0.00163 0.00128 -0.00149
K1 -0.00023 -0.00047 -0.00537
K2 -0.00162 -0.00362 0.00311
K3 -0.00418 0.00051 0.00158
K4 0.00616 -0.00471 -0.00092
K5 -0.01345 -0.01785 -0.00839
K6 -0.00133 0.00460 0.00015
K7 0.00057 0.00099 0.00026
K8 -0.00047 0.00037 -0.00021
K9 -0.00061 -0.00034 0.00262
K10 -0.00022 -0.00050 0.00019
K11 0.00008 0.00064 -0.00012
K12 -0.00060 0.00021 0.00056
Ca1 0.00306 -0.00635 -0.00015
Ca2 -0.00190 0.00119 0.00128
Se1 0.00659 0.00801 0.00385
Se2 0.00162 -0.00316 0.00086
Se3 -0.00271 -0.00111 -0.00274
Se4 -0.19282 -0.34777 -0.08949
Se5 0.00065 -0.00108 0.00137
Se6 0.00188 0.00248 0.00048
Se7 -0.00093 -0.00271 0.00109
Se8 0.00060 -0.00195 0.00116
Pb1 0.00096 0.01376 -0.00637
Pb2 0.00169 0.00029 0.00054

O7 moved by 0.00249 0.00284 0.01452; energy -106690.071715
O1 0.00097 -0.00044 0.00345
O2 0.00535 -0.00279 0.00295
O3 -0.00294 0.00240 0.00290
O4 -0.00181 0.00433 -0.00603
O5 0.00189 -0.00027 -0.00268
O6 0.00047 -0.00249 -0.00147
O7 -0.13938 -0.17638 -0.10429
O8 0.02531 0.00953 0.01017
O9 -0.00369 -0.02172 -0.02406
O10 -0.00024 0.00052 0.00008
O11 0.00077 -0.00009 -0.00115
O12 -0.00012 0.00222 -0.00112
O13 0.00119 0.00099 0.00145
O14 0.00099 0.00026 0.00476
O15 0.00103 -0.00012 0.00342
O16 0.00036 -0.00004 0.00231
O17 -0.00170 -0.00106 0.00245
O18 0.00017 0.00158 -0.00024
O19 0.00036 0.00118 0.00211
O20 0.00113 0.00037 0.00176
O21 -0.00053 0.00021 0.00268
O22 0.00141 -0.00155 0.00199
O23 -0.00115 -0.00048 0.00018
O24 -0.00146 -0.00138 0.00019
F1 0.00154 -0.00079 -0.00191
F2 -0.00113 0.00459 0.00230
F3 0.00080 -0.00056 0.00133
F4 0.00065 -0.00054 0.00084
K1 0.00109 0.00131 0.00187
K2 0.00147 0.00160 -0.00447
K3 0.00240 -0.00100 0.00298
K4 -0.00380 0.00138 0.00468
K5 0.00797 0.01015 0.00623
K6 0.00075 -0.00138 0.00128
K7 0.00002 -0.00018 -0.00202
K8 -0.00056 0.00062 -0.00133
K9 0.00013 -0.00183 -0.00280
K10 -0.00026 -0.00033 -0.00147
K11 0.00018 0.00058 -0.00096
K12 -0.00046 0.00056 -0.00090
Ca1 -0.00296 0.00736 -0.00187
Ca2 -0.00057 -0.00117 -0.00314
Se1 0.00141 -0.00079 0.00504
Se2 -0.00329 0.00391 -0.00475
Se3 -0.00133 0.00061 0.00189
Se4 0.10754 0.16751 0.10593
Se5 -0.00151 -0.00123 -0.00382
Se6 0.00186 0.00166 -0.00205
Se7 -0.00112 -0.00158 -0.00317
Se8 0.00056 -0.00143 -0.00069
Pb1 -0.00115 -0.00383 0.00396
Pb2 0.00135 0.00003 -0.00483

O7 moved by -0.00249 -0.00284 -0.01452; energy -106690.071677
O1 0.00078 -0.00043 -0.00035
O2 -0.00606 0.00227 -0.00469
O3 0.00318 -0.00178 -0.00364
O4 -0.00127 -0.00284 0.00277
O5 0.00041 0.00065 0.00159
O6 0.00042 0.00045 0.00161
O7 0.13829 0.17242 0.10700
O8 -0.02772 -0.00811 -0.01246
O9 0.00614 0.02214 0.02142
O10 -0.00003 0.00041 0.00040
O11 -0.00071 -0.00143 0.00020
O12 0.00121 -0.00233 0.00273
O13 -0.00143 0.00095 -0.00223
O14 -0.00168 -0.00027 -0.00333
O15 0.00052 0.00054 -0.00266
O16 -0.00074 0.00130 -0.00112
O17 0.00018 -0.00021 -0.00179
O18 0.00004 0.00081 -0.00187
O19 -0.00066 0.00041 -0.00091
O20 0.00012 0.00255 -0.00330
O21 0.00068 -0.00042 -0.00187
O22 -0.00017 0.00027 -0.00054
O23 0.00129 0.00096 -0.00265
O24 -0.00114 -0.00091 -0.00207
F1 -0.00292 0.00072 0.00603
F2 0.00048 -0.00370 -0.00342
F3 0.00127 -0.00039 -0.00140
F4 0.00050 0.00101 -0.00303
K1 -0.00135 -0.00164 -0.00181
K2 -0.00090 -0.00154 0.00476
K3 -0.00260 0.00130 -0.00283
K4 0.00309 -0.00129 -0.00520
K5 -0.00796 -0.01089 -0.00772
K6 -0.00072 0.00215 -0.00112
K7 0.00067 0.00095 0.00066
K8 -0.00037 0.00022 0.00083
K9 -0.00050 0.00027 0.00261
K10 -0.00034 -0.00050 0.00137
K11 0.00025 0.00027 0.00107
K12 -0.00046 0.00030 0.00209
Ca1 0.00397 -0.00568 0.00162
Ca2 -0.00203 0.00120 0.00289
Se1 0.00123 0.00239 -0.00067
Se2 0.00034 -0.00256 0.00287
Se3 -0.00206 -0.00326 -0.00269
Se4 -0.10484 -0.16515 -0.10342
Se5 0.00060 -0.00077 0.00442
Se6 0.00106 0.00118 0.00273
Se7 -0.00094 -0.00310 0.00343
Se8 0.00015 -0.00215 0.00429
Pb1 0.00094 0.00298 -0.00454
Pb2 0.00183 0.00031 0.00389

O8 moved by 0.01500 0.00003 0.00000; energy -106690.071286
O1 0.00067 0.00011 0.00284
O2 0.00075 -0.00058 -0.00080
O3 0.00625 -0.00016 -0.00434
O4 -0.00594 -0.00067 -0.00619
O5 0.00243 0.00040 -0.00242
O6 -0.00300 -0.00090 -0.00244
O7 0.02455 0.01387 0.02160
O8 -0.21051 0.10032 -0.16657
O9 -0.02704 0.00994 0.00315
O10 0.00050 -0.00032 0.00089
O11 -0.00078 -0.00021 -0.00176
O12 0.00226 -0.00128 0.00276
O13 0.00811 0.00543 0.00650
O14 0.00131 0.00077 0.00312
O15 0.00027 0.00086 0.00255
O16 0.00033 -0.00004 0.00224
O17 -0.00158 -0.00106 0.00242
O18 0.00017 0.00142 0.00013
O19 0.00018 0.00103 0.00166
O20 0.00096 0.00064 0.00084
O21 -0.00036 0.00022 0.00190
O22 0.00357 -0.00451 0.00382
O23 -0.00061 0.00035 0.00074
O24 -0.00083 -0.00073 -0.00028
F1 0.00674 -0.00633 -0.00105
F2 -0.00074 0.00049 0.00046
F3 0.00091 -0.00061 0.00108
F4 -0.00257 0.00009 0.00101
K1 -0.00282 -0.00190 0.00285
K2 0.00011 0.00003 -0.00264
K3 0.00237 0.00098 0.00326
K4 -0.00266 -0.00026 0.00211
K5 -0.00244 -0.00225 -0.00014
K6 -0.00137 0.00295 0.00237
K7 0.00028 0.00041 -0.00162
K8 -0.00053 0.00049 -0.00121
K9 0.00273 -0.00235 -0.00230
K10 -0.00024 -0.00027 -0.00167
K11 0.00049 0.00066 -0.00068
K12 -0.00048 0.00051 -0.00034
Ca1 0.00787 -0.00231 0.00285
Ca2 -0.00120 -0.00002 -0.00224
Se1 0.00611 -0.00116 0.00736
Se2 -0.00026 0.00003 -0.00304
Se3 -0.00509 -0.00073 -0.00125
Se4 0.19600 -0.10689 0.13366
Se5 -0.00845 -0.00815 -0.00043
Se6 0.00068 0.00124 -0.00234
Se7 -0.00098 -0.00193 -0.00205
Se8 0.00051 -0.00161 -0.00076
Pb1 0.00187 0.00380 -0.00188
Pb2 0.00149 0.00020 -0.00377

O8 moved by -0.01500 -0.00003 0.00000; energy -106690.071300
O1 0.00106 -0.00098 0.00026
O2 -0.00141 0.00005 -0.00095
O3 -0.00596 0.00076 0.00359
O4 0.00288 0.00217 0.00294
O5 -0.00012 0.00000 0.00129
O6 0.00390 -0.00109 0.00259
O7 -0.02125 -0.01234 -0.02026
O8 0.21409 -0.10486 0.17533
O9 0.02985 -0.00949 -0.00565
O10 -0.00078 0.00127 -0.00043
O11 0.00082 -0.00133 0.00082
O12 -0.00117 0.00118 -0.00117
O13 -0.00830 -0.00349 -0.00719
O14 -0.00198 -0.00077 -0.00166
O15 0.00129 -0.00045 -0.00179
O16 -0.00071 0.00130 -0.00105
O17 0.00005 -0.00022 -0.00175
O18 0.00003 0.00098 -0.00225
O19 -0.00049 0.00056 -0.00047
O20 0.00028 0.00228 -0.00236
O21 0.00051 -0.00043 -0.00109
O22 -0.00231 0.00320 -0.00233
O23 0.00073 0.00012 -0.00322
O24 -0.00177 -0.00155 -0.00159
F1 -0.00807 0.00616 0.00515
F2 0.00008 0.00046 -0.00156
F3 0.00116 -0.00033 -0.00115
F4 0.00370 0.00043 -0.00324
K1 0.00254 0.00164 -0.00296
K2 0.00045 0.00002 0.00314
K3 -0.00257 -0.00069 -0.00309
K4 0.00241 0.00044 -0.00285
K5 0.00276 0.00200 -0.00128
K6 0.00140 -0.00219 -0.00222
K7 0.00041 0.00036 0.00025
K8 -0.00041 0.00035 0.00072
K9 -0.00308 0.00081 0.00214
K10 -0.00036 -0.00056 0.00156
K11 -0.00006 0.00018 0.00078
K12 -0.00045 0.00035 0.00153
Ca1 -0.00679 0.00360 -0.00288
Ca2 -0.00139 0.00004 0.00198
Se1 -0.00345 0.00276 -0.00303
Se2 -0.00269 0.00134 0.00118
Se3 0.00168 -0.00192 0.00051
Se4 -0.20503 0.10951 -0.14117
Se5 0.00751 0.00611 0.00097
Se6 0.00223 0.00160 0.00300
Se7 -0.00107 -0.00275 0.00230
Se8 0.00021 -0.00197 0.00436
Pb1 -0.00206 -0.00469 0.00137
Pb2 0.00168 0.00014 0.00281

O8 moved by 0.00392 0.01448 0.00003; energy -106690.072253
O1 0.00102 -0.00098 0.00108
O2 0.00007 -0.00104 -0.00067
O3 -0.00146 -0.00091 0.00235
O4 0.00051 0.00250 0.00121
O5 0.00102 0.00100 -0.00077
O6 0.00496 0.01406 0.00188
O7 0.02289 -0.03128 0.01961
O8 0.04145 -0.09814 0.06755
O9 0.00490 -0.00527 -0.01615
O10 -0.00075 0.00160 -0.00067
O11 0.00114 0.00210 -0.00029
O12 -0.00059 0.00170 -0.00106
O13 -0.00299 -0.00412 -0.00181
O14 -0.00062 -0.00071 0.00050
O15 0.00111 -0.00024 -0.00064
O16 -0.00060 0.00124 -0.00076
O17 -0.00009 -0.00001 -0.00135
O18 0.00008 0.00113 -0.00188
O19 -0.00035 0.00067 0.00037
O20 0.00051 0.00173 -0.00143
O21 0.00031 -0.00015 0.00002
O22 -0.00233 0.00398 -0.00245
O23 0.00047 0.00008 -0.00299
O24 -0.00143 -0.00107 -0.00162
F1 -0.00560 0.00238 0.00457
F2 -0.00013 0.00125 -0.00055
F3 0.00114 -0.00042 -0.00076
F4 0.00175 0.00099 -0.00731
K1 -0.00369 -0.00159 0.00098
K2 0.00088 0.00064 0.00075
K3 0.00009 -0.00166 -0.00457
K4 0.00207 0.00406 -0.00227
K5 0.00021 -0.00114 -0.00195
K6 0.00105 -0.00269 -0.00143
K7 0.00031 0.00025 -0.00021
K8 -0.00042 0.00038 0.00043
K9 -0.00031 0.00316 0.00133
K10 -0.00003 -0.00020 0.00106
K11 -0.00008 -0.00067 0.00062
K12 -0.00077 0.00077 0.00166
Ca1 -0.00414 0.01681 -0.00848
Ca2 -0.00118 -0.00024 0.00085
Se1 -0.00379 -0.00761 0.00023
Se2 -0.00244 0.00174 0.00017
Se3 0.00016 -0.00172 0.00181
Se4 -0.05660 0.10504 -0.05651
Se5 0.00095 0.00202 -0.00129
Se6 0.00236 0.00071 0.00262
Se7 -0.00106 -0.00245 0.00095
Se8 0.00019 -0.00199 0.00377
Pb1 -0.00170 -0.00544 0.00255
Pb2 0.00156 -0.00022 0.00090

O8 moved by -0.00392 -0.01448 -0.00003; energy -106690.072242
O1 0.00072 0.00013 0.00205
O2 -0.00071 0.00051 -0.00102
O3 0.00176 0.00150 -0.00315
O4 -0.00366 -0.00102 -0.00459
O5 0.00130 -0.00063 -0.00037
O6 -0.00413 -0.01630 -0.00176
O7 -0.01916 0.03275 -0.01765
O8 -0.04529 0.10134 -0.07120
O9 -0.00257 0.00581 0.01371
O10 0.00048 -0.00067 0.00115
O11 -0.00111 -0.00360 -0.00064
O12 0.00169 -0.00182 0.00267
O13 0.00278 0.00614 0.00106
O14 -0.00006 0.00072 0.00096
O15 0.00044 0.00066 0.00145
O16 0.00023 0.00001 0.00198
O17 -0.00145 -0.00127 0.00206
O18 0.00013 0.00127 -0.00021
O19 0.00005 0.00092 0.00085
O20 0.00074 0.00117 -0.00007
O21 -0.00016 -0.00006 0.00082
O22 0.00362 -0.00532 0.00395
O23 -0.00036 0.00038 0.00054
O24 -0.00117 -0.00122 -0.00024
F1 0.00429 -0.00247 -0.00052
F2 -0.00053 -0.00030 -0.00053
F3 0.00092 -0.00052 0.00070
F4 -0.00063 -0.00051 0.00521
K1 0.00350 0.00130 -0.00107
K2 -0.00032 -0.00060 -0.00029
K3 -0.00031 0.00194 0.00481
K4 -0.00273 -0.00396 0.00177
K5 0.00010 0.00083 0.00054
K6 -0.00103 0.00347 0.00163
K7 0.00037 0.00051 -0.00118
K8 -0.00051 0.00047 -0.00094
K9 -0.00007 -0.00471 -0.00146
K10 -0.00057 -0.00064 -0.00119
K11 0.00052 0.00153 -0.00055
K12 -0.00014 0.00008 -0.00049
Ca1 0.00580 -0.01587 0.00896
Ca2 -0.00141 0.00025 -0.00114
Se1 0.00654 0.00921 0.00422
Se2 -0.00052 -0.00037 -0.00210
Se3 -0.00359 -0.00090 -0.00257
Se4 0.05485 -0.10959 0.05986
Se5 -0.00189 -0.00407 0.00189
Se6 0.00056 0.00214 -0.00201
Se7 -0.00100 -0.00222 -0.00075
Se8 0.00053 -0.00158 -0.00022
Pb1 0.00153 0.00463 -0.00305
Pb2 0.00160 0.00056 -0.00191

O8 moved by 0.00249 0.00284 0.01452; energy -106690.070991
O1 0.00065 0.00040 0.00440
O2 0.00088 -0.00100 0.00173
O3 0.00134 0.00089 -0.00517
O4 -0.00579 0.00009 -0.00998
O5 0.00102 -0.00010 -0.00218
O6 -0.00123 -0.00105 -0.00475
O7 0.02903 0.00609 0.01274
O8 -0.17704 0.10363 -0.24748
O9 0.00418 -0.02290 0.03563
O10 0.00006 -0.00039 0.00190
O11 0.00202 0.00142 -0.00477
O12 0.00245 -0.00087 0.00125
O13 0.00876 0.00410 0.00489
O14 0.00068 0.00110 0.00502
O15 -0.00036 0.00124 0.00531
O16 0.00100 -0.00089 0.00422
O17 -0.00224 -0.00114 0.00373
O18 0.00031 0.00173 0.00163
O19 0.00018 0.00159 0.00382
O20 0.00149 -0.00056 0.00274
O21 -0.00022 0.00068 0.00418
O22 0.00337 -0.00419 0.00333
O23 -0.00111 0.00054 0.00325
O24 -0.00123 -0.00092 0.00023
F1 0.00154 -0.00060 -0.00432
F2 -0.00053 -0.00100 0.00167
F3 0.00067 -0.00077 0.00230
F4 -0.00102 -0.00463 0.00590
K1 0.00164 0.00135 0.00364
K2 -0.00064 -0.00027 -0.00345
K3 0.00128 -0.00280 0.00050
K4 -0.00344 0.00046 0.00621
K5 -0.00152 -0.00256 0.00019
K6 -0.00032 0.00093 0.00346
K7 0.00026 0.00048 -0.00261
K8 -0.00052 0.00051 -0.00216
K9 0.00016 -0.00138 0.00168
K10 -0.00065 0.00003 -0.00288
K11 0.00034 0.00097 -0.00118
K12 0.00016 0.00099 -0.00212
Ca1 0.00331 -0.00345 0.01364
Ca2 -0.00121 0.00020 -0.00493
Se1 0.00333 -0.00144 0.01238
Se2 0.00008 0.00042 -0.00665
Se3 -0.00329 -0.00080 -0.00200
Se4 0.13573 -0.07717 0.17710
Se5 -0.00772 -0.00695 -0.00094
Se6 0.00161 0.00075 -0.00302
Se7 -0.00121 -0.00158 -0.00508
Se8 0.00059 -0.00157 -0.00379
Pb1 0.00170 0.01059 -0.00215
Pb2 0.00150 -0.00016 -0.00705

O8 moved by -0.00249 -0.00284 -0.01452; energy -106690.070981
O1 0.00110 -0.00127 -0.00129
O2 -0.00152 0.00046 -0.00342
O3 -0.00104 -0.00031 0.00434
O4 0.00270 0.00139 0.00674
O5 0.00130 0.00046 0.00109
O6 0.00214 -0.00095 0.00488
O7 -0.02602 -0.00440 -0.01094
O8 0.18587 -0.11063 0.25504
O9 -0.00198 0.02448 -0.03949
O10 -0.00032 0.00132 -0.00141
O11 -0.00194 -0.00293 0.00379
O12 -0.00139 0.00076 0.00037
O13 -0.00891 -0.00216 -0.00561
O14 -0.00138 -0.00109 -0.00358
O15 0.00192 -0.00083 -0.00453
O16 -0.00138 0.00214 -0.00302
O17 0.00071 -0.00013 -0.00306
O18 -0.00010 0.00066 -0.00374
O19 -0.00049 0.00000 -0.00259
O20 -0.00024 0.00347 -0.00424
O21 0.00038 -0.00088 -0.00335
O22 -0.00212 0.00290 -0.00187
O23 0.00123 -0.00007 -0.00572
O24 -0.00138 -0.00137 -0.00210
F1 -0.00297 0.00056 0.00841
F2 -0.00013 0.00200 -0.00276
F3 0.00139 -0.00018 -0.00236
F4 0.00215 0.00503 -0.00802
K1 -0.00188 -0.00162 -0.00371
K2 0.00123 0.00033 0.00395
K3 -0.00151 0.00309 -0.00036
K4 0.00275 -0.00034 -0.00670
K5 0.00185 0.00228 -0.00163
K6 0.00035 -0.00017 -0.00327
K7 0.00043 0.00028 0.00123
K8 -0.00041 0.00034 0.00166
K9 -0.00066 0.00006 -0.00140
K10 0.00005 -0.00086 0.00276
K11 0.00010 -0.00012 0.00128
K12 -0.00107 -0.00012 0.00330
Ca1 -0.00212 0.00466 -0.01377
Ca2 -0.00139 -0.00019 0.00466
Se1 -0.00073 0.00305 -0.00798
Se2 -0.00306 0.00098 0.00474
Se3 -0.00011 -0.00181 0.00120
Se4 -0.14854 0.08099 -0.18318
Se5 0.00677 0.00492 0.00157
Se6 0.00132 0.00208 0.00370
Se7 -0.00085 -0.00310 0.00530
Se8 0.00012 -0.00200 0.00738
Pb1 -0.00190 -0.01161 0.00158
Pb2 0.00167 0.00050 0.00609

O9 moved by 0.01500 0.00003 0.00000; energy -106690.071699
O1 0.00001 -0.00257 -0.00006
O2 0.00437 -0.00296 -0.00240
O3 0.00461 -0.00046 -0.00419
O4 -0.00176 0.00204 0.00558
O5 0.00403 0.00078 -0.00059
O6 0.00076 0.00194 0.00073
O7 0.02852 0.02462 -0.01306
O8 -0.02989 0.01193 0.00442
O9 -0.15849 -0.01133 0.13706
O10 0.00137 -0.00036 0.00050
O11 -0.00133 -0.00110 0.00079
O12 -0.00051 -0.00290 0.00368
O13 -0.00028 0.00128 -0.00171
O14 -0.00157 -0.00022 -0.00303
O15 0.00323 -0.00203 -0.00358
O16 -0.00090 0.00138 -0.00110
O17 0.00012 -0.00031 -0.00168
O18 -0.00014 0.00076 -0.00346
O19 -0.00023 0.00053 -0.00062
O20 0.00031 0.00242 -0.00192
O21 0.00046 -0.00040 -0.00127
O22 -0.00020 0.00028 -0.00083
O23 -0.00148 -0.00142 -0.00372
O24 -0.00127 -0.00106 -0.00193
F1 -0.00003 -0.00004 0.00342
F2 -0.00005 0.00791 -0.00106
F3 0.00122 -0.00036 -0.00106
F4 0.00065 0.00066 -0.00253
K1 -0.00083 -0.00162 0.00209
K2 0.00232 0.00011 -0.00161
K3 0.00207 0.00083 -0.00228
K4 -0.00334 0.00155 -0.00293
K5 -0.00156 -0.00341 -0.00384
K6 -0.00103 0.00234 -0.00038
K7 0.00060 0.00026 -0.00007
K8 -0.00061 0.00029 0.00055
K9 -0.00002 -0.00019 0.00232
K10 -0.00037 -0.00058 0.00119
K11 0.00021 0.00034 0.00093
K12 -0.00042 0.00026 0.00182
Ca1 0.00179 -0.00249 0.00150
Ca2 -0.00189 -0.00054 0.00198
Se1 0.00016 -0.00067 -0.00278
Se2 -0.00307 0.00498 0.00349
Se3 -0.00630 0.00025 -0.00005
Se4 0.14698 -0.02274 -0.12202
Se5 -0.00010 -0.00103 0.00403
Se6 0.00135 0.00120 0.00273
Se7 -0.00141 -0.00259 0.00204
Se8 0.00112 -0.00167 0.00478
Pb1 0.01082 -0.00437 -0.00349
Pb2 0.00196 0.00048 0.00360

O9 moved by -0.01500 -0.00003 0.00000; energy -106690.071641
O1 0.00169 0.00168 0.00317
O2 -0.00496 0.00238 0.00063
O3 -0.00434 0.00107 0.00345
O4 -0.00134 -0.00057 -0.00888
O5 -0.00170 -0.00035 -0.00056
O6 0.00013 -0.00400 -0.00059
O7 -0.02533 -0.02359 0.01590
O8 0.02701 -0.01115 -0.00711
O9 0.16509 0.01325 -0.14864
O10 -0.00166 0.00131 -0.00003
O11 0.00138 -0.00042 -0.00173
O12 0.00158 0.00279 -0.00206
O13 0.00002 0.00067 0.00094
O14 0.00088 0.00022 0.00448
O15 -0.00164 0.00240 0.00429
O16 0.00052 -0.00013 0.00231
O17 -0.00165 -0.00096 0.00235
O18 0.00034 0.00164 0.00137
O19 -0.00007 0.00106 0.00182
O20 0.00094 0.00049 0.00041
O21 -0.00031 0.00020 0.00209
O22 0.00144 -0.00157 0.00230
O23 0.00160 0.00188 0.00127
O24 -0.00134 -0.00123 0.00006
F1 -0.00138 -0.00006 0.00070
F2 -0.00060 -0.00695 -0.00003
F3 0.00085 -0.00059 0.00099
F4 0.00050 -0.00018 0.00035
K1 0.00060 0.00137 -0.00220
K2 -0.00186 -0.00012 0.00199
K3 -0.00228 -0.00054 0.00248
K4 0.00298 -0.00148 0.00260
K5 0.00188 0.00316 0.00242
K6 0.00106 -0.00158 0.00056
K7 0.00009 0.00050 -0.00130
K8 -0.00033 0.00055 -0.00105
K9 -0.00036 -0.00135 -0.00251
K10 -0.00023 -0.00025 -0.00129
K11 0.00022 0.00050 -0.00083
K12 -0.00050 0.00060 -0.00063
Ca1 -0.00075 0.00411 -0.00175
Ca2 -0.00069 0.00057 -0.00225
Se1 0.00251 0.00227 0.00717
Se2 0.00012 -0.00354 -0.00533
Se3 0.00287 -0.00290 -0.00069
Se4 -0.15301 0.01908 0.13343
Se5 -0.00080 -0.00098 -0.00346
Se6 0.00157 0.00164 -0.00206
Se7 -0.00066 -0.00209 -0.00180
Se8 -0.00040 -0.00191 -0.00121
Pb1 -0.01093 0.00329 0.00303
Pb2 0.00122 -0.00014 -0.00455

O9 moved by 0.00392 0.01448 0.00003; energy -106690.072008
O1 -0.00051 -0.00029 0.00480
O2 -0.00034 -0.00183 0.00260
O3 0.00036 -0.00111 -0.00098
O4 0.00084 0.00515 0.00858
O5 0.00375 -0.00067 0.00149
O6 0.00242 0.00390 0.00049
O7 0.04117 0.00455 -0.02944
O8 0.00033 -0.00441 -0.02335
O9 -0.05254 -0.10803 0.05881
O10 0.00107 0.00163 -0.00054
O11 -0.00053 -0.00065 0.00165
O12 -0.00564 0.00044 0.00111
O13 -0.00115 0.00007 -0.00170
O14 -0.00084 -0.00018 -0.00089
O15 0.00101 -0.00094 0.00115
O16 -0.00116 0.00126 -0.00146
O17 -0.00022 -0.00081 -0.00086
O18 -0.00014 -0.00010 -0.00597
O19 -0.00039 0.00067 -0.00004
O20 0.00040 0.00272 -0.00150
O21 0.00033 -0.00029 -0.00047
O22 0.00001 0.00034 -0.00025
O23 -0.00189 -0.00328 -0.00516
O24 -0.00133 -0.00102 -0.00163
F1 -0.00095 0.00178 0.00147
F2 0.00070 0.01464 -0.00183
F3 0.00130 0.00005 -0.00087
F4 0.00072 0.00091 -0.00277
K1 -0.00055 -0.00165 0.00193
K2 -0.00049 0.00114 -0.00283
K3 0.00044 -0.00527 -0.00156
K4 0.00029 0.00383 -0.00043
K5 -0.00013 -0.00566 -0.00339
K6 0.00025 -0.00014 -0.00083
K7 0.00119 -0.00114 0.00014
K8 -0.00049 0.00088 0.00043
K9 -0.00046 0.00022 0.00100
K10 -0.00037 -0.00073 0.00105
K11 0.00018 0.00031 0.00062
K12 -0.00044 0.00014 0.00159
Ca1 0.00178 -0.00355 0.00316
Ca2 -0.00364 -0.00454 0.00256
Se1 -0.00389 -0.00121 -0.00573
Se2 -0.00010 0.00552 -0.00545
Se3 -0.00028 0.00183 0.00207
Se4 0.00481 0.05433 0.01081
Se5 0.00023 0.00022 0.00202
Se6 0.00158 0.00120 0.00162
Se7 -0.00089 -0.00249 0.00104
Se8 0.00159 0.00014 0.00589
Pb1 0.01120 0.04172 -0.01864
Pb2 0.00140 0.00043 0.00046

O9 moved by -0.00392 -0.01448 -0.00003; energy -106690.072003
O1 0.00225 -0.00058 -0.00168
O2 -0.00029 0.00127 -0.00426
O3 -0.00003 0.00168 0.00014
O4 -0.00386 -0.00350 -0.01163
O5 -0.00139 0.00102 -0.00255
O6 -0.00149 -0.00590 -0.00030
O7 -0.03822 -0.00302 0.03216
O8 -0.00362 0.00570 0.02078
O9 0.05473 0.10567 -0.05941
O10 -0.00130 -0.00070 0.00100
O11 0.00055 -0.00089 -0.00255
O12 0.00664 -0.00055 0.00052
O13 0.00089 0.00188 0.00089
O14 0.00013 0.00017 0.00225
O15 0.00058 0.00131 -0.00044
O16 0.00076 0.00001 0.00261
O17 -0.00129 -0.00046 0.00149
O18 0.00034 0.00247 0.00378
O19 0.00008 0.00091 0.00122
O20 0.00084 0.00022 -0.00005
O21 -0.00017 0.00008 0.00125
O22 0.00122 -0.00160 0.00169
O23 0.00199 0.00370 0.00263
O24 -0.00127 -0.00127 -0.00026
F1 -0.00045 -0.00183 0.00267
F2 -0.00137 -0.01349 0.00072
F3 0.00077 -0.00099 0.00078
F4 0.00044 -0.00042 0.00055
K1 0.00032 0.00136 -0.00201
K2 0.00101 -0.00112 0.00323
K3 -0.00065 0.00534 0.00172
K4 -0.00103 -0.00371 -0.00012
K5 0.00047 0.00534 0.00191
K6 -0.00023 0.00093 0.00098
K7 -0.00049 0.00188 -0.00149
K8 -0.00045 -0.00003 -0.00091
K9 0.00008 -0.00175 -0.00114
K10 -0.00024 -0.00011 -0.00112
K11 0.00025 0.00053 -0.00050
K12 -0.00048 0.00072 -0.00038
Ca1 -0.00073 0.00508 -0.00337
Ca2 0.00101 0.00451 -0.00275
Se1 0.00647 0.00287 0.00993
Se2 -0.00287 -0.00404 0.00351
Se3 -0.00315 -0.00438 -0.00285
Se4 -0.00590 -0.05807 -0.00857
Se5 -0.00112 -0.00222 -0.00134
Se6 0.00134 0.00164 -0.00091
Se7 -0.00117 -0.00220 -0.00075
Se8 -0.00085 -0.00369 -0.00222
Pb1 -0.01082 -0.03965 0.01648
Pb2 0.00177 -0.00009 -0.00135

O9 moved by 0.00249 0.00284 0.01452; energy -106690.071346
O1 -0.00205 0.00191 0.00540
O2 -0.00328 0.00239 -0.00432
O3 -0.00440 0.00149 0.00509
O4 -0.00292 0.00429 -0.01138
O5 0.00013 0.00121 -0.00661
O6 -0.00007 -0.00351 -0.00104
O7 -0.00282 -0.02024 -0.02209
O8 -0.00034 -0.01562 0.03576
O9 0.11494 0.00116 -0.23227
O10 -0.00129 0.00109 -0.00068
O11 0.00058 0.00027 -0.00135
O12 0.00433 -0.00129 -0.00256
O13 0.00134 0.00134 0.00250
O14 0.00185 0.00040 0.00773
O15 -0.00107 0.00272 0.00547
O16 0.00104 -0.00090 0.00455
O17 -0.00251 -0.00131 0.00437
O18 -0.00010 0.00159 0.00188
O19 0.00039 0.00143 0.00317
O20 0.00133 -0.00023 0.00262
O21 -0.00081 0.00048 0.00406
O22 0.00244 -0.00261 0.00387
O23 -0.00155 -0.00048 0.00344
O24 -0.00128 -0.00107 0.00093
F1 0.00022 -0.00199 0.00007
F2 -0.00023 -0.00600 0.00020
F3 0.00067 -0.00066 0.00202
F4 0.00009 -0.00127 0.00282
K1 0.00121 0.00173 -0.00180
K2 -0.00171 -0.00081 0.00164
K3 0.00005 -0.00025 0.00615
K4 0.00183 -0.00048 0.00592
K5 0.00022 0.00212 0.00398
K6 0.00087 -0.00183 0.00129
K7 -0.00013 0.00032 -0.00181
K8 -0.00056 0.00074 -0.00198
K9 0.00011 -0.00243 -0.00458
K10 -0.00022 -0.00018 -0.00257
K11 0.00022 0.00062 -0.00191
K12 -0.00043 0.00076 -0.00187
Ca1 -0.00374 0.00989 -0.00497
Ca2 -0.00029 -0.00048 -0.00411
Se1 0.00307 -0.00039 0.00564
Se2 0.00453 -0.00325 -0.00183
Se3 -0.00351 -0.00187 0.00290
Se4 -0.10624 0.02952 0.19975
Se5 -0.00192 -0.00194 -0.00677
Se6 0.00160 0.00169 -0.00454
Se7 -0.00083 -0.00154 -0.00482
Se8 0.00128 -0.00164 -0.00457
Pb1 -0.00123 0.00534 0.01526
Pb2 0.00120 -0.00019 -0.00811

O9 moved by -0.00249 -0.00284 -0.01452; energy -106690.071417
O1 0.00382 -0.00282 -0.00234
O2 0.00264 -0.00295 0.00266
O3 0.00466 -0.00089 -0.00587
O4 -0.00019 -0.00280 0.00810
O5 0.00216 -0.00084 0.00552
O6 0.00095 0.00143 0.00117
O7 0.00684 0.02164 0.02381
O8 -0.00313 0.01611 -0.03688
O9 -0.10331 0.00110 0.21924
O10 0.00102 -0.00016 0.00118
O11 -0.00052 -0.00180 0.00039
O12 -0.00321 0.00117 0.00419
O13 -0.00157 0.00062 -0.00327
O14 -0.00254 -0.00040 -0.00629
O15 0.00266 -0.00234 -0.00475
O16 -0.00141 0.00216 -0.00335
O17 0.00099 0.00004 -0.00370
O18 0.00032 0.00082 -0.00395
O19 -0.00070 0.00016 -0.00196
O20 -0.00007 0.00313 -0.00414
O21 0.00096 -0.00069 -0.00324
O22 -0.00119 0.00132 -0.00240
O23 0.00170 0.00100 -0.00593
O24 -0.00132 -0.00122 -0.00280
F1 -0.00160 0.00192 0.00401
F2 -0.00043 0.00691 -0.00129
F3 0.00139 -0.00029 -0.00209
F4 0.00106 0.00173 -0.00498
K1 -0.00141 -0.00198 0.00171
K2 0.00209 0.00077 -0.00138
K3 -0.00027 0.00053 -0.00597
K4 -0.00241 0.00058 -0.00636
K5 0.00010 -0.00240 -0.00542
K6 -0.00084 0.00258 -0.00110
K7 0.00082 0.00046 0.00043
K8 -0.00037 0.00010 0.00148
K9 -0.00048 0.00086 0.00437
K10 -0.00038 -0.00066 0.00245
K11 0.00022 0.00022 0.00201
K12 -0.00049 0.00010 0.00306
Ca1 0.00470 -0.00817 0.00473
Ca2 -0.00229 0.00053 0.00382
Se1 -0.00040 0.00201 -0.00123
Se2 -0.00753 0.00469 -0.00010
Se3 0.00010 -0.00079 -0.00372
Se4 0.09543 -0.03361 -0.18691
Se5 0.00100 -0.00008 0.00737
Se6 0.00132 0.00115 0.00521
Se7 -0.00123 -0.00314 0.00507
Se8 -0.00060 -0.00196 0.00816
Pb1 0.00099 -0.00634 -0.01589
Pb2 0.00197 0.00052 0.00716

O10 moved by 0.01500 0.00003 0.00000; energy -106690.071997
O1 -0.00244 -0.00639 0.00048
O2 -0.00203 0.00118 -0.00226
O3 -0.00029 0.00021 0.00040
O4 0.00026 0.00055 -0.00107
O5 -0.01194 0.01867 -0.00547
O6 0.00071 -0.00021 0.00041
O7 0.00259 0.00031 0.00091
O8 -0.00093 -0.00035 -0.00099
O9 0.00275 0.00116 -0.00291
O10 -0.11804 0.09804 -0.08458
O11 -0.00034 -0.00058 0.00020
O12 0.02653 -0.02209 0.02470
O13 -0.00010 0.00099 0.00007
O14 0.00004 -0.00008 0.00175
O15 0.00017 0.00038 -0.00033
O16 0.00142 0.00066 0.00106
O17 -0.00108 -0.00078 0.00115
O18 0.00839 0.00866 0.00324
O19 0.00071 0.00089 0.00114
O20 0.00493 -0.00191 0.00200
O21 -0.00031 -0.00018 0.00118
O22 0.00097 -0.00086 0.00162
O23 0.00552 -0.00209 -0.00516
O24 -0.00127 -0.00096 -0.00045
F1 -0.00101 0.00033 0.00234
F2 0.00750 -0.00131 -0.00264
F3 -0.00194 -0.00091 0.00291
F4 0.00053 0.00027 -0.00058
K1 -0.00009 -0.00022 -0.00045
K2 -0.00071 0.00164 0.00104
K3 0.00144 0.00115 0.00254
K4 -0.00004 0.00039 -0.00072
K5 -0.00167 -0.00206 -0.00143
K6 0.00046 0.00020 -0.00169
K7 0.00717 0.00279 -0.00338
K8 0.00164 -0.00033 -0.00040
K9 -0.00019 -0.00072 -0.00062
K10 -0.00043 -0.00048 -0.00098
K11 0.00021 0.00043 -0.00041
K12 -0.00030 0.00043 0.00037
Ca1 0.00045 0.00078 -0.00092
Ca2 0.01770 -0.01172 0.01314
Se1 0.00169 0.00034 0.00064
Se2 0.00249 0.00132 0.00153
Se3 0.07066 -0.07896 0.04471
Se4 -0.00244 0.00034 0.00167
Se5 -0.00048 -0.00091 -0.00092
Se6 0.00141 0.00145 -0.00091
Se7 -0.00148 -0.00134 -0.00128
Se8 -0.00631 -0.00604 0.00409
Pb1 -0.01454 -0.00303 0.00635
Pb2 0.00209 0.00097 -0.00113

O10 moved by -0.01500 -0.00003 0.00000; energy -106690.071997
O1 0.00424 0.00558 0.00267
O2 0.00141 -0.00171 0.00059
O3 0.00056 0.00039 -0.00119
O4 -0.00332 0.00095 -0.00217
O5 0.01444 -0.01820 0.00428
O6 0.00020 -0.00186 -0.00027
O7 0.00126 0.00124 0.00117
O8 -0.00221 0.00126 -0.00148
O9 -0.00028 -0.00048 0.00031
O10 0.11870 -0.09744 0.08526
O11 0.00041 -0.00095 -0.00116
O12 -0.02514 0.02133 -0.02229
O13 -0.00014 0.00096 -0.00086
O14 -0.00074 0.00008 -0.00034
O15 0.00139 0.00005 0.00112
O16 -0.00184 0.00059 0.00012
O17 -0.00044 -0.00049 -0.00050
O18 -0.00829 -0.00638 -0.00543
O19 -0.00103 0.00070 0.00005
O20 -0.00372 0.00489 -0.00357
O21 0.00047 -0.00002 -0.00039
O22 0.00027 -0.00042 -0.00017
O23 -0.00541 0.00252 0.00271
O24 -0.00134 -0.00133 -0.00143
F1 -0.00038 -0.00041 0.00176
F2 -0.00830 0.00235 0.00160
F3 0.00404 -0.00004 -0.00301
F4 0.00062 0.00019 -0.00161
K1 -0.00012 -0.00004 0.00035
K2 0.00131 -0.00164 -0.00057
K3 -0.00169 -0.00081 -0.00236
K4 -0.00068 -0.00031 0.00025
K5 0.00201 0.00179 -0.00002
K6 -0.00041 0.00056 0.00190
K7 -0.00606 -0.00176 0.00168
K8 -0.00258 0.00118 -0.00012
K9 -0.00019 -0.00084 0.00043
K10 -0.00017 -0.00036 0.00090
K11 0.00023 0.00042 0.00053
K12 -0.00062 0.00043 0.00083
Ca1 0.00055 0.00089 0.00068
Ca2 -0.02106 0.01267 -0.01445
Se1 0.00091 0.00130 0.00375
Se2 -0.00550 0.00005 -0.00348
Se3 -0.07504 0.07597 -0.04489
Se4 0.00053 -0.00376 0.00144
Se5 -0.00042 -0.00110 0.00155
Se6 0.00152 0.00139 0.00161
Se7 -0.00057 -0.00337 0.00156
Se8 0.00710 0.00250 -0.00051
Pb1 0.01441 0.00217 -0.00702
Pb2 0.00107 -0.00064 0.00019

O10 moved by 0.00392 0.01448 0.00003; energy -106690.071250
O1 0.00224 0.01384 0.00158
O2 0.00315 0.00550 0.00236
O3 0.00097 0.00054 -0.00272
O4 -0.00209 0.00025 -0.00330
O5 0.01442 -0.01107 -0.02258
O6 0.00008 -0.00308 -0.00035
O7 0.00120 0.00237 0.00089
O8 -0.00217 0.00159 -0.00215
O9 0.00083 0.00198 -0.00126
O10 0.06066 -0.24142 0.16652
O11 0.00120 -0.00141 -0.00240
O12 -0.01082 -0.03460 0.00063
O13 -0.00016 0.00101 -0.00139
O14 -0.00133 0.00020 -0.00219
O15 0.00203 0.00305 0.00058
O16 0.00070 -0.00061 0.00142
O17 0.00008 0.00033 -0.00146
O18 0.00004 -0.00217 0.00055
O19 -0.00107 0.00125 -0.00084
O20 -0.00155 0.00710 -0.00529
O21 0.00083 0.00023 -0.00168
O22 -0.00007 -0.00021 -0.00099
O23 -0.00228 -0.00002 0.00454
O24 -0.00125 -0.00153 -0.00180
F1 -0.00031 -0.00013 0.00245
F2 -0.00442 -0.00028 0.00317
F3 0.00095 0.00043 -0.00734
F4 0.00073 0.00010 -0.00218
K1 -0.00022 0.00003 0.00066
K2 0.00197 -0.00432 -0.00188
K3 0.00183 -0.00035 -0.00569
K4 -0.00141 -0.00293 0.00111
K5 -0.00162 0.00031 -0.00395
K6 0.00070 0.00131 0.00252
K7 0.00226 0.00341 -0.00291
K8 -0.00016 0.00266 -0.00124
K9 -0.00022 -0.00094 0.00111
K10 0.00001 0.00011 0.00123
K11 0.00027 0.00033 0.00097
K12 -0.00077 0.00090 0.00221
Ca1 0.00086 0.00086 0.00127
Ca2 -0.00268 0.00671 -0.00355
Se1 0.00018 0.00279 0.00560
Se2 -0.00803 -0.00805 -0.00390
Se3 -0.05906 0.26615 -0.12743
Se4 0.00005 -0.00342 0.00315
Se5 -0.00044 -0.00128 0.00367
Se6 0.00133 0.00128 0.00292
Se7 -0.00069 -0.00529 0.00346
Se8 0.00166 -0.00144 -0.00114
Pb1 0.00023 0.00060 -0.00562
Pb2 0.00138 -0.00263 0.00262

O10 moved by -0.00392 -0.01448 -0.00003; energy -106690.071199
O1 -0.00053 -0.01463 0.00149
O2 -0.00382 -0.00599 -0.00409
O3 -0.00071 0.00006 0.00196
O4 -0.00100 0.00123 0.00000
O5 -0.01226 0.01171 0.02169
O6 0.00081 0.00101 0.00051
O7 0.00269 -0.00081 0.00121
O8 -0.00097 -0.00068 -0.00032
O9 0.00166 -0.00121 -0.00140
O10 -0.06692 0.25215 -0.17634
O11 -0.00115 -0.00011 0.00146
O12 0.01196 0.03511 0.00083
O13 -0.00009 0.00094 0.00062
O14 0.00065 -0.00020 0.00364
O15 -0.00047 -0.00261 0.00016
O16 -0.00106 0.00186 -0.00020
O17 -0.00161 -0.00161 0.00215
O18 0.00024 0.00462 -0.00262
O19 0.00076 0.00034 0.00204
O20 0.00280 -0.00416 0.00376
O21 -0.00068 -0.00043 0.00250
O22 0.00133 -0.00109 0.00247
O23 0.00237 0.00053 -0.00702
O24 -0.00135 -0.00075 -0.00006
F1 -0.00108 0.00005 0.00167
F2 0.00378 0.00121 -0.00427
F3 0.00111 -0.00142 0.00726
F4 0.00042 0.00037 0.00001
K1 0.00001 -0.00028 -0.00078
K2 -0.00141 0.00438 0.00241
K3 -0.00206 0.00073 0.00594
K4 0.00072 0.00304 -0.00163
K5 0.00193 -0.00056 0.00251
K6 -0.00067 -0.00055 -0.00235
K7 -0.00125 -0.00251 0.00134
K8 -0.00076 -0.00189 0.00065
K9 -0.00015 -0.00062 -0.00132
K10 -0.00062 -0.00094 -0.00135
K11 0.00016 0.00051 -0.00088
K12 -0.00015 -0.00003 -0.00103
Ca1 0.00014 0.00082 -0.00155
Ca2 -0.00025 -0.00656 0.00305
Se1 0.00249 -0.00116 -0.00123
Se2 0.00511 0.00938 0.00208
Se3 0.06177 -0.27981 0.13734
Se4 -0.00202 -0.00002 -0.00005
Se5 -0.00046 -0.00073 -0.00310
Se6 0.00159 0.00156 -0.00228
Se7 -0.00137 0.00060 -0.00321
Se8 -0.00099 -0.00217 0.00472
Pb1 -0.00045 -0.00159 0.00518
Pb2 0.00180 0.00297 -0.00358

O10 moved by 0.00249 0.00284 0.01452; energy -106690.071635
O1 -0.00103 -0.00594 -0.00206
O2 -0.00170 0.00223 -0.00544
O3 -0.00109 0.00013 0.00287
O4 0.00013 0.00048 -0.00021
O5 -0.00316 -0.02982 0.02265
O6 0.00040 -0.00013 0.00194
O7 0.00188 0.00061 0.00091
O8 -0.00099 -0.00050 0.00036
O9 0.00159 -0.00006 -0.00231
O10 -0.08433 0.16091 -0.18959
O11 -0.00179 -0.00016 0.00238
O12 0.02986 -0.02165 0.01396
O13 0.00001 0.00109 0.00134
O14 0.00113 -0.00033 0.00471
O15 0.00218 -0.00003 -0.00293
O16 0.00033 0.00146 0.00198
O17 -0.00176 -0.00089 0.00375
O18 0.00897 0.00807 0.00121
O19 0.00076 0.00065 0.00199
O20 0.00340 -0.00306 0.00267
O21 -0.00070 -0.00010 0.00267
O22 0.00209 -0.00169 0.00396
O23 -0.00042 0.00104 -0.00787
O24 -0.00107 -0.00039 0.00131
F1 -0.00055 0.00039 0.00370
F2 0.00117 0.00133 -0.00622
F3 0.00074 -0.00543 0.00874
F4 0.00026 0.00032 0.00094
K1 -0.00001 -0.00032 -0.00158
K2 0.00020 0.00057 0.00264
K3 0.00102 -0.00159 0.00195
K4 -0.00041 0.00164 -0.00072
K5 -0.00151 -0.00237 -0.00037
K6 -0.00064 -0.00003 -0.00342
K7 0.00040 0.00078 0.00353
K8 0.00022 -0.00381 -0.00344
K9 -0.00010 -0.00062 -0.00190
K10 -0.00076 -0.00037 -0.00235
K11 0.00015 0.00032 -0.00179
K12 0.00006 0.00067 -0.00174
Ca1 0.00024 0.00082 -0.00397
Ca2 0.01162 -0.00839 0.01964
Se1 0.00315 -0.00011 -0.00206
Se2 0.00048 0.00097 0.00587
Se3 0.03853 -0.09290 0.12262
Se4 -0.00142 -0.00003 0.00042
Se5 -0.00061 -0.00081 -0.00451
Se6 0.00114 0.00132 -0.00452
Se7 -0.00131 -0.00087 -0.00279
Se8 -0.00441 -0.00623 0.00354
Pb1 -0.00447 0.00052 0.01076
Pb2 0.00210 0.00233 -0.00325

O10 moved by -0.00249 -0.00284 -0.01452; energy -106690.071634
O1 0.00279 0.00508 0.00523
O2 0.00109 -0.00277 0.00376
O3 0.00137 0.00046 -0.00366
O4 -0.00321 0.00102 -0.00307
O5 0.00534 0.02930 -0.02319
O6 0.00050 -0.00194 -0.00181
O7 0.00197 0.00094 0.00116
O8 -0.00217 0.00142 -0.00285
O9 0.00089 0.00080 -0.00035
O10 0.08290 -0.15380 0.18754
O11 0.00185 -0.00137 -0.00334
O12 -0.02813 0.02089 -0.01209
O13 -0.00026 0.00086 -0.00212
O14 -0.00182 0.00033 -0.00329
O15 -0.00063 0.00044 0.00374
O16 -0.00071 -0.00022 -0.00079
O17 0.00023 -0.00039 -0.00311
O18 -0.00889 -0.00576 -0.00336
O19 -0.00108 0.00093 -0.00080
O20 -0.00219 0.00601 -0.00421
O21 0.00086 -0.00011 -0.00186
O22 -0.00085 0.00041 -0.00252
O23 0.00051 -0.00058 0.00550
O24 -0.00154 -0.00190 -0.00320
F1 -0.00083 -0.00048 0.00040
F2 -0.00182 -0.00037 0.00517
F3 0.00134 0.00457 -0.00896
F4 0.00089 0.00015 -0.00313
K1 -0.00020 0.00006 0.00149
K2 0.00039 -0.00055 -0.00217
K3 -0.00128 0.00199 -0.00165
K4 -0.00031 -0.00155 0.00024
K5 0.00184 0.00210 -0.00105
K6 0.00067 0.00079 0.00361
K7 0.00030 -0.00001 -0.00491
K8 -0.00116 0.00462 0.00284
K9 -0.00027 -0.00093 0.00171
K10 0.00016 -0.00047 0.00226
K11 0.00028 0.00053 0.00190
K12 -0.00099 0.00019 0.00294
Ca1 0.00077 0.00085 0.00373
Ca2 -0.01501 0.00916 -0.02035
Se1 -0.00051 0.00173 0.00646
Se2 -0.00346 0.00042 -0.00782
Se3 -0.04034 0.08484 -0.12117
Se4 -0.00051 -0.00339 0.00272
Se5 -0.00029 -0.00121 0.00513
Se6 0.00179 0.00152 0.00522
Se7 -0.00075 -0.00382 0.00304
Se8 0.00519 0.00271 0.00000
Pb1 0.00427 -0.00149 -0.01131
Pb2 0.00107 -0.00202 0.00229

O11 moved by 0.01500 0.00003 0.00000; energy -106690.071131
O1 0.00083 -0.00047 0.00039
O2 -0.00068 0.00032 -0.00214
O3 0.00392 0.00034 0.00072
O4 -0.03346 0.00941 -0.00034
O5 0.00436 -0.00046 -0.00412
O6 0.01593 0.02625 -0.01075
O7 0.00151 0.00238 0.00157
O8 -0.00238 0.00185 0.00070
O9 -0.00011 0.00017 -0.00049
O10 -0.00051 0.00180 -0.00185
O11 -0.23528 0.00235 0.20072
O12 0.00016 -0.00022 0.00079
O13 0.00100 0.00094 0.00044
O14 0.00205 -0.00010 0.00166
O15 0.00129 -0.00012 -0.00164
O16 -0.00062 0.00115 -0.00045
O17 0.00371 -0.00162 -0.00491
O18 0.00011 0.00086 -0.00237
O19 -0.00056 0.00093 -0.00091
O20 0.00020 0.00245 -0.00215
O21 -0.00036 -0.00022 -0.00065
O22 0.00671 -0.00396 0.00161
O23 0.00056 -0.00037 -0.00359
O24 0.00007 -0.00362 -0.00379
F1 0.00233 -0.00104 0.00374
F2 -0.00041 0.00073 -0.00168
F3 0.00117 -0.00019 -0.00112
F4 -0.00013 0.00208 0.00066
K1 0.00229 0.00281 -0.00194
K2 0.00030 0.00003 0.00095
K3 -0.00094 -0.00103 0.00222
K4 -0.00132 0.00200 -0.00016
K5 0.00095 -0.00043 -0.00138
K6 -0.00491 0.00047 -0.00408
K7 0.00026 0.00019 0.00026
K8 -0.00025 0.00056 0.00117
K9 0.00169 -0.00212 -0.00041
K10 -0.00064 0.00000 0.00037
K11 0.00481 0.00186 0.00313
K12 -0.00014 0.00058 0.00128
Ca1 -0.00620 -0.00323 -0.00721
Ca2 -0.00098 -0.00041 0.00229
Se1 0.24622 -0.03947 -0.18633
Se2 -0.00172 0.00056 0.00120
Se3 -0.00342 -0.00237 0.00129
Se4 0.00072 -0.00359 -0.00105
Se5 -0.00374 0.00061 -0.00136
Se6 -0.00535 0.00587 0.00551
Se7 -0.00029 -0.00276 0.00244
Se8 -0.00023 -0.00155 0.00432
Pb1 0.00048 0.00162 0.00546
Pb2 0.00100 -0.00174 0.00198

O11 moved by -0.01500 -0.00003 0.00000; energy -106690.071175
O1 0.00091 -0.00038 0.00272
O2 0.00003 -0.00085 0.00042
O3 -0.00368 0.00023 -0.00145
O4 0.02992 -0.00776 -0.00259
O5 -0.00204 0.00083 0.00295
O6 -0.01474 -0.02796 0.01048
O7 0.00236 -0.00082 0.00052
O8 -0.00077 -0.00092 -0.00314
O9 0.00260 0.00057 -0.00217
O10 0.00024 -0.00084 0.00230
O11 0.22638 -0.00340 -0.18738
O12 0.00094 0.00011 0.00080
O13 -0.00126 0.00102 -0.00120
O14 -0.00275 0.00010 -0.00022
O15 0.00027 0.00053 0.00241
O16 0.00023 0.00011 0.00164
O17 -0.00531 0.00036 0.00565
O18 0.00009 0.00153 0.00026
O19 0.00027 0.00066 0.00211
O20 0.00105 0.00047 0.00062
O21 0.00051 0.00003 0.00144
O22 -0.00552 0.00270 -0.00011
O23 -0.00043 0.00084 0.00113
O24 -0.00266 0.00138 0.00197
F1 -0.00371 0.00098 0.00036
F2 -0.00025 0.00024 0.00058
F3 0.00090 -0.00075 0.00105
F4 0.00127 -0.00162 -0.00283
K1 -0.00254 -0.00304 0.00183
K2 0.00028 0.00002 -0.00045
K3 0.00073 0.00133 -0.00202
K4 0.00060 -0.00188 -0.00034
K5 -0.00064 0.00017 -0.00004
K6 0.00464 0.00028 0.00410
K7 0.00043 0.00057 -0.00163
K8 -0.00069 0.00029 -0.00167
K9 -0.00208 0.00052 0.00023
K10 0.00004 -0.00084 -0.00048
K11 -0.00431 -0.00095 -0.00283
K12 -0.00079 0.00029 -0.00009
Ca1 0.00723 0.00487 0.00692
Ca2 -0.00160 0.00043 -0.00255
Se1 -0.23413 0.04004 0.17654
Se2 -0.00124 0.00081 -0.00308
Se3 -0.00001 -0.00026 -0.00203
Se4 -0.00267 0.00019 0.00416
Se5 0.00289 -0.00264 0.00190
Se6 0.00834 -0.00307 -0.00496
Se7 -0.00179 -0.00193 -0.00219
Se8 0.00096 -0.00203 -0.00073
Pb1 -0.00069 -0.00259 -0.00602
Pb2 0.00217 0.00210 -0.00294

O11 moved by 0.00392 0.01448 0.00003; energy -106690.072320
O1 0.00090 -0.00034 0.00129
O2 -0.00034 0.00008 -0.00110
O3 0.00118 0.00245 -0.00051
O4 -0.00209 -0.00877 -0.00467
O5 0.00071 -0.00021 0.00064
O6 0.03689 -0.00543 -0.02873
O7 0.00274 0.00352 0.00122
O8 -0.00126 0.00350 0.00077
O9 0.00058 0.00054 -0.00009
O10 -0.00005 0.00010 0.00042
O11 -0.05641 -0.06178 0.04008
O12 0.00017 -0.00048 0.00092
O13 -0.00023 0.00415 0.00009
O14 -0.00020 0.00063 -0.00062
O15 0.00089 0.00009 -0.00006
O16 -0.00002 0.00068 0.00131
O17 -0.00035 -0.00208 0.00055
O18 0.00022 0.00125 -0.00113
O19 -0.00002 0.00059 -0.00051
O20 0.00043 0.00197 -0.00129
O21 -0.00035 -0.00076 -0.00092
O22 0.00176 -0.00259 0.00181
O23 -0.00014 0.00006 -0.00126
O24 -0.00339 -0.00271 0.00097
F1 -0.00028 0.00089 0.00131
F2 -0.00038 0.00043 -0.00083
F3 0.00102 -0.00032 -0.00004
F4 0.00146 0.00377 0.00019
K1 0.00125 -0.00128 -0.00026
K2 0.00031 -0.00006 0.00031
K3 -0.00016 -0.00035 0.00150
K4 -0.00021 -0.00112 -0.00056
K5 0.00034 -0.00021 0.00045
K6 0.00007 0.00394 -0.00023
K7 0.00034 0.00028 -0.00057
K8 -0.00044 0.00052 -0.00041
K9 0.00149 0.00607 -0.00249
K10 -0.00030 -0.00104 -0.00008
K11 0.00164 0.00338 0.00115
K12 -0.00062 -0.00084 0.00033
Ca1 -0.00216 -0.00501 -0.00292
Ca2 -0.00127 -0.00019 0.00021
Se1 0.01905 0.06140 -0.00713
Se2 -0.00157 0.00052 -0.00063
Se3 -0.00145 -0.00091 -0.00079
Se4 -0.00211 -0.00451 -0.00197
Se5 -0.00054 -0.00368 0.00141
Se6 0.00229 0.00651 -0.00041
Se7 -0.00088 -0.00235 0.00130
Se8 0.00005 -0.00143 0.00144
Pb1 0.00000 0.00024 0.00011
Pb2 0.00145 0.00093 0.00041

O11 moved by -0.00392 -0.01448 -0.00003; energy -106690.072339
O1 0.00085 -0.00052 0.00183
O2 -0.00030 -0.00062 -0.00060
O3 -0.00095 -0.00183 -0.00029
O4 -0.00083 0.01021 0.00178
O5 0.00157 0.00059 -0.00171
O6 -0.03517 0.00356 0.02819
O7 0.00112 -0.00199 0.00084
O8 -0.00191 -0.00262 -0.00332
O9 0.00194 0.00022 -0.00262
O10 -0.00021 0.00082 0.00008
O11 0.05762 0.06064 -0.04275
O12 0.00092 0.00038 0.00070
O13 -0.00002 -0.00219 -0.00087
O14 -0.00051 -0.00063 0.00208
O15 0.00066 0.00033 0.00086
O16 -0.00036 0.00057 -0.00008
O17 -0.00122 0.00083 0.00018
O18 -0.00001 0.00115 -0.00095
O19 -0.00028 0.00101 0.00175
O20 0.00083 0.00092 -0.00020
O21 0.00051 0.00056 0.00177
O22 -0.00053 0.00132 -0.00037
O23 0.00027 0.00041 -0.00116
O24 0.00079 0.00043 -0.00285
F1 -0.00110 -0.00098 0.00277
F2 -0.00028 0.00053 -0.00025
F3 0.00104 -0.00063 -0.00001
F4 -0.00029 -0.00332 -0.00237
K1 -0.00151 0.00134 0.00015
K2 0.00027 0.00010 0.00018
K3 -0.00005 0.00068 -0.00131
K4 -0.00050 0.00120 0.00008
K5 -0.00002 -0.00003 -0.00187
K6 -0.00004 -0.00319 0.00043
K7 0.00035 0.00049 -0.00082
K8 -0.00050 0.00033 -0.00011
K9 -0.00205 -0.00826 0.00265
K10 -0.00031 0.00021 -0.00004
K11 -0.00118 -0.00255 -0.00097
K12 -0.00030 0.00171 0.00083
Ca1 0.00317 0.00672 0.00271
Ca2 -0.00132 0.00022 -0.00051
Se1 -0.01834 -0.05985 0.01317
Se2 -0.00139 0.00084 -0.00129
Se3 -0.00195 -0.00170 -0.00001
Se4 0.00018 0.00108 0.00521
Se5 -0.00036 0.00165 -0.00080
Se6 0.00070 -0.00377 0.00104
Se7 -0.00119 -0.00233 -0.00111
Se8 0.00067 -0.00214 0.00209
Pb1 -0.00022 -0.00126 -0.00075
Pb2 0.00172 -0.00058 -0.00141

O11 moved by 0.00249 0.00284 0.01452; energy -106690.071219
O1 0.00114 0.00029 0.00360
O2 0.00028 -0.00097 0.00111
O3 0.00183 0.00034 -0.00501
O4 -0.01129 0.00457 0.04801
O5 -0.00084 0.00109 0.00221
O6 -0.00395 -0.02072 -0.01268
O7 0.00244 0.00112 0.00048
O8 -0.00284 0.00174 -0.00477
O9 0.00215 0.00214 -0.00238
O10 0.00050 -0.00157 0.00320
O11 0.14445 -0.02117 -0.24818
O12 0.00213 0.00059 0.00255
O13 -0.00032 0.00001 -0.00223
O14 -0.00159 -0.00061 0.00006
O15 -0.00043 0.00114 0.00446
O16 0.00127 -0.00029 0.00591
O17 -0.00387 -0.00062 0.00583
O18 0.00057 0.00186 0.00241
O19 -0.00026 0.00054 0.00239
O20 0.00129 -0.00089 0.00258
O21 -0.00037 -0.00142 0.00476
O22 -0.00229 0.00242 -0.00386
O23 0.00000 0.00161 0.00559
O24 -0.00577 0.00061 0.00262
F1 -0.00107 -0.00114 -0.00025
F2 -0.00058 -0.00049 0.00173
F3 0.00073 -0.00091 0.00198
F4 0.00194 0.00140 -0.00329
K1 0.00024 -0.00214 0.00484
K2 0.00016 -0.00011 -0.00120
K3 0.00083 0.00136 -0.00123
K4 0.00019 -0.00106 0.00061
K5 -0.00111 0.00226 -0.00171
K6 0.00137 0.00070 0.00511
K7 0.00043 0.00077 -0.00260
K8 -0.00052 0.00023 -0.00269
K9 -0.00001 -0.00016 0.00338
K10 -0.00032 -0.00103 -0.00108
K11 0.00219 0.00131 0.00454
K12 -0.00037 -0.00057 -0.00082
Ca1 0.00248 0.00170 0.00900
Ca2 -0.00164 0.00105 -0.00472
Se1 -0.13273 0.03674 0.19992
Se2 -0.00087 0.00017 -0.00481
Se3 -0.00173 -0.00070 -0.00407
Se4 -0.00138 -0.00467 0.00456
Se5 -0.00182 0.00054 0.00482
Se6 0.00983 -0.00072 -0.00089
Se7 0.00025 -0.00098 -0.00556
Se8 0.00034 -0.00146 -0.00584
Pb1 -0.00250 -0.00626 -0.01318
Pb2 0.00144 0.00236 -0.00524

O11 moved by -0.00249 -0.00284 -0.01452; energy -106690.071202
O1 0.00061 -0.00115 -0.00048
O2 -0.00091 0.00042 -0.00280
O3 -0.00154 0.00026 0.00421
O4 0.00883 -0.00315 -0.05314
O5 0.00316 -0.00071 -0.00328
O6 0.00466 0.01864 0.01304
O7 0.00143 0.00043 0.00162
O8 -0.00028 -0.00082 0.00232
O9 0.00030 -0.00144 -0.00022
O10 -0.00076 0.00250 -0.00271
O11 -0.15565 0.01956 0.25644
O12 -0.00107 -0.00071 -0.00093
O13 0.00008 0.00194 0.00143
O14 0.00089 0.00060 0.00133
O15 0.00199 -0.00073 -0.00367
O16 -0.00165 0.00155 -0.00468
O17 0.00231 -0.00065 -0.00511
O18 -0.00035 0.00054 -0.00452
O19 -0.00005 0.00104 -0.00119
O20 -0.00004 0.00380 -0.00408
O21 0.00053 0.00119 -0.00392
O22 0.00352 -0.00368 0.00525
O23 0.00010 -0.00115 -0.00806
O24 0.00312 -0.00286 -0.00444
F1 -0.00032 0.00104 0.00436
F2 -0.00008 0.00147 -0.00282
F3 0.00133 -0.00004 -0.00205
F4 -0.00078 -0.00091 0.00108
K1 -0.00046 0.00189 -0.00491
K2 0.00041 0.00016 0.00168
K3 -0.00106 -0.00106 0.00139
K4 -0.00090 0.00116 -0.00113
K5 0.00145 -0.00254 0.00025
K6 -0.00149 0.00004 -0.00501
K7 0.00026 -0.00001 0.00122
K8 -0.00041 0.00062 0.00218
K9 -0.00038 -0.00142 -0.00355
K10 -0.00029 0.00018 0.00098
K11 -0.00135 -0.00028 -0.00388
K12 -0.00055 0.00142 0.00201
Ca1 -0.00145 -0.00001 -0.00917
Ca2 -0.00097 -0.00104 0.00444
Se1 0.14593 -0.03522 -0.20376
Se2 -0.00210 0.00122 0.00289
Se3 -0.00166 -0.00191 0.00328
Se4 -0.00055 0.00127 -0.00152
Se5 0.00091 -0.00255 -0.00416
Se6 -0.00683 0.00351 0.00157
Se7 -0.00230 -0.00368 0.00577
Se8 0.00037 -0.00211 0.00941
Pb1 0.00232 0.00541 0.01272
Pb2 0.00173 -0.00199 0.00428

O12 moved by 0.01500 0.00003 0.00000; energy -106690.070372
O1 0.00055 -0.00425 0.00125
O2 0.00029 -0.00064 -0.00068
O3 -0.00026 0.00054 -0.00051
O4 0.01427 0.00087 0.01304
O5 0.06963 0.01329 -0.01277
O6 0.00336 0.00115 0.00053
O7 0.00028 -0.00019 0.00083
O8 0.00013 -0.00117 0.00078
O9 0.00014 -0.00580 0.00400
O10 0.02550 -0.01846 0.02911
O11 -0.00038 -0.00105 0.00133
O12 -0.33216 -0.09298 -0.10623
O13 0.00017 0.00114 -0.00015
O14 -0.00004 -0.00006 0.00140
O15 0.00256 -0.00025 -0.00050
O16 -0.00083 0.00116 0.00004
O17 -0.00083 -0.00086 0.00094
O18 0.00189 0.00258 -0.00341
O19 0.00008 0.00075 0.00095
O20 0.00149 0.00029 0.00025
O21 -0.00006 -0.00014 0.00100
O22 0.00095 -0.00094 0.00106
O23 -0.00046 -0.00093 -0.00501
O24 -0.00137 -0.00101 -0.00043
F1 -0.00163 -0.00022 0.00183
F2 0.00298 0.00334 -0.00297
F3 0.00093 -0.00148 0.00223
F4 0.00054 0.00023 -0.00062
K1 0.00021 -0.00030 -0.00060
K2 0.00186 -0.00070 0.00106
K3 -0.00257 0.00346 0.00160
K4 -0.00142 -0.00244 0.00105
K5 0.00404 0.00548 0.00150
K6 0.00340 0.00051 -0.00013
K7 0.00357 0.00035 0.00013
K8 -0.00042 -0.00063 -0.00270
K9 -0.00007 -0.00077 -0.00069
K10 -0.00056 -0.00055 -0.00044
K11 0.00016 0.00045 -0.00032
K12 -0.00019 0.00036 0.00007
Ca1 -0.00035 0.00133 -0.00057
Ca2 -0.00997 0.00362 -0.00310
Se1 -0.00333 0.00118 -0.00135
Se2 -0.00305 0.00254 -0.00111
Se3 0.21327 0.09757 0.09692
Se4 0.00224 0.00190 -0.00376
Se5 -0.00113 -0.00094 0.00005
Se6 0.00163 0.00130 -0.00049
Se7 -0.00104 -0.00187 -0.00074
Se8 -0.00004 -0.00213 0.00391
Pb1 0.00443 -0.00560 -0.01621
Pb2 0.00158 0.00099 -0.00139

O12 moved by -0.01500 -0.00003 0.00000; energy -106690.070262
O1 0.00120 0.00335 0.00186
O2 -0.00090 0.00005 -0.00101
O3 0.00053 0.00006 -0.00027
O4 -0.01705 0.00069 -0.01587
O5 -0.06896 -0.01359 0.01176
O6 -0.00240 -0.00316 -0.00036
O7 0.00354 0.00173 0.00126
O8 -0.00330 0.00211 -0.00324
O9 0.00222 0.00638 -0.00652
O10 -0.02615 0.01937 -0.02927
O11 0.00040 -0.00047 -0.00222
O12 0.35195 0.10380 0.11957
O13 -0.00041 0.00082 -0.00063
O14 -0.00065 0.00006 0.00003
O15 -0.00097 0.00064 0.00125
O16 0.00044 0.00010 0.00115
O17 -0.00069 -0.00042 -0.00027
O18 -0.00171 -0.00020 0.00123
O19 -0.00039 0.00084 0.00025
O20 -0.00026 0.00263 -0.00178
O21 0.00021 -0.00007 -0.00018
O22 0.00029 -0.00035 0.00039
O23 0.00048 0.00138 0.00254
O24 -0.00124 -0.00128 -0.00144
F1 0.00025 0.00011 0.00226
F2 -0.00362 -0.00228 0.00185
F3 0.00115 0.00054 -0.00230
F4 0.00061 0.00024 -0.00156
K1 -0.00041 0.00004 0.00050
K2 -0.00126 0.00070 -0.00059
K3 0.00229 -0.00314 -0.00141
K4 0.00067 0.00256 -0.00155
K5 -0.00371 -0.00564 -0.00290
K6 -0.00334 0.00025 0.00038
K7 -0.00286 0.00043 -0.00155
K8 -0.00052 0.00148 0.00219
K9 -0.00030 -0.00079 0.00049
K10 -0.00004 -0.00029 0.00033
K11 0.00026 0.00040 0.00042
K12 -0.00073 0.00050 0.00112
Ca1 0.00132 0.00034 0.00032
Ca2 0.00733 -0.00362 0.00285
Se1 0.00597 0.00042 0.00568
Se2 0.00004 -0.00110 -0.00079
Se3 -0.23653 -0.10981 -0.10863
Se4 -0.00404 -0.00536 0.00677
Se5 0.00022 -0.00107 0.00055
Se6 0.00130 0.00154 0.00117
Se7 -0.00102 -0.00281 0.00098
Se8 0.00079 -0.00141 -0.00030
Pb1 -0.00160 0.00400 0.01503
Pb2 0.00159 -0.00066 0.00044

O12 moved by 0.00392 0.01448 0.00003; energy -106690.071560
O1 0.00097 -0.00072 0.00163
O2 -0.00117 0.00404 -0.00249
O3 0.00015 0.00013 -0.00063
O4 0.00833 -0.00183 0.00577
O5 0.02437 -0.01107 -0.01739
O6 0.00174 -0.00002 0.00053
O7 0.00334 0.00481 0.00212
O8 -0.00232 0.00211 -0.00173
O9 -0.00177 0.00003 -0.00096
O10 -0.01405 -0.03345 -0.00397
O11 -0.00024 -0.00123 0.00076
O12 -0.17920 -0.13386 -0.08851
O13 -0.00003 0.00135 -0.00014
O14 -0.00010 -0.00001 0.00132
O15 0.00209 0.00136 0.00018
O16 -0.00014 0.00016 0.00130
O17 -0.00104 -0.00075 0.00119
O18 0.00024 0.00075 -0.00180
O19 -0.00013 0.00094 0.00077
O20 0.00099 0.00156 -0.00073
O21 0.00005 0.00000 0.00072
O22 0.00095 -0.00092 0.00161
O23 -0.00308 -0.00077 0.00084
O24 -0.00126 -0.00104 -0.00043
F1 -0.00238 0.00172 0.00447
F2 0.00431 0.00085 -0.00291
F3 0.00088 -0.00087 0.00051
F4 0.00051 0.00038 -0.00070
K1 -0.00034 -0.00064 -0.00088
K2 0.00124 -0.00332 0.00012
K3 0.00136 -0.00032 0.00061
K4 -0.00080 -0.00255 0.00113
K5 0.00657 0.01479 0.00400
K6 0.00179 0.00293 -0.00155
K7 0.00139 -0.00082 0.00369
K8 -0.00057 0.00052 -0.00244
K9 -0.00015 -0.00063 -0.00023
K10 -0.00035 -0.00040 -0.00035
K11 0.00018 0.00041 -0.00042
K12 -0.00040 0.00049 0.00033
Ca1 0.00111 -0.00014 -0.00117
Ca2 -0.00538 0.00142 -0.00076
Se1 -0.00072 0.00139 0.00042
Se2 -0.00184 -0.00137 -0.00015
Se3 0.17233 0.14865 0.09565
Se4 -0.00145 -0.00389 0.00143
Se5 -0.00087 -0.00101 0.00003
Se6 0.00139 0.00156 -0.00090
Se7 -0.00094 -0.00270 -0.00021
Se8 0.00120 -0.00112 0.00124
Pb1 -0.01838 0.01294 0.00051
Pb2 0.00162 0.00018 -0.00145

O12 moved by -0.00392 -0.01448 -0.00003; energy -106690.071547
O1 0.00076 -0.00017 0.00147
O2 0.00051 -0.00455 0.00076
O3 0.00012 0.00047 -0.00014
O4 -0.01135 0.00325 -0.00897
O5 -0.02227 0.01164 0.01640
O6 -0.00083 -0.00204 -0.00037
O7 0.00056 -0.00318 -0.00002
O8 -0.00084 -0.00119 -0.00075
O9 0.00426 0.00073 -0.00170
O10 0.01413 0.03478 0.00456
O11 0.00028 -0.00030 -0.00168
O12 0.18901 0.13353 0.09396
O13 -0.00022 0.00060 -0.00063
O14 -0.00058 0.00001 0.00012
O15 -0.00053 -0.00096 0.00056
O16 -0.00023 0.00109 -0.00009
O17 -0.00049 -0.00052 -0.00052
O18 -0.00003 0.00164 -0.00030
O19 -0.00017 0.00065 0.00043
O20 0.00026 0.00135 -0.00079
O21 0.00010 -0.00020 0.00009
O22 0.00031 -0.00037 -0.00015
O23 0.00316 0.00126 -0.00326
O24 -0.00134 -0.00125 -0.00144
F1 0.00097 -0.00181 -0.00033
F2 -0.00488 0.00013 0.00178
F3 0.00118 -0.00008 -0.00057
F4 0.00064 0.00009 -0.00147
K1 0.00013 0.00038 0.00077
K2 -0.00068 0.00336 0.00038
K3 -0.00158 0.00064 -0.00042
K4 0.00009 0.00263 -0.00163
K5 -0.00572 -0.01383 -0.00502
K6 -0.00175 -0.00215 0.00175
K7 -0.00069 0.00162 -0.00506
K8 -0.00037 0.00031 0.00195
K9 -0.00023 -0.00093 0.00003
K10 -0.00026 -0.00043 0.00024
K11 0.00026 0.00043 0.00052
K12 -0.00052 0.00037 0.00085
Ca1 -0.00011 0.00181 0.00090
Ca2 0.00276 -0.00135 0.00049
Se1 0.00341 0.00023 0.00398
Se2 -0.00109 0.00279 -0.00171
Se3 -0.18527 -0.15333 -0.10131
Se4 -0.00049 0.00039 0.00174
Se5 -0.00004 -0.00101 0.00056
Se6 0.00153 0.00129 0.00157
Se7 -0.00112 -0.00198 0.00045
Se8 -0.00047 -0.00243 0.00233
Pb1 0.01817 -0.01354 -0.00088
Pb2 0.00156 0.00015 0.00050

O12 moved by 0.00249 0.00284 0.01452; energy -106690.071416
O1 0.00076 -0.00195 0.00117
O2 -0.00084 0.00181 -0.00333
O3 -0.00134 -0.00045 0.00172
O4 0.01465 0.00012 0.00773
O5 -0.00417 -0.01532 -0.02899
O6 0.00202 0.00094 0.00092
O7 0.00204 0.00041 -0.00050
O8 0.00038 -0.00179 -0.00053
O9 0.00332 -0.00083 -0.00445
O10 0.02244 -0.01458 0.01293
O11 -0.00007 -0.00078 0.00170
O12 -0.17843 -0.09760 -0.15272
O13 -0.00003 0.00116 0.00081
O14 0.00080 -0.00009 0.00407
O15 0.00205 0.00079 0.00037
O16 0.00063 -0.00026 0.00296
O17 -0.00200 -0.00101 0.00339
O18 0.00079 0.00131 -0.00161
O19 0.00022 0.00089 0.00178
O20 0.00130 -0.00024 0.00096
O21 -0.00042 0.00008 0.00222
O22 0.00175 -0.00126 0.00405
O23 -0.00657 0.00283 0.00497
O24 -0.00105 -0.00069 0.00060
F1 -0.00164 0.00216 0.00317
F2 0.00184 0.00082 -0.00363
F3 0.00098 -0.00138 0.00213
F4 0.00032 0.00030 0.00040
K1 -0.00019 -0.00058 -0.00126
K2 0.00141 -0.00160 0.00157
K3 0.00031 0.00043 0.00308
K4 -0.00057 -0.00105 0.00159
K5 0.00340 0.00625 0.00378
K6 0.00113 0.00042 0.00140
K7 0.00226 0.00261 -0.00178
K8 -0.00066 -0.00030 -0.00296
K9 -0.00020 -0.00056 -0.00159
K10 -0.00027 -0.00037 -0.00150
K11 0.00016 0.00036 -0.00152
K12 -0.00047 0.00060 -0.00091
Ca1 0.00065 0.00041 -0.00260
Ca2 -0.00650 0.00393 -0.00288
Se1 -0.00062 0.00079 -0.00134
Se2 -0.00201 -0.00012 0.00057
Se3 0.16223 0.10368 0.13824
Se4 -0.00250 0.00349 0.00472
Se5 -0.00068 -0.00077 -0.00319
Se6 0.00105 0.00180 -0.00400
Se7 -0.00100 -0.00185 -0.00221
Se8 0.00175 0.00035 -0.00041
Pb1 -0.02015 0.00622 0.01477
Pb2 0.00173 0.00053 -0.00392

O12 moved by -0.00249 -0.00284 -0.01452; energy -106690.071370
O1 0.00098 0.00109 0.00195
O2 0.00019 -0.00236 0.00162
O3 0.00160 0.00103 -0.00248
O4 -0.01743 0.00141 -0.01084
O5 0.00646 0.01592 0.02825
O6 -0.00111 -0.00300 -0.00077
O7 0.00184 0.00115 0.00257
O8 -0.00353 0.00270 -0.00196
O9 -0.00082 0.00160 0.00173
O10 -0.02344 0.01568 -0.01279
O11 0.00013 -0.00074 -0.00263
O12 0.19028 0.10081 0.15588
O13 -0.00022 0.00079 -0.00159
O14 -0.00149 0.00009 -0.00262
O15 -0.00050 -0.00038 0.00041
O16 -0.00101 0.00152 -0.00176
O17 0.00047 -0.00027 -0.00271
O18 -0.00059 0.00109 -0.00048
O19 -0.00052 0.00070 -0.00057
O20 -0.00005 0.00315 -0.00247
O21 0.00058 -0.00028 -0.00140
O22 -0.00050 -0.00003 -0.00256
O23 0.00677 -0.00244 -0.00760
O24 -0.00155 -0.00159 -0.00247
F1 0.00025 -0.00222 0.00093
F2 -0.00252 0.00013 0.00254
F3 0.00108 0.00044 -0.00220
F4 0.00082 0.00017 -0.00258
K1 -0.00003 0.00032 0.00116
K2 -0.00084 0.00164 -0.00108
K3 -0.00054 -0.00012 -0.00288
K4 -0.00013 0.00116 -0.00208
K5 -0.00296 -0.00621 -0.00520
K6 -0.00122 0.00034 -0.00070
K7 -0.00158 -0.00184 0.00036
K8 -0.00028 0.00115 0.00246
K9 -0.00017 -0.00099 0.00138
K10 -0.00033 -0.00047 0.00139
K11 0.00028 0.00049 0.00162
K12 -0.00045 0.00027 0.00209
Ca1 0.00036 0.00125 0.00234
Ca2 0.00392 -0.00392 0.00260
Se1 0.00331 0.00084 0.00578
Se2 -0.00093 0.00153 -0.00247
Se3 -0.17602 -0.11043 -0.14156
Se4 0.00053 -0.00691 -0.00150
Se5 -0.00022 -0.00124 0.00376
Se6 0.00186 0.00105 0.00464
Se7 -0.00106 -0.00283 0.00244
Se8 -0.00103 -0.00396 0.00396
Pb1 0.01995 -0.00703 -0.01491
Pb2 0.00143 -0.00018 0.00294

O13 moved by 0.01500 0.00003 0.00000; energy -106690.071762
O1 0.00079 -0.00045 0.00245
O2 -0.00013 -0.00059 -0.00024
O3 0.01611 0.03380 -0.01409
O4 -0.00074 0.00123 -0.00091
O5 0.00093 0.00036 -0.00086
O6 0.00431 0.00423 0.00205
O7 0.00454 0.00186 0.00173
O8 0.00661 -0.00476 0.00746
O9 0.00109 -0.00065 0.00039
O10 -0.00012 0.00043 0.00038
O11 0.00116 -0.00118 -0.00079
O12 0.00083 -0.00004 0.00084
O13 -0.14912 -0.17827 -0.01682
O14 0.01247 0.02985 0.02152
O15 0.00135 0.00063 0.00189
O16 -0.00004 0.00106 0.00009
O17 -0.00043 0.00131 -0.00067
O18 0.00023 0.00175 -0.00125
O19 0.00276 0.00134 0.00163
O20 0.00089 0.00098 -0.00076
O21 -0.00021 -0.00169 -0.00189
O22 -0.00282 0.00501 -0.00152
O23 -0.00001 0.00049 -0.00102
O24 -0.00193 -0.00262 -0.00053
F1 -0.00392 0.00067 0.00406
F2 -0.00036 0.00038 -0.00027
F3 0.00059 -0.00111 0.00012
F4 0.01097 0.00450 -0.00355
K1 0.00115 0.00045 -0.00046
K2 0.00022 0.00003 -0.00003
K3 -0.00007 -0.00005 -0.00067
K4 0.00181 0.00090 0.00008
K5 0.00011 -0.00020 -0.00075
K6 -0.00009 -0.00150 0.00064
K7 0.00020 0.00052 -0.00085
K8 -0.00048 0.00029 -0.00030
K9 -0.00763 0.00328 0.00059
K10 0.00247 -0.00048 0.00112
K11 -0.00015 -0.00065 0.00070
K12 -0.00336 0.00200 -0.00045
Ca1 0.01828 0.01290 0.00796
Ca2 -0.00091 0.00045 -0.00034
Se1 -0.00023 -0.00114 0.00215
Se2 -0.00127 0.00057 -0.00228
Se3 -0.00194 -0.00136 -0.00036
Se4 -0.00639 0.00118 -0.00235
Se5 0.08949 0.09344 -0.00080
Se6 0.00377 -0.00100 0.00339
Se7 -0.00310 -0.00278 0.00084
Se8 0.00054 -0.00263 0.00203
Pb1 0.00000 -0.00016 -0.00095
Pb2 0.00177 -0.00256 -0.00842

O13 moved by -0.01500 -0.00003 0.00000; energy -106690.071768
O1 0.00096 -0.00041 0.00066
O2 -0.00051 0.00005 -0.00148
O3 -0.01562 -0.03230 0.01295
O4 -0.00234 0.00025 -0.00236
O5 0.00139 0.00001 -0.00025
O6 -0.00345 -0.00638 -0.00193
O7 -0.00071 -0.00032 0.00035
O8 -0.00984 0.00573 -0.01004
O9 0.00140 0.00139 -0.00307
O10 -0.00015 0.00051 0.00009
O11 -0.00110 -0.00036 -0.00014
O12 0.00025 -0.00008 0.00076
O13 0.14849 0.17567 0.01677
O14 -0.01303 -0.02908 -0.01970
O15 0.00021 -0.00022 -0.00113
O16 -0.00035 0.00019 0.00110
O17 -0.00111 -0.00259 0.00135
O18 -0.00002 0.00064 -0.00087
O19 -0.00307 0.00025 -0.00042
O20 0.00036 0.00194 -0.00076
O21 0.00039 0.00150 0.00270
O22 0.00410 -0.00635 0.00300
O23 0.00013 -0.00003 -0.00146
O24 -0.00069 0.00034 -0.00135
F1 0.00258 -0.00072 0.00006
F2 -0.00030 0.00059 -0.00083
F3 0.00147 0.00017 -0.00019
F4 -0.00998 -0.00413 0.00143
K1 -0.00113 -0.00087 0.00025
K2 0.00035 0.00002 0.00053
K3 -0.00016 0.00036 0.00088
K4 -0.00254 -0.00079 -0.00061
K5 0.00022 -0.00007 -0.00068
K6 0.00013 0.00227 -0.00049
K7 0.00049 0.00024 -0.00052
K8 -0.00045 0.00056 -0.00020
K9 0.00725 -0.00487 -0.00081
K10 -0.00309 -0.00037 -0.00121
K11 0.00057 0.00154 -0.00060
K12 0.00245 -0.00114 0.00161
Ca1 -0.01785 -0.01224 -0.00888
Ca2 -0.00168 -0.00043 0.00009
Se1 0.00287 0.00282 0.00220
Se2 -0.00169 0.00080 0.00040
Se3 -0.00146 -0.00126 -0.00040
Se4 0.00450 -0.00461 0.00550
Se5 -0.08982 -0.09132 0.00150
Se6 -0.00085 0.00384 -0.00273
Se7 0.00104 -0.00191 -0.00060
Se8 0.00017 -0.00094 0.00157
Pb1 -0.00020 -0.00079 0.00045
Pb2 0.00142 0.00293 0.00750

O13 moved by 0.00392 0.01448 0.00003; energy -106690.069390
O1 0.00081 -0.00056 0.00283
O2 0.00008 -0.00108 0.00045
O3 0.03064 -0.00283 -0.02606
O4 -0.00149 0.00305 -0.00124
O5 0.00100 0.00055 -0.00102
O6 0.00652 0.01176 0.00421
O7 0.00342 -0.00018 0.00137
O8 0.00498 -0.00723 0.00474
O9 0.00150 -0.00090 -0.00036
O10 -0.00011 0.00049 0.00038
O11 0.00026 0.00230 -0.00213
O12 0.00077 0.00028 0.00091
O13 -0.21706 -0.43098 -0.02694
O14 0.02652 -0.00279 0.03571
O15 0.00130 0.00095 0.00302
O16 -0.00004 0.00180 -0.00047
O17 0.00219 0.00399 -0.00366
O18 0.00048 0.00217 -0.00175
O19 0.00270 0.00141 0.00239
O20 0.00148 -0.00099 0.00042
O21 -0.00215 -0.00075 0.00258
O22 -0.00022 0.01596 -0.00291
O23 0.00007 0.00069 -0.00124
O24 -0.00275 0.00616 -0.00357
F1 -0.00319 0.00407 0.01109
F2 -0.00043 0.00041 0.00008
F3 0.00028 -0.00183 -0.00043
F4 0.01220 0.00185 -0.00554
K1 0.00379 0.00107 -0.00188
K2 0.00024 0.00004 -0.00025
K3 -0.00057 0.00003 -0.00155
K4 0.00179 0.00359 -0.00059
K5 0.00068 -0.00042 -0.00209
K6 -0.00088 -0.00475 0.00149
K7 0.00030 0.00077 -0.00097
K8 -0.00030 -0.00014 0.00034
K9 -0.00527 0.00349 0.00009
K10 0.00057 0.00157 0.00398
K11 0.00087 -0.00472 0.00002
K12 -0.00061 0.00374 0.00253
Ca1 0.01217 0.01583 0.00691
Ca2 -0.00121 0.00110 -0.00033
Se1 -0.00044 -0.00789 0.00389
Se2 -0.00127 0.00074 -0.00317
Se3 -0.00202 -0.00156 -0.00031
Se4 -0.00640 0.00181 -0.00017
Se5 0.12965 0.39899 0.00576
Se6 -0.00039 -0.00986 0.00609
Se7 -0.00176 -0.00137 -0.00131
Se8 0.00032 -0.00350 0.00270
Pb1 0.00001 -0.00052 -0.00070
Pb2 0.00097 -0.00575 -0.01334

O13 moved by -0.00392 -0.01448 -0.00003; energy -106690.069538
O1 0.00093 -0.00030 0.00029
O2 -0.00072 0.00055 -0.00216
O3 -0.02986 0.00334 0.02478
O4 -0.00162 -0.00156 -0.00207
O5 0.00131 -0.00018 -0.00010
O6 -0.00570 -0.01394 -0.00410
O7 0.00048 0.00174 0.00074
O8 -0.00797 0.00813 -0.00708
O9 0.00099 0.00161 -0.00227
O10 -0.00016 0.00046 0.00009
O11 -0.00024 -0.00385 0.00120
O12 0.00031 -0.00040 0.00069
O13 0.20122 0.40088 0.02643
O14 -0.02675 0.00274 -0.03367
O15 0.00026 -0.00054 -0.00224
O16 -0.00034 -0.00053 0.00167
O17 -0.00371 -0.00527 0.00438
O18 -0.00027 0.00023 -0.00036
O19 -0.00294 0.00019 -0.00115
O20 -0.00023 0.00391 -0.00194
O21 0.00234 0.00048 -0.00186
O22 0.00152 -0.01737 0.00443
O23 0.00005 -0.00023 -0.00124
O24 0.00019 -0.00840 0.00173
F1 0.00186 -0.00411 -0.00705
F2 -0.00023 0.00056 -0.00118
F3 0.00178 0.00088 0.00035
F4 -0.01116 -0.00131 0.00343
K1 -0.00393 -0.00142 0.00174
K2 0.00033 0.00001 0.00075
K3 0.00035 0.00027 0.00176
K4 -0.00249 -0.00346 -0.00001
K5 -0.00035 0.00014 0.00067
K6 0.00089 0.00550 -0.00128
K7 0.00039 -0.00001 -0.00040
K8 -0.00063 0.00098 -0.00084
K9 0.00475 -0.00499 -0.00028
K10 -0.00122 -0.00249 -0.00393
K11 -0.00040 0.00556 0.00004
K12 -0.00028 -0.00289 -0.00132
Ca1 -0.01288 -0.01591 -0.00853
Ca2 -0.00138 -0.00109 0.00008
Se1 0.00315 0.00955 0.00049
Se2 -0.00170 0.00064 0.00127
Se3 -0.00138 -0.00106 -0.00045
Se4 0.00440 -0.00514 0.00324
Se5 -0.11421 -0.36682 -0.00419
Se6 0.00320 0.01269 -0.00553
Se7 -0.00036 -0.00333 0.00158
Se8 0.00039 -0.00008 0.00089
Pb1 -0.00021 -0.00040 0.00020
Pb2 0.00223 0.00610 0.01231

O13 moved by 0.00249 0.00284 0.01452; energy -106690.072039
O1 0.00117 0.00001 0.00360
O2 0.00061 -0.00128 0.00211
O3 -0.00237 -0.02220 -0.01324
O4 -0.00152 0.00172 -0.00061
O5 0.00072 0.00008 0.00098
O6 0.00398 0.00569 0.00181
O7 0.00317 0.00131 0.00278
O8 0.00719 -0.00485 0.00562
O9 -0.00001 -0.00095 0.00234
O10 0.00033 -0.00067 0.00215
O11 0.00099 0.00005 -0.00283
O12 0.00085 0.00019 0.00195
O13 -0.07407 -0.12259 -0.07919
O14 0.01991 0.03178 0.01163
O15 0.00038 0.00094 0.00408
O16 -0.00010 -0.00016 0.00170
O17 0.00051 0.00074 -0.00185
O18 0.00000 0.00110 0.00060
O19 0.00121 0.00133 0.00179
O20 0.00114 0.00038 0.00140
O21 -0.00156 0.00220 0.00254
O22 -0.00236 0.00575 -0.00510
O23 -0.00061 0.00072 0.00131
O24 -0.00111 -0.00298 -0.00245
F1 -0.00155 0.00534 0.00826
F2 -0.00058 0.00026 0.00109
F3 0.00136 -0.00082 0.00177
F4 0.00349 -0.00041 -0.00686
K1 0.00134 -0.00037 0.00322
K2 0.00023 -0.00001 -0.00129
K3 -0.00048 -0.00026 -0.00177
K4 0.00078 0.00267 -0.00558
K5 0.00064 -0.00068 -0.00247
K6 -0.00015 -0.00091 0.00075
K7 0.00041 0.00059 -0.00200
K8 -0.00059 0.00052 -0.00111
K9 -0.00179 0.00038 0.00398
K10 -0.00047 -0.00028 0.00584
K11 0.00050 -0.00086 0.00150
K12 -0.00271 0.00236 0.00024
Ca1 0.01347 0.01485 0.01820
Ca2 -0.00154 0.00048 -0.00360
Se1 -0.00061 -0.00252 0.00336
Se2 -0.00154 0.00095 -0.00521
Se3 -0.00168 -0.00081 -0.00300
Se4 -0.00343 0.00098 -0.00378
Se5 0.03193 0.08806 0.05461
Se6 0.00309 -0.00122 0.00659
Se7 -0.00045 -0.00184 -0.00218
Se8 0.00101 -0.00162 -0.00065
Pb1 -0.00006 0.00046 -0.00365
Pb2 0.00094 -0.00359 -0.00944

O13 moved by -0.00249 -0.00284 -0.01452; energy -106690.072040
O1 0.00057 -0.00088 -0.00050
O2 -0.00126 0.00076 -0.00384
O3 0.00259 0.02273 0.01269
O4 -0.00155 -0.00024 -0.00265
O5 0.00160 0.00030 -0.00208
O6 -0.00314 -0.00785 -0.00169
O7 0.00067 0.00023 -0.00071
O8 -0.01049 0.00585 -0.00819
O9 0.00249 0.00169 -0.00501
O10 -0.00060 0.00161 -0.00168
O11 -0.00095 -0.00159 0.00193
O12 0.00023 -0.00030 -0.00035
O13 0.07438 0.12532 0.07935
O14 -0.01992 -0.03091 -0.01012
O15 0.00118 -0.00053 -0.00333
O16 -0.00029 0.00141 -0.00051
O17 -0.00204 -0.00202 0.00252
O18 0.00021 0.00129 -0.00272
O19 -0.00152 0.00025 -0.00059
O20 0.00011 0.00254 -0.00293
O21 0.00172 -0.00237 -0.00172
O22 0.00362 -0.00711 0.00661
O23 0.00073 -0.00026 -0.00379
O24 -0.00149 0.00070 0.00057
F1 0.00020 -0.00555 -0.00428
F2 -0.00008 0.00071 -0.00219
F3 0.00071 -0.00011 -0.00184
F4 -0.00238 0.00090 0.00474
K1 -0.00154 0.00008 -0.00335
K2 0.00035 0.00006 0.00179
K3 0.00026 0.00057 0.00198
K4 -0.00153 -0.00260 0.00511
K5 -0.00032 0.00042 0.00106
K6 0.00019 0.00170 -0.00061
K7 0.00027 0.00017 0.00063
K8 -0.00035 0.00032 0.00061
K9 0.00143 -0.00194 -0.00418
K10 -0.00027 -0.00073 -0.00561
K11 -0.00007 0.00174 -0.00140
K12 0.00179 -0.00150 0.00095
Ca1 -0.01347 -0.01433 -0.01892
Ca2 -0.00106 -0.00047 0.00334
Se1 0.00328 0.00420 0.00096
Se2 -0.00142 0.00042 0.00334
Se3 -0.00172 -0.00181 0.00223
Se4 0.00155 -0.00444 0.00693
Se5 -0.03272 -0.09024 -0.05504
Se6 -0.00017 0.00406 -0.00594
Se7 -0.00160 -0.00284 0.00243
Se8 -0.00030 -0.00194 0.00425
Pb1 -0.00014 -0.00141 0.00314
Pb2 0.00224 0.00395 0.00854

O14 moved by 0.01500 0.00003 0.00000; energy -106690.071439
O1 0.00129 0.00001 0.00377
O2 0.00045 -0.00091 0.00120
O3 -0.03117 0.00835 -0.00680
O4 0.00012 -0.00001 0.00085
O5 0.00065 0.00021 0.00123
O6 0.00126 -0.00119 0.00000
O7 0.00184 0.00127 0.00233
O8 0.00007 -0.00028 -0.00032
O9 0.00002 0.00019 0.00118
O10 0.00025 -0.00066 0.00191
O11 0.00243 -0.00124 -0.00208
O12 0.00084 0.00011 0.00189
O13 0.01248 0.02491 0.01309
O14 -0.19166 0.02510 -0.15899
O15 0.00078 0.00057 0.00255
O16 0.00088 -0.00030 0.00168
O17 -0.00094 0.00183 -0.00158
O18 0.00056 0.00216 -0.00013
O19 0.01572 0.00683 0.01354
O20 0.00241 0.00034 0.00087
O21 0.00731 -0.00252 -0.00782
O22 -0.00374 0.00264 -0.00352
O23 -0.00062 0.00093 0.00118
O24 -0.00216 0.00230 -0.00180
F1 -0.00083 0.00093 0.00328
F2 -0.00051 0.00023 0.00065
F3 -0.00009 -0.00092 0.00116
F4 0.00410 -0.00120 -0.00403
K1 0.00152 -0.00031 0.00196
K2 0.00031 -0.00003 -0.00089
K3 -0.00006 0.00013 -0.00102
K4 -0.00055 -0.00011 -0.00284
K5 0.00015 -0.00016 -0.00177
K6 0.00065 0.00113 -0.00012
K7 0.00033 0.00060 -0.00195
K8 -0.00035 0.00045 -0.00099
K9 -0.00162 -0.00009 0.00270
K10 -0.00157 -0.00222 0.00296
K11 -0.00054 0.00190 0.00216
K12 0.00398 -0.00531 0.00510
Ca1 -0.00434 -0.00443 -0.00065
Ca2 -0.00125 0.00076 -0.00234
Se1 -0.00154 0.00311 0.00222
Se2 -0.00212 0.00046 -0.00411
Se3 -0.00152 -0.00081 -0.00276
Se4 0.00022 -0.00191 -0.00135
Se5 0.17964 -0.04127 0.15229
Se6 0.00622 -0.00490 0.00526
Se7 -0.00855 -0.00484 0.00199
Se8 0.00059 -0.00281 -0.00018
Pb1 -0.00021 -0.00025 -0.00381
Pb2 0.00885 -0.00877 -0.01716

O14 moved by -0.01500 -0.00003 0.00000; energy -106690.071430
O1 0.00047 -0.00087 -0.00070
O2 -0.00110 0.00039 -0.00295
O3 0.03188 -0.00788 0.00609
O4 -0.00322 0.00151 -0.00415
O5 0.00167 0.00016 -0.00236
O6 -0.00036 -0.00087 0.00014
O7 0.00202 0.00027 -0.00026
O8 -0.00323 0.00120 -0.00219
O9 0.00247 0.00054 -0.00386
O10 -0.00052 0.00161 -0.00145
O11 -0.00238 -0.00026 0.00112
O12 0.00023 -0.00022 -0.00030
O13 -0.01305 -0.02333 -0.01437
O14 0.19484 -0.02544 0.17107
O15 0.00073 -0.00019 -0.00189
O16 -0.00125 0.00154 -0.00047
O17 -0.00064 -0.00316 0.00231
O18 -0.00035 0.00022 -0.00199
O19 -0.01581 -0.00519 -0.01204
O20 -0.00113 0.00254 -0.00235
O21 -0.00726 0.00236 0.00873
O22 0.00500 -0.00395 0.00502
O23 0.00074 -0.00048 -0.00367
O24 -0.00046 -0.00456 -0.00004
F1 -0.00054 -0.00102 0.00081
F2 -0.00015 0.00074 -0.00175
F3 0.00215 0.00000 -0.00124
F4 -0.00295 0.00165 0.00187
K1 -0.00173 0.00005 -0.00207
K2 0.00027 0.00008 0.00139
K3 -0.00017 0.00018 0.00123
K4 -0.00017 0.00022 0.00237
K5 0.00018 -0.00011 0.00036
K6 -0.00061 -0.00038 0.00030
K7 0.00037 0.00015 0.00058
K8 -0.00058 0.00040 0.00048
K9 0.00173 -0.00142 -0.00312
K10 0.00093 0.00139 -0.00308
K11 0.00095 -0.00105 -0.00208
K12 -0.00483 0.00590 -0.00378
Ca1 0.00534 0.00612 0.00039
Ca2 -0.00136 -0.00076 0.00209
Se1 0.00421 -0.00152 0.00219
Se2 -0.00087 0.00091 0.00230
Se3 -0.00188 -0.00181 0.00202
Se4 -0.00214 -0.00151 0.00453
Se5 -0.18559 0.04032 -0.16199
Se6 -0.00323 0.00775 -0.00469
Se7 0.00653 0.00021 -0.00177
Se8 0.00011 -0.00075 0.00377
Pb1 0.00001 -0.00068 0.00334
Pb2 -0.00528 0.00905 0.01611

O14 moved by 0.00392 0.01448 0.00003; energy -106690.072380
O1 0.00071 -0.00060 0.00333
O2 0.00008 -0.00072 0.00030
O3 0.00029 -0.00946 0.00254
O4 -0.00185 0.00107 -0.00181
O5 0.00113 0.00018 -0.00028
O6 0.00111 0.00110 0.00053
O7 0.00207 0.00086 0.00164
O8 -0.00039 -0.00065 0.00016
O9 0.00070 0.00020 -0.00018
O10 -0.00011 0.00038 0.00034
O11 0.00057 -0.00025 -0.00162
O12 0.00056 -0.00001 0.00102
O13 0.03135 -0.00325 0.03129
O14 -0.02729 -0.06193 -0.03718
O15 0.00212 0.00129 0.00336
O16 -0.00154 0.00297 -0.00105
O17 0.00046 0.00404 0.00229
O18 -0.00003 0.00176 -0.00113
O19 0.00420 -0.00015 0.00390
O20 0.00093 0.00070 -0.00048
O21 0.00082 -0.00181 -0.00032
O22 -0.00185 0.00230 -0.00117
O23 -0.00002 0.00065 -0.00124
O24 0.00069 0.00766 0.00046
F1 -0.00083 0.00077 0.00314
F2 -0.00037 0.00035 -0.00038
F3 0.00139 -0.00215 -0.00297
F4 -0.00005 0.00156 -0.00056
K1 0.00057 -0.00251 -0.00213
K2 0.00024 -0.00002 -0.00010
K3 -0.00012 0.00011 -0.00036
K4 -0.00041 0.00046 -0.00118
K5 0.00019 -0.00023 -0.00115
K6 0.00004 0.00034 0.00059
K7 0.00037 0.00082 -0.00046
K8 -0.00093 -0.00050 -0.00030
K9 0.00130 0.00286 -0.00028
K10 -0.00303 -0.00353 0.00251
K11 0.00096 -0.00140 0.00019
K12 -0.00593 0.00957 -0.00387
Ca1 -0.00099 -0.00371 -0.00201
Ca2 -0.00143 0.00108 0.00025
Se1 0.00103 -0.00057 0.00290
Se2 -0.00129 0.00042 -0.00344
Se3 -0.00167 -0.00144 -0.00083
Se4 -0.00103 -0.00124 0.00009
Se5 -0.00179 0.05237 -0.00818
Se6 0.00212 -0.00588 0.00312
Se7 -0.00248 -0.00317 -0.00003
Se8 0.00128 -0.00277 0.00228
Pb1 0.00004 -0.00026 -0.00072
Pb2 -0.00195 0.01237 0.00916

O14 moved by -0.00392 -0.01448 -0.00003; energy -106690.072382
O1 0.00104 -0.00025 -0.00019
O2 -0.00071 0.00018 -0.00199
O3 -0.00014 0.01010 -0.00303
O4 -0.00121 0.00042 -0.00143
O5 0.00118 0.00019 -0.00080
O6 -0.00021 -0.00319 -0.00038
O7 0.00179 0.00070 0.00046
O8 -0.00276 0.00157 -0.00263
O9 0.00177 0.00053 -0.00244
O10 -0.00015 0.00054 0.00016
O11 -0.00049 -0.00130 0.00065
O12 0.00052 -0.00010 0.00060
O13 -0.03227 0.00506 -0.03274
O14 0.02525 0.06255 0.03667
O15 -0.00057 -0.00087 -0.00258
O16 0.00117 -0.00173 0.00227
O17 -0.00196 -0.00518 -0.00154
O18 0.00023 0.00064 -0.00097
O19 -0.00442 0.00175 -0.00264
O20 0.00033 0.00221 -0.00102
O21 -0.00064 0.00160 0.00108
O22 0.00303 -0.00353 0.00257
O23 0.00014 -0.00019 -0.00120
O24 -0.00328 -0.00986 -0.00232
F1 -0.00055 -0.00084 0.00097
F2 -0.00030 0.00063 -0.00069
F3 0.00067 0.00119 0.00294
F4 0.00122 -0.00108 -0.00164
K1 -0.00079 0.00224 0.00207
K2 0.00033 0.00006 0.00058
K3 -0.00010 0.00019 0.00054
K4 -0.00032 -0.00036 0.00066
K5 0.00014 -0.00004 -0.00028
K6 0.00000 0.00045 -0.00042
K7 0.00031 -0.00006 -0.00093
K8 -0.00001 0.00135 -0.00023
K9 -0.00165 -0.00443 0.00010
K10 0.00245 0.00268 -0.00261
K11 -0.00052 0.00225 -0.00007
K12 0.00533 -0.00901 0.00533
Ca1 0.00196 0.00530 0.00176
Ca2 -0.00116 -0.00106 -0.00055
Se1 0.00159 0.00223 0.00147
Se2 -0.00169 0.00095 0.00151
Se3 -0.00173 -0.00117 0.00002
Se4 -0.00086 -0.00219 0.00298
Se5 0.00246 -0.05464 0.01055
Se6 0.00089 0.00870 -0.00238
Se7 0.00042 -0.00151 0.00029
Se8 -0.00056 -0.00080 0.00127
Pb1 -0.00024 -0.00067 0.00016
Pb2 0.00510 -0.01217 -0.01001

O14 moved by 0.00249 0.00284 0.01452; energy -106690.070227
O1 0.00077 -0.00022 0.00998
O2 0.00213 -0.00300 0.00731
O3 -0.00253 -0.00467 0.04952
O4 0.00102 -0.00010 0.00500
O5 -0.00011 0.00017 0.00511
O6 0.00137 -0.00042 0.00105
O7 0.00107 0.00220 0.00524
O8 0.00117 -0.00072 0.00325
O9 -0.00264 -0.00030 0.00694
O10 0.00093 -0.00288 0.00491
O11 0.00131 -0.00232 -0.00133
O12 0.00124 0.00039 0.00412
O13 0.02711 0.03218 0.00905
O14 -0.17898 -0.00448 -0.33188
O15 0.00540 0.00449 0.01687
O16 -0.00077 0.00201 -0.00033
O17 0.00643 0.00882 -0.01225
O18 0.00061 0.00378 0.00097
O19 0.01662 0.00494 0.00892
O20 0.00142 -0.00067 0.00113
O21 -0.00083 -0.00049 -0.00693
O22 -0.00476 0.00438 -0.00854
O23 -0.00182 0.00270 0.00441
O24 -0.00023 0.00195 -0.00554
F1 -0.00062 0.00159 0.00500
F2 -0.00091 -0.00046 0.00270
F3 0.00045 -0.00420 0.00167
F4 0.00276 0.00189 -0.00636
K1 0.00192 -0.00495 0.00035
K2 0.00005 -0.00022 -0.00313
K3 0.00017 0.00016 -0.00342
K4 -0.00204 -0.00077 -0.00667
K5 0.00001 -0.00017 -0.00414
K6 0.00115 0.00389 -0.00202
K7 -0.00011 0.00172 -0.00309
K8 -0.00097 -0.00046 -0.00061
K9 -0.00225 0.00088 0.00757
K10 0.00042 -0.00003 0.00611
K11 0.00045 0.00052 0.00511
K12 0.00282 -0.00431 0.00833
Ca1 -0.00520 -0.00844 -0.00195
Ca2 -0.00021 0.00361 -0.00598
Se1 -0.00214 0.00348 -0.00100
Se2 -0.00004 0.00012 -0.01575
Se3 -0.00108 -0.00019 -0.00771
Se4 0.00265 -0.00177 -0.00865
Se5 0.14551 -0.03065 0.22350
Se6 -0.00184 -0.00454 0.01869
Se7 -0.00574 -0.00422 0.00081
Se8 0.00253 -0.00560 -0.00046
Pb1 -0.00010 0.00031 -0.00998
Pb2 -0.01353 0.00509 0.02405

O14 moved by -0.00249 -0.00284 -0.01452; energy -106690.070112
O1 0.00097 -0.00065 -0.00679
O2 -0.00275 0.00244 -0.00899
O3 0.00255 0.00560 -0.05211
O4 -0.00407 0.00160 -0.00822
O5 0.00242 0.00022 -0.00620
O6 -0.00048 -0.00166 -0.00088
O7 0.00281 -0.00066 -0.00315
O8 -0.00429 0.00161 -0.00565
O9 0.00512 0.00102 -0.00958
O10 -0.00120 0.00381 -0.00442
O11 -0.00128 0.00078 0.00044
O12 -0.00016 -0.00050 -0.00250
O13 -0.02806 -0.03050 -0.01007
O14 0.19518 0.00045 0.35104
O15 -0.00375 -0.00406 -0.01599
O16 0.00035 -0.00070 0.00147
O17 -0.00790 -0.01000 0.01275
O18 -0.00040 -0.00136 -0.00309
O19 -0.01650 -0.00330 -0.00750
O20 -0.00018 0.00358 -0.00266
O21 0.00107 0.00027 0.00758
O22 0.00602 -0.00570 0.00999
O23 0.00193 -0.00222 -0.00687
O24 -0.00235 -0.00425 0.00362
F1 -0.00076 -0.00167 -0.00087
F2 0.00025 0.00143 -0.00378
F3 0.00162 0.00321 -0.00174
F4 -0.00164 -0.00139 0.00419
K1 -0.00214 0.00468 -0.00051
K2 0.00053 0.00027 0.00361
K3 -0.00039 0.00016 0.00360
K4 0.00134 0.00088 0.00616
K5 0.00032 -0.00009 0.00270
K6 -0.00112 -0.00315 0.00216
K7 0.00079 -0.00095 0.00172
K8 0.00003 0.00129 0.00013
K9 0.00193 -0.00243 -0.00777
K10 -0.00106 -0.00084 -0.00616
K11 -0.00003 0.00034 -0.00499
K12 -0.00370 0.00507 -0.00714
Ca1 0.00619 0.01009 0.00163
Ca2 -0.00236 -0.00356 0.00571
Se1 0.00479 -0.00185 0.00531
Se2 -0.00294 0.00125 0.01377
Se3 -0.00233 -0.00243 0.00692
Se4 -0.00464 -0.00162 0.01172
Se5 -0.16239 0.03140 -0.24184
Se6 0.00468 0.00745 -0.01791
Se7 0.00371 -0.00049 -0.00047
Se8 -0.00179 0.00197 0.00409
Pb1 -0.00009 -0.00126 0.00943
Pb2 0.01616 -0.00353 -0.02193

O15 moved by 0.01500 0.00003 0.00000; energy -106690.071428
O1 0.02897 0.01531 -0.01020
O2 -0.02390 0.01168 0.00496
O3 0.00062 -0.00006 -0.00047
O4 -0.00221 0.00085 -0.00345
O5 0.00040 0.00069 0.00062
O6 0.00039 -0.00099 -0.00061
O7 0.00208 0.00102 0.00124
O8 -0.00208 0.00094 -0.00242
O9 0.00367 -0.00006 -0.00357
O10 -0.00074 0.00194 0.00150
O11 0.00053 -0.00078 -0.00180
O12 0.00231 0.00083 0.00165
O13 0.00045 0.00137 -0.00097
O14 -0.00032 0.00138 0.00520
O15 -0.19392 0.00530 0.16160
O16 0.00161 -0.00043 0.00107
O17 -0.00227 -0.00225 -0.00070
O18 0.00055 0.00152 0.00020
O19 -0.00064 -0.00224 -0.00560
O20 0.00604 -0.00244 -0.00146
O21 0.00596 -0.00321 -0.00477
O22 -0.00004 -0.00004 -0.00046
O23 0.00353 0.00054 0.00002
O24 -0.00188 -0.00143 -0.00203
F1 -0.00063 0.00013 0.00120
F2 0.00169 -0.00011 0.00075
F3 0.00030 0.00177 0.00063
F4 0.00067 0.00019 -0.00195
K1 -0.00010 -0.00026 0.00062
K2 -0.00474 0.00133 -0.00305
K3 -0.00064 -0.00076 0.00171
K4 -0.00008 0.00040 0.00092
K5 0.00048 -0.00037 -0.00090
K6 -0.00004 0.00039 0.00054
K7 0.00247 0.00346 -0.00256
K8 0.00143 -0.00112 -0.00034
K9 0.00005 -0.00064 0.00128
K10 -0.00061 -0.00011 0.00052
K11 -0.00009 0.00011 0.00088
K12 -0.00003 0.00048 0.00142
Ca1 0.00048 0.00042 0.00147
Ca2 -0.00574 -0.00602 -0.00564
Se1 0.00163 0.00074 0.00382
Se2 0.17274 -0.03359 -0.15408
Se3 -0.00103 -0.00273 -0.00297
Se4 -0.00145 -0.00272 0.00295
Se5 -0.00288 -0.00057 0.00034
Se6 0.00242 0.00130 0.00203
Se7 -0.00652 0.00306 0.00778
Se8 -0.00223 0.00047 0.00122
Pb1 -0.00284 0.00203 -0.00002
Pb2 0.01618 0.00331 0.00184

O15 moved by -0.01500 -0.00003 0.00000; energy -106690.071373
O1 -0.02806 -0.01647 0.01409
O2 0.02347 -0.01236 -0.00693
O3 -0.00036 0.00066 -0.00028
O4 -0.00086 0.00064 0.00019
O5 0.00191 -0.00031 -0.00173
O6 0.00051 -0.00108 0.00076
O7 0.00178 0.00053 0.00086
O8 -0.00106 -0.00003 -0.00005
O9 -0.00119 0.00080 0.00095
O10 0.00048 -0.00099 -0.00103
O11 -0.00048 -0.00074 0.00086
O12 -0.00122 -0.00093 -0.00004
O13 -0.00070 0.00059 0.00020
O14 -0.00037 -0.00138 -0.00373
O15 0.20174 -0.00499 -0.17168
O16 -0.00199 0.00169 0.00012
O17 0.00073 0.00096 0.00141
O18 -0.00032 0.00085 -0.00231
O19 0.00032 0.00377 0.00672
O20 -0.00472 0.00530 -0.00012
O21 -0.00570 0.00296 0.00550
O22 0.00130 -0.00126 0.00194
O23 -0.00337 -0.00006 -0.00252
O24 -0.00073 -0.00086 0.00016
F1 -0.00076 -0.00020 0.00290
F2 -0.00237 0.00105 -0.00183
F3 0.00177 -0.00269 -0.00070
F4 0.00048 0.00028 -0.00023
K1 -0.00011 0.00001 -0.00072
K2 0.00553 -0.00129 0.00367
K3 0.00040 0.00107 -0.00152
K4 -0.00063 -0.00028 -0.00140
K5 -0.00013 0.00008 -0.00052
K6 0.00007 0.00036 -0.00037
K7 -0.00175 -0.00272 0.00118
K8 -0.00233 0.00201 -0.00018
K9 -0.00041 -0.00092 -0.00148
K10 0.00000 -0.00072 -0.00063
K11 0.00052 0.00073 -0.00078
K12 -0.00089 0.00038 -0.00023
Ca1 0.00051 0.00125 -0.00174
Ca2 0.00311 0.00610 0.00542
Se1 0.00101 0.00089 0.00054
Se2 -0.18144 0.03570 0.16289
Se3 -0.00237 0.00009 0.00219
Se4 -0.00048 -0.00070 0.00015
Se5 0.00196 -0.00144 0.00023
Se6 0.00053 0.00154 -0.00139
Se7 0.00437 -0.00769 -0.00738
Se8 0.00286 -0.00404 0.00237
Pb1 0.00265 -0.00298 -0.00050
Pb2 -0.01321 -0.00312 -0.00330

O15 moved by 0.00392 0.01448 0.00003; energy -106690.072416
O1 0.02629 -0.01199 -0.02241
O2 0.00767 -0.01286 -0.01880
O3 -0.00032 0.00018 0.00104
O4 -0.00105 0.00101 0.00014
O5 0.00063 0.00113 0.00066
O6 0.00067 -0.00064 0.00026
O7 0.00137 0.00005 0.00102
O8 -0.00108 -0.00004 -0.00050
O9 -0.00025 -0.00031 0.00108
O10 -0.00015 0.00364 -0.00023
O11 -0.00015 -0.00081 0.00017
O12 0.00059 0.00146 0.00145
O13 0.00044 0.00172 0.00000
O14 0.00003 0.00133 0.00592
O15 -0.04604 -0.05279 0.03704
O16 -0.00003 0.00194 -0.00061
O17 -0.00272 -0.00409 0.00023
O18 -0.00172 0.00291 -0.00141
O19 -0.00131 -0.00074 0.00182
O20 -0.00020 0.00075 0.00023
O21 0.00338 -0.00146 -0.00005
O22 0.00056 -0.00066 0.00074
O23 0.00125 0.00124 -0.00126
O24 -0.00202 -0.00161 -0.00177
F1 -0.00068 0.00017 0.00189
F2 -0.00014 0.00224 -0.00161
F3 0.00161 0.00255 0.00033
F4 0.00056 0.00043 -0.00101
K1 0.00001 -0.00035 -0.00021
K2 -0.00034 0.00344 0.00017
K3 -0.00036 -0.00040 0.00094
K4 -0.00053 0.00060 -0.00071
K5 0.00062 -0.00093 -0.00001
K6 0.00006 0.00034 -0.00032
K7 0.00107 -0.00217 -0.00037
K8 0.00117 0.00614 -0.00174
K9 -0.00005 -0.00075 -0.00057
K10 -0.00035 -0.00130 0.00030
K11 0.00004 0.00083 0.00018
K12 -0.00045 -0.00089 0.00063
Ca1 0.00016 0.00062 -0.00048
Ca2 -0.00250 -0.00621 -0.00080
Se1 0.00082 0.00070 0.00103
Se2 0.00805 0.06604 0.00322
Se3 -0.00130 -0.00446 -0.00119
Se4 -0.00043 -0.00059 0.00014
Se5 -0.00215 -0.00089 -0.00220
Se6 0.00230 0.00196 0.00021
Se7 -0.00090 0.00248 0.00167
Se8 0.00156 -0.00187 0.00351
Pb1 0.00119 -0.00325 -0.00268
Pb2 0.00509 0.00619 -0.00511

O15 moved by -0.00392 -0.01448 -0.00003; energy -106690.072409
O1 -0.02512 0.01127 0.02588
O2 -0.00832 0.01260 0.01707
O3 0.00059 0.00041 -0.00183
O4 -0.00204 0.00049 -0.00344
O5 0.00166 -0.00074 -0.00174
O6 0.00022 -0.00143 -0.00012
O7 0.00249 0.00150 0.00105
O8 -0.00208 0.00096 -0.00199
O9 0.00276 0.00102 -0.00376
O10 -0.00013 -0.00270 0.00074
O11 0.00022 -0.00072 -0.00114
O12 0.00054 -0.00155 0.00018
O13 -0.00069 0.00024 -0.00078
O14 -0.00072 -0.00134 -0.00449
O15 0.04652 0.05253 -0.03448
O16 -0.00033 -0.00070 0.00181
O17 0.00120 0.00283 0.00040
O18 0.00190 -0.00049 -0.00069
O19 0.00100 0.00230 -0.00063
O20 0.00147 0.00214 -0.00172
O21 -0.00320 0.00122 0.00081
O22 0.00068 -0.00062 0.00070
O23 -0.00111 -0.00080 -0.00116
O24 -0.00059 -0.00068 -0.00013
F1 -0.00070 -0.00024 0.00219
F2 -0.00052 -0.00126 0.00054
F3 0.00043 -0.00346 -0.00040
F4 0.00060 0.00004 -0.00118
K1 -0.00023 0.00009 0.00012
K2 0.00091 -0.00337 0.00030
K3 0.00012 0.00069 -0.00073
K4 -0.00018 -0.00047 0.00026
K5 -0.00028 0.00063 -0.00140
K6 -0.00003 0.00041 0.00050
K7 -0.00036 0.00271 -0.00101
K8 -0.00191 -0.00472 0.00094
K9 -0.00032 -0.00080 0.00039
K10 -0.00025 0.00046 -0.00040
K11 0.00039 0.00002 -0.00006
K12 -0.00047 0.00174 0.00057
Ca1 0.00084 0.00104 0.00026
Ca2 -0.00009 0.00615 0.00047
Se1 0.00183 0.00093 0.00336
Se2 -0.00955 -0.06487 -0.00690
Se3 -0.00209 0.00183 0.00036
Se4 -0.00151 -0.00283 0.00301
Se5 0.00124 -0.00112 0.00282
Se6 0.00062 0.00089 0.00051
Se7 -0.00122 -0.00705 -0.00137
Se8 -0.00083 -0.00166 0.00005
Pb1 -0.00143 0.00235 0.00216
Pb2 -0.00192 -0.00583 0.00411

O15 moved by 0.00249 0.00284 0.01452; energy -106690.071184
O1 -0.00727 -0.02428 -0.02246
O2 -0.00669 -0.01402 0.03832
O3 -0.00216 0.00076 0.00690
O4 0.00080 0.00018 0.00377
O5 0.00082 0.00136 0.00052
O6 0.00068 -0.00106 0.00254
O7 0.00286 0.00149 0.00375
O8 0.00056 -0.00120 0.00363
O9 -0.00259 0.00201 0.00428
O10 -0.00091 0.00167 -0.00301
O11 -0.00190 -0.00071 0.00388
O12 -0.00011 0.00037 0.00113
O13 0.00150 0.00339 0.00263
O14 0.00189 0.00276 0.01776
O15 0.13593 -0.01660 -0.25629
O16 -0.00201 0.00175 -0.00299
O17 -0.00371 -0.00476 0.00581
O18 -0.00019 -0.00016 -0.00521
O19 -0.00391 0.00301 0.00626
O20 -0.00271 0.00767 -0.00777
O21 0.00656 0.00087 0.00351
O22 0.00245 -0.00285 0.00515
O23 0.00187 0.00010 -0.00871
O24 -0.00235 -0.00212 0.00050
F1 -0.00115 -0.00072 0.00625
F2 -0.00003 -0.00031 -0.00317
F3 0.00179 0.00244 -0.00465
F4 0.00027 0.00056 0.00110
K1 0.00017 -0.00039 -0.00281
K2 -0.00012 -0.00009 0.00493
K3 0.00175 0.00202 -0.00231
K4 -0.00083 -0.00155 -0.00517
K5 -0.00176 0.00286 -0.00344
K6 0.00025 0.00072 -0.00258
K7 0.00005 -0.00056 0.00525
K8 -0.00023 0.00102 0.00397
K9 0.00017 -0.00104 -0.00339
K10 -0.00083 -0.00161 -0.00013
K11 -0.00014 0.00165 -0.00165
K12 0.00011 -0.00149 0.00006
Ca1 -0.00019 0.00154 -0.00640
Ca2 0.00106 0.00280 0.01077
Se1 0.00080 0.00108 -0.00402
Se2 -0.12196 0.04937 0.22119
Se3 -0.00166 -0.00466 0.00122
Se4 -0.00119 -0.00121 -0.00522
Se5 -0.00489 -0.00148 -0.01106
Se6 0.00369 0.00349 -0.00736
Se7 0.00327 -0.00707 0.00723
Se8 -0.00058 -0.00117 0.01115
Pb1 0.00266 -0.00450 -0.00126
Pb2 0.00012 -0.00129 -0.01237

O15 moved by -0.00249 -0.00284 -0.01452; energy -106690.071211
O1 0.00926 0.02330 0.02526
O2 0.00552 0.01314 -0.03881
O3 0.00244 -0.00017 -0.00773
O4 -0.00389 0.00132 -0.00709
O5 0.00151 -0.00099 -0.00166
O6 0.00022 -0.00102 -0.00241
O7 0.00101 0.00006 -0.00169
O8 -0.00372 0.00213 -0.00613
O9 0.00507 -0.00127 -0.00697
O10 0.00064 -0.00073 0.00347
O11 0.00197 -0.00081 -0.00485
O12 0.00117 -0.00050 0.00045
O13 -0.00177 -0.00146 -0.00342
O14 -0.00255 -0.00281 -0.01650
O15 -0.12306 0.01727 0.24622
O16 0.00164 -0.00050 0.00423
O17 0.00222 0.00355 -0.00519
O18 0.00042 0.00256 0.00313
O19 0.00369 -0.00150 -0.00521
O20 0.00395 -0.00484 0.00638
O21 -0.00656 -0.00109 -0.00273
O22 -0.00121 0.00157 -0.00371
O23 -0.00181 0.00037 0.00627
O24 -0.00023 -0.00015 -0.00237
F1 -0.00023 0.00063 -0.00215
F2 -0.00063 0.00131 0.00207
F3 0.00028 -0.00344 0.00465
F4 0.00088 -0.00009 -0.00328
K1 -0.00039 0.00014 0.00272
K2 0.00085 0.00014 -0.00433
K3 -0.00197 -0.00171 0.00254
K4 0.00011 0.00165 0.00470
K5 0.00208 -0.00313 0.00204
K6 -0.00021 0.00003 0.00277
K7 0.00065 0.00127 -0.00665
K8 -0.00069 -0.00015 -0.00452
K9 -0.00055 -0.00052 0.00321
K10 0.00023 0.00079 0.00000
K11 0.00058 -0.00082 0.00176
K12 -0.00104 0.00238 0.00111
Ca1 0.00120 0.00013 0.00617
Ca2 -0.00368 -0.00284 -0.01113
Se1 0.00186 0.00054 0.00843
Se2 0.10822 -0.04747 -0.21242
Se3 -0.00174 0.00206 -0.00193
Se4 -0.00075 -0.00221 0.00841
Se5 0.00402 -0.00053 0.01174
Se6 -0.00081 -0.00067 0.00807
Se7 -0.00528 0.00250 -0.00715
Se8 0.00129 -0.00243 -0.00762
Pb1 -0.00285 0.00353 0.00078
Pb2 0.00260 0.00151 0.01102

O16 moved by 0.01500 0.00003 0.00000; energy -106690.071525
O1 0.00203 -0.00098 0.00167
O2 0.00034 -0.00115 -0.00068
O3 -0.00023 0.00038 0.00028
O4 -0.00075 0.00096 0.00073
O5 0.00075 0.00046 0.00039
O6 0.00063 -0.00068 0.00094
O7 0.00182 0.00072 0.00164
O8 -0.00105 -0.00012 0.00001
O9 0.00053 -0.00043 0.00021
O10 0.00150 0.00094 0.00042
O11 -0.00040 -0.00047 0.00106
O12 -0.00009 0.00015 0.00171
O13 0.00003 0.00109 -0.00035
O14 0.00072 -0.00168 0.00029
O15 0.00258 -0.00013 -0.00174
O16 -0.18154 0.10910 -0.16483
O17 0.00393 -0.00190 -0.00331
O18 0.02761 0.00525 0.02425
O19 0.00046 -0.00021 0.00017
O20 -0.00109 0.00559 -0.00269
O21 -0.00009 0.00096 0.00003
O22 0.00169 -0.00053 0.00177
O23 -0.02379 0.01489 -0.00613
O24 0.00425 0.00257 0.00327
F1 -0.00079 -0.00003 0.00283
F2 -0.00075 0.00103 -0.00009
F3 0.00595 -0.00339 -0.00196
F4 -0.00109 -0.00006 0.00076
K1 -0.00023 -0.00005 -0.00126
K2 0.00083 0.00045 0.00020
K3 -0.00011 0.00011 -0.00049
K4 -0.00040 0.00015 -0.00089
K5 0.00020 -0.00022 -0.00118
K6 0.00005 0.00029 -0.00067
K7 0.00168 0.00228 0.00253
K8 -0.00316 0.00069 0.00179
K9 0.00006 -0.00044 -0.00077
K10 -0.00025 -0.00152 0.00208
K11 0.00261 -0.00076 -0.00189
K12 0.00573 -0.00636 0.00702
Ca1 0.00083 0.00120 -0.00174
Ca2 -0.00468 -0.00655 0.00038
Se1 0.00095 0.00063 -0.00014
Se2 -0.00403 0.00235 -0.00040
Se3 -0.00112 -0.00132 -0.00140
Se4 -0.00075 -0.00143 -0.00037
Se5 -0.00019 -0.00146 -0.00065
Se6 -0.00371 -0.00322 0.00090
Se7 -0.00003 -0.00522 0.00105
Se8 0.16273 -0.11524 0.13639
Pb1 0.00042 -0.00001 -0.00458
Pb2 -0.00059 0.00337 0.00342

O16 moved by -0.01500 -0.00003 0.00000; energy -106690.071545
O1 -0.00029 0.00012 0.00145
O2 -0.00098 0.00061 -0.00102
O3 0.00049 0.00021 -0.00105
O4 -0.00232 0.00054 -0.00402
O5 0.00155 -0.00009 -0.00150
O6 0.00026 -0.00140 -0.00079
O7 0.00205 0.00084 0.00044
O8 -0.00210 0.00103 -0.00248
O9 0.00195 0.00117 -0.00287
O10 -0.00175 0.00000 0.00008
O11 0.00046 -0.00105 -0.00200
O12 0.00117 -0.00027 -0.00011
O13 -0.00028 0.00087 -0.00043
O14 -0.00142 0.00169 0.00115
O15 -0.00103 0.00052 0.00253
O16 0.17832 -0.10321 0.15784
O17 -0.00545 0.00059 0.00396
O18 -0.02677 -0.00300 -0.02544
O19 -0.00077 0.00180 0.00103
O20 0.00234 -0.00272 0.00118
O21 0.00024 -0.00117 0.00078
O22 -0.00046 -0.00075 -0.00032
O23 0.02377 -0.01419 0.00348
O24 -0.00690 -0.00488 -0.00520
F1 -0.00060 -0.00005 0.00127
F2 0.00008 -0.00006 -0.00100
F3 -0.00391 0.00249 0.00190
F4 0.00225 0.00052 -0.00292
K1 0.00001 -0.00021 0.00116
K2 -0.00026 -0.00041 0.00030
K3 -0.00012 0.00020 0.00068
K4 -0.00031 -0.00004 0.00040
K5 0.00013 -0.00004 -0.00025
K6 -0.00002 0.00046 0.00085
K7 -0.00103 -0.00150 -0.00389
K8 0.00174 0.00004 -0.00212
K9 -0.00043 -0.00112 0.00057
K10 -0.00022 0.00074 -0.00224
K11 -0.00221 0.00163 0.00201
K12 -0.00677 0.00755 -0.00610
Ca1 0.00018 0.00047 0.00148
Ca2 0.00212 0.00652 -0.00065
Se1 0.00171 0.00100 0.00451
Se2 0.00108 -0.00097 -0.00151
Se3 -0.00231 -0.00128 0.00061
Se4 -0.00119 -0.00199 0.00350
Se5 -0.00071 -0.00055 0.00125
Se6 0.00668 0.00608 -0.00021
Se7 -0.00205 0.00058 -0.00080
Se8 -0.15913 0.10668 -0.12526
Pb1 -0.00057 -0.00090 0.00411
Pb2 0.00378 -0.00305 -0.00438

O16 moved by 0.00392 0.01448 0.00003; energy -106690.072171
O1 0.00033 0.00123 0.00131
O2 -0.00099 0.00096 -0.00141
O3 0.00060 0.00050 -0.00103
O4 -0.00195 0.00053 -0.00355
O5 0.00080 -0.00016 -0.00112
O6 0.00020 -0.00166 -0.00051
O7 0.00196 0.00084 0.00051
O8 -0.00208 0.00110 -0.00247
O9 0.00178 0.00059 -0.00266
O10 0.00032 -0.00067 0.00135
O11 0.00042 -0.00076 -0.00105
O12 0.00089 -0.00061 0.00018
O13 0.00034 0.00206 -0.00144
O14 -0.00096 0.00215 0.00160
O15 0.00023 0.00172 0.00082
O16 0.05435 -0.11421 0.09829
O17 -0.00211 -0.00186 0.00265
O18 0.01502 -0.03171 0.01737
O19 -0.00031 0.00476 0.00181
O20 0.00159 0.00810 -0.00007
O21 0.00047 0.00205 0.00072
O22 0.00059 -0.00130 0.00045
O23 0.00540 -0.01176 -0.01486
O24 -0.00190 -0.00414 -0.00127
F1 -0.00056 -0.00014 0.00136
F2 0.00006 0.00031 0.00015
F3 -0.00126 0.00132 0.00176
F4 0.00107 -0.00003 -0.00492
K1 0.00008 0.00014 0.00094
K2 -0.00033 -0.00131 0.00088
K3 -0.00014 0.00012 0.00046
K4 -0.00031 -0.00005 0.00038
K5 0.00015 -0.00011 -0.00054
K6 -0.00003 0.00040 0.00060
K7 0.00186 -0.00167 -0.00543
K8 0.00170 0.00443 -0.00216
K9 -0.00038 -0.00184 0.00058
K10 -0.00370 -0.00109 0.00192
K11 0.00041 0.00519 0.00361
K12 -0.00581 0.00820 -0.00588
Ca1 -0.00006 0.00129 0.00220
Ca2 -0.00199 -0.00158 -0.00295
Se1 0.00197 0.00103 0.00347
Se2 0.00015 -0.00121 0.00037
Se3 -0.00298 0.00020 -0.00035
Se4 -0.00108 -0.00210 0.00331
Se5 -0.00118 -0.00199 0.00111
Se6 0.00223 0.00281 -0.00044
Se7 -0.00194 -0.00871 -0.00016
Se8 -0.06851 0.14249 -0.09419
Pb1 0.00144 0.00099 0.00336
Pb2 0.00416 -0.00480 -0.00508

O16 moved by -0.00392 -0.01448 -0.00003; energy -106690.072162
O1 0.00140 -0.00209 0.00182
O2 0.00035 -0.00149 -0.00029
O3 -0.00033 0.00009 0.00025
O4 -0.00113 0.00096 0.00025
O5 0.00152 0.00054 -0.00001
O6 0.00070 -0.00041 0.00066
O7 0.00191 0.00072 0.00156
O8 -0.00107 -0.00018 -0.00002
O9 0.00070 0.00015 -0.00001
O10 -0.00060 0.00159 -0.00089
O11 -0.00036 -0.00076 0.00010
O12 0.00019 0.00049 0.00141
O13 -0.00058 -0.00010 0.00065
O14 0.00026 -0.00213 -0.00017
O15 0.00133 -0.00129 -0.00002
O16 -0.05631 0.11422 -0.09834
O17 0.00056 0.00060 -0.00196
O18 -0.01470 0.03424 -0.01948
O19 -0.00004 -0.00317 -0.00062
O20 -0.00031 -0.00516 -0.00141
O21 -0.00031 -0.00225 0.00008
O22 0.00066 0.00001 0.00101
O23 -0.00524 0.01236 0.01222
O24 -0.00070 0.00183 -0.00060
F1 -0.00082 0.00005 0.00274
F2 -0.00071 0.00065 -0.00124
F3 0.00331 -0.00227 -0.00180
F4 0.00009 0.00049 0.00272
K1 -0.00030 -0.00039 -0.00103
K2 0.00090 0.00133 -0.00038
K3 -0.00008 0.00019 -0.00026
K4 -0.00041 0.00016 -0.00086
K5 0.00018 -0.00015 -0.00088
K6 0.00007 0.00035 -0.00042
K7 -0.00116 0.00248 0.00404
K8 -0.00273 -0.00360 0.00167
K9 0.00000 0.00028 -0.00076
K10 0.00317 0.00033 -0.00207
K11 0.00004 -0.00436 -0.00364
K12 0.00463 -0.00713 0.00680
Ca1 0.00106 0.00039 -0.00243
Ca2 -0.00060 0.00168 0.00265
Se1 0.00068 0.00060 0.00092
Se2 -0.00311 0.00259 -0.00229
Se3 -0.00044 -0.00281 -0.00039
Se4 -0.00086 -0.00132 -0.00016
Se5 0.00027 -0.00004 -0.00051
Se6 0.00070 0.00004 0.00109
Se7 -0.00013 0.00399 0.00043
Se8 0.07093 -0.14545 0.09953
Pb1 -0.00162 -0.00192 -0.00380
Pb2 -0.00098 0.00512 0.00411

O16 moved by 0.00249 0.00284 0.01452; energy -106690.070845
O1 0.00171 -0.00064 0.00050
O2 -0.00022 -0.00073 -0.00049
O3 -0.00106 0.00044 0.00172
O4 0.00047 0.00134 0.00596
O5 0.00112 0.00062 0.00249
O6 0.00100 0.00000 0.00269
O7 0.00171 0.00065 0.00278
O8 -0.00002 -0.00129 0.00236
O9 -0.00038 -0.00129 0.00314
O10 0.00060 0.00100 0.00164
O11 -0.00096 0.00023 0.00486
O12 -0.00001 0.00071 0.00307
O13 -0.00050 0.00026 0.00079
O14 0.00071 -0.00171 0.00017
O15 0.00135 -0.00087 -0.00322
O16 -0.17151 0.13721 -0.28083
O17 -0.00201 0.00281 -0.00354
O18 0.03056 0.00297 0.01265
O19 0.00003 -0.00018 -0.00137
O20 -0.00076 0.00684 -0.00589
O21 0.00142 0.00150 -0.00311
O22 0.00083 -0.00064 0.00335
O23 0.00458 -0.02034 0.03775
O24 0.00409 0.00161 0.00190
F1 -0.00106 -0.00002 0.00428
F2 -0.00020 0.00155 0.00008
F3 0.00277 0.00000 -0.00463
F4 -0.00040 -0.00217 0.00403
K1 -0.00045 0.00021 -0.00258
K2 0.00094 0.00200 0.00007
K3 -0.00017 -0.00013 -0.00141
K4 -0.00046 0.00040 -0.00200
K5 0.00027 -0.00052 -0.00236
K6 0.00012 0.00011 -0.00221
K7 0.00134 -0.00217 0.00100
K8 -0.00341 0.00092 0.00622
K9 -0.00011 -0.00028 -0.00139
K10 0.00229 0.00162 0.00296
K11 -0.00025 0.00164 0.00405
K12 0.00527 -0.00647 0.00983
Ca1 0.00143 0.00209 -0.00570
Ca2 -0.00348 -0.00755 0.00223
Se1 0.00026 0.00012 -0.00528
Se2 -0.00301 0.00211 0.00075
Se3 0.00007 -0.00120 -0.00370
Se4 -0.00033 -0.00086 -0.00409
Se5 0.00079 -0.00111 -0.00182
Se6 -0.00194 -0.00227 -0.00058
Se7 -0.00187 -0.00566 0.00641
Se8 0.13086 -0.11023 0.21172
Pb1 -0.00318 -0.00183 -0.01245
Pb2 0.00115 -0.00078 0.00718

O16 moved by -0.00249 -0.00284 -0.01452; energy -106690.070876
O1 0.00004 -0.00022 0.00260
O2 -0.00044 0.00020 -0.00124
O3 0.00132 0.00015 -0.00248
O4 -0.00355 0.00015 -0.00925
O5 0.00120 -0.00024 -0.00361
O6 -0.00010 -0.00207 -0.00255
O7 0.00215 0.00090 -0.00070
O8 -0.00313 0.00221 -0.00484
O9 0.00287 0.00202 -0.00579
O10 -0.00086 -0.00004 -0.00119
O11 0.00101 -0.00176 -0.00582
O12 0.00107 -0.00081 -0.00147
O13 0.00026 0.00170 -0.00156
O14 -0.00139 0.00172 0.00131
O15 0.00022 0.00129 0.00397
O16 0.16082 -0.12538 0.27115
O17 0.00046 -0.00410 0.00429
O18 -0.02955 -0.00081 -0.01445
O19 -0.00033 0.00177 0.00260
O20 0.00200 -0.00396 0.00438
O21 -0.00129 -0.00172 0.00397
O22 0.00044 -0.00066 -0.00187
O23 -0.00430 0.01996 -0.03900
O24 -0.00675 -0.00391 -0.00378
F1 -0.00032 -0.00006 -0.00018
F2 -0.00046 -0.00057 -0.00119
F3 -0.00068 -0.00096 0.00457
F4 0.00156 0.00268 -0.00624
K1 0.00025 -0.00048 0.00248
K2 -0.00037 -0.00194 0.00044
K3 -0.00006 0.00043 0.00161
K4 -0.00025 -0.00029 0.00151
K5 0.00007 0.00025 0.00094
K6 -0.00008 0.00064 0.00238
K7 -0.00066 0.00298 -0.00230
K8 0.00247 -0.00007 -0.00674
K9 -0.00026 -0.00128 0.00118
K10 -0.00287 -0.00245 -0.00313
K11 0.00073 -0.00117 -0.00466
K12 -0.00641 0.00769 -0.00880
Ca1 -0.00044 -0.00043 0.00545
Ca2 0.00090 0.00755 -0.00246
Se1 0.00239 0.00151 0.00968
Se2 0.00005 -0.00073 -0.00260
Se3 -0.00346 -0.00144 0.00296
Se4 -0.00160 -0.00255 0.00721
Se5 -0.00171 -0.00089 0.00238
Se6 0.00489 0.00515 0.00119
Se7 -0.00017 0.00100 -0.00623
Se8 -0.12062 0.09714 -0.19790
Pb1 0.00295 0.00086 0.01193
Pb2 0.00202 0.00112 -0.00820

O17 moved by 0.01500 0.00003 0.00000; energy -106690.071644
O1 0.00063 -0.00086 -0.00086
O2 -0.00103 0.00050 -0.00257
O3 -0.00126 -0.00005 0.00089
O4 -0.00276 0.00051 -0.00538
O5 0.00155 -0.00012 -0.00224
O6 0.00031 -0.00071 -0.00125
O7 0.00197 0.00087 0.00005
O8 -0.00239 0.00138 -0.00280
O9 0.00212 0.00068 -0.00335
O10 -0.00046 0.00143 -0.00092
O11 0.00454 -0.00153 -0.00430
O12 0.00047 -0.00032 -0.00041
O13 0.00021 0.00395 0.00029
O14 -0.00049 0.00130 0.00793
O15 -0.00072 -0.00142 -0.00212
O16 0.00447 -0.00200 -0.00093
O17 -0.16522 -0.01374 0.14784
O18 -0.00071 -0.00092 -0.00268
O19 -0.00100 -0.00214 0.00353
O20 0.00211 0.00067 -0.00049
O21 0.00300 0.00053 0.00032
O22 -0.02804 0.01091 0.00656
O23 0.00244 -0.00196 -0.00516
O24 0.02573 0.02330 -0.01555
F1 -0.00062 0.00038 0.00062
F2 -0.00015 0.00060 -0.00157
F3 0.00131 0.00689 -0.00054
F4 0.00125 0.00025 0.00027
K1 -0.00082 -0.00164 0.00209
K2 0.00015 -0.00010 0.00105
K3 -0.00019 -0.00001 0.00134
K4 -0.00036 -0.00002 0.00063
K5 0.00021 -0.00030 0.00052
K6 0.00019 0.00096 0.00251
K7 0.00059 0.00026 -0.00007
K8 0.00160 0.00055 -0.00204
K9 -0.00123 0.00117 -0.00058
K10 0.00189 0.00024 -0.00244
K11 -0.00298 0.00196 -0.00276
K12 -0.00218 -0.00279 -0.00254
Ca1 0.00175 -0.00246 0.00149
Ca2 -0.00188 -0.00055 0.00197
Se1 0.00169 0.00080 0.00592
Se2 -0.00074 0.00080 0.00206
Se3 -0.00208 -0.00154 0.00154
Se4 -0.00107 -0.00192 0.00395
Se5 -0.00159 -0.00244 -0.00473
Se6 0.15415 -0.01881 -0.13196
Se7 -0.00572 -0.00090 0.00045
Se8 -0.00124 0.00241 0.00624
Pb1 0.00027 -0.00016 0.00383
Pb2 0.01232 -0.00384 -0.00365

O17 moved by -0.01500 -0.00003 0.00000; energy -106690.071687
O1 0.00111 -0.00001 0.00395
O2 0.00038 -0.00103 0.00085
O3 0.00152 0.00064 -0.00165
O4 -0.00031 0.00098 0.00211
O5 0.00077 0.00050 0.00113
O6 0.00060 -0.00135 0.00140
O7 0.00190 0.00069 0.00203
O8 -0.00076 -0.00047 0.00033
O9 0.00036 0.00005 0.00070
O10 0.00018 -0.00049 0.00139
O11 -0.00448 -0.00001 0.00333
O12 0.00060 0.00021 0.00202
O13 -0.00046 -0.00200 -0.00106
O14 -0.00018 -0.00128 -0.00645
O15 0.00228 0.00184 0.00286
O16 -0.00491 0.00330 0.00218
O17 0.15959 0.01123 -0.13820
O18 0.00096 0.00334 0.00057
O19 0.00071 0.00372 -0.00234
O20 -0.00085 0.00223 -0.00102
O21 -0.00286 -0.00078 0.00054
O22 0.02902 -0.01207 -0.00486
O23 -0.00236 0.00246 0.00274
O24 -0.02767 -0.02506 0.01293
F1 -0.00077 -0.00047 0.00350
F2 -0.00051 0.00038 0.00048
F3 0.00073 -0.00782 0.00047
F4 -0.00008 0.00024 -0.00245
K1 0.00062 0.00138 -0.00219
K2 0.00043 0.00015 -0.00056
K3 -0.00004 0.00032 -0.00114
K4 -0.00035 0.00013 -0.00112
K5 0.00013 0.00003 -0.00194
K6 -0.00015 -0.00021 -0.00234
K7 0.00010 0.00050 -0.00131
K8 -0.00242 0.00035 0.00166
K9 0.00087 -0.00273 0.00037
K10 -0.00251 -0.00106 0.00233
K11 0.00305 -0.00108 0.00269
K12 0.00127 0.00364 0.00372
Ca1 -0.00079 0.00417 -0.00176
Ca2 -0.00073 0.00055 -0.00222
Se1 0.00095 0.00082 -0.00155
Se2 -0.00223 0.00059 -0.00393
Se3 -0.00132 -0.00108 -0.00231
Se4 -0.00086 -0.00150 -0.00084
Se5 0.00066 0.00045 0.00529
Se6 -0.14709 0.02194 0.12429
Se7 0.00369 -0.00376 -0.00024
Se8 0.00194 -0.00605 -0.00270
Pb1 -0.00047 -0.00078 -0.00435
Pb2 -0.00924 0.00433 0.00264

O17 moved by 0.00392 0.01448 0.00003; energy -106690.072002
O1 0.00064 -0.00168 -0.00329
O2 -0.00127 0.00037 -0.00289
O3 -0.00042 0.00042 0.00171
O4 -0.00201 0.00056 -0.00318
O5 0.00141 0.00000 -0.00141
O6 -0.00055 -0.00194 -0.00120
O7 0.00191 0.00090 0.00036
O8 -0.00218 0.00142 -0.00220
O9 0.00177 0.00019 -0.00250
O10 -0.00036 0.00171 -0.00046
O11 0.00021 -0.00215 -0.00100
O12 0.00031 -0.00018 0.00018
O13 0.00182 0.00583 0.00001
O14 0.00199 0.00421 0.01066
O15 -0.00114 -0.00323 -0.00351
O16 -0.00018 -0.00096 0.00399
O17 -0.05462 -0.10575 0.05943
O18 -0.00130 0.00131 0.00219
O19 -0.00625 0.00128 0.00088
O20 0.00169 0.00272 -0.00152
O21 0.00272 -0.00093 0.00237
O22 0.00260 -0.00572 -0.02138
O23 0.00026 -0.00090 -0.00045
O24 0.03886 0.00292 -0.03191
F1 -0.00055 0.00062 0.00039
F2 -0.00007 0.00100 -0.00137
F3 0.00210 0.01345 -0.00131
F4 0.00033 0.00203 -0.00169
K1 -0.00055 -0.00163 0.00191
K2 0.00027 0.00047 0.00091
K3 -0.00018 -0.00016 0.00118
K4 -0.00039 -0.00006 0.00031
K5 0.00019 -0.00042 0.00027
K6 -0.00025 0.00136 0.00114
K7 0.00117 -0.00110 0.00011
K8 -0.00123 0.00155 -0.00328
K9 0.00005 -0.00133 -0.00101
K10 0.00023 -0.00560 -0.00172
K11 0.00090 0.00420 -0.00010
K12 -0.00073 -0.00500 -0.00206
Ca1 0.00175 -0.00345 0.00313
Ca2 -0.00360 -0.00447 0.00246
Se1 0.00199 0.00203 0.00383
Se2 -0.00029 0.00256 0.00310
Se3 -0.00157 -0.00143 0.00050
Se4 -0.00085 -0.00193 0.00282
Se5 -0.00557 -0.00301 -0.00749
Se6 0.00708 0.05752 0.00941
Se7 0.00039 0.00059 0.00273
Se8 0.00172 0.00300 -0.00261
Pb1 -0.00028 -0.00022 0.00064
Pb2 0.01203 0.03903 -0.01714

O17 moved by -0.00392 -0.01448 -0.00003; energy -106690.072011
O1 0.00111 0.00084 0.00648
O2 0.00064 -0.00092 0.00121
O3 0.00071 0.00020 -0.00251
O4 -0.00104 0.00094 -0.00001
O5 0.00090 0.00039 0.00034
O6 0.00146 -0.00013 0.00139
O7 0.00196 0.00065 0.00175
O8 -0.00095 -0.00053 -0.00024
O9 0.00069 0.00054 -0.00011
O10 0.00010 -0.00080 0.00097
O11 -0.00023 0.00064 0.00014
O12 0.00077 0.00007 0.00145
O13 -0.00210 -0.00394 -0.00083
O14 -0.00272 -0.00436 -0.00944
O15 0.00273 0.00368 0.00434
O16 -0.00022 0.00224 -0.00285
O17 0.05334 0.10754 -0.06076
O18 0.00151 0.00109 -0.00432
O19 0.00603 0.00032 0.00030
O20 -0.00047 0.00021 0.00001
O21 -0.00261 0.00074 -0.00159
O22 -0.00120 0.00405 0.02295
O23 -0.00018 0.00140 -0.00197
O24 -0.04054 -0.00518 0.02940
F1 -0.00084 -0.00072 0.00376
F2 -0.00060 -0.00003 0.00030
F3 -0.00003 -0.01458 0.00126
F4 0.00083 -0.00159 -0.00051
K1 0.00035 0.00141 -0.00204
K2 0.00030 -0.00043 -0.00044
K3 -0.00004 0.00047 -0.00101
K4 -0.00032 0.00017 -0.00082
K5 0.00014 0.00016 -0.00172
K6 0.00029 -0.00063 -0.00103
K7 -0.00049 0.00187 -0.00151
K8 0.00035 -0.00067 0.00286
K9 -0.00041 -0.00027 0.00083
K10 -0.00085 0.00500 0.00165
K11 -0.00044 -0.00336 0.00025
K12 -0.00019 0.00592 0.00330
Ca1 -0.00080 0.00525 -0.00344
Ca2 0.00104 0.00454 -0.00280
Se1 0.00065 -0.00042 0.00044
Se2 -0.00270 -0.00121 -0.00507
Se3 -0.00183 -0.00118 -0.00132
Se4 -0.00109 -0.00149 0.00025
Se5 0.00473 0.00096 0.00823
Se6 -0.00498 -0.05438 -0.00790
Se7 -0.00242 -0.00534 -0.00248
Se8 -0.00101 -0.00668 0.00625
Pb1 0.00008 -0.00073 -0.00123
Pb2 -0.00942 -0.04168 0.01782

O17 moved by 0.00249 0.00284 0.01452; energy -106690.071409
O1 0.00069 -0.00004 0.00446
O2 0.00089 -0.00180 0.00306
O3 0.00068 0.00135 -0.00127
O4 0.00066 0.00118 0.00536
O5 0.00027 0.00078 0.00311
O6 0.00186 -0.00071 0.00294
O7 0.00195 0.00085 0.00290
O8 0.00023 -0.00150 0.00188
O9 -0.00051 -0.00030 0.00271
O10 0.00059 -0.00120 0.00365
O11 -0.00452 0.00043 0.00504
O12 0.00107 0.00058 0.00335
O13 -0.00066 -0.00148 -0.00150
O14 -0.00176 0.00345 -0.00913
O15 -0.00081 -0.00051 0.00497
O16 -0.00318 0.00329 -0.00288
O17 0.10383 -0.00044 -0.21954
O18 -0.00287 0.00359 0.00290
O19 0.00359 -0.00045 -0.00282
O20 -0.00048 0.00207 -0.00169
O21 -0.00098 0.00094 -0.00560
O22 0.00216 -0.01639 0.03631
O23 -0.00182 0.00277 0.00391
O24 -0.00601 -0.02196 -0.02381
F1 -0.00118 -0.00154 0.00595
F2 -0.00069 0.00030 0.00150
F3 0.00112 -0.00690 0.00072
F4 0.00149 -0.00173 -0.00305
K1 0.00121 0.00173 -0.00180
K2 0.00020 0.00035 -0.00148
K3 -0.00003 0.00040 -0.00241
K4 -0.00036 0.00026 -0.00220
K5 0.00019 0.00019 -0.00317
K6 0.00031 -0.00127 -0.00437
K7 -0.00012 0.00030 -0.00181
K8 -0.00235 -0.00036 0.00125
K9 0.00066 -0.00297 0.00110
K10 -0.00015 -0.00078 0.00602
K11 0.00236 -0.00012 0.00622
K12 -0.00039 0.00268 0.00529
Ca1 -0.00371 0.00983 -0.00498
Ca2 -0.00031 -0.00053 -0.00407
Se1 -0.00012 -0.00013 -0.00488
Se2 -0.00058 0.00087 -0.00725
Se3 -0.00151 -0.00052 -0.00536
Se4 -0.00082 -0.00145 -0.00331
Se5 0.00136 -0.00229 0.00381
Se6 -0.09513 0.03260 0.18852
Se7 -0.00280 -0.00282 0.00328
Se8 0.00647 -0.00571 0.00086
Pb1 -0.00048 -0.00082 -0.00791
Pb2 0.00053 0.00597 0.01518

O17 moved by -0.00249 -0.00284 -0.01452; energy -106690.071366
O1 0.00105 -0.00084 -0.00140
O2 -0.00154 0.00127 -0.00478
O3 -0.00043 -0.00076 0.00053
O4 -0.00373 0.00031 -0.00862
O5 0.00204 -0.00041 -0.00422
O6 -0.00098 -0.00136 -0.00279
O7 0.00191 0.00070 -0.00081
O8 -0.00339 0.00242 -0.00435
O9 0.00298 0.00102 -0.00536
O10 -0.00086 0.00215 -0.00318
O11 0.00458 -0.00195 -0.00596
O12 0.00001 -0.00070 -0.00174
O13 0.00043 0.00345 0.00074
O14 0.00111 -0.00344 0.01058
O15 0.00234 0.00086 -0.00419
O16 0.00279 -0.00201 0.00402
O17 -0.11446 -0.00241 0.23053
O18 0.00305 -0.00115 -0.00496
O19 -0.00393 0.00205 0.00400
O20 0.00173 0.00086 0.00015
O21 0.00117 -0.00114 0.00640
O22 -0.00058 0.01552 -0.03618
O23 0.00191 -0.00227 -0.00634
O24 0.00325 0.01983 0.02230
F1 -0.00020 0.00147 -0.00186
F2 0.00003 0.00067 -0.00260
F3 0.00095 0.00601 -0.00079
F4 -0.00035 0.00219 0.00090
K1 -0.00143 -0.00200 0.00168
K2 0.00038 -0.00029 0.00198
K3 -0.00019 -0.00009 0.00261
K4 -0.00036 -0.00015 0.00170
K5 0.00014 -0.00046 0.00175
K6 -0.00027 0.00204 0.00455
K7 0.00081 0.00044 0.00045
K8 0.00161 0.00129 -0.00152
K9 -0.00103 0.00141 -0.00132
K10 -0.00045 -0.00003 -0.00612
K11 -0.00208 0.00098 -0.00618
K12 -0.00052 -0.00181 -0.00408
Ca1 0.00475 -0.00822 0.00470
Ca2 -0.00229 0.00050 0.00383
Se1 0.00279 0.00177 0.00922
Se2 -0.00234 0.00053 0.00536
Se3 -0.00189 -0.00210 0.00458
Se4 -0.00111 -0.00196 0.00642
Se5 -0.00228 0.00028 -0.00328
Se6 0.10691 -0.02902 -0.19751
Se7 0.00074 -0.00182 -0.00299
Se8 -0.00571 0.00208 0.00277
Pb1 0.00029 -0.00012 0.00738
Pb2 0.00268 -0.00557 -0.01602

O18 moved by 0.01500 0.00003 0.00000; energy -106690.070935
O1 0.00235 0.00431 0.00223
O2 0.00081 -0.00113 -0.00003
O3 0.00009 0.00034 -0.00011
O4 -0.00113 0.00047 -0.00178
O5 -0.00032 -0.00085 0.00029
O6 0.00036 -0.00108 0.00041
O7 0.00202 0.00094 0.00106
O8 -0.00151 0.00041 -0.00103
O9 0.00101 0.00019 -0.00147
O10 0.00826 -0.00190 0.00857
O11 0.00004 -0.00065 -0.00002
O12 0.00236 -0.00040 0.00128
O13 0.00000 0.00134 -0.00058
O14 0.00012 -0.00026 0.00122
O15 0.00121 -0.00180 0.00038
O16 0.02666 0.00829 0.02506
O17 -0.00162 -0.00186 -0.00232
O18 -0.25762 -0.18512 -0.06257
O19 -0.00048 0.00102 0.00052
O20 -0.00273 0.00376 -0.00260
O21 -0.00010 0.00090 -0.00005
O22 0.00043 -0.00044 0.00049
O23 0.02800 0.01878 -0.01848
O24 0.00055 -0.00082 -0.00124
F1 -0.00073 -0.00002 0.00240
F2 -0.00324 0.00052 0.00107
F3 0.00926 0.00608 -0.00419
F4 0.00011 -0.00024 -0.00031
K1 -0.00028 -0.00010 -0.00032
K2 -0.00035 -0.00235 0.00117
K3 0.00008 -0.00013 -0.00073
K4 -0.00034 0.00000 -0.00054
K5 -0.00002 -0.00012 -0.00092
K6 -0.00003 0.00041 -0.00015
K7 -0.00240 0.00298 0.00052
K8 -0.00100 -0.00028 -0.00099
K9 -0.00018 -0.00070 -0.00028
K10 0.00281 -0.00103 0.00301
K11 0.00056 -0.00055 -0.00217
K12 -0.00309 0.00263 -0.00017
Ca1 0.00092 0.00088 -0.00064
Ca2 0.00808 0.00703 0.00197
Se1 0.00168 0.00080 0.00167
Se2 -0.00155 0.00242 -0.00134
Se3 -0.00658 0.00499 -0.00547
Se4 -0.00122 -0.00171 0.00158
Se5 -0.00058 -0.00134 0.00005
Se6 0.00008 0.00097 0.00205
Se7 -0.00109 -0.00502 0.00129
Se8 0.18140 0.13928 0.04850
Pb1 0.00589 0.00215 0.00322
Pb2 0.00304 -0.00195 0.00043

O18 moved by -0.01500 -0.00003 0.00000; energy -106690.070872
O1 -0.00060 -0.00514 0.00088
O2 -0.00146 0.00060 -0.00168
O3 0.00017 0.00026 -0.00065
O4 -0.00195 0.00101 -0.00154
O5 0.00260 0.00123 -0.00137
O6 0.00053 -0.00099 -0.00025
O7 0.00185 0.00062 0.00102
O8 -0.00164 0.00050 -0.00144
O9 0.00149 0.00057 -0.00120
O10 -0.00845 0.00288 -0.00799
O11 0.00002 -0.00088 -0.00093
O12 -0.00124 0.00030 0.00034
O13 -0.00025 0.00062 -0.00018
O14 -0.00080 0.00026 0.00023
O15 0.00033 0.00219 0.00040
O16 -0.02771 -0.00756 -0.02464
O17 0.00006 0.00059 0.00302
O18 0.26971 0.20139 0.06518
O19 0.00017 0.00057 0.00069
O20 0.00399 -0.00093 0.00110
O21 0.00025 -0.00112 0.00087
O22 0.00082 -0.00085 0.00098
O23 -0.02871 -0.01921 0.01631
O24 -0.00317 -0.00148 -0.00066
F1 -0.00065 -0.00006 0.00171
F2 0.00256 0.00042 -0.00219
F3 -0.00711 -0.00690 0.00407
F4 0.00105 0.00071 -0.00187
K1 0.00006 -0.00016 0.00022
K2 0.00092 0.00241 -0.00067
K3 -0.00030 0.00043 0.00092
K4 -0.00037 0.00011 0.00005
K5 0.00034 -0.00014 -0.00051
K6 0.00006 0.00034 0.00032
K7 0.00303 -0.00222 -0.00189
K8 0.00073 0.00089 0.00031
K9 -0.00019 -0.00086 0.00008
K10 -0.00338 0.00020 -0.00315
K11 -0.00014 0.00140 0.00227
K12 0.00215 -0.00179 0.00136
Ca1 0.00008 0.00079 0.00038
Ca2 -0.01061 -0.00655 -0.00207
Se1 0.00099 0.00083 0.00271
Se2 -0.00139 -0.00105 -0.00058
Se3 0.00316 -0.00762 0.00460
Se4 -0.00072 -0.00170 0.00154
Se5 -0.00032 -0.00067 0.00053
Se6 0.00287 0.00191 -0.00138
Se7 -0.00099 0.00035 -0.00107
Se8 -0.19183 -0.15562 -0.04916
Pb1 -0.00612 -0.00312 -0.00366
Pb2 0.00015 0.00227 -0.00138

O18 moved by 0.00392 0.01448 0.00003; energy -106690.070389
O1 0.00584 0.01196 0.00325
O2 -0.00055 0.00131 -0.00110
O3 0.00008 0.00040 0.00040
O4 -0.00101 0.00039 -0.00148
O5 -0.00023 -0.00112 0.00049
O6 0.00041 -0.00118 0.00064
O7 0.00183 0.00115 0.00140
O8 -0.00134 0.00031 -0.00066
O9 0.00076 -0.00084 -0.00068
O10 0.00936 -0.00558 0.00915
O11 -0.00030 -0.00059 0.00033
O12 0.00239 -0.00096 0.00098
O13 0.00044 0.00189 -0.00079
O14 0.00071 0.00024 0.00317
O15 0.00122 0.00133 -0.00135
O16 0.01114 -0.03101 0.01496
O17 -0.00304 -0.00024 0.00225
O18 -0.24596 -0.27647 -0.07689
O19 -0.00394 0.00158 -0.00048
O20 -0.00618 0.01817 -0.00898
O21 0.00123 0.00190 -0.00182
O22 0.00110 -0.00130 0.00156
O23 0.02273 -0.01044 -0.02909
O24 -0.00027 -0.00194 -0.00094
F1 -0.00078 -0.00002 0.00267
F2 -0.00366 0.00310 0.00719
F3 0.01229 0.00622 -0.00685
F4 -0.00005 -0.00033 -0.00059
K1 -0.00016 -0.00004 -0.00053
K2 -0.00048 -0.00398 0.00180
K3 -0.00051 -0.00036 -0.00129
K4 -0.00036 0.00001 -0.00046
K5 0.00056 -0.00037 -0.00169
K6 0.00000 0.00040 -0.00043
K7 0.00383 0.00042 -0.00091
K8 -0.00738 0.00516 0.00085
K9 0.00001 -0.00089 -0.00024
K10 0.00104 0.00050 0.00575
K11 0.00013 -0.00026 -0.00263
K12 -0.00201 0.00237 0.00078
Ca1 0.00064 0.00127 -0.00085
Ca2 0.00939 0.02271 0.00708
Se1 0.00164 0.00089 0.00113
Se2 -0.00307 -0.00222 0.00082
Se3 -0.00657 0.00628 -0.00472
Se4 -0.00094 -0.00199 0.00075
Se5 -0.00164 -0.00170 -0.00074
Se6 0.00141 0.00260 -0.00062
Se7 0.00153 -0.00999 0.00747
Se8 0.18762 0.26254 0.07306
Pb1 0.00598 0.00667 0.00108
Pb2 0.00511 -0.00788 -0.00224

O18 moved by -0.00392 -0.01448 -0.00003; energy -106690.070275
O1 -0.00397 -0.01261 -0.00005
O2 -0.00009 -0.00182 -0.00060
O3 0.00019 0.00019 -0.00117
O4 -0.00209 0.00108 -0.00187
O5 0.00253 0.00149 -0.00158
O6 0.00048 -0.00090 -0.00048
O7 0.00205 0.00042 0.00069
O8 -0.00181 0.00060 -0.00182
O9 0.00174 0.00162 -0.00200
O10 -0.00955 0.00640 -0.00858
O11 0.00035 -0.00093 -0.00129
O12 -0.00124 0.00084 0.00066
O13 -0.00069 0.00005 0.00001
O14 -0.00141 -0.00023 -0.00178
O15 0.00035 -0.00085 0.00211
O16 -0.01125 0.03295 -0.01376
O17 0.00151 -0.00094 -0.00153
O18 0.26410 0.29034 0.07965
O19 0.00360 -0.00002 0.00165
O20 0.00732 -0.01509 0.00736
O21 -0.00105 -0.00212 0.00258
O22 0.00015 0.00000 -0.00007
O23 -0.02280 0.01114 0.02686
O24 -0.00233 -0.00035 -0.00092
F1 -0.00060 -0.00006 0.00144
F2 0.00291 -0.00212 -0.00816
F3 -0.01005 -0.00713 0.00666
F4 0.00120 0.00079 -0.00158
K1 -0.00005 -0.00021 0.00042
K2 0.00108 0.00400 -0.00134
K3 0.00028 0.00066 0.00146
K4 -0.00035 0.00009 -0.00003
K5 -0.00023 0.00011 0.00025
K6 0.00003 0.00035 0.00060
K7 -0.00317 0.00041 -0.00046
K8 0.00650 -0.00426 -0.00134
K9 -0.00038 -0.00067 0.00005
K10 -0.00162 -0.00123 -0.00593
K11 0.00030 0.00109 0.00273
K12 0.00107 -0.00145 0.00040
Ca1 0.00036 0.00041 0.00059
Ca2 -0.01050 -0.01976 -0.00621
Se1 0.00104 0.00074 0.00326
Se2 0.00003 0.00347 -0.00271
Se3 0.00316 -0.00887 0.00389
Se4 -0.00102 -0.00143 0.00239
Se5 0.00074 -0.00031 0.00135
Se6 0.00152 0.00025 0.00126
Se7 -0.00353 0.00534 -0.00714
Se8 -0.20653 -0.28202 -0.07587
Pb1 -0.00623 -0.00756 -0.00143
Pb2 -0.00206 0.00816 0.00137

O18 moved by 0.00249 0.00284 0.01452; energy -106690.071793
O1 0.00266 0.00403 0.00019
O2 -0.00014 -0.00032 -0.00184
O3 -0.00101 0.00036 0.00204
O4 0.00079 0.00185 0.00624
O5 0.00102 -0.00051 0.00099
O6 0.00128 -0.00003 0.00192
O7 0.00111 0.00053 0.00213
O8 -0.00036 -0.00074 0.00162
O9 -0.00123 -0.00421 0.00296
O10 0.00692 -0.00052 0.00442
O11 -0.00132 -0.00047 0.00339
O12 -0.00117 -0.00042 0.00073
O13 -0.00018 0.00055 0.00134
O14 0.00082 -0.00031 0.00322
O15 0.00214 -0.00048 -0.00423
O16 0.02869 0.00703 0.01325
O17 -0.00289 0.00296 0.00387
O18 -0.13930 -0.13646 -0.09866
O19 -0.00121 0.00117 0.00004
O20 -0.00211 0.00522 -0.00606
O21 0.00039 0.00060 -0.00047
O22 0.00196 -0.00159 0.00368
O23 -0.00405 -0.02074 -0.02629
O24 -0.00050 -0.00061 0.00074
F1 -0.00092 0.00004 0.00369
F2 -0.00178 0.00419 0.00330
F3 0.00404 0.00037 -0.00574
F4 0.00052 -0.00020 0.00134
K1 0.00006 -0.00016 -0.00177
K2 -0.00002 -0.00137 0.00205
K3 -0.00053 -0.00038 -0.00108
K4 -0.00059 0.00035 -0.00143
K5 0.00069 -0.00078 -0.00178
K6 0.00022 0.00028 -0.00164
K7 0.00180 0.00010 0.00247
K8 -0.00433 0.00167 0.00457
K9 -0.00006 -0.00059 -0.00152
K10 0.00147 0.00190 -0.00042
K11 0.00002 -0.00076 -0.00321
K12 -0.00208 0.00296 -0.00070
Ca1 0.00010 0.00144 -0.00413
Ca2 0.00538 0.01282 0.01241
Se1 -0.00073 0.00079 -0.00364
Se2 -0.00303 0.00208 0.00427
Se3 -0.00466 0.00336 -0.00262
Se4 0.00044 -0.00127 -0.00330
Se5 -0.00046 -0.00058 -0.00291
Se6 0.00143 0.00166 -0.00370
Se7 -0.00083 -0.00611 0.00333
Se8 0.10164 0.12110 0.09327
Pb1 0.00621 0.00423 -0.00741
Pb2 0.00368 -0.00398 0.00105

O18 moved by -0.00249 -0.00284 -0.01452; energy -106690.071810
O1 -0.00089 -0.00486 0.00292
O2 -0.00050 -0.00021 0.00010
O3 0.00126 0.00024 -0.00278
O4 -0.00384 -0.00032 -0.00939
O5 0.00131 0.00087 -0.00211
O6 -0.00037 -0.00203 -0.00175
O7 0.00274 0.00102 -0.00005
O8 -0.00278 0.00164 -0.00407
O9 0.00368 0.00485 -0.00557
O10 -0.00709 0.00147 -0.00391
O11 0.00136 -0.00106 -0.00430
O12 0.00219 0.00031 0.00086
O13 -0.00006 0.00141 -0.00210
O14 -0.00150 0.00031 -0.00174
O15 -0.00056 0.00090 0.00495
O16 -0.02995 -0.00616 -0.01225
O17 0.00137 -0.00427 -0.00322
O18 0.14439 0.14205 0.09632
O19 0.00091 0.00042 0.00117
O20 0.00335 -0.00236 0.00454
O21 -0.00025 -0.00080 0.00130
O22 -0.00070 0.00029 -0.00219
O23 0.00426 0.02142 0.02377
O24 -0.00210 -0.00167 -0.00259
F1 -0.00047 -0.00012 0.00043
F2 0.00109 -0.00313 -0.00434
F3 -0.00199 -0.00134 0.00563
F4 0.00063 0.00067 -0.00350
K1 -0.00027 -0.00010 0.00165
K2 0.00060 0.00139 -0.00153
K3 0.00030 0.00068 0.00127
K4 -0.00013 -0.00024 0.00093
K5 -0.00035 0.00051 0.00035
K6 -0.00018 0.00047 0.00181
K7 -0.00113 0.00068 -0.00380
K8 0.00338 -0.00080 -0.00505
K9 -0.00031 -0.00096 0.00130
K10 -0.00206 -0.00267 0.00013
K11 0.00041 0.00161 0.00329
K12 0.00115 -0.00210 0.00187
Ca1 0.00090 0.00023 0.00384
Ca2 -0.00759 -0.01199 -0.01261
Se1 0.00334 0.00084 0.00795
Se2 0.00004 -0.00070 -0.00609
Se3 0.00123 -0.00592 0.00187
Se4 -0.00235 -0.00214 0.00637
Se5 -0.00045 -0.00143 0.00346
Se6 0.00148 0.00117 0.00433
Se7 -0.00123 0.00142 -0.00311
Se8 -0.10547 -0.12865 -0.08926
Pb1 -0.00630 -0.00510 0.00690
Pb2 -0.00050 0.00430 -0.00202

O19 moved by 0.01500 0.00003 0.00000; energy -106690.070260
O1 0.00261 0.00092 -0.00079
O2 -0.00095 0.00025 -0.00139
O3 -0.00022 0.00000 0.00136
O4 -0.00122 0.00069 -0.00091
O5 0.00102 0.00016 0.00006
O6 0.00073 -0.00087 0.00033
O7 0.00188 0.00091 0.00156
O8 -0.00124 0.00015 -0.00087
O9 0.00116 0.00014 -0.00070
O10 0.00074 -0.00072 0.00128
O11 -0.00039 -0.00053 -0.00055
O12 0.00078 -0.00010 0.00116
O13 0.00276 0.00308 0.00010
O14 0.01529 0.00013 0.01489
O15 0.00034 -0.00085 -0.00325
O16 0.00041 0.00036 0.00072
O17 -0.00155 -0.00670 0.00550
O18 -0.00021 -0.00261 -0.00135
O19 -0.35265 -0.09871 -0.12125
O20 0.02572 -0.01813 0.02826
O21 0.07135 0.01341 -0.01136
O22 0.00239 -0.00234 0.00276
O23 0.00181 -0.00022 -0.00210
O24 -0.00289 -0.00219 -0.00118
F1 -0.00073 -0.00005 0.00254
F2 -0.00043 -0.00050 0.00173
F3 0.00419 0.00228 -0.00240
F4 -0.00035 0.00009 -0.00129
K1 0.00020 -0.00029 -0.00061
K2 0.00033 -0.00101 -0.00218
K3 -0.00037 0.00002 -0.00029
K4 -0.00041 0.00008 -0.00062
K5 0.00043 -0.00020 -0.00125
K6 0.00013 0.00038 -0.00052
K7 0.00347 0.00034 0.00011
K8 0.00108 -0.00020 0.00061
K9 0.00316 -0.00069 -0.00055
K10 -0.00270 0.00286 0.00149
K11 -0.00079 -0.00208 0.00136
K12 0.00333 0.00570 0.00267
Ca1 -0.00032 0.00134 -0.00060
Ca2 -0.00988 0.00352 -0.00312
Se1 0.00066 0.00087 0.00189
Se2 -0.00185 0.00038 0.00109
Se3 -0.00171 -0.00086 -0.00128
Se4 -0.00081 -0.00183 0.00070
Se5 -0.00515 -0.00048 -0.00326
Se6 0.00449 0.00516 -0.00486
Se7 0.23492 0.10285 0.11209
Se8 -0.00114 -0.00001 0.00162
Pb1 -0.00009 0.00036 -0.00121
Pb2 0.00269 -0.00423 -0.01616

O19 moved by -0.01500 -0.00003 0.00000; energy -106690.070359
O1 -0.00084 -0.00176 0.00397
O2 0.00031 -0.00079 -0.00032
O3 0.00052 0.00059 -0.00217
O4 -0.00185 0.00080 -0.00234
O5 0.00130 0.00021 -0.00116
O6 0.00016 -0.00120 -0.00017
O7 0.00200 0.00065 0.00053
O8 -0.00191 0.00076 -0.00158
O9 0.00132 0.00059 -0.00194
O10 -0.00100 0.00165 -0.00080
O11 0.00043 -0.00101 -0.00037
O12 0.00031 -0.00002 0.00045
O13 -0.00307 -0.00119 -0.00089
O14 -0.01627 -0.00021 -0.01387
O15 0.00132 0.00127 0.00400
O16 -0.00082 0.00095 0.00045
O17 0.00015 0.00557 -0.00496
O18 0.00042 0.00504 -0.00076
O19 0.33350 0.08978 0.11035
O20 -0.02411 0.02106 -0.02916
O21 -0.06953 -0.01296 0.01210
O22 -0.00112 0.00103 -0.00131
O23 -0.00172 0.00070 -0.00036
O24 0.00033 -0.00008 -0.00070
F1 -0.00065 -0.00003 0.00157
F2 -0.00024 0.00147 -0.00281
F3 -0.00215 -0.00331 0.00235
F4 0.00149 0.00042 -0.00086
K1 -0.00042 0.00004 0.00050
K2 0.00026 0.00106 0.00269
K3 0.00015 0.00028 0.00049
K4 -0.00031 0.00003 0.00013
K5 -0.00010 -0.00006 -0.00018
K6 -0.00010 0.00037 0.00068
K7 -0.00281 0.00039 -0.00143
K8 -0.00203 0.00109 -0.00109
K9 -0.00355 -0.00088 0.00028
K10 0.00215 -0.00371 -0.00159
K11 0.00126 0.00292 -0.00126
K12 -0.00425 -0.00493 -0.00150
Ca1 0.00134 0.00033 0.00033
Ca2 0.00734 -0.00349 0.00284
Se1 0.00200 0.00075 0.00245
Se2 -0.00115 0.00095 -0.00300
Se3 -0.00169 -0.00176 0.00050
Se4 -0.00114 -0.00158 0.00240
Se5 0.00425 -0.00151 0.00388
Se6 -0.00170 -0.00226 0.00563
Se7 -0.21703 -0.09827 -0.10056
Se8 0.00190 -0.00363 0.00199
Pb1 -0.00010 -0.00130 0.00069
Pb2 -0.00256 0.00521 0.01588

O19 moved by 0.00392 0.01448 0.00003; energy -106690.071605
O1 0.00097 -0.00090 0.00078
O2 -0.00030 -0.00072 -0.00017
O3 -0.00011 -0.00017 0.00082
O4 -0.00130 0.00074 -0.00103
O5 0.00113 0.00029 -0.00024
O6 0.00054 -0.00067 0.00032
O7 0.00198 0.00088 0.00154
O8 -0.00126 0.00019 -0.00035
O9 0.00096 0.00025 -0.00047
O10 0.00018 0.00059 0.00027
O11 0.00004 -0.00095 -0.00071
O12 0.00056 0.00009 0.00097
O13 0.00116 0.00200 0.00010
O14 0.00957 -0.00245 0.00806
O15 -0.00224 -0.00082 0.00232
O16 -0.00100 0.00477 -0.00100
O17 -0.00381 -0.00101 0.00069
O18 0.00025 0.00095 -0.00094
O19 -0.18465 -0.12745 -0.09195
O20 -0.01470 -0.03234 -0.00627
O21 0.02367 -0.01129 -0.01612
O22 -0.00015 0.00103 0.00024
O23 0.00135 0.00136 -0.00139
O24 0.00007 0.00275 0.00012
F1 -0.00076 0.00010 0.00244
F2 -0.00045 0.00012 -0.00005
F3 0.00540 -0.00014 -0.00229
F4 -0.00107 0.00201 0.00130
K1 -0.00035 -0.00064 -0.00086
K2 0.00018 0.00016 -0.00193
K3 -0.00015 0.00016 -0.00019
K4 -0.00040 0.00004 -0.00071
K5 0.00022 -0.00008 -0.00098
K6 0.00005 0.00053 -0.00004
K7 0.00134 -0.00085 0.00350
K8 0.00047 -0.00289 -0.00043
K9 0.00153 0.00170 -0.00176
K10 0.00111 -0.00092 0.00048
K11 -0.00022 -0.00212 0.00140
K12 0.00520 0.01391 0.00465
Ca1 0.00112 -0.00015 -0.00116
Ca2 -0.00523 0.00122 -0.00072
Se1 0.00092 0.00081 0.00191
Se2 -0.00063 0.00130 -0.00148
Se3 -0.00161 -0.00165 -0.00073
Se4 -0.00104 -0.00157 0.00032
Se5 -0.00257 -0.00033 -0.00160
Se6 0.00101 -0.00070 0.00014
Se7 0.17943 0.14438 0.10191
Se8 -0.00003 -0.00384 0.00248
Pb1 -0.00008 -0.00045 -0.00124
Pb2 -0.01633 0.01282 0.00003

O19 moved by -0.00392 -0.01448 -0.00003; energy -106690.071592
O1 0.00077 0.00003 0.00232
O2 -0.00035 0.00019 -0.00156
O3 0.00039 0.00077 -0.00160
O4 -0.00177 0.00076 -0.00223
O5 0.00119 0.00009 -0.00087
O6 0.00036 -0.00141 -0.00017
O7 0.00189 0.00067 0.00054
O8 -0.00189 0.00073 -0.00212
O9 0.00152 0.00048 -0.00218
O10 -0.00046 0.00035 0.00020
O11 0.00001 -0.00058 -0.00022
O12 0.00052 -0.00020 0.00063
O13 -0.00142 -0.00005 -0.00087
O14 -0.01032 0.00252 -0.00669
O15 0.00384 0.00120 -0.00160
O16 0.00064 -0.00354 0.00220
O17 0.00227 -0.00030 -0.00002
O18 -0.00002 0.00147 -0.00116
O19 0.17613 0.12955 0.08944
O20 0.01561 0.03488 0.00463
O21 -0.02331 0.01090 0.01683
O22 0.00141 -0.00234 0.00124
O23 -0.00123 -0.00089 -0.00107
O24 -0.00271 -0.00511 -0.00202
F1 -0.00062 -0.00018 0.00167
F2 -0.00021 0.00086 -0.00105
F3 -0.00343 -0.00080 0.00226
F4 0.00224 -0.00154 -0.00350
K1 0.00014 0.00038 0.00077
K2 0.00039 -0.00009 0.00242
K3 -0.00007 0.00014 0.00039
K4 -0.00032 0.00007 0.00022
K5 0.00011 -0.00019 -0.00044
K6 -0.00002 0.00022 0.00021
K7 -0.00067 0.00157 -0.00489
K8 -0.00139 0.00374 -0.00008
K9 -0.00192 -0.00329 0.00153
K10 -0.00171 0.00007 -0.00059
K11 0.00065 0.00299 -0.00130
K12 -0.00662 -0.01426 -0.00385
Ca1 -0.00012 0.00183 0.00091
Ca2 0.00266 -0.00127 0.00046
Se1 0.00173 0.00082 0.00245
Se2 -0.00234 0.00006 -0.00039
Se3 -0.00180 -0.00096 -0.00004
Se4 -0.00090 -0.00184 0.00279
Se5 0.00162 -0.00168 0.00215
Se6 0.00192 0.00363 0.00048
Se7 -0.17250 -0.14737 -0.09694
Se8 0.00071 0.00024 0.00109
Pb1 -0.00012 -0.00048 0.00073
Pb2 0.01955 -0.01281 -0.00114

O19 moved by 0.00249 0.00284 0.01452; energy -106690.071366
O1 0.00155 -0.00032 0.00096
O2 0.00048 -0.00117 0.00151
O3 0.00009 0.00027 0.00176
O4 -0.00039 0.00067 0.00173
O5 0.00065 0.00038 0.00127
O6 0.00054 -0.00086 0.00129
O7 0.00219 0.00123 0.00258
O8 -0.00044 -0.00016 0.00210
O9 0.00000 0.00000 0.00174
O10 0.00056 -0.00123 0.00197
O11 -0.00147 -0.00151 0.00166
O12 0.00091 0.00005 0.00198
O13 0.00145 0.00292 0.00049
O14 0.01564 -0.00057 0.00984
O15 -0.00588 0.00275 0.00663
O16 -0.00070 0.00275 -0.00187
O17 0.00137 -0.00190 -0.00277
O18 0.00001 -0.00034 -0.00142
O19 -0.19228 -0.09725 -0.15855
O20 0.02331 -0.01460 0.01202
O21 -0.00489 -0.01545 -0.02884
O22 0.00265 -0.00295 0.00148
O23 0.00134 0.00085 -0.00121
O24 -0.00122 -0.00163 -0.00250
F1 -0.00094 0.00002 0.00355
F2 -0.00039 -0.00041 0.00163
F3 0.00322 -0.00013 -0.00309
F4 -0.00035 0.00242 0.00001
K1 -0.00019 -0.00058 -0.00126
K2 0.00009 -0.00068 -0.00249
K3 -0.00008 0.00020 -0.00135
K4 -0.00042 -0.00001 -0.00181
K5 0.00016 0.00003 -0.00221
K6 0.00000 0.00059 -0.00141
K7 0.00226 0.00253 -0.00178
K8 0.00067 -0.00120 0.00108
K9 0.00094 -0.00074 0.00118
K10 0.00008 -0.00010 0.00296
K11 0.00003 -0.00067 0.00189
K12 0.00248 0.00611 0.00495
Ca1 0.00064 0.00043 -0.00261
Ca2 -0.00655 0.00387 -0.00291
Se1 0.00110 0.00103 -0.00132
Se2 -0.00006 0.00283 -0.00312
Se3 -0.00166 -0.00085 -0.00273
Se4 -0.00139 -0.00134 -0.00279
Se5 -0.00254 -0.00091 -0.00330
Se6 -0.00012 0.00668 0.00345
Se7 0.17667 0.10515 0.14585
Se8 -0.00019 -0.00265 0.00326
Pb1 0.00005 -0.00010 -0.00372
Pb2 -0.01902 0.00661 0.01424

O19 moved by -0.00249 -0.00284 -0.01452; energy -106690.071366
O1 0.00019 -0.00055 0.00212
O2 -0.00112 0.00063 -0.00323
O3 0.00017 0.00033 -0.00253
O4 -0.00269 0.00082 -0.00500
O5 0.00167 -0.00001 -0.00239
O6 0.00036 -0.00121 -0.00113
O7 0.00167 0.00032 -0.00050
O8 -0.00271 0.00106 -0.00459
O9 0.00248 0.00074 -0.00440
O10 -0.00083 0.00217 -0.00151
O11 0.00153 -0.00001 -0.00260
O12 0.00017 -0.00016 -0.00038
O13 -0.00170 -0.00098 -0.00126
O14 -0.01663 0.00053 -0.00855
O15 0.00736 -0.00227 -0.00571
O16 0.00032 -0.00147 0.00306
O17 -0.00292 0.00058 0.00351
O18 0.00019 0.00273 -0.00070
O19 0.18082 0.09555 0.15795
O20 -0.02135 0.01733 -0.01321
O21 0.00507 0.01503 0.02927
O22 -0.00140 0.00166 0.00002
O23 -0.00121 -0.00038 -0.00128
O24 -0.00140 -0.00067 0.00064
F1 -0.00044 -0.00010 0.00056
F2 -0.00028 0.00139 -0.00273
F3 -0.00113 -0.00079 0.00301
F4 0.00150 -0.00197 -0.00217
K1 -0.00002 0.00032 0.00115
K2 0.00049 0.00073 0.00299
K3 -0.00015 0.00011 0.00155
K4 -0.00030 0.00012 0.00132
K5 0.00017 -0.00029 0.00079
K6 0.00004 0.00016 0.00158
K7 -0.00156 -0.00178 0.00046
K8 -0.00159 0.00206 -0.00157
K9 -0.00118 -0.00084 -0.00195
K10 -0.00068 -0.00074 -0.00308
K11 0.00039 0.00153 -0.00180
K12 -0.00350 -0.00554 -0.00376
Ca1 0.00035 0.00126 0.00234
Ca2 0.00394 -0.00386 0.00266
Se1 0.00154 0.00059 0.00570
Se2 -0.00290 -0.00141 0.00127
Se3 -0.00174 -0.00177 0.00198
Se4 -0.00054 -0.00208 0.00592
Se5 0.00159 -0.00111 0.00380
Se6 0.00308 -0.00384 -0.00289
Se7 -0.16795 -0.10572 -0.14274
Se8 0.00088 -0.00095 0.00034
Pb1 -0.00024 -0.00084 0.00322
Pb2 0.02219 -0.00639 -0.01558

O20 moved by 0.01500 0.00003 0.00000; energy -106690.072022
O1 0.00908 0.00704 0.00583
O2 0.00129 -0.00025 -0.00040
O3 -0.00022 0.00048 0.00029
O4 -0.00116 0.00067 -0.00060
O5 0.00077 0.00012 0.00024
O6 0.00047 -0.00102 0.00054
O7 0.00197 0.00096 0.00152
O8 -0.00123 0.00024 -0.00035
O9 0.00092 0.00022 -0.00051
O10 0.00421 -0.00299 0.00307
O11 -0.00040 -0.00085 0.00032
O12 0.00142 0.00008 0.00133
O13 0.00013 0.00179 -0.00005
O14 0.00142 -0.00017 0.00126
O15 0.00616 -0.00209 -0.00353
O16 -0.00191 0.00209 -0.00083
O17 0.00073 0.00011 -0.00122
O18 -0.00327 -0.00489 -0.00213
O19 0.02463 -0.02145 0.02339
O20 -0.11582 0.09765 -0.08209
O21 -0.01288 0.01852 -0.00455
O22 0.00128 -0.00147 0.00099
O23 -0.00055 0.00037 -0.00196
O24 -0.00065 -0.00163 -0.00108
F1 -0.00074 0.00000 0.00256
F2 -0.00332 0.00010 0.00238
F3 0.00907 -0.00232 -0.00215
F4 0.00025 0.00061 -0.00079
K1 -0.00009 -0.00022 -0.00045
K2 0.00234 -0.00070 0.00014
K3 -0.00025 0.00009 -0.00083
K4 -0.00037 0.00007 -0.00071
K5 0.00033 -0.00014 -0.00094
K6 0.00001 0.00043 -0.00043
K7 0.00654 0.00239 -0.00309
K8 -0.00148 0.00207 0.00055
K9 0.00026 -0.00096 -0.00189
K10 0.00129 0.00051 0.00234
K11 0.00053 0.00076 -0.00042
K12 -0.00236 -0.00148 -0.00017
Ca1 0.00046 0.00078 -0.00092
Ca2 0.01874 -0.01238 0.01434
Se1 0.00130 0.00090 0.00096
Se2 -0.00815 -0.00351 0.00130
Se3 -0.00219 -0.00035 -0.00183
Se4 -0.00102 -0.00168 0.00032
Se5 -0.00013 -0.00145 -0.00126
Se6 0.00000 0.00351 0.00043
Se7 0.07053 -0.07722 0.04158
Se8 0.00439 -0.00110 0.00431
Pb1 0.00043 0.00034 -0.00091
Pb2 -0.01274 -0.00252 0.00607

O20 moved by -0.01500 -0.00003 0.00000; energy -106690.072009
O1 -0.00723 -0.00779 -0.00264
O2 -0.00190 -0.00028 -0.00130
O3 0.00046 0.00013 -0.00103
O4 -0.00191 0.00082 -0.00263
O5 0.00153 0.00026 -0.00133
O6 0.00043 -0.00105 -0.00037
O7 0.00190 0.00060 0.00057
O8 -0.00191 0.00067 -0.00210
O9 0.00154 0.00051 -0.00212
O10 -0.00444 0.00386 -0.00255
O11 0.00045 -0.00067 -0.00123
O12 -0.00033 -0.00020 0.00029
O13 -0.00039 0.00017 -0.00071
O14 -0.00212 0.00017 0.00015
O15 -0.00460 0.00254 0.00427
O16 0.00150 -0.00083 0.00198
O17 -0.00224 -0.00134 0.00185
O18 0.00342 0.00722 -0.00002
O19 -0.02522 0.02369 -0.02298
O20 0.11604 -0.09420 0.08020
O21 0.01284 -0.01881 0.00544
O22 -0.00003 0.00017 0.00048
O23 0.00067 0.00008 -0.00054
O24 -0.00194 -0.00066 -0.00078
F1 -0.00064 -0.00008 0.00156
F2 0.00262 0.00089 -0.00345
F3 -0.00686 0.00131 0.00202
F4 0.00090 -0.00013 -0.00137
K1 -0.00012 -0.00004 0.00033
K2 -0.00176 0.00075 0.00037
K3 0.00002 0.00022 0.00101
K4 -0.00035 0.00004 0.00020
K5 0.00000 -0.00013 -0.00050
K6 0.00002 0.00032 0.00059
K7 -0.00626 -0.00189 0.00205
K8 0.00053 -0.00118 -0.00103
K9 -0.00064 -0.00060 0.00165
K10 -0.00186 -0.00138 -0.00244
K11 -0.00009 0.00012 0.00050
K12 0.00143 0.00235 0.00138
Ca1 0.00054 0.00088 0.00063
Ca2 -0.02055 0.01146 -0.01355
Se1 0.00135 0.00073 0.00336
Se2 0.00512 0.00485 -0.00318
Se3 -0.00122 -0.00224 0.00103
Se4 -0.00091 -0.00173 0.00277
Se5 -0.00074 -0.00058 0.00182
Se6 0.00290 -0.00066 0.00025
Se7 -0.07159 0.07269 -0.04178
Se8 -0.00361 -0.00247 -0.00066
Pb1 -0.00061 -0.00126 0.00038
Pb2 0.01585 0.00279 -0.00687

O20 moved by 0.00392 0.01448 0.00003; energy -106690.071175
O1 0.00072 -0.00380 0.00312
O2 0.00056 -0.00153 -0.00005
O3 0.00132 -0.00037 -0.00234
O4 -0.00253 0.00093 -0.00456
O5 0.00191 0.00049 -0.00266
O6 0.00042 -0.00099 -0.00093
O7 0.00198 0.00039 0.00016
O8 -0.00228 0.00090 -0.00298
O9 0.00208 0.00133 -0.00315
O10 -0.00229 0.00608 -0.00425
O11 0.00087 -0.00052 -0.00282
O12 -0.00036 0.00040 -0.00063
O13 -0.00051 -0.00112 -0.00084
O14 -0.00093 -0.00050 -0.00096
O15 -0.00153 -0.00012 0.00617
O16 0.00337 0.00652 0.00385
O17 -0.00114 0.00099 0.00039
O18 0.00147 0.01558 -0.00106
O19 -0.01247 -0.03393 -0.00036
O20 0.06636 -0.25739 0.17630
O21 0.01371 -0.01104 -0.02231
O22 0.00003 0.00050 -0.00017
O23 0.00132 0.00307 -0.00101
O24 -0.00202 0.00051 -0.00104
F1 -0.00053 -0.00018 0.00096
F2 -0.00044 0.00135 -0.00776
F3 -0.00304 -0.00126 0.00364
F4 0.00096 0.00015 -0.00067
K1 -0.00022 0.00003 0.00066
K2 0.00058 0.00222 -0.00076
K3 0.00020 0.00068 0.00139
K4 -0.00030 -0.00003 0.00069
K5 -0.00014 0.00033 0.00091
K6 -0.00001 0.00021 0.00131
K7 0.00177 0.00313 -0.00262
K8 0.00125 -0.00396 -0.00240
K9 0.00049 0.00017 0.00237
K10 0.00168 -0.00089 -0.00582
K11 -0.00083 -0.00260 0.00142
K12 -0.00239 0.00084 -0.00280
Ca1 0.00087 0.00087 0.00127
Ca2 -0.00214 0.00632 -0.00316
Se1 0.00133 0.00055 0.00557
Se2 -0.00015 0.00107 -0.00386
Se3 -0.00137 -0.00413 0.00297
Se4 -0.00109 -0.00184 0.00418
Se5 -0.00162 0.00099 0.00378
Se6 0.00243 -0.00036 0.00193
Se7 -0.06264 0.28263 -0.13671
Se8 -0.00632 -0.01062 -0.00124
Pb1 -0.00030 -0.00327 0.00287
Pb2 0.00192 0.00125 -0.00601

O20 moved by -0.00392 -0.01448 -0.00003; energy -106690.071172
O1 0.00094 0.00288 -0.00005
O2 -0.00122 0.00099 -0.00169
O3 -0.00106 0.00096 0.00157
O4 -0.00055 0.00057 0.00128
O5 0.00040 -0.00011 0.00155
O6 0.00048 -0.00108 0.00108
O7 0.00189 0.00116 0.00191
O8 -0.00088 0.00002 0.00050
O9 0.00040 -0.00060 0.00048
O10 0.00202 -0.00516 0.00474
O11 -0.00081 -0.00101 0.00187
O12 0.00144 -0.00051 0.00224
O13 0.00027 0.00309 0.00006
O14 0.00026 0.00051 0.00243
O15 0.00313 0.00049 -0.00540
O16 -0.00373 -0.00531 -0.00263
O17 -0.00041 -0.00231 0.00030
O18 -0.00123 -0.01326 -0.00101
O19 0.01209 0.03487 0.00170
O20 -0.05905 0.24967 -0.16717
O21 -0.01339 0.01058 0.02288
O22 0.00121 -0.00179 0.00163
O23 -0.00120 -0.00263 -0.00144
O24 -0.00060 -0.00280 -0.00085
F1 -0.00085 0.00010 0.00314
F2 -0.00022 -0.00033 0.00667
F3 0.00508 0.00035 -0.00370
F4 0.00019 0.00032 -0.00152
K1 0.00001 -0.00029 -0.00076
K2 -0.00002 -0.00209 0.00135
K3 -0.00043 -0.00038 -0.00118
K4 -0.00041 0.00015 -0.00117
K5 0.00047 -0.00061 -0.00233
K6 0.00005 0.00054 -0.00113
K7 -0.00140 -0.00252 0.00144
K8 -0.00217 0.00479 0.00187
K9 -0.00086 -0.00173 -0.00257
K10 -0.00227 -0.00002 0.00566
K11 0.00124 0.00344 -0.00129
K12 0.00149 0.00001 0.00400
Ca1 0.00013 0.00080 -0.00152
Ca2 -0.00014 -0.00643 0.00312
Se1 0.00131 0.00108 -0.00120
Se2 -0.00278 0.00035 0.00199
Se3 -0.00203 0.00152 -0.00375
Se4 -0.00084 -0.00157 -0.00105
Se5 0.00070 -0.00300 -0.00320
Se6 0.00053 0.00322 -0.00125
Se7 0.05442 -0.27542 0.12598
Se8 0.00699 0.00708 0.00476
Pb1 0.00010 0.00234 -0.00338
Pb2 0.00128 -0.00086 0.00498

O20 moved by 0.00249 0.00284 0.01452; energy -106690.071673
O1 0.00964 0.00643 0.00377
O2 0.00021 0.00055 0.00053
O3 -0.00166 0.00089 0.00246
O4 -0.00007 0.00045 0.00234
O5 0.00038 0.00021 0.00171
O6 0.00058 -0.00093 0.00180
O7 0.00216 0.00152 0.00327
O8 -0.00012 -0.00059 0.00198
O9 0.00024 0.00011 0.00208
O10 0.00266 -0.00411 0.00370
O11 -0.00120 -0.00092 0.00277
O12 0.00145 -0.00019 0.00218
O13 -0.00017 0.00184 0.00151
O14 0.00130 -0.00028 0.00212
O15 0.00031 0.00105 -0.00617
O16 -0.00158 0.00315 -0.00399
O17 -0.00041 -0.00107 -0.00063
O18 -0.00180 -0.00438 -0.00470
O19 0.02778 -0.02121 0.01332
O20 -0.07882 0.15371 -0.18283
O21 -0.00433 -0.02962 0.02214
O22 0.00123 -0.00160 0.00235
O23 0.00145 -0.00004 -0.00456
O24 -0.00137 -0.00128 -0.00105
F1 -0.00101 0.00005 0.00408
F2 -0.00060 -0.00446 0.00833
F3 0.00254 0.00039 -0.00575
F4 0.00072 0.00067 0.00058
K1 -0.00002 -0.00032 -0.00159
K2 0.00095 -0.00428 -0.00298
K3 -0.00057 0.00019 -0.00219
K4 -0.00042 -0.00004 -0.00207
K5 0.00068 0.00009 -0.00304
K6 0.00010 0.00053 -0.00171
K7 0.00031 0.00076 0.00354
K8 -0.00055 0.00097 0.00215
K9 -0.00081 -0.00117 -0.00359
K10 0.00086 -0.00213 0.00179
K11 0.00015 0.00196 -0.00042
K12 -0.00222 -0.00179 0.00090
Ca1 0.00024 0.00082 -0.00398
Ca2 0.01270 -0.00896 0.02036
Se1 0.00116 0.00098 -0.00260
Se2 -0.00621 -0.00368 0.00075
Se3 -0.00199 0.00010 -0.00332
Se4 -0.00129 -0.00181 -0.00326
Se5 0.00132 -0.00186 -0.00396
Se6 0.00101 0.00309 -0.00085
Se7 0.03493 -0.08509 0.11670
Se8 0.00236 -0.00148 0.00861
Pb1 0.00044 0.00175 -0.00301
Pb2 -0.00264 0.00105 0.01041

O20 moved by -0.00249 -0.00284 -0.01452; energy -106690.071678
O1 -0.00776 -0.00720 -0.00062
O2 -0.00085 -0.00107 -0.00224
O3 0.00191 -0.00029 -0.00320
O4 -0.00299 0.00104 -0.00558
O5 0.00193 0.00017 -0.00281
O6 0.00032 -0.00114 -0.00163
O7 0.00170 0.00003 -0.00117
O8 -0.00302 0.00150 -0.00442
O9 0.00223 0.00062 -0.00470
O10 -0.00290 0.00502 -0.00320
O11 0.00125 -0.00061 -0.00369
O12 -0.00037 0.00008 -0.00056
O13 -0.00007 0.00012 -0.00226
O14 -0.00199 0.00027 -0.00066
O15 0.00128 -0.00063 0.00684
O16 0.00117 -0.00189 0.00515
O17 -0.00112 -0.00022 0.00131
O18 0.00198 0.00676 0.00253
O19 -0.02872 0.02347 -0.01237
O20 0.08097 -0.15653 0.18343
O21 0.00463 0.03030 -0.02185
O22 0.00003 0.00030 -0.00086
O23 -0.00131 0.00050 0.00203
O24 -0.00122 -0.00101 -0.00081
F1 -0.00038 -0.00013 0.00004
F2 -0.00007 0.00534 -0.00928
F3 -0.00049 -0.00132 0.00564
F4 0.00043 -0.00020 -0.00275
K1 -0.00020 0.00006 0.00147
K2 -0.00037 0.00435 0.00356
K3 0.00034 0.00012 0.00237
K4 -0.00030 0.00015 0.00157
K5 -0.00035 -0.00036 0.00160
K6 -0.00007 0.00022 0.00187
K7 0.00036 -0.00002 -0.00490
K8 -0.00040 -0.00010 -0.00262
K9 0.00044 -0.00040 0.00336
K10 -0.00142 0.00120 -0.00201
K11 0.00030 -0.00110 0.00049
K12 0.00131 0.00266 0.00028
Ca1 0.00076 0.00085 0.00369
Ca2 -0.01447 0.00822 -0.02016
Se1 0.00148 0.00064 0.00693
Se2 0.00319 0.00500 -0.00259
Se3 -0.00142 -0.00271 0.00254
Se4 -0.00065 -0.00161 0.00634
Se5 -0.00222 -0.00016 0.00450
Se6 0.00190 -0.00024 0.00149
Se7 -0.03837 0.08542 -0.11833
Se8 -0.00162 -0.00210 -0.00494
Pb1 -0.00063 -0.00267 0.00249
Pb2 0.00581 -0.00068 -0.01134

O21 moved by 0.01500 0.00003 0.00000; energy -106690.071345
O1 -0.00064 -0.00150 0.00185
O2 -0.00072 -0.00055 -0.00075
O3 0.00335 -0.00103 -0.00279
O4 -0.00205 0.00086 -0.00286
O5 0.00135 0.00019 -0.00137
O6 0.00021 -0.00113 -0.00031
O7 0.00208 0.00065 0.00042
O8 -0.00201 0.00082 -0.00153
O9 0.00163 0.00052 -0.00233
O10 -0.00053 0.00136 -0.00068
O11 -0.00041 -0.00109 -0.00078
O12 0.00040 -0.00004 0.00030
O13 -0.00044 -0.00129 -0.00158
O14 0.00701 -0.00124 -0.00137
O15 0.00663 0.00206 0.00590
O16 -0.00036 0.00108 0.00193
O17 0.00220 0.00138 -0.00171
O18 -0.00008 0.00244 -0.00094
O19 0.06958 0.00604 -0.01727
O20 -0.01216 0.01898 -0.00679
O21 -0.20407 0.01005 0.17813
O22 0.00186 -0.00110 0.00043
O23 -0.00070 -0.00009 -0.00141
O24 -0.00017 -0.00075 -0.00045
F1 -0.00068 -0.00017 0.00150
F2 -0.00038 0.00107 -0.00207
F3 0.00054 -0.00281 0.00144
F4 0.00030 0.00153 -0.00059
K1 -0.00043 0.00018 0.00018
K2 0.00021 0.00054 0.00210
K3 0.00000 0.00019 0.00064
K4 -0.00022 0.00009 0.00052
K5 0.00004 -0.00009 -0.00008
K6 -0.00019 0.00018 0.00059
K7 -0.00138 -0.00037 0.00052
K8 -0.00151 0.00143 -0.00046
K9 0.00181 -0.00091 -0.00095
K10 0.00159 0.00071 -0.00154
K11 0.00211 0.00075 -0.00066
K12 -0.00235 -0.00105 -0.00069
Ca1 0.00144 0.00109 0.00067
Ca2 0.00326 -0.00200 0.00163
Se1 0.00210 0.00055 0.00323
Se2 0.00122 0.00098 -0.00281
Se3 -0.00178 -0.00172 0.00072
Se4 -0.00148 -0.00162 0.00271
Se5 -0.00234 0.00186 0.00486
Se6 -0.00273 0.00265 0.00176
Se7 0.15502 -0.03855 -0.15464
Se8 0.00093 -0.00261 0.00013
Pb1 -0.00003 -0.00091 0.00127
Pb2 -0.02699 0.00243 -0.00407

O21 moved by -0.01500 -0.00003 0.00000; energy -106690.071303
O1 0.00235 0.00062 0.00128
O2 0.00008 0.00000 -0.00094
O3 -0.00303 0.00160 0.00198
O4 -0.00103 0.00064 -0.00040
O5 0.00097 0.00019 0.00026
O6 0.00068 -0.00094 0.00047
O7 0.00179 0.00090 0.00166
O8 -0.00114 0.00009 -0.00093
O9 0.00085 0.00021 -0.00032
O10 0.00025 -0.00042 0.00115
O11 0.00046 -0.00044 -0.00013
O12 0.00067 -0.00007 0.00130
O13 0.00015 0.00319 0.00081
O14 -0.00755 0.00118 0.00264
O15 -0.00499 -0.00158 -0.00495
O16 -0.00004 0.00018 -0.00076
O17 -0.00366 -0.00256 0.00228
O18 0.00028 -0.00002 -0.00118
O19 -0.07135 -0.00454 0.01937
O20 0.01356 -0.01602 0.00501
O21 0.21198 -0.01100 -0.18980
O22 -0.00062 -0.00018 0.00102
O23 0.00081 0.00055 -0.00107
O24 -0.00239 -0.00152 -0.00142
F1 -0.00070 0.00009 0.00261
F2 -0.00029 -0.00008 0.00095
F3 0.00148 0.00180 -0.00149
F4 0.00086 -0.00106 -0.00157
K1 0.00021 -0.00043 -0.00029
K2 0.00036 -0.00048 -0.00158
K3 -0.00022 0.00012 -0.00044
K4 -0.00049 0.00002 -0.00101
K5 0.00029 -0.00017 -0.00134
K6 0.00022 0.00057 -0.00042
K7 0.00204 0.00113 -0.00190
K8 0.00055 -0.00057 -0.00003
K9 -0.00230 -0.00070 0.00059
K10 -0.00215 -0.00159 0.00143
K11 -0.00166 0.00009 0.00076
K12 0.00140 0.00194 0.00189
Ca1 -0.00042 0.00058 -0.00095
Ca2 -0.00576 0.00198 -0.00186
Se1 0.00057 0.00107 0.00111
Se2 -0.00413 0.00041 0.00086
Se3 -0.00162 -0.00091 -0.00148
Se4 -0.00046 -0.00179 0.00040
Se5 0.00147 -0.00379 -0.00421
Se6 0.00556 0.00017 -0.00101
Se7 -0.16383 0.03478 0.16676
Se8 -0.00018 -0.00100 0.00349
Pb1 -0.00016 -0.00003 -0.00178
Pb2 0.03027 -0.00219 0.00318

O21 moved by 0.00392 0.01448 0.00003; energy -106690.072402
O1 -0.00051 -0.00175 0.00130
O2 -0.00017 -0.00076 -0.00039
O3 0.00036 -0.00030 0.00004
O4 -0.00165 0.00077 -0.00200
O5 0.00121 0.00024 -0.00056
O6 0.00055 -0.00074 -0.00023
O7 0.00200 0.00084 0.00116
O8 -0.00138 0.00042 -0.00056
O9 0.00105 0.00030 -0.00094
O10 -0.00031 0.00105 -0.00006
O11 -0.00021 -0.00148 -0.00172
O12 0.00047 0.00006 0.00084
O13 -0.00174 0.00020 0.00189
O14 -0.00078 -0.00139 0.00044
O15 -0.00067 0.00014 0.00338
O16 0.00079 0.00262 0.00203
O17 0.00065 -0.00115 0.00095
O18 0.00103 0.00328 -0.00083
O19 0.03090 -0.01221 -0.01871
O20 0.01527 -0.00956 -0.03191
O21 -0.04434 -0.05468 0.03810
O22 0.00117 -0.00002 0.00022
O23 0.00031 0.00096 -0.00030
O24 -0.00270 0.00006 -0.00116
F1 -0.00070 0.00017 0.00215
F2 -0.00044 0.00100 -0.00179
F3 -0.00011 -0.00119 -0.00049
F4 0.00145 0.00336 -0.00041
K1 0.00006 -0.00077 0.00004
K2 0.00005 0.00089 -0.00026
K3 -0.00004 0.00012 0.00016
K4 -0.00038 0.00011 -0.00051
K5 0.00010 -0.00016 -0.00060
K6 0.00001 0.00055 0.00015
K7 -0.00045 -0.00012 -0.00020
K8 0.00033 -0.00108 -0.00044
K9 -0.00033 0.00124 -0.00128
K10 0.00069 -0.00460 0.00006
K11 0.00135 0.00921 -0.00329
K12 -0.00131 -0.00161 0.00051
Ca1 0.00012 -0.00095 -0.00071
Ca2 0.00126 -0.00209 0.00206
Se1 0.00099 0.00101 0.00324
Se2 -0.00028 0.00163 -0.00263
Se3 -0.00158 -0.00169 -0.00040
Se4 -0.00110 -0.00150 0.00088
Se5 0.00090 0.00246 -0.00116
Se6 0.00187 0.00150 0.00118
Se7 0.00127 0.06376 0.01304
Se8 -0.00138 -0.00403 -0.00043
Pb1 -0.00018 -0.00079 -0.00053
Pb2 -0.00347 0.00670 0.00067

O21 moved by -0.00392 -0.01448 -0.00003; energy -106690.072410
O1 0.00225 0.00088 0.00179
O2 -0.00048 0.00023 -0.00135
O3 -0.00007 0.00087 -0.00082
O4 -0.00143 0.00073 -0.00129
O5 0.00111 0.00014 -0.00057
O6 0.00034 -0.00133 0.00037
O7 0.00186 0.00071 0.00090
O8 -0.00178 0.00050 -0.00193
O9 0.00144 0.00043 -0.00173
O10 0.00004 -0.00010 0.00051
O11 0.00026 -0.00005 0.00076
O12 0.00060 -0.00017 0.00076
O13 0.00150 0.00176 -0.00266
O14 0.00015 0.00137 0.00104
O15 0.00227 0.00026 -0.00266
O16 -0.00117 -0.00135 -0.00078
O17 -0.00215 -0.00017 -0.00023
O18 -0.00081 -0.00085 -0.00126
O19 -0.03136 0.01410 0.02003
O20 -0.01409 0.01264 0.03086
O21 0.04307 0.05376 -0.03536
O22 0.00011 -0.00128 0.00126
O23 -0.00022 -0.00050 -0.00216
O24 0.00009 -0.00236 -0.00070
F1 -0.00068 -0.00025 0.00194
F2 -0.00022 -0.00001 0.00068
F3 0.00218 0.00025 0.00044
F4 -0.00031 -0.00287 -0.00178
K1 -0.00027 0.00051 -0.00013
K2 0.00053 -0.00083 0.00078
K3 -0.00018 0.00018 0.00005
K4 -0.00034 0.00000 0.00003
K5 0.00023 -0.00011 -0.00081
K6 0.00002 0.00020 0.00003
K7 0.00112 0.00086 -0.00116
K8 -0.00127 0.00196 -0.00008
K9 -0.00005 -0.00281 0.00104
K10 -0.00130 0.00361 -0.00019
K11 -0.00083 -0.00769 0.00302
K12 0.00041 0.00245 0.00064
Ca1 0.00087 0.00261 0.00048
Ca2 -0.00380 0.00205 -0.00229
Se1 0.00166 0.00062 0.00116
Se2 -0.00270 -0.00025 0.00078
Se3 -0.00183 -0.00093 -0.00035
Se4 -0.00083 -0.00192 0.00227
Se5 -0.00186 -0.00442 0.00176
Se6 0.00105 0.00137 -0.00054
Se7 -0.00171 -0.06879 -0.01484
Se8 0.00210 0.00046 0.00395
Pb1 -0.00002 -0.00015 0.00004
Pb2 0.00646 -0.00631 -0.00175

O21 moved by 0.00249 0.00284 0.01452; energy -106690.071125
O1 0.00118 -0.00002 0.00273
O2 0.00056 -0.00121 0.00228
O3 -0.00291 0.00215 0.00237
O4 0.00011 0.00058 0.00350
O5 0.00040 0.00042 0.00202
O6 0.00016 -0.00138 0.00162
O7 0.00218 0.00142 0.00310
O8 -0.00014 -0.00031 0.00252
O9 -0.00037 -0.00006 0.00264
O10 0.00055 -0.00162 0.00265
O11 -0.00107 -0.00201 0.00396
O12 0.00108 0.00012 0.00243
O13 -0.00269 0.00337 0.00187
O14 -0.00756 0.00105 -0.00571
O15 -0.00384 0.00130 0.00538
O16 -0.00038 0.00148 -0.00254
O17 -0.00029 0.00151 -0.00612
O18 -0.00018 -0.00035 -0.00141
O19 0.00280 -0.01470 -0.03000
O20 -0.00295 -0.02029 0.01967
O21 0.15160 -0.02027 -0.26623
O22 -0.00093 -0.00027 -0.00076
O23 0.00117 0.00124 -0.00035
O24 -0.00078 -0.00158 -0.00299
F1 -0.00093 0.00020 0.00382
F2 -0.00029 -0.00079 0.00262
F3 0.00142 -0.00120 -0.00208
F4 0.00121 0.00108 -0.00128
K1 -0.00013 -0.00071 -0.00084
K2 -0.00018 -0.00088 -0.00310
K3 -0.00004 0.00023 -0.00186
K4 -0.00048 -0.00009 -0.00248
K5 0.00014 0.00007 -0.00270
K6 0.00001 0.00088 -0.00153
K7 0.00215 0.00194 -0.00191
K8 0.00051 -0.00173 0.00072
K9 -0.00226 -0.00135 -0.00034
K10 -0.00001 -0.00329 0.00511
K11 0.00048 0.00178 0.00295
K12 -0.00072 0.00057 0.00414
Ca1 0.00036 -0.00084 -0.00300
Ca2 -0.00700 0.00455 -0.00420
Se1 0.00191 0.00158 -0.00403
Se2 -0.00060 0.00093 -0.00574
Se3 -0.00164 -0.00064 -0.00374
Se4 -0.00112 -0.00143 -0.00400
Se5 0.00703 -0.00378 -0.00050
Se6 0.00016 0.00197 0.00600
Se7 -0.15181 0.05432 0.25949
Se8 0.00036 -0.00336 0.00364
Pb1 -0.00005 0.00006 -0.00519
Pb2 0.01381 -0.00061 0.01736

O21 moved by -0.00249 -0.00284 -0.01452; energy -106690.071155
O1 0.00055 -0.00084 0.00035
O2 -0.00121 0.00069 -0.00402
O3 0.00319 -0.00157 -0.00316
O4 -0.00319 0.00092 -0.00679
O5 0.00192 -0.00004 -0.00314
O6 0.00074 -0.00069 -0.00147
O7 0.00168 0.00013 -0.00103
O8 -0.00301 0.00122 -0.00501
O9 0.00286 0.00079 -0.00531
O10 -0.00082 0.00256 -0.00219
O11 0.00113 0.00051 -0.00492
O12 -0.00001 -0.00024 -0.00083
O13 0.00248 -0.00145 -0.00267
O14 0.00696 -0.00108 0.00720
O15 0.00534 -0.00091 -0.00465
O16 -0.00001 -0.00025 0.00372
O17 -0.00129 -0.00281 0.00686
O18 0.00038 0.00272 -0.00072
O19 -0.00298 0.01605 0.03076
O20 0.00385 0.02284 -0.02066
O21 -0.13956 0.02006 0.25645
O22 0.00219 -0.00102 0.00226
O23 -0.00104 -0.00078 -0.00215
O24 -0.00182 -0.00071 0.00113
F1 -0.00045 -0.00029 0.00028
F2 -0.00037 0.00176 -0.00371
F3 0.00064 0.00028 0.00200
F4 -0.00006 -0.00064 -0.00088
K1 -0.00008 0.00046 0.00073
K2 0.00075 0.00093 0.00360
K3 -0.00018 0.00008 0.00206
K4 -0.00024 0.00020 0.00199
K5 0.00020 -0.00034 0.00128
K6 0.00002 -0.00013 0.00170
K7 -0.00145 -0.00119 0.00055
K8 -0.00145 0.00256 -0.00121
K9 0.00165 -0.00028 -0.00014
K10 -0.00059 0.00243 -0.00524
K11 -0.00005 -0.00090 -0.00288
K12 -0.00020 0.00030 -0.00298
Ca1 0.00064 0.00254 0.00274
Ca2 0.00437 -0.00454 0.00396
Se1 0.00073 0.00004 0.00842
Se2 -0.00237 0.00045 0.00389
Se3 -0.00176 -0.00198 0.00299
Se4 -0.00081 -0.00199 0.00715
Se5 -0.00801 0.00178 0.00111
Se6 0.00280 0.00086 -0.00541
Se7 0.13791 -0.05823 -0.24842
Se8 0.00036 -0.00018 0.00000
Pb1 -0.00014 -0.00100 0.00470
Pb2 -0.01019 0.00095 -0.01830

O22 moved by 0.01500 0.00003 0.00000; energy -106690.071288
O1 0.00095 -0.00021 0.00275
O2 0.00020 -0.00094 0.00079
O3 -0.00069 0.00087 -0.00167
O4 0.00009 0.00152 0.00073
O5 0.00072 0.00052 0.00095
O6 0.00849 0.00341 0.00673
O7 0.00240 0.00119 0.00169
O8 0.00136 -0.00341 0.00184
O9 0.00042 -0.00005 0.00077
O10 0.00022 -0.00035 0.00186
O11 0.00612 -0.00123 -0.00443
O12 0.00087 0.00019 0.00187
O13 -0.00357 0.00101 -0.00289
O14 -0.00471 -0.00134 -0.00384
O15 0.00011 0.00032 0.00236
O16 0.00089 0.00030 0.00070
O17 -0.02945 0.00917 0.00466
O18 -0.00009 0.00174 0.00024
O19 0.00160 -0.00050 0.00265
O20 0.00128 0.00066 -0.00009
O21 0.00132 0.00010 -0.00145
O22 -0.21470 0.10459 -0.17559
O23 -0.00046 0.00089 0.00096
O24 0.02174 0.01203 0.02039
F1 -0.00384 -0.00023 0.00421
F2 -0.00045 0.00035 0.00057
F3 0.00062 -0.00044 0.00098
F4 0.00801 -0.00601 -0.00422
K1 -0.00277 -0.00191 0.00287
K2 0.00023 0.00009 -0.00072
K3 -0.00005 0.00030 -0.00153
K4 -0.00008 0.00030 -0.00098
K5 0.00015 -0.00005 -0.00165
K6 0.00293 -0.00122 -0.00214
K7 0.00028 0.00040 -0.00163
K8 -0.00063 0.00044 -0.00314
K9 -0.00158 0.00180 0.00221
K10 0.00221 0.00040 0.00313
K11 -0.00262 0.00001 0.00273
K12 -0.00307 -0.00166 0.00117
Ca1 0.00784 -0.00189 0.00265
Ca2 -0.00120 -0.00003 -0.00225
Se1 -0.00659 -0.00628 0.00153
Se2 -0.00133 0.00088 -0.00351
Se3 -0.00166 -0.00091 -0.00258
Se4 -0.00175 -0.00189 -0.00112
Se5 0.00440 -0.00299 0.00551
Se6 0.20537 -0.10968 0.14273
Se7 -0.00446 -0.00178 -0.00081
Se8 0.00158 -0.00243 -0.00036
Pb1 -0.00019 -0.00043 -0.00356
Pb2 0.00355 0.00441 -0.00212

O22 moved by -0.01500 -0.00003 0.00000; energy -106690.071303
O1 0.00080 -0.00066 0.00036
O2 -0.00084 0.00041 -0.00250
O3 0.00096 -0.00026 0.00091
O4 -0.00318 -0.00002 -0.00401
O5 0.00160 -0.00014 -0.00206
O6 -0.00766 -0.00547 -0.00666
O7 0.00146 0.00036 0.00039
O8 -0.00452 0.00434 -0.00433
O9 0.00206 0.00078 -0.00342
O10 -0.00049 0.00129 -0.00138
O11 -0.00610 -0.00031 0.00348
O12 0.00021 -0.00029 -0.00025
O13 0.00333 0.00087 0.00211
O14 0.00401 0.00133 0.00527
O15 0.00145 0.00009 -0.00159
O16 -0.00126 0.00096 0.00053
O17 0.02760 -0.01016 -0.00414
O18 0.00031 0.00066 -0.00235
O19 -0.00191 0.00207 -0.00143
O20 -0.00003 0.00224 -0.00142
O21 -0.00116 -0.00033 0.00229
O22 0.20923 -0.10045 0.16585
O23 0.00058 -0.00042 -0.00342
O24 -0.02378 -0.01430 -0.02152
F1 0.00248 0.00011 -0.00004
F2 -0.00021 0.00063 -0.00166
F3 0.00144 -0.00048 -0.00105
F4 -0.00691 0.00657 0.00205
K1 0.00262 0.00166 -0.00297
K2 0.00035 -0.00005 0.00121
K3 -0.00018 0.00001 0.00172
K4 -0.00064 -0.00019 0.00048
K5 0.00019 -0.00021 0.00022
K6 -0.00291 0.00195 0.00227
K7 0.00041 0.00035 0.00025
K8 -0.00029 0.00041 0.00263
K9 0.00122 -0.00337 -0.00239
K10 -0.00284 -0.00121 -0.00321
K11 0.00259 0.00077 -0.00239
K12 0.00217 0.00250 0.00001
Ca1 -0.00693 0.00394 -0.00316
Ca2 -0.00140 0.00004 0.00198
Se1 0.00927 0.00793 0.00288
Se2 -0.00163 0.00050 0.00161
Se3 -0.00174 -0.00171 0.00180
Se4 -0.00018 -0.00152 0.00424
Se5 -0.00532 0.00099 -0.00490
Se6 -0.19536 0.10649 -0.13146
Se7 0.00240 -0.00288 0.00102
Se8 -0.00088 -0.00114 0.00392
Pb1 0.00000 -0.00051 0.00304
Pb2 -0.00039 -0.00412 0.00116

O22 moved by 0.00392 0.01448 0.00003; energy -106690.072236
O1 0.00084 -0.00050 0.00071
O2 -0.00074 0.00035 -0.00224
O3 0.00126 0.00314 -0.00023
O4 -0.00181 0.00003 -0.00185
O5 0.00140 0.00015 -0.00095
O6 -0.00245 -0.00618 -0.00137
O7 0.00181 0.00085 0.00034
O8 -0.00454 0.00513 -0.00444
O9 0.00192 0.00099 -0.00304
O10 -0.00026 0.00076 -0.00045
O11 -0.00161 -0.00197 0.00231
O12 0.00034 -0.00019 0.00055
O13 0.00445 0.01625 0.00147
O14 0.00172 0.00170 0.00365
O15 0.00120 0.00006 -0.00137
O16 0.00020 -0.00015 0.00074
O17 0.00298 -0.00592 -0.01481
O18 0.00025 0.00063 -0.00155
O19 -0.00133 0.00259 -0.00130
O20 0.00000 0.00262 -0.00166
O21 -0.00005 0.00071 0.00024
O22 0.04435 -0.10146 0.07064
O23 0.00040 -0.00022 -0.00231
O24 0.01983 -0.03308 0.01772
F1 0.00051 0.00071 -0.00428
F2 -0.00023 0.00053 -0.00128
F3 0.00123 0.00031 -0.00005
F4 -0.00441 0.00266 0.00149
K1 -0.00373 -0.00157 0.00096
K2 0.00033 -0.00003 0.00093
K3 0.00016 0.00038 0.00123
K4 -0.00066 -0.00105 0.00035
K5 -0.00015 0.00022 0.00037
K6 -0.00010 0.00430 0.00144
K7 0.00032 0.00026 -0.00020
K8 0.00013 0.00104 0.00029
K9 0.00085 -0.00387 -0.00164
K10 -0.00012 -0.00220 -0.00480
K11 0.00254 0.00443 -0.00195
K12 -0.00037 -0.00051 -0.00065
Ca1 -0.00482 0.01746 -0.00921
Ca2 -0.00119 -0.00023 0.00087
Se1 0.00274 0.00392 0.00056
Se2 -0.00165 0.00047 0.00106
Se3 -0.00173 -0.00143 0.00048
Se4 -0.00007 -0.00243 0.00389
Se5 -0.00561 -0.00933 -0.00171
Se6 -0.05427 0.10902 -0.05772
Se7 0.00088 -0.00275 0.00230
Se8 -0.00060 -0.00075 0.00297
Pb1 -0.00012 -0.00087 0.00116
Pb2 -0.00004 -0.00496 0.00227

O22 moved by -0.00392 -0.01448 -0.00003; energy -106690.072260
O1 0.00090 -0.00036 0.00238
O2 0.00009 -0.00088 0.00050
O3 -0.00097 -0.00257 -0.00055
O4 -0.00127 0.00146 -0.00143
O5 0.00092 0.00023 -0.00018
O6 0.00330 0.00404 0.00149
O7 0.00206 0.00070 0.00172
O8 0.00136 -0.00416 0.00193
O9 0.00057 -0.00025 0.00036
O10 -0.00002 0.00019 0.00090
O11 0.00162 0.00045 -0.00321
O12 0.00073 0.00008 0.00104
O13 -0.00463 -0.01413 -0.00221
O14 -0.00233 -0.00169 -0.00209
O15 0.00037 0.00035 0.00211
O16 -0.00059 0.00140 0.00043
O17 -0.00435 0.00483 0.01528
O18 -0.00005 0.00175 -0.00058
O19 0.00100 -0.00100 0.00251
O20 0.00124 0.00030 0.00014
O21 0.00020 -0.00090 0.00061
O22 -0.04242 0.09788 -0.06801
O23 -0.00027 0.00067 -0.00020
O24 -0.02230 0.03087 -0.01947
F1 -0.00187 -0.00079 0.00831
F2 -0.00043 0.00044 0.00017
F3 0.00084 -0.00124 -0.00003
F4 0.00550 -0.00218 -0.00361
K1 0.00349 0.00135 -0.00108
K2 0.00024 0.00007 -0.00043
K3 -0.00038 -0.00007 -0.00102
K4 -0.00006 0.00115 -0.00082
K5 0.00048 -0.00049 -0.00177
K6 0.00015 -0.00356 -0.00134
K7 0.00037 0.00050 -0.00116
K8 -0.00106 -0.00019 -0.00076
K9 -0.00121 0.00229 0.00141
K10 -0.00049 0.00139 0.00464
K11 -0.00217 -0.00358 0.00204
K12 -0.00053 0.00141 0.00182
Ca1 0.00516 -0.01506 0.00821
Ca2 -0.00141 0.00025 -0.00110
Se1 -0.00005 -0.00226 0.00379
Se2 -0.00132 0.00090 -0.00291
Se3 -0.00168 -0.00119 -0.00121
Se4 -0.00186 -0.00100 -0.00073
Se5 0.00460 0.00734 0.00220
Se6 0.05701 -0.10504 0.05814
Se7 -0.00291 -0.00193 -0.00206
Se8 0.00131 -0.00282 0.00066
Pb1 -0.00008 -0.00008 -0.00163
Pb2 0.00318 0.00517 -0.00324

O22 moved by 0.00249 0.00284 0.01452; energy -106690.070974
O1 0.00109 0.00011 0.00425
O2 0.00085 -0.00180 0.00276
O3 0.00208 0.00247 -0.00465
O4 -0.00052 0.00184 0.00264
O5 0.00086 0.00099 0.00324
O6 0.00909 0.00209 0.00518
O7 0.00201 0.00100 0.00221
O8 0.00116 -0.00310 0.00137
O9 -0.00024 -0.00013 0.00208
O10 0.00075 -0.00154 0.00376
O11 0.00123 -0.00017 -0.00521
O12 0.00086 0.00073 0.00396
O13 -0.00182 0.00085 -0.00518
O14 -0.00457 -0.00055 -0.00767
O15 -0.00038 0.00051 0.00483
O16 0.00102 -0.00012 0.00317
O17 0.00238 -0.02481 0.03843
O18 -0.00013 0.00203 0.00179
O19 0.00180 -0.00004 0.00105
O20 0.00082 0.00063 0.00089
O21 -0.00009 -0.00036 -0.00123
O22 -0.18654 0.11032 -0.25521
O23 -0.00108 0.00128 0.00370
O24 0.02671 0.00402 0.01116
F1 -0.00229 -0.00487 0.00905
F2 -0.00069 0.00019 0.00178
F3 0.00083 -0.00198 0.00220
F4 0.00284 -0.00037 -0.00747
K1 0.00165 0.00135 0.00365
K2 0.00023 0.00011 -0.00166
K3 -0.00046 0.00059 -0.00273
K4 -0.00023 0.00061 -0.00147
K5 0.00078 0.00042 -0.00342
K6 0.00049 -0.00049 0.00139
K7 0.00026 0.00048 -0.00261
K8 -0.00140 0.00014 -0.00395
K9 -0.00053 -0.00023 0.00326
K10 0.00110 -0.00337 0.00040
K11 -0.00286 0.00082 0.00650
K12 -0.00216 -0.00196 0.00149
Ca1 0.00317 -0.00295 0.01355
Ca2 -0.00120 0.00020 -0.00493
Se1 -0.00587 -0.00509 0.00096
Se2 -0.00126 0.00091 -0.00651
Se3 -0.00187 -0.00058 -0.00561
Se4 -0.00084 -0.00238 -0.00182
Se5 0.00166 -0.00329 0.01048
Se6 0.14880 -0.08108 0.18470
Se7 -0.00263 -0.00187 -0.00152
Se8 0.00194 -0.00207 -0.00391
Pb1 -0.00019 -0.00079 -0.00684
Pb2 0.00336 0.01130 -0.00229

O22 moved by -0.00249 -0.00284 -0.01452; energy -106690.071004
O1 0.00066 -0.00097 -0.00114
O2 -0.00150 0.00127 -0.00448
O3 -0.00185 -0.00189 0.00393
O4 -0.00254 -0.00035 -0.00589
O5 0.00145 -0.00062 -0.00436
O6 -0.00828 -0.00415 -0.00507
O7 0.00186 0.00055 -0.00012
O8 -0.00432 0.00401 -0.00383
O9 0.00272 0.00086 -0.00474
O10 -0.00103 0.00249 -0.00330
O11 -0.00121 -0.00135 0.00434
O12 0.00022 -0.00085 -0.00237
O13 0.00156 0.00103 0.00443
O14 0.00389 0.00057 0.00908
O15 0.00194 -0.00010 -0.00406
O16 -0.00141 0.00138 -0.00200
O17 -0.00362 0.02268 -0.03655
O18 0.00034 0.00037 -0.00391
O19 -0.00209 0.00163 0.00014
O20 0.00042 0.00230 -0.00242
O21 0.00024 0.00016 0.00202
O22 0.17583 -0.10372 0.24667
O23 0.00120 -0.00081 -0.00619
O24 -0.02846 -0.00645 -0.01274
F1 0.00092 0.00486 -0.00501
F2 0.00003 0.00078 -0.00288
F3 0.00124 0.00101 -0.00228
F4 -0.00164 0.00079 0.00532
K1 -0.00184 -0.00160 -0.00379
K2 0.00034 -0.00006 0.00216
K3 0.00024 -0.00029 0.00293
K4 -0.00048 -0.00050 0.00097
K5 -0.00046 -0.00069 0.00200
K6 -0.00032 0.00100 -0.00170
K7 0.00042 0.00028 0.00124
K8 0.00046 0.00070 0.00345
K9 0.00017 -0.00134 -0.00348
K10 -0.00170 0.00256 -0.00045
K11 0.00326 0.00001 -0.00641
K12 0.00124 0.00283 -0.00029
Ca1 -0.00237 0.00507 -0.01395
Ca2 -0.00138 -0.00018 0.00467
Se1 0.00856 0.00674 0.00335
Se2 -0.00170 0.00046 0.00463
Se3 -0.00153 -0.00204 0.00486
Se4 -0.00110 -0.00102 0.00492
Se5 -0.00251 0.00129 -0.00993
Se6 -0.13502 0.07670 -0.17485
Se7 0.00057 -0.00282 0.00179
Se8 -0.00121 -0.00153 0.00753
Pb1 -0.00001 -0.00014 0.00634
Pb2 -0.00019 -0.01087 0.00140

O23 moved by 0.01500 0.00003 0.00000; energy -106690.071397
O1 0.00129 -0.00009 0.00281
O2 0.00146 -0.00135 -0.00039
O3 0.00064 0.00028 -0.00171
O4 -0.00151 0.00213 0.00292
O5 0.00693 -0.00292 -0.00560
O6 0.00102 -0.00062 -0.00050
O7 0.00136 0.00049 -0.00006
O8 -0.00225 0.00107 -0.00245
O9 -0.00029 -0.00123 -0.00245
O10 0.00530 -0.00339 -0.00039
O11 0.00052 -0.00111 -0.00053
O12 0.00008 -0.00313 -0.00536
O13 -0.00019 0.00101 -0.00107
O14 -0.00102 0.00010 -0.00112
O15 0.00421 0.00048 0.00164
O16 -0.02408 0.01260 0.00703
O17 0.00163 -0.00106 -0.00193
O18 0.02888 0.01725 -0.01378
O19 0.00160 0.00165 0.00144
O20 0.00001 0.00293 0.00048
O21 -0.00068 0.00038 0.00158
O22 0.00011 -0.00016 -0.00045
O23 -0.19938 0.00511 0.16985
O24 -0.00115 -0.00090 -0.00076
F1 -0.00060 -0.00009 0.00120
F2 -0.00107 0.00273 0.00009
F3 0.00304 -0.00103 0.00126
F4 0.00064 0.00040 -0.00192
K1 -0.00010 -0.00026 0.00061
K2 0.00217 -0.00151 0.00016
K3 -0.00041 0.00046 0.00067
K4 -0.00066 -0.00025 0.00058
K5 0.00059 -0.00009 0.00012
K6 0.00025 0.00052 0.00146
K7 0.00241 0.00349 -0.00252
K8 -0.00582 0.00174 -0.00375
K9 -0.00024 -0.00076 0.00035
K10 -0.00078 -0.00132 0.00155
K11 0.00048 0.00074 0.00119
K12 -0.00018 0.00023 0.00039
Ca1 0.00049 0.00041 0.00146
Ca2 -0.00568 -0.00604 -0.00568
Se1 -0.00113 0.00120 0.00220
Se2 -0.00397 0.00294 -0.00149
Se3 -0.00715 0.00409 0.00707
Se4 -0.00002 -0.00181 0.00329
Se5 -0.00013 -0.00109 0.00194
Se6 0.00098 0.00042 0.00174
Se7 -0.00036 -0.00370 -0.00246
Se8 0.17892 -0.03650 -0.16124
Pb1 0.01501 0.00293 0.00267
Pb2 -0.00115 0.00267 -0.00020

O23 moved by -0.01500 -0.00003 0.00000; energy -106690.071426
O1 0.00043 -0.00076 0.00030
O2 -0.00211 0.00081 -0.00133
O3 -0.00037 0.00031 0.00095
O4 -0.00156 -0.00064 -0.00621
O5 -0.00471 0.00335 0.00458
O6 -0.00013 -0.00145 0.00066
O7 0.00252 0.00107 0.00215
O8 -0.00090 -0.00015 -0.00003
O9 0.00279 0.00197 -0.00024
O10 -0.00564 0.00438 0.00092
O11 -0.00047 -0.00042 -0.00041
O12 0.00101 0.00307 0.00705
O13 -0.00006 0.00095 0.00030
O14 0.00033 -0.00011 0.00256
O15 -0.00269 -0.00010 -0.00086
O16 0.02348 -0.01120 -0.00559
O17 -0.00316 -0.00023 0.00257
O18 -0.02785 -0.01456 0.01088
O19 -0.00191 -0.00007 -0.00024
O20 0.00123 -0.00002 -0.00200
O21 0.00083 -0.00058 -0.00078
O22 0.00114 -0.00113 0.00192
O23 0.19338 -0.00456 -0.16162
O24 -0.00145 -0.00139 -0.00112
F1 -0.00079 0.00001 0.00291
F2 0.00040 -0.00178 -0.00118
F3 -0.00096 0.00012 -0.00134
F4 0.00051 0.00007 -0.00025
K1 -0.00011 0.00001 -0.00072
K2 -0.00162 0.00151 0.00036
K3 0.00019 -0.00015 -0.00047
K4 -0.00005 0.00036 -0.00108
K5 -0.00027 -0.00017 -0.00154
K6 -0.00022 0.00023 -0.00130
K7 -0.00175 -0.00271 0.00115
K8 0.00468 -0.00088 0.00313
K9 -0.00013 -0.00080 -0.00055
K10 0.00020 0.00048 -0.00164
K11 -0.00005 0.00009 -0.00110
K12 -0.00076 0.00065 0.00079
Ca1 0.00051 0.00125 -0.00173
Ca2 0.00313 0.00600 0.00537
Se1 0.00379 0.00042 0.00217
Se2 0.00110 -0.00157 -0.00040
Se3 0.00383 -0.00677 -0.00800
Se4 -0.00193 -0.00161 -0.00016
Se5 -0.00077 -0.00093 -0.00135
Se6 0.00195 0.00243 -0.00106
Se7 -0.00171 -0.00096 0.00271
Se8 -0.17262 0.03221 0.15426
Pb1 -0.01500 -0.00371 -0.00267
Pb2 0.00432 -0.00232 -0.00076

O23 moved by 0.00392 0.01448 0.00003; energy -106690.072417
O1 -0.00096 0.00127 0.00118
O2 -0.00020 0.00109 -0.00209
O3 -0.00006 0.00025 0.00030
O4 -0.00115 0.00210 0.00372
O5 0.00443 -0.00115 -0.00093
O6 0.00102 -0.00027 0.00048
O7 0.00122 0.00031 0.00023
O8 -0.00163 0.00042 -0.00121
O9 -0.00076 -0.00313 -0.00145
O10 -0.00095 -0.00020 0.00116
O11 -0.00044 -0.00087 0.00102
O12 -0.00070 -0.00157 0.00216
O13 0.00011 0.00138 -0.00018
O14 0.00017 0.00025 0.00256
O15 0.00196 0.00123 0.00030
O16 0.00765 -0.01224 -0.01706
O17 -0.00229 -0.00132 0.00276
O18 0.02612 -0.01047 -0.02559
O19 -0.00016 0.00225 0.00126
O20 0.00060 0.00465 -0.00130
O21 -0.00042 0.00083 0.00160
O22 0.00113 -0.00114 0.00150
O23 -0.04561 -0.05230 0.03336
O24 -0.00185 -0.00186 -0.00094
F1 -0.00071 0.00016 0.00215
F2 0.00026 0.00350 -0.00022
F3 0.00123 0.00128 -0.00112
F4 0.00058 0.00044 -0.00120
K1 0.00002 -0.00036 -0.00023
K2 0.00179 0.00530 -0.00099
K3 -0.00017 -0.00074 0.00045
K4 -0.00053 0.00048 -0.00014
K5 0.00018 -0.00146 -0.00067
K6 0.00015 0.00040 -0.00042
K7 0.00106 -0.00196 -0.00037
K8 -0.00112 0.00381 -0.00031
K9 -0.00013 -0.00081 -0.00053
K10 -0.00051 -0.00095 0.00077
K11 0.00004 0.00094 -0.00047
K12 -0.00003 -0.00034 0.00127
Ca1 0.00016 0.00062 -0.00054
Ca2 -0.00250 -0.00615 -0.00071
Se1 -0.00042 0.00088 -0.00040
Se2 -0.00027 0.00055 0.00084
Se3 -0.00148 0.00344 0.00112
Se4 -0.00014 -0.00115 0.00139
Se5 -0.00096 -0.00110 -0.00092
Se6 0.00201 0.00255 -0.00113
Se7 -0.00062 -0.00552 -0.00060
Se8 0.00838 0.06370 0.00788
Pb1 0.00360 0.00563 -0.00486
Pb2 0.00292 -0.00263 -0.00293

O23 moved by -0.00392 -0.01448 -0.00003; energy -106690.072405
O1 0.00273 -0.00215 0.00192
O2 -0.00047 -0.00161 0.00037
O3 0.00031 0.00035 -0.00103
O4 -0.00192 -0.00060 -0.00697
O5 -0.00214 0.00156 -0.00013
O6 -0.00012 -0.00180 -0.00031
O7 0.00265 0.00125 0.00188
O8 -0.00151 0.00048 -0.00123
O9 0.00323 0.00384 -0.00116
O10 0.00066 0.00116 -0.00072
O11 0.00048 -0.00065 -0.00193
O12 0.00179 0.00148 -0.00055
O13 -0.00035 0.00058 -0.00058
O14 -0.00085 -0.00026 -0.00108
O15 -0.00042 -0.00080 0.00042
O16 -0.00803 0.01322 0.01828
O17 0.00073 0.00005 -0.00206
O18 -0.02534 0.01273 0.02311
O19 -0.00019 -0.00069 -0.00008
O20 0.00065 -0.00175 -0.00026
O21 0.00060 -0.00104 -0.00081
O22 0.00013 -0.00016 -0.00001
O23 0.04680 0.05344 -0.03764
O24 -0.00074 -0.00042 -0.00091
F1 -0.00067 -0.00024 0.00198
F2 -0.00089 -0.00256 -0.00088
F3 0.00083 -0.00223 0.00102
F4 0.00056 0.00003 -0.00095
K1 -0.00023 0.00010 0.00010
K2 -0.00141 -0.00583 0.00179
K3 -0.00006 0.00105 -0.00027
K4 -0.00018 -0.00036 -0.00037
K5 0.00016 0.00120 -0.00077
K6 -0.00012 0.00035 0.00057
K7 -0.00040 0.00293 -0.00099
K8 0.00019 -0.00298 -0.00016
K9 -0.00024 -0.00075 0.00031
K10 -0.00007 0.00013 -0.00089
K11 0.00039 -0.00011 0.00053
K12 -0.00090 0.00123 -0.00010
Ca1 0.00084 0.00106 0.00023
Ca2 -0.00008 0.00624 0.00052
Se1 0.00307 0.00074 0.00472
Se2 -0.00270 0.00078 -0.00269
Se3 -0.00186 -0.00617 -0.00195
Se4 -0.00180 -0.00227 0.00168
Se5 0.00005 -0.00091 0.00147
Se6 0.00091 0.00030 0.00175
Se7 -0.00146 0.00084 0.00090
Se8 -0.00912 -0.06707 -0.00249
Pb1 -0.00379 -0.00659 0.00440
Pb2 0.00029 0.00293 0.00198

O23 moved by 0.00249 0.00284 0.01452; energy -106690.071193
O1 0.00053 -0.00180 -0.00267
O2 -0.00214 0.00089 -0.00452
O3 -0.00182 0.00035 0.00403
O4 0.00068 0.00357 0.01571
O5 0.00767 0.00121 0.00258
O6 0.00207 0.00141 0.00310
O7 0.00086 -0.00023 0.00248
O8 0.00026 -0.00178 0.00324
O9 -0.00175 -0.00379 0.00428
O10 -0.00348 0.00678 -0.00709
O11 -0.00230 -0.00027 0.00695
O12 -0.00347 0.00236 0.00675
O13 0.00013 0.00100 0.00211
O14 0.00203 -0.00061 0.00626
O15 0.00267 0.00007 -0.00713
O16 -0.00577 -0.01273 0.03882
O17 -0.00461 0.00096 0.00601
O18 -0.00849 -0.02264 -0.02464
O19 -0.00078 0.00126 0.00100
O20 -0.00014 0.00266 -0.00396
O21 -0.00028 0.00111 0.00154
O22 0.00279 -0.00233 0.00566
O23 0.12319 -0.01694 -0.24810
O24 -0.00036 -0.00044 0.00181
F1 -0.00100 0.00029 0.00425
F2 0.00040 0.00350 -0.00528
F3 0.00134 -0.00129 -0.00267
F4 0.00011 -0.00044 0.00312
K1 0.00018 -0.00039 -0.00284
K2 0.00051 0.00057 0.00455
K3 -0.00066 -0.00107 0.00006
K4 -0.00073 0.00131 -0.00197
K5 0.00075 -0.00209 -0.00124
K6 0.00038 0.00011 -0.00324
K7 0.00005 -0.00053 0.00529
K8 -0.00112 0.00033 0.00430
K9 0.00005 -0.00044 -0.00281
K10 0.00153 0.00143 -0.00250
K11 -0.00025 -0.00116 -0.00494
K12 -0.00236 0.00346 -0.00216
Ca1 -0.00022 0.00155 -0.00646
Ca2 0.00112 0.00287 0.01094
Se1 -0.00318 0.00021 -0.00932
Se2 -0.00242 0.00133 0.00850
Se3 0.00267 -0.00609 0.00698
Se4 0.00136 0.00039 -0.00625
Se5 -0.00101 -0.00072 -0.00601
Se6 0.00125 0.00194 -0.00656
Se7 -0.00106 -0.00577 0.00163
Se8 -0.10869 0.04638 0.21362
Pb1 -0.00084 -0.00185 -0.01165
Pb2 0.00436 -0.00385 -0.00159

O23 moved by -0.00249 -0.00284 -0.01452; energy -106690.071184
O1 0.00118 0.00093 0.00575
O2 0.00148 -0.00141 0.00275
O3 0.00207 0.00025 -0.00476
O4 -0.00378 -0.00203 -0.01879
O5 -0.00520 -0.00081 -0.00366
O6 -0.00116 -0.00345 -0.00293
O7 0.00299 0.00177 -0.00041
O8 -0.00340 0.00268 -0.00568
O9 0.00419 0.00446 -0.00688
O10 0.00322 -0.00576 0.00743
O11 0.00233 -0.00125 -0.00783
O12 0.00445 -0.00239 -0.00499
O13 -0.00037 0.00096 -0.00286
O14 -0.00270 0.00061 -0.00476
O15 -0.00105 0.00034 0.00787
O16 0.00590 0.01433 -0.03886
O17 0.00308 -0.00225 -0.00529
O18 0.00845 0.02516 0.02284
O19 0.00049 0.00035 0.00023
O20 0.00139 0.00025 0.00246
O21 0.00042 -0.00131 -0.00069
O22 -0.00152 0.00103 -0.00416
O23 -0.13441 0.01714 0.25660
O24 -0.00224 -0.00185 -0.00366
F1 -0.00038 -0.00037 -0.00014
F2 -0.00106 -0.00247 0.00412
F3 0.00072 0.00032 0.00261
F4 0.00104 0.00092 -0.00528
K1 -0.00039 0.00012 0.00272
K2 0.00005 -0.00055 -0.00400
K3 0.00042 0.00136 0.00016
K4 0.00001 -0.00118 0.00147
K5 -0.00041 0.00180 -0.00017
K6 -0.00035 0.00064 0.00339
K7 0.00063 0.00134 -0.00663
K8 0.00004 0.00051 -0.00490
K9 -0.00042 -0.00112 0.00259
K10 -0.00214 -0.00227 0.00235
K11 0.00068 0.00201 0.00502
K12 0.00145 -0.00260 0.00332
Ca1 0.00120 0.00012 0.00616
Ca2 -0.00368 -0.00281 -0.01111
Se1 0.00579 0.00141 0.01359
Se2 -0.00054 0.00008 -0.01032
Se3 -0.00612 0.00337 -0.00759
Se4 -0.00325 -0.00378 0.00931
Se5 0.00009 -0.00129 0.00654
Se6 0.00168 0.00090 0.00716
Se7 -0.00101 0.00106 -0.00145
Se8 0.12021 -0.05048 -0.22083
Pb1 0.00111 0.00104 0.01155
Pb2 -0.00120 0.00422 0.00060

O24 moved by 0.01500 0.00003 0.00000; energy -106690.071177
O1 0.00096 -0.00056 0.00073
O2 -0.00044 -0.00021 -0.00107
O3 -0.00029 0.00125 0.00002
O4 -0.00163 0.00091 -0.00256
O5 0.00130 0.00022 -0.00032
O6 0.00303 -0.00024 0.00073
O7 0.00207 0.00113 0.00078
O8 -0.00110 0.00019 -0.00118
O9 0.00127 0.00033 -0.00130
O10 -0.00010 0.00051 0.00047
O11 0.00137 -0.00330 -0.00480
O12 0.00048 0.00000 0.00106
O13 -0.00073 -0.00038 0.00019
O14 -0.00119 0.00231 0.00150
O15 0.00021 -0.00037 -0.00050
O16 0.00542 -0.00153 0.00570
O17 0.02566 0.03280 -0.01556
O18 0.00198 0.00176 -0.00066
O19 -0.00177 0.00269 0.00060
O20 0.00127 0.00055 -0.00077
O21 0.00119 -0.00185 0.00110
O22 0.02316 0.01458 0.02198
O23 0.00021 -0.00039 -0.00017
O24 -0.22471 -0.20887 -0.06176
F1 -0.00129 -0.00070 0.00279
F2 -0.00028 0.00056 -0.00050
F3 -0.00030 0.00281 0.00028
F4 0.00625 0.00183 -0.00323
K1 0.00211 -0.00135 0.00278
K2 0.00030 0.00013 0.00017
K3 -0.00026 0.00014 0.00002
K4 -0.00034 0.00009 -0.00033
K5 0.00038 -0.00013 -0.00069
K6 0.00089 -0.00028 -0.00146
K7 0.00052 -0.00007 -0.00109
K8 0.00256 0.00096 -0.00189
K9 -0.00002 -0.00129 0.00028
K10 -0.00014 0.00058 0.00063
K11 -0.00333 0.00107 0.00007
K12 0.00890 0.01093 0.00513
Ca1 -0.00422 0.00660 -0.00243
Ca2 -0.00177 -0.00071 0.00023
Se1 -0.00183 -0.00080 0.00458
Se2 -0.00151 0.00108 -0.00026
Se3 -0.00171 -0.00126 -0.00079
Se4 -0.00102 -0.00213 0.00154
Se5 -0.00010 -0.00178 0.00002
Se6 0.16046 0.15060 0.04848
Se7 -0.00057 0.00025 0.00008
Se8 -0.00342 0.00099 -0.00097
Pb1 -0.00014 -0.00037 -0.00043
Pb2 0.00233 -0.00927 0.00274

O24 moved by -0.01500 -0.00003 0.00000; energy -106690.071186
O1 0.00079 -0.00030 0.00239
O2 -0.00020 -0.00032 -0.00064
O3 0.00056 -0.00066 -0.00077
O4 -0.00144 0.00059 -0.00071
O5 0.00102 0.00015 -0.00079
O6 -0.00214 -0.00183 -0.00059
O7 0.00180 0.00042 0.00130
O8 -0.00204 0.00072 -0.00128
O9 0.00120 0.00040 -0.00134
O10 -0.00017 0.00043 0.00000
O11 -0.00136 0.00176 0.00386
O12 0.00060 -0.00012 0.00054
O13 0.00051 0.00230 -0.00094
O14 0.00051 -0.00230 -0.00008
O15 0.00135 0.00079 0.00127
O16 -0.00575 0.00278 -0.00445
O17 -0.02771 -0.03508 0.01656
O18 -0.00174 0.00064 -0.00145
O19 0.00147 -0.00108 0.00059
O20 -0.00002 0.00236 -0.00074
O21 -0.00104 0.00163 -0.00027
O22 -0.02235 -0.01655 -0.02116
O23 -0.00010 0.00085 -0.00230
O24 0.22825 0.21867 0.06351
F1 -0.00009 0.00062 0.00132
F2 -0.00038 0.00041 -0.00060
F3 0.00235 -0.00379 -0.00035
F4 -0.00504 -0.00132 0.00103
K1 -0.00229 0.00111 -0.00290
K2 0.00028 -0.00008 0.00032
K3 0.00004 0.00017 0.00017
K4 -0.00038 0.00002 -0.00017
K5 -0.00004 -0.00014 -0.00074
K6 -0.00086 0.00104 0.00161
K7 0.00017 0.00083 -0.00028
K8 -0.00347 -0.00011 0.00142
K9 -0.00033 -0.00029 -0.00048
K10 -0.00061 -0.00133 -0.00069
K11 0.00420 -0.00040 -0.00003
K12 -0.00962 -0.00958 -0.00374
Ca1 0.00517 -0.00496 0.00217
Ca2 -0.00083 0.00073 -0.00050
Se1 0.00448 0.00245 -0.00022
Se2 -0.00146 0.00030 -0.00163
Se3 -0.00170 -0.00136 0.00003
Se4 -0.00091 -0.00129 0.00157
Se5 -0.00081 -0.00021 0.00055
Se6 -0.16323 -0.15861 -0.05131
Se7 -0.00146 -0.00492 0.00014
Se8 0.00410 -0.00457 0.00453
Pb1 -0.00006 -0.00057 -0.00009
Pb2 0.00080 0.00964 -0.00368

O24 moved by 0.00392 0.01448 0.00003; energy -106690.069790
O1 0.00105 -0.00013 0.00102
O2 -0.00041 -0.00018 -0.00103
O3 0.00158 0.00290 -0.00068
O4 -0.00107 0.00075 -0.00050
O5 0.00107 0.00030 0.00016
O6 0.00216 -0.00211 0.00085
O7 0.00231 0.00155 0.00055
O8 -0.00106 0.00036 -0.00107
O9 0.00133 0.00046 -0.00128
O10 0.00006 0.00003 0.00111
O11 -0.00206 -0.00231 0.00079
O12 0.00065 0.00002 0.00129
O13 -0.00175 0.00830 -0.00334
O14 0.00270 0.00844 0.00191
O15 0.00036 -0.00033 -0.00070
O16 0.00485 -0.00391 0.00482
O17 0.02924 0.00593 -0.02805
O18 0.00091 0.00046 -0.00030
O19 -0.00158 0.00553 -0.00051
O20 0.00032 0.00301 -0.00116
O21 0.00073 0.00057 -0.00013
O22 0.01932 -0.03161 0.01623
O23 0.00033 -0.00071 -0.00014
O24 -0.25566 -0.35176 -0.09200
F1 -0.00175 -0.00110 0.00247
F2 -0.00039 0.00054 -0.00020
F3 -0.00021 0.00505 0.00375
F4 0.00708 0.00044 -0.00488
K1 0.00002 0.00024 0.00522
K2 0.00029 0.00007 0.00020
K3 -0.00019 0.00024 -0.00015
K4 -0.00022 -0.00016 -0.00008
K5 0.00031 0.00009 -0.00067
K6 0.00044 -0.00006 -0.00265
K7 0.00012 -0.00021 -0.00163
K8 0.00143 0.00406 -0.00308
K9 0.00116 -0.00499 -0.00017
K10 0.00373 -0.00072 -0.00152
K11 -0.00627 0.00519 0.00071
K12 0.01264 0.01712 0.00796
Ca1 -0.00208 0.00803 -0.00011
Ca2 -0.00069 -0.00116 -0.00157
Se1 0.00022 0.00090 0.00109
Se2 -0.00172 0.00084 -0.00032
Se3 -0.00181 -0.00095 -0.00136
Se4 -0.00139 -0.00278 0.00141
Se5 -0.00561 -0.00820 -0.00120
Se6 0.19188 0.34731 0.09207
Se7 0.00003 -0.00263 0.00252
Se8 -0.00273 0.00201 0.00006
Pb1 -0.00020 -0.00059 -0.00128
Pb2 0.00053 -0.01411 0.00559

O24 moved by -0.00392 -0.01448 -0.00003; energy -106690.069694
O1 0.00069 -0.00073 0.00210
O2 -0.00024 -0.00036 -0.00069
O3 -0.00132 -0.00232 -0.00011
O4 -0.00199 0.00075 -0.00273
O5 0.00124 0.00007 -0.00127
O6 -0.00129 0.00001 -0.00069
O7 0.00155 0.00000 0.00153
O8 -0.00210 0.00056 -0.00142
O9 0.00115 0.00028 -0.00138
O10 -0.00033 0.00090 -0.00064
O11 0.00206 0.00085 -0.00161
O12 0.00043 -0.00014 0.00032
O13 0.00146 -0.00634 0.00254
O14 -0.00344 -0.00849 -0.00046
O15 0.00121 0.00075 0.00147
O16 -0.00528 0.00514 -0.00365
O17 -0.03132 -0.00725 0.02921
O18 -0.00070 0.00194 -0.00182
O19 0.00132 -0.00387 0.00175
O20 0.00093 -0.00008 -0.00035
O21 -0.00059 -0.00074 0.00094
O22 -0.01818 0.03108 -0.01498
O23 -0.00023 0.00118 -0.00233
O24 0.27450 0.37266 0.09871
F1 0.00037 0.00101 0.00163
F2 -0.00027 0.00044 -0.00090
F3 0.00226 -0.00601 -0.00378
F4 -0.00589 0.00001 0.00269
K1 -0.00020 -0.00039 -0.00543
K2 0.00028 -0.00003 0.00029
K3 -0.00003 0.00007 0.00035
K4 -0.00049 0.00027 -0.00041
K5 0.00002 -0.00035 -0.00075
K6 -0.00041 0.00080 0.00284
K7 0.00056 0.00097 0.00025
K8 -0.00237 -0.00318 0.00267
K9 -0.00158 0.00341 -0.00003
K10 -0.00439 -0.00003 0.00143
K11 0.00683 -0.00432 -0.00061
K12 -0.01259 -0.01497 -0.00617
Ca1 0.00308 -0.00634 -0.00014
Ca2 -0.00190 0.00118 0.00130
Se1 0.00246 0.00076 0.00321
Se2 -0.00125 0.00053 -0.00157
Se3 -0.00160 -0.00167 0.00061
Se4 -0.00054 -0.00064 0.00172
Se5 0.00479 0.00619 0.00184
Se6 -0.21069 -0.36988 -0.10091
Se7 -0.00212 -0.00212 -0.00227
Se8 0.00348 -0.00564 0.00353
Pb1 0.00000 -0.00036 0.00076
Pb2 0.00264 0.01449 -0.00664

O24 moved by 0.00249 0.00284 0.01452; energy -106690.071675
O1 0.00094 -0.00004 0.00237
O2 0.00022 -0.00094 0.00086
O3 0.00089 0.00097 -0.00107
O4 -0.00021 0.00103 0.00241
O5 0.00055 0.00051 0.00174
O6 0.00174 -0.00101 0.00190
O7 0.00177 0.00055 0.00218
O8 -0.00078 -0.00046 0.00004
O9 0.00030 -0.00006 0.00080
O10 0.00039 -0.00062 0.00281
O11 -0.00301 0.00129 0.00274
O12 0.00105 0.00033 0.00231
O13 -0.00010 -0.00052 -0.00193
O14 -0.00069 0.00356 -0.00371
O15 -0.00043 -0.00051 0.00179
O16 0.00557 -0.00196 0.00444
O17 -0.00546 -0.02227 -0.02254
O18 0.00020 0.00118 0.00084
O19 -0.00086 0.00307 -0.00137
O20 0.00050 0.00160 -0.00093
O21 0.00082 -0.00053 -0.00170
O22 0.02679 0.00789 0.01207
O23 0.00031 -0.00010 0.00183
O24 -0.13714 -0.17278 -0.10756
F1 -0.00062 -0.00082 0.00400
F2 -0.00056 0.00041 0.00082
F3 0.00022 0.00375 0.00288
F4 0.00280 -0.00053 -0.00508
K1 0.00112 0.00134 0.00183
K2 0.00019 0.00023 -0.00083
K3 -0.00007 0.00024 -0.00133
K4 -0.00039 0.00021 -0.00127
K5 0.00017 -0.00001 -0.00221
K6 0.00033 -0.00068 -0.00263
K7 0.00002 -0.00018 -0.00204
K8 0.00072 0.00201 -0.00483
K9 0.00055 -0.00255 0.00110
K10 0.00215 -0.00153 0.00292
K11 -0.00324 0.00177 0.00500
K12 0.00745 0.01064 0.00757
Ca1 -0.00298 0.00737 -0.00190
Ca2 -0.00055 -0.00119 -0.00316
Se1 0.00027 0.00054 -0.00194
Se2 -0.00127 0.00105 -0.00343
Se3 -0.00181 -0.00056 -0.00373
Se4 -0.00056 -0.00148 -0.00084
Se5 -0.00033 -0.00261 0.00325
Se6 0.10497 0.16536 0.10598
Se7 -0.00067 -0.00050 0.00237
Se8 -0.00146 0.00147 -0.00202
Pb1 -0.00034 -0.00060 -0.00463
Pb2 0.00056 -0.00332 0.00379

O24 moved by -0.00249 -0.00284 -0.01452; energy -106690.071708
O1 0.00080 -0.00083 0.00074
O2 -0.00087 0.00040 -0.00257
O3 -0.00063 -0.00038 0.00032
O4 -0.00286 0.00047 -0.00565
O5 0.00176 -0.00013 -0.00284
O6 -0.00085 -0.00105 -0.00175
O7 0.00209 0.00101 -0.00009
O8 -0.00236 0.00137 -0.00250
O9 0.00218 0.00079 -0.00344
O10 -0.00065 0.00156 -0.00232
O11 0.00307 -0.00284 -0.00370
O12 0.00004 -0.00044 -0.00070
O13 -0.00014 0.00244 0.00117
O14 0.00001 -0.00355 0.00515
O15 0.00198 0.00091 -0.00102
O16 -0.00589 0.00320 -0.00322
O17 0.00396 0.02130 0.02320
O18 0.00001 0.00121 -0.00295
O19 0.00055 -0.00148 0.00257
O20 0.00075 0.00131 -0.00060
O21 -0.00065 0.00032 0.00250
O22 -0.02628 -0.00970 -0.01079
O23 -0.00018 0.00055 -0.00429
O24 0.13952 0.17609 0.10510
F1 -0.00077 0.00074 0.00011
F2 -0.00010 0.00057 -0.00191
F3 0.00183 -0.00462 -0.00293
F4 -0.00165 0.00099 0.00290
K1 -0.00129 -0.00152 -0.00211
K2 0.00038 -0.00018 0.00132
K3 -0.00015 0.00007 0.00152
K4 -0.00032 -0.00010 0.00076
K5 0.00016 -0.00026 0.00078
K6 -0.00030 0.00143 0.00279
K7 0.00066 0.00093 0.00066
K8 -0.00164 -0.00118 0.00454
K9 -0.00092 0.00097 -0.00130
K10 -0.00277 0.00071 -0.00299
K11 0.00366 -0.00091 -0.00488
K12 -0.00805 -0.00931 -0.00631
Ca1 0.00397 -0.00571 0.00161
Ca2 -0.00204 0.00118 0.00289
Se1 0.00239 0.00107 0.00628
Se2 -0.00169 0.00033 0.00154
Se3 -0.00160 -0.00206 0.00293
Se4 -0.00137 -0.00194 0.00394
Se5 -0.00057 0.00062 -0.00268
Se6 -0.10672 -0.16838 -0.10475
Se7 -0.00141 -0.00415 -0.00210
Se8 0.00216 -0.00501 0.00561
Pb1 0.00014 -0.00034 0.00409
Pb2 0.00263 0.00357 -0.00469

F1 moved by 0.01500 0.00003 0.00000; energy -106690.072370
O1 0.00041 -0.00095 0.00168
O2 -0.00201 0.00068 -0.00176
O3 -0.00058 0.00140 0.00092
O4 0.00195 -0.00082 0.00036
O5 0.00087 0.00118 -0.00003
O6 0.01086 0.00811 -0.00050
O7 0.00757 0.00601 0.00135
O8 0.00582 -0.00663 0.00121
O9 0.00193 -0.00007 -0.00043
O10 -0.00045 0.00095 0.00034
O11 0.00303 -0.00117 -0.00130
O12 -0.00041 -0.00153 0.00029
O13 -0.00336 -0.00076 -0.00041
O14 -0.00049 -0.00010 0.00084
O15 0.00084 0.00020 -0.00009
O16 -0.00029 0.00079 0.00021
O17 -0.00069 -0.00051 -0.00022
O18 0.00007 0.00112 -0.00127
O19 -0.00019 0.00074 0.00036
O20 0.00058 0.00163 -0.00111
O21 0.00009 -0.00012 0.00017
O22 -0.00253 0.00146 -0.00083
O23 0.00015 0.00019 -0.00156
O24 -0.00191 -0.00209 -0.00057
F1 -0.06769 0.00825 0.05139
F2 0.00220 0.00009 -0.00205
F3 0.00108 -0.00047 -0.00028
F4 0.00663 -0.00079 -0.00543
K1 0.00114 0.00027 -0.00039
K2 -0.00015 -0.00031 0.00059
K3 0.00035 0.00009 -0.00225
K4 0.00270 0.00003 -0.00035
K5 0.01297 -0.00357 -0.01490
K6 0.00273 0.00087 -0.00021
K7 0.00050 0.00048 -0.00014
K8 -0.00046 0.00040 -0.00011
K9 -0.00056 -0.00038 0.00005
K10 -0.00004 -0.00033 0.00043
K11 -0.00014 0.00008 0.00039
K12 -0.00077 0.00042 0.00055
Ca1 0.02887 -0.00410 -0.02394
Ca2 -0.00162 0.00001 0.00009
Se1 -0.00459 -0.00475 0.00069
Se2 -0.00078 0.00094 -0.00034
Se3 -0.00045 -0.00166 -0.00040
Se4 -0.00733 -0.00317 -0.00338
Se5 0.00102 -0.00068 -0.00112
Se6 0.00267 0.00216 0.00096
Se7 -0.00100 -0.00241 0.00057
Se8 0.00041 -0.00185 0.00229
Pb1 -0.00050 0.00071 -0.00029
Pb2 0.00157 0.00002 -0.00011

F1 moved by -0.01500 -0.00003 0.00000; energy -106690.072387
O1 0.00135 0.00010 0.00143
O2 0.00137 -0.00122 0.00008
O3 0.00083 -0.00079 -0.00170
O4 -0.00504 0.00229 -0.00365
O5 0.00145 -0.00081 -0.00106
O6 -0.01009 -0.01032 0.00067
O7 -0.00367 -0.00441 0.00071
O8 -0.00899 0.00762 -0.00368
O9 0.00058 0.00081 -0.00224
O10 0.00018 -0.00002 0.00014
O11 -0.00301 -0.00039 0.00038
O12 0.00147 0.00142 0.00133
O13 0.00313 0.00269 -0.00041
O14 -0.00021 0.00010 0.00060
O15 0.00071 0.00021 0.00088
O16 -0.00009 0.00047 0.00099
O17 -0.00084 -0.00077 0.00087
O18 0.00014 0.00128 -0.00085
O19 -0.00011 0.00085 0.00085
O20 0.00067 0.00128 -0.00041
O21 0.00007 -0.00009 0.00065
O22 0.00380 -0.00273 0.00223
O23 -0.00003 0.00028 -0.00091
O24 -0.00071 -0.00021 -0.00130
F1 0.06703 -0.00859 -0.04856
F2 -0.00285 0.00087 0.00093
F3 0.00099 -0.00047 0.00021
F4 -0.00552 0.00128 0.00331
K1 -0.00096 -0.00047 0.00057
K2 0.00072 0.00035 -0.00009
K3 -0.00079 0.00020 0.00228
K4 -0.00342 0.00008 -0.00015
K5 -0.01217 0.00311 0.01268
K6 -0.00268 -0.00013 0.00039
K7 0.00019 0.00028 -0.00123
K8 -0.00047 0.00045 -0.00040
K9 0.00019 -0.00118 -0.00025
K10 -0.00057 -0.00051 -0.00055
K11 0.00057 0.00078 -0.00031
K12 -0.00015 0.00044 0.00063
Ca1 -0.02910 0.00619 0.02564
Ca2 -0.00098 0.00000 -0.00035
Se1 0.00724 0.00646 0.00369
Se2 -0.00220 0.00044 -0.00157
Se3 -0.00295 -0.00096 -0.00039
Se4 0.00539 -0.00028 0.00652
Se5 -0.00191 -0.00131 0.00172
Se6 0.00030 0.00068 -0.00027
Se7 -0.00106 -0.00227 -0.00034
Se8 0.00030 -0.00172 0.00130
Pb1 0.00030 -0.00164 -0.00020
Pb2 0.00160 0.00031 -0.00086

F1 moved by 0.00392 0.01448 0.00003; energy -106690.072604
O1 0.00029 -0.00100 0.00132
O2 -0.00105 -0.00023 -0.00342
O3 0.00173 0.00363 0.00020
O4 -0.00199 0.00204 0.00040
O5 0.00235 0.00326 -0.00031
O6 0.00726 0.00178 -0.00153
O7 0.00495 0.00194 0.00013
O8 -0.00568 0.00263 -0.00093
O9 0.00143 0.00205 -0.00340
O10 0.00014 0.00042 0.00066
O11 -0.00015 0.00034 -0.00184
O12 0.00014 0.00137 0.00251
O13 -0.00032 0.00442 0.00420
O14 0.00057 0.00052 0.00213
O15 0.00095 0.00037 -0.00047
O16 -0.00021 0.00057 0.00053
O17 -0.00033 -0.00004 -0.00148
O18 0.00011 0.00120 -0.00103
O19 -0.00017 0.00092 0.00058
O20 0.00065 0.00135 -0.00074
O21 -0.00005 0.00014 0.00057
O22 -0.00037 0.00072 -0.00463
O23 0.00004 0.00043 -0.00103
O24 -0.00209 -0.00227 -0.00134
F1 -0.01011 -0.03573 0.00744
F2 -0.00015 0.00062 -0.00021
F3 0.00103 -0.00049 0.00005
F4 0.00118 0.00011 -0.00085
K1 0.00015 0.00366 -0.00014
K2 0.00016 0.00008 0.00062
K3 -0.00021 0.00341 -0.00100
K4 0.00041 0.00779 -0.00152
K5 0.00011 0.00209 -0.00054
K6 0.00050 0.00489 -0.00050
K7 0.00037 0.00062 -0.00079
K8 -0.00045 0.00035 -0.00017
K9 -0.00006 -0.00162 -0.00028
K10 -0.00026 0.00000 -0.00029
K11 0.00010 0.00044 0.00043
K12 -0.00050 0.00069 0.00032
Ca1 0.00332 0.00927 -0.00100
Ca2 -0.00137 0.00038 -0.00043
Se1 -0.00017 -0.00392 0.00178
Se2 -0.00032 0.00011 0.00095
Se3 -0.00294 -0.00230 -0.00109
Se4 -0.00135 -0.00515 0.00313
Se5 -0.00263 -0.00492 -0.00151
Se6 0.00377 0.00072 0.00377
Se7 -0.00098 -0.00233 0.00021
Se8 0.00039 -0.00185 0.00189
Pb1 0.00032 -0.00275 -0.00084
Pb2 0.00150 -0.00066 -0.00057

F1 moved by -0.00392 -0.01448 -0.00003; energy -106690.072611
O1 0.00146 0.00014 0.00179
O2 0.00040 -0.00033 0.00171
O3 -0.00149 -0.00305 -0.00090
O4 -0.00108 -0.00052 -0.00367
O5 -0.00002 -0.00286 -0.00085
O6 -0.00644 -0.00380 0.00171
O7 -0.00104 -0.00041 0.00194
O8 0.00254 -0.00178 -0.00151
O9 0.00105 -0.00132 0.00074
O10 -0.00041 0.00054 -0.00021
O11 0.00021 -0.00185 0.00091
O12 0.00096 -0.00148 -0.00093
O13 0.00004 -0.00251 -0.00492
O14 -0.00125 -0.00052 -0.00066
O15 0.00060 0.00004 0.00124
O16 -0.00018 0.00069 0.00065
O17 -0.00119 -0.00123 0.00215
O18 0.00010 0.00120 -0.00108
O19 -0.00014 0.00066 0.00063
O20 0.00060 0.00156 -0.00078
O21 0.00020 -0.00034 0.00025
O22 0.00161 -0.00196 0.00610
O23 0.00008 0.00003 -0.00146
O24 -0.00051 -0.00002 -0.00054
F1 0.00849 0.03556 -0.00304
F2 -0.00053 0.00036 -0.00087
F3 0.00104 -0.00045 -0.00012
F4 0.00003 0.00034 -0.00140
K1 -0.00030 -0.00391 0.00008
K2 0.00042 -0.00002 -0.00013
K3 -0.00005 -0.00311 0.00115
K4 -0.00106 -0.00672 0.00073
K5 0.00010 -0.00233 -0.00075
K6 -0.00042 -0.00503 0.00077
K7 0.00031 0.00014 -0.00059
K8 -0.00048 0.00049 -0.00032
K9 -0.00032 0.00008 0.00007
K10 -0.00034 -0.00084 0.00019
K11 0.00033 0.00040 -0.00033
K12 -0.00042 0.00018 0.00088
Ca1 -0.00209 -0.00763 0.00048
Ca2 -0.00121 -0.00038 0.00017
Se1 0.00283 0.00552 0.00257
Se2 -0.00264 0.00127 -0.00284
Se3 -0.00048 -0.00032 0.00038
Se4 -0.00061 0.00175 -0.00004
Se5 0.00176 0.00292 0.00202
Se6 -0.00084 0.00211 -0.00309
Se7 -0.00108 -0.00235 0.00002
Se8 0.00033 -0.00173 0.00172
Pb1 -0.00051 0.00180 0.00035
Pb2 0.00167 0.00099 -0.00039

F1 moved by 0.00249 0.00284 0.01452; energy -106690.072427
O1 0.00147 -0.00031 0.00378
O2 0.00113 -0.00448 0.00428
O3 0.00206 0.00190 -0.00278
O4 -0.00406 0.00210 -0.00599
O5 0.00182 0.00147 -0.00082
O6 0.00066 -0.00318 -0.00495
O7 0.00110 -0.00162 -0.00208
O8 -0.00451 0.00343 -0.00741
O9 0.00266 -0.00031 -0.00362
O10 0.00017 0.00081 0.00188
O11 0.00198 -0.00175 -0.00320
O12 0.00014 0.00251 0.00176
O13 0.00139 0.01008 0.00480
O14 0.00102 0.00085 0.00358
O15 0.00000 0.00031 0.00448
O16 0.00055 -0.00027 0.00282
O17 -0.00206 -0.00183 0.00432
O18 0.00043 0.00171 0.00039
O19 0.00031 0.00107 0.00193
O20 0.00111 0.00023 0.00138
O21 -0.00049 0.00019 0.00223
O22 0.00213 -0.00706 0.00755
O23 -0.00076 0.00057 0.00105
O24 -0.00082 -0.00125 0.00081
F1 0.03853 -0.01383 -0.06882
F2 -0.00135 0.00151 0.00285
F3 0.00080 -0.00065 0.00172
F4 -0.00281 0.00148 0.00451
K1 0.00070 0.00111 0.00463
K2 0.00056 0.00078 -0.00078
K3 -0.00216 0.00054 0.00081
K4 0.00024 0.00070 0.00398
K5 -0.01128 0.00350 0.01529
K6 0.00032 0.00070 0.00482
K7 0.00041 0.00020 -0.00247
K8 -0.00052 0.00048 -0.00171
K9 -0.00018 -0.00174 0.00011
K10 -0.00027 -0.00058 -0.00206
K11 0.00058 0.00122 -0.00075
K12 -0.00047 0.00023 -0.00114
Ca1 -0.02042 0.00736 0.03439
Ca2 -0.00147 -0.00030 -0.00390
Se1 0.00174 0.00111 0.00750
Se2 -0.00285 0.00235 -0.00625
Se3 -0.00235 -0.00242 -0.00172
Se4 -0.00017 -0.00141 0.00713
Se5 -0.00487 -0.00635 0.00017
Se6 -0.00095 0.00348 -0.00533
Se7 -0.00102 -0.00170 -0.00266
Se8 0.00024 -0.00150 -0.00133
Pb1 0.00014 -0.00211 -0.00015
Pb2 0.00143 0.00069 -0.00505

F1 moved by -0.00249 -0.00284 -0.01452; energy -106690.072375
O1 0.00027 -0.00055 -0.00067
O2 -0.00177 0.00399 -0.00602
O3 -0.00177 -0.00130 0.00196
O4 0.00098 -0.00060 0.00277
O5 0.00049 -0.00111 -0.00026
O6 0.00030 0.00114 0.00509
O7 0.00273 0.00317 0.00418
O8 0.00141 -0.00255 0.00492
O9 -0.00020 0.00104 0.00100
O10 -0.00043 0.00011 -0.00140
O11 -0.00192 0.00024 0.00224
O12 0.00094 -0.00264 -0.00015
O13 -0.00163 -0.00801 -0.00551
O14 -0.00170 -0.00085 -0.00215
O15 0.00156 0.00011 -0.00372
O16 -0.00093 0.00152 -0.00162
O17 0.00054 0.00055 -0.00365
O18 -0.00023 0.00068 -0.00250
O19 -0.00061 0.00052 -0.00073
O20 0.00014 0.00269 -0.00290
O21 0.00064 -0.00039 -0.00141
O22 -0.00089 0.00570 -0.00603
O23 0.00088 -0.00011 -0.00352
O24 -0.00179 -0.00104 -0.00268
F1 -0.03910 0.01357 0.07214
F2 0.00069 -0.00055 -0.00397
F3 0.00126 -0.00030 -0.00179
F4 0.00394 -0.00100 -0.00664
K1 -0.00057 -0.00131 -0.00448
K2 0.00001 -0.00074 0.00127
K3 0.00171 -0.00026 -0.00086
K4 -0.00096 -0.00060 -0.00448
K5 0.01237 -0.00392 -0.01734
K6 -0.00029 0.00004 -0.00465
K7 0.00028 0.00057 0.00110
K8 -0.00041 0.00037 0.00121
K9 -0.00019 0.00017 -0.00030
K10 -0.00034 -0.00026 0.00195
K11 -0.00015 -0.00037 0.00085
K12 -0.00045 0.00064 0.00232
Ca1 0.01971 -0.00540 -0.03334
Ca2 -0.00113 0.00032 0.00364
Se1 0.00090 0.00048 -0.00315
Se2 -0.00010 -0.00099 0.00437
Se3 -0.00104 -0.00018 0.00093
Se4 -0.00176 -0.00200 -0.00405
Se5 0.00392 0.00429 0.00047
Se6 0.00386 -0.00063 0.00599
Se7 -0.00104 -0.00299 0.00289
Se8 0.00047 -0.00207 0.00492
Pb1 -0.00033 0.00120 -0.00040
Pb2 0.00174 -0.00035 0.00410

F2 moved by 0.01500 0.00003 0.00000; energy -106690.072436
O1 0.00914 0.00903 0.00139
O2 0.00462 -0.00392 0.00078
O3 0.00027 0.00026 -0.00071
O4 -0.00264 0.00141 -0.00220
O5 0.00074 -0.00087 0.00014
O6 0.00000 -0.00170 0.00062
O7 0.00064 -0.00015 0.00061
O8 -0.00199 0.00078 -0.00145
O9 0.00155 0.00143 -0.00154
O10 0.00782 -0.00598 0.00168
O11 -0.00005 -0.00079 -0.00072
O12 0.00384 0.00378 0.00175
O13 -0.00016 0.00089 -0.00063
O14 -0.00053 0.00001 0.00015
O15 0.00282 -0.00013 0.00041
O16 -0.00060 0.00113 0.00071
O17 -0.00058 -0.00041 -0.00011
O18 -0.00280 -0.00141 -0.00151
O19 -0.00024 0.00069 0.00058
O20 -0.00235 0.00214 -0.00064
O21 0.00003 -0.00021 0.00048
O22 0.00050 -0.00050 0.00036
O23 -0.00067 0.00102 -0.00049
O24 -0.00126 -0.00122 -0.00117
F1 0.00183 -0.00052 0.00067
F2 -0.05956 0.00769 0.04112
F3 0.00635 -0.00078 -0.00409
F4 0.00062 0.00022 -0.00133
K1 0.00004 -0.00005 0.00049
K2 0.00336 -0.00007 -0.00003
K3 0.00200 0.00010 -0.00078
K4 -0.00066 0.00046 -0.00016
K5 0.01030 -0.00171 -0.01121
K6 -0.00038 0.00006 0.00040
K7 0.00085 -0.00005 -0.00112
K8 -0.00084 0.00084 -0.00015
K9 -0.00020 -0.00079 0.00006
K10 -0.00004 -0.00035 0.00042
K11 0.00024 0.00043 0.00017
K12 -0.00072 0.00042 0.00057
Ca1 0.00017 0.00075 0.00009
Ca2 0.02428 -0.00295 -0.02266
Se1 0.00215 0.00154 0.00268
Se2 -0.00835 -0.00133 -0.00459
Se3 -0.00657 0.00140 -0.00503
Se4 -0.00013 -0.00170 0.00175
Se5 -0.00032 -0.00099 0.00084
Se6 0.00143 0.00143 0.00090
Se7 -0.00100 -0.00215 0.00006
Se8 0.00235 -0.00209 0.00096
Pb1 0.00372 -0.00454 0.00118
Pb2 0.00099 -0.00053 0.00028

F2 moved by -0.01500 -0.00003 0.00000; energy -106690.072449
O1 -0.00734 -0.00978 0.00170
O2 -0.00529 0.00343 -0.00249
O3 0.00000 0.00034 -0.00006
O4 -0.00043 0.00008 -0.00110
O5 0.00153 0.00123 -0.00122
O6 0.00089 -0.00038 -0.00047
O7 0.00326 0.00170 0.00144
O8 -0.00117 0.00014 -0.00105
O9 0.00097 -0.00061 -0.00121
O10 -0.00800 0.00681 -0.00120
O11 0.00011 -0.00073 -0.00024
O12 -0.00276 -0.00396 -0.00011
O13 -0.00009 0.00107 -0.00015
O14 -0.00016 -0.00001 0.00129
O15 -0.00124 0.00056 0.00036
O16 0.00023 0.00011 0.00049
O17 -0.00094 -0.00087 0.00078
O18 0.00298 0.00381 -0.00058
O19 -0.00005 0.00090 0.00062
O20 0.00360 0.00076 -0.00082
O21 0.00012 0.00000 0.00035
O22 0.00075 -0.00079 0.00111
O23 0.00080 -0.00058 -0.00195
O24 -0.00135 -0.00107 -0.00071
F1 -0.00323 0.00045 0.00346
F2 0.05826 -0.00664 -0.04114
F3 -0.00425 -0.00016 0.00397
F4 0.00053 0.00025 -0.00085
K1 -0.00026 -0.00021 -0.00059
K2 -0.00279 0.00011 0.00051
K3 -0.00194 0.00027 0.00120
K4 -0.00006 -0.00036 -0.00034
K5 -0.01037 0.00155 0.01045
K6 0.00041 0.00069 -0.00024
K7 -0.00051 0.00076 -0.00050
K8 -0.00009 0.00002 -0.00035
K9 -0.00017 -0.00077 -0.00025
K10 -0.00056 -0.00049 -0.00053
K11 0.00020 0.00042 -0.00007
K12 -0.00020 0.00044 0.00063
Ca1 0.00084 0.00091 -0.00035
Ca2 -0.02584 0.00270 0.02068
Se1 0.00052 0.00009 0.00171
Se2 0.00538 0.00266 0.00270
Se3 0.00318 -0.00395 0.00419
Se4 -0.00183 -0.00170 0.00143
Se5 -0.00058 -0.00103 -0.00024
Se6 0.00149 0.00142 -0.00022
Se7 -0.00108 -0.00252 0.00017
Se8 -0.00164 -0.00149 0.00261
Pb1 -0.00401 0.00357 -0.00163
Pb2 0.00218 0.00085 -0.00122

F2 moved by 0.00392 0.01448 0.00003; energy -106690.072640
O1 0.00938 0.00702 0.00026
O2 -0.00185 0.00129 0.00003
O3 0.00043 0.00037 -0.00095
O4 -0.00226 -0.00061 -0.00509
O5 -0.00111 -0.00018 -0.00074
O6 -0.00028 -0.00240 0.00022
O7 0.00474 0.00517 0.00363
O8 -0.00166 0.00130 -0.00290
O9 0.00841 0.01267 -0.01130
O10 0.00012 -0.00140 0.00178
O11 0.00024 -0.00088 -0.00152
O12 0.00408 0.00058 0.00098
O13 -0.00023 0.00091 -0.00064
O14 -0.00063 -0.00007 -0.00030
O15 0.00076 0.00201 -0.00072
O16 0.00023 0.00046 0.00165
O17 -0.00061 -0.00009 -0.00007
O18 -0.00058 0.00314 0.00194
O19 -0.00112 0.00065 -0.00011
O20 -0.00051 0.00253 -0.00569
O21 0.00061 0.00022 -0.00099
O22 0.00046 -0.00053 0.00036
O23 0.00204 0.00289 0.00103
O24 -0.00122 -0.00113 -0.00109
F1 -0.00040 0.00006 0.00273
F2 -0.00860 -0.03174 0.00414
F3 0.00206 -0.00061 -0.00064
F4 0.00059 0.00021 -0.00131
K1 -0.00021 -0.00001 0.00000
K2 0.00022 0.00492 -0.00072
K3 -0.00050 0.00227 -0.00178
K4 0.00014 -0.00081 -0.00033
K5 0.00207 0.00133 -0.00322
K6 -0.00014 0.00069 0.00049
K7 0.00190 0.00355 0.00003
K8 -0.00041 -0.00009 -0.00035
K9 -0.00020 -0.00079 0.00039
K10 -0.00025 -0.00001 0.00004
K11 0.00022 0.00025 0.00024
K12 -0.00051 0.00072 0.00065
Ca1 0.00088 0.00061 -0.00004
Ca2 -0.00138 0.00760 0.00145
Se1 0.00300 0.00169 0.00463
Se2 -0.00434 -0.00512 -0.00228
Se3 -0.00311 -0.00274 -0.00377
Se4 -0.00747 -0.00355 0.00665
Se5 -0.00030 -0.00104 0.00124
Se6 0.00131 0.00132 0.00101
Se7 -0.00004 -0.00462 0.00293
Se8 -0.00074 -0.00376 -0.00028
Pb1 -0.00491 -0.00393 0.00727
Pb2 0.00166 -0.00030 0.00103

F2 moved by -0.00392 -0.01448 -0.00003; energy -106690.072630
O1 -0.00755 -0.00789 0.00279
O2 0.00122 -0.00188 -0.00173
O3 -0.00018 0.00023 0.00020
O4 -0.00081 0.00216 0.00185
O5 0.00347 0.00059 -0.00038
O6 0.00118 0.00034 -0.00007
O7 -0.00093 -0.00366 -0.00152
O8 -0.00147 -0.00041 0.00049
O9 -0.00604 -0.01215 0.00886
O10 -0.00046 0.00246 -0.00136
O11 -0.00019 -0.00064 0.00059
O12 -0.00306 -0.00068 0.00061
O13 -0.00002 0.00105 -0.00013
O14 -0.00005 0.00007 0.00176
O15 0.00082 -0.00162 0.00145
O16 -0.00061 0.00082 -0.00047
O17 -0.00092 -0.00119 0.00075
O18 0.00084 -0.00071 -0.00409
O19 0.00083 0.00093 0.00132
O20 0.00179 0.00029 0.00424
O21 -0.00047 -0.00044 0.00183
O22 0.00079 -0.00076 0.00112
O23 -0.00191 -0.00240 -0.00358
O24 -0.00139 -0.00115 -0.00078
F1 -0.00096 -0.00015 0.00135
F2 0.00805 0.03250 -0.00540
F3 -0.00006 -0.00033 0.00065
F4 0.00056 0.00026 -0.00085
K1 0.00000 -0.00024 -0.00011
K2 0.00028 -0.00397 0.00112
K3 0.00036 -0.00192 0.00206
K4 -0.00086 0.00093 -0.00018
K5 -0.00166 -0.00158 0.00172
K6 0.00018 0.00005 -0.00032
K7 -0.00130 -0.00279 -0.00146
K8 -0.00052 0.00092 -0.00014
K9 -0.00017 -0.00077 -0.00060
K10 -0.00035 -0.00083 -0.00016
K11 0.00021 0.00059 -0.00015
K12 -0.00040 0.00014 0.00052
Ca1 0.00011 0.00107 -0.00024
Ca2 -0.00133 -0.00758 -0.00157
Se1 -0.00037 -0.00008 -0.00028
Se2 0.00136 0.00652 0.00038
Se3 -0.00027 0.00005 0.00309
Se4 0.00562 0.00013 -0.00366
Se5 -0.00060 -0.00097 -0.00067
Se6 0.00161 0.00152 -0.00036
Se7 -0.00204 -0.00001 -0.00272
Se8 0.00142 0.00017 0.00393
Pb1 0.00477 0.00242 -0.00776
Pb2 0.00151 0.00067 -0.00199

F2 moved by 0.00249 0.00284 0.01452; energy -106690.072419
O1 -0.00060 -0.00363 -0.00259
O2 -0.00191 0.00194 -0.00525
O3 -0.00084 0.00057 0.00160
O4 -0.00066 -0.00270 -0.00029
O5 0.00206 -0.00088 -0.00264
O6 0.00041 -0.00185 0.00205
O7 0.00264 0.00523 0.00359
O8 -0.00067 0.00039 0.00050
O9 0.00223 0.00182 -0.00233
O10 -0.00124 0.00365 -0.00546
O11 -0.00103 -0.00079 0.00176
O12 -0.00069 -0.00120 -0.00141
O13 0.00012 0.00151 0.00102
O14 0.00074 -0.00018 0.00353
O15 0.00225 -0.00088 -0.00236
O16 0.00028 0.00122 0.00127
O17 -0.00170 -0.00108 0.00253
O18 0.00120 0.00849 0.00158
O19 0.00183 0.00066 0.00228
O20 0.00288 -0.00621 0.00810
O21 -0.00128 -0.00089 0.00371
O22 0.00166 -0.00163 0.00296
O23 0.00097 0.00101 -0.00551
O24 -0.00123 -0.00082 0.00029
F1 -0.00179 0.00064 0.00556
F2 0.03063 -0.01082 -0.06649
F3 -0.00210 -0.00016 0.00513
F4 0.00035 0.00037 0.00060
K1 -0.00004 -0.00034 -0.00180
K2 0.00069 0.00036 0.00440
K3 -0.00001 0.00067 0.00272
K4 -0.00039 -0.00087 -0.00040
K5 -0.00943 0.00199 0.01309
K6 0.00033 0.00112 -0.00087
K7 0.00009 0.00052 0.00335
K8 -0.00037 -0.00037 -0.00006
K9 -0.00016 -0.00078 -0.00164
K10 -0.00029 -0.00078 -0.00182
K11 0.00018 0.00058 -0.00133
K12 -0.00046 0.00022 -0.00096
Ca1 0.00042 0.00076 -0.00381
Ca2 -0.01745 0.00430 0.03050
Se1 0.00116 0.00172 -0.00155
Se2 -0.00089 0.00049 0.00399
Se3 -0.00166 -0.00279 0.00435
Se4 -0.00343 -0.00398 0.00067
Se5 -0.00078 -0.00117 -0.00295
Se6 0.00139 0.00175 -0.00282
Se7 -0.00325 0.00238 -0.00473
Se8 -0.00377 -0.00481 0.00271
Pb1 0.00161 0.00340 0.00723
Pb2 0.00198 0.00186 -0.00205

F2 moved by -0.00249 -0.00284 -0.01452; energy -106690.072431
O1 0.00229 0.00274 0.00573
O2 0.00128 -0.00247 0.00352
O3 0.00110 0.00003 -0.00237
O4 -0.00242 0.00414 -0.00297
O5 0.00024 0.00124 0.00151
O6 0.00049 -0.00023 -0.00189
O7 0.00125 -0.00362 -0.00150
O8 -0.00249 0.00054 -0.00300
O9 0.00032 -0.00098 -0.00045
O10 0.00094 -0.00271 0.00596
O11 0.00108 -0.00074 -0.00270
O12 0.00180 0.00109 0.00300
O13 -0.00037 0.00045 -0.00179
O14 -0.00143 0.00018 -0.00208
O15 -0.00071 0.00130 0.00318
O16 -0.00066 0.00002 -0.00006
O17 0.00018 -0.00020 -0.00186
O18 -0.00098 -0.00620 -0.00375
O19 -0.00216 0.00093 -0.00108
O20 -0.00165 0.00923 -0.00975
O21 0.00144 0.00070 -0.00292
O22 -0.00041 0.00034 -0.00149
O23 -0.00087 -0.00056 0.00309
O24 -0.00137 -0.00147 -0.00216
F1 0.00040 -0.00071 -0.00143
F2 -0.03218 0.01181 0.06620
F3 0.00419 -0.00079 -0.00526
F4 0.00080 0.00010 -0.00278
K1 -0.00017 0.00008 0.00169
K2 -0.00011 -0.00032 -0.00391
K3 0.00008 -0.00029 -0.00226
K4 -0.00033 0.00097 -0.00009
K5 0.00913 -0.00218 -0.01397
K6 -0.00030 -0.00036 0.00104
K7 0.00031 0.00021 -0.00495
K8 -0.00056 0.00123 -0.00045
K9 -0.00021 -0.00077 0.00144
K10 -0.00032 -0.00005 0.00172
K11 0.00025 0.00027 0.00143
K12 -0.00046 0.00065 0.00215
Ca1 0.00058 0.00089 0.00355
Ca2 0.01639 -0.00446 -0.03205
Se1 0.00148 -0.00008 0.00591
Se2 -0.00205 0.00089 -0.00589
Se3 -0.00176 0.00017 -0.00511
Se4 0.00143 0.00054 0.00253
Se5 -0.00013 -0.00085 0.00354
Se6 0.00154 0.00109 0.00349
Se7 0.00121 -0.00710 0.00497
Se8 0.00454 0.00127 0.00084
Pb1 -0.00184 -0.00436 -0.00763
Pb2 0.00118 -0.00153 0.00107

F3 moved by 0.01500 0.00003 0.00000; energy -106690.072457
O1 -0.00204 -0.00308 0.00105
O2 -0.00075 0.00026 -0.00075
O3 0.00005 0.00027 -0.00062
O4 -0.00172 0.00076 -0.00220
O5 0.00112 0.00009 -0.00050
O6 0.00042 -0.00113 -0.00017
O7 0.00198 0.00070 0.00081
O8 -0.00170 0.00060 -0.00161
O9 0.00142 0.00059 -0.00177
O10 -0.00313 0.00121 0.00026
O11 0.00016 -0.00080 -0.00079
O12 0.00042 -0.00018 0.00079
O13 -0.00056 0.00032 0.00016
O14 -0.00146 0.00067 0.00019
O15 0.00004 0.00103 0.00112
O16 0.00475 -0.00310 0.00226
O17 -0.00048 0.00036 0.00020
O18 0.00825 0.01051 -0.00117
O19 0.00301 0.00454 0.00157
O20 0.00855 -0.00485 0.00067
O21 -0.00038 -0.00116 0.00108
O22 0.00023 -0.00034 0.00054
O23 0.00205 -0.00011 -0.00119
O24 -0.00264 -0.00205 -0.00134
F1 -0.00065 -0.00006 0.00181
F2 0.00495 0.00016 -0.00461
F3 -0.05789 0.00668 0.04093
F4 0.00311 -0.00026 -0.00256
K1 0.00005 -0.00004 0.00049
K2 -0.00009 0.00043 0.00034
K3 0.00015 0.00022 0.00057
K4 -0.00034 0.00006 -0.00013
K5 -0.00009 -0.00014 -0.00074
K6 0.00000 0.00037 0.00024
K7 0.00106 -0.00002 -0.00100
K8 0.00262 0.00037 -0.00052
K9 -0.00058 -0.00110 0.00022
K10 0.00158 -0.00053 -0.00113
K11 -0.00009 0.00085 0.00014
K12 0.01033 -0.00130 -0.01069
Ca1 0.00015 0.00076 0.00010
Ca2 0.02355 -0.00266 -0.02110
Se1 0.00145 0.00084 0.00272
Se2 0.00055 0.00040 -0.00176
Se3 -0.00163 -0.00114 -0.00041
Se4 -0.00099 -0.00170 0.00212
Se5 0.00035 -0.00029 0.00077
Se6 0.00231 0.00142 0.00047
Se7 -0.00580 0.00042 -0.00443
Se8 -0.00649 -0.00378 -0.00184
Pb1 -0.00071 -0.00116 0.00049
Pb2 0.00551 -0.00386 0.00092

F3 moved by -0.01500 -0.00003 0.00000; energy -106690.072422
O1 0.00381 0.00221 0.00203
O2 0.00010 -0.00078 -0.00097
O3 0.00021 0.00033 -0.00013
O4 -0.00135 0.00074 -0.00105
O5 0.00120 0.00029 -0.00062
O6 0.00048 -0.00094 0.00032
O7 0.00189 0.00086 0.00128
O8 -0.00145 0.00031 -0.00086
O9 0.00105 0.00013 -0.00087
O10 0.00286 -0.00025 0.00015
O11 -0.00011 -0.00072 -0.00014
O12 0.00064 0.00006 0.00081
O13 0.00032 0.00165 -0.00093
O14 0.00078 -0.00067 0.00129
O15 0.00150 -0.00060 -0.00038
O16 -0.00511 0.00431 -0.00107
O17 -0.00109 -0.00173 0.00057
O18 -0.00810 -0.00823 -0.00092
O19 -0.00332 -0.00289 -0.00039
O20 -0.00740 0.00788 -0.00221
O21 0.00057 0.00097 -0.00029
O22 0.00104 -0.00097 0.00096
O23 -0.00195 0.00055 -0.00128
O24 0.00000 -0.00023 -0.00050
F1 -0.00074 -0.00003 0.00230
F2 -0.00565 0.00082 0.00357
F3 0.06062 -0.00770 -0.04207
F4 -0.00195 0.00072 0.00036
K1 -0.00026 -0.00021 -0.00060
K2 0.00067 -0.00040 0.00014
K3 -0.00038 0.00008 -0.00038
K4 -0.00038 0.00005 -0.00037
K5 0.00043 -0.00012 -0.00070
K6 0.00003 0.00038 -0.00007
K7 -0.00003 0.00082 -0.00012
K8 -0.00355 0.00048 0.00003
K9 0.00021 -0.00046 -0.00042
K10 -0.00247 -0.00037 0.00080
K11 0.00052 0.00001 -0.00004
K12 -0.01084 0.00205 0.01120
Ca1 0.00084 0.00092 -0.00036
Ca2 -0.02721 0.00294 0.02257
Se1 0.00119 0.00079 0.00163
Se2 -0.00350 0.00098 -0.00010
Se3 -0.00175 -0.00150 -0.00034
Se4 -0.00094 -0.00172 0.00099
Se5 -0.00127 -0.00173 -0.00021
Se6 0.00064 0.00141 0.00013
Se7 0.00373 -0.00516 0.00474
Se8 0.00721 0.00024 0.00544
Pb1 0.00051 0.00025 -0.00102
Pb2 -0.00224 0.00424 -0.00194

F3 moved by 0.00392 0.01448 0.00003; energy -106690.072635
O1 0.00012 0.00150 0.00464
O2 0.00010 -0.00047 0.00021
O3 0.00035 0.00018 -0.00144
O4 -0.00183 0.00068 -0.00268
O5 0.00171 0.00053 -0.00202
O6 0.00034 -0.00111 -0.00018
O7 0.00202 0.00079 0.00088
O8 -0.00174 0.00058 -0.00162
O9 0.00139 0.00092 -0.00174
O10 -0.00135 0.00174 -0.00488
O11 0.00034 -0.00069 -0.00106
O12 -0.00047 -0.00021 0.00009
O13 -0.00086 -0.00038 -0.00026
O14 -0.00108 -0.00140 -0.00274
O15 0.00273 0.00282 0.00270
O16 -0.00176 0.00225 0.00148
O17 0.00645 0.01185 -0.00984
O18 0.00844 0.00862 -0.00227
O19 0.00340 0.00135 0.00081
O20 0.00099 -0.00059 0.00085
O21 -0.00229 -0.00052 0.00026
O22 0.00053 0.00022 -0.00099
O23 0.00002 0.00206 -0.00229
O24 0.00156 0.00331 0.00166
F1 -0.00068 -0.00007 0.00182
F2 0.00078 0.00034 -0.00127
F3 -0.00741 -0.03208 0.00498
F4 0.00086 0.00034 -0.00041
K1 -0.00021 -0.00002 0.00001
K2 0.00035 -0.00047 0.00014
K3 -0.00005 0.00057 0.00020
K4 -0.00035 -0.00012 -0.00005
K5 0.00010 0.00016 -0.00064
K6 0.00001 0.00037 0.00059
K7 0.00192 0.00354 0.00004
K8 -0.00042 0.00419 -0.00110
K9 -0.00035 -0.00046 0.00031
K10 -0.00075 0.00167 -0.00200
K11 0.00072 -0.00044 -0.00003
K12 0.00141 0.00186 -0.00189
Ca1 0.00089 0.00060 -0.00002
Ca2 -0.00114 0.00757 0.00117
Se1 0.00147 0.00079 0.00315
Se2 -0.00257 -0.00126 -0.00309
Se3 -0.00062 -0.00366 0.00250
Se4 -0.00111 -0.00181 0.00226
Se5 0.00124 -0.00015 0.00277
Se6 -0.00514 -0.00045 0.00553
Se7 -0.00242 -0.00362 -0.00341
Se8 -0.00246 -0.00761 0.00051
Pb1 -0.00004 -0.00098 0.00125
Pb2 -0.00311 -0.00278 0.00709

F3 moved by -0.00392 -0.01448 -0.00003; energy -106690.072640
O1 0.00158 -0.00241 -0.00149
O2 -0.00074 -0.00008 -0.00191
O3 -0.00009 0.00041 0.00067
O4 -0.00125 0.00082 -0.00060
O5 0.00062 -0.00014 0.00089
O6 0.00055 -0.00096 0.00033
O7 0.00185 0.00076 0.00120
O8 -0.00141 0.00034 -0.00086
O9 0.00109 -0.00018 -0.00091
O10 0.00105 -0.00071 0.00529
O11 -0.00027 -0.00083 0.00010
O12 0.00153 0.00010 0.00151
O13 0.00060 0.00233 -0.00051
O14 0.00039 0.00135 0.00417
O15 -0.00118 -0.00244 -0.00186
O16 0.00136 -0.00094 -0.00030
O17 -0.00786 -0.01292 0.01030
O18 -0.00832 -0.00622 0.00021
O19 -0.00365 0.00022 0.00041
O20 0.00033 0.00339 -0.00231
O21 0.00240 0.00028 0.00057
O22 0.00070 -0.00149 0.00240
O23 0.00008 -0.00158 -0.00015
O24 -0.00410 -0.00555 -0.00356
F1 -0.00071 -0.00001 0.00228
F2 -0.00138 0.00063 0.00009
F3 0.00937 0.03132 -0.00488
F4 0.00027 0.00014 -0.00174
K1 0.00000 -0.00025 -0.00011
K2 0.00023 0.00054 0.00035
K3 -0.00017 -0.00026 0.00000
K4 -0.00036 0.00023 -0.00044
K5 0.00022 -0.00042 -0.00077
K6 0.00003 0.00039 -0.00041
K7 -0.00114 -0.00277 -0.00136
K8 -0.00044 -0.00427 0.00071
K9 -0.00002 -0.00108 -0.00051
K10 0.00006 -0.00255 0.00180
K11 -0.00028 0.00127 0.00013
K12 -0.00241 -0.00101 0.00315
Ca1 0.00012 0.00105 -0.00024
Ca2 -0.00134 -0.00755 -0.00157
Se1 0.00117 0.00084 0.00124
Se2 -0.00036 0.00266 0.00114
Se3 -0.00277 0.00099 -0.00323
Se4 -0.00082 -0.00160 0.00087
Se5 -0.00213 -0.00185 -0.00217
Se6 0.00799 0.00330 -0.00474
Se7 0.00033 -0.00099 0.00355
Se8 0.00320 0.00402 0.00309
Pb1 -0.00016 0.00002 -0.00176
Pb2 0.00624 0.00369 -0.00807

F3 moved by 0.00249 0.00284 0.01452; energy -106690.072425
O1 0.00193 0.00701 0.00430
O2 0.00015 0.00034 -0.00018
O3 -0.00092 0.00028 0.00186
O4 -0.00045 0.00059 0.00117
O5 -0.00019 -0.00058 0.00281
O6 0.00069 -0.00052 0.00148
O7 0.00200 0.00110 0.00227
O8 -0.00054 -0.00053 0.00099
O9 0.00030 -0.00007 0.00088
O10 0.00218 -0.00737 0.00925
O11 -0.00095 -0.00049 0.00153
O12 0.00253 -0.00016 0.00247
O13 -0.00017 0.00021 0.00156
O14 0.00056 -0.00344 0.00212
O15 0.00173 0.00102 -0.00391
O16 -0.00181 0.00282 -0.00376
O17 0.00015 0.00070 -0.00053
O18 -0.00127 -0.00195 -0.00521
O19 -0.00141 -0.00032 -0.00157
O20 -0.00040 0.00457 -0.00647
O21 0.00099 -0.00114 -0.00165
O22 0.00155 -0.00073 0.00252
O23 0.00155 -0.00086 -0.00405
O24 -0.00061 0.00328 0.00165
F1 -0.00092 0.00010 0.00375
F2 -0.00342 0.00082 0.00466
F3 0.03320 -0.01165 -0.06677
F4 -0.00048 0.00090 0.00240
K1 -0.00004 -0.00033 -0.00180
K2 0.00038 -0.00078 0.00045
K3 -0.00010 -0.00021 -0.00168
K4 -0.00039 0.00021 -0.00163
K5 0.00016 -0.00035 -0.00227
K6 0.00004 0.00037 -0.00146
K7 0.00023 0.00054 0.00345
K8 -0.00006 0.00077 0.00393
K9 0.00013 -0.00005 -0.00106
K10 -0.00044 0.00005 0.00232
K11 0.00018 -0.00049 -0.00011
K12 -0.00956 0.00247 0.01380
Ca1 0.00041 0.00079 -0.00382
Ca2 -0.01916 0.00445 0.03177
Se1 0.00101 0.00064 -0.00107
Se2 -0.00568 -0.00238 -0.00004
Se3 -0.00401 0.00330 -0.00527
Se4 -0.00104 -0.00138 -0.00160
Se5 -0.00064 -0.00015 -0.00345
Se6 -0.00095 -0.00085 -0.00066
Se7 -0.00101 -0.00384 0.00481
Se8 0.00093 -0.00198 0.00672
Pb1 0.00031 0.00125 -0.00181
Pb2 0.00333 0.00408 0.00687

F3 moved by -0.00249 -0.00284 -0.01452; energy -106690.072427
O1 -0.00020 -0.00777 -0.00114
O2 -0.00080 -0.00086 -0.00155
O3 0.00119 0.00032 -0.00262
O4 -0.00262 0.00090 -0.00444
O5 0.00249 0.00095 -0.00390
O6 0.00021 -0.00156 -0.00133
O7 0.00186 0.00045 -0.00019
O8 -0.00261 0.00144 -0.00346
O9 0.00218 0.00080 -0.00353
O10 -0.00242 0.00821 -0.00865
O11 0.00100 -0.00103 -0.00246
O12 -0.00143 0.00004 -0.00086
O13 -0.00008 0.00176 -0.00234
O14 -0.00123 0.00350 -0.00069
O15 -0.00015 -0.00059 0.00462
O16 0.00141 -0.00156 0.00497
O17 -0.00175 -0.00208 0.00133
O18 0.00153 0.00436 0.00307
O19 0.00107 0.00191 0.00279
O20 0.00168 -0.00166 0.00493
O21 -0.00083 0.00095 0.00249
O22 -0.00029 -0.00058 -0.00102
O23 -0.00142 0.00132 0.00153
O24 -0.00201 -0.00563 -0.00353
F1 -0.00046 -0.00018 0.00036
F2 0.00273 0.00016 -0.00570
F3 -0.03024 0.01069 0.06591
F4 0.00163 -0.00044 -0.00460
K1 -0.00017 0.00008 0.00169
K2 0.00020 0.00082 0.00005
K3 -0.00013 0.00051 0.00187
K4 -0.00032 -0.00010 0.00114
K5 0.00017 0.00008 0.00084
K6 -0.00001 0.00038 0.00163
K7 0.00074 0.00025 -0.00459
K8 -0.00088 0.00009 -0.00443
K9 -0.00050 -0.00152 0.00085
K10 -0.00047 -0.00096 -0.00270
K11 0.00025 0.00135 0.00020
K12 0.00928 -0.00168 -0.01315
Ca1 0.00058 0.00089 0.00356
Ca2 0.01503 -0.00426 -0.03076
Se1 0.00164 0.00099 0.00542
Se2 0.00266 0.00372 -0.00181
Se3 0.00058 -0.00588 0.00450
Se4 -0.00089 -0.00203 0.00472
Se5 -0.00026 -0.00188 0.00403
Se6 0.00394 0.00371 0.00124
Se7 -0.00104 -0.00084 -0.00458
Se8 -0.00024 -0.00160 -0.00312
Pb1 -0.00050 -0.00217 0.00132
Pb2 -0.00012 -0.00371 -0.00794

F4 moved by 0.01500 0.00003 0.00000; energy -106690.072387
O1 0.00083 -0.00051 0.00134
O2 -0.00042 -0.00011 -0.00125
O3 0.00318 -0.00008 -0.00123
O4 -0.00167 0.00064 -0.00151
O5 0.00117 0.00017 -0.00080
O6 -0.00280 -0.00272 0.00012
O7 0.00134 -0.00015 0.00141
O8 -0.00472 0.00253 -0.00272
O9 0.00132 0.00049 -0.00186
O10 -0.00018 0.00064 -0.00011
O11 -0.00067 0.00033 0.00085
O12 0.00050 -0.00012 0.00056
O13 0.01040 0.01032 -0.00098
O14 0.00319 -0.00160 0.00272
O15 0.00087 0.00016 0.00006
O16 -0.00187 0.00160 -0.00034
O17 -0.00011 -0.00108 0.00126
O18 -0.00037 0.00067 -0.00093
O19 -0.00106 -0.00067 0.00009
O20 0.00030 0.00194 -0.00065
O21 -0.00020 0.00089 0.00091
O22 0.00810 -0.00783 0.00317
O23 0.00013 0.00022 -0.00173
O24 0.00432 0.00402 -0.00061
F1 0.00540 -0.00109 -0.00229
F2 -0.00029 0.00049 -0.00079
F3 0.00356 -0.00085 -0.00148
F4 -0.06689 0.00866 0.04960
K1 0.00086 0.00023 -0.00058
K2 0.00029 0.00000 0.00039
K3 0.00016 0.00024 0.00059
K4 -0.00071 -0.00030 0.00011
K5 -0.00015 -0.00014 -0.00076
K6 -0.00036 0.00078 0.00024
K7 0.00049 0.00048 -0.00015
K8 -0.00090 0.00010 0.00008
K9 0.00251 -0.00027 -0.00040
K10 0.00025 -0.00048 -0.00231
K11 0.00327 0.00040 -0.00004
K12 0.01164 -0.00281 -0.01281
Ca1 0.02999 -0.00448 -0.02600
Ca2 -0.00161 0.00001 0.00008
Se1 0.00276 0.00112 0.00074
Se2 -0.00142 0.00062 -0.00045
Se3 -0.00167 -0.00138 0.00007
Se4 0.00019 -0.00097 0.00216
Se5 -0.00642 -0.00659 -0.00129
Se6 -0.00489 -0.00001 -0.00466
Se7 0.00020 -0.00269 0.00013
Se8 0.00108 -0.00154 0.00243
Pb1 -0.00012 -0.00061 0.00012
Pb2 0.00118 0.00134 -0.00053

F4 moved by -0.01500 -0.00003 0.00000; energy -106690.072374
O1 0.00091 -0.00035 0.00177
O2 -0.00023 -0.00043 -0.00047
O3 -0.00289 0.00071 0.00045
O4 -0.00140 0.00085 -0.00175
O5 0.00115 0.00020 -0.00031
O6 0.00368 0.00068 0.00008
O7 0.00254 0.00172 0.00067
O8 0.00156 -0.00164 0.00031
O9 0.00116 0.00024 -0.00078
O10 -0.00009 0.00029 0.00058
O11 0.00073 -0.00187 -0.00177
O12 0.00058 0.00000 0.00104
O13 -0.01053 -0.00822 0.00019
O14 -0.00387 0.00162 -0.00125
O15 0.00069 0.00025 0.00071
O16 0.00148 -0.00033 0.00150
O17 -0.00145 -0.00020 -0.00057
O18 0.00057 0.00172 -0.00118
O19 0.00078 0.00225 0.00110
O20 0.00094 0.00098 -0.00088
O21 0.00035 -0.00109 -0.00011
O22 -0.00682 0.00647 -0.00170
O23 0.00000 0.00024 -0.00076
O24 -0.00695 -0.00636 -0.00124
F1 -0.00674 0.00100 0.00635
F2 -0.00037 0.00048 -0.00031
F3 -0.00151 -0.00009 0.00143
F4 0.06733 -0.00794 -0.05048
K1 -0.00148 -0.00055 0.00019
K2 0.00028 0.00005 0.00011
K3 -0.00038 0.00007 -0.00039
K4 0.00000 0.00040 -0.00059
K5 0.00047 -0.00012 -0.00066
K6 0.00039 -0.00002 -0.00006
K7 0.00020 0.00028 -0.00123
K8 -0.00004 0.00075 -0.00059
K9 -0.00290 -0.00128 0.00019
K10 -0.00064 -0.00034 0.00237
K11 -0.00284 0.00045 0.00014
K12 -0.01301 0.00386 0.01478
Ca1 -0.02777 0.00573 0.02378
Ca2 -0.00097 0.00000 -0.00034
Se1 -0.00013 0.00049 0.00360
Se2 -0.00154 0.00075 -0.00143
Se3 -0.00174 -0.00124 -0.00084
Se4 -0.00217 -0.00245 0.00093
Se5 0.00551 0.00450 0.00186
Se6 0.00782 0.00289 0.00529
Se7 -0.00227 -0.00199 0.00013
Se8 -0.00035 -0.00204 0.00119
Pb1 -0.00008 -0.00032 -0.00063
Pb2 0.00199 -0.00101 -0.00044

F4 moved by 0.00392 0.01448 0.00003; energy -106690.072614
O1 0.00088 -0.00043 0.00158
O2 -0.00034 -0.00033 -0.00091
O3 -0.00003 0.00140 -0.00177
O4 -0.00063 0.00129 -0.00025
O5 0.00104 0.00043 -0.00040
O6 0.00027 0.00240 0.00458
O7 0.00115 -0.00034 0.00065
O8 -0.00255 0.00177 -0.00656
O9 0.00166 0.00095 -0.00313
O10 -0.00011 0.00037 0.00026
O11 0.00163 0.00260 0.00008
O12 0.00053 0.00007 0.00078
O13 0.00681 0.00382 -0.00202
O14 -0.00081 0.00126 0.00277
O15 0.00075 0.00041 0.00060
O16 -0.00091 0.00070 -0.00196
O17 -0.00058 0.00106 -0.00174
O18 -0.00047 0.00063 -0.00130
O19 -0.00056 0.00222 0.00235
O20 0.00090 0.00139 -0.00031
O21 0.00125 0.00292 0.00067
O22 -0.00352 0.00159 0.00101
O23 0.00023 0.00039 -0.00209
O24 0.00167 0.00002 -0.00183
F1 -0.00014 -0.00015 0.00235
F2 -0.00033 0.00046 -0.00046
F3 0.00122 -0.00035 0.00029
F4 -0.00866 -0.03523 0.00399
K1 0.00014 0.00367 -0.00015
K2 0.00030 -0.00005 0.00032
K3 -0.00007 0.00057 -0.00014
K4 -0.00047 0.00008 0.00014
K5 0.00012 0.00012 -0.00100
K6 0.00014 -0.00048 -0.00008
K7 0.00038 0.00062 -0.00078
K8 -0.00059 0.00046 0.00012
K9 0.00028 0.00453 -0.00077
K10 -0.00041 0.00284 -0.00112
K11 0.00093 0.00717 -0.00091
K12 -0.00043 0.00261 0.00065
Ca1 0.00311 0.00928 -0.00079
Ca2 -0.00138 0.00039 -0.00043
Se1 -0.00083 -0.00312 0.00043
Se2 -0.00145 0.00063 -0.00087
Se3 -0.00165 -0.00131 -0.00029
Se4 0.00132 -0.00240 0.00497
Se5 -0.00198 -0.00573 -0.00014
Se6 0.00112 -0.00201 0.00194
Se7 -0.00226 -0.00331 -0.00063
Se8 0.00152 -0.00237 0.00369
Pb1 -0.00018 -0.00129 -0.00034
Pb2 0.00200 -0.00210 -0.00109

F4 moved by -0.00392 -0.01448 -0.00003; energy -106690.072602
O1 0.00087 -0.00043 0.00153
O2 -0.00031 -0.00021 -0.00080
O3 0.00029 -0.00082 0.00099
O4 -0.00245 0.00021 -0.00304
O5 0.00128 -0.00005 -0.00071
O6 0.00067 -0.00442 -0.00447
O7 0.00272 0.00189 0.00144
O8 -0.00059 -0.00091 0.00409
O9 0.00081 -0.00022 0.00048
O10 -0.00016 0.00057 0.00022
O11 -0.00156 -0.00411 -0.00109
O12 0.00055 -0.00018 0.00083
O13 -0.00698 -0.00192 0.00121
O14 0.00011 -0.00128 -0.00132
O15 0.00080 0.00001 0.00018
O16 0.00052 0.00058 0.00316
O17 -0.00094 -0.00233 0.00241
O18 0.00068 0.00177 -0.00082
O19 0.00024 -0.00065 -0.00112
O20 0.00035 0.00150 -0.00119
O21 -0.00110 -0.00315 0.00020
O22 0.00475 -0.00281 0.00043
O23 -0.00011 0.00007 -0.00039
O24 -0.00431 -0.00229 -0.00003
F1 -0.00130 0.00009 0.00183
F2 -0.00033 0.00051 -0.00063
F3 0.00086 -0.00060 -0.00038
F4 0.01004 0.03579 -0.00645
K1 -0.00041 -0.00394 0.00000
K2 0.00027 0.00009 0.00017
K3 -0.00016 -0.00026 0.00033
K4 -0.00024 0.00004 -0.00063
K5 0.00021 -0.00039 -0.00043
K6 -0.00011 0.00122 0.00026
K7 0.00031 0.00015 -0.00059
K8 -0.00034 0.00038 -0.00062
K9 -0.00069 -0.00519 0.00047
K10 -0.00016 -0.00366 0.00106
K11 -0.00056 -0.00728 0.00130
K12 -0.00038 -0.00178 0.00039
Ca1 -0.00235 -0.00759 0.00078
Ca2 -0.00122 -0.00037 0.00017
Se1 0.00344 0.00474 0.00400
Se2 -0.00151 0.00075 -0.00103
Se3 -0.00175 -0.00131 -0.00048
Se4 -0.00326 -0.00100 -0.00187
Se5 0.00107 0.00374 0.00072
Se6 0.00183 0.00484 -0.00125
Se7 0.00023 -0.00136 0.00081
Se8 -0.00080 -0.00121 -0.00010
Pb1 -0.00001 0.00035 -0.00017
Pb2 0.00116 0.00246 0.00012

F4 moved by 0.00249 0.00284 0.01452; energy -106690.072386
O1 0.00121 0.00009 0.00301
O2 0.00041 -0.00117 0.00136
O3 0.00207 -0.00071 -0.00309
O4 -0.00018 0.00161 0.00123
O5 0.00059 0.00048 0.00127
O6 0.00195 0.00795 0.00520
O7 0.00242 0.00067 0.00278
O8 -0.00005 -0.00586 0.00547
O9 -0.00006 -0.00080 0.00265
O10 0.00037 -0.00077 0.00239
O11 0.00193 0.00085 -0.00282
O12 0.00099 0.00022 0.00213
O13 0.00000 -0.00125 -0.00539
O14 -0.00288 0.00138 -0.00371
O15 -0.00005 0.00054 0.00265
O16 0.00126 -0.00359 0.00568
O17 0.00068 -0.00130 -0.00200
O18 0.00069 0.00131 0.00115
O19 -0.00055 0.00338 0.00152
O20 0.00092 0.00186 0.00088
O21 0.00076 0.00118 0.00011
O22 -0.00239 0.00237 -0.00545
O23 -0.00071 0.00035 0.00286
O24 -0.00210 -0.00355 -0.00409
F1 -0.00410 0.00122 0.00761
F2 -0.00056 0.00031 0.00121
F3 -0.00006 0.00056 0.00341
F4 0.03906 -0.01340 -0.07157
K1 0.00046 0.00107 0.00447
K2 0.00023 0.00008 -0.00121
K3 -0.00007 0.00000 -0.00191
K4 0.00000 0.00085 -0.00105
K5 0.00015 -0.00035 -0.00244
K6 0.00002 -0.00057 0.00029
K7 0.00041 0.00020 -0.00247
K8 -0.00019 0.00118 -0.00127
K9 0.00012 -0.00045 0.00465
K10 -0.00223 -0.00001 0.00083
K11 0.00082 0.00108 0.00429
K12 -0.01267 0.00426 0.01752
Ca1 -0.01871 0.00704 0.03326
Ca2 -0.00146 -0.00029 -0.00391
Se1 -0.00301 -0.00457 0.00204
Se2 -0.00160 0.00098 -0.00407
Se3 -0.00170 -0.00067 -0.00317
Se4 -0.00334 0.00032 -0.00408
Se5 -0.00001 -0.00067 0.00563
Se6 0.00226 0.00171 0.00597
Se7 -0.00169 -0.00350 -0.00118
Se8 -0.00101 -0.00014 -0.00349
Pb1 -0.00025 0.00004 -0.00484
Pb2 0.00183 -0.00150 -0.00033

F4 moved by -0.00249 -0.00284 -0.01452; energy -106690.072410
O1 0.00054 -0.00095 0.00010
O2 -0.00106 0.00064 -0.00308
O3 -0.00181 0.00129 0.00235
O4 -0.00290 -0.00012 -0.00448
O5 0.00172 -0.00011 -0.00238
O6 -0.00106 -0.01013 -0.00511
O7 0.00145 0.00089 -0.00069
O8 -0.00308 0.00684 -0.00798
O9 0.00254 0.00153 -0.00530
O10 -0.00064 0.00170 -0.00192
O11 -0.00190 -0.00238 0.00193
O12 0.00009 -0.00034 -0.00052
O13 -0.00031 0.00317 0.00464
O14 0.00220 -0.00139 0.00512
O15 0.00160 -0.00013 -0.00189
O16 -0.00165 0.00481 -0.00446
O17 -0.00219 0.00003 0.00263
O18 -0.00048 0.00108 -0.00326
O19 0.00024 -0.00177 -0.00033
O20 0.00032 0.00108 -0.00241
O21 -0.00059 -0.00136 0.00068
O22 0.00359 -0.00363 0.00694
O23 0.00083 0.00011 -0.00533
O24 -0.00047 0.00127 0.00220
F1 0.00274 -0.00131 -0.00355
F2 -0.00010 0.00066 -0.00230
F3 0.00212 -0.00149 -0.00346
F4 -0.03871 0.01405 0.07019
K1 -0.00102 -0.00139 -0.00483
K2 0.00034 -0.00003 0.00171
K3 -0.00015 0.00031 0.00211
K4 -0.00072 -0.00075 0.00055
K5 0.00018 0.00008 0.00102
K6 0.00001 0.00133 -0.00013
K7 0.00028 0.00056 0.00110
K8 -0.00075 -0.00033 0.00078
K9 -0.00049 -0.00110 -0.00485
K10 0.00184 -0.00080 -0.00070
K11 -0.00038 -0.00022 -0.00418
K12 0.01098 -0.00324 -0.01569
Ca1 0.02143 -0.00567 -0.03486
Ca2 -0.00113 0.00029 0.00364
Se1 0.00570 0.00624 0.00227
Se2 -0.00137 0.00040 0.00218
Se3 -0.00171 -0.00194 0.00240
Se4 0.00143 -0.00375 0.00719
Se5 -0.00088 -0.00131 -0.00504
Se6 0.00066 0.00112 -0.00527
Se7 -0.00038 -0.00121 0.00144
Se8 0.00172 -0.00342 0.00708
Pb1 0.00006 -0.00098 0.00432
Pb2 0.00134 0.00182 -0.00059

K1 moved by 0.01500 0.00003 0.00000; energy -106690.072624
O1 0.00070 -0.00044 0.00176
O2 -0.00044 -0.00004 -0.00124
O3 0.00255 0.00106 -0.00058
O4 0.00009 0.00100 0.00013
O5 0.00084 0.00044 -0.00058
O6 0.00170 0.00259 0.00058
O7 0.00414 0.00031 0.00202
O8 -0.00423 -0.00258 0.00166
O9 0.00053 0.00010 0.00021
O10 -0.00012 0.00035 0.00035
O11 0.00246 0.00000 -0.00068
O12 0.00085 -0.00039 0.00073
O13 0.00088 0.00473 0.00023
O14 0.00127 0.00026 0.00248
O15 0.00078 0.00033 0.00065
O16 -0.00031 0.00086 0.00021
O17 -0.00149 -0.00091 0.00187
O18 -0.00007 0.00119 -0.00086
O19 0.00016 0.00046 0.00053
O20 0.00064 0.00133 -0.00064
O21 -0.00025 0.00016 0.00039
O22 -0.00209 -0.00363 0.00357
O23 0.00006 0.00035 -0.00097
O24 0.00088 -0.00165 0.00004
F1 0.00015 -0.00011 0.00241
F2 -0.00018 0.00034 -0.00048
F3 0.00119 -0.00062 0.00004
F4 0.00196 0.00024 -0.00037
K1 -0.03447 0.00479 -0.00593
K2 0.00016 -0.00004 -0.00002
K3 0.00118 0.00013 -0.00035
K4 0.00083 -0.00243 0.00211
K5 -0.00171 0.00030 0.00100
K6 0.00054 0.00293 0.00126
K7 0.00030 0.00046 -0.00069
K8 -0.00059 0.00036 -0.00052
K9 0.00035 0.00181 0.00109
K10 0.00101 -0.00045 -0.00052
K11 0.00139 -0.00208 0.00241
K12 -0.00233 0.00086 0.00231
Ca1 0.02674 0.00023 -0.00198
Ca2 -0.00120 0.00012 -0.00043
Se1 -0.00027 -0.00673 -0.00024
Se2 -0.00105 0.00048 -0.00103
Se3 -0.00178 -0.00114 -0.00036
Se4 -0.00169 0.00202 -0.00347
Se5 -0.00202 -0.00856 -0.00217
Se6 0.00083 0.00520 -0.00467
Se7 -0.00110 -0.00217 0.00013
Se8 0.00079 -0.00199 0.00172
Pb1 -0.00012 -0.00021 -0.00144
Pb2 0.00156 0.00042 -0.00167

K1 moved by -0.01500 -0.00003 0.00000; energy -106690.072628
O1 0.00104 -0.00042 0.00136
O2 -0.00020 -0.00049 -0.00047
O3 -0.00232 -0.00045 -0.00016
O4 -0.00314 0.00048 -0.00340
O5 0.00148 -0.00007 -0.00053
O6 -0.00053 -0.00477 -0.00052
O7 -0.00023 0.00128 0.00004
O8 0.00113 0.00343 -0.00408
O9 0.00196 0.00063 -0.00285
O10 -0.00015 0.00059 0.00012
O11 -0.00238 -0.00154 -0.00027
O12 0.00023 0.00027 0.00087
O13 -0.00140 -0.00266 -0.00091
O14 -0.00198 -0.00025 -0.00103
O15 0.00077 0.00008 0.00012
O16 -0.00007 0.00040 0.00098
O17 -0.00005 -0.00037 -0.00121
O18 0.00027 0.00121 -0.00126
O19 -0.00046 0.00113 0.00068
O20 0.00061 0.00158 -0.00087
O21 0.00040 -0.00036 0.00043
O22 0.00329 0.00241 -0.00215
O23 0.00006 0.00011 -0.00151
O24 -0.00353 -0.00068 -0.00189
F1 -0.00195 -0.00002 0.00143
F2 -0.00048 0.00064 -0.00062
F3 0.00088 -0.00032 -0.00010
F4 -0.00038 0.00028 -0.00152
K1 0.03425 -0.00505 0.00581
K2 0.00041 0.00009 0.00052
K3 -0.00141 0.00018 0.00054
K4 -0.00152 0.00256 -0.00261
K5 0.00206 -0.00056 -0.00240
K6 -0.00049 -0.00220 -0.00110
K7 0.00039 0.00030 -0.00068
K8 -0.00034 0.00049 0.00002
K9 -0.00073 -0.00335 -0.00128
K10 -0.00161 -0.00039 0.00043
K11 -0.00097 0.00291 -0.00230
K12 0.00140 0.00000 -0.00116
Ca1 -0.02574 0.00144 0.00172
Ca2 -0.00139 -0.00011 0.00017
Se1 0.00285 0.00831 0.00461
Se2 -0.00191 0.00090 -0.00087
Se3 -0.00162 -0.00148 -0.00040
Se4 -0.00033 -0.00544 0.00653
Se5 0.00118 0.00659 0.00274
Se6 0.00217 -0.00236 0.00539
Se7 -0.00096 -0.00252 0.00010
Se8 -0.00008 -0.00158 0.00188
Pb1 -0.00008 -0.00072 0.00093
Pb2 0.00161 -0.00009 0.00070

K1 moved by 0.00392 0.01448 0.00003; energy -106690.072704
O1 0.00085 -0.00036 0.00155
O2 -0.00028 0.00005 -0.00070
O3 0.00354 -0.00131 -0.00253
O4 -0.00134 -0.00149 -0.00545
O5 0.00136 -0.00047 -0.00105
O6 0.00138 0.00096 -0.00031
O7 0.00133 0.00131 0.00283
O8 -0.00398 -0.00131 0.00150
O9 -0.00038 -0.00081 0.00138
O10 -0.00022 0.00062 0.00006
O11 0.00349 -0.00280 -0.00259
O12 0.00046 -0.00061 0.00045
O13 0.00080 0.00305 -0.00077
O14 -0.00007 -0.00226 -0.00314
O15 0.00065 0.00005 0.00025
O16 -0.00014 0.00093 0.00078
O17 -0.00240 -0.00184 0.00306
O18 0.00008 0.00127 -0.00106
O19 -0.00023 0.00024 0.00025
O20 0.00054 0.00161 -0.00094
O21 0.00029 -0.00075 -0.00010
O22 -0.00179 -0.00244 0.00344
O23 -0.00007 0.00007 -0.00137
O24 -0.00193 -0.00066 0.00085
F1 -0.00011 0.00363 0.00258
F2 -0.00021 0.00054 -0.00077
F3 0.00115 -0.00042 -0.00025
F4 0.00129 0.00393 -0.00046
K1 -0.00429 -0.02343 -0.00410
K2 0.00022 0.00001 -0.00012
K3 0.00016 -0.00073 0.00051
K4 -0.00201 0.00065 -0.00223
K5 -0.00006 -0.00169 0.00161
K6 0.00226 0.00456 0.00163
K7 0.00033 0.00025 -0.00055
K8 -0.00053 0.00041 -0.00062
K9 0.00211 0.00344 0.00147
K10 -0.00003 -0.00132 0.00034
K11 -0.00143 0.00106 -0.00193
K12 -0.00069 -0.00115 0.00286
Ca1 0.00656 -0.00672 -0.00164
Ca2 -0.00127 -0.00031 0.00005
Se1 -0.00484 0.00724 0.00849
Se2 -0.00146 0.00080 -0.00116
Se3 -0.00165 -0.00115 -0.00028
Se4 0.00269 0.00432 -0.00548
Se5 -0.00683 0.00554 0.00665
Se6 0.00514 0.00751 -0.00667
Se7 -0.00099 -0.00220 0.00023
Se8 0.00038 -0.00166 0.00157
Pb1 0.00022 0.00162 0.00102
Pb2 0.00191 0.00228 0.00083

K1 moved by -0.00392 -0.01448 -0.00003; energy -106690.072709
O1 0.00089 -0.00050 0.00156
O2 -0.00036 -0.00058 -0.00102
O3 -0.00331 0.00225 0.00174
O4 -0.00176 0.00298 0.00220
O5 0.00095 0.00084 -0.00005
O6 -0.00047 -0.00309 0.00045
O7 0.00257 0.00032 -0.00080
O8 0.00082 0.00224 -0.00395
O9 0.00287 0.00155 -0.00403
O10 -0.00005 0.00032 0.00042
O11 -0.00341 0.00093 0.00168
O12 0.00062 0.00049 0.00116
O13 -0.00106 -0.00103 0.00001
O14 -0.00059 0.00226 0.00457
O15 0.00091 0.00036 0.00052
O16 -0.00023 0.00032 0.00042
O17 0.00087 0.00056 -0.00239
O18 0.00012 0.00113 -0.00106
O19 -0.00007 0.00135 0.00095
O20 0.00071 0.00130 -0.00058
O21 -0.00013 0.00055 0.00091
O22 0.00305 0.00113 -0.00199
O23 0.00019 0.00039 -0.00111
O24 -0.00071 -0.00170 -0.00267
F1 -0.00135 -0.00372 0.00147
F2 -0.00045 0.00044 -0.00032
F3 0.00091 -0.00053 0.00019
F4 -0.00006 -0.00346 -0.00165
K1 0.00408 0.02317 0.00399
K2 0.00036 0.00004 0.00062
K3 -0.00038 0.00104 -0.00030
K4 0.00129 -0.00057 0.00173
K5 0.00040 0.00145 -0.00301
K6 -0.00226 -0.00384 -0.00149
K7 0.00035 0.00051 -0.00082
K8 -0.00040 0.00044 0.00012
K9 -0.00244 -0.00497 -0.00164
K10 -0.00057 0.00048 -0.00045
K11 0.00186 -0.00019 0.00203
K12 -0.00024 0.00199 -0.00170
Ca1 -0.00556 0.00839 0.00137
Ca2 -0.00132 0.00033 -0.00031
Se1 0.00760 -0.00565 -0.00418
Se2 -0.00150 0.00057 -0.00073
Se3 -0.00176 -0.00146 -0.00049
Se4 -0.00461 -0.00773 0.00849
Se5 0.00580 -0.00752 -0.00602
Se6 -0.00224 -0.00467 0.00743
Se7 -0.00107 -0.00248 0.00002
Se8 0.00034 -0.00191 0.00202
Pb1 -0.00042 -0.00256 -0.00154
Pb2 0.00126 -0.00194 -0.00178

K1 moved by 0.00249 0.00284 0.01452; energy -106690.072666
O1 0.00058 -0.00082 -0.00001
O2 -0.00149 0.00113 -0.00346
O3 -0.00076 0.00033 0.00432
O4 0.00058 -0.00217 -0.00159
O5 0.00139 0.00011 -0.00150
O6 0.00044 -0.00202 0.00373
O7 0.00485 0.00548 0.00187
O8 0.00046 0.00004 0.00275
O9 0.00292 0.00152 -0.00301
O10 -0.00054 0.00132 -0.00142
O11 -0.00084 -0.00077 0.00421
O12 0.00003 -0.00088 -0.00026
O13 -0.00017 0.00010 0.00330
O14 0.00187 -0.00307 0.00080
O15 0.00140 -0.00014 -0.00242
O16 -0.00137 0.00203 -0.00200
O17 0.00090 0.00052 -0.00132
O18 -0.00018 0.00081 -0.00262
O19 -0.00067 -0.00003 -0.00046
O20 0.00023 0.00229 -0.00240
O21 0.00031 -0.00017 -0.00052
O22 0.00266 -0.00111 0.00480
O23 0.00068 -0.00012 -0.00406
O24 0.00155 0.00346 0.00022
F1 -0.00109 0.00066 0.00672
F2 0.00023 0.00040 -0.00240
F3 0.00160 -0.00056 -0.00189
F4 0.00064 0.00100 0.00393
K1 -0.01055 -0.00659 -0.02682
K2 0.00023 -0.00019 0.00170
K3 -0.00034 0.00040 0.00150
K4 0.00122 -0.00281 0.00059
K5 0.00096 0.00146 0.00623
K6 0.00157 0.00315 -0.00108
K7 0.00037 0.00042 0.00075
K8 -0.00052 0.00021 0.00120
K9 0.00138 0.00201 -0.00130
K10 -0.00056 -0.00017 0.00135
K11 0.00179 -0.00246 0.00086
K12 0.00037 0.00200 0.00760
Ca1 0.00585 -0.00041 -0.01140
Ca2 -0.00129 0.00000 0.00286
Se1 -0.00085 0.00616 -0.00181
Se2 -0.00131 0.00031 0.00253
Se3 -0.00137 -0.00170 0.00166
Se4 -0.00712 -0.00674 0.00017
Se5 -0.00273 0.00436 -0.00387
Se6 -0.00472 -0.00362 -0.00115
Se7 -0.00070 -0.00272 0.00215
Se8 0.00053 -0.00216 0.00528
Pb1 -0.00004 -0.00044 0.00295
Pb2 0.00164 0.00022 0.00272

K1 moved by -0.00249 -0.00284 -0.01452; energy -106690.072669
O1 0.00116 -0.00004 0.00312
O2 0.00086 -0.00167 0.00175
O3 0.00100 0.00028 -0.00507
O4 -0.00370 0.00370 -0.00171
O5 0.00093 0.00026 0.00038
O6 0.00050 -0.00010 -0.00361
O7 -0.00095 -0.00386 0.00002
O8 -0.00361 0.00090 -0.00526
O9 -0.00043 -0.00079 0.00035
O10 0.00027 -0.00038 0.00189
O11 0.00091 -0.00078 -0.00517
O12 0.00105 0.00078 0.00186
O13 -0.00011 0.00190 -0.00404
O14 -0.00252 0.00303 0.00069
O15 0.00016 0.00055 0.00320
O16 0.00098 -0.00076 0.00319
O17 -0.00243 -0.00180 0.00201
O18 0.00039 0.00159 0.00050
O19 0.00036 0.00160 0.00167
O20 0.00102 0.00062 0.00089
O21 -0.00016 -0.00003 0.00135
O22 -0.00141 -0.00021 -0.00329
O23 -0.00056 0.00058 0.00158
O24 -0.00419 -0.00582 -0.00189
F1 -0.00064 -0.00079 -0.00287
F2 -0.00090 0.00058 0.00131
F3 0.00047 -0.00039 0.00181
F4 0.00086 -0.00048 -0.00585
K1 0.01033 0.00634 0.02671
K2 0.00034 0.00024 -0.00121
K3 0.00012 -0.00009 -0.00129
K4 -0.00195 0.00294 -0.00107
K5 -0.00064 -0.00175 -0.00776
K6 -0.00154 -0.00242 0.00127
K7 0.00032 0.00033 -0.00212
K8 -0.00041 0.00063 -0.00170
K9 -0.00174 -0.00355 0.00108
K10 -0.00005 -0.00066 -0.00146
K11 -0.00135 0.00328 -0.00078
K12 -0.00128 -0.00111 -0.00631
Ca1 -0.00485 0.00208 0.01114
Ca2 -0.00130 0.00001 -0.00312
Se1 0.00352 -0.00452 0.00627
Se2 -0.00165 0.00107 -0.00442
Se3 -0.00204 -0.00093 -0.00242
Se4 0.00520 0.00332 0.00299
Se5 0.00180 -0.00639 0.00435
Se6 0.00763 0.00647 0.00177
Se7 -0.00136 -0.00196 -0.00192
Se8 0.00018 -0.00141 -0.00168
Pb1 -0.00015 -0.00051 -0.00345
Pb2 0.00153 0.00013 -0.00370

K2 moved by 0.01500 0.00003 0.00000; energy -106690.072618
O1 0.00031 -0.00742 -0.00102
O2 -0.00329 0.00260 -0.00388
O3 0.00035 0.00027 -0.00047
O4 -0.00142 0.00024 -0.00207
O5 0.00013 0.00130 0.00041
O6 0.00044 -0.00086 -0.00008
O7 0.00497 0.00195 0.00154
O8 -0.00174 0.00112 -0.00230
O9 0.00340 -0.00094 -0.00333
O10 -0.00115 0.00249 -0.00008
O11 0.00004 -0.00075 -0.00061
O12 0.00209 0.00051 0.00158
O13 -0.00019 0.00095 -0.00043
O14 -0.00032 -0.00005 0.00049
O15 -0.00446 0.00097 0.00060
O16 0.00036 -0.00017 0.00133
O17 -0.00090 -0.00062 0.00027
O18 -0.00052 0.00055 -0.00115
O19 -0.00013 0.00067 0.00042
O20 0.00267 0.00122 -0.00041
O21 0.00001 -0.00033 -0.00002
O22 0.00056 -0.00058 0.00068
O23 0.00196 0.00142 -0.00157
O24 -0.00129 -0.00114 -0.00104
F1 -0.00113 -0.00006 0.00242
F2 0.00275 -0.00036 -0.00049
F3 0.00066 -0.00031 0.00009
F4 0.00058 0.00025 -0.00115
K1 -0.00023 -0.00017 -0.00008
K2 -0.03566 0.00239 0.00386
K3 0.00178 -0.00211 0.00219
K4 0.00068 -0.00021 -0.00158
K5 -0.00014 0.00246 -0.00331
K6 -0.00004 0.00048 -0.00009
K7 0.00120 0.00319 0.00059
K8 -0.00035 -0.00080 0.00095
K9 -0.00019 -0.00072 0.00008
K10 -0.00022 -0.00033 -0.00009
K11 0.00020 0.00034 0.00003
K12 -0.00053 0.00053 0.00068
Ca1 0.00082 0.00060 0.00001
Ca2 -0.00008 -0.00497 -0.00238
Se1 0.00162 0.00065 0.00237
Se2 0.02674 0.00157 0.00144
Se3 -0.00126 -0.00724 -0.00277
Se4 -0.00433 -0.00295 0.00609
Se5 -0.00036 -0.00099 0.00044
Se6 0.00143 0.00144 0.00051
Se7 -0.00221 -0.00165 0.00092
Se8 0.00179 0.00113 -0.00085
Pb1 0.00165 0.00408 0.00105
Pb2 0.00293 0.00039 0.00020

K2 moved by -0.01500 -0.00003 0.00000; energy -106690.072610
O1 0.00217 0.00634 0.00397
O2 0.00216 -0.00320 0.00229
O3 -0.00009 0.00033 -0.00028
O4 -0.00165 0.00126 -0.00120
O5 0.00218 -0.00092 -0.00151
O6 0.00046 -0.00121 0.00024
O7 -0.00110 -0.00038 0.00058
O8 -0.00140 -0.00022 -0.00016
O9 -0.00078 0.00173 0.00080
O10 0.00088 -0.00153 0.00055
O11 0.00002 -0.00078 -0.00033
O12 -0.00102 -0.00062 0.00002
O13 -0.00006 0.00101 -0.00034
O14 -0.00037 0.00005 0.00097
O15 0.00582 -0.00053 0.00012
O16 -0.00074 0.00142 -0.00015
O17 -0.00063 -0.00066 0.00041
O18 0.00075 0.00184 -0.00097
O19 -0.00020 0.00091 0.00079
O20 -0.00142 0.00170 -0.00115
O21 0.00015 0.00012 0.00083
O22 0.00069 -0.00071 0.00080
O23 -0.00182 -0.00089 -0.00095
O24 -0.00132 -0.00115 -0.00083
F1 -0.00026 -0.00002 0.00169
F2 -0.00341 0.00134 -0.00061
F3 0.00141 -0.00063 -0.00016
F4 0.00057 0.00022 -0.00103
K1 0.00002 -0.00009 -0.00002
K2 0.03625 -0.00214 -0.00330
K3 -0.00203 0.00239 -0.00196
K4 -0.00140 0.00033 0.00110
K5 0.00051 -0.00274 0.00189
K6 0.00007 0.00027 0.00026
K7 -0.00049 -0.00246 -0.00197
K8 -0.00057 0.00165 -0.00146
K9 -0.00018 -0.00083 -0.00029
K10 -0.00038 -0.00050 -0.00002
K11 0.00023 0.00051 0.00007
K12 -0.00039 0.00034 0.00050
Ca1 0.00018 0.00107 -0.00027
Ca2 -0.00257 0.00494 0.00211
Se1 0.00102 0.00097 0.00199
Se2 -0.02987 -0.00026 -0.00341
Se3 -0.00213 0.00464 0.00201
Se4 0.00236 -0.00050 -0.00302
Se5 -0.00054 -0.00102 0.00014
Se6 0.00149 0.00141 0.00014
Se7 0.00018 -0.00304 -0.00063
Se8 -0.00113 -0.00468 0.00447
Pb1 -0.00186 -0.00497 -0.00155
Pb2 0.00023 -0.00006 -0.00121

K2 moved by 0.00392 0.01448 0.00003; energy -106690.072569
O1 0.00009 0.00264 0.00127
O2 -0.00089 0.00441 -0.00195
O3 0.00032 0.00035 -0.00063
O4 -0.00148 -0.00032 -0.00245
O5 0.00187 -0.00134 -0.00226
O6 0.00032 -0.00152 0.00027
O7 0.00323 0.00457 0.00198
O8 -0.00162 0.00125 -0.00193
O9 0.00193 0.00114 -0.00285
O10 0.00119 -0.00378 0.00137
O11 0.00003 -0.00084 -0.00063
O12 0.00029 -0.00307 0.00012
O13 -0.00014 0.00098 -0.00044
O14 -0.00039 -0.00004 0.00042
O15 0.00067 0.00347 -0.00049
O16 0.00037 -0.00102 0.00297
O17 -0.00092 -0.00015 0.00056
O18 -0.00235 -0.00234 -0.00140
O19 -0.00114 0.00115 -0.00006
O20 0.00045 0.00371 -0.00532
O21 0.00056 0.00056 -0.00084
O22 0.00068 -0.00070 0.00080
O23 -0.00080 0.00682 -0.00184
O24 -0.00120 -0.00112 -0.00078
F1 -0.00112 0.00008 0.00293
F2 0.00042 0.00426 -0.00099
F3 0.00134 -0.00104 -0.00074
F4 0.00055 0.00017 -0.00103
K1 -0.00020 -0.00014 -0.00026
K2 -0.00693 -0.04166 0.00367
K3 -0.00212 0.00083 -0.00194
K4 -0.00027 -0.00079 -0.00030
K5 0.00289 0.00323 -0.00585
K6 0.00010 0.00075 0.00031
K7 0.00367 0.00489 0.00143
K8 -0.00163 0.00106 -0.00170
K9 -0.00015 -0.00076 0.00015
K10 -0.00024 0.00007 -0.00003
K11 0.00018 0.00021 -0.00015
K12 -0.00050 0.00089 0.00063
Ca1 0.00077 0.00068 -0.00037
Ca2 -0.00776 0.00719 0.00461
Se1 0.00153 0.00122 0.00249
Se2 0.00394 -0.00413 0.00062
Se3 -0.00646 0.00856 0.00208
Se4 -0.00307 -0.00413 0.00634
Se5 -0.00051 -0.00103 0.00065
Se6 0.00135 0.00136 0.00028
Se7 -0.00001 -0.00646 0.00426
Se8 0.00598 0.00247 -0.00531
Pb1 0.00509 0.00814 0.00215
Pb2 0.00210 -0.00079 0.00013

K2 moved by -0.00392 -0.01448 -0.00003; energy -106690.072566
O1 0.00164 -0.00349 0.00183
O2 0.00012 -0.00496 0.00028
O3 -0.00006 0.00025 -0.00012
O4 -0.00160 0.00182 -0.00085
O5 0.00045 0.00172 0.00114
O6 0.00057 -0.00056 -0.00012
O7 0.00065 -0.00301 0.00015
O8 -0.00152 -0.00034 -0.00052
O9 0.00062 -0.00035 0.00027
O10 -0.00147 0.00474 -0.00091
O11 0.00002 -0.00068 -0.00032
O12 0.00081 0.00295 0.00148
O13 -0.00011 0.00097 -0.00033
O14 -0.00030 0.00004 0.00102
O15 0.00086 -0.00305 0.00123
O16 -0.00075 0.00227 -0.00176
O17 -0.00061 -0.00113 0.00011
O18 0.00256 0.00473 -0.00071
O19 0.00084 0.00043 0.00127
O20 0.00079 -0.00086 0.00378
O21 -0.00040 -0.00077 0.00166
O22 0.00058 -0.00059 0.00067
O23 0.00115 -0.00570 -0.00098
O24 -0.00140 -0.00117 -0.00109
F1 -0.00026 -0.00017 0.00117
F2 -0.00099 -0.00423 0.00001
F3 0.00073 0.00009 0.00068
F4 0.00060 0.00029 -0.00114
K1 -0.00001 -0.00012 0.00015
K2 0.00729 0.04185 -0.00310
K3 0.00190 -0.00049 0.00214
K4 -0.00044 0.00090 -0.00020
K5 -0.00259 -0.00350 0.00450
K6 -0.00007 -0.00001 -0.00013
K7 -0.00303 -0.00416 -0.00284
K8 0.00068 -0.00023 0.00119
K9 -0.00022 -0.00080 -0.00035
K10 -0.00036 -0.00090 -0.00008
K11 0.00025 0.00063 0.00025
K12 -0.00042 -0.00003 0.00054
Ca1 0.00023 0.00099 0.00010
Ca2 0.00525 -0.00718 -0.00494
Se1 0.00113 0.00040 0.00189
Se2 -0.00688 0.00545 -0.00251
Se3 0.00291 -0.01104 -0.00280
Se4 0.00110 0.00066 -0.00326
Se5 -0.00039 -0.00099 -0.00007
Se6 0.00157 0.00148 0.00038
Se7 -0.00205 0.00181 -0.00398
Se8 -0.00525 -0.00597 0.00886
Pb1 -0.00519 -0.00905 -0.00258
Pb2 0.00107 0.00113 -0.00108

K2 moved by 0.00249 0.00284 0.01452; energy -106690.072724
O1 -0.00003 0.00064 0.00589
O2 0.00124 -0.00145 0.00519
O3 0.00156 -0.00021 -0.00301
O4 -0.00223 0.00061 -0.00210
O5 0.00097 -0.00011 0.00026
O6 0.00037 -0.00048 -0.00088
O7 0.00095 -0.00083 -0.00247
O8 -0.00441 0.00198 -0.00497
O9 -0.00005 -0.00218 0.00056
O10 0.00080 -0.00250 0.00315
O11 0.00070 -0.00089 -0.00205
O12 0.00147 -0.00094 0.00203
O13 -0.00040 0.00055 -0.00182
O14 -0.00145 -0.00005 -0.00254
O15 -0.00315 0.00174 0.00520
O16 -0.00007 0.00087 0.00083
O17 -0.00003 -0.00007 -0.00159
O18 0.00044 0.00176 0.00024
O19 -0.00268 -0.00068 -0.00158
O20 0.00071 0.00084 -0.00472
O21 0.00194 -0.00098 -0.00334
O22 -0.00031 0.00029 -0.00119
O23 0.00000 0.00022 0.00320
O24 -0.00135 -0.00116 -0.00198
F1 -0.00050 0.00027 0.00114
F2 -0.00010 0.00036 0.00373
F3 0.00115 -0.00069 0.00004
F4 0.00071 0.00027 -0.00258
K1 -0.00040 -0.00044 0.00146
K2 -0.00182 -0.00545 -0.02096
K3 0.00207 -0.00227 0.00029
K4 -0.00113 0.00034 0.00072
K5 -0.00180 -0.00306 -0.00057
K6 -0.00020 0.00061 0.00097
K7 0.00243 0.00328 -0.00171
K8 0.00049 -0.00136 0.00025
K9 -0.00017 -0.00054 0.00176
K10 -0.00049 0.00005 0.00095
K11 0.00017 0.00005 0.00128
K12 -0.00030 0.00072 0.00155
Ca1 0.00113 -0.00031 0.00280
Ca2 -0.00531 0.00529 -0.00321
Se1 0.00115 0.00075 0.00414
Se2 0.00269 0.00053 -0.01074
Se3 -0.00441 0.00351 -0.00305
Se4 0.00435 0.00255 0.01295
Se5 -0.00028 -0.00075 0.00405
Se6 0.00151 0.00097 0.00319
Se7 0.00051 -0.00172 0.01107
Se8 -0.00052 -0.00445 0.00123
Pb1 0.00234 0.00470 -0.00484
Pb2 0.00173 -0.00014 0.00174

K2 moved by -0.00249 -0.00284 -0.01452; energy -106690.072717
O1 0.00178 -0.00148 -0.00277
O2 -0.00188 0.00092 -0.00690
O3 -0.00130 0.00080 0.00224
O4 -0.00084 0.00088 -0.00115
O5 0.00134 0.00049 -0.00134
O6 0.00053 -0.00158 0.00103
O7 0.00292 0.00238 0.00477
O8 0.00124 -0.00106 0.00249
O9 0.00268 0.00298 -0.00297
O10 -0.00106 0.00345 -0.00268
O11 -0.00065 -0.00063 0.00111
O12 -0.00038 0.00082 -0.00040
O13 0.00016 0.00141 0.00104
O14 0.00077 0.00005 0.00398
O15 0.00458 -0.00133 -0.00457
O16 -0.00032 0.00040 0.00034
O17 -0.00149 -0.00121 0.00225
O18 -0.00022 0.00064 -0.00236
O19 0.00240 0.00229 0.00279
O20 0.00052 0.00204 0.00309
O21 -0.00180 0.00080 0.00417
O22 0.00156 -0.00158 0.00266
O23 0.00014 0.00025 -0.00568
O24 -0.00125 -0.00113 0.00010
F1 -0.00089 -0.00035 0.00298
F2 -0.00056 0.00062 -0.00482
F3 0.00092 -0.00025 -0.00012
F4 0.00044 0.00020 0.00040
K1 0.00019 0.00018 -0.00157
K2 0.00232 0.00540 0.02119
K3 -0.00228 0.00256 -0.00012
K4 0.00040 -0.00023 -0.00122
K5 0.00212 0.00278 -0.00089
K6 0.00023 0.00015 -0.00080
K7 -0.00175 -0.00254 0.00037
K8 -0.00143 0.00222 -0.00073
K9 -0.00021 -0.00101 -0.00196
K10 -0.00011 -0.00089 -0.00105
K11 0.00026 0.00080 -0.00119
K12 -0.00062 0.00014 -0.00036
Ca1 -0.00012 0.00197 -0.00306
Ca2 0.00273 -0.00527 0.00301
Se1 0.00149 0.00087 0.00021
Se2 -0.00567 0.00082 0.00887
Se3 0.00098 -0.00614 0.00222
Se4 -0.00619 -0.00590 -0.00964
Se5 -0.00062 -0.00126 -0.00346
Se6 0.00141 0.00187 -0.00252
Se7 -0.00259 -0.00304 -0.01103
Se8 0.00121 0.00087 0.00243
Pb1 -0.00252 -0.00559 0.00427
Pb2 0.00144 0.00049 -0.00267

K3 moved by 0.01500 0.00003 0.00000; energy -106690.072711
O1 0.00405 0.00018 0.00275
O2 0.00003 -0.00369 0.00239
O3 -0.00021 0.00039 -0.00036
O4 -0.00282 -0.00167 -0.00022
O5 0.00303 0.00066 -0.00068
O6 0.00322 -0.00090 -0.00056
O7 0.00181 0.00505 0.00281
O8 0.00089 0.00000 -0.00013
O9 0.00341 0.00034 -0.00152
O10 0.00144 0.00204 0.00083
O11 -0.00082 -0.00060 0.00062
O12 -0.00188 0.00215 0.00125
O13 -0.00007 0.00048 -0.00068
O14 -0.00029 -0.00003 0.00101
O15 0.00026 0.00010 0.00242
O16 -0.00019 0.00060 0.00055
O17 -0.00084 -0.00069 0.00044
O18 0.00029 0.00074 -0.00143
O19 -0.00041 0.00082 0.00068
O20 0.00049 0.00182 -0.00128
O21 0.00018 -0.00006 0.00045
O22 0.00069 -0.00038 0.00031
O23 -0.00024 0.00026 -0.00175
O24 -0.00145 -0.00118 -0.00086
F1 -0.00001 -0.00025 0.00009
F2 0.00149 -0.00052 -0.00086
F3 0.00129 -0.00048 -0.00007
F4 0.00084 0.00021 -0.00109
K1 0.00119 -0.00020 -0.00049
K2 0.00220 -0.00256 0.00266
K3 -0.02290 -0.00074 -0.00378
K4 0.00108 0.00322 0.00112
K5 0.01377 -0.00033 -0.00124
K6 0.00108 -0.00172 0.00162
K7 0.00170 0.00019 -0.00124
K8 -0.00039 0.00047 -0.00046
K9 -0.00010 -0.00073 -0.00040
K10 -0.00035 -0.00040 -0.00004
K11 0.00013 0.00040 -0.00022
K12 -0.00041 0.00041 0.00050
Ca1 -0.00309 0.00139 0.00257
Ca2 -0.00475 0.00046 0.00286
Se1 0.00129 0.00319 -0.00193
Se2 -0.00358 0.00448 -0.00764
Se3 -0.00156 -0.00552 -0.00100
Se4 -0.00376 -0.00778 -0.00120
Se5 -0.00060 -0.00052 0.00027
Se6 0.00193 0.00131 0.00037
Se7 -0.00070 -0.00261 0.00026
Se8 0.00016 -0.00141 0.00219
Pb1 0.00205 0.00360 0.00137
Pb2 0.00140 0.00006 -0.00128

K3 moved by -0.01500 -0.00003 0.00000; energy -106690.072714
O1 -0.00227 -0.00101 0.00035
O2 -0.00051 0.00321 -0.00415
O3 0.00047 0.00020 -0.00040
O4 -0.00029 0.00320 -0.00308
O5 -0.00070 -0.00033 -0.00044
O6 -0.00234 -0.00121 0.00076
O7 0.00189 -0.00345 -0.00070
O8 -0.00406 0.00094 -0.00233
O9 -0.00094 0.00041 -0.00112
O10 -0.00168 -0.00114 -0.00038
O11 0.00086 -0.00093 -0.00156
O12 0.00298 -0.00220 0.00038
O13 -0.00017 0.00147 -0.00009
O14 -0.00040 0.00003 0.00044
O15 0.00130 0.00031 -0.00165
O16 -0.00020 0.00066 0.00065
O17 -0.00069 -0.00059 0.00023
O18 -0.00009 0.00165 -0.00069
O19 0.00011 0.00077 0.00053
O20 0.00076 0.00109 -0.00024
O21 -0.00003 -0.00015 0.00037
O22 0.00057 -0.00091 0.00116
O23 0.00036 0.00020 -0.00072
O24 -0.00115 -0.00110 -0.00101
F1 -0.00115 0.00019 0.00419
F2 -0.00245 0.00142 -0.00048
F3 0.00077 -0.00046 -0.00001
F4 0.00031 0.00026 -0.00108
K1 -0.00140 -0.00006 0.00040
K2 -0.00161 0.00264 -0.00219
K3 0.02272 0.00092 0.00405
K4 -0.00181 -0.00307 -0.00160
K5 -0.01343 0.00004 -0.00017
K6 -0.00106 0.00246 -0.00144
K7 -0.00102 0.00057 -0.00014
K8 -0.00055 0.00038 -0.00004
K9 -0.00027 -0.00082 0.00019
K10 -0.00025 -0.00043 -0.00007
K11 0.00030 0.00044 0.00031
K12 -0.00051 0.00045 0.00068
Ca1 0.00406 0.00027 -0.00287
Ca2 0.00219 -0.00044 -0.00308
Se1 0.00142 -0.00153 0.00632
Se2 0.00057 -0.00311 0.00572
Se3 -0.00193 0.00291 0.00023
Se4 0.00191 0.00437 0.00433
Se5 -0.00030 -0.00149 0.00032
Se6 0.00099 0.00153 0.00029
Se7 -0.00136 -0.00207 -0.00002
Se8 0.00055 -0.00216 0.00140
Pb1 -0.00223 -0.00458 -0.00188
Pb2 0.00177 0.00027 0.00032

K3 moved by 0.00392 0.01448 0.00003; energy -106690.072735
O1 0.00116 0.00082 0.00402
O2 -0.00119 -0.00140 0.00223
O3 0.00044 -0.00041 -0.00090
O4 -0.00357 -0.00249 -0.00008
O5 0.00278 -0.00414 -0.00272
O6 0.00111 0.00100 -0.00020
O7 0.00297 0.00125 0.00032
O8 -0.00011 -0.00167 -0.00363
O9 0.00249 -0.00502 -0.00082
O10 0.00123 0.00004 -0.00141
O11 -0.00133 -0.00093 0.00125
O12 0.00309 -0.00084 0.00091
O13 -0.00031 0.00079 -0.00083
O14 -0.00036 -0.00004 0.00080
O15 -0.00024 -0.00013 0.00299
O16 -0.00023 0.00060 0.00032
O17 -0.00094 -0.00092 0.00068
O18 -0.00012 0.00064 -0.00155
O19 -0.00035 0.00085 0.00068
O20 0.00052 0.00210 -0.00096
O21 0.00014 -0.00013 0.00049
O22 0.00078 -0.00039 0.00100
O23 0.00028 -0.00073 -0.00243
O24 -0.00136 -0.00107 -0.00085
F1 -0.00059 0.00319 0.00131
F2 0.00005 0.00233 -0.00055
F3 0.00117 -0.00008 -0.00050
F4 0.00073 0.00062 -0.00133
K1 0.00021 -0.00103 0.00025
K2 -0.00138 0.00058 -0.00140
K3 -0.00685 -0.01881 0.00001
K4 0.00266 0.00421 0.00148
K5 0.00369 -0.00375 -0.00091
K6 -0.00126 0.00122 -0.00152
K7 0.00043 -0.00057 -0.00035
K8 -0.00037 0.00090 0.00006
K9 -0.00017 -0.00033 0.00017
K10 -0.00030 -0.00055 0.00009
K11 0.00014 0.00044 -0.00031
K12 -0.00046 0.00026 0.00071
Ca1 -0.00045 -0.00236 0.00249
Ca2 -0.00141 -0.00284 0.00406
Se1 0.00413 0.00535 -0.00435
Se2 0.00098 0.00662 -0.00952
Se3 -0.00761 0.00456 0.00317
Se4 -0.00621 0.00558 0.00553
Se5 -0.00047 -0.00041 0.00059
Se6 0.00170 0.00153 -0.00021
Se7 -0.00077 -0.00247 -0.00003
Se8 0.00022 -0.00121 0.00235
Pb1 0.00392 0.00905 0.00100
Pb2 0.00139 0.00020 -0.00159

K3 moved by -0.00392 -0.01448 -0.00003; energy -106690.072732
O1 0.00061 -0.00162 -0.00094
O2 0.00062 0.00097 -0.00398
O3 -0.00017 0.00100 0.00013
O4 0.00051 0.00399 -0.00323
O5 -0.00046 0.00434 0.00165
O6 -0.00026 -0.00315 0.00046
O7 0.00089 0.00038 0.00178
O8 -0.00302 0.00261 0.00115
O9 0.00001 0.00597 -0.00188
O10 -0.00148 0.00082 0.00184
O11 0.00138 -0.00061 -0.00220
O12 -0.00201 0.00070 0.00069
O13 0.00007 0.00117 0.00006
O14 -0.00033 0.00004 0.00064
O15 0.00180 0.00055 -0.00221
O16 -0.00015 0.00065 0.00088
O17 -0.00059 -0.00036 -0.00001
O18 0.00032 0.00175 -0.00056
O19 0.00004 0.00074 0.00053
O20 0.00072 0.00081 -0.00056
O21 0.00001 -0.00007 0.00033
O22 0.00047 -0.00091 0.00047
O23 -0.00016 0.00120 -0.00003
O24 -0.00125 -0.00122 -0.00102
F1 -0.00075 -0.00325 0.00284
F2 -0.00080 -0.00139 -0.00063
F3 0.00090 -0.00087 0.00042
F4 0.00042 -0.00015 -0.00084
K1 -0.00042 0.00077 -0.00036
K2 0.00196 -0.00056 0.00190
K3 0.00660 0.01898 0.00027
K4 -0.00332 -0.00408 -0.00194
K5 -0.00337 0.00349 -0.00051
K6 0.00130 -0.00045 0.00170
K7 0.00026 0.00133 -0.00102
K8 -0.00057 -0.00006 -0.00057
K9 -0.00020 -0.00123 -0.00037
K10 -0.00030 -0.00028 -0.00020
K11 0.00030 0.00041 0.00041
K12 -0.00046 0.00060 0.00048
Ca1 0.00144 0.00400 -0.00281
Ca2 -0.00118 0.00289 -0.00428
Se1 -0.00147 -0.00370 0.00882
Se2 -0.00391 -0.00523 0.00752
Se3 0.00428 -0.00722 -0.00401
Se4 0.00414 -0.00896 -0.00232
Se5 -0.00044 -0.00161 0.00000
Se6 0.00122 0.00131 0.00087
Se7 -0.00129 -0.00221 0.00027
Se8 0.00051 -0.00236 0.00123
Pb1 -0.00418 -0.01003 -0.00154
Pb2 0.00178 0.00014 0.00063

K3 moved by 0.00249 0.00284 0.01452; energy -106690.072635
O1 0.00423 0.00491 0.00035
O2 0.00154 0.00051 0.00260
O3 0.00056 0.00005 -0.00155
O4 0.00081 0.00160 0.00412
O5 0.00025 -0.00005 0.00434
O6 0.00188 0.00292 0.00503
O7 0.00282 -0.00032 0.00423
O8 0.00210 -0.00558 -0.00057
O9 -0.00058 -0.00173 0.00542
O10 0.00270 -0.00593 0.00257
O11 0.00171 0.00008 -0.00183
O12 0.00222 0.00015 0.00357
O13 -0.00091 -0.00058 -0.00197
O14 -0.00143 -0.00016 -0.00252
O15 0.00208 0.00055 -0.00166
O16 -0.00077 0.00114 -0.00098
O17 0.00039 0.00008 -0.00246
O18 -0.00071 -0.00012 -0.00201
O19 -0.00059 0.00062 -0.00072
O20 -0.00030 0.00315 -0.00328
O21 0.00062 -0.00019 -0.00160
O22 -0.00092 0.00100 -0.00213
O23 0.00062 0.00026 -0.00173
O24 -0.00140 -0.00136 -0.00227
F1 -0.00270 0.00009 0.00310
F2 -0.00112 -0.00097 0.00227
F3 0.00155 -0.00042 -0.00197
F4 0.00112 -0.00006 -0.00316
K1 -0.00033 0.00021 0.00132
K2 0.00218 -0.00274 0.00058
K3 -0.00774 -0.00256 -0.03261
K4 0.00166 0.00311 -0.00175
K5 0.00266 -0.00080 -0.00597
K6 0.00112 -0.00199 0.00007
K7 -0.00003 0.00071 0.00059
K8 -0.00047 0.00055 0.00079
K9 -0.00031 -0.00063 0.00114
K10 -0.00029 -0.00030 0.00135
K11 0.00024 0.00020 0.00154
K12 -0.00051 0.00052 0.00197
Ca1 0.00150 0.00280 0.01228
Ca2 0.00016 0.00316 0.01215
Se1 -0.00487 -0.00598 0.00104
Se2 -0.00802 -0.00522 -0.00031
Se3 -0.00467 0.00464 -0.00633
Se4 -0.00421 0.00526 -0.00447
Se5 0.00070 -0.00031 0.00305
Se6 0.00163 0.00087 0.00407
Se7 -0.00091 -0.00337 0.00304
Se8 0.00104 -0.00185 0.00350
Pb1 0.00212 0.00455 -0.00605
Pb2 0.00154 -0.00041 0.00377

K3 moved by -0.00249 -0.00284 -0.01452; energy -106690.072631
O1 -0.00249 -0.00575 0.00257
O2 -0.00218 -0.00100 -0.00437
O3 -0.00030 0.00055 0.00080
O4 -0.00389 -0.00011 -0.00735
O5 0.00207 0.00039 -0.00547
O6 -0.00111 -0.00515 -0.00446
O7 0.00103 0.00192 -0.00211
O8 -0.00521 0.00644 -0.00185
O9 0.00305 0.00251 -0.00806
O10 -0.00296 0.00681 -0.00224
O11 -0.00167 -0.00161 0.00090
O12 -0.00113 -0.00028 -0.00198
O13 0.00065 0.00252 0.00119
O14 0.00074 0.00016 0.00397
O15 -0.00052 -0.00014 0.00241
O16 0.00038 0.00012 0.00217
O17 -0.00192 -0.00136 0.00312
O18 0.00092 0.00253 -0.00011
O19 0.00029 0.00097 0.00193
O20 0.00156 -0.00025 0.00177
O21 -0.00047 -0.00002 0.00242
O22 0.00216 -0.00228 0.00359
O23 -0.00050 0.00020 -0.00076
O24 -0.00120 -0.00092 0.00040
F1 0.00152 -0.00015 0.00126
F2 0.00017 0.00186 -0.00366
F3 0.00051 -0.00053 0.00191
F4 0.00004 0.00053 0.00097
K1 0.00011 -0.00047 -0.00143
K2 -0.00162 0.00281 -0.00006
K3 0.00771 0.00312 0.03271
K4 -0.00236 -0.00299 0.00123
K5 -0.00233 0.00054 0.00453
K6 -0.00107 0.00273 0.00009
K7 0.00072 0.00005 -0.00196
K8 -0.00046 0.00029 -0.00129
K9 -0.00006 -0.00092 -0.00134
K10 -0.00031 -0.00054 -0.00146
K11 0.00019 0.00065 -0.00145
K12 -0.00041 0.00034 -0.00078
Ca1 -0.00047 -0.00110 -0.01234
Ca2 -0.00279 -0.00320 -0.01262
Se1 0.00749 0.00760 0.00330
Se2 0.00511 0.00661 -0.00152
Se3 0.00127 -0.00727 0.00563
Se4 0.00223 -0.00867 0.00748
Se5 -0.00160 -0.00170 -0.00247
Se6 0.00129 0.00197 -0.00340
Se7 -0.00116 -0.00130 -0.00280
Se8 -0.00033 -0.00173 0.00010
Pb1 -0.00233 -0.00552 0.00558
Pb2 0.00163 0.00075 -0.00472

K4 moved by 0.01500 0.00003 0.00000; energy -106690.072631
O1 0.00120 -0.00063 0.00133
O2 0.00208 -0.00069 -0.00166
O3 0.00471 0.00053 0.00061
O4 -0.00230 0.00173 -0.00144
O5 0.00303 0.00085 -0.00073
O6 0.00006 -0.00030 0.00027
O7 -0.00138 -0.00513 -0.00078
O8 -0.00435 0.00363 -0.00453
O9 -0.00210 0.00192 0.00106
O10 0.00019 -0.00072 0.00036
O11 -0.00094 -0.00036 0.00017
O12 -0.00049 -0.00024 0.00080
O13 0.00205 0.00261 0.00012
O14 -0.00054 0.00001 -0.00099
O15 0.00106 -0.00004 -0.00011
O16 -0.00024 0.00069 0.00049
O17 -0.00077 -0.00067 0.00034
O18 0.00012 0.00119 -0.00130
O19 -0.00020 0.00077 0.00056
O20 0.00062 0.00152 -0.00083
O21 0.00021 -0.00016 0.00027
O22 0.00090 -0.00104 0.00089
O23 -0.00025 0.00013 -0.00154
O24 -0.00128 -0.00101 -0.00100
F1 0.00237 -0.00008 0.00216
F2 -0.00063 0.00108 -0.00064
F3 0.00105 -0.00047 -0.00008
F4 0.00021 0.00022 -0.00065
K1 0.00106 -0.00216 0.00178
K2 0.00132 -0.00017 -0.00070
K3 0.00134 0.00285 0.00140
K4 -0.03330 -0.00332 -0.00108
K5 0.00018 -0.00351 -0.00193
K6 0.00094 0.00266 0.00070
K7 0.00042 0.00041 -0.00071
K8 -0.00048 0.00039 -0.00029
K9 0.00039 -0.00087 -0.00058
K10 -0.00039 -0.00048 -0.00001
K11 0.00018 0.00048 -0.00006
K12 -0.00035 0.00035 0.00068
Ca1 0.00065 0.00422 -0.00460
Ca2 -0.00153 0.00010 0.00004
Se1 0.00258 -0.00181 0.00074
Se2 -0.00249 0.00136 0.00084
Se3 -0.00104 0.00208 -0.00210
Se4 0.02629 0.00086 0.00249
Se5 -0.00419 -0.00201 0.00445
Se6 0.00148 0.00140 0.00028
Se7 -0.00109 -0.00236 0.00020
Se8 0.00034 -0.00174 0.00209
Pb1 0.00154 -0.00444 0.00303
Pb2 0.00170 0.00042 0.00015

K4 moved by -0.01500 -0.00003 0.00000; energy -106690.072640
O1 0.00052 -0.00025 0.00178
O2 -0.00275 0.00018 -0.00007
O3 -0.00435 0.00013 -0.00116
O4 -0.00079 -0.00025 -0.00184
O5 -0.00073 -0.00048 -0.00041
O6 0.00082 -0.00176 -0.00012
O7 0.00574 0.00654 0.00283
O8 0.00073 -0.00275 0.00225
O9 0.00422 -0.00117 -0.00381
O10 -0.00045 0.00167 0.00010
O11 0.00098 -0.00116 -0.00112
O12 0.00160 0.00013 0.00082
O13 -0.00230 -0.00065 -0.00088
O14 -0.00015 -0.00001 0.00245
O15 0.00051 0.00046 0.00086
O16 -0.00014 0.00056 0.00071
O17 -0.00076 -0.00060 0.00032
O18 0.00008 0.00120 -0.00081
O19 -0.00010 0.00082 0.00065
O20 0.00063 0.00140 -0.00069
O21 -0.00006 -0.00005 0.00055
O22 0.00034 -0.00025 0.00058
O23 0.00037 0.00033 -0.00093
O24 -0.00132 -0.00128 -0.00087
F1 -0.00376 0.00003 0.00195
F2 -0.00003 -0.00011 -0.00044
F3 0.00101 -0.00047 0.00001
F4 0.00093 0.00026 -0.00153
K1 -0.00129 0.00189 -0.00187
K2 -0.00075 0.00022 0.00117
K3 -0.00155 -0.00258 -0.00121
K4 0.03292 0.00357 0.00034
K5 0.00011 0.00325 0.00051
K6 -0.00093 -0.00189 -0.00052
K7 0.00026 0.00035 -0.00066
K8 -0.00045 0.00046 -0.00021
K9 -0.00077 -0.00069 0.00039
K10 -0.00022 -0.00036 -0.00010
K11 0.00025 0.00036 0.00016
K12 -0.00057 0.00052 0.00050
Ca1 0.00041 -0.00259 0.00437
Ca2 -0.00105 -0.00008 -0.00030
Se1 0.00010 0.00344 0.00365
Se2 -0.00042 0.00000 -0.00268
Se3 -0.00244 -0.00471 0.00136
Se4 -0.02831 -0.00434 0.00061
Se5 0.00329 -0.00002 -0.00393
Se6 0.00144 0.00144 0.00038
Se7 -0.00097 -0.00232 0.00003
Se8 0.00038 -0.00183 0.00150
Pb1 -0.00171 0.00356 -0.00358
Pb2 0.00147 -0.00008 -0.00111

K4 moved by 0.00392 0.01448 0.00003; energy -106690.072536
O1 -0.00001 -0.00091 0.00054
O2 -0.00087 0.00466 -0.00072
O3 0.00267 0.00296 -0.00009
O4 -0.00030 -0.00120 -0.00132
O5 0.00204 0.00910 -0.00112
O6 -0.00068 -0.00570 -0.00001
O7 0.00162 0.00384 0.00091
O8 -0.00262 0.00538 -0.00243
O9 0.00186 0.00416 -0.00213
O10 0.00030 -0.00293 0.00240
O11 0.00166 -0.00233 -0.00141
O12 -0.00215 -0.00204 0.00050
O13 0.00125 0.00469 0.00159
O14 -0.00056 0.00046 -0.00061
O15 0.00119 0.00059 -0.00150
O16 -0.00011 0.00051 0.00092
O17 -0.00084 -0.00074 0.00056
O18 0.00006 0.00117 -0.00081
O19 -0.00014 0.00077 0.00052
O20 0.00063 0.00138 -0.00086
O21 0.00015 -0.00007 0.00021
O22 0.00093 -0.00191 0.00151
O23 -0.00032 0.00070 -0.00012
O24 -0.00126 -0.00134 -0.00076
F1 0.00003 0.00670 0.00147
F2 -0.00001 -0.00033 -0.00136
F3 0.00104 -0.00065 0.00014
F4 0.00015 0.00033 -0.00014
K1 -0.00220 0.00062 -0.00228
K2 0.00029 -0.00080 0.00049
K3 0.00327 0.00417 0.00229
K4 -0.01225 -0.04465 0.00280
K5 -0.00371 0.00550 0.00227
K6 0.00238 0.00500 0.00133
K7 0.00052 0.00096 -0.00060
K8 -0.00055 0.00022 -0.00058
K9 -0.00005 -0.00127 -0.00007
K10 -0.00034 -0.00041 -0.00027
K11 0.00026 0.00070 0.00013
K12 -0.00041 0.00037 0.00041
Ca1 0.00617 0.00442 -0.00825
Ca2 -0.00189 0.00122 -0.00026
Se1 -0.00171 0.00774 0.00406
Se2 0.00024 -0.00145 0.00354
Se3 0.00410 0.00427 -0.00802
Se4 0.00390 -0.00671 0.00295
Se5 -0.00296 -0.00452 0.00508
Se6 0.00109 0.00190 0.00001
Se7 -0.00116 -0.00242 0.00028
Se8 0.00065 -0.00188 0.00116
Pb1 -0.00316 -0.00060 -0.00270
Pb2 0.00182 0.00043 0.00031

K4 moved by -0.00392 -0.01448 -0.00003; energy -106690.072536
O1 0.00174 0.00004 0.00257
O2 0.00022 -0.00524 -0.00115
O3 -0.00237 -0.00233 -0.00055
O4 -0.00277 0.00270 -0.00194
O5 0.00042 -0.00796 -0.00038
O6 0.00158 0.00364 0.00016
O7 0.00227 -0.00229 0.00117
O8 -0.00060 -0.00448 0.00000
O9 0.00061 -0.00340 -0.00055
O10 -0.00056 0.00385 -0.00193
O11 -0.00159 0.00080 0.00045
O12 0.00321 0.00193 0.00112
O13 -0.00150 -0.00276 -0.00234
O14 -0.00012 -0.00045 0.00208
O15 0.00038 -0.00018 0.00226
O16 -0.00027 0.00074 0.00027
O17 -0.00069 -0.00054 0.00010
O18 0.00015 0.00123 -0.00130
O19 -0.00016 0.00082 0.00069
O20 0.00062 0.00153 -0.00065
O21 0.00001 -0.00013 0.00061
O22 0.00031 0.00063 -0.00006
O23 0.00043 -0.00024 -0.00235
O24 -0.00135 -0.00095 -0.00112
F1 -0.00149 -0.00779 0.00294
F2 -0.00065 0.00130 0.00028
F3 0.00102 -0.00030 -0.00021
F4 0.00101 0.00013 -0.00204
K1 0.00200 -0.00085 0.00217
K2 0.00027 0.00085 0.00001
K3 -0.00355 -0.00389 -0.00213
K4 0.01151 0.04504 -0.00320
K5 0.00411 -0.00579 -0.00374
K6 -0.00231 -0.00423 -0.00113
K7 0.00017 -0.00020 -0.00077
K8 -0.00038 0.00062 0.00008
K9 -0.00032 -0.00029 -0.00013
K10 -0.00026 -0.00042 0.00016
K11 0.00017 0.00014 -0.00003
K12 -0.00052 0.00050 0.00077
Ca1 -0.00523 -0.00273 0.00810
Ca2 -0.00070 -0.00120 -0.00001
Se1 0.00431 -0.00605 0.00035
Se2 -0.00317 0.00282 -0.00538
Se3 -0.00749 -0.00680 0.00719
Se4 -0.00583 0.00324 0.00016
Se5 0.00206 0.00246 -0.00456
Se6 0.00183 0.00094 0.00067
Se7 -0.00090 -0.00226 -0.00005
Se8 0.00006 -0.00170 0.00243
Pb1 0.00295 -0.00039 0.00218
Pb2 0.00135 -0.00009 -0.00128

K4 moved by 0.00249 0.00284 0.01452; energy -106690.072594
O1 -0.00139 -0.00263 -0.00114
O2 -0.00201 0.00447 0.00225
O3 0.00411 0.00118 0.00360
O4 0.00067 0.00008 0.00322
O5 0.00085 -0.00103 0.00296
O6 0.00081 -0.00206 0.00148
O7 0.00150 0.00136 0.00561
O8 0.00032 -0.00090 0.00471
O9 -0.00175 0.00186 0.00523
O10 -0.00048 0.00118 -0.00003
O11 0.00032 -0.00137 0.00035
O12 0.00115 0.00058 0.00214
O13 0.00074 0.00153 -0.00529
O14 -0.00294 -0.00014 -0.00567
O15 0.00201 -0.00052 -0.00502
O16 -0.00081 0.00141 -0.00116
O17 0.00006 -0.00032 -0.00178
O18 -0.00019 0.00105 -0.00214
O19 -0.00052 0.00042 -0.00085
O20 0.00018 0.00250 -0.00274
O21 0.00085 -0.00057 -0.00192
O22 0.00001 -0.00016 -0.00034
O23 0.00075 0.00021 -0.00290
O24 -0.00137 -0.00097 -0.00194
F1 -0.00028 0.00027 0.00638
F2 -0.00021 0.00030 -0.00088
F3 0.00115 -0.00033 -0.00145
F4 0.00079 0.00055 -0.00176
K1 0.00191 -0.00284 0.00066
K2 -0.00088 0.00014 0.00132
K3 0.00203 0.00261 -0.00128
K4 -0.00733 -0.00584 -0.03718
K5 -0.00189 0.00325 -0.00266
K6 0.00135 0.00248 -0.00149
K7 0.00010 0.00080 0.00039
K8 -0.00051 0.00018 0.00096
K9 -0.00020 -0.00050 0.00069
K10 -0.00057 -0.00072 0.00151
K11 0.00011 0.00059 0.00094
K12 -0.00020 0.00010 0.00195
Ca1 -0.00317 -0.00349 -0.00010
Ca2 -0.00065 0.00065 0.00215
Se1 -0.00198 0.00422 -0.00154
Se2 0.00196 0.00086 0.01179
Se3 -0.00355 -0.00512 -0.00011
Se4 0.00265 -0.00117 -0.00915
Se5 0.00149 0.00254 0.01577
Se6 0.00140 0.00135 0.00273
Se7 -0.00142 -0.00288 0.00295
Se8 0.00055 -0.00224 0.00432
Pb1 0.00234 -0.00378 -0.00099
Pb2 0.00217 0.00089 0.00538

K4 moved by -0.00249 -0.00284 -0.01452; energy -106690.072602
O1 0.00314 0.00180 0.00425
O2 0.00138 -0.00537 -0.00471
O3 -0.00348 -0.00039 -0.00377
O4 -0.00374 0.00141 -0.00648
O5 0.00149 0.00142 -0.00408
O6 0.00008 -0.00001 -0.00132
O7 0.00236 0.00020 -0.00353
O8 -0.00352 0.00181 -0.00716
O9 0.00409 -0.00110 -0.00799
O10 0.00021 -0.00022 0.00048
O11 -0.00027 -0.00016 -0.00128
O12 -0.00006 -0.00069 -0.00056
O13 -0.00097 0.00044 0.00449
O14 0.00223 0.00014 0.00712
O15 -0.00046 0.00095 0.00579
O16 0.00043 -0.00015 0.00235
O17 -0.00160 -0.00096 0.00246
O18 0.00040 0.00134 0.00002
O19 0.00021 0.00117 0.00206
O20 0.00106 0.00041 0.00122
O21 -0.00069 0.00036 0.00273
O22 0.00124 -0.00114 0.00182
O23 -0.00063 0.00024 0.00041
O24 -0.00124 -0.00131 0.00008
F1 -0.00110 -0.00033 -0.00228
F2 -0.00044 0.00068 -0.00023
F3 0.00091 -0.00061 0.00137
F4 0.00036 -0.00008 -0.00040
K1 -0.00211 0.00256 -0.00079
K2 0.00147 -0.00009 -0.00082
K3 -0.00226 -0.00232 0.00151
K4 0.00631 0.00602 0.03680
K5 0.00223 -0.00351 0.00128
K6 -0.00131 -0.00171 0.00164
K7 0.00059 -0.00004 -0.00176
K8 -0.00043 0.00067 -0.00146
K9 -0.00017 -0.00105 -0.00091
K10 -0.00003 -0.00012 -0.00161
K11 0.00032 0.00026 -0.00085
K12 -0.00071 0.00076 -0.00076
Ca1 0.00415 0.00515 -0.00025
Ca2 -0.00194 -0.00065 -0.00240
Se1 0.00463 -0.00258 0.00587
Se2 -0.00491 0.00041 -0.01382
Se3 0.00013 0.00252 -0.00057
Se4 -0.00456 -0.00228 0.01227
Se5 -0.00230 -0.00448 -0.01495
Se6 0.00153 0.00149 -0.00208
Se7 -0.00064 -0.00181 -0.00271
Se8 0.00016 -0.00132 -0.00072
Pb1 -0.00254 0.00285 0.00053
Pb2 0.00100 -0.00054 -0.00633

K5 moved by 0.01500 0.00003 0.00000; energy -106690.072412
O1 -0.00178 -0.00137 0.00051
O2 0.00594 -0.00698 0.00533
O3 0.00045 0.00004 -0.00029
O4 0.00281 -0.00641 0.00234
O5 -0.00071 -0.00018 -0.00044
O6 -0.00250 -0.00024 -0.00200
O7 0.01140 0.01212 0.00562
O8 -0.00417 0.00121 -0.00269
O9 -0.00048 0.00049 -0.00100
O10 -0.00198 -0.00084 -0.00092
O11 0.00083 -0.00079 -0.00191
O12 0.00442 0.00520 0.00237
O13 -0.00018 0.00152 0.00001
O14 -0.00036 0.00003 0.00056
O15 0.00108 0.00059 -0.00173
O16 -0.00016 0.00061 0.00070
O17 -0.00072 -0.00063 0.00035
O18 -0.00008 0.00165 -0.00058
O19 0.00011 0.00078 0.00055
O20 0.00079 0.00110 -0.00019
O21 -0.00005 -0.00014 0.00041
O22 0.00060 -0.00097 0.00144
O23 0.00049 0.00012 -0.00070
O24 -0.00109 -0.00105 -0.00099
F1 0.01164 -0.00331 -0.01125
F2 0.01021 -0.00041 -0.01208
F3 0.00077 -0.00046 0.00001
F4 0.00027 0.00027 -0.00106
K1 -0.00200 0.00014 0.00104
K2 -0.00006 0.00297 -0.00231
K3 0.01348 0.00014 0.00033
K4 -0.00030 -0.00399 -0.00158
K5 -0.06303 0.00536 0.01222
K6 0.00002 0.00407 -0.00288
K7 -0.00130 0.00055 0.00041
K8 -0.00053 0.00039 -0.00007
K9 -0.00028 -0.00082 0.00017
K10 -0.00025 -0.00043 -0.00011
K11 0.00033 0.00045 0.00030
K12 -0.00052 0.00046 0.00068
Ca1 0.00422 0.00021 -0.00238
Ca2 0.00177 -0.00023 -0.00209
Se1 0.00357 -0.00217 0.00661
Se2 0.00278 -0.00270 0.00454
Se3 0.00036 0.00234 0.00039
Se4 0.00391 0.00365 0.00403
Se5 -0.00028 -0.00154 0.00013
Se6 0.00084 0.00157 0.00005
Se7 -0.00138 -0.00206 -0.00008
Se8 0.00049 -0.00217 0.00127
Pb1 -0.00120 -0.00839 -0.00324
Pb2 0.00179 0.00027 0.00014

K5 moved by -0.01500 -0.00003 0.00000; energy -106690.072408
O1 0.00350 0.00048 0.00261
O2 -0.00673 0.00680 -0.00733
O3 -0.00019 0.00056 -0.00047
O4 -0.00582 0.00764 -0.00545
O5 0.00301 0.00059 -0.00065
O6 0.00341 -0.00177 0.00211
O7 -0.00734 -0.01005 -0.00333
O8 0.00104 -0.00032 0.00022
O9 0.00297 0.00021 -0.00167
O10 0.00170 0.00184 0.00140
O11 -0.00076 -0.00073 0.00097
O12 -0.00333 -0.00547 -0.00082
O13 -0.00007 0.00043 -0.00078
O14 -0.00033 -0.00003 0.00088
O15 0.00047 -0.00018 0.00249
O16 -0.00022 0.00065 0.00050
O17 -0.00080 -0.00065 0.00032
O18 0.00028 0.00075 -0.00153
O19 -0.00042 0.00081 0.00065
O20 0.00046 0.00181 -0.00133
O21 0.00020 -0.00006 0.00041
O22 0.00064 -0.00032 0.00003
O23 -0.00037 0.00034 -0.00178
O24 -0.00151 -0.00124 -0.00089
F1 -0.01350 0.00343 0.01616
F2 -0.01046 0.00127 0.01030
F3 0.00129 -0.00048 -0.00007
F4 0.00088 0.00020 -0.00112
K1 0.00177 -0.00040 -0.00117
K2 0.00060 -0.00291 0.00280
K3 -0.01371 0.00019 -0.00015
K4 -0.00038 0.00411 0.00109
K5 0.06331 -0.00628 -0.01380
K6 0.00005 -0.00333 0.00306
K7 0.00200 0.00021 -0.00176
K8 -0.00040 0.00045 -0.00043
K9 -0.00009 -0.00074 -0.00037
K10 -0.00036 -0.00040 0.00000
K11 0.00010 0.00040 -0.00020
K12 -0.00040 0.00041 0.00050
Ca1 -0.00322 0.00147 0.00215
Ca2 -0.00436 0.00024 0.00180
Se1 -0.00098 0.00371 -0.00225
Se2 -0.00572 0.00413 -0.00645
Se3 -0.00369 -0.00501 -0.00116
Se4 -0.00588 -0.00697 -0.00088
Se5 -0.00062 -0.00048 0.00045
Se6 0.00208 0.00127 0.00062
Se7 -0.00068 -0.00262 0.00032
Se8 0.00023 -0.00141 0.00232
Pb1 0.00093 0.00744 0.00273
Pb2 0.00138 0.00006 -0.00110

K5 moved by 0.00392 0.01448 0.00003; energy -106690.072250
O1 0.00227 0.00065 0.00316
O2 -0.00538 0.00712 -0.00681
O3 0.00037 -0.00109 -0.00113
O4 -0.00562 0.00974 -0.00627
O5 -0.00078 -0.00156 0.00018
O6 0.00118 0.00208 0.00062
O7 0.01529 0.01864 0.00850
O8 -0.00431 0.00023 -0.00360
O9 -0.00239 -0.00426 0.00248
O10 -0.00245 0.00105 -0.00214
O11 -0.00006 -0.00079 0.00159
O12 0.00662 0.01353 0.00379
O13 -0.00019 0.00086 -0.00077
O14 -0.00038 -0.00008 0.00065
O15 0.00065 -0.00042 0.00299
O16 -0.00027 0.00066 0.00024
O17 -0.00091 -0.00088 0.00073
O18 0.00006 0.00107 -0.00153
O19 -0.00015 0.00086 0.00074
O20 0.00066 0.00184 -0.00049
O21 0.00008 -0.00015 0.00061
O22 0.00070 -0.00040 0.00139
O23 0.00021 -0.00114 -0.00277
O24 -0.00124 -0.00090 -0.00087
F1 -0.00061 0.00215 0.00210
F2 0.00073 0.00214 -0.00141
F3 0.00095 -0.00018 -0.00030
F4 0.00048 0.00050 -0.00134
K1 -0.00018 -0.00175 0.00209
K2 0.00271 0.00347 -0.00432
K3 0.00328 -0.00343 0.00021
K4 -0.00366 0.00553 0.00207
K5 -0.01092 -0.08447 -0.00050
K6 0.00275 0.00416 -0.00505
K7 0.00004 -0.00121 0.00094
K8 -0.00039 0.00085 -0.00001
K9 -0.00016 -0.00027 0.00006
K10 -0.00030 -0.00059 0.00006
K11 0.00016 0.00039 -0.00019
K12 -0.00045 0.00028 0.00076
Ca1 0.00067 -0.00121 0.00032
Ca2 -0.00059 -0.00204 0.00031
Se1 -0.00212 0.00077 -0.00291
Se2 -0.00526 0.00465 -0.00688
Se3 0.00526 0.00429 0.00305
Se4 0.00912 0.00977 0.00372
Se5 -0.00052 -0.00049 0.00076
Se6 0.00143 0.00147 -0.00050
Se7 -0.00093 -0.00230 -0.00034
Se8 0.00009 -0.00145 0.00244
Pb1 -0.00689 0.01207 0.00478
Pb2 0.00137 0.00026 -0.00127

K5 moved by -0.00392 -0.01448 -0.00003; energy -106690.072253
O1 -0.00054 -0.00151 -0.00005
O2 0.00442 -0.00738 0.00478
O3 -0.00010 0.00169 0.00035
O4 0.00290 -0.00866 0.00330
O5 0.00312 0.00194 -0.00127
O6 -0.00029 -0.00417 -0.00047
O7 -0.01032 -0.01562 -0.00573
O8 0.00114 0.00069 0.00112
O9 0.00485 0.00497 -0.00514
O10 0.00222 -0.00012 0.00264
O11 0.00011 -0.00075 -0.00254
O12 -0.00611 -0.01498 -0.00262
O13 -0.00005 0.00111 0.00000
O14 -0.00031 0.00008 0.00078
O15 0.00092 0.00084 -0.00223
O16 -0.00011 0.00059 0.00096
O17 -0.00062 -0.00040 -0.00006
O18 0.00014 0.00132 -0.00058
O19 -0.00015 0.00072 0.00046
O20 0.00058 0.00108 -0.00104
O21 0.00007 -0.00005 0.00021
O22 0.00056 -0.00090 0.00008
O23 -0.00010 0.00160 0.00032
O24 -0.00136 -0.00139 -0.00100
F1 -0.00067 -0.00226 0.00189
F2 -0.00147 -0.00118 0.00041
F3 0.00111 -0.00077 0.00023
F4 0.00066 -0.00003 -0.00083
K1 -0.00004 0.00147 -0.00222
K2 -0.00212 -0.00343 0.00475
K3 -0.00348 0.00373 -0.00001
K4 0.00288 -0.00541 -0.00253
K5 0.01048 0.08433 -0.00117
K6 -0.00275 -0.00342 0.00530
K7 0.00066 0.00199 -0.00229
K8 -0.00054 0.00000 -0.00049
K9 -0.00021 -0.00129 -0.00026
K10 -0.00030 -0.00025 -0.00017
K11 0.00027 0.00046 0.00028
K12 -0.00047 0.00059 0.00042
Ca1 0.00036 0.00286 -0.00062
Ca2 -0.00203 0.00206 -0.00056
Se1 0.00480 0.00086 0.00730
Se2 0.00228 -0.00326 0.00499
Se3 -0.00875 -0.00706 -0.00391
Se4 -0.01091 -0.01298 -0.00049
Se5 -0.00039 -0.00153 -0.00016
Se6 0.00149 0.00138 0.00117
Se7 -0.00113 -0.00239 0.00058
Se8 0.00064 -0.00212 0.00114
Pb1 0.00685 -0.01310 -0.00539
Pb2 0.00181 0.00007 0.00032

K5 moved by 0.00249 0.00284 0.01452; energy -106690.072376
O1 0.00011 0.00003 0.00049
O2 0.00570 -0.00725 0.00841
O3 0.00087 -0.00044 -0.00195
O4 0.00241 -0.00414 0.00594
O5 -0.00071 0.00007 0.00331
O6 -0.00085 0.00199 -0.00069
O7 0.01005 0.01186 0.00800
O8 -0.00185 -0.00092 -0.00077
O9 -0.00269 -0.00237 0.00503
O10 -0.00147 -0.00260 0.00067
O11 -0.00056 0.00059 -0.00135
O12 0.00429 0.00713 0.00496
O13 -0.00017 -0.00036 -0.00191
O14 -0.00138 -0.00016 -0.00253
O15 0.00062 0.00087 -0.00221
O16 -0.00065 0.00093 -0.00109
O17 0.00040 0.00000 -0.00238
O18 -0.00012 0.00031 -0.00195
O19 -0.00064 0.00068 -0.00076
O20 0.00043 0.00317 -0.00325
O21 0.00067 -0.00018 -0.00164
O22 -0.00027 0.00069 -0.00187
O23 0.00094 -0.00021 -0.00213
O24 -0.00124 -0.00105 -0.00244
F1 -0.01298 0.00377 0.01869
F2 -0.00908 0.00100 0.01297
F3 0.00097 -0.00034 -0.00165
F4 0.00047 0.00002 -0.00280
K1 0.00131 0.00146 0.00690
K2 -0.00178 -0.00346 0.00056
K3 0.00160 -0.00061 -0.00500
K4 -0.00218 0.00400 -0.00238
K5 0.00345 -0.01925 -0.06602
K6 -0.00212 -0.00354 0.00015
K7 0.00145 0.00141 0.00556
K8 -0.00037 0.00052 0.00076
K9 -0.00016 -0.00066 0.00097
K10 -0.00038 -0.00031 0.00132
K11 0.00031 0.00021 0.00142
K12 -0.00038 0.00054 0.00219
Ca1 -0.00142 0.00164 0.00366
Ca2 -0.00267 0.00055 0.00332
Se1 0.00228 -0.00400 0.00206
Se2 0.00143 -0.00312 0.00272
Se3 0.00199 0.00343 -0.00301
Se4 0.00525 0.00464 -0.00147
Se5 0.00017 -0.00025 0.00337
Se6 0.00139 0.00060 0.00398
Se7 -0.00099 -0.00347 0.00310
Se8 0.00051 -0.00166 0.00380
Pb1 -0.00377 0.00854 -0.00653
Pb2 0.00183 -0.00029 0.00343

K5 moved by -0.00249 -0.00284 -0.01452; energy -106690.072398
O1 0.00162 -0.00092 0.00260
O2 -0.00657 0.00710 -0.01028
O3 -0.00061 0.00102 0.00119
O4 -0.00542 0.00550 -0.00921
O5 0.00303 0.00030 -0.00443
O6 0.00173 -0.00401 0.00086
O7 -0.00584 -0.00977 -0.00585
O8 -0.00129 0.00181 -0.00168
O9 0.00518 0.00311 -0.00770
O10 0.00122 0.00360 -0.00022
O11 0.00059 -0.00209 0.00043
O12 -0.00333 -0.00755 -0.00337
O13 -0.00007 0.00230 0.00114
O14 0.00069 0.00016 0.00397
O15 0.00096 -0.00047 0.00296
O16 0.00027 0.00033 0.00228
O17 -0.00193 -0.00128 0.00305
O18 0.00032 0.00209 -0.00017
O19 0.00034 0.00090 0.00197
O20 0.00081 -0.00026 0.00174
O21 -0.00052 -0.00003 0.00246
O22 0.00152 -0.00198 0.00334
O23 -0.00082 0.00068 -0.00036
O24 -0.00136 -0.00123 0.00056
F1 0.01082 -0.00368 -0.01395
F2 0.00907 -0.00011 -0.01463
F3 0.00110 -0.00061 0.00158
F4 0.00067 0.00044 0.00063
K1 -0.00150 -0.00169 -0.00689
K2 0.00237 0.00352 -0.00003
K3 -0.00183 0.00091 0.00520
K4 0.00146 -0.00389 0.00185
K5 -0.00306 0.01835 0.06460
K6 0.00215 0.00429 -0.00002
K7 -0.00078 -0.00067 -0.00703
K8 -0.00056 0.00033 -0.00125
K9 -0.00021 -0.00089 -0.00118
K10 -0.00022 -0.00052 -0.00143
K11 0.00013 0.00064 -0.00132
K12 -0.00054 0.00032 -0.00100
Ca1 0.00241 0.00003 -0.00394
Ca2 0.00008 -0.00054 -0.00357
Se1 0.00037 0.00557 0.00222
Se2 -0.00441 0.00456 -0.00456
Se3 -0.00538 -0.00612 0.00229
Se4 -0.00717 -0.00799 0.00456
Se5 -0.00107 -0.00176 -0.00279
Se6 0.00153 0.00224 -0.00331
Se7 -0.00107 -0.00120 -0.00287
Se8 0.00021 -0.00192 -0.00019
Pb1 0.00359 -0.00950 0.00611
Pb2 0.00134 0.00063 -0.00438

K6 moved by 0.01500 0.00003 0.00000; energy -106690.072694
O1 0.00088 -0.00023 0.00164
O2 -0.00007 -0.00053 -0.00077
O3 0.00201 0.00164 -0.00075
O4 -0.00282 0.00272 -0.00403
O5 0.00331 -0.00049 -0.00269
O6 -0.00700 -0.00419 0.00033
O7 0.00210 0.00214 0.00150
O8 -0.00295 0.00190 -0.00162
O9 0.00021 0.00089 -0.00038
O10 0.00029 0.00107 -0.00064
O11 -0.00461 0.00059 0.00162
O12 0.00391 0.00087 0.00125
O13 -0.00025 0.00008 -0.00037
O14 0.00028 -0.00015 0.00183
O15 0.00072 0.00027 0.00062
O16 -0.00016 0.00057 0.00071
O17 -0.00059 -0.00097 0.00067
O18 0.00006 0.00119 -0.00084
O19 -0.00004 0.00080 0.00056
O20 0.00062 0.00143 -0.00066
O21 -0.00013 -0.00005 0.00043
O22 0.00355 -0.00155 0.00086
O23 0.00030 0.00031 -0.00092
O24 -0.00042 -0.00093 -0.00080
F1 0.00201 -0.00028 0.00195
F2 -0.00073 0.00043 -0.00014
F3 0.00102 -0.00048 0.00000
F4 0.00019 0.00046 -0.00107
K1 0.00040 0.00209 0.00104
K2 0.00023 0.00013 0.00001
K3 0.00096 -0.00146 0.00135
K4 0.00058 0.00223 0.00054
K5 0.00013 0.00274 -0.00349
K6 -0.02537 -0.00101 0.00466
K7 0.00021 0.00035 -0.00081
K8 -0.00047 0.00046 -0.00023
K9 0.00011 -0.00212 0.00152
K10 -0.00021 -0.00042 -0.00020
K11 0.00080 0.00040 -0.00005
K12 -0.00056 0.00048 0.00063
Ca1 0.00163 -0.00356 -0.00145
Ca2 -0.00092 -0.00009 -0.00018
Se1 0.02503 0.00321 0.00222
Se2 -0.00135 0.00053 -0.00116
Se3 -0.00655 -0.00178 0.00348
Se4 0.00178 -0.00862 -0.00053
Se5 0.00057 0.00171 -0.00302
Se6 -0.00123 0.00239 0.00002
Se7 -0.00102 -0.00231 0.00011
Se8 0.00044 -0.00182 0.00151
Pb1 0.00160 -0.00103 -0.00335
Pb2 0.00151 0.00004 -0.00097

K6 moved by -0.01500 -0.00003 0.00000; energy -106690.072697
O1 0.00086 -0.00063 0.00147
O2 -0.00057 -0.00001 -0.00094
O3 -0.00176 -0.00108 0.00002
O4 0.00020 -0.00121 0.00062
O5 -0.00113 0.00083 0.00142
O6 0.00783 0.00208 -0.00018
O7 0.00177 -0.00059 0.00058
O8 -0.00019 -0.00099 -0.00084
O9 0.00229 -0.00017 -0.00229
O10 -0.00057 -0.00013 0.00111
O11 0.00495 -0.00212 -0.00246
O12 -0.00283 -0.00098 0.00034
O13 -0.00002 0.00187 -0.00040
O14 -0.00098 0.00016 -0.00037
O15 0.00083 0.00014 0.00015
O16 -0.00023 0.00069 0.00049
O17 -0.00094 -0.00032 0.00002
O18 0.00015 0.00120 -0.00127
O19 -0.00027 0.00078 0.00064
O20 0.00063 0.00149 -0.00085
O21 0.00028 -0.00015 0.00039
O22 -0.00229 0.00026 0.00066
O23 -0.00017 0.00016 -0.00155
O24 -0.00217 -0.00134 -0.00107
F1 -0.00340 0.00019 0.00216
F2 0.00007 0.00054 -0.00095
F3 0.00105 -0.00047 -0.00006
F4 0.00095 0.00000 -0.00111
K1 -0.00064 -0.00232 -0.00114
K2 0.00034 -0.00008 0.00048
K3 -0.00117 0.00178 -0.00117
K4 -0.00129 -0.00214 -0.00104
K5 0.00016 -0.00299 0.00206
K6 0.02478 0.00187 -0.00430
K7 0.00048 0.00041 -0.00056
K8 -0.00046 0.00038 -0.00027
K9 -0.00050 0.00055 -0.00171
K10 -0.00039 -0.00041 0.00009
K11 -0.00036 0.00045 0.00016
K12 -0.00036 0.00038 0.00056
Ca1 -0.00056 0.00523 0.00119
Ca2 -0.00167 0.00011 -0.00009
Se1 -0.02237 -0.00153 0.00216
Se2 -0.00161 0.00085 -0.00074
Se3 0.00317 -0.00083 -0.00420
Se4 -0.00374 0.00515 0.00362
Se5 -0.00140 -0.00374 0.00357
Se6 0.00411 0.00045 0.00058
Se7 -0.00104 -0.00238 0.00013
Se8 0.00028 -0.00176 0.00207
Pb1 -0.00179 0.00008 0.00278
Pb2 0.00166 0.00031 0.00000

K6 moved by 0.00392 0.01448 0.00003; energy -106690.072553
O1 0.00096 -0.00051 0.00178
O2 0.00008 -0.00150 -0.00013
O3 -0.00075 0.00784 -0.00091
O4 -0.00124 0.00471 -0.00137
O5 0.00166 0.00208 -0.00200
O6 0.00242 0.00132 0.00001
O7 0.00148 -0.00296 0.00028
O8 0.00056 -0.00293 -0.00047
O9 0.00286 -0.00055 -0.00338
O10 -0.00021 0.00162 -0.00058
O11 -0.00112 0.00314 -0.00030
O12 0.00154 0.00268 0.00045
O13 -0.00197 -0.00389 -0.00047
O14 0.00054 -0.00029 0.00442
O15 0.00078 0.00018 0.00079
O16 -0.00026 0.00066 0.00036
O17 -0.00015 0.00012 -0.00150
O18 0.00012 0.00121 -0.00111
O19 -0.00012 0.00095 0.00077
O20 0.00068 0.00127 -0.00056
O21 -0.00016 0.00014 0.00090
O22 -0.00016 0.00349 -0.00054
O23 0.00026 0.00023 -0.00145
O24 -0.00171 -0.00135 -0.00180
F1 0.00046 0.00519 0.00130
F2 -0.00074 0.00087 0.00027
F3 0.00102 -0.00048 -0.00004
F4 0.00086 -0.00065 -0.00192
K1 0.00252 0.00399 0.00191
K2 0.00037 0.00041 0.00033
K3 -0.00186 0.00111 -0.00186
K4 0.00205 0.00464 0.00086
K5 0.00374 0.00344 -0.00655
K6 -0.00774 -0.04398 0.00237
K7 0.00026 0.00030 -0.00086
K8 -0.00041 0.00044 -0.00002
K9 -0.00139 -0.00036 -0.00163
K10 -0.00024 0.00002 -0.00003
K11 0.00028 -0.00005 0.00040
K12 -0.00053 0.00096 0.00063
Ca1 -0.00512 0.00874 0.00542
Ca2 -0.00104 -0.00013 -0.00033
Se1 0.00548 -0.00504 0.00182
Se2 -0.00177 0.00105 -0.00138
Se3 -0.00307 -0.00259 0.00394
Se4 -0.00731 0.00874 0.00551
Se5 0.00472 0.00390 -0.00816
Se6 0.00269 -0.00073 0.00487
Se7 -0.00092 -0.00227 -0.00006
Se8 0.00030 -0.00187 0.00211
Pb1 -0.00001 -0.00228 -0.00065
Pb2 0.00131 -0.00100 -0.00149

K6 moved by -0.00392 -0.01448 -0.00003; energy -106690.072542
O1 0.00079 -0.00035 0.00133
O2 -0.00071 0.00095 -0.00156
O3 0.00081 -0.00797 0.00056
O4 -0.00177 -0.00322 -0.00192
O5 0.00061 -0.00173 0.00083
O6 -0.00153 -0.00333 0.00016
O7 0.00235 0.00448 0.00180
O8 -0.00370 0.00383 -0.00199
O9 -0.00039 0.00126 0.00075
O10 -0.00007 -0.00066 0.00103
O11 0.00122 -0.00466 -0.00062
O12 -0.00046 -0.00281 0.00114
O13 0.00171 0.00584 -0.00031
O14 -0.00124 0.00030 -0.00301
O15 0.00078 0.00023 -0.00002
O16 -0.00012 0.00059 0.00083
O17 -0.00138 -0.00141 0.00218
O18 0.00008 0.00118 -0.00101
O19 -0.00019 0.00064 0.00043
O20 0.00057 0.00164 -0.00096
O21 0.00032 -0.00034 -0.00009
O22 0.00140 -0.00475 0.00207
O23 -0.00014 0.00022 -0.00104
O24 -0.00089 -0.00093 -0.00008
F1 -0.00189 -0.00436 0.00273
F2 0.00008 0.00011 -0.00136
F3 0.00104 -0.00046 -0.00004
F4 0.00029 0.00113 -0.00027
K1 -0.00269 -0.00422 -0.00198
K2 0.00020 -0.00035 0.00016
K3 0.00162 -0.00082 0.00204
K4 -0.00281 -0.00455 -0.00139
K5 -0.00337 -0.00371 0.00504
K6 0.00795 0.04468 -0.00247
K7 0.00043 0.00046 -0.00051
K8 -0.00052 0.00040 -0.00048
K9 0.00102 -0.00118 0.00143
K10 -0.00037 -0.00086 -0.00007
K11 0.00015 0.00089 -0.00030
K12 -0.00039 -0.00010 0.00057
Ca1 0.00603 -0.00705 -0.00563
Ca2 -0.00154 0.00014 0.00007
Se1 -0.00285 0.00665 0.00253
Se2 -0.00120 0.00033 -0.00052
Se3 -0.00031 -0.00001 -0.00466
Se4 0.00554 -0.01229 -0.00248
Se5 -0.00562 -0.00599 0.00881
Se6 0.00022 0.00356 -0.00424
Se7 -0.00114 -0.00241 0.00030
Se8 0.00042 -0.00170 0.00149
Pb1 -0.00019 0.00137 0.00016
Pb2 0.00186 0.00135 0.00054

K6 moved by 0.00249 0.00284 0.01452; energy -106690.072626
O1 0.00071 -0.00052 0.00025
O2 -0.00086 0.00033 -0.00205
O3 -0.00013 -0.00055 0.00346
O4 0.00108 0.00083 0.00552
O5 0.00085 -0.00046 -0.00079
O6 0.00061 -0.00096 0.00403
O7 0.00224 0.00003 0.00211
O8 0.00091 -0.00219 0.00227
O9 0.00100 -0.00054 -0.00021
O10 -0.00184 0.00368 -0.00380
O11 -0.00463 0.00090 0.00545
O12 0.00092 -0.00102 0.00196
O13 0.00004 0.00115 -0.00005
O14 -0.00029 0.00049 -0.00057
O15 0.00122 -0.00031 -0.00216
O16 -0.00094 0.00135 -0.00174
O17 0.00173 -0.00007 -0.00494
O18 -0.00012 0.00075 -0.00264
O19 -0.00071 0.00086 -0.00077
O20 0.00013 0.00278 -0.00267
O21 0.00050 -0.00012 -0.00117
O22 -0.00139 0.00215 0.00228
O23 0.00146 -0.00061 -0.00462
O24 -0.00276 -0.00352 -0.00309
F1 -0.00044 0.00029 0.00680
F2 -0.00015 0.00088 -0.00142
F3 0.00118 -0.00001 -0.00169
F4 0.00073 -0.00013 -0.00102
K1 0.00161 0.00219 -0.00118
K2 0.00013 0.00037 0.00110
K3 0.00115 -0.00185 0.00000
K4 0.00081 0.00227 -0.00180
K5 -0.00200 -0.00351 -0.00070
K6 0.00000 -0.00721 -0.03427
K7 0.00000 -0.00012 0.00084
K8 -0.00028 0.00063 0.00158
K9 0.00118 -0.00282 0.00066
K10 -0.00057 0.00002 0.00115
K11 -0.00017 0.00048 0.00095
K12 -0.00022 0.00062 0.00162
Ca1 -0.00302 0.00667 -0.00323
Ca2 -0.00032 -0.00097 0.00310
Se1 0.00503 0.00002 -0.00919
Se2 -0.00165 0.00089 0.00161
Se3 0.00110 -0.00030 0.01232
Se4 -0.00449 0.00415 -0.00125
Se5 -0.00160 -0.00402 0.00154
Se6 0.00365 0.00277 0.01372
Se7 -0.00078 -0.00293 0.00280
Se8 -0.00002 -0.00192 0.00543
Pb1 -0.00197 0.00042 0.00095
Pb2 0.00139 -0.00129 0.00350

K6 moved by -0.00249 -0.00284 -0.01452; energy -106690.072620
O1 0.00103 -0.00034 0.00286
O2 0.00021 -0.00086 0.00033
O3 0.00036 0.00111 -0.00420
O4 -0.00415 0.00066 -0.00883
O5 0.00128 0.00077 -0.00059
O6 0.00026 -0.00110 -0.00387
O7 0.00163 0.00151 -0.00004
O8 -0.00406 0.00310 -0.00474
O9 0.00151 0.00127 -0.00248
O10 0.00158 -0.00275 0.00429
O11 0.00485 -0.00241 -0.00627
O12 0.00024 0.00088 -0.00082
O13 -0.00030 0.00078 -0.00071
O14 -0.00038 -0.00048 0.00205
O15 0.00034 0.00073 0.00293
O16 0.00056 -0.00009 0.00294
O17 -0.00324 -0.00122 0.00560
O18 0.00033 0.00164 0.00052
O19 0.00041 0.00073 0.00198
O20 0.00111 0.00014 0.00116
O21 -0.00035 -0.00008 0.00200
O22 0.00253 -0.00319 -0.00028
O23 -0.00135 0.00107 0.00214
O24 0.00016 0.00120 0.00121
F1 -0.00095 -0.00039 -0.00269
F2 -0.00051 0.00009 0.00031
F3 0.00089 -0.00093 0.00162
F4 0.00041 0.00060 -0.00114
K1 -0.00181 -0.00244 0.00105
K2 0.00045 -0.00033 -0.00060
K3 -0.00138 0.00218 0.00022
K4 -0.00153 -0.00218 0.00133
K5 0.00234 0.00325 -0.00068
K6 0.00016 0.00786 0.03463
K7 0.00069 0.00088 -0.00221
K8 -0.00065 0.00021 -0.00208
K9 -0.00154 0.00124 -0.00088
K10 -0.00004 -0.00086 -0.00126
K11 0.00060 0.00036 -0.00086
K12 -0.00069 0.00024 -0.00044
Ca1 0.00401 -0.00499 0.00291
Ca2 -0.00228 0.00099 -0.00336
Se1 -0.00238 0.00161 0.01355
Se2 -0.00131 0.00048 -0.00349
Se3 -0.00456 -0.00236 -0.01332
Se4 0.00256 -0.00757 0.00442
Se5 0.00072 0.00200 -0.00105
Se6 -0.00077 0.00017 -0.01289
Se7 -0.00127 -0.00175 -0.00256
Se8 0.00073 -0.00165 -0.00183
Pb1 0.00181 -0.00136 -0.00143
Pb2 0.00177 0.00161 -0.00446

K7 moved by 0.01500 0.00003 0.00000; energy -106690.072561
O1 -0.00188 0.00391 0.00265
O2 0.00104 0.00098 -0.00030
O3 0.00005 0.00031 -0.00028
O4 -0.00156 0.00078 -0.00211
O5 -0.00053 -0.00016 0.00170
O6 0.00030 -0.00104 0.00017
O7 0.00211 0.00050 0.00073
O8 -0.00164 0.00044 -0.00131
O9 0.00149 0.00117 -0.00202
O10 0.00624 0.00036 -0.00071
O11 -0.00006 -0.00075 -0.00038
O12 0.00374 0.00013 0.00221
O13 -0.00027 0.00097 -0.00029
O14 -0.00036 0.00004 0.00025
O15 0.00287 0.00040 -0.00031
O16 0.00119 0.00180 0.00116
O17 -0.00052 0.00015 -0.00034
O18 -0.00259 0.00560 0.00008
O19 0.00301 0.00099 0.00200
O20 0.00727 0.00151 -0.00202
O21 -0.00164 -0.00046 0.00263
O22 0.00056 -0.00066 0.00067
O23 0.00216 0.00040 -0.00194
O24 -0.00113 -0.00142 -0.00125
F1 -0.00054 -0.00005 0.00210
F2 0.00053 0.00200 -0.00095
F3 0.00139 0.00095 -0.00078
F4 0.00072 0.00023 -0.00104
K1 -0.00015 -0.00013 -0.00002
K2 0.00113 0.00328 0.00164
K3 0.00125 -0.00013 -0.00046
K4 -0.00028 0.00022 -0.00055
K5 -0.00149 -0.00002 0.00069
K6 -0.00012 0.00033 -0.00024
K7 -0.04330 -0.01151 0.00201
K8 0.00038 0.00364 0.00115
K9 -0.00032 -0.00083 -0.00042
K10 0.00103 -0.00070 -0.00059
K11 0.00029 0.00059 -0.00025
K12 -0.00211 0.00055 0.00198
Ca1 0.00059 0.00075 -0.00031
Ca2 0.02443 -0.00053 -0.00123
Se1 0.00186 0.00074 0.00216
Se2 -0.00226 -0.00560 -0.00221
Se3 -0.00277 0.00396 -0.00746
Se4 -0.00123 -0.00130 0.00197
Se5 0.00008 -0.00108 0.00026
Se6 0.00121 0.00183 0.00073
Se7 -0.00209 0.00292 -0.00687
Se8 -0.00052 -0.00803 0.00051
Pb1 0.00038 -0.00439 0.00373
Pb2 0.00206 -0.00362 0.00341

K7 moved by -0.01500 -0.00003 0.00000; energy -106690.072551
O1 0.00357 -0.00486 0.00044
O2 -0.00172 -0.00147 -0.00141
O3 0.00021 0.00028 -0.00048
O4 -0.00152 0.00071 -0.00115
O5 0.00285 0.00053 -0.00280
O6 0.00060 -0.00103 -0.00002
O7 0.00176 0.00105 0.00135
O8 -0.00151 0.00047 -0.00117
O9 0.00099 -0.00044 -0.00064
O10 -0.00701 0.00029 0.00148
O11 0.00011 -0.00078 -0.00057
O12 -0.00269 -0.00027 -0.00059
O13 0.00002 0.00098 -0.00048
O14 -0.00033 -0.00004 0.00119
O15 -0.00135 0.00006 0.00109
O16 -0.00153 -0.00058 0.00003
O17 -0.00100 -0.00143 0.00101
O18 0.00285 -0.00312 -0.00217
O19 -0.00328 0.00062 -0.00080
O20 -0.00554 0.00168 0.00020
O21 0.00179 0.00026 -0.00182
O22 0.00069 -0.00063 0.00080
O23 -0.00201 0.00003 -0.00055
O24 -0.00147 -0.00087 -0.00062
F1 -0.00084 -0.00003 0.00201
F2 -0.00082 -0.00097 0.00009
F3 0.00031 -0.00195 0.00049
F4 0.00043 0.00024 -0.00113
K1 -0.00006 -0.00013 -0.00009
K2 -0.00057 -0.00321 -0.00114
K3 -0.00147 0.00044 0.00067
K4 -0.00044 -0.00011 0.00005
K5 0.00181 -0.00026 -0.00214
K6 0.00015 0.00043 0.00041
K7 0.04399 0.01228 -0.00339
K8 -0.00130 -0.00282 -0.00166
K9 -0.00005 -0.00073 0.00022
K10 -0.00164 -0.00015 0.00047
K11 0.00014 0.00026 0.00035
K12 0.00121 0.00032 -0.00077
Ca1 0.00040 0.00092 0.00005
Ca2 -0.02702 0.00055 0.00096
Se1 0.00079 0.00089 0.00220
Se2 -0.00059 0.00701 0.00033
Se3 -0.00061 -0.00659 0.00672
Se4 -0.00070 -0.00212 0.00115
Se5 -0.00098 -0.00093 0.00032
Se6 0.00172 0.00102 -0.00007
Se7 0.00000 -0.00758 0.00708
Se8 0.00113 0.00443 0.00308
Pb1 -0.00060 0.00342 -0.00422
Pb2 0.00113 0.00399 -0.00438

K7 moved by 0.00392 0.01448 0.00003; energy -106690.072669
O1 0.00270 0.00006 0.00129
O2 0.00190 -0.00248 -0.00304
O3 -0.00007 0.00024 0.00007
O4 -0.00132 0.00114 -0.00053
O5 -0.00003 -0.00019 0.00181
O6 0.00054 -0.00068 0.00022
O7 0.00154 0.00022 0.00056
O8 -0.00157 0.00032 -0.00114
O9 0.00119 -0.00090 -0.00127
O10 0.00364 0.00276 -0.00039
O11 -0.00018 -0.00082 -0.00001
O12 0.00134 -0.00122 0.00362
O13 -0.00003 0.00133 -0.00024
O14 -0.00014 0.00039 0.00182
O15 0.00432 -0.00287 -0.00060
O16 0.00199 -0.00166 -0.00163
O17 -0.00081 -0.00188 0.00040
O18 0.00191 0.00163 -0.00135
O19 0.00065 -0.00035 0.00336
O20 0.00449 0.00378 -0.00154
O21 -0.00109 -0.00049 0.00273
O22 0.00063 -0.00078 0.00083
O23 0.00359 -0.00308 -0.00220
O24 -0.00169 -0.00169 -0.00141
F1 -0.00056 0.00017 0.00182
F2 -0.00052 0.00416 -0.00108
F3 0.00074 0.00317 -0.00063
F4 0.00071 0.00044 -0.00131
K1 -0.00004 -0.00028 0.00002
K2 0.00325 0.00468 0.00232
K3 0.00006 -0.00082 0.00049
K4 -0.00031 0.00067 -0.00002
K5 -0.00010 -0.00175 0.00099
K6 -0.00005 0.00029 -0.00047
K7 -0.02247 -0.02400 0.00501
K8 0.00244 0.00501 0.00180
K9 -0.00025 -0.00086 -0.00065
K10 -0.00012 -0.00137 0.00033
K11 0.00026 0.00103 0.00027
K12 -0.00073 -0.00118 0.00228
Ca1 0.00030 0.00056 -0.00016
Ca2 0.00684 -0.00729 -0.00016
Se1 0.00124 0.00070 0.00130
Se2 -0.00837 0.00741 0.00277
Se3 0.00191 0.00535 -0.00769
Se4 -0.00051 -0.00103 0.00127
Se5 -0.00054 -0.00110 -0.00059
Se6 0.00191 0.00209 0.00004
Se7 0.00255 0.00423 -0.00711
Se8 -0.00632 0.00477 0.00547
Pb1 -0.00327 0.00082 -0.00374
Pb2 -0.00154 0.00141 -0.00395

K7 moved by -0.00392 -0.01448 -0.00003; energy -106690.072656
O1 -0.00096 -0.00086 0.00183
O2 -0.00254 0.00200 0.00134
O3 0.00034 0.00036 -0.00084
O4 -0.00175 0.00035 -0.00274
O5 0.00235 0.00056 -0.00291
O6 0.00035 -0.00140 -0.00006
O7 0.00233 0.00134 0.00152
O8 -0.00158 0.00059 -0.00133
O9 0.00129 0.00163 -0.00139
O10 -0.00419 -0.00198 0.00105
O11 0.00023 -0.00071 -0.00093
O12 -0.00027 0.00109 -0.00203
O13 -0.00022 0.00063 -0.00053
O14 -0.00055 -0.00039 -0.00037
O15 -0.00275 0.00352 0.00133
O16 -0.00239 0.00287 0.00282
O17 -0.00071 0.00061 0.00028
O18 -0.00170 0.00071 -0.00077
O19 -0.00095 0.00196 -0.00214
O20 -0.00297 -0.00071 -0.00017
O21 0.00124 0.00029 -0.00191
O22 0.00062 -0.00051 0.00064
O23 -0.00348 0.00332 -0.00024
O24 -0.00091 -0.00060 -0.00046
F1 -0.00083 -0.00025 0.00229
F2 -0.00008 -0.00318 0.00002
F3 0.00127 -0.00412 0.00053
F4 0.00044 0.00003 -0.00086
K1 -0.00017 0.00002 -0.00013
K2 -0.00263 -0.00459 -0.00179
K3 -0.00028 0.00112 -0.00030
K4 -0.00040 -0.00056 -0.00047
K5 0.00042 0.00147 -0.00244
K6 0.00008 0.00046 0.00064
K7 0.02317 0.02476 -0.00640
K8 -0.00342 -0.00420 -0.00234
K9 -0.00013 -0.00070 0.00045
K10 -0.00048 0.00054 -0.00043
K11 0.00017 -0.00018 -0.00018
K12 -0.00018 0.00206 -0.00106
Ca1 0.00070 0.00110 -0.00011
Ca2 -0.00943 0.00731 -0.00010
Se1 0.00141 0.00093 0.00306
Se2 0.00530 -0.00599 -0.00460
Se3 -0.00539 -0.00799 0.00701
Se4 -0.00142 -0.00239 0.00186
Se5 -0.00037 -0.00091 0.00117
Se6 0.00101 0.00076 0.00062
Se7 -0.00454 -0.00889 0.00727
Se8 0.00714 -0.00839 -0.00194
Pb1 0.00310 -0.00172 0.00325
Pb2 0.00469 -0.00110 0.00297

K7 moved by 0.00249 0.00284 0.01452; energy -106690.072709
O1 0.00207 -0.00032 0.00472
O2 0.00339 -0.00616 0.00113
O3 0.00099 0.00017 -0.00233
O4 -0.00272 0.00139 -0.00376
O5 0.00192 0.00024 -0.00128
O6 0.00030 -0.00120 -0.00113
O7 0.00148 -0.00021 -0.00020
O8 -0.00249 0.00116 -0.00313
O9 0.00185 0.00086 -0.00274
O10 -0.00106 -0.00056 0.00490
O11 0.00089 -0.00089 -0.00242
O12 0.00188 0.00393 -0.00048
O13 -0.00028 0.00080 -0.00159
O14 -0.00153 0.00065 -0.00142
O15 -0.00010 0.00041 0.00622
O16 0.00350 -0.00528 0.00240
O17 -0.00014 -0.00014 -0.00110
O18 0.00132 0.00123 0.00205
O19 0.00109 0.00458 -0.00074
O20 -0.00038 0.00053 0.00389
O21 0.00082 -0.00005 -0.00035
O22 -0.00029 0.00006 -0.00117
O23 -0.00078 0.00039 0.00459
O24 -0.00174 -0.00211 -0.00218
F1 -0.00012 -0.00024 0.00018
F2 -0.00045 0.00222 0.00344
F3 0.00046 0.00120 0.00359
F4 0.00114 0.00004 -0.00295
K1 -0.00011 -0.00002 0.00138
K2 0.00220 0.00313 -0.00081
K3 -0.00046 0.00041 0.00138
K4 -0.00036 0.00029 0.00083
K5 0.00098 0.00090 0.00569
K6 -0.00013 0.00021 0.00151
K7 -0.00655 -0.00071 -0.02230
K8 0.00145 0.00351 -0.00126
K9 -0.00033 -0.00094 0.00132
K10 -0.00061 -0.00017 0.00123
K11 0.00021 0.00065 0.00113
K12 0.00030 0.00141 0.00690
Ca1 0.00049 0.00063 0.00278
Ca2 0.00305 -0.00124 -0.01045
Se1 0.00150 0.00082 0.00515
Se2 -0.00485 0.00585 -0.00769
Se3 -0.00600 -0.00436 -0.00081
Se4 -0.00048 -0.00163 0.00403
Se5 -0.00027 -0.00100 0.00326
Se6 0.00194 0.00150 0.00282
Se7 -0.00512 -0.00535 -0.00012
Se8 -0.00299 0.00339 -0.00479
Pb1 0.00175 -0.00536 0.00041
Pb2 0.00336 -0.00460 0.00024

K7 moved by -0.00249 -0.00284 -0.01452; energy -106690.072725
O1 -0.00034 -0.00052 -0.00159
O2 -0.00402 0.00564 -0.00276
O3 -0.00073 0.00042 0.00156
O4 -0.00035 0.00012 0.00050
O5 0.00039 0.00014 0.00019
O6 0.00060 -0.00087 0.00128
O7 0.00238 0.00175 0.00228
O8 -0.00066 -0.00025 0.00066
O9 0.00062 -0.00013 0.00010
O10 0.00078 0.00146 -0.00442
O11 -0.00083 -0.00064 0.00148
O12 -0.00078 -0.00401 0.00212
O13 0.00003 0.00115 0.00081
O14 0.00084 -0.00066 0.00286
O15 0.00164 0.00002 -0.00544
O16 -0.00390 0.00653 -0.00128
O17 -0.00138 -0.00114 0.00176
O18 -0.00110 0.00114 -0.00418
O19 -0.00142 -0.00303 0.00192
O20 0.00165 0.00242 -0.00542
O21 -0.00067 -0.00015 0.00115
O22 0.00154 -0.00135 0.00263
O23 0.00092 0.00004 -0.00708
O24 -0.00085 -0.00016 0.00031
F1 -0.00126 0.00015 0.00392
F2 0.00010 -0.00121 -0.00430
F3 0.00130 -0.00218 -0.00390
F4 0.00001 0.00043 0.00079
K1 -0.00011 -0.00024 -0.00148
K2 -0.00162 -0.00306 0.00128
K3 0.00023 -0.00010 -0.00119
K4 -0.00035 -0.00017 -0.00132
K5 -0.00063 -0.00115 -0.00701
K6 0.00016 0.00054 -0.00134
K7 0.00722 0.00147 0.02092
K8 -0.00239 -0.00269 0.00078
K9 -0.00004 -0.00061 -0.00152
K10 0.00001 -0.00067 -0.00133
K11 0.00022 0.00019 -0.00103
K12 -0.00123 -0.00057 -0.00582
Ca1 0.00051 0.00104 -0.00304
Ca2 -0.00564 0.00126 0.01019
Se1 0.00114 0.00080 -0.00079
Se2 0.00187 -0.00449 0.00573
Se3 0.00257 0.00175 -0.00003
Se4 -0.00144 -0.00178 -0.00092
Se5 -0.00064 -0.00101 -0.00268
Se6 0.00098 0.00134 -0.00215
Se7 0.00309 0.00065 0.00043
Se8 0.00372 -0.00695 0.00846
Pb1 -0.00193 0.00438 -0.00094
Pb2 -0.00020 0.00498 -0.00118

K8 moved by 0.01500 0.00003 0.00000; energy -106690.072606
O1 0.00023 -0.00106 0.00146
O2 0.00022 -0.00106 -0.00012
O3 0.00014 0.00032 -0.00052
O4 -0.00151 0.00070 -0.00188
O5 0.00108 -0.00005 -0.00096
O6 0.00038 -0.00107 0.00003
O7 0.00195 0.00078 0.00094
O8 -0.00164 0.00052 -0.00130
O9 0.00110 0.00039 -0.00140
O10 0.00197 0.00021 0.00065
O11 0.00025 -0.00079 -0.00056
O12 0.00060 -0.00017 0.00062
O13 -0.00014 0.00115 -0.00054
O14 -0.00023 -0.00051 0.00029
O15 0.00264 0.00127 0.00012
O16 -0.00239 0.00364 -0.00267
O17 0.00118 -0.00202 -0.00185
O18 -0.00112 -0.00563 -0.00345
O19 0.00141 0.00133 0.00140
O20 -0.00038 0.00348 -0.00106
O21 -0.00095 0.00100 0.00137
O22 0.00045 0.00003 -0.00033
O23 -0.00510 0.00097 -0.00106
O24 0.00171 0.00000 -0.00048
F1 -0.00069 -0.00003 0.00200
F2 -0.00071 0.00065 -0.00042
F3 0.00412 -0.00129 0.00002
F4 0.00014 0.00022 -0.00072
K1 -0.00023 -0.00017 -0.00008
K2 0.00039 -0.00121 0.00146
K3 -0.00003 0.00024 0.00006
K4 -0.00037 -0.00003 -0.00027
K5 0.00010 -0.00004 -0.00062
K6 0.00001 0.00043 0.00027
K7 0.00117 0.00320 0.00062
K8 -0.03661 0.00259 0.00352
K9 -0.00024 -0.00067 -0.00028
K10 0.00158 -0.00265 0.00200
K11 0.00125 0.00015 -0.00130
K12 -0.00078 0.00305 -0.00202
Ca1 0.00082 0.00060 0.00000
Ca2 0.00000 -0.00497 -0.00238
Se1 0.00142 0.00083 0.00233
Se2 0.00000 0.00358 -0.00359
Se3 -0.00294 -0.00058 0.00036
Se4 -0.00100 -0.00170 0.00175
Se5 -0.00015 -0.00117 0.00048
Se6 -0.00184 0.00020 0.00487
Se7 -0.00064 -0.00823 -0.00232
Se8 0.02875 -0.00081 0.00424
Pb1 0.00127 -0.00023 0.00047
Pb2 0.00336 0.00466 0.00084

K8 moved by -0.01500 -0.00003 0.00000; energy -106690.072620
O1 0.00149 0.00020 0.00165
O2 -0.00087 0.00053 -0.00158
O3 0.00012 0.00028 -0.00024
O4 -0.00156 0.00080 -0.00140
O5 0.00122 0.00042 -0.00014
O6 0.00051 -0.00100 0.00012
O7 0.00192 0.00078 0.00114
O8 -0.00151 0.00039 -0.00118
O9 0.00138 0.00035 -0.00125
O10 -0.00224 0.00072 -0.00014
O11 -0.00019 -0.00073 -0.00038
O12 0.00050 0.00007 0.00099
O13 -0.00011 0.00080 -0.00023
O14 -0.00046 0.00051 0.00116
O15 -0.00111 -0.00092 0.00070
O16 0.00251 -0.00231 0.00372
O17 -0.00285 0.00069 0.00240
O18 0.00058 0.00825 0.00151
O19 -0.00170 0.00026 -0.00019
O20 0.00163 -0.00059 -0.00045
O21 0.00111 -0.00120 -0.00057
O22 0.00079 -0.00131 0.00179
O23 0.00541 -0.00053 -0.00137
O24 -0.00432 -0.00231 -0.00143
F1 -0.00069 -0.00005 0.00211
F2 0.00005 0.00032 -0.00068
F3 -0.00206 0.00034 -0.00009
F4 0.00101 0.00025 -0.00145
K1 0.00002 -0.00009 -0.00002
K2 0.00017 0.00125 -0.00096
K3 -0.00019 0.00007 0.00013
K4 -0.00034 0.00014 -0.00023
K5 0.00023 -0.00023 -0.00080
K6 0.00002 0.00032 -0.00010
K7 -0.00051 -0.00242 -0.00198
K8 0.03566 -0.00195 -0.00407
K9 -0.00013 -0.00088 0.00008
K10 -0.00216 0.00184 -0.00214
K11 -0.00082 0.00069 0.00138
K12 -0.00018 -0.00218 0.00320
Ca1 0.00018 0.00106 -0.00027
Ca2 -0.00253 0.00503 0.00212
Se1 0.00123 0.00080 0.00203
Se2 -0.00290 -0.00223 0.00166
Se3 -0.00050 -0.00204 -0.00118
Se4 -0.00094 -0.00172 0.00138
Se5 -0.00075 -0.00084 0.00010
Se6 0.00480 0.00267 -0.00417
Se7 -0.00144 0.00352 0.00256
Se8 -0.02786 -0.00269 -0.00057
Pb1 -0.00145 -0.00070 -0.00093
Pb2 -0.00017 -0.00437 -0.00181

K8 moved by 0.00392 0.01448 0.00003; energy -106690.072575
O1 -0.00159 -0.00396 0.00120
O2 0.00023 -0.00193 0.00150
O3 0.00014 0.00022 -0.00054
O4 -0.00159 0.00071 -0.00194
O5 0.00163 0.00085 -0.00184
O6 0.00043 -0.00103 0.00002
O7 0.00203 0.00080 0.00119
O8 -0.00153 0.00041 -0.00117
O9 0.00108 0.00086 -0.00111
O10 -0.00031 0.00292 -0.00421
O11 0.00022 -0.00071 -0.00073
O12 -0.00047 0.00030 0.00013
O13 -0.00025 0.00051 -0.00020
O14 -0.00028 -0.00107 -0.00007
O15 -0.00036 0.00600 0.00018
O16 -0.00046 0.00534 -0.00058
O17 -0.00018 0.00005 -0.00130
O18 -0.00068 0.00424 -0.00132
O19 -0.00037 -0.00221 -0.00009
O20 0.00194 -0.00283 0.00037
O21 0.00077 -0.00159 -0.00129
O22 0.00058 0.00015 0.00004
O23 -0.00005 0.00348 -0.00208
O24 -0.00002 0.00263 -0.00002
F1 -0.00071 -0.00010 0.00211
F2 -0.00003 -0.00008 -0.00126
F3 0.00173 0.00401 -0.00055
F4 0.00015 0.00036 -0.00021
K1 -0.00020 -0.00014 -0.00026
K2 -0.00086 0.00068 -0.00120
K3 -0.00005 0.00064 0.00012
K4 -0.00039 -0.00016 -0.00045
K5 0.00012 0.00032 -0.00067
K6 0.00005 0.00040 0.00034
K7 0.00370 0.00489 0.00149
K8 -0.00752 -0.04098 0.00305
K9 -0.00011 -0.00040 0.00012
K10 -0.00232 0.00024 -0.00210
K11 0.00030 -0.00042 0.00000
K12 0.00231 0.00380 -0.00458
Ca1 0.00077 0.00068 -0.00037
Ca2 -0.00788 0.00720 0.00467
Se1 0.00126 0.00080 0.00254
Se2 0.00414 0.00488 -0.00797
Se3 -0.00063 -0.00542 0.00375
Se4 -0.00108 -0.00177 0.00151
Se5 -0.00025 -0.00062 0.00060
Se6 -0.00061 -0.00099 0.00508
Se7 -0.00565 0.00728 0.00250
Se8 0.00574 -0.00652 0.00333
Pb1 0.00041 -0.00143 0.00034
Pb2 0.00668 0.00871 0.00187

K8 moved by -0.00392 -0.01448 -0.00003; energy -106690.072567
O1 0.00333 0.00310 0.00191
O2 -0.00088 0.00140 -0.00322
O3 0.00012 0.00037 -0.00021
O4 -0.00149 0.00079 -0.00133
O5 0.00068 -0.00047 0.00073
O6 0.00046 -0.00103 0.00013
O7 0.00183 0.00075 0.00089
O8 -0.00162 0.00050 -0.00130
O9 0.00140 -0.00013 -0.00155
O10 0.00005 -0.00191 0.00472
O11 -0.00016 -0.00082 -0.00022
O12 0.00155 -0.00040 0.00148
O13 0.00001 0.00146 -0.00057
O14 -0.00040 0.00106 0.00154
O15 0.00170 -0.00625 0.00092
O16 0.00021 -0.00407 0.00173
O17 -0.00142 -0.00140 0.00190
O18 0.00090 -0.00186 -0.00079
O19 0.00004 0.00381 0.00130
O20 -0.00069 0.00572 -0.00188
O21 -0.00062 0.00138 0.00212
O22 0.00066 -0.00144 0.00142
O23 0.00020 -0.00302 -0.00037
O24 -0.00260 -0.00492 -0.00190
F1 -0.00067 0.00002 0.00200
F2 -0.00063 0.00106 0.00016
F3 0.00025 -0.00405 0.00037
F4 0.00100 0.00012 -0.00196
K1 -0.00001 -0.00012 0.00015
K2 0.00145 -0.00062 0.00170
K3 -0.00017 -0.00034 0.00008
K4 -0.00032 0.00027 -0.00005
K5 0.00021 -0.00059 -0.00075
K6 -0.00002 0.00035 -0.00017
K7 -0.00296 -0.00410 -0.00282
K8 0.00679 0.04164 -0.00362
K9 -0.00026 -0.00115 -0.00033
K10 0.00171 -0.00111 0.00199
K11 0.00013 0.00127 0.00011
K12 -0.00320 -0.00293 0.00569
Ca1 0.00023 0.00097 0.00010
Ca2 0.00521 -0.00719 -0.00487
Se1 0.00139 0.00083 0.00182
Se2 -0.00712 -0.00358 0.00613
Se3 -0.00278 0.00277 -0.00456
Se4 -0.00085 -0.00165 0.00160
Se5 -0.00066 -0.00140 -0.00003
Se6 0.00357 0.00388 -0.00438
Se7 0.00374 -0.01210 -0.00230
Se8 -0.00504 0.00300 0.00026
Pb1 -0.00061 0.00049 -0.00087
Pb2 -0.00360 -0.00840 -0.00291

K8 moved by 0.00249 0.00284 0.01452; energy -106690.072719
O1 0.00121 0.00013 0.00287
O2 -0.00020 -0.00005 -0.00061
O3 0.00081 0.00016 -0.00197
O4 -0.00265 0.00068 -0.00489
O5 0.00302 -0.00072 -0.00434
O6 0.00018 -0.00145 -0.00135
O7 0.00188 0.00076 0.00000
O8 -0.00251 0.00139 -0.00316
O9 0.00197 0.00093 -0.00324
O10 -0.00005 0.00003 -0.00347
O11 0.00146 -0.00127 -0.00310
O12 -0.00203 -0.00157 -0.00135
O13 -0.00020 0.00151 -0.00134
O14 -0.00103 -0.00011 0.00023
O15 0.00070 0.00020 0.00480
O16 0.00136 -0.00055 0.00663
O17 -0.00226 -0.00329 0.00185
O18 -0.00078 0.00225 0.00327
O19 0.00080 -0.00013 0.00181
O20 0.00154 -0.00150 0.00213
O21 -0.00011 -0.00040 0.00120
O22 -0.00219 0.00087 -0.00299
O23 -0.00384 0.00178 0.00369
O24 -0.00230 -0.00271 -0.00472
F1 -0.00056 -0.00001 0.00056
F2 -0.00022 0.00026 -0.00046
F3 0.00127 -0.00062 0.00427
F4 0.00077 0.00055 -0.00201
K1 -0.00040 -0.00044 0.00146
K2 0.00125 -0.00177 0.00073
K3 -0.00030 0.00063 0.00110
K4 -0.00041 -0.00032 0.00099
K5 0.00032 0.00016 0.00024
K6 0.00004 0.00061 0.00194
K7 0.00245 0.00330 -0.00172
K8 -0.00232 -0.00498 -0.02108
K9 -0.00040 -0.00055 0.00079
K10 0.00186 -0.00284 0.00018
K11 -0.00055 0.00071 0.00102
K12 -0.00240 -0.00244 0.00074
Ca1 0.00112 -0.00030 0.00280
Ca2 -0.00535 0.00529 -0.00331
Se1 0.00148 0.00109 0.00593
Se2 -0.00233 -0.00196 -0.00158
Se3 -0.00006 -0.00062 0.01082
Se4 -0.00091 -0.00215 0.00441
Se5 -0.00061 -0.00106 0.00226
Se6 0.00664 0.00554 0.01150
Se7 -0.00374 0.00243 -0.00252
Se8 0.00450 -0.00193 -0.00804
Pb1 0.00004 -0.00080 0.00193
Pb2 0.00403 0.00531 -0.00496

K8 moved by -0.00249 -0.00284 -0.01452; energy -106690.072724
O1 0.00052 -0.00100 0.00025
O2 -0.00043 -0.00050 -0.00108
O3 -0.00055 0.00043 0.00120
O4 -0.00042 0.00081 0.00163
O5 -0.00069 0.00108 0.00321
O6 0.00072 -0.00062 0.00150
O7 0.00199 0.00079 0.00208
O8 -0.00064 -0.00048 0.00069
O9 0.00051 -0.00020 0.00060
O10 -0.00021 0.00095 0.00407
O11 -0.00141 -0.00025 0.00217
O12 0.00308 0.00144 0.00295
O13 -0.00005 0.00044 0.00056
O14 0.00034 0.00011 0.00120
O15 0.00083 0.00020 -0.00402
O16 -0.00175 0.00180 -0.00544
O17 0.00059 0.00194 -0.00142
O18 0.00098 0.00013 -0.00540
O19 -0.00112 0.00172 -0.00063
O20 -0.00029 0.00441 -0.00366
O21 0.00027 0.00019 -0.00040
O22 0.00346 -0.00217 0.00447
O23 0.00409 -0.00131 -0.00603
O24 -0.00031 0.00043 0.00266
F1 -0.00083 -0.00007 0.00355
F2 -0.00044 0.00071 -0.00063
F3 0.00080 -0.00033 -0.00434
F4 0.00038 -0.00008 -0.00017
K1 0.00019 0.00018 -0.00157
K2 -0.00067 0.00180 -0.00025
K3 0.00007 -0.00032 -0.00091
K4 -0.00031 0.00043 -0.00148
K5 0.00001 -0.00042 -0.00167
K6 -0.00001 0.00014 -0.00177
K7 -0.00175 -0.00253 0.00032
K8 0.00146 0.00591 0.02083
K9 0.00003 -0.00101 -0.00099
K10 -0.00247 0.00202 -0.00027
K11 0.00099 0.00014 -0.00092
K12 0.00149 0.00331 0.00048
Ca1 -0.00013 0.00198 -0.00306
Ca2 0.00274 -0.00528 0.00299
Se1 0.00116 0.00054 -0.00157
Se2 -0.00061 0.00334 -0.00038
Se3 -0.00333 -0.00192 -0.01140
Se4 -0.00102 -0.00127 -0.00130
Se5 -0.00029 -0.00095 -0.00167
Se6 -0.00381 -0.00276 -0.01103
Se7 0.00170 -0.00711 0.00282
Se8 -0.00377 -0.00162 0.01161
Pb1 -0.00023 -0.00014 -0.00248
Pb2 -0.00088 -0.00501 0.00406

K9 moved by 0.01500 0.00003 0.00000; energy -106690.072696
O1 0.00083 -0.00044 0.00177
O2 -0.00029 -0.00033 -0.00075
O3 -0.00477 0.00164 0.00163
O4 -0.00090 0.00061 -0.00054
O5 0.00095 0.00024 -0.00054
O6 0.00036 -0.00193 0.00010
O7 0.00280 0.00097 0.00117
O8 0.00132 -0.00045 -0.00116
O9 0.00141 0.00004 -0.00100
O10 -0.00014 0.00044 0.00033
O11 0.00191 0.00059 -0.00087
O12 0.00065 -0.00005 0.00077
O13 -0.00752 -0.00218 -0.00015
O14 -0.00224 0.00199 -0.00147
O15 0.00101 0.00028 0.00070
O16 0.00005 0.00036 0.00068
O17 -0.00182 -0.00012 0.00129
O18 0.00011 0.00140 -0.00097
O19 0.00320 0.00168 0.00095
O20 0.00107 0.00204 -0.00160
O21 0.00220 -0.00078 -0.00175
O22 -0.00078 0.00080 0.00033
O23 0.00001 0.00030 -0.00100
O24 -0.00116 0.00022 -0.00047
F1 -0.00107 0.00019 0.00208
F2 -0.00034 0.00048 -0.00051
F3 0.00063 -0.00053 0.00037
F4 0.00328 0.00002 -0.00120
K1 0.00044 0.00208 0.00104
K2 0.00028 0.00006 0.00026
K3 -0.00002 0.00015 -0.00005
K4 0.00022 0.00003 -0.00037
K5 0.00007 -0.00008 -0.00068
K6 0.00033 -0.00095 0.00169
K7 0.00021 0.00035 -0.00081
K8 -0.00052 0.00052 -0.00048
K9 -0.02471 -0.00224 0.00446
K10 0.00076 -0.00203 0.00120
K11 0.00114 0.00262 0.00085
K12 -0.00049 0.00324 -0.00215
Ca1 0.00153 -0.00357 -0.00146
Ca2 -0.00092 -0.00009 -0.00018
Se1 0.00226 0.00354 -0.00109
Se2 -0.00140 0.00066 -0.00122
Se3 -0.00170 -0.00127 -0.00039
Se4 -0.00360 -0.00075 0.00131
Se5 0.02331 0.00133 0.00033
Se6 0.00426 -0.00535 -0.00168
Se7 -0.00589 -0.00279 0.00390
Se8 0.00048 -0.00195 0.00159
Pb1 -0.00017 -0.00060 -0.00074
Pb2 0.00331 -0.00039 -0.00352

K9 moved by -0.01500 -0.00003 0.00000; energy -106690.072699
O1 0.00092 -0.00043 0.00134
O2 -0.00036 -0.00020 -0.00097
O3 0.00474 -0.00105 -0.00249
O4 -0.00217 0.00088 -0.00274
O5 0.00136 0.00014 -0.00057
O6 0.00056 -0.00014 0.00005
O7 0.00105 0.00057 0.00091
O8 -0.00449 0.00135 -0.00136
O9 0.00107 0.00069 -0.00167
O10 -0.00013 0.00050 0.00014
O11 -0.00185 -0.00208 -0.00010
O12 0.00042 -0.00007 0.00084
O13 0.00734 0.00417 -0.00062
O14 0.00111 -0.00200 0.00304
O15 0.00055 0.00013 0.00006
O16 -0.00044 0.00089 0.00051
O17 0.00027 -0.00116 -0.00060
O18 0.00010 0.00100 -0.00115
O19 -0.00351 -0.00009 0.00026
O20 0.00018 0.00087 0.00008
O21 -0.00191 0.00061 0.00273
O22 0.00202 -0.00209 0.00113
O23 0.00012 0.00016 -0.00148
O24 -0.00146 -0.00251 -0.00140
F1 -0.00031 -0.00027 0.00203
F2 -0.00032 0.00049 -0.00058
F3 0.00143 -0.00041 -0.00044
F4 -0.00213 0.00046 -0.00098
K1 -0.00063 -0.00236 -0.00115
K2 0.00029 -0.00001 0.00023
K3 -0.00020 0.00016 0.00025
K4 -0.00094 0.00008 -0.00014
K5 0.00026 -0.00019 -0.00075
K6 -0.00028 0.00171 -0.00153
K7 0.00048 0.00041 -0.00056
K8 -0.00041 0.00032 -0.00002
K9 0.02493 0.00058 -0.00483
K10 -0.00138 0.00118 -0.00130
K11 -0.00072 -0.00175 -0.00074
K12 -0.00038 -0.00239 0.00334
Ca1 -0.00060 0.00523 0.00119
Ca2 -0.00167 0.00010 -0.00008
Se1 0.00032 -0.00189 0.00549
Se2 -0.00156 0.00072 -0.00066
Se3 -0.00170 -0.00134 -0.00037
Se4 0.00172 -0.00267 0.00187
Se5 -0.02424 -0.00340 0.00022
Se6 -0.00131 0.00825 0.00237
Se7 0.00380 -0.00190 -0.00371
Se8 0.00023 -0.00163 0.00201
Pb1 -0.00002 -0.00034 0.00024
Pb2 -0.00014 0.00075 0.00262

K9 moved by 0.00392 0.01448 0.00003; energy -106690.072537
O1 0.00089 -0.00041 0.00151
O2 -0.00039 -0.00024 -0.00109
O3 -0.00102 0.00420 -0.00023
O4 -0.00064 0.00049 0.00210
O5 0.00092 0.00043 -0.00006
O6 -0.00136 -0.00590 0.00002
O7 0.00152 0.00056 0.00018
O8 -0.00235 0.00456 -0.00255
O9 0.00185 0.00112 -0.00316
O10 -0.00008 0.00029 0.00044
O11 -0.00067 0.00746 -0.00139
O12 0.00058 0.00010 0.00097
O13 0.00187 0.00330 -0.00046
O14 -0.00018 0.00399 0.00103
O15 0.00098 0.00021 0.00019
O16 0.00019 -0.00058 0.00128
O17 0.00085 -0.00153 -0.00173
O18 0.00018 0.00112 -0.00084
O19 0.00081 0.00350 0.00025
O20 0.00057 0.00261 -0.00153
O21 0.00053 0.00179 -0.00106
O22 0.00276 -0.00402 0.00150
O23 0.00007 0.00022 -0.00084
O24 -0.00172 -0.00484 -0.00169
F1 -0.00040 -0.00093 0.00124
F2 -0.00034 0.00048 -0.00054
F3 0.00062 -0.00010 0.00077
F4 0.00178 0.00445 -0.00175
K1 0.00250 0.00397 0.00187
K2 0.00034 0.00004 0.00048
K3 -0.00005 0.00059 0.00011
K4 -0.00029 -0.00041 0.00011
K5 0.00010 0.00040 -0.00069
K6 -0.00119 0.00078 -0.00145
K7 0.00026 0.00031 -0.00086
K8 -0.00038 0.00079 -0.00016
K9 -0.00801 -0.04484 0.00252
K10 -0.00203 0.00056 -0.00198
K11 0.00267 0.00503 0.00120
K12 0.00301 0.00397 -0.00514
Ca1 -0.00504 0.00874 0.00540
Ca2 -0.00105 -0.00011 -0.00033
Se1 0.00647 0.00579 -0.00635
Se2 -0.00154 0.00060 -0.00065
Se3 -0.00160 -0.00125 -0.00057
Se4 0.00027 -0.00385 0.00610
Se5 0.00369 -0.00684 -0.00004
Se6 -0.00499 0.01191 0.00432
Se7 -0.00237 -0.00365 0.00434
Se8 0.00008 -0.00144 0.00139
Pb1 -0.00038 -0.00164 -0.00127
Pb2 0.00168 -0.00168 -0.00092

K9 moved by -0.00392 -0.01448 -0.00003; energy -106690.072561
O1 0.00085 -0.00045 0.00160
O2 -0.00025 -0.00030 -0.00062
O3 0.00123 -0.00361 -0.00055
O4 -0.00243 0.00100 -0.00533
O5 0.00139 -0.00005 -0.00104
O6 0.00227 0.00384 0.00014
O7 0.00234 0.00098 0.00190
O8 -0.00079 -0.00368 0.00001
O9 0.00063 -0.00039 0.00049
O10 -0.00019 0.00065 0.00004
O11 0.00093 -0.00826 0.00004
O12 0.00050 -0.00021 0.00063
O13 -0.00210 -0.00140 -0.00032
O14 -0.00058 -0.00398 0.00044
O15 0.00058 0.00021 0.00060
O16 -0.00059 0.00185 -0.00010
O17 -0.00237 0.00027 0.00238
O18 0.00002 0.00127 -0.00127
O19 -0.00111 -0.00189 0.00096
O20 0.00069 0.00029 0.00003
O21 -0.00033 -0.00196 0.00194
O22 -0.00153 0.00275 -0.00003
O23 0.00006 0.00025 -0.00164
O24 -0.00085 0.00258 -0.00018
F1 -0.00098 0.00085 0.00288
F2 -0.00032 0.00050 -0.00055
F3 0.00145 -0.00085 -0.00085
F4 -0.00058 -0.00489 -0.00034
K1 -0.00276 -0.00425 -0.00201
K2 0.00024 0.00001 0.00002
K3 -0.00018 -0.00028 0.00008
K4 -0.00042 0.00052 -0.00060
K5 0.00023 -0.00066 -0.00074
K6 0.00122 -0.00005 0.00161
K7 0.00043 0.00046 -0.00052
K8 -0.00055 0.00005 -0.00033
K9 0.00747 0.04333 -0.00244
K10 0.00144 -0.00138 0.00188
K11 -0.00219 -0.00416 -0.00107
K12 -0.00398 -0.00311 0.00641
Ca1 0.00613 -0.00709 -0.00572
Ca2 -0.00155 0.00014 0.00007
Se1 -0.00383 -0.00409 0.01064
Se2 -0.00142 0.00077 -0.00125
Se3 -0.00181 -0.00137 -0.00020
Se4 -0.00218 0.00045 -0.00294
Se5 -0.00458 0.00484 0.00063
Se6 0.00776 -0.00893 -0.00357
Se7 0.00029 -0.00105 -0.00414
Se8 0.00064 -0.00214 0.00222
Pb1 0.00018 0.00069 0.00075
Pb2 0.00150 0.00200 -0.00006

K9 moved by 0.00249 0.00284 0.01452; energy -106690.072617
O1 0.00064 -0.00088 -0.00003
O2 -0.00106 0.00046 -0.00320
O3 -0.00465 0.00195 0.00544
O4 -0.00148 0.00124 -0.00296
O5 0.00158 0.00016 -0.00215
O6 0.00062 -0.00086 0.00039
O7 0.00046 -0.00156 -0.00110
O8 -0.00349 0.00302 -0.00022
O9 0.00370 0.00094 -0.00660
O10 -0.00063 0.00179 -0.00169
O11 -0.00020 -0.00155 0.00334
O12 -0.00001 0.00000 -0.00056
O13 0.00010 0.00106 0.00359
O14 0.00232 0.00004 0.00792
O15 0.00219 -0.00062 -0.00298
O16 -0.00074 0.00121 -0.00059
O17 -0.00104 -0.00155 0.00150
O18 -0.00005 0.00111 -0.00236
O19 -0.00002 -0.00010 0.00275
O20 -0.00106 0.00471 -0.00478
O21 -0.00026 -0.00074 0.00020
O22 0.00311 -0.00328 0.00424
O23 0.00050 -0.00030 -0.00380
O24 -0.00100 -0.00188 0.00015
F1 -0.00053 -0.00040 0.00211
F2 -0.00019 0.00095 -0.00220
F3 0.00121 -0.00008 -0.00090
F4 0.00083 0.00058 0.00367
K1 0.00161 0.00218 -0.00117
K2 0.00048 0.00023 0.00208
K3 -0.00038 0.00058 0.00131
K4 -0.00075 0.00012 0.00066
K5 0.00040 0.00006 0.00032
K6 0.00137 -0.00165 0.00086
K7 0.00000 -0.00011 0.00083
K8 -0.00063 0.00078 0.00061
K9 -0.00010 -0.00819 -0.03488
K10 0.00097 -0.00242 -0.00020
K11 0.00139 0.00266 -0.00153
K12 -0.00262 -0.00295 0.00060
Ca1 -0.00303 0.00670 -0.00315
Ca2 -0.00030 -0.00097 0.00310
Se1 0.00015 -0.00218 0.00349
Se2 -0.00186 0.00055 0.00268
Se3 -0.00146 -0.00189 0.00231
Se4 0.00131 -0.00048 0.01477
Se5 0.00322 -0.00178 -0.01110
Se6 -0.00202 0.00722 -0.00256
Se7 0.00182 -0.00139 0.01297
Se8 0.00019 -0.00157 0.00436
Pb1 -0.00029 -0.00191 0.00374
Pb2 -0.00032 0.00103 0.00070

K9 moved by -0.00249 -0.00284 -0.01452; energy -106690.072626
O1 0.00110 0.00002 0.00314
O2 0.00042 -0.00099 0.00148
O3 0.00475 -0.00137 -0.00631
O4 -0.00161 0.00025 -0.00035
O5 0.00074 0.00021 0.00104
O6 0.00029 -0.00119 -0.00025
O7 0.00341 0.00314 0.00319
O8 0.00045 -0.00235 -0.00278
O9 -0.00125 -0.00019 0.00396
O10 0.00036 -0.00085 0.00216
O11 0.00029 0.00005 -0.00430
O12 0.00109 -0.00012 0.00216
O13 -0.00032 0.00088 -0.00437
O14 -0.00301 -0.00004 -0.00643
O15 -0.00062 0.00104 0.00375
O16 0.00036 0.00004 0.00180
O17 -0.00051 0.00028 -0.00080
O18 0.00026 0.00128 0.00025
O19 -0.00038 0.00173 -0.00106
O20 0.00230 -0.00178 0.00324
O21 0.00058 0.00060 0.00087
O22 -0.00186 0.00199 -0.00277
O23 -0.00038 0.00076 0.00132
O24 -0.00160 -0.00040 -0.00200
F1 -0.00085 0.00032 0.00199
F2 -0.00047 0.00003 0.00110
F3 0.00085 -0.00086 0.00084
F4 0.00032 -0.00010 -0.00585
K1 -0.00183 -0.00245 0.00108
K2 0.00010 -0.00018 -0.00158
K3 0.00015 -0.00028 -0.00110
K4 0.00003 -0.00001 -0.00115
K5 -0.00007 -0.00033 -0.00174
K6 -0.00135 0.00242 -0.00068
K7 0.00068 0.00087 -0.00220
K8 -0.00031 0.00007 -0.00111
K9 -0.00036 0.00674 0.03448
K10 -0.00156 0.00157 0.00007
K11 -0.00095 -0.00180 0.00160
K12 0.00169 0.00380 0.00053
Ca1 0.00404 -0.00504 0.00295
Ca2 -0.00228 0.00098 -0.00336
Se1 0.00248 0.00382 0.00096
Se2 -0.00110 0.00083 -0.00457
Se3 -0.00195 -0.00073 -0.00307
Se4 -0.00320 -0.00303 -0.01182
Se5 -0.00412 -0.00023 0.01168
Se6 0.00494 -0.00438 0.00317
Se7 -0.00383 -0.00325 -0.01250
Se8 0.00053 -0.00200 -0.00077
Pb1 0.00010 0.00099 -0.00425
Pb2 0.00347 -0.00069 -0.00169

K10 moved by 0.01500 0.00003 0.00000; energy -106690.072709
O1 0.00106 -0.00088 0.00119
O2 -0.00032 -0.00030 -0.00091
O3 -0.00067 0.00047 0.00071
O4 -0.00148 0.00072 -0.00135
O5 0.00126 0.00023 -0.00052
O6 0.00049 -0.00153 -0.00022
O7 0.00178 0.00074 0.00112
O8 -0.00152 0.00072 -0.00166
O9 0.00117 0.00032 -0.00122
O10 -0.00027 0.00084 -0.00029
O11 -0.00032 -0.00067 -0.00045
O12 0.00028 -0.00003 0.00087
O13 0.00267 0.00118 -0.00102
O14 -0.00157 -0.00253 0.00221
O15 0.00047 0.00024 -0.00012
O16 -0.00028 -0.00296 0.00399
O17 0.00144 -0.00069 0.00012
O18 0.00318 0.00173 0.00014
O19 -0.00259 0.00288 0.00099
O20 0.00218 0.00310 -0.00016
O21 0.00194 0.00044 0.00029
O22 0.00317 -0.00116 0.00184
O23 -0.00044 0.00013 0.00076
O24 -0.00099 0.00296 0.00074
F1 -0.00042 -0.00007 0.00205
F2 -0.00007 0.00047 -0.00057
F3 0.00321 -0.00140 -0.00006
F4 0.00091 -0.00002 -0.00330
K1 0.00120 -0.00020 -0.00053
K2 0.00037 0.00006 0.00003
K3 -0.00016 0.00017 0.00011
K4 -0.00044 0.00003 -0.00051
K5 0.00022 -0.00015 -0.00080
K6 0.00010 0.00042 -0.00021
K7 0.00168 0.00021 -0.00120
K8 0.00140 -0.00218 0.00218
K9 0.00089 -0.00286 0.00142
K10 -0.02304 -0.00062 -0.00407
K11 0.00168 0.00353 0.00139
K12 0.01314 0.00024 0.00005
Ca1 -0.00303 0.00141 0.00266
Ca2 -0.00482 0.00045 0.00276
Se1 0.00117 0.00130 0.00215
Se2 -0.00167 0.00106 -0.00055
Se3 -0.00137 -0.00158 -0.00024
Se4 -0.00050 -0.00182 0.00160
Se5 -0.00065 0.00130 -0.00388
Se6 -0.00149 -0.00474 -0.00248
Se7 -0.00073 -0.00659 -0.00045
Se8 -0.00166 0.00194 -0.00473
Pb1 -0.00028 -0.00057 -0.00105
Pb2 0.00368 0.00429 0.00115

K10 moved by -0.01500 -0.00003 0.00000; energy -106690.072718
O1 0.00068 0.00002 0.00192
O2 -0.00033 -0.00023 -0.00081
O3 0.00095 0.00013 -0.00147
O4 -0.00159 0.00077 -0.00191
O5 0.00105 0.00014 -0.00060
O6 0.00040 -0.00054 0.00037
O7 0.00208 0.00082 0.00096
O8 -0.00163 0.00019 -0.00081
O9 0.00131 0.00041 -0.00143
O10 0.00000 0.00010 0.00076
O11 0.00037 -0.00086 -0.00049
O12 0.00080 -0.00008 0.00073
O13 -0.00290 0.00081 0.00020
O14 0.00092 0.00249 -0.00073
O15 0.00108 0.00018 0.00089
O16 -0.00026 0.00417 -0.00276
O17 -0.00296 -0.00061 0.00055
O18 -0.00300 0.00064 -0.00225
O19 0.00226 -0.00135 0.00019
O20 -0.00097 -0.00014 -0.00133
O21 -0.00180 -0.00060 0.00055
O22 -0.00189 -0.00016 -0.00037
O23 0.00055 0.00033 -0.00325
O24 -0.00144 -0.00531 -0.00265
F1 -0.00096 -0.00001 0.00206
F2 -0.00059 0.00050 -0.00052
F3 -0.00085 0.00052 0.00023
F4 0.00002 0.00046 0.00096
K1 -0.00142 -0.00006 0.00041
K2 0.00021 -0.00002 0.00046
K3 -0.00006 0.00014 0.00008
K4 -0.00027 0.00008 0.00001
K5 0.00011 -0.00012 -0.00062
K6 -0.00007 0.00033 0.00038
K7 -0.00099 0.00056 -0.00016
K8 -0.00234 0.00300 -0.00265
K9 -0.00125 0.00132 -0.00163
K10 0.02236 -0.00010 0.00390
K11 -0.00124 -0.00272 -0.00130
K12 -0.01407 0.00064 0.00113
Ca1 0.00406 0.00026 -0.00289
Ca2 0.00220 -0.00044 -0.00307
Se1 0.00147 0.00033 0.00221
Se2 -0.00129 0.00032 -0.00133
Se3 -0.00204 -0.00104 -0.00052
Se4 -0.00143 -0.00160 0.00151
Se5 -0.00032 -0.00335 0.00443
Se6 0.00434 0.00757 0.00313
Se7 -0.00124 0.00190 0.00069
Se8 0.00243 -0.00551 0.00835
Pb1 0.00008 -0.00036 0.00054
Pb2 -0.00053 -0.00391 -0.00210

K10 moved by 0.00392 0.01448 0.00003; energy -106690.072728
O1 0.00065 -0.00098 0.00106
O2 -0.00037 -0.00029 -0.00115
O3 -0.00123 0.00014 0.00136
O4 -0.00155 0.00070 -0.00156
O5 0.00122 0.00016 -0.00048
O6 0.00026 -0.00123 -0.00037
O7 0.00188 0.00085 0.00113
O8 -0.00142 0.00072 -0.00097
O9 0.00106 0.00009 -0.00098
O10 -0.00023 0.00111 0.00005
O11 0.00034 -0.00147 -0.00099
O12 0.00035 0.00000 0.00088
O13 0.00057 0.00312 -0.00075
O14 -0.00240 -0.00329 0.00235
O15 0.00100 -0.00074 -0.00082
O16 -0.00132 -0.00076 0.00380
O17 0.00043 -0.00624 0.00090
O18 0.00031 0.00234 0.00145
O19 0.00238 0.00001 0.00075
O20 0.00194 0.00123 -0.00226
O21 0.00168 -0.00428 -0.00181
O22 0.00206 -0.00281 -0.00167
O23 -0.00093 -0.00011 0.00133
O24 -0.00031 -0.00070 -0.00166
F1 -0.00054 0.00035 0.00180
F2 -0.00020 0.00088 -0.00101
F3 0.00152 0.00142 0.00008
F4 0.00059 0.00343 -0.00189
K1 0.00021 -0.00104 0.00025
K2 0.00039 0.00050 0.00056
K3 -0.00011 0.00002 0.00025
K4 -0.00044 0.00007 -0.00060
K5 0.00016 -0.00030 -0.00059
K6 0.00003 0.00083 0.00036
K7 0.00043 -0.00055 -0.00036
K8 -0.00214 0.00102 -0.00192
K9 -0.00146 0.00005 -0.00170
K10 -0.00644 -0.01930 -0.00070
K11 0.00317 0.00452 0.00171
K12 0.00305 -0.00320 0.00039
Ca1 -0.00042 -0.00234 0.00254
Ca2 -0.00143 -0.00288 0.00400
Se1 0.00131 0.00141 0.00249
Se2 -0.00163 0.00125 -0.00038
Se3 -0.00145 -0.00142 -0.00053
Se4 -0.00072 -0.00160 0.00102
Se5 0.00232 0.00356 -0.00642
Se6 -0.00372 0.00886 0.00430
Se7 -0.00701 0.00356 0.00374
Se8 0.00273 0.00404 -0.00647
Pb1 -0.00029 -0.00044 -0.00135
Pb2 0.00570 0.00977 0.00083

K10 moved by -0.00392 -0.01448 -0.00003; energy -106690.072741
O1 0.00109 0.00013 0.00205
O2 -0.00028 -0.00024 -0.00058
O3 0.00149 0.00047 -0.00212
O4 -0.00152 0.00079 -0.00170
O5 0.00109 0.00022 -0.00063
O6 0.00064 -0.00085 0.00052
O7 0.00199 0.00070 0.00095
O8 -0.00173 0.00020 -0.00150
O9 0.00142 0.00064 -0.00167
O10 -0.00004 -0.00018 0.00043
O11 -0.00029 -0.00006 0.00006
O12 0.00073 -0.00011 0.00073
O13 -0.00077 -0.00108 -0.00013
O14 0.00171 0.00329 -0.00087
O15 0.00056 0.00115 0.00157
O16 0.00087 0.00193 -0.00257
O17 -0.00199 0.00473 -0.00018
O18 -0.00013 -0.00001 -0.00353
O19 -0.00269 0.00160 0.00045
O20 -0.00072 0.00177 0.00079
O21 -0.00152 0.00424 0.00259
O22 -0.00083 0.00148 0.00315
O23 0.00105 0.00056 -0.00381
O24 -0.00228 -0.00167 -0.00023
F1 -0.00085 -0.00043 0.00231
F2 -0.00046 0.00010 -0.00008
F3 0.00063 -0.00233 -0.00006
F4 0.00051 -0.00298 -0.00033
K1 -0.00042 0.00078 -0.00035
K2 0.00019 -0.00045 -0.00006
K3 -0.00011 0.00029 -0.00005
K4 -0.00028 0.00004 0.00011
K5 0.00017 0.00003 -0.00083
K6 0.00000 -0.00008 -0.00019
K7 0.00026 0.00131 -0.00102
K8 0.00121 -0.00015 0.00142
K9 0.00108 -0.00163 0.00149
K10 0.00585 0.01860 0.00053
K11 -0.00279 -0.00370 -0.00165
K12 -0.00396 0.00405 0.00080
Ca1 0.00142 0.00404 -0.00275
Ca2 -0.00117 0.00286 -0.00430
Se1 0.00134 0.00022 0.00187
Se2 -0.00134 0.00012 -0.00149
Se3 -0.00196 -0.00119 -0.00024
Se4 -0.00121 -0.00182 0.00210
Se5 -0.00323 -0.00560 0.00690
Se6 0.00678 -0.00606 -0.00373
Se7 0.00487 -0.00820 -0.00343
Se8 -0.00205 -0.00762 0.01017
Pb1 0.00009 -0.00049 0.00084
Pb2 -0.00246 -0.00939 -0.00175

K10 moved by 0.00249 0.00284 0.01452; energy -106690.072630
O1 0.00005 -0.00177 0.00060
O2 -0.00089 0.00024 -0.00243
O3 0.00183 0.00114 -0.00174
O4 -0.00262 0.00058 -0.00487
O5 0.00171 0.00010 -0.00258
O6 -0.00032 -0.00256 -0.00150
O7 0.00184 0.00056 -0.00029
O8 -0.00310 0.00209 -0.00408
O9 0.00239 0.00107 -0.00411
O10 -0.00109 0.00219 -0.00232
O11 0.00047 -0.00102 -0.00165
O12 0.00010 -0.00024 -0.00052
O13 0.00150 0.00514 0.00409
O14 0.00202 0.00084 0.00647
O15 0.00134 0.00023 -0.00010
O16 0.00168 0.00137 0.00404
O17 -0.00258 -0.00282 0.00708
O18 0.00348 0.00654 -0.00211
O19 0.00155 0.00102 0.00343
O20 0.00338 -0.00476 0.00184
O21 -0.00084 -0.00036 0.00529
O22 0.00425 -0.00666 0.00134
O23 0.00135 0.00058 -0.00327
O24 -0.00044 -0.00226 0.00227
F1 -0.00016 -0.00033 -0.00001
F2 0.00019 0.00054 -0.00249
F3 0.00057 -0.00183 0.00311
F4 -0.00173 0.00034 -0.00036
K1 -0.00035 0.00020 0.00133
K2 0.00028 0.00016 0.00128
K3 -0.00010 0.00027 0.00150
K4 -0.00034 -0.00017 0.00125
K5 0.00012 -0.00004 0.00066
K6 -0.00011 0.00052 0.00133
K7 0.00000 0.00069 0.00059
K8 0.00143 -0.00236 0.00008
K9 0.00090 -0.00311 -0.00013
K10 -0.00807 -0.00380 -0.03261
K11 0.00221 0.00344 -0.00144
K12 0.00203 -0.00024 -0.00466
Ca1 0.00154 0.00272 0.01204
Ca2 0.00014 0.00317 0.01243
Se1 0.00246 0.00153 0.00493
Se2 -0.00079 0.00063 0.00076
Se3 -0.00156 -0.00233 0.00256
Se4 -0.00080 -0.00225 0.00529
Se5 -0.00667 -0.00776 -0.00089
Se6 -0.00178 0.00855 -0.00559
Se7 -0.00400 0.00370 -0.00585
Se8 -0.00614 -0.00760 0.00231
Pb1 -0.00014 -0.00106 0.00399
Pb2 0.00382 0.00525 -0.00632

K10 moved by -0.00249 -0.00284 -0.01452; energy -106690.072636
O1 0.00169 0.00090 0.00252
O2 0.00025 -0.00078 0.00072
O3 -0.00156 -0.00054 0.00097
O4 -0.00045 0.00092 0.00161
O5 0.00061 0.00028 0.00147
O6 0.00122 0.00051 0.00166
O7 0.00203 0.00099 0.00238
O8 -0.00004 -0.00119 0.00162
O9 0.00008 -0.00034 0.00146
O10 0.00081 -0.00124 0.00278
O11 -0.00041 -0.00051 0.00070
O12 0.00098 0.00013 0.00212
O13 -0.00163 -0.00302 -0.00528
O14 -0.00271 -0.00083 -0.00507
O15 0.00022 0.00019 0.00088
O16 -0.00206 -0.00015 -0.00279
O17 0.00106 0.00149 -0.00642
O18 -0.00326 -0.00416 0.00018
O19 -0.00186 0.00059 -0.00220
O20 -0.00215 0.00774 -0.00320
O21 0.00098 0.00018 -0.00446
O22 -0.00305 0.00542 0.00007
O23 -0.00123 -0.00011 0.00081
O24 -0.00215 -0.00008 -0.00418
F1 -0.00123 0.00025 0.00412
F2 -0.00084 0.00043 0.00139
F3 0.00179 0.00097 -0.00288
F4 0.00268 0.00010 -0.00206
K1 0.00014 -0.00046 -0.00144
K2 0.00029 -0.00011 -0.00079
K3 -0.00012 0.00004 -0.00131
K4 -0.00038 0.00028 -0.00174
K5 0.00021 -0.00022 -0.00209
K6 0.00014 0.00023 -0.00115
K7 0.00068 0.00007 -0.00196
K8 -0.00236 0.00319 -0.00060
K9 -0.00128 0.00157 -0.00006
K10 0.00726 0.00270 0.03259
K11 -0.00179 -0.00260 0.00157
K12 -0.00295 0.00110 0.00586
Ca1 -0.00057 -0.00109 -0.01250
Ca2 -0.00270 -0.00310 -0.01249
Se1 0.00018 0.00009 -0.00057
Se2 -0.00216 0.00075 -0.00266
Se3 -0.00184 -0.00030 -0.00332
Se4 -0.00113 -0.00117 -0.00217
Se5 0.00579 0.00576 0.00149
Se6 0.00476 -0.00573 0.00635
Se7 0.00194 -0.00837 0.00602
Se8 0.00681 0.00402 0.00122
Pb1 -0.00005 0.00011 -0.00450
Pb2 -0.00064 -0.00488 0.00532

K11 moved by 0.01500 0.00003 0.00000; energy -106690.072639
O1 0.00089 -0.00044 0.00131
O2 -0.00037 -0.00020 -0.00097
O3 -0.00083 0.00070 0.00026
O4 -0.00174 0.00074 -0.00336
O5 0.00130 0.00013 -0.00069
O6 0.00259 0.00058 0.00052
O7 0.00195 0.00091 0.00098
O8 -0.00130 0.00007 -0.00108
O9 0.00123 0.00033 -0.00132
O10 -0.00014 0.00053 0.00016
O11 0.00454 -0.00056 0.00042
O12 0.00049 -0.00008 0.00075
O13 -0.00048 0.00171 -0.00018
O14 -0.00108 0.00097 0.00092
O15 0.00048 0.00011 0.00008
O16 0.00224 0.00017 -0.00022
O17 -0.00359 0.00086 0.00291
O18 0.00046 0.00102 -0.00128
O19 -0.00120 0.00062 0.00062
O20 0.00093 0.00029 -0.00065
O21 0.00197 0.00053 0.00025
O22 -0.00175 0.00253 -0.00269
O23 0.00033 -0.00003 -0.00171
O24 -0.00529 -0.00683 -0.00271
F1 -0.00105 -0.00006 0.00250
F2 -0.00031 0.00049 -0.00059
F3 0.00073 0.00013 -0.00014
F4 0.00363 0.00018 -0.00098
K1 0.00108 -0.00215 0.00175
K2 0.00027 -0.00001 0.00021
K3 -0.00020 0.00009 0.00015
K4 -0.00039 0.00012 -0.00036
K5 0.00028 -0.00022 -0.00062
K6 0.00060 0.00028 -0.00040
K7 0.00042 0.00040 -0.00071
K8 0.00057 0.00023 -0.00117
K9 0.00075 0.00149 0.00051
K10 0.00115 0.00230 0.00125
K11 -0.03285 -0.00304 -0.00077
K12 -0.00043 -0.00293 -0.00063
Ca1 0.00056 0.00422 -0.00458
Ca2 -0.00154 0.00009 0.00005
Se1 -0.00239 -0.00014 0.00641
Se2 -0.00150 0.00073 -0.00065
Se3 -0.00176 -0.00133 -0.00030
Se4 -0.00094 -0.00173 0.00151
Se5 0.00081 -0.00365 -0.00116
Se6 0.02876 0.00405 0.00126
Se7 -0.00037 0.00100 -0.00161
Se8 -0.00072 -0.00110 0.00354
Pb1 0.00002 -0.00022 0.00038
Pb2 0.00322 -0.00387 0.00284

K11 moved by -0.01500 -0.00003 0.00000; energy -106690.072635
O1 0.00086 -0.00042 0.00180
O2 -0.00028 -0.00033 -0.00075
O3 0.00110 -0.00011 -0.00102
O4 -0.00134 0.00075 0.00008
O5 0.00102 0.00025 -0.00042
O6 -0.00169 -0.00266 -0.00039
O7 0.00191 0.00065 0.00111
O8 -0.00185 0.00084 -0.00139
O9 0.00124 0.00040 -0.00133
O10 -0.00012 0.00041 0.00031
O11 -0.00459 -0.00102 -0.00158
O12 0.00059 -0.00003 0.00085
O13 0.00025 0.00022 -0.00059
O14 0.00041 -0.00095 0.00054
O15 0.00108 0.00030 0.00068
O16 -0.00259 0.00107 0.00143
O17 0.00244 -0.00216 -0.00213
O18 -0.00023 0.00139 -0.00083
O19 0.00086 0.00097 0.00057
O20 0.00031 0.00262 -0.00085
O21 -0.00180 -0.00073 0.00059
O22 0.00347 -0.00379 0.00397
O23 -0.00021 0.00048 -0.00075
O24 0.00221 0.00468 0.00087
F1 -0.00034 -0.00002 0.00162
F2 -0.00035 0.00048 -0.00050
F3 0.00133 -0.00107 0.00006
F4 -0.00248 0.00026 -0.00119
K1 -0.00127 0.00190 -0.00187
K2 0.00030 0.00006 0.00028
K3 -0.00003 0.00021 0.00005
K4 -0.00032 -0.00001 -0.00013
K5 0.00005 -0.00005 -0.00081
K6 -0.00056 0.00046 0.00056
K7 0.00027 0.00035 -0.00066
K8 -0.00150 0.00062 0.00069
K9 -0.00111 -0.00307 -0.00071
K10 -0.00177 -0.00310 -0.00134
K11 0.03293 0.00376 0.00112
K12 -0.00045 0.00379 0.00181
Ca1 0.00038 -0.00252 0.00430
Ca2 -0.00107 -0.00008 -0.00030
Se1 0.00502 0.00178 -0.00199
Se2 -0.00146 0.00064 -0.00123
Se3 -0.00165 -0.00129 -0.00047
Se4 -0.00099 -0.00169 0.00160
Se5 -0.00175 0.00163 0.00171
Se6 -0.02574 -0.00115 -0.00058
Se7 -0.00161 -0.00568 0.00182
Se8 0.00138 -0.00246 0.00000
Pb1 -0.00021 -0.00072 -0.00089
Pb2 -0.00007 0.00414 -0.00375

K11 moved by 0.00392 0.01448 0.00003; energy -106690.072542
O1 0.00082 -0.00046 0.00179
O2 -0.00025 -0.00038 -0.00053
O3 0.00174 -0.00127 -0.00131
O4 -0.00176 0.00119 -0.00298
O5 0.00123 0.00021 -0.00075
O6 0.00181 0.00267 0.00201
O7 0.00198 0.00059 0.00122
O8 -0.00127 -0.00081 -0.00046
O9 0.00116 0.00027 -0.00110
O10 -0.00013 0.00040 0.00012
O11 0.00256 0.00188 -0.00021
O12 0.00055 -0.00008 0.00072
O13 -0.00127 -0.00368 -0.00049
O14 0.00089 -0.00196 0.00105
O15 0.00040 0.00066 0.00149
O16 -0.00072 0.00563 0.00107
O17 -0.00010 0.00313 -0.00044
O18 -0.00074 0.00073 -0.00206
O19 -0.00282 -0.00116 0.00030
O20 0.00102 -0.00195 0.00135
O21 0.00080 0.00804 0.00021
O22 -0.00039 0.00429 -0.00048
O23 0.00045 0.00060 -0.00309
O24 -0.00160 0.00192 -0.00107
F1 -0.00112 0.00007 0.00300
F2 -0.00032 0.00032 -0.00037
F3 0.00136 -0.00128 -0.00086
F4 0.00137 0.00796 -0.00197
K1 -0.00221 0.00061 -0.00227
K2 0.00020 -0.00017 -0.00008
K3 -0.00015 0.00016 -0.00011
K4 -0.00031 0.00034 -0.00017
K5 0.00022 -0.00020 -0.00089
K6 0.00015 -0.00011 0.00012
K7 0.00052 0.00094 -0.00060
K8 -0.00045 -0.00040 -0.00002
K9 0.00214 0.00383 0.00112
K10 0.00312 0.00359 0.00215
K11 -0.01156 -0.04456 0.00273
K12 -0.00441 0.00613 0.00367
Ca1 0.00618 0.00440 -0.00832
Ca2 -0.00189 0.00119 -0.00025
Se1 -0.00115 -0.00266 0.00700
Se2 -0.00119 0.00060 -0.00157
Se3 -0.00183 -0.00139 -0.00021
Se4 -0.00133 -0.00123 0.00123
Se5 -0.00343 0.00585 0.00213
Se6 0.00632 -0.00356 0.00175
Se7 0.00473 0.00317 -0.00742
Se8 0.00203 -0.00389 0.00618
Pb1 0.00013 -0.00021 0.00054
Pb2 -0.00147 0.00011 -0.00290

K11 moved by -0.00392 -0.01448 -0.00003; energy -106690.072530
O1 0.00092 -0.00040 0.00132
O2 -0.00040 -0.00015 -0.00118
O3 -0.00149 0.00187 0.00057
O4 -0.00131 0.00030 -0.00030
O5 0.00109 0.00016 -0.00036
O6 -0.00091 -0.00472 -0.00188
O7 0.00189 0.00097 0.00087
O8 -0.00188 0.00171 -0.00200
O9 0.00131 0.00046 -0.00155
O10 -0.00014 0.00054 0.00035
O11 -0.00254 -0.00344 -0.00085
O12 0.00053 -0.00003 0.00089
O13 0.00101 0.00563 -0.00028
O14 -0.00158 0.00195 0.00038
O15 0.00116 -0.00026 -0.00073
O16 0.00035 -0.00433 0.00028
O17 -0.00142 -0.00444 0.00113
O18 0.00096 0.00167 -0.00005
O19 0.00253 0.00274 0.00090
O20 0.00022 0.00488 -0.00286
O21 -0.00078 -0.00901 0.00100
O22 0.00172 -0.00556 0.00190
O23 -0.00033 -0.00014 0.00063
O24 -0.00103 -0.00421 -0.00080
F1 -0.00027 -0.00014 0.00111
F2 -0.00034 0.00066 -0.00072
F3 0.00070 0.00034 0.00078
F4 -0.00015 -0.00647 -0.00051
K1 0.00199 -0.00089 0.00216
K2 0.00038 0.00022 0.00057
K3 -0.00007 0.00015 0.00031
K4 -0.00041 -0.00023 -0.00033
K5 0.00011 -0.00007 -0.00053
K6 -0.00011 0.00087 0.00006
K7 0.00017 -0.00019 -0.00077
K8 -0.00048 0.00125 -0.00049
K9 -0.00255 -0.00541 -0.00135
K10 -0.00367 -0.00440 -0.00222
K11 0.01201 0.04514 -0.00272
K12 0.00342 -0.00524 -0.00244
Ca1 -0.00512 -0.00274 0.00795
Ca2 -0.00070 -0.00119 0.00000
Se1 0.00379 0.00433 -0.00258
Se2 -0.00178 0.00077 -0.00032
Se3 -0.00158 -0.00123 -0.00055
Se4 -0.00060 -0.00218 0.00187
Se5 0.00258 -0.00793 -0.00159
Se6 -0.00340 0.00646 -0.00108
Se7 -0.00680 -0.00795 0.00772
Se8 -0.00135 0.00032 -0.00264
Pb1 -0.00033 -0.00073 -0.00105
Pb2 0.00466 0.00028 0.00195

K11 moved by 0.00249 0.00284 0.01452; energy -106690.072595
O1 0.00057 -0.00057 0.00047
O2 -0.00094 0.00052 -0.00261
O3 0.00043 -0.00032 0.00042
O4 -0.00412 0.00057 -0.00802
O5 0.00193 -0.00029 -0.00289
O6 0.00129 -0.00046 -0.00476
O7 0.00187 0.00094 0.00003
O8 -0.00220 0.00095 -0.00233
O9 0.00207 0.00068 -0.00346
O10 -0.00059 0.00151 -0.00176
O11 0.00375 -0.00003 0.00306
O12 0.00018 -0.00044 -0.00065
O13 0.00024 -0.00003 0.00099
O14 0.00186 -0.00071 0.00559
O15 0.00147 0.00020 -0.00125
O16 -0.00192 0.00588 0.00483
O17 -0.00355 0.00079 0.00708
O18 -0.00217 -0.00103 -0.00375
O19 0.00046 0.00140 0.00199
O20 0.00029 0.00213 -0.00099
O21 -0.00024 -0.00135 0.00393
O22 0.00263 -0.00200 0.00666
O23 0.00128 -0.00053 -0.00667
O24 -0.00174 -0.00057 0.00364
F1 -0.00048 0.00027 0.00137
F2 -0.00021 0.00062 -0.00195
F3 0.00115 -0.00067 -0.00035
F4 0.00099 0.00055 0.00324
K1 0.00189 -0.00281 0.00066
K2 0.00025 -0.00022 0.00146
K3 -0.00038 -0.00014 0.00166
K4 -0.00046 0.00022 0.00065
K5 0.00043 -0.00046 0.00065
K6 0.00001 0.00065 0.00089
K7 0.00010 0.00080 0.00039
K8 -0.00165 0.00053 0.00083
K9 0.00115 0.00131 -0.00166
K10 0.00184 0.00202 -0.00148
K11 -0.00664 -0.00576 -0.03774
K12 -0.00254 0.00387 -0.00138
Ca1 -0.00315 -0.00347 0.00002
Ca2 -0.00065 0.00066 0.00213
Se1 0.00313 0.00427 0.01743
Se2 -0.00128 0.00022 0.00157
Se3 -0.00208 -0.00183 0.00246
Se4 -0.00103 -0.00177 0.00398
Se5 -0.00375 0.00245 -0.00340
Se6 0.00505 0.00203 -0.01042
Se7 -0.00291 -0.00614 0.00032
Se8 0.00384 -0.00151 0.01477
Pb1 0.00049 0.00024 0.00562
Pb2 0.00404 -0.00316 -0.00129

K11 moved by -0.00249 -0.00284 -0.01452; energy -106690.072590
O1 0.00117 -0.00029 0.00264
O2 0.00029 -0.00105 0.00090
O3 -0.00016 0.00091 -0.00120
O4 0.00107 0.00092 0.00476
O5 0.00038 0.00066 0.00178
O6 -0.00042 -0.00162 0.00494
O7 0.00200 0.00061 0.00205
O8 -0.00096 -0.00003 -0.00015
O9 0.00041 0.00005 0.00080
O10 0.00032 -0.00058 0.00224
O11 -0.00407 -0.00169 -0.00461
O12 0.00090 0.00032 0.00226
O13 -0.00048 0.00199 -0.00177
O14 -0.00256 0.00071 -0.00415
O15 0.00008 0.00022 0.00203
O16 0.00153 -0.00425 -0.00287
O17 0.00217 -0.00210 -0.00630
O18 0.00237 0.00340 0.00163
O19 -0.00078 0.00019 -0.00076
O20 0.00096 0.00077 -0.00050
O21 0.00038 0.00113 -0.00310
O22 -0.00133 0.00071 -0.00521
O23 -0.00115 0.00097 0.00419
O24 -0.00086 -0.00172 -0.00551
F1 -0.00090 -0.00035 0.00273
F2 -0.00045 0.00035 0.00086
F3 0.00091 -0.00028 0.00030
F4 0.00016 -0.00009 -0.00542
K1 -0.00212 0.00257 -0.00075
K2 0.00033 0.00027 -0.00096
K3 0.00016 0.00045 -0.00146
K4 -0.00025 -0.00012 -0.00114
K5 -0.00010 0.00019 -0.00207
K6 0.00003 0.00010 -0.00071
K7 0.00059 -0.00003 -0.00177
K8 0.00070 0.00031 -0.00133
K9 -0.00152 -0.00289 0.00148
K10 -0.00243 -0.00284 0.00134
K11 0.00737 0.00652 0.03770
K12 0.00161 -0.00301 0.00252
Ca1 0.00416 0.00515 -0.00020
Ca2 -0.00194 -0.00064 -0.00241
Se1 -0.00059 -0.00272 -0.01331
Se2 -0.00167 0.00115 -0.00347
Se3 -0.00132 -0.00079 -0.00323
Se4 -0.00091 -0.00165 -0.00085
Se5 0.00285 -0.00448 0.00400
Se6 -0.00216 0.00085 0.01108
Se7 0.00087 0.00144 -0.00017
Se8 -0.00313 -0.00196 -0.01103
Pb1 -0.00069 -0.00118 -0.00614
Pb2 -0.00086 0.00349 0.00028

K12 moved by 0.01500 0.00003 0.00000; energy -106690.072405
O1 0.00069 0.00002 0.00203
O2 -0.00029 -0.00029 -0.00075
O3 0.00088 0.00026 -0.00182
O4 -0.00155 0.00078 -0.00179
O5 0.00104 0.00015 -0.00055
O6 0.00040 -0.00049 0.00047
O7 0.00214 0.00087 0.00099
O8 -0.00158 0.00013 -0.00053
O9 0.00128 0.00038 -0.00131
O10 0.00003 0.00011 0.00082
O11 0.00035 -0.00102 -0.00038
O12 0.00080 -0.00006 0.00075
O13 -0.00303 0.00157 -0.00231
O14 0.00403 -0.00688 0.00462
O15 0.00121 0.00010 0.00092
O16 0.00612 -0.00664 0.00707
O17 -0.00250 -0.00045 0.00068
O18 -0.00250 0.00033 -0.00211
O19 0.00363 0.00599 0.00208
O20 -0.00127 -0.00007 -0.00198
O21 -0.00179 -0.00051 0.00053
O22 -0.00201 0.00016 -0.00073
O23 0.00035 0.00061 -0.00332
O24 0.00785 0.00918 0.00333
F1 -0.00100 0.00000 0.00209
F2 -0.00059 0.00050 -0.00051
F3 0.01140 -0.00128 -0.01106
F4 0.01313 -0.00320 -0.01515
K1 -0.00196 0.00014 0.00108
K2 0.00022 0.00000 0.00043
K3 -0.00006 0.00014 0.00004
K4 -0.00025 0.00008 -0.00001
K5 0.00011 -0.00011 -0.00063
K6 -0.00008 0.00033 0.00035
K7 -0.00132 0.00054 0.00035
K8 -0.00075 0.00336 -0.00278
K9 -0.00026 0.00287 -0.00305
K10 0.01331 -0.00049 0.00020
K11 0.00021 -0.00362 -0.00130
K12 -0.06342 0.00776 0.01399
Ca1 0.00417 0.00019 -0.00243
Ca2 0.00183 -0.00024 -0.00205
Se1 0.00149 0.00028 0.00202
Se2 -0.00136 0.00031 -0.00147
Se3 -0.00206 -0.00103 -0.00059
Se4 -0.00158 -0.00156 0.00127
Se5 0.00195 -0.00378 0.00472
Se6 0.00642 0.00659 0.00278
Se7 0.00089 0.00144 0.00079
Se8 0.00454 -0.00525 0.00725
Pb1 0.00011 -0.00036 0.00037
Pb2 0.00064 -0.00783 -0.00344

K12 moved by -0.01500 -0.00003 0.00000; energy -106690.072418
O1 0.00106 -0.00089 0.00108
O2 -0.00036 -0.00025 -0.00096
O3 -0.00063 0.00033 0.00106
O4 -0.00152 0.00072 -0.00147
O5 0.00128 0.00023 -0.00056
O6 0.00050 -0.00158 -0.00032
O7 0.00172 0.00068 0.00109
O8 -0.00156 0.00078 -0.00194
O9 0.00120 0.00035 -0.00134
O10 -0.00030 0.00083 -0.00035
O11 -0.00030 -0.00051 -0.00056
O12 0.00027 -0.00005 0.00085
O13 0.00278 0.00032 0.00158
O14 -0.00479 0.00715 -0.00334
O15 0.00035 0.00032 -0.00015
O16 -0.00638 0.00755 -0.00560
O17 0.00096 -0.00080 0.00001
O18 0.00273 0.00209 -0.00002
O19 -0.00395 -0.00425 -0.00082
O20 0.00253 0.00293 0.00045
O21 0.00196 0.00027 0.00026
O22 0.00324 -0.00143 0.00220
O23 -0.00023 -0.00015 0.00085
O24 -0.01066 -0.01199 -0.00541
F1 -0.00038 -0.00008 0.00202
F2 -0.00007 0.00047 -0.00059
F3 -0.00976 0.00045 0.01169
F4 -0.01152 0.00346 0.01218
K1 0.00177 -0.00039 -0.00117
K2 0.00035 0.00005 0.00006
K3 -0.00017 0.00017 0.00015
K4 -0.00047 0.00003 -0.00049
K5 0.00022 -0.00016 -0.00080
K6 0.00011 0.00042 -0.00018
K7 0.00200 0.00022 -0.00175
K8 -0.00015 -0.00253 0.00229
K9 -0.00015 -0.00442 0.00284
K10 -0.01391 -0.00037 -0.00029
K11 0.00019 0.00446 0.00140
K12 0.06262 -0.00626 -0.01267
Ca1 -0.00318 0.00147 0.00213
Ca2 -0.00442 0.00026 0.00182
Se1 0.00115 0.00134 0.00234
Se2 -0.00161 0.00107 -0.00042
Se3 -0.00134 -0.00159 -0.00017
Se4 -0.00035 -0.00185 0.00184
Se5 -0.00280 0.00185 -0.00413
Se6 -0.00346 -0.00384 -0.00215
Se7 -0.00303 -0.00607 -0.00055
Se8 -0.00386 0.00162 -0.00364
Pb1 -0.00030 -0.00058 -0.00087
Pb2 0.00260 0.00819 0.00248

K12 moved by 0.00392 0.01448 0.00003; energy -106690.072268
O1 0.00084 -0.00055 0.00108
O2 -0.00040 -0.00023 -0.00122
O3 0.00003 0.00027 0.00169
O4 -0.00157 0.00067 -0.00168
O5 0.00116 0.00014 -0.00035
O6 0.00038 -0.00116 -0.00030
O7 0.00199 0.00102 0.00111
O8 -0.00150 0.00070 -0.00058
O9 0.00109 0.00012 -0.00092
O10 -0.00009 0.00084 0.00054
O11 0.00025 -0.00214 -0.00120
O12 0.00054 0.00002 0.00095
O13 0.00063 0.00406 0.00021
O14 -0.00478 0.00912 -0.00422
O15 0.00095 -0.00115 -0.00117
O16 -0.00511 0.00811 -0.00532
O17 -0.00431 -0.00522 0.00412
O18 0.00155 0.00230 0.00056
O19 0.00622 0.01550 0.00364
O20 -0.00174 0.00199 -0.00317
O21 -0.00186 -0.00185 0.00114
O22 -0.00206 -0.00085 -0.00160
O23 -0.00007 -0.00041 0.00142
O24 0.01046 0.01428 0.00552
F1 -0.00078 0.00023 0.00180
F2 -0.00041 0.00078 -0.00081
F3 0.00220 0.00118 -0.00105
F4 0.00049 0.00245 -0.00087
K1 -0.00016 -0.00173 0.00208
K2 0.00036 0.00045 0.00049
K3 -0.00011 -0.00001 0.00021
K4 -0.00041 0.00002 -0.00048
K5 0.00017 -0.00029 -0.00055
K6 0.00004 0.00088 0.00024
K7 0.00002 -0.00124 0.00088
K8 0.00196 0.00387 -0.00470
K9 0.00253 0.00298 -0.00529
K10 0.00306 -0.00400 0.00006
K11 -0.00301 0.00592 0.00238
K12 -0.00960 -0.08269 0.00209
Ca1 0.00063 -0.00119 0.00034
Ca2 -0.00054 -0.00207 0.00029
Se1 0.00125 0.00132 0.00262
Se2 -0.00177 0.00102 -0.00029
Se3 -0.00161 -0.00125 -0.00086
Se4 -0.00099 -0.00166 0.00072
Se5 -0.00388 -0.00098 -0.00482
Se6 0.01126 0.01244 0.00234
Se7 0.00594 0.00335 0.00360
Se8 -0.00351 0.00226 -0.00425
Pb1 -0.00032 -0.00038 -0.00107
Pb2 -0.00542 0.01280 0.00462

K12 moved by -0.00392 -0.01448 -0.00003; energy -106690.072259
O1 0.00091 -0.00030 0.00203
O2 -0.00025 -0.00030 -0.00050
O3 0.00024 0.00033 -0.00245
O4 -0.00151 0.00082 -0.00158
O5 0.00115 0.00024 -0.00076
O6 0.00051 -0.00093 0.00045
O7 0.00188 0.00054 0.00097
O8 -0.00165 0.00022 -0.00189
O9 0.00139 0.00061 -0.00173
O10 -0.00018 0.00009 -0.00006
O11 -0.00021 0.00061 0.00028
O12 0.00054 -0.00013 0.00066
O13 -0.00087 -0.00208 -0.00098
O14 0.00375 -0.00872 0.00537
O15 0.00062 0.00156 0.00191
O16 0.00506 -0.00714 0.00685
O17 0.00280 0.00395 -0.00344
O18 -0.00134 0.00010 -0.00268
O19 -0.00598 -0.01257 -0.00203
O20 0.00295 0.00094 0.00162
O21 0.00200 0.00164 -0.00034
O22 0.00332 -0.00045 0.00308
O23 0.00018 0.00087 -0.00389
O24 -0.01414 -0.01798 -0.00807
F1 -0.00060 -0.00031 0.00230
F2 -0.00025 0.00019 -0.00028
F3 -0.00005 -0.00211 0.00087
F4 0.00055 -0.00195 -0.00119
K1 -0.00004 0.00150 -0.00216
K2 0.00021 -0.00040 0.00001
K3 -0.00011 0.00032 -0.00001
K4 -0.00030 0.00009 -0.00001
K5 0.00016 0.00002 -0.00088
K6 -0.00001 -0.00013 -0.00007
K7 0.00066 0.00197 -0.00228
K8 -0.00292 -0.00303 0.00427
K9 -0.00286 -0.00453 0.00501
K10 -0.00368 0.00317 -0.00017
K11 0.00350 -0.00509 -0.00232
K12 0.00942 0.08340 -0.00067
Ca1 0.00034 0.00288 -0.00057
Ca2 -0.00202 0.00207 -0.00058
Se1 0.00140 0.00031 0.00172
Se2 -0.00121 0.00035 -0.00159
Se3 -0.00179 -0.00137 0.00009
Se4 -0.00094 -0.00176 0.00240
Se5 0.00294 -0.00103 0.00538
Se6 -0.00848 -0.00979 -0.00180
Se7 -0.00792 -0.00788 -0.00327
Se8 0.00424 -0.00585 0.00785
Pb1 0.00012 -0.00056 0.00056
Pb2 0.00843 -0.01237 -0.00548

K12 moved by 0.00249 0.00284 0.01452; energy -106690.072399
O1 0.00065 -0.00133 0.00067
O2 -0.00077 0.00002 -0.00254
O3 -0.00042 0.00159 -0.00129
O4 -0.00258 0.00057 -0.00488
O5 0.00176 0.00010 -0.00261
O6 0.00040 -0.00235 -0.00145
O7 0.00199 0.00086 -0.00045
O8 -0.00247 0.00179 -0.00384
O9 0.00240 0.00099 -0.00404
O10 -0.00033 0.00220 -0.00227
O11 0.00077 -0.00148 -0.00206
O12 0.00006 -0.00016 -0.00056
O13 -0.00130 0.00383 -0.00112
O14 0.00359 -0.00478 0.00837
O15 0.00166 -0.00026 -0.00047
O16 0.00600 -0.00698 0.01001
O17 -0.00469 -0.00340 0.00669
O18 -0.00065 0.00172 -0.00209
O19 0.00354 0.00798 0.00461
O20 -0.00081 -0.00185 -0.00029
O21 -0.00176 -0.00022 0.00429
O22 0.00036 -0.00198 0.00117
O23 -0.00014 0.00090 -0.00380
O24 0.00627 0.00888 0.00590
F1 -0.00078 -0.00025 0.00034
F2 -0.00041 0.00062 -0.00216
F3 -0.00844 0.00010 0.01397
F4 -0.01097 0.00390 0.01521
K1 0.00133 0.00139 0.00675
K2 0.00038 0.00013 0.00125
K3 -0.00019 0.00026 0.00147
K4 -0.00027 -0.00016 0.00112
K5 0.00025 -0.00002 0.00088
K6 0.00004 0.00049 0.00117
K7 0.00143 0.00139 0.00567
K8 -0.00254 -0.00304 0.00000
K9 -0.00230 -0.00469 0.00005
K10 0.00140 -0.00118 -0.00516
K11 -0.00160 0.00442 -0.00204
K12 0.00333 -0.01668 -0.06468
Ca1 -0.00145 0.00161 0.00372
Ca2 -0.00267 0.00052 0.00330
Se1 0.00194 0.00159 0.00527
Se2 -0.00133 0.00083 0.00103
Se3 -0.00166 -0.00243 0.00262
Se4 -0.00102 -0.00251 0.00520
Se5 0.00053 -0.00560 0.00029
Se6 0.00764 0.00762 -0.00263
Se7 0.00253 0.00254 -0.00268
Se8 0.00327 -0.00569 0.00537
Pb1 0.00015 -0.00093 0.00365
Pb2 -0.00210 0.00912 -0.00695

K12 moved by -0.00249 -0.00284 -0.01452; energy -106690.072381
O1 0.00110 0.00047 0.00244
O2 0.00013 -0.00057 0.00083
O3 0.00071 -0.00102 0.00051
O4 -0.00050 0.00092 0.00161
O5 0.00056 0.00027 0.00150
O6 0.00049 0.00029 0.00161
O7 0.00187 0.00068 0.00254
O8 -0.00068 -0.00088 0.00137
O9 0.00008 -0.00026 0.00139
O10 0.00007 -0.00125 0.00274
O11 -0.00071 -0.00003 0.00111
O12 0.00102 0.00005 0.00216
O13 0.00107 -0.00192 0.00033
O14 -0.00435 0.00492 -0.00692
O15 -0.00010 0.00066 0.00126
O16 -0.00616 0.00785 -0.00867
O17 0.00315 0.00211 -0.00601
O18 0.00086 0.00070 -0.00001
O19 -0.00374 -0.00610 -0.00340
O20 0.00204 0.00471 -0.00120
O21 0.00192 0.00002 -0.00347
O22 0.00089 0.00071 0.00028
O23 0.00024 -0.00042 0.00135
O24 -0.00922 -0.01169 -0.00785
F1 -0.00060 0.00017 0.00377
F2 -0.00026 0.00035 0.00106
F3 0.00987 -0.00096 -0.01349
F4 0.01291 -0.00361 -0.01805
K1 -0.00157 -0.00168 -0.00696
K2 0.00019 -0.00007 -0.00076
K3 -0.00003 0.00005 -0.00128
K4 -0.00045 0.00027 -0.00161
K5 0.00008 -0.00025 -0.00231
K6 -0.00001 0.00026 -0.00099
K7 -0.00072 -0.00062 -0.00694
K8 0.00160 0.00387 -0.00053
K9 0.00194 0.00314 -0.00021
K10 -0.00200 0.00035 0.00505
K11 0.00204 -0.00358 0.00217
K12 -0.00429 0.01818 0.06591
Ca1 0.00246 0.00005 -0.00397
Ca2 0.00007 -0.00051 -0.00357
Se1 0.00071 0.00003 -0.00090
Se2 -0.00163 0.00055 -0.00293
Se3 -0.00174 -0.00020 -0.00338
Se4 -0.00091 -0.00090 -0.00208
Se5 -0.00143 0.00364 0.00037
Se6 -0.00473 -0.00485 0.00332
Se7 -0.00461 -0.00716 0.00286
Se8 -0.00253 0.00206 -0.00182
Pb1 -0.00034 -0.00001 -0.00416
Pb2 0.00525 -0.00877 0.00590

Ca1 moved by 0.01500 0.00003 0.00000; energy -106690.071754
O1 0.00130 -0.00040 0.00107
O2 0.00001 -0.00094 0.00020
O3 -0.00658 -0.00066 0.00298
O4 -0.00639 0.00047 -0.00667
O5 0.00208 -0.00045 -0.00071
O6 0.01831 0.00648 0.00912
O7 -0.00278 -0.00064 -0.00144
O8 0.00570 -0.00644 0.00157
O9 0.00250 0.00133 -0.00609
O10 -0.00018 0.00085 -0.00010
O11 -0.00671 -0.00169 0.00293
O12 -0.00030 0.00081 0.00092
O13 0.01832 0.00961 0.00923
O14 -0.00518 -0.00021 -0.00431
O15 0.00077 -0.00015 -0.00026
O16 0.00013 -0.00004 0.00164
O17 0.00050 0.00034 -0.00441
O18 0.00052 0.00123 -0.00155
O19 -0.00098 0.00166 0.00073
O20 0.00058 0.00185 -0.00110
O21 0.00101 -0.00075 0.00023
O22 0.00808 -0.00799 0.00385
O23 0.00005 -0.00012 -0.00190
O24 -0.00595 -0.00248 -0.00345
F1 0.02895 -0.00523 -0.02362
F2 -0.00066 0.00098 -0.00067
F3 0.00069 0.00002 -0.00016
F4 0.02881 -0.00448 -0.02485
K1 0.02614 -0.00097 0.00113
K2 0.00061 0.00022 0.00080
K3 -0.00368 0.00014 0.00176
K4 -0.00026 0.00595 -0.00522
K5 0.00389 -0.00098 -0.00318
K6 0.00110 -0.00568 -0.00254
K7 0.00044 0.00015 -0.00066
K8 -0.00015 0.00061 0.00030
K9 0.00090 -0.00682 -0.00273
K10 -0.00385 -0.00043 0.00164
K11 0.00032 0.00626 -0.00488
K12 0.00321 -0.00041 -0.00187
Ca1 -0.15116 -0.00049 0.02301
Ca2 -0.00148 -0.00038 0.00061
Se1 0.01427 0.01437 0.00490
Se2 -0.00262 0.00130 -0.00081
Se3 -0.00160 -0.00178 -0.00032
Se4 0.00826 -0.00698 0.01268
Se5 0.01258 0.01254 0.00318
Se6 0.01060 -0.00396 0.01143
Se7 -0.00096 -0.00282 0.00020
Se8 -0.00079 -0.00118 0.00194
Pb1 -0.00002 -0.00112 0.00285
Pb2 0.00166 -0.00047 0.00260

Ca1 moved by -0.01500 -0.00003 0.00000; energy -106690.071739
O1 0.00045 -0.00046 0.00204
O2 -0.00065 0.00040 -0.00191
O3 0.00687 0.00119 -0.00377
O4 0.00328 0.00101 0.00340
O5 0.00024 0.00082 -0.00039
O6 -0.01815 -0.00963 -0.00966
O7 0.00659 0.00210 0.00355
O8 -0.00897 0.00776 -0.00429
O9 -0.00002 -0.00059 0.00341
O10 -0.00009 0.00008 0.00058
O11 0.00674 0.00023 -0.00384
O12 0.00137 -0.00091 0.00068
O13 -0.01783 -0.00658 -0.00931
O14 0.00452 0.00022 0.00576
O15 0.00079 0.00056 0.00103
O16 -0.00052 0.00130 -0.00045
O17 -0.00203 -0.00162 0.00511
O18 -0.00032 0.00117 -0.00056
O19 0.00068 -0.00008 0.00048
O20 0.00067 0.00107 -0.00042
O21 -0.00085 0.00055 0.00058
O22 -0.00670 0.00629 -0.00213
O23 0.00007 0.00058 -0.00058
O24 0.00340 0.00029 0.00156
F1 -0.02902 0.00473 0.02581
F2 0.00000 0.00000 -0.00042
F3 0.00138 -0.00096 0.00009
F4 -0.02896 0.00536 0.02459
K1 -0.02635 0.00072 -0.00123
K2 -0.00003 -0.00017 -0.00030
K3 0.00347 0.00018 -0.00153
K4 -0.00050 -0.00582 0.00470
K5 -0.00355 0.00071 0.00172
K6 -0.00110 0.00641 0.00270
K7 0.00025 0.00061 -0.00071
K8 -0.00079 0.00023 -0.00080
K9 -0.00124 0.00528 0.00254
K10 0.00323 -0.00042 -0.00178
K11 0.00016 -0.00543 0.00500
K12 -0.00414 0.00128 0.00310
Ca1 0.15215 0.00216 -0.02327
Ca2 -0.00111 0.00039 -0.00087
Se1 -0.01161 -0.01285 -0.00065
Se2 -0.00034 0.00007 -0.00108
Se3 -0.00180 -0.00084 -0.00045
Se4 -0.01009 0.00367 -0.00953
Se5 -0.01350 -0.01443 -0.00248
Se6 -0.00778 0.00670 -0.01080
Se7 -0.00111 -0.00186 0.00004
Se8 0.00150 -0.00240 0.00165
Pb1 -0.00017 0.00017 -0.00336
Pb2 0.00151 0.00082 -0.00356

Ca1 moved by 0.00392 0.01448 0.00003; energy -106690.071832
O1 0.00103 0.00000 0.00192
O2 0.00011 -0.00005 0.00051
O3 -0.00560 -0.00476 0.00300
O4 -0.00787 -0.00257 -0.01066
O5 0.00165 -0.00185 -0.00196
O6 0.01641 0.01258 0.01190
O7 0.00629 0.00608 0.00483
O8 -0.00289 0.01622 -0.00776
O9 -0.00160 -0.00285 0.00765
O10 -0.00020 0.00060 0.00013
O11 -0.00563 -0.00582 0.00291
O12 0.00080 -0.00094 0.00054
O13 0.01759 0.01656 0.01276
O14 -0.00668 -0.00314 -0.00835
O15 0.00038 0.00001 0.00099
O16 0.00024 0.00081 0.00199
O17 -0.00363 -0.00388 0.00931
O18 0.00026 0.00162 -0.00068
O19 0.00012 -0.00010 0.00035
O20 0.00056 0.00161 -0.00087
O21 0.00057 -0.00212 -0.00102
O22 0.00006 0.01399 -0.00489
O23 -0.00035 0.00003 -0.00062
O24 0.00302 0.00417 0.00285
F1 0.00171 0.00848 0.00112
F2 -0.00050 0.00041 -0.00060
F3 0.00086 -0.00054 -0.00007
F4 0.00327 0.00870 -0.00234
K1 0.00618 -0.00775 0.00054
K2 0.00015 -0.00002 -0.00068
K3 -0.00048 -0.00316 0.00307
K4 0.00297 0.00426 -0.00698
K5 0.00052 -0.00222 -0.00006
K6 -0.00392 0.00784 0.00414
K7 0.00029 0.00007 -0.00082
K8 -0.00061 0.00039 -0.00118
K9 -0.00421 0.00671 0.00404
K10 -0.00068 -0.00378 0.00285
K11 0.00346 0.00465 -0.00658
K12 -0.00011 -0.00166 0.00119
Ca1 -0.04009 -0.13536 -0.00491
Ca2 -0.00115 -0.00062 -0.00027
Se1 0.02000 0.02538 0.00858
Se2 -0.00160 0.00087 -0.00260
Se3 -0.00228 -0.00110 -0.00055
Se4 -0.01066 0.00480 -0.01573
Se5 0.01856 0.02362 0.00696
Se6 -0.00810 0.00778 -0.01688
Se7 -0.00164 -0.00217 -0.00004
Se8 0.00024 -0.00158 0.00012
Pb1 0.00075 0.00461 0.00150
Pb2 0.00243 0.00526 0.00131

Ca1 moved by -0.00392 -0.01448 -0.00003; energy -106690.071804
O1 0.00072 -0.00086 0.00118
O2 -0.00075 -0.00047 -0.00223
O3 0.00583 0.00535 -0.00377
O4 0.00479 0.00401 0.00739
O5 0.00066 0.00222 0.00087
O6 -0.01725 -0.01642 -0.01310
O7 -0.00239 -0.00452 -0.00272
O8 -0.00096 -0.01428 0.00446
O9 0.00409 0.00358 -0.01030
O10 -0.00007 0.00033 0.00035
O11 0.00571 0.00430 -0.00383
O12 0.00028 0.00082 0.00106
O13 -0.01611 -0.01282 -0.01217
O14 0.00601 0.00320 0.00979
O15 0.00118 0.00040 -0.00022
O16 -0.00062 0.00044 -0.00079
O17 0.00209 0.00261 -0.00864
O18 -0.00005 0.00077 -0.00143
O19 -0.00042 0.00169 0.00086
O20 0.00068 0.00131 -0.00065
O21 -0.00041 0.00191 0.00182
O22 0.00189 -0.01631 0.00719
O23 0.00047 0.00043 -0.00186
O24 -0.00566 -0.00645 -0.00475
F1 -0.00337 -0.00852 0.00328
F2 -0.00016 0.00056 -0.00050
F3 0.00120 -0.00040 0.00001
F4 -0.00184 -0.00827 -0.00013
K1 -0.00639 0.00750 -0.00065
K2 0.00043 0.00006 0.00117
K3 0.00028 0.00350 -0.00283
K4 -0.00365 -0.00417 0.00640
K5 -0.00021 0.00197 -0.00134
K6 0.00402 -0.00710 -0.00402
K7 0.00040 0.00069 -0.00055
K8 -0.00033 0.00046 0.00068
K9 0.00377 -0.00826 -0.00419
K10 0.00004 0.00291 -0.00301
K11 -0.00306 -0.00378 0.00676
K12 -0.00079 0.00251 -0.00003
Ca1 0.04107 0.13699 0.00465
Ca2 -0.00144 0.00063 0.00001
Se1 -0.01756 -0.02394 -0.00442
Se2 -0.00136 0.00050 0.00072
Se3 -0.00111 -0.00151 -0.00023
Se4 0.00861 -0.00807 0.01874
Se5 -0.01924 -0.02544 -0.00618
Se6 0.01114 -0.00508 0.01765
Se7 -0.00043 -0.00252 0.00029
Se8 0.00048 -0.00199 0.00347
Pb1 -0.00095 -0.00554 -0.00202
Pb2 0.00075 -0.00492 -0.00226

Ca1 moved by 0.00249 0.00284 0.01452; energy -106690.071677
O1 0.00045 -0.00093 -0.00222
O2 -0.00175 0.00247 -0.00633
O3 -0.00860 -0.00180 0.01107
O4 -0.00384 -0.00166 -0.00535
O5 0.00216 -0.00110 -0.00370
O6 0.01352 0.00755 0.01950
O7 0.00001 0.00224 0.00000
O8 0.00175 -0.00664 0.01289
O9 0.00241 0.00270 -0.00582
O10 -0.00093 0.00218 -0.00386
O11 -0.00868 -0.00285 0.01103
O12 0.00006 -0.00105 -0.00146
O13 0.01395 0.01093 0.01953
O14 -0.00264 -0.00239 -0.00297
O15 0.00226 -0.00065 -0.00596
O16 -0.00163 0.00335 -0.00485
O17 0.00037 0.00172 -0.00409
O18 -0.00030 0.00071 -0.00483
O19 -0.00063 -0.00020 -0.00165
O20 -0.00014 0.00313 -0.00484
O21 0.00107 -0.00139 -0.00274
O22 0.00424 -0.00827 0.01512
O23 0.00152 -0.00064 -0.00761
O24 -0.00321 0.00040 -0.00196
F1 -0.02004 0.00657 0.03516
F2 -0.00018 0.00058 -0.00429
F3 0.00118 -0.00038 -0.00379
F4 -0.02053 0.00715 0.03363
K1 0.00236 -0.00272 -0.01056
K2 0.00043 -0.00024 0.00309
K3 0.00201 0.00141 0.01225
K4 -0.00401 -0.00546 0.00009
K5 -0.00152 0.00042 0.00310
K6 -0.00192 0.00703 -0.00339
K7 0.00017 0.00031 0.00223
K8 -0.00033 0.00016 0.00259
K9 -0.00215 0.00592 -0.00360
K10 0.00191 0.00084 0.01224
K11 -0.00342 -0.00509 0.00037
K12 -0.00219 0.00097 0.00445
Ca1 -0.00244 -0.03654 -0.15875
Ca2 -0.00073 -0.00015 0.00707
Se1 0.01611 0.01714 -0.00245
Se2 -0.00151 -0.00036 0.00679
Se3 -0.00197 -0.00191 0.00459
Se4 0.00466 -0.00772 0.00845
Se5 0.01451 0.01534 -0.00417
Se6 0.00707 -0.00470 0.00710
Se7 -0.00134 -0.00293 0.00506
Se8 0.00033 -0.00283 0.00953
Pb1 0.00022 -0.00063 0.00728
Pb2 0.00191 0.00003 0.00703

Ca1 moved by -0.00249 -0.00284 -0.01452; energy -106690.071674
O1 0.00129 0.00006 0.00534
O2 0.00110 -0.00301 0.00462
O3 0.00884 0.00239 -0.01184
O4 0.00074 0.00314 0.00203
O5 0.00016 0.00149 0.00259
O6 -0.01376 -0.01091 -0.02000
O7 0.00385 -0.00077 0.00205
O8 -0.00513 0.00806 -0.01556
O9 0.00010 -0.00198 0.00310
O10 0.00066 -0.00123 0.00433
O11 0.00876 0.00134 -0.01197
O12 0.00100 0.00094 0.00305
O13 -0.01308 -0.00768 -0.01965
O14 0.00197 0.00240 0.00446
O15 -0.00070 0.00106 0.00674
O16 0.00126 -0.00208 0.00604
O17 -0.00194 -0.00299 0.00483
O18 0.00052 0.00170 0.00270
O19 0.00034 0.00178 0.00286
O20 0.00139 -0.00024 0.00333
O21 -0.00091 0.00116 0.00356
O22 -0.00276 0.00647 -0.01344
O23 -0.00140 0.00110 0.00513
O24 0.00062 -0.00261 0.00012
F1 0.02030 -0.00697 -0.03244
F2 -0.00047 0.00040 0.00320
F3 0.00087 -0.00057 0.00372
F4 0.02002 -0.00636 -0.03440
K1 -0.00257 0.00247 0.01046
K2 0.00015 0.00029 -0.00259
K3 -0.00227 -0.00112 -0.01224
K4 0.00331 0.00559 -0.00054
K5 0.00187 -0.00068 -0.00453
K6 0.00196 -0.00629 0.00361
K7 0.00052 0.00045 -0.00360
K8 -0.00061 0.00068 -0.00309
K9 0.00176 -0.00748 0.00336
K10 -0.00248 -0.00166 -0.01216
K11 0.00384 0.00592 -0.00031
K12 0.00125 -0.00011 -0.00326
Ca1 0.00346 0.03821 0.15848
Ca2 -0.00186 0.00016 -0.00733
Se1 -0.01356 -0.01565 0.00680
Se2 -0.00145 0.00175 -0.00868
Se3 -0.00141 -0.00072 -0.00535
Se4 -0.00658 0.00441 -0.00521
Se5 -0.01531 -0.01721 0.00476
Se6 -0.00416 0.00743 -0.00657
Se7 -0.00074 -0.00174 -0.00483
Se8 0.00039 -0.00076 -0.00593
Pb1 -0.00042 -0.00033 -0.00777
Pb2 0.00126 0.00033 -0.00801

Ca2 moved by 0.01500 0.00003 0.00000; energy -106690.071723
O1 0.01031 0.00761 0.00523
O2 -0.00370 -0.00012 -0.00259
O3 0.00044 0.00024 -0.00077
O4 -0.00148 0.00060 -0.00049
O5 0.00556 0.00155 -0.00750
O6 0.00084 -0.00105 -0.00023
O7 0.00144 0.00152 0.00173
O8 -0.00148 0.00055 -0.00118
O9 0.00064 -0.00189 0.00025
O10 0.01974 -0.00655 0.01248
O11 0.00034 -0.00082 -0.00086
O12 -0.00809 -0.00192 -0.00272
O13 0.00026 0.00096 -0.00070
O14 -0.00029 -0.00016 0.00186
O15 -0.00362 0.00011 0.00359
O16 -0.00363 0.00086 -0.00114
O17 -0.00134 -0.00290 0.00190
O18 0.00937 0.00872 0.00245
O19 -0.00876 -0.00096 -0.00299
O20 0.01975 -0.00442 0.01059
O21 0.00458 0.00131 -0.00650
O22 0.00072 -0.00056 0.00080
O23 -0.00439 0.00018 0.00204
O24 -0.00178 -0.00039 -0.00023
F1 -0.00102 -0.00004 0.00193
F2 0.02416 -0.00613 -0.02015
F3 0.02701 -0.00731 -0.02159
F4 0.00025 0.00024 -0.00120
K1 -0.00001 -0.00013 -0.00006
K2 0.00156 -0.00702 -0.00273
K3 -0.00360 0.00096 0.00204
K4 -0.00060 -0.00050 0.00057
K5 0.00323 -0.00021 -0.00263
K6 0.00039 0.00053 0.00101
K7 0.02606 0.00183 -0.00090
K8 0.00078 -0.00669 -0.00325
K9 0.00019 -0.00062 0.00082
K10 -0.00380 0.00039 0.00189
K11 -0.00002 -0.00013 0.00087
K12 0.00266 0.00035 -0.00135
Ca1 0.00031 0.00103 0.00045
Ca2 -0.15351 0.01225 0.00712
Se1 -0.00015 0.00108 0.00242
Se2 0.00875 0.00970 0.00086
Se3 0.00771 -0.01149 0.01599
Se4 -0.00027 -0.00280 0.00079
Se5 -0.00192 -0.00074 0.00055
Se6 0.00214 0.00032 -0.00043
Se7 0.00810 -0.01263 0.01635
Se8 0.01073 0.00718 0.00354
Pb1 0.00191 0.00873 -0.00888
Pb2 0.00351 0.00938 -0.00908

Ca2 moved by -0.01500 -0.00003 0.00000; energy -106690.071762
O1 -0.00842 -0.00791 -0.00194
O2 0.00311 -0.00048 0.00089
O3 -0.00018 0.00036 0.00001
O4 -0.00159 0.00090 -0.00277
O5 -0.00325 -0.00116 0.00637
O6 0.00006 -0.00102 0.00038
O7 0.00242 0.00003 0.00035
O8 -0.00167 0.00037 -0.00129
O9 0.00183 0.00262 -0.00290
O10 -0.01900 0.00649 -0.01092
O11 -0.00028 -0.00070 -0.00008
O12 0.00919 0.00181 0.00433
O13 -0.00051 0.00099 -0.00008
O14 -0.00040 0.00016 -0.00041
O15 0.00525 0.00025 -0.00287
O16 0.00320 0.00045 0.00231
O17 -0.00019 0.00162 -0.00123
O18 -0.00931 -0.00688 -0.00475
O19 0.00844 0.00254 0.00419
O20 -0.01952 0.00832 -0.01322
O21 -0.00442 -0.00153 0.00734
O22 0.00053 -0.00073 0.00067
O23 0.00445 0.00033 -0.00448
O24 -0.00083 -0.00190 -0.00164
F1 -0.00037 -0.00005 0.00218
F2 -0.02597 0.00737 0.02075
F3 -0.02377 0.00610 0.01981
F4 0.00089 0.00023 -0.00097
K1 -0.00020 -0.00013 -0.00004
K2 -0.00094 0.00709 0.00323
K3 0.00335 -0.00066 -0.00190
K4 -0.00012 0.00061 -0.00106
K5 -0.00290 -0.00005 0.00123
K6 -0.00036 0.00022 -0.00083
K7 -0.02537 -0.00107 -0.00047
K8 -0.00176 0.00751 0.00274
K9 -0.00056 -0.00093 -0.00103
K10 0.00322 -0.00122 -0.00195
K11 0.00045 0.00098 -0.00077
K12 -0.00358 0.00051 0.00251
Ca1 0.00069 0.00064 -0.00071
Ca2 0.15091 -0.01223 -0.00735
Se1 0.00279 0.00055 0.00194
Se2 -0.01186 -0.00824 -0.00273
Se3 -0.01103 0.00873 -0.01664
Se4 -0.00166 -0.00062 0.00233
Se5 0.00101 -0.00127 0.00004
Se6 0.00078 0.00252 0.00110
Se7 -0.01024 0.00808 -0.01624
Se8 -0.00987 -0.01084 0.00003
Pb1 -0.00206 -0.00969 0.00837
Pb2 -0.00039 -0.00901 0.00812

Ca2 moved by 0.00392 0.01448 0.00003; energy -106690.071883
O1 0.01050 0.02252 0.01045
O2 -0.00755 -0.00009 -0.00782
O3 -0.00019 0.00018 0.00064
O4 -0.00079 0.00157 0.00193
O5 0.00039 -0.00099 0.00293
O6 0.00097 -0.00004 0.00018
O7 0.00111 -0.00002 0.00035
O8 -0.00158 0.00025 -0.00099
O9 0.00057 -0.00460 -0.00050
O10 -0.00671 0.00855 -0.00523
O11 -0.00029 -0.00087 0.00055
O12 0.00181 -0.00012 0.00313
O13 0.00040 0.00195 -0.00027
O14 0.00040 0.00084 0.00430
O15 -0.00628 -0.00443 0.00598
O16 -0.00734 0.00077 -0.00628
O17 -0.00144 -0.00559 0.00119
O18 0.00826 0.02110 0.00675
O19 0.00092 0.00067 0.00285
O20 -0.00584 0.00932 -0.00613
O21 -0.00064 -0.00128 0.00373
O22 0.00062 -0.00085 0.00099
O23 -0.00686 -0.00440 0.00436
O24 -0.00212 -0.00194 -0.00163
F1 -0.00078 0.00034 0.00164
F2 0.00354 0.00706 -0.00273
F3 0.00480 0.00607 -0.00207
F4 0.00049 0.00062 -0.00149
K1 0.00003 -0.00048 -0.00001
K2 -0.00423 0.00666 0.00391
K3 -0.00059 -0.00264 0.00429
K4 -0.00033 0.00109 0.00037
K5 0.00075 -0.00215 -0.00025
K6 0.00002 0.00031 -0.00061
K7 0.00655 -0.00640 -0.00052
K8 -0.00494 0.00707 0.00338
K9 -0.00018 -0.00084 -0.00079
K10 -0.00077 -0.00317 0.00413
K11 0.00023 0.00144 0.00067
K12 0.00011 -0.00158 0.00106
Ca1 0.00008 0.00036 0.00005
Ca2 -0.02902 -0.13000 -0.00364
Se1 0.00026 0.00058 0.00008
Se2 0.02272 0.02310 0.00556
Se3 -0.00583 0.00831 -0.00911
Se4 0.00033 -0.00100 0.00056
Se5 -0.00152 -0.00120 -0.00183
Se6 0.00278 0.00212 -0.00068
Se7 -0.00506 0.00725 -0.00839
Se8 0.02415 0.02014 0.00800
Pb1 0.00319 0.00695 -0.01139
Pb2 0.00486 0.00753 -0.01167

Ca2 moved by -0.00392 -0.01448 -0.00003; energy -106690.071893
O1 -0.00714 -0.02018 -0.00611
O2 0.00681 -0.00046 0.00605
O3 0.00045 0.00041 -0.00140
O4 -0.00229 -0.00010 -0.00524
O5 0.00189 0.00134 -0.00398
O6 -0.00008 -0.00203 -0.00002
O7 0.00276 0.00159 0.00173
O8 -0.00157 0.00067 -0.00149
O9 0.00193 0.00534 -0.00220
O10 0.00668 -0.00770 0.00587
O11 0.00035 -0.00065 -0.00149
O12 -0.00064 -0.00001 -0.00148
O13 -0.00064 0.00000 -0.00051
O14 -0.00108 -0.00082 -0.00282
O15 0.00774 0.00481 -0.00519
O16 0.00705 0.00050 0.00754
O17 -0.00011 0.00431 -0.00047
O18 -0.00967 -0.02190 -0.01010
O19 -0.00133 0.00093 -0.00168
O20 0.00687 -0.00633 0.00446
O21 0.00083 0.00110 -0.00297
O22 0.00063 -0.00044 0.00049
O23 0.00707 0.00490 -0.00686
O24 -0.00049 -0.00037 -0.00024
F1 -0.00061 -0.00042 0.00248
F2 -0.00399 -0.00609 0.00140
F3 -0.00294 -0.00702 0.00223
F4 0.00066 -0.00015 -0.00069
K1 -0.00024 0.00022 -0.00010
K2 0.00472 -0.00662 -0.00338
K3 0.00034 0.00290 -0.00413
K4 -0.00038 -0.00098 -0.00086
K5 -0.00040 0.00187 -0.00120
K6 0.00001 0.00044 0.00077
K7 -0.00586 0.00716 -0.00085
K8 0.00409 -0.00622 -0.00392
K9 -0.00019 -0.00072 0.00059
K10 0.00019 0.00239 -0.00419
K11 0.00019 -0.00060 -0.00058
K12 -0.00105 0.00246 0.00015
Ca1 0.00092 0.00131 -0.00031
Ca2 0.02641 0.13003 0.00337
Se1 0.00240 0.00105 0.00429
Se2 -0.02532 -0.02115 -0.00724
Se3 0.00241 -0.01084 0.00825
Se4 -0.00229 -0.00242 0.00259
Se5 0.00060 -0.00082 0.00241
Se6 0.00017 0.00073 0.00131
Se7 0.00302 -0.01204 0.00872
Se8 -0.02380 -0.02428 -0.00462
Pb1 -0.00342 -0.00782 0.01101
Pb2 -0.00166 -0.00725 0.01059

Ca2 moved by 0.00249 0.00284 0.01452; energy -106690.071708
O1 0.00583 0.01115 0.01464
O2 -0.00164 -0.00321 0.00043
O3 0.00244 0.00000 -0.00515
O4 -0.00353 0.00184 -0.00647
O5 0.00314 0.00182 -0.00537
O6 0.00040 -0.00095 -0.00335
O7 0.00207 -0.00081 -0.00179
O8 -0.00360 0.00197 -0.00592
O9 0.00308 0.00124 -0.00570
O10 0.01457 -0.00604 0.01984
O11 0.00234 -0.00106 -0.00524
O12 -0.00308 -0.00012 -0.00140
O13 -0.00019 0.00101 -0.00380
O14 -0.00234 0.00113 -0.00413
O15 -0.00645 0.00008 0.01354
O16 -0.00150 -0.00225 0.00186
O17 0.00107 0.00024 -0.00404
O18 0.00467 0.01196 0.01191
O19 -0.00382 0.00076 -0.00172
O20 0.01469 -0.00419 0.01855
O21 0.00215 0.00154 -0.00445
O22 -0.00141 0.00088 -0.00396
O23 -0.00717 0.00012 0.01204
O24 -0.00116 -0.00274 -0.00378
F1 -0.00054 -0.00032 -0.00178
F2 -0.01846 0.00822 0.03087
F3 -0.01567 0.00697 0.02999
F4 0.00073 -0.00004 -0.00491
K1 -0.00036 0.00006 0.00294
K2 -0.00263 0.00590 -0.00319
K3 0.00228 0.00311 0.01248
K4 -0.00021 0.00002 0.00224
K5 -0.00126 0.00040 0.00274
K6 0.00002 0.00019 0.00333
K7 0.00346 -0.00050 -0.01086
K8 -0.00339 0.00629 -0.00368
K9 -0.00019 -0.00096 0.00315
K10 0.00199 0.00248 0.01219
K11 0.00036 0.00038 0.00254
K12 -0.00186 0.00096 0.00403
Ca1 0.00111 0.00042 0.00711
Ca2 -0.01715 -0.02913 -0.15299
Se1 0.00105 0.00041 0.00936
Se2 0.01254 0.01255 -0.00698
Se3 0.00539 -0.00933 0.00924
Se4 -0.00072 -0.00134 0.00805
Se5 -0.00070 -0.00141 0.00749
Se6 0.00171 0.00176 0.00683
Se7 0.00591 -0.01047 0.00979
Se8 0.01436 0.00996 -0.00431
Pb1 -0.00505 -0.01085 -0.00104
Pb2 -0.00327 -0.01006 -0.00121

Ca2 moved by -0.00249 -0.00284 -0.01452; energy -106690.071718
O1 -0.00367 -0.01113 -0.01139
O2 0.00100 0.00262 -0.00211
O3 -0.00218 0.00059 0.00438
O4 0.00047 -0.00033 0.00322
O5 -0.00086 -0.00141 0.00430
O6 0.00050 -0.00109 0.00349
O7 0.00180 0.00235 0.00387
O8 0.00046 -0.00107 0.00345
O9 -0.00061 -0.00053 0.00306
O10 -0.01396 0.00619 -0.01878
O11 -0.00229 -0.00047 0.00430
O12 0.00419 0.00001 0.00305
O13 -0.00007 0.00092 0.00304
O14 0.00164 -0.00114 0.00555
O15 0.00802 0.00033 -0.01281
O16 0.00111 0.00355 -0.00071
O17 -0.00259 -0.00149 0.00469
O18 -0.00487 -0.01046 -0.01417
O19 0.00348 0.00083 0.00288
O20 -0.01433 0.00789 -0.02067
O21 -0.00197 -0.00178 0.00523
O22 0.00266 -0.00216 0.00543
O23 0.00728 0.00035 -0.01448
O24 -0.00145 0.00046 0.00191
F1 -0.00085 0.00024 0.00588
F2 0.01627 -0.00705 -0.03057
F3 0.01927 -0.00811 -0.03143
F4 0.00043 0.00051 0.00275
K1 0.00015 -0.00032 -0.00305
K2 0.00319 -0.00584 0.00364
K3 -0.00247 -0.00275 -0.01208
K4 -0.00050 0.00009 -0.00274
K5 0.00158 -0.00067 -0.00417
K6 0.00002 0.00056 -0.00316
K7 -0.00277 0.00126 0.00949
K8 0.00247 -0.00545 0.00323
K9 -0.00018 -0.00059 -0.00335
K10 -0.00263 -0.00337 -0.01250
K11 0.00007 0.00046 -0.00244
K12 0.00095 -0.00010 -0.00284
Ca1 -0.00011 0.00125 -0.00738
Ca2 0.01459 0.02914 0.15273
Se1 0.00158 0.00120 -0.00501
Se2 -0.01551 -0.01103 0.00506
Se3 -0.00870 0.00663 -0.01006
Se4 -0.00121 -0.00205 -0.00495
Se5 -0.00019 -0.00059 -0.00690
Se6 0.00122 0.00106 -0.00616
Se7 -0.00807 0.00587 -0.00950
Se8 -0.01365 -0.01368 0.00793
Pb1 0.00483 0.00990 0.00045
Pb2 0.00646 0.01041 0.00033

Se1 moved by 0.01500 0.00003 0.00000; energy -106690.068893
O1 0.00075 -0.00162 0.00180
O2 -0.00009 -0.00111 0.00055
O3 -0.00318 0.00113 -0.00140
O4 0.17914 -0.04788 0.13165
O5 -0.00084 0.00216 0.00720
O6 0.08853 0.10131 -0.00257
O7 0.00222 -0.00480 0.00216
O8 0.00316 -0.00624 0.00132
O9 0.00006 -0.00469 0.00164
O10 0.00026 -0.00085 0.00232
O11 0.23499 -0.04498 -0.16949
O12 -0.00413 -0.00093 -0.00024
O13 -0.00165 -0.00045 -0.00184
O14 -0.00321 0.00050 -0.00246
O15 0.00109 -0.00040 -0.00011
O16 -0.00057 0.00140 -0.00059
O17 -0.00039 -0.00004 -0.00136
O18 0.00044 0.00142 -0.00327
O19 -0.00083 0.00056 0.00054
O20 0.00060 0.00147 -0.00092
O21 0.00084 -0.00066 0.00100
O22 -0.00733 0.00296 -0.00611
O23 -0.00241 -0.00090 -0.00523
O24 -0.00447 -0.00145 -0.00143
F1 -0.00658 -0.00005 0.00350
F2 0.00048 0.00202 -0.00116
F3 0.00116 -0.00035 -0.00041
F4 0.00202 -0.00236 -0.00531
K1 -0.00164 -0.00609 -0.00085
K2 0.00059 0.00015 0.00000
K3 -0.00020 0.00310 -0.00685
K4 0.00085 -0.00338 -0.00320
K5 0.00245 -0.00430 0.00067
K6 0.02366 -0.00175 0.00023
K7 0.00088 0.00015 -0.00055
K8 -0.00037 0.00033 -0.00008
K9 0.00080 0.00428 -0.00248
K10 -0.00046 -0.00040 0.00115
K11 -0.00349 -0.00114 0.00289
K12 -0.00029 0.00031 0.00122
Ca1 0.01334 0.01684 0.00984
Ca2 -0.00277 -0.00070 -0.00001
Se1 -0.53068 -0.01628 0.02490
Se2 -0.00228 0.00247 -0.00173
Se3 0.00502 0.00187 -0.00389
Se4 -0.00122 0.01028 -0.00284
Se5 0.00398 -0.00445 0.00523
Se6 0.00890 -0.00112 0.00297
Se7 -0.00051 -0.00213 -0.00023
Se8 -0.00027 -0.00141 0.00485
Pb1 0.00208 0.00773 0.01739
Pb2 0.00151 0.00051 0.00155

Se1 moved by -0.01500 -0.00003 0.00000; energy -106690.068771
O1 0.00100 0.00076 0.00130
O2 -0.00055 0.00057 -0.00227
O3 0.00348 -0.00049 0.00060
O4 -0.18850 0.05106 -0.14583
O5 0.00314 -0.00178 -0.00823
O6 -0.08715 -0.09867 0.00286
O7 0.00159 0.00639 -0.00011
O8 -0.00642 0.00711 -0.00384
O9 0.00239 0.00544 -0.00432
O10 -0.00052 0.00176 -0.00183
O11 -0.24538 0.04531 0.18309
O12 0.00517 0.00082 0.00187
O13 0.00145 0.00247 0.00109
O14 0.00253 -0.00049 0.00390
O15 0.00047 0.00081 0.00087
O16 0.00019 -0.00015 0.00179
O17 -0.00113 -0.00123 0.00202
O18 -0.00024 0.00097 0.00115
O19 0.00052 0.00103 0.00067
O20 0.00065 0.00144 -0.00060
O21 -0.00069 0.00046 -0.00018
O22 0.00858 -0.00428 0.00751
O23 0.00251 0.00137 0.00276
O24 0.00184 -0.00084 -0.00044
F1 0.00527 -0.00012 0.00060
F2 -0.00114 -0.00104 0.00004
F3 0.00090 -0.00059 0.00034
F4 -0.00088 0.00285 0.00319
K1 0.00149 0.00592 0.00076
K2 -0.00001 -0.00011 0.00050
K3 -0.00006 -0.00278 0.00708
K4 -0.00163 0.00348 0.00271
K5 -0.00210 0.00411 -0.00215
K6 -0.02376 0.00248 -0.00011
K7 -0.00019 0.00062 -0.00083
K8 -0.00056 0.00051 -0.00042
K9 -0.00113 -0.00589 0.00227
K10 -0.00015 -0.00044 -0.00126
K11 0.00392 0.00199 -0.00285
K12 -0.00063 0.00055 -0.00004
Ca1 -0.01253 -0.01514 -0.01018
Ca2 0.00016 0.00072 -0.00025
Se1 0.54972 0.00962 -0.02416
Se2 -0.00070 -0.00109 -0.00015
Se3 -0.00838 -0.00445 0.00305
Se4 -0.00053 -0.01377 0.00607
Se5 -0.00496 0.00238 -0.00461
Se6 -0.00592 0.00393 -0.00224
Se7 -0.00154 -0.00255 0.00047
Se8 0.00099 -0.00216 -0.00126
Pb1 -0.00227 -0.00867 -0.01790
Pb2 0.00166 -0.00017 -0.00250

Se1 moved by 0.00392 0.01448 0.00003; energy -106690.068728
O1 0.00051 -0.00138 0.00223
O2 -0.00069 -0.00142 -0.00027
O3 0.00078 -0.00261 0.00124
O4 0.01030 0.05068 0.00131
O5 0.00335 0.00338 -0.00223
O6 0.11702 0.40296 0.00077
O7 0.00128 -0.00774 0.00129
O8 -0.00218 -0.00927 -0.00087
O9 -0.00053 -0.00267 -0.00109
O10 -0.00051 0.00226 -0.00049
O11 0.02453 0.05887 -0.01792
O12 -0.00035 0.00019 0.00032
O13 -0.00244 -0.00764 -0.00221
O14 0.00113 -0.00188 0.00253
O15 0.00079 -0.00006 0.00055
O16 -0.00048 0.00111 -0.00045
O17 -0.00068 0.00076 -0.00130
O18 0.00018 0.00134 -0.00169
O19 -0.00027 0.00070 0.00079
O20 0.00069 0.00118 -0.00060
O21 0.00003 0.00001 0.00131
O22 -0.00839 0.00532 -0.00679
O23 -0.00021 -0.00011 -0.00299
O24 -0.00370 -0.00072 -0.00116
F1 -0.00768 -0.00329 0.00434
F2 0.00058 0.00160 -0.00007
F3 0.00109 -0.00047 -0.00032
F4 0.00126 -0.00447 -0.00691
K1 -0.00790 0.00677 0.00471
K2 0.00021 0.00051 0.00006
K3 0.00217 0.00485 -0.00975
K4 -0.00257 0.00672 0.00129
K5 -0.00209 -0.00054 -0.00480
K6 0.00856 -0.00666 0.00019
K7 0.00041 0.00022 -0.00060
K8 -0.00043 0.00038 0.00008
K9 0.00267 0.00480 -0.00496
K10 0.00013 0.00005 0.00082
K11 -0.00168 -0.00327 0.00511
K12 -0.00093 0.00104 0.00152
Ca1 0.01719 0.02630 0.01258
Ca2 -0.00142 -0.00050 -0.00046
Se1 -0.16037 -0.53913 0.01030
Se2 -0.00137 0.00208 -0.00149
Se3 -0.00120 -0.00211 0.00056
Se4 0.00535 0.00944 0.00409
Se5 -0.00247 0.00683 -0.00341
Se6 0.00802 -0.00218 0.00259
Se7 -0.00073 -0.00210 -0.00022
Se8 0.00014 -0.00200 0.00335
Pb1 0.00151 0.00253 0.01013
Pb2 0.00139 -0.00062 -0.00104

Se1 moved by -0.00392 -0.01448 -0.00003; energy -106690.068897
O1 0.00123 0.00050 0.00090
O2 0.00005 0.00086 -0.00141
O3 -0.00052 0.00316 -0.00202
O4 -0.01209 -0.04876 -0.00355
O5 -0.00102 -0.00299 0.00113
O6 -0.10085 -0.36934 -0.00016
O7 0.00262 0.00917 0.00087
O8 -0.00095 0.01001 -0.00152
O9 0.00293 0.00331 -0.00142
O10 0.00022 -0.00128 0.00095
O11 -0.02323 -0.05959 0.01600
O12 0.00136 -0.00032 0.00125
O13 0.00216 0.00951 0.00139
O14 -0.00184 0.00187 -0.00113
O15 0.00077 0.00046 0.00022
O16 0.00009 0.00016 0.00163
O17 -0.00087 -0.00202 0.00199
O18 0.00003 0.00106 -0.00045
O19 -0.00004 0.00087 0.00041
O20 0.00055 0.00173 -0.00092
O21 0.00013 -0.00022 -0.00049
O22 0.00949 -0.00648 0.00814
O23 0.00031 0.00055 0.00045
O24 0.00107 -0.00153 -0.00071
F1 0.00622 0.00321 -0.00020
F2 -0.00123 -0.00060 -0.00102
F3 0.00098 -0.00047 0.00024
F4 -0.00012 0.00490 0.00462
K1 0.00747 -0.00692 -0.00470
K2 0.00036 -0.00045 0.00042
K3 -0.00232 -0.00451 0.00974
K4 0.00189 -0.00664 -0.00184
K5 0.00238 0.00021 0.00332
K6 -0.00842 0.00737 -0.00001
K7 0.00028 0.00053 -0.00077
K8 -0.00051 0.00047 -0.00057
K9 -0.00305 -0.00630 0.00480
K10 -0.00073 -0.00090 -0.00090
K11 0.00208 0.00404 -0.00499
K12 0.00000 -0.00018 -0.00030
Ca1 -0.01575 -0.02425 -0.01256
Ca2 -0.00117 0.00049 0.00020
Se1 0.14511 0.50351 -0.00659
Se2 -0.00160 -0.00067 -0.00043
Se3 -0.00219 -0.00056 -0.00134
Se4 -0.00731 -0.01273 -0.00117
Se5 0.00159 -0.00877 0.00402
Se6 -0.00496 0.00494 -0.00196
Se7 -0.00132 -0.00258 0.00045
Se8 0.00057 -0.00157 0.00029
Pb1 -0.00165 -0.00323 -0.01042
Pb2 0.00178 0.00098 0.00011

Se1 moved by 0.00249 0.00284 0.01452; energy -106690.068894
O1 0.00056 -0.00172 -0.00124
O2 -0.00129 0.00050 -0.00276
O3 -0.00171 0.00137 0.00426
O4 0.16670 -0.04197 0.22269
O5 0.00573 -0.00160 -0.00105
O6 0.02988 0.08887 0.05320
O7 0.00155 -0.00314 0.00442
O8 0.00387 -0.00555 0.00908
O9 -0.00401 -0.00734 0.00456
O10 -0.00167 0.00450 -0.00442
O11 -0.14904 0.04270 0.20478
O12 -0.00356 -0.00097 -0.00222
O13 -0.00077 0.00083 -0.00004
O14 -0.00034 0.00039 -0.00255
O15 0.00241 -0.00150 -0.00582
O16 -0.00254 0.00270 -0.00721
O17 0.00289 0.00044 -0.00797
O18 -0.00035 0.00033 -0.00695
O19 -0.00052 0.00056 -0.00278
O20 -0.00053 0.00512 -0.00603
O21 0.00118 0.00064 -0.00590
O22 -0.00269 -0.00052 -0.00228
O23 -0.00025 -0.00250 -0.01296
O24 0.00021 -0.00277 -0.00521
F1 -0.00416 -0.00068 0.00822
F2 0.00040 0.00321 -0.00478
F3 0.00158 0.00036 -0.00362
F4 -0.00051 -0.00241 -0.00229
K1 -0.00415 0.00753 -0.00425
K2 0.00049 0.00038 0.00207
K3 -0.00364 -0.00410 -0.00194
K4 -0.00206 0.00320 -0.00418
K5 0.00427 -0.00694 -0.00093
K6 0.00439 -0.00157 -0.01115
K7 0.00040 -0.00056 0.00249
K8 -0.00031 0.00072 0.00349
K9 -0.00269 -0.00677 0.00198
K10 -0.00026 -0.00001 0.00294
K11 0.00351 0.00322 0.01542
K12 -0.00069 0.00103 0.00385
Ca1 0.00786 0.01339 -0.00281
Ca2 -0.00125 -0.00236 0.00738
Se1 -0.05274 -0.10151 -0.52071
Se2 -0.00280 0.00246 0.00418
Se3 -0.00175 -0.00276 0.00713
Se4 0.00130 0.01129 -0.01326
Se5 0.00439 -0.00494 0.00194
Se6 -0.00411 0.00117 0.01179
Se7 -0.00208 -0.00400 0.00827
Se8 -0.00013 -0.00202 0.01387
Pb1 0.00727 0.01497 0.04080
Pb2 0.00174 -0.00166 0.00844

Se1 moved by -0.00249 -0.00284 -0.01452; energy -106690.068739
O1 0.00119 0.00087 0.00435
O2 0.00065 -0.00103 0.00104
O3 0.00195 -0.00076 -0.00507
O4 -0.18646 0.04646 -0.24497
O5 -0.00343 0.00197 -0.00012
O6 -0.02919 -0.09036 -0.05435
O7 0.00230 0.00473 -0.00238
O8 -0.00705 0.00652 -0.01159
O9 0.00654 0.00812 -0.00727
O10 0.00140 -0.00357 0.00489
O11 0.13763 -0.04384 -0.19742
O12 0.00464 0.00085 0.00382
O13 0.00054 0.00111 -0.00074
O14 -0.00029 -0.00042 0.00406
O15 -0.00085 0.00191 0.00660
O16 0.00216 -0.00146 0.00840
O17 -0.00446 -0.00171 0.00869
O18 0.00055 0.00206 0.00485
O19 0.00023 0.00103 0.00401
O20 0.00178 -0.00221 0.00452
O21 -0.00103 -0.00083 0.00671
O22 0.00394 -0.00078 0.00381
O23 0.00037 0.00299 0.01055
O24 -0.00277 0.00050 0.00334
F1 0.00284 0.00062 -0.00415
F2 -0.00107 -0.00225 0.00370
F3 0.00048 -0.00131 0.00356
F4 0.00164 0.00285 0.00015
K1 0.00394 -0.00777 0.00410
K2 0.00008 -0.00034 -0.00158
K3 0.00345 0.00444 0.00220
K4 0.00135 -0.00313 0.00369
K5 -0.00397 0.00673 -0.00048
K6 -0.00445 0.00236 0.01138
K7 0.00028 0.00132 -0.00387
K8 -0.00063 0.00012 -0.00400
K9 0.00230 0.00520 -0.00219
K10 -0.00034 -0.00082 -0.00306
K11 -0.00301 -0.00234 -0.01512
K12 -0.00023 -0.00016 -0.00268
Ca1 -0.00692 -0.01180 0.00240
Ca2 -0.00134 0.00238 -0.00766
Se1 0.08386 0.09926 0.53746
Se2 -0.00016 -0.00109 -0.00608
Se3 -0.00161 0.00014 -0.00802
Se4 -0.00324 -0.01476 0.01653
Se5 -0.00531 0.00289 -0.00124
Se6 0.00703 0.00161 -0.01122
Se7 0.00001 -0.00068 -0.00804
Se8 0.00088 -0.00156 -0.01032
Pb1 -0.00763 -0.01604 -0.04179
Pb2 0.00143 0.00200 -0.00944

Se2 moved by 0.01500 0.00003 0.00000; energy -106690.068754
O1 0.18186 0.14624 0.04529
O2 0.15984 -0.11842 0.12617
O3 -0.00045 0.00013 -0.00025
O4 -0.00130 0.00162 0.00036
O5 0.00172 -0.00173 -0.00027
O6 0.00062 -0.00111 0.00073
O7 -0.00180 -0.00142 0.00023
O8 -0.00037 -0.00086 0.00042
O9 -0.00037 0.00221 0.00478
O10 0.00387 -0.00744 0.00314
O11 -0.00021 -0.00080 0.00020
O12 -0.00094 0.00000 0.00053
O13 0.00008 0.00114 -0.00052
O14 -0.00097 0.00037 0.00223
O15 0.18094 -0.03895 -0.14689
O16 -0.00275 0.00301 -0.00100
O17 -0.00002 0.00043 0.00090
O18 0.00000 -0.00042 -0.00231
O19 -0.00047 0.00176 0.00193
O20 -0.00604 0.00462 -0.00508
O21 0.00274 0.00043 0.00076
O22 0.00077 -0.00085 0.00097
O23 -0.00250 0.00217 -0.00214
O24 -0.00132 -0.00138 -0.00067
F1 0.00002 0.00097 0.00032
F2 -0.00722 -0.00061 0.00146
F3 0.00306 -0.00217 -0.00438
F4 0.00063 0.00025 -0.00122
K1 0.00032 -0.00022 0.00007
K2 0.02869 -0.00204 0.00013
K3 -0.00216 0.00326 -0.00693
K4 -0.00140 0.00209 0.00307
K5 0.00441 -0.00520 0.00258
K6 0.00014 0.00005 -0.00005
K7 -0.00051 -0.00648 -0.00268
K8 0.00097 0.00589 -0.00246
K9 -0.00011 -0.00086 -0.00048
K10 -0.00049 -0.00051 0.00070
K11 0.00020 0.00073 0.00020
K12 -0.00034 0.00011 0.00079
Ca1 -0.00063 0.00101 0.00000
Ca2 0.00900 0.02213 0.00827
Se1 0.00055 0.00115 0.00090
Se2 -0.54888 0.01125 -0.02215
Se3 -0.00200 0.00426 -0.00057
Se4 0.00359 0.00222 -0.00380
Se5 -0.00107 -0.00105 -0.00012
Se6 0.00184 0.00176 -0.00053
Se7 0.00514 -0.00674 0.00138
Se8 0.00250 -0.00788 0.00478
Pb1 0.00298 -0.00746 -0.00456
Pb2 -0.01217 -0.00663 -0.00428

Se2 moved by -0.01500 -0.00003 0.00000; energy -106690.068788
O1 -0.19142 -0.16040 -0.04674
O2 -0.15736 0.11196 -0.12027
O3 0.00072 0.00046 -0.00052
O4 -0.00179 -0.00014 -0.00368
O5 0.00059 0.00213 -0.00084
O6 0.00027 -0.00096 -0.00058
O7 0.00568 0.00299 0.00182
O8 -0.00280 0.00179 -0.00292
O9 0.00282 -0.00151 -0.00749
O10 -0.00415 0.00838 -0.00266
O11 0.00027 -0.00073 -0.00116
O12 0.00214 -0.00005 0.00113
O13 -0.00034 0.00081 -0.00026
O14 0.00028 -0.00038 -0.00082
O15 -0.17326 0.03782 0.13639
O16 0.00236 -0.00176 0.00221
O17 -0.00151 -0.00167 -0.00026
O18 0.00015 0.00276 0.00020
O19 0.00023 -0.00020 -0.00076
O20 0.00725 -0.00172 0.00361
O21 -0.00260 -0.00063 0.00006
O22 0.00047 -0.00043 0.00048
O23 0.00256 -0.00173 -0.00031
O24 -0.00128 -0.00090 -0.00120
F1 -0.00140 -0.00106 0.00380
F2 0.00652 0.00161 -0.00254
F3 -0.00100 0.00120 0.00429
F4 0.00052 0.00022 -0.00096
K1 -0.00054 -0.00003 -0.00017
K2 -0.02794 0.00209 0.00041
K3 0.00198 -0.00298 0.00717
K4 0.00068 -0.00199 -0.00359
K5 -0.00410 0.00491 -0.00396
K6 -0.00011 0.00070 0.00022
K7 0.00116 0.00718 0.00128
K8 -0.00193 -0.00502 0.00196
K9 -0.00027 -0.00070 0.00029
K10 -0.00011 -0.00032 -0.00081
K11 0.00024 0.00011 -0.00010
K12 -0.00059 0.00076 0.00040
Ca1 0.00165 0.00065 -0.00026
Ca2 -0.01155 -0.02213 -0.00857
Se1 0.00212 0.00047 0.00348
Se2 0.54784 0.01099 0.02827
Se3 -0.00139 -0.00696 -0.00023
Se4 -0.00556 -0.00566 0.00703
Se5 0.00017 -0.00097 0.00072
Se6 0.00107 0.00107 0.00123
Se7 -0.00726 0.00207 -0.00121
Se8 -0.00174 0.00433 -0.00127
Pb1 -0.00318 0.00662 0.00411
Pb2 0.01541 0.00698 0.00353

Se2 moved by 0.00392 0.01448 0.00003; energy -106690.068946
O1 0.18103 0.26310 0.06531
O2 -0.06421 0.14359 -0.08645
O3 0.00021 0.00055 -0.00014
O4 -0.00245 0.00026 -0.00454
O5 0.00060 -0.00233 -0.00158
O6 -0.00032 -0.00255 0.00085
O7 0.00366 0.00331 0.00297
O8 -0.00189 0.00133 -0.00121
O9 0.00491 0.00453 -0.00508
O10 0.00153 -0.01041 0.00288
O11 -0.00015 -0.00090 -0.00079
O12 0.00186 -0.00261 0.00008
O13 -0.00018 0.00109 -0.00016
O14 -0.00073 -0.00011 0.00059
O15 0.01269 0.06454 0.00368
O16 0.00075 -0.00106 0.00178
O17 -0.00046 0.00150 0.00026
O18 0.00180 -0.00248 0.00039
O19 -0.00051 0.00172 0.00294
O20 -0.00511 0.00369 -0.00578
O21 0.00104 0.00089 0.00049
O22 0.00084 -0.00096 0.00103
O23 0.00156 0.00007 -0.00107
O24 -0.00093 -0.00115 -0.00058
F1 -0.00027 -0.00043 0.00333
F2 -0.00401 -0.00509 0.00115
F3 0.00128 -0.00280 -0.00374
F4 0.00053 0.00019 -0.00082
K1 -0.00020 0.00002 -0.00039
K2 0.00853 -0.00552 0.00088
K3 0.00295 0.00589 -0.00913
K4 0.00003 -0.00172 0.00119
K5 -0.00200 0.00339 -0.00403
K6 -0.00010 0.00069 0.00022
K7 -0.00589 0.00690 0.00331
K8 0.00271 0.00529 -0.00466
K9 -0.00019 -0.00088 -0.00031
K10 0.00000 0.00003 -0.00007
K11 0.00025 0.00040 -0.00036
K12 -0.00079 0.00079 0.00076
Ca1 0.00080 0.00092 -0.00124
Ca2 0.00983 0.02542 0.00835
Se1 0.00283 0.00180 0.00317
Se2 -0.13450 -0.50402 0.01485
Se3 -0.00130 0.00775 -0.00144
Se4 -0.00248 -0.00493 0.00192
Se5 -0.00026 -0.00134 -0.00003
Se6 0.00097 0.00171 0.00008
Se7 0.00499 -0.00723 0.00145
Se8 -0.00495 0.00012 -0.00252
Pb1 -0.00796 0.01278 0.00884
Pb2 -0.00635 -0.00573 0.00335

Se2 moved by -0.00392 -0.01448 -0.00003; energy -106690.068826
O1 -0.19877 -0.28101 -0.06897
O2 0.06583 -0.14484 0.08714
O3 0.00005 0.00005 -0.00063
O4 -0.00063 0.00124 0.00126
O5 0.00175 0.00271 0.00039
O6 0.00122 0.00048 -0.00072
O7 0.00021 -0.00180 -0.00090
O8 -0.00125 -0.00044 -0.00124
O9 -0.00248 -0.00377 0.00248
O10 -0.00184 0.01152 -0.00247
O11 0.00021 -0.00063 -0.00017
O12 -0.00085 0.00248 0.00148
O13 -0.00007 0.00085 -0.00061
O14 0.00005 0.00010 0.00082
O15 -0.01205 -0.06443 -0.00225
O16 -0.00113 0.00235 -0.00057
O17 -0.00106 -0.00277 0.00041
O18 -0.00152 0.00496 -0.00246
O19 0.00022 -0.00017 -0.00180
O20 0.00642 -0.00088 0.00432
O21 -0.00089 -0.00112 0.00028
O22 0.00041 -0.00033 0.00043
O23 -0.00147 0.00046 -0.00140
O24 -0.00167 -0.00113 -0.00128
F1 -0.00112 0.00033 0.00076
F2 0.00342 0.00608 -0.00226
F3 0.00078 0.00185 0.00376
F4 0.00062 0.00027 -0.00135
K1 -0.00002 -0.00027 0.00029
K2 -0.00806 0.00562 -0.00039
K3 -0.00325 -0.00561 0.00953
K4 -0.00076 0.00181 -0.00172
K5 0.00237 -0.00366 0.00266
K6 0.00014 0.00005 -0.00003
K7 0.00675 -0.00623 -0.00477
K8 -0.00363 -0.00448 0.00410
K9 -0.00018 -0.00068 0.00011
K10 -0.00061 -0.00086 -0.00005
K11 0.00018 0.00043 0.00046
K12 -0.00012 0.00008 0.00041
Ca1 0.00021 0.00077 0.00099
Ca2 -0.01276 -0.02569 -0.00883
Se1 -0.00019 -0.00019 0.00123
Se2 0.14996 0.52358 -0.01326
Se3 -0.00205 -0.01036 0.00083
Se4 0.00053 0.00157 0.00123
Se5 -0.00064 -0.00067 0.00063
Se6 0.00195 0.00112 0.00059
Se7 -0.00716 0.00265 -0.00116
Se8 0.00563 -0.00383 0.00610
Pb1 0.00769 -0.01376 -0.00927
Pb2 0.00965 0.00620 -0.00414

Se2 moved by 0.00249 0.00284 0.01452; energy -106690.068653
O1 0.10493 0.13013 0.09178
O2 0.13536 -0.12291 0.21023
O3 0.00251 -0.00063 -0.00812
O4 -0.00360 0.00173 -0.00411
O5 -0.00051 -0.00220 0.00177
O6 0.00055 -0.00044 -0.00237
O7 -0.00084 -0.00003 -0.00180
O8 -0.00354 0.00218 -0.00672
O9 0.00607 -0.00427 -0.00182
O10 0.00310 -0.00629 0.00826
O11 0.00204 -0.00102 -0.00462
O12 0.00049 0.00026 0.00203
O13 -0.00140 -0.00084 -0.00405
O14 -0.00358 -0.00158 -0.01300
O15 -0.12410 0.05393 0.21327
O16 0.00020 0.00180 0.00196
O17 0.00227 0.00320 -0.00706
O18 0.00004 0.00217 0.00394
O19 0.00169 0.00000 -0.00110
O20 0.00090 -0.00125 -0.00030
O21 -0.00117 -0.00108 -0.00382
O22 -0.00180 0.00194 -0.00485
O23 -0.00048 0.00233 0.00784
O24 -0.00057 -0.00073 -0.00353
F1 0.00006 0.00176 -0.00364
F2 -0.00539 -0.00116 0.00565
F3 0.00053 -0.00301 0.00012
F4 0.00105 0.00019 -0.00425
K1 -0.00015 -0.00032 0.00342
K2 0.00754 -0.00036 -0.01006
K3 -0.00621 -0.00518 0.00048
K4 0.00131 0.00394 0.01222
K5 0.00557 -0.00744 0.00317
K6 -0.00020 0.00002 0.00275
K7 -0.00222 0.00491 -0.00739
K8 -0.00220 -0.00437 -0.00027
K9 -0.00045 -0.00044 0.00341
K10 0.00011 0.00011 0.00160
K11 0.00050 -0.00025 0.00260
K12 -0.00102 0.00124 0.00257
Ca1 0.00055 -0.00085 0.00772
Ca2 0.00380 0.01353 -0.00492
Se1 0.00077 0.00072 0.00755
Se2 -0.12484 -0.06981 -0.54659
Se3 0.00010 0.00514 -0.00712
Se4 -0.00061 -0.00182 0.00917
Se5 0.00245 -0.00045 0.01160
Se6 -0.00024 0.00006 0.00953
Se7 -0.00401 -0.00005 0.00400
Se8 0.00254 -0.00730 -0.00644
Pb1 -0.00396 0.01002 -0.00501
Pb2 0.00608 0.00478 0.03427

Se2 moved by -0.00249 -0.00284 -0.01452; energy -106690.068681
O1 -0.10803 -0.13614 -0.08830
O2 -0.12625 0.11238 -0.20157
O3 -0.00224 0.00122 0.00734
O4 0.00052 -0.00025 0.00083
O5 0.00281 0.00256 -0.00283
O6 0.00034 -0.00163 0.00252
O7 0.00470 0.00162 0.00390
O8 0.00040 -0.00126 0.00424
O9 -0.00357 0.00496 -0.00076
O10 -0.00335 0.00715 -0.00774
O11 -0.00198 -0.00051 0.00367
O12 0.00063 -0.00038 -0.00040
O13 0.00116 0.00281 0.00327
O14 0.00290 0.00160 0.01451
O15 0.13732 -0.05470 -0.22339
O16 -0.00065 -0.00044 -0.00083
O17 -0.00380 -0.00452 0.00774
O18 0.00015 0.00028 -0.00608
O19 -0.00206 0.00157 0.00230
O20 0.00034 0.00418 -0.00129
O21 0.00138 0.00084 0.00459
O22 0.00304 -0.00323 0.00631
O23 0.00057 -0.00183 -0.01027
O24 -0.00204 -0.00157 0.00165
F1 -0.00145 -0.00182 0.00775
F2 0.00470 0.00207 -0.00671
F3 0.00155 0.00211 -0.00021
F4 0.00010 0.00028 0.00206
K1 -0.00006 0.00005 -0.00353
K2 -0.00692 0.00039 0.01051
K3 0.00595 0.00545 -0.00033
K4 -0.00198 -0.00381 -0.01257
K5 -0.00521 0.00714 -0.00461
K6 0.00023 0.00074 -0.00258
K7 0.00293 -0.00418 0.00605
K8 0.00128 0.00522 -0.00021
K9 0.00008 -0.00112 -0.00361
K10 -0.00072 -0.00095 -0.00168
K11 -0.00007 0.00110 -0.00248
K12 0.00011 -0.00040 -0.00137
Ca1 0.00044 0.00250 -0.00797
Ca2 -0.00644 -0.01350 0.00474
Se1 0.00189 0.00091 -0.00318
Se2 0.10543 0.08756 0.54500
Se3 -0.00347 -0.00773 0.00627
Se4 -0.00139 -0.00163 -0.00599
Se5 -0.00340 -0.00156 -0.01102
Se6 0.00319 0.00279 -0.00887
Se7 0.00198 -0.00457 -0.00362
Se8 -0.00174 0.00358 0.01006
Pb1 0.00370 -0.01084 0.00443
Pb2 -0.00301 -0.00447 -0.03576

Se3 moved by 0.01500 0.00003 0.00000; energy -106690.068877
O1 0.00086 0.00226 0.00127
O2 0.00079 -0.00150 -0.00158
O3 0.00087 0.00024 0.00084
O4 -0.00916 0.00133 -0.00554
O5 0.15731 -0.04155 -0.16287
O6 -0.00166 -0.00125 0.00103
O7 0.00245 0.00170 0.00116
O8 -0.00497 0.00333 -0.00287
O9 -0.00335 0.00312 -0.00296
O10 0.07332 -0.08068 0.04406
O11 -0.00170 -0.00003 -0.00036
O12 0.23524 0.12973 0.11859
O13 -0.00037 0.00071 -0.00028
O14 -0.00017 -0.00002 0.00133
O15 0.00146 0.00044 0.00026
O16 0.00041 -0.00086 0.00262
O17 -0.00115 -0.00040 0.00055
O18 -0.00478 -0.00254 -0.00253
O19 -0.00016 0.00089 0.00062
O20 0.00013 0.00193 -0.00107
O21 0.00000 0.00005 0.00045
O22 0.00066 -0.00068 0.00055
O23 -0.00542 0.00192 0.00396
O24 -0.00131 -0.00125 -0.00103
F1 0.00056 -0.00166 0.00147
F2 -0.00522 0.00031 0.00039
F3 0.00109 0.00064 -0.00266
F4 0.00061 0.00028 -0.00110
K1 -0.00018 -0.00005 0.00029
K2 0.00072 -0.00495 -0.00164
K3 0.00009 -0.00603 -0.00180
K4 0.00034 0.00589 -0.00341
K5 0.00219 0.00661 0.00145
K6 -0.00486 0.00026 0.00391
K7 -0.00076 0.00449 -0.00576
K8 -0.00169 0.00187 0.00139
K9 -0.00018 -0.00067 0.00013
K10 0.00004 -0.00025 0.00000
K11 0.00016 0.00031 -0.00031
K12 -0.00082 0.00063 0.00066
Ca1 0.00060 0.00020 -0.00031
Ca2 0.00817 -0.00680 0.00687
Se1 0.00809 -0.00051 0.00124
Se2 -0.00184 0.00117 0.00086
Se3 -0.53508 -0.00529 -0.00158
Se4 0.00087 -0.00931 0.00543
Se5 0.00009 -0.00084 -0.00093
Se6 0.00165 0.00155 0.00036
Se7 -0.00100 -0.00276 0.00018
Se8 0.00661 0.00291 -0.00344
Pb1 0.07871 -0.00391 0.00257
Pb2 0.00173 -0.00097 -0.00049

Se3 moved by -0.01500 -0.00003 0.00000; energy -106690.069003
O1 0.00086 -0.00311 0.00183
O2 -0.00139 0.00096 -0.00010
O3 -0.00059 0.00035 -0.00161
O4 0.00606 0.00017 0.00222
O5 -0.16135 0.04352 0.17423
O6 0.00254 -0.00080 -0.00088
O7 0.00143 -0.00014 0.00093
O8 0.00180 -0.00240 0.00038
O9 0.00583 -0.00235 0.00027
O10 -0.07239 0.08288 -0.04410
O11 0.00172 -0.00148 -0.00059
O12 -0.21448 -0.11957 -0.10575
O13 0.00012 0.00124 -0.00050
O14 -0.00052 0.00002 0.00010
O15 0.00013 -0.00002 0.00051
O16 -0.00079 0.00209 -0.00140
O17 -0.00038 -0.00088 0.00011
O18 0.00492 0.00488 0.00041
O19 -0.00014 0.00070 0.00058
O20 0.00110 0.00100 -0.00047
O21 0.00016 -0.00025 0.00036
O22 0.00058 -0.00061 0.00090
O23 0.00554 -0.00144 -0.00634
O24 -0.00130 -0.00104 -0.00085
F1 -0.00194 0.00157 0.00263
F2 0.00452 0.00063 -0.00144
F3 0.00098 -0.00156 0.00253
F4 0.00054 0.00019 -0.00108
K1 -0.00003 -0.00021 -0.00039
K2 -0.00014 0.00494 0.00211
K3 -0.00029 0.00635 0.00196
K4 -0.00105 -0.00578 0.00293
K5 -0.00185 -0.00683 -0.00287
K6 0.00486 0.00050 -0.00368
K7 0.00139 -0.00370 0.00434
K8 0.00075 -0.00099 -0.00185
K9 -0.00019 -0.00088 -0.00033
K10 -0.00063 -0.00059 -0.00010
K11 0.00027 0.00054 0.00041
K12 -0.00011 0.00024 0.00053
Ca1 0.00040 0.00146 0.00006
Ca2 -0.01057 0.00680 -0.00710
Se1 -0.00533 0.00209 0.00318
Se2 -0.00124 0.00020 -0.00277
Se3 0.51677 -0.01054 -0.02246
Se4 -0.00285 0.00586 -0.00226
Se5 -0.00098 -0.00117 0.00152
Se6 0.00127 0.00130 0.00032
Se7 -0.00106 -0.00193 0.00007
Se8 -0.00574 -0.00642 0.00686
Pb1 -0.07866 0.00299 -0.00297
Pb2 0.00144 0.00128 -0.00045

Se3 moved by 0.00392 0.01448 0.00003; energy -106690.068791
O1 -0.00159 -0.00653 -0.00038
O2 -0.00280 -0.00621 -0.00271
O3 -0.00007 0.00040 0.00131
O4 -0.00613 0.00075 -0.00428
O5 0.00591 0.06613 0.00454
O6 -0.00057 -0.00008 0.00067
O7 0.00463 0.00012 0.00271
O8 -0.00189 0.00064 -0.00115
O9 0.00156 0.00375 -0.00306
O10 -0.05952 0.27866 -0.12653
O11 -0.00146 0.00011 0.00022
O12 0.16420 0.15813 0.09840
O13 -0.00024 0.00067 0.00019
O14 0.00019 -0.00027 0.00197
O15 -0.00042 -0.00252 -0.00218
O16 -0.00007 0.00177 0.00093
O17 -0.00108 -0.00065 0.00122
O18 0.00493 0.00618 0.00099
O19 0.00028 0.00035 0.00108
O20 0.00141 -0.00150 0.00102
O21 -0.00033 -0.00034 0.00122
O22 0.00102 -0.00087 0.00139
O23 0.00390 0.00406 -0.00621
O24 -0.00125 -0.00083 -0.00029
F1 -0.00070 -0.00136 0.00099
F2 0.00097 -0.00163 -0.00180
F3 0.00123 -0.00255 0.00430
F4 0.00052 0.00027 -0.00045
K1 0.00004 0.00000 -0.00039
K2 -0.00531 0.01005 0.00330
K3 -0.00421 0.00558 0.00493
K4 0.00308 0.00624 -0.00631
K5 0.00429 0.00637 0.00312
K6 -0.00171 -0.00084 0.00244
K7 0.00519 0.00676 -0.00704
K8 -0.00006 -0.00348 0.00158
K9 -0.00015 -0.00070 -0.00063
K10 -0.00047 -0.00042 -0.00100
K11 0.00018 0.00032 -0.00054
K12 -0.00028 0.00047 -0.00054
Ca1 0.00006 0.00099 -0.00074
Ca2 -0.00869 0.01046 -0.00706
Se1 0.00617 -0.00116 0.00024
Se2 0.00383 0.00842 0.00346
Se3 -0.13780 -0.52923 0.02473
Se4 -0.00456 -0.00443 0.00146
Se5 -0.00011 -0.00078 -0.00171
Se6 0.00147 0.00127 -0.00087
Se7 -0.00142 -0.00073 -0.00098
Se8 -0.00226 -0.00442 0.00422
Pb1 0.02806 -0.00900 0.00467
Pb2 0.00206 0.00169 -0.00049

Se3 moved by -0.00392 -0.01448 -0.00003; energy -106690.068928
O1 0.00337 0.00561 0.00354
O2 0.00217 0.00557 0.00103
O3 0.00033 0.00019 -0.00205
O4 0.00300 0.00078 0.00105
O5 -0.00281 -0.06555 -0.00670
O6 0.00148 -0.00192 -0.00050
O7 -0.00080 0.00137 -0.00067
O8 -0.00126 0.00026 -0.00133
O9 0.00093 -0.00308 0.00042
O10 0.05302 -0.26501 0.11625
O11 0.00146 -0.00161 -0.00112
O12 -0.15293 -0.15482 -0.09131
O13 -0.00001 0.00128 -0.00096
O14 -0.00087 0.00027 -0.00050
O15 0.00195 0.00291 0.00302
O16 -0.00033 -0.00048 0.00024
O17 -0.00045 -0.00065 -0.00054
O18 -0.00466 -0.00371 -0.00309
O19 -0.00058 0.00123 0.00014
O20 -0.00017 0.00440 -0.00250
O21 0.00048 0.00013 -0.00038
O22 0.00023 -0.00041 0.00009
O23 -0.00372 -0.00362 0.00364
O24 -0.00135 -0.00146 -0.00158
F1 -0.00068 0.00128 0.00306
F2 -0.00164 0.00264 0.00071
F3 0.00084 0.00162 -0.00434
F4 0.00063 0.00021 -0.00172
K1 -0.00025 -0.00026 0.00029
K2 0.00599 -0.01007 -0.00285
K3 0.00385 -0.00517 -0.00461
K4 -0.00381 -0.00610 0.00590
K5 -0.00384 -0.00656 -0.00445
K6 0.00172 0.00154 -0.00225
K7 -0.00438 -0.00596 0.00550
K8 -0.00085 0.00433 -0.00204
K9 -0.00022 -0.00085 0.00042
K10 -0.00013 -0.00043 0.00088
K11 0.00025 0.00053 0.00063
K12 -0.00063 0.00039 0.00172
Ca1 0.00092 0.00066 0.00049
Ca2 0.00590 -0.01040 0.00660
Se1 -0.00343 0.00271 0.00404
Se2 -0.00680 -0.00699 -0.00547
Se3 0.12931 0.51021 -0.01911
Se4 0.00265 0.00109 0.00165
Se5 -0.00079 -0.00122 0.00227
Se6 0.00146 0.00158 0.00151
Se7 -0.00064 -0.00392 0.00118
Se8 0.00296 0.00077 -0.00060
Pb1 -0.02796 0.00806 -0.00510
Pb2 0.00110 -0.00132 -0.00053

Se3 moved by 0.00249 0.00284 0.01452; energy -106690.068744
O1 0.00154 0.00568 0.00284
O2 0.00027 -0.00213 0.00500
O3 0.00242 0.00096 -0.00613
O4 -0.00149 0.00019 -0.00198
O5 -0.14160 0.06634 0.25752
O6 0.00073 -0.00252 -0.00181
O7 0.00249 0.00312 0.00325
O8 -0.00287 0.00325 -0.00331
O9 0.00108 0.00372 0.00097
O10 0.03989 -0.09729 0.12302
O11 0.00115 -0.00133 -0.00411
O12 0.16211 0.11923 0.14272
O13 -0.00015 0.00095 -0.00289
O14 -0.00254 0.00016 -0.00593
O15 -0.00186 -0.00040 0.00185
O16 -0.00107 0.00096 -0.00232
O17 0.00100 -0.00019 -0.00485
O18 -0.00438 -0.00129 -0.00166
O19 -0.00093 0.00061 -0.00150
O20 -0.00068 0.00471 -0.00390
O21 0.00106 -0.00044 -0.00293
O22 -0.00142 0.00074 -0.00433
O23 0.00744 0.00073 0.00452
O24 -0.00169 -0.00197 -0.00391
F1 -0.00055 -0.00125 0.00061
F2 -0.00511 -0.00218 0.00525
F3 0.00104 0.00213 -0.00495
F4 0.00101 0.00023 -0.00383
K1 -0.00007 0.00001 0.00194
K2 -0.00309 0.00451 -0.00217
K3 -0.00150 0.00430 -0.00583
K4 -0.00125 -0.00525 0.00007
K5 0.00196 0.00524 -0.00316
K6 0.00287 0.00344 0.01268
K7 -0.00570 -0.00341 -0.00061
K8 0.00019 0.00375 0.01041
K9 -0.00019 -0.00094 0.00255
K10 -0.00016 -0.00059 0.00273
K11 0.00029 0.00053 0.00270
K12 -0.00067 0.00004 0.00350
Ca1 0.00048 0.00063 0.00472
Ca2 0.01419 -0.01171 0.00888
Se1 -0.00035 0.00212 0.00946
Se2 -0.00065 0.00115 -0.00628
Se3 -0.07652 -0.08930 -0.54122
Se4 -0.00012 -0.00854 0.00217
Se5 -0.00068 -0.00125 0.00810
Se6 0.00199 0.00118 0.00756
Se7 -0.00104 -0.00327 0.00438
Se8 0.00191 -0.00069 0.00505
Pb1 0.00975 -0.00380 -0.02038
Pb2 0.00145 -0.00086 0.00550

Se3 moved by -0.00249 -0.00284 -0.01452; energy -106690.068844
O1 0.00021 -0.00648 0.00025
O2 -0.00093 0.00160 -0.00673
O3 -0.00215 -0.00033 0.00533
O4 -0.00162 0.00133 -0.00118
O5 0.13156 -0.06420 -0.24672
O6 0.00019 0.00044 0.00196
O7 0.00141 -0.00159 -0.00110
O8 -0.00026 -0.00234 0.00088
O9 0.00140 -0.00300 -0.00355
O10 -0.04206 0.10437 -0.12493
O11 -0.00111 -0.00020 0.00318
O12 -0.15001 -0.11405 -0.13781
O13 -0.00009 0.00100 0.00212
O14 0.00184 -0.00016 0.00735
O15 0.00344 0.00082 -0.00114
O16 0.00068 0.00028 0.00352
O17 -0.00251 -0.00108 0.00550
O18 0.00458 0.00362 -0.00049
O19 0.00062 0.00098 0.00269
O20 0.00190 -0.00175 0.00233
O21 -0.00089 0.00024 0.00372
O22 0.00266 -0.00203 0.00576
O23 -0.00737 -0.00026 -0.00696
O24 -0.00092 -0.00032 0.00204
F1 -0.00083 0.00111 0.00350
F2 0.00441 0.00318 -0.00633
F3 0.00104 -0.00309 0.00484
F4 0.00014 0.00024 0.00165
K1 -0.00014 -0.00026 -0.00205
K2 0.00366 -0.00445 0.00274
K3 0.00124 -0.00393 0.00595
K4 0.00055 0.00534 -0.00065
K5 -0.00158 -0.00543 0.00169
K6 -0.00275 -0.00264 -0.01219
K7 0.00637 0.00418 -0.00072
K8 -0.00114 -0.00293 -0.01109
K9 -0.00018 -0.00062 -0.00275
K10 -0.00044 -0.00024 -0.00282
K11 0.00015 0.00031 -0.00260
K12 -0.00025 0.00083 -0.00231
Ca1 0.00050 0.00108 -0.00498
Ca2 -0.01672 0.01175 -0.00901
Se1 0.00295 -0.00051 -0.00514
Se2 -0.00235 0.00018 0.00446
Se3 0.07616 0.07332 0.52764
Se4 -0.00187 0.00507 0.00079
Se5 -0.00024 -0.00077 -0.00748
Se6 0.00094 0.00165 -0.00686
Se7 -0.00102 -0.00144 -0.00411
Se8 -0.00112 -0.00285 -0.00154
Pb1 -0.00980 0.00289 0.01972
Pb2 0.00172 0.00117 -0.00642

Se4 moved by 0.01500 0.00003 0.00000; energy -106690.068745
O1 -0.00051 -0.00012 0.00168
O2 -0.00552 0.00193 -0.00388
O3 -0.00665 0.00295 0.00883
O4 0.00339 0.00039 -0.00571
O5 -0.00295 0.00176 -0.00153
O6 0.00282 -0.00358 0.00192
O7 0.16225 0.16133 0.04880
O8 0.20278 -0.11518 0.13845
O9 0.15364 -0.03454 -0.12887
O10 -0.00162 0.00194 -0.00026
O11 0.00173 -0.00240 -0.00085
O12 0.00366 -0.00141 -0.00103
O13 -0.00554 -0.00311 -0.00123
O14 0.00082 -0.00041 0.00432
O15 0.00029 0.00089 0.00009
O16 0.00002 0.00046 0.00124
O17 -0.00087 -0.00049 0.00046
O18 -0.00015 0.00130 0.00040
O19 0.00001 0.00067 0.00016
O20 0.00057 0.00134 -0.00106
O21 -0.00043 -0.00011 0.00032
O22 -0.00016 0.00049 0.00078
O23 0.00101 0.00083 0.00085
O24 -0.00136 -0.00158 -0.00043
F1 -0.00707 0.00133 0.00371
F2 0.00054 -0.00652 -0.00186
F3 0.00100 -0.00061 -0.00008
F4 0.00175 0.00229 -0.00415
K1 -0.00077 0.00384 -0.00709
K2 -0.00305 -0.00125 0.00653
K3 -0.00298 -0.00445 -0.00185
K4 0.02702 -0.00232 -0.00077
K5 0.00507 0.00890 0.00308
K6 0.00280 -0.00696 -0.00258
K7 0.00008 0.00092 -0.00024
K8 -0.00050 0.00031 -0.00016
K9 -0.00285 0.00120 0.00229
K10 0.00016 -0.00030 0.00002
K11 0.00024 0.00004 0.00006
K12 -0.00107 0.00057 0.00061
Ca1 0.00966 -0.01168 0.00657
Ca2 -0.00062 0.00118 -0.00021
Se1 0.00090 0.00747 0.00324
Se2 0.00307 -0.00209 -0.00079
Se3 0.00018 -0.00555 0.00100
Se4 -0.55187 -0.02465 -0.05263
Se5 0.00693 0.00375 -0.00749
Se6 0.00146 0.00188 0.00001
Se7 -0.00083 -0.00239 0.00065
Se8 0.00077 -0.00240 0.00007
Pb1 0.00128 0.02445 -0.01005
Pb2 0.00145 -0.00032 -0.00136

Se4 moved by -0.01500 -0.00003 0.00000; energy -106690.068806
O1 0.00228 -0.00075 0.00141
O2 0.00489 -0.00246 0.00224
O3 0.00699 -0.00239 -0.00975
O4 -0.00634 0.00133 0.00245
O5 0.00525 -0.00143 0.00049
O6 -0.00188 0.00150 -0.00174
O7 -0.16437 -0.17138 -0.05030
O8 -0.19827 0.10907 -0.13005
O9 -0.14641 0.03480 0.11717
O10 0.00135 -0.00101 0.00074
O11 -0.00166 0.00090 -0.00005
O12 -0.00264 0.00129 0.00263
O13 0.00533 0.00512 0.00044
O14 -0.00154 0.00042 -0.00297
O15 0.00128 -0.00050 0.00066
O16 -0.00041 0.00080 -0.00006
O17 -0.00066 -0.00079 0.00020
O18 0.00036 0.00109 -0.00253
O19 -0.00032 0.00091 0.00104
O20 0.00068 0.00158 -0.00047
O21 0.00059 -0.00010 0.00047
O22 0.00141 -0.00179 0.00069
O23 -0.00089 -0.00037 -0.00336
O24 -0.00125 -0.00071 -0.00145
F1 0.00566 -0.00133 0.00039
F2 -0.00119 0.00751 0.00073
F3 0.00106 -0.00033 0.00001
F4 -0.00060 -0.00182 0.00198
K1 0.00059 -0.00415 0.00700
K2 0.00365 0.00129 -0.00603
K3 0.00270 0.00470 0.00201
K4 -0.02760 0.00240 0.00023
K5 -0.00471 -0.00923 -0.00454
K6 -0.00272 0.00779 0.00275
K7 0.00061 -0.00017 -0.00112
K8 -0.00044 0.00053 -0.00033
K9 0.00248 -0.00276 -0.00252
K10 -0.00077 -0.00055 -0.00011
K11 0.00019 0.00081 0.00004
K12 0.00016 0.00029 0.00058
Ca1 -0.00872 0.01326 -0.00675
Ca2 -0.00199 -0.00117 -0.00002
Se1 0.00157 -0.00587 0.00100
Se2 -0.00610 0.00352 -0.00113
Se3 -0.00352 0.00294 -0.00181
Se4 0.54347 0.04026 0.05759
Se5 -0.00793 -0.00581 0.00829
Se6 0.00147 0.00097 0.00067
Se7 -0.00123 -0.00230 -0.00039
Se8 -0.00006 -0.00117 0.00356
Pb1 -0.00152 -0.02538 0.00954
Pb2 0.00172 0.00067 0.00045

Se4 moved by 0.00392 0.01448 0.00003; energy -106690.068588
O1 0.00006 0.00091 0.00162
O2 -0.00609 0.00283 -0.00510
O3 0.00260 0.00499 -0.00152
O4 -0.00646 -0.00490 -0.00658
O5 0.00131 0.00040 -0.00034
O6 -0.00132 -0.01240 0.00036
O7 0.18379 0.34888 0.08727
O8 -0.05322 0.10682 -0.05312
O9 0.01963 0.05284 -0.01008
O10 0.00147 -0.00138 0.00189
O11 -0.00134 -0.00348 -0.00281
O12 0.00488 -0.00347 0.00557
O13 0.00126 0.00259 0.00109
O14 -0.00023 0.00042 0.00153
O15 -0.00031 0.00175 0.00068
O16 0.00013 0.00013 0.00164
O17 -0.00098 -0.00076 0.00067
O18 0.00004 0.00095 -0.00019
O19 -0.00023 0.00093 0.00084
O20 0.00063 0.00128 -0.00091
O21 0.00002 0.00009 0.00062
O22 0.00024 -0.00101 0.00021
O23 0.00022 0.00097 0.00128
O24 -0.00172 -0.00221 -0.00033
F1 -0.00372 -0.00279 0.00361
F2 -0.00010 -0.00315 -0.00275
F3 0.00103 -0.00062 0.00029
F4 0.00159 -0.00014 0.00019
K1 0.00326 0.00596 -0.00842
K2 -0.00174 -0.00235 0.00669
K3 -0.00664 0.00777 0.00574
K4 0.00923 -0.00619 0.00082
K5 0.00648 0.01215 0.00369
K6 -0.00600 0.01081 0.00400
K7 0.00067 0.00110 -0.00068
K8 -0.00046 0.00033 -0.00065
K9 0.00004 -0.00268 0.00211
K10 -0.00029 -0.00024 -0.00058
K11 0.00020 0.00080 -0.00008
K12 -0.00048 0.00049 -0.00023
Ca1 -0.00220 0.00546 -0.00503
Ca2 -0.00217 0.00131 0.00018
Se1 0.01286 0.01046 0.01200
Se2 0.00348 -0.00426 -0.00078
Se3 -0.00856 -0.00323 -0.00539
Se4 -0.16379 -0.54176 -0.01656
Se5 -0.00098 -0.00264 -0.00100
Se6 0.00188 0.00244 0.00049
Se7 -0.00087 -0.00254 0.00006
Se8 0.00079 -0.00175 -0.00009
Pb1 0.01051 0.01823 -0.02063
Pb2 0.00158 -0.00011 -0.00131

Se4 moved by -0.00392 -0.01448 -0.00003; energy -106690.068486
O1 0.00168 -0.00182 0.00148
O2 0.00553 -0.00344 0.00342
O3 -0.00239 -0.00439 0.00078
O4 0.00337 0.00657 0.00329
O5 0.00101 0.00003 -0.00076
O6 0.00214 0.01042 -0.00031
O7 -0.20158 -0.37411 -0.09507
O8 0.05068 -0.10573 0.05082
O9 -0.01765 -0.05245 0.00751
O10 -0.00172 0.00233 -0.00138
O11 0.00142 0.00199 0.00178
O12 -0.00377 0.00343 -0.00388
O13 -0.00146 -0.00068 -0.00184
O14 -0.00045 -0.00042 -0.00004
O15 0.00190 -0.00138 0.00006
O16 -0.00052 0.00113 -0.00045
O17 -0.00053 -0.00051 -0.00002
O18 0.00017 0.00146 -0.00192
O19 -0.00007 0.00066 0.00037
O20 0.00062 0.00162 -0.00059
O21 0.00013 -0.00029 0.00021
O22 0.00101 -0.00029 0.00124
O23 -0.00009 -0.00050 -0.00376
O24 -0.00088 -0.00007 -0.00156
F1 0.00240 0.00265 0.00046
F2 -0.00056 0.00418 0.00172
F3 0.00103 -0.00033 -0.00035
F4 -0.00046 0.00057 -0.00235
K1 -0.00355 -0.00622 0.00850
K2 0.00235 0.00247 -0.00627
K3 0.00661 -0.00755 -0.00567
K4 -0.01008 0.00635 -0.00132
K5 -0.00629 -0.01255 -0.00522
K6 0.00590 -0.00996 -0.00375
K7 0.00002 -0.00033 -0.00071
K8 -0.00047 0.00051 0.00015
K9 -0.00043 0.00107 -0.00237
K10 -0.00032 -0.00059 0.00047
K11 0.00023 0.00004 0.00020
K12 -0.00044 0.00039 0.00141
Ca1 0.00326 -0.00361 0.00484
Ca2 -0.00042 -0.00128 -0.00048
Se1 -0.01012 -0.00889 -0.00742
Se2 -0.00652 0.00575 -0.00107
Se3 0.00508 0.00052 0.00462
Se4 0.18346 0.56526 0.02935
Se5 0.00002 0.00065 0.00159
Se6 0.00103 0.00038 0.00021
Se7 -0.00120 -0.00214 0.00017
Se8 -0.00008 -0.00183 0.00369
Pb1 -0.01060 -0.01945 0.01982
Pb2 0.00159 0.00044 0.00035

Se4 moved by 0.00249 0.00284 0.01452; energy -106690.068859
O1 0.00219 -0.00153 -0.00241
O2 -0.00147 -0.00034 -0.00282
O3 0.00493 -0.00056 -0.00125
O4 0.00278 0.00102 0.01415
O5 0.00197 0.00091 0.00486
O6 0.00332 0.00142 0.00513
O7 0.10414 0.16994 0.10499
O8 0.15006 -0.09019 0.18443
O9 -0.09675 0.04945 0.18378
O10 0.00010 0.00187 -0.00100
O11 -0.00258 -0.00443 0.00310
O12 -0.00337 0.00039 0.00520
O13 -0.00427 0.00017 -0.00474
O14 -0.00302 -0.00062 -0.00827
O15 0.00187 -0.00120 -0.00629
O16 -0.00198 0.00277 -0.00489
O17 0.00150 0.00002 -0.00497
O18 0.00008 0.00033 -0.00540
O19 -0.00097 -0.00020 -0.00342
O20 -0.00057 0.00437 -0.00599
O21 0.00113 -0.00105 -0.00514
O22 -0.00213 0.00243 -0.00287
O23 0.00187 -0.00015 -0.00845
O24 -0.00140 -0.00155 -0.00312
F1 -0.00682 0.00244 0.00840
F2 -0.00004 0.00412 -0.00310
F3 0.00158 0.00004 -0.00334
F4 0.00149 0.00370 -0.00756
K1 -0.00435 -0.00418 -0.00201
K2 0.00385 0.00299 0.01196
K3 -0.00440 0.00576 -0.00540
K4 0.00561 -0.00027 -0.01119
K5 0.00434 0.00479 -0.00310
K6 -0.00285 0.00612 -0.00287
K7 0.00077 0.00017 0.00186
K8 -0.00029 0.00029 0.00253
K9 -0.00072 0.00368 0.01314
K10 -0.00020 -0.00093 0.00368
K11 0.00017 0.00014 0.00250
K12 -0.00081 -0.00032 0.00428
Ca1 0.01182 -0.01991 0.00856
Ca2 -0.00213 -0.00045 0.00672
Se1 -0.00076 0.00732 -0.01072
Se2 -0.00520 0.00116 0.00726
Se3 0.00093 -0.00327 -0.00087
Se4 -0.15923 -0.11407 -0.50585
Se5 0.00279 0.00073 0.00994
Se6 0.00121 0.00187 0.00631
Se7 -0.00097 -0.00363 0.00756
Se8 -0.00037 -0.00187 0.01061
Pb1 -0.00474 -0.03039 0.00633
Pb2 0.00188 0.00077 0.00973

Se4 moved by -0.00249 -0.00284 -0.01452; energy -106690.068825
O1 -0.00049 0.00066 0.00554
O2 0.00084 -0.00019 0.00107
O3 -0.00466 0.00117 0.00052
O4 -0.00587 0.00047 -0.01741
O5 0.00031 -0.00051 -0.00599
O6 -0.00242 -0.00353 -0.00496
O7 -0.10491 -0.17528 -0.10248
O8 -0.14186 0.08343 -0.17757
O9 0.10892 -0.04867 -0.19672
O10 -0.00040 -0.00090 0.00142
O11 0.00261 0.00288 -0.00399
O12 0.00441 -0.00037 -0.00372
O13 0.00404 0.00182 0.00401
O14 0.00234 0.00062 0.00971
O15 -0.00030 0.00160 0.00704
O16 0.00159 -0.00151 0.00608
O17 -0.00303 -0.00130 0.00565
O18 0.00012 0.00205 0.00328
O19 0.00067 0.00179 0.00461
O20 0.00182 -0.00145 0.00448
O21 -0.00098 0.00085 0.00594
O22 0.00339 -0.00374 0.00436
O23 -0.00176 0.00058 0.00597
O24 -0.00120 -0.00074 0.00125
F1 0.00543 -0.00255 -0.00429
F2 -0.00061 -0.00309 0.00199
F3 0.00049 -0.00098 0.00327
F4 -0.00036 -0.00320 0.00540
K1 0.00412 0.00390 0.00186
K2 -0.00337 -0.00298 -0.01169
K3 0.00421 -0.00553 0.00566
K4 -0.00628 0.00038 0.01069
K5 -0.00404 -0.00509 0.00170
K6 0.00287 -0.00536 0.00298
K7 -0.00009 0.00058 -0.00321
K8 -0.00064 0.00056 -0.00302
K9 0.00036 -0.00520 -0.01317
K10 -0.00040 0.00009 -0.00379
K11 0.00026 0.00071 -0.00241
K12 -0.00011 0.00118 -0.00309
Ca1 -0.01078 0.02158 -0.00890
Ca2 -0.00045 0.00043 -0.00696
Se1 0.00345 -0.00568 0.01502
Se2 0.00228 0.00027 -0.00911
Se3 -0.00426 0.00064 0.00023
Se4 0.14088 0.12502 0.50957
Se5 -0.00375 -0.00279 -0.00932
Se6 0.00171 0.00099 -0.00566
Se7 -0.00110 -0.00104 -0.00731
Se8 0.00110 -0.00170 -0.00702
Pb1 0.00461 0.02959 -0.00685
Pb2 0.00129 -0.00042 -0.01068

Se5 moved by 0.01500 0.00003 0.00000; energy -106690.068783
O1 0.00121 -0.00020 -0.00064
O2 -0.00070 0.00052 -0.00207
O3 0.24512 -0.04577 -0.18421
O4 -0.00441 0.00118 -0.00479
O5 0.00192 -0.00036 0.00006
O6 -0.00117 -0.00256 -0.00141
O7 -0.00122 0.00047 0.00056
O8 -0.00957 0.00413 -0.00804
O9 0.00159 0.00097 -0.00301
O10 -0.00017 0.00049 0.00007
O11 -0.00330 0.00002 -0.00144
O12 -0.00013 -0.00030 0.00073
O13 0.08921 0.10111 -0.00233
O14 0.18541 -0.05272 0.14385
O15 -0.00163 -0.00089 -0.00360
O16 0.00006 -0.00020 0.00201
O17 -0.00187 -0.00569 0.00341
O18 -0.00003 0.00000 -0.00080
O19 -0.00483 -0.00011 -0.00056
O20 0.00092 0.00019 0.00125
O21 -0.00182 0.00183 0.00808
O22 0.00555 -0.00725 0.00337
O23 0.00038 -0.00038 -0.00174
O24 -0.00092 -0.00666 0.00021
F1 0.00078 -0.00272 -0.00225
F2 -0.00020 0.00061 -0.00093
F3 0.00185 0.00105 -0.00066
F4 -0.00544 0.00030 0.00039
K1 -0.00175 -0.00626 -0.00092
K2 0.00038 -0.00007 0.00042
K3 -0.00026 0.00018 0.00131
K4 -0.00409 -0.00155 0.00271
K5 0.00033 -0.00024 -0.00007
K6 0.00098 0.00551 -0.00228
K7 0.00087 0.00014 -0.00054
K8 -0.00017 0.00056 -0.00050
K9 0.02366 -0.00293 0.00005
K10 -0.00045 0.00251 -0.00707
K11 0.00152 -0.00300 -0.00290
K12 0.00191 -0.00378 0.00203
Ca1 0.01362 0.01690 0.00996
Ca2 -0.00275 -0.00070 -0.00001
Se1 0.00583 -0.00247 0.00705
Se2 -0.00211 0.00104 0.00211
Se3 -0.00117 -0.00110 -0.00074
Se4 0.00645 -0.00423 0.00413
Se5 -0.54892 -0.01002 0.02730
Se6 0.00080 0.01333 -0.00425
Se7 0.00572 0.00078 -0.00320
Se8 -0.00042 -0.00001 0.00100
Pb1 -0.00017 -0.00014 0.00177
Pb2 0.00360 0.00857 0.01713

Se5 moved by -0.01500 -0.00003 0.00000; energy -106690.068878
O1 0.00054 -0.00066 0.00377
O2 0.00006 -0.00105 0.00035
O3 -0.23444 0.04452 0.16890
O4 0.00133 0.00031 0.00153
O5 0.00040 0.00074 -0.00117
O6 0.00202 0.00043 0.00155
O7 0.00511 0.00109 0.00153
O8 0.00642 -0.00319 0.00564
O9 0.00089 -0.00025 0.00037
O10 -0.00010 0.00045 0.00040
O11 0.00332 -0.00158 0.00054
O12 0.00121 0.00019 0.00088
O13 -0.09006 -0.10412 0.00138
O14 -0.17989 0.05088 -0.13158
O15 0.00320 0.00130 0.00436
O16 -0.00045 0.00146 -0.00081
O17 0.00037 0.00440 -0.00270
O18 0.00023 0.00240 -0.00130
O19 0.00456 0.00169 0.00174
O20 0.00031 0.00276 -0.00279
O21 0.00199 -0.00204 -0.00734
O22 -0.00419 0.00601 -0.00186
O23 -0.00026 0.00084 -0.00073
O24 -0.00164 0.00434 -0.00206
F1 -0.00216 0.00261 0.00631
F2 -0.00046 0.00037 -0.00017
F3 0.00022 -0.00200 0.00061
F4 0.00652 0.00025 -0.00256
K1 0.00146 0.00591 0.00080
K2 0.00020 0.00012 0.00007
K3 0.00004 0.00013 -0.00111
K4 0.00338 0.00165 -0.00314
K5 0.00000 -0.00002 -0.00135
K6 -0.00098 -0.00471 0.00246
K7 -0.00019 0.00061 -0.00083
K8 -0.00077 0.00030 -0.00001
K9 -0.02391 0.00139 -0.00021
K10 -0.00012 -0.00337 0.00693
K11 -0.00104 0.00386 0.00300
K12 -0.00285 0.00457 -0.00079
Ca1 -0.01244 -0.01527 -0.01014
Ca2 0.00017 0.00071 -0.00026
Se1 -0.00311 0.00415 -0.00272
Se2 -0.00086 0.00032 -0.00400
Se3 -0.00224 -0.00151 -0.00003
Se4 -0.00843 0.00085 -0.00108
Se5 0.53184 0.01671 -0.02295
Se6 0.00193 -0.01041 0.00480
Se7 -0.00782 -0.00550 0.00351
Se8 0.00115 -0.00357 0.00258
Pb1 -0.00003 -0.00079 -0.00229
Pb2 -0.00044 -0.00822 -0.01809

Se5 moved by 0.00392 0.01448 0.00003; energy -106690.068892
O1 0.00094 -0.00030 0.00100
O2 -0.00059 0.00018 -0.00185
O3 0.02326 0.05930 -0.01667
O4 0.00001 -0.00110 0.00029
O5 0.00110 0.00032 0.00039
O6 -0.00180 -0.00954 -0.00168
O7 -0.00047 0.00116 0.00085
O8 -0.01048 0.00626 -0.00866
O9 0.00133 0.00174 -0.00296
O10 -0.00005 0.00018 0.00043
O11 0.00073 -0.00362 0.00117
O12 0.00043 -0.00013 0.00101
O13 0.10414 0.36881 0.00244
O14 0.00754 0.05043 -0.00012
O15 0.00058 -0.00007 -0.00119
O16 -0.00057 -0.00043 0.00108
O17 -0.00242 -0.00353 0.00034
O18 -0.00025 0.00028 -0.00041
O19 -0.00086 0.00111 0.00022
O20 0.00028 0.00322 -0.00142
O21 0.00230 0.00310 -0.00135
O22 0.00000 -0.01011 0.00097
O23 0.00007 0.00000 -0.00107
O24 -0.00197 -0.00951 -0.00078
F1 0.00000 -0.00471 -0.00358
F2 -0.00028 0.00048 -0.00080
F3 0.00193 0.00058 0.00040
F4 -0.00629 -0.00305 0.00117
K1 -0.00775 0.00675 0.00460
K2 0.00032 -0.00002 0.00055
K3 0.00032 0.00064 0.00093
K4 -0.00227 -0.00355 0.00483
K5 -0.00030 0.00050 0.00016
K6 0.00290 0.00591 -0.00483
K7 0.00041 0.00025 -0.00061
K8 -0.00055 0.00088 -0.00041
K9 0.00827 -0.00778 0.00001
K10 0.00185 0.00431 -0.00968
K11 -0.00203 0.00712 0.00171
K12 -0.00252 0.00013 -0.00330
Ca1 0.01665 0.02585 0.01223
Ca2 -0.00142 -0.00043 -0.00049
Se1 -0.00082 0.00860 -0.00158
Se2 -0.00168 0.00046 0.00048
Se3 -0.00141 -0.00109 -0.00076
Se4 0.00551 -0.00522 0.00380
Se5 -0.14452 -0.50441 0.00911
Se6 0.00771 0.01233 0.00313
Se7 -0.00060 -0.00318 0.00105
Se8 0.00050 -0.00048 0.00133
Pb1 -0.00029 -0.00130 -0.00089
Pb2 0.00310 0.00274 0.00938

Se5 moved by -0.00392 -0.01448 -0.00003; energy -106690.068722
O1 0.00080 -0.00057 0.00213
O2 -0.00005 -0.00073 0.00016
O3 -0.02425 -0.05951 0.01687
O4 -0.00306 0.00261 -0.00351
O5 0.00121 0.00006 -0.00149
O6 0.00273 0.00754 0.00188
O7 0.00436 0.00035 0.00122
O8 0.00748 -0.00548 0.00631
O9 0.00118 -0.00103 0.00029
O10 -0.00021 0.00075 0.00005
O11 -0.00068 0.00214 -0.00209
O12 0.00065 0.00003 0.00061
O13 -0.11999 -0.40235 -0.00400
O14 -0.00952 -0.05079 0.00049
O15 0.00100 0.00051 0.00202
O16 0.00018 0.00171 0.00008
O17 0.00097 0.00234 0.00018
O18 0.00047 0.00213 -0.00172
O19 0.00062 0.00050 0.00101
O20 0.00098 -0.00035 -0.00008
O21 -0.00216 -0.00332 0.00216
O22 0.00124 0.00899 0.00042
O23 0.00005 0.00047 -0.00141
O24 -0.00067 0.00734 -0.00116
F1 -0.00138 0.00468 0.00780
F2 -0.00038 0.00049 -0.00028
F3 0.00012 -0.00155 -0.00048
F4 0.00752 0.00352 -0.00338
K1 0.00775 -0.00711 -0.00483
K2 0.00025 0.00007 -0.00006
K3 -0.00054 -0.00032 -0.00076
K4 0.00158 0.00374 -0.00535
K5 0.00064 -0.00076 -0.00161
K6 -0.00285 -0.00522 0.00496
K7 0.00028 0.00052 -0.00077
K8 -0.00038 -0.00005 -0.00007
K9 -0.00875 0.00626 -0.00021
K10 -0.00252 -0.00518 0.00979
K11 0.00243 -0.00625 -0.00155
K12 0.00164 0.00080 0.00454
Ca1 -0.01609 -0.02455 -0.01278
Ca2 -0.00117 0.00047 0.00022
Se1 0.00344 -0.00705 0.00593
Se2 -0.00128 0.00092 -0.00241
Se3 -0.00200 -0.00154 -0.00001
Se4 -0.00758 0.00189 -0.00066
Se5 0.16186 0.53938 -0.00749
Se6 -0.00476 -0.00962 -0.00227
Se7 -0.00148 -0.00146 -0.00081
Se8 0.00022 -0.00313 0.00230
Pb1 0.00009 0.00034 0.00036
Pb2 0.00002 -0.00264 -0.01056

Se5 moved by 0.00249 0.00284 0.01452; energy -106690.068780
O1 0.00041 -0.00130 -0.00435
O2 -0.00265 0.00183 -0.00864
O3 -0.13766 0.04367 0.19711
O4 -0.00158 0.00117 -0.00497
O5 0.00228 0.00089 -0.00690
O6 -0.00022 -0.00121 0.00039
O7 0.00339 -0.00086 -0.00324
O8 -0.00493 0.00062 -0.00438
O9 0.00494 0.00142 -0.00970
O10 -0.00132 0.00415 -0.00509
O11 -0.00178 0.00028 0.00422
O12 0.00019 -0.00030 -0.00257
O13 0.03102 0.09303 0.05468
O14 0.18277 -0.04868 0.24234
O15 0.00052 -0.00249 -0.01134
O16 -0.00116 0.00139 -0.00129
O17 -0.00609 -0.00840 0.00640
O18 -0.00021 -0.00011 -0.00385
O19 -0.00429 -0.00019 -0.00238
O20 -0.00091 0.00557 -0.00539
O21 0.00470 -0.00190 -0.00006
O22 0.00612 -0.00665 0.01110
O23 0.00169 -0.00150 -0.00750
O24 -0.00164 -0.00491 0.00254
F1 -0.00174 -0.00265 0.00079
F2 0.00022 0.00133 -0.00414
F3 0.00178 0.00228 -0.00431
F4 -0.00302 -0.00045 0.00515
K1 -0.00420 0.00753 -0.00427
K2 0.00045 0.00032 0.00400
K3 -0.00007 0.00055 0.00312
K4 0.00285 0.00284 0.01491
K5 -0.00006 0.00047 0.00255
K6 -0.00247 -0.00559 0.00220
K7 0.00039 -0.00056 0.00250
K8 -0.00027 0.00080 0.00157
K9 0.00432 -0.00275 -0.01143
K10 -0.00392 -0.00476 -0.00220
K11 -0.00147 0.00361 -0.00388
K12 0.00371 -0.00641 0.00043
Ca1 0.00796 0.01351 -0.00253
Ca2 -0.00124 -0.00237 0.00740
Se1 0.00620 -0.00303 0.00370
Se2 -0.00202 0.00045 0.01113
Se3 -0.00276 -0.00293 0.00783
Se4 -0.00646 -0.00192 0.01313
Se5 -0.08238 -0.09966 -0.53458
Se6 0.00366 0.01421 -0.01480
Se7 -0.00126 -0.00394 0.00774
Se8 -0.00096 0.00002 0.00695
Pb1 0.00006 -0.00230 0.00874
Pb2 0.00909 0.01593 0.04115

Se5 moved by -0.00249 -0.00284 -0.01452; energy -106690.068858
O1 0.00134 0.00043 0.00745
O2 0.00200 -0.00235 0.00692
O3 0.14939 -0.04346 -0.20619
O4 -0.00156 0.00035 0.00164
O5 0.00004 -0.00053 0.00580
O6 0.00110 -0.00085 -0.00024
O7 0.00043 0.00239 0.00532
O8 0.00178 0.00030 0.00185
O9 -0.00242 -0.00070 0.00699
O10 0.00105 -0.00320 0.00555
O11 0.00186 -0.00182 -0.00511
O12 0.00087 0.00018 0.00416
O13 -0.03113 -0.09183 -0.05412
O14 -0.16698 0.04538 -0.22209
O15 0.00103 0.00288 0.01205
O16 0.00077 -0.00013 0.00249
O17 0.00451 0.00707 -0.00566
O18 0.00042 0.00249 0.00174
O19 0.00398 0.00178 0.00359
O20 0.00215 -0.00265 0.00388
O21 -0.00453 0.00170 0.00094
O22 -0.00484 0.00530 -0.00959
O23 -0.00157 0.00196 0.00502
O24 -0.00095 0.00258 -0.00438
F1 0.00038 0.00260 0.00329
F2 -0.00088 -0.00035 0.00303
F3 0.00030 -0.00320 0.00423
F4 0.00411 0.00089 -0.00728
K1 0.00398 -0.00779 0.00421
K2 0.00013 -0.00027 -0.00349
K3 -0.00015 -0.00024 -0.00290
K4 -0.00362 -0.00277 -0.01561
K5 0.00040 -0.00074 -0.00396
K6 0.00252 0.00635 -0.00201
K7 0.00030 0.00131 -0.00386
K8 -0.00067 0.00005 -0.00207
K9 -0.00459 0.00116 0.01116
K10 0.00328 0.00389 0.00204
K11 0.00189 -0.00272 0.00396
K12 -0.00460 0.00723 0.00074
Ca1 -0.00691 -0.01178 0.00241
Ca2 -0.00136 0.00238 -0.00765
Se1 -0.00353 0.00469 0.00055
Se2 -0.00098 0.00094 -0.01298
Se3 -0.00063 0.00031 -0.00858
Se4 0.00453 -0.00144 -0.00992
Se5 0.05327 0.10201 0.52294
Se6 -0.00073 -0.01132 0.01531
Se7 -0.00084 -0.00074 -0.00738
Se8 0.00167 -0.00358 -0.00335
Pb1 -0.00026 0.00136 -0.00921
Pb2 -0.00575 -0.01546 -0.04162

Se6 moved by 0.01500 0.00003 0.00000; energy -106690.068824
O1 0.00063 -0.00032 0.00304
O2 -0.00010 -0.00044 -0.00022
O3 0.00188 -0.00134 -0.00079
O4 -0.00033 0.00037 0.00207
O5 0.00065 0.00019 -0.00063
O6 -0.00495 -0.00517 -0.00069
O7 0.00188 0.00035 0.00155
O8 -0.00236 0.00160 -0.00118
O9 0.00113 0.00052 -0.00118
O10 -0.00019 0.00034 -0.00005
O11 -0.00686 0.00192 0.00887
O12 0.00071 -0.00017 0.00038
O13 0.00216 -0.00153 0.00138
O14 0.00431 -0.00075 -0.00334
O15 0.00173 0.00082 0.00245
O16 -0.00540 0.00283 -0.00251
O17 0.14749 -0.03457 -0.11854
O18 -0.00131 0.00152 -0.00090
O19 0.00298 -0.00051 -0.00131
O20 -0.00083 0.00284 -0.00124
O21 -0.00406 0.00147 -0.00058
O22 0.19718 -0.10913 0.12933
O23 -0.00043 0.00094 -0.00150
O24 0.16345 0.16980 0.05052
F1 0.00049 0.00203 -0.00104
F2 -0.00036 0.00034 -0.00058
F3 0.00188 -0.00751 -0.00132
F4 -0.00577 0.00154 0.00057
K1 -0.00079 0.00393 -0.00713
K2 0.00026 -0.00008 0.00032
K3 0.00036 0.00028 0.00016
K4 -0.00033 -0.00034 -0.00024
K5 -0.00046 0.00001 -0.00071
K6 -0.00266 0.00237 0.00246
K7 0.00008 0.00092 -0.00026
K8 -0.00380 -0.00086 0.00598
K9 0.00257 -0.00814 -0.00273
K10 -0.00319 -0.00502 -0.00200
K11 0.02741 -0.00192 -0.00043
K12 0.00446 0.00936 0.00442
Ca1 0.00974 -0.01159 0.00648
Ca2 -0.00062 0.00118 -0.00023
Se1 0.00877 0.00557 -0.00588
Se2 -0.00109 0.00008 -0.00268
Se3 -0.00151 -0.00136 0.00013
Se4 -0.00098 -0.00126 0.00121
Se5 -0.00092 0.00563 0.00144
Se6 -0.54148 -0.03976 -0.05502
Se7 0.00094 -0.00640 0.00148
Se8 0.00498 -0.00461 0.00197
Pb1 -0.00024 -0.00096 -0.00119
Pb2 0.00290 0.02504 -0.01012

Se6 moved by -0.01500 -0.00003 0.00000; energy -106690.068748
O1 0.00111 -0.00054 0.00009
O2 -0.00054 -0.00010 -0.00148
O3 -0.00164 0.00192 -0.00002
O4 -0.00271 0.00112 -0.00524
O5 0.00166 0.00020 -0.00046
O6 0.00580 0.00304 0.00087
O7 0.00199 0.00120 0.00053
O8 -0.00079 -0.00068 -0.00129
O9 0.00135 0.00021 -0.00146
O10 -0.00008 0.00058 0.00055
O11 0.00684 -0.00341 -0.00964
O12 0.00038 0.00006 0.00123
O13 -0.00246 0.00349 -0.00218
O14 -0.00512 0.00054 0.00478
O15 -0.00017 -0.00040 -0.00164
O16 0.00501 -0.00158 0.00363
O17 -0.15382 0.03372 0.12831
O18 0.00149 0.00088 -0.00120
O19 -0.00323 0.00211 0.00252
O20 0.00207 0.00009 -0.00029
O21 0.00423 -0.00163 0.00133
O22 -0.20358 0.11486 -0.13871
O23 0.00054 -0.00046 -0.00095
O24 -0.16020 -0.16061 -0.04882
F1 -0.00188 -0.00211 0.00514
F2 -0.00030 0.00063 -0.00050
F3 0.00018 0.00655 0.00128
F4 0.00695 -0.00114 -0.00274
K1 0.00055 -0.00414 0.00701
K2 0.00032 0.00013 0.00017
K3 -0.00058 0.00003 0.00002
K4 -0.00038 0.00044 -0.00025
K5 0.00078 -0.00026 -0.00073
K6 0.00269 -0.00162 -0.00225
K7 0.00060 -0.00016 -0.00112
K8 0.00284 0.00171 -0.00649
K9 -0.00299 0.00651 0.00253
K10 0.00265 0.00424 0.00192
K11 -0.02711 0.00278 0.00057
K12 -0.00541 -0.00845 -0.00321
Ca1 -0.00868 0.01334 -0.00683
Ca2 -0.00196 -0.00117 -0.00006
Se1 -0.00603 -0.00389 0.01003
Se2 -0.00187 0.00130 0.00076
Se3 -0.00189 -0.00126 -0.00092
Se4 -0.00096 -0.00216 0.00189
Se5 0.00018 -0.00762 -0.00074
Se6 0.55105 0.02375 0.05379
Se7 -0.00307 0.00171 -0.00120
Se8 -0.00419 0.00098 0.00165
Pb1 0.00004 0.00001 0.00063
Pb2 0.00032 -0.02471 0.00916

Se6 moved by 0.00392 0.01448 0.00003; energy -106690.068491
O1 0.00081 -0.00069 0.00243
O2 0.00000 -0.00078 0.00020
O3 -0.00126 -0.00245 -0.00257
O4 -0.00144 0.00116 -0.00087
O5 0.00111 0.00037 -0.00035
O6 0.00177 0.00065 0.00151
O7 0.00151 -0.00029 0.00167
O8 -0.00195 0.00010 -0.00172
O9 0.00100 0.00024 -0.00095
O10 -0.00013 0.00030 0.00007
O11 0.00258 0.00391 -0.00169
O12 0.00046 0.00008 0.00104
O13 -0.00179 -0.01036 -0.00001
O14 -0.00519 -0.00588 -0.00413
O15 0.00091 0.00092 0.00288
O16 -0.00608 0.00384 -0.00367
O17 0.01879 0.05193 -0.00935
O18 -0.00071 0.00260 -0.00095
O19 0.00422 -0.00273 0.00531
O20 0.00225 -0.00053 0.00087
O21 0.00019 0.00002 0.00057
O22 -0.05155 0.10526 -0.05115
O23 -0.00105 0.00181 -0.00089
O24 0.20053 0.37364 0.09596
F1 0.00034 -0.00037 0.00333
F2 -0.00033 0.00035 -0.00022
F3 0.00127 -0.00420 -0.00231
F4 -0.00252 -0.00243 0.00051
K1 0.00339 0.00603 -0.00865
K2 0.00029 -0.00006 -0.00017
K3 -0.00010 0.00032 -0.00043
K4 -0.00038 0.00044 -0.00041
K5 0.00014 -0.00010 -0.00155
K6 0.00026 -0.00147 0.00236
K7 0.00067 0.00108 -0.00066
K8 -0.00253 -0.00206 0.00619
K9 -0.00598 0.00946 0.00369
K10 -0.00713 0.00748 0.00586
K11 0.00992 -0.00590 0.00116
K12 0.00592 0.01257 0.00508
Ca1 -0.00226 0.00528 -0.00511
Ca2 -0.00219 0.00129 0.00021
Se1 0.00086 -0.00086 0.00089
Se2 -0.00105 0.00074 -0.00284
Se3 -0.00153 -0.00152 -0.00045
Se4 -0.00052 -0.00067 0.00165
Se5 0.01078 0.00862 0.00967
Se6 -0.18184 -0.56487 -0.02749
Se7 -0.00783 -0.00405 -0.00490
Se8 0.00542 -0.00682 0.00184
Pb1 -0.00011 -0.00073 -0.00110
Pb2 0.01204 0.01935 -0.02039

Se6 moved by -0.00392 -0.01448 -0.00003; energy -106690.068597
O1 0.00093 -0.00018 0.00068
O2 -0.00065 0.00024 -0.00191
O3 0.00149 0.00302 0.00190
O4 -0.00165 0.00033 -0.00245
O5 0.00121 0.00000 -0.00077
O6 -0.00092 -0.00268 -0.00138
O7 0.00235 0.00184 0.00043
O8 -0.00120 0.00082 -0.00073
O9 0.00147 0.00049 -0.00168
O10 -0.00015 0.00065 0.00039
O11 -0.00247 -0.00544 0.00073
O12 0.00062 -0.00019 0.00055
O13 0.00162 0.01222 -0.00065
O14 0.00451 0.00571 0.00558
O15 0.00064 -0.00052 -0.00212
O16 0.00562 -0.00251 0.00482
O17 -0.01984 -0.05285 0.00998
O18 0.00092 -0.00016 -0.00115
O19 -0.00455 0.00424 -0.00419
O20 -0.00103 0.00343 -0.00242
O21 -0.00004 -0.00027 0.00025
O22 0.05219 -0.10673 0.05245
O23 0.00114 -0.00132 -0.00155
O24 -0.18161 -0.34911 -0.08788
F1 -0.00170 0.00033 0.00077
F2 -0.00033 0.00063 -0.00088
F3 0.00080 0.00320 0.00218
F4 0.00360 0.00296 -0.00264
K1 -0.00352 -0.00628 0.00836
K2 0.00028 0.00012 0.00066
K3 -0.00013 -0.00002 0.00063
K4 -0.00034 -0.00033 -0.00010
K5 0.00018 -0.00018 0.00012
K6 -0.00022 0.00227 -0.00213
K7 0.00002 -0.00032 -0.00070
K8 0.00157 0.00284 -0.00661
K9 0.00575 -0.01111 -0.00398
K10 0.00633 -0.00822 -0.00583
K11 -0.00936 0.00670 -0.00106
K12 -0.00669 -0.01158 -0.00380
Ca1 0.00320 -0.00380 0.00477
Ca2 -0.00041 -0.00129 -0.00044
Se1 0.00184 0.00247 0.00347
Se2 -0.00191 0.00064 0.00095
Se3 -0.00187 -0.00111 -0.00031
Se4 -0.00139 -0.00272 0.00143
Se5 -0.01178 -0.01057 -0.00930
Se6 0.16331 0.54075 0.01836
Se7 0.00584 -0.00055 0.00514
Se8 -0.00462 0.00314 0.00170
Pb1 -0.00009 -0.00019 0.00060
Pb2 -0.00897 -0.01873 0.01972

Se6 moved by 0.00249 0.00284 0.01452; energy -106690.068854
O1 0.00084 -0.00129 -0.00278
O2 -0.00209 0.00189 -0.00633
O3 -0.00246 -0.00335 0.00319
O4 -0.00422 0.00008 -0.01059
O5 0.00221 -0.00079 -0.00612
O6 -0.00367 -0.00185 -0.00429
O7 0.00183 0.00037 -0.00114
O8 -0.00433 0.00355 -0.00485
O9 0.00350 0.00101 -0.00664
O10 -0.00136 0.00336 -0.00506
O11 0.00480 -0.00164 -0.00135
O12 -0.00026 -0.00105 -0.00317
O13 0.00276 0.00351 0.00465
O14 0.00406 0.00021 0.01649
O15 0.00257 -0.00015 -0.00677
O16 -0.00140 0.00059 -0.00137
O17 -0.10862 0.04744 0.19541
O18 0.00147 0.00012 -0.00506
O19 -0.00400 0.00108 0.00519
O20 0.00087 0.00279 -0.00196
O21 0.00098 0.00058 0.00571
O22 0.14062 -0.08332 0.17671
O23 0.00114 -0.00117 -0.00794
O24 0.10508 0.17552 0.10331
F1 0.00024 0.00341 -0.00445
F2 0.00021 0.00099 -0.00384
F3 0.00132 0.00307 -0.00259
F4 -0.00557 0.00276 0.00529
K1 -0.00435 -0.00420 -0.00201
K2 0.00046 -0.00011 0.00301
K3 -0.00002 -0.00035 0.00384
K4 -0.00041 -0.00023 0.00220
K5 -0.00018 -0.00088 0.00296
K6 -0.00054 0.00483 0.01315
K7 0.00076 0.00018 0.00185
K8 0.00316 0.00336 0.01165
K9 -0.00298 0.00488 -0.00303
K10 -0.00470 0.00540 -0.00560
K11 0.00611 0.00012 -0.01092
K12 0.00374 0.00527 -0.00177
Ca1 0.01180 -0.01995 0.00864
Ca2 -0.00214 -0.00040 0.00669
Se1 0.00462 0.00263 0.01176
Se2 -0.00221 0.00058 0.00783
Se3 -0.00163 -0.00257 0.00710
Se4 -0.00120 -0.00125 0.00754
Se5 -0.00271 0.00555 -0.01275
Se6 -0.13937 -0.12524 -0.50771
Se7 0.00149 -0.00422 -0.00025
Se8 -0.00339 -0.00142 0.01003
Pb1 0.00020 0.00012 0.00996
Pb2 -0.00306 -0.02977 0.00615

Se6 moved by -0.00249 -0.00284 -0.01452; energy -106690.068832
O1 0.00091 0.00043 0.00590
O2 0.00145 -0.00242 0.00462
O3 0.00275 0.00397 -0.00400
O4 0.00114 0.00141 0.00733
O5 0.00011 0.00117 0.00503
O6 0.00455 -0.00025 0.00440
O7 0.00204 0.00118 0.00321
O8 0.00117 -0.00262 0.00236
O9 -0.00102 -0.00027 0.00398
O10 0.00109 -0.00243 0.00553
O11 -0.00475 0.00010 0.00038
O12 0.00133 0.00095 0.00479
O13 -0.00300 -0.00152 -0.00543
O14 -0.00473 -0.00020 -0.01506
O15 -0.00101 0.00059 0.00754
O16 0.00101 0.00066 0.00260
O17 0.09742 -0.04883 -0.18453
O18 -0.00122 0.00228 0.00292
O19 0.00373 0.00037 -0.00385
O20 0.00040 0.00010 0.00048
O21 -0.00080 -0.00081 -0.00488
O22 -0.15070 0.08970 -0.18456
O23 -0.00104 0.00165 0.00548
O24 -0.10302 -0.17082 -0.10557
F1 -0.00161 -0.00352 0.00856
F2 -0.00087 -0.00002 0.00275
F3 0.00073 -0.00408 0.00254
F4 0.00673 -0.00226 -0.00747
K1 0.00416 0.00396 0.00195
K2 0.00011 0.00016 -0.00252
K3 -0.00021 0.00067 -0.00364
K4 -0.00031 0.00034 -0.00269
K5 0.00052 0.00062 -0.00439
K6 0.00055 -0.00412 -0.01315
K7 -0.00007 0.00059 -0.00324
K8 -0.00400 -0.00247 -0.01193
K9 0.00262 -0.00645 0.00289
K10 0.00406 -0.00616 0.00543
K11 -0.00572 0.00073 0.01102
K12 -0.00463 -0.00438 0.00294
Ca1 -0.01084 0.02161 -0.00883
Ca2 -0.00046 0.00045 -0.00697
Se1 -0.00192 -0.00096 -0.00744
Se2 -0.00076 0.00079 -0.00972
Se3 -0.00177 -0.00005 -0.00788
Se4 -0.00073 -0.00218 -0.00441
Se5 0.00176 -0.00757 0.01340
Se6 0.15865 0.11373 0.50779
Se7 -0.00363 -0.00045 0.00037
Se8 0.00407 -0.00220 -0.00647
Pb1 -0.00039 -0.00106 -0.01048
Pb2 0.00616 0.02997 -0.00710

Se7 moved by 0.01500 0.00003 0.00000; energy -106690.068964
O1 -0.00387 -0.00407 0.00008
O2 0.00023 -0.00173 0.00113
O3 -0.00163 0.00103 -0.00020
O4 -0.00136 0.00073 -0.00102
O5 0.00108 0.00033 -0.00051
O6 0.00021 -0.00129 0.00019
O7 0.00193 0.00068 0.00098
O8 -0.00153 0.00041 -0.00142
O9 0.00087 0.00061 -0.00110
O10 -0.00058 0.00092 -0.00005
O11 0.00077 -0.00080 0.00073
O12 0.00053 0.00004 0.00082
O13 -0.00219 0.00081 0.00060
O14 -0.00787 0.00054 -0.00295
O15 -0.00466 0.00184 0.00536
O16 0.00079 -0.00059 -0.00024
O17 -0.00547 0.00208 -0.00120
O18 0.00006 0.00381 -0.00135
O19 0.21590 0.11724 0.11070
O20 0.07108 -0.07839 0.04044
O21 0.16276 -0.04197 -0.17469
O22 -0.00280 0.00224 -0.00088
O23 0.00071 0.00047 -0.00144
O24 -0.00086 -0.00016 -0.00082
F1 -0.00066 0.00001 0.00206
F2 -0.00029 0.00150 -0.00302
F3 -0.00371 -0.00060 0.00081
F4 0.00181 -0.00139 -0.00166
K1 -0.00017 -0.00006 0.00028
K2 -0.00090 0.00137 0.00177
K3 0.00021 0.00033 0.00013
K4 -0.00041 -0.00006 -0.00062
K5 -0.00018 0.00006 -0.00066
K6 0.00003 0.00049 0.00031
K7 -0.00067 0.00434 -0.00551
K8 -0.00008 -0.00449 -0.00214
K9 -0.00502 -0.00086 0.00364
K10 -0.00006 -0.00663 -0.00193
K11 0.00083 0.00624 -0.00316
K12 0.00149 0.00707 0.00265
Ca1 0.00058 0.00019 -0.00033
Ca2 0.00777 -0.00664 0.00679
Se1 0.00184 0.00098 0.00097
Se2 0.00463 0.00527 -0.00592
Se3 -0.00167 -0.00171 -0.00033
Se4 -0.00077 -0.00159 0.00156
Se5 0.00627 -0.00237 -0.00085
Se6 0.00349 -0.00620 0.00410
Se7 -0.51926 0.00589 0.02195
Se8 0.00027 -0.00127 0.00381
Pb1 0.00005 -0.00156 -0.00026
Pb2 0.08048 -0.00306 0.00236

Se7 moved by -0.01500 -0.00003 0.00000; energy -106690.068920
O1 0.00568 0.00326 0.00303
O2 -0.00089 0.00122 -0.00287
O3 0.00192 -0.00046 -0.00055
O4 -0.00171 0.00077 -0.00223
O5 0.00124 0.00004 -0.00059
O6 0.00068 -0.00077 -0.00003
O7 0.00194 0.00088 0.00111
O8 -0.00162 0.00050 -0.00104
O9 0.00161 0.00011 -0.00154
O10 0.00032 -0.00001 0.00055
O11 -0.00073 -0.00072 -0.00166
O12 0.00055 -0.00016 0.00079
O13 0.00195 0.00113 -0.00137
O14 0.00721 -0.00055 0.00445
O15 0.00622 -0.00144 -0.00469
O16 -0.00122 0.00184 0.00140
O17 0.00394 -0.00339 0.00191
O18 0.00017 -0.00144 -0.00075
O19 -0.23598 -0.12557 -0.12111
O20 -0.07106 0.08025 -0.04163
O21 -0.15611 0.04027 0.16295
O22 0.00407 -0.00355 0.00238
O23 -0.00063 -0.00002 -0.00104
O24 -0.00176 -0.00214 -0.00106
F1 -0.00073 -0.00009 0.00206
F2 -0.00037 -0.00055 0.00199
F3 0.00581 -0.00031 -0.00092
F4 -0.00067 0.00187 -0.00051
K1 -0.00004 -0.00019 -0.00040
K2 0.00149 -0.00136 -0.00132
K3 -0.00045 -0.00002 0.00006
K4 -0.00030 0.00017 0.00012
K5 0.00052 -0.00033 -0.00078
K6 0.00001 0.00026 -0.00015
K7 0.00142 -0.00362 0.00419
K8 -0.00087 0.00540 0.00166
K9 0.00468 -0.00071 -0.00390
K10 -0.00058 0.00579 0.00185
K11 -0.00041 -0.00540 0.00325
K12 -0.00242 -0.00625 -0.00147
Ca1 0.00042 0.00149 0.00005
Ca2 -0.01055 0.00668 -0.00709
Se1 0.00081 0.00064 0.00338
Se2 -0.00775 -0.00396 0.00419
Se3 -0.00173 -0.00089 -0.00045
Se4 -0.00116 -0.00183 0.00154
Se5 -0.00728 0.00040 0.00138
Se6 -0.00053 0.00908 -0.00349
Se7 0.53209 0.00197 0.00219
Se8 0.00057 -0.00230 -0.00019
Pb1 -0.00025 0.00065 -0.00027
Pb2 -0.07755 0.00339 -0.00343

Se7 moved by 0.00392 0.01448 0.00003; energy -106690.068863
O1 0.00564 0.00457 0.00357
O2 -0.00019 0.00086 -0.00051
O3 -0.00136 0.00116 0.00036
O4 -0.00100 0.00048 -0.00038
O5 0.00074 -0.00005 0.00027
O6 0.00033 -0.00135 0.00066
O7 0.00198 0.00110 0.00169
O8 -0.00117 0.00022 -0.00057
O9 0.00091 0.00036 -0.00043
O10 0.00073 -0.00261 0.00207
O11 -0.00017 -0.00067 0.00122
O12 0.00099 -0.00051 0.00129
O13 -0.00109 0.00199 0.00022
O14 -0.00471 -0.00005 -0.00167
O15 0.00452 0.00402 -0.00456
O16 -0.00272 -0.00522 -0.00137
O17 -0.00062 0.00270 -0.00131
O18 -0.00250 -0.00503 -0.00311
O19 0.15086 0.15062 0.09350
O20 -0.05058 0.27254 -0.11532
O21 0.00550 0.06489 0.00477
O22 0.00026 -0.00043 0.00080
O23 -0.00107 -0.00251 -0.00395
O24 0.00133 -0.00178 0.00069
F1 -0.00075 -0.00001 0.00270
F2 -0.00014 -0.00161 0.00393
F3 0.00249 -0.00258 -0.00136
F4 0.00056 -0.00107 -0.00212
K1 0.00004 -0.00002 -0.00039
K2 0.00065 -0.00393 0.00204
K3 -0.00029 0.00015 -0.00086
K4 -0.00039 -0.00005 -0.00085
K5 0.00034 -0.00011 -0.00186
K6 0.00005 0.00046 -0.00045
K7 0.00506 0.00659 -0.00674
K8 -0.00611 0.01039 0.00280
K9 -0.00186 -0.00195 0.00213
K10 -0.00428 0.00489 0.00473
K11 0.00360 0.00661 -0.00607
K12 0.00360 0.00677 0.00438
Ca1 0.00007 0.00097 -0.00075
Ca2 -0.00878 0.01059 -0.00704
Se1 0.00166 0.00104 0.00017
Se2 -0.00410 -0.00187 0.00145
Se3 -0.00210 0.00027 -0.00151
Se4 -0.00096 -0.00186 0.00034
Se5 0.00430 -0.00301 -0.00173
Se6 -0.00193 -0.00131 0.00025
Se7 -0.13291 -0.51379 0.01810
Se8 0.00580 0.00610 0.00650
Pb1 0.00040 0.00111 -0.00022
Pb2 0.02937 -0.00804 0.00449

Se7 moved by -0.00392 -0.01448 -0.00003; energy -106690.068852
O1 -0.00396 -0.00550 -0.00047
O2 -0.00044 -0.00143 -0.00118
O3 0.00167 -0.00059 -0.00117
O4 -0.00208 0.00102 -0.00291
O5 0.00158 0.00042 -0.00140
O6 0.00056 -0.00071 -0.00050
O7 0.00189 0.00045 0.00038
O8 -0.00198 0.00069 -0.00191
O9 0.00157 0.00039 -0.00224
O10 -0.00100 0.00357 -0.00163
O11 0.00023 -0.00084 -0.00217
O12 0.00009 0.00040 0.00029
O13 0.00083 -0.00010 -0.00100
O14 0.00409 0.00001 0.00307
O15 -0.00303 -0.00359 0.00543
O16 0.00232 0.00659 0.00253
O17 -0.00092 -0.00392 0.00198
O18 0.00267 0.00749 0.00094
O19 -0.16082 -0.15205 -0.09766
O20 0.05810 -0.28320 0.12481
O21 -0.00611 -0.06534 -0.00292
O22 0.00099 -0.00084 0.00068
O23 0.00122 0.00299 0.00140
O24 -0.00390 -0.00045 -0.00253
F1 -0.00063 -0.00008 0.00141
F2 -0.00053 0.00258 -0.00506
F3 -0.00041 0.00160 0.00129
F4 0.00058 0.00155 0.00000
K1 -0.00026 -0.00023 0.00028
K2 -0.00009 0.00398 -0.00158
K3 0.00007 0.00017 0.00106
K4 -0.00032 0.00016 0.00036
K5 -0.00002 -0.00015 0.00044
K6 -0.00002 0.00028 0.00063
K7 -0.00449 -0.00586 0.00554
K8 0.00508 -0.00948 -0.00326
K9 0.00151 0.00045 -0.00235
K10 0.00381 -0.00583 -0.00497
K11 -0.00315 -0.00580 0.00609
K12 -0.00465 -0.00598 -0.00330
Ca1 0.00095 0.00071 0.00048
Ca2 0.00640 -0.01062 0.00698
Se1 0.00099 0.00058 0.00422
Se2 0.00115 0.00332 -0.00336
Se3 -0.00131 -0.00292 0.00078
Se4 -0.00098 -0.00155 0.00280
Se5 -0.00530 0.00106 0.00240
Se6 0.00483 0.00407 0.00041
Se7 0.13533 0.52600 -0.02461
Se8 -0.00508 -0.00973 -0.00279
Pb1 -0.00058 -0.00207 -0.00023
Pb2 -0.02647 0.00837 -0.00553

Se7 moved by 0.00249 0.00284 0.01452; energy -106690.068830
O1 -0.00353 -0.00278 0.00105
O2 -0.00121 0.00010 -0.00377
O3 0.00121 -0.00024 -0.00400
O4 -0.00371 0.00086 -0.00821
O5 0.00212 -0.00017 -0.00385
O6 0.00042 -0.00104 -0.00241
O7 0.00155 -0.00003 -0.00190
O8 -0.00359 0.00184 -0.00622
O9 0.00298 0.00079 -0.00645
O10 -0.00138 0.00362 -0.00282
O11 0.00230 -0.00015 -0.00615
O12 -0.00020 -0.00024 -0.00125
O13 0.00013 -0.00046 -0.00226
O14 -0.00023 -0.00061 0.00023
O15 0.00825 0.00066 0.00598
O16 0.00033 -0.00122 0.00640
O17 -0.00095 0.00285 0.00238
O18 0.00071 0.00725 0.00017
O19 0.15321 0.11344 0.14342
O20 0.03958 -0.09889 0.11991
O21 -0.12999 0.06262 0.24559
O22 -0.00074 0.00216 -0.00144
O23 -0.00260 -0.00037 0.00022
O24 -0.00079 0.00125 0.00113
F1 -0.00026 -0.00004 -0.00066
F2 -0.00035 0.00306 -0.00533
F3 -0.00365 -0.00321 0.00570
F4 0.00072 -0.00090 -0.00253
K1 -0.00007 -0.00001 0.00193
K2 0.00097 0.00333 0.01102
K3 0.00002 -0.00002 0.00284
K4 -0.00029 0.00016 0.00237
K5 -0.00003 -0.00052 0.00216
K6 0.00002 0.00022 0.00272
K7 -0.00557 -0.00333 -0.00053
K8 -0.00388 0.00485 -0.00277
K9 0.00255 0.00219 0.01208
K10 -0.00161 0.00365 -0.00585
K11 -0.00070 -0.00482 0.00045
K12 0.00119 0.00568 -0.00192
Ca1 0.00050 0.00057 0.00469
Ca2 0.01402 -0.01155 0.00867
Se1 0.00111 0.00062 0.00989
Se2 -0.00007 0.00166 0.00239
Se3 -0.00172 -0.00214 0.00383
Se4 -0.00045 -0.00193 0.00869
Se5 -0.00197 0.00024 0.00754
Se6 0.00236 -0.00534 0.00135
Se7 -0.07914 -0.07779 -0.52663
Se8 0.00136 -0.00129 -0.00342
Pb1 -0.00024 -0.00147 0.00566
Pb2 0.01128 -0.00302 -0.02014

Se7 moved by -0.00249 -0.00284 -0.01452; energy -106690.068770
O1 0.00529 0.00198 0.00210
O2 0.00056 -0.00063 0.00205
O3 -0.00094 0.00084 0.00323
O4 0.00064 0.00063 0.00497
O5 0.00019 0.00054 0.00277
O6 0.00047 -0.00103 0.00257
O7 0.00232 0.00159 0.00399
O8 0.00045 -0.00093 0.00378
O9 -0.00051 -0.00007 0.00382
O10 0.00114 -0.00272 0.00334
O11 -0.00227 -0.00141 0.00524
O12 0.00129 0.00012 0.00287
O13 -0.00041 0.00242 0.00149
O14 -0.00041 0.00058 0.00111
O15 -0.00663 -0.00026 -0.00526
O16 -0.00070 0.00247 -0.00519
O17 -0.00058 -0.00411 -0.00178
O18 -0.00051 -0.00492 -0.00227
O19 -0.16496 -0.11712 -0.14586
O20 -0.03668 0.09606 -0.11940
O21 0.14239 -0.06447 -0.25651
O22 0.00197 -0.00345 0.00286
O23 0.00269 0.00082 -0.00264
O24 -0.00185 -0.00352 -0.00307
F1 -0.00112 -0.00003 0.00478
F2 -0.00032 -0.00207 0.00428
F3 0.00575 0.00224 -0.00579
F4 0.00044 0.00143 0.00035
K1 -0.00015 -0.00026 -0.00203
K2 -0.00038 -0.00325 -0.01035
K3 -0.00025 0.00032 -0.00266
K4 -0.00043 -0.00005 -0.00287
K5 0.00036 0.00025 -0.00360
K6 0.00001 0.00053 -0.00255
K7 0.00628 0.00408 -0.00088
K8 0.00295 -0.00401 0.00220
K9 -0.00301 -0.00379 -0.01260
K10 0.00104 -0.00454 0.00582
K11 0.00111 0.00569 -0.00027
K12 -0.00216 -0.00490 0.00315
Ca1 0.00051 0.00106 -0.00496
Ca2 -0.01668 0.01154 -0.00907
Se1 0.00155 0.00101 -0.00556
Se2 -0.00297 -0.00031 -0.00420
Se3 -0.00168 -0.00045 -0.00464
Se4 -0.00150 -0.00148 -0.00561
Se5 0.00110 -0.00224 -0.00691
Se6 0.00062 0.00824 -0.00054
Se7 0.07479 0.08592 0.54021
Se8 -0.00060 -0.00223 0.00695
Pb1 0.00004 0.00056 -0.00622
Pb2 -0.00826 0.00333 0.01934

Se8 moved by 0.01500 0.00003 0.00000; energy -106690.068765
O1 0.00080 -0.00202 0.00027
O2 -0.00284 0.00212 -0.00247
O3 -0.00011 0.00026 0.00030
O4 -0.00218 0.00111 -0.00011
O5 0.00378 0.00072 -0.00025
O6 0.00066 -0.00087 -0.00006
O7 0.00191 0.00053 0.00131
O8 -0.00142 0.00023 -0.00097
O9 0.00200 0.00141 -0.00068
O10 -0.00684 0.00367 -0.00423
O11 -0.00057 -0.00092 -0.00035
O12 0.00009 0.00093 0.00214
O13 0.00006 0.00089 0.00028
O14 -0.00011 0.00089 0.00276
O15 -0.00173 0.00214 -0.00054
O16 0.15910 -0.11217 0.12144
O17 -0.00234 0.00122 0.00656
O18 0.19234 0.16196 0.04636
O19 -0.00173 0.00078 0.00028
O20 0.00465 -0.00655 0.00217
O21 0.00064 -0.00207 0.00069
O22 0.00187 -0.00198 0.00243
O23 0.17285 -0.03709 -0.13648
O24 -0.00506 -0.00335 -0.00171
F1 -0.00063 -0.00002 0.00192
F2 0.00166 -0.00116 -0.00486
F3 -0.00580 -0.00158 0.00195
F4 0.00129 0.00125 -0.00282
K1 0.00033 -0.00022 0.00007
K2 0.00175 0.00545 -0.00196
K3 -0.00031 0.00006 0.00086
K4 -0.00038 0.00037 -0.00010
K5 0.00030 -0.00046 -0.00051
K6 0.00010 0.00029 -0.00030
K7 -0.00045 -0.00632 -0.00267
K8 0.02776 -0.00166 -0.00046
K9 -0.00006 -0.00110 -0.00024
K10 -0.00236 0.00266 -0.00702
K11 -0.00083 0.00245 0.00345
K12 0.00375 -0.00470 0.00385
Ca1 -0.00065 0.00102 0.00000
Ca2 0.00896 0.02210 0.00830
Se1 0.00069 0.00076 0.00177
Se2 0.00062 -0.00538 0.00211
Se3 0.00452 -0.00571 0.00101
Se4 -0.00055 -0.00136 0.00065
Se5 -0.00125 -0.00064 -0.00101
Se6 0.00605 0.00540 -0.00513
Se7 -0.00120 0.00340 0.00006
Se8 -0.54987 -0.01230 -0.02895
Pb1 -0.01393 -0.00739 -0.00421
Pb2 0.00469 -0.00702 -0.00493

Se8 moved by -0.01500 -0.00003 0.00000; energy -106690.068763
O1 0.00100 0.00121 0.00283
O2 0.00220 -0.00265 0.00074
O3 0.00036 0.00034 -0.00104
O4 -0.00090 0.00039 -0.00312
O5 -0.00144 -0.00035 -0.00086
O6 0.00024 -0.00120 0.00022
O7 0.00195 0.00102 0.00078
O8 -0.00172 0.00067 -0.00149
O9 0.00048 -0.00071 -0.00194
O10 0.00660 -0.00273 0.00465
O11 0.00061 -0.00060 -0.00058
O12 0.00093 -0.00102 -0.00050
O13 -0.00030 0.00107 -0.00105
O14 -0.00057 -0.00087 -0.00127
O15 0.00335 -0.00171 0.00127
O16 -0.16279 0.11945 -0.12806
O17 0.00084 -0.00246 -0.00583
O18 -0.18088 -0.14623 -0.04401
O19 0.00130 0.00074 0.00088
O20 -0.00339 0.00946 -0.00369
O21 -0.00048 0.00184 0.00013
O22 -0.00059 0.00067 -0.00093
O23 -0.17871 0.03908 0.14514
O24 0.00244 0.00104 -0.00013
F1 -0.00075 -0.00006 0.00219
F2 -0.00233 0.00215 0.00378
F3 0.00790 0.00061 -0.00204
F4 -0.00014 -0.00078 0.00063
K1 -0.00054 -0.00003 -0.00018
K2 -0.00115 -0.00542 0.00246
K3 0.00008 0.00025 -0.00066
K4 -0.00034 -0.00025 -0.00039
K5 0.00004 0.00018 -0.00091
K6 -0.00006 0.00046 0.00046
K7 0.00119 0.00714 0.00132
K8 -0.02886 0.00251 -0.00009
K9 -0.00031 -0.00046 0.00004
K10 0.00172 -0.00345 0.00688
K11 0.00127 -0.00160 -0.00333
K12 -0.00466 0.00560 -0.00271
Ca1 0.00164 0.00066 -0.00027
Ca2 -0.01159 -0.02207 -0.00852
Se1 0.00195 0.00086 0.00257
Se2 -0.00362 0.00673 -0.00393
Se3 -0.00786 0.00307 -0.00171
Se4 -0.00137 -0.00205 0.00244
Se5 0.00032 -0.00137 0.00157
Se6 -0.00309 -0.00253 0.00568
Se7 -0.00087 -0.00799 0.00021
Se8 0.54875 -0.01227 0.02494
Pb1 0.01367 0.00644 0.00349
Pb2 -0.00152 0.00727 0.00391

Se8 moved by 0.00392 0.01448 0.00003; energy -106690.068801
O1 0.00250 -0.00423 0.00297
O2 0.00063 -0.00201 0.00032
O3 -0.00004 0.00017 -0.00070
O4 -0.00194 0.00064 -0.00176
O5 0.00210 0.00120 -0.00049
O6 0.00039 -0.00092 0.00030
O7 0.00231 0.00077 0.00139
O8 -0.00136 0.00015 -0.00094
O9 0.00156 0.00253 -0.00140
O10 -0.00604 0.00284 -0.00499
O11 0.00011 -0.00052 -0.00023
O12 0.00007 0.00096 0.00324
O13 -0.00089 -0.00053 0.00039
O14 -0.00128 -0.00048 -0.00221
O15 0.00231 -0.00002 0.00055
O16 -0.06633 0.14363 -0.08629
O17 0.00293 0.00356 -0.00338
O18 0.20059 0.28386 0.06876
O19 0.00124 -0.00170 -0.00011
O20 0.00237 -0.00976 0.00202
O21 -0.00057 -0.00265 -0.00053
O22 0.00031 0.00023 0.00075
O23 0.01283 0.06480 0.00160
O24 0.00039 0.00139 0.00102
F1 -0.00074 -0.00008 0.00232
F2 -0.00009 -0.00183 -0.00433
F3 -0.00272 -0.00606 0.00168
F4 0.00101 -0.00013 0.00017
K1 -0.00019 0.00002 -0.00039
K2 0.00345 0.00491 -0.00411
K3 0.00020 0.00060 0.00009
K4 -0.00032 0.00004 -0.00065
K5 -0.00017 0.00021 -0.00054
K6 0.00001 0.00028 -0.00013
K7 -0.00599 0.00687 0.00341
K8 0.00790 -0.00515 0.00036
K9 -0.00031 -0.00047 0.00002
K10 0.00277 0.00525 -0.00933
K11 0.00061 -0.00131 0.00153
K12 -0.00269 0.00403 -0.00283
Ca1 0.00079 0.00092 -0.00123
Ca2 0.01021 0.02577 0.00858
Se1 0.00153 0.00049 0.00186
Se2 -0.00680 0.00274 -0.00528
Se3 0.00447 -0.00632 0.00100
Se4 -0.00145 -0.00141 0.00131
Se5 0.00107 -0.00005 0.00128
Se6 -0.00003 -0.00182 0.00060
Se7 -0.00062 0.00694 -0.00113
Se8 -0.15158 -0.52518 0.01325
Pb1 -0.00820 -0.00656 0.00353
Pb2 -0.00627 0.01343 0.00864

Se8 moved by -0.00392 -0.01448 -0.00003; energy -106690.068963
O1 -0.00083 0.00328 0.00009
O2 -0.00127 0.00144 -0.00205
O3 0.00029 0.00042 -0.00004
O4 -0.00114 0.00087 -0.00147
O5 0.00022 -0.00080 -0.00058
O6 0.00051 -0.00114 -0.00014
O7 0.00156 0.00077 0.00069
O8 -0.00178 0.00076 -0.00152
O9 0.00092 -0.00180 -0.00125
O10 0.00570 -0.00180 0.00540
O11 -0.00005 -0.00101 -0.00071
O12 0.00098 -0.00103 -0.00157
O13 0.00064 0.00248 -0.00113
O14 0.00059 0.00048 0.00367
O15 -0.00072 0.00037 0.00021
O16 0.06376 -0.14173 0.08520
O17 -0.00440 -0.00487 0.00401
O18 -0.18077 -0.26420 -0.06416
O19 -0.00147 0.00331 0.00136
O20 -0.00109 0.01250 -0.00347
O21 0.00069 0.00245 0.00142
O22 0.00092 -0.00150 0.00070
O23 -0.01179 -0.06404 -0.00475
O24 -0.00299 -0.00364 -0.00288
F1 -0.00065 0.00000 0.00179
F2 -0.00057 0.00280 0.00315
F3 0.00472 0.00510 -0.00173
F4 0.00015 0.00062 -0.00233
K1 -0.00002 -0.00028 0.00028
K2 -0.00289 -0.00483 0.00466
K3 -0.00042 -0.00030 0.00012
K4 -0.00040 0.00008 0.00015
K5 0.00050 -0.00049 -0.00087
K6 0.00002 0.00047 0.00029
K7 0.00650 -0.00602 -0.00469
K8 -0.00873 0.00595 -0.00084
K9 -0.00007 -0.00108 -0.00025
K10 -0.00331 -0.00607 0.00902
K11 -0.00016 0.00218 -0.00140
K12 0.00174 -0.00317 0.00396
Ca1 0.00021 0.00074 0.00096
Ca2 -0.01246 -0.02547 -0.00862
Se1 0.00112 0.00114 0.00249
Se2 0.00387 -0.00123 0.00340
Se3 -0.00776 0.00359 -0.00182
Se4 -0.00047 -0.00199 0.00179
Se5 -0.00196 -0.00195 -0.00073
Se6 0.00296 0.00461 0.00003
Se7 -0.00150 -0.01162 0.00121
Se8 0.13367 0.50328 -0.01320
Pb1 0.00788 0.00549 -0.00420
Pb2 0.00952 -0.01306 -0.00968

Se8 moved by 0.00249 0.00284 0.01452; energy -106690.068681
O1 0.00082 0.00047 0.00662
O2 0.00014 0.00079 0.00058
O3 0.00214 0.00003 -0.00453
O4 -0.00479 -0.00089 -0.01547
O5 -0.00011 -0.00080 -0.00476
O6 -0.00081 -0.00285 -0.00356
O7 0.00268 0.00121 -0.00155
O8 -0.00399 0.00305 -0.00683
O9 0.00429 0.00422 -0.00878
O10 0.00018 -0.00226 0.00082
O11 0.00242 -0.00170 -0.00825
O12 0.00248 -0.00083 -0.00089
O13 -0.00003 0.00152 -0.00282
O14 -0.00241 0.00104 -0.00176
O15 0.00023 0.00224 0.00941
O16 0.12744 -0.11165 0.20170
O17 0.00410 -0.00519 -0.00031
O18 0.10830 0.13680 0.08800
O19 -0.00026 0.00105 0.00176
O20 0.00383 -0.00527 0.00717
O21 -0.00159 -0.00258 0.00267
O22 -0.00137 0.00110 -0.00477
O23 -0.13595 0.05510 0.22306
O24 -0.00406 -0.00194 -0.00381
F1 -0.00022 -0.00009 -0.00110
F2 -0.00086 -0.00208 -0.00032
F3 -0.00399 -0.00201 0.00610
F4 0.00134 0.00202 -0.00677
K1 -0.00015 -0.00032 0.00343
K2 -0.00149 -0.00481 0.00022
K3 0.00031 0.00069 0.00172
K4 -0.00007 -0.00063 0.00229
K5 -0.00040 0.00069 0.00126
K6 -0.00025 0.00072 0.00360
K7 -0.00224 0.00495 -0.00734
K8 0.00672 0.00003 -0.01053
K9 -0.00040 -0.00113 0.00258
K10 -0.00624 -0.00557 0.00030
K11 0.00185 0.00424 0.01248
K12 0.00486 -0.00694 0.00447
Ca1 0.00057 -0.00086 0.00771
Ca2 0.00381 0.01344 -0.00508
Se1 0.00426 0.00146 0.01352
Se2 0.00061 -0.00464 -0.00922
Se3 -0.00480 0.00094 0.00340
Se4 -0.00271 -0.00307 0.01080
Se5 -0.00102 -0.00107 0.00567
Se6 0.00188 0.00128 0.00795
Se7 0.00095 0.00427 -0.00640
Se8 -0.10828 -0.08910 -0.54463
Pb1 0.00455 0.00436 0.03528
Pb2 -0.00229 0.01060 -0.00511

Se8 moved by -0.00249 -0.00284 -0.01452; energy -106690.068641
O1 0.00094 -0.00139 -0.00349
O2 -0.00072 -0.00142 -0.00223
O3 -0.00188 0.00056 0.00378
O4 0.00171 0.00237 0.01214
O5 0.00237 0.00120 0.00370
O6 0.00170 0.00076 0.00372
O7 0.00120 0.00035 0.00365
O8 0.00085 -0.00214 0.00437
O9 -0.00180 -0.00345 0.00612
O10 -0.00044 0.00318 -0.00028
O11 -0.00237 0.00018 0.00733
O12 -0.00133 0.00074 0.00250
O13 -0.00022 0.00044 0.00204
O14 0.00173 -0.00103 0.00322
O15 0.00135 -0.00187 -0.00868
O16 -0.13773 0.12287 -0.21091
O17 -0.00564 0.00395 0.00091
O18 -0.10335 -0.12933 -0.09054
O19 -0.00009 0.00055 -0.00058
O20 -0.00260 0.00827 -0.00873
O21 0.00176 0.00239 -0.00190
O22 0.00261 -0.00240 0.00625
O23 0.12438 -0.05345 -0.21450
O24 0.00145 -0.00039 0.00192
F1 -0.00117 0.00000 0.00522
F2 0.00018 0.00301 -0.00075
F3 0.00609 0.00113 -0.00621
F4 -0.00019 -0.00157 0.00459
K1 -0.00006 0.00007 -0.00354
K2 0.00206 0.00485 0.00025
K3 -0.00053 -0.00037 -0.00154
K4 -0.00064 0.00074 -0.00281
K5 0.00072 -0.00094 -0.00270
K6 0.00028 0.00003 -0.00343
K7 0.00290 -0.00416 0.00593
K8 -0.00770 0.00083 0.01007
K9 0.00003 -0.00044 -0.00278
K10 0.00567 0.00477 -0.00036
K11 -0.00146 -0.00341 -0.01253
K12 -0.00580 0.00783 -0.00327
Ca1 0.00043 0.00254 -0.00799
Ca2 -0.00637 -0.01345 0.00473
Se1 -0.00157 0.00017 -0.00915
Se2 -0.00366 0.00617 0.00730
Se3 0.00136 -0.00362 -0.00430
Se4 0.00076 -0.00035 -0.00768
Se5 0.00010 -0.00095 -0.00509
Se6 0.00111 0.00160 -0.00735
Se7 -0.00304 -0.00898 0.00672
Se8 0.12571 0.06923 0.54785
Pb1 -0.00465 -0.00526 -0.03526
Pb2 0.00553 -0.01038 0.00422

Pb1 moved by 0.01500 0.00003 0.00000; energy -106690.072265
O1 0.00231 0.00283 0.00283
O2 -0.00248 0.00298 -0.00158
O3 -0.00046 0.00032 -0.00043
O4 0.00562 -0.00473 -0.01729
O5 -0.02737 0.00284 0.01592
O6 0.00065 -0.00171 -0.00050
O7 0.00260 -0.00058 0.00008
O8 0.00041 -0.00177 0.00078
O9 0.01206 0.00890 -0.00591
O10 -0.01460 0.00467 -0.00254
O11 0.00061 -0.00081 -0.00301
O12 0.00176 -0.01936 -0.01618
O13 -0.00002 0.00107 -0.00038
O14 -0.00045 0.00018 0.00071
O15 -0.00195 0.00229 0.00329
O16 0.00031 0.00210 -0.00296
O17 -0.00039 -0.00093 -0.00007
O18 0.00613 0.00591 0.00344
O19 -0.00015 0.00081 0.00075
O20 0.00115 0.00109 -0.00022
O21 0.00014 -0.00021 0.00047
O22 0.00053 -0.00064 0.00065
O23 0.01486 -0.00006 -0.00504
O24 -0.00135 -0.00124 -0.00115
F1 -0.00109 0.00048 0.00225
F2 0.00359 -0.00557 0.00176
F3 0.00043 -0.00025 0.00046
F4 0.00056 0.00015 -0.00122
K1 -0.00012 0.00021 -0.00006
K2 0.00206 0.00486 0.00151
K3 0.00200 0.00384 0.00135
K4 0.00125 -0.00359 0.00272
K5 -0.00085 -0.00691 -0.00297
K6 0.00173 0.00002 -0.00203
K7 0.00087 -0.00304 0.00177
K8 0.00090 0.00057 -0.00040
K9 -0.00026 -0.00105 -0.00024
K10 -0.00048 -0.00057 -0.00004
K11 0.00033 0.00063 0.00060
K12 -0.00025 0.00014 0.00086
Ca1 0.00056 0.00171 0.00002
Ca2 0.00062 0.00295 -0.00620
Se1 0.00338 0.00186 0.00925
Se2 0.00159 -0.00821 -0.00368
Se3 0.07701 0.00646 -0.00543
Se4 0.00061 0.00888 -0.00576
Se5 -0.00053 -0.00119 0.00050
Se6 0.00133 0.00145 0.00065
Se7 -0.00088 -0.00186 -0.00015
Se8 -0.01347 -0.00640 0.00992
Pb1 -0.08183 -0.00005 0.02420
Pb2 0.00103 0.00056 -0.00132

Pb1 moved by -0.01500 -0.00003 0.00000; energy -106690.072250
O1 -0.00054 -0.00371 0.00029
O2 0.00186 -0.00353 -0.00011
O3 0.00071 0.00028 -0.00034
O4 -0.00839 0.00620 0.01412
O5 0.02975 -0.00246 -0.01681
O6 0.00034 -0.00029 0.00067
O7 0.00115 0.00207 0.00200
O8 -0.00355 0.00267 -0.00317
O9 -0.00963 -0.00821 0.00342
O10 0.01437 -0.00389 0.00317
O11 -0.00057 -0.00073 0.00219
O12 -0.00434 0.02004 0.01857
O13 -0.00022 0.00089 -0.00039
O14 -0.00023 -0.00018 0.00075
O15 0.00353 -0.00188 -0.00252
O16 -0.00068 -0.00082 0.00413
O17 -0.00114 -0.00036 0.00075
O18 -0.00587 -0.00350 -0.00560
O19 -0.00016 0.00077 0.00046
O20 0.00010 0.00181 -0.00129
O21 0.00001 0.00000 0.00036
O22 0.00072 -0.00065 0.00082
O23 -0.01516 0.00036 0.00208
O24 -0.00126 -0.00105 -0.00071
F1 -0.00029 -0.00058 0.00184
F2 -0.00416 0.00657 -0.00288
F3 0.00164 -0.00071 -0.00050
F4 0.00059 0.00032 -0.00094
K1 -0.00008 -0.00048 -0.00005
K2 -0.00145 -0.00487 -0.00102
K3 -0.00228 -0.00343 -0.00111
K4 -0.00201 0.00363 -0.00316
K5 0.00129 0.00668 0.00157
K6 -0.00166 0.00075 0.00231
K7 -0.00011 0.00383 -0.00319
K8 -0.00183 0.00026 -0.00015
K9 -0.00011 -0.00050 0.00003
K10 -0.00012 -0.00027 -0.00007
K11 0.00010 0.00021 -0.00051
K12 -0.00067 0.00072 0.00031
Ca1 0.00041 -0.00003 -0.00029
Ca2 -0.00338 -0.00287 0.00588
Se1 -0.00101 -0.00022 -0.00508
Se2 -0.00459 0.00960 0.00177
Se3 -0.08033 -0.00899 0.00443
Se4 -0.00225 -0.01231 0.00866
Se5 -0.00039 -0.00082 0.00008
Se6 0.00161 0.00139 -0.00001
Se7 -0.00118 -0.00281 0.00037
Se8 0.01415 0.00285 -0.00617
Pb1 0.08516 -0.00148 -0.02533
Pb2 0.00213 -0.00021 0.00033

Pb1 moved by 0.00392 0.01448 0.00003; energy -106690.072098
O1 -0.00086 -0.00710 -0.00040
O2 0.00224 -0.00530 -0.00134
O3 -0.00185 0.00155 0.00182
O4 -0.00822 0.01356 -0.00281
O5 -0.00408 0.00679 0.00133
O6 -0.00204 -0.00637 -0.00233
O7 -0.00703 -0.01133 0.00127
O8 0.00303 -0.00626 0.01082
O9 -0.00005 0.04245 -0.00330
O10 -0.00647 0.00342 0.00055
O11 0.00222 -0.00057 -0.00735
O12 -0.00338 0.00920 0.00081
O13 0.00020 0.00085 0.00052
O14 -0.00017 0.00020 0.00141
O15 0.00249 -0.00271 -0.00259
O16 0.00034 0.00237 -0.00205
O17 -0.00036 -0.00055 -0.00022
O18 0.00421 0.00887 0.00302
O19 0.00065 0.00060 0.00091
O20 0.00155 -0.00167 0.00206
O21 -0.00033 -0.00034 0.00106
O22 0.00063 -0.00104 0.00045
O23 0.00712 0.00536 -0.00532
O24 -0.00122 -0.00131 -0.00112
F1 0.00034 -0.00248 0.00075
F2 -0.00323 -0.00285 0.00499
F3 0.00019 -0.00072 0.00198
F4 0.00043 -0.00057 -0.00045
K1 0.00012 0.00198 -0.00045
K2 0.00506 0.00870 0.00347
K3 0.00443 0.00959 0.00313
K4 -0.00378 0.00007 -0.00230
K5 -0.00787 0.01277 0.00618
K6 -0.00008 -0.00140 0.00082
K7 -0.00331 0.00175 -0.00470
K8 0.00012 -0.00056 -0.00044
K9 -0.00033 -0.00198 -0.00133
K10 -0.00045 -0.00041 -0.00061
K11 0.00049 0.00067 0.00084
K12 -0.00030 0.00041 0.00018
Ca1 -0.00011 0.00629 -0.00114
Ca2 0.00816 0.00572 -0.01466
Se1 0.00978 0.00180 0.01803
Se2 -0.00744 0.01343 0.00687
Se3 0.01565 -0.00688 -0.00288
Se4 0.02335 0.01330 -0.03659
Se5 -0.00015 -0.00195 -0.00133
Se6 0.00096 0.00128 0.00113
Se7 -0.00207 -0.00032 -0.00115
Se8 -0.00991 -0.00719 0.01080
Pb1 -0.02051 -0.10200 0.01129
Pb2 0.00179 0.00091 0.00032

Pb1 moved by -0.00392 -0.01448 -0.00003; energy -106690.072095
O1 0.00253 0.00619 0.00353
O2 -0.00286 0.00472 -0.00033
O3 0.00213 -0.00097 -0.00260
O4 0.00519 -0.01207 -0.00015
O5 0.00631 -0.00641 -0.00243
O6 0.00299 0.00439 0.00249
O7 0.01085 0.01287 0.00080
O8 -0.00621 0.00723 -0.01334
O9 0.00185 -0.04535 0.00248
O10 0.00610 -0.00233 -0.00017
O11 -0.00218 -0.00096 0.00648
O12 0.00441 -0.00950 0.00069
O13 -0.00045 0.00110 -0.00130
O14 -0.00052 -0.00020 0.00003
O15 -0.00093 0.00311 0.00338
O16 -0.00075 -0.00109 0.00320
O17 -0.00117 -0.00074 0.00089
O18 -0.00399 -0.00644 -0.00522
O19 -0.00095 0.00099 0.00031
O20 -0.00029 0.00456 -0.00353
O21 0.00048 0.00013 -0.00023
O22 0.00062 -0.00024 0.00102
O23 -0.00712 -0.00502 0.00263
O24 -0.00139 -0.00098 -0.00075
F1 -0.00172 0.00241 0.00333
F2 0.00257 0.00453 -0.00615
F3 0.00186 -0.00021 -0.00203
F4 0.00072 0.00104 -0.00174
K1 -0.00034 -0.00226 0.00035
K2 -0.00456 -0.00866 -0.00304
K3 -0.00456 -0.00925 -0.00287
K4 0.00308 0.00008 0.00182
K5 0.00804 -0.01297 -0.00749
K6 0.00012 0.00215 -0.00067
K7 0.00396 -0.00105 0.00331
K8 -0.00105 0.00141 -0.00005
K9 -0.00004 0.00043 0.00113
K10 -0.00015 -0.00044 0.00051
K11 -0.00006 0.00018 -0.00074
K12 -0.00062 0.00044 0.00101
Ca1 0.00111 -0.00466 0.00090
Ca2 -0.01061 -0.00578 0.01418
Se1 -0.00724 -0.00020 -0.01378
Se2 0.00462 -0.01214 -0.00892
Se3 -0.01883 0.00432 0.00232
Se4 -0.02541 -0.01697 0.04005
Se5 -0.00075 -0.00006 0.00193
Se6 0.00197 0.00156 -0.00047
Se7 0.00000 -0.00433 0.00136
Se8 0.01065 0.00367 -0.00708
Pb1 0.02124 0.10433 -0.01378
Pb2 0.00137 -0.00056 -0.00130

Pb1 moved by 0.00249 0.00284 0.01452; energy -106690.072140
O1 0.00161 -0.00333 0.00309
O2 0.00366 -0.00650 0.00709
O3 0.00205 0.00084 -0.00517
O4 -0.01862 0.01689 0.02080
O5 -0.00692 0.00394 0.01968
O6 -0.00766 -0.01304 -0.00595
O7 0.00334 0.00355 0.00367
O8 -0.00199 0.00209 -0.00079
O9 -0.00090 -0.00690 0.01703
O10 0.00343 -0.00563 0.01122
O11 0.00610 -0.00179 -0.01578
O12 -0.01506 0.00421 0.01517
O13 -0.00072 0.00070 -0.00342
O14 -0.00378 0.00057 -0.00833
O15 0.00106 -0.00262 -0.00048
O16 -0.00422 0.00586 -0.01267
O17 0.00331 -0.00076 -0.00810
O18 0.00488 0.00358 -0.00756
O19 -0.00091 0.00003 -0.00249
O20 0.00023 0.00412 -0.00345
O21 0.00148 -0.00083 -0.00452
O22 -0.00258 0.00155 -0.00580
O23 0.00555 -0.00416 -0.01366
O24 -0.00145 -0.00216 -0.00513
F1 -0.00058 -0.00105 0.00209
F2 0.00089 0.00623 0.00655
F3 0.00152 0.00082 -0.00155
F4 0.00091 -0.00012 -0.00557
K1 -0.00121 0.00192 0.00294
K2 0.00268 0.00431 -0.00410
K3 0.00259 0.00328 -0.00545
K4 0.00236 -0.00368 -0.00100
K5 -0.00442 0.00750 -0.00665
K6 -0.00279 0.00037 0.00159
K7 0.00353 -0.00426 -0.00025
K8 0.00048 0.00066 0.00171
K9 -0.00070 -0.00194 0.00388
K10 -0.00111 -0.00133 0.00438
K11 0.00089 0.00111 0.00591
K12 0.00019 -0.00059 0.00453
Ca1 0.00339 0.00297 0.00649
Ca2 -0.00753 -0.00747 -0.00112
Se1 0.02030 0.00683 0.04363
Se2 -0.00653 0.01238 -0.00566
Se3 0.01346 0.00275 -0.02265
Se4 -0.00541 -0.01529 0.00472
Se5 0.00156 -0.00239 0.00883
Se6 0.00046 0.00076 0.01100
Se7 -0.00122 -0.00192 0.00579
Se8 -0.00696 0.00137 0.03907
Pb1 0.01057 -0.01481 -0.10158
Pb2 0.00075 0.00138 0.00802

Pb1 moved by -0.00249 -0.00284 -0.01452; energy -106690.072164
O1 0.00012 0.00246 -0.00003
O2 -0.00431 0.00598 -0.00884
O3 -0.00181 -0.00023 0.00445
O4 0.01510 -0.01401 -0.02056
O5 0.00947 -0.00359 -0.02051
O6 0.00853 0.01087 0.00609
O7 0.00044 -0.00205 -0.00154
O8 -0.00110 -0.00123 -0.00154
O9 0.00323 0.00748 -0.01955
O10 -0.00373 0.00664 -0.01092
O11 -0.00601 0.00023 0.01491
O12 0.01601 -0.00443 -0.01385
O13 0.00047 0.00125 0.00267
O14 0.00310 -0.00057 0.00981
O15 0.00054 0.00302 0.00117
O16 0.00388 -0.00466 0.01396
O17 -0.00486 -0.00050 0.00881
O18 -0.00477 -0.00125 0.00538
O19 0.00060 0.00157 0.00370
O20 0.00101 -0.00119 0.00190
O21 -0.00133 0.00064 0.00534
O22 0.00383 -0.00285 0.00729
O23 -0.00589 0.00450 0.01071
O24 -0.00115 -0.00013 0.00327
F1 -0.00081 0.00096 0.00205
F2 -0.00155 -0.00523 -0.00777
F3 0.00054 -0.00177 0.00145
F4 0.00024 0.00057 0.00342
K1 0.00100 -0.00216 -0.00307
K2 -0.00212 -0.00430 0.00467
K3 -0.00280 -0.00296 0.00560
K4 -0.00307 0.00377 0.00046
K5 0.00474 -0.00777 0.00513
K6 0.00280 0.00037 -0.00145
K7 -0.00287 0.00507 -0.00106
K8 -0.00142 0.00018 -0.00220
K9 0.00033 0.00038 -0.00410
K10 0.00052 0.00051 -0.00451
K11 -0.00046 -0.00027 -0.00583
K12 -0.00112 0.00147 -0.00336
Ca1 -0.00238 -0.00125 -0.00680
Ca2 0.00498 0.00755 0.00104
Se1 -0.01764 -0.00501 -0.03876
Se2 0.00355 -0.01104 0.00386
Se3 -0.01673 -0.00527 0.02216
Se4 0.00359 0.01182 -0.00197
Se5 -0.00246 0.00037 -0.00830
Se6 0.00246 0.00208 -0.01037
Se7 -0.00085 -0.00279 -0.00554
Se8 0.00773 -0.00507 -0.03620
Pb1 -0.01000 0.01296 0.09824
Pb2 0.00243 -0.00107 -0.00897

Pb2 moved by 0.01500 0.00003 0.00000; energy -106690.072276
O1 0.00683 0.00423 0.00606
O2 0.00020 0.00119 -0.00436
O3 0.00076 0.00027 -0.00300
O4 -0.00165 0.00092 -0.00166
O5 0.00123 0.00009 -0.00051
O6 0.00054 -0.00094 0.00008
O7 0.00190 0.00068 0.00081
O8 -0.00167 0.00046 -0.00131
O9 0.00161 0.00008 -0.00174
O10 0.00037 0.00012 0.00075
O11 -0.00056 -0.00075 -0.00051
O12 0.00054 -0.00002 0.00095
O13 0.00000 0.00023 -0.00097
O14 0.00656 -0.00548 -0.01478
O15 0.01569 -0.00004 -0.00314
O16 -0.00238 0.00388 -0.00012
O17 0.01002 0.00766 -0.00431
O18 0.00153 0.00450 0.00019
O19 0.00433 -0.01883 -0.01777
O20 -0.01370 0.00575 -0.00357
O21 -0.02861 0.00248 0.01711
O22 0.00260 -0.00286 0.00265
O23 -0.00268 0.00232 0.00168
O24 -0.00049 -0.00244 -0.00188
F1 -0.00071 -0.00012 0.00191
F2 -0.00093 0.00073 -0.00009
F3 0.00487 -0.00639 0.00226
F4 0.00017 0.00078 -0.00086
K1 -0.00013 0.00022 -0.00005
K2 0.00163 0.00020 0.00016
K3 -0.00029 0.00000 0.00012
K4 -0.00024 0.00027 0.00031
K5 0.00037 -0.00042 -0.00044
K6 -0.00006 0.00010 -0.00004
K7 0.00078 -0.00299 0.00174
K8 0.00127 0.00532 0.00104
K9 0.00152 -0.00116 -0.00233
K10 0.00183 0.00320 0.00116
K11 0.00188 -0.00317 0.00297
K12 -0.00150 -0.00646 -0.00168
Ca1 0.00059 0.00169 0.00003
Ca2 0.00075 0.00285 -0.00605
Se1 0.00126 0.00063 0.00239
Se2 -0.01526 -0.00391 0.00696
Se3 -0.00156 -0.00085 -0.00063
Se4 -0.00111 -0.00168 0.00189
Se5 0.00173 0.00002 0.00754
Se6 0.00263 0.01201 -0.00668
Se7 0.07793 0.00516 -0.00472
Se8 0.00349 -0.01077 -0.00099
Pb1 -0.00065 -0.00010 -0.00108
Pb2 -0.08322 0.00138 0.02448

Pb2 moved by -0.01500 -0.00003 0.00000; energy -106690.072246
O1 -0.00514 -0.00510 -0.00290
O2 -0.00085 -0.00175 0.00267
O3 -0.00048 0.00034 0.00213
O4 -0.00143 0.00057 -0.00162
O5 0.00109 0.00029 -0.00062
O6 0.00035 -0.00113 0.00007
O7 0.00198 0.00087 0.00126
O8 -0.00148 0.00045 -0.00116
O9 0.00087 0.00066 -0.00093
O10 -0.00065 0.00084 -0.00029
O11 0.00062 -0.00079 -0.00042
O12 0.00054 -0.00009 0.00065
O13 -0.00034 0.00165 0.00018
O14 -0.00755 0.00551 0.01612
O15 -0.01372 0.00061 0.00438
O16 0.00198 -0.00260 0.00130
O17 -0.01149 -0.00890 0.00482
O18 -0.00135 -0.00210 -0.00232
O19 -0.00099 0.01966 0.01817
O20 0.01491 -0.00267 0.00189
O21 0.02867 -0.00269 -0.01653
O22 -0.00136 0.00158 -0.00126
O23 0.00279 -0.00185 -0.00417
O24 -0.00199 0.00021 0.00001
F1 -0.00067 0.00004 0.00219
F2 0.00026 0.00026 -0.00104
F3 -0.00289 0.00542 -0.00231
F4 0.00098 -0.00029 -0.00129
K1 -0.00009 -0.00047 -0.00005
K2 -0.00106 -0.00013 0.00038
K3 0.00007 0.00031 0.00008
K4 -0.00047 -0.00016 -0.00079
K5 -0.00005 0.00015 -0.00098
K6 0.00009 0.00065 0.00022
K7 -0.00015 0.00372 -0.00307
K8 -0.00225 -0.00441 -0.00153
K9 -0.00192 -0.00041 0.00203
K10 -0.00238 -0.00414 -0.00131
K11 -0.00141 0.00408 -0.00293
K12 0.00046 0.00729 0.00285
Ca1 0.00044 -0.00003 -0.00028
Ca2 -0.00317 -0.00289 0.00585
Se1 0.00140 0.00100 0.00197
Se2 0.01234 0.00526 -0.00901
Se3 -0.00185 -0.00177 -0.00012
Se4 -0.00084 -0.00173 0.00124
Se5 -0.00235 -0.00205 -0.00677
Se6 -0.00001 -0.00914 0.00756
Se7 -0.08007 -0.00993 0.00520
Se8 -0.00273 0.00720 0.00460
Pb1 0.00045 -0.00085 0.00060
Pb2 0.08291 -0.00046 -0.02479

Pb2 moved by 0.00392 0.01448 0.00003; energy -106690.072100
O1 0.00490 0.00713 0.00569
O2 0.00026 0.00143 -0.00338
O3 0.00235 0.00055 -0.00739
O4 -0.00136 0.00095 -0.00094
O5 0.00077 -0.00003 0.00008
O6 0.00076 -0.00117 0.00098
O7 0.00203 0.00061 0.00085
O8 -0.00157 0.00006 -0.00152
O9 0.00164 0.00047 -0.00189
O10 0.00077 -0.00262 0.00297
O11 -0.00199 0.00050 0.00176
O12 0.00133 -0.00025 0.00109
O13 -0.00276 -0.00448 -0.00284
O14 -0.00718 0.01318 -0.00053
O15 0.00777 0.00535 -0.00346
O16 0.00235 -0.00431 0.00006
O17 -0.00165 0.04473 -0.00342
O18 -0.00150 -0.00539 -0.00306
O19 -0.00405 0.00990 0.00052
O20 -0.00562 0.00422 -0.00044
O21 -0.00515 0.00648 0.00252
O22 0.00528 -0.00744 0.01282
O23 0.00176 -0.00265 -0.00426
O24 -0.01017 -0.01331 -0.00073
F1 -0.00084 -0.00085 0.00271
F2 -0.00115 0.00023 0.00143
F3 -0.00185 -0.00454 0.00558
F4 0.00160 -0.00222 -0.00236
K1 0.00013 0.00202 -0.00045
K2 0.00086 -0.00095 0.00007
K3 -0.00026 0.00018 -0.00047
K4 -0.00008 0.00030 0.00054
K5 0.00032 -0.00014 -0.00112
K6 -0.00013 -0.00084 -0.00115
K7 -0.00318 0.00178 -0.00463
K8 0.00438 0.00907 0.00307
K9 -0.00029 -0.00257 0.00063
K10 0.00414 0.00903 0.00294
K11 -0.00322 0.00041 -0.00202
K12 -0.00840 0.01328 0.00731
Ca1 -0.00011 0.00634 -0.00116
Ca2 0.00799 0.00579 -0.01428
Se1 0.00164 -0.00013 0.00054
Se2 -0.01166 -0.00473 0.00770
Se3 -0.00275 0.00060 -0.00160
Se4 -0.00148 -0.00185 0.00237
Se5 0.00826 -0.00024 0.01646
Se6 0.02583 0.01690 -0.03804
Se7 0.01640 -0.00775 -0.00252
Se8 -0.00584 0.01102 0.00983
Pb1 0.00013 0.00025 0.00059
Pb2 -0.01942 -0.10428 0.01256

Pb2 moved by -0.00392 -0.01448 -0.00003; energy -106690.072099
O1 -0.00318 -0.00803 -0.00250
O2 -0.00088 -0.00199 0.00171
O3 -0.00207 0.00005 0.00656
O4 -0.00171 0.00054 -0.00232
O5 0.00155 0.00041 -0.00121
O6 0.00013 -0.00090 -0.00081
O7 0.00184 0.00094 0.00123
O8 -0.00158 0.00085 -0.00095
O9 0.00083 0.00027 -0.00076
O10 -0.00105 0.00358 -0.00254
O11 0.00202 -0.00201 -0.00268
O12 -0.00026 0.00014 0.00051
O13 0.00246 0.00635 0.00206
O14 0.00645 -0.01319 0.00164
O15 -0.00610 -0.00482 0.00444
O16 -0.00275 0.00561 0.00109
O17 0.00078 -0.04240 0.00226
O18 0.00178 0.00783 0.00091
O19 0.00378 -0.00814 0.00080
O20 0.00697 -0.00145 -0.00099
O21 0.00539 -0.00669 -0.00170
O22 -0.00399 0.00610 -0.01131
O23 -0.00165 0.00313 0.00176
O24 0.00762 0.01102 -0.00113
F1 -0.00055 0.00077 0.00141
F2 0.00050 0.00073 -0.00254
F3 0.00392 0.00290 -0.00559
F4 -0.00046 0.00267 0.00022
K1 -0.00034 -0.00226 0.00033
K2 -0.00029 0.00099 0.00042
K3 0.00004 0.00014 0.00066
K4 -0.00063 -0.00020 -0.00103
K5 0.00001 -0.00012 -0.00031
K6 0.00016 0.00158 0.00131
K7 0.00391 -0.00096 0.00328
K8 -0.00523 -0.00822 -0.00350
K9 -0.00009 0.00101 -0.00080
K10 -0.00484 -0.00990 -0.00311
K11 0.00364 0.00039 0.00212
K12 0.00764 -0.01248 -0.00624
Ca1 0.00111 -0.00463 0.00087
Ca2 -0.01073 -0.00570 0.01424
Se1 0.00101 0.00175 0.00381
Se2 0.00868 0.00606 -0.00972
Se3 -0.00065 -0.00325 0.00087
Se4 -0.00046 -0.00157 0.00075
Se5 -0.00906 -0.00175 -0.01576
Se6 -0.02278 -0.01380 0.03836
Se7 -0.01868 0.00302 0.00255
Se8 0.00641 -0.01451 -0.00608
Pb1 -0.00032 -0.00121 -0.00108
Pb2 0.02169 0.10137 -0.01154

Pb2 moved by 0.00249 0.00284 0.01452; energy -106690.072151
O1 0.00570 0.00198 -0.00486
O2 -0.00431 0.00504 -0.01415
O3 0.00617 -0.00065 -0.01571
O4 -0.00497 0.00127 -0.01068
O5 0.00257 -0.00056 -0.00549
O6 -0.00013 -0.00128 -0.00298
O7 0.00178 -0.00024 -0.00317
O8 -0.00477 0.00267 -0.00778
O9 0.00532 0.00020 -0.00978
O10 -0.00054 0.00310 -0.00245
O11 0.00196 -0.00024 -0.00529
O12 -0.00019 -0.00082 -0.00226
O13 -0.00828 -0.01089 -0.00649
O14 -0.01679 0.01518 0.02000
O15 0.00656 -0.00405 -0.01168
O16 0.00385 -0.00562 0.00857
O17 -0.00271 -0.00779 0.01857
O18 0.00083 -0.00176 0.00051
O19 -0.01606 0.00515 0.01529
O20 0.00403 -0.00478 0.01028
O21 -0.00789 0.00362 0.02063
O22 0.00014 0.00099 0.00106
O23 0.00034 -0.00263 -0.00210
O24 0.00018 0.00163 0.00164
F1 -0.00036 -0.00039 -0.00245
F2 0.00016 0.00179 -0.00204
F3 0.00228 0.00532 0.00714
F4 0.00069 -0.00077 -0.00108
K1 -0.00121 0.00193 0.00297
K2 0.00124 0.00028 0.00220
K3 -0.00094 -0.00078 0.00456
K4 0.00032 0.00075 0.00561
K5 0.00083 -0.00114 0.00323
K6 -0.00049 -0.00078 0.00407
K7 0.00349 -0.00426 -0.00027
K8 0.00196 0.00475 -0.00463
K9 -0.00296 -0.00080 0.00144
K10 0.00239 0.00273 -0.00556
K11 0.00292 -0.00327 -0.00068
K12 -0.00502 0.00802 -0.00537
Ca1 0.00336 0.00295 0.00653
Ca2 -0.00756 -0.00748 -0.00131
Se1 0.00333 -0.00051 0.01073
Se2 -0.00889 0.00388 0.03677
Se3 -0.00191 -0.00085 0.00529
Se4 -0.00196 -0.00235 0.01225
Se5 0.01848 0.00448 0.04142
Se6 -0.00297 -0.01194 0.00387
Se7 0.01422 0.00173 -0.02215
Se8 -0.00478 0.01006 -0.00296
Pb1 -0.00092 0.00074 0.00823
Pb2 0.01148 -0.01360 -0.09957

Pb2 moved by -0.00249 -0.00284 -0.01452; energy -106690.072142
O1 -0.00385 -0.00279 0.00804
O2 0.00362 -0.00552 0.01233
O3 -0.00595 0.00128 0.01488
O4 0.00189 0.00022 0.00738
O5 -0.00025 0.00092 0.00439
O6 0.00103 -0.00079 0.00311
O7 0.00208 0.00179 0.00523
O8 0.00162 -0.00174 0.00529
O9 -0.00282 0.00051 0.00710
O10 0.00028 -0.00217 0.00295
O11 -0.00188 -0.00130 0.00430
O12 0.00127 0.00071 0.00386
O13 0.00805 0.01293 0.00573
O14 0.01653 -0.01660 -0.02208
O15 -0.00455 0.00458 0.01290
O16 -0.00422 0.00686 -0.00735
O17 0.00132 0.00667 -0.01803
O18 -0.00061 0.00416 -0.00257
O19 0.01588 -0.00346 -0.01379
O20 -0.00275 0.00761 -0.01163
O21 0.00780 -0.00381 -0.02009
O22 0.00105 -0.00223 0.00027
O23 -0.00026 0.00310 -0.00030
O24 -0.00269 -0.00386 -0.00356
F1 -0.00102 0.00032 0.00653
F2 -0.00083 -0.00081 0.00097
F3 -0.00022 -0.00630 -0.00709
F4 0.00046 0.00126 -0.00113
K1 0.00100 -0.00221 -0.00306
K2 -0.00065 -0.00022 -0.00171
K3 0.00071 0.00107 -0.00434
K4 -0.00103 -0.00064 -0.00608
K5 -0.00049 0.00086 -0.00464
K6 0.00053 0.00154 -0.00388
K7 -0.00278 0.00496 -0.00116
K8 -0.00288 -0.00386 0.00405
K9 0.00262 -0.00075 -0.00160
K10 -0.00300 -0.00358 0.00550
K11 -0.00249 0.00414 0.00083
K12 0.00411 -0.00715 0.00665
Ca1 -0.00237 -0.00133 -0.00674
Ca2 0.00493 0.00743 0.00086
Se1 -0.00069 0.00215 -0.00632
Se2 0.00586 -0.00238 -0.03794
Se3 -0.00149 -0.00174 -0.00608
Se4 0.00002 -0.00107 -0.00909
Se5 -0.01940 -0.00668 -0.04136
Se6 0.00578 0.01483 -0.00284
Se7 -0.01641 -0.00651 0.02210
Se8 0.00550 -0.01359 0.00647
Pb1 0.00072 -0.00165 -0.00876
Pb2 -0.00905 0.01489 0.10149
```

The force constants are Φ(iα, jβ) = −ΔF(jβ)/Δu(iα), with the forces at rest taken off. In the first cell the force on O1 changes by -0.26988 eV/Å along its shift, so its spring that way is 0.26988/0.015 = 17.992 eV/Å² from this one sense. The two senses are averaged, and symmetry supplies the other atoms.

An exact Φ is symmetric, and each row sums to zero over the atoms, since moving the whole crystal costs nothing. The raw one is asymmetric by 0.001 eV/Å² in root mean square and 0.02 at most, and its sums miss zero by up to 0.0032. Both faults were taken out. That repair, weighted by the masses and applied to a mode's eigenvector, measures the mode's noise, which is taken as no less than the root-mean-square asymmetry divided by the mode's mean mass, weighted by the squared displacements. For the lowest mode its size is 0.000182 eV/Å²/amu, which is worth 521.47 × √0.000182 = 7.0 cm⁻¹. A mode whose frequency is under its own noise can't be told from zero.

Each site's own block of Φ gives the springs that hold it when all other atoms stand still, and the frequencies at which it would rattle alone:

| Site | Atoms | Principal springs (eV/Å²) | Lone frequencies (cm⁻¹) |
| --- | --- | --- | --- |
| O1 | 1 | 3.68 4.04 30.97 | 250 262 726 |
| O2 | 1 | 3.58 4.20 33.02 | 247 267 749 |
| O3 | 1 | 4.07 4.53 30.58 | 263 278 721 |
| O4 | 1 | 3.90 6.24 29.26 | 258 326 705 |
| O5 | 1 | 3.88 4.28 29.68 | 257 270 710 |
| O6 | 1 | 3.56 4.92 31.89 | 246 289 736 |
| O7 | 1 | 3.48 3.98 34.44 | 243 260 765 |
| O8 | 1 | 3.90 4.14 31.78 | 258 265 735 |
| O9 | 1 | 4.02 7.01 24.41 | 261 345 644 |
| O10 | 1 | 3.17 4.94 33.28 | 232 290 752 |
| O11 | 1 | 4.06 4.54 30.55 | 263 278 721 |
| O12 | 1 | 3.70 6.26 28.79 | 251 326 700 |
| O13 | 1 | 3.55 4.89 31.97 | 246 288 737 |
| O14 | 1 | 3.87 6.27 29.24 | 256 326 705 |
| O15 | 1 | 3.71 4.65 27.68 | 251 281 686 |
| O16 | 1 | 3.59 4.20 33.12 | 247 267 750 |
| O17 | 1 | 4.02 6.99 24.42 | 261 345 644 |
| O18 | 1 | 3.67 4.04 31.08 | 250 262 727 |
| O19 | 1 | 3.73 6.26 28.80 | 252 326 700 |
| O20 | 1 | 3.20 4.95 33.16 | 233 290 751 |
| O21 | 1 | 3.87 4.30 29.60 | 256 270 709 |
| O22 | 1 | 3.90 4.13 31.74 | 257 265 735 |
| O23 | 1 | 3.72 4.67 27.62 | 252 282 685 |
| O24 | 1 | 3.50 3.99 34.28 | 244 260 763 |
| F1 | 1 | 1.54 2.52 8.37 | 149 190 346 |
| F2 | 1 | 1.63 2.29 7.31 | 153 181 324 |
| F3 | 1 | 1.62 2.27 7.35 | 152 180 324 |
| F4 | 1 | 1.54 2.51 8.38 | 149 189 346 |
| K1 | 1 | 1.29 1.89 2.56 | 95 115 133 |
| K2 | 1 | 1.44 2.44 2.98 | 100 130 144 |
| K3 | 1 | 1.26 1.46 2.31 | 94 101 127 |
| K4 | 1 | 2.13 2.53 3.17 | 122 133 148 |
| K5 | 1 | 3.50 5.11 6.15 | 156 188 207 |
| K6 | 1 | 1.57 2.52 3.06 | 104 132 146 |
| K7 | 1 | 1.01 1.65 3.31 | 84 107 152 |
| K8 | 1 | 1.43 2.45 2.95 | 100 131 143 |
| K9 | 1 | 1.55 2.54 3.05 | 104 133 146 |
| K10 | 1 | 1.30 1.43 2.30 | 95 100 126 |
| K11 | 1 | 2.11 2.59 3.16 | 121 134 148 |
| K12 | 1 | 3.46 5.12 6.11 | 155 189 206 |
| Ca1 | 1 | 8.62 9.63 12.30 | 242 256 289 |
| Ca2 | 1 | 8.72 9.99 11.19 | 243 260 276 |
| Se1 | 1 | 34.50 35.81 38.26 | 345 351 363 |
| Se2 | 1 | 34.40 35.99 39.28 | 344 352 368 |
| Se3 | 1 | 34.43 35.62 38.19 | 344 350 363 |
| Se4 | 1 | 31.42 36.39 40.60 | 329 354 374 |
| Se5 | 1 | 34.45 35.85 38.30 | 344 351 363 |
| Se6 | 1 | 31.45 36.36 40.48 | 329 354 373 |
| Se7 | 1 | 34.48 35.56 38.10 | 345 350 362 |
| Se8 | 1 | 34.39 36.00 39.38 | 344 352 368 |
| Pb1 | 1 | 4.52 7.08 8.36 | 77 96 105 |
| Pb2 | 1 | 4.52 7.07 8.35 | 77 96 105 |

### The modes

Dividing Φ by the square roots of the two masses gives the dynamical matrix, whose eigenvalues are the squared frequencies. Three are the crystal's rigid translations, which leaves 153 optical modes. The matrix was first split by the point group's representations, so that each mode has a label however close two frequencies lie. By symmetry the optical modes are 153A, allowed in both Raman and infrared spectra.

For the highest mode the eigenvalue is 2.6395 eV/Å²/amu, and 521.47 × √2.6395 = 847.2 cm⁻¹. These are transverse frequencies, without the field of a long polar wave. The number of atoms that take part is the inverse of the sum of the squares of their shares of the kinetic energy.

| Mode | cm⁻¹ | THz | Symmetry | Allowed in | Atoms taking part | Kinetic energy and motion |
| --- | --- | --- | --- | --- | --- | --- |
| 1 | 12.3 | 0.37 | A | Raman and infrared | 29.1 | O 44%, K 27%, Se 22% |
| 2 | 23.7 | 0.71 | A | Raman and infrared | 24.6 | O 44%, Se 23%, K 22% |
| 3 | 45.8 | 1.37 | A | Raman and infrared | 9.1 | Pb 44%, Se 21%, O 18% |
| 4 | 49.5 | 1.48 | A | Raman and infrared | 22.1 | K 36%, O 31%, Se 20% |
| 5 | 49.9 | 1.50 | A | Raman and infrared | 13.2 | K 37%, O 23%, Pb 21% |
| 6 | 50.8 | 1.52 | A | Raman and infrared | 8.4 | Pb 46%, O 31% |
| 7 | 54.1 | 1.62 | A | Raman and infrared | 8.0 | Pb 48%, O 24%, Se 17% |
| 8 | 56.0 | 1.68 | A | Raman and infrared | 23.2 | O 52%, K 25% |
| 9 | 57.6 | 1.73 | A | Raman and infrared | 15.1 | K 31%, Pb 29%, O 19% |
| 10 | 61.0 | 1.83 | A | Raman and infrared | 9.3 | Pb 42%, O 24%, K 18% |
| 11 | 62.4 | 1.87 | A | Raman and infrared | 13.1 | K 38%, Pb 30%, O 20% |
| 12 | 67.0 | 2.01 | A | Raman and infrared | 17.6 | K 51%, O 27% |
| 13 | 68.0 | 2.04 | A | Raman and infrared | 20.3 | Se 37%, O 27%, K 26%; shifts SeO₃ groups |
| 14 | 72.1 | 2.16 | A | Raman and infrared | 31.2 | O 47%, Se 22%, K 19% |
| 15 | 72.9 | 2.19 | A | Raman and infrared | 14.2 | K 56%, O 27% |
| 16 | 76.0 | 2.28 | A | Raman and infrared | 22.0 | K 36%, O 34%, Se 25% |
| 17 | 76.7 | 2.30 | A | Raman and infrared | 19.7 | K 26%, Se 24%, Pb 24% |
| 18 | 77.6 | 2.33 | A | Raman and infrared | 16.9 | K 38%, O 29%, Se 17% |
| 19 | 78.5 | 2.35 | A | Raman and infrared | 13.2 | K 53%, O 26%, Se 19% |
| 20 | 80.4 | 2.41 | A | Raman and infrared | 13.9 | K 51%, Se 20%, O 19% |
| 21 | 80.7 | 2.42 | A | Raman and infrared | 21.2 | K 34%, O 30%, Se 28% |
| 22 | 81.5 | 2.44 | A | Raman and infrared | 26.1 | O 30%, K 29%, Se 28% |
| 23 | 84.9 | 2.54 | A | Raman and infrared | 20.3 | Se 36%, O 29%, K 27%; shifts SeO₃ groups |
| 24 | 86.7 | 2.60 | A | Raman and infrared | 25.0 | K 44%, O 24%, Se 24% |
| 25 | 88.7 | 2.66 | A | Raman and infrared | 14.5 | K 49%, O 24%, Se 22% |
| 26 | 89.4 | 2.68 | A | Raman and infrared | 25.3 | Se 36%, O 31%, K 29% |
| 27 | 91.5 | 2.74 | A | Raman and infrared | 26.7 | O 37%, Se 31%, K 29% |
| 28 | 94.7 | 2.84 | A | Raman and infrared | 10.3 | K 58%, Se 23%, O 15% |
| 29 | 95.1 | 2.85 | A | Raman and infrared | 25.5 | K 34%, O 28%, Se 27% |
| 30 | 95.7 | 2.87 | A | Raman and infrared | 19.4 | O 42%, K 40% |
| 31 | 95.8 | 2.87 | A | Raman and infrared | 27.2 | K 37%, O 28%, Se 28% |
| 32 | 97.7 | 2.93 | A | Raman and infrared | 24.4 | K 38%, O 30%, Se 27% |
| 33 | 98.2 | 2.94 | A | Raman and infrared | 23.8 | K 43%, O 29%, Se 21% |
| 34 | 98.9 | 2.97 | A | Raman and infrared | 27.8 | O 34%, K 31%, Se 21% |
| 35 | 101.2 | 3.03 | A | Raman and infrared | 30.1 | O 50%, Se 22%, K 19% |
| 36 | 102.8 | 3.08 | A | Raman and infrared | 28.9 | K 33%, O 33%, Se 17% |
| 37 | 105.3 | 3.16 | A | Raman and infrared | 23.5 | K 42%, O 36% |
| 38 | 106.9 | 3.20 | A | Raman and infrared | 30.1 | K 38%, O 33%, Se 20% |
| 39 | 108.0 | 3.24 | A | Raman and infrared | 25.6 | O 37%, K 32%, Se 21% |
| 40 | 108.8 | 3.26 | A | Raman and infrared | 16.6 | K 53%, Se 21%, O 20% |
| 41 | 111.8 | 3.35 | A | Raman and infrared | 20.0 | K 58%, O 30% |
| 42 | 112.5 | 3.37 | A | Raman and infrared | 22.6 | K 38%, O 30%, Se 26% |
| 43 | 114.2 | 3.42 | A | Raman and infrared | 25.8 | O 40%, K 34% |
| 44 | 114.3 | 3.43 | A | Raman and infrared | 13.5 | K 56%, Se 19% |
| 45 | 116.4 | 3.49 | A | Raman and infrared | 28.6 | K 33%, O 31%, Se 23% |
| 46 | 118.3 | 3.55 | A | Raman and infrared | 14.2 | K 41%, O 25%, Se 20% |
| 47 | 120.7 | 3.62 | A | Raman and infrared | 23.5 | K 40%, O 33%, Se 20% |
| 48 | 121.1 | 3.63 | A | Raman and infrared | 25.1 | K 43%, O 26%, Se 25% |
| 49 | 122.6 | 3.67 | A | Raman and infrared | 30.4 | K 46%, O 27%, Se 18% |
| 50 | 123.3 | 3.70 | A | Raman and infrared | 11.5 | K 51%, Se 27%, O 18% |
| 51 | 124.8 | 3.74 | A | Raman and infrared | 17.4 | O 43%, K 31%, Se 19% |
| 52 | 128.1 | 3.84 | A | Raman and infrared | 21.3 | K 42%, O 31%, Se 17% |
| 53 | 128.7 | 3.86 | A | Raman and infrared | 23.6 | O 52%, K 31% |
| 54 | 129.3 | 3.88 | A | Raman and infrared | 27.9 | O 42%, K 33% |
| 55 | 129.7 | 3.89 | A | Raman and infrared | 12.7 | K 60%, O 25% |
| 56 | 130.1 | 3.90 | A | Raman and infrared | 19.8 | K 50%, O 30% |
| 57 | 132.0 | 3.96 | A | Raman and infrared | 12.2 | K 55%, O 18% |
| 58 | 135.4 | 4.06 | A | Raman and infrared | 17.9 | K 51%, O 28%, Se 15% |
| 59 | 136.1 | 4.08 | A | Raman and infrared | 24.4 | O 40%, K 28% |
| 60 | 137.5 | 4.12 | A | Raman and infrared | 10.3 | K 51%, F 30% |
| 61 | 138.4 | 4.15 | A | Raman and infrared | 20.2 | K 46%, O 32% |
| 62 | 141.6 | 4.25 | A | Raman and infrared | 19.5 | K 60% |
| 63 | 143.5 | 4.30 | A | Raman and infrared | 28.9 | K 41%, O 32%, Se 21% |
| 64 | 143.7 | 4.31 | A | Raman and infrared | 13.9 | K 61%, O 20% |
| 65 | 144.8 | 4.34 | A | Raman and infrared | 22.0 | K 53%, O 22% |
| 66 | 146.6 | 4.40 | A | Raman and infrared | 9.7 | K 53%, O 22%, Se 17% |
| 67 | 147.5 | 4.42 | A | Raman and infrared | 14.2 | K 59%, O 23% |
| 68 | 147.9 | 4.44 | A | Raman and infrared | 21.1 | K 43%, O 34% |
| 69 | 150.8 | 4.52 | A | Raman and infrared | 25.1 | O 41%, K 38%, Se 15% |
| 70 | 151.7 | 4.55 | A | Raman and infrared | 20.1 | K 51%, O 28% |
| 71 | 152.5 | 4.57 | A | Raman and infrared | 23.8 | O 45%, K 36% |
| 72 | 155.6 | 4.66 | A | Raman and infrared | 17.2 | O 46%, K 30% |
| 73 | 159.3 | 4.78 | A | Raman and infrared | 22.6 | O 32%, F 28%, K 25% |
| 74 | 159.7 | 4.79 | A | Raman and infrared | 14.1 | K 44%, O 31% |
| 75 | 163.0 | 4.89 | A | Raman and infrared | 20.0 | O 38%, Se 32%, F 16% |
| 76 | 163.3 | 4.90 | A | Raman and infrared | 29.1 | O 36%, K 31%, F 19% |
| 77 | 164.6 | 4.94 | A | Raman and infrared | 25.6 | O 39%, Se 24%, F 21% |
| 78 | 166.4 | 4.99 | A | Raman and infrared | 20.7 | O 38%, K 33%, F 16% |
| 79 | 168.9 | 5.06 | A | Raman and infrared | 9.1 | F 47%, O 24%, K 18% |
| 80 | 171.1 | 5.13 | A | Raman and infrared | 28.6 | O 52%, F 24% |
| 81 | 174.2 | 5.22 | A | Raman and infrared | 23.0 | O 39%, K 24%, Se 24% |
| 82 | 175.4 | 5.26 | A | Raman and infrared | 9.8 | O 40%, K 38% |
| 83 | 178.3 | 5.35 | A | Raman and infrared | 19.4 | O 41%, Se 26%, F 21% |
| 84 | 179.3 | 5.38 | A | Raman and infrared | 18.8 | O 42%, F 27%, K 17% |
| 85 | 179.8 | 5.39 | A | Raman and infrared | 19.7 | O 43%, K 27%, F 16% |
| 86 | 185.0 | 5.55 | A | Raman and infrared | 7.8 | K 57%, O 26% |
| 87 | 190.0 | 5.70 | A | Raman and infrared | 10.9 | K 38%, F 35%, O 20% |
| 88 | 192.1 | 5.76 | A | Raman and infrared | 10.5 | F 35%, K 33%, O 22% |
| 89 | 198.9 | 5.96 | A | Raman and infrared | 5.9 | F 60%, O 20% |
| 90 | 202.6 | 6.07 | A | Raman and infrared | 14.5 | O 54%, K 27% |
| 91 | 206.0 | 6.17 | A | Raman and infrared | 12.6 | F 31%, Ca 27%, O 22% |
| 92 | 208.9 | 6.26 | A | Raman and infrared | 14.5 | O 42%, F 28%, K 16% |
| 93 | 216.6 | 6.49 | A | Raman and infrared | 16.2 | O 33%, K 30%, F 15% |
| 94 | 219.9 | 6.59 | A | Raman and infrared | 15.0 | O 53%, K 20%, F 19% |
| 95 | 232.8 | 6.98 | A | Raman and infrared | 13.4 | O 38%, K 32% |
| 96 | 233.6 | 7.00 | A | Raman and infrared | 9.2 | O 46%, K 41% |
| 97 | 246.6 | 7.39 | A | Raman and infrared | 6.5 | K 45%, Ca 37% |
| 98 | 255.7 | 7.67 | A | Raman and infrared | 3.2 | Ca 68%, O 20% |
| 99 | 267.0 | 8.00 | A | Raman and infrared | 3.0 | Ca 71%, O 17% |
| 100 | 267.8 | 8.03 | A | Raman and infrared | 3.2 | Ca 69%, O 19% |
| 101 | 275.2 | 8.25 | A | Raman and infrared | 3.5 | Ca 62%, O 21% |
| 102 | 339.3 | 10.17 | A | Raman and infrared | 2.5 | F 89% |
| 103 | 341.1 | 10.23 | A | Raman and infrared | 7.8 | O 88%; bends SeO₃ groups |
| 104 | 343.6 | 10.30 | A | Raman and infrared | 8.5 | O 85%; bends SeO₃ groups |
| 105 | 352.9 | 10.58 | A | Raman and infrared | 11.9 | O 78%; bends SeO₃ groups |
| 106 | 354.3 | 10.62 | A | Raman and infrared | 17.1 | O 69%, F 19%; bends SeO₃ groups |
| 107 | 355.2 | 10.65 | A | Raman and infrared | 7.9 | O 86%; bends SeO₃ groups |
| 108 | 357.0 | 10.70 | A | Raman and infrared | 9.7 | O 82%; bends SeO₃ groups |
| 109 | 360.0 | 10.79 | A | Raman and infrared | 19.7 | O 82%; bends SeO₃ groups |
| 110 | 360.1 | 10.80 | A | Raman and infrared | 18.4 | O 80%; bends SeO₃ groups |
| 111 | 363.3 | 10.89 | A | Raman and infrared | 18.7 | O 77%; bends SeO₃ groups |
| 112 | 365.1 | 10.95 | A | Raman and infrared | 10.0 | O 67%, F 18%; bends SeO₃ groups |
| 113 | 365.6 | 10.96 | A | Raman and infrared | 10.6 | O 62%, F 21%; bends SeO₃ groups |
| 114 | 367.2 | 11.01 | A | Raman and infrared | 19.0 | O 84%; bends SeO₃ groups |
| 115 | 371.0 | 11.12 | A | Raman and infrared | 19.3 | O 71%, F 18%; bends SeO₃ groups |
| 116 | 371.9 | 11.15 | A | Raman and infrared | 14.5 | O 51%, F 23%, Ca 19%; bends SeO₃ groups |
| 117 | 372.9 | 11.18 | A | Raman and infrared | 15.8 | O 78%; bends SeO₃ groups |
| 118 | 376.3 | 11.28 | A | Raman and infrared | 12.0 | O 74%, F 18%; bends SeO₃ groups |
| 119 | 383.8 | 11.50 | A | Raman and infrared | 22.0 | O 88%; bends SeO₃ groups |
| 120 | 386.5 | 11.59 | A | Raman and infrared | 22.6 | O 74%; bends SeO₃ groups |
| 121 | 396.2 | 11.88 | A | Raman and infrared | 4.8 | F 52%, Ca 34% |
| 122 | 414.0 | 12.41 | A | Raman and infrared | 8.5 | O 72%, Se 27%; bends SeO₃ groups |
| 123 | 421.8 | 12.65 | A | Raman and infrared | 9.1 | O 76%, Se 24%; bends SeO₃ groups |
| 124 | 441.0 | 13.22 | A | Raman and infrared | 12.6 | O 75%, Se 23%; bends SeO₃ groups |
| 125 | 445.4 | 13.35 | A | Raman and infrared | 15.4 | O 78%, Se 22%; bends SeO₃ groups |
| 126 | 445.9 | 13.37 | A | Raman and infrared | 14.6 | O 76%, Se 22%; bends SeO₃ groups |
| 127 | 449.6 | 13.48 | A | Raman and infrared | 17.0 | O 78%, Se 20%; bends SeO₃ groups |
| 128 | 453.1 | 13.58 | A | Raman and infrared | 18.1 | O 79%, Se 20%; bends SeO₃ groups |
| 129 | 456.4 | 13.68 | A | Raman and infrared | 18.5 | O 77%, Se 18%; bends SeO₃ groups |
| 130 | 675.3 | 20.25 | A | Raman and infrared | 3.6 | O 82%, Se 18%; stretches Se–O out of phase |
| 131 | 679.4 | 20.37 | A | Raman and infrared | 4.6 | O 82%, Se 18%; stretches Se–O out of phase |
| 132 | 710.1 | 21.29 | A | Raman and infrared | 8.8 | O 81%, Se 19%; stretches Se–O out of phase |
| 133 | 718.2 | 21.53 | A | Raman and infrared | 7.7 | O 81%, Se 19%; stretches Se–O out of phase |
| 134 | 726.1 | 21.77 | A | Raman and infrared | 4.2 | O 82%, Se 18%; stretches Se–O out of phase |
| 135 | 728.5 | 21.84 | A | Raman and infrared | 8.3 | O 82%, Se 18%; stretches Se–O out of phase |
| 136 | 744.5 | 22.32 | A | Raman and infrared | 15.6 | O 82%, Se 18%; stretches Se–O out of phase |
| 137 | 755.4 | 22.65 | A | Raman and infrared | 18.3 | O 83%, Se 17%; stretches Se–O out of phase |
| 138 | 757.2 | 22.70 | A | Raman and infrared | 9.4 | O 82%, Se 18%; stretches Se–O out of phase |
| 139 | 762.9 | 22.87 | A | Raman and infrared | 16.7 | O 83%, Se 16%; stretches Se–O out of phase |
| 140 | 763.9 | 22.90 | A | Raman and infrared | 14.6 | O 82%, Se 18%; stretches Se–O out of phase |
| 141 | 765.9 | 22.96 | A | Raman and infrared | 6.1 | O 81%, Se 19%; stretches Se–O out of phase |
| 142 | 772.4 | 23.16 | A | Raman and infrared | 13.9 | O 82%, Se 17%; stretches Se–O out of phase |
| 143 | 795.5 | 23.85 | A | Raman and infrared | 14.5 | O 84%, Se 16%; stretches Se–O |
| 144 | 801.3 | 24.02 | A | Raman and infrared | 19.6 | O 84%, Se 16%; stretches Se–O |
| 145 | 805.9 | 24.16 | A | Raman and infrared | 10.1 | O 83%, Se 17%; stretches Se–O out of phase |
| 146 | 819.1 | 24.56 | A | Raman and infrared | 10.3 | O 90%; stretches Se–O symmetrically |
| 147 | 824.1 | 24.71 | A | Raman and infrared | 6.6 | O 89%; stretches Se–O |
| 148 | 827.8 | 24.82 | A | Raman and infrared | 12.3 | O 89%; stretches Se–O |
| 149 | 829.3 | 24.86 | A | Raman and infrared | 6.9 | O 89%; stretches Se–O symmetrically |
| 150 | 832.1 | 24.95 | A | Raman and infrared | 11.1 | O 89%; stretches Se–O symmetrically |
| 151 | 839.9 | 25.18 | A | Raman and infrared | 8.3 | O 89%; stretches Se–O |
| 152 | 842.4 | 25.26 | A | Raman and infrared | 4.7 | O 88%; stretches Se–O |
| 153 | 847.2 | 25.40 | A | Raman and infrared | 7.5 | O 88%; stretches Se–O |

The eigenvectors of the lowest and highest modes follow, weighted by mass and of unit length, with one partner of any degenerate set:

| Atom | 12 cm⁻¹ (A) | 24 cm⁻¹ (A) | 46 cm⁻¹ (A) | 842 cm⁻¹ (A) | 847 cm⁻¹ (A) |
| --- | --- | --- | --- | --- | --- |
| O1 | -0.034 -0.048 -0.039 | 0.092 -0.081 0.087 | 0.044 -0.036 0.013 | -0.005 -0.005 -0.004 | 0.087 0.098 0.028 |
| O2 | -0.081 -0.130 0.033 | 0.114 -0.009 0.015 | 0.047 -0.048 0.002 | 0.040 -0.034 0.049 | -0.095 0.093 -0.126 |
| O3 | 0.005 0.061 0.020 | -0.028 0.004 0.009 | 0.012 0.017 -0.002 | -0.057 0.006 0.068 | -0.004 0.010 0.008 |
| O4 | -0.012 -0.095 0.016 | 0.027 -0.084 -0.004 | 0.004 -0.073 -0.001 | 0.006 0.010 0.003 | 0.015 -0.016 0.026 |
| O5 | 0.086 0.034 0.059 | 0.087 0.057 -0.019 | -0.040 -0.062 -0.056 | 0.013 -0.002 -0.017 | 0.030 -0.007 -0.035 |
| O6 | -0.101 0.106 -0.075 | -0.065 0.079 -0.057 | 0.009 -0.043 0.000 | 0.011 0.033 -0.001 | -0.077 -0.164 -0.013 |
| O7 | -0.068 0.089 -0.001 | 0.070 0.015 0.081 | -0.024 -0.110 0.084 | -0.313 -0.412 -0.123 | 0.310 0.416 0.120 |
| O8 | -0.039 0.063 -0.028 | 0.094 0.085 0.025 | -0.011 0.000 0.017 | 0.150 -0.113 0.160 | -0.189 0.150 -0.201 |
| O9 | -0.048 0.013 -0.041 | 0.033 0.004 -0.003 | -0.066 -0.115 -0.015 | 0.085 0.009 -0.117 | -0.083 -0.006 0.111 |
| O10 | -0.092 -0.196 -0.099 | -0.018 -0.234 -0.195 | 0.004 -0.110 -0.079 | 0.008 -0.014 0.012 | 0.057 -0.131 0.104 |
| O11 | 0.000 0.059 0.018 | 0.024 0.004 -0.008 | -0.008 -0.010 0.003 | -0.050 0.004 0.059 | 0.012 -0.010 -0.018 |
| O12 | 0.034 0.144 -0.114 | 0.054 0.154 -0.109 | -0.032 -0.072 -0.014 | -0.020 -0.001 -0.012 | -0.038 -0.027 -0.014 |
| O13 | -0.106 0.116 -0.083 | 0.049 -0.065 0.049 | -0.007 0.048 -0.006 | 0.030 0.071 0.003 | 0.077 0.157 0.014 |
| O14 | -0.011 -0.110 0.018 | -0.029 0.073 0.005 | -0.004 0.073 0.002 | -0.003 0.013 -0.010 | -0.018 0.014 -0.029 |
| O15 | 0.031 -0.082 0.052 | 0.004 0.025 0.009 | 0.010 0.050 0.025 | 0.020 -0.004 -0.029 | -0.027 0.009 0.034 |
| O16 | -0.076 -0.140 0.035 | -0.117 -0.002 -0.011 | -0.053 0.049 0.002 | 0.076 -0.071 0.098 | 0.089 -0.087 0.118 |
| O17 | -0.044 0.011 -0.042 | -0.040 -0.004 -0.002 | 0.064 0.112 0.017 | 0.093 0.010 -0.127 | 0.064 0.005 -0.085 |
| O18 | -0.029 -0.052 -0.035 | -0.092 0.076 -0.089 | -0.049 0.039 -0.011 | -0.057 -0.063 -0.021 | -0.085 -0.097 -0.027 |
| O19 | 0.039 0.158 -0.117 | -0.049 -0.141 0.094 | 0.033 0.066 0.017 | 0.016 0.016 0.004 | 0.035 0.023 0.014 |
| O20 | -0.095 -0.218 -0.120 | 0.013 0.214 0.189 | 0.002 0.114 0.081 | -0.030 0.075 -0.056 | -0.051 0.122 -0.093 |
| O21 | 0.091 0.032 0.057 | -0.076 -0.051 0.024 | 0.039 0.061 0.054 | -0.014 0.003 0.015 | -0.027 0.007 0.031 |
| O22 | -0.025 0.075 -0.024 | -0.102 -0.078 -0.029 | 0.002 -0.003 -0.015 | 0.174 -0.133 0.186 | 0.154 -0.124 0.164 |
| O23 | 0.033 -0.080 0.054 | 0.002 -0.035 -0.004 | -0.011 -0.056 -0.023 | 0.031 -0.008 -0.045 | 0.023 -0.008 -0.028 |
| O24 | -0.056 0.086 0.009 | -0.081 -0.003 -0.081 | 0.015 0.116 -0.085 | -0.339 -0.450 -0.135 | -0.237 -0.322 -0.093 |
| F1 | -0.028 0.026 -0.002 | 0.012 -0.003 0.006 | -0.019 -0.029 -0.011 | 0.004 0.002 -0.005 | 0.003 -0.004 -0.005 |
| F2 | 0.008 -0.009 0.007 | 0.081 -0.052 0.066 | 0.016 -0.071 0.015 | -0.003 0.004 0.006 | -0.003 -0.006 0.004 |
| F3 | 0.015 -0.014 0.014 | -0.076 0.048 -0.061 | -0.015 0.066 -0.015 | 0.000 0.006 0.001 | 0.003 0.006 -0.004 |
| F4 | -0.026 0.025 0.000 | -0.017 0.006 -0.006 | 0.023 0.032 0.011 | 0.003 0.003 -0.004 | -0.004 0.003 0.006 |
| K1 | -0.080 0.130 0.103 | -0.007 0.010 0.004 | 0.007 0.009 -0.009 | 0.000 0.001 0.004 | 0.000 0.000 0.000 |
| K2 | -0.040 -0.054 0.066 | 0.096 -0.071 -0.055 | 0.007 -0.117 -0.064 | 0.002 0.001 0.000 | -0.002 -0.007 0.002 |
| K3 | 0.105 -0.002 -0.062 | 0.170 -0.025 -0.025 | -0.044 -0.174 0.011 | 0.001 -0.001 -0.001 | -0.001 0.001 0.001 |
| K4 | -0.047 0.040 0.030 | 0.082 0.035 -0.023 | -0.026 -0.073 0.014 | -0.003 0.003 0.000 | 0.002 -0.007 0.002 |
| K5 | 0.143 0.017 0.149 | 0.197 0.040 0.127 | -0.009 -0.134 0.002 | 0.008 0.012 0.004 | -0.007 -0.012 -0.002 |
| K6 | 0.013 0.058 -0.003 | 0.045 -0.013 -0.031 | -0.014 -0.040 -0.018 | 0.002 -0.004 -0.005 | -0.003 0.009 0.000 |
| K7 | -0.064 -0.105 0.228 | 0.001 -0.008 0.015 | 0.007 -0.014 -0.010 | 0.000 -0.002 -0.001 | 0.000 0.000 0.000 |
| K8 | -0.035 -0.064 0.054 | -0.098 0.060 0.059 | -0.017 0.110 0.060 | 0.002 0.004 -0.001 | 0.001 0.006 -0.002 |
| K9 | 0.015 0.053 -0.010 | -0.046 0.020 0.033 | 0.014 0.046 0.016 | 0.002 -0.006 -0.006 | 0.003 -0.008 0.001 |
| K10 | 0.129 0.005 -0.072 | -0.160 0.028 0.024 | 0.051 0.189 -0.018 | 0.001 -0.001 0.000 | 0.001 -0.001 -0.001 |
| K11 | -0.037 0.037 0.026 | -0.089 -0.029 0.024 | 0.022 0.078 -0.009 | -0.003 0.005 -0.001 | -0.001 0.007 -0.002 |
| K12 | 0.169 0.020 0.166 | -0.184 -0.044 -0.110 | 0.007 0.131 -0.008 | 0.007 0.013 0.004 | 0.005 0.009 0.001 |
| Ca1 | -0.093 0.080 -0.056 | -0.008 0.005 -0.004 | 0.001 0.001 0.000 | -0.016 0.020 -0.014 | 0.001 -0.002 0.001 |
| Ca2 | -0.056 -0.089 -0.052 | 0.001 -0.005 0.001 | 0.003 -0.001 0.002 | 0.005 0.001 0.002 | -0.001 0.000 0.000 |
| Se1 | 0.001 0.125 0.039 | 0.080 0.066 0.002 | -0.009 -0.090 0.018 | 0.013 -0.016 -0.026 | 0.015 0.071 0.001 |
| Se2 | -0.033 -0.180 0.028 | 0.119 -0.058 0.099 | 0.046 -0.054 0.087 | -0.023 0.019 -0.006 | 0.016 -0.077 0.025 |
| Se3 | 0.087 -0.093 0.074 | 0.202 -0.107 -0.020 | -0.041 -0.192 -0.077 | 0.000 0.011 0.007 | -0.018 0.064 -0.017 |
| Se4 | -0.075 0.147 -0.060 | 0.146 0.073 0.041 | -0.096 -0.164 0.015 | 0.034 0.217 0.032 | -0.018 -0.230 -0.014 |
| Se5 | 0.014 0.131 0.045 | -0.086 -0.049 0.003 | 0.014 0.100 -0.019 | 0.013 -0.033 -0.026 | -0.017 -0.068 0.004 |
| Se6 | -0.056 0.151 -0.055 | -0.160 -0.056 -0.050 | 0.085 0.168 -0.014 | 0.031 0.240 0.031 | 0.010 0.180 0.008 |
| Se7 | 0.105 -0.111 0.073 | -0.188 0.101 0.027 | 0.042 0.192 0.076 | 0.011 -0.035 0.013 | 0.016 -0.059 0.015 |
| Se8 | -0.022 -0.189 0.038 | -0.114 0.040 -0.096 | -0.053 0.053 -0.086 | -0.022 0.056 -0.013 | -0.013 0.074 -0.025 |
| Pb1 | 0.044 -0.013 -0.120 | 0.188 0.041 -0.092 | -0.178 -0.435 -0.054 | -0.001 -0.005 0.005 | 0.003 0.008 -0.005 |
| Pb2 | 0.067 -0.011 -0.118 | -0.179 -0.049 0.077 | 0.185 0.422 0.065 | -0.002 -0.007 0.006 | -0.002 -0.007 0.004 |

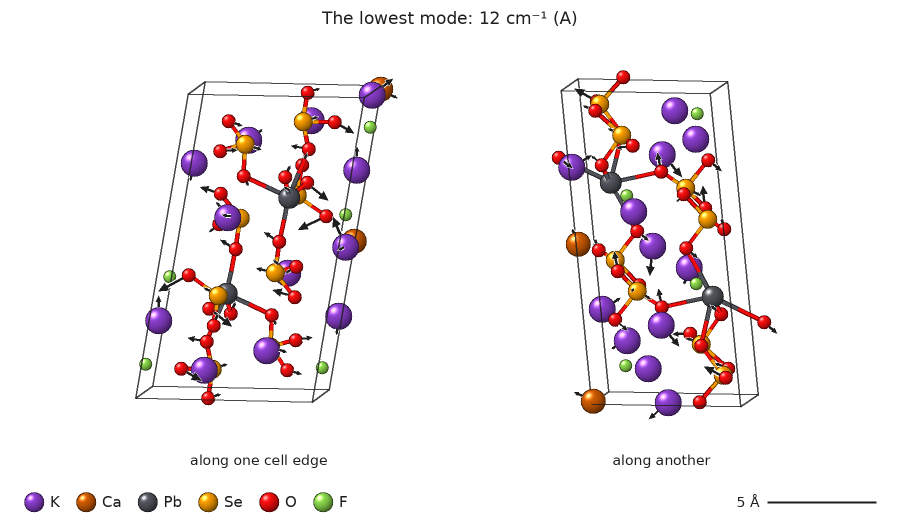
The lowest mode of polymorph F1 of K6CaPbSe4O12F2, at 12 cm⁻¹ (A). Its kinetic energy and motion: O 44%, K 27%, Se 22%. The arrows give the atoms' displacements, much enlarged and seen along two edges of the cell. Those under 15% of the largest are left out.

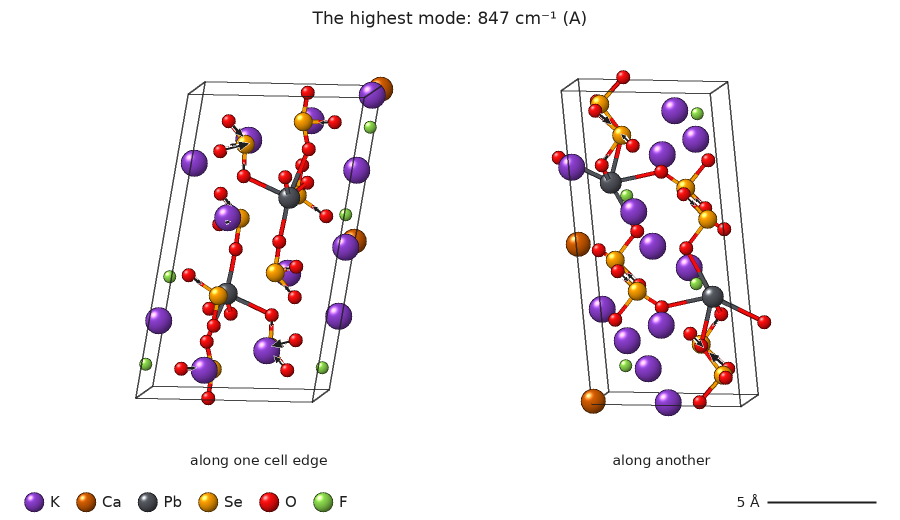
The highest mode of polymorph F1 of K6CaPbSe4O12F2, at 847 cm⁻¹ (A). Its kinetic energy and motion: O 88%; stretches Se–O. The arrows give the atoms' displacements, much enlarged and seen along two edges of the cell. Those under 15% of the largest are left out.

### Convergence and error bars

To test the settings, a mode was frozen in, by 0.03 Å for the atom that moves most, in both senses. The table has its normal coordinate Q in Å √amu, and the returned forces projected on it, in eV/(Å √amu). The frequency is 521.47 times the root of (F₋ − F₊)/2Q.

| Mode | k-mesh | Cutoff (eV) | Q | F₊ | F₋ | cm⁻¹ |
| --- | --- | --- | --- | --- | --- | --- |
| 12 cm⁻¹ (A) | 4×3×2 | 500 | 0.45100 | -0.000476 | 0.000173 | 13.99 |
| 12 cm⁻¹ (A) | 5×4×3 | 500 | 0.45100 | -0.000476 | 0.000173 | 13.98 |
| 12 cm⁻¹ (A) | 4×3×2 | 650 | 0.45100 | -0.000488 | 0.000184 | 14.23 |
| 847 cm⁻¹ (A) | 4×3×2 | 500 | 0.22550 | -0.561762 | 0.631631 | 848.27 |
| 847 cm⁻¹ (A) | 5×4×3 | 500 | 0.22550 | -0.561764 | 0.631630 | 848.27 |
| 847 cm⁻¹ (A) | 4×3×2 | 650 | 0.22550 | -0.562901 | 0.630693 | 848.34 |

So the mode at 12 cm⁻¹ (A) moves by 0.00 for the finer mesh, 0.24 for the higher cutoff, 1.72 for freezing the mode in place of single atoms and 1.88 for the noise in the force constants, which add in quadrature to ±2.6 cm⁻¹.

So the mode at 847 cm⁻¹ (A) moves by 0.00 for the finer mesh, 0.07 for the higher cutoff, 1.05 for freezing the mode in place of single atoms and 0.10 for the noise in the force constants, which add in quadrature to ±1.1 cm⁻¹.

The error bars are numerical, and rounded up. They leave out the functional's own error, which is usually the larger, and all effects of temperature.

### Against the learned potential

The search for structures calculated the same modes in its learned interatomic potential, which is neither PET-MAD nor PET-OMat, and returned the frequencies in the last column.

| Place | DFT (cm⁻¹) | Potential (cm⁻¹) |
| --- | --- | --- |
| 1 | 12 | 24 |
| 2 | 24 | 31 |
| 3 | 46 | 45 |
| 4 | 49 | 50 |
| 5 | 50 | 51 |
| 6 | 51 | 56 |
| 7 | 54 | 56 |
| 8 | 56 | 58 |
| 9 | 58 | 60 |
| 10 | 61 | 62 |
| 11 | 62 | 66 |
| 12 | 67 | 67 |
| 13 | 68 | 71 |
| 14 | 72 | 72 |
| 15 | 73 | 74 |
| 16 | 76 | 76 |
| 17 | 77 | 77 |
| 18 | 78 | 79 |
| 19 | 79 | 81 |
| 20 | 80 | 82 |
| 21 | 81 | 83 |
| 22 | 82 | 83 |
| 23 | 85 | 86 |
| 24 | 87 | 88 |
| 25 | 89 | 91 |
| 26 | 89 | 91 |
| 27 | 91 | 93 |
| 28 | 95 | 95 |
| 29 | 95 | 96 |
| 30 | 96 | 96 |
| 31 | 96 | 98 |
| 32 | 98 | 98 |
| 33 | 98 | 99 |
| 34 | 99 | 101 |
| 35 | 101 | 102 |
| 36 | 103 | 104 |
| 37 | 105 | 106 |
| 38 | 107 | 107 |
| 39 | 108 | 109 |
| 40 | 109 | 112 |
| 41 | 112 | 114 |
| 42 | 112 | 114 |
| 43 | 114 | 115 |
| 44 | 114 | 117 |
| 45 | 116 | 119 |
| 46 | 118 | 121 |
| 47 | 121 | 121 |
| 48 | 121 | 122 |
| 49 | 123 | 123 |
| 50 | 123 | 124 |
| 51 | 125 | 125 |
| 52 | 128 | 130 |
| 53 | 129 | 130 |
| 54 | 129 | 131 |
| 55 | 130 | 133 |
| 56 | 130 | 134 |
| 57 | 132 | 134 |
| 58 | 135 | 137 |
| 59 | 136 | 138 |
| 60 | 138 | 139 |
| 61 | 138 | 141 |
| 62 | 142 | 142 |
| 63 | 143 | 144 |
| 64 | 144 | 145 |
| 65 | 145 | 147 |
| 66 | 147 | 147 |
| 67 | 147 | 148 |
| 68 | 148 | 150 |
| 69 | 151 | 152 |
| 70 | 152 | 155 |
| 71 | 153 | 155 |
| 72 | 156 | 158 |
| 73 | 159 | 159 |
| 74 | 160 | 160 |
| 75 | 163 | 164 |
| 76 | 163 | 166 |
| 77 | 165 | 167 |
| 78 | 166 | 172 |
| 79 | 169 | 172 |
| 80 | 171 | 173 |
| 81 | 174 | 176 |
| 82 | 175 | 178 |
| 83 | 178 | 180 |
| 84 | 179 | 181 |
| 85 | 180 | 183 |
| 86 | 185 | 186 |
| 87 | 190 | 187 |
| 88 | 192 | 193 |
| 89 | 199 | 195 |
| 90 | 203 | 204 |
| 91 | 206 | 207 |
| 92 | 209 | 213 |
| 93 | 217 | 217 |
| 94 | 220 | 220 |
| 95 | 233 | 234 |
| 96 | 234 | 242 |
| 97 | 247 | 247 |
| 98 | 256 | 260 |
| 99 | 267 | 270 |
| 100 | 268 | 273 |
| 101 | 275 | 278 |
| 102 | 339 | 339 |
| 103 | 341 | 349 |
| 104 | 344 | 352 |
| 105 | 353 | 355 |
| 106 | 354 | 363 |
| 107 | 355 | 365 |
| 108 | 357 | 366 |
| 109 | 360 | 368 |
| 110 | 360 | 369 |
| 111 | 363 | 372 |
| 112 | 365 | 374 |
| 113 | 366 | 377 |
| 114 | 367 | 379 |
| 115 | 371 | 380 |
| 116 | 372 | 382 |
| 117 | 373 | 386 |
| 118 | 376 | 390 |
| 119 | 384 | 395 |
| 120 | 387 | 402 |
| 121 | 396 | 410 |
| 122 | 414 | 426 |
| 123 | 422 | 436 |
| 124 | 441 | 459 |
| 125 | 445 | 462 |
| 126 | 446 | 463 |
| 127 | 450 | 467 |
| 128 | 453 | 472 |
| 129 | 456 | 474 |
| 130 | 675 | 697 |
| 131 | 679 | 701 |
| 132 | 710 | 731 |
| 133 | 718 | 738 |
| 134 | 726 | 746 |
| 135 | 729 | 751 |
| 136 | 744 | 770 |
| 137 | 755 | 781 |
| 138 | 757 | 787 |
| 139 | 763 | 789 |
| 140 | 764 | 791 |
| 141 | 766 | 795 |
| 142 | 772 | 799 |
| 143 | 796 | 818 |
| 144 | 801 | 825 |
| 145 | 806 | 830 |
| 146 | 819 | 838 |
| 147 | 824 | 840 |
| 148 | 828 | 844 |
| 149 | 829 | 846 |
| 150 | 832 | 852 |
| 151 | 840 | 855 |
| 152 | 842 | 857 |
| 153 | 847 | 868 |

Paired in order of frequency, the learned potential's 153 optical modes differ from DFT's by 10 cm⁻¹ in root mean square, and by 30 at most. Above 100 cm⁻¹ the potential is 2.0% higher at the median. Its lowest is 24 cm⁻¹ and its highest 868. Each method is on its own relaxed cell.

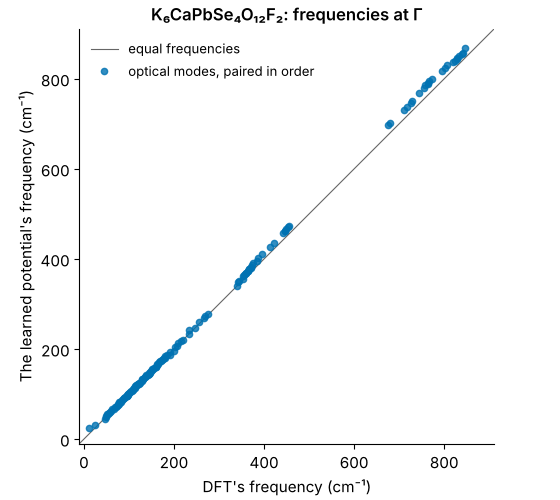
The optical frequencies at Γ of polymorph F1 of K6CaPbSe4O12F2, in the learned potential against DFT, paired in order of frequency and not by symmetry. An imaginary frequency is drawn as negative.

```
Our DFT code, r²SCAN+rVV10, a relaxation of the cell and the atoms: 52 atoms (P1 at rest), 4×3×2 k-points, 500 eV, 68 s on one NVIDIA GB200 GPU
Our DFT code, r²SCAN+rVV10, the forces and stress at rest: 52 atoms (P1 at rest), 4×3×2 k-points, 500 eV, 5 s on one NVIDIA GB200 GPU
Our DFT code, r²SCAN+rVV10, the forces of a displaced cell: 52 atoms (P1 at rest), 4×3×2 k-points, 500 eV, 5 s (median of 312 runs) on one NVIDIA GB200 GPU
Our DFT code, r²SCAN+rVV10, the forces of a frozen mode: 52 atoms (P1 at rest), 4×3×2 k-points, 500 eV, 5 s (median of 4 runs) on one NVIDIA GB200 GPU
Our DFT code, r²SCAN+rVV10, the forces of a frozen mode: 52 atoms (P1 at rest), 5×4×3 k-points, 500 eV, 8 s (median of 4 runs) on one NVIDIA GB200 GPU
Our DFT code, r²SCAN+rVV10, the forces of a frozen mode: 52 atoms (P1 at rest), 4×3×2 k-points, 650 eV, 6 s (median of 4 runs) on one NVIDIA GB200 GPU
```

### Limits

Only Γ was calculated, so these modes say nothing of distortions that enlarge the cell. They are harmonic, at 0 K.

## The vibrations under pressure: polymorph F1 of K6CaPbSe4O12F2

The state of this polymorph that was run is F1-1.

The modes are from r²SCAN+rVV10, in our DFT code.

Pressure shortens bonds and usually raises their frequencies, and a mode that falls instead may point to a coming distortion. The elastic constants and the atoms' shifts under strain, from strained cells, gave the cell and the atoms for a small pressure of each sign. Each of those cells then had its force constants calculated as the relaxed one had, by displacements of 0.015 Å in r²SCAN+rVV10, in our DFT code.

### The squeezed cell

Its vectors, as rows in Å, are:

```
 7.3198   0.0289   0.0026
 2.2880   8.3847   0.0275
 2.4450   2.7969  14.2117
```

It returned this stress in GPa, positive in tension:

```
-0.4234   0.0020   0.0203
 0.0020  -0.4329  -0.0166
 0.0203  -0.0166  -0.4232
```

So its pressure is +0.4267 GPa from the relaxed cell's -0.0002, at a volume -1.20% from it. The largest force left on an atom is 65.2 meV/Å. Its displaced cells returned these forces in eV/Å, with the shifts in Å:

```
at rest
O1 0.00278 -0.00248 -0.00006
O2 -0.00202 0.00285 -0.00280
O3 -0.00109 0.00091 0.00207
O4 0.00489 -0.00016 0.00512
O5 0.00907 -0.00335 -0.01872
O6 -0.00284 -0.01094 -0.00030
O7 0.00857 0.01077 0.00421
O8 -0.00573 0.00309 -0.00773
O9 -0.00141 0.00055 0.00450
O10 0.01318 -0.03799 0.03670
O11 0.00130 -0.00140 -0.00298
O12 -0.02857 -0.01413 -0.01863
O13 0.00331 0.01097 0.00006
O14 -0.00678 0.00121 -0.00604
O15 -0.00221 0.00054 0.00166
O16 0.00130 -0.00232 0.00239
O17 0.00183 -0.00077 -0.00532
O18 -0.00150 0.00346 0.00066
O19 0.02966 0.01449 0.02094
O20 -0.01247 0.04176 -0.03664
O21 -0.00789 0.00320 0.01868
O22 0.00462 -0.00318 0.00703
O23 0.00291 -0.00018 -0.00245
O24 -0.00782 -0.01099 -0.00407
F1 -0.00063 0.00032 0.00244
F2 0.00182 0.00152 -0.00310
F3 -0.00118 -0.00155 0.00253
F4 0.00059 -0.00010 -0.00149
K1 -0.00010 -0.00015 0.00001
K2 0.00107 0.00155 0.00365
K3 -0.00030 0.00089 0.00158
K4 -0.00067 -0.00057 -0.00092
K5 -0.00052 -0.00251 0.00025
K6 0.00058 0.00148 -0.00003
K7 0.00028 0.00043 -0.00077
K8 -0.00115 -0.00131 -0.00416
K9 -0.00071 -0.00190 0.00003
K10 -0.00004 -0.00107 -0.00170
K11 0.00045 0.00106 0.00076
K12 0.00027 0.00280 -0.00036
Ca1 0.00050 0.00088 -0.00011
Ca2 -0.00123 -0.00015 -0.00014
Se1 -0.00351 0.01161 -0.00384
Se2 0.00008 -0.00396 -0.00150
Se3 0.00291 0.06029 -0.00177
Se4 0.00037 -0.01372 -0.00109
Se5 0.00412 -0.01212 0.00633
Se6 0.00023 0.01304 0.00296
Se7 -0.00669 -0.06482 0.00043
Se8 -0.00124 0.00249 0.00247
Pb1 -0.00246 -0.00037 0.00080
Pb2 0.00402 0.00000 -0.00149

O1 moved by 0.01500 0.00006 0.00001
O1 -0.26718 -0.20529 -0.06702
O2 0.02593 0.01173 0.02281
O3 -0.00108 0.00103 0.00255
O4 0.00535 -0.00044 0.00564
O5 0.00890 -0.00239 -0.01922
O6 -0.00270 -0.01058 -0.00052
O7 0.01045 0.01115 0.00401
O8 -0.00591 0.00330 -0.00797
O9 -0.00219 -0.00072 0.00176
O10 0.00980 -0.03538 0.03479
O11 0.00126 -0.00136 -0.00270
O12 -0.02898 -0.01400 -0.01873
O13 0.00324 0.01094 0.00039
O14 -0.00635 0.00098 -0.00604
O15 0.02645 0.02046 -0.01578
O16 0.00247 -0.00316 0.00320
O17 0.00155 -0.00103 -0.00538
O18 0.00011 0.00821 0.00143
O19 0.03136 0.01414 0.02142
O20 -0.00375 0.03919 -0.02826
O21 -0.00929 0.00212 0.01947
O22 0.00470 -0.00324 0.00725
O23 0.00338 -0.00217 -0.00246
O24 -0.00776 -0.01085 -0.00404
F1 -0.00113 -0.00017 0.00322
F2 0.01004 0.00808 -0.00728
F3 -0.00406 -0.00146 0.00425
F4 0.00055 -0.00008 -0.00115
K1 -0.00026 -0.00013 -0.00028
K2 0.00019 0.00099 0.00303
K3 0.00289 0.00035 0.00457
K4 -0.00031 -0.00157 -0.00311
K5 -0.00316 -0.00033 -0.00053
K6 0.00060 0.00156 -0.00021
K7 -0.00228 0.00304 0.00046
K8 -0.00173 -0.00373 -0.00327
K9 -0.00075 -0.00187 -0.00020
K10 0.00012 -0.00134 -0.00251
K11 0.00046 0.00100 0.00047
K12 0.00012 0.00280 -0.00056
Ca1 0.00091 0.00093 -0.00062
Ca2 0.00846 0.00738 0.00226
Se1 -0.00366 0.01125 -0.00409
Se2 0.19083 0.15034 0.04922
Se3 0.00306 0.05783 -0.00048
Se4 -0.00110 -0.01424 0.00063
Se5 0.00442 -0.01213 0.00576
Se6 0.00002 0.01304 0.00293
Se7 -0.01156 -0.05845 -0.00442
Se8 -0.00141 0.00416 0.00206
Pb1 -0.00108 -0.00262 0.00169
Pb2 0.01005 0.00266 0.00157

O1 moved by -0.01500 -0.00006 -0.00001
O1 0.26115 0.18649 0.06224
O2 -0.02928 -0.00550 -0.02763
O3 -0.00109 0.00080 0.00159
O4 0.00443 0.00012 0.00460
O5 0.00925 -0.00429 -0.01821
O6 -0.00298 -0.01130 -0.00009
O7 0.00672 0.01040 0.00444
O8 -0.00554 0.00289 -0.00748
O9 -0.00059 0.00181 0.00721
O10 0.01655 -0.04052 0.03859
O11 0.00134 -0.00144 -0.00327
O12 -0.02817 -0.01426 -0.01852
O13 0.00339 0.01101 -0.00028
O14 -0.00720 0.00145 -0.00599
O15 -0.03005 -0.01848 0.01879
O16 0.00014 -0.00148 0.00157
O17 0.00210 -0.00055 -0.00524
O18 -0.00313 -0.00133 -0.00011
O19 0.02790 0.01483 0.02044
O20 -0.02128 0.04430 -0.04513
O21 -0.00645 0.00427 0.01787
O22 0.00454 -0.00313 0.00680
O23 0.00246 0.00183 -0.00245
O24 -0.00789 -0.01114 -0.00411
F1 -0.00014 0.00081 0.00166
F2 -0.00648 -0.00516 0.00113
F3 0.00173 -0.00160 0.00083
F4 0.00062 -0.00011 -0.00183
K1 0.00007 -0.00018 0.00029
K2 0.00126 0.00235 0.00445
K3 -0.00351 0.00141 -0.00139
K4 -0.00102 0.00044 0.00127
K5 0.00214 -0.00467 0.00101
K6 0.00056 0.00140 0.00015
K7 0.00292 -0.00218 -0.00200
K8 -0.00056 0.00109 -0.00505
K9 -0.00067 -0.00194 0.00026
K10 -0.00021 -0.00080 -0.00088
K11 0.00043 0.00111 0.00105
K12 0.00043 0.00279 -0.00016
Ca1 0.00008 0.00082 0.00040
Ca2 -0.01100 -0.00821 -0.00272
Se1 -0.00336 0.01196 -0.00359
Se2 -0.17979 -0.14549 -0.04804
Se3 0.00277 0.06272 -0.00305
Se4 0.00182 -0.01323 -0.00282
Se5 0.00381 -0.01210 0.00688
Se6 0.00046 0.01303 0.00298
Se7 -0.00181 -0.07118 0.00539
Se8 -0.00108 0.00082 0.00290
Pb1 -0.00385 0.00191 -0.00010
Pb2 -0.00197 -0.00263 -0.00460

O1 moved by 0.00395 0.01447 0.00005
O1 -0.26392 -0.29572 -0.08219
O2 0.00940 -0.02916 0.01159
O3 -0.00142 0.00108 0.00291
O4 0.00597 0.00007 0.00771
O5 0.01008 -0.00144 -0.02085
O6 -0.00224 -0.00997 -0.00075
O7 0.00960 0.00999 0.00426
O8 -0.00524 0.00245 -0.00688
O9 -0.00373 0.00091 0.00644
O10 0.00674 -0.02138 0.02885
O11 0.00124 -0.00127 -0.00216
O12 -0.03248 -0.01342 -0.01970
O13 0.00329 0.01084 0.00062
O14 -0.00622 0.00090 -0.00573
O15 0.02096 -0.00968 -0.02656
O16 0.00113 -0.00081 0.00218
O17 0.00130 -0.00204 -0.00460
O18 0.00344 0.01556 0.00236
O19 0.03138 0.01362 0.02110
O20 -0.00280 0.03553 -0.02783
O21 -0.00922 0.00189 0.01966
O22 0.00487 -0.00333 0.00762
O23 0.00335 0.00088 -0.00427
O24 -0.00795 -0.01064 -0.00370
F1 -0.00131 -0.00026 0.00292
F2 0.01301 0.00849 -0.00992
F3 -0.00431 0.00092 0.01032
F4 0.00049 -0.00008 -0.00087
K1 -0.00015 -0.00007 -0.00049
K2 -0.00598 0.00624 0.00476
K3 0.00112 0.00188 0.00722
K4 -0.00075 -0.00125 -0.00363
K5 -0.00209 -0.00063 0.00040
K6 0.00079 0.00136 -0.00018
K7 0.00403 0.00039 -0.00103
K8 -0.00192 -0.00540 -0.00261
K9 -0.00072 -0.00187 -0.00048
K10 -0.00045 -0.00155 -0.00307
K11 0.00044 0.00101 0.00054
K12 0.00067 0.00256 -0.00134
Ca1 0.00064 0.00132 -0.00082
Ca2 0.00848 0.02027 0.00638
Se1 -0.00477 0.01080 -0.00494
Se2 0.20764 0.27903 0.07693
Se3 0.00558 0.05302 0.00565
Se4 0.00029 -0.01258 -0.00208
Se5 0.00438 -0.01204 0.00521
Se6 0.00030 0.01275 0.00209
Se7 -0.01160 -0.05740 -0.00368
Se8 -0.00280 -0.00037 0.00430
Pb1 0.00125 -0.00874 -0.00100
Pb2 0.01016 0.00725 -0.00063

O1 moved by -0.00395 -0.01447 -0.00005
O1 0.25139 0.27881 0.07717
O2 -0.01370 0.03416 -0.01720
O3 -0.00076 0.00074 0.00124
O4 0.00382 -0.00040 0.00258
O5 0.00804 -0.00524 -0.01652
O6 -0.00344 -0.01190 0.00016
O7 0.00755 0.01154 0.00416
O8 -0.00622 0.00374 -0.00859
O9 0.00092 0.00008 0.00251
O10 0.01972 -0.05478 0.04463
O11 0.00134 -0.00153 -0.00379
O12 -0.02463 -0.01480 -0.01751
O13 0.00334 0.01111 -0.00051
O14 -0.00732 0.00154 -0.00626
O15 -0.02516 0.01055 0.02962
O16 0.00147 -0.00385 0.00258
O17 0.00234 0.00044 -0.00601
O18 -0.00657 -0.00886 -0.00112
O19 0.02786 0.01537 0.02076
O20 -0.02222 0.04811 -0.04554
O21 -0.00653 0.00451 0.01769
O22 0.00438 -0.00304 0.00644
O23 0.00247 -0.00132 -0.00062
O24 -0.00771 -0.01136 -0.00445
F1 0.00004 0.00090 0.00196
F2 -0.00954 -0.00548 0.00385
F3 0.00204 -0.00401 -0.00539
F4 0.00068 -0.00011 -0.00212
K1 -0.00004 -0.00024 0.00050
K2 0.00806 -0.00320 0.00253
K3 -0.00175 -0.00022 -0.00398
K4 -0.00059 0.00014 0.00178
K5 0.00108 -0.00445 0.00009
K6 0.00037 0.00160 0.00010
K7 -0.00344 0.00041 -0.00051
K8 -0.00040 0.00280 -0.00568
K9 -0.00070 -0.00193 0.00055
K10 0.00037 -0.00059 -0.00030
K11 0.00045 0.00111 0.00098
K12 -0.00014 0.00303 0.00063
Ca1 0.00036 0.00042 0.00059
Ca2 -0.01249 -0.02351 -0.00783
Se1 -0.00226 0.01240 -0.00277
Se2 -0.18768 -0.27055 -0.07342
Se3 0.00017 0.06753 -0.00929
Se4 0.00045 -0.01486 -0.00008
Se5 0.00383 -0.01219 0.00741
Se6 0.00020 0.01333 0.00380
Se7 -0.00179 -0.07225 0.00461
Se8 0.00040 0.00547 0.00062
Pb1 -0.00603 0.00806 0.00251
Pb2 -0.00205 -0.00730 -0.00251

O1 moved by 0.00250 0.00286 0.01451
O1 -0.14278 -0.14560 -0.09956
O2 0.02833 0.01005 0.01032
O3 -0.00244 0.00122 0.00596
O4 0.00607 -0.00041 0.00763
O5 0.00942 -0.00283 -0.01969
O6 -0.00294 -0.01146 0.00149
O7 0.00937 0.01131 0.00589
O8 -0.00439 0.00218 -0.00476
O9 -0.00361 0.00430 0.00812
O10 0.01036 -0.03375 0.03116
O11 0.00014 -0.00135 -0.00054
O12 -0.02975 -0.01391 -0.01929
O13 0.00414 0.01198 0.00190
O14 -0.00444 0.00232 0.00194
O15 -0.00636 -0.02056 -0.02331
O16 0.00148 -0.00236 0.00144
O17 -0.00069 -0.00531 -0.00096
O18 0.00040 0.00792 -0.00060
O19 0.02800 0.01414 0.02092
O20 -0.00526 0.04058 -0.03248
O21 -0.00789 0.00252 0.02023
O22 0.00585 -0.00436 0.00992
O23 0.00424 -0.00087 -0.00709
O24 -0.00866 -0.01125 -0.00294
F1 -0.00067 -0.00012 0.00491
F2 0.00484 0.00250 -0.00884
F3 -0.00249 0.00203 0.00650
F4 0.00035 -0.00002 0.00016
K1 0.00007 -0.00019 -0.00173
K2 -0.00281 0.00279 0.00847
K3 0.00146 0.00298 0.00202
K4 -0.00086 -0.00180 -0.00415
K5 -0.00215 -0.00001 -0.00107
K6 0.00071 0.00169 -0.00144
K7 0.00184 0.00009 0.00243
K8 -0.00145 -0.00272 -0.00237
K9 -0.00050 -0.00199 -0.00171
K10 -0.00047 -0.00159 -0.00288
K11 0.00021 0.00135 -0.00044
K12 0.00080 0.00215 -0.00145
Ca1 0.00013 0.00149 -0.00414
Ca2 0.00567 0.01264 0.01271
Se1 -0.00353 0.01206 -0.00707
Se2 0.10568 0.12386 0.08970
Se3 0.00321 0.05683 0.00186
Se4 0.00036 -0.01352 -0.00513
Se5 0.00203 -0.01218 0.00046
Se6 0.00165 0.01344 -0.00197
Se7 -0.00962 -0.06021 -0.00167
Se8 -0.00284 0.00384 0.00761
Pb1 -0.00033 -0.00462 0.00238
Pb2 0.01009 0.00467 -0.00882

O1 moved by -0.00250 -0.00286 -0.01451
O1 0.14347 0.13743 0.09969
O2 -0.03146 -0.00396 -0.01572
O3 0.00027 0.00061 -0.00186
O4 0.00369 0.00010 0.00258
O5 0.00873 -0.00387 -0.01776
O6 -0.00275 -0.01043 -0.00210
O7 0.00778 0.01021 0.00251
O8 -0.00707 0.00401 -0.01071
O9 0.00079 -0.00317 0.00090
O10 0.01601 -0.04219 0.04224
O11 0.00247 -0.00145 -0.00545
O12 -0.02740 -0.01435 -0.01797
O13 0.00247 0.00995 -0.00180
O14 -0.00914 0.00007 -0.01413
O15 0.00184 0.02143 0.02667
O16 0.00112 -0.00228 0.00335
O17 0.00438 0.00385 -0.00972
O18 -0.00343 -0.00105 0.00193
O19 0.03136 0.01484 0.02097
O20 -0.01980 0.04292 -0.04083
O21 -0.00789 0.00389 0.01714
O22 0.00338 -0.00200 0.00411
O23 0.00155 0.00050 0.00223
O24 -0.00697 -0.01073 -0.00521
F1 -0.00058 0.00076 -0.00006
F2 -0.00118 0.00057 0.00268
F3 0.00016 -0.00521 -0.00151
F4 0.00082 -0.00018 -0.00315
K1 -0.00026 -0.00012 0.00175
K2 0.00497 0.00029 -0.00119
K3 -0.00208 -0.00128 0.00135
K4 -0.00047 0.00067 0.00234
K5 0.00112 -0.00501 0.00158
K6 0.00045 0.00127 0.00140
K7 -0.00126 0.00075 -0.00401
K8 -0.00085 0.00013 -0.00597
K9 -0.00093 -0.00181 0.00178
K10 0.00039 -0.00055 -0.00051
K11 0.00069 0.00076 0.00196
K12 -0.00027 0.00346 0.00073
Ca1 0.00088 0.00026 0.00394
Ca2 -0.00855 -0.01380 -0.01306
Se1 -0.00348 0.01115 -0.00058
Se2 -0.10099 -0.12772 -0.09313
Se3 0.00260 0.06376 -0.00539
Se4 0.00039 -0.01390 0.00298
Se5 0.00625 -0.01206 0.01225
Se6 -0.00120 0.01263 0.00793
Se7 -0.00375 -0.06948 0.00252
Se8 0.00041 0.00113 -0.00274
Pb1 -0.00459 0.00390 -0.00076
Pb2 -0.00214 -0.00474 0.00584

O2 moved by 0.01500 0.00006 0.00001
O1 0.03008 0.00182 0.02482
O2 -0.18338 0.10655 -0.16052
O3 -0.00152 0.00120 0.00358
O4 0.00595 -0.00188 0.00463
O5 0.00884 -0.00222 -0.01904
O6 -0.00263 -0.01084 -0.00028
O7 0.01416 0.01459 0.00844
O8 -0.00465 0.00323 -0.00670
O9 0.00335 -0.00077 0.00088
O10 0.01139 -0.03382 0.03462
O11 0.00095 -0.00133 -0.00234
O12 -0.02784 -0.01503 -0.01900
O13 0.00350 0.01133 0.00091
O14 -0.00600 0.00143 -0.00365
O15 -0.02590 0.01482 -0.00304
O16 0.00193 -0.00317 0.00253
O17 0.00112 -0.00157 -0.00378
O18 -0.00036 0.00298 0.00073
O19 0.02903 0.01471 0.02185
O20 -0.01086 0.04220 -0.03657
O21 -0.00827 0.00350 0.01960
O22 0.00514 -0.00374 0.00827
O23 0.00473 -0.00044 -0.00458
O24 -0.00795 -0.01106 -0.00347
F1 -0.00237 0.00003 0.00423
F2 0.00679 -0.00156 -0.00499
F3 -0.00156 -0.00101 0.00300
F4 0.00049 -0.00009 -0.00072
K1 -0.00021 -0.00008 -0.00122
K2 -0.00056 0.00210 0.00529
K3 0.00004 -0.00011 0.00367
K4 0.00174 -0.00181 -0.00289
K5 0.00601 -0.00964 0.00725
K6 0.00085 0.00182 -0.00070
K7 0.00174 0.00228 0.00237
K8 -0.00059 -0.00087 -0.00421
K9 -0.00068 -0.00198 -0.00072
K10 -0.00004 -0.00112 -0.00227
K11 0.00040 0.00115 0.00012
K12 0.00031 0.00271 -0.00083
Ca1 0.00082 0.00124 -0.00168
Ca2 -0.00477 -0.00664 0.00026
Se1 -0.00328 0.01120 -0.00481
Se2 0.16040 -0.11256 0.12571
Se3 0.00424 0.05711 -0.00072
Se4 -0.00485 -0.01839 -0.00042
Se5 0.00373 -0.01231 0.00402
Se6 0.00046 0.01330 0.00103
Se7 -0.00601 -0.06489 -0.00054
Se8 -0.00372 0.00410 0.00304
Pb1 -0.00473 0.00300 0.00474
Pb2 0.00450 0.00045 -0.00587

O2 moved by -0.01500 -0.00006 -0.00001
O1 -0.02517 -0.00665 -0.02588
O2 0.18224 -0.10553 0.16313
O3 -0.00067 0.00062 0.00056
O4 0.00384 0.00155 0.00562
O5 0.00930 -0.00448 -0.01839
O6 -0.00305 -0.01104 -0.00032
O7 0.00304 0.00697 0.00004
O8 -0.00677 0.00295 -0.00874
O9 -0.00617 0.00190 0.00814
O10 0.01497 -0.04213 0.03876
O11 0.00164 -0.00147 -0.00362
O12 -0.02931 -0.01322 -0.01825
O13 0.00313 0.01062 -0.00079
O14 -0.00755 0.00099 -0.00841
O15 0.02161 -0.01397 0.00653
O16 0.00067 -0.00147 0.00224
O17 0.00255 0.00002 -0.00685
O18 -0.00265 0.00393 0.00059
O19 0.03027 0.01427 0.02004
O20 -0.01411 0.04132 -0.03674
O21 -0.00750 0.00290 0.01777
O22 0.00411 -0.00263 0.00579
O23 0.00111 0.00010 -0.00035
O24 -0.00770 -0.01092 -0.00467
F1 0.00109 0.00062 0.00063
F2 -0.00311 0.00455 -0.00122
F3 -0.00078 -0.00209 0.00205
F4 0.00068 -0.00011 -0.00226
K1 0.00002 -0.00023 0.00123
K2 0.00322 0.00112 0.00183
K3 -0.00080 0.00181 -0.00045
K4 -0.00305 0.00066 0.00103
K5 -0.00692 0.00429 -0.00649
K6 0.00032 0.00113 0.00064
K7 -0.00115 -0.00144 -0.00391
K8 -0.00170 -0.00174 -0.00411
K9 -0.00075 -0.00182 0.00078
K10 -0.00004 -0.00103 -0.00113
K11 0.00049 0.00096 0.00140
K12 0.00023 0.00289 0.00010
Ca1 0.00017 0.00052 0.00146
Ca2 0.00228 0.00637 -0.00052
Se1 -0.00374 0.01202 -0.00288
Se2 -0.16318 0.10970 -0.13627
Se3 0.00160 0.06343 -0.00283
Se4 0.00555 -0.00907 -0.00180
Se5 0.00451 -0.01192 0.00863
Se6 0.00001 0.01277 0.00487
Se7 -0.00736 -0.06476 0.00143
Se8 0.00124 0.00087 0.00191
Pb1 -0.00020 -0.00372 -0.00314
Pb2 0.00350 -0.00047 0.00286

O2 moved by 0.00395 0.01447 0.00005
O1 0.01850 -0.03537 0.01884
O2 0.05281 -0.11045 0.09504
O3 -0.00070 0.00093 0.00154
O4 0.00434 0.00194 0.00613
O5 0.00936 -0.00117 -0.01829
O6 -0.00239 -0.00977 -0.00143
O7 0.00803 0.00780 0.00393
O8 -0.00578 0.00244 -0.00796
O9 -0.00274 -0.00065 0.00682
O10 0.01390 -0.03206 0.03727
O11 0.00175 -0.00116 -0.00360
O12 -0.02865 -0.00955 -0.01741
O13 0.00307 0.01035 -0.00051
O14 -0.00717 0.00101 -0.00786
O15 0.00301 -0.01131 -0.01188
O16 0.00064 -0.00112 0.00183
O17 0.00236 -0.00059 -0.00662
O18 -0.00201 0.00506 0.00044
O19 0.02998 0.01394 0.02034
O20 -0.01194 0.04059 -0.03551
O21 -0.00825 0.00284 0.01814
O22 0.00412 -0.00256 0.00581
O23 0.00239 0.00132 -0.00212
O24 -0.00780 -0.01093 -0.00459
F1 -0.00015 0.00005 -0.00142
F2 -0.00039 0.00344 -0.00136
F3 -0.00081 -0.00172 0.00320
F4 0.00072 -0.00019 -0.00218
K1 0.00009 0.00012 0.00098
K2 0.00354 0.00567 0.00166
K3 -0.00345 0.00033 0.00349
K4 -0.00053 0.00431 0.00296
K5 -0.00553 0.00474 -0.00585
K6 0.00039 0.00039 0.00064
K7 0.00177 -0.00165 -0.00547
K8 -0.00176 -0.00264 -0.00352
K9 -0.00076 -0.00188 0.00053
K10 -0.00007 -0.00110 -0.00135
K11 0.00049 0.00095 0.00137
K12 0.00026 0.00282 -0.00019
Ca1 -0.00007 0.00136 0.00219
Ca2 -0.00191 -0.00190 -0.00291
Se1 -0.00425 0.01047 -0.00306
Se2 -0.07056 0.13919 -0.09851
Se3 0.00207 0.05404 -0.00235
Se4 0.00111 -0.01241 -0.00190
Se5 0.00476 -0.01189 0.00753
Se6 0.00014 0.01267 0.00466
Se7 -0.00800 -0.06331 0.00050
Se8 0.00031 0.00060 0.00385
Pb1 0.00018 -0.00552 -0.00379
Pb2 0.00557 0.00146 0.00194

O2 moved by -0.00395 -0.01447 -0.00005
O1 -0.01306 0.03028 -0.01897
O2 -0.05528 0.11737 -0.09944
O3 -0.00148 0.00090 0.00260
O4 0.00545 -0.00228 0.00413
O5 0.00878 -0.00552 -0.01913
O6 -0.00330 -0.01212 0.00084
O7 0.00911 0.01375 0.00449
O8 -0.00568 0.00374 -0.00749
O9 -0.00005 0.00172 0.00216
O10 0.01241 -0.04394 0.03609
O11 0.00084 -0.00164 -0.00235
O12 -0.02845 -0.01871 -0.01983
O13 0.00355 0.01160 0.00063
O14 -0.00637 0.00142 -0.00418
O15 -0.00747 0.01226 0.01535
O16 0.00196 -0.00353 0.00293
O17 0.00130 -0.00097 -0.00400
O18 -0.00099 0.00185 0.00087
O19 0.02933 0.01505 0.02156
O20 -0.01300 0.04294 -0.03776
O21 -0.00753 0.00356 0.01925
O22 0.00513 -0.00382 0.00826
O23 0.00343 -0.00169 -0.00281
O24 -0.00785 -0.01105 -0.00354
F1 -0.00111 0.00060 0.00633
F2 0.00406 -0.00039 -0.00487
F3 -0.00155 -0.00136 0.00185
F4 0.00046 0.00000 -0.00079
K1 -0.00028 -0.00044 -0.00098
K2 -0.00130 -0.00256 0.00564
K3 0.00276 0.00136 -0.00029
K4 -0.00082 -0.00542 -0.00467
K5 0.00474 -0.00995 0.00659
K6 0.00077 0.00257 -0.00071
K7 -0.00122 0.00246 0.00395
K8 -0.00052 0.00004 -0.00479
K9 -0.00066 -0.00193 -0.00048
K10 -0.00001 -0.00105 -0.00205
K11 0.00040 0.00117 0.00013
K12 0.00028 0.00278 -0.00054
Ca1 0.00107 0.00039 -0.00245
Ca2 -0.00055 0.00150 0.00266
Se1 -0.00276 0.01275 -0.00465
Se2 0.06903 -0.14774 0.09380
Se3 0.00377 0.06657 -0.00122
Se4 -0.00037 -0.01503 -0.00028
Se5 0.00348 -0.01234 0.00510
Se6 0.00034 0.01341 0.00122
Se7 -0.00537 -0.06633 0.00034
Se8 -0.00279 0.00436 0.00112
Pb1 -0.00510 0.00480 0.00540
Pb2 0.00246 -0.00147 -0.00498

O2 moved by 0.00250 0.00286 0.01451
O1 0.03298 -0.00059 0.01371
O2 -0.16415 0.12860 -0.27361
O3 -0.00205 0.00193 0.00740
O4 0.00594 -0.00186 0.00446
O5 0.01045 -0.00189 -0.02227
O6 -0.00319 -0.01173 0.00089
O7 0.01405 0.01363 0.00707
O8 -0.00557 0.00317 -0.00516
O9 -0.00257 0.00394 0.00041
O10 0.01168 -0.03255 0.03144
O11 0.00011 -0.00128 -0.00091
O12 -0.02826 -0.01502 -0.02064
O13 0.00383 0.01199 0.00267
O14 -0.00477 0.00179 0.00152
O15 0.00235 -0.01938 0.03898
O16 0.00139 -0.00278 0.00279
O17 0.00021 -0.00237 -0.00087
O18 -0.00069 0.00331 -0.00037
O19 0.02918 0.01525 0.02324
O20 -0.01175 0.04221 -0.03516
O21 -0.00795 0.00368 0.02178
O22 0.00618 -0.00490 0.01064
O23 0.00344 -0.00123 -0.00602
O24 -0.00805 -0.01112 -0.00232
F1 -0.00167 -0.00216 0.00769
F2 0.00350 0.00199 -0.00770
F3 -0.00104 -0.00051 0.00321
F4 0.00022 -0.00008 0.00075
K1 -0.00046 0.00019 -0.00256
K2 -0.00186 0.00205 0.01012
K3 0.00218 0.00287 0.00482
K4 -0.00125 0.00119 0.00413
K5 0.00576 -0.00981 0.00998
K6 0.00066 0.00201 -0.00130
K7 0.00127 -0.00216 0.00091
K8 -0.00051 0.00065 -0.00433
K9 -0.00061 -0.00216 -0.00226
K10 -0.00009 -0.00135 -0.00322
K11 0.00035 0.00140 -0.00101
K12 0.00037 0.00242 -0.00203
Ca1 0.00150 0.00213 -0.00568
Ca2 -0.00349 -0.00773 0.00204
Se1 -0.00227 0.01159 -0.00596
Se2 0.12106 -0.10232 0.19750
Se3 0.00225 0.05691 0.00478
Se4 -0.00310 -0.01754 -0.00180
Se5 0.00310 -0.01285 -0.00115
Se6 0.00085 0.01383 -0.00269
Se7 -0.00487 -0.06472 -0.00307
Se8 -0.00272 0.00388 0.00411
Pb1 -0.00295 -0.00133 0.00856
Pb2 0.00100 -0.00125 -0.01349

O2 moved by -0.00250 -0.00286 -0.01451
O1 -0.02826 -0.00415 -0.01414
O2 0.17040 -0.13342 0.27871
O3 -0.00012 -0.00009 -0.00324
O4 0.00383 0.00153 0.00575
O5 0.00772 -0.00479 -0.01521
O6 -0.00249 -0.01015 -0.00150
O7 0.00315 0.00791 0.00137
O8 -0.00590 0.00303 -0.01030
O9 -0.00022 -0.00284 0.00851
O10 0.01468 -0.04340 0.04194
O11 0.00248 -0.00152 -0.00506
O12 -0.02889 -0.01324 -0.01664
O13 0.00279 0.00995 -0.00254
O14 -0.00877 0.00063 -0.01357
O15 -0.00694 0.02131 -0.03688
O16 0.00122 -0.00187 0.00200
O17 0.00345 0.00083 -0.00977
O18 -0.00232 0.00360 0.00171
O19 0.03014 0.01373 0.01865
O20 -0.01320 0.04128 -0.03809
O21 -0.00783 0.00272 0.01560
O22 0.00307 -0.00147 0.00342
O23 0.00237 0.00087 0.00113
O24 -0.00760 -0.01086 -0.00581
F1 0.00041 0.00277 -0.00278
F2 0.00012 0.00107 0.00149
F3 -0.00131 -0.00259 0.00186
F4 0.00095 -0.00012 -0.00372
K1 0.00026 -0.00049 0.00256
K2 0.00400 0.00104 -0.00279
K3 -0.00280 -0.00111 -0.00162
K4 -0.00015 -0.00194 -0.00525
K5 -0.00656 0.00442 -0.00932
K6 0.00049 0.00094 0.00125
K7 -0.00070 0.00297 -0.00252
K8 -0.00178 -0.00328 -0.00400
K9 -0.00081 -0.00165 0.00232
K10 0.00001 -0.00079 -0.00019
K11 0.00055 0.00071 0.00252
K12 0.00017 0.00318 0.00130
Ca1 -0.00049 -0.00037 0.00544
Ca2 0.00101 0.00744 -0.00235
Se1 -0.00473 0.01161 -0.00170
Se2 -0.13039 0.10389 -0.21059
Se3 0.00354 0.06365 -0.00827
Se4 0.00381 -0.00993 -0.00033
Se5 0.00515 -0.01138 0.01376
Se6 -0.00038 0.01224 0.00860
Se7 -0.00854 -0.06489 0.00390
Se8 0.00024 0.00110 0.00078
Pb1 -0.00197 0.00060 -0.00689
Pb2 0.00708 0.00128 0.01053

O3 moved by 0.01500 0.00006 0.00001
O1 0.00279 -0.00282 -0.00139
O2 -0.00244 0.00337 -0.00382
O3 -0.22955 0.00379 0.18914
O4 0.00745 -0.00015 0.00617
O5 0.00861 -0.00349 -0.01981
O6 -0.00171 -0.01113 0.00052
O7 0.01008 0.00823 0.00115
O8 0.00050 -0.00018 -0.00685
O9 0.00313 -0.00052 -0.00074
O10 0.01274 -0.03700 0.03526
O11 0.00520 -0.00143 -0.00181
O12 -0.02894 -0.01402 -0.02009
O13 0.01846 0.03794 -0.01041
O14 -0.03818 0.00950 -0.00519
O15 -0.00171 -0.00005 -0.00070
O16 0.00095 -0.00176 0.00111
O17 0.00049 -0.00095 -0.00447
O18 -0.00154 0.00342 -0.00052
O19 0.02923 0.01431 0.02091
O20 -0.01286 0.04306 -0.03878
O21 -0.00468 0.00251 0.01517
O22 0.00379 -0.00185 0.00904
O23 0.00343 -0.00050 -0.00449
O24 -0.00827 -0.00935 -0.00356
F1 -0.00134 0.00222 0.00417
F2 0.00196 0.00182 -0.00418
F3 -0.00126 -0.00129 0.00140
F4 0.00363 -0.00115 0.00022
K1 0.00233 0.00272 -0.00192
K2 0.00129 0.00169 0.00507
K3 -0.00063 0.00129 0.00200
K4 0.00411 0.00094 0.00240
K5 -0.00021 -0.00235 0.00094
K6 0.00249 0.00041 -0.00051
K7 0.00019 0.00023 0.00017
K8 -0.00114 -0.00131 -0.00345
K9 -0.00527 -0.00184 -0.00391
K10 -0.00089 -0.00225 0.00041
K11 -0.00051 0.00303 0.00088
K12 0.00110 0.00252 -0.00108
Ca1 -0.00619 -0.00307 -0.00716
Ca2 -0.00091 -0.00061 0.00228
Se1 -0.00690 0.01331 -0.00573
Se2 -0.00053 -0.00370 0.00103
Se3 0.00361 0.05991 0.00061
Se4 -0.00670 -0.00941 0.00416
Se5 0.24133 -0.05159 -0.16822
Se6 0.00184 0.01110 0.00028
Se7 -0.00842 -0.06576 0.00217
Se8 -0.00148 0.00236 0.00462
Pb1 -0.00305 -0.00228 0.00325
Pb2 0.00457 0.00210 0.00430

O3 moved by -0.01500 -0.00006 -0.00001
O1 0.00277 -0.00215 0.00127
O2 -0.00159 0.00232 -0.00178
O3 0.23654 -0.00251 -0.19938
O4 0.00234 -0.00017 0.00409
O5 0.00953 -0.00321 -0.01759
O6 -0.00396 -0.01076 -0.00113
O7 0.00706 0.01326 0.00723
O8 -0.01189 0.00635 -0.00863
O9 -0.00588 0.00160 0.00966
O10 0.01362 -0.03900 0.03814
O11 -0.00258 -0.00135 -0.00419
O12 -0.02822 -0.01423 -0.01716
O13 -0.01213 -0.01636 0.01095
O14 0.02509 -0.00724 -0.00723
O15 -0.00272 0.00114 0.00400
O16 0.00166 -0.00289 0.00367
O17 0.00317 -0.00061 -0.00615
O18 -0.00147 0.00349 0.00185
O19 0.03006 0.01467 0.02099
O20 -0.01208 0.04044 -0.03448
O21 -0.01110 0.00390 0.02226
O22 0.00545 -0.00453 0.00498
O23 0.00240 0.00014 -0.00041
O24 -0.00738 -0.01264 -0.00458
F1 0.00010 -0.00157 0.00070
F2 0.00169 0.00122 -0.00202
F3 -0.00109 -0.00179 0.00366
F4 -0.00246 0.00094 -0.00320
K1 -0.00249 -0.00305 0.00194
K2 0.00086 0.00140 0.00224
K3 0.00003 0.00049 0.00116
K4 -0.00552 -0.00214 -0.00445
K5 -0.00082 -0.00268 -0.00045
K6 -0.00132 0.00259 0.00042
K7 0.00037 0.00063 -0.00171
K8 -0.00116 -0.00132 -0.00487
K9 0.00415 -0.00196 0.00413
K10 0.00080 0.00011 -0.00382
K11 0.00140 -0.00094 0.00063
K12 -0.00054 0.00307 0.00035
Ca1 0.00716 0.00485 0.00697
Ca2 -0.00156 0.00031 -0.00256
Se1 -0.00017 0.00992 -0.00191
Se2 0.00068 -0.00420 -0.00403
Se3 0.00222 0.06067 -0.00418
Se4 0.00738 -0.01797 -0.00623
Se5 -0.24273 0.02849 0.19514
Se6 -0.00134 0.01497 0.00564
Se7 -0.00495 -0.06386 -0.00133
Se8 -0.00100 0.00262 0.00031
Pb1 -0.00187 0.00153 -0.00164
Pb2 0.00349 -0.00207 -0.00723

O3 moved by 0.00395 0.01447 0.00005
O1 0.00289 -0.00243 -0.00015
O2 -0.00185 0.00292 -0.00210
O3 -0.05914 -0.06166 0.04392
O4 0.00505 0.00041 0.00374
O5 0.00863 -0.00405 -0.02013
O6 -0.00297 -0.00772 0.00018
O7 0.00640 0.00920 0.00624
O8 -0.00454 0.00111 -0.00667
O9 -0.00095 -0.00093 0.00467
O10 0.01297 -0.03749 0.03610
O11 0.00228 0.00080 -0.00305
O12 -0.02845 -0.01433 -0.01974
O13 0.03898 0.00654 -0.02796
O14 -0.00777 -0.00817 -0.00900
O15 -0.00240 0.00037 0.00161
O16 0.00128 -0.00197 0.00213
O17 0.00114 -0.00061 -0.00402
O18 -0.00147 0.00356 0.00037
O19 0.02928 0.01405 0.02105
O20 -0.01241 0.04144 -0.03648
O21 -0.00828 0.00281 0.01980
O22 0.00500 0.00002 0.00929
O23 0.00303 -0.00031 -0.00293
O24 -0.00697 -0.00816 -0.00391
F1 0.00023 0.00393 0.00373
F2 0.00182 0.00168 -0.00313
F3 -0.00123 -0.00160 0.00223
F4 0.00098 0.00084 -0.00221
K1 0.00127 -0.00116 -0.00021
K2 0.00110 0.00164 0.00351
K3 -0.00029 0.00025 0.00158
K4 0.00092 0.00245 0.00044
K5 -0.00069 -0.00384 0.00000
K6 0.00271 0.00963 -0.00318
K7 0.00027 0.00032 -0.00063
K8 -0.00113 -0.00139 -0.00408
K9 -0.00062 0.00166 -0.00029
K10 -0.00010 -0.00160 -0.00029
K11 0.00059 -0.00009 0.00044
K12 0.00046 0.00270 0.00083
Ca1 -0.00216 -0.00501 -0.00299
Ca2 -0.00120 -0.00037 0.00024
Se1 -0.00355 0.00887 -0.00271
Se2 -0.00024 -0.00360 -0.00183
Se3 0.00304 0.06037 -0.00049
Se4 0.00115 -0.00848 -0.00176
Se5 0.02426 0.04817 -0.00486
Se6 -0.00110 0.01020 -0.00087
Se7 -0.00645 -0.06446 0.00005
Se8 -0.00133 0.00232 0.00281
Pb1 -0.00260 0.00039 0.00174
Pb2 0.00411 0.00074 -0.00100

O3 moved by -0.00395 -0.01447 -0.00005
O1 0.00266 -0.00254 0.00001
O2 -0.00219 0.00278 -0.00354
O3 0.05577 0.06312 -0.03803
O4 0.00475 -0.00073 0.00650
O5 0.00951 -0.00265 -0.01733
O6 -0.00270 -0.01417 -0.00077
O7 0.01074 0.01233 0.00219
O8 -0.00690 0.00505 -0.00875
O9 -0.00182 0.00200 0.00426
O10 0.01338 -0.03847 0.03727
O11 0.00035 -0.00362 -0.00288
O12 -0.02871 -0.01393 -0.01754
O13 -0.03319 0.01521 0.02878
O14 -0.00593 0.01063 -0.00345
O15 -0.00202 0.00070 0.00165
O16 0.00132 -0.00267 0.00263
O17 0.00248 -0.00096 -0.00657
O18 -0.00154 0.00335 0.00094
O19 0.03002 0.01493 0.02083
O20 -0.01254 0.04210 -0.03683
O21 -0.00746 0.00359 0.01752
O22 0.00426 -0.00635 0.00484
O23 0.00281 -0.00006 -0.00201
O24 -0.00867 -0.01381 -0.00421
F1 -0.00150 -0.00326 0.00115
F2 0.00183 0.00137 -0.00309
F3 -0.00112 -0.00148 0.00282
F4 0.00020 -0.00102 -0.00075
K1 -0.00141 0.00050 0.00023
K2 0.00104 0.00146 0.00381
K3 -0.00031 0.00152 0.00159
K4 -0.00230 -0.00357 -0.00237
K5 -0.00035 -0.00120 0.00052
K6 -0.00135 -0.00601 0.00274
K7 0.00029 0.00054 -0.00089
K8 -0.00116 -0.00123 -0.00422
K9 -0.00080 -0.00546 0.00033
K10 0.00001 -0.00056 -0.00310
K11 0.00030 0.00223 0.00106
K12 0.00009 0.00287 -0.00156
Ca1 0.00314 0.00672 0.00270
Ca2 -0.00126 0.00005 -0.00048
Se1 -0.00348 0.01436 -0.00500
Se2 0.00039 -0.00431 -0.00112
Se3 0.00278 0.06020 -0.00301
Se4 -0.00047 -0.01885 -0.00039
Se5 -0.01406 -0.07234 0.01582
Se6 0.00156 0.01588 0.00666
Se7 -0.00695 -0.06518 0.00085
Se8 -0.00115 0.00267 0.00215
Pb1 -0.00232 -0.00113 -0.00009
Pb2 0.00397 -0.00067 -0.00184

O3 moved by 0.00250 0.00286 0.01451
O1 0.00326 -0.00181 0.00346
O2 -0.00057 0.00197 0.00246
O3 0.15442 -0.02023 -0.25497
O4 0.00360 -0.00087 0.00452
O5 0.00857 -0.00460 -0.01432
O6 -0.00305 -0.01188 -0.00210
O7 0.00398 0.01253 0.00789
O8 -0.00858 0.00602 -0.01230
O9 -0.00445 0.00060 0.00988
O10 0.01390 -0.04033 0.04016
O11 0.00309 -0.00135 -0.00761
O12 -0.02874 -0.01435 -0.01687
O13 -0.00101 -0.00852 -0.01262
O14 -0.01748 0.00551 0.04614
O15 -0.00227 0.00189 0.00841
O16 0.00188 -0.00297 0.00430
O17 0.00274 0.00101 -0.00635
O18 -0.00124 0.00421 0.00273
O19 0.03124 0.01517 0.02268
O20 -0.01185 0.03975 -0.03362
O21 -0.00990 0.00414 0.02140
O22 0.00334 -0.00181 0.00345
O23 0.00168 0.00076 0.00167
O24 -0.00730 -0.01063 -0.00468
F1 0.00073 0.00145 0.00027
F2 0.00152 0.00106 -0.00110
F3 -0.00143 -0.00257 0.00480
F4 0.00021 -0.00117 -0.00380
K1 0.00024 -0.00211 0.00487
K2 0.00102 0.00135 0.00122
K3 -0.00033 0.00030 0.00053
K4 0.00138 0.00035 0.00375
K5 -0.00041 -0.00354 -0.00116
K6 0.00068 0.00190 0.00352
K7 0.00037 0.00084 -0.00268
K8 -0.00127 -0.00145 -0.00561
K9 0.00086 -0.00156 0.00516
K10 0.00089 0.00012 -0.00299
K11 0.00100 -0.00005 0.00164
K12 -0.00099 0.00522 -0.00131
Ca1 0.00239 0.00164 0.00893
Ca2 -0.00157 0.00098 -0.00471
Se1 -0.00492 0.01319 0.00062
Se2 0.00003 -0.00366 -0.00913
Se3 0.00426 0.06153 -0.00759
Se4 0.00873 -0.01553 -0.00227
Se5 -0.14023 0.02390 0.21067
Se6 -0.00023 0.00995 0.00598
Se7 -0.00672 -0.06435 -0.00331
Se8 -0.00060 0.00194 -0.00141
Pb1 -0.00261 0.00178 -0.00400
Pb2 0.00174 -0.00579 -0.01456

O3 moved by -0.00250 -0.00286 -0.01451
O1 0.00229 -0.00316 -0.00358
O2 -0.00346 0.00372 -0.00809
O3 -0.14537 0.02211 0.25006
O4 0.00619 0.00056 0.00578
O5 0.00957 -0.00207 -0.02313
O6 -0.00263 -0.00999 0.00152
O7 0.01322 0.00895 0.00048
O8 -0.00286 0.00013 -0.00307
O9 0.00166 0.00048 -0.00093
O10 0.01246 -0.03565 0.03322
O11 -0.00052 -0.00145 0.00169
O12 -0.02840 -0.01390 -0.02037
O13 0.00782 0.03048 0.01253
O14 0.00331 -0.00300 -0.05632
O15 -0.00214 -0.00080 -0.00509
O16 0.00071 -0.00166 0.00044
O17 0.00095 -0.00253 -0.00435
O18 -0.00177 0.00271 -0.00141
O19 0.02809 0.01382 0.01919
O20 -0.01310 0.04377 -0.03968
O21 -0.00587 0.00225 0.01592
O22 0.00588 -0.00457 0.01057
O23 0.00414 -0.00112 -0.00658
O24 -0.00835 -0.01135 -0.00348
F1 -0.00200 -0.00083 0.00464
F2 0.00213 0.00199 -0.00511
F3 -0.00092 -0.00053 0.00025
F4 0.00097 0.00100 0.00082
K1 -0.00042 0.00179 -0.00490
K2 0.00112 0.00175 0.00609
K3 -0.00027 0.00148 0.00262
K4 -0.00315 -0.00168 -0.00620
K5 -0.00063 -0.00147 0.00164
K6 0.00050 0.00107 -0.00360
K7 0.00019 0.00003 0.00115
K8 -0.00103 -0.00118 -0.00269
K9 -0.00213 -0.00223 -0.00503
K10 -0.00097 -0.00227 -0.00038
K11 -0.00011 0.00217 -0.00011
K12 0.00153 0.00039 0.00062
Ca1 -0.00143 0.00009 -0.00925
Ca2 -0.00088 -0.00128 0.00445
Se1 -0.00209 0.01001 -0.00838
Se2 0.00013 -0.00426 0.00616
Se3 0.00154 0.05903 0.00407
Se4 -0.00806 -0.01185 0.00007
Se5 0.13799 -0.04799 -0.18997
Se6 0.00070 0.01610 0.00001
Se7 -0.00669 -0.06529 0.00421
Se8 -0.00187 0.00303 0.00637
Pb1 -0.00230 -0.00254 0.00560
Pb2 0.00629 0.00570 0.01154

O4 moved by 0.01500 0.00006 0.00001
O1 0.00323 -0.00149 0.00090
O2 -0.00097 0.00200 -0.00174
O3 0.00147 0.00036 0.00040
O4 -0.19182 0.01771 -0.16564
O5 0.01667 -0.00587 -0.02700
O6 0.00895 0.01402 0.01255
O7 0.00776 0.01494 0.00339
O8 -0.01031 0.00641 -0.01211
O9 -0.00177 0.00309 0.00281
O10 0.01496 -0.03892 0.03839
O11 -0.03072 0.00612 -0.00985
O12 -0.01302 -0.00825 -0.00597
O13 0.00409 0.01070 -0.00006
O14 -0.00498 0.00040 -0.00343
O15 -0.00291 0.00123 0.00409
O16 0.00209 -0.00296 0.00446
O17 0.00059 -0.00092 -0.00278
O18 -0.00109 0.00391 0.00297
O19 0.02997 0.01467 0.02206
O20 -0.01207 0.04061 -0.03491
O21 -0.00842 0.00325 0.02050
O22 0.00628 -0.00391 0.00794
O23 0.00295 0.00024 -0.00018
O24 -0.00792 -0.01049 -0.00277
F1 0.00279 -0.00102 -0.00048
F2 0.00073 0.00103 -0.00194
F3 -0.00136 -0.00182 0.00374
F4 0.00045 0.00087 -0.00025
K1 0.00150 -0.00045 0.00196
K2 0.00117 0.00159 0.00287
K3 -0.00157 -0.00090 0.00455
K4 -0.00144 0.00095 0.00120
K5 0.00374 -0.00832 0.00467
K6 -0.00086 0.00223 0.00279
K7 0.00026 0.00068 -0.00203
K8 -0.00112 -0.00138 -0.00531
K9 -0.00010 -0.00116 -0.00010
K10 0.00002 -0.00109 -0.00284
K11 0.00026 0.00086 -0.00187
K12 0.00025 0.00278 -0.00143
Ca1 -0.00423 -0.00433 -0.00060
Ca2 -0.00118 0.00067 -0.00238
Se1 0.18383 -0.02239 0.16117
Se2 0.00036 -0.00495 -0.00353
Se3 -0.00474 0.05722 0.00012
Se4 0.00569 -0.02046 0.00378
Se5 0.00110 -0.00962 0.00639
Se6 0.00143 0.01283 -0.00002
Se7 -0.00651 -0.06435 -0.00203
Se8 -0.00186 0.00223 -0.00079
Pb1 0.00443 -0.00885 -0.01650
Pb2 0.00393 0.00021 -0.00513

O4 moved by -0.01500 -0.00006 -0.00001
O1 0.00232 -0.00346 -0.00101
O2 -0.00307 0.00371 -0.00388
O3 -0.00365 0.00144 0.00375
O4 0.19767 -0.01808 0.16510
O5 0.00159 -0.00087 -0.01053
O6 -0.01434 -0.03552 -0.01270
O7 0.00940 0.00656 0.00501
O8 -0.00114 -0.00021 -0.00338
O9 -0.00099 -0.00195 0.00613
O10 0.01136 -0.03704 0.03496
O11 0.03284 -0.00881 0.00384
O12 -0.04435 -0.02004 -0.03157
O13 0.00253 0.01124 0.00018
O14 -0.00854 0.00201 -0.00860
O15 -0.00153 -0.00013 -0.00076
O16 0.00052 -0.00170 0.00034
O17 0.00306 -0.00063 -0.00782
O18 -0.00193 0.00300 -0.00160
O19 0.02935 0.01431 0.01984
O20 -0.01287 0.04289 -0.03835
O21 -0.00736 0.00315 0.01688
O22 0.00298 -0.00246 0.00616
O23 0.00292 -0.00057 -0.00461
O24 -0.00772 -0.01149 -0.00536
F1 -0.00405 0.00169 0.00534
F2 0.00292 0.00198 -0.00425
F3 -0.00099 -0.00128 0.00133
F4 0.00072 -0.00105 -0.00271
K1 -0.00170 0.00014 -0.00194
K2 0.00096 0.00150 0.00444
K3 0.00101 0.00267 -0.00138
K4 0.00012 -0.00209 -0.00303
K5 -0.00482 0.00356 -0.00430
K6 0.00150 0.00069 -0.00261
K7 0.00030 0.00019 0.00049
K8 -0.00118 -0.00125 -0.00301
K9 -0.00132 -0.00265 0.00015
K10 -0.00010 -0.00105 -0.00057
K11 0.00064 0.00125 0.00335
K12 0.00029 0.00283 0.00070
Ca1 0.00523 0.00606 0.00037
Ca2 -0.00127 -0.00097 0.00209
Se1 -0.18571 0.04494 -0.15840
Se2 -0.00019 -0.00298 0.00052
Se3 0.01052 0.06331 -0.00365
Se4 -0.00502 -0.00699 -0.00587
Se5 0.00712 -0.01457 0.00622
Se6 -0.00098 0.01325 0.00587
Se7 -0.00688 -0.06528 0.00287
Se8 -0.00058 0.00274 0.00564
Pb1 -0.00976 0.00816 0.01819
Pb2 0.00412 -0.00021 0.00211

O4 moved by 0.00395 0.01447 0.00005
O1 0.00263 -0.00191 -0.00008
O2 -0.00340 0.00520 -0.00445
O3 -0.00042 0.00135 0.00081
O4 -0.02871 -0.06427 -0.04004
O5 0.00991 -0.00508 -0.01956
O6 0.02980 -0.01224 0.03231
O7 0.01060 0.02003 0.00563
O8 -0.00838 0.00623 -0.00987
O9 -0.00022 0.00534 0.00679
O10 0.01340 -0.03861 0.03702
O11 0.00095 -0.01094 0.00075
O12 -0.02451 -0.01521 -0.01554
O13 0.00399 0.01314 0.00048
O14 -0.00706 0.00149 -0.00619
O15 -0.00231 0.00097 0.00173
O16 0.00173 -0.00276 0.00356
O17 0.00125 -0.00093 -0.00409
O18 -0.00162 0.00333 0.00251
O19 0.02968 0.01454 0.02119
O20 -0.01244 0.04163 -0.03647
O21 -0.00793 0.00319 0.01902
O22 0.00580 -0.00429 0.00841
O23 0.00422 0.00088 0.00040
O24 -0.00772 -0.01088 -0.00344
F1 -0.00115 0.00165 0.00289
F2 0.00218 -0.00023 -0.00605
F3 -0.00122 -0.00169 0.00273
F4 0.00044 0.00075 -0.00037
K1 0.00060 -0.00255 -0.00186
K2 0.00059 0.00063 0.00354
K3 -0.00285 -0.00220 0.00413
K4 0.00017 -0.00243 -0.00071
K5 -0.00680 0.00828 -0.00491
K6 0.00208 0.00512 -0.00014
K7 0.00031 0.00088 -0.00058
K8 -0.00118 -0.00136 -0.00454
K9 -0.00066 -0.00186 0.00057
K10 -0.00005 -0.00112 -0.00218
K11 0.00036 0.00144 -0.00025
K12 0.00030 0.00270 -0.00082
Ca1 -0.00109 -0.00388 -0.00194
Ca2 -0.00136 0.00094 0.00014
Se1 0.00122 0.06257 -0.00522
Se2 0.00105 -0.00493 -0.00116
Se3 0.00154 0.05927 -0.00185
Se4 0.00163 -0.02105 0.00175
Se5 0.00378 -0.01339 0.00711
Se6 0.00027 0.01345 0.00141
Se7 -0.00665 -0.06492 -0.00010
Se8 -0.00113 0.00218 -0.00006
Pb1 -0.00580 0.01127 0.00969
Pb2 0.00416 0.00023 -0.00204

O4 moved by -0.00395 -0.01447 -0.00005
O1 0.00293 -0.00306 -0.00006
O2 -0.00064 0.00051 -0.00118
O3 -0.00179 0.00050 0.00335
O4 0.03979 0.06352 0.05199
O5 0.00821 -0.00161 -0.01781
O6 -0.03476 -0.00946 -0.03218
O7 0.00652 0.00138 0.00278
O8 -0.00301 -0.00010 -0.00551
O9 -0.00262 -0.00439 0.00211
O10 0.01295 -0.03737 0.03636
O11 0.00175 0.00808 -0.00699
O12 -0.03272 -0.01306 -0.02176
O13 0.00264 0.00882 -0.00036
O14 -0.00651 0.00094 -0.00592
O15 -0.00210 0.00011 0.00156
O16 0.00086 -0.00188 0.00118
O17 0.00244 -0.00061 -0.00658
O18 -0.00140 0.00357 -0.00121
O19 0.02963 0.01444 0.02068
O20 -0.01252 0.04190 -0.03683
O21 -0.00784 0.00321 0.01832
O22 0.00345 -0.00208 0.00564
O23 0.00161 -0.00125 -0.00532
O24 -0.00792 -0.01112 -0.00471
F1 -0.00012 -0.00103 0.00202
F2 0.00147 0.00328 -0.00019
F3 -0.00113 -0.00140 0.00231
F4 0.00073 -0.00096 -0.00260
K1 -0.00079 0.00226 0.00183
K2 0.00155 0.00247 0.00379
K3 0.00222 0.00397 -0.00097
K4 -0.00152 0.00130 -0.00116
K5 0.00541 -0.01293 0.00509
K6 -0.00094 -0.00215 0.00005
K7 0.00025 -0.00001 -0.00093
K8 -0.00111 -0.00127 -0.00376
K9 -0.00077 -0.00199 -0.00051
K10 -0.00003 -0.00102 -0.00121
K11 0.00055 0.00068 0.00179
K12 0.00024 0.00291 0.00011
Ca1 0.00211 0.00571 0.00169
Ca2 -0.00111 -0.00125 -0.00037
Se1 -0.00975 -0.03933 -0.00409
Se2 -0.00090 -0.00298 -0.00180
Se3 0.00428 0.06131 -0.00171
Se4 -0.00100 -0.00637 -0.00400
Se5 0.00449 -0.01088 0.00554
Se6 0.00017 0.01264 0.00455
Se7 -0.00674 -0.06472 0.00100
Se8 -0.00132 0.00280 0.00502
Pb1 0.00089 -0.01186 -0.00813
Pb2 0.00389 -0.00024 -0.00088

O4 moved by 0.00250 0.00286 0.01451
O1 0.00329 0.00016 0.00202
O2 -0.00263 0.00432 -0.00376
O3 0.00036 -0.00071 0.00112
O4 -0.19280 -0.01062 -0.35126
O5 0.00812 -0.00383 -0.02580
O6 0.02365 0.02166 0.00797
O7 0.00961 0.01437 -0.00036
O8 -0.01130 0.00801 -0.01707
O9 0.00580 0.01003 -0.00741
O10 0.01395 -0.03992 0.03879
O11 -0.00134 -0.00523 0.04961
O12 -0.01215 -0.01010 -0.01025
O13 0.00420 0.01147 0.00098
O14 -0.00413 0.00030 0.00069
O15 -0.00412 0.00296 0.00730
O16 0.00380 -0.00495 0.01048
O17 -0.00209 -0.00136 0.00299
O18 -0.00151 0.00375 0.00924
O19 0.03035 0.01498 0.02428
O20 -0.01138 0.03839 -0.03186
O21 -0.00918 0.00323 0.02436
O22 0.00735 -0.00430 0.01139
O23 0.00753 0.00422 0.01370
O24 -0.00880 -0.00957 0.00013
F1 0.00165 0.00193 -0.00281
F2 0.00123 -0.00230 -0.00155
F3 -0.00177 -0.00252 0.00580
F4 0.00066 0.00151 0.00142
K1 0.00196 -0.00494 0.00054
K2 0.00059 0.00071 0.00324
K3 0.00037 0.00120 0.00770
K4 -0.00035 -0.00055 0.00418
K5 0.00257 -0.00717 0.00782
K6 -0.00172 0.00314 0.00769
K7 -0.00018 0.00181 -0.00318
K8 -0.00136 -0.00158 -0.00755
K9 0.00042 0.00165 -0.00203
K10 0.00023 -0.00107 -0.00523
K11 -0.00125 0.00021 -0.00566
K12 0.00013 0.00275 -0.00380
Ca1 -0.00518 -0.00822 -0.00186
Ca2 -0.00017 0.00360 -0.00607
Se1 0.16280 -0.01309 0.24346
Se2 0.00229 -0.00766 -0.00385
Se3 -0.00217 0.05765 -0.00095
Se4 -0.00270 -0.02003 0.01736
Se5 0.00051 -0.00925 0.00320
Se6 0.00403 0.01292 -0.00723
Se7 -0.00603 -0.06381 -0.00704
Se8 -0.00001 0.00181 -0.01235
Pb1 -0.01725 0.00317 0.02279
Pb2 0.00406 0.00081 -0.01126

O4 moved by -0.00250 -0.00286 -0.01451
O1 0.00226 -0.00515 -0.00212
O2 -0.00136 0.00132 -0.00179
O3 -0.00251 0.00255 0.00296
O4 0.18518 0.01337 0.34331
O5 0.00994 -0.00284 -0.01146
O6 -0.02868 -0.04323 -0.00836
O7 0.00751 0.00719 0.00883
O8 -0.00016 -0.00180 0.00163
O9 -0.00868 -0.00905 0.01657
O10 0.01242 -0.03607 0.03461
O11 0.00417 0.00217 -0.05370
O12 -0.04544 -0.01819 -0.02723
O13 0.00243 0.01049 -0.00089
O14 -0.00944 0.00212 -0.01282
O15 -0.00029 -0.00189 -0.00400
O16 -0.00122 0.00033 -0.00576
O17 0.00575 -0.00018 -0.01364
O18 -0.00150 0.00317 -0.00801
O19 0.02896 0.01400 0.01760
O20 -0.01357 0.04513 -0.04142
O21 -0.00658 0.00316 0.01299
O22 0.00187 -0.00204 0.00260
O23 -0.00180 -0.00461 -0.01870
O24 -0.00687 -0.01241 -0.00828
F1 -0.00287 -0.00132 0.00768
F2 0.00241 0.00540 -0.00465
F3 -0.00058 -0.00056 -0.00075
F4 0.00051 -0.00171 -0.00443
K1 -0.00216 0.00465 -0.00047
K2 0.00156 0.00240 0.00405
K3 -0.00093 0.00059 -0.00460
K4 -0.00098 -0.00060 -0.00604
K5 -0.00363 0.00222 -0.00732
K6 0.00283 -0.00019 -0.00775
K7 0.00075 -0.00096 0.00164
K8 -0.00094 -0.00105 -0.00075
K9 -0.00185 -0.00544 0.00213
K10 -0.00032 -0.00108 0.00185
K11 0.00213 0.00189 0.00718
K12 0.00041 0.00285 0.00309
Ca1 0.00618 0.00999 0.00169
Ca2 -0.00232 -0.00395 0.00580
Se1 -0.15331 0.03437 -0.23162
Se2 -0.00216 -0.00020 0.00081
Se3 0.00796 0.06296 -0.00271
Se4 0.00354 -0.00749 -0.01967
Se5 0.00773 -0.01498 0.00951
Se6 -0.00351 0.01312 0.01319
Se7 -0.00736 -0.06582 0.00793
Se8 -0.00243 0.00318 0.01737
Pb1 0.01292 -0.00508 -0.02436
Pb2 0.00399 -0.00079 0.00833

O5 moved by 0.01500 0.00006 0.00001
O1 0.00261 -0.00139 0.00011
O2 -0.00223 0.00321 -0.00141
O3 -0.00155 0.00058 0.00167
O4 0.01234 -0.00131 0.00320
O5 -0.20224 0.01372 0.17008
O6 -0.00302 -0.01314 -0.00157
O7 0.00960 0.01110 0.00471
O8 -0.00439 0.00258 -0.00798
O9 0.00133 0.00240 0.00262
O10 -0.00053 -0.02066 0.03099
O11 0.00449 -0.00267 -0.00531
O12 0.04082 -0.00829 -0.03771
O13 0.00309 0.01089 -0.00035
O14 -0.00731 0.00132 -0.00732
O15 -0.00299 0.00019 0.00150
O16 0.00092 -0.00257 0.00242
O17 0.00223 -0.00063 -0.00635
O18 -0.00287 0.00248 0.00111
O19 0.02952 0.01449 0.02043
O20 -0.01286 0.04265 -0.03757
O21 -0.00769 0.00318 0.01785
O22 0.00416 -0.00281 0.00672
O23 0.00897 0.00160 0.00254
O24 -0.00768 -0.01111 -0.00470
F1 -0.00093 0.00167 0.00289
F2 0.00154 -0.00083 -0.00164
F3 -0.00122 -0.00095 0.00106
F4 0.00060 -0.00022 -0.00206
K1 -0.00041 0.00013 0.00025
K2 0.00003 0.00261 0.00344
K3 0.00159 0.00204 0.00011
K4 0.00118 -0.00006 -0.00173
K5 -0.00239 -0.00409 -0.00112
K6 0.00316 0.00154 -0.00024
K7 -0.00139 -0.00039 0.00050
K8 -0.00121 -0.00079 -0.00231
K9 -0.00091 -0.00209 0.00054
K10 0.00006 -0.00104 -0.00115
K11 0.00058 0.00109 0.00154
K12 0.00015 0.00283 0.00028
Ca1 0.00140 0.00113 0.00074
Ca2 0.00312 -0.00218 0.00136
Se1 -0.00551 0.01430 0.00075
Se2 0.00070 -0.00468 -0.00325
Se3 0.16643 0.01640 -0.16649
Se4 -0.00366 -0.01237 0.00014
Se5 0.00489 -0.01239 0.00746
Se6 -0.00028 0.01312 0.00413
Se7 -0.00678 -0.06518 0.00157
Se8 0.00119 0.00269 0.00071
Pb1 -0.03077 0.00226 -0.00320
Pb2 0.00409 -0.00044 0.00007

O5 moved by -0.01500 -0.00006 -0.00001
O1 0.00296 -0.00361 -0.00022
O2 -0.00178 0.00248 -0.00417
O3 -0.00062 0.00125 0.00243
O4 -0.00272 0.00105 0.00722
O5 0.21270 -0.01926 -0.19514
O6 -0.00262 -0.00869 0.00096
O7 0.00750 0.01041 0.00372
O8 -0.00705 0.00360 -0.00746
O9 -0.00421 -0.00140 0.00647
O10 0.02673 -0.05535 0.04268
O11 -0.00195 -0.00010 -0.00062
O12 -0.09655 -0.01988 -0.00043
O13 0.00354 0.01105 0.00046
O14 -0.00624 0.00110 -0.00476
O15 -0.00142 0.00089 0.00182
O16 0.00168 -0.00205 0.00232
O17 0.00143 -0.00092 -0.00429
O18 -0.00011 0.00446 0.00020
O19 0.02979 0.01449 0.02145
O20 -0.01208 0.04086 -0.03570
O21 -0.00808 0.00322 0.01952
O22 0.00508 -0.00356 0.00732
O23 -0.00323 -0.00203 -0.00763
O24 -0.00797 -0.01087 -0.00344
F1 -0.00033 -0.00103 0.00197
F2 0.00215 0.00393 -0.00458
F3 -0.00113 -0.00216 0.00402
F4 0.00058 0.00003 -0.00092
K1 0.00022 -0.00045 -0.00023
K2 0.00213 0.00048 0.00386
K3 -0.00222 -0.00023 0.00305
K4 -0.00253 -0.00106 -0.00011
K5 0.00139 -0.00096 0.00161
K6 -0.00187 0.00146 0.00037
K7 0.00199 0.00125 -0.00203
K8 -0.00109 -0.00185 -0.00603
K9 -0.00051 -0.00171 -0.00048
K10 -0.00015 -0.00111 -0.00225
K11 0.00031 0.00102 -0.00003
K12 0.00039 0.00277 -0.00101
Ca1 -0.00043 0.00063 -0.00096
Ca2 -0.00567 0.00191 -0.00166
Se1 -0.00153 0.00883 -0.00849
Se2 -0.00058 -0.00320 0.00022
Se3 -0.15392 0.10284 0.15115
Se4 0.00450 -0.01504 -0.00241
Se5 0.00334 -0.01184 0.00522
Se6 0.00076 0.01295 0.00178
Se7 -0.00661 -0.06444 -0.00071
Se8 -0.00372 0.00227 0.00428
Pb1 0.02576 -0.00290 0.00473
Pb2 0.00396 0.00045 -0.00304

O5 moved by 0.00395 0.01447 0.00005
O1 0.00363 -0.00056 0.00001
O2 -0.00100 0.00482 -0.00159
O3 -0.00135 0.00016 0.00089
O4 0.00441 -0.00153 0.00469
O5 -0.02810 -0.05805 0.00838
O6 -0.00448 -0.01169 0.00200
O7 0.00712 0.01193 0.00395
O8 -0.00521 0.00371 -0.00829
O9 -0.00029 0.00017 0.00504
O10 0.02708 -0.05109 0.00778
O11 0.00144 -0.00192 -0.00247
O12 0.00323 -0.02858 -0.03914
O13 0.00342 0.01127 -0.00020
O14 -0.00685 0.00121 -0.00630
O15 -0.00184 0.00123 0.00251
O16 0.00151 -0.00283 0.00295
O17 0.00159 -0.00085 -0.00484
O18 -0.00290 0.00218 0.00050
O19 0.02962 0.01460 0.02102
O20 -0.01261 0.04222 -0.03680
O21 -0.00786 0.00325 0.01875
O22 0.00484 -0.00323 0.00781
O23 0.00127 -0.00028 0.00080
O24 -0.00775 -0.01090 -0.00391
F1 0.00030 0.00350 0.00317
F2 0.00066 0.00074 -0.00373
F3 -0.00129 -0.00103 0.00145
F4 0.00057 0.00011 -0.00134
K1 0.00007 -0.00081 0.00008
K2 0.00190 -0.00012 0.00349
K3 0.00059 -0.00264 0.00181
K4 0.00050 0.00810 -0.00416
K5 -0.00136 -0.00459 0.00020
K6 0.00067 0.00359 -0.00089
K7 -0.00042 -0.00004 -0.00030
K8 -0.00141 -0.00047 -0.00470
K9 -0.00072 -0.00171 0.00005
K10 0.00003 -0.00111 -0.00170
K11 0.00043 0.00110 0.00044
K12 0.00020 0.00277 -0.00031
Ca1 0.00014 -0.00094 -0.00081
Ca2 0.00103 -0.00209 0.00192
Se1 -0.00198 0.01490 -0.00531
Se2 -0.00168 -0.00620 -0.00347
Se3 -0.00248 0.12958 0.02005
Se4 0.00085 -0.01362 -0.00026
Se5 0.00378 -0.01189 0.00725
Se6 0.00009 0.01325 0.00214
Se7 -0.00658 -0.06513 0.00030
Se8 -0.00002 0.00342 0.00059
Pb1 -0.00677 0.00631 0.00234
Pb2 0.00396 -0.00029 -0.00184

O5 moved by -0.00395 -0.01447 -0.00005
O1 0.00191 -0.00444 -0.00015
O2 -0.00304 0.00087 -0.00407
O3 -0.00083 0.00167 0.00327
O4 0.00530 0.00123 0.00553
O5 0.04774 0.05183 -0.04795
O6 -0.00120 -0.01019 -0.00261
O7 0.01003 0.00961 0.00447
O8 -0.00627 0.00249 -0.00717
O9 -0.00255 0.00097 0.00392
O10 -0.00069 -0.02510 0.06526
O11 0.00112 -0.00086 -0.00347
O12 -0.06018 0.00004 0.00179
O13 0.00321 0.01068 0.00033
O14 -0.00669 0.00121 -0.00575
O15 -0.00256 -0.00014 0.00079
O16 0.00110 -0.00181 0.00184
O17 0.00206 -0.00070 -0.00578
O18 -0.00010 0.00473 0.00084
O19 0.02970 0.01438 0.02087
O20 -0.01233 0.04128 -0.03646
O21 -0.00792 0.00316 0.01863
O22 0.00441 -0.00314 0.00626
O23 0.00451 -0.00007 -0.00566
O24 -0.00790 -0.01108 -0.00422
F1 -0.00154 -0.00289 0.00172
F2 0.00298 0.00230 -0.00250
F3 -0.00106 -0.00208 0.00363
F4 0.00060 -0.00031 -0.00162
K1 -0.00027 0.00050 -0.00008
K2 0.00025 0.00320 0.00383
K3 -0.00119 0.00460 0.00136
K4 -0.00194 -0.00994 0.00270
K5 0.00032 -0.00041 0.00032
K6 0.00051 -0.00062 0.00089
K7 0.00100 0.00092 -0.00125
K8 -0.00089 -0.00217 -0.00364
K9 -0.00071 -0.00210 0.00000
K10 -0.00011 -0.00104 -0.00172
K11 0.00047 0.00101 0.00106
K12 0.00034 0.00284 -0.00043
Ca1 0.00087 0.00270 0.00054
Ca2 -0.00355 0.00184 -0.00222
Se1 -0.00498 0.00826 -0.00239
Se2 0.00183 -0.00171 0.00053
Se3 0.00661 -0.00846 -0.02149
Se4 -0.00010 -0.01386 -0.00191
Se5 0.00447 -0.01234 0.00536
Se6 0.00038 0.01282 0.00374
Se7 -0.00681 -0.06450 0.00055
Se8 -0.00243 0.00155 0.00429
Pb1 0.00202 -0.00710 -0.00061
Pb2 0.00409 0.00029 -0.00116

O5 moved by 0.00250 0.00286 0.01451
O1 0.00245 -0.00400 -0.00050
O2 -0.00215 0.00380 -0.00597
O3 -0.00227 -0.00041 0.00660
O4 -0.00235 0.00076 -0.00127
O5 0.14858 -0.03105 -0.27667
O6 -0.00544 -0.00852 0.00198
O7 0.00910 0.01035 0.00207
O8 -0.00729 0.00338 -0.00927
O9 -0.00070 0.00277 -0.00228
O10 0.00954 -0.05769 0.05976
O11 -0.00171 0.00040 -0.00025
O12 -0.02626 -0.03035 -0.04722
O13 0.00299 0.01060 0.00163
O14 -0.00509 0.00104 -0.00078
O15 -0.00109 0.00154 0.00247
O16 0.00220 -0.00325 0.00561
O17 0.00017 -0.00117 -0.00122
O18 -0.00112 0.00389 0.00200
O19 0.03020 0.01469 0.02260
O20 -0.01175 0.03963 -0.03415
O21 -0.00866 0.00347 0.02130
O22 0.00609 -0.00392 0.01096
O23 -0.00158 0.00098 0.00278
O24 -0.00758 -0.01034 -0.00197
F1 0.00002 0.00129 0.00226
F2 0.00217 0.00070 -0.00521
F3 -0.00113 -0.00297 0.00582
F4 0.00034 0.00014 0.00032
K1 -0.00013 -0.00075 -0.00080
K2 0.00201 -0.00060 0.00456
K3 0.00000 -0.00191 0.00684
K4 -0.00041 0.00065 0.00204
K5 -0.00086 -0.00245 0.00380
K6 -0.00052 0.00119 0.00073
K7 0.00210 0.00212 -0.00196
K8 -0.00160 -0.00236 -0.00754
K9 -0.00073 -0.00138 -0.00162
K10 0.00002 -0.00099 -0.00371
K11 0.00033 0.00090 -0.00152
K12 0.00025 0.00301 -0.00240
Ca1 0.00041 -0.00085 -0.00304
Ca2 -0.00700 0.00488 -0.00409
Se1 0.00397 0.00909 -0.00467
Se2 0.00003 -0.00562 0.00040
Se3 -0.13516 0.12236 0.24272
Se4 -0.00106 -0.01293 0.00498
Se5 0.00475 -0.01133 -0.00003
Se6 0.00005 0.01329 -0.00279
Se7 -0.00663 -0.06422 -0.00303
Se8 -0.00033 0.00264 -0.00250
Pb1 0.00871 -0.00117 0.01873
Pb2 0.00412 0.00059 -0.00649

O5 moved by -0.00250 -0.00286 -0.01451
O1 0.00311 -0.00095 0.00040
O2 -0.00187 0.00191 0.00038
O3 0.00008 0.00222 -0.00245
O4 0.01204 -0.00106 0.01147
O5 -0.14243 0.02483 0.24998
O6 -0.00027 -0.01332 -0.00255
O7 0.00805 0.01118 0.00634
O8 -0.00417 0.00281 -0.00621
O9 -0.00206 -0.00166 0.01121
O10 0.01721 -0.01795 0.01297
O11 0.00428 -0.00318 -0.00568
O12 -0.03103 0.00234 0.01038
O13 0.00362 0.01134 -0.00152
O14 -0.00845 0.00137 -0.01127
O15 -0.00335 -0.00044 0.00087
O16 0.00041 -0.00140 -0.00082
O17 0.00349 -0.00038 -0.00939
O18 -0.00189 0.00302 -0.00065
O19 0.02912 0.01429 0.01929
O20 -0.01319 0.04388 -0.03912
O21 -0.00711 0.00293 0.01608
O22 0.00316 -0.00245 0.00312
O23 0.00745 -0.00132 -0.00763
O24 -0.00807 -0.01164 -0.00616
F1 -0.00128 -0.00061 0.00261
F2 0.00148 0.00231 -0.00098
F3 -0.00123 -0.00012 -0.00076
F4 0.00083 -0.00034 -0.00329
K1 -0.00006 0.00043 0.00082
K2 0.00013 0.00370 0.00274
K3 -0.00060 0.00371 -0.00365
K4 -0.00093 -0.00180 -0.00386
K5 -0.00018 -0.00257 -0.00328
K6 0.00195 0.00186 -0.00047
K7 -0.00154 -0.00125 0.00042
K8 -0.00069 -0.00026 -0.00078
K9 -0.00070 -0.00242 0.00168
K10 -0.00010 -0.00115 0.00030
K11 0.00057 0.00121 0.00302
K12 0.00029 0.00259 0.00168
Ca1 0.00059 0.00257 0.00281
Ca2 0.00458 -0.00519 0.00379
Se1 -0.01092 0.01411 -0.00303
Se2 0.00012 -0.00232 -0.00345
Se3 0.15285 -0.00305 -0.25711
Se4 0.00177 -0.01449 -0.00710
Se5 0.00350 -0.01289 0.01265
Se6 0.00042 0.01278 0.00867
Se7 -0.00675 -0.06541 0.00388
Se8 -0.00213 0.00233 0.00738
Pb1 -0.01407 0.00043 -0.01716
Pb2 0.00393 -0.00060 0.00349

O6 moved by 0.01500 0.00006 0.00001
O1 0.00292 -0.00189 -0.00030
O2 -0.00180 0.00327 -0.00329
O3 0.00003 0.00049 0.00173
O4 0.01647 0.02969 0.02418
O5 0.00886 -0.00499 -0.02102
O6 -0.14543 -0.17979 -0.01347
O7 0.00790 0.00913 0.00472
O8 -0.00916 0.00878 -0.00996
O9 -0.00115 0.00249 0.00366
O10 0.01341 -0.03838 0.03670
O11 0.01595 0.03156 -0.01672
O12 -0.02580 -0.01358 -0.01765
O13 0.00723 0.01627 0.00204
O14 -0.00599 0.00169 -0.00535
O15 -0.00227 0.00079 0.00185
O16 0.00148 -0.00262 0.00294
O17 0.00169 -0.00174 -0.00360
O18 -0.00158 0.00345 0.00153
O19 0.02994 0.01451 0.02098
O20 -0.01245 0.04172 -0.03651
O21 -0.00811 0.00337 0.01837
O22 0.01269 -0.00842 0.01571
O23 0.00347 0.00024 -0.00105
O24 -0.00523 -0.00984 -0.00346
F1 0.01004 0.00464 0.00002
F2 0.00135 0.00088 -0.00293
F3 -0.00121 -0.00165 0.00279
F4 -0.00267 0.00055 0.00049
K1 0.00128 0.00034 -0.00049
K2 0.00107 0.00143 0.00359
K3 0.00255 0.00092 0.00235
K4 -0.00106 -0.00164 -0.00028
K5 -0.00357 -0.00095 -0.00104
K6 -0.00679 0.00554 0.00061
K7 0.00013 0.00057 -0.00092
K8 -0.00121 -0.00131 -0.00442
K9 -0.00081 -0.00373 0.00056
K10 0.00001 -0.00127 -0.00245
K11 0.00257 0.00189 0.00118
K12 0.00021 0.00275 -0.00037
Ca1 0.01920 0.01385 0.00900
Ca2 -0.00083 0.00029 -0.00033
Se1 0.08144 0.09551 -0.00692
Se2 0.00023 -0.00482 -0.00127
Se3 0.00080 0.05969 -0.00103
Se4 0.00281 -0.01633 0.00191
Se5 0.00261 -0.01408 0.00635
Se6 -0.00514 0.01569 -0.00090
Se7 -0.00694 -0.06486 0.00047
Se8 -0.00104 0.00236 0.00120
Pb1 -0.00222 -0.00280 -0.00705
Pb2 0.00414 0.00031 -0.00214

O6 moved by -0.01500 -0.00006 -0.00001
O1 0.00264 -0.00307 0.00018
O2 -0.00223 0.00243 -0.00232
O3 -0.00222 0.00135 0.00239
O4 -0.00678 -0.03077 -0.01427
O5 0.00926 -0.00171 -0.01641
O6 0.13979 0.16179 0.01197
O7 0.00926 0.01239 0.00371
O8 -0.00231 -0.00253 -0.00551
O9 -0.00166 -0.00139 0.00533
O10 0.01295 -0.03762 0.03670
O11 -0.01355 -0.03524 0.01114
O12 -0.03134 -0.01468 -0.01961
O13 -0.00056 0.00575 -0.00189
O14 -0.00757 0.00074 -0.00673
O15 -0.00215 0.00030 0.00147
O16 0.00112 -0.00203 0.00183
O17 0.00197 0.00018 -0.00700
O18 -0.00143 0.00347 -0.00020
O19 0.02938 0.01447 0.02091
O20 -0.01249 0.04180 -0.03676
O21 -0.00766 0.00303 0.01900
O22 -0.00337 0.00200 -0.00154
O23 0.00235 -0.00060 -0.00384
O24 -0.01038 -0.01214 -0.00468
F1 -0.01112 -0.00389 0.00480
F2 0.00230 0.00216 -0.00326
F3 -0.00115 -0.00145 0.00227
F4 0.00381 -0.00077 -0.00347
K1 -0.00172 -0.00048 0.00062
K2 0.00107 0.00166 0.00372
K3 -0.00314 0.00088 0.00078
K4 -0.00027 0.00047 -0.00157
K5 0.00253 -0.00407 0.00156
K6 0.00795 -0.00256 -0.00065
K7 0.00043 0.00029 -0.00062
K8 -0.00109 -0.00131 -0.00390
K9 -0.00063 -0.00010 -0.00048
K10 -0.00009 -0.00087 -0.00096
K11 -0.00166 0.00022 0.00037
K12 0.00032 0.00285 -0.00036
Ca1 -0.01763 -0.01109 -0.00855
Ca2 -0.00163 -0.00059 0.00005
Se1 -0.08876 -0.07579 -0.00079
Se2 -0.00008 -0.00310 -0.00174
Se3 0.00502 0.06090 -0.00252
Se4 -0.00206 -0.01111 -0.00409
Se5 0.00564 -0.01021 0.00631
Se6 0.00557 0.01040 0.00678
Se7 -0.00645 -0.06477 0.00039
Se8 -0.00142 0.00262 0.00372
Pb1 -0.00271 0.00204 0.00860
Pb2 0.00391 -0.00030 -0.00084

O6 moved by 0.00395 0.01447 0.00005
O1 0.00316 -0.00146 -0.00085
O2 -0.00187 0.00410 -0.00396
O3 -0.00097 0.00409 0.00041
O4 0.03163 -0.00014 0.03966
O5 0.00685 -0.00391 -0.01647
O6 -0.19639 -0.41392 -0.01980
O7 0.00695 0.01897 0.00140
O8 -0.00626 0.01948 -0.01103
O9 0.00149 0.00519 0.00059
O10 0.01403 -0.04018 0.03800
O11 0.03116 -0.00394 -0.02806
O12 -0.02579 -0.01358 -0.01685
O13 0.00941 0.02403 0.00429
O14 -0.00683 0.00358 -0.00574
O15 -0.00218 0.00099 0.00157
O16 0.00169 -0.00311 0.00361
O17 0.00209 -0.00198 -0.00441
O18 -0.00156 0.00332 0.00193
O19 0.02987 0.01483 0.02103
O20 -0.01246 0.04178 -0.03655
O21 -0.00802 0.00357 0.01818
O22 0.01081 -0.01077 0.01273
O23 0.00347 0.00059 0.00008
O24 -0.00642 -0.01200 -0.00380
F1 0.01107 0.00178 -0.00191
F2 0.00106 0.00012 -0.00356
F3 -0.00127 -0.00162 0.00313
F4 -0.00194 0.00385 0.00760
K1 0.00356 0.00117 -0.00185
K2 0.00124 0.00100 0.00428
K3 0.00068 0.00294 0.00507
K4 -0.00007 -0.00575 -0.00097
K5 -0.00037 0.00084 0.00236
K6 -0.00430 0.00571 0.00010
K7 0.00023 0.00084 -0.00102
K8 -0.00119 -0.00131 -0.00463
K9 -0.00156 -0.00699 0.00132
K10 -0.00050 -0.00118 -0.00334
K11 0.00255 0.00455 0.00060
K12 0.00078 0.00252 -0.00172
Ca1 0.01391 0.01707 0.00830
Ca2 -0.00113 0.00099 -0.00026
Se1 0.10248 0.37774 -0.00634
Se2 0.00003 -0.00571 -0.00049
Se3 0.00213 0.06085 -0.00325
Se4 -0.00181 -0.02553 0.00438
Se5 0.00248 -0.02112 0.00803
Se6 -0.00508 0.01631 0.00134
Se7 -0.00702 -0.06507 0.00056
Se8 -0.00105 0.00251 0.00033
Pb1 -0.00296 -0.00603 -0.01215
Pb2 0.00416 -0.00006 -0.00181

O6 moved by -0.00395 -0.01447 -0.00005
O1 0.00240 -0.00351 0.00074
O2 -0.00216 0.00158 -0.00165
O3 -0.00118 -0.00225 0.00371
O4 -0.02235 -0.00022 -0.03003
O5 0.01126 -0.00271 -0.02086
O6 0.20550 0.42484 0.01810
O7 0.01015 0.00251 0.00699
O8 -0.00524 -0.01317 -0.00447
O9 -0.00430 -0.00410 0.00837
O10 0.01233 -0.03581 0.03541
O11 -0.02908 0.00122 0.02262
O12 -0.03142 -0.01469 -0.02044
O13 -0.00271 -0.00198 -0.00413
O14 -0.00668 -0.00115 -0.00629
O15 -0.00224 0.00010 0.00175
O16 0.00091 -0.00153 0.00116
O17 0.00157 0.00046 -0.00625
O18 -0.00145 0.00359 -0.00061
O19 0.02945 0.01416 0.02086
O20 -0.01248 0.04173 -0.03672
O21 -0.00775 0.00284 0.01919
O22 -0.00173 0.00441 0.00119
O23 0.00235 -0.00095 -0.00499
O24 -0.00926 -0.00999 -0.00436
F1 -0.01222 -0.00121 0.00673
F2 0.00260 0.00293 -0.00263
F3 -0.00108 -0.00148 0.00193
F4 0.00306 -0.00409 -0.01052
K1 -0.00383 -0.00139 0.00190
K2 0.00090 0.00210 0.00302
K3 -0.00122 -0.00109 -0.00206
K4 -0.00130 0.00463 -0.00084
K5 -0.00070 -0.00586 -0.00190
K6 0.00560 -0.00282 -0.00016
K7 0.00033 0.00003 -0.00052
K8 -0.00110 -0.00132 -0.00368
K9 0.00016 0.00319 -0.00129
K10 0.00042 -0.00095 -0.00007
K11 -0.00167 -0.00245 0.00102
K12 -0.00024 0.00309 0.00099
Ca1 -0.01123 -0.01364 -0.00716
Ca2 -0.00134 -0.00129 -0.00002
Se1 -0.12496 -0.38924 -0.00145
Se2 0.00013 -0.00220 -0.00252
Se3 0.00374 0.05976 -0.00033
Se4 0.00267 -0.00189 -0.00645
Se5 0.00570 -0.00313 0.00459
Se6 0.00562 0.00968 0.00462
Se7 -0.00637 -0.06456 0.00030
Se8 -0.00142 0.00246 0.00461
Pb1 -0.00199 0.00528 0.01382
Pb2 0.00389 0.00005 -0.00118

O6 moved by 0.00250 0.00286 0.01451
O1 0.00266 -0.00262 0.00166
O2 -0.00193 0.00199 -0.00167
O3 -0.00013 0.00176 -0.00031
O4 0.02330 0.03189 0.01454
O5 0.00738 -0.00103 -0.01659
O6 -0.07132 -0.12898 -0.07913
O7 0.00879 0.00885 0.00269
O8 -0.00873 0.00953 -0.01359
O9 -0.00020 0.00184 0.00243
O10 0.01373 -0.03901 0.03888
O11 -0.00127 -0.02374 -0.01508
O12 -0.02737 -0.01366 -0.01749
O13 0.00687 0.01788 0.00186
O14 -0.00680 0.00219 -0.00502
O15 -0.00289 0.00101 0.00421
O16 0.00223 -0.00332 0.00531
O17 0.00054 -0.00203 -0.00162
O18 -0.00121 0.00390 0.00271
O19 0.02996 0.01475 0.02211
O20 -0.01200 0.04060 -0.03469
O21 -0.00832 0.00312 0.02022
O22 0.01334 -0.00856 0.01389
O23 0.00250 0.00054 0.00119
O24 -0.00661 -0.01044 -0.00238
F1 0.00230 -0.00038 -0.00341
F2 0.00216 0.00120 -0.00125
F3 -0.00144 -0.00178 0.00417
F4 -0.00027 0.00526 0.00484
K1 0.00108 -0.00026 0.00338
K2 0.00094 0.00168 0.00277
K3 -0.00065 0.00103 0.00769
K4 -0.00041 -0.00181 0.00057
K5 -0.00301 -0.00060 -0.00017
K6 -0.00096 0.00262 0.00400
K7 0.00035 0.00064 -0.00209
K8 -0.00120 -0.00135 -0.00569
K9 -0.00086 -0.00319 0.00067
K10 -0.00041 -0.00148 -0.00358
K11 0.00154 0.00370 -0.00450
K12 0.00076 0.00225 -0.00213
Ca1 0.01492 0.01604 0.01920
Ca2 -0.00146 0.00033 -0.00362
Se1 0.02462 0.09373 0.04983
Se2 0.00075 -0.00372 -0.00399
Se3 0.00341 0.06067 -0.00417
Se4 0.00215 -0.01652 0.00517
Se5 0.00224 -0.01556 0.00749
Se6 -0.00213 0.01553 -0.00238
Se7 -0.00668 -0.06434 -0.00224
Se8 -0.00130 0.00274 -0.00178
Pb1 -0.00309 -0.00394 -0.00802
Pb2 0.00408 0.00094 -0.00488

O6 moved by -0.00250 -0.00286 -0.01451
O1 0.00290 -0.00234 -0.00178
O2 -0.00209 0.00370 -0.00394
O3 -0.00203 0.00009 0.00441
O4 -0.01417 -0.03309 -0.00433
O5 0.01076 -0.00570 -0.02084
O6 0.06482 0.10592 0.07764
O7 0.00835 0.01267 0.00574
O8 -0.00274 -0.00326 -0.00190
O9 -0.00262 -0.00074 0.00657
O10 0.01263 -0.03699 0.03452
O11 0.00390 0.02099 0.00890
O12 -0.02978 -0.01459 -0.01976
O13 -0.00019 0.00416 -0.00172
O14 -0.00676 0.00024 -0.00707
O15 -0.00154 0.00009 -0.00088
O16 0.00038 -0.00133 -0.00052
O17 0.00312 0.00047 -0.00900
O18 -0.00180 0.00301 -0.00137
O19 0.02935 0.01423 0.01978
O20 -0.01295 0.04291 -0.03859
O21 -0.00745 0.00328 0.01715
O22 -0.00395 0.00210 0.00026
O23 0.00333 -0.00090 -0.00608
O24 -0.00901 -0.01154 -0.00576
F1 -0.00352 0.00099 0.00824
F2 0.00149 0.00183 -0.00495
F3 -0.00092 -0.00131 0.00090
F4 0.00142 -0.00534 -0.00770
K1 -0.00130 -0.00002 -0.00334
K2 0.00119 0.00141 0.00453
K3 0.00021 0.00092 -0.00489
K4 -0.00092 0.00064 -0.00242
K5 0.00199 -0.00443 0.00065
K6 0.00210 0.00034 -0.00406
K7 0.00021 0.00022 0.00055
K8 -0.00109 -0.00127 -0.00263
K9 -0.00057 -0.00067 -0.00058
K10 0.00032 -0.00067 0.00016
K11 -0.00061 -0.00154 0.00598
K12 -0.00021 0.00334 0.00140
Ca1 -0.01289 -0.01313 -0.01895
Ca2 -0.00100 -0.00063 0.00334
Se1 -0.03160 -0.06994 -0.05660
Se2 -0.00059 -0.00420 0.00098
Se3 0.00239 0.05990 0.00061
Se4 -0.00140 -0.01092 -0.00735
Se5 0.00598 -0.00872 0.00520
Se6 0.00254 0.01058 0.00827
Se7 -0.00671 -0.06529 0.00310
Se8 -0.00117 0.00224 0.00668
Pb1 -0.00183 0.00318 0.00956
Pb2 0.00397 -0.00094 0.00190

O7 moved by 0.01500 0.00006 0.00001
O1 0.00463 -0.00194 0.00034
O2 0.00355 0.00074 0.00227
O3 0.00044 -0.00174 -0.00244
O4 0.00407 0.00220 0.00591
O5 0.01013 -0.00513 -0.01801
O6 -0.00353 -0.01236 0.00031
O7 -0.22364 -0.21518 -0.05588
O8 0.01739 0.01961 0.01359
O9 0.02590 0.03496 -0.01267
O10 0.01388 -0.03900 0.03678
O11 0.00086 -0.00039 -0.00255
O12 -0.03010 -0.01219 -0.01857
O13 0.00594 0.01175 0.00074
O14 -0.00687 0.00136 -0.00703
O15 -0.00203 -0.00010 0.00267
O16 0.00117 -0.00226 0.00216
O17 0.00188 -0.00080 -0.00532
O18 -0.00143 0.00332 -0.00020
O19 0.02960 0.01455 0.02119
O20 -0.01244 0.04180 -0.03641
O21 -0.00774 0.00323 0.01890
O22 0.00509 -0.00345 0.00707
O23 0.00234 -0.00074 -0.00331
O24 -0.00767 -0.01060 -0.00437
F1 0.00499 0.00188 0.00039
F2 0.00052 0.00495 -0.00277
F3 -0.00113 -0.00148 0.00257
F4 -0.00004 -0.00075 -0.00080
K1 0.00208 -0.00135 0.00271
K2 0.00403 0.00206 0.00202
K3 -0.00038 0.00197 0.00227
K4 -0.00409 0.00000 -0.00089
K5 0.00937 0.00934 0.00521
K6 0.00073 0.00098 0.00036
K7 0.00046 -0.00001 -0.00115
K8 -0.00114 -0.00122 -0.00422
K9 0.00019 -0.00253 -0.00152
K10 -0.00019 -0.00109 -0.00176
K11 0.00047 0.00108 0.00069
K12 0.00048 0.00281 -0.00031
Ca1 -0.00412 0.00666 -0.00242
Ca2 -0.00174 -0.00087 0.00025
Se1 -0.00320 0.01068 -0.00413
Se2 -0.00374 -0.00109 -0.00419
Se3 0.00342 0.06308 -0.00182
Se4 0.16639 0.15014 0.04712
Se5 0.00087 -0.01376 0.00877
Se6 0.00016 0.01259 0.00296
Se7 -0.00670 -0.06476 0.00003
Se8 -0.00124 0.00289 0.00317
Pb1 -0.00185 -0.01000 0.00393
Pb2 0.00399 0.00011 -0.00160

O7 moved by -0.01500 -0.00006 -0.00001
O1 0.00090 -0.00304 -0.00045
O2 -0.00762 0.00496 -0.00793
O3 -0.00258 0.00357 0.00657
O4 0.00569 -0.00254 0.00437
O5 0.00802 -0.00155 -0.01943
O6 -0.00217 -0.00948 -0.00093
O7 0.23466 0.22438 0.06096
O8 -0.02840 -0.01272 -0.02841
O9 -0.02819 -0.03286 0.02129
O10 0.01248 -0.03698 0.03660
O11 0.00174 -0.00241 -0.00342
O12 -0.02705 -0.01609 -0.01867
O13 0.00070 0.01019 -0.00061
O14 -0.00668 0.00106 -0.00504
O15 -0.00239 0.00119 0.00064
O16 0.00143 -0.00238 0.00261
O17 0.00178 -0.00075 -0.00532
O18 -0.00158 0.00359 0.00152
O19 0.02972 0.01444 0.02069
O20 -0.01251 0.04171 -0.03687
O21 -0.00803 0.00317 0.01846
O22 0.00415 -0.00292 0.00698
O23 0.00349 0.00037 -0.00159
O24 -0.00798 -0.01139 -0.00377
F1 -0.00630 -0.00128 0.00451
F2 0.00314 -0.00187 -0.00342
F3 -0.00122 -0.00162 0.00249
F4 0.00121 0.00056 -0.00219
K1 -0.00230 0.00103 -0.00268
K2 -0.00191 0.00104 0.00526
K3 -0.00008 -0.00028 0.00084
K4 0.00231 -0.00095 -0.00090
K5 -0.01058 -0.01489 -0.00494
K6 0.00041 0.00200 -0.00042
K7 0.00010 0.00087 -0.00038
K8 -0.00116 -0.00141 -0.00409
K9 -0.00161 -0.00127 0.00160
K10 0.00011 -0.00106 -0.00163
K11 0.00043 0.00103 0.00083
K12 0.00006 0.00279 -0.00041
Ca1 0.00516 -0.00489 0.00219
Ca2 -0.00072 0.00056 -0.00053
Se1 -0.00381 0.01251 -0.00354
Se2 0.00392 -0.00682 0.00121
Se3 0.00237 0.05748 -0.00171
Se4 -0.15990 -0.16649 -0.04604
Se5 0.00737 -0.01048 0.00388
Se6 0.00031 0.01348 0.00296
Se7 -0.00669 -0.06487 0.00083
Se8 -0.00123 0.00208 0.00176
Pb1 -0.00303 0.00922 -0.00235
Pb2 0.00406 -0.00011 -0.00137

O7 moved by 0.00395 0.01447 0.00005
O1 0.00363 -0.00322 0.00071
O2 0.00318 -0.00169 0.00156
O3 -0.00309 -0.00072 0.00321
O4 0.00871 0.00872 0.00658
O5 0.00969 -0.00277 -0.01921
O6 -0.00460 -0.00266 -0.00346
O7 -0.27363 -0.37471 -0.09022
O8 0.01382 -0.02777 0.00874
O9 0.02922 0.00628 -0.02475
O10 0.01295 -0.03673 0.03627
O11 0.00274 0.00125 -0.00322
O12 -0.02977 -0.00925 -0.01955
O13 0.00514 0.00990 0.00087
O14 -0.00632 0.00122 -0.00497
O15 -0.00189 -0.00044 0.00272
O16 0.00120 -0.00223 0.00219
O17 0.00195 -0.00067 -0.00530
O18 -0.00135 0.00373 0.00008
O19 0.02977 0.01457 0.02142
O20 -0.01227 0.04135 -0.03576
O21 -0.00797 0.00332 0.01939
O22 0.00514 -0.00329 0.00722
O23 0.00247 -0.00073 -0.00353
O24 -0.00740 -0.01016 -0.00463
F1 0.00589 0.00055 -0.00130
F2 0.00057 0.00715 0.00061
F3 -0.00124 -0.00150 0.00286
F4 -0.00052 -0.00116 -0.00112
K1 -0.00001 0.00021 0.00511
K2 0.00296 0.00507 0.00070
K3 0.00380 0.00047 0.00000
K4 -0.00737 0.00415 -0.00026
K5 0.01357 0.01598 0.00828
K6 0.00198 -0.00275 -0.00012
K7 0.00007 -0.00017 -0.00168
K8 -0.00115 -0.00126 -0.00418
K9 -0.00024 -0.00232 -0.00271
K10 -0.00012 -0.00098 -0.00194
K11 0.00059 0.00082 0.00095
K12 0.00042 0.00303 -0.00028
Ca1 -0.00186 0.00818 0.00004
Ca2 -0.00066 -0.00134 -0.00151
Se1 -0.00925 0.00409 -0.00604
Se2 -0.00321 0.00003 -0.00324
Se3 0.00389 0.06036 0.00047
Se4 0.21585 0.36478 0.09382
Se5 0.00291 -0.01209 0.00533
Se6 -0.00025 0.01192 0.00281
Se7 -0.00680 -0.06448 -0.00055
Se8 -0.00144 0.00267 0.00311
Pb1 -0.00365 -0.01468 0.00699
Pb2 0.00393 -0.00011 -0.00246

O7 moved by -0.00395 -0.01447 -0.00005
O1 0.00192 -0.00176 -0.00082
O2 -0.00716 0.00740 -0.00714
O3 0.00098 0.00248 0.00080
O4 0.00113 -0.00897 0.00366
O5 0.00847 -0.00396 -0.01821
O6 -0.00104 -0.01922 0.00289
O7 0.26888 0.37233 0.09063
O8 -0.02514 0.03321 -0.02395
O9 -0.03150 -0.00517 0.03324
O10 0.01341 -0.03928 0.03712
O11 -0.00014 -0.00403 -0.00271
O12 -0.02743 -0.01907 -0.01773
O13 0.00151 0.01207 -0.00075
O14 -0.00724 0.00120 -0.00714
O15 -0.00251 0.00152 0.00059
O16 0.00140 -0.00241 0.00258
O17 0.00171 -0.00088 -0.00533
O18 -0.00166 0.00318 0.00124
O19 0.02955 0.01441 0.02047
O20 -0.01267 0.04217 -0.03751
O21 -0.00781 0.00308 0.01798
O22 0.00412 -0.00309 0.00685
O23 0.00334 0.00035 -0.00138
O24 -0.00824 -0.01182 -0.00351
F1 -0.00719 0.00011 0.00620
F2 0.00310 -0.00410 -0.00684
F3 -0.00111 -0.00159 0.00220
F4 0.00169 0.00097 -0.00185
K1 -0.00022 -0.00062 -0.00498
K2 -0.00081 -0.00199 0.00651
K3 -0.00434 0.00122 0.00315
K4 0.00591 -0.00532 -0.00159
K5 -0.01567 -0.02246 -0.00848
K6 -0.00078 0.00574 0.00006
K7 0.00049 0.00103 0.00015
K8 -0.00115 -0.00137 -0.00413
K9 -0.00118 -0.00147 0.00275
K10 0.00004 -0.00116 -0.00146
K11 0.00030 0.00129 0.00056
K12 0.00012 0.00257 -0.00044
Ca1 0.00286 -0.00644 -0.00028
Ca2 -0.00181 0.00103 0.00124
Se1 0.00216 0.01911 -0.00170
Se2 0.00332 -0.00788 0.00023
Se3 0.00196 0.06029 -0.00402
Se4 -0.19285 -0.36589 -0.08701
Se5 0.00530 -0.01217 0.00738
Se6 0.00072 0.01415 0.00309
Se7 -0.00659 -0.06515 0.00140
Se8 -0.00102 0.00231 0.00181
Pb1 -0.00128 0.01391 -0.00530
Pb2 0.00412 0.00012 -0.00051

O7 moved by 0.00250 0.00286 0.01451
O1 0.00295 -0.00246 0.00184
O2 0.00367 0.00032 0.00105
O3 -0.00428 0.00313 0.00545
O4 0.00475 0.00351 0.00072
O5 0.00978 -0.00382 -0.02086
O6 -0.00278 -0.01240 -0.00189
O7 -0.12944 -0.16534 -0.09726
O8 0.02088 0.01340 0.00314
O9 -0.00683 -0.02214 -0.01720
O10 0.01311 -0.03811 0.03661
O11 0.00201 -0.00074 -0.00367
O12 -0.02909 -0.01179 -0.02045
O13 0.00457 0.01095 0.00186
O14 -0.00544 0.00149 -0.00200
O15 -0.00199 0.00023 0.00469
O16 0.00185 -0.00298 0.00409
O17 0.00088 -0.00118 -0.00320
O18 -0.00144 0.00385 0.00151
O19 0.03016 0.01489 0.02244
O20 -0.01193 0.04067 -0.03399
O21 -0.00850 0.00354 0.02097
O22 0.00538 -0.00405 0.00825
O23 0.00172 -0.00086 -0.00099
O24 -0.00801 -0.01127 -0.00292
F1 0.00160 -0.00042 -0.00154
F2 0.00103 0.00551 -0.00029
F3 -0.00141 -0.00164 0.00389
F4 0.00069 -0.00087 0.00042
K1 0.00095 0.00106 0.00247
K2 0.00222 0.00305 -0.00136
K3 0.00220 -0.00029 0.00437
K4 -0.00398 0.00076 0.00398
K5 0.00822 0.00928 0.00759
K6 0.00127 -0.00024 0.00119
K7 -0.00002 -0.00011 -0.00209
K8 -0.00124 -0.00112 -0.00523
K9 -0.00039 -0.00295 -0.00263
K10 0.00000 -0.00098 -0.00312
K11 0.00041 0.00121 -0.00026
K12 0.00027 0.00293 -0.00186
Ca1 -0.00290 0.00730 -0.00169
Ca2 -0.00054 -0.00126 -0.00316
Se1 -0.00340 0.00993 -0.00104
Se2 -0.00180 -0.00078 -0.00533
Se3 0.00328 0.06241 0.00051
Se4 0.10538 0.15228 0.09815
Se5 0.00306 -0.01230 0.00220
Se6 0.00066 0.01326 0.00059
Se7 -0.00680 -0.06409 -0.00295
Se8 -0.00103 0.00284 -0.00006
Pb1 -0.00358 -0.00354 0.00491
Pb2 0.00381 -0.00012 -0.00582

O7 moved by -0.00250 -0.00286 -0.01451
O1 0.00261 -0.00250 -0.00196
O2 -0.00777 0.00539 -0.00668
O3 0.00208 -0.00128 -0.00130
O4 0.00502 -0.00384 0.00953
O5 0.00834 -0.00287 -0.01655
O6 -0.00291 -0.00946 0.00128
O7 0.14207 0.18184 0.10650
O8 -0.03161 -0.00669 -0.01843
O9 0.00400 0.02294 0.02622
O10 0.01324 -0.03788 0.03679
O11 0.00059 -0.00205 -0.00231
O12 -0.02805 -0.01647 -0.01679
O13 0.00206 0.01099 -0.00175
O14 -0.00811 0.00093 -0.01009
O15 -0.00245 0.00087 -0.00138
O16 0.00075 -0.00166 0.00067
O17 0.00279 -0.00037 -0.00746
O18 -0.00157 0.00306 -0.00018
O19 0.02915 0.01409 0.01944
O20 -0.01301 0.04284 -0.03930
O21 -0.00727 0.00286 0.01639
O22 0.00385 -0.00231 0.00579
O23 0.00412 0.00052 -0.00392
O24 -0.00764 -0.01071 -0.00522
F1 -0.00286 0.00107 0.00643
F2 0.00262 -0.00255 -0.00593
F3 -0.00094 -0.00145 0.00116
F4 0.00048 0.00067 -0.00341
K1 -0.00119 -0.00146 -0.00228
K2 -0.00009 0.00006 0.00847
K3 -0.00278 0.00204 -0.00125
K4 0.00265 -0.00191 -0.00585
K5 -0.00959 -0.01481 -0.00716
K6 -0.00011 0.00322 -0.00125
K7 0.00059 0.00098 0.00056
K8 -0.00105 -0.00151 -0.00308
K9 -0.00104 -0.00086 0.00271
K10 -0.00008 -0.00116 -0.00027
K11 0.00048 0.00090 0.00178
K12 0.00027 0.00267 0.00114
Ca1 0.00391 -0.00554 0.00148
Ca2 -0.00193 0.00098 0.00289
Se1 -0.00362 0.01326 -0.00663
Se2 0.00197 -0.00716 0.00234
Se3 0.00254 0.05814 -0.00409
Se4 -0.10040 -0.17439 -0.10118
Se5 0.00518 -0.01191 0.01047
Se6 -0.00019 0.01281 0.00534
Se7 -0.00659 -0.06555 0.00384
Se8 -0.00145 0.00213 0.00499
Pb1 -0.00134 0.00290 -0.00337
Pb2 0.00424 0.00012 0.00287

O8 moved by 0.01500 0.00006 0.00001
O1 0.00259 -0.00193 0.00124
O2 -0.00096 0.00251 -0.00277
O3 0.00511 0.00046 -0.00185
O4 0.00033 -0.00167 0.00047
O5 0.01039 -0.00314 -0.02060
O6 -0.00624 -0.01043 -0.00288
O7 0.03119 0.02450 0.02437
O8 -0.21599 0.09897 -0.17354
O9 -0.02975 0.01006 0.00879
O10 0.01380 -0.03880 0.03739
O11 0.00049 -0.00079 -0.00427
O12 -0.02692 -0.01531 -0.01672
O13 0.01147 0.01525 0.00695
O14 -0.00511 0.00197 -0.00362
O15 -0.00274 0.00120 0.00384
O16 0.00182 -0.00298 0.00402
O17 0.00101 -0.00116 -0.00322
O18 -0.00143 0.00368 0.00187
O19 0.02999 0.01474 0.02200
O20 -0.01211 0.04093 -0.03498
O21 -0.00835 0.00354 0.02019
O22 0.00754 -0.00703 0.01007
O23 0.00223 -0.00007 -0.00047
O24 -0.00736 -0.01059 -0.00344
F1 0.00669 -0.00601 -0.00071
F2 0.00142 0.00147 -0.00210
F3 -0.00130 -0.00170 0.00365
F4 -0.00256 -0.00020 0.00049
K1 -0.00287 -0.00193 0.00291
K2 0.00088 0.00152 0.00080
K3 0.00211 0.00166 0.00469
K4 -0.00239 -0.00075 0.00106
K5 -0.00310 -0.00464 0.00080
K6 -0.00080 0.00402 0.00230
K7 0.00022 0.00047 -0.00170
K8 -0.00121 -0.00125 -0.00513
K9 0.00225 -0.00353 -0.00243
K10 0.00003 -0.00092 -0.00333
K11 0.00073 0.00127 0.00002
K12 0.00023 0.00289 -0.00129
Ca1 0.00776 -0.00226 0.00280
Ca2 -0.00115 -0.00015 -0.00226
Se1 0.00122 0.00930 0.00139
Se2 0.00135 -0.00465 -0.00363
Se3 -0.00047 0.06092 -0.00265
Se4 0.19859 -0.11522 0.13316
Se5 -0.00392 -0.01925 0.00550
Se6 -0.00053 0.01280 0.00028
Se7 -0.00665 -0.06443 -0.00181
Se8 -0.00108 0.00266 -0.00011
Pb1 -0.00043 0.00389 -0.00073
Pb2 0.00394 0.00004 -0.00481

O8 moved by -0.01500 -0.00006 -0.00001
O1 0.00296 -0.00304 -0.00136
O2 -0.00309 0.00319 -0.00288
O3 -0.00726 0.00138 0.00599
O4 0.00946 0.00136 0.00979
O5 0.00774 -0.00353 -0.01685
O6 0.00056 -0.01138 0.00227
O7 -0.01462 -0.00301 -0.01668
O8 0.21135 -0.09802 0.16955
O9 0.02726 -0.00924 0.00035
O10 0.01255 -0.03718 0.03599
O11 0.00209 -0.00203 -0.00169
O12 -0.03022 -0.01293 -0.02055
O13 -0.00478 0.00668 -0.00675
O14 -0.00842 0.00045 -0.00845
O15 -0.00168 -0.00011 -0.00054
O16 0.00078 -0.00166 0.00074
O17 0.00266 -0.00039 -0.00742
O18 -0.00158 0.00323 -0.00054
O19 0.02933 0.01424 0.01987
O20 -0.01283 0.04258 -0.03831
O21 -0.00743 0.00286 0.01717
O22 0.00172 0.00065 0.00400
O23 0.00359 -0.00029 -0.00444
O24 -0.00828 -0.01139 -0.00470
F1 -0.00791 0.00657 0.00558
F2 0.00223 0.00155 -0.00410
F3 -0.00105 -0.00140 0.00140
F4 0.00372 0.00005 -0.00353
K1 0.00261 0.00162 -0.00291
K2 0.00124 0.00157 0.00651
K3 -0.00269 0.00009 -0.00156
K4 0.00155 -0.00032 -0.00316
K5 0.00205 -0.00037 -0.00030
K6 0.00195 -0.00105 -0.00237
K7 0.00034 0.00040 0.00017
K8 -0.00109 -0.00138 -0.00318
K9 -0.00365 -0.00026 0.00253
K10 -0.00011 -0.00123 -0.00007
K11 0.00017 0.00083 0.00150
K12 0.00030 0.00271 0.00058
Ca1 -0.00670 0.00366 -0.00280
Ca2 -0.00131 -0.00016 0.00199
Se1 -0.00822 0.01389 -0.00910
Se2 -0.00117 -0.00327 0.00066
Se3 0.00628 0.05963 -0.00086
Se4 -0.20508 0.09361 -0.14615
Se5 0.01213 -0.00500 0.00711
Se6 0.00099 0.01327 0.00563
Se7 -0.00674 -0.06520 0.00269
Se8 -0.00139 0.00231 0.00504
Pb1 -0.00448 -0.00458 0.00233
Pb2 0.00411 -0.00004 0.00184

O8 moved by 0.00395 0.01447 0.00005
O1 0.00293 -0.00302 -0.00051
O2 -0.00159 0.00207 -0.00259
O3 -0.00258 -0.00033 0.00469
O4 0.00681 0.00172 0.00770
O5 0.00893 -0.00256 -0.01900
O6 0.00161 0.00393 0.00151
O7 0.03029 -0.02039 0.02371
O8 0.03233 -0.09268 0.05588
O9 0.00217 -0.00587 -0.00921
O10 0.01260 -0.03693 0.03574
O11 0.00236 0.00162 -0.00272
O12 -0.02958 -0.01241 -0.02043
O13 0.00046 0.00591 -0.00138
O14 -0.00704 0.00050 -0.00623
O15 -0.00189 0.00012 0.00068
O16 0.00090 -0.00173 0.00108
O17 0.00248 -0.00018 -0.00696
O18 -0.00153 0.00340 -0.00014
O19 0.02947 0.01436 0.02073
O20 -0.01259 0.04203 -0.03729
O21 -0.00765 0.00315 0.01833
O22 0.00167 0.00157 0.00385
O23 0.00330 -0.00033 -0.00416
O24 -0.00796 -0.01091 -0.00471
F1 -0.00553 0.00282 0.00496
F2 0.00200 0.00228 -0.00307
F3 -0.00108 -0.00150 0.00182
F4 0.00183 0.00070 -0.00774
K1 -0.00358 -0.00170 0.00102
K2 0.00163 0.00216 0.00408
K3 -0.00012 -0.00093 -0.00292
K4 0.00192 0.00346 -0.00302
K5 -0.00051 -0.00361 -0.00098
K6 0.00162 -0.00156 -0.00151
K7 0.00024 0.00030 -0.00031
K8 -0.00110 -0.00136 -0.00350
K9 -0.00093 0.00218 0.00178
K10 0.00023 -0.00085 -0.00059
K11 0.00013 -0.00005 0.00128
K12 -0.00005 0.00315 0.00068
Ca1 -0.00453 0.01788 -0.00898
Ca2 -0.00110 -0.00042 0.00080
Se1 -0.00850 0.00285 -0.00561
Se2 -0.00088 -0.00291 -0.00043
Se3 0.00468 0.05992 0.00045
Se4 -0.05080 0.08873 -0.05580
Se5 0.00541 -0.00900 0.00470
Se6 0.00119 0.01238 0.00520
Se7 -0.00672 -0.06493 0.00124
Se8 -0.00140 0.00228 0.00439
Pb1 -0.00399 -0.00495 0.00370
Pb2 0.00400 -0.00038 -0.00017

O8 moved by -0.00395 -0.01447 -0.00005
O1 0.00263 -0.00193 0.00041
O2 -0.00243 0.00363 -0.00300
O3 0.00045 0.00215 -0.00060
O4 0.00288 -0.00204 0.00243
O5 0.00922 -0.00415 -0.01846
O6 -0.00736 -0.02596 -0.00215
O7 -0.01331 0.04187 -0.01542
O8 -0.04474 0.10122 -0.07279
O9 -0.00513 0.00679 0.01844
O10 0.01376 -0.03906 0.03766
O11 0.00021 -0.00439 -0.00323
O12 -0.02755 -0.01586 -0.01682
O13 0.00622 0.01610 0.00153
O14 -0.00650 0.00192 -0.00582
O15 -0.00254 0.00098 0.00267
O16 0.00171 -0.00292 0.00372
O17 0.00117 -0.00138 -0.00364
O18 -0.00148 0.00352 0.00149
O19 0.02985 0.01463 0.02117
O20 -0.01235 0.04147 -0.03597
O21 -0.00813 0.00325 0.01906
O22 0.00760 -0.00800 0.01024
O23 0.00251 -0.00003 -0.00071
O24 -0.00769 -0.01107 -0.00341
F1 0.00434 -0.00219 -0.00014
F2 0.00164 0.00074 -0.00312
F3 -0.00128 -0.00160 0.00325
F4 -0.00068 -0.00089 0.00484
K1 0.00341 0.00136 -0.00099
K2 0.00050 0.00094 0.00319
K3 -0.00048 0.00268 0.00613
K4 -0.00320 -0.00460 0.00118
K5 -0.00054 -0.00145 0.00149
K6 -0.00047 0.00454 0.00148
K7 0.00032 0.00057 -0.00124
K8 -0.00119 -0.00127 -0.00483
K9 -0.00051 -0.00599 -0.00165
K10 -0.00031 -0.00130 -0.00283
K11 0.00077 0.00217 0.00021
K12 0.00059 0.00245 -0.00142
Ca1 0.00621 -0.01691 0.00952
Ca2 -0.00136 0.00011 -0.00111
Se1 0.00158 0.02033 -0.00199
Se2 0.00104 -0.00501 -0.00262
Se3 0.00111 0.06066 -0.00400
Se4 0.05199 -0.11734 0.05410
Se5 0.00279 -0.01527 0.00797
Se6 -0.00072 0.01370 0.00066
Se7 -0.00667 -0.06470 -0.00041
Se8 -0.00107 0.00269 0.00050
Pb1 -0.00089 0.00435 -0.00209
Pb2 0.00405 0.00039 -0.00285

O8 moved by 0.00250 0.00286 0.01451
O1 0.00255 -0.00162 0.00284
O2 -0.00082 0.00214 -0.00025
O3 0.00020 0.00143 -0.00282
O4 0.00053 -0.00098 -0.00330
O5 0.00895 -0.00366 -0.02036
O6 -0.00448 -0.01059 -0.00519
O7 0.03533 0.01711 0.01543
O8 -0.18263 0.10210 -0.25813
O9 0.00164 -0.02181 0.04216
O10 0.01340 -0.03895 0.03842
O11 0.00340 0.00098 -0.00732
O12 -0.02672 -0.01493 -0.01814
O13 0.01219 0.01395 0.00539
O14 -0.00577 0.00230 -0.00175
O15 -0.00339 0.00159 0.00664
O16 0.00249 -0.00383 0.00602
O17 0.00032 -0.00122 -0.00187
O18 -0.00130 0.00399 0.00339
O19 0.02997 0.01532 0.02419
O20 -0.01156 0.03971 -0.03298
O21 -0.00818 0.00406 0.02256
O22 0.00733 -0.00669 0.00957
O23 0.00171 0.00009 0.00209
O24 -0.00775 -0.01076 -0.00294
F1 0.00155 -0.00018 -0.00396
F2 0.00162 -0.00006 -0.00091
F3 -0.00154 -0.00186 0.00488
F4 -0.00106 -0.00501 0.00540
K1 0.00155 0.00126 0.00377
K2 0.00012 0.00120 -0.00005
K3 0.00107 -0.00208 0.00198
K4 -0.00395 -0.00015 0.00562
K5 -0.00218 -0.00497 0.00115
K6 0.00027 0.00200 0.00342
K7 0.00022 0.00054 -0.00270
K8 -0.00120 -0.00123 -0.00609
K9 -0.00066 -0.00204 0.00274
K10 -0.00040 -0.00061 -0.00457
K11 0.00057 0.00157 -0.00048
K12 0.00090 0.00338 -0.00308
Ca1 0.00313 -0.00339 0.01353
Ca2 -0.00119 0.00011 -0.00497
Se1 -0.00168 0.00911 0.00661
Se2 0.00173 -0.00431 -0.00731
Se3 0.00130 0.06088 -0.00343
Se4 0.13971 -0.08719 0.17755
Se5 -0.00330 -0.01809 0.00512
Se6 0.00041 0.01224 -0.00041
Se7 -0.00686 -0.06416 -0.00500
Se8 -0.00098 0.00270 -0.00319
Pb1 -0.00054 0.01084 -0.00113
Pb2 0.00396 -0.00031 -0.00813

O8 moved by -0.00250 -0.00286 -0.01451
O1 0.00301 -0.00335 -0.00295
O2 -0.00321 0.00355 -0.00533
O3 -0.00234 0.00038 0.00688
O4 0.00923 0.00064 0.01358
O5 0.00920 -0.00304 -0.01704
O6 -0.00119 -0.01121 0.00456
O7 -0.01902 0.00454 -0.00729
O8 0.18361 -0.10373 0.25312
O9 -0.00475 0.02373 -0.03443
O10 0.01297 -0.03705 0.03499
O11 -0.00078 -0.00376 0.00132
O12 -0.03044 -0.01333 -0.01909
O13 -0.00547 0.00797 -0.00522
O14 -0.00779 0.00012 -0.01033
O15 -0.00104 -0.00051 -0.00331
O16 0.00011 -0.00081 -0.00125
O17 0.00334 -0.00032 -0.00877
O18 -0.00171 0.00292 -0.00207
O19 0.02934 0.01367 0.01771
O20 -0.01339 0.04379 -0.04029
O21 -0.00759 0.00235 0.01482
O22 0.00191 0.00032 0.00447
O23 0.00411 -0.00045 -0.00700
O24 -0.00789 -0.01122 -0.00521
F1 -0.00286 0.00087 0.00882
F2 0.00203 0.00313 -0.00529
F3 -0.00081 -0.00123 0.00018
F4 0.00221 0.00475 -0.00832
K1 -0.00177 -0.00158 -0.00372
K2 0.00203 0.00190 0.00735
K3 -0.00167 0.00383 0.00112
K4 0.00264 -0.00097 -0.00745
K5 0.00115 -0.00007 -0.00067
K6 0.00088 0.00096 -0.00346
K7 0.00035 0.00032 0.00116
K8 -0.00109 -0.00140 -0.00223
K9 -0.00092 -0.00151 -0.00215
K10 0.00031 -0.00153 0.00116
K11 0.00033 0.00054 0.00200
K12 -0.00035 0.00222 0.00235
Ca1 -0.00196 0.00472 -0.01364
Ca2 -0.00129 -0.00041 0.00469
Se1 -0.00538 0.01408 -0.01425
Se2 -0.00159 -0.00358 0.00428
Se3 0.00452 0.05970 -0.00015
Se4 -0.15025 0.06689 -0.18936
Se5 0.01150 -0.00616 0.00758
Se6 0.00006 0.01382 0.00634
Se7 -0.00654 -0.06547 0.00585
Se8 -0.00150 0.00227 0.00812
Pb1 -0.00438 -0.01166 0.00267
Pb2 0.00409 0.00031 0.00515

O9 moved by 0.01500 0.00006 0.00001
O1 0.00197 -0.00469 -0.00175
O2 0.00277 0.00013 -0.00432
O3 0.00341 0.00015 -0.00170
O4 0.00449 0.00118 0.01242
O5 0.01185 -0.00291 -0.01859
O6 -0.00259 -0.00799 0.00033
O7 0.03532 0.03465 -0.01051
O8 -0.03410 0.01455 -0.00197
O9 -0.16111 -0.00990 0.14335
O10 0.01476 -0.03897 0.03700
O11 -0.00001 -0.00172 -0.00176
O12 -0.02981 -0.01680 -0.01579
O13 0.00315 0.01127 -0.00132
O14 -0.00801 0.00096 -0.00983
O15 0.00032 -0.00174 -0.00241
O16 0.00058 -0.00158 0.00069
O17 0.00274 -0.00046 -0.00740
O18 -0.00178 0.00298 -0.00184
O19 0.02959 0.01420 0.01970
O20 -0.01279 0.04274 -0.03780
O21 -0.00749 0.00286 0.01697
O22 0.00379 -0.00227 0.00543
O23 0.00133 -0.00180 -0.00484
O24 -0.00777 -0.01088 -0.00509
F1 0.00005 0.00027 0.00386
F2 0.00213 0.00930 -0.00358
F3 -0.00099 -0.00143 0.00149
F4 0.00066 0.00032 -0.00295
K1 -0.00084 -0.00165 0.00216
K2 0.00317 0.00162 0.00191
K3 0.00189 0.00161 -0.00083
K4 -0.00346 0.00081 -0.00353
K5 -0.00227 -0.00582 -0.00295
K6 -0.00047 0.00347 -0.00049
K7 0.00054 0.00033 -0.00014
K8 -0.00130 -0.00146 -0.00335
K9 -0.00056 -0.00133 0.00246
K10 -0.00011 -0.00124 -0.00044
K11 0.00045 0.00098 0.00166
K12 0.00031 0.00264 0.00089
Ca1 0.00178 -0.00242 0.00146
Ca2 -0.00185 -0.00072 0.00204
Se1 -0.00473 0.01012 -0.00876
Se2 -0.00158 0.00047 0.00290
Se3 -0.00157 0.06212 -0.00158
Se4 0.14828 -0.03663 -0.12449
Se5 0.00450 -0.01205 0.01010
Se6 0.00011 0.01283 0.00542
Se7 -0.00712 -0.06498 0.00243
Se8 -0.00039 0.00265 0.00546
Pb1 0.00833 -0.00416 -0.00275
Pb2 0.00439 0.00029 0.00266

O9 moved by -0.01500 -0.00006 -0.00001
O1 0.00355 -0.00031 0.00163
O2 -0.00675 0.00552 -0.00134
O3 -0.00559 0.00169 0.00586
O4 0.00527 -0.00152 -0.00221
O5 0.00630 -0.00374 -0.01888
O6 -0.00309 -0.01389 -0.00093
O7 -0.01885 -0.01363 0.01971
O8 0.02292 -0.00849 -0.01370
O9 0.16233 0.01203 -0.14325
O10 0.01159 -0.03701 0.03638
O11 0.00261 -0.00107 -0.00420
O12 -0.02735 -0.01146 -0.02145
O13 0.00346 0.01067 0.00143
O14 -0.00554 0.00146 -0.00224
O15 -0.00471 0.00279 0.00567
O16 0.00203 -0.00307 0.00409
O17 0.00092 -0.00108 -0.00324
O18 -0.00123 0.00393 0.00319
O19 0.02972 0.01478 0.02218
O20 -0.01215 0.04076 -0.03548
O21 -0.00829 0.00354 0.02039
O22 0.00545 -0.00409 0.00863
O23 0.00449 0.00143 -0.00004
O24 -0.00787 -0.01111 -0.00305
F1 -0.00133 0.00035 0.00102
F2 0.00153 -0.00627 -0.00261
F3 -0.00137 -0.00166 0.00357
F4 0.00052 -0.00050 -0.00005
K1 0.00063 0.00134 -0.00216
K2 -0.00115 0.00142 0.00527
K3 -0.00247 0.00014 0.00399
K4 0.00248 -0.00198 0.00186
K5 0.00123 0.00081 0.00344
K6 0.00162 -0.00051 0.00044
K7 0.00002 0.00054 -0.00139
K8 -0.00100 -0.00118 -0.00497
K9 -0.00087 -0.00247 -0.00239
K10 0.00003 -0.00090 -0.00296
K11 0.00045 0.00113 -0.00014
K12 0.00023 0.00296 -0.00161
Ca1 -0.00074 0.00413 -0.00168
Ca2 -0.00060 0.00043 -0.00233
Se1 -0.00227 0.01308 0.00111
Se2 0.00175 -0.00831 -0.00586
Se3 0.00736 0.05843 -0.00194
Se4 -0.15158 0.00911 0.13057
Se5 0.00375 -0.01218 0.00254
Se6 0.00035 0.01324 0.00050
Se7 -0.00627 -0.06465 -0.00156
Se8 -0.00207 0.00231 -0.00055
Pb1 -0.01317 0.00329 0.00439
Pb2 0.00366 -0.00029 -0.00562

O9 moved by 0.00395 0.01447 0.00005
O1 0.00133 -0.00232 0.00330
O2 -0.00205 0.00129 0.00058
O3 -0.00090 -0.00048 0.00152
O4 0.00722 0.00446 0.01539
O5 0.01165 -0.00416 -0.01661
O6 -0.00091 -0.00601 0.00003
O7 0.04789 0.01392 -0.02695
O8 -0.00395 -0.00254 -0.02868
O9 -0.05390 -0.10775 0.06113
O10 0.01459 -0.03706 0.03592
O11 0.00079 -0.00127 -0.00090
O12 -0.03449 -0.01360 -0.01828
O13 0.00234 0.01009 -0.00121
O14 -0.00724 0.00103 -0.00757
O15 -0.00199 -0.00058 0.00246
O16 0.00034 -0.00173 0.00040
O17 0.00237 -0.00097 -0.00649
O18 -0.00181 0.00213 -0.00432
O19 0.02945 0.01437 0.02034
O20 -0.01270 0.04303 -0.03728
O21 -0.00764 0.00300 0.01785
O22 0.00403 -0.00225 0.00609
O23 0.00098 -0.00360 -0.00614
O24 -0.00784 -0.01085 -0.00475
F1 -0.00090 0.00209 0.00180
F2 0.00288 0.01622 -0.00429
F3 -0.00090 -0.00103 0.00171
F4 0.00072 0.00053 -0.00309
K1 -0.00052 -0.00164 0.00197
K2 0.00036 0.00261 0.00071
K3 0.00022 -0.00412 0.00000
K4 0.00009 0.00316 -0.00101
K5 -0.00087 -0.00804 -0.00241
K6 0.00083 0.00091 -0.00091
K7 0.00114 -0.00109 0.00004
K8 -0.00118 -0.00085 -0.00348
K9 -0.00098 -0.00096 0.00105
K10 -0.00011 -0.00139 -0.00062
K11 0.00042 0.00095 0.00131
K12 0.00029 0.00252 0.00061
Ca1 0.00164 -0.00329 0.00312
Ca2 -0.00362 -0.00481 0.00256
Se1 -0.00878 0.00952 -0.01171
Se2 0.00155 0.00085 -0.00603
Se3 0.00421 0.06368 0.00043
Se4 0.00450 0.04314 0.01080
Se5 0.00478 -0.01091 0.00797
Se6 0.00034 0.01283 0.00420
Se7 -0.00657 -0.06487 0.00128
Se8 0.00009 0.00449 0.00642
Pb1 0.00895 0.04099 -0.01762
Pb2 0.00382 0.00024 -0.00062

O9 moved by -0.00395 -0.01447 -0.00005
O1 0.00422 -0.00265 -0.00340
O2 -0.00197 0.00438 -0.00614
O3 -0.00121 0.00229 0.00253
O4 0.00261 -0.00461 -0.00491
O5 0.00654 -0.00256 -0.02078
O6 -0.00474 -0.01581 -0.00059
O7 -0.03165 0.00759 0.03602
O8 -0.00765 0.00909 0.01308
O9 0.05068 0.10585 -0.04995
O10 0.01180 -0.03895 0.03747
O11 0.00178 -0.00155 -0.00502
O12 -0.02273 -0.01465 -0.01895
O13 0.00428 0.01185 0.00129
O14 -0.00633 0.00139 -0.00459
O15 -0.00240 0.00163 0.00080
O16 0.00225 -0.00289 0.00433
O17 0.00131 -0.00058 -0.00419
O18 -0.00120 0.00475 0.00556
O19 0.02986 0.01461 0.02152
O20 -0.01225 0.04051 -0.03603
O21 -0.00813 0.00339 0.01948
O22 0.00519 -0.00410 0.00793
O23 0.00482 0.00320 0.00118
O24 -0.00781 -0.01114 -0.00341
F1 -0.00037 -0.00142 0.00311
F2 0.00076 -0.01299 -0.00193
F3 -0.00144 -0.00206 0.00332
F4 0.00046 -0.00071 0.00007
K1 0.00031 0.00129 -0.00194
K2 0.00173 0.00045 0.00650
K3 -0.00079 0.00562 0.00311
K4 -0.00145 -0.00428 -0.00088
K5 -0.00016 0.00296 0.00285
K6 0.00031 0.00209 0.00083
K7 -0.00056 0.00194 -0.00155
K8 -0.00112 -0.00178 -0.00481
K9 -0.00044 -0.00282 -0.00092
K10 0.00002 -0.00076 -0.00274
K11 0.00048 0.00116 0.00022
K12 0.00025 0.00308 -0.00131
Ca1 -0.00060 0.00491 -0.00329
Ca2 0.00112 0.00445 -0.00276
Se1 0.00169 0.01372 0.00387
Se2 -0.00140 -0.00865 0.00298
Se3 0.00158 0.05697 -0.00400
Se4 -0.00284 -0.07093 -0.01398
Se5 0.00347 -0.01330 0.00477
Se6 0.00014 0.01324 0.00176
Se7 -0.00682 -0.06477 -0.00036
Se8 -0.00254 0.00050 -0.00142
Pb1 -0.01328 -0.03877 0.01758
Pb2 0.00423 -0.00024 -0.00228

O9 moved by 0.00250 0.00286 0.01451
O1 -0.00023 -0.00005 0.00392
O2 -0.00499 0.00553 -0.00637
O3 -0.00558 0.00211 0.00749
O4 0.00367 0.00371 -0.00430
O5 0.00801 -0.00237 -0.02491
O6 -0.00323 -0.01332 -0.00139
O7 0.00327 -0.01049 -0.01795
O8 -0.00467 -0.01205 0.03006
O9 0.11301 -0.00238 -0.22967
O10 0.01192 -0.03734 0.03576
O11 0.00185 -0.00037 -0.00376
O12 -0.02497 -0.01534 -0.02200
O13 0.00479 0.01133 0.00299
O14 -0.00457 0.00166 0.00103
O15 -0.00415 0.00311 0.00686
O16 0.00254 -0.00385 0.00636
O17 0.00003 -0.00141 -0.00118
O18 -0.00169 0.00386 0.00366
O19 0.03020 0.01516 0.02355
O20 -0.01173 0.04007 -0.03305
O21 -0.00879 0.00384 0.02242
O22 0.00646 -0.00513 0.01021
O23 0.00128 -0.00098 0.00229
O24 -0.00782 -0.01094 -0.00219
F1 0.00027 -0.00162 0.00042
F2 0.00194 -0.00526 -0.00239
F3 -0.00155 -0.00175 0.00461
F4 0.00007 -0.00162 0.00243
K1 0.00120 0.00168 -0.00178
K2 -0.00074 0.00079 0.00513
K3 -0.00012 0.00045 0.00768
K4 0.00164 -0.00107 0.00535
K5 -0.00047 -0.00029 0.00503
K6 0.00145 -0.00073 0.00117
K7 -0.00018 0.00035 -0.00189
K8 -0.00123 -0.00098 -0.00591
K9 -0.00037 -0.00354 -0.00448
K10 0.00004 -0.00083 -0.00425
K11 0.00045 0.00125 -0.00124
K12 0.00030 0.00313 -0.00286
Ca1 -0.00365 0.01003 -0.00491
Ca2 -0.00024 -0.00064 -0.00419
Se1 -0.00204 0.01043 -0.00063
Se2 0.00616 -0.00804 -0.00230
Se3 0.00117 0.05979 0.00186
Se4 -0.10505 0.01992 0.19780
Se5 0.00261 -0.01319 -0.00079
Se6 0.00039 0.01324 -0.00202
Se7 -0.00648 -0.06407 -0.00475
Se8 -0.00030 0.00264 -0.00398
Pb1 -0.00354 0.00579 0.01631
Pb2 0.00367 -0.00032 -0.00922

O9 moved by -0.00250 -0.00286 -0.01451
O1 0.00581 -0.00497 -0.00409
O2 0.00097 0.00014 0.00082
O3 0.00340 -0.00029 -0.00337
O4 0.00607 -0.00403 0.01454
O5 0.01010 -0.00433 -0.01250
O6 -0.00246 -0.00857 0.00076
O7 0.01402 0.03186 0.02602
O8 -0.00711 0.01784 -0.04412
O9 -0.10654 0.00475 0.22802
O10 0.01444 -0.03866 0.03766
O11 0.00075 -0.00242 -0.00222
O12 -0.03214 -0.01292 -0.01523
O13 0.00185 0.01062 -0.00287
O14 -0.00898 0.00076 -0.01311
O15 -0.00024 -0.00206 -0.00359
O16 0.00007 -0.00079 -0.00159
O17 0.00363 -0.00013 -0.00946
O18 -0.00131 0.00307 -0.00228
O19 0.02912 0.01382 0.01834
O20 -0.01321 0.04344 -0.04023
O21 -0.00698 0.00256 0.01494
O22 0.00279 -0.00124 0.00384
O23 0.00457 0.00068 -0.00721
O24 -0.00782 -0.01105 -0.00595
F1 -0.00152 0.00227 0.00443
F2 0.00170 0.00824 -0.00380
F3 -0.00081 -0.00135 0.00045
F4 0.00110 0.00141 -0.00539
K1 -0.00138 -0.00199 0.00180
K2 0.00268 0.00222 0.00193
K3 -0.00048 0.00130 -0.00454
K4 -0.00283 -0.00008 -0.00712
K5 -0.00057 -0.00475 -0.00455
K6 -0.00030 0.00368 -0.00121
K7 0.00074 0.00053 0.00034
K8 -0.00106 -0.00165 -0.00241
K9 -0.00105 -0.00028 0.00453
K10 -0.00012 -0.00131 0.00085
K11 0.00045 0.00086 0.00276
K12 0.00024 0.00248 0.00213
Ca1 0.00460 -0.00822 0.00471
Ca2 -0.00221 0.00038 0.00389
Se1 -0.00496 0.01278 -0.00700
Se2 -0.00604 0.00018 -0.00075
Se3 0.00465 0.06074 -0.00546
Se4 0.09680 -0.04782 -0.19004
Se5 0.00562 -0.01105 0.01346
Se6 0.00007 0.01282 0.00794
Se7 -0.00691 -0.06556 0.00563
Se8 -0.00221 0.00231 0.00891
Pb1 -0.00142 -0.00658 -0.01482
Pb2 0.00438 0.00031 0.00626

O10 moved by 0.01500 0.00006 0.00001
O1 -0.00054 -0.00821 -0.00124
O2 -0.00378 0.00413 -0.00426
O3 -0.00152 0.00082 0.00288
O4 0.00669 -0.00042 0.00567
O5 -0.00448 0.01478 -0.02401
O6 -0.00261 -0.01013 0.00006
O7 0.00926 0.01035 0.00411
O8 -0.00510 0.00232 -0.00747
O9 0.00016 0.00155 0.00275
O10 -0.10950 0.06077 -0.05514
O11 0.00089 -0.00122 -0.00231
O12 -0.00165 -0.03395 0.00616
O13 0.00333 0.01098 0.00054
O14 -0.00638 0.00113 -0.00496
O15 -0.00278 0.00076 0.00089
O16 0.00295 -0.00221 0.00285
O17 0.00152 -0.00092 -0.00447
O18 0.00734 0.01114 0.00522
O19 0.03050 0.01467 0.02147
O20 -0.00808 0.03826 -0.03385
O21 -0.00827 0.00315 0.01948
O22 0.00499 -0.00341 0.00795
O23 0.00906 -0.00276 -0.00672
O24 -0.00779 -0.01080 -0.00355
F1 -0.00092 0.00068 0.00273
F2 0.00943 -0.00021 -0.00537
F3 -0.00410 -0.00216 0.00570
F4 0.00053 -0.00006 -0.00096
K1 -0.00008 -0.00025 -0.00041
K2 0.00006 0.00319 0.00450
K3 0.00118 0.00195 0.00412
K4 -0.00033 -0.00020 -0.00144
K5 -0.00225 -0.00444 -0.00034
K6 0.00101 0.00131 -0.00184
K7 0.00727 0.00306 -0.00329
K8 0.00117 -0.00217 -0.00443
K9 -0.00071 -0.00184 -0.00050
K10 -0.00020 -0.00113 -0.00267
K11 0.00044 0.00106 0.00028
K12 0.00045 0.00280 -0.00062
Ca1 0.00045 0.00082 -0.00095
Ca2 0.01858 -0.01356 0.01366
Se1 -0.00299 0.01112 -0.00540
Se2 0.00399 -0.00355 0.00104
Se3 0.07761 -0.01840 0.04883
Se4 -0.00119 -0.01172 -0.00092
Se5 0.00408 -0.01202 0.00506
Se6 0.00017 0.01304 0.00165
Se7 -0.00716 -0.06399 -0.00104
Se8 -0.00814 -0.00220 0.00502
Pb1 -0.01716 -0.00289 0.00779
Pb2 0.00455 0.00090 -0.00220

O10 moved by -0.01500 -0.00006 -0.00001
O1 0.00615 0.00329 0.00116
O2 -0.00022 0.00156 -0.00131
O3 -0.00065 0.00101 0.00122
O4 0.00310 0.00011 0.00461
O5 0.02279 -0.02136 -0.01352
O6 -0.00306 -0.01175 -0.00067
O7 0.00787 0.01118 0.00431
O8 -0.00635 0.00387 -0.00799
O9 -0.00299 -0.00051 0.00629
O10 0.13674 -0.13698 0.12846
O11 0.00172 -0.00158 -0.00367
O12 -0.05518 0.00511 -0.04257
O13 0.00329 0.01096 -0.00044
O14 -0.00719 0.00129 -0.00715
O15 -0.00164 0.00034 0.00246
O16 -0.00038 -0.00243 0.00190
O17 0.00216 -0.00063 -0.00619
O18 -0.01046 -0.00434 -0.00399
O19 0.02879 0.01432 0.02040
O20 -0.01691 0.04533 -0.03948
O21 -0.00749 0.00325 0.01786
O22 0.00425 -0.00295 0.00608
O23 -0.00322 0.00235 0.00184
O24 -0.00786 -0.01119 -0.00460
F1 -0.00034 -0.00004 0.00213
F2 -0.00592 0.00331 -0.00076
F3 0.00179 -0.00094 -0.00067
F4 0.00064 -0.00014 -0.00204
K1 -0.00012 -0.00006 0.00043
K2 0.00210 -0.00014 0.00278
K3 -0.00181 -0.00015 -0.00097
K4 -0.00102 -0.00096 -0.00039
K5 0.00123 -0.00059 0.00081
K6 0.00017 0.00165 0.00182
K7 -0.00628 -0.00190 0.00143
K8 -0.00348 -0.00045 -0.00390
K9 -0.00071 -0.00197 0.00058
K10 0.00011 -0.00101 -0.00071
K11 0.00045 0.00105 0.00125
K12 0.00009 0.00280 -0.00009
Ca1 0.00055 0.00093 0.00075
Ca2 -0.02183 0.01427 -0.01497
Se1 -0.00407 0.01211 -0.00225
Se2 -0.00389 -0.00436 -0.00410
Se3 -0.07270 0.13833 -0.05153
Se4 0.00196 -0.01572 -0.00128
Se5 0.00416 -0.01221 0.00763
Se6 0.00030 0.01303 0.00429
Se7 -0.00622 -0.06567 0.00194
Se8 0.00574 0.00721 -0.00009
Pb1 0.01231 0.00222 -0.00635
Pb2 0.00349 -0.00091 -0.00076

O10 moved by 0.00395 0.01447 0.00005
O1 0.00430 0.01204 0.00023
O2 0.00148 0.00805 0.00055
O3 -0.00025 0.00113 -0.00025
O4 0.00445 -0.00060 0.00356
O5 0.02219 -0.01604 -0.03916
O6 -0.00314 -0.01281 -0.00073
O7 0.00779 0.01220 0.00395
O8 -0.00634 0.00417 -0.00871
O9 -0.00193 0.00204 0.00461
O10 0.07401 -0.26337 0.20175
O11 0.00243 -0.00201 -0.00485
O12 -0.03760 -0.04959 -0.01654
O13 0.00327 0.01100 -0.00096
O14 -0.00776 0.00139 -0.00894
O15 -0.00102 0.00335 0.00198
O16 0.00216 -0.00357 0.00316
O17 0.00269 0.00020 -0.00711
O18 -0.00158 -0.00016 0.00222
O19 0.02878 0.01492 0.01951
O20 -0.01476 0.04755 -0.04116
O21 -0.00713 0.00346 0.01661
O22 0.00393 -0.00274 0.00530
O23 0.00054 -0.00049 0.00333
O24 -0.00777 -0.01136 -0.00492
F1 -0.00025 0.00023 0.00272
F2 -0.00232 0.00076 0.00078
F3 -0.00128 -0.00033 -0.00498
F4 0.00075 -0.00023 -0.00259
K1 -0.00021 -0.00001 0.00075
K2 0.00270 -0.00269 0.00141
K3 0.00157 0.00012 -0.00437
K4 -0.00177 -0.00340 0.00050
K5 -0.00196 -0.00209 -0.00266
K6 0.00125 0.00233 0.00232
K7 0.00254 0.00364 -0.00311
K8 -0.00085 0.00155 -0.00448
K9 -0.00075 -0.00205 0.00125
K10 0.00028 -0.00054 -0.00041
K11 0.00050 0.00097 0.00167
K12 -0.00004 0.00327 0.00126
Ca1 0.00083 0.00086 0.00135
Ca2 -0.00398 0.00739 -0.00458
Se1 -0.00463 0.01346 -0.00053
Se2 -0.00664 -0.01247 -0.00484
Se3 -0.05540 0.31168 -0.13118
Se4 0.00153 -0.01524 0.00055
Se5 0.00415 -0.01235 0.00967
Se6 0.00010 0.01290 0.00552
Se7 -0.00635 -0.06751 0.00382
Se8 0.00008 0.00297 -0.00046
Pb1 -0.00236 0.00094 -0.00439
Pb2 0.00376 -0.00297 0.00160

O10 moved by -0.00395 -0.01447 -0.00005
O1 0.00124 -0.01692 -0.00038
O2 -0.00553 -0.00231 -0.00618
O3 -0.00194 0.00070 0.00438
O4 0.00530 0.00028 0.00666
O5 -0.00418 0.00962 0.00188
O6 -0.00255 -0.00908 0.00013
O7 0.00938 0.00934 0.00450
O8 -0.00510 0.00202 -0.00674
O9 -0.00086 -0.00091 0.00437
O10 -0.05318 0.19510 -0.13771
O11 0.00016 -0.00079 -0.00111
O12 -0.01951 0.02192 -0.02087
O13 0.00335 0.01094 0.00107
O14 -0.00579 0.00103 -0.00314
O15 -0.00339 -0.00223 0.00131
O16 0.00046 -0.00108 0.00164
O17 0.00097 -0.00174 -0.00352
O18 -0.00134 0.00713 -0.00086
O19 0.03053 0.01407 0.02237
O20 -0.01019 0.03599 -0.03215
O21 -0.00863 0.00294 0.02076
O22 0.00532 -0.00363 0.00876
O23 0.00524 0.00017 -0.00823
O24 -0.00788 -0.01062 -0.00321
F1 -0.00101 0.00041 0.00217
F2 0.00599 0.00224 -0.00697
F3 -0.00108 -0.00281 0.01002
F4 0.00042 0.00003 -0.00038
K1 0.00002 -0.00029 -0.00075
K2 -0.00057 0.00579 0.00592
K3 -0.00217 0.00171 0.00756
K4 0.00045 0.00228 -0.00237
K5 0.00091 -0.00291 0.00313
K6 -0.00009 0.00063 -0.00237
K7 -0.00162 -0.00261 0.00137
K8 -0.00144 -0.00426 -0.00395
K9 -0.00068 -0.00175 -0.00119
K10 -0.00037 -0.00160 -0.00300
K11 0.00040 0.00114 -0.00017
K12 0.00058 0.00234 -0.00199
Ca1 0.00017 0.00090 -0.00159
Ca2 0.00112 -0.00754 0.00404
Se1 -0.00237 0.00976 -0.00714
Se2 0.00682 0.00452 0.00189
Se3 0.06689 -0.20010 0.13755
Se4 -0.00083 -0.01222 -0.00275
Se5 0.00409 -0.01188 0.00297
Se6 0.00036 0.01317 0.00038
Se7 -0.00704 -0.06213 -0.00294
Se8 -0.00259 0.00197 0.00537
Pb1 -0.00259 -0.00173 0.00605
Pb2 0.00430 0.00295 -0.00457

O10 moved by 0.00250 0.00286 0.01451
O1 0.00090 -0.00770 -0.00387
O2 -0.00352 0.00516 -0.00742
O3 -0.00236 0.00073 0.00544
O4 0.00667 -0.00040 0.00670
O5 0.00448 -0.03164 0.00671
O6 -0.00288 -0.00992 0.00158
O7 0.00858 0.01055 0.00412
O8 -0.00510 0.00207 -0.00607
O9 -0.00103 0.00010 0.00347
O10 -0.07882 0.12711 -0.16917
O11 -0.00063 -0.00076 -0.00002
O12 0.00210 -0.03331 -0.00435
O13 0.00343 0.01103 0.00183
O14 -0.00525 0.00091 -0.00191
O15 -0.00067 0.00046 -0.00193
O16 0.00172 -0.00144 0.00383
O17 0.00085 -0.00093 -0.00171
O18 0.00775 0.01032 0.00301
O19 0.03053 0.01443 0.02233
O20 -0.00967 0.03725 -0.03332
O21 -0.00869 0.00330 0.02099
O22 0.00615 -0.00424 0.01041
O23 0.00217 0.00077 -0.00941
O24 -0.00758 -0.01023 -0.00170
F1 -0.00053 0.00075 0.00407
F2 0.00325 0.00249 -0.00881
F3 -0.00137 -0.00680 0.01130
F4 0.00026 -0.00002 0.00060
K1 0.00000 -0.00035 -0.00158
K2 0.00093 0.00216 0.00616
K3 0.00092 -0.00125 0.00301
K4 -0.00067 0.00114 -0.00145
K5 -0.00203 -0.00482 0.00060
K6 -0.00010 0.00103 -0.00367
K7 0.00051 0.00091 0.00339
K8 -0.00050 -0.00494 -0.00642
K9 -0.00062 -0.00173 -0.00182
K10 -0.00052 -0.00098 -0.00407
K11 0.00039 0.00093 -0.00116
K12 0.00081 0.00309 -0.00278
Ca1 0.00024 0.00088 -0.00403
Ca2 0.01180 -0.00935 0.01919
Se1 -0.00153 0.01050 -0.00827
Se2 0.00188 -0.00384 0.00561
Se3 0.04940 -0.03966 0.13393
Se4 -0.00015 -0.01196 -0.00224
Se5 0.00397 -0.01192 0.00135
Se6 -0.00011 0.01286 -0.00215
Se7 -0.00694 -0.06374 -0.00252
Se8 -0.00599 -0.00221 0.00430
Pb1 -0.00703 0.00089 0.01229
Pb2 0.00457 0.00223 -0.00432

O10 moved by -0.00250 -0.00286 -0.01451
O1 0.00467 0.00272 0.00381
O2 -0.00049 0.00052 0.00184
O3 0.00019 0.00110 -0.00133
O4 0.00310 0.00009 0.00353
O5 0.01353 0.02405 -0.04346
O6 -0.00280 -0.01196 -0.00219
O7 0.00856 0.01098 0.00429
O8 -0.00636 0.00412 -0.00940
O9 -0.00179 0.00100 0.00551
O10 0.10331 -0.19573 0.23880
O11 0.00323 -0.00204 -0.00596
O12 -0.05853 0.00442 -0.03259
O13 0.00319 0.01091 -0.00173
O14 -0.00831 0.00151 -0.01019
O15 -0.00377 0.00062 0.00530
O16 0.00088 -0.00321 0.00094
O17 0.00281 -0.00062 -0.00895
O18 -0.01089 -0.00349 -0.00173
O19 0.02877 0.01456 0.01955
O20 -0.01531 0.04629 -0.03998
O21 -0.00708 0.00310 0.01637
O22 0.00308 -0.00212 0.00362
O23 0.00362 -0.00113 0.00460
O24 -0.00807 -0.01176 -0.00646
F1 -0.00073 -0.00011 0.00080
F2 0.00042 0.00054 0.00266
F3 -0.00098 0.00379 -0.00639
F4 0.00091 -0.00018 -0.00359
K1 -0.00020 0.00004 0.00160
K2 0.00123 0.00091 0.00112
K3 -0.00154 0.00309 0.00024
K4 -0.00068 -0.00228 -0.00037
K5 0.00099 -0.00021 -0.00010
K6 0.00126 0.00193 0.00363
K7 0.00006 -0.00004 -0.00493
K8 -0.00180 0.00221 -0.00208
K9 -0.00081 -0.00207 0.00190
K10 0.00045 -0.00117 0.00068
K11 0.00050 0.00118 0.00268
K12 -0.00028 0.00250 0.00207
Ca1 0.00076 0.00087 0.00383
Ca2 -0.01500 0.00978 -0.01982
Se1 -0.00548 0.01271 0.00062
Se2 -0.00173 -0.00405 -0.00868
Se3 -0.04140 0.15369 -0.13416
Se4 0.00090 -0.01548 0.00008
Se5 0.00428 -0.01231 0.01133
Se6 0.00058 0.01322 0.00810
Se7 -0.00645 -0.06588 0.00339
Se8 0.00357 0.00724 0.00058
Pb1 0.00210 -0.00165 -0.01070
Pb2 0.00347 -0.00225 0.00135

O11 moved by 0.01500 0.00006 0.00001
O1 0.00274 -0.00252 -0.00125
O2 -0.00237 0.00342 -0.00409
O3 0.00279 0.00085 0.00329
O4 -0.02714 0.00814 0.00630
O5 0.01230 -0.00406 -0.02225
O6 0.01207 0.01644 -0.01118
O7 0.00813 0.01239 0.00471
O8 -0.00653 0.00444 -0.00567
O9 -0.00272 0.00039 0.00532
O10 0.01275 -0.03669 0.03451
O11 -0.23623 0.00209 0.19824
O12 -0.02899 -0.01432 -0.01873
O13 0.00441 0.01080 0.00089
O14 -0.00425 0.00117 -0.00500
O15 -0.00170 0.00023 -0.00037
O16 0.00087 -0.00180 0.00136
O17 0.00634 -0.00181 -0.01052
O18 -0.00150 0.00312 -0.00067
O19 0.02929 0.01460 0.01945
O20 -0.01291 0.04276 -0.03808
O21 -0.00834 0.00306 0.01758
O22 0.01079 -0.00644 0.00797
O23 0.00342 -0.00078 -0.00481
O24 -0.00630 -0.01349 -0.00706
F1 0.00240 -0.00073 0.00416
F2 0.00174 0.00177 -0.00423
F3 -0.00104 -0.00125 0.00144
F4 -0.00014 0.00177 0.00024
K1 0.00229 0.00278 -0.00192
K2 0.00108 0.00155 0.00437
K3 -0.00116 -0.00029 0.00369
K4 -0.00162 0.00144 -0.00080
K5 0.00034 -0.00278 -0.00049
K6 -0.00428 0.00149 -0.00414
K7 0.00019 0.00023 0.00018
K8 -0.00093 -0.00117 -0.00274
K9 0.00118 -0.00304 -0.00041
K10 -0.00037 -0.00067 -0.00127
K11 0.00533 0.00264 0.00439
K12 0.00057 0.00296 0.00034
Ca1 -0.00617 -0.00305 -0.00720
Ca2 -0.00090 -0.00061 0.00230
Se1 0.24391 -0.02903 -0.19251
Se2 -0.00016 -0.00410 0.00066
Se3 0.00124 0.05938 0.00002
Se4 0.00189 -0.01563 -0.00377
Se5 0.00080 -0.01037 0.00438
Se6 -0.00680 0.01733 0.00807
Se7 -0.00598 -0.06520 0.00283
Se8 -0.00184 0.00273 0.00501
Pb1 -0.00195 0.00170 0.00655
Pb2 0.00343 -0.00191 0.00096

O11 moved by -0.01500 -0.00006 -0.00001
O1 0.00282 -0.00244 0.00113
O2 -0.00167 0.00227 -0.00153
O3 -0.00499 0.00096 0.00088
O4 0.03644 -0.00830 0.00429
O5 0.00585 -0.00265 -0.01524
O6 -0.01748 -0.03796 0.01016
O7 0.00902 0.00915 0.00372
O8 -0.00492 0.00176 -0.00976
O9 -0.00009 0.00071 0.00367
O10 0.01360 -0.03928 0.03886
O11 0.22970 -0.00433 -0.18982
O12 -0.02814 -0.01394 -0.01854
O13 0.00220 0.01115 -0.00077
O14 -0.00931 0.00125 -0.00708
O15 -0.00273 0.00086 0.00369
O16 0.00173 -0.00284 0.00341
O17 -0.00274 0.00029 -0.00004
O18 -0.00152 0.00379 0.00200
O19 0.03004 0.01438 0.02244
O20 -0.01204 0.04076 -0.03521
O21 -0.00743 0.00334 0.01976
O22 -0.00162 0.00010 0.00612
O23 0.00241 0.00042 -0.00008
O24 -0.00934 -0.00845 -0.00102
F1 -0.00366 0.00140 0.00072
F2 0.00191 0.00127 -0.00197
F3 -0.00132 -0.00185 0.00361
F4 0.00129 -0.00197 -0.00322
K1 -0.00251 -0.00306 0.00193
K2 0.00106 0.00155 0.00294
K3 0.00057 0.00206 -0.00052
K4 0.00028 -0.00255 -0.00104
K5 -0.00139 -0.00224 0.00099
K6 0.00513 0.00146 0.00392
K7 0.00037 0.00063 -0.00171
K8 -0.00136 -0.00146 -0.00558
K9 -0.00262 -0.00081 0.00050
K10 0.00029 -0.00148 -0.00213
K11 -0.00437 -0.00046 -0.00267
K12 -0.00004 0.00264 -0.00106
Ca1 0.00719 0.00478 0.00694
Ca2 -0.00155 0.00031 -0.00256
Se1 -0.24125 0.05111 0.17056
Se2 0.00032 -0.00382 -0.00365
Se3 0.00456 0.06119 -0.00354
Se4 -0.00117 -0.01179 0.00157
Se5 0.00750 -0.01388 0.00823
Se6 0.00733 0.00869 -0.00227
Se7 -0.00742 -0.06443 -0.00195
Se8 -0.00062 0.00223 -0.00008
Pb1 -0.00298 -0.00247 -0.00500
Pb2 0.00462 0.00193 -0.00393

O11 moved by 0.00395 0.01447 0.00005
O1 0.00281 -0.00237 -0.00034
O2 -0.00204 0.00321 -0.00307
O3 -0.00012 0.00313 0.00197
O4 0.00381 -0.00946 0.00307
O5 0.00866 -0.00373 -0.01758
O6 0.03366 -0.01504 -0.02909
O7 0.00942 0.01356 0.00435
O8 -0.00537 0.00626 -0.00554
O9 -0.00205 0.00075 0.00572
O10 0.01325 -0.03833 0.03689
O11 -0.05548 -0.06352 0.03680
O12 -0.02893 -0.01457 -0.01852
O13 0.00318 0.01418 0.00054
O14 -0.00663 0.00181 -0.00739
O15 -0.00211 0.00043 0.00121
O16 0.00148 -0.00227 0.00313
O17 0.00226 -0.00222 -0.00509
O18 -0.00139 0.00351 0.00061
O19 0.02979 0.01429 0.01984
O20 -0.01267 0.04224 -0.03720
O21 -0.00833 0.00251 0.01733
O22 0.00579 -0.00515 0.00805
O23 0.00274 -0.00034 -0.00242
O24 -0.00998 -0.01256 -0.00207
F1 -0.00024 0.00123 0.00170
F2 0.00177 0.00145 -0.00339
F3 -0.00118 -0.00140 0.00252
F4 0.00147 0.00349 -0.00019
K1 0.00123 -0.00091 -0.00022
K2 0.00109 0.00146 0.00372
K3 -0.00036 0.00038 0.00298
K4 -0.00053 -0.00173 -0.00122
K5 -0.00032 -0.00257 0.00147
K6 0.00068 0.00502 -0.00033
K7 0.00027 0.00033 -0.00064
K8 -0.00112 -0.00123 -0.00431
K9 0.00119 0.00552 -0.00269
K10 -0.00003 -0.00170 -0.00172
K11 0.00211 0.00407 0.00226
K12 0.00010 0.00150 -0.00064
Ca1 -0.00218 -0.00495 -0.00292
Ca2 -0.00120 -0.00034 0.00021
Se1 0.01478 0.07166 -0.01354
Se2 -0.00001 -0.00415 -0.00117
Se3 0.00316 0.06064 -0.00220
Se4 -0.00099 -0.01656 -0.00478
Se5 0.00409 -0.01485 0.00746
Se6 0.00107 0.01815 0.00225
Se7 -0.00655 -0.06475 0.00165
Se8 -0.00154 0.00284 0.00207
Pb1 -0.00241 0.00025 0.00112
Pb2 0.00389 0.00076 -0.00060

O11 moved by -0.00395 -0.01447 -0.00005
O1 0.00275 -0.00259 0.00024
O2 -0.00199 0.00248 -0.00253
O3 -0.00209 -0.00128 0.00213
O4 0.00611 0.00911 0.00756
O5 0.00945 -0.00296 -0.01981
O6 -0.03851 -0.00665 0.02777
O7 0.00772 0.00796 0.00405
O8 -0.00611 -0.00011 -0.00999
O9 -0.00073 0.00037 0.00323
O10 0.01312 -0.03768 0.03653
O11 0.05927 0.06109 -0.04450
O12 -0.02820 -0.01368 -0.01872
O13 0.00345 0.00776 -0.00043
O14 -0.00694 0.00062 -0.00467
O15 -0.00233 0.00067 0.00214
O16 0.00113 -0.00239 0.00167
O17 0.00136 0.00070 -0.00548
O18 -0.00162 0.00341 0.00075
O19 0.02953 0.01470 0.02208
O20 -0.01227 0.04125 -0.03605
O21 -0.00744 0.00389 0.02007
O22 0.00343 -0.00120 0.00598
O23 0.00309 -0.00001 -0.00242
O24 -0.00566 -0.00942 -0.00608
F1 -0.00102 -0.00060 0.00315
F2 0.00188 0.00158 -0.00279
F3 -0.00117 -0.00170 0.00256
F4 -0.00028 -0.00371 -0.00279
K1 -0.00148 0.00094 0.00023
K2 0.00105 0.00163 0.00358
K3 -0.00023 0.00141 0.00017
K4 -0.00080 0.00057 -0.00061
K5 -0.00072 -0.00242 -0.00097
K6 0.00048 -0.00207 0.00030
K7 0.00029 0.00054 -0.00091
K8 -0.00118 -0.00141 -0.00402
K9 -0.00281 -0.00999 0.00313
K10 -0.00005 -0.00044 -0.00170
K11 -0.00118 -0.00197 -0.00067
K12 0.00044 0.00411 -0.00011
Ca1 0.00318 0.00675 0.00275
Ca2 -0.00126 0.00005 -0.00052
Se1 -0.02376 -0.04851 0.00754
Se2 0.00017 -0.00377 -0.00186
Se3 0.00266 0.05994 -0.00138
Se4 0.00174 -0.01089 0.00272
Se5 0.00417 -0.00940 0.00522
Se6 -0.00053 0.00781 0.00363
Se7 -0.00684 -0.06488 -0.00083
Se8 -0.00092 0.00213 0.00281
Pb1 -0.00253 -0.00106 0.00035
Pb2 0.00417 -0.00075 -0.00242

O11 moved by 0.00250 0.00286 0.01451
O1 0.00305 -0.00174 0.00202
O2 -0.00143 0.00218 -0.00086
O3 0.00072 0.00096 -0.00260
O4 -0.00533 0.00442 0.05553
O5 0.00709 -0.00239 -0.01599
O6 -0.00751 -0.03038 -0.01242
O7 0.00911 0.01113 0.00363
O8 -0.00699 0.00449 -0.01126
O9 -0.00053 0.00230 0.00355
O10 0.01381 -0.03998 0.03976
O11 0.14540 -0.02282 -0.25082
O12 -0.02700 -0.01345 -0.01688
O13 0.00311 0.01001 -0.00178
O14 -0.00806 0.00052 -0.00669
O15 -0.00344 0.00147 0.00577
O16 0.00277 -0.00319 0.00772
O17 -0.00122 -0.00071 0.00012
O18 -0.00102 0.00414 0.00420
O19 0.02951 0.01426 0.02271
O20 -0.01177 0.03941 -0.03320
O21 -0.00837 0.00191 0.02306
O22 0.00175 -0.00021 0.00235
O23 0.00287 0.00120 0.00436
O24 -0.01244 -0.00919 -0.00040
F1 -0.00102 -0.00078 0.00013
F2 0.00157 0.00051 -0.00084
F3 -0.00148 -0.00201 0.00454
F4 0.00195 0.00109 -0.00370
K1 0.00023 -0.00211 0.00490
K2 0.00095 0.00142 0.00219
K3 0.00063 0.00207 0.00025
K4 -0.00011 -0.00166 -0.00005
K5 -0.00177 -0.00010 -0.00073
K6 0.00200 0.00181 0.00502
K7 0.00036 0.00084 -0.00268
K8 -0.00120 -0.00151 -0.00660
K9 -0.00063 -0.00148 0.00360
K10 -0.00007 -0.00168 -0.00274
K11 0.00304 0.00223 0.00617
K12 0.00038 0.00176 -0.00177
Ca1 0.00242 0.00165 0.00906
Ca2 -0.00158 0.00098 -0.00473
Se1 -0.13701 0.04720 0.19175
Se2 0.00071 -0.00448 -0.00539
Se3 0.00285 0.06069 -0.00554
Se4 -0.00013 -0.01684 0.00182
Se5 0.00272 -0.01052 0.01086
Se6 0.00863 0.01112 0.00183
Se7 -0.00535 -0.06354 -0.00538
Se8 -0.00131 0.00279 -0.00525
Pb1 -0.00476 -0.00600 -0.01229
Pb2 0.00386 0.00219 -0.00627

O11 moved by -0.00250 -0.00286 -0.01451
O1 0.00251 -0.00324 -0.00212
O2 -0.00259 0.00350 -0.00472
O3 -0.00287 0.00087 0.00669
O4 0.01573 -0.00485 -0.04718
O5 0.01105 -0.00430 -0.02140
O6 0.00165 0.00848 0.01202
O7 0.00804 0.01039 0.00482
O8 -0.00444 0.00170 -0.00416
O9 -0.00231 -0.00123 0.00550
O10 0.01255 -0.03602 0.03366
O11 -0.15400 0.02000 0.25389
O12 -0.03017 -0.01481 -0.02037
O13 0.00352 0.01192 0.00186
O14 -0.00551 0.00189 -0.00544
O15 -0.00098 -0.00038 -0.00243
O16 -0.00016 -0.00144 -0.00292
O17 0.00486 -0.00082 -0.01071
O18 -0.00198 0.00278 -0.00287
O19 0.02979 0.01471 0.01917
O20 -0.01317 0.04410 -0.04007
O21 -0.00740 0.00446 0.01432
O22 0.00747 -0.00612 0.01162
O23 0.00293 -0.00156 -0.00925
O24 -0.00326 -0.01275 -0.00769
F1 -0.00025 0.00140 0.00475
F2 0.00208 0.00254 -0.00535
F3 -0.00087 -0.00108 0.00052
F4 -0.00078 -0.00125 0.00068
K1 -0.00043 0.00181 -0.00485
K2 0.00119 0.00168 0.00510
K3 -0.00123 -0.00029 0.00287
K4 -0.00122 0.00053 -0.00182
K5 0.00074 -0.00493 0.00119
K6 -0.00099 0.00113 -0.00515
K7 0.00020 0.00003 0.00114
K8 -0.00110 -0.00111 -0.00172
K9 -0.00081 -0.00234 -0.00351
K10 -0.00002 -0.00048 -0.00065
K11 -0.00171 0.00008 -0.00404
K12 0.00016 0.00382 0.00106
Ca1 -0.00139 0.00013 -0.00920
Ca2 -0.00089 -0.00129 0.00444
Se1 0.14046 -0.02413 -0.20745
Se2 -0.00056 -0.00342 0.00236
Se3 0.00298 0.05990 0.00196
Se4 0.00087 -0.01058 -0.00408
Se5 0.00553 -0.01371 0.00187
Se6 -0.00808 0.01490 0.00410
Se7 -0.00802 -0.06608 0.00622
Se8 -0.00117 0.00219 0.01015
Pb1 -0.00014 0.00535 0.01394
Pb2 0.00418 -0.00216 0.00330

O12 moved by 0.01500 0.00006 0.00001
O1 0.00239 -0.00646 -0.00042
O2 -0.00127 0.00254 -0.00254
O3 -0.00144 0.00115 0.00190
O4 0.02071 -0.00021 0.01988
O5 0.07691 0.01041 -0.03086
O6 -0.00005 -0.00874 0.00005
O7 0.00703 0.00999 0.00410
O8 -0.00409 0.00160 -0.00579
O9 -0.00269 -0.00529 0.00961
O10 0.03973 -0.05495 0.06636
O11 0.00085 -0.00167 -0.00119
O12 -0.35831 -0.11691 -0.12210
O13 0.00359 0.01111 0.00028
O14 -0.00647 0.00115 -0.00539
O15 -0.00032 0.00007 0.00063
O16 0.00068 -0.00181 0.00189
O17 0.00178 -0.00097 -0.00473
O18 0.00029 0.00486 -0.00160
O19 0.02988 0.01447 0.02126
O20 -0.01161 0.04064 -0.03568
O21 -0.00802 0.00319 0.01924
O22 0.00495 -0.00347 0.00733
O23 0.00232 -0.00143 -0.00614
O24 -0.00789 -0.01087 -0.00357
F1 -0.00160 0.00015 0.00223
F2 0.00532 0.00443 -0.00551
F3 -0.00127 -0.00263 0.00473
F4 0.00055 -0.00010 -0.00103
K1 0.00021 -0.00033 -0.00055
K2 0.00259 0.00072 0.00440
K3 -0.00274 0.00421 0.00298
K4 -0.00176 -0.00300 0.00032
K5 0.00360 0.00400 0.00283
K6 0.00392 0.00166 -0.00009
K7 0.00350 0.00044 0.00012
K8 -0.00109 -0.00245 -0.00663
K9 -0.00059 -0.00189 -0.00053
K10 -0.00030 -0.00118 -0.00208
K11 0.00040 0.00107 0.00038
K12 0.00053 0.00275 -0.00088
Ca1 -0.00031 0.00135 -0.00052
Ca2 -0.00991 0.00378 -0.00280
Se1 -0.00792 0.01172 -0.00711
Se2 -0.00166 -0.00210 -0.00166
Se3 0.21463 0.16569 0.08990
Se4 0.00347 -0.01034 -0.00627
Se5 0.00343 -0.01204 0.00613
Se6 0.00041 0.01290 0.00215
Se7 -0.00671 -0.06446 -0.00040
Se8 -0.00162 0.00207 0.00452
Pb1 0.00191 -0.00574 -0.01477
Pb2 0.00405 0.00083 -0.00232

O12 moved by -0.01500 -0.00006 -0.00001
O1 0.00317 0.00145 0.00031
O2 -0.00273 0.00310 -0.00304
O3 -0.00072 0.00069 0.00222
O4 -0.01066 -0.00006 -0.00920
O5 -0.06039 -0.01782 -0.00645
O6 -0.00558 -0.01307 -0.00064
O7 0.01007 0.01154 0.00434
O8 -0.00739 0.00461 -0.00965
O9 -0.00025 0.00626 -0.00048
O10 -0.01377 -0.02112 0.00638
O11 0.00171 -0.00113 -0.00472
O12 0.31938 0.10039 0.09594
O13 0.00303 0.01083 -0.00018
O14 -0.00708 0.00127 -0.00669
O15 -0.00407 0.00100 0.00267
O16 0.00192 -0.00284 0.00288
O17 0.00189 -0.00058 -0.00592
O18 -0.00332 0.00204 0.00287
O19 0.02943 0.01451 0.02062
O20 -0.01334 0.04288 -0.03761
O21 -0.00776 0.00321 0.01812
O22 0.00429 -0.00290 0.00670
O23 0.00340 0.00106 0.00126
O24 -0.00776 -0.01112 -0.00457
F1 0.00034 0.00046 0.00263
F2 -0.00164 -0.00130 -0.00072
F3 -0.00108 -0.00046 0.00032
F4 0.00063 -0.00009 -0.00195
K1 -0.00039 0.00002 0.00056
K2 -0.00043 0.00234 0.00289
K3 0.00209 -0.00243 0.00017
K4 0.00038 0.00188 -0.00217
K5 -0.00463 -0.00890 -0.00230
K6 -0.00274 0.00130 0.00011
K7 -0.00291 0.00044 -0.00171
K8 -0.00121 -0.00018 -0.00169
K9 -0.00083 -0.00192 0.00059
K10 0.00022 -0.00096 -0.00132
K11 0.00050 0.00104 0.00113
K12 0.00001 0.00285 0.00016
Ca1 0.00129 0.00040 0.00030
Ca2 0.00740 -0.00410 0.00255
Se1 0.00090 0.01147 -0.00059
Se2 0.00176 -0.00574 -0.00137
Se3 -0.22808 -0.05547 -0.10379
Se4 -0.00260 -0.01715 0.00398
Se5 0.00480 -0.01219 0.00654
Se6 0.00007 0.01317 0.00378
Se7 -0.00667 -0.06518 0.00127
Se8 -0.00082 0.00295 0.00043
Pb1 -0.00385 0.00431 0.01573
Pb2 0.00400 -0.00084 -0.00064

O12 moved by 0.00395 0.01447 0.00005
O1 0.00279 -0.00288 -0.00009
O2 -0.00272 0.00761 -0.00443
O3 -0.00108 0.00075 0.00183
O4 0.01476 -0.00286 0.01257
O5 0.03261 -0.01536 -0.03607
O6 -0.00158 -0.00995 0.00009
O7 0.01005 0.01499 0.00533
O8 -0.00645 0.00474 -0.00822
O9 -0.00429 0.00028 0.00481
O10 0.00178 -0.07282 0.03513
O11 0.00099 -0.00187 -0.00172
O12 -0.21723 -0.16068 -0.11109
O13 0.00340 0.01134 0.00031
O14 -0.00652 0.00119 -0.00540
O15 -0.00079 0.00174 0.00138
O16 0.00138 -0.00283 0.00312
O17 0.00153 -0.00087 -0.00442
O18 -0.00133 0.00305 -0.00004
O19 0.02969 0.01465 0.02111
O20 -0.01203 0.04182 -0.03655
O21 -0.00792 0.00331 0.01901
O22 0.00495 -0.00347 0.00793
O23 -0.00038 -0.00120 -0.00013
O24 -0.00779 -0.01089 -0.00356
F1 -0.00236 0.00210 0.00490
F2 0.00688 0.00186 -0.00560
F3 -0.00135 -0.00200 0.00316
F4 0.00052 0.00004 -0.00108
K1 -0.00033 -0.00067 -0.00087
K2 0.00209 -0.00184 0.00358
K3 0.00137 0.00039 0.00202
K4 -0.00115 -0.00323 0.00053
K5 0.00665 0.01348 0.00576
K6 0.00242 0.00411 -0.00169
K7 0.00136 -0.00074 0.00383
K8 -0.00127 -0.00127 -0.00641
K9 -0.00067 -0.00175 -0.00011
K10 -0.00009 -0.00105 -0.00202
K11 0.00041 0.00104 0.00026
K12 0.00034 0.00287 -0.00064
Ca1 0.00111 -0.00009 -0.00121
Ca2 -0.00558 0.00161 -0.00073
Se1 -0.00545 0.01202 -0.00538
Se2 -0.00043 -0.00613 -0.00066
Se3 0.18271 0.22241 0.09386
Se4 -0.00021 -0.01586 -0.00129
Se5 0.00369 -0.01211 0.00604
Se6 0.00018 0.01317 0.00168
Se7 -0.00661 -0.06519 0.00007
Se8 -0.00039 0.00325 0.00185
Pb1 -0.02178 0.01371 0.00173
Pb2 0.00409 0.00003 -0.00246

O12 moved by -0.00395 -0.01447 -0.00005
O1 0.00275 -0.00211 -0.00004
O2 -0.00133 -0.00189 -0.00119
O3 -0.00109 0.00109 0.00230
O4 -0.00495 0.00246 -0.00227
O5 -0.01471 0.00888 -0.00121
O6 -0.00410 -0.01192 -0.00069
O7 0.00713 0.00662 0.00311
O8 -0.00502 0.00146 -0.00724
O9 0.00149 0.00085 0.00418
O10 0.02495 -0.00272 0.03838
O11 0.00158 -0.00093 -0.00423
O12 0.17001 0.13310 0.07812
O13 0.00322 0.01061 -0.00020
O14 -0.00703 0.00123 -0.00668
O15 -0.00364 -0.00066 0.00191
O16 0.00124 -0.00182 0.00166
O17 0.00213 -0.00067 -0.00622
O18 -0.00167 0.00386 0.00139
O19 0.02962 0.01433 0.02077
O20 -0.01291 0.04169 -0.03673
O21 -0.00785 0.00309 0.01835
O22 0.00429 -0.00290 0.00611
O23 0.00617 0.00087 -0.00471
O24 -0.00786 -0.01109 -0.00458
F1 0.00108 -0.00146 0.00000
F2 -0.00313 0.00118 -0.00064
F3 -0.00101 -0.00111 0.00190
F4 0.00066 -0.00024 -0.00190
K1 0.00013 0.00036 0.00087
K2 0.00003 0.00492 0.00373
K3 -0.00196 0.00140 0.00113
K4 -0.00019 0.00207 -0.00238
K5 -0.00712 -0.01724 -0.00481
K6 -0.00125 -0.00111 0.00166
K7 -0.00078 0.00165 -0.00536
K8 -0.00103 -0.00137 -0.00189
K9 -0.00075 -0.00206 0.00017
K10 0.00001 -0.00109 -0.00138
K11 0.00049 0.00107 0.00125
K12 0.00020 0.00274 -0.00008
Ca1 -0.00011 0.00184 0.00097
Ca2 0.00309 -0.00185 0.00045
Se1 -0.00152 0.01118 -0.00226
Se2 0.00063 -0.00174 -0.00231
Se3 -0.18772 -0.10490 -0.10279
Se4 0.00095 -0.01168 -0.00084
Se5 0.00455 -0.01212 0.00662
Se6 0.00030 0.01290 0.00424
Se7 -0.00678 -0.06445 0.00080
Se8 -0.00207 0.00175 0.00305
Pb1 0.01690 -0.01409 0.00001
Pb2 0.00397 -0.00003 -0.00049

O12 moved by 0.00250 0.00286 0.01451
O1 0.00265 -0.00408 -0.00053
O2 -0.00244 0.00506 -0.00529
O3 -0.00255 0.00018 0.00414
O4 0.02116 -0.00096 0.01474
O5 0.00363 -0.01955 -0.04602
O6 -0.00133 -0.00895 0.00049
O7 0.00875 0.01058 0.00275
O8 -0.00381 0.00092 -0.00700
O9 0.00064 -0.00055 0.00133
O10 0.03713 -0.05108 0.05053
O11 0.00110 -0.00140 -0.00079
O12 -0.20538 -0.11946 -0.16897
O13 0.00340 0.01114 0.00127
O14 -0.00562 0.00113 -0.00269
O15 -0.00089 0.00110 0.00153
O16 0.00214 -0.00320 0.00478
O17 0.00057 -0.00110 -0.00223
O18 -0.00079 0.00357 0.00017
O19 0.03000 0.01460 0.02211
O20 -0.01181 0.04007 -0.03492
O21 -0.00840 0.00342 0.02050
O22 0.00575 -0.00378 0.01037
O23 -0.00376 0.00268 0.00415
O24 -0.00759 -0.01056 -0.00254
F1 -0.00160 0.00253 0.00363
F2 0.00404 0.00188 -0.00627
F3 -0.00121 -0.00250 0.00468
F4 0.00033 -0.00003 0.00001
K1 -0.00018 -0.00062 -0.00123
K2 0.00217 -0.00006 0.00495
K3 0.00027 0.00102 0.00449
K4 -0.00095 -0.00169 0.00093
K5 0.00328 0.00508 0.00512
K6 0.00177 0.00150 0.00091
K7 0.00218 0.00276 -0.00176
K8 -0.00135 -0.00211 -0.00686
K9 -0.00072 -0.00168 -0.00146
K10 -0.00001 -0.00101 -0.00316
K11 0.00039 0.00098 -0.00083
K12 0.00026 0.00297 -0.00188
Ca1 0.00067 0.00045 -0.00261
Ca2 -0.00645 0.00407 -0.00264
Se1 -0.00519 0.01137 -0.00725
Se2 -0.00057 -0.00472 0.00009
Se3 0.16186 0.17002 0.13068
Se4 -0.00114 -0.00858 0.00211
Se5 0.00386 -0.01190 0.00286
Se6 -0.00017 0.01338 -0.00139
Se7 -0.00665 -0.06443 -0.00193
Se8 0.00022 0.00468 0.00016
Pb1 -0.02192 0.00645 0.01572
Pb2 0.00421 0.00038 -0.00490

O12 moved by -0.00250 -0.00286 -0.01451
O1 0.00291 -0.00089 0.00043
O2 -0.00160 0.00061 -0.00032
O3 0.00036 0.00164 0.00000
O4 -0.01107 0.00066 -0.00433
O5 0.01448 0.01308 0.00892
O6 -0.00434 -0.01291 -0.00109
O7 0.00841 0.01096 0.00566
O8 -0.00763 0.00526 -0.00847
O9 -0.00343 0.00168 0.00760
O10 -0.01158 -0.02480 0.02249
O11 0.00150 -0.00140 -0.00516
O12 0.15853 0.09477 0.13306
O13 0.00322 0.01080 -0.00116
O14 -0.00793 0.00129 -0.00938
O15 -0.00354 -0.00001 0.00181
O16 0.00046 -0.00144 0.00000
O17 0.00309 -0.00045 -0.00840
O18 -0.00222 0.00336 0.00118
O19 0.02931 0.01438 0.01978
O20 -0.01314 0.04344 -0.03835
O21 -0.00738 0.00298 0.01687
O22 0.00349 -0.00258 0.00370
O23 0.00967 -0.00312 -0.00922
O24 -0.00806 -0.01143 -0.00560
F1 0.00034 -0.00187 0.00124
F2 -0.00042 0.00113 0.00008
F3 -0.00114 -0.00059 0.00038
F4 0.00084 -0.00016 -0.00299
K1 -0.00002 0.00030 0.00124
K2 -0.00004 0.00315 0.00235
K3 -0.00087 0.00076 -0.00132
K4 -0.00038 0.00055 -0.00276
K5 -0.00418 -0.00974 -0.00462
K6 -0.00072 0.00146 -0.00047
K7 -0.00162 -0.00188 0.00017
K8 -0.00095 -0.00051 -0.00146
K9 -0.00071 -0.00212 0.00152
K10 -0.00007 -0.00113 -0.00024
K11 0.00051 0.00113 0.00234
K12 0.00028 0.00263 0.00115
Ca1 0.00033 0.00129 0.00239
Ca2 0.00399 -0.00438 0.00235
Se1 -0.00178 0.01186 -0.00035
Se2 0.00075 -0.00317 -0.00311
Se3 -0.16591 -0.05380 -0.13642
Se4 0.00184 -0.01886 -0.00420
Se5 0.00439 -0.01232 0.00978
Se6 0.00063 0.01269 0.00729
Se7 -0.00674 -0.06519 0.00278
Se8 -0.00269 0.00025 0.00473
Pb1 0.01698 -0.00706 -0.01376
Pb2 0.00383 -0.00037 0.00191

O13 moved by 0.01500 0.00006 0.00001
O1 0.00270 -0.00249 0.00082
O2 -0.00183 0.00254 -0.00223
O3 0.01429 0.03461 -0.01195
O4 0.00567 0.00033 0.00581
O5 0.00885 -0.00318 -0.01904
O6 0.00104 -0.00572 0.00165
O7 0.01117 0.01193 0.00483
O8 0.00239 -0.00214 0.00099
O9 -0.00155 -0.00042 0.00622
O10 0.01320 -0.03804 0.03682
O11 0.00241 -0.00183 -0.00330
O12 -0.02829 -0.01411 -0.01858
O13 -0.14209 -0.16428 -0.01372
O14 0.00531 0.03151 0.01389
O15 -0.00165 0.00096 0.00307
O16 0.00149 -0.00190 0.00190
O17 0.00210 0.00117 -0.00619
O18 -0.00136 0.00405 0.00043
O19 0.03247 0.01504 0.02194
O20 -0.01223 0.04135 -0.03663
O21 -0.00813 0.00158 0.01638
O22 0.00121 0.00244 0.00481
O23 0.00285 0.00007 -0.00225
O24 -0.00851 -0.01259 -0.00359
F1 -0.00386 0.00101 0.00443
F2 0.00179 0.00142 -0.00283
F3 -0.00164 -0.00219 0.00268
F4 0.01108 0.00417 -0.00389
K1 0.00155 0.00017 -0.00061
K2 0.00101 0.00155 0.00339
K3 -0.00025 0.00068 0.00083
K4 0.00147 0.00028 -0.00053
K5 -0.00058 -0.00257 0.00024
K6 0.00048 -0.00035 0.00050
K7 0.00013 0.00057 -0.00092
K8 -0.00115 -0.00144 -0.00422
K9 -0.00809 0.00215 0.00069
K10 0.00278 -0.00108 -0.00081
K11 0.00006 0.00000 0.00140
K12 -0.00272 0.00437 -0.00157
Ca1 0.01851 0.01294 0.00824
Ca2 -0.00084 0.00029 -0.00033
Se1 -0.00498 0.00965 -0.00381
Se2 0.00027 -0.00408 -0.00278
Se3 0.00265 0.06024 -0.00173
Se4 -0.00502 -0.01105 -0.00496
Se5 0.09111 0.07817 0.00394
Se6 0.00263 0.01046 0.00597
Se7 -0.00878 -0.06537 0.00116
Se8 -0.00107 0.00163 0.00269
Pb1 -0.00234 -0.00005 0.00014
Pb2 0.00429 -0.00250 -0.00935

O13 moved by -0.01500 -0.00006 -0.00001
O1 0.00285 -0.00247 -0.00094
O2 -0.00220 0.00315 -0.00338
O3 -0.01626 -0.03189 0.01569
O4 0.00411 -0.00066 0.00444
O5 0.00930 -0.00352 -0.01839
O6 -0.00675 -0.01624 -0.00228
O7 0.00594 0.00960 0.00359
O8 -0.01393 0.00839 -0.01656
O9 -0.00125 0.00153 0.00274
O10 0.01316 -0.03795 0.03657
O11 0.00020 -0.00098 -0.00265
O12 -0.02886 -0.01415 -0.01867
O13 0.14855 0.18209 0.01468
O14 -0.01877 -0.02832 -0.02561
O15 -0.00277 0.00013 0.00024
O16 0.00111 -0.00275 0.00287
O17 0.00156 -0.00272 -0.00444
O18 -0.00164 0.00286 0.00089
O19 0.02684 0.01394 0.01995
O20 -0.01271 0.04217 -0.03665
O21 -0.00762 0.00483 0.02098
O22 0.00806 -0.00887 0.00926
O23 0.00298 -0.00043 -0.00266
O24 -0.00715 -0.00938 -0.00456
F1 0.00264 -0.00035 0.00046
F2 0.00185 0.00163 -0.00337
F3 -0.00071 -0.00090 0.00237
F4 -0.01008 -0.00446 0.00097
K1 -0.00150 -0.00064 0.00051
K2 0.00113 0.00155 0.00392
K3 -0.00035 0.00109 0.00234
K4 -0.00282 -0.00141 -0.00134
K5 -0.00045 -0.00246 0.00026
K6 0.00069 0.00333 -0.00057
K7 0.00043 0.00029 -0.00061
K8 -0.00114 -0.00119 -0.00410
K9 0.00666 -0.00599 -0.00064
K10 -0.00288 -0.00109 -0.00257
K11 0.00083 0.00215 0.00011
K12 0.00327 0.00123 0.00082
Ca1 -0.01808 -0.01219 -0.00914
Ca2 -0.00163 -0.00059 0.00006
Se1 -0.00204 0.01362 -0.00387
Se2 -0.00011 -0.00383 -0.00022
Se3 0.00317 0.06033 -0.00181
Se4 0.00581 -0.01640 0.00281
Se5 -0.08246 -0.09865 0.00876
Se6 -0.00217 0.01560 -0.00006
Se7 -0.00461 -0.06426 -0.00030
Se8 -0.00140 0.00335 0.00224
Pb1 -0.00257 -0.00069 0.00147
Pb2 0.00377 0.00253 0.00643

O13 moved by 0.00395 0.01447 0.00005
O1 0.00272 -0.00262 0.00123
O2 -0.00162 0.00205 -0.00154
O3 0.02938 -0.00187 -0.02354
O4 0.00480 0.00220 0.00538
O5 0.00893 -0.00299 -0.01922
O6 0.00317 0.00201 0.00388
O7 0.01003 0.00979 0.00449
O8 0.00067 -0.00455 -0.00184
O9 -0.00116 -0.00068 0.00547
O10 0.01319 -0.03798 0.03679
O11 0.00139 0.00174 -0.00463
O12 -0.02836 -0.01380 -0.01853
O13 -0.20821 -0.42353 -0.02135
O14 0.02033 0.00028 0.02907
O15 -0.00167 0.00129 0.00421
O16 0.00144 -0.00109 0.00128
O17 0.00473 0.00386 -0.00920
O18 -0.00111 0.00449 -0.00011
O19 0.03250 0.01508 0.02274
O20 -0.01162 0.03951 -0.03537
O21 -0.01010 0.00256 0.02084
O22 0.00412 0.01311 0.00373
O23 0.00293 0.00027 -0.00250
O24 -0.00938 -0.00289 -0.00684
F1 -0.00313 0.00438 0.01146
F2 0.00173 0.00145 -0.00249
F3 -0.00195 -0.00294 0.00208
F4 0.01224 0.00151 -0.00586
K1 0.00365 0.00110 -0.00184
K2 0.00103 0.00156 0.00317
K3 -0.00076 0.00076 -0.00007
K4 0.00147 0.00297 -0.00122
K5 0.00000 -0.00281 -0.00111
K6 -0.00030 -0.00362 0.00131
K7 0.00023 0.00083 -0.00103
K8 -0.00098 -0.00187 -0.00354
K9 -0.00577 0.00243 0.00020
K10 0.00090 0.00091 0.00202
K11 0.00110 -0.00413 0.00068
K12 0.00033 0.00612 0.00172
Ca1 0.01226 0.01561 0.00698
Ca2 -0.00113 0.00097 -0.00028
Se1 -0.00503 0.00258 -0.00207
Se2 0.00026 -0.00392 -0.00368
Se3 0.00258 0.06005 -0.00166
Se4 -0.00504 -0.01039 -0.00279
Se5 0.12873 0.38834 0.00687
Se6 -0.00204 0.00134 0.00833
Se7 -0.00747 -0.06416 -0.00101
Se8 -0.00129 0.00074 0.00342
Pb1 -0.00233 -0.00040 0.00045
Pb2 0.00356 -0.00572 -0.01447

O13 moved by -0.00395 -0.01447 -0.00005
O1 0.00283 -0.00235 -0.00134
O2 -0.00241 0.00365 -0.00406
O3 -0.03103 0.00362 0.02715
O4 0.00493 -0.00252 0.00482
O5 0.00921 -0.00371 -0.01822
O6 -0.00893 -0.02400 -0.00453
O7 0.00714 0.01175 0.00395
O8 -0.01197 0.01072 -0.01348
O9 -0.00166 0.00176 0.00354
O10 0.01316 -0.03800 0.03660
O11 0.00117 -0.00456 -0.00132
O12 -0.02879 -0.01447 -0.01873
O13 0.19974 0.41289 0.02227
O14 -0.03341 0.00215 -0.04054
O15 -0.00274 -0.00020 -0.00088
O16 0.00117 -0.00354 0.00349
O17 -0.00107 -0.00541 -0.00140
O18 -0.00189 0.00243 0.00144
O19 0.02688 0.01391 0.01917
O20 -0.01332 0.04401 -0.03792
O21 -0.00564 0.00377 0.01642
O22 0.00518 -0.01960 0.01037
O23 0.00289 -0.00063 -0.00240
O24 -0.00622 -0.01905 -0.00127
F1 0.00193 -0.00369 -0.00665
F2 0.00191 0.00159 -0.00372
F3 -0.00041 -0.00016 0.00297
F4 -0.01118 -0.00163 0.00295
K1 -0.00377 -0.00150 0.00181
K2 0.00111 0.00154 0.00414
K3 0.00016 0.00100 0.00324
K4 -0.00280 -0.00409 -0.00072
K5 -0.00103 -0.00222 0.00161
K6 0.00143 0.00658 -0.00133
K7 0.00033 0.00004 -0.00050
K8 -0.00132 -0.00076 -0.00477
K9 0.00420 -0.00617 -0.00013
K10 -0.00103 -0.00314 -0.00526
K11 -0.00017 0.00624 0.00080
K12 0.00024 -0.00053 -0.00241
Ca1 -0.01296 -0.01556 -0.00857
Ca2 -0.00133 -0.00128 0.00001
Se1 -0.00192 0.02066 -0.00559
Se2 -0.00011 -0.00400 0.00066
Se3 0.00324 0.06053 -0.00188
Se4 0.00571 -0.01697 0.00055
Se5 -0.10469 -0.37803 0.00621
Se6 0.00240 0.02472 -0.00253
Se7 -0.00598 -0.06549 0.00191
Se8 -0.00118 0.00423 0.00150
Pb1 -0.00258 -0.00032 0.00116
Pb2 0.00452 0.00573 0.01143

O13 moved by 0.00250 0.00286 0.01451
O1 0.00308 -0.00204 0.00199
O2 -0.00109 0.00185 0.00012
O3 -0.00363 -0.02146 -0.01017
O4 0.00485 0.00080 0.00613
O5 0.00863 -0.00342 -0.01718
O6 0.00065 -0.00412 0.00148
O7 0.00979 0.01133 0.00590
O8 0.00301 -0.00226 -0.00082
O9 -0.00270 -0.00070 0.00821
O10 0.01366 -0.03915 0.03865
O11 0.00224 -0.00056 -0.00534
O12 -0.02828 -0.01387 -0.01747
O13 -0.06672 -0.10847 -0.07849
O14 0.01271 0.03372 0.00395
O15 -0.00264 0.00126 0.00530
O16 0.00138 -0.00314 0.00350
O17 0.00306 0.00053 -0.00742
O18 -0.00162 0.00332 0.00238
O19 0.03091 0.01499 0.02209
O20 -0.01192 0.04072 -0.03445
O21 -0.00958 0.00556 0.02086
O22 0.00165 0.00319 0.00120
O23 0.00223 0.00029 0.00011
O24 -0.00760 -0.01289 -0.00561
F1 -0.00148 0.00561 0.00864
F2 0.00157 0.00129 -0.00147
F3 -0.00084 -0.00188 0.00436
F4 0.00350 -0.00074 -0.00730
K1 0.00113 -0.00030 0.00336
K2 0.00101 0.00151 0.00212
K3 -0.00066 0.00048 -0.00029
K4 0.00044 0.00204 -0.00620
K5 -0.00004 -0.00307 -0.00151
K6 0.00042 0.00022 0.00061
K7 0.00035 0.00064 -0.00208
K8 -0.00127 -0.00119 -0.00504
K9 -0.00226 -0.00075 0.00410
K10 -0.00049 -0.00109 0.00470
K11 0.00072 -0.00018 0.00224
K12 -0.00214 0.00473 -0.00074
Ca1 0.01379 0.01497 0.01860
Ca2 -0.00147 0.00034 -0.00361
Se1 -0.00534 0.00818 -0.00266
Se2 0.00002 -0.00370 -0.00575
Se3 0.00292 0.06076 -0.00446
Se4 -0.00200 -0.01123 -0.00645
Se5 0.03375 0.07228 0.05960
Se6 0.00196 0.01027 0.00922
Se7 -0.00614 -0.06438 -0.00196
Se8 -0.00056 0.00271 -0.00001
Pb1 -0.00240 0.00058 -0.00260
Pb2 0.00341 -0.00361 -0.01034

O13 moved by -0.00250 -0.00286 -0.01451
O1 0.00248 -0.00293 -0.00212
O2 -0.00294 0.00385 -0.00575
O3 0.00142 0.02324 0.01452
O4 0.00493 -0.00114 0.00413
O5 0.00951 -0.00327 -0.02025
O6 -0.00639 -0.01785 -0.00211
O7 0.00733 0.01020 0.00251
O8 -0.01462 0.00853 -0.01473
O9 -0.00012 0.00181 0.00077
O10 0.01270 -0.03684 0.03473
O11 0.00034 -0.00225 -0.00059
O12 -0.02887 -0.01439 -0.01979
O13 0.07407 0.13145 0.07950
O14 -0.02561 -0.03042 -0.01598
O15 -0.00179 -0.00017 -0.00200
O16 0.00121 -0.00151 0.00127
O17 0.00061 -0.00209 -0.00322
O18 -0.00139 0.00358 -0.00105
O19 0.02839 0.01399 0.01978
O20 -0.01302 0.04281 -0.03884
O21 -0.00620 0.00087 0.01651
O22 0.00761 -0.00964 0.01289
O23 0.00359 -0.00066 -0.00502
O24 -0.00804 -0.00908 -0.00254
F1 0.00025 -0.00509 -0.00389
F2 0.00208 0.00176 -0.00474
F3 -0.00151 -0.00121 0.00069
F4 -0.00236 0.00058 0.00437
K1 -0.00130 -0.00005 -0.00337
K2 0.00113 0.00159 0.00520
K3 0.00007 0.00130 0.00347
K4 -0.00181 -0.00322 0.00439
K5 -0.00100 -0.00195 0.00201
K6 0.00074 0.00278 -0.00069
K7 0.00021 0.00022 0.00055
K8 -0.00102 -0.00143 -0.00327
K9 0.00086 -0.00306 -0.00404
K10 0.00025 -0.00123 -0.00774
K11 0.00018 0.00233 -0.00072
K12 0.00267 0.00087 0.00003
Ca1 -0.01382 -0.01437 -0.01930
Ca2 -0.00099 -0.00065 0.00335
Se1 -0.00166 0.01510 -0.00506
Se2 0.00014 -0.00421 0.00277
Se3 0.00289 0.05982 0.00092
Se4 0.00280 -0.01624 0.00429
Se5 -0.02548 -0.09692 -0.04790
Se6 -0.00150 0.01580 -0.00332
Se7 -0.00724 -0.06524 0.00284
Se8 -0.00191 0.00228 0.00495
Pb1 -0.00252 -0.00133 0.00421
Pb2 0.00465 0.00363 0.00743

O14 moved by 0.01500 0.00006 0.00001
O1 0.00321 -0.00203 0.00220
O2 -0.00124 0.00222 -0.00076
O3 -0.03248 0.00852 -0.00469
O4 0.00665 -0.00093 0.00769
O5 0.00854 -0.00329 -0.01691
O6 -0.00205 -0.01122 -0.00040
O7 0.00847 0.01126 0.00550
O8 -0.00407 0.00236 -0.00684
O9 -0.00263 0.00040 0.00701
O10 0.01359 -0.03913 0.03842
O11 0.00383 -0.00191 -0.00464
O12 -0.02827 -0.01395 -0.01753
O13 0.01523 0.03531 0.01285
O14 -0.19945 0.02190 -0.16601
O15 -0.00223 0.00092 0.00382
O16 0.00236 -0.00321 0.00347
O17 0.00148 0.00171 -0.00704
O18 -0.00104 0.00445 0.00161
O19 0.04561 0.02050 0.03400
O20 -0.01066 0.04076 -0.03491
O21 -0.00037 0.00071 0.01038
O22 0.00009 0.00005 0.00270
O23 0.00222 0.00051 -0.00001
O24 -0.00868 -0.00697 -0.00491
F1 -0.00077 0.00128 0.00366
F2 0.00164 0.00126 -0.00190
F3 -0.00229 -0.00201 0.00370
F4 0.00404 -0.00148 -0.00441
K1 0.00152 -0.00040 0.00199
K2 0.00110 0.00149 0.00251
K3 -0.00024 0.00087 0.00045
K4 -0.00086 -0.00075 -0.00351
K5 -0.00053 -0.00254 -0.00081
K6 0.00119 0.00222 -0.00017
K7 0.00027 0.00067 -0.00202
K8 -0.00103 -0.00127 -0.00493
K9 -0.00178 -0.00113 0.00269
K10 -0.00134 -0.00287 0.00127
K11 -0.00033 0.00257 0.00288
K12 0.00467 -0.00332 0.00424
Ca1 -0.00425 -0.00431 -0.00061
Ca2 -0.00120 0.00065 -0.00236
Se1 -0.00652 0.01401 -0.00374
Se2 -0.00056 -0.00420 -0.00467
Se3 0.00309 0.06074 -0.00422
Se4 0.00158 -0.01393 -0.00401
Se5 0.18545 -0.04790 0.15998
Se6 0.00545 0.00641 0.00781
Se7 -0.01426 -0.06770 0.00229
Se8 -0.00098 0.00148 0.00044
Pb1 -0.00255 -0.00016 -0.00281
Pb2 0.01137 -0.00868 -0.01868

O14 moved by -0.01500 -0.00006 -0.00001
O1 0.00236 -0.00293 -0.00235
O2 -0.00280 0.00349 -0.00488
O3 0.03077 -0.00681 0.00887
O4 0.00310 0.00062 0.00252
O5 0.00961 -0.00341 -0.02054
O6 -0.00363 -0.01065 -0.00021
O7 0.00867 0.01026 0.00290
O8 -0.00740 0.00383 -0.00866
O9 -0.00017 0.00069 0.00195
O10 0.01277 -0.03685 0.03495
O11 -0.00124 -0.00086 -0.00134
O12 -0.02888 -0.01431 -0.01974
O13 -0.00890 -0.01375 -0.01321
O14 0.18979 -0.01958 0.16466
O15 -0.00225 0.00013 -0.00061
O16 0.00025 -0.00145 0.00132
O17 0.00214 -0.00331 -0.00355
O18 -0.00196 0.00245 -0.00029
O19 0.01393 0.00851 0.00818
O20 -0.01424 0.04272 -0.03833
O21 -0.01552 0.00574 0.02708
O22 0.00916 -0.00643 0.01139
O23 0.00361 -0.00088 -0.00491
O24 -0.00698 -0.01498 -0.00320
F1 -0.00049 -0.00064 0.00120
F2 0.00201 0.00179 -0.00431
F3 -0.00007 -0.00106 0.00135
F4 -0.00287 0.00127 0.00145
K1 -0.00170 0.00008 -0.00199
K2 0.00104 0.00161 0.00480
K3 -0.00036 0.00090 0.00272
K4 -0.00049 -0.00037 0.00170
K5 -0.00050 -0.00249 0.00132
K6 -0.00003 0.00073 0.00012
K7 0.00030 0.00019 0.00049
K8 -0.00126 -0.00135 -0.00339
K9 0.00086 -0.00264 -0.00285
K10 0.00122 0.00073 -0.00469
K11 0.00121 -0.00045 -0.00138
K12 -0.00408 0.00865 -0.00484
Ca1 0.00525 0.00609 0.00039
Ca2 -0.00129 -0.00097 0.00210
Se1 -0.00048 0.00917 -0.00390
Se2 0.00069 -0.00371 0.00175
Se3 0.00272 0.05984 0.00070
Se4 -0.00082 -0.01351 0.00189
Se5 -0.18230 0.02448 -0.15772
Se6 -0.00491 0.01967 -0.00199
Se7 0.00091 -0.06188 -0.00144
Se8 -0.00151 0.00351 0.00449
Pb1 -0.00236 -0.00058 0.00445
Pb2 -0.00291 0.00862 0.01561

O14 moved by 0.00395 0.01447 0.00005
O1 0.00266 -0.00262 0.00180
O2 -0.00159 0.00241 -0.00163
O3 -0.00135 -0.00868 0.00572
O4 0.00459 0.00011 0.00497
O5 0.00903 -0.00336 -0.01838
O6 -0.00218 -0.00878 0.00012
O7 0.00868 0.01088 0.00484
O8 -0.00455 0.00199 -0.00634
O9 -0.00199 0.00039 0.00572
O10 0.01322 -0.03811 0.03686
O11 0.00195 -0.00095 -0.00423
O12 -0.02855 -0.01408 -0.01839
O13 0.03505 0.00854 0.03186
O14 -0.03893 -0.06188 -0.04994
O15 -0.00091 0.00159 0.00451
O16 -0.00008 0.00004 0.00075
O17 0.00305 0.00412 -0.00304
O18 -0.00165 0.00404 0.00065
O19 0.03391 0.01346 0.02417
O20 -0.01222 0.04111 -0.03632
O21 -0.00704 0.00146 0.01782
O22 0.00198 -0.00011 0.00491
O23 0.00281 0.00025 -0.00238
O24 -0.00580 -0.00174 -0.00267
F1 -0.00077 0.00116 0.00354
F2 0.00178 0.00138 -0.00290
F3 -0.00081 -0.00330 -0.00043
F4 0.00004 0.00125 -0.00103
K1 0.00060 -0.00257 -0.00192
K2 0.00103 0.00150 0.00327
K3 -0.00031 0.00084 0.00110
K4 -0.00075 -0.00018 -0.00192
K5 -0.00049 -0.00262 -0.00021
K6 0.00063 0.00152 0.00050
K7 0.00031 0.00087 -0.00058
K8 -0.00162 -0.00223 -0.00426
K9 0.00081 0.00174 -0.00008
K10 -0.00263 -0.00419 0.00085
K11 0.00127 -0.00080 0.00096
K12 -0.00565 0.01295 -0.00519
Ca1 -0.00106 -0.00386 -0.00195
Ca2 -0.00136 0.00093 0.00016
Se1 -0.00382 0.01032 -0.00306
Se2 0.00018 -0.00426 -0.00402
Se3 0.00295 0.06019 -0.00230
Se4 0.00040 -0.01331 -0.00263
Se5 0.00780 0.03946 0.00361
Se6 0.00139 0.00569 0.00586
Se7 -0.00809 -0.06581 0.00034
Se8 -0.00026 0.00152 0.00280
Pb1 -0.00232 -0.00014 0.00025
Pb2 0.00064 0.01181 0.00789

O14 moved by -0.00395 -0.01447 -0.00005
O1 0.00290 -0.00234 -0.00188
O2 -0.00243 0.00328 -0.00395
O3 -0.00093 0.01055 -0.00131
O4 0.00520 -0.00045 0.00531
O5 0.00911 -0.00334 -0.01902
O6 -0.00350 -0.01312 -0.00074
O7 0.00846 0.01067 0.00360
O8 -0.00691 0.00421 -0.00911
O9 -0.00084 0.00070 0.00331
O10 0.01315 -0.03789 0.03656
O11 0.00068 -0.00188 -0.00176
O12 -0.02859 -0.01418 -0.01885
O13 -0.02913 0.01324 -0.03246
O14 0.02403 0.06480 0.03606
O15 -0.00352 -0.00050 -0.00118
O16 0.00270 -0.00470 0.00404
O17 0.00064 -0.00552 -0.00750
O18 -0.00136 0.00288 0.00070
O19 0.02548 0.01553 0.01776
O20 -0.01272 0.04240 -0.03694
O21 -0.00870 0.00494 0.01949
O22 0.00720 -0.00620 0.00907
O23 0.00301 -0.00060 -0.00249
O24 -0.00983 -0.02014 -0.00546
F1 -0.00048 -0.00051 0.00134
F2 0.00186 0.00166 -0.00328
F3 -0.00154 0.00019 0.00552
F4 0.00115 -0.00143 -0.00199
K1 -0.00080 0.00225 0.00197
K2 0.00111 0.00159 0.00401
K3 -0.00029 0.00093 0.00204
K4 -0.00060 -0.00096 0.00006
K5 -0.00055 -0.00241 0.00070
K6 0.00054 0.00147 -0.00055
K7 0.00025 -0.00001 -0.00097
K8 -0.00068 -0.00039 -0.00407
K9 -0.00221 -0.00556 0.00017
K10 0.00258 0.00204 -0.00425
K11 -0.00036 0.00292 0.00058
K12 0.00653 -0.00770 0.00477
Ca1 0.00204 0.00554 0.00174
Ca2 -0.00110 -0.00123 -0.00047
Se1 -0.00322 0.01294 -0.00461
Se2 -0.00005 -0.00366 0.00098
Se3 0.00287 0.06040 -0.00128
Se4 0.00038 -0.01414 0.00040
Se5 0.00198 -0.06379 0.01073
Se6 -0.00082 0.02037 0.00012
Se7 -0.00530 -0.06383 0.00054
Se8 -0.00220 0.00346 0.00208
Pb1 -0.00260 -0.00059 0.00131
Pb2 0.00740 -0.01197 -0.01079

O14 moved by 0.00250 0.00286 0.01451
O1 0.00278 -0.00222 0.00860
O2 0.00048 0.00018 0.00532
O3 -0.00389 -0.00318 0.05270
O4 0.00754 -0.00103 0.01189
O5 0.00776 -0.00329 -0.01299
O6 -0.00196 -0.01046 0.00068
O7 0.00762 0.01218 0.00844
O8 -0.00296 0.00192 -0.00326
O9 -0.00533 -0.00002 0.01283
O10 0.01430 -0.04136 0.04151
O11 0.00271 -0.00301 -0.00386
O12 -0.02791 -0.01363 -0.01530
O13 0.02965 0.04288 0.00862
O14 -0.18656 -0.00905 -0.34336
O15 0.00241 0.00486 0.01783
O16 0.00064 -0.00080 0.00138
O17 0.00906 0.00877 -0.01753
O18 -0.00097 0.00616 0.00273
O19 0.04654 0.01863 0.02952
O20 -0.01169 0.03976 -0.03458
O21 -0.00882 0.00275 0.01145
O22 -0.00091 0.00165 -0.00231
O23 0.00097 0.00229 0.00328
O24 -0.00677 -0.00752 -0.00872
F1 -0.00056 0.00193 0.00538
F2 0.00123 0.00054 0.00017
F3 -0.00177 -0.00540 0.00413
F4 0.00281 0.00156 -0.00676
K1 0.00196 -0.00498 0.00047
K2 0.00086 0.00129 0.00025
K3 -0.00002 0.00090 -0.00198
K4 -0.00235 -0.00141 -0.00734
K5 -0.00066 -0.00257 -0.00320
K6 0.00172 0.00501 -0.00213
K7 -0.00017 0.00181 -0.00318
K8 -0.00164 -0.00217 -0.00455
K9 -0.00292 -0.00024 0.00775
K10 0.00062 -0.00076 0.00450
K11 0.00074 0.00112 0.00589
K12 0.00348 -0.00205 0.00729
Ca1 -0.00517 -0.00826 -0.00195
Ca2 -0.00015 0.00362 -0.00606
Se1 -0.00713 0.01438 -0.00702
Se2 0.00130 -0.00462 -0.01636
Se3 0.00359 0.06125 -0.00930
Se4 0.00409 -0.01380 -0.01133
Se5 0.15255 -0.03740 0.23255
Se6 -0.00298 0.00690 0.02152
Se7 -0.01157 -0.06723 0.00125
Se8 0.00100 -0.00131 0.00015
Pb1 -0.00242 0.00043 -0.00904
Pb2 -0.01113 0.00496 0.02408

O14 moved by -0.00250 -0.00286 -0.01451
O1 0.00278 -0.00276 -0.00862
O2 -0.00449 0.00549 -0.01088
O3 0.00148 0.00529 -0.05044
O4 0.00226 0.00071 -0.00159
O5 0.01038 -0.00339 -0.02442
O6 -0.00373 -0.01143 -0.00126
O7 0.00954 0.00935 0.00000
O8 -0.00847 0.00424 -0.01213
O9 0.00251 0.00111 -0.00382
O10 0.01206 -0.03463 0.03189
O11 -0.00014 0.00020 -0.00205
O12 -0.02924 -0.01462 -0.02194
O13 -0.02370 -0.02123 -0.00873
O14 0.19023 0.00804 0.34928
O15 -0.00675 -0.00375 -0.01442
O16 0.00193 -0.00379 0.00333
O17 -0.00534 -0.01020 0.00672
O18 -0.00203 0.00077 -0.00142
O19 0.01321 0.01039 0.01259
O20 -0.01326 0.04375 -0.03870
O21 -0.00686 0.00363 0.02575
O22 0.01015 -0.00805 0.01635
O23 0.00484 -0.00263 -0.00816
O24 -0.00885 -0.01448 0.00053
F1 -0.00070 -0.00129 -0.00048
F2 0.00241 0.00250 -0.00636
F3 -0.00058 0.00226 0.00093
F4 -0.00167 -0.00172 0.00379
K1 -0.00215 0.00466 -0.00051
K2 0.00128 0.00181 0.00704
K3 -0.00057 0.00087 0.00512
K4 0.00102 0.00028 0.00549
K5 -0.00037 -0.00245 0.00368
K6 -0.00056 -0.00207 0.00204
K7 0.00073 -0.00093 0.00165
K8 -0.00067 -0.00047 -0.00374
K9 0.00155 -0.00356 -0.00768
K10 -0.00073 -0.00141 -0.00784
K11 0.00014 0.00102 -0.00435
K12 -0.00291 0.00757 -0.00801
Ca1 0.00616 0.01000 0.00167
Ca2 -0.00229 -0.00388 0.00578
Se1 0.00011 0.00884 -0.00072
Se2 -0.00117 -0.00330 0.01327
Se3 0.00223 0.05932 0.00574
Se4 -0.00341 -0.01361 0.00910
Se5 -0.16063 0.01541 -0.23921
Se6 0.00335 0.01925 -0.01548
Se7 -0.00179 -0.06243 -0.00027
Se8 -0.00344 0.00623 0.00482
Pb1 -0.00249 -0.00118 0.01060
Pb2 0.01861 -0.00376 -0.02388

O15 moved by 0.01500 0.00006 0.00001
O1 0.03063 0.01355 -0.01205
O2 -0.02566 0.01461 0.00355
O3 -0.00059 0.00058 0.00199
O4 0.00420 -0.00007 0.00326
O5 0.00828 -0.00276 -0.01752
O6 -0.00290 -0.01089 -0.00100
O7 0.00874 0.01104 0.00437
O8 -0.00626 0.00358 -0.00894
O9 0.00110 0.00009 0.00216
O10 0.01261 -0.03660 0.03812
O11 0.00181 -0.00142 -0.00433
O12 -0.02670 -0.01316 -0.01776
O13 0.00387 0.01138 -0.00055
O14 -0.00677 0.00255 -0.00154
O15 -0.19730 0.00414 0.16518
O16 0.00313 -0.00333 0.00283
O17 0.00028 -0.00235 -0.00638
O18 -0.00103 0.00378 0.00191
O19 0.02909 0.01132 0.01474
O20 -0.00637 0.03763 -0.03768
O21 -0.00170 -0.00012 0.01353
O22 0.00394 -0.00259 0.00580
O23 0.00644 0.00020 -0.00119
O24 -0.00840 -0.01128 -0.00514
F1 -0.00057 0.00048 0.00158
F2 0.00376 0.00084 -0.00178
F3 -0.00186 0.00076 0.00316
F4 0.00068 -0.00014 -0.00236
K1 -0.00009 -0.00029 0.00069
K2 -0.00377 0.00282 0.00050
K3 -0.00081 -0.00003 0.00320
K4 -0.00039 -0.00022 0.00024
K5 -0.00022 -0.00272 0.00008
K6 0.00052 0.00149 0.00043
K7 0.00243 0.00349 -0.00264
K8 0.00079 -0.00256 -0.00447
K9 -0.00048 -0.00177 0.00143
K10 -0.00035 -0.00074 -0.00111
K11 0.00013 0.00075 0.00160
K12 0.00070 0.00283 0.00047
Ca1 0.00048 0.00046 0.00150
Ca2 -0.00582 -0.00596 -0.00578
Se1 -0.00318 0.01155 -0.00218
Se2 0.17412 -0.03679 -0.15665
Se3 0.00360 0.05873 -0.00449
Se4 -0.00011 -0.01472 0.00036
Se5 0.00167 -0.01176 0.00641
Se6 0.00120 0.01295 0.00467
Se7 -0.01219 -0.05935 0.00839
Se8 -0.00387 0.00472 0.00197
Pb1 -0.00526 0.00221 0.00105
Pb2 0.01839 0.00304 0.00039

O15 moved by -0.01500 -0.00006 -0.00001
O1 -0.02589 -0.01882 0.01272
O2 0.02184 -0.00906 -0.00942
O3 -0.00159 0.00125 0.00215
O4 0.00557 -0.00025 0.00699
O5 0.00986 -0.00393 -0.01990
O6 -0.00278 -0.01099 0.00040
O7 0.00840 0.01050 0.00407
O8 -0.00519 0.00261 -0.00651
O9 -0.00391 0.00102 0.00686
O10 0.01376 -0.03939 0.03527
O11 0.00078 -0.00138 -0.00163
O12 -0.03044 -0.01509 -0.01948
O13 0.00275 0.01056 0.00066
O14 -0.00678 -0.00013 -0.01053
O15 0.19898 -0.00306 -0.17268
O16 -0.00052 -0.00131 0.00194
O17 0.00337 0.00080 -0.00422
O18 -0.00195 0.00311 -0.00058
O19 0.03020 0.01760 0.02706
O20 -0.01849 0.04582 -0.03566
O21 -0.01397 0.00647 0.02375
O22 0.00530 -0.00378 0.00826
O23 -0.00058 -0.00054 -0.00373
O24 -0.00726 -0.01071 -0.00300
F1 -0.00069 0.00016 0.00328
F2 -0.00014 0.00217 -0.00441
F3 -0.00049 -0.00383 0.00190
F4 0.00049 -0.00005 -0.00062
K1 -0.00010 -0.00002 -0.00067
K2 0.00614 0.00027 0.00693
K3 0.00020 0.00180 -0.00006
K4 -0.00095 -0.00090 -0.00207
K5 -0.00079 -0.00232 0.00042
K6 0.00064 0.00146 -0.00048
K7 -0.00183 -0.00264 0.00110
K8 -0.00306 -0.00002 -0.00387
K9 -0.00094 -0.00204 -0.00136
K10 0.00026 -0.00139 -0.00228
K11 0.00077 0.00136 -0.00009
K12 -0.00016 0.00277 -0.00119
Ca1 0.00051 0.00130 -0.00173
Ca2 0.00332 0.00571 0.00555
Se1 -0.00384 0.01167 -0.00550
Se2 -0.17955 0.02953 0.16432
Se3 0.00222 0.06182 0.00093
Se4 0.00086 -0.01272 -0.00256
Se5 0.00656 -0.01246 0.00624
Se6 -0.00070 0.01313 0.00122
Se7 -0.00129 -0.07022 -0.00737
Se8 0.00131 0.00026 0.00296
Pb1 0.00035 -0.00296 0.00054
Pb2 -0.01055 -0.00319 -0.00387

O15 moved by 0.00395 0.01447 0.00005
O1 0.02870 -0.01340 -0.02435
O2 0.00565 -0.00945 -0.02057
O3 -0.00153 0.00081 0.00350
O4 0.00536 0.00010 0.00689
O5 0.00851 -0.00241 -0.01749
O6 -0.00262 -0.01054 -0.00014
O7 0.00800 0.01003 0.00420
O8 -0.00523 0.00261 -0.00699
O9 -0.00292 -0.00010 0.00693
O10 0.01322 -0.03489 0.03643
O11 0.00113 -0.00144 -0.00236
O12 -0.02851 -0.01254 -0.01802
O13 0.00386 0.01172 0.00042
O14 -0.00639 0.00250 -0.00077
O15 -0.05068 -0.05359 0.04068
O16 0.00154 -0.00104 0.00120
O17 -0.00011 -0.00414 -0.00553
O18 -0.00331 0.00516 0.00033
O19 0.02839 0.01292 0.02242
O20 -0.01336 0.04100 -0.03556
O21 -0.00448 0.00173 0.01827
O22 0.00455 -0.00321 0.00699
O23 0.00419 0.00081 -0.00248
O24 -0.00851 -0.01146 -0.00488
F1 -0.00062 0.00053 0.00226
F2 0.00208 0.00334 -0.00414
F3 -0.00067 0.00152 0.00284
F4 0.00057 0.00010 -0.00143
K1 0.00002 -0.00038 -0.00014
K2 0.00046 0.00499 0.00363
K3 -0.00055 0.00031 0.00246
K4 -0.00084 -0.00002 -0.00139
K5 -0.00006 -0.00331 0.00093
K6 0.00063 0.00144 -0.00043
K7 0.00096 -0.00206 -0.00048
K8 0.00080 0.00540 -0.00622
K9 -0.00058 -0.00188 -0.00044
K10 -0.00007 -0.00196 -0.00133
K11 0.00027 0.00147 0.00089
K12 0.00026 0.00146 -0.00029
Ca1 0.00016 0.00067 -0.00044
Ca2 -0.00245 -0.00652 -0.00092
Se1 -0.00401 0.01146 -0.00497
Se2 0.01104 0.06056 0.00081
Se3 0.00328 0.05726 -0.00272
Se4 0.00090 -0.01262 -0.00252
Se5 0.00240 -0.01207 0.00386
Se6 0.00102 0.01361 0.00291
Se7 -0.00662 -0.05966 0.00197
Se8 -0.00014 0.00243 0.00411
Pb1 -0.00115 -0.00324 -0.00163
Pb2 0.00746 0.00595 -0.00627

O15 moved by -0.00395 -0.01447 -0.00005
O1 -0.02373 0.00857 0.02461
O2 -0.00969 0.01542 0.01495
O3 -0.00064 0.00101 0.00061
O4 0.00440 -0.00042 0.00333
O5 0.00961 -0.00428 -0.01991
O6 -0.00306 -0.01133 -0.00048
O7 0.00914 0.01150 0.00421
O8 -0.00624 0.00358 -0.00849
O9 0.00014 0.00118 0.00203
O10 0.01314 -0.04110 0.03701
O11 0.00148 -0.00136 -0.00364
O12 -0.02859 -0.01568 -0.01921
O13 0.00276 0.01022 -0.00032
O14 -0.00716 -0.00008 -0.01132
O15 0.04521 0.05395 -0.03557
O16 0.00109 -0.00362 0.00358
O17 0.00378 0.00261 -0.00515
O18 0.00027 0.00177 0.00101
O19 0.03091 0.01604 0.01945
O20 -0.01157 0.04249 -0.03768
O21 -0.01126 0.00463 0.01904
O22 0.00468 -0.00315 0.00703
O23 0.00165 -0.00119 -0.00238
O24 -0.00714 -0.01053 -0.00329
F1 -0.00063 0.00012 0.00258
F2 0.00157 -0.00030 -0.00203
F3 -0.00170 -0.00457 0.00222
F4 0.00061 -0.00029 -0.00157
K1 -0.00022 0.00007 0.00017
K2 0.00167 -0.00187 0.00364
K3 -0.00007 0.00144 0.00071
K4 -0.00049 -0.00109 -0.00041
K5 -0.00096 -0.00175 -0.00042
K6 0.00053 0.00151 0.00038
K7 -0.00037 0.00270 -0.00107
K8 -0.00289 -0.00740 -0.00242
K9 -0.00085 -0.00192 0.00052
K10 0.00000 -0.00018 -0.00206
K11 0.00063 0.00064 0.00064
K12 0.00027 0.00413 -0.00041
Ca1 0.00083 0.00107 0.00025
Ca2 -0.00002 0.00614 0.00057
Se1 -0.00301 0.01175 -0.00268
Se2 -0.00943 -0.06863 -0.00561
Se3 0.00255 0.06330 -0.00090
Se4 -0.00016 -0.01482 0.00038
Se5 0.00584 -0.01215 0.00883
Se6 -0.00055 0.01247 0.00306
Se7 -0.00683 -0.06984 -0.00104
Se8 -0.00232 0.00259 0.00078
Pb1 -0.00381 0.00255 0.00322
Pb2 0.00059 -0.00593 0.00325

O15 moved by 0.00250 0.00286 0.01451
O1 -0.00531 -0.02642 -0.02393
O2 -0.00808 -0.01095 0.03621
O3 -0.00338 0.00143 0.00933
O4 0.00724 -0.00067 0.01059
O5 0.00872 -0.00220 -0.01771
O6 -0.00262 -0.01101 0.00219
O7 0.00946 0.01144 0.00692
O8 -0.00358 0.00147 -0.00281
O9 -0.00534 0.00226 0.01022
O10 0.01236 -0.03666 0.03320
O11 -0.00064 -0.00135 0.00140
O12 -0.02935 -0.01372 -0.01839
O13 0.00484 0.01332 0.00304
O14 -0.00456 0.00381 0.01074
O15 0.13484 -0.01488 -0.25922
O16 -0.00051 -0.00129 -0.00116
O17 -0.00102 -0.00468 0.00014
O18 -0.00177 0.00203 -0.00351
O19 0.02594 0.01690 0.02699
O20 -0.01609 0.04805 -0.04396
O21 -0.00157 0.00437 0.02201
O22 0.00645 -0.00536 0.01148
O23 0.00474 -0.00030 -0.01009
O24 -0.00884 -0.01195 -0.00258
F1 -0.00111 -0.00037 0.00665
F2 0.00215 0.00085 -0.00578
F3 -0.00049 0.00151 -0.00212
F4 0.00027 0.00022 0.00073
K1 0.00018 -0.00040 -0.00277
K2 0.00084 0.00147 0.00858
K3 0.00157 0.00277 -0.00085
K4 -0.00113 -0.00219 -0.00583
K5 -0.00243 0.00045 -0.00250
K6 0.00082 0.00183 -0.00270
K7 -0.00004 -0.00056 0.00520
K8 -0.00099 -0.00087 0.00013
K9 -0.00036 -0.00216 -0.00330
K10 -0.00054 -0.00228 -0.00180
K11 0.00010 0.00229 -0.00101
K12 0.00080 0.00088 -0.00097
Ca1 -0.00013 0.00163 -0.00639
Ca2 0.00126 0.00243 0.01092
Se1 -0.00407 0.01184 -0.01009
Se2 -0.12226 0.04356 0.22423
Se3 0.00308 0.05686 0.00015
Se4 0.00016 -0.01328 -0.00794
Se5 -0.00018 -0.01279 -0.00494
Se6 0.00242 0.01504 -0.00474
Se7 -0.00226 -0.06945 0.00754
Se8 -0.00231 0.00322 0.01198
Pb1 0.00038 -0.00452 -0.00021
Pb2 0.00231 -0.00169 -0.01322

O15 moved by -0.00250 -0.00286 -0.01451
O1 0.01111 0.02133 0.02350
O2 0.00354 0.01629 -0.04059
O3 0.00123 0.00039 -0.00526
O4 0.00252 0.00035 -0.00039
O5 0.00944 -0.00450 -0.01976
O6 -0.00306 -0.01087 -0.00281
O7 0.00769 0.01009 0.00148
O8 -0.00789 0.00473 -0.01267
O9 0.00253 -0.00115 -0.00126
O10 0.01400 -0.03932 0.04017
O11 0.00325 -0.00145 -0.00739
O12 -0.02781 -0.01456 -0.01889
O13 0.00177 0.00859 -0.00294
O14 -0.00897 -0.00144 -0.02300
O15 -0.12783 0.01633 0.25140
O16 0.00312 -0.00336 0.00598
O17 0.00471 0.00319 -0.01083
O18 -0.00121 0.00489 0.00487
O19 0.03347 0.01200 0.01473
O20 -0.00885 0.03538 -0.02918
O21 -0.01435 0.00200 0.01532
O22 0.00278 -0.00099 0.00254
O23 0.00102 -0.00006 0.00522
O24 -0.00679 -0.01001 -0.00555
F1 -0.00015 0.00101 -0.00178
F2 0.00150 0.00222 -0.00043
F3 -0.00185 -0.00466 0.00724
F4 0.00090 -0.00042 -0.00371
K1 -0.00037 0.00009 0.00279
K2 0.00146 0.00163 -0.00117
K3 -0.00215 -0.00100 0.00404
K4 -0.00021 0.00105 0.00401
K5 0.00139 -0.00547 0.00302
K6 0.00034 0.00112 0.00266
K7 0.00061 0.00139 -0.00676
K8 -0.00129 -0.00173 -0.00849
K9 -0.00106 -0.00164 0.00338
K10 0.00047 0.00015 -0.00161
K11 0.00081 -0.00020 0.00253
K12 -0.00027 0.00475 0.00023
Ca1 0.00114 0.00012 0.00620
Ca2 -0.00376 -0.00278 -0.01129
Se1 -0.00294 0.01137 0.00246
Se2 0.11147 -0.05105 -0.21627
Se3 0.00274 0.06375 -0.00364
Se4 0.00058 -0.01417 0.00582
Se5 0.00846 -0.01143 0.01768
Se6 -0.00199 0.01101 0.01071
Se7 -0.01108 -0.06007 -0.00684
Se8 -0.00016 0.00173 -0.00712
Pb1 -0.00529 0.00374 0.00184
Pb2 0.00530 0.00157 0.00987

O16 moved by 0.01500 0.00006 0.00001
O1 0.00394 -0.00297 0.00003
O2 -0.00138 0.00199 -0.00265
O3 -0.00144 0.00099 0.00271
O4 0.00567 0.00007 0.00752
O5 0.00868 -0.00304 -0.01779
O6 -0.00266 -0.01059 0.00055
O7 0.00845 0.01070 0.00481
O8 -0.00521 0.00253 -0.00649
O9 -0.00213 -0.00025 0.00604
O10 0.01485 -0.03758 0.03678
O11 0.00087 -0.00111 -0.00145
O12 -0.02919 -0.01389 -0.01770
O13 0.00350 0.01107 0.00009
O14 -0.00572 -0.00050 -0.00655
O15 -0.00039 0.00028 -0.00047
O16 -0.18509 0.10679 -0.16514
O17 0.00662 -0.00210 -0.00900
O18 0.02657 0.00792 0.02634
O19 0.03041 0.01360 0.02057
O20 -0.01425 0.04597 -0.03870
O21 -0.00811 0.00433 0.01836
O22 0.00566 -0.00303 0.00805
O23 -0.02100 0.01421 -0.00703
O24 -0.00229 -0.00724 0.00012
F1 -0.00072 0.00033 0.00321
F2 0.00144 0.00206 -0.00263
F3 0.00374 -0.00459 0.00064
F4 -0.00112 -0.00039 0.00032
K1 -0.00021 -0.00007 -0.00122
K2 0.00163 0.00199 0.00361
K3 -0.00030 0.00084 0.00100
K4 -0.00072 -0.00047 -0.00156
K5 -0.00048 -0.00261 -0.00022
K6 0.00062 0.00140 -0.00078
K7 0.00169 0.00228 0.00239
K8 -0.00305 -0.00080 -0.00239
K9 -0.00046 -0.00156 -0.00064
K10 0.00018 -0.00211 0.00041
K11 0.00282 -0.00016 -0.00122
K12 0.00662 -0.00419 0.00640
Ca1 0.00082 0.00124 -0.00170
Ca2 -0.00475 -0.00669 0.00027
Se1 -0.00389 0.01140 -0.00616
Se2 -0.00243 -0.00234 -0.00095
Se3 0.00361 0.06023 -0.00277
Se4 0.00060 -0.01346 -0.00303
Se5 0.00439 -0.01254 0.00537
Se6 -0.00494 0.00835 0.00363
Se7 -0.00547 -0.06797 0.00141
Se8 0.16424 -0.11181 0.13873
Pb1 -0.00196 0.00009 -0.00361
Pb2 0.00176 0.00335 0.00250

O16 moved by -0.01500 -0.00006 -0.00001
O1 0.00161 -0.00200 -0.00014
O2 -0.00264 0.00369 -0.00295
O3 -0.00073 0.00084 0.00142
O4 0.00410 -0.00039 0.00271
O5 0.00945 -0.00365 -0.01964
O6 -0.00302 -0.01129 -0.00115
O7 0.00870 0.01084 0.00361
O8 -0.00625 0.00365 -0.00897
O9 -0.00069 0.00134 0.00294
O10 0.01153 -0.03842 0.03664
O11 0.00173 -0.00169 -0.00451
O12 -0.02795 -0.01437 -0.01955
O13 0.00312 0.01088 0.00002
O14 -0.00784 0.00293 -0.00553
O15 -0.00404 0.00078 0.00381
O16 0.18469 -0.10667 0.16149
O17 -0.00295 0.00052 -0.00166
O18 -0.02892 -0.00114 -0.02407
O19 0.02891 0.01538 0.02131
O20 -0.01070 0.03750 -0.03458
O21 -0.00766 0.00208 0.01900
O22 0.00355 -0.00333 0.00599
O23 0.02667 -0.01433 0.00195
O24 -0.01341 -0.01477 -0.00832
F1 -0.00053 0.00031 0.00166
F2 0.00220 0.00098 -0.00357
F3 -0.00613 0.00155 0.00443
F4 0.00230 0.00019 -0.00329
K1 0.00002 -0.00023 0.00124
K2 0.00050 0.00110 0.00370
K3 -0.00030 0.00093 0.00215
K4 -0.00062 -0.00066 -0.00028
K5 -0.00056 -0.00242 0.00072
K6 0.00054 0.00156 0.00073
K7 -0.00116 -0.00139 -0.00392
K8 0.00022 -0.00196 -0.00573
K9 -0.00097 -0.00225 0.00071
K10 -0.00012 0.00003 -0.00386
K11 -0.00196 0.00229 0.00276
K12 -0.00620 0.01012 -0.00739
Ca1 0.00018 0.00051 0.00148
Ca2 0.00231 0.00635 -0.00056
Se1 -0.00312 0.01182 -0.00151
Se2 0.00259 -0.00557 -0.00208
Se3 0.00218 0.06037 -0.00080
Se4 0.00014 -0.01398 0.00085
Se5 0.00386 -0.01169 0.00729
Se6 0.00545 0.01774 0.00232
Se7 -0.00793 -0.06162 -0.00054
Se8 -0.16362 0.11165 -0.12607
Pb1 -0.00291 -0.00080 0.00525
Pb2 0.00631 -0.00337 -0.00547

O16 moved by 0.00395 0.01447 0.00005
O1 0.00227 -0.00087 -0.00027
O2 -0.00267 0.00405 -0.00335
O3 -0.00064 0.00114 0.00145
O4 0.00449 -0.00037 0.00329
O5 0.00872 -0.00371 -0.01926
O6 -0.00308 -0.01155 -0.00087
O7 0.00860 0.01083 0.00369
O8 -0.00623 0.00372 -0.00895
O9 -0.00088 0.00073 0.00319
O10 0.01373 -0.03917 0.03783
O11 0.00169 -0.00139 -0.00351
O12 -0.02824 -0.01470 -0.01922
O13 0.00377 0.01211 -0.00104
O14 -0.00736 0.00335 -0.00506
O15 -0.00271 0.00203 0.00199
O16 0.05471 -0.11600 0.09797
O17 0.00050 -0.00199 -0.00300
O18 0.01457 -0.02915 0.01962
O19 0.02959 0.01892 0.02220
O20 -0.01169 0.04790 -0.03605
O21 -0.00759 0.00537 0.01910
O22 0.00456 -0.00383 0.00678
O23 0.00805 -0.01190 -0.01602
O24 -0.00840 -0.01399 -0.00439
F1 -0.00050 0.00022 0.00175
F2 0.00219 0.00134 -0.00243
F3 -0.00344 0.00038 0.00429
F4 0.00109 -0.00037 -0.00535
K1 0.00009 0.00012 0.00100
K2 0.00045 0.00021 0.00429
K3 -0.00033 0.00086 0.00193
K4 -0.00062 -0.00067 -0.00031
K5 -0.00053 -0.00249 0.00043
K6 0.00053 0.00150 0.00047
K7 0.00175 -0.00162 -0.00549
K8 0.00134 0.00282 -0.00616
K9 -0.00091 -0.00299 0.00070
K10 -0.00330 -0.00170 0.00024
K11 0.00058 0.00595 0.00463
K12 -0.00523 0.01063 -0.00701
Ca1 -0.00007 0.00134 0.00220
Ca2 -0.00189 -0.00185 -0.00291
Se1 -0.00287 0.01185 -0.00263
Se2 0.00162 -0.00582 -0.00014
Se3 0.00160 0.06178 -0.00170
Se4 0.00027 -0.01409 0.00063
Se5 0.00339 -0.01319 0.00711
Se6 0.00100 0.01438 0.00216
Se7 -0.00755 -0.07112 -0.00012
Se8 -0.07019 0.14493 -0.09184
Pb1 -0.00091 0.00112 0.00426
Pb2 0.00665 -0.00512 -0.00609

O16 moved by -0.00395 -0.01447 -0.00005
O1 0.00328 -0.00410 0.00017
O2 -0.00136 0.00164 -0.00225
O3 -0.00153 0.00069 0.00267
O4 0.00527 0.00004 0.00692
O5 0.00942 -0.00299 -0.01819
O6 -0.00261 -0.01033 0.00026
O7 0.00855 0.01071 0.00473
O8 -0.00524 0.00247 -0.00653
O9 -0.00193 0.00038 0.00579
O10 0.01262 -0.03684 0.03556
O11 0.00091 -0.00141 -0.00246
O12 -0.02891 -0.01356 -0.01804
O13 0.00286 0.00983 0.00113
O14 -0.00620 -0.00092 -0.00703
O15 -0.00172 -0.00093 0.00136
O16 -0.05359 0.11006 -0.09430
O17 0.00314 0.00046 -0.00762
O18 -0.01746 0.03618 -0.01828
O19 0.02968 0.01007 0.01967
O20 -0.01321 0.03563 -0.03719
O21 -0.00818 0.00103 0.01825
O22 0.00468 -0.00254 0.00727
O23 -0.00218 0.01167 0.01096
O24 -0.00724 -0.00801 -0.00375
F1 -0.00076 0.00042 0.00312
F2 0.00146 0.00169 -0.00377
F3 0.00107 -0.00348 0.00080
F4 0.00009 0.00017 0.00234
K1 -0.00028 -0.00043 -0.00097
K2 0.00168 0.00286 0.00301
K3 -0.00027 0.00092 0.00123
K4 -0.00072 -0.00046 -0.00153
K5 -0.00051 -0.00253 0.00007
K6 0.00063 0.00145 -0.00052
K7 -0.00117 0.00253 0.00394
K8 -0.00374 -0.00546 -0.00214
K9 -0.00052 -0.00083 -0.00062
K10 0.00330 -0.00036 -0.00368
K11 0.00032 -0.00385 -0.00325
K12 0.00551 -0.00483 0.00603
Ca1 0.00107 0.00042 -0.00240
Ca2 -0.00057 0.00164 0.00261
Se1 -0.00414 0.01137 -0.00503
Se2 -0.00146 -0.00209 -0.00290
Se3 0.00420 0.05880 -0.00183
Se4 0.00047 -0.01336 -0.00278
Se5 0.00485 -0.01104 0.00556
Se6 -0.00053 0.01169 0.00374
Se7 -0.00586 -0.05854 0.00101
Se8 0.06933 -0.13926 0.09837
Pb1 -0.00398 -0.00185 -0.00259
Pb2 0.00141 0.00510 0.00311

O16 moved by 0.00250 0.00286 0.01451
O1 0.00360 -0.00263 -0.00110
O2 -0.00193 0.00240 -0.00242
O3 -0.00228 0.00105 0.00415
O4 0.00688 0.00045 0.01268
O5 0.00901 -0.00285 -0.01562
O6 -0.00233 -0.00995 0.00229
O7 0.00834 0.01063 0.00595
O8 -0.00418 0.00138 -0.00412
O9 -0.00303 -0.00104 0.00898
O10 0.01394 -0.03753 0.03815
O11 0.00032 -0.00038 0.00237
O12 -0.02907 -0.01335 -0.01633
O13 0.00296 0.01022 0.00124
O14 -0.00572 -0.00049 -0.00666
O15 -0.00166 -0.00049 -0.00192
O16 -0.17285 0.13347 -0.27964
O17 0.00061 0.00261 -0.00929
O18 0.02946 0.00535 0.01454
O19 0.02996 0.01360 0.01898
O20 -0.01395 0.04723 -0.04186
O21 -0.00654 0.00471 0.01517
O22 0.00479 -0.00314 0.00961
O23 0.00793 -0.02081 0.03630
O24 -0.00242 -0.00821 -0.00121
F1 -0.00100 0.00034 0.00466
F2 0.00196 0.00256 -0.00245
F3 0.00054 -0.00109 -0.00205
F4 -0.00044 -0.00254 0.00366
K1 -0.00045 0.00020 -0.00254
K2 0.00172 0.00352 0.00350
K3 -0.00035 0.00061 0.00007
K4 -0.00077 -0.00022 -0.00269
K5 -0.00042 -0.00290 -0.00142
K6 0.00068 0.00122 -0.00232
K7 0.00126 -0.00215 0.00088
K8 -0.00412 -0.00080 0.00228
K9 -0.00063 -0.00139 -0.00125
K10 0.00249 0.00093 0.00143
K11 -0.00010 0.00261 0.00543
K12 0.00630 -0.00439 0.00923
Ca1 0.00147 0.00214 -0.00565
Ca2 -0.00346 -0.00773 0.00209
Se1 -0.00451 0.01083 -0.01130
Se2 -0.00141 -0.00257 0.00018
Se3 0.00476 0.06036 -0.00526
Se4 0.00101 -0.01294 -0.00675
Se5 0.00536 -0.01218 0.00421
Se6 -0.00320 0.00928 0.00214
Se7 -0.00742 -0.06823 0.00688
Se8 0.13087 -0.10510 0.21193
Pb1 -0.00554 -0.00171 -0.01129
Pb2 0.00355 -0.00098 0.00621

O16 moved by -0.00250 -0.00286 -0.01451
O1 0.00195 -0.00233 0.00098
O2 -0.00211 0.00330 -0.00321
O3 0.00010 0.00078 -0.00001
O4 0.00288 -0.00077 -0.00246
O5 0.00914 -0.00385 -0.02182
O6 -0.00335 -0.01193 -0.00290
O7 0.00880 0.01091 0.00247
O8 -0.00728 0.00481 -0.01134
O9 0.00022 0.00214 0.00002
O10 0.01243 -0.03844 0.03521
O11 0.00226 -0.00243 -0.00836
O12 -0.02809 -0.01490 -0.02092
O13 0.00367 0.01172 -0.00112
O14 -0.00783 0.00292 -0.00538
O15 -0.00276 0.00159 0.00522
O16 0.16502 -0.12762 0.27370
O17 0.00303 -0.00417 -0.00127
O18 -0.03164 0.00133 -0.01290
O19 0.02936 0.01539 0.02293
O20 -0.01100 0.03624 -0.03141
O21 -0.00926 0.00167 0.02224
O22 0.00447 -0.00324 0.00445
O23 -0.00193 0.01961 -0.03997
O24 -0.01329 -0.01378 -0.00695
F1 -0.00026 0.00030 0.00021
F2 0.00169 0.00048 -0.00376
F3 -0.00287 -0.00202 0.00712
F4 0.00162 0.00238 -0.00667
K1 0.00026 -0.00051 0.00256
K2 0.00042 -0.00042 0.00382
K3 -0.00025 0.00116 0.00309
K4 -0.00057 -0.00091 0.00085
K5 -0.00061 -0.00213 0.00192
K6 0.00048 0.00174 0.00226
K7 -0.00071 0.00307 -0.00234
K8 0.00183 -0.00182 -0.01062
K9 -0.00079 -0.00242 0.00131
K10 -0.00255 -0.00307 -0.00488
K11 0.00106 -0.00089 -0.00465
K12 -0.00599 0.01035 -0.01011
Ca1 -0.00049 -0.00040 0.00544
Ca2 0.00101 0.00741 -0.00233
Se1 -0.00250 0.01239 0.00366
Se2 0.00157 -0.00535 -0.00314
Se3 0.00107 0.06020 0.00174
Se4 -0.00026 -0.01450 0.00457
Se5 0.00287 -0.01204 0.00843
Se6 0.00370 0.01684 0.00372
Se7 -0.00595 -0.06139 -0.00607
Se8 -0.12373 0.10062 -0.19690
Pb1 0.00059 0.00095 0.01287
Pb2 0.00450 0.00097 -0.00924

O17 moved by 0.01500 0.00006 0.00001
O1 0.00250 -0.00295 -0.00257
O2 -0.00274 0.00360 -0.00451
O3 -0.00243 0.00058 0.00329
O4 0.00365 -0.00043 0.00134
O5 0.00947 -0.00369 -0.02043
O6 -0.00298 -0.01062 -0.00167
O7 0.00862 0.01088 0.00320
O8 -0.00655 0.00400 -0.00932
O9 -0.00050 0.00085 0.00242
O10 0.01285 -0.03700 0.03554
O11 0.00584 -0.00217 -0.00677
O12 -0.02863 -0.01442 -0.01986
O13 0.00358 0.01392 0.00070
O14 -0.00709 0.00255 0.00125
O15 -0.00375 -0.00105 -0.00075
O16 0.00606 -0.00498 0.00087
O17 -0.16257 -0.01250 0.14268
O18 -0.00228 0.00128 -0.00104
O19 0.02861 0.01174 0.02383
O20 -0.01092 0.04083 -0.03633
O21 -0.00505 0.00368 0.01876
O22 -0.02410 0.00834 0.01295
O23 0.00537 -0.00242 -0.00648
O24 0.01939 0.01349 -0.01934
F1 -0.00056 0.00073 0.00099
F2 0.00201 0.00164 -0.00414
F3 -0.00087 0.00616 0.00204
F4 0.00128 -0.00013 -0.00007
K1 -0.00083 -0.00166 0.00216
K2 0.00092 0.00141 0.00446
K3 -0.00037 0.00072 0.00284
K4 -0.00067 -0.00064 -0.00002
K5 -0.00048 -0.00267 0.00150
K6 0.00074 0.00205 0.00241
K7 0.00053 0.00033 -0.00014
K8 0.00099 -0.00120 -0.00583
K9 -0.00176 0.00008 -0.00045
K10 0.00215 -0.00036 -0.00411
K11 -0.00257 0.00247 -0.00199
K12 -0.00149 -0.00045 -0.00355
Ca1 0.00174 -0.00239 0.00145
Ca2 -0.00184 -0.00073 0.00203
Se1 -0.00312 0.01169 -0.00006
Se2 0.00090 -0.00379 0.00150
Se3 0.00248 0.06014 0.00022
Se4 0.00025 -0.01391 0.00136
Se5 0.00293 -0.01357 0.00134
Se6 0.15284 -0.00921 -0.12917
Se7 -0.01127 -0.06311 0.00063
Se8 -0.00289 0.00681 0.00688
Pb1 -0.00209 -0.00007 0.00495
Pb2 0.01465 -0.00390 -0.00496

O17 moved by -0.01500 -0.00006 -0.00001
O1 0.00306 -0.00203 0.00243
O2 -0.00130 0.00210 -0.00111
O3 0.00025 0.00125 0.00084
O4 0.00612 0.00011 0.00891
O5 0.00867 -0.00300 -0.01700
O6 -0.00269 -0.01125 0.00107
O7 0.00852 0.01065 0.00523
O8 -0.00490 0.00218 -0.00613
O9 -0.00232 0.00024 0.00658
O10 0.01351 -0.03898 0.03785
O11 -0.00324 -0.00064 0.00078
O12 -0.02852 -0.01384 -0.01739
O13 0.00305 0.00802 -0.00058
O14 -0.00644 -0.00011 -0.01329
O15 -0.00067 0.00215 0.00404
O16 -0.00351 0.00038 0.00395
O17 0.16214 0.00989 -0.14437
O18 -0.00069 0.00566 0.00237
O19 0.03071 0.01723 0.01804
O20 -0.01402 0.04267 -0.03694
O21 -0.01073 0.00267 0.01865
O22 0.03307 -0.01458 0.00132
O23 0.00041 0.00210 0.00164
O24 -0.03437 -0.03496 0.01044
F1 -0.00070 -0.00010 0.00390
F2 0.00164 0.00141 -0.00206
F3 -0.00150 -0.00924 0.00301
F4 -0.00009 -0.00004 -0.00292
K1 0.00065 0.00135 -0.00214
K2 0.00122 0.00169 0.00284
K3 -0.00023 0.00105 0.00032
K4 -0.00067 -0.00048 -0.00182
K5 -0.00056 -0.00236 -0.00100
K6 0.00043 0.00090 -0.00247
K7 0.00003 0.00053 -0.00139
K8 -0.00317 -0.00138 -0.00236
K9 0.00035 -0.00389 0.00050
K10 -0.00225 -0.00177 0.00071
K11 0.00309 -0.00033 0.00333
K12 0.00204 0.00604 0.00283
Ca1 -0.00079 0.00418 -0.00169
Ca2 -0.00064 0.00041 -0.00229
Se1 -0.00391 0.01152 -0.00761
Se2 -0.00075 -0.00411 -0.00449
Se3 0.00334 0.06044 -0.00377
Se4 0.00049 -0.01353 -0.00355
Se5 0.00530 -0.01064 0.01128
Se6 -0.14828 0.03541 0.12678
Se7 -0.00209 -0.06650 0.00021
Se8 0.00041 -0.00191 -0.00200
Pb1 -0.00283 -0.00066 -0.00336
Pb2 -0.00668 0.00404 0.00194

O17 moved by 0.00395 0.01447 0.00005
O1 0.00248 -0.00376 -0.00495
O2 -0.00296 0.00343 -0.00476
O3 -0.00159 0.00106 0.00412
O4 0.00444 -0.00034 0.00366
O5 0.00931 -0.00355 -0.01953
O6 -0.00379 -0.01182 -0.00153
O7 0.00856 0.01091 0.00354
O8 -0.00630 0.00401 -0.00864
O9 -0.00088 0.00035 0.00335
O10 0.01296 -0.03675 0.03609
O11 0.00143 -0.00277 -0.00346
O12 -0.02877 -0.01425 -0.01921
O13 0.00522 0.01583 0.00037
O14 -0.00449 0.00562 0.00394
O15 -0.00411 -0.00281 -0.00200
O16 0.00129 -0.00390 0.00571
O17 -0.05066 -0.10590 0.05023
O18 -0.00296 0.00359 0.00402
O19 0.02381 0.01501 0.02126
O20 -0.01120 0.04280 -0.03741
O21 -0.00527 0.00242 0.02071
O22 0.00647 -0.00902 -0.01390
O23 0.00311 -0.00129 -0.00163
O24 0.03244 -0.00752 -0.03575
F1 -0.00050 0.00094 0.00086
F2 0.00209 0.00203 -0.00390
F3 -0.00009 0.01291 0.00134
F4 0.00033 0.00165 -0.00215
K1 -0.00051 -0.00162 0.00196
K2 0.00104 0.00201 0.00431
K3 -0.00036 0.00058 0.00264
K4 -0.00070 -0.00067 -0.00038
K5 -0.00049 -0.00279 0.00120
K6 0.00031 0.00241 0.00094
K7 0.00111 -0.00105 0.00002
K8 -0.00185 -0.00023 -0.00706
K9 -0.00045 -0.00250 -0.00084
K10 0.00045 -0.00580 -0.00328
K11 0.00124 0.00479 0.00070
K12 -0.00006 -0.00264 -0.00299
Ca1 0.00161 -0.00320 0.00308
Ca2 -0.00358 -0.00473 0.00246
Se1 -0.00286 0.01280 -0.00227
Se2 0.00137 -0.00200 0.00241
Se3 0.00302 0.06027 -0.00096
Se4 0.00047 -0.01392 0.00012
Se5 -0.00105 -0.01418 -0.00141
Se6 0.00415 0.06994 0.01474
Se7 -0.00539 -0.06163 0.00280
Se8 0.00022 0.00725 -0.00198
Pb1 -0.00266 -0.00014 0.00162
Pb2 0.01458 0.03812 -0.01820

O17 moved by -0.00395 -0.01447 -0.00005
O1 0.00308 -0.00119 0.00492
O2 -0.00105 0.00224 -0.00081
O3 -0.00056 0.00079 -0.00002
O4 0.00536 0.00003 0.00667
O5 0.00882 -0.00314 -0.01786
O6 -0.00188 -0.01006 0.00097
O7 0.00859 0.01062 0.00490
O8 -0.00514 0.00215 -0.00678
O9 -0.00195 0.00074 0.00569
O10 0.01341 -0.03927 0.03733
O11 0.00109 -0.00001 -0.00243
O12 -0.02837 -0.01400 -0.01802
O13 0.00137 0.00605 -0.00030
O14 -0.00911 -0.00337 -0.01625
O15 -0.00029 0.00394 0.00538
O16 0.00130 -0.00072 -0.00099
O17 0.05469 0.10734 -0.06300
O18 -0.00003 0.00333 -0.00271
O19 0.03558 0.01397 0.02059
O20 -0.01378 0.04073 -0.03587
O21 -0.01055 0.00400 0.01661
O22 0.00291 0.00228 0.02809
O23 0.00268 0.00097 -0.00322
O24 -0.04717 -0.01443 0.02696
F1 -0.00077 -0.00032 0.00406
F2 0.00155 0.00100 -0.00227
F3 -0.00226 -0.01618 0.00374
F4 0.00086 -0.00188 -0.00087
K1 0.00033 0.00135 -0.00197
K2 0.00110 0.00109 0.00298
K3 -0.00023 0.00120 0.00049
K4 -0.00064 -0.00046 -0.00148
K5 -0.00054 -0.00223 -0.00074
K6 0.00085 0.00052 -0.00106
K7 -0.00056 0.00193 -0.00157
K8 -0.00040 -0.00236 -0.00117
K9 -0.00096 -0.00135 0.00092
K10 -0.00056 0.00393 -0.00008
K11 -0.00032 -0.00268 0.00087
K12 0.00060 0.00829 0.00232
Ca1 -0.00066 0.00508 -0.00336
Ca2 0.00115 0.00448 -0.00281
Se1 -0.00416 0.01040 -0.00550
Se2 -0.00124 -0.00593 -0.00549
Se3 0.00280 0.06032 -0.00263
Se4 0.00027 -0.01352 -0.00235
Se5 0.00936 -0.01009 0.01423
Se6 -0.00459 -0.04354 -0.00787
Se7 -0.00797 -0.06808 -0.00192
Se8 -0.00269 -0.00238 0.00695
Pb1 -0.00226 -0.00061 -0.00010
Pb2 -0.00710 -0.04107 0.01686

O17 moved by 0.00250 0.00286 0.01451
O1 0.00261 -0.00209 0.00291
O2 -0.00080 0.00131 0.00114
O3 -0.00054 0.00196 0.00127
O4 0.00709 0.00033 0.01218
O5 0.00816 -0.00270 -0.01496
O6 -0.00141 -0.01061 0.00261
O7 0.00857 0.01082 0.00609
O8 -0.00390 0.00115 -0.00455
O9 -0.00321 -0.00008 0.00863
O10 0.01393 -0.03966 0.04032
O11 -0.00322 -0.00020 0.00247
O12 -0.02805 -0.01345 -0.01604
O13 0.00289 0.00860 -0.00102
O14 -0.00803 0.00498 -0.01557
O15 -0.00383 -0.00026 0.00631
O16 -0.00171 0.00037 -0.00120
O17 0.10705 -0.00398 -0.22823
O18 -0.00456 0.00595 0.00475
O19 0.03321 0.01326 0.01751
O20 -0.01368 0.04241 -0.03760
O21 -0.00897 0.00420 0.01252
O22 0.00599 -0.01803 0.04335
O23 0.00094 0.00241 0.00282
O24 -0.01307 -0.03205 -0.02601
F1 -0.00114 -0.00119 0.00635
F2 0.00146 0.00133 -0.00103
F3 -0.00107 -0.00826 0.00324
F4 0.00149 -0.00206 -0.00349
K1 0.00119 0.00169 -0.00178
K2 0.00099 0.00189 0.00191
K3 -0.00022 0.00113 -0.00097
K4 -0.00067 -0.00037 -0.00291
K5 -0.00048 -0.00220 -0.00224
K6 0.00091 -0.00015 -0.00452
K7 -0.00017 0.00033 -0.00189
K8 -0.00284 -0.00202 -0.00257
K9 0.00016 -0.00410 0.00123
K10 0.00013 -0.00147 0.00442
K11 0.00271 0.00055 0.00702
K12 0.00033 0.00502 0.00443
Ca1 -0.00361 0.00997 -0.00493
Ca2 -0.00026 -0.00069 -0.00415
Se1 -0.00500 0.01052 -0.01096
Se2 0.00099 -0.00377 -0.00788
Se3 0.00311 0.06102 -0.00699
Se4 0.00053 -0.01352 -0.00606
Se5 0.00566 -0.01336 0.00959
Se6 -0.09642 0.04638 0.19172
Se7 -0.00840 -0.06524 0.00395
Se8 0.00493 -0.00159 0.00162
Pb1 -0.00282 -0.00068 -0.00696
Pb2 0.00301 0.00613 0.01416

O17 moved by -0.00250 -0.00286 -0.01451
O1 0.00293 -0.00289 -0.00307
O2 -0.00324 0.00438 -0.00675
O3 -0.00165 -0.00014 0.00287
O4 0.00268 -0.00065 -0.00192
O5 0.00998 -0.00400 -0.02247
O6 -0.00428 -0.01127 -0.00321
O7 0.00857 0.01072 0.00234
O8 -0.00756 0.00504 -0.01090
O9 0.00039 0.00117 0.00037
O10 0.01242 -0.03631 0.03308
O11 0.00582 -0.00260 -0.00842
O12 -0.02910 -0.01480 -0.02121
O13 0.00374 0.01335 0.00115
O14 -0.00548 -0.00256 0.00351
O15 -0.00063 0.00129 -0.00298
O16 0.00431 -0.00499 0.00592
O17 -0.11263 0.00109 0.22814
O18 0.00152 0.00102 -0.00337
O19 0.02606 0.01572 0.02435
O20 -0.01126 0.04111 -0.03571
O21 -0.00678 0.00220 0.02482
O22 0.00357 0.01207 -0.03069
O23 0.00486 -0.00274 -0.00767
O24 -0.00273 0.01022 0.01823
F1 -0.00011 0.00184 -0.00149
F2 0.00219 0.00172 -0.00518
F3 -0.00128 0.00523 0.00181
F4 -0.00032 0.00185 0.00053
K1 -0.00139 -0.00200 0.00178
K2 0.00115 0.00122 0.00540
K3 -0.00038 0.00064 0.00413
K4 -0.00067 -0.00076 0.00107
K5 -0.00055 -0.00283 0.00274
K6 0.00025 0.00312 0.00447
K7 0.00073 0.00052 0.00037
K8 0.00074 -0.00053 -0.00551
K9 -0.00157 0.00029 -0.00118
K10 -0.00021 -0.00065 -0.00781
K11 -0.00196 0.00157 -0.00557
K12 0.00022 0.00059 -0.00513
Ca1 0.00465 -0.00827 0.00468
Ca2 -0.00222 0.00034 0.00390
Se1 -0.00200 0.01270 0.00326
Se2 -0.00080 -0.00412 0.00488
Se3 0.00270 0.05956 0.00344
Se4 0.00022 -0.01391 0.00387
Se5 0.00257 -0.01086 0.00300
Se6 0.10587 -0.01978 -0.19567
Se7 -0.00498 -0.06435 -0.00303
Se8 -0.00737 0.00650 0.00334
Pb1 -0.00210 -0.00006 0.00855
Pb2 0.00508 -0.00608 -0.01702

O18 moved by 0.01500 0.00006 0.00001
O1 0.00440 0.00233 0.00072
O2 -0.00087 0.00201 -0.00199
O3 -0.00113 0.00096 0.00235
O4 0.00531 -0.00040 0.00507
O5 0.00768 -0.00442 -0.01785
O6 -0.00292 -0.01098 0.00003
O7 0.00865 0.01092 0.00424
O8 -0.00565 0.00304 -0.00752
O9 -0.00168 0.00032 0.00439
O10 0.02217 -0.04059 0.04539
O11 0.00130 -0.00128 -0.00251
O12 -0.02674 -0.01444 -0.01813
O13 0.00345 0.01134 -0.00016
O14 -0.00631 0.00094 -0.00550
O15 -0.00175 -0.00144 0.00167
O16 0.02868 0.00624 0.02708
O17 0.00101 -0.00206 -0.00804
O18 -0.26007 -0.18660 -0.06094
O19 0.02926 0.01466 0.02085
O20 -0.01586 0.04426 -0.03851
O21 -0.00807 0.00417 0.01819
O22 0.00443 -0.00298 0.00677
O23 0.03061 0.01892 -0.01975
O24 -0.00596 -0.01064 -0.00430
F1 -0.00067 0.00033 0.00278
F2 -0.00105 0.00158 -0.00139
F3 0.00707 0.00506 -0.00164
F4 0.00010 -0.00058 -0.00072
K1 -0.00026 -0.00013 -0.00027
K2 0.00047 -0.00085 0.00453
K3 -0.00014 0.00061 0.00076
K4 -0.00065 -0.00062 -0.00120
K5 -0.00067 -0.00251 0.00005
K6 0.00054 0.00151 -0.00026
K7 -0.00235 0.00302 0.00048
K8 -0.00125 -0.00215 -0.00493
K9 -0.00069 -0.00182 -0.00015
K10 0.00311 -0.00163 0.00130
K11 0.00081 0.00007 -0.00144
K12 -0.00236 0.00499 -0.00114
Ca1 0.00091 0.00093 -0.00061
Ca2 0.00851 0.00804 0.00245
Se1 -0.00319 0.01159 -0.00438
Se2 -0.00006 -0.00230 -0.00194
Se3 -0.00204 0.06665 -0.00680
Se4 0.00013 -0.01372 -0.00110
Se5 0.00396 -0.01247 0.00607
Se6 -0.00122 0.01255 0.00469
Se7 -0.00661 -0.06735 0.00169
Se8 0.17863 0.14478 0.04832
Pb1 0.00355 0.00232 0.00395
Pb2 0.00543 -0.00223 -0.00062

O18 moved by -0.01500 -0.00006 -0.00001
O1 0.00117 -0.00726 -0.00083
O2 -0.00316 0.00369 -0.00361
O3 -0.00105 0.00087 0.00179
O4 0.00446 0.00007 0.00513
O5 0.01043 -0.00226 -0.01955
O6 -0.00277 -0.01090 -0.00063
O7 0.00851 0.01062 0.00418
O8 -0.00580 0.00314 -0.00794
O9 -0.00112 0.00081 0.00459
O10 0.00428 -0.03537 0.02811
O11 0.00129 -0.00152 -0.00347
O12 -0.03036 -0.01380 -0.01911
O13 0.00317 0.01060 0.00028
O14 -0.00724 0.00148 -0.00657
O15 -0.00269 0.00251 0.00165
O16 -0.02677 -0.01142 -0.02310
O17 0.00262 0.00052 -0.00257
O18 0.26857 0.20739 0.06686
O19 0.03005 0.01433 0.02103
O20 -0.00908 0.03917 -0.03475
O21 -0.00771 0.00222 0.01918
O22 0.00481 -0.00339 0.00728
O23 -0.02561 -0.02017 0.01516
O24 -0.00970 -0.01136 -0.00387
F1 -0.00059 0.00031 0.00210
F2 0.00467 0.00142 -0.00484
F3 -0.00933 -0.00803 0.00665
F4 0.00108 0.00039 -0.00226
K1 0.00007 -0.00018 0.00029
K2 0.00166 0.00395 0.00277
K3 -0.00046 0.00115 0.00239
K4 -0.00068 -0.00051 -0.00064
K5 -0.00037 -0.00251 0.00044
K6 0.00062 0.00145 0.00020
K7 0.00284 -0.00215 -0.00201
K8 -0.00035 -0.00072 -0.00356
K9 -0.00073 -0.00198 0.00021
K10 -0.00317 -0.00050 -0.00472
K11 0.00008 0.00204 0.00296
K12 0.00289 0.00059 0.00043
Ca1 0.00008 0.00083 0.00038
Ca2 -0.01090 -0.00783 -0.00254
Se1 -0.00381 0.01162 -0.00328
Se2 0.00023 -0.00561 -0.00109
Se3 0.00784 0.05393 0.00315
Se4 0.00060 -0.01372 -0.00108
Se5 0.00428 -0.01176 0.00657
Se6 0.00171 0.01355 0.00123
Se7 -0.00679 -0.06226 -0.00084
Se8 -0.19193 -0.15260 -0.04752
Pb1 -0.00850 -0.00309 -0.00229
Pb2 0.00263 0.00220 -0.00235

O18 moved by 0.00395 0.01447 0.00005
O1 0.00782 0.00984 0.00171
O2 -0.00218 0.00437 -0.00299
O3 -0.00114 0.00103 0.00287
O4 0.00543 -0.00047 0.00536
O5 0.00775 -0.00465 -0.01768
O6 -0.00287 -0.01109 0.00026
O7 0.00846 0.01112 0.00458
O8 -0.00549 0.00295 -0.00715
O9 -0.00193 -0.00069 0.00517
O10 0.02306 -0.04445 0.04573
O11 0.00097 -0.00123 -0.00215
O12 -0.02671 -0.01499 -0.01846
O13 0.00392 0.01194 -0.00040
O14 -0.00569 0.00145 -0.00346
O15 -0.00176 0.00167 -0.00015
O16 0.01330 -0.03349 0.01690
O17 -0.00050 -0.00035 -0.00332
O18 -0.25115 -0.27984 -0.07601
O19 0.02569 0.01519 0.01982
O20 -0.01910 0.05875 -0.04468
O21 -0.00681 0.00514 0.01647
O22 0.00511 -0.00383 0.00788
O23 0.02584 -0.01013 -0.03057
O24 -0.00678 -0.01179 -0.00403
F1 -0.00072 0.00034 0.00306
F2 -0.00135 0.00394 0.00478
F3 0.01014 0.00540 -0.00437
F4 -0.00008 -0.00068 -0.00102
K1 -0.00015 -0.00007 -0.00048
K2 0.00031 -0.00256 0.00517
K3 -0.00071 0.00040 0.00020
K4 -0.00067 -0.00061 -0.00114
K5 -0.00011 -0.00274 -0.00073
K6 0.00057 0.00151 -0.00054
K7 0.00397 0.00047 -0.00107
K8 -0.00817 0.00343 -0.00302
K9 -0.00050 -0.00202 -0.00010
K10 0.00135 -0.00001 0.00391
K11 0.00037 0.00036 -0.00195
K12 -0.00128 0.00475 -0.00019
Ca1 0.00064 0.00133 -0.00081
Ca2 0.01005 0.02333 0.00760
Se1 -0.00322 0.01169 -0.00492
Se2 -0.00153 -0.00691 0.00034
Se3 -0.00205 0.06763 -0.00601
Se4 0.00041 -0.01401 -0.00193
Se5 0.00286 -0.01289 0.00525
Se6 0.00016 0.01419 0.00196
Se7 -0.00401 -0.07224 0.00801
Se8 0.18715 0.27084 0.07378
Pb1 0.00367 0.00702 0.00184
Pb2 0.00763 -0.00838 -0.00327

O18 moved by -0.00395 -0.01447 -0.00005
O1 -0.00214 -0.01459 -0.00174
O2 -0.00185 0.00135 -0.00260
O3 -0.00104 0.00079 0.00124
O4 0.00432 0.00013 0.00481
O5 0.01037 -0.00204 -0.01973
O6 -0.00282 -0.01081 -0.00087
O7 0.00870 0.01042 0.00385
O8 -0.00597 0.00323 -0.00831
O9 -0.00086 0.00183 0.00379
O10 0.00337 -0.03167 0.02775
O11 0.00163 -0.00156 -0.00383
O12 -0.03037 -0.01327 -0.01876
O13 0.00270 0.00999 0.00051
O14 -0.00787 0.00098 -0.00867
O15 -0.00265 -0.00051 0.00346
O16 -0.01044 0.02954 -0.01213
O17 0.00416 -0.00110 -0.00726
O18 0.26637 0.29892 0.08222
O19 0.03358 0.01376 0.02202
O20 -0.00594 0.02494 -0.02869
O21 -0.00894 0.00125 0.02084
O22 0.00414 -0.00254 0.00619
O23 -0.02024 0.00999 0.02593
O24 -0.00886 -0.01019 -0.00410
F1 -0.00054 0.00030 0.00182
F2 0.00491 -0.00090 -0.01085
F3 -0.01232 -0.00847 0.00930
F4 0.00126 0.00047 -0.00196
K1 -0.00004 -0.00024 0.00049
K2 0.00185 0.00563 0.00210
K3 0.00011 0.00137 0.00293
K4 -0.00066 -0.00052 -0.00070
K5 -0.00092 -0.00227 0.00121
K6 0.00059 0.00145 0.00048
K7 -0.00344 0.00047 -0.00046
K8 0.00593 -0.00600 -0.00528
K9 -0.00092 -0.00179 0.00018
K10 -0.00140 -0.00202 -0.00738
K11 0.00052 0.00173 0.00347
K12 0.00180 0.00090 -0.00054
Ca1 0.00036 0.00043 0.00059
Ca2 -0.01098 -0.02070 -0.00670
Se1 -0.00377 0.01153 -0.00273
Se2 0.00162 -0.00113 -0.00334
Se3 0.00787 0.05295 0.00240
Se4 0.00031 -0.01343 -0.00023
Se5 0.00540 -0.01133 0.00743
Se6 0.00031 0.01188 0.00393
Se7 -0.00931 -0.05736 -0.00705
Se8 -0.20956 -0.28248 -0.07532
Pb1 -0.00864 -0.00771 -0.00007
Pb2 0.00029 0.00832 0.00039

O18 moved by 0.00250 0.00286 0.01451
O1 0.00469 0.00204 -0.00133
O2 -0.00185 0.00282 -0.00377
O3 -0.00225 0.00097 0.00453
O4 0.00726 0.00101 0.01323
O5 0.00910 -0.00403 -0.01712
O6 -0.00202 -0.00992 0.00154
O7 0.00772 0.01049 0.00535
O8 -0.00449 0.00191 -0.00482
O9 -0.00398 -0.00408 0.00888
O10 0.02065 -0.03922 0.04102
O11 -0.00007 -0.00108 0.00096
O12 -0.03019 -0.01446 -0.01866
O13 0.00323 0.01048 0.00184
O14 -0.00558 0.00094 -0.00347
O15 -0.00085 -0.00012 -0.00299
O16 0.03068 0.00462 0.01512
O17 -0.00038 0.00295 -0.00166
O18 -0.14177 -0.13664 -0.09832
O19 0.02848 0.01476 0.02031
O20 -0.01530 0.04592 -0.04217
O21 -0.00755 0.00376 0.01773
O22 0.00597 -0.00411 0.01002
O23 -0.00132 -0.02120 -0.02736
O24 -0.00704 -0.01046 -0.00237
F1 -0.00086 0.00040 0.00409
F2 0.00052 0.00512 0.00088
F3 0.00184 -0.00060 -0.00323
F4 0.00054 -0.00053 0.00098
K1 0.00007 -0.00019 -0.00173
K2 0.00077 0.00012 0.00545
K3 -0.00073 0.00037 0.00040
K4 -0.00091 -0.00026 -0.00212
K5 0.00002 -0.00317 -0.00084
K6 0.00079 0.00138 -0.00177
K7 0.00184 0.00009 0.00242
K8 -0.00503 -0.00004 0.00070
K9 -0.00058 -0.00170 -0.00140
K10 0.00172 0.00109 -0.00151
K11 0.00025 -0.00016 -0.00251
K12 -0.00135 0.00532 -0.00168
Ca1 0.00011 0.00150 -0.00416
Ca2 0.00610 0.01366 0.01280
Se1 -0.00564 0.01149 -0.00975
Se2 -0.00153 -0.00262 0.00367
Se3 -0.00006 0.06495 -0.00395
Se4 0.00180 -0.01332 -0.00606
Se5 0.00408 -0.01166 0.00306
Se6 0.00023 0.01325 -0.00114
Se7 -0.00643 -0.06840 0.00401
Se8 0.09932 0.12637 0.09346
Pb1 0.00377 0.00441 -0.00656
Pb2 0.00616 -0.00427 0.00004

O18 moved by -0.00250 -0.00286 -0.01451
O1 0.00089 -0.00696 0.00121
O2 -0.00218 0.00287 -0.00186
O3 0.00007 0.00086 -0.00038
O4 0.00254 -0.00130 -0.00287
O5 0.00905 -0.00268 -0.02032
O6 -0.00365 -0.01194 -0.00213
O7 0.00941 0.01103 0.00308
O8 -0.00695 0.00427 -0.01061
O9 0.00113 0.00508 0.00016
O10 0.00582 -0.03676 0.03241
O11 0.00265 -0.00171 -0.00688
O12 -0.02701 -0.01379 -0.01861
O13 0.00340 0.01146 -0.00172
O14 -0.00796 0.00148 -0.00856
O15 -0.00355 0.00122 0.00626
O16 -0.02898 -0.00966 -0.01055
O17 0.00405 -0.00453 -0.00900
O18 0.14354 0.14673 0.09935
O19 0.03083 0.01423 0.02158
O20 -0.00966 0.03754 -0.03112
O21 -0.00823 0.00264 0.01965
O22 0.00328 -0.00226 0.00405
O23 0.00724 0.02105 0.02241
O24 -0.00861 -0.01152 -0.00575
F1 -0.00039 0.00024 0.00080
F2 0.00310 -0.00200 -0.00702
F3 -0.00421 -0.00252 0.00825
F4 0.00063 0.00034 -0.00395
K1 -0.00026 -0.00012 0.00173
K2 0.00137 0.00295 0.00188
K3 0.00013 0.00140 0.00275
K4 -0.00043 -0.00086 0.00028
K5 -0.00105 -0.00186 0.00134
K6 0.00037 0.00157 0.00171
K7 -0.00130 0.00080 -0.00391
K8 0.00271 -0.00257 -0.00898
K9 -0.00084 -0.00211 0.00145
K10 -0.00178 -0.00316 -0.00210
K11 0.00064 0.00227 0.00400
K12 0.00189 0.00028 0.00094
Ca1 0.00088 0.00026 0.00390
Ca2 -0.00815 -0.01310 -0.01299
Se1 -0.00141 0.01173 0.00202
Se2 0.00166 -0.00529 -0.00661
Se3 0.00585 0.05568 0.00042
Se4 -0.00104 -0.01411 0.00383
Se5 0.00415 -0.01257 0.00955
Se6 0.00023 0.01281 0.00703
Se7 -0.00696 -0.06124 -0.00316
Se8 -0.10624 -0.12539 -0.08807
Pb1 -0.00858 -0.00508 0.00816
Pb2 0.00189 0.00425 -0.00303

O19 moved by 0.01500 0.00006 0.00001
O1 0.00452 -0.00112 -0.00233
O2 -0.00264 0.00335 -0.00329
O3 -0.00148 0.00064 0.00380
O4 0.00520 -0.00022 0.00581
O5 0.00893 -0.00335 -0.01813
O6 -0.00256 -0.01080 -0.00006
O7 0.00851 0.01090 0.00472
O8 -0.00539 0.00280 -0.00738
O9 -0.00148 0.00035 0.00511
O10 0.01405 -0.03914 0.03769
O11 0.00091 -0.00117 -0.00310
O12 -0.02835 -0.01415 -0.01830
O13 0.00609 0.01309 0.00045
O14 0.00895 0.00117 0.00826
O15 -0.00272 -0.00060 -0.00191
O16 0.00203 -0.00253 0.00259
O17 0.00086 -0.00654 -0.00037
O18 -0.00188 -0.00051 0.00030
O19 -0.31968 -0.09598 -0.09678
O20 0.01359 0.02414 -0.00676
O21 0.06275 0.01743 0.00695
O22 0.00633 -0.00475 0.00898
O23 0.00477 -0.00064 -0.00346
O24 -0.00930 -0.01186 -0.00422
F1 -0.00067 0.00031 0.00291
F2 0.00174 0.00045 -0.00088
F3 0.00215 0.00126 0.00017
F4 -0.00037 -0.00023 -0.00167
K1 0.00020 -0.00032 -0.00056
K2 0.00111 0.00044 0.00120
K3 -0.00056 0.00077 0.00119
K4 -0.00072 -0.00055 -0.00130
K5 -0.00026 -0.00257 -0.00028
K6 0.00070 0.00149 -0.00060
K7 0.00340 0.00043 0.00011
K8 0.00035 -0.00205 -0.00336
K9 0.00260 -0.00176 -0.00027
K10 -0.00242 0.00222 -0.00026
K11 -0.00058 -0.00140 0.00202
K12 0.00428 0.00895 0.00205
Ca1 -0.00029 0.00136 -0.00055
Ca2 -0.00982 0.00367 -0.00282
Se1 -0.00419 0.01167 -0.00409
Se2 -0.00026 -0.00434 0.00048
Se3 0.00289 0.06063 -0.00264
Se4 0.00053 -0.01385 -0.00193
Se5 -0.00035 -0.01183 0.00302
Se6 0.00316 0.01655 -0.00210
Se7 0.22557 0.04797 0.10623
Se8 -0.00291 0.00427 0.00231
Pb1 -0.00243 0.00048 -0.00008
Pb2 0.00514 -0.00463 -0.01684

O19 moved by -0.01500 -0.00006 -0.00001
O1 0.00107 -0.00383 0.00227
O2 -0.00139 0.00234 -0.00232
O3 -0.00066 0.00119 0.00028
O4 0.00458 -0.00010 0.00445
O5 0.00921 -0.00334 -0.01930
O6 -0.00312 -0.01108 -0.00054
O7 0.00864 0.01064 0.00371
O8 -0.00606 0.00339 -0.00805
O9 -0.00134 0.00074 0.00389
O10 0.01232 -0.03686 0.03571
O11 0.00166 -0.00164 -0.00285
O12 -0.02880 -0.01411 -0.01895
O13 0.00047 0.00879 -0.00035
O14 -0.02279 0.00119 -0.02077
O15 -0.00160 0.00170 0.00521
O16 0.00054 -0.00206 0.00215
O17 0.00293 0.00513 -0.01040
O18 -0.00113 0.00746 0.00103
O19 0.36070 0.11359 0.12718
O20 -0.03816 0.05944 -0.06589
O21 -0.07687 -0.01033 0.03032
O22 0.00294 -0.00165 0.00506
O23 0.00102 0.00030 -0.00143
O24 -0.00630 -0.01012 -0.00393
F1 -0.00059 0.00033 0.00197
F2 0.00190 0.00258 -0.00531
F3 -0.00453 -0.00444 0.00491
F4 0.00154 0.00007 -0.00129
K1 -0.00040 0.00002 0.00056
K2 0.00104 0.00266 0.00611
K3 -0.00004 0.00100 0.00196
K4 -0.00062 -0.00058 -0.00054
K5 -0.00078 -0.00246 0.00077
K6 0.00046 0.00147 0.00054
K7 -0.00287 0.00041 -0.00160
K8 -0.00267 -0.00053 -0.00493
K9 -0.00404 -0.00206 0.00026
K10 0.00240 -0.00438 -0.00313
K11 0.00151 0.00350 -0.00050
K12 -0.00374 -0.00347 -0.00280
Ca1 0.00131 0.00039 0.00031
Ca2 0.00741 -0.00396 0.00253
Se1 -0.00282 0.01154 -0.00361
Se2 0.00039 -0.00361 -0.00350
Se3 0.00293 0.05995 -0.00091
Se4 0.00020 -0.01358 -0.00027
Se5 0.00860 -0.01237 0.00966
Se6 -0.00282 0.00957 0.00813
Se7 -0.21957 -0.16757 -0.09465
Se8 0.00049 0.00064 0.00263
Pb1 -0.00249 -0.00121 0.00167
Pb2 -0.00007 0.00530 0.01454

O19 moved by 0.00395 0.01447 0.00005
O1 0.00290 -0.00291 -0.00081
O2 -0.00197 0.00236 -0.00209
O3 -0.00136 0.00045 0.00331
O4 0.00514 -0.00017 0.00577
O5 0.00904 -0.00324 -0.01838
O6 -0.00275 -0.01058 -0.00004
O7 0.00861 0.01087 0.00472
O8 -0.00540 0.00281 -0.00681
O9 -0.00171 0.00044 0.00539
O10 0.01357 -0.03792 0.03679
O11 0.00130 -0.00158 -0.00320
O12 -0.02854 -0.01397 -0.01846
O13 0.00458 0.01197 0.00048
O14 0.00320 -0.00138 0.00139
O15 -0.00539 -0.00051 0.00382
O16 0.00063 0.00227 0.00079
O17 -0.00109 -0.00108 -0.00502
O18 -0.00144 0.00309 0.00068
O19 -0.16533 -0.12727 -0.07564
O20 -0.02532 0.00686 -0.03949
O21 0.01608 -0.00876 0.00156
O22 0.00387 -0.00152 0.00653
O23 0.00432 0.00099 -0.00267
O24 -0.00637 -0.00691 -0.00296
F1 -0.00070 0.00046 0.00284
F2 0.00168 0.00110 -0.00250
F3 0.00359 -0.00124 0.00013
F4 -0.00110 0.00169 0.00095
K1 -0.00033 -0.00067 -0.00085
K2 0.00095 0.00163 0.00141
K3 -0.00035 0.00090 0.00126
K4 -0.00071 -0.00058 -0.00141
K5 -0.00045 -0.00246 -0.00004
K6 0.00062 0.00163 -0.00017
K7 0.00132 -0.00078 0.00366
K8 -0.00013 -0.00467 -0.00427
K9 0.00108 0.00065 -0.00166
K10 0.00157 -0.00160 -0.00122
K11 -0.00001 -0.00155 0.00219
K12 0.00665 0.01736 0.00442
Ca1 0.00112 -0.00010 -0.00120
Ca2 -0.00545 0.00139 -0.00070
Se1 -0.00393 0.01161 -0.00414
Se2 0.00094 -0.00325 -0.00209
Se3 0.00299 0.05994 -0.00216
Se4 0.00031 -0.01359 -0.00238
Se5 0.00210 -0.01159 0.00464
Se6 -0.00034 0.01096 0.00269
Se7 0.18120 0.09508 0.10276
Se8 -0.00179 0.00031 0.00320
Pb1 -0.00241 -0.00033 -0.00021
Pb2 -0.01502 0.01330 -0.00080

O19 moved by -0.00395 -0.01447 -0.00005
O1 0.00265 -0.00206 0.00067
O2 -0.00207 0.00334 -0.00353
O3 -0.00080 0.00138 0.00081
O4 0.00463 -0.00015 0.00448
O5 0.00911 -0.00345 -0.01905
O6 -0.00293 -0.01131 -0.00056
O7 0.00854 0.01067 0.00370
O8 -0.00606 0.00338 -0.00864
O9 -0.00111 0.00065 0.00360
O10 0.01278 -0.03807 0.03660
O11 0.00129 -0.00122 -0.00275
O12 -0.02861 -0.01429 -0.01879
O13 0.00203 0.00996 -0.00037
O14 -0.01680 0.00388 -0.01354
O15 0.00100 0.00156 -0.00056
O16 0.00199 -0.00694 0.00399
O17 0.00474 -0.00050 -0.00561
O18 -0.00155 0.00385 0.00066
O19 0.21522 0.15594 0.11335
O20 0.00001 0.07623 -0.03392
O21 -0.03162 0.01495 0.03567
O22 0.00538 -0.00487 0.00753
O23 0.00151 -0.00134 -0.00221
O24 -0.00931 -0.01515 -0.00520
F1 -0.00056 0.00018 0.00203
F2 0.00197 0.00195 -0.00370
F3 -0.00604 -0.00185 0.00496
F4 0.00230 -0.00189 -0.00395
K1 0.00014 0.00036 0.00088
K2 0.00119 0.00148 0.00588
K3 -0.00025 0.00087 0.00190
K4 -0.00063 -0.00055 -0.00043
K5 -0.00058 -0.00257 0.00054
K6 0.00054 0.00132 0.00011
K7 -0.00077 0.00161 -0.00520
K8 -0.00214 0.00205 -0.00405
K9 -0.00251 -0.00449 0.00170
K10 -0.00166 -0.00056 -0.00217
K11 0.00091 0.00369 -0.00067
K12 -0.00666 -0.01302 -0.00558
Ca1 -0.00013 0.00186 0.00098
Ca2 0.00301 -0.00176 0.00043
Se1 -0.00309 0.01161 -0.00354
Se2 -0.00079 -0.00468 -0.00089
Se3 0.00282 0.06065 -0.00139
Se4 0.00043 -0.01385 0.00019
Se5 0.00610 -0.01263 0.00797
Se6 0.00081 0.01521 0.00317
Se7 -0.18429 -0.22206 -0.09663
Se8 -0.00073 0.00462 0.00170
Pb1 -0.00251 -0.00040 0.00180
Pb2 0.02307 -0.01365 -0.00232

O19 moved by 0.00250 0.00286 0.01451
O1 0.00348 -0.00238 -0.00059
O2 -0.00120 0.00195 -0.00041
O3 -0.00123 0.00090 0.00424
O4 0.00604 -0.00022 0.00849
O5 0.00856 -0.00312 -0.01689
O6 -0.00275 -0.01078 0.00092
O7 0.00881 0.01120 0.00575
O8 -0.00460 0.00249 -0.00436
O9 -0.00267 0.00023 0.00760
O10 0.01388 -0.03969 0.03843
O11 -0.00019 -0.00214 -0.00088
O12 -0.02824 -0.01402 -0.01746
O13 0.00483 0.01293 0.00087
O14 0.00934 0.00047 0.00336
O15 -0.00892 0.00334 0.00831
O16 0.00090 -0.00006 -0.00009
O17 0.00393 -0.00193 -0.00847
O18 -0.00162 0.00185 0.00021
O19 -0.16001 -0.09203 -0.13488
O20 0.01170 0.02767 -0.02261
O21 -0.01298 -0.01289 -0.00941
O22 0.00660 -0.00541 0.00779
O23 0.00424 0.00040 -0.00254
O24 -0.00767 -0.01130 -0.00555
F1 -0.00089 0.00038 0.00394
F2 0.00179 0.00057 -0.00094
F3 0.00106 -0.00117 -0.00062
F4 -0.00036 0.00210 -0.00032
K1 -0.00018 -0.00061 -0.00123
K2 0.00087 0.00077 0.00092
K3 -0.00027 0.00095 0.00011
K4 -0.00073 -0.00064 -0.00250
K5 -0.00052 -0.00235 -0.00127
K6 0.00057 0.00170 -0.00153
K7 0.00217 0.00268 -0.00179
K8 -0.00003 -0.00292 -0.00285
K9 0.00048 -0.00189 0.00099
K10 0.00049 -0.00090 0.00124
K11 0.00020 -0.00006 0.00262
K12 0.00372 0.00963 0.00434
Ca1 0.00067 0.00047 -0.00262
Ca2 -0.00649 0.00401 -0.00267
Se1 -0.00376 0.01180 -0.00733
Se2 0.00157 -0.00175 -0.00378
Se3 0.00296 0.06064 -0.00416
Se4 -0.00004 -0.01338 -0.00546
Se5 0.00228 -0.01223 0.00283
Se6 -0.00132 0.01823 0.00612
Se7 0.16568 0.04814 0.13962
Se8 -0.00191 0.00167 0.00401
Pb1 -0.00227 0.00002 -0.00264
Pb2 -0.01599 0.00659 0.01315

O19 moved by -0.00250 -0.00286 -0.01451
O1 0.00208 -0.00260 0.00045
O2 -0.00283 0.00374 -0.00521
O3 -0.00095 0.00093 -0.00011
O4 0.00373 -0.00010 0.00175
O5 0.00959 -0.00357 -0.02055
O6 -0.00292 -0.01110 -0.00153
O7 0.00833 0.01033 0.00267
O8 -0.00686 0.00369 -0.01112
O9 -0.00014 0.00087 0.00138
O10 0.01249 -0.03630 0.03495
O11 0.00279 -0.00065 -0.00508
O12 -0.02891 -0.01424 -0.01979
O13 0.00178 0.00899 -0.00077
O14 -0.02320 0.00192 -0.01561
O15 0.00441 -0.00218 -0.00483
O16 0.00172 -0.00457 0.00486
O17 -0.00029 0.00035 -0.00210
O18 -0.00139 0.00507 0.00111
O19 0.20862 0.11744 0.17520
O20 -0.03586 0.05571 -0.05030
O21 -0.00276 0.01906 0.04643
O22 0.00264 -0.00096 0.00629
O23 0.00159 -0.00076 -0.00237
O24 -0.00800 -0.01070 -0.00258
F1 -0.00037 0.00026 0.00093
F2 0.00186 0.00247 -0.00527
F3 -0.00339 -0.00189 0.00567
F4 0.00154 -0.00232 -0.00265
K1 -0.00001 0.00030 0.00124
K2 0.00128 0.00233 0.00638
K3 -0.00033 0.00083 0.00305
K4 -0.00061 -0.00049 0.00067
K5 -0.00051 -0.00267 0.00177
K6 0.00059 0.00126 0.00147
K7 -0.00160 -0.00183 0.00030
K8 -0.00226 0.00031 -0.00545
K9 -0.00178 -0.00192 -0.00146
K10 -0.00057 -0.00125 -0.00465
K11 0.00069 0.00218 -0.00111
K12 -0.00331 -0.00437 -0.00506
Ca1 0.00032 0.00130 0.00239
Ca2 0.00402 -0.00432 0.00242
Se1 -0.00326 0.01141 -0.00034
Se2 -0.00141 -0.00612 0.00081
Se3 0.00286 0.05993 0.00062
Se4 0.00079 -0.01406 0.00329
Se5 0.00592 -0.01201 0.00974
Se6 0.00183 0.00784 -0.00031
Se7 -0.16878 -0.17339 -0.13625
Se8 -0.00058 0.00328 0.00093
Pb1 -0.00264 -0.00076 0.00426
Pb2 0.02406 -0.00672 -0.01649

O20 moved by 0.01500 0.00006 0.00001
O1 0.01156 0.00523 0.00449
O2 -0.00037 0.00295 -0.00234
O3 -0.00148 0.00109 0.00274
O4 0.00529 -0.00023 0.00620
O5 0.00868 -0.00339 -0.01789
O6 -0.00282 -0.01093 0.00019
O7 0.00861 0.01096 0.00473
O8 -0.00536 0.00287 -0.00680
O9 -0.00173 0.00040 0.00535
O10 0.01761 -0.04159 0.03956
O11 0.00086 -0.00149 -0.00216
O12 -0.02771 -0.01391 -0.01812
O13 0.00354 0.01178 0.00043
O14 -0.00500 0.00097 -0.00551
O15 0.00384 -0.00200 -0.00261
O16 -0.00048 -0.00102 0.00091
O17 0.00338 0.00018 -0.00704
O18 -0.00488 -0.00240 -0.00053
O19 0.05539 -0.00562 0.04462
O20 -0.13372 0.13943 -0.12483
O21 -0.02130 0.02143 0.01339
O22 0.00526 -0.00397 0.00729
O23 0.00234 0.00000 -0.00324
O24 -0.00714 -0.01143 -0.00419
F1 -0.00068 0.00036 0.00297
F2 -0.00113 0.00096 0.00006
F3 0.00664 -0.00332 0.00022
F4 0.00029 0.00027 -0.00119
K1 -0.00008 -0.00025 -0.00041
K2 0.00335 0.00071 0.00342
K3 -0.00046 0.00082 0.00061
K4 -0.00067 -0.00056 -0.00140
K5 -0.00034 -0.00252 -0.00002
K6 0.00058 0.00154 -0.00057
K7 0.00668 0.00266 -0.00304
K8 -0.00217 0.00037 -0.00330
K9 -0.00028 -0.00208 -0.00179
K10 0.00148 -0.00005 0.00082
K11 0.00079 0.00142 0.00024
K12 -0.00152 0.00089 -0.00098
Ca1 0.00045 0.00082 -0.00096
Ca2 0.01970 -0.01435 0.01492
Se1 -0.00354 0.01169 -0.00512
Se2 -0.00684 -0.00860 0.00100
Se3 0.00240 0.06106 -0.00329
Se4 0.00031 -0.01371 -0.00240
Se5 0.00460 -0.01258 0.00474
Se6 -0.00132 0.01507 0.00312
Se7 0.06710 -0.14080 0.04712
Se8 0.00274 0.00295 0.00505
Pb1 -0.00191 0.00055 0.00009
Pb2 -0.01057 -0.00266 0.00547

O20 moved by -0.01500 -0.00006 -0.00001
O1 -0.00589 -0.01008 -0.00452
O2 -0.00363 0.00275 -0.00325
O3 -0.00071 0.00075 0.00140
O4 0.00450 -0.00009 0.00408
O5 0.00945 -0.00331 -0.01952
O6 -0.00286 -0.01094 -0.00078
O7 0.00854 0.01058 0.00371
O8 -0.00608 0.00331 -0.00864
O9 -0.00110 0.00069 0.00367
O10 0.00879 -0.03447 0.03388
O11 0.00173 -0.00131 -0.00377
O12 -0.02943 -0.01435 -0.01911
O13 0.00307 0.01017 -0.00030
O14 -0.00857 0.00144 -0.00660
O15 -0.00827 0.00314 0.00590
O16 0.00305 -0.00362 0.00382
O17 0.00030 -0.00168 -0.00365
O18 0.00183 0.00926 0.00182
O19 0.00362 0.03521 -0.00356
O20 0.10781 -0.05552 0.05143
O21 0.00535 -0.01513 0.02406
O22 0.00398 -0.00240 0.00676
O23 0.00348 -0.00038 -0.00169
O24 -0.00849 -0.01055 -0.00395
F1 -0.00058 0.00028 0.00192
F2 0.00474 0.00209 -0.00623
F3 -0.00885 0.00017 0.00477
F4 0.00088 -0.00046 -0.00178
K1 -0.00011 -0.00007 0.00041
K2 -0.00120 0.00238 0.00390
K3 -0.00014 0.00094 0.00253
K4 -0.00067 -0.00058 -0.00046
K5 -0.00070 -0.00251 0.00050
K6 0.00058 0.00142 0.00050
K7 -0.00653 -0.00208 0.00183
K8 -0.00014 -0.00295 -0.00499
K9 -0.00116 -0.00173 0.00182
K10 -0.00153 -0.00212 -0.00421
K11 0.00012 0.00072 0.00125
K12 0.00204 0.00472 0.00029
Ca1 0.00054 0.00093 0.00070
Ca2 -0.02137 0.01303 -0.01414
Se1 -0.00347 0.01153 -0.00261
Se2 0.00692 0.00065 -0.00400
Se3 0.00340 0.05954 -0.00029
Se4 0.00044 -0.01372 0.00018
Se5 0.00369 -0.01167 0.00789
Se6 0.00176 0.01100 0.00281
Se7 -0.07955 0.01161 -0.04692
Se8 -0.00516 0.00202 -0.00006
Pb1 -0.00300 -0.00127 0.00149
Pb2 0.01856 0.00259 -0.00828

O20 moved by 0.00395 0.01447 0.00005
O1 0.00262 -0.00609 0.00147
O2 -0.00116 0.00158 -0.00205
O3 0.00007 0.00029 0.00017
O4 0.00389 0.00000 0.00221
O5 0.00982 -0.00311 -0.02081
O6 -0.00287 -0.01090 -0.00132
O7 0.00863 0.01040 0.00335
O8 -0.00643 0.00354 -0.00947
O9 -0.00054 0.00151 0.00269
O10 0.01092 -0.03224 0.03223
O11 0.00214 -0.00118 -0.00531
O12 -0.02942 -0.01371 -0.02006
O13 0.00299 0.00905 -0.00040
O14 -0.00724 0.00077 -0.00762
O15 -0.00455 0.00017 0.00744
O16 0.00490 0.00301 0.00578
O17 0.00134 0.00073 -0.00521
O18 0.00001 0.01809 0.00093
O19 0.01965 -0.02124 0.02225
O20 0.05325 -0.19831 0.13905
O21 0.00555 -0.00925 -0.00243
O22 0.00401 -0.00210 0.00605
O23 0.00410 0.00261 -0.00209
O24 -0.00860 -0.00952 -0.00430
F1 -0.00046 0.00019 0.00133
F2 0.00169 0.00271 -0.01053
F3 -0.00531 -0.00232 0.00637
F4 0.00097 -0.00019 -0.00119
K1 -0.00021 -0.00001 0.00075
K2 0.00137 0.00434 0.00326
K3 0.00003 0.00141 0.00287
K4 -0.00062 -0.00065 0.00001
K5 -0.00082 -0.00204 0.00187
K6 0.00055 0.00132 0.00119
K7 0.00205 0.00335 -0.00284
K8 0.00052 -0.00559 -0.00642
K9 -0.00005 -0.00104 0.00242
K10 0.00187 -0.00181 -0.00764
K11 -0.00065 -0.00183 0.00219
K12 -0.00130 0.00320 -0.00340
Ca1 0.00083 0.00087 0.00136
Ca2 -0.00342 0.00697 -0.00421
Se1 -0.00348 0.01138 -0.00047
Se2 0.00142 -0.00345 -0.00441
Se3 0.00323 0.05772 0.00163
Se4 0.00025 -0.01385 0.00151
Se5 0.00297 -0.01024 0.00970
Se6 0.00136 0.01146 0.00460
Se7 -0.06921 0.20208 -0.13859
Se8 -0.00808 -0.00611 -0.00096
Pb1 -0.00273 -0.00334 0.00391
Pb2 0.00415 0.00130 -0.00684

O20 moved by -0.00395 -0.01447 -0.00005
O1 0.00286 0.00107 -0.00163
O2 -0.00288 0.00412 -0.00358
O3 -0.00224 0.00153 0.00396
O4 0.00588 -0.00032 0.00803
O5 0.00832 -0.00358 -0.01662
O6 -0.00281 -0.01098 0.00071
O7 0.00852 0.01113 0.00507
O8 -0.00503 0.00265 -0.00599
O9 -0.00227 -0.00042 0.00630
O10 0.01544 -0.04378 0.04118
O11 0.00045 -0.00162 -0.00066
O12 -0.02772 -0.01455 -0.01719
O13 0.00364 0.01290 0.00050
O14 -0.00630 0.00166 -0.00443
O15 0.00017 0.00088 -0.00413
O16 -0.00228 -0.00770 -0.00100
O17 0.00230 -0.00231 -0.00541
O18 -0.00299 -0.01126 0.00044
O19 0.03962 0.04962 0.01979
O20 -0.07256 0.27332 -0.20258
O21 -0.02118 0.01538 0.03962
O22 0.00522 -0.00427 0.00799
O23 0.00171 -0.00300 -0.00278
O24 -0.00707 -0.01248 -0.00386
F1 -0.00079 0.00045 0.00354
F2 0.00196 0.00038 0.00434
F3 0.00294 -0.00073 -0.00131
F4 0.00021 -0.00001 -0.00180
K1 0.00002 -0.00030 -0.00073
K2 0.00076 -0.00116 0.00415
K3 -0.00062 0.00035 0.00029
K4 -0.00072 -0.00047 -0.00184
K5 -0.00021 -0.00299 -0.00137
K6 0.00061 0.00163 -0.00125
K7 -0.00183 -0.00265 0.00152
K8 -0.00280 0.00295 -0.00192
K9 -0.00137 -0.00277 -0.00236
K10 -0.00195 -0.00041 0.00420
K11 0.00153 0.00393 -0.00065
K12 0.00186 0.00239 0.00270
Ca1 0.00016 0.00088 -0.00157
Ca2 0.00133 -0.00741 0.00420
Se1 -0.00354 0.01183 -0.00720
Se2 -0.00123 -0.00443 0.00143
Se3 0.00258 0.06287 -0.00519
Se4 0.00050 -0.01359 -0.00368
Se5 0.00526 -0.01399 0.00294
Se6 -0.00085 0.01463 0.00133
Se7 0.05005 -0.32193 0.12920
Se8 0.00558 0.01113 0.00583
Pb1 -0.00220 0.00261 -0.00232
Pb2 0.00393 -0.00126 0.00380

O20 moved by 0.00250 0.00286 0.01451
O1 0.01195 0.00438 0.00225
O2 -0.00158 0.00371 -0.00137
O3 -0.00299 0.00155 0.00502
O4 0.00641 -0.00043 0.00923
O5 0.00827 -0.00324 -0.01640
O6 -0.00272 -0.01089 0.00148
O7 0.00881 0.01153 0.00657
O8 -0.00420 0.00204 -0.00436
O9 -0.00239 0.00039 0.00809
O10 0.01600 -0.04256 0.04004
O11 0.00002 -0.00158 0.00037
O12 -0.02771 -0.01419 -0.01726
O13 0.00328 0.01196 0.00196
O14 -0.00501 0.00095 -0.00448
O15 -0.00294 0.00153 -0.00522
O16 -0.00020 0.00002 -0.00223
O17 0.00221 -0.00122 -0.00632
O18 -0.00339 -0.00183 -0.00319
O19 0.05893 -0.00514 0.03480
O20 -0.09907 0.19834 -0.23341
O21 -0.01255 -0.02465 0.04259
O22 0.00526 -0.00421 0.00870
O23 0.00444 -0.00030 -0.00605
O24 -0.00784 -0.01118 -0.00415
F1 -0.00096 0.00040 0.00452
F2 0.00166 -0.00373 0.00579
F3 0.00025 -0.00056 -0.00323
F4 0.00070 0.00033 0.00016
K1 0.00000 -0.00035 -0.00158
K2 0.00170 -0.00218 0.00130
K3 -0.00078 0.00097 -0.00078
K4 -0.00073 -0.00068 -0.00283
K5 0.00002 -0.00224 -0.00217
K6 0.00067 0.00165 -0.00188
K7 0.00041 0.00089 0.00339
K8 -0.00129 -0.00070 -0.00165
K9 -0.00136 -0.00234 -0.00360
K10 0.00120 -0.00318 -0.00028
K11 0.00043 0.00271 0.00023
K12 -0.00131 0.00051 -0.00003
Ca1 0.00024 0.00089 -0.00404
Ca2 0.01288 -0.00998 0.01987
Se1 -0.00367 0.01178 -0.00879
Se2 -0.00465 -0.00859 0.00029
Se3 0.00265 0.06129 -0.00474
Se4 0.00003 -0.01390 -0.00617
Se5 0.00603 -0.01314 0.00188
Se6 -0.00028 0.01479 0.00176
Se7 0.03483 -0.15542 0.12849
Se8 0.00060 0.00263 0.00957
Pb1 -0.00189 0.00192 -0.00201
Pb2 -0.00039 0.00114 0.00988

O20 moved by -0.00250 -0.00286 -0.01451
O1 -0.00626 -0.00927 -0.00232
O2 -0.00245 0.00199 -0.00424
O3 0.00081 0.00028 -0.00087
O4 0.00338 0.00011 0.00104
O5 0.00987 -0.00346 -0.02102
O6 -0.00296 -0.01099 -0.00207
O7 0.00834 0.01001 0.00188
O8 -0.00724 0.00414 -0.01107
O9 -0.00042 0.00071 0.00093
O10 0.01040 -0.03346 0.03337
O11 0.00256 -0.00122 -0.00632
O12 -0.02943 -0.01407 -0.01998
O13 0.00335 0.00999 -0.00184
O14 -0.00854 0.00146 -0.00758
O15 -0.00145 -0.00045 0.00844
O16 0.00278 -0.00466 0.00698
O17 0.00145 -0.00033 -0.00431
O18 0.00036 0.00875 0.00446
O19 -0.00032 0.03477 0.00678
O20 0.07570 -0.12178 0.16346
O21 -0.00308 0.03194 -0.00586
O22 0.00399 -0.00217 0.00537
O23 0.00140 -0.00006 0.00110
O24 -0.00780 -0.01080 -0.00398
F1 -0.00030 0.00024 0.00036
F2 0.00199 0.00668 -0.01184
F3 -0.00261 -0.00251 0.00824
F4 0.00047 -0.00052 -0.00313
K1 -0.00020 0.00004 0.00158
K2 0.00044 0.00536 0.00617
K3 0.00018 0.00080 0.00392
K4 -0.00061 -0.00045 0.00097
K5 -0.00105 -0.00279 0.00265
K6 0.00049 0.00131 0.00181
K7 0.00014 -0.00003 -0.00492
K8 -0.00102 -0.00191 -0.00664
K9 -0.00006 -0.00147 0.00364
K10 -0.00125 0.00096 -0.00322
K11 0.00048 -0.00059 0.00126
K12 0.00186 0.00509 -0.00070
Ca1 0.00075 0.00087 0.00379
Ca2 -0.01459 0.00893 -0.01976
Se1 -0.00335 0.01144 0.00108
Se2 0.00475 0.00062 -0.00324
Se3 0.00316 0.05928 0.00118
Se4 0.00071 -0.01354 0.00395
Se5 0.00221 -0.01108 0.01073
Se6 0.00074 0.01128 0.00412
Se7 -0.05014 0.03193 -0.13054
Se8 -0.00306 0.00233 -0.00458
Pb1 -0.00302 -0.00264 0.00361
Pb2 0.00845 -0.00111 -0.01283

O21 moved by 0.01500 0.00006 0.00001
O1 0.00135 -0.00351 0.00039
O2 -0.00240 0.00257 -0.00273
O3 0.00215 -0.00040 -0.00033
O4 0.00436 -0.00005 0.00386
O5 0.00927 -0.00337 -0.01955
O6 -0.00307 -0.01102 -0.00069
O7 0.00872 0.01065 0.00358
O8 -0.00618 0.00347 -0.00802
O9 -0.00101 0.00070 0.00347
O10 0.01278 -0.03710 0.03576
O11 0.00084 -0.00174 -0.00332
O12 -0.02870 -0.01412 -0.01913
O13 0.00304 0.00870 -0.00119
O14 0.00087 -0.00003 -0.00821
O15 0.00394 0.00240 0.00695
O16 0.00107 -0.00195 0.00375
O17 0.00470 0.00124 -0.00737
O18 -0.00169 0.00463 0.00082
O19 0.09877 0.02013 0.00290
O20 -0.02571 0.05922 -0.04292
O21 -0.21280 0.01781 0.19495
O22 0.00592 -0.00366 0.00673
O23 0.00212 -0.00053 -0.00262
O24 -0.00672 -0.01062 -0.00359
F1 -0.00062 0.00019 0.00187
F2 0.00177 0.00213 -0.00461
F3 -0.00159 -0.00399 0.00403
F4 0.00030 0.00124 -0.00101
K1 -0.00042 0.00015 0.00024
K2 0.00101 0.00209 0.00553
K3 -0.00019 0.00092 0.00212
K4 -0.00053 -0.00053 -0.00014
K5 -0.00064 -0.00247 0.00089
K6 0.00037 0.00128 0.00048
K7 -0.00144 -0.00036 0.00046
K8 -0.00222 -0.00025 -0.00436
K9 0.00158 -0.00195 -0.00054
K10 0.00189 0.00002 -0.00317
K11 0.00231 0.00153 -0.00004
K12 -0.00165 0.00128 -0.00169
Ca1 0.00143 0.00112 0.00072
Ca2 0.00331 -0.00223 0.00144
Se1 -0.00272 0.01134 -0.00275
Se2 0.00261 -0.00372 -0.00337
Se3 0.00282 0.05993 -0.00063
Se4 -0.00016 -0.01363 0.00008
Se5 0.00222 -0.00931 0.01098
Se6 -0.00394 0.01434 0.00434
Se7 0.15006 -0.10596 -0.15240
Se8 -0.00058 0.00168 0.00073
Pb1 -0.00239 -0.00083 0.00236
Pb2 -0.02424 0.00250 -0.00503

O21 moved by -0.01500 -0.00006 -0.00001
O1 0.00418 -0.00148 -0.00049
O2 -0.00163 0.00311 -0.00285
O3 -0.00428 0.00220 0.00442
O4 0.00542 -0.00026 0.00640
O5 0.00887 -0.00332 -0.01789
O6 -0.00262 -0.01087 0.00010
O7 0.00843 0.01089 0.00484
O8 -0.00527 0.00272 -0.00743
O9 -0.00181 0.00040 0.00553
O10 0.01357 -0.03888 0.03763
O11 0.00175 -0.00107 -0.00261
O12 -0.02844 -0.01413 -0.01812
O13 0.00354 0.01318 0.00131
O14 -0.01427 0.00239 -0.00404
O15 -0.00828 -0.00125 -0.00345
O16 0.00151 -0.00269 0.00100
O17 -0.00097 -0.00269 -0.00336
O18 -0.00133 0.00231 0.00050
O19 -0.04092 0.00877 0.03988
O20 0.00092 0.02432 -0.03063
O21 0.20480 -0.01249 -0.17004
O22 0.00332 -0.00269 0.00730
O23 0.00369 0.00017 -0.00229
O24 -0.00888 -0.01135 -0.00455
F1 -0.00064 0.00045 0.00300
F2 0.00187 0.00092 -0.00161
F3 -0.00081 0.00084 0.00105
F4 0.00088 -0.00143 -0.00195
K1 0.00022 -0.00045 -0.00023
K2 0.00113 0.00102 0.00179
K3 -0.00040 0.00085 0.00103
K4 -0.00080 -0.00060 -0.00170
K5 -0.00040 -0.00255 -0.00039
K6 0.00078 0.00167 -0.00054
K7 0.00197 0.00123 -0.00200
K8 -0.00010 -0.00236 -0.00395
K9 -0.00313 -0.00191 0.00043
K10 -0.00193 -0.00221 -0.00023
K11 -0.00140 0.00057 0.00155
K12 0.00215 0.00435 0.00098
Ca1 -0.00041 0.00063 -0.00096
Ca2 -0.00568 0.00190 -0.00168
Se1 -0.00428 0.01187 -0.00495
Se2 -0.00240 -0.00417 0.00030
Se3 0.00300 0.06064 -0.00292
Se4 0.00089 -0.01380 -0.00227
Se5 0.00605 -0.01484 0.00173
Se6 0.00432 0.01170 0.00166
Se7 -0.17026 -0.02241 0.16513
Se8 -0.00185 0.00326 0.00422
Pb1 -0.00252 0.00008 -0.00075
Pb2 0.03241 -0.00259 0.00214

O21 moved by 0.00395 0.01447 0.00005
O1 0.00138 -0.00377 -0.00025
O2 -0.00183 0.00234 -0.00227
O3 -0.00091 0.00036 0.00254
O4 0.00480 -0.00016 0.00482
O5 0.00911 -0.00330 -0.01868
O6 -0.00274 -0.01065 -0.00058
O7 0.00864 0.01085 0.00436
O8 -0.00552 0.00305 -0.00698
O9 -0.00163 0.00048 0.00494
O10 0.01303 -0.03749 0.03650
O11 0.00104 -0.00215 -0.00419
O12 -0.02862 -0.01402 -0.01856
O13 0.00167 0.01021 0.00238
O14 -0.00720 -0.00019 -0.00640
O15 -0.00377 0.00044 0.00486
O16 0.00232 -0.00035 0.00373
O17 0.00308 -0.00120 -0.00475
O18 -0.00061 0.00546 0.00078
O19 0.06135 0.00062 0.00087
O20 0.00168 0.02935 -0.06584
O21 -0.04819 -0.05196 0.04980
O22 0.00518 -0.00258 0.00648
O23 0.00324 0.00051 -0.00155
O24 -0.00925 -0.00981 -0.00431
F1 -0.00064 0.00053 0.00256
F2 0.00171 0.00205 -0.00424
F3 -0.00237 -0.00234 0.00196
F4 0.00150 0.00308 -0.00079
K1 0.00008 -0.00081 0.00009
K2 0.00081 0.00241 0.00315
K3 -0.00023 0.00085 0.00160
K4 -0.00069 -0.00052 -0.00121
K5 -0.00059 -0.00255 0.00032
K6 0.00057 0.00166 0.00001
K7 -0.00046 -0.00006 -0.00029
K8 -0.00034 -0.00293 -0.00433
K9 -0.00072 0.00016 -0.00099
K10 0.00087 -0.00483 -0.00152
K11 0.00169 0.01044 -0.00288
K12 -0.00056 0.00072 -0.00043
Ca1 0.00012 -0.00092 -0.00076
Ca2 0.00116 -0.00220 0.00200
Se1 -0.00386 0.01182 -0.00285
Se2 0.00129 -0.00301 -0.00330
Se3 0.00303 0.05997 -0.00187
Se4 0.00023 -0.01350 -0.00185
Se5 0.00558 -0.00872 0.00486
Se6 0.00065 0.01314 0.00378
Se7 -0.00905 0.00319 0.01854
Se8 -0.00302 0.00022 0.00034
Pb1 -0.00253 -0.00068 0.00048
Pb2 -0.00052 0.00672 -0.00002

O21 moved by -0.00395 -0.01447 -0.00005
O1 0.00418 -0.00120 0.00012
O2 -0.00221 0.00336 -0.00336
O3 -0.00124 0.00145 0.00157
O4 0.00497 -0.00016 0.00540
O5 0.00904 -0.00339 -0.01877
O6 -0.00295 -0.01124 -0.00004
O7 0.00850 0.01068 0.00406
O8 -0.00595 0.00314 -0.00849
O9 -0.00118 0.00062 0.00403
O10 0.01333 -0.03849 0.03688
O11 0.00155 -0.00066 -0.00179
O12 -0.02853 -0.01424 -0.01870
O13 0.00496 0.01174 -0.00226
O14 -0.00629 0.00259 -0.00564
O15 -0.00061 0.00064 -0.00159
O16 0.00029 -0.00429 0.00110
O17 0.00061 -0.00039 -0.00584
O18 -0.00238 0.00149 0.00057
O19 -0.00223 0.02865 0.04111
O20 -0.02666 0.05436 -0.00706
O21 0.03094 0.05785 -0.01035
O22 0.00409 -0.00380 0.00757
O23 0.00255 -0.00088 -0.00334
O24 -0.00640 -0.01218 -0.00383
F1 -0.00061 0.00011 0.00230
F2 0.00194 0.00101 -0.00198
F3 0.00002 -0.00075 0.00313
F4 -0.00033 -0.00325 -0.00221
K1 -0.00026 0.00050 -0.00006
K2 0.00133 0.00069 0.00419
K3 -0.00037 0.00092 0.00157
K4 -0.00065 -0.00061 -0.00061
K5 -0.00045 -0.00248 0.00019
K6 0.00058 0.00129 -0.00005
K7 0.00100 0.00091 -0.00123
K8 -0.00197 0.00032 -0.00400
K9 -0.00072 -0.00398 0.00100
K10 -0.00095 0.00250 -0.00189
K11 -0.00069 -0.00762 0.00401
K12 0.00112 0.00486 -0.00032
Ca1 0.00087 0.00267 0.00057
Ca2 -0.00357 0.00183 -0.00224
Se1 -0.00316 0.01140 -0.00479
Se2 -0.00115 -0.00490 0.00035
Se3 0.00279 0.06060 -0.00165
Se4 0.00051 -0.01394 -0.00030
Se5 0.00261 -0.01545 0.00781
Se6 -0.00018 0.01296 0.00211
Se7 -0.00266 -0.13332 -0.01976
Se8 0.00055 0.00476 0.00452
Pb1 -0.00239 -0.00006 0.00115
Pb2 0.00840 -0.00668 -0.00308

O21 moved by 0.00250 0.00286 0.01451
O1 0.00311 -0.00208 0.00120
O2 -0.00113 0.00191 0.00040
O3 -0.00411 0.00272 0.00479
O4 0.00655 -0.00029 0.01032
O5 0.00830 -0.00307 -0.01611
O6 -0.00315 -0.01132 0.00127
O7 0.00881 0.01141 0.00629
O8 -0.00427 0.00235 -0.00386
O9 -0.00306 0.00017 0.00855
O10 0.01390 -0.04010 0.03917
O11 0.00015 -0.00268 0.00150
O12 -0.02806 -0.01393 -0.01699
O13 0.00074 0.01336 0.00236
O14 -0.01403 0.00218 -0.01236
O15 -0.00679 0.00168 0.00687
O16 0.00116 -0.00138 -0.00079
O17 0.00242 0.00142 -0.01197
O18 -0.00182 0.00191 0.00022
O19 0.03276 -0.00169 -0.00857
O20 -0.01650 0.02134 -0.01384
O21 0.14296 -0.02313 -0.24776
O22 0.00305 -0.00288 0.00552
O23 0.00405 0.00082 -0.00164
O24 -0.00731 -0.01139 -0.00616
F1 -0.00087 0.00056 0.00423
F2 0.00188 0.00014 0.00014
F3 -0.00083 -0.00232 0.00042
F4 0.00123 0.00079 -0.00166
K1 -0.00012 -0.00074 -0.00080
K2 0.00059 0.00053 0.00029
K3 -0.00024 0.00097 -0.00041
K4 -0.00079 -0.00072 -0.00318
K5 -0.00054 -0.00231 -0.00178
K6 0.00057 0.00199 -0.00167
K7 0.00208 0.00208 -0.00196
K8 -0.00020 -0.00347 -0.00324
K9 -0.00230 -0.00234 0.00023
K10 0.00026 -0.00391 0.00350
K11 0.00069 0.00226 0.00370
K12 -0.00005 0.00287 0.00317
Ca1 0.00039 -0.00081 -0.00304
Ca2 -0.00701 0.00477 -0.00404
Se1 -0.00291 0.01235 -0.01011
Se2 0.00103 -0.00375 -0.00642
Se3 0.00297 0.06085 -0.00522
Se4 0.00020 -0.01347 -0.00676
Se5 0.01154 -0.01468 0.00550
Se6 -0.00113 0.01373 0.00885
Se7 -0.15661 -0.00312 0.25495
Se8 -0.00128 0.00085 0.00439
Pb1 -0.00236 0.00023 -0.00416
Pb2 0.01606 -0.00070 0.01671

O21 moved by -0.00250 -0.00286 -0.01451
O1 0.00244 -0.00289 -0.00135
O2 -0.00290 0.00379 -0.00602
O3 0.00196 -0.00091 -0.00069
O4 0.00321 -0.00003 -0.00010
O5 0.00985 -0.00362 -0.02133
O6 -0.00253 -0.01056 -0.00187
O7 0.00833 0.01012 0.00212
O8 -0.00719 0.00384 -0.01162
O9 0.00025 0.00093 0.00042
O10 0.01246 -0.03589 0.03421
O11 0.00245 -0.00010 -0.00748
O12 -0.02909 -0.01433 -0.02027
O13 0.00592 0.00854 -0.00227
O14 0.00057 0.00022 0.00032
O15 0.00232 -0.00060 -0.00360
O16 0.00144 -0.00328 0.00554
O17 0.00119 -0.00299 0.00139
O18 -0.00120 0.00498 0.00109
O19 0.02669 0.03043 0.05003
O20 -0.00883 0.06182 -0.05881
O21 -0.14686 0.02917 0.27458
O22 0.00620 -0.00349 0.00856
O23 0.00179 -0.00119 -0.00329
O24 -0.00834 -0.01060 -0.00197
F1 -0.00038 0.00008 0.00064
F2 0.00177 0.00291 -0.00634
F3 -0.00152 -0.00074 0.00463
F4 -0.00006 -0.00102 -0.00131
K1 -0.00007 0.00044 0.00081
K2 0.00154 0.00256 0.00702
K3 -0.00036 0.00080 0.00357
K4 -0.00055 -0.00041 0.00135
K5 -0.00049 -0.00272 0.00228
K6 0.00059 0.00096 0.00161
K7 -0.00151 -0.00122 0.00044
K8 -0.00209 0.00084 -0.00507
K9 0.00062 -0.00155 -0.00048
K10 -0.00034 0.00175 -0.00693
K11 0.00021 -0.00013 -0.00221
K12 0.00059 0.00272 -0.00392
Ca1 0.00061 0.00259 0.00281
Ca2 0.00450 -0.00507 0.00379
Se1 -0.00412 0.01085 0.00246
Se2 -0.00089 -0.00416 0.00346
Se3 0.00284 0.05973 0.00169
Se4 0.00055 -0.01397 0.00461
Se5 -0.00336 -0.00953 0.00718
Se6 0.00163 0.01233 -0.00301
Se7 0.13143 -0.12536 -0.24341
Se8 -0.00118 0.00415 0.00059
Pb1 -0.00255 -0.00096 0.00579
Pb2 -0.00755 0.00071 -0.01965

O22 moved by 0.01500 0.00006 0.00001
O1 0.00286 -0.00226 0.00116
O2 -0.00150 0.00218 -0.00116
O3 -0.00191 0.00155 0.00077
O4 0.00652 0.00060 0.00751
O5 0.00861 -0.00300 -0.01719
O6 0.00512 -0.00667 0.00636
O7 0.00904 0.01117 0.00484
O8 -0.00283 -0.00076 -0.00469
O9 -0.00224 0.00017 0.00661
O10 0.01355 -0.03882 0.03838
O11 0.00748 -0.00187 -0.00690
O12 -0.02825 -0.01388 -0.01756
O13 -0.00009 0.01139 -0.00251
O14 -0.01130 -0.00024 -0.01069
O15 -0.00289 0.00066 0.00364
O16 0.00236 -0.00268 0.00246
O17 -0.02692 0.00896 -0.00116
O18 -0.00169 0.00401 0.00198
O19 0.03135 0.01324 0.02294
O20 -0.01183 0.04095 -0.03593
O21 -0.00658 0.00341 0.01680
O22 -0.21216 0.09794 -0.17000
O23 0.00237 0.00048 -0.00024
O24 0.01522 0.00284 0.01685
F1 -0.00378 0.00017 0.00448
F2 0.00170 0.00137 -0.00197
F3 -0.00158 -0.00157 0.00354
F4 0.00792 -0.00639 -0.00467
K1 -0.00282 -0.00194 0.00293
K2 0.00101 0.00162 0.00268
K3 -0.00023 0.00104 -0.00006
K4 -0.00039 -0.00034 -0.00166
K5 -0.00056 -0.00243 -0.00069
K6 0.00353 -0.00018 -0.00252
K7 0.00022 0.00046 -0.00171
K8 -0.00132 -0.00133 -0.00702
K9 -0.00210 0.00064 0.00238
K10 0.00240 -0.00030 0.00143
K11 -0.00183 0.00078 0.00307
K12 -0.00232 0.00070 0.00020
Ca1 0.00775 -0.00187 0.00262
Ca2 -0.00116 -0.00015 -0.00227
Se1 -0.01147 0.00452 -0.00460
Se2 0.00023 -0.00377 -0.00408
Se3 0.00295 0.06067 -0.00404
Se4 -0.00039 -0.01396 -0.00378
Se5 0.00892 -0.01442 0.01160
Se6 0.20556 -0.09426 0.14768
Se7 -0.01012 -0.06421 -0.00051
Se8 0.00003 0.00181 0.00028
Pb1 -0.00254 -0.00033 -0.00254
Pb2 0.00605 0.00422 -0.00303

O22 moved by -0.01500 -0.00006 -0.00001
O1 0.00270 -0.00271 -0.00127
O2 -0.00253 0.00351 -0.00445
O3 -0.00025 0.00030 0.00336
O4 0.00323 -0.00091 0.00272
O5 0.00954 -0.00370 -0.02023
O6 -0.01086 -0.01520 -0.00705
O7 0.00810 0.01037 0.00358
O8 -0.00864 0.00696 -0.01078
O9 -0.00058 0.00092 0.00239
O10 0.01281 -0.03717 0.03501
O11 -0.00491 -0.00094 0.00093
O12 -0.02890 -0.01438 -0.01968
O13 0.00671 0.01048 0.00262
O14 -0.00227 0.00265 -0.00140
O15 -0.00154 0.00043 -0.00032
O16 0.00026 -0.00197 0.00235
O17 0.03025 -0.01024 -0.00963
O18 -0.00131 0.00291 -0.00065
O19 0.02796 0.01573 0.01896
O20 -0.01311 0.04255 -0.03734
O21 -0.00918 0.00297 0.02058
O22 0.21456 -0.09908 0.17261
O23 0.00345 -0.00084 -0.00465
O24 -0.03030 -0.02478 -0.02426
F1 0.00255 0.00042 0.00046
F2 0.00195 0.00167 -0.00422
F3 -0.00078 -0.00150 0.00152
F4 -0.00679 0.00628 0.00169
K1 0.00269 0.00164 -0.00291
K2 0.00113 0.00148 0.00462
K3 -0.00038 0.00073 0.00321
K4 -0.00095 -0.00078 -0.00018
K5 -0.00047 -0.00260 0.00117
K6 -0.00240 0.00312 0.00242
K7 0.00034 0.00040 0.00017
K8 -0.00096 -0.00130 -0.00131
K9 0.00069 -0.00446 -0.00230
K10 -0.00250 -0.00182 -0.00480
K11 0.00223 0.00126 -0.00130
K12 0.00287 0.00489 -0.00092
Ca1 -0.00682 0.00398 -0.00307
Ca2 -0.00132 -0.00016 0.00199
Se1 0.00449 0.01871 -0.00303
Se2 -0.00008 -0.00414 0.00107
Se3 0.00287 0.05991 0.00048
Se4 0.00114 -0.01347 0.00159
Se5 -0.00069 -0.00978 0.00108
Se6 -0.19786 0.11451 -0.13098
Se7 -0.00327 -0.06540 0.00134
Se8 -0.00252 0.00318 0.00462
Pb1 -0.00237 -0.00041 0.00414
Pb2 0.00200 -0.00427 0.00006

O22 moved by 0.00395 0.01447 0.00005
O1 0.00275 -0.00255 -0.00088
O2 -0.00242 0.00345 -0.00414
O3 -0.00001 0.00390 0.00230
O4 0.00463 -0.00087 0.00493
O5 0.00931 -0.00340 -0.01908
O6 -0.00573 -0.01605 -0.00177
O7 0.00844 0.01085 0.00356
O8 -0.00869 0.00790 -0.01093
O9 -0.00075 0.00114 0.00282
O10 0.01306 -0.03771 0.03602
O11 -0.00024 -0.00264 -0.00030
O12 -0.02876 -0.01427 -0.01886
O13 0.00784 0.02602 0.00192
O14 -0.00482 0.00301 -0.00336
O15 -0.00181 0.00040 -0.00006
O16 0.00172 -0.00310 0.00256
O17 0.00548 -0.00684 -0.01939
O18 -0.00135 0.00290 0.00019
O19 0.02860 0.01625 0.01910
O20 -0.01307 0.04284 -0.03759
O21 -0.00802 0.00400 0.01844
O22 0.04372 -0.10127 0.07210
O23 0.00324 -0.00062 -0.00347
O24 0.01409 -0.04207 0.01550
F1 0.00064 0.00111 -0.00392
F2 0.00192 0.00157 -0.00382
F3 -0.00099 -0.00077 0.00255
F4 -0.00439 0.00240 0.00109
K1 -0.00362 -0.00169 0.00100
K2 0.00111 0.00150 0.00432
K3 -0.00003 0.00111 0.00271
K4 -0.00099 -0.00169 -0.00038
K5 -0.00084 -0.00215 0.00130
K6 0.00037 0.00556 0.00165
K7 0.00025 0.00030 -0.00030
K8 -0.00058 -0.00071 -0.00370
K9 0.00033 -0.00497 -0.00147
K10 0.00013 -0.00287 -0.00628
K11 0.00295 0.00509 -0.00133
K12 0.00032 0.00177 -0.00159
Ca1 -0.00524 0.01857 -0.00973
Ca2 -0.00110 -0.00041 0.00083
Se1 -0.00220 0.01481 -0.00550
Se2 -0.00009 -0.00417 0.00045
Se3 0.00289 0.06017 -0.00094
Se4 0.00132 -0.01439 0.00120
Se5 -0.00090 -0.02076 0.00453
Se6 -0.05139 0.11642 -0.05203
Se7 -0.00488 -0.06518 0.00265
Se8 -0.00220 0.00353 0.00360
Pb1 -0.00249 -0.00076 0.00216
Pb2 0.00247 -0.00475 0.00136

O22 moved by -0.00395 -0.01447 -0.00005
O1 0.00281 -0.00242 0.00075
O2 -0.00162 0.00225 -0.00149
O3 -0.00215 -0.00210 0.00182
O4 0.00514 0.00055 0.00530
O5 0.00884 -0.00330 -0.01837
O6 0.00000 -0.00590 0.00113
O7 0.00871 0.01068 0.00485
O8 -0.00280 -0.00166 -0.00456
O9 -0.00205 -0.00004 0.00614
O10 0.01330 -0.03827 0.03734
O11 0.00279 -0.00015 -0.00561
O12 -0.02839 -0.01399 -0.01841
O13 -0.00115 -0.00392 -0.00178
O14 -0.00865 -0.00058 -0.00859
O15 -0.00260 0.00069 0.00335
O16 0.00087 -0.00154 0.00219
O17 -0.00167 0.00548 0.00852
O18 -0.00165 0.00400 0.00112
O19 0.03069 0.01273 0.02278
O20 -0.01188 0.04068 -0.03570
O21 -0.00776 0.00242 0.01896
O22 -0.03354 0.09255 -0.05660
O23 0.00259 0.00024 -0.00147
O24 -0.02957 0.02015 -0.02351
F1 -0.00187 -0.00048 0.00872
F2 0.00173 0.00148 -0.00240
F3 -0.00135 -0.00231 0.00250
F4 0.00550 -0.00259 -0.00401
K1 0.00340 0.00140 -0.00100
K2 0.00103 0.00159 0.00300
K3 -0.00057 0.00066 0.00047
K4 -0.00035 0.00055 -0.00144
K5 -0.00020 -0.00287 -0.00079
K6 0.00080 -0.00261 -0.00177
K7 0.00032 0.00056 -0.00123
K8 -0.00171 -0.00192 -0.00459
K9 -0.00174 0.00113 0.00151
K10 -0.00021 0.00075 0.00283
K11 -0.00211 -0.00297 0.00284
K12 0.00024 0.00387 0.00085
Ca1 0.00555 -0.01603 0.00874
Ca2 -0.00137 0.00011 -0.00107
Se1 -0.00477 0.00844 -0.00219
Se2 0.00024 -0.00375 -0.00342
Se3 0.00293 0.06040 -0.00258
Se4 -0.00058 -0.01306 -0.00334
Se5 0.00904 -0.00344 0.00804
Se6 0.05141 -0.08918 0.05746
Se7 -0.00848 -0.06445 -0.00178
Se8 -0.00028 0.00146 0.00137
Pb1 -0.00243 0.00002 -0.00051
Pb2 0.00555 0.00461 -0.00434

O22 moved by 0.00250 0.00286 0.01451
O1 0.00299 -0.00195 0.00268
O2 -0.00083 0.00132 0.00083
O3 0.00097 0.00327 -0.00225
O4 0.00589 0.00093 0.00939
O5 0.00877 -0.00247 -0.01481
O6 0.00579 -0.00795 0.00485
O7 0.00864 0.01100 0.00535
O8 -0.00302 -0.00043 -0.00517
O9 -0.00292 0.00011 0.00796
O10 0.01411 -0.04003 0.04038
O11 0.00258 -0.00088 -0.00782
O12 -0.02827 -0.01331 -0.01544
O13 0.00166 0.01120 -0.00480
O14 -0.01111 0.00049 -0.01450
O15 -0.00340 0.00082 0.00617
O16 0.00250 -0.00304 0.00492
O17 0.00511 -0.02404 0.03353
O18 -0.00175 0.00432 0.00356
O19 0.03155 0.01367 0.02142
O20 -0.01226 0.04084 -0.03493
O21 -0.00804 0.00292 0.01702
O22 -0.18442 0.10359 -0.25345
O23 0.00174 0.00088 0.00255
O24 0.01983 -0.00479 0.00755
F1 -0.00227 -0.00456 0.00934
F2 0.00146 0.00121 -0.00075
F3 -0.00139 -0.00315 0.00474
F4 0.00281 -0.00064 -0.00790
K1 0.00156 0.00126 0.00377
K2 0.00102 0.00164 0.00172
K3 -0.00065 0.00135 -0.00130
K4 -0.00055 -0.00004 -0.00216
K5 0.00011 -0.00194 -0.00246
K6 0.00079 0.00106 0.00216
K7 0.00022 0.00054 -0.00270
K8 -0.00210 -0.00165 -0.00786
K9 -0.00103 -0.00138 0.00347
K10 0.00134 -0.00404 -0.00125
K11 -0.00283 0.00147 0.00730
K12 -0.00140 0.00038 0.00054
Ca1 0.00302 -0.00292 0.01346
Ca2 -0.00117 0.00010 -0.00497
Se1 -0.01086 0.00569 -0.00504
Se2 0.00032 -0.00373 -0.00715
Se3 0.00276 0.06092 -0.00723
Se4 0.00053 -0.01452 -0.00449
Se5 0.00605 -0.01463 0.01676
Se6 0.15060 -0.06743 0.19082
Se7 -0.00831 -0.06426 -0.00125
Se8 0.00044 0.00212 -0.00335
Pb1 -0.00253 -0.00067 -0.00586
Pb2 0.00592 0.01128 -0.00334

O22 moved by -0.00250 -0.00286 -0.01451
O1 0.00256 -0.00302 -0.00280
O2 -0.00320 0.00437 -0.00644
O3 -0.00318 -0.00146 0.00642
O4 0.00390 -0.00125 0.00087
O5 0.00937 -0.00423 -0.02263
O6 -0.01156 -0.01391 -0.00550
O7 0.00850 0.01053 0.00308
O8 -0.00843 0.00661 -0.01027
O9 0.00010 0.00099 0.00103
O10 0.01224 -0.03596 0.03300
O11 -0.00003 -0.00191 0.00193
O12 -0.02887 -0.01495 -0.02183
O13 0.00495 0.01066 0.00493
O14 -0.00243 0.00194 0.00239
O15 -0.00102 0.00027 -0.00285
O16 0.00010 -0.00160 -0.00018
O17 -0.00115 0.02166 -0.04292
O18 -0.00127 0.00259 -0.00224
O19 0.02778 0.01531 0.02044
O20 -0.01269 0.04269 -0.03836
O21 -0.00774 0.00349 0.02032
O22 0.18126 -0.10216 0.25708
O23 0.00409 -0.00124 -0.00746
O24 -0.03464 -0.01731 -0.01541
F1 0.00104 0.00527 -0.00452
F2 0.00218 0.00183 -0.00545
F3 -0.00096 0.00004 0.00032
F4 -0.00158 0.00040 0.00494
K1 -0.00173 -0.00156 -0.00380
K2 0.00112 0.00146 0.00558
K3 0.00006 0.00042 0.00446
K4 -0.00079 -0.00109 0.00031
K5 -0.00115 -0.00309 0.00296
K6 0.00053 0.00164 -0.00275
K7 0.00034 0.00032 0.00117
K8 -0.00020 -0.00099 -0.00045
K9 -0.00038 -0.00244 -0.00342
K10 -0.00142 0.00192 -0.00209
K11 0.00370 0.00064 -0.00579
K12 0.00194 0.00523 -0.00125
Ca1 -0.00219 0.00510 -0.01381
Ca2 -0.00128 -0.00041 0.00470
Se1 0.00389 0.01755 -0.00269
Se2 -0.00017 -0.00418 0.00414
Se3 0.00306 0.05966 0.00370
Se4 0.00020 -0.01290 0.00229
Se5 0.00224 -0.00958 -0.00415
Se6 -0.13888 0.08636 -0.17529
Se7 -0.00508 -0.06538 0.00214
Se8 -0.00290 0.00284 0.00830
Pb1 -0.00239 -0.00006 0.00746
Pb2 0.00213 -0.01119 0.00043

O23 moved by 0.01500 0.00006 0.00001
O1 0.00322 -0.00214 0.00118
O2 -0.00021 0.00181 -0.00237
O3 -0.00058 0.00089 0.00072
O4 0.00490 0.00118 0.00970
O5 0.01514 -0.00665 -0.02373
O6 -0.00228 -0.01051 -0.00091
O7 0.00800 0.01048 0.00313
O8 -0.00641 0.00369 -0.00896
O9 -0.00298 -0.00102 0.00336
O10 0.01929 -0.04207 0.03573
O11 0.00180 -0.00172 -0.00303
O12 -0.02910 -0.01733 -0.02478
O13 0.00325 0.01101 -0.00064
O14 -0.00746 0.00130 -0.00793
O15 0.00128 0.00089 0.00291
O16 -0.02263 0.00948 0.00933
O17 0.00430 -0.00123 -0.00768
O18 0.02702 0.01982 -0.01228
O19 0.03152 0.01543 0.02180
O20 -0.01305 0.04316 -0.03524
O21 -0.00867 0.00377 0.01988
O22 0.00408 -0.00270 0.00581
O23 -0.19690 0.00310 0.17101
O24 -0.00765 -0.01072 -0.00393
F1 -0.00053 0.00028 0.00157
F2 0.00113 0.00384 -0.00250
F3 0.00076 -0.00219 0.00385
F4 0.00065 0.00006 -0.00232
K1 -0.00010 -0.00029 0.00068
K2 0.00300 0.00030 0.00335
K3 -0.00060 0.00120 0.00216
K4 -0.00099 -0.00086 -0.00008
K5 -0.00009 -0.00249 0.00108
K6 0.00081 0.00161 0.00136
K7 0.00237 0.00351 -0.00260
K8 -0.00634 -0.00003 -0.00753
K9 -0.00077 -0.00188 0.00049
K10 -0.00051 -0.00198 -0.00008
K11 0.00072 0.00138 0.00189
K12 0.00052 0.00262 -0.00055
Ca1 0.00049 0.00045 0.00149
Ca2 -0.00576 -0.00598 -0.00581
Se1 -0.00598 0.01191 -0.00379
Se2 -0.00246 -0.00172 -0.00196
Se3 -0.00253 0.06574 0.00599
Se4 0.00131 -0.01379 0.00066
Se5 0.00446 -0.01218 0.00799
Se6 -0.00025 0.01204 0.00443
Se7 -0.00599 -0.06631 -0.00227
Se8 0.17715 -0.03071 -0.16262
Pb1 0.01241 0.00292 0.00328
Pb2 0.00123 0.00258 -0.00119

O23 moved by -0.01500 -0.00006 -0.00001
O1 0.00231 -0.00281 -0.00130
O2 -0.00383 0.00387 -0.00324
O3 -0.00160 0.00094 0.00342
O4 0.00488 -0.00149 0.00054
O5 0.00289 0.00001 -0.01361
O6 -0.00341 -0.01137 0.00031
O7 0.00915 0.01106 0.00530
O8 -0.00505 0.00250 -0.00650
O9 0.00018 0.00212 0.00560
O10 0.00699 -0.03385 0.03772
O11 0.00080 -0.00108 -0.00293
O12 -0.02803 -0.01087 -0.01239
O13 0.00338 0.01093 0.00075
O14 -0.00608 0.00112 -0.00415
O15 -0.00574 0.00017 0.00042
O16 0.02502 -0.01398 -0.00431
O17 -0.00064 -0.00033 -0.00298
O18 -0.02922 -0.01259 0.01282
O19 0.02778 0.01354 0.02008
O20 -0.01190 0.04035 -0.03803
O21 -0.00709 0.00263 0.01748
O22 0.00515 -0.00367 0.00824
O23 0.19676 -0.00348 -0.16522
O24 -0.00799 -0.01126 -0.00422
F1 -0.00073 0.00037 0.00330
F2 0.00251 -0.00082 -0.00370
F3 -0.00309 -0.00086 0.00120
F4 0.00052 -0.00026 -0.00065
K1 -0.00010 -0.00002 -0.00067
K2 -0.00089 0.00275 0.00398
K3 0.00000 0.00056 0.00100
K4 -0.00034 -0.00027 -0.00177
K5 -0.00095 -0.00254 -0.00058
K6 0.00034 0.00135 -0.00142
K7 -0.00184 -0.00263 0.00107
K8 0.00382 -0.00259 -0.00091
K9 -0.00065 -0.00192 -0.00042
K10 0.00045 -0.00017 -0.00331
K11 0.00017 0.00072 -0.00038
K12 -0.00001 0.00300 -0.00018
Ca1 0.00051 0.00130 -0.00172
Ca2 0.00333 0.00562 0.00550
Se1 -0.00102 0.01130 -0.00389
Se2 0.00270 -0.00620 -0.00104
Se3 0.00844 0.05478 -0.00970
Se4 -0.00060 -0.01365 -0.00282
Se5 0.00378 -0.01205 0.00466
Se6 0.00072 0.01404 0.00150
Se7 -0.00740 -0.06329 0.00315
Se8 -0.17417 0.03504 0.15700
Pb1 -0.01711 -0.00349 -0.00117
Pb2 0.00682 -0.00257 -0.00178

O23 moved by 0.00395 0.01447 0.00005
O1 0.00097 -0.00078 -0.00042
O2 -0.00182 0.00417 -0.00401
O3 -0.00127 0.00087 0.00273
O4 0.00528 0.00115 0.01054
O5 0.01244 -0.00479 -0.01905
O6 -0.00229 -0.01016 0.00008
O7 0.00788 0.01030 0.00343
O8 -0.00579 0.00305 -0.00774
O9 -0.00339 -0.00286 0.00427
O10 0.01231 -0.03871 0.03770
O11 0.00084 -0.00149 -0.00149
O12 -0.02992 -0.01567 -0.01700
O13 0.00353 0.01137 0.00024
O14 -0.00627 0.00146 -0.00421
O15 -0.00095 0.00155 0.00158
O16 0.00884 -0.01489 -0.01513
O17 0.00028 -0.00142 -0.00286
O18 0.02504 -0.00756 -0.02420
O19 0.02966 0.01601 0.02156
O20 -0.01245 0.04489 -0.03700
O21 -0.00842 0.00414 0.01989
O22 0.00513 -0.00367 0.00780
O23 -0.04447 -0.05378 0.03457
O24 -0.00839 -0.01172 -0.00407
F1 -0.00065 0.00052 0.00252
F2 0.00233 0.00458 -0.00282
F3 -0.00092 0.00027 0.00146
F4 0.00059 0.00010 -0.00162
K1 0.00002 -0.00038 -0.00016
K2 0.00287 0.00774 0.00188
K3 -0.00034 -0.00002 0.00195
K4 -0.00085 -0.00014 -0.00081
K5 -0.00052 -0.00386 0.00031
K6 0.00072 0.00150 -0.00053
K7 0.00093 -0.00182 -0.00048
K8 -0.00178 0.00210 -0.00416
K9 -0.00066 -0.00193 -0.00039
K10 -0.00026 -0.00163 -0.00084
K11 0.00027 0.00157 0.00023
K12 0.00070 0.00203 0.00030
Ca1 0.00016 0.00067 -0.00049
Ca2 -0.00245 -0.00646 -0.00083
Se1 -0.00527 0.01160 -0.00640
Se2 0.00119 -0.00406 0.00022
Se3 0.00307 0.06535 -0.00029
Se4 0.00115 -0.01313 -0.00119
Se5 0.00361 -0.01224 0.00513
Se6 0.00077 0.01414 0.00148
Se7 -0.00630 -0.06787 -0.00041
Se8 0.00826 0.06709 0.00663
Pb1 0.00117 0.00565 -0.00395
Pb2 0.00537 -0.00290 -0.00394

O23 moved by -0.00395 -0.01447 -0.00005
O1 0.00461 -0.00421 0.00029
O2 -0.00224 0.00154 -0.00160
O3 -0.00092 0.00096 0.00143
O4 0.00449 -0.00146 -0.00027
O5 0.00568 -0.00187 -0.01833
O6 -0.00340 -0.01171 -0.00066
O7 0.00926 0.01124 0.00503
O8 -0.00565 0.00312 -0.00769
O9 0.00056 0.00394 0.00477
O10 0.01403 -0.03726 0.03566
O11 0.00175 -0.00130 -0.00445
O12 -0.02722 -0.01256 -0.02025
O13 0.00309 0.01057 -0.00012
O14 -0.00726 0.00095 -0.00783
O15 -0.00350 -0.00045 0.00169
O16 -0.00623 0.00997 0.01992
O17 0.00335 -0.00011 -0.00775
O18 -0.02745 0.01434 0.02514
O19 0.02960 0.01294 0.02030
O20 -0.01249 0.03862 -0.03633
O21 -0.00733 0.00226 0.01745
O22 0.00412 -0.00270 0.00628
O23 0.05134 0.05418 -0.04128
O24 -0.00725 -0.01026 -0.00406
F1 -0.00061 0.00012 0.00237
F2 0.00134 -0.00157 -0.00338
F3 -0.00143 -0.00336 0.00357
F4 0.00058 -0.00030 -0.00134
K1 -0.00022 0.00007 0.00015
K2 -0.00094 -0.00527 0.00576
K3 -0.00027 0.00179 0.00120
K4 -0.00049 -0.00099 -0.00105
K5 -0.00051 -0.00116 0.00016
K6 0.00044 0.00146 0.00046
K7 -0.00040 0.00291 -0.00104
K8 -0.00051 -0.00475 -0.00413
K9 -0.00076 -0.00187 0.00044
K10 0.00019 -0.00050 -0.00258
K11 0.00062 0.00052 0.00124
K12 -0.00018 0.00360 -0.00104
Ca1 0.00083 0.00109 0.00023
Ca2 -0.00001 0.00623 0.00064
Se1 -0.00174 0.01161 -0.00132
Se2 -0.00104 -0.00389 -0.00318
Se3 0.00281 0.05510 -0.00333
Se4 -0.00041 -0.01431 -0.00105
Se5 0.00463 -0.01199 0.00748
Se6 -0.00030 0.01194 0.00439
Se7 -0.00710 -0.06175 0.00135
Se8 -0.01218 -0.06196 0.00009
Pb1 -0.00607 -0.00641 0.00561
Pb2 0.00272 0.00285 0.00098

O23 moved by 0.00250 0.00286 0.01451
O1 0.00247 -0.00393 -0.00430
O2 -0.00382 0.00391 -0.00642
O3 -0.00305 0.00096 0.00651
O4 0.00708 0.00251 0.02219
O5 0.01542 -0.00212 -0.01536
O6 -0.00132 -0.00856 0.00269
O7 0.00753 0.00977 0.00570
O8 -0.00389 0.00088 -0.00320
O9 -0.00430 -0.00339 0.01009
O10 0.00955 -0.03162 0.02906
O11 -0.00104 -0.00085 0.00441
O12 -0.03255 -0.01150 -0.01228
O13 0.00355 0.01094 0.00257
O14 -0.00438 0.00066 -0.00044
O15 -0.00030 0.00042 -0.00602
O16 -0.00401 -0.01574 0.04040
O17 -0.00212 0.00089 0.00047
O18 -0.01001 -0.02046 -0.02280
O19 0.02890 0.01495 0.02125
O20 -0.01328 0.04309 -0.04009
O21 -0.00826 0.00439 0.01974
O22 0.00680 -0.00484 0.01200
O23 0.12788 -0.01603 -0.25310
O24 -0.00693 -0.01032 -0.00132
F1 -0.00094 0.00064 0.00467
F2 0.00248 0.00468 -0.00785
F3 -0.00084 -0.00223 -0.00016
F4 0.00010 -0.00078 0.00273
K1 0.00018 -0.00039 -0.00279
K2 0.00121 0.00195 0.00801
K3 -0.00081 -0.00035 0.00150
K4 -0.00104 0.00070 -0.00271
K5 0.00003 -0.00447 -0.00037
K6 0.00093 0.00121 -0.00339
K7 -0.00004 -0.00054 0.00524
K8 -0.00163 -0.00137 0.00063
K9 -0.00047 -0.00156 -0.00268
K10 0.00179 0.00080 -0.00416
K11 -0.00001 -0.00054 -0.00421
K12 -0.00162 0.00579 -0.00313
Ca1 -0.00015 0.00165 -0.00645
Ca2 0.00132 0.00248 0.01109
Se1 -0.00786 0.01079 -0.01524
Se2 -0.00100 -0.00320 0.00810
Se3 0.00741 0.05560 0.00558
Se4 0.00265 -0.01168 -0.00890
Se5 0.00353 -0.01186 -0.00003
Se6 0.00004 0.01351 -0.00400
Se7 -0.00658 -0.06834 0.00226
Se8 -0.11203 0.04955 0.21754
Pb1 -0.00348 -0.00200 -0.01045
Pb2 0.00688 -0.00413 -0.00259

O23 moved by -0.00250 -0.00286 -0.01451
O1 0.00306 -0.00105 0.00415
O2 -0.00022 0.00180 0.00076
O3 0.00086 0.00086 -0.00234
O4 0.00267 -0.00278 -0.01176
O5 0.00287 -0.00455 -0.02203
O6 -0.00435 -0.01329 -0.00327
O7 0.00959 0.01174 0.00272
O8 -0.00756 0.00529 -0.01222
O9 0.00145 0.00442 -0.00105
O10 0.01681 -0.04429 0.04419
O11 0.00361 -0.00195 -0.01031
O12 -0.02470 -0.01666 -0.02481
O13 0.00308 0.01100 -0.00244
O14 -0.00915 0.00176 -0.01158
O15 -0.00407 0.00067 0.00930
O16 0.00711 0.01144 -0.03687
O17 0.00578 -0.00245 -0.01107
O18 0.00676 0.02749 0.02444
O19 0.03042 0.01405 0.02065
O20 -0.01166 0.04042 -0.03317
O21 -0.00753 0.00202 0.01766
O22 0.00245 -0.00155 0.00208
O23 -0.13352 0.01530 0.25944
O24 -0.00872 -0.01166 -0.00679
F1 -0.00031 0.00000 0.00021
F2 0.00116 -0.00158 0.00159
F3 -0.00151 -0.00089 0.00523
F4 0.00107 0.00060 -0.00570
K1 -0.00037 0.00008 0.00279
K2 0.00091 0.00112 -0.00066
K3 0.00021 0.00210 0.00167
K4 -0.00031 -0.00181 0.00086
K5 -0.00105 -0.00058 0.00087
K6 0.00023 0.00174 0.00331
K7 0.00060 0.00145 -0.00674
K8 -0.00082 -0.00126 -0.00904
K9 -0.00095 -0.00225 0.00272
K10 -0.00188 -0.00294 0.00072
K11 0.00090 0.00267 0.00570
K12 0.00217 -0.00019 0.00238
Ca1 0.00114 0.00011 0.00619
Ca2 -0.00374 -0.00274 -0.01126
Se1 0.00081 0.01241 0.00747
Se2 0.00116 -0.00468 -0.01104
Se3 -0.00164 0.06487 -0.00897
Se4 -0.00187 -0.01573 0.00667
Se5 0.00470 -0.01236 0.01262
Se6 0.00044 0.01257 0.00985
Se7 -0.00681 -0.06132 -0.00146
Se8 0.12052 -0.04501 -0.22370
Pb1 -0.00097 0.00138 0.01245
Pb2 0.00116 0.00417 -0.00041

O24 moved by 0.01500 0.00006 0.00001
O1 0.00285 -0.00262 -0.00091
O2 -0.00214 0.00291 -0.00303
O3 -0.00153 0.00193 0.00249
O4 0.00479 -0.00003 0.00413
O5 0.00922 -0.00331 -0.01849
O6 -0.00027 -0.01018 0.00034
O7 0.00873 0.01116 0.00392
O8 -0.00526 0.00282 -0.00768
O9 -0.00136 0.00052 0.00450
O10 0.01322 -0.03795 0.03693
O11 0.00279 -0.00405 -0.00745
O12 -0.02864 -0.01408 -0.01838
O13 0.00264 0.00953 0.00068
O14 -0.00761 0.00357 -0.00528
O15 -0.00278 -0.00001 0.00081
O16 0.00691 -0.00448 0.00751
O17 0.02841 0.03272 -0.02189
O18 0.00038 0.00402 0.00104
O19 0.02814 0.01646 0.02098
O20 -0.01180 0.04079 -0.03658
O21 -0.00680 0.00142 0.01938
O22 0.02715 0.01270 0.02778
O23 0.00309 -0.00082 -0.00142
O24 -0.23207 -0.22302 -0.06106
F1 -0.00125 -0.00034 0.00314
F2 0.00187 0.00159 -0.00306
F3 -0.00250 0.00183 0.00286
F4 0.00627 0.00149 -0.00357
K1 0.00212 -0.00133 0.00266
K2 0.00108 0.00165 0.00359
K3 -0.00045 0.00087 0.00151
K4 -0.00064 -0.00054 -0.00099
K5 -0.00030 -0.00250 0.00030
K6 0.00148 0.00084 -0.00158
K7 0.00046 -0.00001 -0.00116
K8 0.00181 -0.00080 -0.00577
K9 -0.00056 -0.00242 0.00041
K10 -0.00002 -0.00002 -0.00102
K11 -0.00276 0.00155 0.00074
K12 0.01028 0.01471 0.00476
Ca1 -0.00416 0.00664 -0.00241
Ca2 -0.00172 -0.00086 0.00025
Se1 -0.00674 0.01001 -0.00140
Se2 0.00008 -0.00356 -0.00081
Se3 0.00290 0.06034 -0.00218
Se4 0.00030 -0.01416 -0.00110
Se5 0.00447 -0.01301 0.00605
Se6 0.15908 0.16455 0.04801
Se7 -0.00621 -0.06209 0.00039
Se8 -0.00509 0.00532 -0.00022
Pb1 -0.00250 -0.00027 0.00068
Pb2 0.00463 -0.00956 0.00164

O24 moved by -0.01500 -0.00006 -0.00001
O1 0.00271 -0.00235 0.00081
O2 -0.00189 0.00279 -0.00258
O3 -0.00065 -0.00010 0.00165
O4 0.00499 -0.00029 0.00612
O5 0.00893 -0.00338 -0.01894
O6 -0.00542 -0.01171 -0.00095
O7 0.00842 0.01037 0.00451
O8 -0.00619 0.00336 -0.00777
O9 -0.00146 0.00058 0.00450
O10 0.01314 -0.03804 0.03646
O11 -0.00024 0.00124 0.00149
O12 -0.02851 -0.01418 -0.01887
O13 0.00400 0.01238 -0.00055
O14 -0.00592 -0.00114 -0.00682
O15 -0.00164 0.00110 0.00251
O16 -0.00426 -0.00017 -0.00268
O17 -0.02527 -0.03527 0.01161
O18 -0.00336 0.00290 0.00029
O19 0.03117 0.01255 0.02089
O20 -0.01315 0.04272 -0.03669
O21 -0.00898 0.00496 0.01799
O22 -0.01835 -0.01977 -0.01437
O23 0.00273 0.00046 -0.00347
O24 0.22245 0.21321 0.05624
F1 0.00000 0.00098 0.00174
F2 0.00178 0.00145 -0.00314
F3 0.00014 -0.00496 0.00219
F4 -0.00505 -0.00164 0.00057
K1 -0.00228 0.00104 -0.00267
K2 0.00106 0.00145 0.00372
K3 -0.00015 0.00090 0.00165
K4 -0.00070 -0.00059 -0.00085
K5 -0.00073 -0.00253 0.00019
K6 -0.00032 0.00211 0.00151
K7 0.00011 0.00087 -0.00038
K8 -0.00408 -0.00183 -0.00252
K9 -0.00085 -0.00141 -0.00035
K10 -0.00021 -0.00204 -0.00233
K11 0.00411 0.00038 0.00072
K12 -0.00955 -0.00858 -0.00526
Ca1 0.00512 -0.00490 0.00219
Ca2 -0.00075 0.00057 -0.00053
Se1 -0.00027 0.01323 -0.00628
Se2 0.00007 -0.00436 -0.00220
Se3 0.00291 0.06023 -0.00137
Se4 0.00045 -0.01327 -0.00110
Se5 0.00377 -0.01120 0.00659
Se6 -0.16423 -0.14943 -0.04536
Se7 -0.00715 -0.06753 0.00046
Se8 0.00259 -0.00035 0.00512
Pb1 -0.00242 -0.00047 0.00092
Pb2 0.00339 0.00959 -0.00459

O24 moved by 0.00395 0.01447 0.00005
O1 0.00294 -0.00220 -0.00063
O2 -0.00212 0.00294 -0.00299
O3 0.00037 0.00357 0.00178
O4 0.00535 -0.00014 0.00622
O5 0.00899 -0.00322 -0.01801
O6 -0.00106 -0.01206 0.00049
O7 0.00899 0.01159 0.00365
O8 -0.00522 0.00300 -0.00755
O9 -0.00129 0.00066 0.00451
O10 0.01338 -0.03842 0.03758
O11 -0.00077 -0.00297 -0.00172
O12 -0.02847 -0.01405 -0.01816
O13 0.00153 0.01910 -0.00310
O14 -0.00321 0.00994 -0.00464
O15 -0.00263 0.00002 0.00060
O16 0.00640 -0.00689 0.00665
O17 0.03195 0.00523 -0.03403
O18 -0.00066 0.00271 0.00141
O19 0.02843 0.01939 0.01995
O20 -0.01273 0.04311 -0.03705
O21 -0.00726 0.00384 0.01819
O22 0.02404 -0.03328 0.02323
O23 0.00321 -0.00115 -0.00139
O24 -0.26609 -0.37133 -0.09103
F1 -0.00173 -0.00076 0.00281
F2 0.00176 0.00157 -0.00277
F3 -0.00243 0.00408 0.00630
F4 0.00713 0.00010 -0.00526
K1 0.00003 0.00033 0.00495
K2 0.00107 0.00160 0.00363
K3 -0.00037 0.00098 0.00134
K4 -0.00052 -0.00080 -0.00072
K5 -0.00037 -0.00227 0.00033
K6 0.00105 0.00104 -0.00276
K7 0.00007 -0.00015 -0.00169
K8 0.00072 0.00222 -0.00698
K9 0.00065 -0.00616 -0.00006
K10 0.00397 -0.00136 -0.00325
K11 -0.00611 0.00581 0.00141
K12 0.01494 0.02171 0.00808
Ca1 -0.00188 0.00821 0.00005
Ca2 -0.00065 -0.00131 -0.00155
Se1 -0.00468 0.01167 -0.00491
Se2 -0.00013 -0.00379 -0.00086
Se3 0.00280 0.06061 -0.00276
Se4 -0.00012 -0.01484 -0.00122
Se5 -0.00145 -0.01961 0.00437
Se6 0.19200 0.36497 0.08969
Se7 -0.00570 -0.06488 0.00272
Se8 -0.00447 0.00637 0.00080
Pb1 -0.00255 -0.00049 -0.00018
Pb2 0.00286 -0.01433 0.00457

O24 moved by -0.00395 -0.01447 -0.00005
O1 0.00262 -0.00277 0.00052
O2 -0.00192 0.00275 -0.00262
O3 -0.00255 -0.00175 0.00232
O4 0.00444 -0.00018 0.00406
O5 0.00915 -0.00347 -0.01943
O6 -0.00465 -0.00985 -0.00109
O7 0.00815 0.00994 0.00477
O8 -0.00624 0.00320 -0.00792
O9 -0.00152 0.00044 0.00447
O10 0.01298 -0.03758 0.03581
O11 0.00330 0.00023 -0.00413
O12 -0.02868 -0.01421 -0.01910
O13 0.00505 0.00284 0.00318
O14 -0.01041 -0.00759 -0.00743
O15 -0.00178 0.00108 0.00272
O16 -0.00385 0.00223 -0.00191
O17 -0.02882 -0.00680 0.02390
O18 -0.00234 0.00421 -0.00008
O19 0.03093 0.00965 0.02196
O20 -0.01222 0.04042 -0.03622
O21 -0.00853 0.00260 0.01917
O22 -0.01494 0.02765 -0.00942
O23 0.00260 0.00080 -0.00351
O24 0.27223 0.37336 0.09101
F1 0.00048 0.00140 0.00206
F2 0.00189 0.00147 -0.00343
F3 0.00006 -0.00719 -0.00120
F4 -0.00592 -0.00031 0.00226
K1 -0.00019 -0.00054 -0.00505
K2 0.00107 0.00150 0.00368
K3 -0.00022 0.00080 0.00182
K4 -0.00082 -0.00033 -0.00111
K5 -0.00066 -0.00275 0.00017
K6 0.00011 0.00190 0.00272
K7 0.00049 0.00101 0.00014
K8 -0.00302 -0.00482 -0.00124
K9 -0.00212 0.00232 0.00012
K10 -0.00411 -0.00071 -0.00013
K11 0.00713 -0.00367 0.00010
K12 -0.01337 -0.01472 -0.00813
Ca1 0.00287 -0.00644 -0.00027
Ca2 -0.00181 0.00102 0.00127
Se1 -0.00230 0.01158 -0.00283
Se2 0.00028 -0.00413 -0.00214
Se3 0.00302 0.05996 -0.00078
Se4 0.00086 -0.01260 -0.00094
Se5 0.00977 -0.00461 0.00834
Se6 -0.21365 -0.36525 -0.09287
Se7 -0.00772 -0.06482 -0.00185
Se8 0.00204 -0.00145 0.00413
Pb1 -0.00237 -0.00026 0.00178
Pb2 0.00520 0.01437 -0.00764

O24 moved by 0.00250 0.00286 0.01451
O1 0.00285 -0.00208 0.00079
O2 -0.00147 0.00218 -0.00109
O3 -0.00036 0.00157 0.00137
O4 0.00622 0.00014 0.00917
O5 0.00846 -0.00300 -0.01641
O6 -0.00161 -0.01096 0.00150
O7 0.00839 0.01049 0.00536
O8 -0.00496 0.00222 -0.00649
O9 -0.00236 0.00015 0.00664
O10 0.01373 -0.03907 0.03940
O11 -0.00185 0.00076 0.00033
O12 -0.02808 -0.01373 -0.01713
O13 0.00337 0.00948 -0.00152
O14 -0.00699 0.00485 -0.01048
O15 -0.00341 -0.00015 0.00312
O16 0.00707 -0.00492 0.00627
O17 -0.00338 -0.02302 -0.02719
O18 -0.00134 0.00346 0.00257
O19 0.02909 0.01685 0.01906
O20 -0.01256 0.04172 -0.03675
O21 -0.00716 0.00275 0.01655
O22 0.03051 0.00654 0.01785
O23 0.00314 -0.00050 0.00060
O24 -0.14090 -0.18213 -0.10711
F1 -0.00053 -0.00045 0.00436
F2 0.00159 0.00143 -0.00174
F3 -0.00197 0.00256 0.00541
F4 0.00281 -0.00085 -0.00550
K1 0.00098 0.00111 0.00241
K2 0.00097 0.00174 0.00258
K3 -0.00026 0.00098 0.00015
K4 -0.00070 -0.00041 -0.00194
K5 -0.00051 -0.00239 -0.00126
K6 0.00091 0.00042 -0.00271
K7 -0.00002 -0.00011 -0.00211
K8 0.00000 0.00020 -0.00903
K9 -0.00001 -0.00365 0.00125
K10 0.00240 -0.00220 0.00118
K11 -0.00289 0.00241 0.00569
K12 0.00915 0.01456 0.00703
Ca1 -0.00292 0.00731 -0.00172
Ca2 -0.00052 -0.00129 -0.00318
Se1 -0.00457 0.01137 -0.00797
Se2 0.00029 -0.00360 -0.00402
Se3 0.00279 0.06101 -0.00521
Se4 0.00080 -0.01350 -0.00348
Se5 0.00425 -0.01379 0.00922
Se6 0.10072 0.17430 0.10379
Se7 -0.00632 -0.06276 0.00270
Se8 -0.00312 0.00570 -0.00137
Pb1 -0.00267 -0.00048 -0.00356
Pb2 0.00292 -0.00331 0.00268

O24 moved by -0.00250 -0.00286 -0.01451
O1 0.00271 -0.00289 -0.00091
O2 -0.00256 0.00351 -0.00452
O3 -0.00182 0.00025 0.00277
O4 0.00356 -0.00046 0.00110
O5 0.00968 -0.00369 -0.02101
O6 -0.00408 -0.01092 -0.00210
O7 0.00876 0.01105 0.00307
O8 -0.00649 0.00396 -0.00895
O9 -0.00046 0.00094 0.00237
O10 0.01263 -0.03692 0.03401
O11 0.00447 -0.00359 -0.00632
O12 -0.02907 -0.01453 -0.02011
O13 0.00326 0.01244 0.00165
O14 -0.00655 -0.00243 -0.00160
O15 -0.00103 0.00122 0.00020
O16 -0.00440 0.00026 -0.00148
O17 0.00706 0.02177 0.01653
O18 -0.00167 0.00345 -0.00123
O19 0.03022 0.01214 0.02282
O20 -0.01238 0.04179 -0.03654
O21 -0.00860 0.00364 0.02079
O22 -0.02200 -0.01344 -0.00397
O23 0.00270 0.00014 -0.00549
O24 0.12979 0.16528 0.09820
F1 -0.00073 0.00109 0.00052
F2 0.00206 0.00162 -0.00446
F3 -0.00039 -0.00558 -0.00033
F4 -0.00164 0.00064 0.00251
K1 -0.00112 -0.00133 -0.00258
K2 0.00116 0.00136 0.00472
K3 -0.00034 0.00079 0.00300
K4 -0.00064 -0.00072 0.00009
K5 -0.00052 -0.00264 0.00175
K6 0.00025 0.00253 0.00264
K7 0.00058 0.00096 0.00057
K8 -0.00228 -0.00284 0.00090
K9 -0.00140 -0.00018 -0.00119
K10 -0.00250 0.00008 -0.00454
K11 0.00377 -0.00028 -0.00415
K12 -0.00828 -0.00846 -0.00768
Ca1 0.00390 -0.00557 0.00147
Ca2 -0.00194 0.00096 0.00290
Se1 -0.00244 0.01183 0.00027
Se2 -0.00013 -0.00431 0.00101
Se3 0.00303 0.05957 0.00164
Se4 -0.00005 -0.01393 0.00128
Se5 0.00400 -0.01042 0.00342
Se6 -0.10453 -0.15365 -0.09707
Se7 -0.00708 -0.06684 -0.00180
Se8 0.00063 -0.00070 0.00629
Pb1 -0.00224 -0.00025 0.00514
Pb2 0.00514 0.00321 -0.00559

F1 moved by 0.01500 0.00006 0.00001
O1 0.00229 -0.00305 0.00009
O2 -0.00375 0.00381 -0.00376
O3 -0.00181 0.00203 0.00338
O4 0.00830 -0.00163 0.00715
O5 0.00877 -0.00230 -0.01819
O6 0.00766 -0.00181 -0.00091
O7 0.01422 0.01603 0.00450
O8 0.00156 -0.00397 -0.00531
O9 -0.00070 0.00009 0.00537
O10 0.01289 -0.03752 0.03676
O11 0.00431 -0.00183 -0.00381
O12 -0.02955 -0.01564 -0.01915
O13 0.00008 0.00924 0.00005
O14 -0.00692 0.00110 -0.00592
O15 -0.00215 0.00054 0.00116
O16 0.00121 -0.00216 0.00199
O17 0.00190 -0.00065 -0.00590
O18 -0.00154 0.00337 0.00044
O19 0.02961 0.01443 0.02070
O20 -0.01253 0.04194 -0.03700
O21 -0.00787 0.00318 0.01843
O22 0.00146 -0.00100 0.00538
O23 0.00301 -0.00023 -0.00278
O24 -0.00845 -0.01199 -0.00367
F1 -0.07028 0.00874 0.05311
F2 0.00445 0.00109 -0.00470
F3 -0.00113 -0.00154 0.00228
F4 0.00674 -0.00113 -0.00588
K1 0.00155 0.00034 -0.00001
K2 0.00063 0.00121 0.00401
K3 0.00060 0.00089 -0.00038
K4 0.00235 -0.00047 -0.00106
K5 0.01333 -0.00615 -0.01486
K6 0.00323 0.00193 -0.00034
K7 0.00044 0.00053 -0.00024
K8 -0.00114 -0.00134 -0.00401
K9 -0.00109 -0.00150 0.00018
K10 0.00022 -0.00098 -0.00120
K11 0.00008 0.00071 0.00109
K12 -0.00004 0.00279 -0.00043
Ca1 0.02956 -0.00423 -0.02489
Ca2 -0.00157 -0.00016 0.00009
Se1 -0.00933 0.00597 -0.00521
Se2 0.00083 -0.00368 -0.00088
Se3 0.00416 0.05994 -0.00180
Se4 -0.00603 -0.01524 -0.00592
Se5 0.00559 -0.01180 0.00489
Se6 0.00152 0.01381 0.00363
Se7 -0.00666 -0.06488 0.00091
Se8 -0.00118 0.00243 0.00297
Pb1 -0.00286 0.00085 0.00076
Pb2 0.00400 -0.00015 -0.00110

F1 moved by -0.01500 -0.00006 -0.00001
O1 0.00328 -0.00191 -0.00020
O2 -0.00028 0.00187 -0.00181
O3 -0.00038 -0.00018 0.00074
O4 0.00146 0.00129 0.00307
O5 0.00937 -0.00440 -0.01922
O6 -0.01346 -0.02021 0.00033
O7 0.00295 0.00555 0.00391
O8 -0.01304 0.01024 -0.01014
O9 -0.00209 0.00101 0.00360
O10 0.01347 -0.03847 0.03664
O11 -0.00175 -0.00100 -0.00213
O12 -0.02762 -0.01262 -0.01809
O13 0.00656 0.01268 0.00001
O14 -0.00664 0.00132 -0.00616
O15 -0.00228 0.00055 0.00217
O16 0.00140 -0.00248 0.00278
O17 0.00176 -0.00090 -0.00475
O18 -0.00147 0.00354 0.00088
O19 0.02970 0.01455 0.02119
O20 -0.01242 0.04157 -0.03628
O21 -0.00790 0.00322 0.01893
O22 0.00780 -0.00535 0.00860
O23 0.00281 -0.00014 -0.00212
O24 -0.00721 -0.01002 -0.00447
F1 0.06971 -0.00835 -0.04950
F2 -0.00078 0.00195 -0.00152
F3 -0.00122 -0.00155 0.00278
F4 -0.00561 0.00095 0.00296
K1 -0.00133 -0.00059 0.00032
K2 0.00152 0.00188 0.00330
K3 -0.00143 0.00086 0.00334
K4 -0.00369 -0.00066 -0.00077
K5 -0.01386 0.00092 0.01451
K6 -0.00206 0.00103 0.00028
K7 0.00013 0.00034 -0.00130
K8 -0.00115 -0.00129 -0.00431
K9 -0.00033 -0.00232 -0.00012
K10 -0.00031 -0.00116 -0.00221
K11 0.00081 0.00141 0.00041
K12 0.00058 0.00281 -0.00030
Ca1 -0.02981 0.00641 0.02667
Ca2 -0.00091 -0.00014 -0.00036
Se1 0.00232 0.01733 -0.00246
Se2 -0.00070 -0.00422 -0.00216
Se3 0.00167 0.06064 -0.00177
Se4 0.00676 -0.01224 0.00376
Se5 0.00267 -0.01241 0.00778
Se6 -0.00100 0.01226 0.00231
Se7 -0.00673 -0.06475 -0.00004
Se8 -0.00129 0.00255 0.00196
Pb1 -0.00206 -0.00157 0.00086
Pb2 0.00404 0.00015 -0.00187

F1 moved by 0.00395 0.01447 0.00005
O1 0.00218 -0.00308 -0.00027
O2 -0.00274 0.00288 -0.00541
O3 0.00053 0.00429 0.00265
O4 0.00447 0.00116 0.00716
O5 0.01029 -0.00022 -0.01844
O6 0.00400 -0.00813 -0.00192
O7 0.01159 0.01194 0.00331
O8 -0.00989 0.00536 -0.00739
O9 -0.00127 0.00220 0.00244
O10 0.01345 -0.03805 0.03711
O11 0.00107 -0.00031 -0.00435
O12 -0.02898 -0.01270 -0.01691
O13 0.00308 0.01436 0.00456
O14 -0.00588 0.00176 -0.00466
O15 -0.00205 0.00071 0.00080
O16 0.00129 -0.00238 0.00232
O17 0.00225 -0.00022 -0.00714
O18 -0.00150 0.00345 0.00068
O19 0.02964 0.01462 0.02091
O20 -0.01244 0.04166 -0.03663
O21 -0.00801 0.00344 0.01884
O22 0.00366 -0.00176 0.00159
O23 0.00289 0.00002 -0.00226
O24 -0.00862 -0.01215 -0.00445
F1 -0.01062 -0.03680 0.00810
F2 0.00203 0.00168 -0.00276
F3 -0.00118 -0.00156 0.00261
F4 0.00122 -0.00020 -0.00125
K1 0.00031 0.00363 0.00005
K2 0.00093 0.00161 0.00402
K3 -0.00022 0.00415 0.00060
K4 0.00014 0.00793 -0.00245
K5 -0.00056 -0.00045 0.00036
K6 0.00100 0.00697 -0.00073
K7 0.00031 0.00067 -0.00087
K8 -0.00113 -0.00138 -0.00408
K9 -0.00058 -0.00275 -0.00014
K10 0.00000 -0.00066 -0.00193
K11 0.00033 0.00108 0.00113
K12 0.00022 0.00305 -0.00065
Ca1 0.00334 0.00908 -0.00107
Ca2 -0.00130 0.00022 -0.00044
Se1 -0.00496 0.00682 -0.00421
Se2 0.00127 -0.00450 0.00042
Se3 0.00166 0.05924 -0.00250
Se4 0.00007 -0.01720 0.00052
Se5 0.00203 -0.01608 0.00454
Se6 0.00259 0.01241 0.00643
Se7 -0.00665 -0.06482 0.00054
Se8 -0.00121 0.00244 0.00256
Pb1 -0.00204 -0.00264 0.00024
Pb2 0.00394 -0.00082 -0.00157

F1 moved by -0.00395 -0.01447 -0.00005
O1 0.00338 -0.00189 0.00016
O2 -0.00128 0.00278 -0.00020
O3 -0.00273 -0.00248 0.00154
O4 0.00531 -0.00146 0.00309
O5 0.00786 -0.00645 -0.01904
O6 -0.00976 -0.01370 0.00135
O7 0.00559 0.00958 0.00510
O8 -0.00156 0.00076 -0.00803
O9 -0.00155 -0.00111 0.00655
O10 0.01291 -0.03792 0.03626
O11 0.00153 -0.00248 -0.00160
O12 -0.02815 -0.01555 -0.02036
O13 0.00350 0.00753 -0.00441
O14 -0.00766 0.00065 -0.00740
O15 -0.00238 0.00038 0.00252
O16 0.00131 -0.00226 0.00244
O17 0.00142 -0.00132 -0.00350
O18 -0.00151 0.00346 0.00064
O19 0.02967 0.01436 0.02097
O20 -0.01250 0.04185 -0.03665
O21 -0.00777 0.00296 0.01853
O22 0.00557 -0.00456 0.01247
O23 0.00294 -0.00038 -0.00266
O24 -0.00703 -0.00983 -0.00370
F1 0.00912 0.03737 -0.00292
F2 0.00160 0.00137 -0.00342
F3 -0.00117 -0.00153 0.00245
F4 0.00002 -0.00001 -0.00181
K1 -0.00044 -0.00393 0.00001
K2 0.00120 0.00150 0.00329
K3 -0.00042 -0.00239 0.00251
K4 -0.00141 -0.00806 0.00031
K5 -0.00060 -0.00454 0.00028
K6 0.00021 -0.00497 0.00077
K7 0.00025 0.00019 -0.00067
K8 -0.00116 -0.00125 -0.00423
K9 -0.00085 -0.00105 0.00019
K10 -0.00008 -0.00148 -0.00146
K11 0.00057 0.00103 0.00038
K12 0.00031 0.00255 -0.00007
Ca1 -0.00210 -0.00736 0.00058
Ca2 -0.00115 -0.00053 0.00016
Se1 -0.00205 0.01637 -0.00348
Se2 -0.00112 -0.00340 -0.00342
Se3 0.00413 0.06133 -0.00098
Se4 0.00064 -0.01022 -0.00273
Se5 0.00625 -0.00814 0.00804
Se6 -0.00212 0.01365 -0.00051
Se7 -0.00674 -0.06481 0.00033
Se8 -0.00126 0.00254 0.00238
Pb1 -0.00287 0.00188 0.00138
Pb2 0.00410 0.00081 -0.00141

F1 moved by 0.00250 0.00286 0.01451
O1 0.00336 -0.00240 0.00222
O2 -0.00060 -0.00139 0.00235
O3 0.00083 0.00256 -0.00034
O4 0.00238 0.00116 0.00078
O5 0.00971 -0.00202 -0.01895
O6 -0.00254 -0.01301 -0.00540
O7 0.00781 0.00839 0.00107
O8 -0.00873 0.00612 -0.01393
O9 0.00007 -0.00020 0.00217
O10 0.01349 -0.03777 0.03834
O11 0.00327 -0.00240 -0.00572
O12 -0.02896 -0.01152 -0.01761
O13 0.00479 0.02005 0.00523
O14 -0.00543 0.00208 -0.00318
O15 -0.00300 0.00063 0.00577
O16 0.00204 -0.00322 0.00460
O17 0.00052 -0.00189 -0.00134
O18 -0.00118 0.00397 0.00213
O19 0.03010 0.01479 0.02228
O20 -0.01196 0.04051 -0.03444
O21 -0.00846 0.00352 0.02052
O22 0.00603 -0.00959 0.01373
O23 0.00208 0.00015 -0.00013
O24 -0.00738 -0.01115 -0.00233
F1 0.03949 -0.01386 -0.07008
F2 0.00088 0.00260 0.00035
F3 -0.00141 -0.00173 0.00429
F4 -0.00283 0.00117 0.00422
K1 0.00108 0.00117 0.00495
K2 0.00134 0.00231 0.00261
K3 -0.00185 0.00132 0.00273
K4 -0.00008 0.00003 0.00328
K5 -0.01273 0.00120 0.01644
K6 0.00085 0.00193 0.00466
K7 0.00036 0.00025 -0.00253
K8 -0.00120 -0.00126 -0.00562
K9 -0.00071 -0.00288 0.00023
K10 -0.00001 -0.00122 -0.00372
K11 0.00081 0.00187 -0.00005
K12 0.00026 0.00258 -0.00211
Ca1 -0.02141 0.00752 0.03518
Ca2 -0.00142 -0.00043 -0.00393
Se1 -0.00310 0.01189 0.00151
Se2 -0.00131 -0.00224 -0.00682
Se3 0.00224 0.05924 -0.00320
Se4 0.00114 -0.01336 0.00454
Se5 -0.00019 -0.01757 0.00627
Se6 -0.00211 0.01501 -0.00270
Se7 -0.00667 -0.06422 -0.00243
Se8 -0.00133 0.00278 -0.00070
Pb1 -0.00226 -0.00205 0.00092
Pb2 0.00389 0.00052 -0.00607

F1 moved by -0.00250 -0.00286 -0.01451
O1 0.00220 -0.00256 -0.00234
O2 -0.00342 0.00712 -0.00799
O3 -0.00299 -0.00072 0.00442
O4 0.00739 -0.00147 0.00951
O5 0.00842 -0.00470 -0.01845
O6 -0.00308 -0.00884 0.00478
O7 0.00930 0.01314 0.00738
O8 -0.00267 0.00003 -0.00155
O9 -0.00290 0.00129 0.00686
O10 0.01287 -0.03824 0.03506
O11 -0.00067 -0.00039 -0.00026
O12 -0.02818 -0.01675 -0.01964
O13 0.00184 0.00201 -0.00505
O14 -0.00812 0.00035 -0.00890
O15 -0.00143 0.00047 -0.00246
O16 0.00056 -0.00143 0.00017
O17 0.00314 0.00034 -0.00930
O18 -0.00183 0.00294 -0.00080
O19 0.02921 0.01419 0.01960
O20 -0.01299 0.04301 -0.03884
O21 -0.00731 0.00288 0.01684
O22 0.00319 0.00316 0.00036
O23 0.00374 -0.00051 -0.00476
O24 -0.00827 -0.01084 -0.00581
F1 -0.03990 0.01432 0.07413
F2 0.00277 0.00043 -0.00658
F3 -0.00094 -0.00136 0.00077
F4 0.00398 -0.00135 -0.00714
K1 -0.00092 -0.00141 -0.00468
K2 0.00080 0.00078 0.00469
K3 0.00100 0.00042 0.00015
K4 -0.00126 -0.00117 -0.00513
K5 0.01246 -0.00637 -0.01654
K6 0.00031 0.00102 -0.00472
K7 0.00021 0.00061 0.00100
K8 -0.00110 -0.00137 -0.00269
K9 -0.00072 -0.00094 -0.00016
K10 -0.00007 -0.00092 0.00031
K11 0.00009 0.00025 0.00157
K12 0.00028 0.00302 0.00138
Ca1 0.02066 -0.00548 -0.03408
Ca2 -0.00105 0.00013 0.00366
Se1 -0.00393 0.01129 -0.00920
Se2 0.00147 -0.00569 0.00383
Se3 0.00359 0.06136 -0.00037
Se4 -0.00040 -0.01406 -0.00676
Se5 0.00839 -0.00670 0.00644
Se6 0.00257 0.01106 0.00862
Se7 -0.00671 -0.06542 0.00330
Se8 -0.00114 0.00219 0.00562
Pb1 -0.00266 0.00134 0.00065
Pb2 0.00416 -0.00052 0.00310

F2 moved by 0.01500 0.00006 0.00001
O1 0.01105 0.00704 -0.00023
O2 0.00293 -0.00078 -0.00119
O3 -0.00095 0.00087 0.00173
O4 0.00379 0.00050 0.00454
O5 0.00874 -0.00448 -0.01807
O6 -0.00332 -0.01162 0.00026
O7 0.00730 0.00984 0.00380
O8 -0.00614 0.00340 -0.00795
O9 -0.00106 0.00167 0.00428
O10 0.02092 -0.04446 0.03810
O11 0.00121 -0.00143 -0.00323
O12 -0.02510 -0.00993 -0.01773
O13 0.00328 0.01089 -0.00019
O14 -0.00696 0.00122 -0.00663
O15 -0.00026 0.00029 0.00171
O16 0.00092 -0.00184 0.00250
O17 0.00202 -0.00054 -0.00578
O18 -0.00437 0.00101 0.00034
O19 0.02958 0.01437 0.02094
O20 -0.01541 0.04241 -0.03642
O21 -0.00794 0.00309 0.01877
O22 0.00449 -0.00305 0.00665
O23 0.00224 0.00052 -0.00176
O24 -0.00777 -0.01107 -0.00431
F1 0.00198 -0.00016 0.00112
F2 -0.05791 0.00874 0.04083
F3 0.00402 -0.00180 -0.00163
F4 0.00063 -0.00011 -0.00174
K1 0.00005 -0.00006 0.00057
K2 0.00408 0.00138 0.00339
K3 0.00209 0.00096 0.00097
K4 -0.00097 -0.00018 -0.00083
K5 0.01009 -0.00427 -0.01124
K6 0.00016 0.00117 0.00029
K7 0.00041 -0.00003 -0.00149
K8 -0.00152 -0.00087 -0.00404
K9 -0.00073 -0.00191 0.00019
K10 0.00023 -0.00100 -0.00123
K11 0.00047 0.00106 0.00088
K12 0.00001 0.00280 -0.00036
Ca1 0.00018 0.00078 0.00009
Ca2 0.02468 -0.00304 -0.02390
Se1 -0.00266 0.01235 -0.00331
Se2 -0.00670 -0.00608 -0.00515
Se3 -0.00219 0.06278 -0.00652
Se4 0.00119 -0.01371 -0.00091
Se5 0.00426 -0.01210 0.00688
Se6 0.00020 0.01305 0.00353
Se7 -0.00671 -0.06458 0.00037
Se8 0.00059 0.00217 0.00163
Pb1 0.00139 -0.00454 0.00222
Pb2 0.00343 -0.00076 -0.00069

F2 moved by -0.01500 -0.00006 -0.00001
O1 -0.00543 -0.01189 0.00010
O2 -0.00698 0.00653 -0.00441
O3 -0.00123 0.00095 0.00239
O4 0.00599 -0.00083 0.00567
O5 0.00936 -0.00223 -0.01933
O6 -0.00237 -0.01027 -0.00086
O7 0.00988 0.01170 0.00460
O8 -0.00533 0.00280 -0.00753
O9 -0.00171 -0.00048 0.00462
O10 0.00554 -0.03164 0.03530
O11 0.00138 -0.00137 -0.00274
O12 -0.03205 -0.01840 -0.01949
O13 0.00334 0.01106 0.00030
O14 -0.00659 0.00120 -0.00546
O15 -0.00415 0.00082 0.00161
O16 0.00169 -0.00281 0.00228
O17 0.00165 -0.00100 -0.00487
O18 0.00133 0.00591 0.00102
O19 0.02975 0.01462 0.02095
O20 -0.00953 0.04108 -0.03679
O21 -0.00784 0.00330 0.01861
O22 0.00474 -0.00332 0.00740
O23 0.00360 -0.00090 -0.00311
O24 -0.00787 -0.01092 -0.00383
F1 -0.00325 0.00081 0.00377
F2 0.06092 -0.00566 -0.04600
F3 -0.00634 -0.00129 0.00663
F4 0.00054 -0.00008 -0.00125
K1 -0.00024 -0.00025 -0.00056
K2 -0.00195 0.00171 0.00390
K3 -0.00239 0.00088 0.00242
K4 -0.00037 -0.00096 -0.00101
K5 -0.01151 -0.00064 0.01241
K6 0.00100 0.00179 -0.00036
K7 -0.00017 0.00086 -0.00028
K8 -0.00077 -0.00174 -0.00426
K9 -0.00070 -0.00189 -0.00012
K10 -0.00031 -0.00114 -0.00217
K11 0.00043 0.00105 0.00064
K12 0.00053 0.00281 -0.00035
Ca1 0.00083 0.00096 -0.00032
Ca2 -0.02615 0.00248 0.02191
Se1 -0.00434 0.01087 -0.00434
Se2 0.00685 -0.00187 0.00215
Se3 0.00802 0.05786 0.00291
Se4 -0.00048 -0.01371 -0.00120
Se5 0.00400 -0.01214 0.00578
Se6 0.00027 0.01302 0.00239
Se7 -0.00671 -0.06503 0.00048
Se8 -0.00307 0.00280 0.00327
Pb1 -0.00640 0.00378 -0.00056
Pb2 0.00462 0.00074 -0.00226

F2 moved by 0.00395 0.01447 0.00005
O1 0.01134 0.00523 -0.00131
O2 -0.00366 0.00458 -0.00196
O3 -0.00077 0.00098 0.00147
O4 0.00415 -0.00159 0.00155
O5 0.00672 -0.00378 -0.01894
O6 -0.00357 -0.01235 -0.00012
O7 0.01147 0.01523 0.00665
O8 -0.00586 0.00395 -0.00948
O9 0.00607 0.01330 -0.00592
O10 0.01347 -0.03989 0.03833
O11 0.00151 -0.00154 -0.00407
O12 -0.02493 -0.01343 -0.01843
O13 0.00321 0.01091 -0.00021
O14 -0.00708 0.00114 -0.00709
O15 -0.00234 0.00246 0.00068
O16 0.00172 -0.00250 0.00342
O17 0.00199 -0.00023 -0.00574
O18 -0.00216 0.00525 0.00363
O19 0.02862 0.01432 0.02021
O20 -0.01377 0.04319 -0.04188
O21 -0.00733 0.00353 0.01718
O22 0.00445 -0.00307 0.00664
O23 0.00497 0.00248 -0.00008
O24 -0.00774 -0.01098 -0.00424
F1 -0.00035 0.00045 0.00319
F2 -0.00654 -0.03321 0.00258
F3 -0.00012 -0.00166 0.00183
F4 0.00060 -0.00012 -0.00172
K1 -0.00021 -0.00005 0.00006
K2 0.00089 0.00727 0.00245
K3 -0.00057 0.00297 -0.00023
K4 -0.00015 -0.00146 -0.00097
K5 0.00136 -0.00125 -0.00230
K6 0.00041 0.00182 0.00037
K7 0.00174 0.00355 -0.00013
K8 -0.00108 -0.00181 -0.00427
K9 -0.00072 -0.00191 0.00055
K10 0.00001 -0.00066 -0.00159
K11 0.00045 0.00089 0.00097
K12 0.00021 0.00308 -0.00028
Ca1 0.00089 0.00061 -0.00001
Ca2 -0.00135 0.00704 0.00147
Se1 -0.00178 0.01258 -0.00135
Se2 -0.00264 -0.00997 -0.00284
Se3 0.00149 0.05875 -0.00525
Se4 -0.00622 -0.01550 0.00429
Se5 0.00427 -0.01214 0.00731
Se6 0.00009 0.01294 0.00366
Se7 -0.00556 -0.06716 0.00338
Se8 -0.00228 0.00059 0.00039
Pb1 -0.00744 -0.00232 0.00816
Pb2 0.00407 -0.00052 0.00001

F2 moved by -0.00395 -0.01447 -0.00005
O1 -0.00570 -0.01021 0.00114
O2 -0.00035 0.00105 -0.00364
O3 -0.00142 0.00085 0.00268
O4 0.00563 0.00133 0.00872
O5 0.01146 -0.00288 -0.01850
O6 -0.00210 -0.00952 -0.00049
O7 0.00562 0.00626 0.00180
O8 -0.00557 0.00222 -0.00591
O9 -0.00901 -0.01243 0.01513
O10 0.01282 -0.03598 0.03500
O11 0.00108 -0.00126 -0.00189
O12 -0.03228 -0.01482 -0.01884
O13 0.00342 0.01103 0.00033
O14 -0.00647 0.00128 -0.00497
O15 -0.00207 -0.00139 0.00260
O16 0.00088 -0.00212 0.00134
O17 0.00167 -0.00132 -0.00489
O18 -0.00081 0.00171 -0.00234
O19 0.03070 0.01466 0.02169
O20 -0.01115 0.04023 -0.03134
O21 -0.00846 0.00286 0.02021
O22 0.00480 -0.00330 0.00742
O23 0.00087 -0.00281 -0.00490
O24 -0.00790 -0.01100 -0.00390
F1 -0.00089 0.00017 0.00166
F2 0.01030 0.03615 -0.00896
F3 -0.00229 -0.00143 0.00332
F4 0.00057 -0.00008 -0.00125
K1 0.00002 -0.00025 -0.00005
K2 0.00117 -0.00321 0.00474
K3 0.00006 -0.00115 0.00348
K4 -0.00120 0.00034 -0.00089
K5 -0.00230 -0.00375 0.00271
K6 0.00075 0.00112 -0.00043
K7 -0.00126 -0.00269 -0.00146
K8 -0.00121 -0.00084 -0.00403
K9 -0.00070 -0.00190 -0.00050
K10 -0.00010 -0.00149 -0.00182
K11 0.00044 0.00123 0.00054
K12 0.00033 0.00251 -0.00046
Ca1 0.00009 0.00116 -0.00022
Ca2 -0.00124 -0.00735 -0.00160
Se1 -0.00526 0.01062 -0.00634
Se2 0.00277 0.00209 -0.00017
Se3 0.00436 0.06176 0.00180
Se4 0.00704 -0.01195 -0.00661
Se5 0.00398 -0.01209 0.00532
Se6 0.00038 0.01313 0.00224
Se7 -0.00785 -0.06243 -0.00255
Se8 -0.00022 0.00437 0.00460
Pb1 0.00258 0.00089 -0.00651
Pb2 0.00398 0.00055 -0.00298

F2 moved by 0.00250 0.00286 0.01451
O1 0.00133 -0.00567 -0.00422
O2 -0.00359 0.00505 -0.00719
O3 -0.00205 0.00118 0.00404
O4 0.00574 -0.00365 0.00635
O5 0.00999 -0.00457 -0.02086
O6 -0.00288 -0.01182 0.00173
O7 0.00931 0.01522 0.00670
O8 -0.00484 0.00306 -0.00605
O9 -0.00032 0.00220 0.00333
O10 0.01187 -0.03460 0.03097
O11 0.00023 -0.00144 -0.00078
O12 -0.02974 -0.01535 -0.02091
O13 0.00355 0.01149 0.00146
O14 -0.00569 0.00106 -0.00323
O15 -0.00075 -0.00051 -0.00112
O16 0.00179 -0.00176 0.00308
O17 0.00088 -0.00119 -0.00310
O18 -0.00032 0.01085 0.00340
O19 0.03158 0.01445 0.02259
O20 -0.01001 0.03386 -0.02780
O21 -0.00922 0.00251 0.02201
O22 0.00566 -0.00416 0.00926
O23 0.00381 0.00055 -0.00671
O24 -0.00777 -0.01068 -0.00284
F1 -0.00182 0.00104 0.00603
F2 0.03490 -0.00992 -0.07180
F3 -0.00441 -0.00130 0.00786
F4 0.00035 0.00004 0.00020
K1 -0.00004 -0.00038 -0.00176
K2 0.00146 0.00193 0.00775
K3 0.00018 0.00147 0.00447
K4 -0.00069 -0.00152 -0.00106
K5 -0.01101 -0.00016 0.01514
K6 0.00090 0.00226 -0.00098
K7 -0.00026 0.00053 0.00295
K8 -0.00104 -0.00213 -0.00396
K9 -0.00068 -0.00191 -0.00149
K10 -0.00004 -0.00142 -0.00347
K11 0.00041 0.00121 -0.00063
K12 0.00028 0.00259 -0.00190
Ca1 0.00046 0.00079 -0.00380
Ca2 -0.01855 0.00409 0.03204
Se1 -0.00364 0.01259 -0.00759
Se2 0.00066 -0.00416 0.00342
Se3 0.00292 0.05891 0.00315
Se4 -0.00213 -0.01601 -0.00183
Se5 0.00379 -0.01230 0.00310
Se6 0.00016 0.01335 -0.00021
Se7 -0.00900 -0.06053 -0.00444
Se8 -0.00540 -0.00057 0.00341
Pb1 -0.00083 0.00360 0.00845
Pb2 0.00448 0.00176 -0.00309

F2 moved by -0.00250 -0.00286 -0.01451
O1 0.00417 0.00069 0.00414
O2 -0.00042 0.00064 0.00156
O3 -0.00012 0.00065 0.00009
O4 0.00402 0.00328 0.00390
O5 0.00814 -0.00214 -0.01659
O6 -0.00280 -0.01007 -0.00232
O7 0.00786 0.00638 0.00173
O8 -0.00662 0.00314 -0.00944
O9 -0.00243 -0.00099 0.00553
O10 0.01447 -0.04139 0.04246
O11 0.00236 -0.00136 -0.00518
O12 -0.02737 -0.01290 -0.01636
O13 0.00308 0.01045 -0.00135
O14 -0.00786 0.00136 -0.00885
O15 -0.00370 0.00160 0.00449
O16 0.00081 -0.00289 0.00171
O17 0.00278 -0.00036 -0.00754
O18 -0.00268 -0.00404 -0.00213
O19 0.02772 0.01453 0.01929
O20 -0.01496 0.04977 -0.04560
O21 -0.00654 0.00390 0.01533
O22 0.00358 -0.00221 0.00479
O23 0.00200 -0.00092 0.00187
O24 -0.00788 -0.01130 -0.00530
F1 0.00056 -0.00039 -0.00113
F2 -0.03221 0.01295 0.06643
F3 0.00208 -0.00180 -0.00286
F4 0.00082 -0.00023 -0.00318
K1 -0.00016 0.00006 0.00177
K2 0.00068 0.00115 -0.00045
K3 -0.00047 0.00038 -0.00104
K4 -0.00064 0.00037 -0.00077
K5 0.00930 -0.00478 -0.01407
K6 0.00026 0.00071 0.00093
K7 0.00056 0.00031 -0.00471
K8 -0.00126 -0.00049 -0.00436
K9 -0.00074 -0.00190 0.00156
K10 -0.00004 -0.00072 0.00008
K11 0.00048 0.00090 0.00214
K12 0.00026 0.00301 0.00118
Ca1 0.00054 0.00095 0.00357
Ca2 0.01769 -0.00456 -0.03369
Se1 -0.00338 0.01064 -0.00009
Se2 -0.00048 -0.00375 -0.00643
Se3 0.00288 0.06166 -0.00670
Se4 0.00281 -0.01144 -0.00026
Se5 0.00445 -0.01193 0.00956
Se6 0.00031 0.01273 0.00613
Se7 -0.00436 -0.06913 0.00531
Se8 0.00298 0.00558 0.00149
Pb1 -0.00413 -0.00436 -0.00673
Pb2 0.00356 -0.00178 0.00010

F3 moved by 0.01500 0.00006 0.00001
O1 -0.00009 -0.00498 -0.00044
O2 -0.00241 0.00334 -0.00269
O3 -0.00117 0.00088 0.00182
O4 0.00470 -0.00015 0.00454
O5 0.00903 -0.00345 -0.01865
O6 -0.00287 -0.01103 -0.00055
O7 0.00862 0.01069 0.00397
O8 -0.00585 0.00323 -0.00811
O9 -0.00122 0.00078 0.00404
O10 0.01023 -0.03728 0.03682
O11 0.00144 -0.00144 -0.00331
O12 -0.02868 -0.01428 -0.01862
O13 0.00285 0.01030 0.00062
O14 -0.00789 0.00188 -0.00659
O15 -0.00290 0.00128 0.00233
O16 0.00625 -0.00603 0.00402
O17 0.00215 0.00027 -0.00546
O18 0.00665 0.01283 0.00054
O19 0.03299 0.01860 0.02185
O20 -0.00476 0.03541 -0.03524
O21 -0.00826 0.00207 0.01931
O22 0.00422 -0.00289 0.00683
O23 0.00483 -0.00044 -0.00239
O24 -0.00914 -0.01191 -0.00445
F1 -0.00058 0.00030 0.00219
F2 0.00699 0.00125 -0.00726
F3 -0.06062 0.00568 0.04587
F4 0.00321 -0.00059 -0.00290
K1 0.00006 -0.00006 0.00057
K2 0.00070 0.00198 0.00376
K3 -0.00003 0.00096 0.00205
K4 -0.00065 -0.00056 -0.00080
K5 -0.00078 -0.00252 0.00025
K6 0.00057 0.00147 0.00013
K7 0.00061 0.00000 -0.00137
K8 0.00188 -0.00144 -0.00442
K9 -0.00112 -0.00222 0.00036
K10 0.00209 -0.00107 -0.00254
K11 0.00014 0.00147 0.00085
K12 0.01154 0.00088 -0.01268
Ca1 0.00016 0.00079 0.00011
Ca2 0.02401 -0.00277 -0.02237
Se1 -0.00338 0.01163 -0.00329
Se2 0.00194 -0.00427 -0.00231
Se3 0.00294 0.06050 -0.00181
Se4 0.00034 -0.01370 -0.00052
Se5 0.00495 -0.01138 0.00682
Se6 0.00107 0.01303 0.00307
Se7 -0.01169 -0.06227 -0.00424
Se8 -0.00799 0.00039 -0.00118
Pb1 -0.00307 -0.00112 0.00157
Pb2 0.00798 -0.00413 -0.00010

F3 moved by -0.01500 -0.00006 -0.00001
O1 0.00567 0.00000 0.00029
O2 -0.00163 0.00236 -0.00292
O3 -0.00101 0.00095 0.00232
O4 0.00508 -0.00017 0.00572
O5 0.00912 -0.00324 -0.01880
O6 -0.00281 -0.01085 -0.00005
O7 0.00852 0.01085 0.00446
O8 -0.00560 0.00295 -0.00734
O9 -0.00160 0.00031 0.00496
O10 0.01613 -0.03869 0.03651
O11 0.00115 -0.00136 -0.00264
O12 -0.02848 -0.01398 -0.01864
O13 0.00378 0.01165 -0.00050
O14 -0.00566 0.00054 -0.00545
O15 -0.00154 -0.00017 0.00095
O16 -0.00362 0.00134 0.00075
O17 0.00147 -0.00191 -0.00508
O18 -0.00972 -0.00604 0.00081
O19 0.02632 0.01045 0.02000
O20 -0.02028 0.04821 -0.03805
O21 -0.00747 0.00434 0.01803
O22 0.00503 -0.00349 0.00726
O23 0.00098 0.00006 -0.00251
O24 -0.00653 -0.01008 -0.00366
F1 -0.00068 0.00033 0.00269
F2 -0.00338 0.00179 0.00112
F3 0.05893 -0.00881 -0.04184
F4 -0.00203 0.00039 -0.00011
K1 -0.00025 -0.00024 -0.00056
K2 0.00144 0.00110 0.00354
K3 -0.00057 0.00081 0.00110
K4 -0.00069 -0.00057 -0.00104
K5 -0.00025 -0.00251 0.00023
K6 0.00060 0.00149 -0.00019
K7 0.00027 0.00090 0.00006
K8 -0.00417 -0.00118 -0.00389
K9 -0.00030 -0.00159 -0.00029
K10 -0.00247 -0.00115 -0.00109
K11 0.00075 0.00065 0.00066
K12 -0.01059 0.00461 0.01126
Ca1 0.00083 0.00097 -0.00034
Ca2 -0.02748 0.00271 0.02384
Se1 -0.00364 0.01158 -0.00440
Se2 -0.00178 -0.00364 -0.00067
Se3 0.00290 0.06006 -0.00172
Se4 0.00041 -0.01374 -0.00167
Se5 0.00327 -0.01285 0.00580
Se6 -0.00057 0.01302 0.00277
Se7 -0.00171 -0.06742 0.00517
Se8 0.00552 0.00462 0.00611
Pb1 -0.00184 0.00040 0.00001
Pb2 0.00016 0.00416 -0.00293

F3 moved by 0.00395 0.01447 0.00005
O1 0.00206 -0.00070 0.00299
O2 -0.00159 0.00264 -0.00176
O3 -0.00087 0.00078 0.00097
O4 0.00458 -0.00023 0.00405
O5 0.00964 -0.00300 -0.02029
O6 -0.00295 -0.01100 -0.00057
O7 0.00865 0.01078 0.00404
O8 -0.00590 0.00322 -0.00813
O9 -0.00125 0.00110 0.00407
O10 0.01181 -0.03637 0.03129
O11 0.00163 -0.00134 -0.00360
O12 -0.02965 -0.01432 -0.01936
O13 0.00257 0.00957 0.00023
O14 -0.00752 -0.00026 -0.00961
O15 -0.00019 0.00315 0.00408
O16 -0.00039 -0.00052 0.00323
O17 0.00935 0.01217 -0.01594
O18 0.00689 0.01114 -0.00050
O19 0.03331 0.01511 0.02116
O20 -0.01208 0.03969 -0.03494
O21 -0.01033 0.00272 0.01849
O22 0.00447 -0.00231 0.00521
O23 0.00276 0.00175 -0.00337
O24 -0.00488 -0.00647 -0.00162
F1 -0.00061 0.00030 0.00219
F2 0.00296 0.00140 -0.00392
F3 -0.00970 -0.03573 0.00855
F4 0.00085 0.00004 -0.00074
K1 -0.00021 -0.00005 0.00007
K2 0.00113 0.00108 0.00353
K3 -0.00023 0.00131 0.00170
K4 -0.00067 -0.00074 -0.00070
K5 -0.00058 -0.00223 0.00034
K6 0.00057 0.00147 0.00050
K7 0.00176 0.00353 -0.00011
K8 -0.00120 0.00323 -0.00521
K9 -0.00088 -0.00155 0.00044
K10 -0.00039 0.00097 -0.00360
K11 0.00098 0.00016 0.00072
K12 0.00210 0.00401 -0.00287
Ca1 0.00090 0.00060 0.00000
Ca2 -0.00110 0.00701 0.00118
Se1 -0.00336 0.01159 -0.00284
Se2 -0.00096 -0.00584 -0.00364
Se3 0.00414 0.05790 0.00125
Se4 0.00023 -0.01382 -0.00037
Se5 0.00587 -0.01117 0.00884
Se6 -0.00645 0.01123 0.00845
Se7 -0.00811 -0.06622 -0.00320
Se8 -0.00390 -0.00355 0.00117
Pb1 -0.00243 -0.00093 0.00230
Pb2 -0.00084 -0.00135 0.00591

F3 moved by -0.00395 -0.01447 -0.00005
O1 0.00345 -0.00431 -0.00306
O2 -0.00243 0.00304 -0.00384
O3 -0.00131 0.00104 0.00315
O4 0.00519 -0.00009 0.00618
O5 0.00851 -0.00368 -0.01717
O6 -0.00274 -0.01088 -0.00004
O7 0.00849 0.01075 0.00438
O8 -0.00555 0.00297 -0.00733
O9 -0.00156 0.00000 0.00492
O10 0.01452 -0.03952 0.04205
O11 0.00098 -0.00146 -0.00238
O12 -0.02752 -0.01393 -0.01790
O13 0.00405 0.01237 -0.00011
O14 -0.00604 0.00262 -0.00249
O15 -0.00425 -0.00209 -0.00068
O16 0.00297 -0.00407 0.00153
O17 -0.00557 -0.01350 0.00508
O18 -0.00998 -0.00422 0.00189
O19 0.02606 0.01386 0.02074
O20 -0.01279 0.04371 -0.03829
O21 -0.00548 0.00364 0.01888
O22 0.00475 -0.00404 0.00878
O23 0.00304 -0.00210 -0.00149
O24 -0.01071 -0.01547 -0.00655
F1 -0.00065 0.00034 0.00267
F2 0.00075 0.00164 -0.00236
F3 0.00724 0.03277 -0.00331
F4 0.00030 -0.00023 -0.00222
K1 0.00001 -0.00026 -0.00006
K2 0.00100 0.00204 0.00377
K3 -0.00036 0.00047 0.00147
K4 -0.00067 -0.00039 -0.00113
K5 -0.00045 -0.00280 0.00016
K6 0.00059 0.00149 -0.00054
K7 -0.00111 -0.00267 -0.00137
K8 -0.00101 -0.00676 -0.00299
K9 -0.00054 -0.00224 -0.00037
K10 0.00022 -0.00317 0.00011
K11 -0.00007 0.00194 0.00081
K12 -0.00164 0.00157 0.00224
Ca1 0.00011 0.00114 -0.00022
Ca2 -0.00124 -0.00731 -0.00160
Se1 -0.00366 0.01162 -0.00482
Se2 0.00115 -0.00205 0.00058
Se3 0.00169 0.06263 -0.00476
Se4 0.00051 -0.01362 -0.00180
Se5 0.00239 -0.01305 0.00382
Se6 0.00685 0.01485 -0.00240
Se7 -0.00531 -0.06334 0.00397
Se8 0.00146 0.00850 0.00377
Pb1 -0.00249 0.00016 -0.00069
Pb2 0.00884 0.00203 -0.00892

F3 moved by 0.00250 0.00286 0.01451
O1 0.00393 0.00506 0.00279
O2 -0.00152 0.00342 -0.00211
O3 -0.00215 0.00088 0.00428
O4 0.00597 -0.00029 0.00794
O5 0.00774 -0.00401 -0.01533
O6 -0.00261 -0.01043 0.00111
O7 0.00863 0.01107 0.00545
O8 -0.00469 0.00211 -0.00549
O9 -0.00236 0.00014 0.00672
O10 0.01570 -0.04606 0.04567
O11 0.00032 -0.00113 -0.00100
O12 -0.02666 -0.01414 -0.01700
O13 0.00327 0.01013 0.00205
O14 -0.00590 -0.00227 -0.00475
O15 -0.00127 0.00131 -0.00264
O16 -0.00031 -0.00013 -0.00196
O17 0.00284 0.00074 -0.00633
O18 -0.00286 0.00031 -0.00352
O19 0.02845 0.01329 0.01870
O20 -0.01371 0.04510 -0.04240
O21 -0.00696 0.00202 0.01657
O22 0.00553 -0.00324 0.00876
O23 0.00440 -0.00123 -0.00530
O24 -0.00710 -0.00658 -0.00154
F1 -0.00086 0.00046 0.00413
F2 -0.00137 0.00180 0.00227
F3 0.03324 -0.01284 -0.06702
F4 -0.00057 0.00060 0.00209
K1 -0.00004 -0.00037 -0.00176
K2 0.00118 0.00073 0.00386
K3 -0.00030 0.00054 -0.00020
K4 -0.00070 -0.00041 -0.00231
K5 -0.00050 -0.00273 -0.00130
K6 0.00061 0.00147 -0.00156
K7 -0.00013 0.00055 0.00305
K8 -0.00076 -0.00091 -0.00003
K9 -0.00039 -0.00114 -0.00093
K10 0.00015 -0.00055 0.00092
K11 0.00042 0.00012 0.00060
K12 -0.00971 0.00507 0.01392
Ca1 0.00045 0.00082 -0.00380
Ca2 -0.02034 0.00423 0.03342
Se1 -0.00383 0.01141 -0.00708
Se2 -0.00416 -0.00706 -0.00056
Se3 0.00051 0.06444 -0.00669
Se4 0.00030 -0.01342 -0.00427
Se5 0.00397 -0.01118 0.00257
Se6 -0.00221 0.01074 0.00210
Se7 -0.00669 -0.06622 0.00533
Se8 -0.00068 0.00228 0.00738
Pb1 -0.00198 0.00143 -0.00079
Pb2 0.00571 0.00400 0.00601

F3 moved by -0.00250 -0.00286 -0.01451
O1 0.00162 -0.00993 -0.00285
O2 -0.00251 0.00229 -0.00351
O3 -0.00003 0.00095 -0.00015
O4 0.00380 -0.00003 0.00231
O5 0.01039 -0.00269 -0.02208
O6 -0.00307 -0.01145 -0.00171
O7 0.00851 0.01046 0.00298
O8 -0.00677 0.00407 -0.00996
O9 -0.00045 0.00096 0.00228
O10 0.01069 -0.03004 0.02784
O11 0.00227 -0.00167 -0.00496
O12 -0.03048 -0.01412 -0.02025
O13 0.00336 0.01182 -0.00195
O14 -0.00765 0.00475 -0.00733
O15 -0.00313 -0.00021 0.00589
O16 0.00289 -0.00451 0.00675
O17 0.00075 -0.00240 -0.00417
O18 -0.00009 0.00662 0.00482
O19 0.03083 0.01569 0.02320
O20 -0.01120 0.03841 -0.03092
O21 -0.00880 0.00440 0.02082
O22 0.00372 -0.00315 0.00533
O23 0.00144 0.00087 0.00035
O24 -0.00857 -0.01547 -0.00661
F1 -0.00039 0.00018 0.00075
F2 0.00500 0.00125 -0.00841
F3 -0.03462 0.00977 0.07125
F4 0.00174 -0.00080 -0.00509
K1 -0.00016 0.00006 0.00177
K2 0.00096 0.00236 0.00346
K3 -0.00030 0.00123 0.00335
K4 -0.00064 -0.00072 0.00047
K5 -0.00053 -0.00230 0.00178
K6 0.00055 0.00148 0.00150
K7 0.00095 0.00034 -0.00436
K8 -0.00154 -0.00170 -0.00828
K9 -0.00103 -0.00268 0.00099
K10 -0.00055 -0.00168 -0.00459
K11 0.00047 0.00201 0.00090
K12 0.01093 0.00045 -0.01522
Ca1 0.00054 0.00095 0.00358
Ca2 0.01627 -0.00437 -0.03233
Se1 -0.00318 0.01180 -0.00061
Se2 0.00426 -0.00089 -0.00240
Se3 0.00528 0.05616 0.00313
Se4 0.00044 -0.01402 0.00208
Se5 0.00428 -0.01306 0.01009
Se6 0.00275 0.01535 0.00372
Se7 -0.00668 -0.06340 -0.00446
Se8 -0.00181 0.00268 -0.00244
Pb1 -0.00292 -0.00215 0.00241
Pb2 0.00239 -0.00398 -0.00910

F4 moved by 0.01500 0.00006 0.00001
O1 0.00274 -0.00257 -0.00028
O2 -0.00211 0.00301 -0.00320
O3 0.00197 0.00051 0.00121
O4 0.00476 -0.00027 0.00525
O5 0.00908 -0.00337 -0.01897
O6 -0.00608 -0.01262 -0.00024
O7 0.00796 0.00979 0.00462
O8 -0.00888 0.00525 -0.00929
O9 -0.00133 0.00067 0.00393
O10 0.01313 -0.03781 0.03633
O11 0.00059 -0.00029 -0.00165
O12 -0.02861 -0.01419 -0.01887
O13 0.01393 0.02031 -0.00057
O14 -0.00332 -0.00030 -0.00400
O15 -0.00212 0.00050 0.00133
O16 -0.00041 -0.00133 0.00139
O17 0.00250 -0.00124 -0.00441
O18 -0.00200 0.00289 0.00081
O19 0.02872 0.01300 0.02042
O20 -0.01277 0.04223 -0.03657
O21 -0.00818 0.00424 0.01919
O22 0.01199 -0.01035 0.00943
O23 0.00297 -0.00019 -0.00297
O24 -0.00219 -0.00580 -0.00377
F1 0.00557 -0.00073 -0.00196
F2 0.00187 0.00153 -0.00335
F3 0.00144 -0.00196 0.00098
F4 -0.06951 0.00846 0.05061
K1 0.00125 0.00030 -0.00022
K2 0.00107 0.00152 0.00380
K3 -0.00003 0.00098 0.00209
K4 -0.00104 -0.00092 -0.00057
K5 -0.00083 -0.00253 0.00018
K6 0.00020 0.00189 0.00012
K7 0.00043 0.00053 -0.00024
K8 -0.00159 -0.00164 -0.00381
K9 0.00193 -0.00144 -0.00028
K10 0.00095 -0.00106 -0.00357
K11 0.00347 0.00116 0.00062
K12 0.01338 -0.00063 -0.01466
Ca1 0.03070 -0.00461 -0.02701
Ca2 -0.00156 -0.00016 0.00008
Se1 -0.00207 0.01190 -0.00530
Se2 0.00013 -0.00402 -0.00100
Se3 0.00294 0.06023 -0.00130
Se4 0.00160 -0.01294 -0.00045
Se5 -0.00175 -0.01779 0.00487
Se6 -0.00615 0.01155 -0.00193
Se7 -0.00546 -0.06517 0.00043
Se8 -0.00046 0.00275 0.00312
Pb1 -0.00248 -0.00052 0.00119
Pb2 0.00362 0.00120 -0.00154

F4 moved by -0.01500 -0.00006 -0.00001
O1 0.00282 -0.00240 0.00016
O2 -0.00192 0.00269 -0.00241
O3 -0.00412 0.00135 0.00290
O4 0.00502 -0.00005 0.00500
O5 0.00906 -0.00333 -0.01847
O6 0.00038 -0.00924 -0.00032
O7 0.00920 0.01176 0.00381
O8 -0.00259 0.00092 -0.00610
O9 -0.00148 0.00043 0.00507
O10 0.01323 -0.03818 0.03706
O11 0.00201 -0.00252 -0.00429
O12 -0.02854 -0.01407 -0.01838
O13 -0.00718 0.00178 0.00066
O14 -0.01022 0.00274 -0.00805
O15 -0.00231 0.00059 0.00199
O16 0.00301 -0.00330 0.00333
O17 0.00113 -0.00032 -0.00621
O18 -0.00102 0.00402 0.00051
O19 0.03062 0.01598 0.02145
O20 -0.01218 0.04129 -0.03672
O21 -0.00760 0.00217 0.01816
O22 -0.00272 0.00391 0.00462
O23 0.00285 -0.00017 -0.00195
O24 -0.01348 -0.01624 -0.00436
F1 -0.00679 0.00136 0.00678
F2 0.00178 0.00152 -0.00285
F3 -0.00380 -0.00112 0.00410
F4 0.07000 -0.00840 -0.05230
K1 -0.00186 -0.00068 -0.00008
K2 0.00107 0.00157 0.00351
K3 -0.00056 0.00080 0.00107
K4 -0.00029 -0.00022 -0.00126
K5 -0.00021 -0.00250 0.00033
K6 0.00096 0.00108 -0.00018
K7 0.00013 0.00034 -0.00130
K8 -0.00071 -0.00098 -0.00451
K9 -0.00337 -0.00236 0.00034
K10 -0.00080 -0.00106 0.00036
K11 -0.00257 0.00096 0.00090
K12 -0.01333 0.00644 0.01478
Ca1 -0.02847 0.00594 0.02478
Ca2 -0.00090 -0.00015 -0.00036
Se1 -0.00496 0.01129 -0.00240
Se2 0.00002 -0.00390 -0.00200
Se3 0.00287 0.06035 -0.00225
Se4 -0.00090 -0.01450 -0.00177
Se5 0.01000 -0.00653 0.00776
Se6 0.00663 0.01456 0.00782
Se7 -0.00793 -0.06446 0.00046
Se8 -0.00199 0.00221 0.00184
Pb1 -0.00244 -0.00022 0.00042
Pb2 0.00443 -0.00121 -0.00144

F4 moved by 0.00395 0.01447 0.00005
O1 0.00278 -0.00249 -0.00003
O2 -0.00203 0.00278 -0.00286
O3 -0.00130 0.00200 0.00068
O4 0.00578 0.00041 0.00648
O5 0.00895 -0.00311 -0.01857
O6 -0.00304 -0.00755 0.00413
O7 0.00778 0.00961 0.00384
O8 -0.00667 0.00446 -0.01313
O9 -0.00100 0.00109 0.00269
O10 0.01321 -0.03809 0.03671
O11 0.00292 0.00201 -0.00243
O12 -0.02859 -0.01400 -0.01865
O13 0.01028 0.01381 -0.00160
O14 -0.00721 0.00250 -0.00399
O15 -0.00224 0.00074 0.00187
O16 0.00058 -0.00224 -0.00022
O17 0.00197 0.00089 -0.00738
O18 -0.00209 0.00286 0.00044
O19 0.02924 0.01593 0.02269
O20 -0.01220 0.04169 -0.03620
O21 -0.00669 0.00628 0.01897
O22 0.00042 -0.00086 0.00734
O23 0.00308 -0.00002 -0.00332
O24 -0.00485 -0.00982 -0.00496
F1 -0.00005 0.00023 0.00274
F2 0.00182 0.00151 -0.00301
F3 -0.00096 -0.00140 0.00285
F4 -0.00922 -0.03701 0.00387
K1 0.00030 0.00364 0.00004
K2 0.00108 0.00148 0.00373
K3 -0.00026 0.00129 0.00134
K4 -0.00079 -0.00053 -0.00055
K5 -0.00057 -0.00226 -0.00005
K6 0.00071 0.00062 -0.00019
K7 0.00031 0.00067 -0.00086
K8 -0.00128 -0.00126 -0.00379
K9 -0.00032 0.00442 -0.00075
K10 0.00002 0.00219 -0.00266
K11 0.00120 0.00854 -0.00045
K12 0.00033 0.00481 -0.00038
Ca1 0.00312 0.00909 -0.00086
Ca2 -0.00131 0.00022 -0.00044
Se1 -0.00558 0.00762 -0.00557
Se2 0.00010 -0.00401 -0.00142
Se3 0.00295 0.06027 -0.00167
Se4 0.00271 -0.01434 0.00236
Se5 0.00264 -0.01690 0.00593
Se6 -0.00002 0.00956 0.00460
Se7 -0.00794 -0.06584 -0.00034
Se8 -0.00004 0.00193 0.00439
Pb1 -0.00254 -0.00117 0.00073
Pb2 0.00444 -0.00226 -0.00208

F4 moved by -0.00395 -0.01447 -0.00005
O1 0.00277 -0.00248 -0.00008
O2 -0.00200 0.00291 -0.00274
O3 -0.00089 -0.00019 0.00344
O4 0.00399 -0.00073 0.00374
O5 0.00919 -0.00359 -0.01887
O6 -0.00260 -0.01428 -0.00477
O7 0.00936 0.01192 0.00459
O8 -0.00478 0.00167 -0.00233
O9 -0.00182 0.00000 0.00631
O10 0.01315 -0.03790 0.03669
O11 -0.00030 -0.00479 -0.00360
O12 -0.02856 -0.01425 -0.01860
O13 -0.00358 0.00808 0.00168
O14 -0.00635 -0.00010 -0.00808
O15 -0.00219 0.00035 0.00146
O16 0.00202 -0.00237 0.00498
O17 0.00170 -0.00243 -0.00326
O18 -0.00091 0.00405 0.00088
O19 0.03005 0.01305 0.01921
O20 -0.01274 0.04180 -0.03706
O21 -0.00909 0.00010 0.01845
O22 0.00881 -0.00545 0.00669
O23 0.00275 -0.00034 -0.00159
O24 -0.01083 -0.01215 -0.00317
F1 -0.00127 0.00043 0.00221
F2 0.00183 0.00154 -0.00318
F3 -0.00138 -0.00171 0.00219
F4 0.01063 0.03690 -0.00716
K1 -0.00056 -0.00395 -0.00007
K2 0.00105 0.00162 0.00357
K3 -0.00035 0.00048 0.00181
K4 -0.00055 -0.00059 -0.00130
K5 -0.00046 -0.00277 0.00054
K6 0.00045 0.00232 0.00014
K7 0.00025 0.00020 -0.00067
K8 -0.00101 -0.00137 -0.00452
K9 -0.00116 -0.00728 0.00071
K10 -0.00006 -0.00433 -0.00070
K11 -0.00037 -0.00742 0.00227
K12 0.00034 0.00076 -0.00049
Ca1 -0.00237 -0.00731 0.00089
Ca2 -0.00116 -0.00052 0.00016
Se1 -0.00147 0.01558 -0.00204
Se2 0.00005 -0.00391 -0.00160
Se3 0.00286 0.06030 -0.00188
Se4 -0.00197 -0.01309 -0.00456
Se5 0.00560 -0.00731 0.00672
Se6 0.00053 0.01650 0.00134
Se7 -0.00543 -0.06378 0.00115
Se8 -0.00243 0.00304 0.00054
Pb1 -0.00237 0.00044 0.00088
Pb2 0.00360 0.00227 -0.00091

F4 moved by 0.00250 0.00286 0.01451
O1 0.00310 -0.00196 0.00141
O2 -0.00128 0.00195 -0.00058
O3 0.00087 -0.00010 -0.00065
O4 0.00623 0.00072 0.00798
O5 0.00850 -0.00302 -0.01687
O6 -0.00138 -0.00198 0.00481
O7 0.00902 0.01060 0.00595
O8 -0.00430 -0.00322 -0.00112
O9 -0.00272 -0.00055 0.00846
O10 0.01371 -0.03925 0.03891
O11 0.00319 0.00025 -0.00533
O12 -0.02814 -0.01382 -0.01729
O13 0.00353 0.00882 -0.00502
O14 -0.00930 0.00256 -0.01045
O15 -0.00305 0.00087 0.00396
O16 0.00272 -0.00657 0.00749
O17 0.00333 -0.00151 -0.00769
O18 -0.00094 0.00353 0.00292
O19 0.02927 0.01712 0.02193
O20 -0.01217 0.04203 -0.03500
O21 -0.00722 0.00453 0.01841
O22 0.00153 -0.00011 0.00082
O23 0.00214 -0.00009 0.00166
O24 -0.00856 -0.01338 -0.00725
F1 -0.00407 0.00160 0.00809
F2 0.00159 0.00134 -0.00135
F3 -0.00219 -0.00046 0.00603
F4 0.04002 -0.01412 -0.07361
K1 0.00083 0.00112 0.00478
K2 0.00102 0.00160 0.00219
K3 -0.00026 0.00074 -0.00044
K4 -0.00031 0.00025 -0.00173
K5 -0.00053 -0.00274 -0.00150
K6 0.00058 0.00051 0.00016
K7 0.00035 0.00026 -0.00254
K8 -0.00088 -0.00055 -0.00520
K9 -0.00044 -0.00145 0.00473
K10 -0.00147 -0.00061 -0.00038
K11 0.00104 0.00166 0.00497
K12 -0.01275 0.00670 0.01677
Ca1 -0.01968 0.00720 0.03407
Ca2 -0.00141 -0.00042 -0.00394
Se1 -0.00774 0.00611 -0.00391
Se2 -0.00002 -0.00366 -0.00466
Se3 0.00292 0.06088 -0.00465
Se4 -0.00194 -0.01177 -0.00673
Se5 0.00456 -0.01179 0.01169
Se6 0.00101 0.01338 0.00866
Se7 -0.00737 -0.06590 -0.00096
Se8 -0.00262 0.00418 -0.00284
Pb1 -0.00259 0.00015 -0.00379
Pb2 0.00424 -0.00172 -0.00133

F4 moved by -0.00250 -0.00286 -0.01451
O1 0.00245 -0.00300 -0.00153
O2 -0.00275 0.00375 -0.00503
O3 -0.00305 0.00192 0.00481
O4 0.00354 -0.00105 0.00228
O5 0.00965 -0.00368 -0.02056
O6 -0.00431 -0.02001 -0.00547
O7 0.00813 0.01093 0.00248
O8 -0.00714 0.00947 -0.01437
O9 -0.00010 0.00164 0.00053
O10 0.01265 -0.03674 0.03449
O11 -0.00063 -0.00306 -0.00058
O12 -0.02901 -0.01444 -0.01996
O13 0.00303 0.01309 0.00515
O14 -0.00424 -0.00015 -0.00166
O15 -0.00138 0.00022 -0.00065
O16 -0.00012 0.00189 -0.00270
O17 0.00035 -0.00003 -0.00299
O18 -0.00207 0.00337 -0.00159
O19 0.03004 0.01188 0.01995
O20 -0.01278 0.04150 -0.03829
O21 -0.00854 0.00189 0.01893
O22 0.00766 -0.00623 0.01326
O23 0.00368 -0.00028 -0.00656
O24 -0.00706 -0.00860 -0.00091
F1 0.00283 -0.00097 -0.00327
F2 0.00206 0.00170 -0.00485
F3 -0.00016 -0.00262 -0.00095
F4 -0.03969 0.01410 0.07146
K1 -0.00138 -0.00149 -0.00503
K2 0.00112 0.00149 0.00512
K3 -0.00033 0.00103 0.00360
K4 -0.00103 -0.00138 -0.00011
K5 -0.00050 -0.00229 0.00200
K6 0.00058 0.00245 -0.00023
K7 0.00021 0.00060 0.00100
K8 -0.00142 -0.00207 -0.00311
K9 -0.00098 -0.00235 -0.00467
K10 0.00163 -0.00150 -0.00275
K11 -0.00014 0.00047 -0.00345
K12 0.01251 -0.00095 -0.01687
Ca1 0.02244 -0.00574 -0.03564
Ca2 -0.00105 0.00011 0.00366
Se1 0.00077 0.01714 -0.00382
Se2 0.00017 -0.00425 0.00166
Se3 0.00290 0.05970 0.00110
Se4 0.00269 -0.01567 0.00455
Se5 0.00369 -0.01240 0.00096
Se6 -0.00054 0.01267 -0.00271
Se7 -0.00603 -0.06375 0.00184
Se8 0.00014 0.00080 0.00777
Pb1 -0.00232 -0.00089 0.00539
Pb2 0.00381 0.00169 -0.00161

K1 moved by 0.01500 0.00006 0.00001
O1 0.00261 -0.00249 0.00015
O2 -0.00213 0.00307 -0.00320
O3 0.00132 0.00165 0.00185
O4 0.00649 0.00011 0.00690
O5 0.00875 -0.00309 -0.01875
O6 -0.00121 -0.00757 -0.00006
O7 0.01078 0.01030 0.00503
O8 -0.00844 0.00017 -0.00494
O9 -0.00214 0.00031 0.00601
O10 0.01320 -0.03812 0.03682
O11 0.00372 -0.00066 -0.00321
O12 -0.02828 -0.01445 -0.01870
O13 0.00468 0.01447 0.00043
O14 -0.00518 0.00148 -0.00426
O15 -0.00221 0.00067 0.00192
O16 0.00119 -0.00209 0.00199
O17 0.00108 -0.00102 -0.00381
O18 -0.00167 0.00344 0.00087
O19 0.02996 0.01416 0.02087
O20 -0.01245 0.04163 -0.03652
O21 -0.00821 0.00346 0.01866
O22 0.00185 -0.00606 0.00975
O23 0.00291 -0.00006 -0.00219
O24 -0.00564 -0.01150 -0.00325
F1 0.00060 0.00030 0.00308
F2 0.00197 0.00136 -0.00304
F3 -0.00102 -0.00170 0.00260
F4 0.00237 -0.00004 -0.00047
K1 -0.03650 0.00522 -0.00571
K2 0.00095 0.00148 0.00338
K3 0.00099 0.00087 0.00116
K4 0.00051 -0.00310 0.00149
K5 -0.00249 -0.00208 0.00195
K6 0.00111 0.00405 0.00117
K7 0.00024 0.00051 -0.00078
K8 -0.00127 -0.00138 -0.00443
K9 -0.00018 0.00071 0.00123
K10 0.00127 -0.00109 -0.00213
K11 0.00161 -0.00150 0.00317
K12 -0.00170 0.00323 0.00135
Ca1 0.02709 0.00030 -0.00195
Ca2 -0.00114 -0.00003 -0.00044
Se1 -0.00500 0.00392 -0.00623
Se2 0.00051 -0.00417 -0.00158
Se3 0.00282 0.06046 -0.00175
Se4 -0.00019 -0.00997 -0.00608
Se5 0.00266 -0.01982 0.00389
Se6 -0.00023 0.01683 -0.00200
Se7 -0.00677 -0.06464 0.00045
Se8 -0.00080 0.00228 0.00239
Pb1 -0.00246 -0.00012 -0.00038
Pb2 0.00402 0.00025 -0.00268

K1 moved by -0.01500 -0.00006 -0.00001
O1 0.00294 -0.00247 -0.00026
O2 -0.00190 0.00262 -0.00241
O3 -0.00353 0.00020 0.00230
O4 0.00330 -0.00043 0.00334
O5 0.00939 -0.00360 -0.01868
O6 -0.00419 -0.01443 -0.00065
O7 0.00641 0.01128 0.00337
O8 -0.00297 0.00595 -0.01046
O9 -0.00066 0.00078 0.00299
O10 0.01316 -0.03787 0.03657
O11 -0.00110 -0.00215 -0.00276
O12 -0.02888 -0.01381 -0.01856
O13 0.00165 0.00760 -0.00021
O14 -0.00840 0.00095 -0.00781
O15 -0.00222 0.00042 0.00140
O16 0.00142 -0.00255 0.00278
O17 0.00257 -0.00053 -0.00684
O18 -0.00134 0.00347 0.00046
O19 0.02936 0.01482 0.02102
O20 -0.01249 0.04188 -0.03676
O21 -0.00756 0.00294 0.01871
O22 0.00734 -0.00024 0.00425
O23 0.00291 -0.00030 -0.00271
O24 -0.01004 -0.01053 -0.00487
F1 -0.00229 0.00028 0.00151
F2 0.00168 0.00168 -0.00317
F3 -0.00133 -0.00139 0.00246
F4 -0.00075 -0.00010 -0.00222
K1 0.03630 -0.00553 0.00571
K2 0.00119 0.00161 0.00392
K3 -0.00159 0.00090 0.00198
K4 -0.00183 0.00199 -0.00334
K5 0.00148 -0.00294 -0.00142
K6 0.00006 -0.00111 -0.00123
K7 0.00032 0.00036 -0.00076
K8 -0.00103 -0.00125 -0.00389
K9 -0.00126 -0.00450 -0.00117
K10 -0.00135 -0.00105 -0.00126
K11 -0.00074 0.00360 -0.00164
K12 0.00222 0.00236 -0.00210
Ca1 -0.02610 0.00146 0.00172
Ca2 -0.00132 -0.00027 0.00017
Se1 -0.00208 0.01925 -0.00144
Se2 -0.00036 -0.00374 -0.00143
Se3 0.00299 0.06012 -0.00180
Se4 0.00085 -0.01747 0.00384
Se5 0.00566 -0.00437 0.00875
Se6 0.00079 0.00925 0.00797
Se7 -0.00662 -0.06499 0.00041
Se8 -0.00167 0.00270 0.00255
Pb1 -0.00245 -0.00062 0.00199
Pb2 0.00403 -0.00025 -0.00030

K1 moved by 0.00395 0.01447 0.00005
O1 0.00276 -0.00241 -0.00007
O2 -0.00198 0.00317 -0.00264
O3 0.00231 -0.00029 -0.00010
O4 0.00503 -0.00241 0.00133
O5 0.00927 -0.00401 -0.01922
O6 -0.00206 -0.00890 -0.00063
O7 0.00802 0.01142 0.00572
O8 -0.00815 0.00127 -0.00506
O9 -0.00303 -0.00059 0.00718
O10 0.01310 -0.03786 0.03652
O11 0.00476 -0.00308 -0.00511
O12 -0.02866 -0.01468 -0.01898
O13 0.00409 0.01309 -0.00027
O14 -0.00655 -0.00106 -0.00988
O15 -0.00234 0.00039 0.00153
O16 0.00135 -0.00201 0.00257
O17 0.00020 -0.00194 -0.00263
O18 -0.00152 0.00353 0.00066
O19 0.02957 0.01393 0.02058
O20 -0.01256 0.04190 -0.03682
O21 -0.00768 0.00254 0.01817
O22 0.00219 -0.00504 0.00967
O23 0.00279 -0.00034 -0.00257
O24 -0.00840 -0.01040 -0.00256
F1 0.00014 0.00398 0.00312
F2 0.00195 0.00155 -0.00334
F3 -0.00105 -0.00151 0.00230
F4 0.00149 0.00358 -0.00071
K1 -0.00441 -0.02481 -0.00398
K2 0.00100 0.00152 0.00329
K3 -0.00002 0.00002 0.00200
K4 -0.00237 0.00004 -0.00295
K5 -0.00077 -0.00412 0.00267
K6 0.00283 0.00570 0.00154
K7 0.00028 0.00030 -0.00063
K8 -0.00122 -0.00134 -0.00452
K9 0.00160 0.00234 0.00163
K10 0.00024 -0.00196 -0.00130
K11 -0.00125 0.00171 -0.00127
K12 0.00002 0.00117 0.00200
Ca1 0.00674 -0.00670 -0.00164
Ca2 -0.00121 -0.00047 0.00004
Se1 -0.00975 0.01817 0.00255
Se2 0.00011 -0.00385 -0.00172
Se3 0.00297 0.06049 -0.00166
Se4 0.00414 -0.00761 -0.00812
Se5 -0.00234 -0.00544 0.01276
Se6 0.00402 0.01920 -0.00403
Se7 -0.00664 -0.06463 0.00055
Se8 -0.00121 0.00260 0.00223
Pb1 -0.00215 0.00169 0.00206
Pb2 0.00433 0.00208 -0.00020

K1 moved by -0.00395 -0.01447 -0.00005
O1 0.00280 -0.00256 -0.00005
O2 -0.00205 0.00252 -0.00297
O3 -0.00452 0.00249 0.00420
O4 0.00472 0.00209 0.00894
O5 0.00887 -0.00268 -0.01821
O6 -0.00361 -0.01304 0.00002
O7 0.00916 0.01019 0.00265
O8 -0.00332 0.00494 -0.01037
O9 0.00022 0.00169 0.00182
O10 0.01326 -0.03813 0.03688
O11 -0.00213 -0.00009 -0.00082
O12 -0.02849 -0.01358 -0.01827
O13 0.00252 0.00891 0.00039
O14 -0.00697 0.00348 -0.00221
O15 -0.00209 0.00070 0.00178
O16 0.00126 -0.00264 0.00221
O17 0.00346 0.00038 -0.00802
O18 -0.00149 0.00338 0.00067
O19 0.02974 0.01505 0.02130
O20 -0.01239 0.04162 -0.03646
O21 -0.00809 0.00386 0.01919
O22 0.00706 -0.00135 0.00437
O23 0.00304 -0.00002 -0.00233
O24 -0.00728 -0.01166 -0.00552
F1 -0.00148 -0.00334 0.00169
F2 0.00170 0.00149 -0.00287
F3 -0.00130 -0.00158 0.00276
F4 -0.00024 -0.00377 -0.00221
K1 0.00422 0.02450 0.00399
K2 0.00114 0.00157 0.00402
K3 -0.00058 0.00176 0.00117
K4 0.00103 -0.00120 0.00111
K5 -0.00026 -0.00088 -0.00215
K6 -0.00171 -0.00277 -0.00163
K7 0.00029 0.00056 -0.00090
K8 -0.00108 -0.00129 -0.00379
K9 -0.00298 -0.00613 -0.00154
K10 -0.00032 -0.00019 -0.00211
K11 0.00215 0.00043 0.00279
K12 0.00051 0.00441 -0.00275
Ca1 -0.00574 0.00845 0.00141
Ca2 -0.00125 0.00016 -0.00032
Se1 0.00286 0.00502 -0.01028
Se2 0.00005 -0.00406 -0.00128
Se3 0.00284 0.06009 -0.00189
Se4 -0.00337 -0.01982 0.00583
Se5 0.01046 -0.01876 -0.00006
Se6 -0.00357 0.00687 0.01004
Se7 -0.00675 -0.06500 0.00032
Se8 -0.00126 0.00238 0.00270
Pb1 -0.00276 -0.00242 -0.00046
Pb2 0.00372 -0.00208 -0.00276

K1 moved by 0.00250 0.00286 0.01451
O1 0.00248 -0.00288 -0.00165
O2 -0.00321 0.00425 -0.00542
O3 -0.00201 0.00100 0.00677
O4 0.00697 -0.00292 0.00520
O5 0.00931 -0.00343 -0.01968
O6 -0.00303 -0.01191 0.00345
O7 0.01132 0.01522 0.00558
O8 -0.00371 0.00264 -0.00369
O9 0.00027 0.00170 0.00277
O10 0.01276 -0.03711 0.03498
O11 0.00040 -0.00135 0.00171
O12 -0.02909 -0.01500 -0.01971
O13 0.00308 0.01011 0.00383
O14 -0.00460 -0.00170 -0.00592
O15 -0.00158 0.00021 -0.00116
O16 0.00010 -0.00091 -0.00023
O17 0.00350 0.00038 -0.00702
O18 -0.00180 0.00306 -0.00092
O19 0.02913 0.01362 0.01986
O20 -0.01289 0.04263 -0.03834
O21 -0.00765 0.00312 0.01774
O22 0.00665 -0.00368 0.01114
O23 0.00355 -0.00052 -0.00529
O24 -0.00515 -0.00666 -0.00237
F1 -0.00065 0.00106 0.00736
F2 0.00241 0.00143 -0.00498
F3 -0.00058 -0.00164 0.00065
F4 0.00105 0.00072 0.00380
K1 -0.01062 -0.00679 -0.02919
K2 0.00101 0.00134 0.00512
K3 -0.00050 0.00113 0.00297
K4 0.00095 -0.00350 -0.00004
K5 0.00025 -0.00080 0.00747
K6 0.00215 0.00428 -0.00119
K7 0.00030 0.00047 0.00067
K8 -0.00121 -0.00153 -0.00269
K9 0.00087 0.00091 -0.00116
K10 -0.00027 -0.00083 -0.00030
K11 0.00207 -0.00190 0.00161
K12 0.00108 0.00449 0.00694
Ca1 0.00591 -0.00034 -0.01145
Ca2 -0.00122 -0.00019 0.00287
Se1 -0.00568 0.01704 -0.00784
Se2 0.00026 -0.00434 0.00201
Se3 0.00324 0.05991 0.00034
Se4 -0.00579 -0.01877 -0.00244
Se5 0.00185 -0.00666 0.00217
Se6 -0.00595 0.00798 0.00151
Se7 -0.00636 -0.06519 0.00253
Se8 -0.00105 0.00211 0.00598
Pb1 -0.00242 -0.00035 0.00399
Pb2 0.00406 0.00004 0.00171

K1 moved by -0.00250 -0.00286 -0.01451
O1 0.00308 -0.00209 0.00153
O2 -0.00082 0.00143 -0.00018
O3 -0.00018 0.00084 -0.00263
O4 0.00276 0.00264 0.00500
O5 0.00884 -0.00326 -0.01777
O6 -0.00261 -0.01002 -0.00408
O7 0.00587 0.00640 0.00263
O8 -0.00775 0.00357 -0.01180
O9 -0.00308 -0.00060 0.00621
O10 0.01360 -0.03888 0.03840
O11 0.00222 -0.00147 -0.00768
O12 -0.02806 -0.01325 -0.01755
O13 0.00350 0.01189 -0.00369
O14 -0.00891 0.00409 -0.00611
O15 -0.00285 0.00088 0.00449
O16 0.00249 -0.00372 0.00500
O17 0.00016 -0.00193 -0.00361
O18 -0.00121 0.00385 0.00225
O19 0.03018 0.01535 0.02202
O20 -0.01206 0.04088 -0.03494
O21 -0.00812 0.00329 0.01964
O22 0.00259 -0.00272 0.00295
O23 0.00228 0.00016 0.00038
O24 -0.01055 -0.01541 -0.00555
F1 -0.00097 -0.00048 -0.00276
F2 0.00123 0.00162 -0.00122
F3 -0.00176 -0.00146 0.00441
F4 0.00049 -0.00086 -0.00651
K1 0.01042 0.00649 0.02920
K2 0.00113 0.00176 0.00219
K3 -0.00010 0.00065 0.00019
K4 -0.00231 0.00240 -0.00179
K5 -0.00130 -0.00425 -0.00709
K6 -0.00100 -0.00134 0.00116
K7 0.00026 0.00039 -0.00221
K8 -0.00109 -0.00110 -0.00562
K9 -0.00229 -0.00470 0.00121
K10 0.00018 -0.00131 -0.00310
K11 -0.00116 0.00398 -0.00011
K12 -0.00053 0.00115 -0.00755
Ca1 -0.00491 0.00210 0.01123
Ca2 -0.00125 -0.00011 -0.00315
Se1 -0.00131 0.00619 0.00025
Se2 -0.00011 -0.00357 -0.00502
Se3 0.00257 0.06067 -0.00388
Se4 0.00655 -0.00868 0.00030
Se5 0.00637 -0.01759 0.01039
Se6 0.00641 0.01810 0.00435
Se7 -0.00702 -0.06444 -0.00168
Se8 -0.00142 0.00286 -0.00105
Pb1 -0.00249 -0.00040 -0.00238
Pb2 0.00399 -0.00003 -0.00469

K2 moved by 0.01500 0.00006 0.00001
O1 0.00266 -0.00971 -0.00267
O2 -0.00417 0.00586 -0.00603
O3 -0.00087 0.00089 0.00198
O4 0.00500 -0.00069 0.00470
O5 0.00802 -0.00221 -0.01779
O6 -0.00284 -0.01076 -0.00047
O7 0.01154 0.01193 0.00469
O8 -0.00591 0.00374 -0.00881
O9 0.00083 -0.00071 0.00267
O10 0.01216 -0.03603 0.03633
O11 0.00131 -0.00139 -0.00312
O12 -0.02707 -0.01349 -0.01788
O13 0.00325 0.01094 0.00001
O14 -0.00675 0.00117 -0.00625
O15 -0.00727 0.00130 0.00202
O16 0.00187 -0.00312 0.00311
O17 0.00168 -0.00076 -0.00538
O18 -0.00209 0.00281 0.00058
O19 0.02968 0.01435 0.02075
O20 -0.01020 0.04146 -0.03635
O21 -0.00794 0.00295 0.01824
O22 0.00456 -0.00312 0.00697
O23 0.00486 0.00132 -0.00294
O24 -0.00782 -0.01100 -0.00417
F1 -0.00108 0.00030 0.00279
F2 0.00484 0.00058 -0.00303
F3 -0.00155 -0.00138 0.00267
F4 0.00059 -0.00008 -0.00155
K1 -0.00022 -0.00019 -0.00003
K2 -0.03719 0.00417 0.00776
K3 0.00165 -0.00139 0.00372
K4 0.00036 -0.00084 -0.00223
K5 -0.00086 0.00007 -0.00239
K6 0.00053 0.00159 -0.00020
K7 0.00121 0.00332 0.00054
K8 -0.00102 -0.00256 -0.00295
K9 -0.00071 -0.00185 0.00022
K10 0.00003 -0.00098 -0.00173
K11 0.00043 0.00097 0.00074
K12 0.00021 0.00289 -0.00027
Ca1 0.00081 0.00064 0.00002
Ca2 -0.00003 -0.00536 -0.00254
Se1 -0.00322 0.01145 -0.00366
Se2 0.02875 -0.00297 0.00070
Se3 0.00355 0.05400 -0.00411
Se4 -0.00295 -0.01488 0.00341
Se5 0.00420 -0.01210 0.00647
Se6 0.00021 0.01305 0.00313
Se7 -0.00795 -0.06408 0.00139
Se8 0.00016 0.00548 -0.00022
Pb1 -0.00070 0.00413 0.00207
Pb2 0.00542 0.00022 -0.00088

K2 moved by -0.01500 -0.00006 -0.00001
O1 0.00367 0.00451 0.00239
O2 -0.00039 -0.00024 0.00058
O3 -0.00131 0.00094 0.00215
O4 0.00478 0.00037 0.00554
O5 0.01012 -0.00448 -0.01963
O6 -0.00284 -0.01112 -0.00014
O7 0.00561 0.00962 0.00377
O8 -0.00554 0.00244 -0.00664
O9 -0.00350 0.00186 0.00646
O10 0.01420 -0.03994 0.03705
O11 0.00129 -0.00141 -0.00285
O12 -0.03008 -0.01477 -0.01938
O13 0.00337 0.01100 0.00010
O14 -0.00680 0.00125 -0.00581
O15 0.00264 -0.00018 0.00124
O16 0.00074 -0.00153 0.00164
O17 0.00198 -0.00079 -0.00526
O18 -0.00089 0.00410 0.00074
O19 0.02961 0.01462 0.02114
O20 -0.01475 0.04205 -0.03696
O21 -0.00782 0.00345 0.01911
O22 0.00468 -0.00325 0.00708
O23 0.00099 -0.00162 -0.00201
O24 -0.00783 -0.01099 -0.00397
F1 -0.00018 0.00034 0.00208
F2 -0.00119 0.00247 -0.00317
F3 -0.00080 -0.00171 0.00239
F4 0.00058 -0.00011 -0.00143
K1 0.00002 -0.00012 0.00004
K2 0.03939 -0.00087 -0.00042
K3 -0.00226 0.00313 -0.00053
K4 -0.00170 -0.00028 0.00042
K5 -0.00014 -0.00510 0.00289
K6 0.00063 0.00137 0.00015
K7 -0.00063 -0.00248 -0.00208
K8 -0.00126 -0.00006 -0.00536
K9 -0.00071 -0.00196 -0.00016
K10 -0.00012 -0.00116 -0.00167
K11 0.00047 0.00114 0.00078
K12 0.00033 0.00271 -0.00045
Ca1 0.00018 0.00111 -0.00025
Ca2 -0.00250 0.00501 0.00226
Se1 -0.00380 0.01176 -0.00402
Se2 -0.02878 -0.00500 -0.00378
Se3 0.00229 0.06661 0.00057
Se4 0.00365 -0.01259 -0.00564
Se5 0.00404 -0.01213 0.00618
Se6 0.00026 0.01302 0.00278
Se7 -0.00541 -0.06556 -0.00047
Se8 -0.00269 -0.00048 0.00519
Pb1 -0.00423 -0.00482 -0.00046
Pb2 0.00262 -0.00023 -0.00214

K2 moved by 0.00395 0.01447 0.00005
O1 0.00196 0.00055 -0.00031
O2 -0.00212 0.00762 -0.00399
O3 -0.00089 0.00096 0.00180
O4 0.00496 -0.00122 0.00434
O5 0.00983 -0.00498 -0.02042
O6 -0.00295 -0.01142 -0.00009
O7 0.00983 0.01446 0.00508
O8 -0.00580 0.00388 -0.00848
O9 -0.00071 0.00129 0.00311
O10 0.01454 -0.04216 0.03787
O11 0.00130 -0.00148 -0.00314
O12 -0.02893 -0.01713 -0.01927
O13 0.00330 0.01097 0.00000
O14 -0.00683 0.00117 -0.00635
O15 -0.00232 0.00384 0.00087
O16 0.00189 -0.00398 0.00476
O17 0.00166 -0.00027 -0.00508
O18 -0.00396 -0.00018 0.00032
O19 0.02858 0.01482 0.02022
O20 -0.01269 0.04462 -0.04079
O21 -0.00739 0.00385 0.01732
O22 0.00467 -0.00323 0.00709
O23 0.00233 0.00739 -0.00347
O24 -0.00773 -0.01097 -0.00393
F1 -0.00107 0.00046 0.00332
F2 0.00248 0.00607 -0.00363
F3 -0.00085 -0.00210 0.00180
F4 0.00056 -0.00016 -0.00144
K1 -0.00019 -0.00017 -0.00020
K2 -0.00650 -0.04359 0.00691
K3 -0.00230 0.00151 -0.00045
K4 -0.00059 -0.00140 -0.00096
K5 0.00218 0.00079 -0.00496
K6 0.00066 0.00186 0.00019
K7 0.00367 0.00501 0.00137
K8 -0.00233 -0.00065 -0.00561
K9 -0.00068 -0.00188 0.00030
K10 0.00002 -0.00058 -0.00168
K11 0.00041 0.00083 0.00056
K12 0.00022 0.00326 -0.00032
Ca1 0.00077 0.00071 -0.00034
Ca2 -0.00790 0.00731 0.00483
Se1 -0.00332 0.01204 -0.00355
Se2 0.00569 -0.00881 -0.00004
Se3 -0.00209 0.07082 0.00093
Se4 -0.00164 -0.01600 0.00374
Se5 0.00406 -0.01212 0.00670
Se6 0.00013 0.01297 0.00291
Se7 -0.00556 -0.06896 0.00476
Se8 0.00441 0.00695 -0.00476
Pb1 0.00268 0.00840 0.00310
Pb2 0.00455 -0.00101 -0.00090

K2 moved by -0.00395 -0.01447 -0.00005
O1 0.00358 -0.00551 0.00019
O2 -0.00205 -0.00195 -0.00157
O3 -0.00129 0.00087 0.00233
O4 0.00481 0.00091 0.00589
O5 0.00831 -0.00171 -0.01703
O6 -0.00273 -0.01047 -0.00051
O7 0.00733 0.00708 0.00339
O8 -0.00564 0.00230 -0.00696
O9 -0.00203 -0.00013 0.00596
O10 0.01182 -0.03381 0.03551
O11 0.00129 -0.00132 -0.00283
O12 -0.02819 -0.01113 -0.01799
O13 0.00333 0.01097 0.00012
O14 -0.00672 0.00125 -0.00573
O15 -0.00213 -0.00274 0.00243
O16 0.00072 -0.00067 0.00002
O17 0.00201 -0.00127 -0.00556
O18 0.00095 0.00709 0.00101
O19 0.03072 0.01416 0.02167
O20 -0.01226 0.03881 -0.03254
O21 -0.00838 0.00254 0.02005
O22 0.00457 -0.00314 0.00696
O23 0.00373 -0.00704 -0.00180
O24 -0.00792 -0.01102 -0.00421
F1 -0.00018 0.00018 0.00155
F2 0.00126 -0.00400 -0.00245
F3 -0.00150 -0.00100 0.00327
F4 0.00061 -0.00004 -0.00154
K1 0.00000 -0.00013 0.00021
K2 0.00841 0.04682 0.00050
K3 0.00171 0.00029 0.00361
K4 -0.00074 0.00027 -0.00089
K5 -0.00324 -0.00581 0.00553
K6 0.00049 0.00109 -0.00024
K7 -0.00316 -0.00418 -0.00295
K8 0.00002 -0.00199 -0.00271
K9 -0.00075 -0.00193 -0.00023
K10 -0.00010 -0.00156 -0.00173
K11 0.00049 0.00128 0.00096
K12 0.00032 0.00234 -0.00040
Ca1 0.00022 0.00106 0.00011
Ca2 0.00553 -0.00762 -0.00517
Se1 -0.00369 0.01117 -0.00412
Se2 -0.00551 0.00085 -0.00296
Se3 0.00774 0.04991 -0.00443
Se4 0.00235 -0.01149 -0.00596
Se5 0.00419 -0.01211 0.00595
Se6 0.00034 0.01310 0.00301
Se7 -0.00782 -0.06065 -0.00385
Se8 -0.00686 -0.00190 0.00964
Pb1 -0.00750 -0.00910 -0.00142
Pb2 0.00351 0.00101 -0.00206

K2 moved by 0.00250 0.00286 0.01451
O1 0.00187 -0.00140 0.00430
O2 -0.00055 0.00167 0.00323
O3 0.00035 0.00040 -0.00057
O4 0.00416 -0.00035 0.00464
O5 0.00889 -0.00365 -0.01796
O6 -0.00293 -0.01036 -0.00128
O7 0.00760 0.00915 0.00035
O8 -0.00854 0.00453 -0.01147
O9 -0.00256 -0.00189 0.00649
O10 0.01417 -0.04108 0.03975
O11 0.00199 -0.00152 -0.00458
O12 -0.02774 -0.01493 -0.01743
O13 0.00304 0.01055 -0.00138
O14 -0.00789 0.00114 -0.00932
O15 -0.00599 0.00210 0.00673
O16 0.00143 -0.00208 0.00264
O17 0.00257 -0.00021 -0.00725
O18 -0.00121 0.00397 0.00197
O19 0.02709 0.01296 0.01877
O20 -0.01249 0.04187 -0.03984
O21 -0.00599 0.00230 0.01490
O22 0.00368 -0.00226 0.00508
O23 0.00271 -0.00046 0.00209
O24 -0.00787 -0.01100 -0.00511
F1 -0.00043 0.00062 0.00150
F2 0.00204 0.00132 0.00114
F3 -0.00104 -0.00178 0.00260
F4 0.00073 -0.00006 -0.00298
K1 -0.00039 -0.00046 0.00153
K2 -0.00087 -0.00489 -0.01877
K3 0.00192 -0.00155 0.00182
K4 -0.00144 -0.00026 0.00006
K5 -0.00252 -0.00554 0.00051
K6 0.00036 0.00170 0.00086
K7 0.00243 0.00341 -0.00181
K8 -0.00020 -0.00310 -0.00372
K9 -0.00070 -0.00167 0.00189
K10 -0.00022 -0.00059 -0.00069
K11 0.00040 0.00068 0.00200
K12 0.00042 0.00310 0.00060
Ca1 0.00110 -0.00027 0.00281
Ca2 -0.00547 0.00546 -0.00323
Se1 -0.00367 0.01154 -0.00184
Se2 0.00436 -0.00411 -0.01146
Se3 0.00011 0.06558 -0.00437
Se4 0.00560 -0.00930 0.01016
Se5 0.00430 -0.01183 0.01009
Se6 0.00029 0.01260 0.00583
Se7 -0.00495 -0.06430 0.01190
Se8 -0.00207 -0.00024 0.00183
Pb1 -0.00003 0.00476 -0.00375
Pb2 0.00409 -0.00035 0.00073

K2 moved by -0.00250 -0.00286 -0.01451
O1 0.00369 -0.00355 -0.00441
O2 -0.00347 0.00403 -0.00883
O3 -0.00252 0.00142 0.00469
O4 0.00562 0.00002 0.00563
O5 0.00924 -0.00303 -0.01944
O6 -0.00275 -0.01152 0.00068
O7 0.00955 0.01238 0.00824
O8 -0.00293 0.00166 -0.00400
O9 -0.00010 0.00306 0.00276
O10 0.01219 -0.03490 0.03365
O11 0.00060 -0.00128 -0.00138
O12 -0.02940 -0.01334 -0.01980
O13 0.00358 0.01139 0.00149
O14 -0.00566 0.00128 -0.00277
O15 0.00142 -0.00102 -0.00355
O16 0.00116 -0.00255 0.00210
O17 0.00110 -0.00133 -0.00339
O18 -0.00179 0.00295 -0.00065
O19 0.03224 0.01604 0.02312
O20 -0.01247 0.04155 -0.03364
O21 -0.00980 0.00412 0.02249
O22 0.00556 -0.00411 0.00897
O23 0.00314 0.00011 -0.00699
O24 -0.00778 -0.01099 -0.00303
F1 -0.00083 0.00002 0.00338
F2 0.00160 0.00174 -0.00734
F3 -0.00131 -0.00131 0.00244
F4 0.00045 -0.00013 0.00000
K1 0.00020 0.00015 -0.00151
K2 0.00294 0.00793 0.02590
K3 -0.00251 0.00330 0.00131
K4 0.00009 -0.00087 -0.00190
K5 0.00148 0.00050 -0.00006
K6 0.00080 0.00126 -0.00092
K7 -0.00188 -0.00256 0.00030
K8 -0.00210 0.00048 -0.00458
K9 -0.00073 -0.00214 -0.00183
K10 0.00014 -0.00155 -0.00270
K11 0.00050 0.00143 -0.00049
K12 0.00012 0.00250 -0.00132
Ca1 -0.00010 0.00201 -0.00304
Ca2 0.00302 -0.00576 0.00303
Se1 -0.00335 0.01168 -0.00586
Se2 -0.00421 -0.00383 0.00848
Se3 0.00567 0.05499 0.00076
Se4 -0.00476 -0.01807 -0.01216
Se5 0.00396 -0.01240 0.00256
Se6 0.00018 0.01347 0.00009
Se7 -0.00845 -0.06542 -0.01124
Se8 -0.00043 0.00521 0.00317
Pb1 -0.00486 -0.00545 0.00529
Pb2 0.00396 0.00035 -0.00367

K3 moved by 0.01500 0.00006 0.00001
O1 0.00599 -0.00186 0.00111
O2 -0.00150 -0.00047 0.00034
O3 -0.00142 0.00101 0.00207
O4 0.00358 -0.00244 0.00645
O5 0.01099 -0.00298 -0.01883
O6 -0.00001 -0.01074 -0.00124
O7 0.00833 0.01504 0.00599
O8 -0.00333 0.00263 -0.00664
O9 0.00076 0.00047 0.00433
O10 0.01468 -0.03649 0.03739
O11 0.00042 -0.00124 -0.00190
O12 -0.03097 -0.01172 -0.01808
O13 0.00336 0.01048 -0.00024
O14 -0.00672 0.00118 -0.00576
O15 -0.00272 0.00042 0.00370
O16 0.00130 -0.00235 0.00233
O17 0.00176 -0.00082 -0.00522
O18 -0.00134 0.00298 0.00028
O19 0.02939 0.01451 0.02102
O20 -0.01263 0.04214 -0.03718
O21 -0.00778 0.00325 0.01872
O22 0.00470 -0.00292 0.00660
O23 0.00261 -0.00014 -0.00294
O24 -0.00797 -0.01103 -0.00399
F1 0.00050 0.00018 0.00092
F2 0.00391 0.00055 -0.00309
F3 -0.00090 -0.00155 0.00248
F4 0.00085 -0.00012 -0.00150
K1 0.00120 -0.00022 -0.00040
K2 0.00303 -0.00105 0.00610
K3 -0.02408 -0.00085 -0.00275
K4 0.00077 0.00266 0.00046
K5 0.01326 -0.00267 -0.00029
K6 0.00163 -0.00069 0.00156
K7 0.00164 0.00023 -0.00138
K8 -0.00107 -0.00126 -0.00436
K9 -0.00062 -0.00186 -0.00026
K10 -0.00009 -0.00106 -0.00168
K11 0.00036 0.00104 0.00049
K12 0.00032 0.00278 -0.00045
Ca1 -0.00314 0.00142 0.00255
Ca2 -0.00463 0.00030 0.00303
Se1 -0.00340 0.01406 -0.00794
Se2 -0.00203 0.00000 -0.00833
Se3 0.00282 0.05611 -0.00251
Se4 -0.00237 -0.01978 -0.00382
Se5 0.00395 -0.01162 0.00631
Se6 0.00071 0.01293 0.00301
Se7 -0.00634 -0.06508 0.00058
Se8 -0.00141 0.00287 0.00285
Pb1 -0.00024 0.00383 0.00242
Pb2 0.00383 -0.00011 -0.00228

K3 moved by -0.01500 -0.00006 -0.00001
O1 -0.00040 -0.00308 -0.00123
O2 -0.00236 0.00623 -0.00600
O3 -0.00076 0.00082 0.00206
O4 0.00616 0.00216 0.00376
O5 0.00717 -0.00376 -0.01862
O6 -0.00569 -0.01118 0.00070
O7 0.00866 0.00653 0.00247
O8 -0.00815 0.00359 -0.00881
O9 -0.00359 0.00065 0.00467
O10 0.01171 -0.03954 0.03598
O11 0.00216 -0.00156 -0.00406
O12 -0.02615 -0.01648 -0.01915
O13 0.00326 0.01146 0.00035
O14 -0.00684 0.00124 -0.00632
O15 -0.00170 0.00066 -0.00038
O16 0.00130 -0.00229 0.00244
O17 0.00190 -0.00072 -0.00542
O18 -0.00167 0.00392 0.00105
O19 0.02992 0.01447 0.02087
O20 -0.01231 0.04137 -0.03609
O21 -0.00799 0.00315 0.01865
O22 0.00455 -0.00345 0.00746
O23 0.00321 -0.00022 -0.00196
O24 -0.00768 -0.01095 -0.00415
F1 -0.00152 0.00049 0.00414
F2 -0.00058 0.00242 -0.00336
F3 -0.00145 -0.00154 0.00258
F4 0.00032 -0.00007 -0.00148
K1 -0.00139 -0.00009 0.00043
K2 -0.00088 0.00418 0.00118
K3 0.02352 0.00250 0.00596
K4 -0.00212 -0.00375 -0.00229
K5 -0.01428 -0.00237 0.00079
K6 -0.00049 0.00363 -0.00161
K7 -0.00108 0.00063 -0.00017
K8 -0.00123 -0.00137 -0.00395
K9 -0.00080 -0.00195 0.00032
K10 0.00001 -0.00109 -0.00172
K11 0.00053 0.00108 0.00102
K12 0.00022 0.00282 -0.00027
Ca1 0.00411 0.00033 -0.00281
Ca2 0.00220 -0.00060 -0.00326
Se1 -0.00356 0.00919 0.00029
Se2 0.00213 -0.00791 0.00530
Se3 0.00291 0.06447 -0.00104
Se4 0.00319 -0.00765 0.00164
Se5 0.00430 -0.01261 0.00634
Se6 -0.00024 0.01314 0.00290
Se7 -0.00705 -0.06455 0.00028
Se8 -0.00106 0.00211 0.00207
Pb1 -0.00465 -0.00462 -0.00082
Pb2 0.00422 0.00011 -0.00069

K3 moved by 0.00395 0.01447 0.00005
O1 0.00313 -0.00109 0.00221
O2 -0.00278 0.00175 0.00021
O3 -0.00079 0.00020 0.00155
O4 0.00286 -0.00338 0.00659
O5 0.01068 -0.00726 -0.02093
O6 -0.00210 -0.00890 -0.00083
O7 0.00961 0.01126 0.00348
O8 -0.00431 0.00096 -0.01013
O9 -0.00011 -0.00442 0.00490
O10 0.01460 -0.03872 0.03475
O11 -0.00006 -0.00157 -0.00129
O12 -0.02600 -0.01489 -0.01862
O13 0.00313 0.01078 -0.00039
O14 -0.00678 0.00116 -0.00595
O15 -0.00323 0.00019 0.00429
O16 0.00126 -0.00235 0.00211
O17 0.00166 -0.00105 -0.00498
O18 -0.00172 0.00291 0.00017
O19 0.02947 0.01454 0.02103
O20 -0.01258 0.04241 -0.03681
O21 -0.00782 0.00317 0.01877
O22 0.00478 -0.00293 0.00731
O23 0.00315 -0.00115 -0.00365
O24 -0.00788 -0.01091 -0.00398
F1 -0.00034 0.00356 0.00184
F2 0.00240 0.00330 -0.00296
F3 -0.00103 -0.00115 0.00207
F4 0.00074 0.00028 -0.00173
K1 0.00023 -0.00104 0.00031
K2 -0.00059 0.00205 0.00202
K3 -0.00813 -0.01915 0.00235
K4 0.00239 0.00368 0.00085
K5 0.00316 -0.00616 0.00003
K6 -0.00077 0.00235 -0.00171
K7 0.00037 -0.00054 -0.00043
K8 -0.00105 -0.00083 -0.00384
K9 -0.00070 -0.00146 0.00030
K10 -0.00004 -0.00121 -0.00155
K11 0.00037 0.00107 0.00040
K12 0.00027 0.00263 -0.00025
Ca1 -0.00049 -0.00231 0.00254
Ca2 -0.00135 -0.00305 0.00409
Se1 -0.00061 0.01619 -0.01032
Se2 0.00267 0.00224 -0.01041
Se3 -0.00302 0.06622 0.00190
Se4 -0.00487 -0.00655 0.00295
Se5 0.00410 -0.01151 0.00662
Se6 0.00047 0.01315 0.00242
Se7 -0.00643 -0.06490 0.00025
Se8 -0.00138 0.00306 0.00301
Pb1 0.00160 0.00927 0.00208
Pb2 0.00382 0.00002 -0.00261

K3 moved by -0.00395 -0.01447 -0.00005
O1 0.00245 -0.00381 -0.00235
O2 -0.00117 0.00405 -0.00586
O3 -0.00139 0.00163 0.00257
O4 0.00693 0.00306 0.00362
O5 0.00746 0.00035 -0.01647
O6 -0.00363 -0.01306 0.00033
O7 0.00752 0.01036 0.00497
O8 -0.00713 0.00526 -0.00534
O9 -0.00269 0.00576 0.00404
O10 0.01177 -0.03735 0.03862
O11 0.00265 -0.00125 -0.00467
O12 -0.03115 -0.01339 -0.01863
O13 0.00350 0.01117 0.00050
O14 -0.00677 0.00126 -0.00613
O15 -0.00120 0.00091 -0.00097
O16 0.00135 -0.00230 0.00267
O17 0.00201 -0.00049 -0.00566
O18 -0.00129 0.00399 0.00116
O19 0.02984 0.01444 0.02086
O20 -0.01237 0.04111 -0.03648
O21 -0.00795 0.00323 0.01860
O22 0.00446 -0.00344 0.00675
O23 0.00268 0.00079 -0.00124
O24 -0.00777 -0.01108 -0.00416
F1 -0.00087 -0.00290 0.00308
F2 0.00116 -0.00029 -0.00333
F3 -0.00132 -0.00195 0.00298
F4 0.00043 -0.00047 -0.00124
K1 -0.00043 0.00073 -0.00030
K2 0.00273 0.00102 0.00529
K3 0.00750 0.02078 0.00090
K4 -0.00367 -0.00478 -0.00266
K5 -0.00420 0.00114 0.00046
K6 0.00193 0.00063 0.00165
K7 0.00019 0.00141 -0.00109
K8 -0.00125 -0.00180 -0.00448
K9 -0.00072 -0.00235 -0.00023
K10 -0.00004 -0.00094 -0.00185
K11 0.00053 0.00104 0.00111
K12 0.00027 0.00297 -0.00047
Ca1 0.00149 0.00403 -0.00282
Ca2 -0.00111 0.00278 -0.00433
Se1 -0.00640 0.00705 0.00275
Se2 -0.00247 -0.01014 0.00730
Se3 0.00891 0.05431 -0.00552
Se4 0.00548 -0.02086 -0.00505
Se5 0.00415 -0.01273 0.00604
Se6 0.00000 0.01292 0.00349
Se7 -0.00696 -0.06474 0.00061
Se8 -0.00109 0.00192 0.00190
Pb1 -0.00659 -0.01004 -0.00052
Pb2 0.00423 -0.00002 -0.00036

K3 moved by 0.00250 0.00286 0.01451
O1 0.00607 0.00271 -0.00070
O2 -0.00014 0.00360 0.00074
O3 -0.00066 0.00067 0.00088
O4 0.00720 0.00070 0.01090
O5 0.00819 -0.00347 -0.01381
O6 -0.00169 -0.00724 0.00519
O7 0.00945 0.00959 0.00733
O8 -0.00211 -0.00278 -0.00709
O9 -0.00324 -0.00139 0.01126
O10 0.01612 -0.04463 0.03860
O11 0.00296 -0.00056 -0.00435
O12 -0.02698 -0.01395 -0.01592
O13 0.00255 0.00942 -0.00154
O14 -0.00787 0.00104 -0.00931
O15 -0.00089 0.00091 -0.00040
O16 0.00074 -0.00182 0.00081
O17 0.00301 -0.00008 -0.00815
O18 -0.00230 0.00215 -0.00029
O19 0.02922 0.01429 0.01961
O20 -0.01344 0.04348 -0.03923
O21 -0.00733 0.00308 0.01665
O22 0.00307 -0.00153 0.00412
O23 0.00349 -0.00015 -0.00298
O24 -0.00792 -0.01120 -0.00541
F1 -0.00214 0.00048 0.00397
F2 0.00136 0.00005 0.00001
F3 -0.00066 -0.00147 0.00058
F4 0.00114 -0.00039 -0.00357
K1 -0.00028 0.00018 0.00137
K2 0.00303 -0.00124 0.00403
K3 -0.00867 -0.00114 -0.03305
K4 0.00137 0.00255 -0.00241
K5 0.00205 -0.00320 -0.00505
K6 0.00174 -0.00100 0.00000
K7 -0.00015 0.00077 0.00054
K8 -0.00115 -0.00119 -0.00311
K9 -0.00084 -0.00176 0.00127
K10 -0.00003 -0.00096 -0.00029
K11 0.00046 0.00083 0.00226
K12 0.00022 0.00289 0.00102
Ca1 0.00138 0.00289 0.01247
Ca2 0.00039 0.00299 0.01224
Se1 -0.00964 0.00475 -0.00490
Se2 -0.00657 -0.01011 -0.00082
Se3 -0.00007 0.06612 -0.00768
Se4 -0.00279 -0.00688 -0.00705
Se5 0.00527 -0.01138 0.00910
Se6 0.00041 0.01252 0.00674
Se7 -0.00657 -0.06577 0.00344
Se8 -0.00059 0.00242 0.00420
Pb1 -0.00014 0.00478 -0.00501
Pb2 0.00397 -0.00061 0.00281

K3 moved by -0.00250 -0.00286 -0.01451
O1 -0.00052 -0.00764 0.00036
O2 -0.00389 0.00213 -0.00641
O3 -0.00152 0.00116 0.00326
O4 0.00258 -0.00103 -0.00061
O5 0.00997 -0.00325 -0.02364
O6 -0.00413 -0.01481 -0.00536
O7 0.00768 0.01199 0.00114
O8 -0.00930 0.00891 -0.00832
O9 0.00041 0.00253 -0.00226
O10 0.01024 -0.03139 0.03467
O11 -0.00037 -0.00225 -0.00160
O12 -0.03016 -0.01433 -0.02135
O13 0.00406 0.01251 0.00164
O14 -0.00568 0.00138 -0.00276
O15 -0.00353 0.00017 0.00370
O16 0.00187 -0.00282 0.00396
O17 0.00066 -0.00147 -0.00249
O18 -0.00070 0.00478 0.00162
O19 0.03009 0.01469 0.02228
O20 -0.01149 0.04002 -0.03404
O21 -0.00844 0.00332 0.02072
O22 0.00616 -0.00483 0.00993
O23 0.00234 -0.00022 -0.00194
O24 -0.00773 -0.01078 -0.00273
F1 0.00112 0.00019 0.00120
F2 0.00199 0.00292 -0.00650
F3 -0.00170 -0.00162 0.00448
F4 0.00004 0.00020 0.00058
K1 0.00009 -0.00049 -0.00136
K2 -0.00090 0.00436 0.00329
K3 0.00828 0.00313 0.03607
K4 -0.00270 -0.00367 0.00055
K5 -0.00309 -0.00182 0.00553
K6 -0.00057 0.00394 -0.00008
K7 0.00072 0.00009 -0.00207
K8 -0.00114 -0.00144 -0.00520
K9 -0.00058 -0.00204 -0.00121
K10 -0.00005 -0.00119 -0.00311
K11 0.00043 0.00128 -0.00074
K12 0.00032 0.00271 -0.00174
Ca1 -0.00036 -0.00110 -0.01250
Ca2 -0.00289 -0.00335 -0.01272
Se1 0.00260 0.01845 -0.00280
Se2 0.00677 0.00222 -0.00212
Se3 0.00589 0.05445 0.00420
Se4 0.00348 -0.02054 0.00477
Se5 0.00299 -0.01284 0.00355
Se6 0.00006 0.01355 -0.00082
Se7 -0.00682 -0.06385 -0.00258
Se8 -0.00189 0.00255 0.00074
Pb1 -0.00478 -0.00555 0.00666
Pb2 0.00408 0.00061 -0.00578

K4 moved by 0.01500 0.00006 0.00001
O1 0.00312 -0.00267 -0.00029
O2 0.00036 0.00238 -0.00368
O3 0.00379 0.00131 0.00363
O4 0.00410 0.00091 0.00537
O5 0.01092 -0.00256 -0.01893
O6 -0.00325 -0.01020 -0.00012
O7 0.00568 0.00470 0.00250
O8 -0.00796 0.00630 -0.01132
O9 -0.00457 0.00218 0.00695
O10 0.01353 -0.03925 0.03688
O11 0.00035 -0.00101 -0.00233
O12 -0.02963 -0.01434 -0.01869
O13 0.00545 0.01262 0.00054
O14 -0.00696 0.00119 -0.00774
O15 -0.00193 0.00029 0.00117
O16 0.00125 -0.00226 0.00228
O17 0.00183 -0.00081 -0.00531
O18 -0.00149 0.00345 0.00042
O19 0.02961 0.01446 0.02090
O20 -0.01248 0.04181 -0.03671
O21 -0.00775 0.00314 0.01855
O22 0.00490 -0.00360 0.00719
O23 0.00259 -0.00028 -0.00275
O24 -0.00780 -0.01085 -0.00414
F1 0.00239 0.00035 0.00253
F2 0.00152 0.00214 -0.00320
F3 -0.00116 -0.00155 0.00249
F4 0.00021 -0.00012 -0.00105
K1 0.00106 -0.00225 0.00190
K2 0.00209 0.00134 0.00272
K3 0.00115 0.00363 0.00290
K4 -0.03526 -0.00431 -0.00190
K5 -0.00047 -0.00599 -0.00098
K6 0.00154 0.00382 0.00060
K7 0.00037 0.00047 -0.00079
K8 -0.00117 -0.00135 -0.00420
K9 -0.00014 -0.00199 -0.00044
K10 -0.00012 -0.00113 -0.00166
K11 0.00042 0.00111 0.00064
K12 0.00038 0.00272 -0.00027
Ca1 0.00074 0.00434 -0.00468
Ca2 -0.00148 -0.00005 0.00004
Se1 -0.00234 0.00883 -0.00545
Se2 -0.00099 -0.00327 0.00033
Se3 0.00368 0.06390 -0.00358
Se4 0.02797 -0.01108 -0.00028
Se5 0.00036 -0.01307 0.01048
Se6 0.00025 0.01301 0.00290
Se7 -0.00675 -0.06483 0.00052
Se8 -0.00125 0.00253 0.00275
Pb1 -0.00082 -0.00444 0.00421
Pb2 0.00413 0.00024 -0.00086

K4 moved by -0.01500 -0.00006 -0.00001
O1 0.00241 -0.00230 0.00017
O2 -0.00442 0.00334 -0.00194
O3 -0.00586 0.00059 0.00074
O4 0.00566 -0.00125 0.00487
O5 0.00721 -0.00415 -0.01852
O6 -0.00244 -0.01166 -0.00049
O7 0.01203 0.01668 0.00589
O8 -0.00400 -0.00015 -0.00392
O9 0.00138 -0.00106 0.00194
O10 0.01283 -0.03673 0.03649
O11 0.00223 -0.00179 -0.00364
O12 -0.02748 -0.01391 -0.01855
O13 0.00117 0.00933 -0.00041
O14 -0.00659 0.00123 -0.00432
O15 -0.00249 0.00080 0.00213
O16 0.00135 -0.00238 0.00249
O17 0.00183 -0.00074 -0.00533
O18 -0.00152 0.00346 0.00091
O19 0.02971 0.01452 0.02099
O20 -0.01247 0.04170 -0.03657
O21 -0.00802 0.00326 0.01882
O22 0.00434 -0.00277 0.00686
O23 0.00324 -0.00009 -0.00215
O24 -0.00785 -0.01114 -0.00400
F1 -0.00366 0.00033 0.00235
F2 0.00212 0.00089 -0.00299
F3 -0.00120 -0.00155 0.00256
F4 0.00096 -0.00007 -0.00194
K1 -0.00128 0.00193 -0.00187
K2 0.00004 0.00175 0.00457
K3 -0.00174 -0.00189 0.00024
K4 0.03432 0.00330 -0.00022
K5 -0.00061 0.00096 0.00147
K6 -0.00039 -0.00084 -0.00065
K7 0.00019 0.00040 -0.00074
K8 -0.00113 -0.00128 -0.00411
K9 -0.00129 -0.00182 0.00052
K10 0.00004 -0.00101 -0.00174
K11 0.00048 0.00100 0.00087
K12 0.00016 0.00289 -0.00045
Ca1 0.00032 -0.00263 0.00448
Ca2 -0.00097 -0.00025 -0.00032
Se1 -0.00465 0.01439 -0.00221
Se2 0.00120 -0.00465 -0.00328
Se3 0.00205 0.05667 0.00007
Se4 -0.02733 -0.01642 -0.00193
Se5 0.00790 -0.01118 0.00211
Se6 0.00021 0.01306 0.00301
Se7 -0.00664 -0.06480 0.00035
Se8 -0.00121 0.00244 0.00217
Pb1 -0.00407 0.00376 -0.00265
Pb2 0.00392 -0.00025 -0.00211

K4 moved by 0.00395 0.01447 0.00005
O1 0.00189 -0.00297 -0.00110
O2 -0.00261 0.00790 -0.00236
O3 0.00168 0.00363 0.00277
O4 0.00617 -0.00214 0.00542
O5 0.01007 0.00614 -0.01957
O6 -0.00394 -0.01565 -0.00033
O7 0.00819 0.01380 0.00413
O8 -0.00651 0.00802 -0.00901
O9 -0.00087 0.00435 0.00378
O10 0.01365 -0.04128 0.03896
O11 0.00299 -0.00297 -0.00391
O12 -0.03121 -0.01619 -0.01896
O13 0.00467 0.01469 0.00201
O14 -0.00701 0.00165 -0.00740
O15 -0.00180 0.00093 -0.00025
O16 0.00138 -0.00243 0.00271
O17 0.00176 -0.00086 -0.00510
O18 -0.00155 0.00342 0.00091
O19 0.02966 0.01446 0.02085
O20 -0.01246 0.04168 -0.03676
O21 -0.00781 0.00322 0.01848
O22 0.00491 -0.00447 0.00778
O23 0.00254 0.00030 -0.00133
O24 -0.00779 -0.01120 -0.00389
F1 0.00019 0.00775 0.00165
F2 0.00213 0.00068 -0.00393
F3 -0.00117 -0.00172 0.00271
F4 0.00016 0.00001 -0.00053
K1 -0.00223 0.00060 -0.00227
K2 0.00107 0.00073 0.00392
K3 0.00313 0.00499 0.00380
K4 -0.01333 -0.04711 0.00193
K5 -0.00449 0.00318 0.00321
K6 0.00299 0.00619 0.00123
K7 0.00045 0.00102 -0.00068
K8 -0.00124 -0.00153 -0.00449
K9 -0.00058 -0.00239 0.00006
K10 -0.00008 -0.00107 -0.00191
K11 0.00049 0.00134 0.00084
K12 0.00032 0.00273 -0.00054
Ca1 0.00624 0.00450 -0.00831
Ca2 -0.00182 0.00109 -0.00023
Se1 -0.00671 0.01880 -0.00186
Se2 0.00182 -0.00610 0.00310
Se3 0.00881 0.06584 -0.00955
Se4 0.00543 -0.01871 0.00014
Se5 0.00166 -0.01566 0.01124
Se6 -0.00012 0.01351 0.00266
Se7 -0.00683 -0.06489 0.00062
Se8 -0.00094 0.00240 0.00183
Pb1 -0.00562 -0.00051 -0.00174
Pb2 0.00426 0.00026 -0.00067

K4 moved by -0.00395 -0.01447 -0.00005
O1 0.00365 -0.00201 0.00099
O2 -0.00143 -0.00225 -0.00342
O3 -0.00382 -0.00178 0.00149
O4 0.00361 0.00183 0.00483
O5 0.00821 -0.01204 -0.01827
O6 -0.00173 -0.00622 -0.00028
O7 0.00898 0.00773 0.00429
O8 -0.00502 -0.00184 -0.00640
O9 -0.00195 -0.00322 0.00519
O10 0.01272 -0.03473 0.03443
O11 -0.00038 0.00017 -0.00207
O12 -0.02596 -0.01207 -0.01829
O13 0.00195 0.00723 -0.00187
O14 -0.00653 0.00077 -0.00466
O15 -0.00262 0.00016 0.00355
O16 0.00122 -0.00221 0.00207
O17 0.00191 -0.00068 -0.00555
O18 -0.00145 0.00349 0.00042
O19 0.02965 0.01452 0.02103
O20 -0.01248 0.04183 -0.03651
O21 -0.00796 0.00318 0.01889
O22 0.00433 -0.00190 0.00626
O23 0.00328 -0.00066 -0.00357
O24 -0.00786 -0.01079 -0.00425
F1 -0.00153 -0.00818 0.00355
F2 0.00152 0.00236 -0.00226
F3 -0.00119 -0.00137 0.00235
F4 0.00102 -0.00021 -0.00245
K1 0.00205 -0.00088 0.00228
K2 0.00107 0.00237 0.00340
K3 -0.00378 -0.00324 -0.00069
K4 0.01197 0.04626 -0.00368
K5 0.00352 -0.00823 -0.00276
K6 -0.00179 -0.00321 -0.00125
K7 0.00011 -0.00015 -0.00086
K8 -0.00106 -0.00110 -0.00383
K9 -0.00085 -0.00142 0.00000
K10 0.00000 -0.00107 -0.00149
K11 0.00040 0.00077 0.00068
K12 0.00021 0.00287 -0.00018
Ca1 -0.00530 -0.00273 0.00820
Ca2 -0.00065 -0.00139 -0.00005
Se1 -0.00036 0.00449 -0.00577
Se2 -0.00163 -0.00182 -0.00605
Se3 -0.00298 0.05483 0.00594
Se4 -0.00467 -0.00878 -0.00233
Se5 0.00660 -0.00861 0.00135
Se6 0.00059 0.01256 0.00327
Se7 -0.00656 -0.06474 0.00024
Se8 -0.00153 0.00258 0.00310
Pb1 0.00069 -0.00029 0.00333
Pb2 0.00379 -0.00026 -0.00230

K4 moved by 0.00250 0.00286 0.01451
O1 0.00054 -0.00471 -0.00275
O2 -0.00376 0.00793 0.00098
O3 0.00352 0.00208 0.00699
O4 0.00710 -0.00077 0.01003
O5 0.00870 -0.00469 -0.01516
O6 -0.00248 -0.01203 0.00115
O7 0.00812 0.01133 0.00879
O8 -0.00408 0.00175 -0.00169
O9 -0.00433 0.00212 0.01115
O10 0.01280 -0.03720 0.03639
O11 0.00163 -0.00200 -0.00215
O12 -0.02801 -0.01343 -0.01729
O13 0.00423 0.01156 -0.00481
O14 -0.00937 0.00101 -0.01242
O15 -0.00099 -0.00018 -0.00372
O16 0.00069 -0.00155 0.00062
O17 0.00268 -0.00047 -0.00747
O18 -0.00178 0.00330 -0.00044
O19 0.02929 0.01409 0.01947
O20 -0.01293 0.04281 -0.03870
O21 -0.00710 0.00270 0.01633
O22 0.00399 -0.00275 0.00594
O23 0.00362 -0.00020 -0.00418
O24 -0.00788 -0.01080 -0.00509
F1 -0.00025 0.00054 0.00676
F2 0.00194 0.00137 -0.00343
F3 -0.00105 -0.00139 0.00111
F4 0.00079 0.00021 -0.00217
K1 0.00197 -0.00294 0.00076
K2 -0.00009 0.00167 0.00474
K3 0.00187 0.00341 0.00020
K4 -0.00813 -0.00701 -0.04017
K5 -0.00260 0.00086 -0.00175
K6 0.00195 0.00363 -0.00161
K7 0.00004 0.00084 0.00032
K8 -0.00119 -0.00155 -0.00294
K9 -0.00073 -0.00163 0.00083
K10 -0.00031 -0.00137 -0.00013
K11 0.00034 0.00123 0.00166
K12 0.00053 0.00247 0.00101
Ca1 -0.00316 -0.00343 -0.00010
Ca2 -0.00058 0.00045 0.00215
Se1 -0.00700 0.01518 -0.00761
Se2 0.00353 -0.00366 0.01137
Se3 0.00109 0.05624 -0.00145
Se4 0.00412 -0.01329 -0.01187
Se5 0.00602 -0.00843 0.02209
Se6 0.00016 0.01300 0.00539
Se7 -0.00709 -0.06529 0.00337
Se8 -0.00107 0.00203 0.00504
Pb1 0.00009 -0.00380 0.00011
Pb2 0.00458 0.00069 0.00439

K4 moved by -0.00250 -0.00286 -0.01451
O1 0.00502 -0.00022 0.00264
O2 -0.00025 -0.00263 -0.00736
O3 -0.00530 -0.00005 -0.00221
O4 0.00268 0.00046 0.00021
O5 0.00946 -0.00199 -0.02228
O6 -0.00320 -0.00985 -0.00174
O7 0.00901 0.01021 -0.00036
O8 -0.00743 0.00444 -0.01375
O9 0.00136 -0.00100 -0.00226
O10 0.01356 -0.03878 0.03697
O11 0.00095 -0.00079 -0.00380
O12 -0.02913 -0.01483 -0.01998
O13 0.00241 0.01040 0.00490
O14 -0.00420 0.00141 0.00035
O15 -0.00345 0.00129 0.00704
O16 0.00192 -0.00310 0.00415
O17 0.00098 -0.00108 -0.00316
O18 -0.00122 0.00360 0.00176
O19 0.03002 0.01489 0.02241
O20 -0.01201 0.04071 -0.03458
O21 -0.00867 0.00370 0.02103
O22 0.00525 -0.00362 0.00812
O23 0.00221 -0.00017 -0.00074
O24 -0.00777 -0.01119 -0.00305
F1 -0.00101 0.00012 -0.00188
F2 0.00171 0.00168 -0.00278
F3 -0.00130 -0.00170 0.00394
F4 0.00038 -0.00040 -0.00080
K1 -0.00215 0.00260 -0.00077
K2 0.00224 0.00142 0.00257
K3 -0.00248 -0.00165 0.00298
K4 0.00646 0.00595 0.03843
K5 0.00157 -0.00589 0.00229
K6 -0.00078 -0.00066 0.00153
K7 0.00053 0.00002 -0.00185
K8 -0.00111 -0.00107 -0.00537
K9 -0.00070 -0.00217 -0.00078
K10 0.00023 -0.00077 -0.00326
K11 0.00055 0.00089 -0.00016
K12 0.00001 0.00312 -0.00173
Ca1 0.00414 0.00518 -0.00021
Ca2 -0.00188 -0.00077 -0.00242
Se1 -0.00002 0.00806 -0.00009
Se2 -0.00337 -0.00435 -0.01452
Se3 0.00471 0.06436 -0.00201
Se4 -0.00334 -0.01419 0.00970
Se5 0.00232 -0.01572 -0.00919
Se6 0.00031 0.01308 0.00051
Se7 -0.00629 -0.06435 -0.00250
Se8 -0.00140 0.00295 -0.00010
Pb1 -0.00502 0.00307 0.00154
Pb2 0.00347 -0.00068 -0.00735

K5 moved by 0.01500 0.00006 0.00001
O1 0.00014 -0.00341 -0.00109
O2 0.00438 -0.00405 0.00368
O3 -0.00079 0.00065 0.00218
O4 0.00920 -0.00775 0.00912
O5 0.00717 -0.00369 -0.01866
O6 -0.00588 -0.00988 -0.00258
O7 0.01864 0.02354 0.00940
O8 -0.00830 0.00380 -0.00915
O9 -0.00317 0.00062 0.00484
O10 0.01143 -0.03898 0.03563
O11 0.00217 -0.00142 -0.00442
O12 -0.02445 -0.00816 -0.01667
O13 0.00325 0.01152 0.00046
O14 -0.00679 0.00125 -0.00619
O15 -0.00193 0.00094 -0.00043
O16 0.00134 -0.00234 0.00248
O17 0.00187 -0.00076 -0.00529
O18 -0.00165 0.00391 0.00115
O19 0.02992 0.01449 0.02089
O20 -0.01229 0.04139 -0.03605
O21 -0.00801 0.00316 0.01868
O22 0.00458 -0.00351 0.00775
O23 0.00334 -0.00031 -0.00195
O24 -0.00761 -0.01090 -0.00412
F1 0.01270 -0.00320 -0.01175
F2 0.01283 0.00045 -0.01560
F3 -0.00144 -0.00154 0.00259
F4 0.00028 -0.00007 -0.00146
K1 -0.00209 0.00011 0.00109
K2 0.00069 0.00448 0.00106
K3 0.01347 0.00094 0.00184
K4 -0.00058 -0.00470 -0.00226
K5 -0.06641 0.00151 0.01379
K6 0.00071 0.00533 -0.00311
K7 -0.00128 0.00061 0.00036
K8 -0.00121 -0.00135 -0.00399
K9 -0.00081 -0.00194 0.00029
K10 0.00001 -0.00109 -0.00176
K11 0.00056 0.00108 0.00101
K12 0.00022 0.00282 -0.00027
Ca1 0.00430 0.00027 -0.00239
Ca2 0.00177 -0.00037 -0.00216
Se1 -0.00143 0.00831 0.00062
Se2 0.00439 -0.00736 0.00398
Se3 0.00517 0.06383 -0.00078
Se4 0.00526 -0.00809 0.00140
Se5 0.00432 -0.01266 0.00615
Se6 -0.00039 0.01318 0.00265
Se7 -0.00706 -0.06454 0.00023
Se8 -0.00113 0.00210 0.00195
Pb1 -0.00366 -0.00837 -0.00224
Pb2 0.00424 0.00011 -0.00088

K5 moved by -0.01500 -0.00006 -0.00001
O1 0.00540 -0.00158 0.00100
O2 -0.00855 0.01011 -0.00957
O3 -0.00139 0.00118 0.00195
O4 0.00063 0.00718 0.00128
O5 0.01096 -0.00296 -0.01875
O6 0.00021 -0.01193 0.00193
O7 -0.00131 -0.00145 -0.00075
O8 -0.00314 0.00236 -0.00630
O9 0.00036 0.00045 0.00414
O10 0.01491 -0.03696 0.03777
O11 0.00044 -0.00138 -0.00155
O12 -0.03268 -0.02028 -0.02065
O13 0.00337 0.01042 -0.00034
O14 -0.00676 0.00117 -0.00589
O15 -0.00250 0.00015 0.00375
O16 0.00126 -0.00230 0.00229
O17 0.00179 -0.00079 -0.00535
O18 -0.00135 0.00300 0.00018
O19 0.02940 0.01450 0.02100
O20 -0.01265 0.04212 -0.03723
O21 -0.00776 0.00324 0.01868
O22 0.00466 -0.00286 0.00630
O23 0.00248 -0.00005 -0.00295
O24 -0.00804 -0.01109 -0.00402
F1 -0.01449 0.00406 0.01749
F2 -0.00877 0.00247 0.00868
F3 -0.00091 -0.00155 0.00247
F4 0.00089 -0.00013 -0.00152
K1 0.00188 -0.00043 -0.00111
K2 0.00141 -0.00138 0.00624
K3 -0.01407 0.00086 0.00130
K4 -0.00072 0.00358 0.00042
K5 0.06540 -0.00722 -0.01345
K6 0.00049 -0.00239 0.00306
K7 0.00186 0.00026 -0.00187
K8 -0.00109 -0.00128 -0.00433
K9 -0.00061 -0.00186 -0.00023
K10 -0.00009 -0.00106 -0.00164
K11 0.00033 0.00103 0.00050
K12 0.00032 0.00278 -0.00045
Ca1 -0.00331 0.00150 0.00219
Ca2 -0.00424 0.00006 0.00186
Se1 -0.00565 0.01481 -0.00830
Se2 -0.00421 -0.00049 -0.00701
Se3 0.00072 0.05670 -0.00277
Se4 -0.00455 -0.01926 -0.00355
Se5 0.00392 -0.01157 0.00650
Se6 0.00086 0.01290 0.00326
Se7 -0.00632 -0.06509 0.00064
Se8 -0.00134 0.00287 0.00298
Pb1 -0.00133 0.00762 0.00384
Pb2 0.00381 -0.00011 -0.00209

K5 moved by 0.00395 0.01447 0.00005
O1 0.00416 -0.00139 0.00153
O2 -0.00719 0.01029 -0.00892
O3 -0.00084 -0.00052 0.00129
O4 0.00045 0.00982 0.00026
O5 0.00708 -0.00512 -0.01803
O6 -0.00216 -0.00774 0.00018
O7 0.02342 0.03089 0.01280
O8 -0.00847 0.00277 -0.01009
O9 -0.00507 -0.00408 0.00828
O10 0.01088 -0.03735 0.03427
O11 0.00126 -0.00142 -0.00091
O12 -0.02163 0.00044 -0.01470
O13 0.00324 0.01084 -0.00034
O14 -0.00681 0.00112 -0.00613
O15 -0.00232 -0.00008 0.00422
O16 0.00122 -0.00228 0.00203
O17 0.00169 -0.00100 -0.00493
O18 -0.00154 0.00334 0.00018
O19 0.02967 0.01456 0.02108
O20 -0.01243 0.04214 -0.03631
O21 -0.00788 0.00315 0.01888
O22 0.00469 -0.00293 0.00770
O23 0.00305 -0.00157 -0.00398
O24 -0.00775 -0.01073 -0.00401
F1 -0.00046 0.00232 0.00236
F2 0.00283 0.00297 -0.00392
F3 -0.00125 -0.00126 0.00227
F4 0.00049 0.00017 -0.00176
K1 -0.00020 -0.00183 0.00229
K2 0.00346 0.00494 -0.00101
K3 0.00321 -0.00272 0.00168
K4 -0.00406 0.00497 0.00138
K5 -0.01369 -0.09175 -0.00134
K6 0.00348 0.00538 -0.00525
K7 0.00000 -0.00112 0.00085
K8 -0.00108 -0.00089 -0.00391
K9 -0.00069 -0.00139 0.00019
K10 -0.00004 -0.00124 -0.00158
K11 0.00040 0.00102 0.00053
K12 0.00028 0.00265 -0.00018
Ca1 0.00069 -0.00117 0.00035
Ca2 -0.00056 -0.00220 0.00029
Se1 -0.00709 0.01154 -0.00899
Se2 -0.00370 -0.00005 -0.00739
Se3 0.00999 0.06619 0.00184
Se4 0.01065 -0.00168 0.00116
Se5 0.00405 -0.01159 0.00682
Se6 0.00018 0.01308 0.00212
Se7 -0.00661 -0.06474 -0.00005
Se8 -0.00149 0.00281 0.00310
Pb1 -0.00935 0.01230 0.00607
Pb2 0.00381 0.00009 -0.00224

K5 moved by -0.00395 -0.01447 -0.00005
O1 0.00138 -0.00358 -0.00165
O2 0.00285 -0.00434 0.00301
O3 -0.00133 0.00235 0.00282
O4 0.00971 -0.01060 0.01031
O5 0.01109 -0.00157 -0.01938
O6 -0.00353 -0.01417 -0.00078
O7 -0.00510 -0.00776 -0.00362
O8 -0.00300 0.00343 -0.00537
O9 0.00223 0.00516 0.00070
O10 0.01552 -0.03865 0.03915
O11 0.00133 -0.00139 -0.00506
O12 -0.03614 -0.03009 -0.02305
O13 0.00338 0.01112 0.00045
O14 -0.00674 0.00130 -0.00596
O15 -0.00209 0.00118 -0.00091
O16 0.00138 -0.00236 0.00274
O17 0.00197 -0.00054 -0.00571
O18 -0.00147 0.00357 0.00114
O19 0.02964 0.01442 0.02080
O20 -0.01251 0.04138 -0.03697
O21 -0.00789 0.00325 0.01848
O22 0.00456 -0.00344 0.00635
O23 0.00276 0.00121 -0.00090
O24 -0.00789 -0.01125 -0.00413
F1 -0.00069 -0.00171 0.00239
F2 0.00073 0.00006 -0.00217
F3 -0.00110 -0.00184 0.00279
F4 0.00068 -0.00036 -0.00122
K1 -0.00001 0.00150 -0.00231
K2 -0.00130 -0.00184 0.00825
K3 -0.00378 0.00448 0.00147
K4 0.00266 -0.00609 -0.00318
K5 0.01183 0.08684 0.00155
K6 -0.00237 -0.00243 0.00528
K7 0.00057 0.00201 -0.00236
K8 -0.00122 -0.00174 -0.00440
K9 -0.00073 -0.00242 -0.00013
K10 -0.00004 -0.00090 -0.00182
K11 0.00050 0.00110 0.00099
K12 0.00026 0.00295 -0.00054
Ca1 0.00033 0.00291 -0.00060
Ca2 -0.00193 0.00191 -0.00054
Se1 0.00011 0.01167 0.00134
Se2 0.00384 -0.00785 0.00438
Se3 -0.00427 0.05423 -0.00549
Se4 -0.00976 -0.02555 -0.00322
Se5 0.00419 -0.01265 0.00585
Se6 0.00028 0.01300 0.00379
Se7 -0.00678 -0.06490 0.00092
Se8 -0.00097 0.00217 0.00182
Pb1 0.00459 -0.01313 -0.00458
Pb2 0.00424 -0.00009 -0.00072

K5 moved by 0.00250 0.00286 0.01451
O1 0.00200 -0.00202 -0.00114
O2 0.00429 -0.00442 0.00679
O3 -0.00033 0.00015 0.00050
O4 0.00886 -0.00529 0.01262
O5 0.00714 -0.00345 -0.01487
O6 -0.00433 -0.00768 -0.00114
O7 0.01759 0.02334 0.01158
O8 -0.00602 0.00172 -0.00726
O9 -0.00541 -0.00216 0.01095
O10 0.01198 -0.04071 0.03707
O11 0.00065 0.00003 -0.00384
O12 -0.02428 -0.00600 -0.01405
O13 0.00329 0.00964 -0.00147
O14 -0.00781 0.00103 -0.00930
O15 -0.00236 0.00119 -0.00096
O16 0.00083 -0.00200 0.00067
O17 0.00302 -0.00017 -0.00807
O18 -0.00171 0.00256 -0.00026
O19 0.02918 0.01436 0.01956
O20 -0.01270 0.04349 -0.03920
O21 -0.00728 0.00309 0.01661
O22 0.00373 -0.00186 0.00443
O23 0.00379 -0.00061 -0.00344
O24 -0.00773 -0.01086 -0.00559
F1 -0.01366 0.00425 0.01923
F2 -0.00783 0.00220 0.01148
F3 -0.00121 -0.00139 0.00093
F4 0.00046 -0.00031 -0.00322
K1 0.00129 0.00151 0.00726
K2 -0.00103 -0.00201 0.00408
K3 0.00144 0.00012 -0.00355
K4 -0.00253 0.00337 -0.00311
K5 0.00265 -0.02472 -0.06764
K6 -0.00160 -0.00245 -0.00007
K7 0.00140 0.00144 0.00531
K8 -0.00105 -0.00123 -0.00314
K9 -0.00069 -0.00179 0.00111
K10 -0.00012 -0.00097 -0.00032
K11 0.00054 0.00084 0.00214
K12 0.00035 0.00292 0.00125
Ca1 -0.00136 0.00168 0.00364
Ca2 -0.00263 0.00038 0.00339
Se1 -0.00256 0.00644 -0.00409
Se2 0.00306 -0.00782 0.00222
Se3 0.00684 0.06493 -0.00411
Se4 0.00672 -0.00712 -0.00421
Se5 0.00473 -0.01131 0.00941
Se6 0.00013 0.01223 0.00662
Se7 -0.00666 -0.06587 0.00351
Se8 -0.00111 0.00261 0.00453
Pb1 -0.00623 0.00911 -0.00527
Pb2 0.00425 -0.00047 0.00245

K5 moved by -0.00250 -0.00286 -0.01451
O1 0.00355 -0.00297 0.00101
O2 -0.00856 0.01050 -0.01256
O3 -0.00185 0.00166 0.00364
O4 0.00098 0.00485 -0.00239
O5 0.01100 -0.00325 -0.02257
O6 -0.00137 -0.01415 0.00055
O7 -0.00007 -0.00122 -0.00309
O8 -0.00543 0.00445 -0.00818
O9 0.00260 0.00326 -0.00197
O10 0.01439 -0.03523 0.03630
O11 0.00191 -0.00280 -0.00210
O12 -0.03301 -0.02262 -0.02322
O13 0.00334 0.01229 0.00158
O14 -0.00574 0.00139 -0.00277
O15 -0.00204 -0.00012 0.00426
O16 0.00177 -0.00263 0.00409
O17 0.00065 -0.00138 -0.00257
O18 -0.00130 0.00435 0.00158
O19 0.03013 0.01462 0.02232
O20 -0.01225 0.04001 -0.03407
O21 -0.00850 0.00331 0.02076
O22 0.00552 -0.00450 0.00962
O23 0.00203 0.00025 -0.00148
O24 -0.00791 -0.01112 -0.00255
F1 0.01161 -0.00344 -0.01374
F2 0.01217 0.00074 -0.01830
F3 -0.00113 -0.00170 0.00413
F4 0.00071 0.00011 0.00024
K1 -0.00146 -0.00180 -0.00713
K2 0.00318 0.00513 0.00326
K3 -0.00205 0.00165 0.00672
K4 0.00118 -0.00450 0.00123
K5 -0.00364 0.01906 0.06824
K6 0.00275 0.00539 -0.00003
K7 -0.00086 -0.00059 -0.00695
K8 -0.00124 -0.00141 -0.00517
K9 -0.00074 -0.00202 -0.00105
K10 0.00004 -0.00117 -0.00308
K11 0.00035 0.00127 -0.00063
K12 0.00019 0.00268 -0.00197
Ca1 0.00235 0.00007 -0.00387
Ca2 0.00018 -0.00068 -0.00366
Se1 -0.00446 0.01672 -0.00367
Se2 -0.00293 -0.00002 -0.00518
Se3 -0.00102 0.05558 0.00061
Se4 -0.00597 -0.02024 0.00200
Se5 0.00352 -0.01291 0.00324
Se6 0.00033 0.01384 -0.00070
Se7 -0.00673 -0.06376 -0.00265
Se8 -0.00136 0.00236 0.00041
Pb1 0.00134 -0.00987 0.00697
Pb2 0.00380 0.00047 -0.00541

K6 moved by 0.01500 0.00006 0.00001
O1 0.00280 -0.00227 0.00003
O2 -0.00175 0.00257 -0.00271
O3 0.00080 0.00251 0.00154
O4 0.00394 0.00176 0.00254
O5 0.01152 -0.00396 -0.02041
O6 -0.01021 -0.01407 -0.00001
O7 0.00873 0.01213 0.00462
O8 -0.00709 0.00454 -0.00808
O9 -0.00244 0.00110 0.00546
O10 0.01360 -0.03741 0.03580
O11 -0.00328 0.00000 -0.00084
O12 -0.02524 -0.01313 -0.01811
O13 0.00320 0.01008 0.00008
O14 -0.00617 0.00108 -0.00492
O15 -0.00227 0.00061 0.00191
O16 0.00134 -0.00238 0.00249
O17 0.00199 -0.00110 -0.00494
O18 -0.00155 0.00346 0.00089
O19 0.02978 0.01450 0.02091
O20 -0.01247 0.04172 -0.03654
O21 -0.00809 0.00325 0.01870
O22 0.00759 -0.00420 0.00688
O23 0.00315 -0.00010 -0.00214
O24 -0.00692 -0.01075 -0.00394
F1 0.00202 0.00003 0.00232
F2 0.00141 0.00146 -0.00268
F3 -0.00119 -0.00155 0.00256
F4 0.00020 0.00014 -0.00148
K1 0.00041 0.00208 0.00112
K2 0.00102 0.00165 0.00342
K3 0.00077 -0.00080 0.00291
K4 0.00030 0.00165 -0.00011
K5 -0.00042 0.00052 -0.00264
K6 -0.02613 0.00018 0.00483
K7 0.00015 0.00040 -0.00090
K8 -0.00115 -0.00128 -0.00414
K9 -0.00042 -0.00326 0.00169
K10 0.00005 -0.00108 -0.00185
K11 0.00103 0.00104 0.00066
K12 0.00017 0.00285 -0.00032
Ca1 0.00163 -0.00359 -0.00144
Ca2 -0.00085 -0.00025 -0.00020
Se1 0.02048 0.01398 -0.00378
Se2 0.00020 -0.00412 -0.00173
Se3 -0.00197 0.05982 0.00210
Se4 0.00323 -0.02114 -0.00336
Se5 0.00524 -0.00934 0.00291
Se6 -0.00250 0.01393 0.00259
Se7 -0.00669 -0.06478 0.00042
Se8 -0.00116 0.00246 0.00218
Pb1 -0.00074 -0.00091 -0.00227
Pb2 0.00396 -0.00012 -0.00199

K6 moved by -0.01500 -0.00006 -0.00001
O1 0.00276 -0.00270 -0.00014
O2 -0.00228 0.00312 -0.00290
O3 -0.00299 -0.00072 0.00263
O4 0.00631 -0.00206 0.00757
O5 0.00648 -0.00278 -0.01721
O6 0.00446 -0.00785 -0.00060
O7 0.00843 0.00940 0.00380
O8 -0.00435 0.00165 -0.00736
O9 -0.00036 0.00000 0.00353
O10 0.01276 -0.03858 0.03759
O11 0.00616 -0.00280 -0.00501
O12 -0.03190 -0.01513 -0.01915
O13 0.00341 0.01186 0.00003
O14 -0.00739 0.00134 -0.00714
O15 -0.00215 0.00048 0.00142
O16 0.00127 -0.00226 0.00228
O17 0.00167 -0.00046 -0.00568
O18 -0.00146 0.00346 0.00044
O19 0.02954 0.01448 0.02098
O20 -0.01247 0.04179 -0.03674
O21 -0.00768 0.00315 0.01867
O22 0.00167 -0.00217 0.00723
O23 0.00268 -0.00026 -0.00275
O24 -0.00871 -0.01123 -0.00420
F1 -0.00327 0.00060 0.00255
F2 0.00224 0.00158 -0.00352
F3 -0.00116 -0.00154 0.00250
F4 0.00096 -0.00033 -0.00151
K1 -0.00063 -0.00237 -0.00110
K2 0.00112 0.00145 0.00389
K3 -0.00135 0.00258 0.00024
K4 -0.00163 -0.00281 -0.00173
K5 -0.00065 -0.00553 0.00312
K6 0.02666 0.00290 -0.00468
K7 0.00041 0.00046 -0.00064
K8 -0.00115 -0.00135 -0.00417
K9 -0.00102 -0.00056 -0.00162
K10 -0.00013 -0.00106 -0.00156
K11 -0.00012 0.00108 0.00087
K12 0.00037 0.00275 -0.00040
Ca1 -0.00056 0.00535 0.00122
Ca2 -0.00161 -0.00005 -0.00008
Se1 -0.02750 0.00929 -0.00388
Se2 -0.00004 -0.00379 -0.00127
Se3 0.00780 0.06077 -0.00560
Se4 -0.00252 -0.00635 0.00115
Se5 0.00307 -0.01491 0.00971
Se6 0.00292 0.01214 0.00326
Se7 -0.00670 -0.06485 0.00045
Se8 -0.00131 0.00252 0.00274
Pb1 -0.00418 0.00015 0.00380
Pb2 0.00409 0.00012 -0.00099

K6 moved by 0.00395 0.01447 0.00005
O1 0.00286 -0.00257 0.00018
O2 -0.00161 0.00159 -0.00206
O3 -0.00178 0.00906 0.00116
O4 0.00534 0.00377 0.00534
O5 0.00974 -0.00142 -0.01993
O6 -0.00088 -0.00853 -0.00037
O7 0.00813 0.00700 0.00349
O8 -0.00361 -0.00026 -0.00698
O9 0.00024 -0.00042 0.00246
O10 0.01311 -0.03693 0.03584
O11 0.00007 0.00251 -0.00276
O12 -0.02754 -0.01132 -0.01901
O13 0.00152 0.00612 0.00000
O14 -0.00590 0.00100 -0.00233
O15 -0.00221 0.00052 0.00208
O16 0.00123 -0.00229 0.00215
O17 0.00243 -0.00006 -0.00711
O18 -0.00149 0.00348 0.00061
O19 0.02969 0.01465 0.02112
O20 -0.01242 0.04158 -0.03643
O21 -0.00812 0.00345 0.01918
O22 0.00378 0.00109 0.00612
O23 0.00311 -0.00018 -0.00267
O24 -0.00820 -0.01119 -0.00494
F1 0.00045 0.00658 0.00161
F2 0.00141 0.00194 -0.00225
F3 -0.00119 -0.00155 0.00253
F4 0.00088 -0.00099 -0.00233
K1 0.00254 0.00400 0.00198
K2 0.00116 0.00194 0.00372
K3 -0.00211 0.00186 -0.00046
K4 0.00179 0.00410 0.00022
K5 0.00324 0.00118 -0.00567
K6 -0.00738 -0.04569 0.00186
K7 0.00020 0.00035 -0.00094
K8 -0.00110 -0.00129 -0.00392
K9 -0.00193 -0.00148 -0.00154
K10 0.00002 -0.00064 -0.00168
K11 0.00052 0.00058 0.00110
K12 0.00020 0.00333 -0.00033
Ca1 -0.00522 0.00887 0.00554
Ca2 -0.00097 -0.00030 -0.00035
Se1 0.00085 0.00563 -0.00424
Se2 -0.00022 -0.00357 -0.00195
Se3 0.00148 0.05909 0.00270
Se4 -0.00640 -0.00268 0.00306
Se5 0.00934 -0.00721 -0.00219
Se6 0.00138 0.01092 0.00747
Se7 -0.00659 -0.06478 0.00024
Se8 -0.00130 0.00241 0.00278
Pb1 -0.00233 -0.00217 0.00044
Pb2 0.00375 -0.00115 -0.00250

K6 moved by -0.00395 -0.01447 -0.00005
O1 0.00269 -0.00240 -0.00030
O2 -0.00242 0.00409 -0.00352
O3 -0.00062 -0.00800 0.00341
O4 0.00450 -0.00410 0.00489
O5 0.00835 -0.00531 -0.01758
O6 -0.00481 -0.01329 -0.00023
O7 0.00899 0.01450 0.00493
O8 -0.00782 0.00643 -0.00847
O9 -0.00306 0.00150 0.00656
O10 0.01323 -0.03904 0.03753
O11 0.00257 -0.00531 -0.00318
O12 -0.02962 -0.01696 -0.01826
O13 0.00508 0.01581 0.00011
O14 -0.00766 0.00142 -0.00978
O15 -0.00221 0.00057 0.00125
O16 0.00137 -0.00235 0.00262
O17 0.00123 -0.00149 -0.00351
O18 -0.00152 0.00344 0.00071
O19 0.02962 0.01433 0.02077
O20 -0.01253 0.04193 -0.03685
O21 -0.00765 0.00295 0.01818
O22 0.00545 -0.00743 0.00800
O23 0.00272 -0.00019 -0.00225
O24 -0.00744 -0.01078 -0.00321
F1 -0.00176 -0.00497 0.00318
F2 0.00223 0.00111 -0.00394
F3 -0.00116 -0.00154 0.00253
F4 0.00029 0.00080 -0.00066
K1 -0.00269 -0.00428 -0.00194
K2 0.00098 0.00116 0.00358
K3 0.00150 -0.00011 0.00361
K4 -0.00318 -0.00525 -0.00209
K5 -0.00423 -0.00620 0.00607
K6 0.00873 0.04859 -0.00219
K7 0.00036 0.00051 -0.00059
K8 -0.00120 -0.00134 -0.00439
K9 0.00051 -0.00231 0.00160
K10 -0.00011 -0.00151 -0.00171
K11 0.00038 0.00153 0.00041
K12 0.00034 0.00226 -0.00039
Ca1 0.00612 -0.00709 -0.00571
Ca2 -0.00148 -0.00001 0.00008
Se1 -0.00789 0.01757 -0.00345
Se2 0.00037 -0.00434 -0.00107
Se3 0.00435 0.06151 -0.00620
Se4 0.00733 -0.02491 -0.00535
Se5 -0.00109 -0.01709 0.01491
Se6 -0.00093 0.01514 -0.00160
Se7 -0.00680 -0.06485 0.00063
Se8 -0.00117 0.00257 0.00216
Pb1 -0.00259 0.00145 0.00119
Pb2 0.00430 0.00116 -0.00046

K6 moved by 0.00250 0.00286 0.01451
O1 0.00262 -0.00257 -0.00138
O2 -0.00255 0.00343 -0.00399
O3 -0.00145 -0.00009 0.00599
O4 0.00745 0.00000 0.01229
O5 0.00910 -0.00389 -0.01847
O6 -0.00270 -0.01087 0.00366
O7 0.00888 0.00998 0.00530
O8 -0.00320 0.00047 -0.00415
O9 -0.00164 -0.00033 0.00560
O10 0.01144 -0.03488 0.03254
O11 -0.00331 0.00027 0.00297
O12 -0.02804 -0.01513 -0.01783
O13 0.00346 0.01109 0.00038
O14 -0.00666 0.00173 -0.00733
O15 -0.00177 0.00003 -0.00088
O16 0.00056 -0.00161 0.00005
O17 0.00434 -0.00030 -0.01061
O18 -0.00172 0.00301 -0.00094
O19 0.02912 0.01454 0.01957
O20 -0.01298 0.04309 -0.03861
O21 -0.00747 0.00316 0.01708
O22 0.00233 0.00004 0.00951
O23 0.00432 -0.00102 -0.00587
O24 -0.00928 -0.01336 -0.00619
F1 -0.00041 0.00073 0.00714
F2 0.00201 0.00192 -0.00396
F3 -0.00103 -0.00106 0.00088
F4 0.00074 -0.00045 -0.00144
K1 0.00164 0.00220 -0.00112
K2 0.00091 0.00189 0.00451
K3 0.00100 -0.00121 0.00153
K4 0.00053 0.00169 -0.00248
K5 -0.00273 -0.00591 0.00016
K6 0.00066 -0.00712 -0.03606
K7 -0.00006 -0.00008 0.00076
K8 -0.00096 -0.00109 -0.00232
K9 0.00069 -0.00400 0.00085
K10 -0.00030 -0.00064 -0.00050
K11 0.00007 0.00111 0.00166
K12 0.00050 0.00300 0.00067
Ca1 -0.00307 0.00686 -0.00315
Ca2 -0.00024 -0.00119 0.00307
Se1 0.00026 0.01074 -0.01524
Se2 -0.00008 -0.00375 0.00106
Se3 0.00570 0.06162 0.01129
Se4 -0.00344 -0.00749 -0.00388
Se5 0.00288 -0.01516 0.00755
Se6 0.00241 0.01449 0.01652
Se7 -0.00646 -0.06536 0.00319
Se8 -0.00164 0.00236 0.00613
Pb1 -0.00425 0.00055 0.00199
Pb2 0.00381 -0.00147 0.00251

K6 moved by -0.00250 -0.00286 -0.01451
O1 0.00293 -0.00240 0.00126
O2 -0.00148 0.00227 -0.00163
O3 -0.00077 0.00189 -0.00184
O4 0.00233 -0.00032 -0.00209
O5 0.00883 -0.00289 -0.01926
O6 -0.00301 -0.01100 -0.00425
O7 0.00827 0.01154 0.00311
O8 -0.00825 0.00571 -0.01130
O9 -0.00115 0.00143 0.00336
O10 0.01493 -0.04112 0.04087
O11 0.00607 -0.00305 -0.00882
O12 -0.02903 -0.01315 -0.01986
O13 0.00315 0.01084 -0.00025
O14 -0.00687 0.00070 -0.00471
O15 -0.00265 0.00106 0.00420
O16 0.00204 -0.00303 0.00472
O17 -0.00065 -0.00127 -0.00004
O18 -0.00129 0.00390 0.00226
O19 0.03019 0.01445 0.02232
O20 -0.01196 0.04042 -0.03467
O21 -0.00831 0.00325 0.02029
O22 0.00678 -0.00613 0.00512
O23 0.00150 0.00066 0.00097
O24 -0.00637 -0.00866 -0.00196
F1 -0.00085 -0.00010 -0.00226
F2 0.00164 0.00112 -0.00224
F3 -0.00132 -0.00203 0.00418
F4 0.00042 0.00026 -0.00153
K1 -0.00182 -0.00250 0.00111
K2 0.00123 0.00120 0.00280
K3 -0.00161 0.00300 0.00165
K4 -0.00188 -0.00283 0.00066
K5 0.00170 0.00089 0.00039
K6 0.00067 0.00997 0.03614
K7 0.00063 0.00095 -0.00230
K8 -0.00133 -0.00153 -0.00599
K9 -0.00211 0.00017 -0.00080
K10 0.00022 -0.00150 -0.00291
K11 0.00082 0.00100 -0.00016
K12 0.00004 0.00261 -0.00140
Ca1 0.00406 -0.00509 0.00286
Ca2 -0.00223 0.00089 -0.00335
Se1 -0.00727 0.01247 0.00755
Se2 0.00024 -0.00416 -0.00406
Se3 0.00006 0.05891 -0.01507
Se4 0.00420 -0.01994 0.00175
Se5 0.00538 -0.00908 0.00501
Se6 -0.00199 0.01168 -0.01043
Se7 -0.00692 -0.06427 -0.00233
Se8 -0.00083 0.00262 -0.00120
Pb1 -0.00064 -0.00129 -0.00036
Pb2 0.00424 0.00145 -0.00549

K7 moved by 0.01500 0.00006 0.00001
O1 0.00014 0.00205 0.00108
O2 -0.00058 0.00401 -0.00227
O3 -0.00118 0.00093 0.00217
O4 0.00487 -0.00012 0.00465
O5 0.00738 -0.00363 -0.01648
O6 -0.00299 -0.01095 -0.00020
O7 0.00875 0.01050 0.00392
O8 -0.00579 0.00307 -0.00778
O9 -0.00115 0.00136 0.00381
O10 0.01972 -0.03783 0.03584
O11 0.00121 -0.00138 -0.00288
O12 -0.02539 -0.01392 -0.01725
O13 0.00316 0.01096 0.00016
O14 -0.00679 0.00125 -0.00650
O15 -0.00009 0.00066 0.00094
O16 0.00275 -0.00123 0.00292
O17 0.00208 0.00002 -0.00598
O18 -0.00408 0.00805 0.00185
O19 0.03280 0.01473 0.02231
O20 -0.00561 0.04212 -0.03783
O21 -0.00959 0.00290 0.02089
O22 0.00456 -0.00321 0.00697
O23 0.00505 -0.00009 -0.00318
O24 -0.00765 -0.01126 -0.00436
F1 -0.00048 0.00031 0.00249
F2 0.00229 0.00304 -0.00376
F3 -0.00118 -0.00011 0.00156
F4 0.00074 -0.00011 -0.00144
K1 -0.00014 -0.00015 0.00003
K2 0.00198 0.00486 0.00509
K3 0.00106 0.00061 0.00096
K4 -0.00058 -0.00041 -0.00122
K5 -0.00210 -0.00239 0.00166
K6 0.00045 0.00143 -0.00035
K7 -0.04356 -0.01155 0.00231
K8 -0.00023 0.00195 -0.00271
K9 -0.00084 -0.00195 -0.00029
K10 0.00129 -0.00135 -0.00230
K11 0.00053 0.00122 0.00046
K12 -0.00130 0.00292 0.00104
Ca1 0.00059 0.00080 -0.00030
Ca2 0.02464 -0.00066 -0.00118
Se1 -0.00297 0.01154 -0.00386
Se2 -0.00090 -0.01039 -0.00284
Se3 0.00181 0.06539 -0.00887
Se4 0.00010 -0.01330 -0.00070
Se5 0.00466 -0.01219 0.00630
Se6 -0.00003 0.01345 0.00334
Se7 -0.00780 -0.05974 -0.00658
Se8 -0.00230 -0.00390 0.00110
Pb1 -0.00190 -0.00443 0.00484
Pb2 0.00458 -0.00393 0.00245

K7 moved by -0.01500 -0.00006 -0.00001
O1 0.00535 -0.00710 -0.00122
O2 -0.00348 0.00172 -0.00333
O3 -0.00100 0.00090 0.00197
O4 0.00491 -0.00020 0.00560
O5 0.01076 -0.00306 -0.02095
O6 -0.00269 -0.01093 -0.00040
O7 0.00840 0.01104 0.00451
O8 -0.00567 0.00312 -0.00767
O9 -0.00167 -0.00025 0.00518
O10 0.00614 -0.03847 0.03784
O11 0.00139 -0.00142 -0.00308
O12 -0.03179 -0.01437 -0.01999
O13 0.00346 0.01098 -0.00004
O14 -0.00676 0.00117 -0.00557
O15 -0.00437 0.00047 0.00239
O16 -0.00011 -0.00345 0.00184
O17 0.00159 -0.00157 -0.00465
O18 0.00113 -0.00105 -0.00050
O19 0.02654 0.01428 0.01956
O20 -0.01884 0.04169 -0.03575
O21 -0.00618 0.00350 0.01647
O22 0.00468 -0.00316 0.00708
O23 0.00081 -0.00031 -0.00174
O24 -0.00800 -0.01073 -0.00378
F1 -0.00078 0.00033 0.00239
F2 0.00171 0.00005 -0.00223
F3 -0.00151 -0.00303 0.00330
F4 0.00044 -0.00009 -0.00154
K1 -0.00006 -0.00016 -0.00002
K2 0.00015 -0.00174 0.00223
K3 -0.00166 0.00117 0.00221
K4 -0.00075 -0.00073 -0.00062
K5 0.00105 -0.00264 -0.00119
K6 0.00071 0.00153 0.00029
K7 0.04413 0.01242 -0.00385
K8 -0.00205 -0.00461 -0.00561
K9 -0.00058 -0.00185 0.00035
K10 -0.00138 -0.00080 -0.00112
K11 0.00036 0.00090 0.00105
K12 0.00186 0.00269 -0.00173
Ca1 0.00041 0.00095 0.00008
Ca2 -0.02710 0.00036 0.00090
Se1 -0.00405 0.01168 -0.00382
Se2 0.00116 0.00250 -0.00016
Se3 0.00403 0.05518 0.00535
Se4 0.00065 -0.01413 -0.00148
Se5 0.00359 -0.01204 0.00635
Se6 0.00050 0.01262 0.00257
Se7 -0.00562 -0.06988 0.00741
Se8 -0.00028 0.00885 0.00382
Pb1 -0.00304 0.00366 -0.00322
Pb2 0.00350 0.00395 -0.00544

K7 moved by 0.00395 0.01447 0.00005
O1 0.00461 -0.00195 -0.00036
O2 0.00019 0.00062 -0.00502
O3 -0.00130 0.00086 0.00253
O4 0.00511 0.00023 0.00626
O5 0.00784 -0.00369 -0.01627
O6 -0.00275 -0.01057 -0.00017
O7 0.00819 0.01021 0.00376
O8 -0.00571 0.00295 -0.00762
O9 -0.00143 -0.00073 0.00453
O10 0.01718 -0.03553 0.03612
O11 0.00108 -0.00145 -0.00251
O12 -0.02773 -0.01527 -0.01573
O13 0.00340 0.01133 0.00020
O14 -0.00656 0.00159 -0.00492
O15 0.00132 -0.00249 0.00061
O16 0.00346 -0.00462 0.00012
O17 0.00181 -0.00203 -0.00528
O18 0.00031 0.00394 0.00033
O19 0.03051 0.01337 0.02379
O20 -0.00832 0.04428 -0.03740
O21 -0.00910 0.00285 0.02109
O22 0.00464 -0.00333 0.00714
O23 0.00643 -0.00344 -0.00348
O24 -0.00820 -0.01153 -0.00452
F1 -0.00050 0.00053 0.00221
F2 0.00148 0.00516 -0.00373
F3 -0.00161 0.00206 0.00184
F4 0.00072 0.00011 -0.00171
K1 -0.00003 -0.00030 0.00008
K2 0.00412 0.00627 0.00578
K3 -0.00013 -0.00011 0.00196
K4 -0.00062 0.00006 -0.00070
K5 -0.00076 -0.00410 0.00192
K6 0.00052 0.00139 -0.00060
K7 -0.02270 -0.02538 0.00508
K8 0.00183 0.00334 -0.00205
K9 -0.00077 -0.00199 -0.00053
K10 0.00013 -0.00205 -0.00132
K11 0.00050 0.00167 0.00097
K12 0.00002 0.00123 0.00130
Ca1 0.00030 0.00062 -0.00015
Ca2 0.00708 -0.00759 -0.00015
Se1 -0.00359 0.01147 -0.00473
Se2 -0.00695 0.00301 0.00240
Se3 0.00650 0.06712 -0.00934
Se4 0.00081 -0.01303 -0.00139
Se5 0.00404 -0.01223 0.00543
Se6 0.00066 0.01371 0.00265
Se7 -0.00314 -0.05807 -0.00706
Se8 -0.00806 0.00929 0.00633
Pb1 -0.00570 0.00094 -0.00270
Pb2 0.00084 0.00125 -0.00496

K7 moved by -0.00395 -0.01447 -0.00005
O1 0.00094 -0.00296 0.00026
O2 -0.00421 0.00513 -0.00058
O3 -0.00088 0.00097 0.00160
O4 0.00466 -0.00055 0.00399
O5 0.01030 -0.00301 -0.02116
O6 -0.00293 -0.01131 -0.00043
O7 0.00895 0.01132 0.00467
O8 -0.00574 0.00324 -0.00784
O9 -0.00139 0.00182 0.00446
O10 0.00887 -0.04064 0.03747
O11 0.00151 -0.00135 -0.00345
O12 -0.02943 -0.01302 -0.02153
O13 0.00322 0.01062 -0.00008
O14 -0.00699 0.00083 -0.00716
O15 -0.00573 0.00382 0.00267
O16 -0.00087 -0.00008 0.00463
O17 0.00186 0.00048 -0.00535
O18 -0.00331 0.00291 0.00099
O19 0.02882 0.01564 0.01811
O20 -0.01633 0.03941 -0.03608
O21 -0.00668 0.00357 0.01627
O22 0.00461 -0.00304 0.00692
O23 -0.00062 0.00284 -0.00138
O24 -0.00745 -0.01046 -0.00362
F1 -0.00076 0.00011 0.00267
F2 0.00222 -0.00210 -0.00244
F3 -0.00080 -0.00516 0.00318
F4 0.00046 -0.00031 -0.00127
K1 -0.00016 -0.00001 -0.00007
K2 -0.00193 -0.00314 0.00156
K3 -0.00046 0.00188 0.00118
K4 -0.00072 -0.00119 -0.00114
K5 -0.00028 -0.00094 -0.00146
K6 0.00064 0.00157 0.00054
K7 0.02328 0.02624 -0.00662
K8 -0.00418 -0.00600 -0.00630
K9 -0.00065 -0.00182 0.00060
K10 -0.00021 -0.00009 -0.00207
K11 0.00040 0.00045 0.00054
K12 0.00052 0.00439 -0.00199
Ca1 0.00069 0.00114 -0.00008
Ca2 -0.00954 0.00728 -0.00013
Se1 -0.00343 0.01175 -0.00295
Se2 0.00699 -0.01088 -0.00534
Se3 -0.00076 0.05343 0.00588
Se4 -0.00006 -0.01441 -0.00079
Se5 0.00421 -0.01200 0.00722
Se6 -0.00019 0.01236 0.00326
Se7 -0.01018 -0.07153 0.00784
Se8 0.00570 -0.00436 -0.00146
Pb1 0.00081 -0.00164 0.00432
Pb2 0.00719 -0.00129 0.00198

K7 moved by 0.00250 0.00286 0.01451
O1 0.00403 -0.00244 0.00315
O2 0.00165 -0.00302 -0.00086
O3 -0.00023 0.00079 0.00012
O4 0.00371 0.00044 0.00300
O5 0.00985 -0.00330 -0.01940
O6 -0.00299 -0.01107 -0.00151
O7 0.00814 0.00981 0.00298
O8 -0.00664 0.00378 -0.00962
O9 -0.00079 0.00102 0.00309
O10 0.01250 -0.03911 0.04132
O11 0.00216 -0.00152 -0.00493
O12 -0.02716 -0.00994 -0.01985
O13 0.00316 0.01082 -0.00115
O14 -0.00795 0.00182 -0.00818
O15 -0.00309 0.00072 0.00752
O16 0.00495 -0.00821 0.00414
O17 0.00246 -0.00030 -0.00675
O18 -0.00024 0.00342 0.00381
O19 0.03098 0.01850 0.01962
O20 -0.01327 0.04072 -0.03203
O21 -0.00713 0.00325 0.01797
O22 0.00371 -0.00249 0.00512
O23 0.00208 -0.00006 0.00340
O24 -0.00825 -0.01194 -0.00530
F1 -0.00007 0.00013 0.00058
F2 0.00134 0.00324 0.00057
F3 -0.00208 0.00012 0.00585
F4 0.00114 -0.00028 -0.00334
K1 -0.00010 -0.00005 0.00144
K2 0.00304 0.00469 0.00259
K3 -0.00070 0.00114 0.00289
K4 -0.00067 -0.00033 0.00015
K5 0.00034 -0.00151 0.00648
K6 0.00043 0.00131 0.00140
K7 -0.00631 -0.00090 -0.02125
K8 0.00082 0.00181 -0.00518
K9 -0.00086 -0.00207 0.00145
K10 -0.00041 -0.00082 -0.00039
K11 0.00045 0.00129 0.00184
K12 0.00107 0.00376 0.00578
Ca1 0.00048 0.00066 0.00278
Ca2 0.00305 -0.00135 -0.01046
Se1 -0.00333 0.01162 -0.00087
Se2 -0.00337 0.00144 -0.00821
Se3 -0.00153 0.05719 -0.00245
Se4 0.00084 -0.01363 0.00137
Se5 0.00431 -0.01211 0.00930
Se6 0.00069 0.01312 0.00543
Se7 -0.01093 -0.06786 -0.00006
Se8 -0.00466 0.00790 -0.00408
Pb1 -0.00053 -0.00538 0.00148
Pb2 0.00587 -0.00489 -0.00074

K7 moved by -0.00250 -0.00286 -0.01451
O1 0.00152 -0.00250 -0.00324
O2 -0.00567 0.00873 -0.00467
O3 -0.00195 0.00103 0.00401
O4 0.00606 -0.00075 0.00726
O5 0.00829 -0.00340 -0.01802
O6 -0.00269 -0.01080 0.00091
O7 0.00900 0.01171 0.00544
O8 -0.00482 0.00240 -0.00583
O9 -0.00204 0.00007 0.00592
O10 0.01386 -0.03691 0.03208
O11 0.00044 -0.00128 -0.00104
O12 -0.02997 -0.01829 -0.01736
O13 0.00346 0.01112 0.00126
O14 -0.00560 0.00059 -0.00390
O15 -0.00135 0.00040 -0.00418
O16 -0.00237 0.00356 0.00055
O17 0.00121 -0.00125 -0.00390
O18 -0.00276 0.00346 -0.00250
O19 0.02831 0.01045 0.02222
O20 -0.01167 0.04283 -0.04126
O21 -0.00864 0.00315 0.01938
O22 0.00554 -0.00387 0.00893
O23 0.00377 -0.00033 -0.00832
O24 -0.00739 -0.01004 -0.00283
F1 -0.00118 0.00051 0.00428
F2 0.00259 -0.00016 -0.00654
F3 -0.00056 -0.00325 -0.00102
F4 0.00003 0.00009 0.00037
K1 -0.00009 -0.00026 -0.00143
K2 -0.00089 -0.00157 0.00470
K3 0.00010 0.00063 0.00026
K4 -0.00067 -0.00080 -0.00200
K5 -0.00136 -0.00350 -0.00589
K6 0.00073 0.00164 -0.00145
K7 0.00686 0.00176 0.01970
K8 -0.00313 -0.00446 -0.00311
K9 -0.00056 -0.00174 -0.00139
K10 0.00033 -0.00132 -0.00301
K11 0.00045 0.00082 -0.00032
K12 -0.00055 0.00183 -0.00660
Ca1 0.00052 0.00109 -0.00301
Ca2 -0.00551 0.00104 0.01019
Se1 -0.00369 0.01160 -0.00681
Se2 0.00351 -0.00936 0.00513
Se3 0.00732 0.06340 -0.00117
Se4 -0.00009 -0.01380 -0.00356
Se5 0.00394 -0.01212 0.00335
Se6 -0.00023 0.01294 0.00049
Se7 -0.00243 -0.06178 0.00099
Se8 0.00221 -0.00292 0.00908
Pb1 -0.00437 0.00461 0.00009
Pb2 0.00217 0.00493 -0.00221

K8 moved by 0.01500 0.00006 0.00001
O1 0.00217 -0.00312 -0.00014
O2 -0.00146 0.00204 -0.00207
O3 -0.00108 0.00093 0.00193
O4 0.00491 -0.00020 0.00490
O5 0.00901 -0.00360 -0.01913
O6 -0.00290 -0.01097 -0.00034
O7 0.00858 0.01077 0.00411
O8 -0.00579 0.00315 -0.00779
O9 -0.00156 0.00056 0.00443
O10 0.01550 -0.03831 0.03703
O11 0.00151 -0.00143 -0.00307
O12 -0.02851 -0.01426 -0.01882
O13 0.00331 0.01115 -0.00011
O14 -0.00666 0.00069 -0.00646
O15 -0.00031 0.00193 0.00123
O16 -0.00007 0.00083 -0.00110
O17 0.00385 -0.00211 -0.00734
O18 -0.00231 -0.00359 -0.00177
O19 0.03116 0.01511 0.02171
O20 -0.01349 0.04373 -0.03699
O21 -0.00894 0.00432 0.01961
O22 0.00443 -0.00254 0.00594
O23 -0.00207 0.00054 -0.00211
O24 -0.00488 -0.00985 -0.00364
F1 -0.00063 0.00033 0.00238
F2 0.00145 0.00169 -0.00296
F3 0.00185 -0.00245 0.00259
F4 0.00014 -0.00012 -0.00112
K1 -0.00022 -0.00019 -0.00003
K2 0.00118 0.00029 0.00486
K3 -0.00022 0.00097 0.00154
K4 -0.00069 -0.00065 -0.00094
K5 -0.00058 -0.00242 0.00034
K6 0.00058 0.00153 0.00016
K7 0.00118 0.00333 0.00057
K8 -0.03959 0.00111 0.00015
K9 -0.00076 -0.00180 -0.00014
K10 0.00189 -0.00332 0.00041
K11 0.00147 0.00078 -0.00058
K12 -0.00008 0.00541 -0.00301
Ca1 0.00081 0.00064 0.00002
Ca2 0.00005 -0.00535 -0.00254
Se1 -0.00342 0.01163 -0.00370
Se2 0.00153 -0.00098 -0.00420
Se3 0.00160 0.06106 -0.00088
Se4 0.00034 -0.01370 -0.00091
Se5 0.00442 -0.01227 0.00651
Se6 -0.00302 0.01190 0.00747
Se7 -0.00611 -0.07109 -0.00196
Se8 0.02760 0.00355 0.00471
Pb1 -0.00104 -0.00013 0.00146
Pb2 0.00581 0.00445 -0.00021

K8 moved by -0.01500 -0.00006 -0.00001
O1 0.00336 -0.00184 0.00003
O2 -0.00258 0.00365 -0.00352
O3 -0.00110 0.00090 0.00220
O4 0.00486 -0.00012 0.00533
O5 0.00912 -0.00309 -0.01829
O6 -0.00278 -0.01091 -0.00026
O7 0.00857 0.01077 0.00431
O8 -0.00567 0.00303 -0.00767
O9 -0.00125 0.00054 0.00456
O10 0.01086 -0.03768 0.03639
O11 0.00108 -0.00137 -0.00290
O12 -0.02862 -0.01399 -0.01843
O13 0.00332 0.01079 0.00022
O14 -0.00689 0.00173 -0.00561
O15 -0.00414 -0.00090 0.00213
O16 0.00322 -0.00540 0.00571
O17 -0.00033 0.00051 -0.00343
O18 -0.00146 0.01074 0.00326
O19 0.02815 0.01388 0.02018
O20 -0.01146 0.03976 -0.03628
O21 -0.00682 0.00207 0.01775
O22 0.00480 -0.00383 0.00810
O23 0.00809 -0.00094 -0.00274
O24 -0.01077 -0.01215 -0.00454
F1 -0.00063 0.00031 0.00249
F2 0.00219 0.00135 -0.00324
F3 -0.00420 -0.00065 0.00247
F4 0.00103 -0.00008 -0.00185
K1 0.00002 -0.00012 0.00004
K2 0.00094 0.00280 0.00245
K3 -0.00038 0.00080 0.00161
K4 -0.00065 -0.00048 -0.00090
K5 -0.00046 -0.00260 0.00016
K6 0.00058 0.00142 -0.00021
K7 -0.00064 -0.00243 -0.00209
K8 0.03723 -0.00395 -0.00849
K9 -0.00066 -0.00201 0.00021
K10 -0.00195 0.00120 -0.00383
K11 -0.00058 0.00133 0.00207
K12 0.00058 0.00020 0.00228
Ca1 0.00019 0.00111 -0.00025
Ca2 -0.00245 0.00509 0.00228
Se1 -0.00359 0.01159 -0.00398
Se2 -0.00131 -0.00695 0.00116
Se3 0.00418 0.05952 -0.00272
Se4 0.00040 -0.01373 -0.00127
Se5 0.00383 -0.01196 0.00615
Se6 0.00352 0.01420 -0.00152
Se7 -0.00730 -0.05857 0.00282
Se8 -0.02989 0.00148 0.00029
Pb1 -0.00386 -0.00060 0.00020
Pb2 0.00226 -0.00450 -0.00278

K8 moved by 0.00395 0.01447 0.00005
O1 0.00032 -0.00611 -0.00042
O2 -0.00144 0.00118 -0.00045
O3 -0.00108 0.00083 0.00191
O4 0.00483 -0.00020 0.00481
O5 0.00957 -0.00270 -0.02011
O6 -0.00286 -0.01094 -0.00036
O7 0.00867 0.01080 0.00435
O8 -0.00568 0.00305 -0.00766
O9 -0.00158 0.00105 0.00473
O10 0.01295 -0.03489 0.03277
O11 0.00150 -0.00136 -0.00325
O12 -0.02966 -0.01381 -0.01936
O13 0.00320 0.01050 0.00025
O14 -0.00670 0.00014 -0.00681
O15 -0.00307 0.00729 0.00105
O16 0.00149 0.00248 0.00112
O17 0.00242 -0.00012 -0.00683
O18 -0.00232 0.00647 0.00044
O19 0.02932 0.01150 0.02029
O20 -0.01112 0.03755 -0.03547
O21 -0.00714 0.00160 0.01699
O22 0.00454 -0.00240 0.00628
O23 0.00280 0.00310 -0.00321
O24 -0.00658 -0.00732 -0.00322
F1 -0.00065 0.00026 0.00249
F2 0.00215 0.00097 -0.00384
F3 -0.00057 0.00375 0.00192
F4 0.00015 0.00004 -0.00061
K1 -0.00019 -0.00017 -0.00020
K2 -0.00010 0.00222 0.00220
K3 -0.00023 0.00138 0.00160
K4 -0.00071 -0.00079 -0.00112
K5 -0.00057 -0.00206 0.00029
K6 0.00062 0.00151 0.00024
K7 0.00370 0.00501 0.00144
K8 -0.00852 -0.04623 -0.00113
K9 -0.00063 -0.00152 0.00025
K10 -0.00205 -0.00047 -0.00373
K11 0.00052 0.00022 0.00072
K12 0.00301 0.00611 -0.00562
Ca1 0.00077 0.00071 -0.00034
Ca2 -0.00803 0.00732 0.00490
Se1 -0.00358 0.01160 -0.00347
Se2 0.00572 0.00044 -0.00865
Se3 0.00408 0.05619 0.00254
Se4 0.00027 -0.01378 -0.00114
Se5 0.00431 -0.01170 0.00662
Se6 -0.00175 0.01076 0.00775
Se7 -0.01156 -0.05453 0.00305
Se8 0.00434 -0.00230 0.00388
Pb1 -0.00194 -0.00138 0.00137
Pb2 0.00907 0.00869 0.00075

K8 moved by -0.00395 -0.01447 -0.00005
O1 0.00524 0.00115 0.00030
O2 -0.00259 0.00453 -0.00517
O3 -0.00110 0.00099 0.00223
O4 0.00494 -0.00012 0.00544
O5 0.00857 -0.00399 -0.01732
O6 -0.00283 -0.01093 -0.00024
O7 0.00848 0.01074 0.00407
O8 -0.00577 0.00313 -0.00779
O9 -0.00123 0.00004 0.00426
O10 0.01341 -0.04101 0.04069
O11 0.00110 -0.00144 -0.00272
O12 -0.02749 -0.01444 -0.01789
O13 0.00343 0.01145 -0.00014
O14 -0.00684 0.00227 -0.00524
O15 -0.00158 -0.00692 0.00263
O16 0.00126 -0.00711 0.00361
O17 0.00117 -0.00150 -0.00389
O18 -0.00067 0.00043 0.00089
O19 0.02996 0.01749 0.02160
O20 -0.01382 0.04594 -0.03781
O21 -0.00863 0.00480 0.02039
O22 0.00469 -0.00397 0.00776
O23 0.00306 -0.00347 -0.00167
O24 -0.00908 -0.01468 -0.00497
F1 -0.00061 0.00038 0.00238
F2 0.00150 0.00208 -0.00237
F3 -0.00187 -0.00583 0.00300
F4 0.00102 -0.00023 -0.00237
K1 0.00000 -0.00014 0.00021
K2 0.00225 0.00089 0.00511
K3 -0.00037 0.00039 0.00156
K4 -0.00063 -0.00034 -0.00072
K5 -0.00046 -0.00297 0.00021
K6 0.00054 0.00145 -0.00029
K7 -0.00308 -0.00412 -0.00293
K8 0.00644 0.04352 -0.00730
K9 -0.00079 -0.00228 -0.00019
K10 0.00196 -0.00171 0.00033
K11 0.00037 0.00189 0.00080
K12 -0.00244 -0.00051 0.00482
Ca1 0.00023 0.00104 0.00011
Ca2 0.00547 -0.00762 -0.00510
Se1 -0.00344 0.01161 -0.00421
Se2 -0.00558 -0.00843 0.00569
Se3 0.00173 0.06437 -0.00613
Se4 0.00048 -0.01365 -0.00105
Se5 0.00393 -0.01253 0.00602
Se6 0.00225 0.01536 -0.00181
Se7 -0.00166 -0.07525 -0.00223
Se8 -0.00683 0.00732 0.00104
Pb1 -0.00298 0.00065 0.00021
Pb2 -0.00112 -0.00873 -0.00380

K8 moved by 0.00250 0.00286 0.01451
O1 0.00307 -0.00197 0.00127
O2 -0.00189 0.00307 -0.00253
O3 -0.00040 0.00079 0.00046
O4 0.00377 -0.00025 0.00185
O5 0.01098 -0.00427 -0.02253
O6 -0.00310 -0.01135 -0.00173
O7 0.00853 0.01077 0.00317
O8 -0.00667 0.00402 -0.00967
O9 -0.00068 0.00110 0.00257
O10 0.01314 -0.03756 0.03397
O11 0.00274 -0.00191 -0.00561
O12 -0.03117 -0.01570 -0.02077
O13 0.00323 0.01153 -0.00092
O14 -0.00750 0.00105 -0.00655
O15 -0.00244 0.00027 0.00617
O16 0.00276 -0.00350 0.00841
O17 0.00046 -0.00333 -0.00370
O18 -0.00239 0.00452 0.00502
O19 0.03052 0.01366 0.02212
O20 -0.01150 0.03867 -0.03361
O21 -0.00806 0.00289 0.01941
O22 0.00183 -0.00175 0.00330
O23 -0.00083 0.00139 0.00272
O24 -0.00881 -0.01257 -0.00815
F1 -0.00049 0.00035 0.00095
F2 0.00195 0.00128 -0.00301
F3 -0.00095 -0.00178 0.00681
F4 0.00078 0.00020 -0.00243
K1 -0.00039 -0.00046 0.00153
K2 0.00203 -0.00024 0.00408
K3 -0.00047 0.00137 0.00258
K4 -0.00073 -0.00094 0.00032
K5 -0.00037 -0.00221 0.00121
K6 0.00060 0.00171 0.00184
K7 0.00245 0.00343 -0.00181
K8 -0.00281 -0.00782 -0.02647
K9 -0.00093 -0.00168 0.00093
K10 0.00216 -0.00350 -0.00142
K11 -0.00031 0.00136 0.00175
K12 -0.00171 -0.00017 -0.00009
Ca1 0.00110 -0.00026 0.00281
Ca2 -0.00550 0.00547 -0.00334
Se1 -0.00335 0.01191 -0.00008
Se2 -0.00073 -0.00667 -0.00221
Se3 0.00474 0.06090 0.00995
Se4 0.00043 -0.01415 0.00178
Se5 0.00396 -0.01218 0.00834
Se6 0.00533 0.01731 0.01400
Se7 -0.00949 -0.05957 -0.00213
Se8 0.00301 0.00235 -0.00754
Pb1 -0.00241 -0.00074 0.00299
Pb2 0.00645 0.00509 -0.00594

K8 moved by -0.00250 -0.00286 -0.01451
O1 0.00247 -0.00300 -0.00137
O2 -0.00214 0.00261 -0.00305
O3 -0.00178 0.00104 0.00366
O4 0.00600 -0.00007 0.00841
O5 0.00718 -0.00244 -0.01491
O6 -0.00258 -0.01053 0.00113
O7 0.00862 0.01077 0.00526
O8 -0.00479 0.00216 -0.00578
O9 -0.00214 -0.00001 0.00643
O10 0.01322 -0.03832 0.03964
O11 -0.00015 -0.00089 -0.00035
O12 -0.02600 -0.01258 -0.01649
O13 0.00340 0.01040 0.00103
O14 -0.00606 0.00137 -0.00555
O15 -0.00201 0.00082 -0.00286
O16 -0.00016 -0.00115 -0.00364
O17 0.00306 0.00171 -0.00718
O18 -0.00062 0.00237 -0.00370
O19 0.02878 0.01533 0.01975
O20 -0.01345 0.04484 -0.03967
O21 -0.00771 0.00350 0.01793
O22 0.00743 -0.00463 0.01077
O23 0.00679 -0.00175 -0.00749
O24 -0.00685 -0.00941 -0.00016
F1 -0.00077 0.00029 0.00393
F2 0.00169 0.00176 -0.00318
F3 -0.00140 -0.00134 -0.00175
F4 0.00039 -0.00040 -0.00055
K1 0.00020 0.00016 -0.00152
K2 0.00012 0.00333 0.00322
K3 -0.00012 0.00041 0.00057
K4 -0.00062 -0.00019 -0.00217
K5 -0.00066 -0.00281 -0.00072
K6 0.00056 0.00124 -0.00189
K7 -0.00188 -0.00255 0.00026
K8 0.00059 0.00523 0.01830
K9 -0.00049 -0.00213 -0.00087
K10 -0.00225 0.00138 -0.00195
K11 0.00122 0.00075 -0.00023
K12 0.00225 0.00578 -0.00059
Ca1 -0.00010 0.00202 -0.00304
Ca2 0.00302 -0.00577 0.00300
Se1 -0.00368 0.01130 -0.00761
Se2 0.00091 -0.00124 -0.00087
Se3 0.00108 0.05977 -0.01330
Se4 0.00031 -0.01329 -0.00397
Se5 0.00429 -0.01205 0.00432
Se6 -0.00496 0.00869 -0.00828
Se7 -0.00387 -0.07006 0.00306
Se8 -0.00547 0.00265 0.01245
Pb1 -0.00251 -0.00001 -0.00142
Pb2 0.00158 -0.00514 0.00302

K9 moved by 0.01500 0.00006 0.00001
O1 0.00274 -0.00248 0.00016
O2 -0.00198 0.00279 -0.00270
O3 -0.00595 0.00231 0.00410
O4 0.00550 -0.00027 0.00622
O5 0.00887 -0.00330 -0.01870
O6 -0.00293 -0.01182 -0.00027
O7 0.00946 0.01100 0.00434
O8 -0.00279 0.00209 -0.00793
O9 -0.00125 0.00023 0.00486
O10 0.01318 -0.03803 0.03680
O11 0.00319 0.00021 -0.00354
O12 -0.02846 -0.01412 -0.01865
O13 -0.00400 0.00784 0.00034
O14 -0.00833 0.00315 -0.00843
O15 -0.00198 0.00062 0.00196
O16 0.00156 -0.00260 0.00248
O17 0.00078 -0.00023 -0.00436
O18 -0.00149 0.00367 0.00075
O19 0.03297 0.01545 0.02135
O20 -0.01203 0.04233 -0.03750
O21 -0.00546 0.00260 0.01697
O22 0.00323 -0.00174 0.00665
O23 0.00285 -0.00012 -0.00221
O24 -0.00769 -0.00961 -0.00365
F1 -0.00101 0.00056 0.00246
F2 0.00181 0.00151 -0.00306
F3 -0.00159 -0.00161 0.00294
F4 0.00324 -0.00035 -0.00161
K1 0.00046 0.00207 0.00111
K2 0.00107 0.00159 0.00366
K3 -0.00021 0.00088 0.00143
K4 -0.00009 -0.00059 -0.00104
K5 -0.00062 -0.00246 0.00028
K6 0.00089 0.00014 0.00162
K7 0.00015 0.00041 -0.00090
K8 -0.00120 -0.00121 -0.00439
K9 -0.02654 -0.00329 0.00489
K10 0.00101 -0.00276 -0.00037
K11 0.00140 0.00330 0.00158
K12 0.00036 0.00577 -0.00320
Ca1 0.00152 -0.00360 -0.00146
Ca2 -0.00086 -0.00025 -0.00020
Se1 -0.00247 0.01439 -0.00722
Se2 0.00015 -0.00399 -0.00178
Se3 0.00290 0.06032 -0.00179
Se4 -0.00230 -0.01283 -0.00139
Se5 0.02818 -0.00979 0.00638
Se6 0.00315 0.00575 0.00076
Se7 -0.01158 -0.06527 0.00422
Se8 -0.00111 0.00232 0.00224
Pb1 -0.00252 -0.00049 0.00030
Pb2 0.00577 -0.00053 -0.00449

K9 moved by -0.01500 -0.00006 -0.00001
O1 0.00282 -0.00248 -0.00028
O2 -0.00205 0.00291 -0.00291
O3 0.00348 -0.00048 -0.00008
O4 0.00428 -0.00005 0.00401
O5 0.00928 -0.00340 -0.01873
O6 -0.00274 -0.01005 -0.00034
O7 0.00767 0.01052 0.00408
O8 -0.00868 0.00409 -0.00759
O9 -0.00156 0.00087 0.00411
O10 0.01318 -0.03796 0.03659
O11 -0.00059 -0.00297 -0.00246
O12 -0.02869 -0.01414 -0.01860
O13 0.01069 0.01414 -0.00022
O14 -0.00569 -0.00075 -0.00351
O15 -0.00244 0.00047 0.00135
O16 0.00104 -0.00204 0.00229
O17 0.00287 -0.00132 -0.00627
O18 -0.00152 0.00324 0.00057
O19 0.02633 0.01353 0.02054
O20 -0.01291 0.04118 -0.03578
O21 -0.01017 0.00385 0.02057
O22 0.00600 -0.00463 0.00740
O23 0.00297 -0.00025 -0.00270
O24 -0.00796 -0.01237 -0.00449
F1 -0.00025 0.00008 0.00242
F2 0.00184 0.00153 -0.00314
F3 -0.00076 -0.00149 0.00211
F4 -0.00207 0.00017 -0.00137
K1 -0.00063 -0.00241 -0.00111
K2 0.00107 0.00151 0.00364
K3 -0.00039 0.00090 0.00173
K4 -0.00125 -0.00055 -0.00082
K5 -0.00041 -0.00257 0.00021
K6 0.00029 0.00283 -0.00169
K7 0.00041 0.00046 -0.00064
K8 -0.00110 -0.00141 -0.00392
K9 0.02573 -0.00063 -0.00501
K10 -0.00112 0.00060 -0.00302
K11 -0.00052 -0.00117 -0.00006
K12 0.00022 -0.00018 0.00249
Ca1 -0.00060 0.00535 0.00122
Ca2 -0.00161 -0.00006 -0.00007
Se1 -0.00462 0.00884 -0.00043
Se2 0.00000 -0.00392 -0.00121
Se3 0.00291 0.06026 -0.00175
Se4 0.00309 -0.01461 -0.00073
Se5 -0.01994 -0.01449 0.00624
Se6 -0.00265 0.02038 0.00518
Se7 -0.00182 -0.06437 -0.00341
Se8 -0.00136 0.00265 0.00270
Pb1 -0.00239 -0.00025 0.00131
Pb2 0.00228 0.00055 0.00159

K9 moved by 0.00395 0.01447 0.00005
O1 0.00280 -0.00246 -0.00010
O2 -0.00209 0.00288 -0.00303
O3 -0.00232 0.00482 0.00225
O4 0.00577 -0.00033 0.00886
O5 0.00883 -0.00309 -0.01822
O6 -0.00459 -0.01578 -0.00034
O7 0.00820 0.01056 0.00335
O8 -0.00655 0.00734 -0.00868
O9 -0.00081 0.00125 0.00270
O10 0.01324 -0.03817 0.03691
O11 0.00080 0.00744 -0.00430
O12 -0.02853 -0.01398 -0.01845
O13 0.00529 0.01334 -0.00002
O14 -0.00644 0.00517 -0.00579
O15 -0.00202 0.00055 0.00146
O16 0.00170 -0.00356 0.00308
O17 0.00348 -0.00172 -0.00738
O18 -0.00142 0.00337 0.00090
O19 0.03067 0.01728 0.02056
O20 -0.01253 0.04282 -0.03745
O21 -0.00727 0.00513 0.01745
O22 0.00673 -0.00653 0.00777
O23 0.00292 -0.00020 -0.00205
O24 -0.00824 -0.01472 -0.00479
F1 -0.00033 -0.00057 0.00161
F2 0.00181 0.00151 -0.00309
F3 -0.00159 -0.00114 0.00337
F4 0.00173 0.00508 -0.00222
K1 0.00252 0.00397 0.00194
K2 0.00112 0.00157 0.00388
K3 -0.00023 0.00132 0.00159
K4 -0.00060 -0.00104 -0.00057
K5 -0.00058 -0.00197 0.00027
K6 -0.00064 0.00189 -0.00160
K7 0.00020 0.00036 -0.00094
K8 -0.00106 -0.00093 -0.00408
K9 -0.00876 -0.04874 0.00229
K10 -0.00184 -0.00007 -0.00371
K11 0.00296 0.00574 0.00194
K12 0.00392 0.00645 -0.00617
Ca1 -0.00513 0.00885 0.00552
Ca2 -0.00098 -0.00029 -0.00035
Se1 0.00168 0.01658 -0.01244
Se2 0.00002 -0.00404 -0.00120
Se3 0.00301 0.06031 -0.00197
Se4 0.00152 -0.01582 0.00342
Se5 0.00848 -0.01807 0.00595
Se6 -0.00666 0.02413 0.00716
Se7 -0.00810 -0.06604 0.00480
Se8 -0.00152 0.00286 0.00205
Pb1 -0.00273 -0.00152 -0.00022
Pb2 0.00416 -0.00183 -0.00189

K9 moved by -0.00395 -0.01447 -0.00005
O1 0.00276 -0.00250 -0.00001
O2 -0.00194 0.00281 -0.00257
O3 0.00009 -0.00300 0.00186
O4 0.00401 0.00001 0.00142
O5 0.00931 -0.00360 -0.01921
O6 -0.00108 -0.00609 -0.00026
O7 0.00894 0.01096 0.00508
O8 -0.00489 -0.00118 -0.00685
O9 -0.00200 -0.00016 0.00628
O10 0.01312 -0.03782 0.03648
O11 0.00202 -0.00949 -0.00210
O12 -0.02862 -0.01428 -0.01880
O13 0.00134 0.00855 0.00012
O14 -0.00718 -0.00274 -0.00626
O15 -0.00241 0.00054 0.00188
O16 0.00090 -0.00107 0.00167
O17 0.00019 0.00019 -0.00328
O18 -0.00159 0.00354 0.00043
O19 0.02865 0.01173 0.02134
O20 -0.01241 0.04067 -0.03581
O21 -0.00846 0.00131 0.01999
O22 0.00250 0.00018 0.00627
O23 0.00291 -0.00016 -0.00286
O24 -0.00738 -0.00723 -0.00335
F1 -0.00092 0.00121 0.00328
F2 0.00184 0.00153 -0.00310
F3 -0.00076 -0.00196 0.00168
F4 -0.00050 -0.00624 -0.00068
K1 -0.00276 -0.00430 -0.00197
K2 0.00102 0.00152 0.00342
K3 -0.00036 0.00046 0.00156
K4 -0.00074 -0.00009 -0.00127
K5 -0.00045 -0.00305 0.00021
K6 0.00180 0.00105 0.00154
K7 0.00037 0.00051 -0.00060
K8 -0.00124 -0.00170 -0.00423
K9 0.00716 0.04499 -0.00195
K10 0.00176 -0.00205 0.00032
K11 -0.00202 -0.00361 -0.00039
K12 -0.00343 -0.00086 0.00554
Ca1 0.00622 -0.00713 -0.00581
Ca2 -0.00149 -0.00001 0.00008
Se1 -0.00870 0.00671 0.00468
Se2 0.00014 -0.00388 -0.00181
Se3 0.00281 0.06026 -0.00157
Se4 -0.00076 -0.01160 -0.00557
Se5 -0.00022 -0.00615 0.00671
Se6 0.00696 0.00209 -0.00115
Se7 -0.00532 -0.06361 -0.00398
Se8 -0.00094 0.00211 0.00290
Pb1 -0.00219 0.00077 0.00182
Pb2 0.00390 0.00181 -0.00110

K9 moved by 0.00250 0.00286 0.01451
O1 0.00256 -0.00293 -0.00165
O2 -0.00275 0.00356 -0.00514
O3 -0.00584 0.00257 0.00790
O4 0.00500 0.00037 0.00379
O5 0.00950 -0.00340 -0.02033
O6 -0.00269 -0.01082 -0.00001
O7 0.00710 0.00845 0.00211
O8 -0.00789 0.00605 -0.00583
O9 0.00106 0.00103 -0.00078
O10 0.01266 -0.03666 0.03471
O11 0.00098 -0.00235 0.00091
O12 -0.02909 -0.01409 -0.01999
O13 0.00352 0.01105 0.00403
O14 -0.00417 0.00133 0.00118
O15 -0.00079 -0.00029 -0.00175
O16 0.00076 -0.00176 0.00121
O17 0.00157 -0.00166 -0.00416
O18 -0.00166 0.00338 -0.00065
O19 0.02994 0.01354 0.02273
O20 -0.01420 0.04493 -0.04079
O21 -0.00787 0.00267 0.01898
O22 0.00715 -0.00580 0.01060
O23 0.00335 -0.00070 -0.00501
O24 -0.00752 -0.01176 -0.00296
F1 -0.00047 -0.00004 0.00248
F2 0.00197 0.00201 -0.00475
F3 -0.00099 -0.00115 0.00167
F4 0.00082 0.00032 0.00322
K1 0.00164 0.00219 -0.00111
K2 0.00126 0.00177 0.00549
K3 -0.00056 0.00131 0.00279
K4 -0.00105 -0.00051 -0.00001
K5 -0.00029 -0.00231 0.00128
K6 0.00198 -0.00060 0.00080
K7 -0.00006 -0.00008 0.00076
K8 -0.00131 -0.00096 -0.00330
K9 -0.00055 -0.01030 -0.03636
K10 0.00127 -0.00317 -0.00179
K11 0.00166 0.00333 -0.00083
K12 -0.00194 -0.00060 -0.00046
Ca1 -0.00308 0.00689 -0.00307
Ca2 -0.00023 -0.00119 0.00308
Se1 -0.00477 0.00858 -0.00255
Se2 -0.00033 -0.00409 0.00215
Se3 0.00313 0.05976 0.00100
Se4 0.00264 -0.01238 0.01228
Se5 0.00785 -0.01296 -0.00509
Se6 -0.00354 0.01919 0.00008
Se7 -0.00385 -0.06354 0.01365
Se8 -0.00140 0.00270 0.00503
Pb1 -0.00267 -0.00182 0.00482
Pb2 0.00220 0.00089 -0.00032

K9 moved by -0.00250 -0.00286 -0.01451
O1 0.00300 -0.00204 0.00154
O2 -0.00128 0.00214 -0.00047
O3 0.00350 -0.00076 -0.00389
O4 0.00475 -0.00069 0.00642
O5 0.00865 -0.00330 -0.01711
O6 -0.00298 -0.01104 -0.00062
O7 0.01004 0.01312 0.00632
O8 -0.00343 -0.00014 -0.01021
O9 -0.00390 0.00009 0.00979
O10 0.01370 -0.03933 0.03868
O11 0.00165 -0.00043 -0.00689
O12 -0.02805 -0.01417 -0.01726
O13 0.00313 0.01088 -0.00393
O14 -0.00938 0.00109 -0.01320
O15 -0.00362 0.00138 0.00507
O16 0.00185 -0.00289 0.00357
O17 0.00207 0.00012 -0.00644
O18 -0.00135 0.00354 0.00198
O19 0.02929 0.01547 0.01962
O20 -0.01076 0.03860 -0.03251
O21 -0.00771 0.00380 0.01868
O22 0.00209 -0.00056 0.00345
O23 0.00248 0.00034 0.00011
O24 -0.00812 -0.01021 -0.00516
F1 -0.00079 0.00068 0.00239
F2 0.00168 0.00104 -0.00146
F3 -0.00136 -0.00194 0.00340
F4 0.00036 -0.00050 -0.00621
K1 -0.00184 -0.00251 0.00114
K2 0.00088 0.00133 0.00182
K3 -0.00004 0.00046 0.00038
K4 -0.00029 -0.00062 -0.00182
K5 -0.00075 -0.00271 -0.00078
K6 -0.00083 0.00358 -0.00085
K7 0.00062 0.00094 -0.00229
K8 -0.00099 -0.00166 -0.00502
K9 -0.00102 0.00661 0.03627
K10 -0.00134 0.00101 -0.00163
K11 -0.00075 -0.00121 0.00231
K12 0.00247 0.00619 -0.00031
Ca1 0.00409 -0.00515 0.00290
Ca2 -0.00223 0.00088 -0.00335
Se1 -0.00226 0.01464 -0.00504
Se2 0.00049 -0.00382 -0.00516
Se3 0.00267 0.06082 -0.00454
Se4 -0.00185 -0.01515 -0.01463
Se5 0.00039 -0.01127 0.01775
Se6 0.00400 0.00687 0.00578
Se7 -0.00948 -0.06604 -0.01254
Se8 -0.00107 0.00227 -0.00011
Pb1 -0.00224 0.00110 -0.00321
Pb2 0.00583 -0.00089 -0.00268

K10 moved by 0.01500 0.00006 0.00001
O1 0.00294 -0.00295 -0.00044
O2 -0.00202 0.00282 -0.00285
O3 -0.00193 0.00108 0.00315
O4 0.00495 -0.00019 0.00540
O5 0.00918 -0.00330 -0.01868
O6 -0.00279 -0.01143 -0.00059
O7 0.00842 0.01073 0.00429
O8 -0.00566 0.00336 -0.00815
O9 -0.00148 0.00050 0.00460
O10 0.01302 -0.03761 0.03614
O11 0.00097 -0.00130 -0.00297
O12 -0.02884 -0.01411 -0.01855
O13 0.00615 0.01123 -0.00088
O14 -0.00803 -0.00118 -0.00463
O15 -0.00252 0.00059 0.00118
O16 0.00138 -0.00582 0.00567
O17 0.00404 -0.00088 -0.00551
O18 0.00162 0.00401 0.00183
O19 0.02724 0.01679 0.02144
O20 -0.01099 0.04334 -0.03593
O21 -0.00598 0.00363 0.01858
O22 0.00709 -0.00370 0.00812
O23 0.00242 -0.00029 -0.00044
O24 -0.00766 -0.00686 -0.00239
F1 -0.00036 0.00029 0.00243
F2 0.00209 0.00151 -0.00315
F3 0.00126 -0.00244 0.00282
F4 0.00135 -0.00029 -0.00330
K1 0.00121 -0.00022 -0.00044
K2 0.00115 0.00160 0.00345
K3 -0.00035 0.00090 0.00160
K4 -0.00075 -0.00059 -0.00118
K5 -0.00046 -0.00253 0.00016
K6 0.00067 0.00152 -0.00032
K7 0.00162 0.00024 -0.00133
K8 0.00077 -0.00394 -0.00169
K9 0.00036 -0.00405 0.00161
K10 -0.02370 -0.00214 -0.00614
K11 0.00191 0.00422 0.00212
K12 0.01405 0.00265 -0.00091
Ca1 -0.00308 0.00144 0.00263
Ca2 -0.00470 0.00029 0.00294
Se1 -0.00369 0.01210 -0.00386
Se2 -0.00009 -0.00358 -0.00112
Se3 0.00327 0.06003 -0.00162
Se4 0.00084 -0.01382 -0.00104
Se5 0.00408 -0.00973 0.00217
Se6 -0.00266 0.00690 0.00018
Se7 -0.00663 -0.06903 -0.00026
Se8 -0.00326 0.00638 -0.00421
Pb1 -0.00265 -0.00048 0.00001
Pb2 0.00619 0.00426 0.00014

K10 moved by -0.01500 -0.00006 -0.00001
O1 0.00262 -0.00201 0.00033
O2 -0.00201 0.00287 -0.00275
O3 -0.00023 0.00075 0.00099
O4 0.00483 -0.00013 0.00485
O5 0.00897 -0.00339 -0.01875
O6 -0.00289 -0.01045 -0.00001
O7 0.00872 0.01081 0.00414
O8 -0.00580 0.00283 -0.00730
O9 -0.00134 0.00060 0.00440
O10 0.01334 -0.03838 0.03724
O11 0.00163 -0.00150 -0.00299
O12 -0.02831 -0.01415 -0.01870
O13 0.00049 0.01075 0.00094
O14 -0.00548 0.00356 -0.00741
O15 -0.00191 0.00050 0.00214
O16 0.00106 0.00113 -0.00086
O17 -0.00036 -0.00069 -0.00514
O18 -0.00466 0.00287 -0.00050
O19 0.03205 0.01214 0.02042
O20 -0.01399 0.04021 -0.03733
O21 -0.00981 0.00281 0.01881
O22 0.00218 -0.00269 0.00593
O23 0.00340 -0.00007 -0.00447
O24 -0.00782 -0.01518 -0.00579
F1 -0.00090 0.00035 0.00245
F2 0.00156 0.00153 -0.00305
F3 -0.00330 -0.00058 0.00250
F4 -0.00041 0.00007 0.00013
K1 -0.00141 -0.00009 0.00044
K2 0.00099 0.00150 0.00386
K3 -0.00025 0.00087 0.00156
K4 -0.00059 -0.00054 -0.00066
K5 -0.00057 -0.00250 0.00033
K6 0.00049 0.00143 0.00026
K7 -0.00105 0.00062 -0.00019
K8 -0.00307 0.00128 -0.00659
K9 -0.00177 0.00026 -0.00156
K10 0.02355 0.00012 0.00269
K11 -0.00100 -0.00214 -0.00062
K12 -0.01352 0.00297 0.00018
Ca1 0.00410 0.00033 -0.00282
Ca2 0.00220 -0.00060 -0.00325
Se1 -0.00333 0.01111 -0.00382
Se2 0.00024 -0.00433 -0.00189
Se3 0.00255 0.06055 -0.00192
Se4 -0.00010 -0.01361 -0.00115
Se5 0.00410 -0.01453 0.01046
Se6 0.00306 0.01916 0.00572
Se7 -0.00667 -0.06061 0.00113
Se8 0.00085 -0.00141 0.00917
Pb1 -0.00227 -0.00026 0.00159
Pb2 0.00184 -0.00421 -0.00310

K10 moved by 0.00395 0.01447 0.00005
O1 0.00256 -0.00302 -0.00055
O2 -0.00206 0.00283 -0.00309
O3 -0.00244 0.00075 0.00378
O4 0.00488 -0.00021 0.00521
O5 0.00914 -0.00338 -0.01863
O6 -0.00303 -0.01114 -0.00074
O7 0.00852 0.01085 0.00430
O8 -0.00557 0.00335 -0.00745
O9 -0.00158 0.00027 0.00484
O10 0.01308 -0.03735 0.03654
O11 0.00161 -0.00211 -0.00350
O12 -0.02875 -0.01408 -0.01854
O13 0.00408 0.01311 -0.00055
O14 -0.00883 -0.00205 -0.00449
O15 -0.00197 -0.00042 0.00045
O16 0.00028 -0.00367 0.00552
O17 0.00309 -0.00598 -0.00486
O18 -0.00123 0.00474 0.00297
O19 0.03222 0.01373 0.02098
O20 -0.01108 0.04122 -0.03847
O21 -0.00630 -0.00054 0.01643
O22 0.00601 -0.00535 0.00462
O23 0.00192 -0.00055 0.00015
O24 -0.00682 -0.01053 -0.00481
F1 -0.00047 0.00070 0.00218
F2 0.00196 0.00192 -0.00355
F3 -0.00051 0.00028 0.00278
F4 0.00078 0.00311 -0.00216
K1 0.00023 -0.00105 0.00032
K2 0.00117 0.00203 0.00397
K3 -0.00030 0.00075 0.00173
K4 -0.00075 -0.00055 -0.00128
K5 -0.00052 -0.00268 0.00036
K6 0.00059 0.00193 0.00024
K7 0.00037 -0.00052 -0.00045
K8 -0.00282 -0.00077 -0.00581
K9 -0.00205 -0.00105 -0.00164
K10 -0.00728 -0.02098 -0.00145
K11 0.00344 0.00524 0.00247
K12 0.00392 -0.00086 -0.00058
Ca1 -0.00047 -0.00229 0.00259
Ca2 -0.00136 -0.00309 0.00403
Se1 -0.00354 0.01222 -0.00354
Se2 -0.00007 -0.00340 -0.00094
Se3 0.00317 0.06022 -0.00195
Se4 0.00061 -0.01361 -0.00163
Se5 0.00698 -0.00751 -0.00033
Se6 -0.00494 0.02034 0.00701
Se7 -0.01270 -0.05884 0.00417
Se8 0.00126 0.00859 -0.00615
Pb1 -0.00266 -0.00035 -0.00031
Pb2 0.00819 0.00970 -0.00015

K10 moved by -0.00395 -0.01447 -0.00005
O1 0.00300 -0.00194 0.00043
O2 -0.00197 0.00287 -0.00252
O3 0.00027 0.00109 0.00036
O4 0.00490 -0.00011 0.00504
O5 0.00901 -0.00331 -0.01880
O6 -0.00266 -0.01075 0.00014
O7 0.00863 0.01068 0.00412
O8 -0.00589 0.00284 -0.00801
O9 -0.00123 0.00083 0.00416
O10 0.01328 -0.03865 0.03685
O11 0.00098 -0.00069 -0.00245
O12 -0.02840 -0.01418 -0.01871
O13 0.00259 0.00891 0.00055
O14 -0.00473 0.00447 -0.00754
O15 -0.00245 0.00150 0.00285
O16 0.00225 -0.00107 -0.00071
O17 0.00056 0.00418 -0.00573
O18 -0.00181 0.00211 -0.00161
O19 0.02710 0.01528 0.02090
O20 -0.01388 0.04237 -0.03477
O21 -0.00948 0.00714 0.02091
O22 0.00322 -0.00105 0.00945
O23 0.00391 0.00018 -0.00505
O24 -0.00882 -0.01154 -0.00335
F1 -0.00079 -0.00006 0.00269
F2 0.00168 0.00113 -0.00264
F3 -0.00176 -0.00334 0.00237
F4 0.00035 -0.00332 -0.00087
K1 -0.00042 0.00075 -0.00030
K2 0.00097 0.00107 0.00333
K3 -0.00030 0.00102 0.00143
K4 -0.00059 -0.00058 -0.00056
K5 -0.00052 -0.00235 0.00013
K6 0.00057 0.00103 -0.00030
K7 0.00019 0.00138 -0.00110
K8 0.00052 -0.00183 -0.00251
K9 0.00062 -0.00278 0.00170
K10 0.00721 0.01897 -0.00202
K11 -0.00260 -0.00315 -0.00099
K12 -0.00338 0.00645 -0.00014
Ca1 0.00147 0.00407 -0.00276
Ca2 -0.00111 0.00275 -0.00435
Se1 -0.00348 0.01100 -0.00415
Se2 0.00022 -0.00452 -0.00205
Se3 0.00264 0.06036 -0.00159
Se4 0.00014 -0.01383 -0.00055
Se5 0.00125 -0.01674 0.01288
Se6 0.00555 0.00569 -0.00118
Se7 -0.00076 -0.07074 -0.00323
Se8 -0.00377 -0.00362 0.01119
Pb1 -0.00226 -0.00039 0.00192
Pb2 -0.00006 -0.00967 -0.00279

K10 moved by 0.00250 0.00286 0.01451
O1 0.00196 -0.00382 -0.00102
O2 -0.00258 0.00335 -0.00438
O3 0.00059 0.00176 0.00070
O4 0.00380 -0.00035 0.00186
O5 0.00963 -0.00347 -0.02077
O6 -0.00358 -0.01246 -0.00188
O7 0.00848 0.01056 0.00287
O8 -0.00726 0.00473 -0.01061
O9 -0.00024 0.00123 0.00168
O10 0.01219 -0.03625 0.03408
O11 0.00174 -0.00165 -0.00418
O12 -0.02901 -0.01434 -0.01995
O13 0.00468 0.01490 0.00503
O14 -0.00445 0.00206 -0.00027
O15 -0.00164 0.00057 0.00114
O16 0.00318 -0.00160 0.00593
O17 0.00001 -0.00280 0.00145
O18 0.00181 0.00863 0.00020
O19 0.03127 0.01470 0.02371
O20 -0.00957 0.03523 -0.03451
O21 -0.00878 0.00306 0.02358
O22 0.00819 -0.00903 0.00761
O23 0.00422 0.00019 -0.00450
O24 -0.00697 -0.01219 -0.00095
F1 -0.00008 0.00003 0.00037
F2 0.00234 0.00160 -0.00505
F3 -0.00133 -0.00293 0.00594
F4 -0.00128 0.00003 -0.00035
K1 -0.00030 0.00018 0.00138
K2 0.00107 0.00168 0.00469
K3 -0.00029 0.00100 0.00299
K4 -0.00065 -0.00079 0.00058
K5 -0.00057 -0.00242 0.00163
K6 0.00045 0.00162 0.00121
K7 -0.00012 0.00075 0.00054
K8 0.00081 -0.00412 -0.00379
K9 0.00043 -0.00434 0.00006
K10 -0.00854 -0.00369 -0.03601
K11 0.00247 0.00413 -0.00072
K12 0.00284 0.00212 -0.00566
Ca1 0.00142 0.00281 0.01222
Ca2 0.00038 0.00300 0.01251
Se1 -0.00238 0.01235 -0.00107
Se2 0.00073 -0.00402 0.00023
Se3 0.00304 0.05935 0.00126
Se4 0.00054 -0.01422 0.00268
Se5 -0.00204 -0.01893 0.00523
Se6 -0.00292 0.02002 -0.00289
Se7 -0.00968 -0.05890 -0.00552
Se8 -0.00784 -0.00359 0.00302
Pb1 -0.00252 -0.00099 0.00509
Pb2 0.00636 0.00521 -0.00735

K10 moved by -0.00250 -0.00286 -0.01451
O1 0.00358 -0.00116 0.00091
O2 -0.00145 0.00234 -0.00122
O3 -0.00276 0.00008 0.00343
O4 0.00598 0.00003 0.00839
O5 0.00852 -0.00322 -0.01667
O6 -0.00209 -0.00940 0.00128
O7 0.00866 0.01097 0.00555
O8 -0.00418 0.00144 -0.00483
O9 -0.00258 -0.00013 0.00732
O10 0.01416 -0.03973 0.03930
O11 0.00086 -0.00115 -0.00180
O12 -0.02815 -0.01392 -0.01730
O13 0.00208 0.00722 -0.00535
O14 -0.00910 0.00038 -0.01184
O15 -0.00279 0.00052 0.00219
O16 -0.00058 -0.00308 -0.00110
O17 0.00367 0.00120 -0.01210
O18 -0.00481 -0.00176 0.00135
O19 0.02804 0.01430 0.01819
O20 -0.01538 0.04831 -0.03863
O21 -0.00700 0.00337 0.01380
O22 0.00100 0.00272 0.00639
O23 0.00160 -0.00055 -0.00039
O24 -0.00866 -0.00984 -0.00724
F1 -0.00118 0.00062 0.00452
F2 0.00131 0.00144 -0.00116
F3 -0.00071 -0.00008 -0.00058
F4 0.00222 -0.00025 -0.00291
K1 0.00011 -0.00049 -0.00137
K2 0.00107 0.00142 0.00261
K3 -0.00031 0.00077 0.00016
K4 -0.00069 -0.00034 -0.00242
K5 -0.00047 -0.00261 -0.00113
K6 0.00071 0.00134 -0.00127
K7 0.00068 0.00011 -0.00207
K8 -0.00309 0.00147 -0.00455
K9 -0.00186 0.00055 0.00002
K10 0.00824 0.00131 0.03272
K11 -0.00158 -0.00203 0.00226
K12 -0.00230 0.00348 0.00495
Ca1 -0.00045 -0.00109 -0.01264
Ca2 -0.00281 -0.00325 -0.01257
Se1 -0.00464 0.01086 -0.00660
Se2 -0.00057 -0.00389 -0.00325
Se3 0.00277 0.06122 -0.00480
Se4 0.00020 -0.01321 -0.00487
Se5 0.01031 -0.00529 0.00744
Se6 0.00344 0.00603 0.00891
Se7 -0.00371 -0.07072 0.00631
Se8 0.00533 0.00855 0.00184
Pb1 -0.00240 0.00024 -0.00349
Pb2 0.00170 -0.00518 0.00433

K11 moved by 0.01500 0.00006 0.00001
O1 0.00279 -0.00249 -0.00031
O2 -0.00206 0.00291 -0.00291
O3 -0.00203 0.00131 0.00272
O4 0.00469 -0.00020 0.00341
O5 0.00921 -0.00341 -0.01885
O6 -0.00073 -0.00931 0.00012
O7 0.00859 0.01091 0.00415
O8 -0.00545 0.00268 -0.00757
O9 -0.00141 0.00051 0.00451
O10 0.01317 -0.03794 0.03663
O11 0.00610 -0.00105 -0.00155
O12 -0.02862 -0.01416 -0.01868
O13 0.00293 0.01170 0.00025
O14 -0.00753 0.00227 -0.00580
O15 -0.00253 0.00045 0.00137
O16 0.00370 -0.00282 0.00148
O17 -0.00081 0.00080 -0.00267
O18 -0.00113 0.00328 0.00043
O19 0.02859 0.01429 0.02090
O20 -0.01213 0.04052 -0.03647
O21 -0.00603 0.00397 0.01848
O22 0.00283 0.00004 0.00327
O23 0.00319 -0.00044 -0.00292
O24 -0.01149 -0.01683 -0.00574
F1 -0.00100 0.00029 0.00289
F2 0.00184 0.00152 -0.00314
F3 -0.00148 -0.00092 0.00242
F4 0.00361 -0.00010 -0.00140
K1 0.00109 -0.00223 0.00186
K2 0.00105 0.00151 0.00361
K3 -0.00038 0.00083 0.00162
K4 -0.00070 -0.00051 -0.00104
K5 -0.00040 -0.00260 0.00034
K6 0.00116 0.00139 -0.00051
K7 0.00037 0.00046 -0.00079
K8 -0.00012 -0.00151 -0.00507
K9 0.00026 0.00042 0.00066
K10 0.00141 0.00169 -0.00037
K11 -0.03433 -0.00277 -0.00015
K12 0.00033 -0.00065 -0.00159
Ca1 0.00064 0.00434 -0.00466
Ca2 -0.00149 -0.00006 0.00005
Se1 -0.00726 0.01071 0.00039
Se2 0.00006 -0.00391 -0.00121
Se3 0.00285 0.06028 -0.00169
Se4 0.00040 -0.01374 -0.00114
Se5 0.00530 -0.01491 0.00471
Se6 0.02788 0.01573 0.00377
Se7 -0.00591 -0.06125 -0.00139
Se8 -0.00236 0.00318 0.00426
Pb1 -0.00235 -0.00012 0.00143
Pb2 0.00565 -0.00413 0.00195

K11 moved by -0.01500 -0.00006 -0.00001
O1 0.00277 -0.00247 0.00019
O2 -0.00197 0.00278 -0.00270
O3 -0.00013 0.00051 0.00141
O4 0.00508 -0.00012 0.00683
O5 0.00894 -0.00329 -0.01858
O6 -0.00495 -0.01257 -0.00075
O7 0.00855 0.01062 0.00428
O8 -0.00600 0.00351 -0.00788
O9 -0.00141 0.00058 0.00449
O10 0.01319 -0.03805 0.03677
O11 -0.00361 -0.00182 -0.00465
O12 -0.02853 -0.01410 -0.01858
O13 0.00371 0.01022 -0.00014
O14 -0.00600 0.00017 -0.00627
O15 -0.00189 0.00064 0.00195
O16 -0.00107 -0.00184 0.00330
O17 0.00485 -0.00237 -0.00785
O18 -0.00185 0.00364 0.00090
O19 0.03069 0.01469 0.02097
O20 -0.01281 0.04299 -0.03680
O21 -0.00973 0.00244 0.01891
O22 0.00691 -0.00638 0.01057
O23 0.00263 0.00007 -0.00197
O24 -0.00467 -0.00501 -0.00237
F1 -0.00026 0.00034 0.00200
F2 0.00180 0.00152 -0.00306
F3 -0.00088 -0.00217 0.00263
F4 -0.00243 -0.00014 -0.00158
K1 -0.00126 0.00194 -0.00187
K2 0.00109 0.00158 0.00370
K3 -0.00022 0.00094 0.00153
K4 -0.00064 -0.00062 -0.00081
K5 -0.00063 -0.00243 0.00015
K6 0.00001 0.00156 0.00044
K7 0.00020 0.00040 -0.00075
K8 -0.00217 -0.00111 -0.00322
K9 -0.00166 -0.00425 -0.00060
K10 -0.00151 -0.00380 -0.00301
K11 0.03484 0.00476 0.00195
K12 0.00025 0.00625 0.00087
Ca1 0.00029 -0.00255 0.00441
Ca2 -0.00099 -0.00025 -0.00032
Se1 0.00023 0.01253 -0.00801
Se2 0.00009 -0.00400 -0.00179
Se3 0.00296 0.06030 -0.00186
Se4 0.00035 -0.01370 -0.00105
Se5 0.00291 -0.00933 0.00791
Se6 -0.02732 0.01040 0.00216
Se7 -0.00740 -0.06837 0.00222
Se8 -0.00017 0.00181 0.00062
Pb1 -0.00257 -0.00061 0.00017
Pb2 0.00237 0.00407 -0.00487

K11 moved by 0.00395 0.01447 0.00005
O1 0.00273 -0.00252 0.00018
O2 -0.00194 0.00273 -0.00248
O3 0.00058 -0.00066 0.00115
O4 0.00464 0.00027 0.00375
O5 0.00915 -0.00333 -0.01893
O6 -0.00149 -0.00723 0.00161
O7 0.00861 0.01056 0.00439
O8 -0.00544 0.00181 -0.00697
O9 -0.00148 0.00046 0.00472
O10 0.01318 -0.03806 0.03657
O11 0.00405 0.00130 -0.00232
O12 -0.02858 -0.01416 -0.01872
O13 0.00219 0.00626 0.00000
O14 -0.00551 -0.00078 -0.00572
O15 -0.00259 0.00101 0.00277
O16 0.00073 0.00281 0.00316
O17 0.00242 0.00300 -0.00601
O18 -0.00236 0.00299 -0.00037
O19 0.02704 0.01247 0.02061
O20 -0.01204 0.03846 -0.03443
O21 -0.00704 0.01191 0.01820
O22 0.00388 0.00175 0.00571
O23 0.00330 0.00019 -0.00433
O24 -0.00818 -0.00796 -0.00415
F1 -0.00106 0.00043 0.00340
F2 0.00184 0.00135 -0.00293
F3 -0.00086 -0.00238 0.00168
F4 0.00149 0.00839 -0.00260
K1 -0.00224 0.00059 -0.00227
K2 0.00098 0.00134 0.00332
K3 -0.00034 0.00089 0.00137
K4 -0.00062 -0.00028 -0.00084
K5 -0.00046 -0.00258 0.00006
K6 0.00071 0.00099 0.00000
K7 0.00045 0.00100 -0.00067
K8 -0.00114 -0.00213 -0.00391
K9 0.00166 0.00279 0.00126
K10 0.00343 0.00302 0.00055
K11 -0.01209 -0.04581 0.00327
K12 -0.00378 0.00856 0.00269
Ca1 0.00625 0.00448 -0.00839
Ca2 -0.00182 0.00107 -0.00022
Se1 -0.00594 0.00809 0.00111
Se2 0.00037 -0.00404 -0.00213
Se3 0.00278 0.06021 -0.00158
Se4 0.00002 -0.01324 -0.00140
Se5 0.00098 -0.00499 0.00827
Se6 0.00527 0.00806 0.00422
Se7 -0.00083 -0.05933 -0.00724
Se8 0.00046 0.00037 0.00697
Pb1 -0.00222 -0.00011 0.00162
Pb2 0.00087 -0.00006 -0.00400

K11 moved by -0.00395 -0.01447 -0.00005
O1 0.00283 -0.00245 -0.00030
O2 -0.00209 0.00296 -0.00313
O3 -0.00277 0.00249 0.00300
O4 0.00513 -0.00059 0.00647
O5 0.00900 -0.00337 -0.01851
O6 -0.00419 -0.01463 -0.00224
O7 0.00854 0.01097 0.00404
O8 -0.00601 0.00437 -0.00847
O9 -0.00134 0.00064 0.00428
O10 0.01318 -0.03792 0.03683
O11 -0.00150 -0.00412 -0.00377
O12 -0.02858 -0.01410 -0.01853
O13 0.00442 0.01567 0.00011
O14 -0.00805 0.00319 -0.00636
O15 -0.00183 0.00007 0.00054
O16 0.00189 -0.00741 0.00177
O17 0.00125 -0.00458 -0.00461
O18 -0.00064 0.00394 0.00170
O19 0.03229 0.01651 0.02126
O20 -0.01291 0.04506 -0.03885
O21 -0.00887 -0.00629 0.01957
O22 0.00544 -0.00811 0.00829
O23 0.00252 -0.00056 -0.00056
O24 -0.00748 -0.01403 -0.00399
F1 -0.00020 0.00022 0.00148
F2 0.00181 0.00170 -0.00328
F3 -0.00149 -0.00071 0.00337
F4 -0.00023 -0.00752 -0.00070
K1 0.00204 -0.00093 0.00227
K2 0.00116 0.00176 0.00398
K3 -0.00026 0.00088 0.00179
K4 -0.00072 -0.00085 -0.00100
K5 -0.00057 -0.00244 0.00043
K6 0.00045 0.00197 -0.00005
K7 0.00011 -0.00015 -0.00086
K8 -0.00115 -0.00050 -0.00442
K9 -0.00313 -0.00662 -0.00123
K10 -0.00345 -0.00514 -0.00390
K11 0.01301 0.04766 -0.00185
K12 0.00425 -0.00293 -0.00337
Ca1 -0.00520 -0.00274 0.00805
Ca2 -0.00064 -0.00138 -0.00005
Se1 -0.00109 0.01516 -0.00873
Se2 -0.00022 -0.00387 -0.00087
Se3 0.00303 0.06037 -0.00196
Se4 0.00072 -0.01419 -0.00080
Se5 0.00732 -0.01931 0.00434
Se6 -0.00482 0.01806 0.00170
Se7 -0.01256 -0.07039 0.00817
Se8 -0.00296 0.00461 -0.00209
Pb1 -0.00269 -0.00063 -0.00001
Pb2 0.00719 0.00012 0.00104

K11 moved by 0.00250 0.00286 0.01451
O1 0.00249 -0.00263 -0.00116
O2 -0.00263 0.00363 -0.00457
O3 -0.00074 0.00030 0.00287
O4 0.00231 -0.00039 -0.00126
O5 0.00986 -0.00386 -0.02107
O6 -0.00195 -0.01033 -0.00510
O7 0.00851 0.01096 0.00319
O8 -0.00636 0.00353 -0.00883
O9 -0.00055 0.00084 0.00233
O10 0.01271 -0.03695 0.03462
O11 0.00561 -0.00040 0.00143
O12 -0.02894 -0.01453 -0.02010
O13 0.00367 0.00990 0.00148
O14 -0.00456 0.00055 -0.00111
O15 -0.00151 0.00054 -0.00003
O16 -0.00049 0.00330 0.00731
O17 -0.00088 0.00074 0.00152
O18 -0.00375 0.00120 -0.00204
O19 0.03023 0.01517 0.02232
O20 -0.01284 0.04252 -0.03691
O21 -0.00826 0.00182 0.02225
O22 0.00638 -0.00453 0.01305
O23 0.00413 -0.00094 -0.00786
O24 -0.00828 -0.01044 0.00051
F1 -0.00042 0.00062 0.00175
F2 0.00195 0.00167 -0.00451
F3 -0.00106 -0.00171 0.00221
F4 0.00097 0.00012 0.00283
K1 0.00195 -0.00290 0.00076
K2 0.00103 0.00130 0.00487
K3 -0.00057 0.00059 0.00314
K4 -0.00078 -0.00039 -0.00001
K5 -0.00025 -0.00284 0.00162
K6 0.00057 0.00175 0.00078
K7 0.00004 0.00084 0.00032
K8 -0.00232 -0.00119 -0.00307
K9 0.00065 0.00024 -0.00153
K10 0.00213 0.00144 -0.00312
K11 -0.00684 -0.00566 -0.03930
K12 -0.00184 0.00624 -0.00239
Ca1 -0.00314 -0.00342 0.00001
Ca2 -0.00058 0.00046 0.00214
Se1 -0.00174 0.01519 0.01170
Se2 0.00025 -0.00442 0.00106
Se3 0.00252 0.05984 0.00118
Se4 0.00030 -0.01375 0.00136
Se5 0.00064 -0.00851 0.00259
Se6 0.00394 0.01354 -0.00788
Se7 -0.00855 -0.06886 0.00068
Se8 0.00225 0.00288 0.01557
Pb1 -0.00190 0.00031 0.00669
Pb2 0.00659 -0.00345 -0.00225

K11 moved by -0.00250 -0.00286 -0.01451
O1 0.00306 -0.00233 0.00105
O2 -0.00140 0.00207 -0.00104
O3 -0.00142 0.00152 0.00124
O4 0.00749 0.00007 0.01151
O5 0.00828 -0.00284 -0.01636
O6 -0.00375 -0.01156 0.00453
O7 0.00863 0.01057 0.00523
O8 -0.00510 0.00266 -0.00664
O9 -0.00226 0.00025 0.00666
O10 0.01365 -0.03905 0.03878
O11 -0.00342 -0.00261 -0.00805
O12 -0.02821 -0.01373 -0.01716
O13 0.00296 0.01204 -0.00138
O14 -0.00900 0.00187 -0.01097
O15 -0.00292 0.00056 0.00337
O16 0.00307 -0.00754 -0.00174
O17 0.00469 -0.00231 -0.01204
O18 0.00074 0.00568 0.00335
O19 0.02907 0.01382 0.01958
O20 -0.01210 0.04098 -0.03634
O21 -0.00753 0.00457 0.01512
O22 0.00292 -0.00184 0.00099
O23 0.00171 0.00055 0.00296
O24 -0.00737 -0.01156 -0.00865
F1 -0.00083 0.00001 0.00312
F2 0.00170 0.00137 -0.00169
F3 -0.00130 -0.00139 0.00286
F4 0.00020 -0.00034 -0.00581
K1 -0.00215 0.00262 -0.00073
K2 0.00111 0.00179 0.00244
K3 -0.00002 0.00118 0.00001
K4 -0.00056 -0.00074 -0.00183
K5 -0.00079 -0.00219 -0.00113
K6 0.00059 0.00121 -0.00083
K7 0.00052 0.00003 -0.00186
K8 0.00001 -0.00144 -0.00525
K9 -0.00208 -0.00406 0.00162
K10 -0.00220 -0.00357 -0.00031
K11 0.00807 0.00769 0.04070
K12 0.00237 -0.00064 0.00162
Ca1 0.00415 0.00518 -0.00015
Ca2 -0.00188 -0.00075 -0.00243
Se1 -0.00538 0.00794 -0.01963
Se2 -0.00009 -0.00349 -0.00407
Se3 0.00330 0.06074 -0.00473
Se4 0.00044 -0.01369 -0.00353
Se5 0.00760 -0.01574 0.01009
Se6 -0.00351 0.01257 0.01378
Se7 -0.00482 -0.06079 0.00011
Se8 -0.00473 0.00220 -0.01049
Pb1 -0.00302 -0.00105 -0.00509
Pb2 0.00147 0.00343 -0.00077

K12 moved by 0.01500 0.00006 0.00001
O1 0.00262 -0.00202 0.00043
O2 -0.00198 0.00282 -0.00271
O3 -0.00028 0.00089 0.00064
O4 0.00487 -0.00012 0.00497
O5 0.00895 -0.00339 -0.01871
O6 -0.00290 -0.01039 0.00010
O7 0.00879 0.01086 0.00416
O8 -0.00576 0.00277 -0.00701
O9 -0.00137 0.00056 0.00453
O10 0.01336 -0.03837 0.03730
O11 0.00161 -0.00166 -0.00287
O12 -0.02831 -0.01413 -0.01868
O13 0.00031 0.01182 -0.00206
O14 -0.00243 -0.00614 -0.00211
O15 -0.00178 0.00041 0.00216
O16 0.00778 -0.00981 0.00919
O17 0.00005 -0.00064 -0.00496
O18 -0.00411 0.00260 -0.00039
O19 0.03366 0.02043 0.02279
O20 -0.01425 0.04059 -0.03776
O21 -0.00978 0.00282 0.01874
O22 0.00201 -0.00242 0.00559
O23 0.00318 0.00021 -0.00452
O24 0.00199 0.00075 0.00080
F1 -0.00094 0.00036 0.00247
F2 0.00156 0.00153 -0.00305
F3 0.00967 -0.00252 -0.00946
F4 0.01419 -0.00380 -0.01654
K1 -0.00205 0.00012 0.00114
K2 0.00101 0.00152 0.00383
K3 -0.00025 0.00087 0.00152
K4 -0.00056 -0.00054 -0.00068
K5 -0.00057 -0.00249 0.00033
K6 0.00048 0.00144 0.00023
K7 -0.00131 0.00059 0.00031
K8 -0.00146 0.00162 -0.00673
K9 -0.00066 0.00191 -0.00302
K10 0.01374 -0.00108 -0.00142
K11 0.00047 -0.00309 -0.00060
K12 -0.06557 0.00870 0.01367
Ca1 0.00426 0.00024 -0.00244
Ca2 0.00182 -0.00037 -0.00213
Se1 -0.00331 0.01106 -0.00402
Se2 0.00018 -0.00434 -0.00202
Se3 0.00253 0.06056 -0.00199
Se4 -0.00025 -0.01358 -0.00140
Se5 0.00636 -0.01518 0.01078
Se6 0.00521 0.01849 0.00543
Se7 -0.00458 -0.06117 0.00133
Se8 0.00301 -0.00101 0.00793
Pb1 -0.00224 -0.00026 0.00140
Pb2 0.00298 -0.00809 -0.00451

K12 moved by -0.01500 -0.00006 -0.00001
O1 0.00293 -0.00294 -0.00055
O2 -0.00206 0.00287 -0.00290
O3 -0.00191 0.00094 0.00349
O4 0.00491 -0.00020 0.00528
O5 0.00919 -0.00331 -0.01872
O6 -0.00278 -0.01148 -0.00070
O7 0.00836 0.01067 0.00426
O8 -0.00569 0.00342 -0.00844
O9 -0.00145 0.00053 0.00447
O10 0.01300 -0.03762 0.03609
O11 0.00099 -0.00114 -0.00309
O12 -0.02884 -0.01413 -0.01857
O13 0.00630 0.01005 0.00222
O14 -0.01118 0.00882 -0.01012
O15 -0.00265 0.00068 0.00116
O16 -0.00505 0.00481 -0.00414
O17 0.00360 -0.00088 -0.00566
O18 0.00112 0.00434 0.00170
O19 0.02564 0.00872 0.01915
O20 -0.01068 0.04288 -0.03553
O21 -0.00597 0.00354 0.01860
O22 0.00722 -0.00392 0.00847
O23 0.00265 -0.00057 -0.00038
O24 -0.01784 -0.02329 -0.00917
F1 -0.00032 0.00028 0.00240
F2 0.00208 0.00151 -0.00315
F3 -0.01245 -0.00045 0.01524
F4 -0.01252 0.00339 0.01271
K1 0.00187 -0.00042 -0.00111
K2 0.00113 0.00158 0.00348
K3 -0.00035 0.00090 0.00164
K4 -0.00078 -0.00059 -0.00117
K5 -0.00046 -0.00254 0.00016
K6 0.00068 0.00152 -0.00029
K7 0.00185 0.00027 -0.00186
K8 -0.00080 -0.00425 -0.00158
K9 -0.00080 -0.00571 0.00308
K10 -0.01382 -0.00109 -0.00197
K11 0.00039 0.00519 0.00211
K12 0.06615 -0.00243 -0.01424
Ca1 -0.00326 0.00150 0.00218
Ca2 -0.00429 0.00007 0.00188
Se1 -0.00371 0.01215 -0.00366
Se2 -0.00002 -0.00358 -0.00099
Se3 0.00329 0.06002 -0.00156
Se4 0.00100 -0.01386 -0.00079
Se5 0.00194 -0.00896 0.00187
Se6 -0.00471 0.00749 0.00045
Se7 -0.00889 -0.06841 -0.00047
Se8 -0.00551 0.00592 -0.00299
Pb1 -0.00267 -0.00048 0.00020
Pb2 0.00515 0.00810 0.00154

K12 moved by 0.00395 0.01447 0.00005
O1 0.00275 -0.00259 -0.00054
O2 -0.00210 0.00289 -0.00316
O3 -0.00114 0.00089 0.00415
O4 0.00486 -0.00025 0.00505
O5 0.00907 -0.00340 -0.01851
O6 -0.00291 -0.01108 -0.00068
O7 0.00864 0.01102 0.00427
O8 -0.00566 0.00334 -0.00705
O9 -0.00155 0.00031 0.00489
O10 0.01322 -0.03762 0.03705
O11 0.00154 -0.00282 -0.00374
O12 -0.02856 -0.01405 -0.01848
O13 0.00402 0.01414 0.00058
O14 -0.01161 0.01136 -0.01125
O15 -0.00205 -0.00083 0.00011
O16 -0.00376 0.00523 -0.00371
O17 -0.00175 -0.00536 -0.00155
O18 -0.00008 0.00456 0.00227
O19 0.03696 0.03029 0.02496
O20 -0.01481 0.04237 -0.03909
O21 -0.00987 0.00144 0.01936
O22 0.00193 -0.00349 0.00469
O23 0.00280 -0.00082 0.00016
O24 0.00540 0.00656 0.00346
F1 -0.00072 0.00058 0.00218
F2 0.00175 0.00181 -0.00336
F3 -0.00006 -0.00010 0.00155
F4 0.00058 0.00193 -0.00140
K1 -0.00017 -0.00181 0.00227
K2 0.00114 0.00198 0.00390
K3 -0.00030 0.00072 0.00169
K4 -0.00072 -0.00060 -0.00115
K5 -0.00051 -0.00267 0.00042
K6 0.00060 0.00199 0.00013
K7 -0.00002 -0.00115 0.00079
K8 0.00125 0.00208 -0.00871
K9 0.00218 0.00197 -0.00525
K10 0.00343 -0.00468 -0.00159
K11 -0.00287 0.00661 0.00307
K12 -0.01092 -0.08526 -0.00059
Ca1 0.00066 -0.00115 0.00036
Ca2 -0.00052 -0.00223 0.00027
Se1 -0.00359 0.01213 -0.00337
Se2 -0.00020 -0.00363 -0.00085
Se3 0.00298 0.06039 -0.00228
Se4 0.00033 -0.01367 -0.00193
Se5 0.00056 -0.01211 0.00115
Se6 0.01023 0.02461 0.00506
Se7 0.00040 -0.05883 0.00410
Se8 -0.00510 0.00647 -0.00353
Pb1 -0.00268 -0.00028 0.00002
Pb2 -0.00308 0.01277 0.00386

K12 moved by -0.00395 -0.01447 -0.00005
O1 0.00282 -0.00236 0.00042
O2 -0.00194 0.00281 -0.00245
O3 -0.00103 0.00094 -0.00001
O4 0.00492 -0.00007 0.00520
O5 0.00907 -0.00329 -0.01892
O6 -0.00278 -0.01082 0.00008
O7 0.00851 0.01051 0.00415
O8 -0.00580 0.00285 -0.00841
O9 -0.00127 0.00078 0.00410
O10 0.01314 -0.03837 0.03635
O11 0.00105 0.00002 -0.00221
O12 -0.02859 -0.01421 -0.01877
O13 0.00261 0.00783 -0.00047
O14 -0.00232 -0.00850 -0.00114
O15 -0.00236 0.00192 0.00319
O16 0.00669 -0.01015 0.00881
O17 0.00543 0.00383 -0.00908
O18 -0.00292 0.00235 -0.00094
O19 0.02296 0.00009 0.01739
O20 -0.01017 0.04116 -0.03422
O21 -0.00592 0.00496 0.01799
O22 0.00733 -0.00289 0.00938
O23 0.00302 0.00046 -0.00505
O24 -0.02219 -0.03007 -0.01234
F1 -0.00053 0.00005 0.00270
F2 0.00190 0.00123 -0.00284
F3 -0.00220 -0.00298 0.00340
F4 0.00048 -0.00209 -0.00146
K1 0.00000 0.00153 -0.00223
K2 0.00100 0.00112 0.00341
K3 -0.00030 0.00105 0.00146
K4 -0.00062 -0.00053 -0.00069
K5 -0.00053 -0.00236 0.00007
K6 0.00056 0.00097 -0.00019
K7 0.00057 0.00199 -0.00235
K8 -0.00357 -0.00471 0.00046
K9 -0.00356 -0.00577 0.00523
K10 -0.00354 0.00254 -0.00181
K11 0.00383 -0.00452 -0.00160
K12 0.01226 0.09071 0.00013
Ca1 0.00031 0.00292 -0.00056
Ca2 -0.00192 0.00191 -0.00056
Se1 -0.00342 0.01109 -0.00433
Se2 0.00034 -0.00428 -0.00214
Se3 0.00283 0.06020 -0.00127
Se4 0.00042 -0.01377 -0.00025
Se5 0.00766 -0.01212 0.01147
Se6 -0.00991 0.00126 0.00074
Se7 -0.01370 -0.07064 -0.00314
Se8 0.00265 -0.00151 0.00846
Pb1 -0.00224 -0.00046 0.00158
Pb2 0.01098 -0.01268 -0.00672

K12 moved by 0.00250 0.00286 0.01451
O1 0.00257 -0.00339 -0.00097
O2 -0.00247 0.00315 -0.00451
O3 -0.00169 0.00228 0.00118
O4 0.00385 -0.00035 0.00186
O5 0.00968 -0.00347 -0.02080
O6 -0.00286 -0.01225 -0.00183
O7 0.00866 0.01089 0.00270
O8 -0.00663 0.00441 -0.01033
O9 -0.00023 0.00114 0.00175
O10 0.01295 -0.03625 0.03412
O11 0.00206 -0.00215 -0.00457
O12 -0.02904 -0.01425 -0.02000
O13 0.00195 0.01406 -0.00074
O14 -0.00281 -0.00385 0.00154
O15 -0.00133 0.00010 0.00071
O16 0.00782 -0.01024 0.01216
O17 -0.00216 -0.00351 0.00114
O18 -0.00228 0.00397 -0.00039
O19 0.03389 0.02267 0.02533
O20 -0.01374 0.03882 -0.03622
O21 -0.00979 0.00310 0.02254
O22 0.00433 -0.00452 0.00746
O23 0.00273 0.00048 -0.00503
O24 0.00066 0.00049 0.00320
F1 -0.00074 0.00011 0.00071
F2 0.00177 0.00167 -0.00470
F3 -0.01162 -0.00079 0.01768
F4 -0.01173 0.00369 0.01502
K1 0.00131 0.00144 0.00710
K2 0.00117 0.00165 0.00466
K3 -0.00038 0.00098 0.00296
K4 -0.00058 -0.00078 0.00046
K5 -0.00044 -0.00239 0.00185
K6 0.00061 0.00159 0.00106
K7 0.00139 0.00142 0.00542
K8 -0.00325 -0.00486 -0.00379
K9 -0.00287 -0.00582 0.00008
K10 0.00170 -0.00184 -0.00685
K11 -0.00141 0.00505 -0.00138
K12 0.00396 -0.01737 -0.06838
Ca1 -0.00140 0.00166 0.00369
Ca2 -0.00264 0.00036 0.00338
Se1 -0.00291 0.01242 -0.00075
Se2 0.00020 -0.00382 0.00054
Se3 0.00295 0.05925 0.00132
Se4 0.00028 -0.01451 0.00257
Se5 0.00509 -0.01705 0.00620
Se6 0.00655 0.01948 -0.00009
Se7 -0.00290 -0.06006 -0.00208
Se8 0.00176 -0.00149 0.00610
Pb1 -0.00224 -0.00085 0.00473
Pb2 0.00023 0.00943 -0.00776

K12 moved by -0.00250 -0.00286 -0.01451
O1 0.00299 -0.00158 0.00086
O2 -0.00155 0.00254 -0.00109
O3 -0.00046 -0.00048 0.00293
O4 0.00592 0.00003 0.00839
O5 0.00846 -0.00323 -0.01663
O6 -0.00283 -0.00962 0.00123
O7 0.00848 0.01063 0.00573
O8 -0.00483 0.00177 -0.00513
O9 -0.00259 -0.00005 0.00725
O10 0.01342 -0.03973 0.03927
O11 0.00054 -0.00064 -0.00140
O12 -0.02811 -0.01400 -0.01725
O13 0.00469 0.00783 0.00085
O14 -0.01080 0.00639 -0.01360
O15 -0.00309 0.00098 0.00262
O16 -0.00498 0.00520 -0.00723
O17 0.00582 0.00195 -0.01176
O18 -0.00073 0.00296 0.00173
O19 0.02556 0.00666 0.01656
O20 -0.01122 0.04463 -0.03703
O21 -0.00598 0.00330 0.01483
O22 0.00490 -0.00182 0.00657
O23 0.00308 -0.00082 0.00015
O24 -0.01668 -0.02304 -0.01142
F1 -0.00051 0.00053 0.00417
F2 0.00186 0.00137 -0.00150
F3 0.00859 -0.00221 -0.01202
F4 0.01370 -0.00405 -0.01863
K1 -0.00152 -0.00178 -0.00720
K2 0.00097 0.00146 0.00264
K3 -0.00022 0.00079 0.00019
K4 -0.00076 -0.00035 -0.00230
K5 -0.00060 -0.00264 -0.00136
K6 0.00055 0.00136 -0.00111
K7 -0.00080 -0.00054 -0.00686
K8 0.00095 0.00222 -0.00455
K9 0.00145 0.00202 0.00003
K10 -0.00178 -0.00030 0.00344
K11 0.00231 -0.00294 0.00293
K12 -0.00345 0.02362 0.06762
Ca1 0.00241 0.00009 -0.00391
Ca2 0.00017 -0.00066 -0.00366
Se1 -0.00411 0.01078 -0.00693
Se2 -0.00005 -0.00409 -0.00356
Se3 0.00287 0.06132 -0.00486
Se4 0.00047 -0.01292 -0.00475
Se5 0.00316 -0.00712 0.00653
Se6 -0.00610 0.00651 0.00603
Se7 -0.01051 -0.06950 0.00289
Se8 -0.00421 0.00640 -0.00121
Pb1 -0.00268 0.00011 -0.00313
Pb2 0.00780 -0.00941 0.00470

Ca1 moved by 0.01500 0.00006 0.00001
O1 0.00319 -0.00245 -0.00052
O2 -0.00169 0.00217 -0.00170
O3 -0.00777 -0.00007 0.00537
O4 0.00012 -0.00053 0.00010
O5 0.00999 -0.00399 -0.01884
O6 0.01522 -0.00345 0.00903
O7 0.00393 0.00957 0.00175
O8 0.00147 -0.00420 -0.00500
O9 -0.00016 0.00137 -0.00012
O10 0.01313 -0.03764 0.03636
O11 -0.00541 -0.00236 0.00035
O12 -0.02938 -0.01328 -0.01848
O13 0.02200 0.01961 0.01000
O14 -0.01153 0.00091 -0.01105
O15 -0.00223 0.00020 0.00108
O16 0.00162 -0.00300 0.00348
O17 0.00308 0.00006 -0.00991
O18 -0.00109 0.00349 0.00019
O19 0.02886 0.01535 0.02109
O20 -0.01252 0.04212 -0.03697
O21 -0.00696 0.00255 0.01853
O22 0.01197 -0.01090 0.01005
O23 0.00290 -0.00052 -0.00305
O24 -0.01241 -0.01211 -0.00656
F1 0.02972 -0.00506 -0.02434
F2 0.00150 0.00203 -0.00319
F3 -0.00151 -0.00105 0.00244
F4 0.02951 -0.00500 -0.02633
K1 0.02650 -0.00098 0.00117
K2 0.00138 0.00175 0.00418
K3 -0.00391 0.00084 0.00314
K4 -0.00049 0.00540 -0.00593
K5 0.00330 -0.00337 -0.00218
K6 0.00166 -0.00467 -0.00267
K7 0.00037 0.00020 -0.00076
K8 -0.00084 -0.00112 -0.00363
K9 0.00038 -0.00803 -0.00262
K10 -0.00364 -0.00112 -0.00012
K11 0.00064 0.00696 -0.00421
K12 0.00403 0.00196 -0.00278
Ca1 -0.15273 0.00030 0.02515
Ca2 -0.00142 -0.00055 0.00055
Se1 0.00919 0.02544 -0.00121
Se2 -0.00107 -0.00333 -0.00143
Se3 0.00301 0.05984 -0.00174
Se4 0.00935 -0.01900 0.00989
Se5 0.01691 0.00171 0.00913
Se6 0.00912 0.00764 0.01391
Se7 -0.00661 -0.06527 0.00047
Se8 -0.00238 0.00311 0.00255
Pb1 -0.00242 -0.00099 0.00385
Pb2 0.00407 -0.00061 0.00155

Ca1 moved by -0.01500 -0.00006 -0.00001
O1 0.00236 -0.00252 0.00041
O2 -0.00234 0.00353 -0.00391
O3 0.00562 0.00184 -0.00127
O4 0.00962 0.00020 0.01014
O5 0.00815 -0.00271 -0.01858
O6 -0.02165 -0.01951 -0.01034
O7 0.01316 0.01186 0.00669
O8 -0.01303 0.01077 -0.01069
O9 -0.00266 -0.00027 0.00908
O10 0.01323 -0.03835 0.03703
O11 0.00798 -0.00038 -0.00629
O12 -0.02778 -0.01498 -0.01877
O13 -0.01463 0.00341 -0.00918
O14 -0.00199 0.00152 -0.00102
O15 -0.00220 0.00089 0.00224
O16 0.00097 -0.00164 0.00129
O17 0.00058 -0.00162 -0.00069
O18 -0.00192 0.00342 0.00113
O19 0.03046 0.01363 0.02080
O20 -0.01242 0.04140 -0.03631
O21 -0.00881 0.00385 0.01883
O22 -0.00263 0.00414 0.00424
O23 0.00293 0.00016 -0.00186
O24 -0.00319 -0.00978 -0.00160
F1 -0.02964 0.00527 0.02725
F2 0.00215 0.00102 -0.00301
F3 -0.00084 -0.00205 0.00262
F4 -0.02966 0.00522 0.02530
K1 -0.02669 0.00067 -0.00116
K2 0.00076 0.00135 0.00313
K3 0.00333 0.00095 0.00006
K4 -0.00089 -0.00651 0.00406
K5 -0.00432 -0.00167 0.00263
K6 -0.00054 0.00760 0.00261
K7 0.00019 0.00066 -0.00078
K8 -0.00146 -0.00151 -0.00468
K9 -0.00176 0.00424 0.00269
K10 0.00354 -0.00103 -0.00332
K11 0.00030 -0.00487 0.00575
K12 -0.00350 0.00365 0.00210
Ca1 0.15372 0.00146 -0.02538
Ca2 -0.00105 0.00024 -0.00082
Se1 -0.01619 -0.00234 -0.00659
Se2 0.00122 -0.00458 -0.00157
Se3 0.00281 0.06074 -0.00180
Se4 -0.00849 -0.00833 -0.01204
Se5 -0.00869 -0.02583 0.00364
Se6 -0.00876 0.01832 -0.00804
Se7 -0.00678 -0.06437 0.00039
Se8 -0.00008 0.00187 0.00238
Pb1 -0.00250 0.00024 -0.00225
Pb2 0.00399 0.00062 -0.00452

Ca1 moved by 0.00395 0.01447 0.00005
O1 0.00294 -0.00204 0.00032
O2 -0.00159 0.00307 -0.00143
O3 -0.00669 -0.00417 0.00534
O4 -0.00136 -0.00369 -0.00374
O5 0.00956 -0.00540 -0.02012
O6 0.01316 0.00237 0.01173
O7 0.01291 0.01625 0.00788
O8 -0.00709 0.01984 -0.01448
O9 -0.00422 -0.00250 0.01355
O10 0.01311 -0.03790 0.03662
O11 -0.00423 -0.00649 0.00029
O12 -0.02833 -0.01500 -0.01888
O13 0.02109 0.02624 0.01345
O14 -0.01302 -0.00215 -0.01495
O15 -0.00262 0.00036 0.00232
O16 0.00173 -0.00214 0.00379
O17 -0.00100 -0.00385 0.00372
O18 -0.00135 0.00389 0.00105
O19 0.02992 0.01361 0.02070
O20 -0.01254 0.04187 -0.03673
O21 -0.00739 0.00117 0.01725
O22 0.00402 0.01235 0.00120
O23 0.00250 -0.00037 -0.00177
O24 -0.00353 -0.00550 -0.00042
F1 0.00180 0.00860 0.00140
F2 0.00166 0.00140 -0.00315
F3 -0.00135 -0.00166 0.00249
F4 0.00331 0.00813 -0.00287
K1 0.00637 -0.00780 0.00062
K2 0.00093 0.00149 0.00272
K3 -0.00069 -0.00243 0.00459
K4 0.00274 0.00369 -0.00767
K5 -0.00012 -0.00461 0.00091
K6 -0.00345 0.00902 0.00414
K7 0.00023 0.00013 -0.00091
K8 -0.00129 -0.00136 -0.00509
K9 -0.00482 0.00566 0.00429
K10 -0.00044 -0.00442 0.00123
K11 0.00377 0.00532 -0.00589
K12 0.00067 0.00070 0.00025
Ca1 -0.03979 -0.13659 -0.00427
Ca2 -0.00111 -0.00076 -0.00032
Se1 0.01491 0.03651 0.00247
Se2 -0.00002 -0.00381 -0.00322
Se3 0.00234 0.06060 -0.00195
Se4 -0.00957 -0.00746 -0.01857
Se5 0.02287 0.01284 0.01290
Se6 -0.00958 0.01914 -0.01443
Se7 -0.00729 -0.06455 0.00026
Se8 -0.00133 0.00265 0.00072
Pb1 -0.00162 0.00466 0.00246
Pb2 0.00486 0.00504 0.00021

Ca1 moved by -0.00395 -0.01447 -0.00005
O1 0.00262 -0.00293 -0.00044
O2 -0.00244 0.00264 -0.00419
O3 0.00448 0.00599 -0.00123
O4 0.01112 0.00331 0.01399
O5 0.00857 -0.00130 -0.01729
O6 -0.02055 -0.02598 -0.01369
O7 0.00427 0.00529 0.00058
O8 -0.00507 -0.01255 -0.00183
O9 0.00142 0.00359 -0.00454
O10 0.01325 -0.03809 0.03678
O11 0.00685 0.00369 -0.00624
O12 -0.02883 -0.01326 -0.01838
O13 -0.01275 -0.00255 -0.01197
O14 -0.00051 0.00463 0.00287
O15 -0.00181 0.00073 0.00099
O16 0.00087 -0.00252 0.00099
O17 0.00465 0.00231 -0.01437
O18 -0.00166 0.00302 0.00028
O19 0.02940 0.01538 0.02119
O20 -0.01241 0.04165 -0.03656
O21 -0.00837 0.00523 0.02009
O22 0.00594 -0.01981 0.01371
O23 0.00332 0.00001 -0.00313
O24 -0.01216 -0.01648 -0.00775
F1 -0.00334 -0.00792 0.00379
F2 0.00199 0.00164 -0.00305
F3 -0.00101 -0.00143 0.00257
F4 -0.00185 -0.00836 -0.00042
K1 -0.00656 0.00749 -0.00060
K2 0.00121 0.00161 0.00458
K3 0.00012 0.00423 -0.00138
K4 -0.00404 -0.00484 0.00574
K5 -0.00094 -0.00041 -0.00039
K6 0.00467 -0.00607 -0.00425
K7 0.00033 0.00073 -0.00062
K8 -0.00101 -0.00126 -0.00323
K9 0.00333 -0.00946 -0.00417
K10 0.00033 0.00225 -0.00468
K11 -0.00291 -0.00319 0.00749
K12 -0.00010 0.00489 -0.00099
Ca1 0.04078 0.13830 0.00404
Ca2 -0.00136 0.00045 0.00004
Se1 -0.02214 -0.01347 -0.01035
Se2 0.00017 -0.00411 0.00022
Se3 0.00349 0.05999 -0.00161
Se4 0.01019 -0.01982 0.01627
Se5 -0.01441 -0.03689 -0.00005
Se6 0.01017 0.00678 0.02046
Se7 -0.00611 -0.06509 0.00062
Se8 -0.00114 0.00233 0.00420
Pb1 -0.00330 -0.00540 -0.00087
Pb2 0.00320 -0.00504 -0.00317

Ca1 moved by 0.00250 0.00286 0.01451
O1 0.00237 -0.00296 -0.00388
O2 -0.00342 0.00556 -0.00824
O3 -0.00979 -0.00122 0.01355
O4 0.00264 -0.00259 0.00142
O5 0.01010 -0.00471 -0.02190
O6 0.01047 -0.00250 0.01951
O7 0.00666 0.01245 0.00328
O8 -0.00246 -0.00440 0.00635
O9 -0.00029 0.00286 0.00010
O10 0.01233 -0.03621 0.03252
O11 -0.00739 -0.00352 0.00854
O12 -0.02902 -0.01517 -0.02090
O13 0.01770 0.02084 0.02042
O14 -0.00902 -0.00120 -0.00973
O15 -0.00073 -0.00028 -0.00468
O16 -0.00012 0.00039 -0.00304
O17 0.00291 0.00155 -0.00965
O18 -0.00190 0.00299 -0.00315
O19 0.02921 0.01344 0.01867
O20 -0.01329 0.04351 -0.04080
O21 -0.00687 0.00184 0.01549
O22 0.00816 -0.01119 0.02134
O23 0.00439 -0.00102 -0.00882
O24 -0.00972 -0.00923 -0.00498
F1 -0.02084 0.00705 0.03629
F2 0.00196 0.00162 -0.00685
F3 -0.00104 -0.00145 -0.00123
F4 -0.02143 0.00694 0.03402
K1 0.00246 -0.00277 -0.01057
K2 0.00121 0.00129 0.00649
K3 0.00177 0.00216 0.01389
K4 -0.00437 -0.00611 -0.00059
K5 -0.00221 -0.00196 0.00402
K6 -0.00140 0.00827 -0.00344
K7 0.00010 0.00035 0.00213
K8 -0.00101 -0.00157 -0.00132
K9 -0.00272 0.00493 -0.00341
K10 0.00211 0.00020 0.01076
K11 -0.00324 -0.00449 0.00107
K12 -0.00147 0.00335 0.00346
Ca1 -0.00047 -0.03656 -0.16081
Ca2 -0.00064 -0.00038 0.00706
Se1 0.01112 0.02826 -0.00871
Se2 0.00003 -0.00503 0.00624
Se3 0.00262 0.05974 0.00336
Se4 0.00594 -0.01988 0.00557
Se5 0.01894 0.00457 0.00163
Se6 0.00578 0.00676 0.00948
Se7 -0.00701 -0.06536 0.00554
Se8 -0.00128 0.00142 0.01021
Pb1 -0.00216 -0.00052 0.00831
Pb2 0.00433 -0.00012 0.00600

Ca1 moved by -0.00250 -0.00286 -0.01451
O1 0.00319 -0.00202 0.00377
O2 -0.00061 0.00012 0.00264
O3 0.00760 0.00304 -0.00942
O4 0.00712 0.00225 0.00879
O5 0.00804 -0.00197 -0.01553
O6 -0.01731 -0.02068 -0.02080
O7 0.01048 0.00900 0.00511
O8 -0.00921 0.01106 -0.02198
O9 -0.00248 -0.00177 0.00883
O10 0.01403 -0.03976 0.04087
O11 0.01000 0.00073 -0.01450
O12 -0.02814 -0.01308 -0.01636
O13 -0.00992 0.00241 -0.01963
O14 -0.00451 0.00364 -0.00230
O15 -0.00370 0.00137 0.00801
O16 0.00273 -0.00502 0.00780
O17 0.00072 -0.00309 -0.00092
O18 -0.00110 0.00393 0.00447
O19 0.03012 0.01553 0.02322
O20 -0.01164 0.03999 -0.03248
O21 -0.00891 0.00454 0.02187
O22 0.00129 0.00433 -0.00711
O23 0.00143 0.00066 0.00391
O24 -0.00591 -0.01267 -0.00313
F1 0.02127 -0.00673 -0.03283
F2 0.00170 0.00143 0.00065
F3 -0.00133 -0.00165 0.00628
F4 0.02091 -0.00681 -0.03558
K1 -0.00265 0.00246 0.01058
K2 0.00093 0.00181 0.00082
K3 -0.00240 -0.00041 -0.01094
K4 0.00305 0.00500 -0.00121
K5 0.00119 -0.00307 -0.00353
K6 0.00257 -0.00532 0.00343
K7 0.00047 0.00051 -0.00367
K8 -0.00128 -0.00106 -0.00699
K9 0.00128 -0.00873 0.00342
K10 -0.00216 -0.00233 -0.01396
K11 0.00412 0.00659 0.00040
K12 0.00199 0.00226 -0.00418
Ca1 0.00148 0.03832 0.16056
Ca2 -0.00183 0.00007 -0.00733
Se1 -0.01824 -0.00518 0.00102
Se2 0.00012 -0.00287 -0.00925
Se3 0.00321 0.06083 -0.00690
Se4 -0.00518 -0.00745 -0.00762
Se5 -0.01059 -0.02866 0.01104
Se6 -0.00533 0.01920 -0.00371
Se7 -0.00639 -0.06426 -0.00468
Se8 -0.00119 0.00354 -0.00528
Pb1 -0.00276 -0.00024 -0.00669
Pb2 0.00373 0.00014 -0.00900

Ca2 moved by 0.01500 0.00006 0.00001
O1 0.01259 0.00610 0.00415
O2 -0.00554 0.00308 -0.00459
O3 -0.00077 0.00085 0.00167
O4 0.00494 -0.00030 0.00627
O5 0.01345 -0.00215 -0.02568
O6 -0.00244 -0.01094 -0.00061
O7 0.00806 0.01149 0.00487
O8 -0.00565 0.00321 -0.00771
O9 -0.00203 -0.00176 0.00607
O10 0.03388 -0.04670 0.04920
O11 0.00162 -0.00146 -0.00338
O12 -0.03719 -0.01624 -0.02210
O13 0.00371 0.01097 -0.00026
O14 -0.00673 0.00106 -0.00490
O15 -0.00677 0.00047 0.00504
O16 -0.00228 -0.00201 0.00059
O17 0.00124 -0.00309 -0.00376
O18 0.00811 0.01147 0.00467
O19 0.02105 0.01246 0.01740
O20 0.00752 0.03421 -0.02496
O21 -0.00340 0.00444 0.01175
O22 0.00470 -0.00307 0.00705
O23 -0.00169 -0.00021 0.00100
O24 -0.00832 -0.01026 -0.00340
F1 -0.00096 0.00033 0.00230
F2 0.02671 -0.00525 -0.02396
F3 0.02515 -0.00853 -0.02031
F4 0.00026 -0.00008 -0.00162
K1 -0.00001 -0.00016 0.00001
K2 0.00233 -0.00570 0.00051
K3 -0.00373 0.00167 0.00370
K4 -0.00092 -0.00110 -0.00010
K5 0.00249 -0.00262 -0.00168
K6 0.00096 0.00164 0.00090
K7 0.02614 0.00196 -0.00110
K8 0.00008 -0.00862 -0.00733
K9 -0.00034 -0.00175 0.00096
K10 -0.00348 -0.00028 0.00043
K11 0.00020 0.00051 0.00158
K12 0.00333 0.00269 -0.00233
Ca1 0.00031 0.00105 0.00050
Ca2 -0.15747 0.01363 0.00779
Se1 -0.00500 0.01187 -0.00360
Se2 0.01071 0.00533 0.00033
Se3 0.01270 0.05049 0.01489
Se4 0.00111 -0.01483 -0.00184
Se5 0.00264 -0.01186 0.00658
Se6 0.00095 0.01192 0.00221
Se7 0.00282 -0.07468 0.01696
Se8 0.00953 0.01171 0.00422
Pb1 -0.00049 0.00929 -0.00804
Pb2 0.00590 0.00967 -0.01032

Ca2 moved by -0.01500 -0.00006 -0.00001
O1 -0.00686 -0.01046 -0.00405
O2 0.00156 0.00256 -0.00100
O3 -0.00141 0.00097 0.00247
O4 0.00484 -0.00002 0.00398
O5 0.00468 -0.00453 -0.01177
O6 -0.00324 -0.01094 0.00001
O7 0.00908 0.01004 0.00356
O8 -0.00580 0.00298 -0.00774
O9 -0.00079 0.00286 0.00293
O10 -0.00649 -0.03036 0.02528
O11 0.00098 -0.00134 -0.00259
O12 -0.01994 -0.01200 -0.01515
O13 0.00292 0.01097 0.00037
O14 -0.00682 0.00136 -0.00718
O15 0.00241 0.00057 -0.00177
O16 0.00483 -0.00257 0.00416
O17 0.00243 0.00154 -0.00689
O18 -0.01129 -0.00516 -0.00356
O19 0.03824 0.01651 0.02448
O20 -0.03351 0.05037 -0.04942
O21 -0.01237 0.00195 0.02564
O22 0.00454 -0.00330 0.00701
O23 0.00746 -0.00010 -0.00586
O24 -0.00733 -0.01172 -0.00474
F1 -0.00030 0.00031 0.00258
F2 -0.02416 0.00855 0.01947
F3 -0.02637 0.00518 0.02364
F4 0.00091 -0.00011 -0.00136
K1 -0.00019 -0.00015 0.00001
K2 -0.00015 0.00882 0.00680
K3 0.00310 0.00009 -0.00059
K4 -0.00042 -0.00003 -0.00174
K5 -0.00352 -0.00240 0.00220
K6 0.00020 0.00132 -0.00095
K7 -0.02558 -0.00110 -0.00043
K8 -0.00243 0.00597 -0.00100
K9 -0.00108 -0.00206 -0.00090
K10 0.00342 -0.00186 -0.00378
K11 0.00070 0.00160 -0.00007
K12 -0.00278 0.00290 0.00158
Ca1 0.00069 0.00070 -0.00073
Ca2 0.15501 -0.01393 -0.00802
Se1 -0.00202 0.01135 -0.00409
Se2 -0.01070 -0.01315 -0.00330
Se3 -0.00679 0.06992 -0.01831
Se4 -0.00036 -0.01261 -0.00034
Se5 0.00561 -0.01238 0.00607
Se6 -0.00049 0.01415 0.00370
Se7 -0.01630 -0.05479 -0.01623
Se8 -0.01186 -0.00683 0.00068
Pb1 -0.00437 -0.01006 0.00965
Pb2 0.00210 -0.00964 0.00734

Ca2 moved by 0.00395 0.01447 0.00005
O1 0.01363 0.02113 0.00971
O2 -0.00926 0.00293 -0.00978
O3 -0.00144 0.00081 0.00317
O4 0.00568 0.00066 0.00884
O5 0.00825 -0.00448 -0.01490
O6 -0.00232 -0.00992 -0.00019
O7 0.00776 0.00997 0.00357
O8 -0.00571 0.00286 -0.00743
O9 -0.00209 -0.00453 0.00534
O10 0.00524 -0.02907 0.03060
O11 0.00095 -0.00149 -0.00188
O12 -0.02702 -0.01401 -0.01611
O13 0.00384 0.01198 0.00018
O14 -0.00599 0.00204 -0.00230
O15 -0.00909 -0.00429 0.00711
O16 -0.00587 -0.00226 -0.00450
O17 0.00114 -0.00584 -0.00444
O18 0.00780 0.02397 0.00926
O19 0.03101 0.01453 0.02339
O20 -0.02039 0.05048 -0.04273
O21 -0.00867 0.00205 0.02235
O22 0.00464 -0.00341 0.00733
O23 -0.00383 -0.00501 0.00299
O24 -0.00864 -0.01179 -0.00471
F1 -0.00072 0.00070 0.00204
F2 0.00586 0.00764 -0.00561
F3 0.00276 0.00454 0.00018
F4 0.00049 0.00028 -0.00188
K1 0.00004 -0.00050 0.00003
K2 -0.00368 0.00847 0.00755
K3 -0.00076 -0.00196 0.00584
K4 -0.00064 0.00051 -0.00035
K5 0.00008 -0.00455 0.00069
K6 0.00058 0.00140 -0.00077
K7 0.00662 -0.00647 -0.00056
K8 -0.00585 0.00562 -0.00029
K9 -0.00070 -0.00197 -0.00071
K10 -0.00049 -0.00387 0.00255
K11 0.00047 0.00211 0.00133
K12 0.00085 0.00077 0.00009
Ca1 0.00007 0.00042 0.00001
Ca2 -0.02858 -0.13384 -0.00291
Se1 -0.00458 0.01130 -0.00605
Se2 0.02398 0.01873 0.00503
Se3 -0.00148 0.07006 -0.01113
Se4 0.00165 -0.01300 -0.00217
Se5 0.00304 -0.01237 0.00410
Se6 0.00153 0.01375 0.00186
Se7 -0.01097 -0.05504 -0.00870
Se8 0.02225 0.02466 0.00870
Pb1 0.00105 0.00748 -0.01068
Pb2 0.00751 0.00777 -0.01302

Ca2 moved by -0.00395 -0.01447 -0.00005
O1 -0.00640 -0.02289 -0.00854
O2 0.00514 0.00275 0.00411
O3 -0.00074 0.00102 0.00097
O4 0.00409 -0.00100 0.00136
O5 0.00986 -0.00223 -0.02248
O6 -0.00337 -0.01197 -0.00041
O7 0.00940 0.01158 0.00485
O8 -0.00575 0.00333 -0.00803
O9 -0.00070 0.00563 0.00361
O10 0.02142 -0.04704 0.04300
O11 0.00165 -0.00130 -0.00409
O12 -0.03004 -0.01426 -0.02111
O13 0.00279 0.00997 -0.00007
O14 -0.00756 0.00040 -0.00974
O15 0.00458 0.00535 -0.00377
O16 0.00856 -0.00237 0.00933
O17 0.00250 0.00428 -0.00615
O18 -0.01249 -0.02026 -0.00923
O19 0.02820 0.01447 0.01846
O20 -0.00483 0.03314 -0.03075
O21 -0.00707 0.00437 0.01496
O22 0.00460 -0.00296 0.00674
O23 0.00975 0.00468 -0.00792
O24 -0.00701 -0.01022 -0.00343
F1 -0.00053 -0.00006 0.00284
F2 -0.00200 -0.00460 -0.00083
F3 -0.00532 -0.00764 0.00512
F4 0.00068 -0.00048 -0.00111
K1 -0.00024 0.00019 -0.00001
K2 0.00574 -0.00538 -0.00021
K3 0.00014 0.00368 -0.00272
K4 -0.00070 -0.00163 -0.00149
K5 -0.00109 -0.00049 -0.00023
K6 0.00058 0.00155 0.00071
K7 -0.00606 0.00733 -0.00097
K8 0.00364 -0.00824 -0.00806
K9 -0.00072 -0.00184 0.00078
K10 0.00043 0.00179 -0.00591
K11 0.00042 0.00000 0.00018
K12 -0.00033 0.00485 -0.00079
Ca1 0.00092 0.00133 -0.00024
Ca2 0.02610 0.13356 0.00263
Se1 -0.00242 0.01191 -0.00162
Se2 -0.02347 -0.02608 -0.00781
Se3 0.00728 0.05060 0.00749
Se4 -0.00093 -0.01444 0.00002
Se5 0.00519 -0.01186 0.00855
Se6 -0.00104 0.01233 0.00402
Se7 -0.00239 -0.07468 0.00965
Se8 -0.02508 -0.02026 -0.00399
Pb1 -0.00600 -0.00815 0.01241
Pb2 0.00058 -0.00784 0.00992

Ca2 moved by 0.00250 0.00286 0.01451
O1 0.00847 0.00969 0.01349
O2 -0.00345 -0.00004 -0.00166
O3 0.00122 0.00062 -0.00269
O4 0.00289 0.00086 0.00027
O5 0.01085 -0.00172 -0.02326
O6 -0.00287 -0.01079 -0.00375
O7 0.00874 0.00921 0.00136
O8 -0.00777 0.00459 -0.01244
O9 0.00049 0.00138 0.00004
O10 0.02817 -0.04571 0.05580
O11 0.00362 -0.00168 -0.00774
O12 -0.03184 -0.01422 -0.02058
O13 0.00327 0.01108 -0.00338
O14 -0.00878 0.00228 -0.01091
O15 -0.00956 0.00029 0.01501
O16 -0.00012 -0.00514 0.00351
O17 0.00372 0.00006 -0.00977
O18 0.00376 0.01476 0.01407
O19 0.02634 0.01441 0.01887
O20 0.00200 0.03480 -0.01769
O21 -0.00601 0.00482 0.01408
O22 0.00257 -0.00168 0.00231
O23 -0.00443 -0.00042 0.01100
O24 -0.00766 -0.01256 -0.00693
F1 -0.00048 0.00005 -0.00142
F2 -0.01748 0.00951 0.02987
F3 -0.01901 0.00615 0.03404
F4 0.00075 -0.00037 -0.00534
K1 -0.00035 0.00003 0.00302
K2 -0.00207 0.00775 0.00019
K3 0.00227 0.00380 0.01405
K4 -0.00052 -0.00056 0.00156
K5 -0.00202 -0.00199 0.00379
K6 0.00057 0.00127 0.00319
K7 0.00349 -0.00045 -0.01097
K8 -0.00428 0.00487 -0.00760
K9 -0.00073 -0.00211 0.00326
K10 0.00243 0.00179 0.01063
K11 0.00060 0.00106 0.00325
K12 -0.00120 0.00333 0.00316
Ca1 0.00106 0.00042 0.00713
Ca2 -0.01677 -0.02922 -0.15652
Se1 -0.00375 0.01120 0.00334
Se2 0.01437 0.00827 -0.00753
Se3 0.01008 0.05269 0.00729
Se4 0.00059 -0.01328 0.00545
Se5 0.00390 -0.01252 0.01352
Se6 0.00046 0.01345 0.00951
Se7 0.00035 -0.07247 0.00959
Se8 0.01302 0.01458 -0.00363
Pb1 -0.00774 -0.01137 0.00021
Pb2 -0.00116 -0.01084 -0.00202

Ca2 moved by -0.00250 -0.00286 -0.01451
O1 -0.00246 -0.01372 -0.01344
O2 -0.00057 0.00568 -0.00391
O3 -0.00340 0.00120 0.00682
O4 0.00690 -0.00117 0.01000
O5 0.00726 -0.00494 -0.01413
O6 -0.00280 -0.01107 0.00314
O7 0.00841 0.01231 0.00706
O8 -0.00368 0.00158 -0.00302
O9 -0.00331 -0.00030 0.00897
O10 -0.00100 -0.03104 0.01807
O11 -0.00102 -0.00111 0.00178
O12 -0.02528 -0.01403 -0.01663
O13 0.00335 0.01084 0.00350
O14 -0.00478 0.00013 -0.00119
O15 0.00515 0.00079 -0.01172
O16 0.00272 0.00055 0.00123
O17 -0.00005 -0.00159 -0.00088
O18 -0.00722 -0.00878 -0.01291
O19 0.03294 0.01457 0.02297
O20 -0.02778 0.04948 -0.05609
O21 -0.00973 0.00154 0.02324
O22 0.00667 -0.00468 0.01174
O23 0.01024 0.00007 -0.01587
O24 -0.00799 -0.00941 -0.00121
F1 -0.00079 0.00059 0.00629
F2 0.01953 -0.00627 -0.03459
F3 0.01826 -0.00943 -0.03045
F4 0.00044 0.00017 0.00237
K1 0.00016 -0.00034 -0.00301
K2 0.00419 -0.00464 0.00706
K3 -0.00282 -0.00198 -0.01069
K4 -0.00082 -0.00057 -0.00341
K5 0.00097 -0.00304 -0.00329
K6 0.00060 0.00168 -0.00325
K7 -0.00293 0.00132 0.00943
K8 0.00200 -0.00751 -0.00066
K9 -0.00070 -0.00170 -0.00319
K10 -0.00255 -0.00398 -0.01424
K11 0.00029 0.00105 -0.00173
K12 0.00175 0.00228 -0.00389
Ca1 -0.00006 0.00133 -0.00736
Ca2 0.01434 0.02890 0.15625
Se1 -0.00328 0.01200 -0.01103
Se2 -0.01421 -0.01603 0.00451
Se3 -0.00418 0.06780 -0.01091
Se4 0.00015 -0.01414 -0.00765
Se5 0.00436 -0.01169 -0.00086
Se6 0.00001 0.01261 -0.00358
Se7 -0.01382 -0.05707 -0.00865
Se8 -0.01550 -0.00977 0.00858
Pb1 0.00281 0.01061 0.00132
Pb2 0.00923 0.01086 -0.00087

Se1 moved by 0.01500 0.00006 0.00001
O1 0.00263 -0.00375 0.00018
O2 -0.00178 0.00200 -0.00141
O3 -0.00443 0.00181 0.00100
O4 0.18653 -0.04446 0.13988
O5 0.00707 -0.00126 -0.01107
O6 0.08237 0.08725 -0.00437
O7 0.00887 0.00475 0.00544
O8 -0.00105 -0.00349 -0.00537
O9 -0.00264 -0.00456 0.00721
O10 0.01373 -0.03933 0.03891
O11 0.23855 -0.04584 -0.17168
O12 -0.03300 -0.01495 -0.01946
O13 0.00186 0.00976 -0.00135
O14 -0.00978 0.00173 -0.00935
O15 -0.00188 -0.00006 0.00113
O16 0.00091 -0.00155 0.00126
O17 0.00223 -0.00019 -0.00706
O18 -0.00119 0.00366 -0.00162
O19 0.02897 0.01424 0.02085
O20 -0.01251 0.04180 -0.03681
O21 -0.00710 0.00262 0.01929
O22 -0.00340 0.00036 0.00002
O23 0.00043 -0.00132 -0.00629
O24 -0.01107 -0.01134 -0.00455
F1 -0.00644 0.00034 0.00386
F2 0.00266 0.00311 -0.00369
F3 -0.00104 -0.00143 0.00215
F4 0.00204 -0.00262 -0.00563
K1 -0.00153 -0.00621 -0.00077
K2 0.00136 0.00166 0.00341
K3 -0.00024 0.00391 -0.00536
K4 0.00046 -0.00414 -0.00401
K5 0.00161 -0.00679 0.00166
K6 0.02453 -0.00058 0.00010
K7 0.00082 0.00020 -0.00063
K8 -0.00106 -0.00141 -0.00398
K9 0.00037 0.00318 -0.00247
K10 -0.00022 -0.00105 -0.00050
K11 -0.00329 -0.00046 0.00357
K12 0.00047 0.00266 0.00025
Ca1 0.01309 0.01670 0.00979
Ca2 -0.00272 -0.00087 0.00002
Se1 -0.53702 -0.00482 0.01820
Se2 -0.00074 -0.00216 -0.00223
Se3 0.00955 0.06337 -0.00550
Se4 0.00083 -0.00107 -0.00517
Se5 0.00881 -0.01610 0.01166
Se6 0.00776 0.01060 0.00573
Se7 -0.00614 -0.06461 0.00007
Se8 -0.00180 0.00290 0.00549
Pb1 -0.00038 0.00740 0.01862
Pb2 0.00392 0.00035 0.00062

Se1 moved by -0.01500 -0.00006 -0.00001
O1 0.00293 -0.00122 -0.00031
O2 -0.00224 0.00369 -0.00420
O3 0.00230 0.00006 0.00309
O4 -0.18311 0.04554 -0.14065
O5 0.01105 -0.00543 -0.02629
O6 -0.08774 -0.10476 0.00384
O7 0.00822 0.01683 0.00296
O8 -0.01052 0.00963 -0.01013
O9 -0.00020 0.00567 0.00176
O10 0.01265 -0.03669 0.03451
O11 -0.24666 0.04497 0.18037
O12 -0.02418 -0.01330 -0.01777
O13 0.00481 0.01225 0.00148
O14 -0.00376 0.00070 -0.00273
O15 -0.00254 0.00115 0.00218
O16 0.00169 -0.00309 0.00352
O17 0.00144 -0.00135 -0.00359
O18 -0.00182 0.00324 0.00294
O19 0.03034 0.01474 0.02103
O20 -0.01244 0.04172 -0.03647
O21 -0.00867 0.00378 0.01808
O22 0.01264 -0.00675 0.01395
O23 0.00538 0.00097 0.00139
O24 -0.00459 -0.01065 -0.00359
F1 0.00525 0.00022 0.00101
F2 0.00098 -0.00006 -0.00253
F3 -0.00131 -0.00167 0.00291
F4 -0.00087 0.00245 0.00271
K1 0.00141 0.00599 0.00079
K2 0.00078 0.00143 0.00390
K3 -0.00040 -0.00212 0.00855
K4 -0.00186 0.00300 0.00217
K5 -0.00262 0.00184 -0.00123
K6 -0.02349 0.00351 -0.00021
K7 -0.00026 0.00067 -0.00091
K8 -0.00123 -0.00122 -0.00433
K9 -0.00175 -0.00704 0.00253
K10 0.00013 -0.00109 -0.00290
K11 0.00419 0.00258 -0.00212
K12 0.00007 0.00294 -0.00098
Ca1 -0.01228 -0.01492 -0.01010
Ca2 0.00025 0.00057 -0.00029
Se1 0.54691 0.02031 -0.02943
Se2 0.00088 -0.00575 -0.00076
Se3 -0.00370 0.05724 0.00187
Se4 0.00010 -0.02646 0.00310
Se5 -0.00064 -0.00818 0.00102
Se6 -0.00724 0.01544 0.00025
Se7 -0.00724 -0.06502 0.00079
Se8 -0.00067 0.00208 -0.00056
Pb1 -0.00453 -0.00814 -0.01702
Pb2 0.00413 -0.00035 -0.00358

Se1 moved by 0.00395 0.01447 0.00005
O1 0.00240 -0.00354 0.00066
O2 -0.00235 0.00158 -0.00216
O3 -0.00034 -0.00207 0.00372
O4 0.02197 0.04804 0.01340
O5 0.01119 -0.00019 -0.02017
O6 0.10827 0.39327 -0.00462
O7 0.00782 0.00184 0.00450
O8 -0.00664 -0.00686 -0.00753
O9 -0.00320 -0.00258 0.00472
O10 0.01282 -0.03632 0.03585
O11 0.02632 0.05771 -0.02072
O12 -0.02966 -0.01397 -0.01922
O13 0.00102 0.00210 -0.00178
O14 -0.00524 -0.00062 -0.00420
O15 -0.00218 0.00024 0.00178
O16 0.00099 -0.00181 0.00126
O17 0.00201 0.00058 -0.00713
O18 -0.00144 0.00359 -0.00010
O19 0.02954 0.01440 0.02109
O20 -0.01241 0.04154 -0.03650
O21 -0.00793 0.00332 0.01955
O22 -0.00442 0.00288 -0.00060
O23 0.00255 -0.00058 -0.00437
O24 -0.01024 -0.01060 -0.00426
F1 -0.00768 -0.00294 0.00473
F2 0.00276 0.00275 -0.00257
F3 -0.00111 -0.00153 0.00222
F4 0.00127 -0.00484 -0.00739
K1 -0.00802 0.00689 0.00484
K2 0.00099 0.00206 0.00345
K3 0.00208 0.00563 -0.00836
K4 -0.00306 0.00637 0.00069
K5 -0.00310 -0.00290 -0.00414
K6 0.00924 -0.00567 0.00002
K7 0.00036 0.00024 -0.00067
K8 -0.00111 -0.00135 -0.00379
K9 0.00221 0.00366 -0.00490
K10 0.00039 -0.00060 -0.00079
K11 -0.00140 -0.00268 0.00597
K12 -0.00021 0.00342 0.00060
Ca1 0.01737 0.02654 0.01280
Ca2 -0.00137 -0.00074 -0.00044
Se1 -0.16505 -0.52709 0.00385
Se2 0.00017 -0.00245 -0.00205
Se3 0.00348 0.05983 -0.00081
Se4 0.00748 -0.00212 0.00188
Se5 0.00165 -0.00394 0.00219
Se6 0.00668 0.00971 0.00536
Se7 -0.00639 -0.06462 0.00015
Se8 -0.00145 0.00230 0.00420
Pb1 -0.00089 0.00287 0.01183
Pb2 0.00382 -0.00083 -0.00199

Se1 moved by -0.00395 -0.01447 -0.00005
O1 0.00315 -0.00145 -0.00076
O2 -0.00168 0.00408 -0.00341
O3 -0.00184 0.00385 0.00039
O4 -0.01097 -0.04780 -0.00225
O5 0.00696 -0.00649 -0.01725
O6 -0.09924 -0.37917 0.00391
O7 0.00935 0.01957 0.00400
O8 -0.00480 0.01288 -0.00785
O9 0.00031 0.00357 0.00443
O10 0.01352 -0.03962 0.03753
O11 -0.02247 -0.05970 0.01376
O12 -0.02756 -0.01431 -0.01807
O13 0.00556 0.01977 0.00185
O14 -0.00834 0.00303 -0.00792
O15 -0.00225 0.00083 0.00155
O16 0.00161 -0.00282 0.00349
O17 0.00163 -0.00210 -0.00350
O18 -0.00157 0.00332 0.00140
O19 0.02977 0.01457 0.02079
O20 -0.01254 0.04198 -0.03679
O21 -0.00784 0.00306 0.01781
O22 0.01351 -0.00912 0.01453
O23 0.00326 0.00020 -0.00060
O24 -0.00544 -0.01135 -0.00387
F1 0.00634 0.00359 0.00017
F2 0.00090 0.00033 -0.00362
F3 -0.00123 -0.00156 0.00283
F4 -0.00011 0.00460 0.00430
K1 0.00762 -0.00710 -0.00471
K2 0.00114 0.00105 0.00383
K3 -0.00261 -0.00383 0.01131
K4 0.00176 -0.00753 -0.00259
K5 0.00202 -0.00220 0.00457
K6 -0.00798 0.00859 -0.00007
K7 0.00021 0.00061 -0.00086
K8 -0.00119 -0.00128 -0.00451
K9 -0.00365 -0.00741 0.00501
K10 -0.00047 -0.00156 -0.00258
K11 0.00227 0.00471 -0.00444
K12 0.00074 0.00217 -0.00130
Ca1 -0.01593 -0.02442 -0.01275
Ca2 -0.00109 0.00040 0.00017
Se1 0.14075 0.51263 -0.01145
Se2 -0.00002 -0.00542 -0.00099
Se3 0.00236 0.06071 -0.00275
Se4 -0.00677 -0.02518 -0.00427
Se5 0.00662 -0.02021 0.01048
Se6 -0.00607 0.01628 0.00052
Se7 -0.00700 -0.06500 0.00071
Se8 -0.00102 0.00268 0.00078
Pb1 -0.00398 -0.00337 -0.01000
Pb2 0.00423 0.00085 -0.00096

Se1 moved by 0.00250 0.00286 0.01451
O1 0.00245 -0.00384 -0.00289
O2 -0.00299 0.00356 -0.00469
O3 -0.00320 0.00208 0.00674
O4 0.17554 -0.03814 0.23237
O5 0.01373 -0.00517 -0.01923
O6 0.02415 0.07434 0.05181
O7 0.00817 0.00624 0.00764
O8 -0.00030 -0.00281 0.00274
O9 -0.00662 -0.00715 0.01009
O10 0.01164 -0.03408 0.03187
O11 -0.14750 0.04175 0.19999
O12 -0.03244 -0.01489 -0.02161
O13 0.00272 0.01084 0.00039
O14 -0.00671 0.00167 -0.00933
O15 -0.00055 -0.00115 -0.00461
O16 -0.00106 -0.00030 -0.00541
O17 0.00554 0.00021 -0.01371
O18 -0.00199 0.00257 -0.00534
O19 0.02933 0.01422 0.01756
O20 -0.01369 0.04543 -0.04208
O21 -0.00674 0.00387 0.01232
O22 0.00119 -0.00305 0.00402
O23 0.00262 -0.00290 -0.01409
O24 -0.00627 -0.01262 -0.00836
F1 -0.00397 -0.00033 0.00861
F2 0.00259 0.00432 -0.00736
F3 -0.00061 -0.00067 -0.00106
F4 -0.00052 -0.00272 -0.00263
K1 -0.00414 0.00761 -0.00420
K2 0.00126 0.00190 0.00552
K3 -0.00377 -0.00329 -0.00041
K4 -0.00258 0.00277 -0.00490
K5 0.00355 -0.00941 -0.00014
K6 0.00503 -0.00051 -0.01129
K7 0.00034 -0.00053 0.00241
K8 -0.00100 -0.00101 -0.00040
K9 -0.00328 -0.00794 0.00208
K10 0.00000 -0.00067 0.00131
K11 0.00373 0.00396 0.01642
K12 0.00002 0.00343 0.00290
Ca1 0.00778 0.01341 -0.00297
Ca2 -0.00118 -0.00265 0.00740
Se1 -0.05825 -0.09045 -0.52734
Se2 -0.00126 -0.00217 0.00371
Se3 0.00291 0.05912 0.00591
Se4 0.00301 0.00019 -0.01573
Se5 0.00930 -0.01660 0.00847
Se6 -0.00539 0.01280 0.01455
Se7 -0.00780 -0.06632 0.00881
Se8 -0.00166 0.00229 0.01462
Pb1 0.00469 0.01460 0.04203
Pb2 0.00416 -0.00187 0.00752

Se1 moved by -0.00250 -0.00286 -0.01451
O1 0.00311 -0.00112 0.00278
O2 -0.00103 0.00213 -0.00091
O3 0.00099 -0.00023 -0.00266
O4 -0.18279 0.04026 -0.24154
O5 0.00440 -0.00153 -0.01827
O6 -0.03014 -0.09589 -0.05366
O7 0.00896 0.01534 0.00074
O8 -0.01118 0.00905 -0.01824
O9 0.00385 0.00829 -0.00116
O10 0.01472 -0.04192 0.04152
O11 0.13872 -0.04417 -0.19784
O12 -0.02471 -0.01337 -0.01565
O13 0.00391 0.01109 -0.00027
O14 -0.00678 0.00073 -0.00269
O15 -0.00387 0.00224 0.00794
O16 0.00366 -0.00435 0.01018
O17 -0.00192 -0.00174 0.00313
O18 -0.00103 0.00434 0.00668
O19 0.03000 0.01476 0.02434
O20 -0.01125 0.03807 -0.03119
O21 -0.00903 0.00255 0.02505
O22 0.00806 -0.00333 0.01010
O23 0.00320 0.00256 0.00925
O24 -0.00933 -0.00934 0.00022
F1 0.00278 0.00099 -0.00378
F2 0.00105 -0.00129 0.00117
F3 -0.00174 -0.00243 0.00614
F4 0.00167 0.00250 -0.00031
K1 0.00395 -0.00791 0.00416
K2 0.00088 0.00120 0.00179
K3 0.00321 0.00510 0.00363
K4 0.00125 -0.00395 0.00307
K5 -0.00461 0.00444 0.00065
K6 -0.00397 0.00351 0.01130
K7 0.00022 0.00140 -0.00395
K8 -0.00130 -0.00162 -0.00793
K9 0.00183 0.00411 -0.00203
K10 -0.00008 -0.00147 -0.00473
K11 -0.00277 -0.00181 -0.01470
K12 0.00051 0.00218 -0.00364
Ca1 -0.00684 -0.01173 0.00259
Ca2 -0.00127 0.00236 -0.00770
Se1 0.08005 0.11060 0.53258
Se2 0.00142 -0.00575 -0.00672
Se3 0.00295 0.06146 -0.00958
Se4 -0.00227 -0.02768 0.01370
Se5 -0.00107 -0.00768 0.00430
Se6 0.00586 0.01320 -0.00873
Se7 -0.00560 -0.06331 -0.00796
Se8 -0.00078 0.00268 -0.00973
Pb1 -0.00977 -0.01547 -0.04091
Pb2 0.00389 0.00187 -0.01053

Se2 moved by 0.01500 0.00006 0.00001
O1 0.18257 0.14611 0.04275
O2 0.16148 -0.11660 0.12573
O3 -0.00168 0.00076 0.00214
O4 0.00515 0.00076 0.00716
O5 0.00971 -0.00534 -0.01848
O6 -0.00269 -0.01104 0.00038
O7 0.00477 0.00845 0.00338
O8 -0.00448 0.00176 -0.00598
O9 -0.00308 0.00250 0.01066
O10 0.01715 -0.04610 0.03948
O11 0.00106 -0.00143 -0.00229
O12 -0.03021 -0.01418 -0.01897
O13 0.00350 0.01111 -0.00007
O14 -0.00741 0.00149 -0.00474
O15 0.17763 -0.03710 -0.14762
O16 -0.00121 -0.00005 0.00084
O17 0.00266 0.00037 -0.00477
O18 -0.00166 0.00183 -0.00064
O19 0.02935 0.01547 0.02234
O20 -0.01939 0.04503 -0.04094
O21 -0.00539 0.00378 0.01913
O22 0.00477 -0.00339 0.00729
O23 0.00030 0.00167 -0.00347
O24 -0.00782 -0.01120 -0.00381
F1 0.00013 0.00135 0.00068
F2 -0.00497 0.00055 -0.00114
F3 0.00069 -0.00316 -0.00185
F4 0.00064 -0.00008 -0.00160
K1 0.00033 -0.00024 0.00014
K2 0.02994 -0.00052 0.00356
K3 -0.00235 0.00414 -0.00561
K4 -0.00177 0.00151 0.00241
K5 0.00378 -0.00761 0.00361
K6 0.00070 0.00114 -0.00015
K7 -0.00077 -0.00651 -0.00278
K8 0.00025 0.00419 -0.00634
K9 -0.00064 -0.00199 -0.00038
K10 -0.00020 -0.00117 -0.00098
K11 0.00043 0.00136 0.00087
K12 0.00037 0.00250 -0.00019
Ca1 -0.00064 0.00108 0.00000
Ca2 0.00945 0.02158 0.00855
Se1 -0.00430 0.01193 -0.00513
Se2 -0.54935 0.00493 -0.02115
Se3 0.00223 0.06625 -0.00204
Se4 0.00508 -0.00972 -0.00670
Se5 0.00357 -0.01217 0.00597
Se6 0.00060 0.01336 0.00210
Se7 -0.00037 -0.06916 0.00132
Se8 0.00083 -0.00341 0.00559
Pb1 0.00091 -0.00798 -0.00367
Pb2 -0.00967 -0.00687 -0.00454

Se2 moved by -0.01500 -0.00006 -0.00001
O1 -0.18800 -0.16439 -0.04727
O2 -0.16216 0.11622 -0.12351
O3 -0.00048 0.00107 0.00198
O4 0.00461 -0.00109 0.00304
O5 0.00843 -0.00133 -0.01895
O6 -0.00300 -0.01084 -0.00099
O7 0.01239 0.01310 0.00502
O8 -0.00700 0.00444 -0.00951
O9 0.00024 -0.00145 -0.00171
O10 0.00920 -0.02989 0.03392
O11 0.00154 -0.00137 -0.00369
O12 -0.02681 -0.01400 -0.01823
O13 0.00312 0.01083 0.00018
O14 -0.00614 0.00092 -0.00738
O15 -0.17608 0.03673 0.13969
O16 0.00381 -0.00460 0.00394
O17 0.00101 -0.00189 -0.00589
O18 -0.00140 0.00503 0.00197
O19 0.03002 0.01349 0.01951
O20 -0.00558 0.03848 -0.03228
O21 -0.01040 0.00262 0.01824
O22 0.00446 -0.00297 0.00675
O23 0.00546 -0.00205 -0.00140
O24 -0.00782 -0.01078 -0.00433
F1 -0.00139 -0.00072 0.00421
F2 0.00858 0.00252 -0.00504
F3 -0.00304 0.00004 0.00689
F4 0.00053 -0.00011 -0.00138
K1 -0.00053 -0.00007 -0.00012
K2 -0.02762 0.00361 0.00379
K3 0.00179 -0.00241 0.00880
K4 0.00043 -0.00264 -0.00429
K5 -0.00483 0.00255 -0.00307
K6 0.00045 0.00182 0.00009
K7 0.00128 0.00731 0.00122
K8 -0.00257 -0.00680 -0.00197
K9 -0.00079 -0.00182 0.00045
K10 0.00013 -0.00097 -0.00242
K11 0.00047 0.00075 0.00064
K12 0.00017 0.00311 -0.00053
Ca1 0.00165 0.00066 -0.00022
Ca2 -0.01186 -0.02191 -0.00886
Se1 -0.00269 0.01128 -0.00253
Se2 0.55101 0.00812 0.02578
Se3 0.00359 0.05424 -0.00154
Se4 -0.00438 -0.01775 0.00464
Se5 0.00468 -0.01206 0.00670
Se6 -0.00015 0.01270 0.00385
Se7 -0.01308 -0.06044 -0.00052
Se8 -0.00326 0.00841 -0.00074
Pb1 -0.00582 0.00733 0.00533
Pb2 0.01779 0.00689 0.00178

Se2 moved by 0.00395 0.01447 0.00005
O1 0.18351 0.26538 0.06328
O2 -0.06564 0.14457 -0.08636
O3 -0.00100 0.00116 0.00226
O4 0.00400 -0.00061 0.00224
O5 0.00854 -0.00592 -0.01980
O6 -0.00362 -0.01249 0.00054
O7 0.01031 0.01333 0.00606
O8 -0.00607 0.00397 -0.00776
O9 0.00236 0.00468 0.00062
O10 0.01464 -0.04867 0.03915
O11 0.00111 -0.00156 -0.00330
O12 -0.02729 -0.01683 -0.01929
O13 0.00323 0.01107 0.00027
O14 -0.00718 0.00104 -0.00632
O15 0.01112 0.06400 0.00323
O16 0.00221 -0.00400 0.00356
O17 0.00220 0.00146 -0.00543
O18 0.00010 -0.00025 0.00207
O19 0.02923 0.01553 0.02335
O20 -0.01871 0.04428 -0.04190
O21 -0.00702 0.00422 0.01876
O22 0.00483 -0.00349 0.00732
O23 0.00438 -0.00033 -0.00219
O24 -0.00744 -0.01098 -0.00373
F1 -0.00017 -0.00004 0.00375
F2 -0.00195 -0.00421 -0.00136
F3 -0.00098 -0.00377 -0.00124
F4 0.00054 -0.00013 -0.00122
K1 -0.00019 -0.00001 -0.00032
K2 0.00959 -0.00407 0.00427
K3 0.00289 0.00688 -0.00801
K4 -0.00029 -0.00234 0.00067
K5 -0.00267 0.00094 -0.00309
K6 0.00045 0.00181 0.00011
K7 -0.00615 0.00720 0.00339
K8 0.00209 0.00376 -0.00868
K9 -0.00072 -0.00200 -0.00018
K10 0.00027 -0.00063 -0.00173
K11 0.00049 0.00103 0.00035
K12 -0.00007 0.00316 -0.00020
Ca1 0.00080 0.00092 -0.00123
Ca2 0.01023 0.02539 0.00868
Se1 -0.00200 0.01270 -0.00286
Se2 -0.13504 -0.51196 0.01400
Se3 0.00351 0.06927 -0.00269
Se4 -0.00108 -0.01685 -0.00064
Se5 0.00437 -0.01244 0.00606
Se6 -0.00027 0.01332 0.00273
Se7 -0.00039 -0.06978 0.00156
Se8 -0.00637 0.00429 -0.00184
Pb1 -0.01080 0.01407 0.01030
Pb2 -0.00395 -0.00612 0.00283

Se2 moved by -0.00395 -0.01447 -0.00005
O1 -0.19772 -0.28811 -0.07020
O2 0.06376 -0.13950 0.08297
O3 -0.00118 0.00067 0.00186
O4 0.00577 0.00030 0.00800
O5 0.00963 -0.00077 -0.01771
O6 -0.00206 -0.00938 -0.00117
O7 0.00684 0.00817 0.00235
O8 -0.00537 0.00220 -0.00767
O9 -0.00523 -0.00355 0.00842
O10 0.01168 -0.02716 0.03418
O11 0.00149 -0.00124 -0.00268
O12 -0.02993 -0.01144 -0.01800
O13 0.00339 0.01086 -0.00016
O14 -0.00636 0.00137 -0.00579
O15 -0.01647 -0.06325 0.00075
O16 0.00039 -0.00061 0.00123
O17 0.00146 -0.00300 -0.00521
O18 -0.00304 0.00725 -0.00070
O19 0.03010 0.01341 0.01847
O20 -0.00616 0.03913 -0.03132
O21 -0.00875 0.00215 0.01857
O22 0.00441 -0.00287 0.00672
O23 0.00142 0.00003 -0.00271
O24 -0.00821 -0.01100 -0.00440
F1 -0.00110 0.00066 0.00112
F2 0.00566 0.00727 -0.00486
F3 -0.00137 0.00068 0.00639
F4 0.00063 -0.00007 -0.00176
K1 -0.00001 -0.00029 0.00034
K2 -0.00756 0.00722 0.00302
K3 -0.00357 -0.00514 0.01138
K4 -0.00107 0.00119 -0.00254
K5 0.00168 -0.00597 0.00364
K6 0.00071 0.00114 -0.00014
K7 0.00689 -0.00644 -0.00502
K8 -0.00436 -0.00642 0.00031
K9 -0.00070 -0.00181 0.00025
K10 -0.00036 -0.00150 -0.00169
K11 0.00040 0.00107 0.00117
K12 0.00062 0.00246 -0.00053
Ca1 0.00020 0.00085 0.00102
Ca2 -0.01303 -0.02598 -0.00918
Se1 -0.00503 0.01051 -0.00479
Se2 0.15404 0.52290 -0.01332
Se3 0.00237 0.05132 -0.00072
Se4 0.00181 -0.01053 -0.00151
Se5 0.00388 -0.01179 0.00660
Se6 0.00073 0.01273 0.00320
Se7 -0.01312 -0.05974 -0.00064
Se8 0.00387 0.00055 0.00675
Pb1 0.00579 -0.01483 -0.00861
Pb2 0.01213 0.00625 -0.00564

Se2 moved by 0.00250 0.00286 0.01451
O1 0.10584 0.12947 0.08949
O2 0.13587 -0.11933 0.20792
O3 0.00131 -0.00006 -0.00576
O4 0.00278 0.00071 0.00263
O5 0.00735 -0.00564 -0.01635
O6 -0.00276 -0.01030 -0.00277
O7 0.00587 0.01001 0.00131
O8 -0.00772 0.00480 -0.01330
O9 0.00341 -0.00411 0.00409
O10 0.01644 -0.04516 0.04503
O11 0.00332 -0.00165 -0.00716
O12 -0.02863 -0.01381 -0.01733
O13 0.00209 0.00919 -0.00360
O14 -0.01002 -0.00040 -0.01986
O15 -0.12877 0.05311 0.21785
O16 0.00171 -0.00112 0.00373
O17 0.00488 0.00297 -0.01278
O18 -0.00164 0.00450 0.00560
O19 0.03143 0.01368 0.01918
O20 -0.01208 0.03905 -0.03616
O21 -0.00917 0.00212 0.01436
O22 0.00218 -0.00063 0.00138
O23 0.00244 0.00182 0.00679
O24 -0.00708 -0.01056 -0.00670
F1 0.00016 0.00215 -0.00328
F2 -0.00324 -0.00015 0.00309
F3 -0.00170 -0.00405 0.00270
F4 0.00107 -0.00013 -0.00469
K1 -0.00014 -0.00036 0.00352
K2 0.00824 0.00110 -0.00677
K3 -0.00648 -0.00467 0.00199
K4 0.00103 0.00341 0.01169
K5 0.00490 -0.00980 0.00418
K6 0.00035 0.00112 0.00265
K7 -0.00242 0.00523 -0.00743
K8 -0.00291 -0.00617 -0.00423
K9 -0.00098 -0.00156 0.00358
K10 0.00037 -0.00055 -0.00002
K11 0.00073 0.00038 0.00335
K12 -0.00029 0.00360 0.00168
Ca1 0.00050 -0.00087 0.00776
Ca2 0.00399 0.01339 -0.00483
Se1 -0.00401 0.01151 0.00161
Se2 -0.12235 -0.07601 -0.55006
Se3 0.00442 0.06699 -0.00914
Se4 0.00067 -0.01377 0.00675
Se5 0.00701 -0.01140 0.01770
Se6 -0.00147 0.01176 0.01224
Se7 -0.00997 -0.06251 0.00464
Se8 0.00111 -0.00304 -0.00593
Pb1 -0.00652 0.01089 -0.00382
Pb2 0.00885 0.00475 0.03349

Se2 moved by -0.00250 -0.00286 -0.01451
O1 -0.10501 -0.13960 -0.08918
O2 -0.13005 0.11510 -0.20326
O3 -0.00348 0.00188 0.00988
O4 0.00699 -0.00105 0.00760
O5 0.01077 -0.00106 -0.02103
O6 -0.00293 -0.01159 0.00217
O7 0.01128 0.01156 0.00714
O8 -0.00372 0.00140 -0.00216
O9 -0.00621 0.00517 0.00499
O10 0.00994 -0.03091 0.02840
O11 -0.00072 -0.00116 0.00119
O12 -0.02847 -0.01446 -0.01990
O13 0.00454 0.01276 0.00371
O14 -0.00352 0.00283 0.00785
O15 0.13618 -0.05310 -0.22574
O16 0.00083 -0.00343 0.00098
O17 -0.00122 -0.00456 0.00214
O18 -0.00139 0.00246 -0.00429
O19 0.02781 0.01528 0.02270
O20 -0.01288 0.04448 -0.03719
O21 -0.00655 0.00424 0.02295
O22 0.00705 -0.00574 0.01266
O23 0.00336 -0.00213 -0.01165
O24 -0.00858 -0.01144 -0.00145
F1 -0.00142 -0.00149 0.00816
F2 0.00686 0.00312 -0.00925
F3 -0.00063 0.00100 0.00234
F4 0.00010 -0.00006 0.00169
K1 -0.00005 0.00004 -0.00351
K2 -0.00606 0.00199 0.01404
K3 0.00585 0.00640 0.00111
K4 -0.00232 -0.00452 -0.01338
K5 -0.00591 0.00475 -0.00371
K6 0.00081 0.00184 -0.00271
K7 0.00301 -0.00440 0.00593
K8 0.00062 0.00355 -0.00406
K9 -0.00044 -0.00225 -0.00351
K10 -0.00046 -0.00160 -0.00335
K11 0.00016 0.00174 -0.00182
K12 0.00083 0.00198 -0.00239
Ca1 0.00049 0.00261 -0.00797
Ca2 -0.00649 -0.01368 0.00464
Se1 -0.00300 0.01171 -0.00928
Se2 0.10569 0.08431 0.54770
Se3 0.00141 0.05362 0.00550
Se4 0.00001 -0.01370 -0.00887
Se5 0.00119 -0.01283 -0.00505
Se6 0.00196 0.01432 -0.00633
Se7 -0.00340 -0.06705 -0.00364
Se8 -0.00349 0.00786 0.01089
Pb1 0.00153 -0.01150 0.00535
Pb2 -0.00091 -0.00478 -0.03699

Se3 moved by 0.01500 0.00006 0.00001
O1 0.00289 0.00027 -0.00032
O2 -0.00068 0.00158 -0.00344
O3 -0.00039 0.00085 0.00336
O4 -0.00277 0.00052 0.00103
O5 0.16604 -0.04996 -0.17917
O6 -0.00495 -0.01119 0.00064
O7 0.00912 0.01163 0.00435
O8 -0.00912 0.00588 -0.00936
O9 -0.00587 0.00316 0.00293
O10 0.08891 -0.12023 0.08626
O11 -0.00039 -0.00068 -0.00290
O12 0.20225 0.12348 0.09265
O13 0.00305 0.01069 0.00017
O14 -0.00659 0.00120 -0.00537
O15 -0.00151 0.00073 0.00167
O16 0.00203 -0.00388 0.00449
O17 0.00140 -0.00054 -0.00508
O18 -0.00644 -0.00034 -0.00078
O19 0.02964 0.01458 0.02098
O20 -0.01298 0.04223 -0.03691
O21 -0.00798 0.00335 0.01873
O22 0.00466 -0.00321 0.00687
O23 -0.00256 0.00146 0.00288
O24 -0.00783 -0.01111 -0.00417
F1 0.00063 -0.00131 0.00184
F2 -0.00328 0.00139 -0.00217
F3 -0.00116 -0.00027 -0.00020
F4 0.00062 -0.00006 -0.00149
K1 -0.00018 -0.00007 0.00035
K2 0.00170 -0.00370 0.00171
K3 -0.00032 -0.00525 -0.00028
K4 0.00014 0.00535 -0.00411
K5 0.00169 0.00431 0.00261
K6 -0.00433 0.00131 0.00380
K7 -0.00086 0.00456 -0.00600
K8 -0.00245 0.00026 -0.00232
K9 -0.00072 -0.00180 0.00025
K10 0.00032 -0.00090 -0.00165
K11 0.00039 0.00094 0.00038
K12 -0.00011 0.00299 -0.00029
Ca1 0.00060 0.00025 -0.00030
Ca2 0.00860 -0.00735 0.00696
Se1 0.00319 0.01036 -0.00473
Se2 -0.00064 -0.00315 0.00002
Se3 -0.53070 0.05457 -0.00400
Se4 0.00215 -0.02133 0.00279
Se5 0.00470 -0.01195 0.00504
Se6 0.00043 0.01319 0.00296
Se7 -0.00665 -0.06519 0.00047
Se8 0.00514 0.00744 -0.00314
Pb1 0.07697 -0.00392 0.00357
Pb2 0.00418 -0.00122 -0.00154

Se3 moved by -0.01500 -0.00006 -0.00001
O1 0.00264 -0.00523 0.00019
O2 -0.00330 0.00411 -0.00214
O3 -0.00178 0.00097 0.00076
O4 0.01251 -0.00083 0.00915
O5 -0.15435 0.04525 0.15418
O6 -0.00074 -0.01067 -0.00125
O7 0.00805 0.00992 0.00408
O8 -0.00235 0.00032 -0.00612
O9 0.00306 -0.00203 0.00602
O10 -0.06144 0.04576 -0.01366
O11 0.00295 -0.00211 -0.00307
O12 -0.24030 -0.14073 -0.11931
O13 0.00357 0.01124 -0.00006
O14 -0.00696 0.00122 -0.00672
O15 -0.00288 0.00037 0.00165
O16 0.00059 -0.00079 0.00031
O17 0.00226 -0.00100 -0.00557
O18 0.00337 0.00719 0.00211
O19 0.02967 0.01440 0.02090
O20 -0.01198 0.04130 -0.03638
O21 -0.00780 0.00306 0.01862
O22 0.00458 -0.00315 0.00717
O23 0.00838 -0.00180 -0.00769
O24 -0.00782 -0.01088 -0.00398
F1 -0.00187 0.00194 0.00303
F2 0.00690 0.00161 -0.00399
F3 -0.00119 -0.00280 0.00520
F4 0.00055 -0.00013 -0.00149
K1 -0.00001 -0.00024 -0.00033
K2 0.00044 0.00674 0.00557
K3 -0.00025 0.00703 0.00340
K4 -0.00147 -0.00648 0.00227
K5 -0.00272 -0.00929 -0.00211
K6 0.00545 0.00165 -0.00380
K7 0.00136 -0.00366 0.00441
K8 0.00014 -0.00285 -0.00595
K9 -0.00071 -0.00201 -0.00018
K10 -0.00040 -0.00124 -0.00174
K11 0.00050 0.00117 0.00113
K12 0.00065 0.00262 -0.00043
Ca1 0.00040 0.00149 0.00009
Ca2 -0.01088 0.00702 -0.00720
Se1 -0.01009 0.01281 -0.00289
Se2 0.00068 -0.00476 -0.00305
Se3 0.52237 0.05142 -0.02184
Se4 -0.00145 -0.00614 -0.00493
Se5 0.00355 -0.01228 0.00762
Se6 0.00005 0.01289 0.00297
Se7 -0.00673 -0.06445 0.00040
Se8 -0.00746 -0.00240 0.00789
Pb1 -0.08165 0.00321 -0.00186
Pb2 0.00387 0.00119 -0.00140

Se3 moved by 0.00395 0.01447 0.00005
O1 0.00050 -0.00837 -0.00184
O2 -0.00468 -0.00298 -0.00470
O3 -0.00127 0.00108 0.00367
O4 -0.00009 -0.00018 0.00198
O5 0.00918 0.06458 -0.00837
O6 -0.00398 -0.01028 0.00030
O7 0.01139 0.01026 0.00604
O8 -0.00600 0.00328 -0.00758
O9 -0.00081 0.00408 0.00276
O10 -0.04642 0.22198 -0.09238
O11 -0.00004 -0.00061 -0.00252
O12 0.14159 0.15746 0.07936
O13 0.00320 0.01066 0.00060
O14 -0.00630 0.00098 -0.00494
O15 -0.00353 -0.00202 -0.00096
O16 0.00141 -0.00120 0.00271
O17 0.00158 -0.00071 -0.00452
O18 0.00332 0.00815 0.00274
O19 0.02998 0.01407 0.02134
O20 -0.01187 0.03910 -0.03528
O21 -0.00825 0.00301 0.01935
O22 0.00499 -0.00341 0.00758
O23 0.00679 0.00394 -0.00733
O24 -0.00778 -0.01071 -0.00346
F1 -0.00063 -0.00106 0.00144
F2 0.00284 -0.00065 -0.00420
F3 -0.00094 -0.00363 0.00638
F4 0.00054 -0.00009 -0.00090
K1 0.00005 0.00002 -0.00033
K2 -0.00484 0.01225 0.00706
K3 -0.00444 0.00637 0.00626
K4 0.00299 0.00556 -0.00725
K5 0.00354 0.00436 0.00399
K6 -0.00117 0.00033 0.00266
K7 0.00493 0.00703 -0.00725
K8 -0.00072 -0.00518 -0.00234
K9 -0.00068 -0.00186 -0.00045
K10 -0.00020 -0.00103 -0.00257
K11 0.00042 0.00095 0.00023
K12 0.00043 0.00287 -0.00142
Ca1 0.00008 0.00113 -0.00069
Ca2 -0.00812 0.01024 -0.00667
Se1 0.00124 0.01001 -0.00552
Se2 0.00566 0.00366 0.00304
Se3 -0.13534 -0.46586 0.02053
Se4 -0.00353 -0.01665 -0.00136
Se5 0.00447 -0.01194 0.00448
Se6 0.00023 0.01286 0.00190
Se7 -0.00705 -0.06353 -0.00040
Se8 -0.00374 -0.00015 0.00480
Pb1 0.02653 -0.00965 0.00541
Pb2 0.00450 0.00140 -0.00134

Se3 moved by -0.00395 -0.01447 -0.00005
O1 0.00509 0.00335 0.00178
O2 0.00067 0.00856 -0.00087
O3 -0.00091 0.00074 0.00048
O4 0.00979 -0.00011 0.00830
O5 0.00977 -0.07119 -0.03015
O6 -0.00170 -0.01153 -0.00089
O7 0.00571 0.01121 0.00235
O8 -0.00546 0.00288 -0.00789
O9 -0.00200 -0.00304 0.00624
O10 0.06697 -0.28731 0.15567
O11 0.00258 -0.00216 -0.00340
O12 -0.18729 -0.18122 -0.11067
O13 0.00342 0.01127 -0.00048
O14 -0.00725 0.00144 -0.00711
O15 -0.00092 0.00309 0.00435
O16 0.00118 -0.00341 0.00203
O17 0.00208 -0.00085 -0.00611
O18 -0.00627 -0.00117 -0.00140
O19 0.02933 0.01491 0.02056
O20 -0.01309 0.04440 -0.03797
O21 -0.00753 0.00338 0.01803
O22 0.00425 -0.00296 0.00648
O23 -0.00091 -0.00432 0.00234
O24 -0.00787 -0.01127 -0.00468
F1 -0.00062 0.00169 0.00338
F2 0.00079 0.00372 -0.00200
F3 -0.00140 0.00055 -0.00130
F4 0.00064 -0.00010 -0.00208
K1 -0.00024 -0.00034 0.00035
K2 0.00709 -0.00923 0.00020
K3 0.00371 -0.00450 -0.00298
K4 -0.00435 -0.00666 0.00549
K5 -0.00445 -0.00931 -0.00340
K6 0.00230 0.00257 -0.00270
K7 -0.00425 -0.00612 0.00553
K8 -0.00155 0.00256 -0.00593
K9 -0.00074 -0.00195 0.00050
K10 0.00011 -0.00113 -0.00083
K11 0.00047 0.00116 0.00128
K12 0.00011 0.00272 0.00068
Ca1 0.00089 0.00061 0.00048
Ca2 0.00547 -0.01052 0.00621
Se1 -0.00816 0.01313 -0.00223
Se2 -0.00551 -0.01152 -0.00616
Se3 0.13433 0.57116 -0.01876
Se4 0.00429 -0.01071 -0.00083
Se5 0.00378 -0.01228 0.00815
Se6 0.00025 0.01321 0.00400
Se7 -0.00634 -0.06607 0.00123
Se8 0.00126 0.00504 0.00015
Pb1 -0.03112 0.00891 -0.00373
Pb2 0.00354 -0.00138 -0.00169

Se3 moved by 0.00250 0.00286 0.01451
O1 0.00356 0.00385 0.00156
O2 -0.00138 0.00070 0.00325
O3 0.00128 0.00160 -0.00384
O4 0.00485 -0.00065 0.00477
O5 -0.13269 0.06755 0.23418
O6 -0.00256 -0.01250 -0.00227
O7 0.00915 0.01302 0.00649
O8 -0.00703 0.00592 -0.00984
O9 -0.00163 0.00370 0.00721
O10 0.05848 -0.14231 0.17101
O11 0.00257 -0.00203 -0.00675
O12 0.12760 0.10988 0.11675
O13 0.00330 0.01099 -0.00254
O14 -0.00904 0.00133 -0.01290
O15 -0.00500 -0.00014 0.00349
O16 0.00046 -0.00195 -0.00071
O17 0.00367 -0.00040 -0.01075
O18 -0.00593 0.00100 0.00010
O19 0.02888 0.01427 0.01880
O20 -0.01389 0.04514 -0.03989
O21 -0.00685 0.00278 0.01524
O22 0.00250 -0.00179 0.00173
O23 0.01059 0.00026 0.00330
O24 -0.00820 -0.01183 -0.00714
F1 -0.00050 -0.00092 0.00092
F2 -0.00313 -0.00122 0.00295
F3 -0.00117 0.00122 -0.00254
F4 0.00104 -0.00011 -0.00433
K1 -0.00005 0.00000 0.00206
K2 -0.00231 0.00639 0.00132
K3 -0.00185 0.00522 -0.00435
K4 -0.00158 -0.00599 -0.00057
K5 0.00150 0.00308 -0.00197
K6 0.00342 0.00468 0.01296
K7 -0.00580 -0.00356 -0.00093
K8 -0.00035 0.00216 0.00698
K9 -0.00072 -0.00209 0.00277
K10 0.00011 -0.00127 0.00119
K11 0.00052 0.00118 0.00352
K12 0.00005 0.00238 0.00266
Ca1 0.00045 0.00068 0.00491
Ca2 0.01468 -0.01268 0.00850
Se1 -0.00542 0.01307 0.00368
Se2 0.00084 -0.00329 -0.00748
Se3 -0.07309 -0.03007 -0.54267
Se4 0.00133 -0.02076 -0.00089
Se5 0.00390 -0.01232 0.01437
Se6 0.00078 0.01286 0.01049
Se7 -0.00671 -0.06552 0.00488
Se8 -0.00001 0.00349 0.00608
Pb1 0.00756 -0.00393 -0.02035
Pb2 0.00380 -0.00113 0.00462

Se3 moved by -0.00250 -0.00286 -0.01451
O1 0.00200 -0.00876 -0.00169
O2 -0.00266 0.00500 -0.00888
O3 -0.00344 0.00025 0.00794
O4 0.00489 0.00035 0.00559
O5 0.13855 -0.07210 -0.25998
O6 -0.00309 -0.00939 0.00166
O7 0.00804 0.00849 0.00201
O8 -0.00440 0.00026 -0.00557
O9 -0.00118 -0.00263 0.00185
O10 -0.03460 0.07350 -0.10111
O11 0.00001 -0.00077 0.00081
O12 -0.17428 -0.13260 -0.15114
O13 0.00333 0.01096 0.00265
O14 -0.00451 0.00109 0.00080
O15 0.00060 0.00124 -0.00023
O16 0.00214 -0.00270 0.00548
O17 0.00000 -0.00114 0.00010
O18 0.00290 0.00584 0.00119
O19 0.03042 0.01471 0.02307
O20 -0.01108 0.03842 -0.03344
O21 -0.00891 0.00362 0.02210
O22 0.00673 -0.00458 0.01229
O23 -0.00483 -0.00061 -0.00816
O24 -0.00745 -0.01016 -0.00100
F1 -0.00076 0.00150 0.00396
F2 0.00674 0.00429 -0.00914
F3 -0.00117 -0.00433 0.00756
F4 0.00013 -0.00009 0.00134
K1 -0.00013 -0.00030 -0.00206
K2 0.00445 -0.00328 0.00606
K3 0.00121 -0.00339 0.00743
K4 0.00026 0.00484 -0.00135
K5 -0.00248 -0.00802 0.00242
K6 -0.00218 -0.00167 -0.01269
K7 0.00635 0.00444 -0.00057
K8 -0.00197 -0.00481 -0.01547
K9 -0.00070 -0.00172 -0.00271
K10 -0.00020 -0.00087 -0.00458
K11 0.00038 0.00093 -0.00200
K12 0.00049 0.00323 -0.00337
Ca1 0.00053 0.00111 -0.00514
Ca2 -0.01709 0.01239 -0.00865
Se1 -0.00164 0.01013 -0.01141
Se2 -0.00074 -0.00466 0.00454
Se3 0.08303 0.13563 0.52816
Se4 -0.00064 -0.00672 -0.00145
Se5 0.00433 -0.01192 -0.00169
Se6 -0.00030 0.01320 -0.00455
Se7 -0.00667 -0.06413 -0.00398
Se8 -0.00238 0.00152 -0.00123
Pb1 -0.01233 0.00324 0.02181
Pb2 0.00425 0.00110 -0.00755

Se4 moved by 0.01500 0.00006 0.00001
O1 0.00132 -0.00217 0.00011
O2 -0.00723 0.00506 -0.00589
O3 -0.00809 0.00364 0.01132
O4 0.01029 -0.00014 0.00099
O5 0.00498 -0.00176 -0.01975
O6 -0.00038 -0.01398 0.00172
O7 0.16872 0.17337 0.04842
O8 0.20004 -0.10878 0.13401
O9 0.15093 -0.03625 -0.12270
O10 0.01161 -0.03635 0.03611
O11 0.00283 -0.00323 -0.00339
O12 -0.02555 -0.01557 -0.02038
O13 -0.00206 0.00691 -0.00069
O14 -0.00560 0.00089 -0.00236
O15 -0.00270 0.00122 0.00138
O16 0.00152 -0.00249 0.00303
O17 0.00171 -0.00064 -0.00517
O18 -0.00174 0.00356 0.00214
O19 0.02982 0.01438 0.02050
O20 -0.01254 0.04165 -0.03697
O21 -0.00840 0.00320 0.01858
O22 0.00385 -0.00199 0.00709
O23 0.00387 0.00036 -0.00040
O24 -0.00790 -0.01149 -0.00352
F1 -0.00705 0.00179 0.00406
F2 0.00269 -0.00558 -0.00443
F3 -0.00121 -0.00168 0.00248
F4 0.00184 0.00199 -0.00450
K1 -0.00060 0.00390 -0.00710
K2 -0.00221 0.00035 0.00984
K3 -0.00311 -0.00370 -0.00027
K4 0.02707 -0.00291 -0.00139
K5 0.00439 0.00674 0.00415
K6 0.00348 -0.00633 -0.00290
K7 0.00001 0.00096 -0.00034
K8 -0.00117 -0.00141 -0.00407
K9 -0.00341 0.00000 0.00244
K10 0.00043 -0.00096 -0.00162
K11 0.00047 0.00069 0.00076
K12 -0.00035 0.00292 -0.00037
Ca1 0.00942 -0.01186 0.00661
Ca2 -0.00051 0.00099 -0.00024
Se1 -0.00321 0.01892 -0.00263
Se2 0.00479 -0.00673 -0.00144
Se3 0.00473 0.05573 -0.00022
Se4 -0.55347 -0.04051 -0.05411
Se5 0.01157 -0.00750 -0.00151
Se6 0.00024 0.01354 0.00262
Se7 -0.00650 -0.06488 0.00098
Se8 -0.00084 0.00187 0.00074
Pb1 -0.00072 0.02468 -0.00927
Pb2 0.00391 -0.00048 -0.00240

Se4 moved by -0.01500 -0.00006 -0.00001
O1 0.00426 -0.00281 -0.00024
O2 0.00321 0.00064 0.00036
O3 0.00599 -0.00185 -0.00736
O4 -0.00037 0.00007 0.00926
O5 0.01314 -0.00498 -0.01761
O6 -0.00525 -0.00790 -0.00229
O7 -0.15750 -0.16356 -0.04333
O8 -0.20367 0.10816 -0.13838
O9 -0.14904 0.03670 0.12269
O10 0.01475 -0.03965 0.03729
O11 -0.00022 0.00045 -0.00253
O12 -0.03165 -0.01269 -0.01687
O13 0.00873 0.01509 0.00078
O14 -0.00799 0.00154 -0.00981
O15 -0.00172 -0.00015 0.00192
O16 0.00107 -0.00215 0.00173
O17 0.00195 -0.00091 -0.00548
O18 -0.00127 0.00335 -0.00083
O19 0.02949 0.01460 0.02138
O20 -0.01241 0.04188 -0.03633
O21 -0.00736 0.00320 0.01876
O22 0.00540 -0.00438 0.00696
O23 0.00196 -0.00072 -0.00454
O24 -0.00775 -0.01050 -0.00462
F1 0.00577 -0.00107 0.00082
F2 0.00096 0.00864 -0.00180
F3 -0.00114 -0.00141 0.00257
F4 -0.00066 -0.00219 0.00153
K1 0.00044 -0.00426 0.00712
K2 0.00438 0.00274 -0.00252
K3 0.00246 0.00542 0.00340
K4 -0.02827 0.00176 -0.00050
K5 -0.00540 -0.01182 -0.00368
K6 -0.00227 0.00936 0.00285
K7 0.00056 -0.00009 -0.00119
K8 -0.00112 -0.00122 -0.00424
K9 0.00199 -0.00380 -0.00241
K10 -0.00051 -0.00119 -0.00176
K11 0.00042 0.00143 0.00076
K12 0.00090 0.00267 -0.00034
Ca1 -0.00848 0.01352 -0.00675
Ca2 -0.00197 -0.00130 0.00000
Se1 -0.00398 0.00428 -0.00518
Se2 -0.00471 -0.00112 -0.00159
Se3 0.00116 0.06485 -0.00337
Se4 0.54753 0.03213 0.05326
Se5 -0.00342 -0.01678 0.01438
Se6 0.00024 0.01254 0.00331
Se7 -0.00689 -0.06475 -0.00009
Se8 -0.00164 0.00311 0.00423
Pb1 -0.00425 -0.02541 0.01087
Pb2 0.00415 0.00049 -0.00052

Se4 moved by 0.00395 0.01447 0.00005
O1 0.00191 -0.00116 0.00000
O2 -0.00785 0.00594 -0.00712
O3 0.00115 0.00569 0.00119
O4 -0.00017 -0.00564 0.00004
O5 0.00929 -0.00313 -0.01838
O6 -0.00470 -0.02281 0.00002
O7 0.19213 0.36492 0.08504
O8 -0.05304 0.10516 -0.05635
O9 0.01509 0.05390 -0.00183
O10 0.01471 -0.03959 0.03837
O11 -0.00013 -0.00420 -0.00548
O12 -0.02447 -0.01747 -0.01389
O13 0.00447 0.01246 0.00141
O14 -0.00666 0.00160 -0.00522
O15 -0.00329 0.00206 0.00189
O16 0.00161 -0.00279 0.00336
O17 0.00163 -0.00088 -0.00505
O18 -0.00156 0.00320 0.00149
O19 0.02957 0.01462 0.02114
O20 -0.01249 0.04160 -0.03689
O21 -0.00794 0.00339 0.01884
O22 0.00418 -0.00346 0.00637
O23 0.00310 0.00057 -0.00002
O24 -0.00826 -0.01212 -0.00346
F1 -0.00373 -0.00242 0.00407
F2 0.00206 -0.00207 -0.00535
F3 -0.00117 -0.00169 0.00283
F4 0.00166 -0.00039 -0.00032
K1 0.00330 0.00604 -0.00842
K2 -0.00086 -0.00069 0.01022
K3 -0.00682 0.00839 0.00711
K4 0.00915 -0.00682 0.00004
K5 0.00604 0.01032 0.00478
K6 -0.00593 0.01252 0.00411
K7 0.00061 0.00115 -0.00075
K8 -0.00114 -0.00141 -0.00454
K9 -0.00057 -0.00376 0.00237
K10 -0.00002 -0.00089 -0.00219
K11 0.00043 0.00143 0.00066
K12 0.00024 0.00285 -0.00117
Ca1 -0.00225 0.00517 -0.00509
Ca2 -0.00211 0.00116 0.00025
Se1 0.00884 0.02167 0.00675
Se2 0.00515 -0.00885 -0.00130
Se3 -0.00396 0.05808 -0.00691
Se4 -0.16665 -0.55687 -0.01978
Se5 0.00375 -0.01352 0.00497
Se6 0.00070 0.01406 0.00323
Se7 -0.00651 -0.06505 0.00045
Se8 -0.00082 0.00253 0.00068
Pb1 0.00830 0.01745 -0.01992
Pb2 0.00402 -0.00029 -0.00224

Se4 moved by -0.00395 -0.01447 -0.00005
O1 0.00365 -0.00386 -0.00012
O2 0.00390 -0.00032 0.00156
O3 -0.00339 -0.00387 0.00296
O4 0.00993 0.00551 0.01018
O5 0.00885 -0.00351 -0.01905
O6 -0.00107 0.00103 -0.00073
O7 -0.19703 -0.37112 -0.08601
O8 0.04195 -0.09874 0.04085
O9 -0.01848 -0.05313 0.01102
O10 0.01167 -0.03639 0.03505
O11 0.00276 0.00143 -0.00059
O12 -0.03264 -0.01071 -0.02328
O13 0.00220 0.00945 -0.00126
O14 -0.00687 0.00083 -0.00682
O15 -0.00110 -0.00101 0.00140
O16 0.00099 -0.00185 0.00141
O17 0.00205 -0.00066 -0.00561
O18 -0.00144 0.00372 -0.00016
O19 0.02975 0.01436 0.02075
O20 -0.01245 0.04190 -0.03638
O21 -0.00783 0.00301 0.01854
O22 0.00507 -0.00291 0.00766
O23 0.00273 -0.00092 -0.00488
O24 -0.00738 -0.00986 -0.00470
F1 0.00254 0.00300 0.00077
F2 0.00159 0.00517 -0.00079
F3 -0.00119 -0.00141 0.00224
F4 -0.00051 0.00016 -0.00265
K1 -0.00358 -0.00636 0.00862
K2 0.00303 0.00386 -0.00299
K3 0.00642 -0.00670 -0.00408
K4 -0.01061 0.00574 -0.00189
K5 -0.00723 -0.01548 -0.00438
K6 0.00693 -0.00947 -0.00408
K7 -0.00005 -0.00028 -0.00080
K8 -0.00116 -0.00122 -0.00377
K9 -0.00087 -0.00010 -0.00237
K10 -0.00006 -0.00124 -0.00122
K11 0.00047 0.00067 0.00088
K12 0.00030 0.00276 0.00044
Ca1 0.00331 -0.00323 0.00493
Ca2 -0.00034 -0.00145 -0.00055
Se1 -0.01574 0.00148 -0.01418
Se2 -0.00508 0.00105 -0.00165
Se3 0.00970 0.06240 0.00336
Se4 0.18972 0.55720 0.02687
Se5 0.00444 -0.01069 0.00768
Se6 -0.00024 0.01199 0.00272
Se7 -0.00689 -0.06457 0.00040
Se8 -0.00166 0.00244 0.00425
Pb1 -0.01312 -0.01848 0.02121
Pb2 0.00403 0.00028 -0.00073

Se4 moved by 0.00250 0.00286 0.01451
O1 0.00409 -0.00363 -0.00407
O2 -0.00309 0.00273 -0.00469
O3 0.00358 0.00012 0.00135
O4 0.00915 0.00027 0.02105
O5 0.00986 -0.00264 -0.01305
O6 -0.00004 -0.00903 0.00486
O7 0.10809 0.17731 0.10318
O8 0.14928 -0.08571 0.18147
O9 -0.09961 0.05224 0.19004
O10 0.01346 -0.03649 0.03543
O11 -0.00140 -0.00525 0.00050
O12 -0.03240 -0.01377 -0.01418
O13 -0.00083 0.01018 -0.00434
O14 -0.00946 0.00054 -0.01503
O15 -0.00105 -0.00090 -0.00509
O16 -0.00050 -0.00019 -0.00313
O17 0.00415 -0.00017 -0.01073
O18 -0.00155 0.00258 -0.00378
O19 0.02886 0.01345 0.01690
O20 -0.01374 0.04468 -0.04215
O21 -0.00682 0.00217 0.01303
O22 0.00184 -0.00011 0.00339
O23 0.00474 -0.00049 -0.00971
O24 -0.00792 -0.01141 -0.00624
F1 -0.00668 0.00282 0.00884
F2 0.00210 0.00546 -0.00558
F3 -0.00062 -0.00101 -0.00080
F4 0.00156 0.00342 -0.00800
K1 -0.00426 -0.00417 -0.00194
K2 0.00462 0.00458 0.01524
K3 -0.00456 0.00657 -0.00389
K4 0.00526 -0.00101 -0.01191
K5 0.00373 0.00263 -0.00221
K6 -0.00256 0.00758 -0.00296
K7 0.00069 0.00021 0.00177
K8 -0.00098 -0.00144 -0.00135
K9 -0.00132 0.00253 0.01347
K10 0.00007 -0.00159 0.00209
K11 0.00040 0.00079 0.00325
K12 -0.00010 0.00204 0.00334
Ca1 0.01168 -0.02015 0.00839
Ca2 -0.00204 -0.00070 0.00679
Se1 -0.00503 0.01867 -0.01651
Se2 -0.00385 -0.00332 0.00693
Se3 0.00554 0.05805 -0.00265
Se4 -0.15808 -0.12791 -0.50798
Se5 0.00753 -0.01025 0.01604
Se6 -0.00002 0.01360 0.00904
Se7 -0.00664 -0.06598 0.00818
Se8 -0.00196 0.00241 0.01138
Pb1 -0.00746 -0.03089 0.00726
Pb2 0.00427 0.00054 0.00881

Se4 moved by -0.00250 -0.00286 -0.01451
O1 0.00142 -0.00134 0.00398
O2 -0.00093 0.00297 -0.00095
O3 -0.00576 0.00172 0.00282
O4 0.00060 -0.00061 -0.01080
O5 0.00825 -0.00403 -0.02440
O6 -0.00564 -0.01289 -0.00545
O7 -0.09517 -0.16221 -0.09406
O8 -0.14898 0.08433 -0.18717
O9 0.10661 -0.05131 -0.19152
O10 0.01288 -0.03946 0.03792
O11 0.00396 0.00242 -0.00642
O12 -0.02478 -0.01435 -0.02319
O13 0.00747 0.01180 0.00449
O14 -0.00408 0.00189 0.00296
O15 -0.00335 0.00197 0.00839
O16 0.00310 -0.00445 0.00789
O17 -0.00049 -0.00138 0.00010
O18 -0.00147 0.00433 0.00510
O19 0.03045 0.01553 0.02498
O20 -0.01121 0.03885 -0.03113
O21 -0.00896 0.00423 0.02433
O22 0.00741 -0.00627 0.01068
O23 0.00108 0.00010 0.00480
O24 -0.00773 -0.01058 -0.00190
F1 0.00541 -0.00221 -0.00395
F2 0.00157 -0.00236 -0.00064
F3 -0.00173 -0.00208 0.00585
F4 -0.00040 -0.00358 0.00502
K1 0.00405 0.00384 0.00191
K2 -0.00258 -0.00153 -0.00815
K3 0.00400 -0.00487 0.00710
K4 -0.00656 -0.00012 0.01006
K5 -0.00479 -0.00769 0.00273
K6 0.00370 -0.00461 0.00284
K7 -0.00013 0.00064 -0.00329
K8 -0.00132 -0.00118 -0.00695
K9 -0.00009 -0.00630 -0.01323
K10 -0.00015 -0.00056 -0.00549
K11 0.00050 0.00132 -0.00174
K12 0.00064 0.00355 -0.00406
Ca1 -0.01064 0.02190 -0.00869
Ca2 -0.00041 0.00036 -0.00704
Se1 -0.00194 0.00456 0.00877
Se2 0.00404 -0.00454 -0.00990
Se3 0.00035 0.06251 -0.00077
Se4 0.14147 0.11447 0.50589
Se5 0.00066 -0.01402 -0.00335
Se6 0.00049 0.01248 -0.00314
Se7 -0.00675 -0.06364 -0.00731
Se8 -0.00050 0.00256 -0.00645
Pb1 0.00262 0.03030 -0.00567
Pb2 0.00378 -0.00053 -0.01178

Se5 moved by 0.01500 0.00006 0.00001
O1 0.00308 -0.00227 -0.00233
O2 -0.00241 0.00362 -0.00396
O3 0.24630 -0.04541 -0.18158
O4 0.00188 0.00029 0.00183
O5 0.00985 -0.00392 -0.01809
O6 -0.00438 -0.01226 -0.00174
O7 0.00533 0.01042 0.00374
O8 -0.01379 0.00670 -0.01468
O9 -0.00103 0.00113 0.00276
O10 0.01314 -0.03795 0.03653
O11 -0.00207 -0.00056 -0.00400
O12 -0.02926 -0.01439 -0.01873
O13 0.08984 0.10730 -0.00335
O14 0.18030 -0.04700 0.13880
O15 -0.00464 -0.00057 -0.00218
O16 0.00156 -0.00315 0.00379
O17 0.00067 -0.00588 -0.00251
O18 -0.00166 0.00218 0.00091
O19 0.02521 0.01364 0.01999
O20 -0.01203 0.04046 -0.03450
O21 -0.00979 0.00524 0.02626
O22 0.00951 -0.00967 0.00947
O23 0.00325 -0.00080 -0.00299
O24 -0.00743 -0.01696 -0.00283
F1 0.00085 -0.00229 -0.00179
F2 0.00195 0.00164 -0.00349
F3 -0.00033 0.00003 0.00192
F4 -0.00535 0.00000 -0.00003
K1 -0.00164 -0.00639 -0.00084
K2 0.00115 0.00146 0.00383
K3 -0.00047 0.00091 0.00279
K4 -0.00444 -0.00212 0.00200
K5 -0.00032 -0.00264 0.00087
K6 0.00163 0.00664 -0.00252
K7 0.00081 0.00020 -0.00062
K8 -0.00086 -0.00120 -0.00440
K9 0.02343 -0.00398 0.00017
K10 -0.00003 0.00193 -0.00871
K11 0.00168 -0.00251 -0.00233
K12 0.00248 -0.00153 0.00111
Ca1 0.01338 0.01676 0.00992
Ca2 -0.00271 -0.00087 0.00002
Se1 0.00125 0.00778 0.00143
Se2 -0.00048 -0.00356 0.00153
Se3 0.00348 0.06049 -0.00214
Se4 0.00787 -0.01613 0.00162
Se5 -0.54639 -0.02100 0.03256
Se6 0.00027 0.02562 -0.00132
Se7 -0.00001 -0.06176 -0.00311
Se8 -0.00204 0.00429 0.00172
Pb1 -0.00256 -0.00003 0.00290
Pb2 0.00595 0.00798 0.01632

Se5 moved by -0.01500 -0.00006 -0.00001
O1 0.00248 -0.00269 0.00223
O2 -0.00162 0.00207 -0.00165
O3 -0.23781 0.04531 0.17106
O4 0.00788 -0.00062 0.00842
O5 0.00830 -0.00278 -0.01934
O6 -0.00134 -0.00969 0.00112
O7 0.01184 0.01112 0.00468
O8 0.00234 -0.00049 -0.00069
O9 -0.00179 -0.00004 0.00625
O10 0.01322 -0.03804 0.03686
O11 0.00462 -0.00228 -0.00192
O12 -0.02789 -0.01387 -0.01852
O13 -0.08364 -0.08997 0.00335
O14 -0.18756 0.04785 -0.13993
O15 0.00023 0.00165 0.00549
O16 0.00104 -0.00149 0.00098
O17 0.00302 0.00431 -0.00810
O18 -0.00135 0.00473 0.00042
O19 0.03414 0.01534 0.02187
O20 -0.01294 0.04308 -0.03880
O21 -0.00597 0.00115 0.01103
O22 -0.00015 0.00336 0.00464
O23 0.00257 0.00044 -0.00190
O24 -0.00817 -0.00506 -0.00529
F1 -0.00210 0.00290 0.00661
F2 0.00169 0.00140 -0.00271
F3 -0.00201 -0.00313 0.00315
F4 0.00645 -0.00011 -0.00294
K1 0.00137 0.00599 0.00084
K2 0.00099 0.00164 0.00347
K3 -0.00012 0.00086 0.00037
K4 0.00310 0.00099 -0.00378
K5 -0.00072 -0.00239 -0.00037
K6 -0.00052 -0.00363 0.00247
K7 -0.00025 0.00066 -0.00091
K8 -0.00144 -0.00143 -0.00392
K9 -0.02473 0.00019 -0.00006
K10 -0.00001 -0.00409 0.00528
K11 -0.00073 0.00464 0.00384
K12 -0.00196 0.00705 -0.00177
Ca1 -0.01220 -0.01504 -0.01007
Ca2 0.00026 0.00056 -0.00030
Se1 -0.00819 0.01548 -0.00914
Se2 0.00063 -0.00436 -0.00454
Se3 0.00233 0.06009 -0.00141
Se4 -0.00717 -0.01128 -0.00387
Se5 0.53794 0.00489 -0.01625
Se6 0.00001 0.00053 0.00712
Se7 -0.01342 -0.06790 0.00405
Se8 -0.00042 0.00069 0.00320
Pb1 -0.00235 -0.00070 -0.00131
Pb2 0.00209 -0.00798 -0.01929

Se5 moved by 0.00395 0.01447 0.00005
O1 0.00284 -0.00235 -0.00073
O2 -0.00231 0.00332 -0.00387
O3 0.02255 0.05939 -0.01451
O4 0.00650 -0.00195 0.00709
O5 0.00901 -0.00320 -0.01780
O6 -0.00506 -0.01971 -0.00208
O7 0.00616 0.01112 0.00406
O8 -0.01467 0.00900 -0.01525
O9 -0.00123 0.00188 0.00269
O10 0.01326 -0.03823 0.03687
O11 0.00211 -0.00434 -0.00131
O12 -0.02868 -0.01421 -0.01846
O13 0.10265 0.37894 -0.00162
O14 0.00640 0.04959 -0.00144
O15 -0.00251 0.00021 -0.00008
O16 0.00096 -0.00349 0.00292
O17 0.00014 -0.00375 -0.00532
O18 -0.00188 0.00244 0.00136
O19 0.02876 0.01472 0.02046
O20 -0.01279 0.04340 -0.03743
O21 -0.00573 0.00637 0.01714
O22 0.00370 -0.01287 0.00710
O23 0.00295 -0.00045 -0.00233
O24 -0.00858 -0.01977 -0.00388
F1 0.00007 -0.00438 -0.00328
F2 0.00188 0.00153 -0.00339
F3 -0.00026 -0.00039 0.00302
F4 -0.00634 -0.00340 0.00078
K1 -0.00787 0.00687 0.00473
K2 0.00111 0.00151 0.00399
K3 0.00013 0.00138 0.00244
K4 -0.00254 -0.00421 0.00431
K5 -0.00099 -0.00187 0.00116
K6 0.00353 0.00700 -0.00502
K7 0.00035 0.00028 -0.00068
K8 -0.00122 -0.00083 -0.00433
K9 0.00787 -0.00902 0.00008
K10 0.00221 0.00369 -0.01142
K11 -0.00198 0.00802 0.00248
K12 -0.00211 0.00252 -0.00455
Ca1 0.01684 0.02610 0.01246
Ca2 -0.00137 -0.00066 -0.00046
Se1 -0.00612 0.01973 -0.00804
Se2 -0.00012 -0.00416 0.00010
Se3 0.00321 0.06046 -0.00209
Se4 0.00674 -0.01696 0.00131
Se5 -0.14038 -0.51388 0.01407
Se6 0.00727 0.02438 0.00620
Se7 -0.00621 -0.06534 0.00139
Se8 -0.00111 0.00391 0.00199
Pb1 -0.00266 -0.00123 0.00023
Pb2 0.00551 0.00283 0.00900

Se5 moved by -0.00395 -0.01447 -0.00005
O1 0.00272 -0.00262 0.00065
O2 -0.00171 0.00235 -0.00171
O3 -0.02599 -0.05836 0.01964
O4 0.00330 0.00164 0.00321
O5 0.00913 -0.00349 -0.01963
O6 -0.00059 -0.00209 0.00152
O7 0.01102 0.01037 0.00436
O8 0.00336 -0.00295 -0.00007
O9 -0.00157 -0.00080 0.00629
O10 0.01310 -0.03776 0.03653
O11 0.00048 0.00159 -0.00464
O12 -0.02846 -0.01404 -0.01878
O13 -0.11107 -0.39281 0.00151
O14 -0.02120 -0.04766 -0.01161
O15 -0.00190 0.00090 0.00346
O16 0.00164 -0.00113 0.00182
O17 0.00359 0.00230 -0.00547
O18 -0.00112 0.00449 -0.00005
O19 0.03062 0.01428 0.02145
O20 -0.01213 0.04007 -0.03584
O21 -0.01006 0.00002 0.02021
O22 0.00553 0.00667 0.00688
O23 0.00288 0.00010 -0.00257
O24 -0.00709 -0.00209 -0.00434
F1 -0.00132 0.00507 0.00827
F2 0.00177 0.00151 -0.00280
F3 -0.00211 -0.00273 0.00203
F4 0.00760 0.00320 -0.00379
K1 0.00790 -0.00728 -0.00484
K2 0.00103 0.00159 0.00330
K3 -0.00073 0.00040 0.00069
K4 0.00123 0.00316 -0.00617
K5 -0.00004 -0.00315 -0.00069
K6 -0.00236 -0.00410 0.00491
K7 0.00021 0.00060 -0.00086
K8 -0.00107 -0.00181 -0.00396
K9 -0.00939 0.00525 -0.00002
K10 -0.00236 -0.00587 0.00823
K11 0.00284 -0.00588 -0.00091
K12 0.00270 0.00315 0.00389
Ca1 -0.01628 -0.02472 -0.01297
Ca2 -0.00109 0.00038 0.00019
Se1 -0.00093 0.00340 0.00034
Se2 0.00028 -0.00375 -0.00315
Se3 0.00260 0.06011 -0.00146
Se4 -0.00613 -0.01040 -0.00346
Se5 0.16627 0.52708 -0.00110
Se6 -0.00677 0.00156 -0.00007
Se7 -0.00720 -0.06425 -0.00052
Se8 -0.00135 0.00103 0.00297
Pb1 -0.00225 0.00047 0.00135
Pb2 0.00249 -0.00307 -0.01220

Se5 moved by 0.00250 0.00286 0.01451
O1 0.00229 -0.00337 -0.00607
O2 -0.00435 0.00489 -0.01058
O3 -0.13873 0.04396 0.19761
O4 0.00491 0.00032 0.00178
O5 0.01024 -0.00272 -0.02512
O6 -0.00345 -0.01110 -0.00001
O7 0.01007 0.00913 -0.00008
O8 -0.00920 0.00326 -0.01087
O9 0.00235 0.00150 -0.00396
O10 0.01193 -0.03431 0.03120
O11 -0.00078 -0.00028 0.00175
O12 -0.02888 -0.01440 -0.02200
O13 0.03201 0.09868 0.05396
O14 0.17928 -0.04228 0.23892
O15 -0.00245 -0.00215 -0.00999
O16 0.00033 -0.00161 0.00050
O17 -0.00345 -0.00853 0.00045
O18 -0.00183 0.00208 -0.00217
O19 0.02576 0.01365 0.01799
O20 -0.01402 0.04576 -0.04146
O21 -0.00318 0.00136 0.01820
O22 0.01011 -0.00907 0.01754
O23 0.00458 -0.00191 -0.00878
O24 -0.00817 -0.01537 -0.00055
F1 -0.00170 -0.00227 0.00123
F2 0.00238 0.00240 -0.00670
F3 -0.00041 0.00127 -0.00176
F4 -0.00290 -0.00079 0.00476
K1 -0.00420 0.00761 -0.00422
K2 0.00123 0.00186 0.00742
K3 -0.00026 0.00127 0.00462
K4 0.00252 0.00233 0.01452
K5 -0.00076 -0.00188 0.00352
K6 -0.00196 -0.00453 0.00205
K7 0.00033 -0.00053 0.00242
K8 -0.00096 -0.00095 -0.00229
K9 0.00387 -0.00393 -0.01133
K10 -0.00360 -0.00533 -0.00380
K11 -0.00145 0.00444 -0.00322
K12 0.00439 -0.00413 -0.00070
Ca1 0.00788 0.01353 -0.00269
Ca2 -0.00118 -0.00267 0.00743
Se1 0.00170 0.00723 -0.00183
Se2 -0.00040 -0.00416 0.01065
Se3 0.00180 0.05882 0.00667
Se4 -0.00519 -0.01391 0.01061
Se5 -0.07886 -0.11124 -0.52974
Se6 0.00278 0.02673 -0.01200
Se7 -0.00686 -0.06612 0.00824
Se8 -0.00257 0.00431 0.00770
Pb1 -0.00233 -0.00224 0.00988
Pb2 0.01132 0.01529 0.04031

Se5 moved by -0.00250 -0.00286 -0.01451
O1 0.00327 -0.00160 0.00595
O2 0.00032 0.00081 0.00497
O3 0.14795 -0.04252 -0.20162
O4 0.00480 -0.00062 0.00841
O5 0.00791 -0.00399 -0.01231
O6 -0.00225 -0.01077 -0.00059
O7 0.00703 0.01238 0.00850
O8 -0.00226 0.00293 -0.00465
O9 -0.00512 -0.00042 0.01289
O10 0.01442 -0.04167 0.04218
O11 0.00340 -0.00254 -0.00766
O12 -0.02828 -0.01386 -0.01527
O13 -0.02514 -0.07723 -0.05257
O14 -0.17601 0.04193 -0.23179
O15 -0.00197 0.00321 0.01324
O16 0.00227 -0.00303 0.00427
O17 0.00706 0.00693 -0.01103
O18 -0.00117 0.00482 0.00350
O19 0.03356 0.01533 0.02390
O20 -0.01092 0.03776 -0.03182
O21 -0.01257 0.00504 0.01923
O22 -0.00083 0.00264 -0.00345
O23 0.00125 0.00154 0.00387
O24 -0.00746 -0.00666 -0.00755
F1 0.00047 0.00293 0.00361
F2 0.00127 0.00064 0.00049
F3 -0.00194 -0.00435 0.00681
F4 0.00400 0.00057 -0.00770
K1 0.00400 -0.00793 0.00428
K2 0.00092 0.00124 -0.00011
K3 -0.00035 0.00050 -0.00145
K4 -0.00392 -0.00349 -0.01658
K5 -0.00027 -0.00315 -0.00301
K6 0.00315 0.00750 -0.00210
K7 0.00023 0.00139 -0.00395
K8 -0.00134 -0.00167 -0.00602
K9 -0.00519 0.00008 0.01133
K10 0.00348 0.00316 0.00034
K11 0.00233 -0.00229 0.00473
K12 -0.00382 0.00968 -0.00004
Ca1 -0.00683 -0.01170 0.00260
Ca2 -0.00129 0.00235 -0.00768
Se1 -0.00870 0.01604 -0.00597
Se2 0.00052 -0.00375 -0.01362
Se3 0.00404 0.06176 -0.01020
Se4 0.00593 -0.01347 -0.01270
Se5 0.05851 0.09057 0.52966
Se6 -0.00231 -0.00060 0.01776
Se7 -0.00657 -0.06351 -0.00725
Se8 0.00010 0.00068 -0.00277
Pb1 -0.00260 0.00150 -0.00823
Pb2 -0.00311 -0.01516 -0.04280

Se6 moved by 0.01500 0.00006 0.00001
O1 0.00255 -0.00237 0.00144
O2 -0.00179 0.00267 -0.00216
O3 0.00050 -0.00092 0.00163
O4 0.00611 -0.00045 0.00891
O5 0.00854 -0.00335 -0.01881
O6 -0.00819 -0.01505 -0.00098
O7 0.00850 0.01028 0.00477
O8 -0.00650 0.00429 -0.00765
O9 -0.00153 0.00068 0.00466
O10 0.01312 -0.03812 0.03638
O11 -0.00580 0.00136 0.00640
O12 -0.02840 -0.01423 -0.01904
O13 0.00569 0.00797 0.00200
O14 -0.00168 0.00081 -0.01016
O15 -0.00127 0.00110 0.00369
O16 -0.00392 -0.00009 -0.00077
O17 0.15007 -0.03640 -0.12394
O18 -0.00298 0.00379 0.00086
O19 0.03269 0.01308 0.01910
O20 -0.01401 0.04332 -0.03721
O21 -0.01201 0.00478 0.01764
O22 0.20244 -0.10822 0.13746
O23 0.00242 0.00053 -0.00270
O24 0.15669 0.16209 0.04368
F1 0.00063 0.00242 -0.00061
F2 0.00179 0.00138 -0.00314
F3 -0.00033 -0.00868 0.00123
F4 -0.00580 0.00131 0.00013
K1 -0.00062 0.00399 -0.00713
K2 0.00104 0.00145 0.00373
K3 0.00018 0.00100 0.00165
K4 -0.00065 -0.00094 -0.00092
K5 -0.00115 -0.00239 0.00022
K6 -0.00213 0.00340 0.00236
K7 0.00001 0.00095 -0.00035
K8 -0.00443 -0.00252 0.00197
K9 0.00217 -0.00973 -0.00281
K10 -0.00288 -0.00566 -0.00355
K11 0.02800 -0.00126 0.00034
K12 0.00520 0.01195 0.00357
Ca1 0.00950 -0.01177 0.00652
Ca2 -0.00051 0.00099 -0.00027
Se1 0.00402 0.01622 -0.01195
Se2 0.00046 -0.00457 -0.00324
Se3 0.00310 0.06022 -0.00124
Se4 0.00037 -0.01323 -0.00145
Se5 0.00436 -0.00483 0.00761
Se6 -0.54543 -0.03194 -0.05078
Se7 -0.00480 -0.06918 0.00196
Se8 0.00355 -0.00034 0.00253
Pb1 -0.00258 -0.00085 -0.00017
Pb2 0.00569 0.02500 -0.01139

Se6 moved by -0.01500 -0.00006 -0.00001
O1 0.00300 -0.00259 -0.00154
O2 -0.00224 0.00301 -0.00343
O3 -0.00269 0.00273 0.00245
O4 0.00370 0.00013 0.00143
O5 0.00959 -0.00334 -0.01860
O6 0.00247 -0.00689 0.00040
O7 0.00865 0.01125 0.00366
O8 -0.00496 0.00190 -0.00780
O9 -0.00129 0.00041 0.00435
O10 0.01325 -0.03789 0.03703
O11 0.00832 -0.00413 -0.01220
O12 -0.02874 -0.01402 -0.01820
O13 0.00089 0.01398 -0.00191
O14 -0.01200 0.00136 -0.00192
O15 -0.00316 -0.00001 -0.00034
O16 0.00652 -0.00455 0.00547
O17 -0.15116 0.03545 0.12236
O18 -0.00005 0.00313 0.00048
O19 0.02668 0.01591 0.02278
O20 -0.01094 0.04021 -0.03608
O21 -0.00375 0.00166 0.01967
O22 -0.20102 0.10866 -0.13447
O23 0.00340 -0.00087 -0.00218
O24 -0.16655 -0.17250 -0.04850
F1 -0.00188 -0.00178 0.00547
F2 0.00186 0.00166 -0.00305
F3 -0.00203 0.00557 0.00386
F4 0.00700 -0.00158 -0.00311
K1 0.00039 -0.00425 0.00713
K2 0.00109 0.00165 0.00357
K3 -0.00077 0.00077 0.00150
K4 -0.00069 -0.00020 -0.00092
K5 0.00011 -0.00263 0.00026
K6 0.00329 -0.00044 -0.00238
K7 0.00055 -0.00008 -0.00120
K8 0.00211 -0.00010 -0.01030
K9 -0.00364 0.00585 0.00287
K10 0.00285 0.00357 0.00018
K11 -0.02724 0.00339 0.00122
K12 -0.00469 -0.00629 -0.00426
Ca1 -0.00844 0.01361 -0.00683
Ca2 -0.00194 -0.00129 -0.00004
Se1 -0.01093 0.00705 0.00405
Se2 -0.00030 -0.00334 0.00020
Se3 0.00272 0.06036 -0.00233
Se4 0.00037 -0.01421 -0.00074
Se5 0.00406 -0.01939 0.00517
Se6 0.55275 0.03913 0.05530
Se7 -0.00866 -0.06045 -0.00106
Se8 -0.00595 0.00526 0.00242
Pb1 -0.00234 0.00010 0.00172
Pb2 0.00242 -0.02501 0.00842

Se6 moved by 0.00395 0.01447 0.00005
O1 0.00272 -0.00275 0.00077
O2 -0.00171 0.00236 -0.00182
O3 -0.00255 -0.00192 -0.00027
O4 0.00498 0.00022 0.00591
O5 0.00902 -0.00316 -0.01856
O6 -0.00174 -0.00938 0.00100
O7 0.00812 0.00964 0.00485
O8 -0.00616 0.00282 -0.00834
O9 -0.00163 0.00043 0.00481
O10 0.01316 -0.03814 0.03643
O11 0.00363 0.00336 -0.00394
O12 -0.02867 -0.01400 -0.01842
O13 0.00156 -0.00086 0.00047
O14 -0.01177 -0.00453 -0.01101
O15 -0.00205 0.00127 0.00407
O16 -0.00465 0.00089 -0.00196
O17 0.01961 0.05261 -0.01274
O18 -0.00238 0.00485 0.00076
O19 0.03379 0.01103 0.02562
O20 -0.01092 0.04004 -0.03498
O21 -0.00770 0.00333 0.01896
O22 -0.04305 0.09841 -0.04143
O23 0.00180 0.00138 -0.00216
O24 0.19603 0.37072 0.08710
F1 0.00047 0.00007 0.00361
F2 0.00183 0.00138 -0.00280
F3 -0.00094 -0.00524 0.00021
F4 -0.00258 -0.00276 0.00018
K1 0.00343 0.00611 -0.00865
K2 0.00108 0.00146 0.00326
K3 -0.00028 0.00105 0.00109
K4 -0.00069 -0.00018 -0.00106
K5 -0.00055 -0.00248 -0.00057
K6 0.00074 -0.00033 0.00238
K7 0.00061 0.00113 -0.00073
K8 -0.00311 -0.00366 0.00240
K9 -0.00698 0.00894 0.00404
K10 -0.00685 0.00670 0.00409
K11 0.01038 -0.00528 0.00177
K12 0.00691 0.01549 0.00426
Ca1 -0.00231 0.00498 -0.00517
Ca2 -0.00213 0.00114 0.00028
Se1 -0.00382 0.01016 -0.00519
Se2 0.00050 -0.00390 -0.00330
Se3 0.00311 0.06005 -0.00175
Se4 0.00086 -0.01267 -0.00089
Se5 0.01615 -0.00208 0.01643
Se6 -0.18792 -0.55711 -0.02511
Se7 -0.01350 -0.06682 -0.00470
Se8 0.00395 -0.00250 0.00253
Pb1 -0.00247 -0.00064 0.00003
Pb2 0.01463 0.01833 -0.02173

Se6 moved by -0.00395 -0.01447 -0.00005
O1 0.00283 -0.00222 -0.00090
O2 -0.00232 0.00333 -0.00378
O3 0.00034 0.00371 0.00450
O4 0.00477 -0.00054 0.00430
O5 0.00913 -0.00354 -0.01888
O6 -0.00399 -0.01246 -0.00163
O7 0.00901 0.01189 0.00359
O8 -0.00529 0.00337 -0.00709
O9 -0.00120 0.00066 0.00421
O10 0.01319 -0.03783 0.03695
O11 -0.00098 -0.00616 -0.00204
O12 -0.02849 -0.01426 -0.01884
O13 0.00515 0.02271 -0.00025
O14 -0.00177 0.00676 -0.00104
O15 -0.00238 -0.00020 -0.00075
O16 0.00717 -0.00546 0.00668
O17 -0.01539 -0.05382 0.00194
O18 -0.00063 0.00211 0.00058
O19 0.02549 0.01788 0.01617
O20 -0.01405 0.04347 -0.03833
O21 -0.00808 0.00302 0.01840
O22 0.05194 -0.10501 0.05552
O23 0.00399 -0.00170 -0.00271
O24 -0.18978 -0.36495 -0.08575
F1 -0.00170 0.00061 0.00125
F2 0.00182 0.00166 -0.00341
F3 -0.00141 0.00209 0.00479
F4 0.00369 0.00262 -0.00312
K1 -0.00354 -0.00640 0.00847
K2 0.00106 0.00164 0.00404
K3 -0.00032 0.00071 0.00207
K4 -0.00065 -0.00095 -0.00081
K5 -0.00049 -0.00256 0.00107
K6 0.00043 0.00333 -0.00237
K7 -0.00004 -0.00027 -0.00079
K8 0.00079 0.00097 -0.01065
K9 0.00571 -0.01285 -0.00407
K10 0.00657 -0.00875 -0.00736
K11 -0.00936 0.00734 -0.00025
K12 -0.00623 -0.00975 -0.00487
Ca1 0.00324 -0.00342 0.00486
Ca2 -0.00034 -0.00146 -0.00052
Se1 -0.00314 0.01304 -0.00249
Se2 -0.00033 -0.00400 0.00029
Se3 0.00271 0.06053 -0.00178
Se4 -0.00010 -0.01474 -0.00134
Se5 -0.00802 -0.02209 -0.00402
Se6 0.16621 0.55537 0.02161
Se7 0.00019 -0.06272 0.00557
Se8 -0.00633 0.00737 0.00235
Pb1 -0.00245 -0.00008 0.00158
Pb2 -0.00668 -0.01804 0.01906

Se6 moved by 0.00250 0.00286 0.01451
O1 0.00272 -0.00336 -0.00449
O2 -0.00379 0.00499 -0.00830
O3 -0.00376 -0.00292 0.00556
O4 0.00220 -0.00088 -0.00385
O5 0.01014 -0.00440 -0.02440
O6 -0.00695 -0.01174 -0.00470
O7 0.00848 0.01036 0.00205
O8 -0.00850 0.00618 -0.01137
O9 0.00091 0.00113 -0.00093
O10 0.01189 -0.03510 0.03113
O11 0.00595 -0.00221 -0.00372
O12 -0.02936 -0.01517 -0.02262
O13 0.00613 0.01297 0.00520
O14 -0.00243 0.00160 0.00988
O15 -0.00040 0.00026 -0.00554
O16 0.00017 -0.00241 0.00049
O17 -0.10639 0.05008 0.19047
O18 -0.00014 0.00233 -0.00340
O19 0.02588 0.01468 0.02557
O20 -0.01219 0.04319 -0.03787
O21 -0.00701 0.00386 0.02424
O22 0.14756 -0.08418 0.18607
O23 0.00405 -0.00161 -0.00922
O24 0.09553 0.16269 0.09501
F1 0.00036 0.00382 -0.00410
F2 0.00237 0.00205 -0.00642
F3 -0.00091 0.00230 0.00004
F4 -0.00549 0.00245 0.00493
K1 -0.00426 -0.00419 -0.00194
K2 0.00124 0.00141 0.00644
K3 -0.00019 0.00037 0.00537
K4 -0.00073 -0.00084 0.00156
K5 -0.00089 -0.00326 0.00394
K6 -0.00005 0.00591 0.01324
K7 0.00069 0.00022 0.00177
K8 0.00247 0.00169 0.00763
K9 -0.00377 0.00410 -0.00288
K10 -0.00440 0.00481 -0.00720
K11 0.00631 0.00063 -0.01027
K12 0.00454 0.00787 -0.00279
Ca1 0.01165 -0.02018 0.00847
Ca2 -0.00205 -0.00065 0.00676
Se1 -0.00005 0.01354 0.00581
Se2 -0.00065 -0.00405 0.00738
Se3 0.00297 0.05915 0.00602
Se4 0.00013 -0.01313 0.00499
Se5 0.00240 -0.00501 -0.00651
Se6 -0.13989 -0.11512 -0.50422
Se7 -0.00417 -0.06695 -0.00033
Se8 -0.00519 0.00301 0.01093
Pb1 -0.00221 0.00016 0.01111
Pb2 -0.00097 -0.03054 0.00502

Se6 moved by -0.00250 -0.00286 -0.01451
O1 0.00284 -0.00160 0.00439
O2 -0.00023 0.00070 0.00270
O3 0.00161 0.00477 -0.00147
O4 0.00757 0.00056 0.01410
O5 0.00800 -0.00229 -0.01302
O6 0.00125 -0.01018 0.00406
O7 0.00867 0.01118 0.00637
O8 -0.00296 0.00002 -0.00410
O9 -0.00373 -0.00003 0.00992
O10 0.01447 -0.04090 0.04226
O11 -0.00336 -0.00061 -0.00228
O12 -0.02780 -0.01309 -0.01462
O13 0.00050 0.00902 -0.00511
O14 -0.01110 0.00083 -0.02196
O15 -0.00402 0.00086 0.00886
O16 0.00242 -0.00224 0.00432
O17 0.10026 -0.05153 -0.19070
O18 -0.00282 0.00459 0.00470
O19 0.03346 0.01416 0.01644
O20 -0.01274 0.04030 -0.03536
O21 -0.00873 0.00251 0.01314
O22 -0.15005 0.08537 -0.18176
O23 0.00175 0.00127 0.00434
O24 -0.10692 -0.17816 -0.10380
F1 -0.00160 -0.00321 0.00897
F2 0.00127 0.00099 0.00022
F3 -0.00145 -0.00545 0.00504
F4 0.00667 -0.00262 -0.00793
K1 0.00408 0.00389 0.00199
K2 0.00090 0.00168 0.00086
K3 -0.00041 0.00141 -0.00222
K4 -0.00062 -0.00030 -0.00340
K5 -0.00014 -0.00176 -0.00345
K6 0.00120 -0.00300 -0.01347
K7 -0.00012 0.00065 -0.00332
K8 -0.00467 -0.00428 -0.01572
K9 0.00237 -0.00792 0.00300
K10 0.00428 -0.00689 0.00375
K11 -0.00546 0.00148 0.01178
K12 -0.00398 -0.00223 0.00205
Ca1 -0.01070 0.02193 -0.00863
Ca2 -0.00042 0.00038 -0.00705
Se1 -0.00691 0.00972 -0.01353
Se2 0.00079 -0.00386 -0.01038
Se3 0.00285 0.06142 -0.00957
Se4 0.00062 -0.01431 -0.00717
Se5 0.00579 -0.01923 0.01922
Se6 0.15764 0.12718 0.51006
Se7 -0.00930 -0.06266 0.00107
Se8 0.00268 0.00191 -0.00604
Pb1 -0.00271 -0.00090 -0.00952
Pb2 0.00895 0.03040 -0.00799

Se7 moved by 0.01500 0.00006 0.00001
O1 -0.00202 -0.00618 -0.00151
O2 -0.00134 0.00131 -0.00074
O3 -0.00281 0.00164 0.00221
O4 0.00508 -0.00017 0.00579
O5 0.00898 -0.00321 -0.01866
O6 -0.00309 -0.01121 -0.00019
O7 0.00856 0.01066 0.00413
O8 -0.00568 0.00305 -0.00789
O9 -0.00183 0.00079 0.00475
O10 0.01272 -0.03754 0.03644
O11 0.00201 -0.00145 -0.00170
O12 -0.02859 -0.01404 -0.01859
O13 0.00123 0.01076 0.00103
O14 -0.01436 0.00185 -0.00989
O15 -0.00764 0.00213 0.00677
O16 0.00250 -0.00356 0.00163
O17 -0.00276 0.00182 -0.00679
O18 -0.00142 0.00615 0.00039
O19 0.24254 0.13833 0.12525
O20 0.06029 -0.03979 0.01052
O21 0.15558 -0.04394 -0.15455
O22 0.00119 -0.00038 0.00541
O23 0.00359 0.00003 -0.00250
O24 -0.00736 -0.01008 -0.00394
F1 -0.00059 0.00036 0.00245
F2 0.00182 0.00270 -0.00569
F3 -0.00614 -0.00163 0.00337
F4 0.00182 -0.00173 -0.00208
K1 -0.00017 -0.00008 0.00034
K2 -0.00020 0.00303 0.00537
K3 0.00005 0.00106 0.00161
K4 -0.00073 -0.00068 -0.00130
K5 -0.00088 -0.00233 0.00031
K6 0.00058 0.00159 0.00019
K7 -0.00077 0.00440 -0.00574
K8 -0.00056 -0.00652 -0.00610
K9 -0.00557 -0.00203 0.00378
K10 -0.00003 -0.00723 -0.00354
K11 0.00118 0.00697 -0.00248
K12 0.00241 0.00952 0.00189
Ca1 0.00058 0.00025 -0.00033
Ca2 0.00823 -0.00718 0.00688
Se1 -0.00296 0.01177 -0.00512
Se2 0.00632 0.00088 -0.00685
Se3 0.00295 0.05992 -0.00173
Se4 0.00057 -0.01358 -0.00111
Se5 0.01079 -0.01341 0.00525
Se6 0.00220 0.00540 0.00674
Se7 -0.52584 -0.05686 0.02029
Se8 -0.00169 0.00330 0.00420
Pb1 -0.00230 -0.00154 0.00074
Pb2 0.08355 -0.00337 0.00129

Se7 moved by -0.01500 -0.00006 -0.00001
O1 0.00764 0.00127 0.00139
O2 -0.00270 0.00441 -0.00490
O3 0.00067 0.00017 0.00193
O4 0.00470 -0.00015 0.00447
O5 0.00916 -0.00349 -0.01876
O6 -0.00259 -0.01067 -0.00041
O7 0.00858 0.01088 0.00430
O8 -0.00577 0.00313 -0.00755
O9 -0.00098 0.00030 0.00426
O10 0.01365 -0.03848 0.03697
O11 0.00057 -0.00135 -0.00425
O12 -0.02855 -0.01422 -0.01866
O13 0.00540 0.01117 -0.00092
O14 0.00084 0.00057 -0.00212
O15 0.00322 -0.00106 -0.00355
O16 0.00005 -0.00108 0.00311
O17 0.00642 -0.00340 -0.00381
O18 -0.00157 0.00075 0.00095
O19 -0.20243 -0.12003 -0.09435
O20 -0.08640 0.12198 -0.08320
O21 -0.16479 0.04845 0.17940
O22 0.00806 -0.00600 0.00867
O23 0.00220 -0.00040 -0.00240
O24 -0.00831 -0.01192 -0.00421
F1 -0.00066 0.00028 0.00243
F2 0.00183 0.00032 -0.00045
F3 0.00382 -0.00143 0.00164
F4 -0.00066 0.00155 -0.00090
K1 -0.00002 -0.00023 -0.00034
K2 0.00235 0.00003 0.00189
K3 -0.00066 0.00071 0.00154
K4 -0.00061 -0.00044 -0.00054
K5 -0.00014 -0.00270 0.00018
K6 0.00058 0.00137 -0.00025
K7 0.00140 -0.00357 0.00426
K8 -0.00174 0.00396 -0.00219
K9 0.00418 -0.00178 -0.00378
K10 -0.00008 0.00509 0.00017
K11 -0.00029 -0.00486 0.00398
K12 -0.00188 -0.00396 -0.00262
Ca1 0.00042 0.00151 0.00009
Ca2 -0.01088 0.00690 -0.00719
Se1 -0.00406 0.01144 -0.00258
Se2 -0.00632 -0.00886 0.00402
Se3 0.00287 0.06067 -0.00183
Se4 0.00017 -0.01386 -0.00109
Se5 -0.00265 -0.01077 0.00735
Se6 -0.00169 0.02070 -0.00088
Se7 0.52664 -0.05881 0.00352
Se8 -0.00066 0.00168 0.00075
Pb1 -0.00262 0.00083 0.00083
Pb2 -0.07573 0.00335 -0.00438

Se7 moved by 0.00395 0.01447 0.00005
O1 0.00757 0.00223 0.00199
O2 -0.00190 0.00395 -0.00246
O3 -0.00244 0.00170 0.00258
O4 0.00537 -0.00039 0.00623
O5 0.00870 -0.00353 -0.01803
O6 -0.00295 -0.01125 0.00024
O7 0.00862 0.01105 0.00484
O8 -0.00535 0.00287 -0.00716
O9 -0.00167 0.00061 0.00531
O10 0.01387 -0.04077 0.03810
O11 0.00112 -0.00124 -0.00138
O12 -0.02823 -0.01457 -0.01822
O13 0.00222 0.01169 0.00066
O14 -0.01154 0.00114 -0.00894
O15 0.00158 0.00465 -0.00321
O16 -0.00141 -0.00805 0.00038
O17 0.00224 0.00273 -0.00698
O18 -0.00392 -0.00255 -0.00125
O19 0.18627 0.17669 0.11422
O20 -0.06465 0.29677 -0.15475
O21 -0.00719 0.07025 0.02843
O22 0.00429 -0.00295 0.00716
O23 0.00165 -0.00277 -0.00522
O24 -0.00506 -0.01147 -0.00229
F1 -0.00068 0.00033 0.00304
F2 0.00204 -0.00060 0.00091
F3 0.00000 -0.00371 0.00136
F4 0.00057 -0.00146 -0.00245
K1 0.00005 0.00001 -0.00034
K2 0.00146 -0.00240 0.00541
K3 -0.00046 0.00093 0.00069
K4 -0.00069 -0.00067 -0.00146
K5 -0.00035 -0.00245 -0.00082
K6 0.00061 0.00153 -0.00051
K7 0.00478 0.00685 -0.00692
K8 -0.00714 0.00935 -0.00074
K9 -0.00240 -0.00300 0.00259
K10 -0.00406 0.00431 0.00293
K11 0.00406 0.00718 -0.00564
K12 0.00424 0.00949 0.00331
Ca1 0.00009 0.00110 -0.00071
Ca2 -0.00819 0.01040 -0.00662
Se1 -0.00317 0.01179 -0.00570
Se2 -0.00244 -0.00652 0.00081
Se3 0.00255 0.06155 -0.00263
Se4 0.00036 -0.01390 -0.00217
Se5 0.00880 -0.01377 0.00457
Se6 -0.00346 0.01007 0.00272
Se7 -0.13892 -0.57569 0.01670
Se8 0.00447 0.01025 0.00730
Pb1 -0.00195 0.00110 0.00099
Pb2 0.03262 -0.00894 0.00318

Se7 moved by -0.00395 -0.01447 -0.00005
O1 -0.00207 -0.00727 -0.00212
O2 -0.00211 0.00171 -0.00312
O3 0.00030 0.00010 0.00151
O4 0.00439 0.00007 0.00399
O5 0.00945 -0.00316 -0.01942
O6 -0.00273 -0.01062 -0.00085
O7 0.00853 0.01048 0.00359
O8 -0.00611 0.00332 -0.00830
O9 -0.00114 0.00050 0.00367
O10 0.01249 -0.03520 0.03526
O11 0.00148 -0.00154 -0.00460
O12 -0.02892 -0.01368 -0.01905
O13 0.00439 0.01019 -0.00056
O14 -0.00194 0.00125 -0.00317
O15 -0.00606 -0.00355 0.00663
O16 0.00400 0.00352 0.00435
O17 0.00141 -0.00422 -0.00367
O18 0.00088 0.00951 0.00252
O19 -0.13789 -0.15176 -0.07819
O20 0.04560 -0.22471 0.09188
O21 -0.00938 -0.06397 0.01000
O22 0.00495 -0.00339 0.00690
O23 0.00420 0.00243 0.00025
O24 -0.01055 -0.01046 -0.00582
F1 -0.00058 0.00030 0.00184
F2 0.00160 0.00364 -0.00713
F3 -0.00233 0.00058 0.00370
F4 0.00059 0.00127 -0.00047
K1 -0.00025 -0.00031 0.00034
K2 0.00066 0.00549 0.00185
K3 -0.00013 0.00085 0.00247
K4 -0.00064 -0.00046 -0.00037
K5 -0.00068 -0.00257 0.00132
K6 0.00054 0.00142 0.00046
K7 -0.00434 -0.00603 0.00556
K8 0.00473 -0.01190 -0.00752
K9 0.00101 -0.00075 -0.00255
K10 0.00411 -0.00655 -0.00646
K11 -0.00314 -0.00510 0.00707
K12 -0.00383 -0.00396 -0.00413
Ca1 0.00092 0.00066 0.00047
Ca2 0.00593 -0.01074 0.00655
Se1 -0.00385 0.01142 -0.00196
Se2 0.00260 -0.00132 -0.00384
Se3 0.00326 0.05901 -0.00088
Se4 0.00038 -0.01354 0.00001
Se5 -0.00065 -0.01039 0.00816
Se6 0.00391 0.01592 0.00319
Se7 0.13173 0.46172 -0.02153
Se8 -0.00693 -0.00533 -0.00225
Pb1 -0.00295 -0.00186 0.00067
Pb2 -0.02488 0.00895 -0.00623

Se7 moved by 0.00250 0.00286 0.01451
O1 -0.00155 -0.00480 -0.00052
O2 -0.00287 0.00325 -0.00589
O3 0.00015 0.00030 -0.00170
O4 0.00264 -0.00009 -0.00166
O5 0.01009 -0.00378 -0.02212
O6 -0.00285 -0.01091 -0.00288
O7 0.00820 0.00995 0.00117
O8 -0.00782 0.00448 -0.01295
O9 0.00041 0.00089 -0.00088
O10 0.01182 -0.03471 0.03352
O11 0.00365 -0.00075 -0.00882
O12 -0.02931 -0.01435 -0.02072
O13 0.00356 0.00945 -0.00191
O14 -0.00676 0.00066 -0.00654
O15 0.00557 0.00094 0.00725
O16 0.00186 -0.00445 0.00839
O17 0.00158 0.00252 -0.00285
O18 -0.00078 0.00976 0.00223
O19 0.17829 0.13203 0.15766
O20 0.03221 -0.06678 0.09649
O21 -0.13707 0.07038 0.25922
O22 0.00325 -0.00034 0.00482
O23 0.00011 -0.00084 -0.00062
O24 -0.00729 -0.00868 -0.00194
F1 -0.00018 0.00032 -0.00038
F2 0.00180 0.00425 -0.00804
F3 -0.00604 -0.00437 0.00853
F4 0.00072 -0.00127 -0.00300
K1 -0.00006 -0.00002 0.00206
K2 0.00189 0.00500 0.01491
K3 -0.00015 0.00068 0.00443
K4 -0.00060 -0.00044 0.00182
K5 -0.00072 -0.00293 0.00324
K6 0.00057 0.00130 0.00270
K7 -0.00568 -0.00348 -0.00084
K8 -0.00457 0.00346 -0.00659
K9 0.00202 0.00120 0.01260
K10 -0.00151 0.00318 -0.00751
K11 -0.00048 -0.00431 0.00118
K12 0.00214 0.00826 -0.00265
Ca1 0.00047 0.00062 0.00489
Ca2 0.01454 -0.01251 0.00834
Se1 -0.00372 0.01145 0.00411
Se2 0.00115 -0.00308 0.00220
Se3 0.00288 0.05967 0.00263
Se4 0.00091 -0.01388 0.00635
Se5 0.00237 -0.01071 0.01384
Se6 0.00124 0.00606 0.00356
Se7 -0.08700 -0.14091 -0.52833
Se8 -0.00029 0.00315 -0.00340
Pb1 -0.00268 -0.00148 0.00685
Pb2 0.01390 -0.00344 -0.02221

Se7 moved by -0.00250 -0.00286 -0.01451
O1 0.00712 -0.00010 0.00044
O2 -0.00116 0.00246 0.00028
O3 -0.00231 0.00153 0.00582
O4 0.00714 -0.00023 0.01194
O5 0.00804 -0.00291 -0.01529
O6 -0.00284 -0.01097 0.00228
O7 0.00895 0.01159 0.00726
O8 -0.00363 0.00170 -0.00247
O9 -0.00324 0.00019 0.00990
O10 0.01457 -0.04132 0.03992
O11 -0.00107 -0.00207 0.00289
O12 -0.02783 -0.01391 -0.01651
O13 0.00304 0.01250 0.00202
O14 -0.00675 0.00173 -0.00564
O15 -0.00993 0.00013 -0.00398
O16 0.00076 -0.00020 -0.00360
O17 0.00208 -0.00405 -0.00786
O18 -0.00223 -0.00291 -0.00088
O19 -0.12988 -0.10860 -0.11898
O20 -0.05494 0.14349 -0.16668
O21 0.13349 -0.06601 -0.23335
O22 0.00597 -0.00602 0.00919
O23 0.00569 0.00047 -0.00423
O24 -0.00839 -0.01328 -0.00628
F1 -0.00108 0.00033 0.00526
F2 0.00184 -0.00120 0.00189
F3 0.00372 0.00125 -0.00348
F4 0.00046 0.00113 0.00003
K1 -0.00014 -0.00030 -0.00204
K2 0.00027 -0.00188 -0.00742
K3 -0.00045 0.00108 -0.00129
K4 -0.00074 -0.00069 -0.00366
K5 -0.00031 -0.00210 -0.00275
K6 0.00059 0.00166 -0.00276
K7 0.00626 0.00433 -0.00073
K8 0.00227 -0.00610 -0.00180
K9 -0.00353 -0.00506 -0.01286
K10 0.00146 -0.00538 0.00419
K11 0.00136 0.00644 0.00041
K12 -0.00165 -0.00274 0.00197
Ca1 0.00054 0.00110 -0.00512
Ca2 -0.01706 0.01218 -0.00873
Se1 -0.00328 0.01177 -0.01183
Se2 -0.00108 -0.00487 -0.00511
Se3 0.00294 0.06094 -0.00621
Se4 -0.00017 -0.01355 -0.00857
Se5 0.00591 -0.01350 -0.00114
Se6 -0.00071 0.02007 0.00250
Se7 0.07028 0.02582 0.54076
Se8 -0.00213 0.00187 0.00826
Pb1 -0.00223 0.00076 -0.00529
Pb2 -0.00600 0.00340 0.01938

Se8 moved by 0.01500 0.00006 0.00001
O1 0.00265 -0.00408 -0.00139
O2 -0.00449 0.00513 -0.00435
O3 -0.00133 0.00088 0.00277
O4 0.00424 0.00012 0.00645
O5 0.01153 -0.00276 -0.01832
O6 -0.00265 -0.01080 -0.00043
O7 0.00857 0.01055 0.00448
O8 -0.00557 0.00287 -0.00744
O9 -0.00057 0.00167 0.00513
O10 0.00622 -0.03469 0.03225
O11 0.00068 -0.00156 -0.00291
O12 -0.02901 -0.01314 -0.01722
O13 0.00348 0.01086 0.00075
O14 -0.00651 0.00215 -0.00396
O15 -0.00477 0.00239 0.00062
O16 0.16350 -0.11620 0.12437
O17 0.00020 0.00119 0.00095
O18 0.18922 0.16612 0.04713
O19 0.02790 0.01436 0.02053
O20 -0.00848 0.03355 -0.03382
O21 -0.00725 0.00115 0.01891
O22 0.00591 -0.00454 0.00881
O23 0.17566 -0.03607 -0.13979
O24 -0.01165 -0.01331 -0.00487
F1 -0.00057 0.00033 0.00233
F2 0.00366 -0.00003 -0.00744
F3 -0.00792 -0.00253 0.00446
F4 0.00135 0.00094 -0.00325
K1 0.00034 -0.00024 0.00013
K2 0.00250 0.00702 0.00147
K3 -0.00047 0.00078 0.00230
K4 -0.00069 -0.00026 -0.00081
K5 -0.00041 -0.00281 0.00042
K6 0.00066 0.00139 -0.00044
K7 -0.00071 -0.00636 -0.00277
K8 0.02752 -0.00339 -0.00434
K9 -0.00058 -0.00224 -0.00009
K10 -0.00211 0.00216 -0.00883
K11 -0.00065 0.00311 0.00417
K12 0.00454 -0.00236 0.00297
Ca1 -0.00066 0.00110 -0.00001
Ca2 0.00939 0.02155 0.00857
Se1 -0.00407 0.01154 -0.00419
Se2 0.00210 -0.00984 0.00169
Se3 0.00927 0.05594 -0.00075
Se4 0.00078 -0.01339 -0.00200
Se5 0.00331 -0.01176 0.00501
Se6 0.00498 0.01709 -0.00277
Se7 -0.00723 -0.05868 0.00030
Se8 -0.55300 -0.00980 -0.02626
Pb1 -0.01624 -0.00737 -0.00240
Pb2 0.00741 -0.00781 -0.00610

Se8 moved by -0.01500 -0.00006 -0.00001
O1 0.00296 -0.00084 0.00127
O2 0.00047 0.00057 -0.00127
O3 -0.00085 0.00095 0.00138
O4 0.00553 -0.00042 0.00384
O5 0.00663 -0.00393 -0.01911
O6 -0.00303 -0.01108 -0.00017
O7 0.00857 0.01098 0.00395
O8 -0.00588 0.00331 -0.00800
O9 -0.00225 -0.00061 0.00390
O10 0.02016 -0.04129 0.04107
O11 0.00190 -0.00124 -0.00304
O12 -0.02820 -0.01509 -0.02000
O13 0.00316 0.01108 -0.00063
O14 -0.00702 0.00029 -0.00807
O15 0.00040 -0.00128 0.00267
O16 -0.16441 0.11773 -0.12761
O17 0.00349 -0.00271 -0.01153
O18 -0.18130 -0.14586 -0.04146
O19 0.03128 0.01455 0.02130
O20 -0.01645 0.04997 -0.03947
O21 -0.00852 0.00522 0.01845
O22 0.00336 -0.00185 0.00527
O23 -0.17568 0.03715 0.14601
O24 -0.00401 -0.00869 -0.00324
F1 -0.00068 0.00031 0.00255
F2 -0.00001 0.00310 0.00126
F3 0.00560 -0.00059 0.00058
F4 -0.00018 -0.00113 0.00026
K1 -0.00053 -0.00006 -0.00013
K2 -0.00033 -0.00393 0.00583
K3 -0.00013 0.00099 0.00086
K4 -0.00065 -0.00087 -0.00104
K5 -0.00062 -0.00222 0.00007
K6 0.00051 0.00156 0.00038
K7 0.00131 0.00728 0.00126
K8 -0.03000 0.00076 -0.00402
K9 -0.00083 -0.00157 0.00016
K10 0.00199 -0.00426 0.00540
K11 0.00156 -0.00100 -0.00263
K12 -0.00399 0.00799 -0.00373
Ca1 0.00164 0.00067 -0.00023
Ca2 -0.01190 -0.02183 -0.00880
Se1 -0.00295 0.01168 -0.00351
Se2 -0.00199 0.00190 -0.00462
Se3 -0.00339 0.06461 -0.00273
Se4 -0.00002 -0.01405 -0.00022
Se5 0.00492 -0.01247 0.00761
Se6 -0.00447 0.00901 0.00857
Se7 -0.00616 -0.07086 0.00060
Se8 0.54911 -0.00630 0.02393
Pb1 0.01125 0.00661 0.00380
Pb2 0.00064 0.00771 0.00307

Se8 moved by 0.00395 0.01447 0.00005
O1 0.00432 -0.00631 0.00132
O2 -0.00110 0.00112 -0.00165
O3 -0.00128 0.00076 0.00175
O4 0.00446 -0.00032 0.00485
O5 0.00991 -0.00230 -0.01866
O6 -0.00292 -0.01084 -0.00009
O7 0.00896 0.01078 0.00454
O8 -0.00552 0.00279 -0.00743
O9 -0.00102 0.00281 0.00439
O10 0.00677 -0.03533 0.03124
O11 0.00139 -0.00116 -0.00279
O12 -0.02911 -0.01299 -0.01612
O13 0.00253 0.00942 0.00090
O14 -0.00768 0.00076 -0.00895
O15 -0.00073 0.00034 0.00192
O16 -0.06444 0.13864 -0.08241
O17 0.00563 0.00339 -0.00917
O18 0.19979 0.29105 0.07023
O19 0.03100 0.01185 0.02028
O20 -0.01092 0.03075 -0.03405
O21 -0.00849 0.00060 0.01768
O22 0.00428 -0.00231 0.00698
O23 0.01714 0.06354 -0.00138
O24 -0.00612 -0.00843 -0.00219
F1 -0.00067 0.00029 0.00271
F2 0.00201 -0.00069 -0.00694
F3 -0.00502 -0.00728 0.00429
F4 0.00106 -0.00044 -0.00020
K1 -0.00018 -0.00001 -0.00032
K2 0.00428 0.00664 -0.00081
K3 0.00002 0.00132 0.00156
K4 -0.00063 -0.00058 -0.00133
K5 -0.00086 -0.00217 0.00041
K6 0.00057 0.00139 -0.00024
K7 -0.00626 0.00718 0.00351
K8 0.00750 -0.00697 -0.00355
K9 -0.00084 -0.00157 0.00016
K10 0.00317 0.00487 -0.01136
K11 0.00084 -0.00068 0.00238
K12 -0.00197 0.00633 -0.00381
Ca1 0.00079 0.00092 -0.00122
Ca2 0.01060 0.02571 0.00891
Se1 -0.00325 0.01129 -0.00411
Se2 -0.00506 -0.00200 -0.00581
Se3 0.00937 0.05521 -0.00060
Se4 -0.00012 -0.01342 -0.00131
Se5 0.00564 -0.01106 0.00730
Se6 -0.00120 0.00987 0.00331
Se7 -0.00611 -0.05562 -0.00069
Se8 -0.15567 -0.52493 0.01349
Pb1 -0.01061 -0.00669 0.00507
Pb2 -0.00429 0.01444 0.00803

Se8 moved by -0.00395 -0.01447 -0.00005
O1 0.00116 0.00126 -0.00148
O2 -0.00293 0.00454 -0.00398
O3 -0.00091 0.00106 0.00240
O4 0.00531 0.00002 0.00544
O5 0.00823 -0.00436 -0.01874
O6 -0.00276 -0.01103 -0.00051
O7 0.00818 0.01075 0.00388
O8 -0.00593 0.00339 -0.00802
O9 -0.00179 -0.00171 0.00461
O10 0.01951 -0.04055 0.04209
O11 0.00121 -0.00165 -0.00317
O12 -0.02806 -0.01522 -0.02106
O13 0.00409 0.01252 -0.00076
O14 -0.00586 0.00165 -0.00312
O15 -0.00367 0.00069 0.00139
O16 0.06497 -0.14272 0.08505
O17 -0.00191 -0.00497 -0.00151
O18 -0.18291 -0.26616 -0.06215
O19 0.02838 0.01715 0.02164
O20 -0.01399 0.05259 -0.03917
O21 -0.00731 0.00580 0.01976
O22 0.00495 -0.00404 0.00705
O23 -0.01040 -0.06357 -0.00418
O24 -0.00953 -0.01352 -0.00593
F1 -0.00059 0.00035 0.00217
F2 0.00164 0.00374 0.00065
F3 0.00260 0.00417 0.00079
F4 0.00013 0.00026 -0.00277
K1 -0.00001 -0.00030 0.00033
K2 -0.00217 -0.00351 0.00817
K3 -0.00062 0.00044 0.00161
K4 -0.00071 -0.00054 -0.00052
K5 -0.00017 -0.00287 0.00009
K6 0.00059 0.00157 0.00018
K7 0.00664 -0.00623 -0.00495
K8 -0.00969 0.00429 -0.00475
K9 -0.00059 -0.00223 -0.00011
K10 -0.00318 -0.00699 0.00775
K11 0.00008 0.00282 -0.00084
K12 0.00247 -0.00073 0.00304
Ca1 0.00020 0.00081 0.00098
Ca2 -0.01272 -0.02573 -0.00896
Se1 -0.00377 0.01192 -0.00359
Se2 0.00525 -0.00577 0.00283
Se3 -0.00344 0.06525 -0.00300
Se4 0.00087 -0.01400 -0.00088
Se5 0.00262 -0.01316 0.00531
Se6 0.00168 0.01615 0.00256
Se7 -0.00734 -0.07402 0.00140
Se8 0.13417 0.51091 -0.01230
Pb1 0.00556 0.00581 -0.00363
Pb2 0.01243 -0.01442 -0.01109

Se8 moved by 0.00250 0.00286 0.01451
O1 0.00266 -0.00150 0.00494
O2 -0.00154 0.00394 -0.00139
O3 0.00093 0.00066 -0.00211
O4 0.00162 -0.00182 -0.00881
O5 0.00777 -0.00443 -0.02301
O6 -0.00405 -0.01271 -0.00394
O7 0.00933 0.01122 0.00158
O8 -0.00816 0.00566 -0.01338
O9 0.00166 0.00431 -0.00301
O10 0.01362 -0.04072 0.03730
O11 0.00371 -0.00238 -0.01084
O12 -0.02671 -0.01492 -0.02038
O13 0.00339 0.01157 -0.00240
O14 -0.00888 0.00214 -0.00854
O15 -0.00269 0.00247 0.01085
O16 0.13087 -0.11424 0.20318
O17 0.00669 -0.00536 -0.00589
O18 0.10570 0.14055 0.08913
O19 0.02954 0.01475 0.02216
O20 -0.00924 0.03460 -0.02838
O21 -0.00960 0.00081 0.02099
O22 0.00259 -0.00146 0.00143
O23 -0.13498 0.05337 0.22541
O24 -0.01051 -0.01173 -0.00700
F1 -0.00014 0.00028 -0.00075
F2 0.00128 -0.00101 -0.00287
F3 -0.00621 -0.00311 0.00866
F4 0.00138 0.00172 -0.00720
K1 -0.00014 -0.00036 0.00352
K2 -0.00073 -0.00334 0.00357
K3 0.00012 0.00141 0.00322
K4 -0.00038 -0.00126 0.00166
K5 -0.00108 -0.00169 0.00228
K6 0.00031 0.00182 0.00352
K7 -0.00244 0.00528 -0.00737
K8 0.00596 -0.00178 -0.01457
K9 -0.00094 -0.00226 0.00273
K10 -0.00607 -0.00646 -0.00131
K11 0.00211 0.00496 0.01332
K12 0.00562 -0.00455 0.00357
Ca1 0.00051 -0.00087 0.00775
Ca2 0.00399 0.01331 -0.00498
Se1 -0.00058 0.01241 0.00756
Se2 0.00233 -0.00930 -0.00994
Se3 -0.00047 0.06254 0.00234
Se4 -0.00138 -0.01499 0.00823
Se5 0.00361 -0.01218 0.01178
Se6 0.00057 0.01295 0.01081
Se7 -0.00499 -0.05796 -0.00671
Se8 -0.10848 -0.08619 -0.54725
Pb1 0.00252 0.00460 0.03655
Pb2 -0.00005 0.01120 -0.00598

Se8 moved by -0.00250 -0.00286 -0.01451
O1 0.00291 -0.00352 -0.00503
O2 -0.00242 0.00166 -0.00416
O3 -0.00311 0.00117 0.00625
O4 0.00814 0.00149 0.01900
O5 0.01032 -0.00223 -0.01437
O6 -0.00164 -0.00918 0.00334
O7 0.00782 0.01032 0.00686
O8 -0.00329 0.00053 -0.00206
O9 -0.00447 -0.00317 0.01201
O10 0.01276 -0.03529 0.03616
O11 -0.00112 -0.00041 0.00490
O12 -0.03037 -0.01331 -0.01687
O13 0.00323 0.01038 0.00251
O14 -0.00466 0.00029 -0.00352
O15 -0.00170 -0.00143 -0.00757
O16 -0.13825 0.11949 -0.20869
O17 -0.00304 0.00384 -0.00483
O18 -0.10406 -0.12853 -0.08827
O19 0.02973 0.01424 0.01969
O20 -0.01572 0.04899 -0.04494
O21 -0.00615 0.00560 0.01633
O22 0.00664 -0.00492 0.01263
O23 0.12896 -0.05266 -0.21898
O24 -0.00514 -0.01029 -0.00116
F1 -0.00111 0.00035 0.00564
F2 0.00235 0.00401 -0.00331
F3 0.00389 0.00009 -0.00364
F4 -0.00021 -0.00194 0.00421
K1 -0.00005 0.00006 -0.00352
K2 0.00286 0.00643 0.00371
K3 -0.00071 0.00037 -0.00009
K4 -0.00096 0.00012 -0.00353
K5 0.00004 -0.00331 -0.00180
K6 0.00085 0.00113 -0.00358
K7 0.00298 -0.00438 0.00580
K8 -0.00829 -0.00084 0.00630
K9 -0.00048 -0.00156 -0.00266
K10 0.00602 0.00435 -0.00204
K11 -0.00126 -0.00287 -0.01195
K12 -0.00510 0.01018 -0.00427
Ca1 0.00049 0.00264 -0.00800
Ca2 -0.00642 -0.01363 0.00463
Se1 -0.00639 0.01080 -0.01524
Se2 -0.00227 0.00154 0.00689
Se3 0.00626 0.05796 -0.00602
Se4 0.00210 -0.01245 -0.01042
Se5 0.00463 -0.01206 0.00086
Se6 -0.00004 0.01316 -0.00496
Se7 -0.00842 -0.07170 0.00767
Se8 0.12305 0.07503 0.55146
Pb1 -0.00733 -0.00530 -0.03442
Pb2 0.00817 -0.01133 0.00308

Pb1 moved by 0.01500 0.00006 0.00001
O1 0.00415 0.00087 0.00124
O2 -0.00427 0.00617 -0.00357
O3 -0.00169 0.00094 0.00201
O4 0.01212 -0.00547 -0.01056
O5 -0.01916 -0.00021 -0.00258
O6 -0.00256 -0.01150 -0.00089
O7 0.00908 0.00930 0.00323
O8 -0.00367 0.00090 -0.00558
O9 0.00927 0.00928 -0.00005
O10 -0.00156 -0.03391 0.03379
O11 0.00182 -0.00148 -0.00542
O12 -0.02742 -0.03447 -0.03475
O13 0.00343 0.01107 0.00008
O14 -0.00687 0.00138 -0.00601
O15 -0.00500 0.00266 0.00464
O16 0.00177 -0.00083 -0.00118
O17 0.00220 -0.00108 -0.00569
O18 0.00454 0.00822 0.00507
O19 0.02969 0.01453 0.02113
O20 -0.01192 0.04131 -0.03604
O21 -0.00783 0.00311 0.01880
O22 0.00454 -0.00320 0.00696
O23 0.01747 -0.00051 -0.00650
O24 -0.00787 -0.01108 -0.00426
F1 -0.00102 0.00085 0.00259
F2 0.00578 -0.00474 -0.00082
F3 -0.00179 -0.00135 0.00310
F4 0.00057 -0.00018 -0.00160
K1 -0.00009 0.00017 -0.00002
K2 0.00286 0.00634 0.00491
K3 0.00188 0.00462 0.00291
K4 0.00093 -0.00432 0.00219
K5 -0.00163 -0.00934 -0.00207
K6 0.00231 0.00115 -0.00207
K7 0.00088 -0.00308 0.00177
K8 0.00027 -0.00117 -0.00440
K9 -0.00077 -0.00217 -0.00014
K10 -0.00023 -0.00123 -0.00171
K11 0.00055 0.00127 0.00127
K12 0.00049 0.00251 -0.00012
Ca1 0.00051 0.00176 0.00001
Ca2 0.00065 0.00304 -0.00662
Se1 -0.00155 0.01263 0.00305
Se2 0.00343 -0.01340 -0.00435
Se3 0.08222 0.06855 -0.00689
Se4 0.00234 -0.00304 -0.00895
Se5 0.00401 -0.01230 0.00652
Se6 0.00012 0.01305 0.00323
Se7 -0.00654 -0.06433 0.00007
Se8 -0.01501 -0.00218 0.01095
Pb1 -0.08489 0.00037 0.02574
Pb2 0.00346 0.00042 -0.00240

Pb1 moved by -0.01500 -0.00006 -0.00001
O1 0.00142 -0.00585 -0.00135
O2 0.00026 -0.00050 -0.00202
O3 -0.00049 0.00089 0.00211
O4 -0.00204 0.00513 0.02091
O5 0.03739 -0.00648 -0.03463
O6 -0.00303 -0.01031 0.00030
O7 0.00795 0.01217 0.00520
O8 -0.00777 0.00528 -0.00979
O9 -0.01213 -0.00825 0.00921
O10 0.02796 -0.04223 0.03976
O11 0.00076 -0.00134 -0.00043
O12 -0.03332 0.00703 -0.00174
O13 0.00320 0.01087 0.00003
O14 -0.00668 0.00104 -0.00605
O15 0.00060 -0.00157 -0.00132
O16 0.00084 -0.00380 0.00593
O17 0.00146 -0.00047 -0.00493
O18 -0.00750 -0.00129 -0.00379
O19 0.02962 0.01445 0.02077
O20 -0.01302 0.04219 -0.03722
O21 -0.00795 0.00329 0.01858
O22 0.00471 -0.00318 0.00709
O23 -0.01208 -0.00002 0.00112
O24 -0.00779 -0.01091 -0.00387
F1 -0.00023 -0.00022 0.00226
F2 -0.00203 0.00779 -0.00540
F3 -0.00055 -0.00175 0.00199
F4 0.00061 -0.00002 -0.00137
K1 -0.00009 -0.00048 0.00003
K2 -0.00068 -0.00331 0.00239
K3 -0.00253 -0.00275 0.00028
K4 -0.00231 0.00312 -0.00398
K5 0.00071 0.00435 0.00259
K6 -0.00112 0.00182 0.00211
K7 -0.00026 0.00398 -0.00335
K8 -0.00256 -0.00147 -0.00396
K9 -0.00064 -0.00163 0.00019
K10 0.00015 -0.00092 -0.00170
K11 0.00034 0.00084 0.00023
K12 0.00006 0.00309 -0.00061
Ca1 0.00045 0.00000 -0.00025
Ca2 -0.00329 -0.00328 0.00629
Se1 -0.00576 0.01058 -0.01092
Se2 -0.00331 0.00549 0.00133
Se3 -0.07632 0.05210 0.00311
Se4 -0.00130 -0.02443 0.00655
Se5 0.00422 -0.01193 0.00614
Se6 0.00037 0.01301 0.00267
Se7 -0.00684 -0.06529 0.00078
Se8 0.01251 0.00718 -0.00587
Pb1 0.08344 -0.00169 -0.02476
Pb2 0.00459 -0.00041 -0.00061

Pb1 moved by 0.00395 0.01447 0.00005
O1 0.00095 -0.00943 -0.00204
O2 0.00068 -0.00235 -0.00330
O3 -0.00307 0.00217 0.00425
O4 -0.00153 0.01228 0.00400
O5 0.00405 0.00352 -0.01685
O6 -0.00509 -0.01610 -0.00264
O7 -0.00051 -0.00136 0.00465
O8 -0.00111 -0.00325 0.00444
O9 -0.00269 0.04188 0.00299
O10 0.00679 -0.03485 0.03720
O11 0.00345 -0.00130 -0.00966
O12 -0.03278 -0.00446 -0.01839
O13 0.00365 0.01087 0.00097
O14 -0.00661 0.00143 -0.00533
O15 -0.00044 -0.00248 -0.00139
O16 0.00182 -0.00053 -0.00028
O17 0.00223 -0.00070 -0.00584
O18 0.00268 0.01137 0.00474
O19 0.03048 0.01431 0.02127
O20 -0.01144 0.03842 -0.03372
O21 -0.00831 0.00298 0.01941
O22 0.00463 -0.00358 0.00676
O23 0.00982 0.00487 -0.00683
O24 -0.00774 -0.01116 -0.00424
F1 0.00044 -0.00211 0.00108
F2 -0.00115 -0.00021 0.00224
F3 -0.00208 -0.00183 0.00466
F4 0.00044 -0.00089 -0.00085
K1 0.00013 0.00192 -0.00039
K2 0.00578 0.01039 0.00679
K3 0.00437 0.01040 0.00471
K4 -0.00418 -0.00055 -0.00304
K5 -0.00869 0.01053 0.00755
K6 0.00052 -0.00028 0.00074
K7 -0.00348 0.00183 -0.00487
K8 -0.00054 -0.00234 -0.00440
K9 -0.00084 -0.00308 -0.00121
K10 -0.00020 -0.00107 -0.00229
K11 0.00071 0.00131 0.00151
K12 0.00044 0.00278 -0.00079
Ca1 -0.00010 0.00629 -0.00110
Ca2 0.00864 0.00592 -0.01554
Se1 0.00453 0.01291 0.01155
Se2 -0.00641 0.00997 0.00685
Se3 0.02049 0.05417 -0.00440
Se4 0.02486 0.00041 -0.03981
Se5 0.00443 -0.01310 0.00467
Se6 -0.00025 0.01288 0.00370
Se7 -0.00781 -0.06288 -0.00093
Se8 -0.01157 -0.00313 0.01181
Pb1 -0.02267 -0.10367 0.01231
Pb2 0.00426 0.00084 -0.00072

Pb1 moved by -0.00395 -0.01447 -0.00005
O1 0.00453 0.00441 0.00195
O2 -0.00468 0.00801 -0.00227
O3 0.00091 -0.00036 -0.00013
O4 0.01135 -0.01261 0.00654
O5 0.01403 -0.01022 -0.02058
O6 -0.00054 -0.00569 0.00204
O7 0.01761 0.02289 0.00376
O8 -0.01038 0.00948 -0.01994
O9 -0.00082 -0.04437 0.00781
O10 0.01946 -0.04100 0.03610
O11 -0.00088 -0.00151 0.00378
O12 -0.02443 -0.02398 -0.01897
O13 0.00297 0.01107 -0.00087
O14 -0.00694 0.00099 -0.00675
O15 -0.00398 0.00355 0.00473
O16 0.00076 -0.00409 0.00501
O17 0.00144 -0.00086 -0.00480
O18 -0.00567 -0.00442 -0.00350
O19 0.02884 0.01467 0.02063
O20 -0.01349 0.04507 -0.03951
O21 -0.00747 0.00342 0.01797
O22 0.00461 -0.00279 0.00730
O23 -0.00412 -0.00536 0.00172
O24 -0.00791 -0.01083 -0.00390
F1 -0.00170 0.00276 0.00377
F2 0.00480 0.00409 -0.00852
F3 -0.00029 -0.00124 0.00042
F4 0.00073 0.00070 -0.00214
K1 -0.00033 -0.00224 0.00041
K2 -0.00372 -0.00729 0.00045
K3 -0.00488 -0.00860 -0.00148
K4 0.00285 -0.00053 0.00121
K5 0.00749 -0.01549 -0.00693
K6 0.00065 0.00324 -0.00083
K7 0.00401 -0.00102 0.00332
K8 -0.00175 -0.00028 -0.00391
K9 -0.00058 -0.00072 0.00128
K10 0.00012 -0.00108 -0.00111
K11 0.00018 0.00081 0.00000
K12 0.00010 0.00282 0.00007
Ca1 0.00110 -0.00457 0.00090
Ca2 -0.01095 -0.00630 0.01503
Se1 -0.01166 0.01028 -0.01935
Se2 0.00673 -0.01800 -0.01002
Se3 -0.01445 0.06649 0.00106
Se4 -0.02425 -0.02809 0.03797
Se5 0.00382 -0.01112 0.00799
Se6 0.00073 0.01319 0.00221
Se7 -0.00559 -0.06672 0.00176
Se8 0.00913 0.00816 -0.00676
Pb1 0.01868 0.10604 -0.01259
Pb2 0.00379 -0.00083 -0.00227

Pb1 moved by 0.00250 0.00286 0.01451
O1 0.00345 -0.00546 0.00149
O2 0.00207 -0.00346 0.00517
O3 0.00081 0.00146 -0.00275
O4 -0.01265 0.01583 0.02868
O5 0.00112 0.00083 0.00175
O6 -0.01079 -0.02302 -0.00618
O7 0.00982 0.01352 0.00678
O8 -0.00604 0.00488 -0.00731
O9 -0.00383 -0.00679 0.02299
O10 0.01709 -0.04401 0.04809
O11 0.00740 -0.00250 -0.01840
O12 -0.04389 -0.00981 -0.00428
O13 0.00275 0.01079 -0.00301
O14 -0.01026 0.00173 -0.01518
O15 -0.00191 -0.00231 0.00079
O16 -0.00281 0.00282 -0.01074
O17 0.00596 -0.00099 -0.01384
O18 0.00298 0.00568 -0.00596
O19 0.02898 0.01370 0.01787
O20 -0.01290 0.04438 -0.03936
O21 -0.00645 0.00242 0.01374
O22 0.00138 -0.00103 0.00043
O23 0.00793 -0.00461 -0.01472
O24 -0.00792 -0.01197 -0.00827
F1 -0.00051 -0.00066 0.00246
F2 0.00301 0.00737 0.00414
F3 -0.00067 -0.00029 0.00101
F4 0.00093 -0.00043 -0.00599
K1 -0.00121 0.00187 0.00299
K2 0.00342 0.00577 -0.00065
K3 0.00243 0.00408 -0.00396
K4 0.00216 -0.00445 -0.00162
K5 -0.00521 0.00543 -0.00546
K6 -0.00219 0.00151 0.00147
K7 0.00351 -0.00425 -0.00033
K8 -0.00027 -0.00110 -0.00220
K9 -0.00123 -0.00307 0.00403
K10 -0.00085 -0.00200 0.00278
K11 0.00111 0.00176 0.00662
K12 0.00091 0.00182 0.00359
Ca1 0.00334 0.00291 0.00651
Ca2 -0.00757 -0.00781 -0.00106
Se1 0.01553 0.01820 0.03754
Se2 -0.00523 0.00839 -0.00605
Se3 0.01812 0.06401 -0.02504
Se4 -0.00420 -0.02773 0.00185
Se5 0.00621 -0.01348 0.01492
Se6 -0.00079 0.01244 0.01369
Se7 -0.00694 -0.06424 0.00618
Se8 -0.00786 0.00585 0.03988
Pb1 0.00864 -0.01522 -0.10216
Pb2 0.00313 0.00121 0.00711

Pb1 moved by -0.00250 -0.00286 -0.01451
O1 0.00209 0.00049 -0.00165
O2 -0.00611 0.00917 -0.01081
O3 -0.00301 0.00038 0.00693
O4 0.02195 -0.01478 -0.01483
O5 0.01727 -0.00754 -0.03889
O6 0.00509 0.00105 0.00555
O7 0.00723 0.00797 0.00170
O8 -0.00535 0.00126 -0.00801
O9 0.00088 0.00775 -0.01388
O10 0.00924 -0.03190 0.02513
O11 -0.00476 -0.00033 0.01251
O12 -0.01339 -0.01856 -0.03325
O13 0.00388 0.01115 0.00314
O14 -0.00328 0.00069 0.00314
O15 -0.00248 0.00339 0.00245
O16 0.00546 -0.00751 0.01561
O17 -0.00232 -0.00054 0.00324
O18 -0.00608 0.00117 0.00721
O19 0.03033 0.01529 0.02401
O20 -0.01205 0.03915 -0.03395
O21 -0.00932 0.00399 0.02362
O22 0.00786 -0.00535 0.01364
O23 -0.00256 0.00413 0.00936
O24 -0.00772 -0.01001 0.00014
F1 -0.00075 0.00129 0.00245
F2 0.00065 -0.00430 -0.01047
F3 -0.00168 -0.00282 0.00402
F4 0.00024 0.00023 0.00303
K1 0.00101 -0.00216 -0.00300
K2 -0.00129 -0.00271 0.00803
K3 -0.00302 -0.00230 0.00707
K4 -0.00349 0.00330 -0.00027
K5 0.00416 -0.01046 0.00586
K6 0.00332 0.00144 -0.00156
K7 -0.00297 0.00517 -0.00115
K8 -0.00204 -0.00154 -0.00609
K9 -0.00019 -0.00074 -0.00399
K10 0.00078 -0.00012 -0.00620
K11 -0.00022 0.00035 -0.00512
K12 -0.00038 0.00380 -0.00433
Ca1 -0.00233 -0.00111 -0.00678
Ca2 0.00515 0.00757 0.00098
Se1 -0.02253 0.00520 -0.04470
Se2 0.00537 -0.01634 0.00313
Se3 -0.01217 0.05667 0.02177
Se4 0.00505 0.00022 -0.00440
Se5 0.00204 -0.01075 -0.00232
Se6 0.00126 0.01363 -0.00781
Se7 -0.00645 -0.06542 -0.00530
Se8 0.00543 -0.00100 -0.03568
Pb1 -0.01277 0.01358 0.10082
Pb2 0.00494 -0.00124 -0.01006

Pb2 moved by 0.01500 0.00006 0.00001
O1 0.00875 0.00222 0.00435
O2 -0.00153 0.00433 -0.00632
O3 -0.00053 0.00086 -0.00046
O4 0.00479 0.00001 0.00514
O5 0.00914 -0.00343 -0.01862
O6 -0.00273 -0.01084 -0.00028
O7 0.00854 0.01068 0.00401
O8 -0.00582 0.00309 -0.00779
O9 -0.00104 0.00024 0.00412
O10 0.01371 -0.03842 0.03726
O11 0.00070 -0.00138 -0.00303
O12 -0.02855 -0.01407 -0.01845
O13 0.00352 0.01034 -0.00053
O14 0.00020 -0.00412 -0.02160
O15 0.01249 0.00027 -0.00209
O16 -0.00098 0.00100 0.00162
O17 0.01247 0.00775 -0.00994
O18 -0.00014 0.00685 0.00195
O19 0.03413 -0.00627 0.00342
O20 -0.02708 0.04594 -0.03958
O21 -0.03628 0.00628 0.03504
O22 0.00667 -0.00536 0.00907
O23 0.00011 0.00193 0.00055
O24 -0.00717 -0.01239 -0.00505
F1 -0.00065 0.00024 0.00231
F2 0.00122 0.00173 -0.00257
F3 0.00269 -0.00765 0.00480
F4 0.00019 0.00045 -0.00130
K1 -0.00011 0.00018 -0.00001
K2 0.00247 0.00171 0.00347
K3 -0.00049 0.00073 0.00158
K4 -0.00056 -0.00035 -0.00039
K5 -0.00030 -0.00280 0.00050
K6 0.00051 0.00121 -0.00018
K7 0.00079 -0.00303 0.00173
K8 0.00060 0.00355 -0.00287
K9 0.00102 -0.00225 -0.00212
K10 0.00216 0.00260 -0.00040
K11 0.00210 -0.00264 0.00381
K12 -0.00087 -0.00414 -0.00270
Ca1 0.00055 0.00174 0.00002
Ca2 0.00078 0.00293 -0.00646
Se1 -0.00360 0.01142 -0.00365
Se2 -0.01365 -0.00860 0.00677
Se3 0.00306 0.06075 -0.00211
Se4 0.00024 -0.01370 -0.00081
Se5 0.00623 -0.01110 0.01342
Se6 0.00178 0.02373 -0.00458
Se7 0.07286 -0.05679 -0.00447
Se8 0.00218 -0.00703 -0.00044
Pb1 -0.00302 0.00003 -0.00009
Pb2 -0.08157 0.00154 0.02400

Pb2 moved by -0.01500 -0.00006 -0.00001
O1 -0.00324 -0.00720 -0.00441
O2 -0.00251 0.00135 0.00074
O3 -0.00163 0.00098 0.00447
O4 0.00498 -0.00033 0.00510
O5 0.00901 -0.00326 -0.01883
O6 -0.00296 -0.01105 -0.00032
O7 0.00861 0.01085 0.00441
O8 -0.00564 0.00310 -0.00767
O9 -0.00178 0.00086 0.00486
O10 0.01264 -0.03755 0.03612
O11 0.00190 -0.00143 -0.00292
O12 -0.02860 -0.01418 -0.01881
O13 0.00301 0.01153 0.00063
O14 -0.01405 0.00657 0.00942
O15 -0.01648 0.00098 0.00587
O16 0.00356 -0.00563 0.00313
O17 -0.00876 -0.00925 -0.00086
O18 -0.00289 0.00008 -0.00063
O19 0.02878 0.03445 0.03768
O20 0.00210 0.03773 -0.03386
O21 0.02039 0.00011 0.00209
O22 0.00257 -0.00100 0.00490
O23 0.00569 -0.00229 -0.00546
O24 -0.00836 -0.00954 -0.00309
F1 -0.00061 0.00040 0.00255
F2 0.00242 0.00132 -0.00366
F3 -0.00514 0.00454 0.00028
F4 0.00099 -0.00063 -0.00165
K1 -0.00010 -0.00048 0.00003
K2 -0.00033 0.00140 0.00388
K3 -0.00010 0.00105 0.00158
K4 -0.00078 -0.00078 -0.00144
K5 -0.00073 -0.00223 0.00001
K6 0.00064 0.00174 0.00014
K7 -0.00029 0.00386 -0.00322
K8 -0.00294 -0.00611 -0.00543
K9 -0.00247 -0.00157 0.00208
K10 -0.00219 -0.00484 -0.00303
K11 -0.00117 0.00482 -0.00236
K12 0.00130 0.00971 0.00196
Ca1 0.00048 0.00000 -0.00025
Ca2 -0.00307 -0.00330 0.00625
Se1 -0.00340 0.01180 -0.00403
Se2 0.01383 0.00066 -0.00993
Se3 0.00276 0.05982 -0.00142
Se4 0.00049 -0.01374 -0.00136
Se5 0.00230 -0.01314 -0.00058
Se6 -0.00161 0.00237 0.01071
Se7 -0.08634 -0.07291 0.00557
Se8 -0.00460 0.01200 0.00539
Pb1 -0.00189 -0.00078 0.00173
Pb2 0.08619 -0.00097 -0.02632

Pb2 moved by 0.00395 0.01447 0.00005
O1 0.00688 0.00531 0.00407
O2 -0.00145 0.00459 -0.00535
O3 0.00110 0.00107 -0.00477
O4 0.00505 0.00006 0.00583
O5 0.00867 -0.00355 -0.01801
O6 -0.00252 -0.01105 0.00061
O7 0.00867 0.01060 0.00404
O8 -0.00572 0.00270 -0.00800
O9 -0.00102 0.00064 0.00398
O10 0.01419 -0.04129 0.03952
O11 -0.00072 -0.00013 -0.00077
O12 -0.02777 -0.01431 -0.01832
O13 0.00092 0.00568 -0.00231
O14 -0.01336 0.01401 -0.00721
O15 0.00465 0.00563 -0.00247
O16 0.00397 -0.00744 0.00184
O17 0.00097 0.04385 -0.00860
O18 -0.00321 -0.00339 -0.00136
O19 0.02549 0.02400 0.02110
O20 -0.01878 0.04471 -0.03614
O21 -0.01289 0.01006 0.02077
O22 0.00929 -0.00961 0.01922
O23 0.00467 -0.00317 -0.00554
O24 -0.01682 -0.02318 -0.00366
F1 -0.00078 -0.00048 0.00309
F2 0.00095 0.00123 -0.00102
F3 -0.00414 -0.00415 0.00797
F4 0.00165 -0.00254 -0.00282
K1 0.00013 0.00196 -0.00040
K2 0.00166 0.00052 0.00342
K3 -0.00046 0.00090 0.00099
K4 -0.00040 -0.00031 -0.00016
K5 -0.00035 -0.00252 -0.00018
K6 0.00045 0.00028 -0.00128
K7 -0.00335 0.00186 -0.00479
K8 0.00364 0.00749 -0.00092
K9 -0.00078 -0.00367 0.00080
K10 0.00454 0.00846 0.00138
K11 -0.00307 0.00104 -0.00138
K12 -0.00781 0.01579 0.00676
Ca1 -0.00010 0.00633 -0.00112
Ca2 0.00846 0.00598 -0.01514
Se1 -0.00319 0.01062 -0.00551
Se2 -0.01018 -0.00958 0.00749
Se3 0.00179 0.06211 -0.00308
Se4 -0.00013 -0.01388 -0.00034
Se5 0.01243 -0.01101 0.02203
Se6 0.02478 0.02764 -0.03599
Se7 0.01095 -0.07078 -0.00233
Se8 -0.00799 0.01651 0.01105
Pb1 -0.00221 0.00045 0.00161
Pb2 -0.01681 -0.10610 0.01141

Pb2 moved by -0.00395 -0.01447 -0.00005
O1 -0.00134 -0.01031 -0.00410
O2 -0.00256 0.00108 -0.00022
O3 -0.00326 0.00076 0.00882
O4 0.00472 -0.00038 0.00442
O5 0.00948 -0.00314 -0.01944
O6 -0.00316 -0.01083 -0.00120
O7 0.00848 0.01093 0.00439
O8 -0.00573 0.00348 -0.00745
O9 -0.00180 0.00047 0.00502
O10 0.01215 -0.03467 0.03382
O11 0.00329 -0.00265 -0.00518
O12 -0.02939 -0.01395 -0.01894
O13 0.00565 0.01617 0.00242
O14 -0.00023 -0.01158 -0.00517
O15 -0.00896 -0.00441 0.00599
O16 -0.00139 0.00284 0.00289
O17 0.00337 -0.04183 -0.00384
O18 0.00028 0.01036 0.00266
O19 0.03387 0.00516 0.02089
O20 -0.00606 0.03866 -0.03705
O21 -0.00281 -0.00366 0.01659
O22 -0.00001 0.00319 -0.00512
O23 0.00114 0.00283 0.00061
O24 0.00121 0.00120 -0.00447
F1 -0.00048 0.00111 0.00179
F2 0.00271 0.00180 -0.00520
F3 0.00178 0.00023 -0.00283
F4 -0.00048 0.00233 -0.00013
K1 -0.00033 -0.00225 0.00039
K2 0.00048 0.00257 0.00387
K3 -0.00014 0.00088 0.00216
K4 -0.00094 -0.00082 -0.00168
K5 -0.00068 -0.00250 0.00067
K6 0.00071 0.00266 0.00121
K7 0.00395 -0.00094 0.00328
K8 -0.00586 -0.01011 -0.00733
K9 -0.00065 -0.00013 -0.00071
K10 -0.00472 -0.01063 -0.00485
K11 0.00396 0.00103 0.00288
K12 0.00851 -0.01026 -0.00761
Ca1 0.00110 -0.00454 0.00087
Ca2 -0.01108 -0.00622 0.01509
Se1 -0.00383 0.01258 -0.00218
Se2 0.01030 0.00162 -0.01062
Se3 0.00404 0.05844 -0.00043
Se4 0.00087 -0.01356 -0.00184
Se5 -0.00408 -0.01319 -0.00926
Se6 -0.02418 -0.00132 0.04156
Se7 -0.02456 -0.05893 0.00299
Se8 0.00535 -0.01143 -0.00595
Pb1 -0.00270 -0.00121 0.00001
Pb2 0.02397 0.10299 -0.01249

Pb2 moved by 0.00250 0.00286 0.01451
O1 0.00731 -0.00023 -0.00658
O2 -0.00611 0.00805 -0.01596
O3 0.00496 -0.00011 -0.01338
O4 0.00141 0.00030 -0.00401
O5 0.01051 -0.00414 -0.02366
O6 -0.00339 -0.01108 -0.00338
O7 0.00848 0.00979 0.00001
O8 -0.00896 0.00526 -0.01432
O9 0.00273 0.00029 -0.00405
O10 0.01274 -0.03541 0.03398
O11 0.00321 -0.00087 -0.00783
O12 -0.02922 -0.01492 -0.02166
O13 -0.00470 -0.00098 -0.00589
O14 -0.02367 0.01626 0.01428
O15 0.00310 -0.00375 -0.01026
O16 0.00545 -0.00865 0.01038
O17 -0.00040 -0.00801 0.01307
O18 -0.00084 0.00042 0.00223
O19 0.01401 0.01892 0.03561
O20 -0.00871 0.03559 -0.02518
O21 -0.01574 0.00734 0.03913
O22 0.00424 -0.00140 0.00733
O23 0.00321 -0.00307 -0.00331
O24 -0.00649 -0.00824 -0.00156
F1 -0.00028 -0.00001 -0.00208
F2 0.00233 0.00280 -0.00459
F3 0.00003 0.00436 0.00985
F4 0.00071 -0.00108 -0.00149
K1 -0.00121 0.00188 0.00302
K2 0.00196 0.00178 0.00559
K3 -0.00112 -0.00007 0.00608
K4 -0.00001 0.00015 0.00493
K5 0.00013 -0.00349 0.00421
K6 0.00007 0.00031 0.00397
K7 0.00347 -0.00424 -0.00034
K8 0.00123 0.00295 -0.00849
K9 -0.00345 -0.00189 0.00156
K10 0.00268 0.00214 -0.00720
K11 0.00325 -0.00279 0.00008
K12 -0.00440 0.01070 -0.00609
Ca1 0.00331 0.00289 0.00655
Ca2 -0.00761 -0.00781 -0.00124
Se1 -0.00142 0.01030 0.00476
Se2 -0.00662 -0.00055 0.03637
Se3 0.00263 0.06089 0.00397
Se4 -0.00065 -0.01429 0.00966
Se5 0.02315 -0.00606 0.04738
Se6 -0.00432 -0.00074 0.00629
Se7 0.00859 -0.06107 -0.02285
Se8 -0.00663 0.01499 -0.00213
Pb1 -0.00335 0.00084 0.00938
Pb2 0.01436 -0.01433 -0.10211

Pb2 moved by -0.00250 -0.00286 -0.01451
O1 -0.00166 -0.00468 0.00654
O2 0.00203 -0.00231 0.01025
O3 -0.00718 0.00197 0.01744
O4 0.00836 -0.00062 0.01423
O5 0.00763 -0.00256 -0.01377
O6 -0.00229 -0.01080 0.00276
O7 0.00866 0.01174 0.00841
O8 -0.00250 0.00093 -0.00115
O9 -0.00553 0.00079 0.01301
O10 0.01363 -0.04059 0.03945
O11 -0.00059 -0.00194 0.00182
O12 -0.02793 -0.01335 -0.01559
O13 0.01135 0.02301 0.00603
O14 0.01058 -0.01523 -0.02998
O15 -0.00708 0.00495 0.01401
O16 -0.00283 0.00399 -0.00558
O17 0.00420 0.00661 -0.02383
O18 -0.00216 0.00650 -0.00086
O19 0.04543 0.01017 0.00656
O20 -0.01621 0.04784 -0.04793
O21 -0.00029 -0.00092 -0.00206
O22 0.00494 -0.00492 0.00658
O23 0.00257 0.00271 -0.00151
O24 -0.00906 -0.01370 -0.00664
F1 -0.00097 0.00066 0.00693
F2 0.00131 0.00026 -0.00158
F3 -0.00239 -0.00748 -0.00466
F4 0.00047 0.00090 -0.00152
K1 0.00102 -0.00221 -0.00298
K2 0.00019 0.00133 0.00170
K3 0.00052 0.00182 -0.00290
K4 -0.00133 -0.00127 -0.00676
K5 -0.00116 -0.00155 -0.00370
K6 0.00110 0.00265 -0.00401
K7 -0.00288 0.00505 -0.00125
K8 -0.00352 -0.00554 0.00010
K9 0.00205 -0.00191 -0.00146
K10 -0.00277 -0.00430 0.00385
K11 -0.00236 0.00492 0.00148
K12 0.00495 -0.00510 0.00547
Ca1 -0.00232 -0.00119 -0.00673
Ca2 0.00510 0.00744 0.00077
Se1 -0.00560 0.01292 -0.01240
Se2 0.00673 -0.00723 -0.03865
Se3 0.00318 0.05972 -0.00754
Se4 0.00139 -0.01314 -0.01181
Se5 -0.01492 -0.01835 -0.03525
Se6 0.00468 0.02687 0.00000
Se7 -0.02211 -0.06867 0.02344
Se8 0.00417 -0.00998 0.00697
Pb1 -0.00157 -0.00155 -0.00780
Pb2 -0.00706 0.01526 0.10213
```

### The stretched cell

Its vectors, as rows in Å, are:

```
 7.3720   0.0011   0.0013
 2.2721   8.4667   0.0066
 2.4493   2.7828  14.2917
```

It returned this stress in GPa, positive in tension:

```
 0.4725   0.0011   0.0187
 0.0011   0.4659  -0.0160
 0.0187  -0.0160   0.4718
```

So its pressure is -0.4698 GPa from the relaxed cell's -0.0002, at a volume +1.20% from it. The largest force left on an atom is 63.6 meV/Å. Its displaced cells returned these forces in eV/Å, with the shifts in Å:

```
at rest
O1 0.00363 -0.00227 0.00052
O2 -0.00190 0.00276 -0.00295
O3 -0.00101 0.00097 0.00210
O4 0.00483 -0.00089 0.00518
O5 0.00895 -0.00208 -0.01900
O6 -0.00334 -0.01130 -0.00050
O7 0.00902 0.01070 0.00490
O8 -0.00576 0.00372 -0.00764
O9 -0.00148 0.00031 0.00439
O10 0.01170 -0.04311 0.03003
O11 0.00122 -0.00146 -0.00303
O12 -0.02828 -0.01038 -0.01948
O13 0.00384 0.01132 0.00026
O14 -0.00672 0.00194 -0.00611
O15 -0.00203 0.00068 0.00145
O16 0.00123 -0.00222 0.00253
O17 0.00190 -0.00056 -0.00522
O18 -0.00235 0.00323 0.00011
O19 0.02930 0.01064 0.02173
O20 -0.01090 0.04678 -0.02984
O21 -0.00781 0.00193 0.01894
O22 0.00466 -0.00380 0.00694
O23 0.00273 -0.00031 -0.00225
O24 -0.00827 -0.01095 -0.00473
F1 -0.00072 0.00033 0.00247
F2 0.00183 0.00131 -0.00298
F3 -0.00117 -0.00127 0.00239
F4 0.00067 -0.00011 -0.00153
K1 -0.00009 -0.00015 0.00000
K2 0.00115 0.00076 0.00235
K3 -0.00039 0.00106 0.00173
K4 -0.00059 -0.00054 -0.00090
K5 -0.00046 -0.00215 0.00036
K6 0.00053 0.00141 -0.00007
K7 0.00027 0.00042 -0.00075
K8 -0.00122 -0.00045 -0.00281
K9 -0.00067 -0.00184 0.00008
K10 0.00006 -0.00125 -0.00183
K11 0.00037 0.00102 0.00074
K12 0.00021 0.00241 -0.00047
Ca1 0.00050 0.00087 -0.00012
Ca2 -0.00122 -0.00015 -0.00012
Se1 -0.00277 0.01258 -0.00336
Se2 -0.00048 -0.00402 -0.00123
Se3 0.00522 0.05828 0.00450
Se4 -0.00020 -0.01406 -0.00177
Se5 0.00334 -0.01309 0.00585
Se6 0.00079 0.01337 0.00361
Se7 -0.00901 -0.06263 -0.00599
Se8 -0.00069 0.00256 0.00219
Pb1 -0.00237 -0.00029 0.00071
Pb2 0.00395 -0.00009 -0.00139

O1 moved by 0.01500 0.00000 0.00000
O1 -0.26497 -0.19693 -0.06676
O2 0.02489 0.00977 0.02221
O3 -0.00101 0.00109 0.00255
O4 0.00529 -0.00115 0.00562
O5 0.00880 -0.00107 -0.01944
O6 -0.00323 -0.01096 -0.00068
O7 0.01087 0.01102 0.00456
O8 -0.00596 0.00393 -0.00787
O9 -0.00234 -0.00082 0.00181
O10 0.00838 -0.04088 0.02819
O11 0.00118 -0.00142 -0.00275
O12 -0.02854 -0.01013 -0.01956
O13 0.00375 0.01127 0.00060
O14 -0.00632 0.00162 -0.00629
O15 0.02714 0.01945 -0.01582
O16 0.00238 -0.00311 0.00338
O17 0.00168 -0.00070 -0.00536
O18 -0.00102 0.00785 0.00067
O19 0.03101 0.01027 0.02219
O20 -0.00336 0.04459 -0.02224
O21 -0.00938 0.00096 0.01971
O22 0.00473 -0.00384 0.00716
O23 0.00315 -0.00233 -0.00230
O24 -0.00817 -0.01077 -0.00471
F1 -0.00118 -0.00015 0.00329
F2 0.01003 0.00776 -0.00715
F3 -0.00413 -0.00124 0.00392
F4 0.00064 -0.00010 -0.00117
K1 -0.00026 -0.00013 -0.00028
K2 -0.00052 0.00048 0.00186
K3 0.00271 0.00045 0.00484
K4 -0.00026 -0.00152 -0.00314
K5 -0.00310 0.00005 -0.00039
K6 0.00053 0.00149 -0.00025
K7 -0.00252 0.00305 0.00041
K8 -0.00188 -0.00282 -0.00184
K9 -0.00071 -0.00180 -0.00017
K10 0.00028 -0.00154 -0.00266
K11 0.00038 0.00097 0.00043
K12 -0.00001 0.00242 -0.00069
Ca1 0.00093 0.00092 -0.00066
Ca2 0.00778 0.00506 0.00139
Se1 -0.00287 0.01226 -0.00359
Se2 0.19285 0.14733 0.05158
Se3 0.00508 0.05556 0.00562
Se4 -0.00153 -0.01450 -0.00008
Se5 0.00369 -0.01312 0.00533
Se6 0.00054 0.01337 0.00363
Se7 -0.01371 -0.05648 -0.01095
Se8 -0.00074 0.00439 0.00187
Pb1 -0.00090 -0.00233 0.00168
Pb2 0.00993 0.00243 0.00231

O1 moved by -0.01500 0.00000 0.00000
O1 0.25999 0.17859 0.06283
O2 -0.02806 -0.00375 -0.02736
O3 -0.00102 0.00085 0.00167
O4 0.00438 -0.00064 0.00473
O5 0.00911 -0.00309 -0.01857
O6 -0.00344 -0.01163 -0.00033
O7 0.00719 0.01040 0.00527
O8 -0.00556 0.00352 -0.00741
O9 -0.00058 0.00143 0.00695
O10 0.01501 -0.04524 0.03186
O11 0.00127 -0.00149 -0.00330
O12 -0.02803 -0.01062 -0.01939
O13 0.00394 0.01137 -0.00008
O14 -0.00711 0.00226 -0.00588
O15 -0.03034 -0.01721 0.01844
O16 0.00009 -0.00134 0.00168
O17 0.00209 -0.00045 -0.00506
O18 -0.00368 -0.00142 -0.00047
O19 0.02753 0.01099 0.02125
O20 -0.01851 0.04894 -0.03754
O21 -0.00621 0.00289 0.01814
O22 0.00459 -0.00375 0.00673
O23 0.00232 0.00174 -0.00221
O24 -0.00837 -0.01113 -0.00475
F1 -0.00028 0.00080 0.00167
F2 -0.00645 -0.00527 0.00124
F3 0.00180 -0.00125 0.00089
F4 0.00071 -0.00013 -0.00189
K1 0.00008 -0.00018 0.00027
K2 0.00220 0.00127 0.00303
K3 -0.00352 0.00166 -0.00136
K4 -0.00091 0.00044 0.00133
K5 0.00219 -0.00433 0.00109
K6 0.00053 0.00132 0.00012
K7 0.00312 -0.00222 -0.00191
K8 -0.00054 0.00190 -0.00377
K9 -0.00062 -0.00187 0.00032
K10 -0.00016 -0.00096 -0.00099
K11 0.00035 0.00107 0.00106
K12 0.00043 0.00239 -0.00025
Ca1 0.00007 0.00083 0.00042
Ca2 -0.01027 -0.00579 -0.00176
Se1 -0.00267 0.01289 -0.00312
Se2 -0.18233 -0.14269 -0.04959
Se3 0.00538 0.06098 0.00339
Se4 0.00110 -0.01365 -0.00346
Se5 0.00296 -0.01306 0.00635
Se6 0.00106 0.01338 0.00358
Se7 -0.00430 -0.06877 -0.00094
Se8 -0.00066 0.00074 0.00254
Pb1 -0.00386 0.00178 -0.00028
Pb2 -0.00200 -0.00258 -0.00515

O1 moved by 0.00389 0.01449 0.00001
O1 -0.25453 -0.28201 -0.07988
O2 0.00809 -0.03013 0.01111
O3 -0.00133 0.00114 0.00289
O4 0.00585 -0.00067 0.00751
O5 0.01010 -0.00005 -0.02116
O6 -0.00281 -0.01045 -0.00085
O7 0.01002 0.00993 0.00485
O8 -0.00530 0.00307 -0.00685
O9 -0.00370 0.00064 0.00620
O10 0.00495 -0.02710 0.02188
O11 0.00116 -0.00136 -0.00226
O12 -0.03185 -0.00952 -0.02047
O13 0.00380 0.01120 0.00081
O14 -0.00619 0.00154 -0.00596
O15 0.02054 -0.01097 -0.02620
O16 0.00093 -0.00060 0.00222
O17 0.00145 -0.00175 -0.00456
O18 0.00243 0.01547 0.00165
O19 0.03098 0.00970 0.02190
O20 -0.00208 0.04130 -0.02141
O21 -0.00928 0.00063 0.01993
O22 0.00489 -0.00395 0.00753
O23 0.00315 0.00076 -0.00392
O24 -0.00837 -0.01057 -0.00439
F1 -0.00131 -0.00022 0.00300
F2 0.01291 0.00777 -0.00966
F3 -0.00461 0.00155 0.00990
F4 0.00059 -0.00008 -0.00091
K1 -0.00015 -0.00008 -0.00047
K2 -0.00565 0.00545 0.00341
K3 0.00096 0.00180 0.00769
K4 -0.00070 -0.00119 -0.00356
K5 -0.00204 -0.00029 0.00054
K6 0.00071 0.00131 -0.00022
K7 0.00358 0.00041 -0.00084
K8 -0.00200 -0.00432 -0.00119
K9 -0.00069 -0.00181 -0.00044
K10 -0.00030 -0.00178 -0.00321
K11 0.00036 0.00099 0.00053
K12 0.00058 0.00216 -0.00144
Ca1 0.00064 0.00128 -0.00087
Ca2 0.00735 0.01846 0.00543
Se1 -0.00388 0.01194 -0.00437
Se2 0.20364 0.26892 0.07711
Se3 0.00763 0.05061 0.01143
Se4 -0.00024 -0.01287 -0.00267
Se5 0.00365 -0.01303 0.00481
Se6 0.00084 0.01311 0.00279
Se7 -0.01371 -0.05485 -0.01025
Se8 -0.00222 -0.00021 0.00387
Pb1 0.00114 -0.00800 -0.00101
Pb2 0.00998 0.00669 0.00006

O1 moved by -0.00389 -0.01449 -0.00001
O1 0.24436 0.26691 0.07600
O2 -0.01220 0.03498 -0.01701
O3 -0.00070 0.00079 0.00133
O4 0.00383 -0.00112 0.00289
O5 0.00777 -0.00411 -0.01679
O6 -0.00386 -0.01214 -0.00015
O7 0.00801 0.01148 0.00494
O8 -0.00623 0.00438 -0.00844
O9 0.00075 -0.00011 0.00254
O10 0.01855 -0.05926 0.03828
O11 0.00129 -0.00155 -0.00377
O12 -0.02468 -0.01121 -0.01844
O13 0.00389 0.01145 -0.00030
O14 -0.00723 0.00235 -0.00617
O15 -0.02443 0.01210 0.02888
O16 0.00153 -0.00387 0.00284
O17 0.00232 0.00059 -0.00584
O18 -0.00725 -0.00922 -0.00153
O19 0.02753 0.01158 0.02154
O20 -0.01980 0.05238 -0.03838
O21 -0.00632 0.00323 0.01793
O22 0.00443 -0.00365 0.00636
O23 0.00230 -0.00145 -0.00056
O24 -0.00817 -0.01134 -0.00508
F1 -0.00014 0.00088 0.00195
F2 -0.00942 -0.00519 0.00384
F3 0.00235 -0.00409 -0.00524
F4 0.00076 -0.00014 -0.00216
K1 -0.00003 -0.00024 0.00046
K2 0.00790 -0.00398 0.00129
K3 -0.00177 0.00021 -0.00418
K4 -0.00048 0.00015 0.00174
K5 0.00114 -0.00406 0.00018
K6 0.00035 0.00150 0.00007
K7 -0.00302 0.00037 -0.00065
K8 -0.00045 0.00345 -0.00440
K9 -0.00064 -0.00186 0.00060
K10 0.00043 -0.00072 -0.00042
K11 0.00037 0.00106 0.00096
K12 -0.00017 0.00265 0.00052
Ca1 0.00036 0.00045 0.00063
Ca2 -0.01121 -0.02167 -0.00674
Se1 -0.00166 0.01321 -0.00238
Se2 -0.18548 -0.26199 -0.07318
Se3 0.00276 0.06592 -0.00252
Se4 -0.00017 -0.01524 -0.00084
Se5 0.00300 -0.01315 0.00687
Se6 0.00077 0.01365 0.00440
Se7 -0.00431 -0.07045 -0.00167
Se8 0.00091 0.00547 0.00051
Pb1 -0.00577 0.00749 0.00234
Pb2 -0.00203 -0.00691 -0.00300

O1 moved by 0.00249 0.00283 0.01452
O1 -0.14046 -0.14023 -0.09665
O2 0.02743 0.00883 0.01008
O3 -0.00233 0.00124 0.00584
O4 0.00597 -0.00123 0.00756
O5 0.00926 -0.00131 -0.01982
O6 -0.00339 -0.01170 0.00116
O7 0.00985 0.01126 0.00654
O8 -0.00447 0.00278 -0.00477
O9 -0.00351 0.00380 0.00777
O10 0.00906 -0.03965 0.02495
O11 0.00010 -0.00139 -0.00066
O12 -0.02924 -0.00996 -0.01999
O13 0.00468 0.01231 0.00209
O14 -0.00446 0.00291 0.00141
O15 -0.00584 -0.02031 -0.02387
O16 0.00143 -0.00233 0.00156
O17 -0.00044 -0.00499 -0.00105
O18 -0.00070 0.00758 -0.00134
O19 0.02749 0.01027 0.02163
O20 -0.00451 0.04601 -0.02600
O21 -0.00815 0.00124 0.02038
O22 0.00584 -0.00499 0.00975
O23 0.00407 -0.00104 -0.00682
O24 -0.00904 -0.01116 -0.00368
F1 -0.00079 -0.00011 0.00487
F2 0.00484 0.00207 -0.00863
F3 -0.00278 0.00249 0.00609
F4 0.00046 -0.00002 0.00008
K1 0.00007 -0.00019 -0.00169
K2 -0.00270 0.00195 0.00714
K3 0.00140 0.00345 0.00109
K4 -0.00078 -0.00171 -0.00415
K5 -0.00209 0.00037 -0.00091
K6 0.00065 0.00158 -0.00146
K7 0.00162 0.00021 0.00239
K8 -0.00155 -0.00180 -0.00101
K9 -0.00048 -0.00192 -0.00163
K10 -0.00032 -0.00179 -0.00301
K11 0.00014 0.00131 -0.00042
K12 0.00070 0.00177 -0.00150
Ca1 0.00009 0.00145 -0.00406
Ca2 0.00443 0.01061 0.01200
Se1 -0.00274 0.01298 -0.00647
Se2 0.10672 0.12168 0.09123
Se3 0.00538 0.05448 0.00742
Se4 -0.00026 -0.01381 -0.00568
Se5 0.00140 -0.01297 0.00016
Se6 0.00217 0.01386 -0.00112
Se7 -0.01190 -0.05808 -0.00819
Se8 -0.00218 0.00402 0.00743
Pb1 -0.00034 -0.00429 0.00229
Pb2 0.01019 0.00443 -0.00830

O1 moved by -0.00249 -0.00283 -0.01452
O1 0.14260 0.13239 0.09782
O2 -0.03037 -0.00292 -0.01577
O3 0.00031 0.00070 -0.00167
O4 0.00369 -0.00055 0.00276
O5 0.00865 -0.00286 -0.01820
O6 -0.00329 -0.01091 -0.00217
O7 0.00819 0.01014 0.00325
O8 -0.00707 0.00467 -0.01053
O9 0.00055 -0.00315 0.00103
O10 0.01435 -0.04651 0.03512
O11 0.00235 -0.00152 -0.00541
O12 -0.02733 -0.01080 -0.01897
O13 0.00298 0.01031 -0.00159
O14 -0.00900 0.00093 -0.01373
O15 0.00169 0.02146 0.02682
O16 0.00103 -0.00212 0.00352
O17 0.00425 0.00396 -0.00943
O18 -0.00402 -0.00116 0.00156
O19 0.03116 0.01101 0.02184
O20 -0.01738 0.04754 -0.03371
O21 -0.00747 0.00263 0.01751
O22 0.00347 -0.00260 0.00411
O23 0.00136 0.00042 0.00237
O24 -0.00747 -0.01074 -0.00578
F1 -0.00065 0.00077 0.00006
F2 -0.00116 0.00057 0.00271
F3 0.00046 -0.00511 -0.00136
F4 0.00089 -0.00020 -0.00316
K1 -0.00025 -0.00012 0.00169
K2 0.00501 -0.00045 -0.00246
K3 -0.00220 -0.00138 0.00252
K4 -0.00040 0.00064 0.00236
K5 0.00117 -0.00467 0.00165
K6 0.00041 0.00123 0.00133
K7 -0.00106 0.00060 -0.00392
K8 -0.00089 0.00092 -0.00462
K9 -0.00086 -0.00175 0.00180
K10 0.00045 -0.00071 -0.00064
K11 0.00060 0.00074 0.00191
K12 -0.00030 0.00306 0.00057
Ca1 0.00092 0.00029 0.00385
Ca2 -0.00721 -0.01167 -0.01229
Se1 -0.00278 0.01217 -0.00021
Se2 -0.10296 -0.12570 -0.09399
Se3 0.00507 0.06209 0.00160
Se4 -0.00013 -0.01429 0.00217
Se5 0.00531 -0.01321 0.01160
Se6 -0.00061 0.01288 0.00837
Se7 -0.00610 -0.06722 -0.00382
Se8 0.00083 0.00111 -0.00310
Pb1 -0.00442 0.00373 -0.00087
Pb2 -0.00239 -0.00467 0.00552

O2 moved by 0.01500 0.00000 0.00000
O1 0.02981 0.00120 0.02472
O2 -0.17322 0.10529 -0.15643
O3 -0.00143 0.00125 0.00361
O4 0.00592 -0.00255 0.00483
O5 0.00884 -0.00107 -0.01944
O6 -0.00319 -0.01117 -0.00047
O7 0.01462 0.01444 0.00913
O8 -0.00465 0.00379 -0.00659
O9 0.00309 -0.00090 0.00082
O10 0.01003 -0.03911 0.02820
O11 0.00087 -0.00137 -0.00235
O12 -0.02782 -0.01149 -0.01997
O13 0.00404 0.01169 0.00113
O14 -0.00594 0.00211 -0.00379
O15 -0.02558 0.01551 -0.00391
O16 0.00192 -0.00312 0.00272
O17 0.00120 -0.00136 -0.00369
O18 -0.00122 0.00263 0.00022
O19 0.02866 0.01081 0.02262
O20 -0.00937 0.04730 -0.02961
O21 -0.00822 0.00217 0.01988
O22 0.00518 -0.00438 0.00818
O23 0.00450 -0.00070 -0.00436
O24 -0.00837 -0.01100 -0.00414
F1 -0.00238 0.00003 0.00435
F2 0.00680 -0.00151 -0.00494
F3 -0.00163 -0.00071 0.00282
F4 0.00058 -0.00010 -0.00076
K1 -0.00022 -0.00008 -0.00119
K2 -0.00211 0.00080 0.00459
K3 -0.00033 -0.00004 0.00385
K4 0.00186 -0.00172 -0.00280
K5 0.00580 -0.00893 0.00675
K6 0.00077 0.00175 -0.00073
K7 0.00160 0.00237 0.00251
K8 -0.00069 -0.00004 -0.00286
K9 -0.00063 -0.00192 -0.00068
K10 0.00007 -0.00130 -0.00242
K11 0.00032 0.00112 0.00010
K12 0.00023 0.00232 -0.00092
Ca1 0.00083 0.00123 -0.00173
Ca2 -0.00450 -0.00665 0.00046
Se1 -0.00255 0.01211 -0.00431
Se2 0.15359 -0.11098 0.12258
Se3 0.00614 0.05565 0.00548
Se4 -0.00540 -0.01862 -0.00128
Se5 0.00297 -0.01324 0.00355
Se6 0.00100 0.01368 0.00169
Se7 -0.00854 -0.06262 -0.00701
Se8 -0.00324 0.00426 0.00275
Pb1 -0.00446 0.00279 0.00447
Pb2 0.00448 0.00036 -0.00559

O2 moved by -0.01500 0.00000 0.00000
O1 -0.02315 -0.00557 -0.02460
O2 0.17192 -0.10415 0.15825
O3 -0.00060 0.00069 0.00060
O4 0.00376 0.00075 0.00553
O5 0.00906 -0.00310 -0.01856
O6 -0.00349 -0.01143 -0.00053
O7 0.00347 0.00699 0.00073
O8 -0.00685 0.00365 -0.00868
O9 -0.00605 0.00155 0.00798
O10 0.01338 -0.04706 0.03186
O11 0.00158 -0.00154 -0.00370
O12 -0.02875 -0.00926 -0.01898
O13 0.00364 0.01095 -0.00061
O14 -0.00749 0.00176 -0.00840
O15 0.02165 -0.01437 0.00699
O16 0.00054 -0.00132 0.00234
O17 0.00259 0.00025 -0.00673
O18 -0.00347 0.00383 -0.00002
O19 0.02992 0.01046 0.02085
O20 -0.01244 0.04627 -0.03010
O21 -0.00739 0.00169 0.01801
O22 0.00414 -0.00321 0.00571
O23 0.00097 0.00011 -0.00016
O24 -0.00816 -0.01090 -0.00532
F1 0.00092 0.00063 0.00059
F2 -0.00310 0.00408 -0.00102
F3 -0.00072 -0.00183 0.00195
F4 0.00077 -0.00012 -0.00230
K1 0.00004 -0.00023 0.00118
K2 0.00484 0.00083 -0.00002
K3 -0.00059 0.00210 -0.00035
K4 -0.00301 0.00064 0.00097
K5 -0.00659 0.00430 -0.00578
K6 0.00030 0.00107 0.00059
K7 -0.00103 -0.00156 -0.00400
K8 -0.00174 -0.00086 -0.00275
K9 -0.00070 -0.00175 0.00083
K10 0.00005 -0.00120 -0.00124
K11 0.00041 0.00093 0.00139
K12 0.00018 0.00249 -0.00002
Ca1 0.00017 0.00051 0.00149
Ca2 0.00203 0.00638 -0.00068
Se1 -0.00299 0.01305 -0.00242
Se2 -0.15707 0.10767 -0.13216
Se3 0.00433 0.06088 0.00351
Se4 0.00496 -0.00952 -0.00229
Se5 0.00370 -0.01294 0.00814
Se6 0.00058 0.01307 0.00550
Se7 -0.00946 -0.06265 -0.00495
Se8 0.00186 0.00086 0.00166
Pb1 -0.00030 -0.00334 -0.00305
Pb2 0.00338 -0.00056 0.00276

O2 moved by 0.00389 0.01449 0.00001
O1 0.01699 -0.03578 0.01834
O2 0.05524 -0.11331 0.09965
O3 -0.00063 0.00097 0.00148
O4 0.00422 0.00122 0.00598
O5 0.00942 0.00004 -0.01881
O6 -0.00287 -0.01024 -0.00155
O7 0.00844 0.00775 0.00459
O8 -0.00576 0.00305 -0.00794
O9 -0.00284 -0.00089 0.00670
O10 0.01280 -0.03617 0.03080
O11 0.00171 -0.00126 -0.00371
O12 -0.02856 -0.00671 -0.01838
O13 0.00357 0.01068 -0.00035
O14 -0.00715 0.00170 -0.00809
O15 0.00362 -0.01170 -0.01222
O16 0.00053 -0.00097 0.00197
O17 0.00246 -0.00028 -0.00657
O18 -0.00291 0.00493 -0.00017
O19 0.02965 0.01013 0.02109
O20 -0.01054 0.04569 -0.02876
O21 -0.00820 0.00159 0.01837
O22 0.00414 -0.00314 0.00570
O23 0.00210 0.00125 -0.00170
O24 -0.00824 -0.01089 -0.00527
F1 -0.00026 0.00006 -0.00133
F2 -0.00043 0.00294 -0.00115
F3 -0.00077 -0.00144 0.00311
F4 0.00080 -0.00021 -0.00224
K1 0.00009 0.00011 0.00098
K2 0.00297 0.00463 0.00055
K3 -0.00380 0.00044 0.00371
K4 -0.00034 0.00409 0.00234
K5 -0.00519 0.00495 -0.00539
K6 0.00035 0.00037 0.00063
K7 0.00187 -0.00166 -0.00552
K8 -0.00184 -0.00178 -0.00219
K9 -0.00072 -0.00181 0.00061
K10 0.00003 -0.00128 -0.00146
K11 0.00042 0.00091 0.00138
K12 0.00020 0.00243 -0.00031
Ca1 -0.00004 0.00133 0.00223
Ca2 -0.00197 -0.00164 -0.00298
Se1 -0.00351 0.01164 -0.00250
Se2 -0.07103 0.14324 -0.10208
Se3 0.00433 0.05194 0.00450
Se4 0.00054 -0.01266 -0.00252
Se5 0.00400 -0.01291 0.00720
Se6 0.00068 0.01296 0.00538
Se7 -0.01024 -0.06110 -0.00600
Se8 0.00105 0.00061 0.00346
Pb1 0.00015 -0.00515 -0.00387
Pb2 0.00548 0.00131 0.00235

O2 moved by -0.00389 -0.01449 -0.00001
O1 -0.00983 0.03109 -0.01729
O2 -0.05729 0.11993 -0.10402
O3 -0.00141 0.00097 0.00275
O4 0.00546 -0.00302 0.00439
O5 0.00847 -0.00421 -0.01918
O6 -0.00381 -0.01236 0.00057
O7 0.00959 0.01367 0.00521
O8 -0.00577 0.00440 -0.00734
O9 -0.00009 0.00149 0.00207
O10 0.01057 -0.05008 0.02924
O11 0.00073 -0.00165 -0.00233
O12 -0.02797 -0.01405 -0.02056
O13 0.00411 0.01197 0.00087
O14 -0.00628 0.00217 -0.00409
O15 -0.00772 0.01293 0.01528
O16 0.00192 -0.00347 0.00309
O17 0.00133 -0.00084 -0.00384
O18 -0.00178 0.00154 0.00037
O19 0.02894 0.01115 0.02239
O20 -0.01124 0.04790 -0.03091
O21 -0.00742 0.00227 0.01954
O22 0.00519 -0.00446 0.00821
O23 0.00336 -0.00188 -0.00282
O24 -0.00829 -0.01101 -0.00419
F1 -0.00120 0.00060 0.00632
F2 0.00412 -0.00032 -0.00483
F3 -0.00158 -0.00108 0.00167
F4 0.00054 -0.00001 -0.00082
K1 -0.00028 -0.00042 -0.00099
K2 -0.00057 -0.00309 0.00415
K3 0.00294 0.00160 -0.00022
K4 -0.00084 -0.00514 -0.00403
K5 0.00452 -0.00945 0.00636
K6 0.00071 0.00246 -0.00078
K7 -0.00134 0.00245 0.00404
K8 -0.00058 0.00090 -0.00342
K9 -0.00061 -0.00186 -0.00047
K10 0.00009 -0.00123 -0.00220
K11 0.00032 0.00114 0.00010
K12 0.00022 0.00239 -0.00063
Ca1 0.00104 0.00041 -0.00249
Ca2 -0.00047 0.00125 0.00278
Se1 -0.00201 0.01352 -0.00424
Se2 0.06818 -0.15173 0.09759
Se3 0.00612 0.06465 0.00446
Se4 -0.00095 -0.01545 -0.00101
Se5 0.00267 -0.01327 0.00447
Se6 0.00091 0.01380 0.00180
Se7 -0.00777 -0.06416 -0.00601
Se8 -0.00243 0.00451 0.00095
Pb1 -0.00491 0.00459 0.00529
Pb2 0.00240 -0.00149 -0.00521

O2 moved by 0.00249 0.00283 0.01452
O1 0.03289 -0.00063 0.01401
O2 -0.15813 0.12998 -0.27190
O3 -0.00201 0.00193 0.00737
O4 0.00587 -0.00262 0.00465
O5 0.01031 -0.00046 -0.02257
O6 -0.00374 -0.01203 0.00068
O7 0.01446 0.01351 0.00769
O8 -0.00555 0.00372 -0.00501
O9 -0.00270 0.00385 0.00051
O10 0.01039 -0.03788 0.02495
O11 0.00004 -0.00131 -0.00091
O12 -0.02820 -0.01142 -0.02150
O13 0.00445 0.01241 0.00292
O14 -0.00470 0.00249 0.00151
O15 0.00148 -0.01912 0.03915
O16 0.00136 -0.00270 0.00290
O17 0.00027 -0.00228 -0.00080
O18 -0.00151 0.00297 -0.00095
O19 0.02873 0.01137 0.02398
O20 -0.01024 0.04737 -0.02850
O21 -0.00782 0.00227 0.02193
O22 0.00622 -0.00558 0.01053
O23 0.00329 -0.00144 -0.00587
O24 -0.00847 -0.01105 -0.00300
F1 -0.00167 -0.00209 0.00768
F2 0.00355 0.00181 -0.00762
F3 -0.00105 -0.00019 0.00303
F4 0.00031 -0.00009 0.00070
K1 -0.00044 0.00017 -0.00252
K2 -0.00171 0.00123 0.00888
K3 0.00222 0.00312 0.00476
K4 -0.00098 0.00051 0.00273
K5 0.00526 -0.00889 0.00943
K6 0.00060 0.00192 -0.00136
K7 0.00130 -0.00210 0.00099
K8 -0.00057 0.00150 -0.00303
K9 -0.00056 -0.00210 -0.00222
K10 0.00001 -0.00154 -0.00334
K11 0.00026 0.00137 -0.00101
K12 0.00031 0.00202 -0.00210
Ca1 0.00141 0.00210 -0.00574
Ca2 -0.00338 -0.00767 0.00232
Se1 -0.00151 0.01249 -0.00546
Se2 0.11699 -0.10391 0.19815
Se3 0.00436 0.05511 0.01077
Se4 -0.00357 -0.01773 -0.00269
Se5 0.00220 -0.01367 -0.00162
Se6 0.00141 0.01429 -0.00201
Se7 -0.00734 -0.06250 -0.00915
Se8 -0.00225 0.00402 0.00386
Pb1 -0.00279 -0.00121 0.00839
Pb2 0.00095 -0.00136 -0.01359

O2 moved by -0.00249 -0.00283 -0.01452
O1 -0.02642 -0.00366 -0.01329
O2 0.16431 -0.13511 0.27702
O3 -0.00001 0.00002 -0.00314
O4 0.00379 0.00083 0.00567
O5 0.00761 -0.00369 -0.01548
O6 -0.00294 -0.01057 -0.00169
O7 0.00364 0.00791 0.00213
O8 -0.00600 0.00373 -0.01027
O9 -0.00024 -0.00322 0.00821
O10 0.01302 -0.04829 0.03510
O11 0.00241 -0.00160 -0.00514
O12 -0.02837 -0.00934 -0.01748
O13 0.00323 0.01023 -0.00239
O14 -0.00873 0.00138 -0.01370
O15 -0.00568 0.02133 -0.03746
O16 0.00111 -0.00175 0.00218
O17 0.00352 0.00117 -0.00963
O18 -0.00318 0.00349 0.00117
O19 0.02988 0.00989 0.01948
O20 -0.01156 0.04618 -0.03117
O21 -0.00781 0.00158 0.01597
O22 0.00310 -0.00202 0.00336
O23 0.00216 0.00082 0.00139
O24 -0.00806 -0.01085 -0.00646
F1 0.00021 0.00271 -0.00269
F2 0.00009 0.00082 0.00165
F3 -0.00130 -0.00235 0.00177
F4 0.00104 -0.00014 -0.00376
K1 0.00025 -0.00047 0.00251
K2 0.00403 0.00030 -0.00416
K3 -0.00302 -0.00101 -0.00126
K4 -0.00024 -0.00124 -0.00389
K5 -0.00596 0.00425 -0.00856
K6 0.00046 0.00089 0.00123
K7 -0.00075 0.00288 -0.00256
K8 -0.00187 -0.00241 -0.00260
K9 -0.00077 -0.00157 0.00237
K10 0.00012 -0.00097 -0.00032
K11 0.00048 0.00067 0.00249
K12 0.00010 0.00280 0.00115
Ca1 -0.00040 -0.00035 0.00548
Ca2 0.00093 0.00738 -0.00259
Se1 -0.00401 0.01265 -0.00123
Se2 -0.12723 0.10548 -0.21090
Se3 0.00607 0.06144 -0.00171
Se4 0.00314 -0.01042 -0.00080
Se5 0.00448 -0.01252 0.01329
Se6 0.00017 0.01246 0.00921
Se7 -0.01070 -0.06274 -0.00286
Se8 0.00087 0.00111 0.00049
Pb1 -0.00196 0.00063 -0.00692
Pb2 0.00699 0.00121 0.01082

O3 moved by 0.01500 0.00000 0.00000
O1 0.00364 -0.00260 -0.00078
O2 -0.00232 0.00328 -0.00400
O3 -0.22574 0.00329 0.18916
O4 0.00713 -0.00100 0.00602
O5 0.00853 -0.00220 -0.02000
O6 -0.00216 -0.01122 0.00030
O7 0.01022 0.00821 0.00211
O8 0.00028 0.00034 -0.00689
O9 0.00299 -0.00063 -0.00093
O10 0.01129 -0.04214 0.02870
O11 0.00495 -0.00127 -0.00208
O12 -0.02872 -0.01023 -0.02097
O13 0.02012 0.03804 -0.01011
O14 -0.03787 0.01092 -0.00511
O15 -0.00155 0.00008 -0.00089
O16 0.00087 -0.00163 0.00126
O17 0.00047 -0.00081 -0.00435
O18 -0.00239 0.00318 -0.00103
O19 0.02895 0.01050 0.02188
O20 -0.01118 0.04811 -0.03176
O21 -0.00466 0.00136 0.01540
O22 0.00383 -0.00237 0.00872
O23 0.00323 -0.00064 -0.00427
O24 -0.00868 -0.00935 -0.00416
F1 -0.00141 0.00217 0.00422
F2 0.00196 0.00157 -0.00405
F3 -0.00124 -0.00102 0.00127
F4 0.00369 -0.00105 0.00012
K1 0.00237 0.00272 -0.00185
K2 0.00138 0.00089 0.00376
K3 -0.00075 0.00148 0.00215
K4 0.00362 0.00069 0.00136
K5 -0.00012 -0.00202 0.00101
K6 0.00242 -0.00007 -0.00027
K7 0.00019 0.00023 0.00019
K8 -0.00121 -0.00045 -0.00213
K9 -0.00531 -0.00161 -0.00395
K10 -0.00072 -0.00245 0.00031
K11 -0.00061 0.00289 0.00080
K12 0.00091 0.00206 -0.00105
Ca1 -0.00626 -0.00335 -0.00715
Ca2 -0.00093 -0.00053 0.00228
Se1 -0.00608 0.01403 -0.00469
Se2 -0.00106 -0.00379 0.00126
Se3 0.00599 0.05785 0.00672
Se4 -0.00684 -0.00947 0.00361
Se5 0.23610 -0.05202 -0.16846
Se6 0.00272 0.01151 0.00103
Se7 -0.01081 -0.06382 -0.00451
Se8 -0.00092 0.00246 0.00431
Pb1 -0.00294 -0.00220 0.00319
Pb2 0.00464 0.00206 0.00433

O3 moved by -0.01500 0.00000 0.00000
O1 0.00363 -0.00194 0.00181
O2 -0.00149 0.00225 -0.00189
O3 0.23250 -0.00174 -0.19916
O4 0.00254 -0.00078 0.00433
O5 0.00937 -0.00198 -0.01798
O6 -0.00451 -0.01139 -0.00131
O7 0.00781 0.01315 0.00765
O8 -0.01175 0.00709 -0.00843
O9 -0.00588 0.00124 0.00964
O10 0.01212 -0.04408 0.03138
O11 -0.00248 -0.00162 -0.00400
O12 -0.02786 -0.01052 -0.01799
O13 -0.01277 -0.01577 0.01107
O14 0.02489 -0.00721 -0.00743
O15 -0.00252 0.00128 0.00378
O16 0.00159 -0.00281 0.00382
O17 0.00332 -0.00031 -0.00607
O18 -0.00231 0.00328 0.00124
O19 0.02962 0.01077 0.02160
O20 -0.01060 0.04544 -0.02791
O21 -0.01096 0.00250 0.02255
O22 0.00549 -0.00523 0.00514
O23 0.00223 0.00003 -0.00023
O24 -0.00786 -0.01255 -0.00530
F1 -0.00003 -0.00151 0.00072
F2 0.00170 0.00105 -0.00190
F3 -0.00110 -0.00151 0.00351
F4 -0.00235 0.00081 -0.00318
K1 -0.00252 -0.00306 0.00185
K2 0.00094 0.00063 0.00095
K3 -0.00004 0.00065 0.00130
K4 -0.00487 -0.00182 -0.00336
K5 -0.00079 -0.00228 -0.00030
K6 -0.00134 0.00293 0.00011
K7 0.00035 0.00060 -0.00168
K8 -0.00123 -0.00046 -0.00349
K9 0.00427 -0.00205 0.00426
K10 0.00083 -0.00005 -0.00397
K11 0.00135 -0.00086 0.00069
K12 -0.00048 0.00275 0.00011
Ca1 0.00723 0.00512 0.00694
Ca2 -0.00151 0.00023 -0.00252
Se1 0.00050 0.01115 -0.00199
Se2 0.00008 -0.00424 -0.00371
Se3 0.00447 0.05872 0.00226
Se4 0.00638 -0.01859 -0.00703
Se5 -0.23866 0.02680 0.19420
Se6 -0.00111 0.01522 0.00618
Se7 -0.00720 -0.06142 -0.00749
Se8 -0.00046 0.00267 0.00007
Pb1 -0.00181 0.00160 -0.00177
Pb2 0.00328 -0.00221 -0.00707

O3 moved by 0.00389 0.01449 0.00001
O1 0.00375 -0.00222 0.00039
O2 -0.00174 0.00283 -0.00232
O3 -0.05837 -0.05948 0.04533
O4 0.00500 -0.00025 0.00382
O5 0.00853 -0.00272 -0.02036
O6 -0.00342 -0.00817 -0.00004
O7 0.00699 0.00914 0.00675
O8 -0.00464 0.00179 -0.00648
O9 -0.00104 -0.00115 0.00454
O10 0.01150 -0.04256 0.02949
O11 0.00236 0.00061 -0.00316
O12 -0.02816 -0.01058 -0.02061
O13 0.03936 0.00632 -0.02779
O14 -0.00667 -0.00780 -0.01099
O15 -0.00227 0.00049 0.00130
O16 0.00122 -0.00191 0.00231
O17 0.00116 -0.00046 -0.00388
O18 -0.00233 0.00329 -0.00015
O19 0.02890 0.01022 0.02184
O20 -0.01080 0.04639 -0.02970
O21 -0.00827 0.00150 0.02017
O22 0.00495 -0.00082 0.00885
O23 0.00285 -0.00045 -0.00272
O24 -0.00750 -0.00821 -0.00448
F1 0.00013 0.00382 0.00372
F2 0.00183 0.00147 -0.00301
F3 -0.00122 -0.00129 0.00211
F4 0.00110 0.00087 -0.00226
K1 0.00131 -0.00189 -0.00018
K2 0.00118 0.00086 0.00221
K3 -0.00039 0.00044 0.00171
K4 0.00055 0.00237 -0.00031
K5 -0.00062 -0.00341 0.00013
K6 0.00218 0.00834 -0.00251
K7 0.00027 0.00030 -0.00061
K8 -0.00119 -0.00052 -0.00276
K9 -0.00066 0.00177 -0.00026
K10 0.00003 -0.00179 -0.00042
K11 0.00051 -0.00015 0.00040
K12 0.00035 0.00228 0.00062
Ca1 -0.00211 -0.00504 -0.00294
Ca2 -0.00120 -0.00037 0.00025
Se1 -0.00291 0.00996 -0.00226
Se2 -0.00080 -0.00367 -0.00147
Se3 0.00538 0.05822 0.00570
Se4 0.00057 -0.00890 -0.00250
Se5 0.02237 0.04825 -0.00453
Se6 -0.00010 0.01061 0.00009
Se7 -0.00876 -0.06219 -0.00633
Se8 -0.00079 0.00245 0.00250
Pb1 -0.00251 0.00047 0.00164
Pb2 0.00414 0.00085 -0.00082

O3 moved by -0.00389 -0.01449 -0.00001
O1 0.00351 -0.00233 0.00062
O2 -0.00208 0.00271 -0.00361
O3 0.05523 0.06101 -0.03940
O4 0.00469 -0.00153 0.00652
O5 0.00936 -0.00145 -0.01768
O6 -0.00326 -0.01444 -0.00096
O7 0.01104 0.01226 0.00306
O8 -0.00687 0.00563 -0.00878
O9 -0.00187 0.00175 0.00419
O10 0.01189 -0.04363 0.03055
O11 0.00012 -0.00354 -0.00286
O12 -0.02841 -0.01018 -0.01837
O13 -0.03252 0.01614 0.02898
O14 -0.00691 0.01175 -0.00158
O15 -0.00179 0.00086 0.00155
O16 0.00124 -0.00253 0.00274
O17 0.00259 -0.00068 -0.00650
O18 -0.00237 0.00316 0.00034
O19 0.02968 0.01105 0.02161
O20 -0.01099 0.04720 -0.03001
O21 -0.00732 0.00235 0.01768
O22 0.00439 -0.00674 0.00511
O23 0.00262 -0.00018 -0.00181
O24 -0.00903 -0.01367 -0.00495
F1 -0.00160 -0.00315 0.00123
F2 0.00184 0.00115 -0.00297
F3 -0.00113 -0.00124 0.00266
F4 0.00025 -0.00109 -0.00078
K1 -0.00145 0.00129 0.00017
K2 0.00113 0.00067 0.00251
K3 -0.00039 0.00168 0.00175
K4 -0.00176 -0.00343 -0.00157
K5 -0.00031 -0.00091 0.00061
K6 -0.00095 -0.00492 0.00203
K7 0.00027 0.00053 -0.00086
K8 -0.00124 -0.00038 -0.00285
K9 -0.00068 -0.00544 0.00038
K10 0.00008 -0.00074 -0.00322
K11 0.00022 0.00222 0.00108
K12 0.00007 0.00251 -0.00156
Ca1 0.00310 0.00674 0.00264
Ca2 -0.00123 0.00005 -0.00044
Se1 -0.00263 0.01521 -0.00448
Se2 -0.00018 -0.00437 -0.00093
Se3 0.00508 0.05834 0.00334
Se4 -0.00103 -0.01911 -0.00100
Se5 -0.01378 -0.07436 0.01456
Se6 0.00169 0.01614 0.00700
Se7 -0.00927 -0.06308 -0.00563
Se8 -0.00059 0.00268 0.00191
Pb1 -0.00225 -0.00106 -0.00018
Pb2 0.00379 -0.00095 -0.00183

O3 moved by 0.00249 0.00283 0.01452
O1 0.00407 -0.00163 0.00390
O2 -0.00047 0.00180 0.00225
O3 0.15505 -0.01814 -0.25454
O4 0.00361 -0.00145 0.00455
O5 0.00852 -0.00340 -0.01468
O6 -0.00354 -0.01226 -0.00231
O7 0.00471 0.01239 0.00835
O8 -0.00871 0.00684 -0.01204
O9 -0.00460 0.00029 0.00989
O10 0.01235 -0.04544 0.03328
O11 0.00279 -0.00142 -0.00758
O12 -0.02839 -0.01064 -0.01768
O13 0.00005 -0.00861 -0.01371
O14 -0.01652 0.00471 0.04428
O15 -0.00213 0.00202 0.00822
O16 0.00185 -0.00294 0.00450
O17 0.00287 0.00127 -0.00645
O18 -0.00209 0.00392 0.00211
O19 0.03090 0.01124 0.02344
O20 -0.01029 0.04470 -0.02703
O21 -0.00985 0.00277 0.02173
O22 0.00336 -0.00263 0.00339
O23 0.00154 0.00064 0.00180
O24 -0.00780 -0.01063 -0.00530
F1 0.00062 0.00142 0.00031
F2 0.00154 0.00090 -0.00097
F3 -0.00142 -0.00222 0.00470
F4 0.00031 -0.00119 -0.00383
K1 0.00027 -0.00221 0.00485
K2 0.00109 0.00058 -0.00008
K3 -0.00039 0.00047 0.00070
K4 0.00030 -0.00015 0.00207
K5 -0.00039 -0.00311 -0.00105
K6 0.00082 0.00224 0.00329
K7 0.00035 0.00080 -0.00265
K8 -0.00134 -0.00060 -0.00424
K9 0.00081 -0.00151 0.00517
K10 0.00104 0.00000 -0.00310
K11 0.00090 -0.00010 0.00160
K12 -0.00110 0.00480 -0.00147
Ca1 0.00252 0.00182 0.00882
Ca2 -0.00154 0.00081 -0.00467
Se1 -0.00408 0.01407 0.00109
Se2 -0.00043 -0.00367 -0.00870
Se3 0.00644 0.05968 -0.00104
Se4 0.00809 -0.01631 -0.00314
Se5 -0.14209 0.02351 0.21451
Se6 0.00048 0.01059 0.00679
Se7 -0.00897 -0.06175 -0.00955
Se8 -0.00010 0.00203 -0.00163
Pb1 -0.00250 0.00187 -0.00404
Pb2 0.00149 -0.00617 -0.01411

O3 moved by -0.00249 -0.00283 -0.01452
O1 0.00318 -0.00292 -0.00286
O2 -0.00334 0.00372 -0.00817
O3 -0.14580 0.02022 0.24937
O4 0.00608 -0.00033 0.00585
O5 0.00938 -0.00075 -0.02335
O6 -0.00313 -0.01033 0.00134
O7 0.01338 0.00898 0.00141
O8 -0.00279 0.00057 -0.00316
O9 0.00167 0.00032 -0.00115
O10 0.01106 -0.04077 0.02677
O11 -0.00037 -0.00149 0.00157
O12 -0.02817 -0.01010 -0.02127
O13 0.00782 0.03125 0.01401
O14 0.00249 -0.00080 -0.05469
O15 -0.00191 -0.00065 -0.00532
O16 0.00061 -0.00149 0.00054
O17 0.00094 -0.00236 -0.00404
O18 -0.00261 0.00254 -0.00191
O19 0.02771 0.01003 0.02001
O20 -0.01150 0.04888 -0.03268
O21 -0.00577 0.00109 0.01612
O22 0.00593 -0.00497 0.01047
O23 0.00392 -0.00125 -0.00631
O24 -0.00873 -0.01126 -0.00418
F1 -0.00208 -0.00079 0.00467
F2 0.00213 0.00171 -0.00499
F3 -0.00093 -0.00033 0.00008
F4 0.00105 0.00098 0.00076
K1 -0.00045 0.00189 -0.00490
K2 0.00122 0.00095 0.00479
K3 -0.00038 0.00166 0.00274
K4 -0.00185 -0.00108 -0.00439
K5 -0.00053 -0.00118 0.00176
K6 0.00026 0.00060 -0.00346
K7 0.00019 0.00004 0.00117
K8 -0.00109 -0.00031 -0.00136
K9 -0.00200 -0.00215 -0.00495
K10 -0.00091 -0.00251 -0.00052
K11 -0.00017 0.00216 -0.00009
K12 0.00150 0.00003 0.00056
Ca1 -0.00155 -0.00010 -0.00915
Ca2 -0.00089 -0.00111 0.00446
Se1 -0.00144 0.01108 -0.00787
Se2 -0.00054 -0.00437 0.00627
Se3 0.00399 0.05687 0.01006
Se4 -0.00857 -0.01175 -0.00042
Se5 0.13812 -0.04961 -0.19443
Se6 0.00111 0.01615 0.00050
Se7 -0.00907 -0.06351 -0.00241
Se8 -0.00127 0.00309 0.00604
Pb1 -0.00225 -0.00247 0.00545
Pb2 0.00639 0.00590 0.01128

O4 moved by 0.01500 0.00000 0.00000
O1 0.00408 -0.00134 0.00144
O2 -0.00083 0.00184 -0.00188
O3 0.00128 0.00050 0.00053
O4 -0.18908 0.02620 -0.16412
O5 0.01595 -0.00445 -0.02715
O6 0.00986 0.01283 0.01373
O7 0.00820 0.01376 0.00403
O8 -0.01002 0.00715 -0.01187
O9 -0.00150 0.00283 0.00231
O10 0.01344 -0.04426 0.03154
O11 -0.03055 0.00695 -0.00915
O12 -0.01285 -0.00449 -0.00704
O13 0.00467 0.01128 0.00020
O14 -0.00514 0.00118 -0.00368
O15 -0.00269 0.00139 0.00383
O16 0.00202 -0.00288 0.00463
O17 0.00067 -0.00077 -0.00269
O18 -0.00196 0.00367 0.00232
O19 0.02961 0.01077 0.02283
O20 -0.01054 0.04566 -0.02823
O21 -0.00830 0.00192 0.02072
O22 0.00630 -0.00452 0.00789
O23 0.00280 0.00008 0.00005
O24 -0.00835 -0.01044 -0.00343
F1 0.00285 -0.00112 -0.00047
F2 0.00073 0.00085 -0.00176
F3 -0.00136 -0.00151 0.00359
F4 0.00053 0.00088 -0.00027
K1 0.00153 -0.00032 0.00200
K2 0.00127 0.00078 0.00164
K3 -0.00161 -0.00072 0.00476
K4 -0.00132 0.00090 0.00121
K5 0.00381 -0.00718 0.00454
K6 -0.00153 0.00199 0.00300
K7 0.00024 0.00064 -0.00202
K8 -0.00120 -0.00050 -0.00395
K9 -0.00002 -0.00107 -0.00018
K10 0.00011 -0.00129 -0.00295
K11 0.00017 0.00087 -0.00188
K12 0.00019 0.00239 -0.00154
Ca1 -0.00441 -0.00447 -0.00065
Ca2 -0.00115 0.00057 -0.00233
Se1 0.18186 -0.03080 0.15735
Se2 -0.00025 -0.00505 -0.00316
Se3 -0.00230 0.05600 0.00643
Se4 0.00423 -0.02019 0.00324
Se5 0.00059 -0.01083 0.00579
Se6 0.00196 0.01318 0.00066
Se7 -0.00884 -0.06206 -0.00831
Se8 -0.00130 0.00234 -0.00104
Pb1 0.00436 -0.00928 -0.01559
Pb2 0.00382 0.00013 -0.00492

O4 moved by -0.01500 0.00000 0.00000
O1 0.00318 -0.00319 -0.00040
O2 -0.00299 0.00370 -0.00402
O3 -0.00331 0.00141 0.00369
O4 0.19484 -0.02752 0.16389
O5 0.00205 0.00024 -0.01095
O6 -0.01621 -0.03507 -0.01422
O7 0.00986 0.00763 0.00576
O8 -0.00151 0.00031 -0.00344
O9 -0.00141 -0.00216 0.00642
O10 0.00993 -0.04192 0.02850
O11 0.03254 -0.00974 0.00305
O12 -0.04393 -0.01631 -0.03219
O13 0.00301 0.01135 0.00032
O14 -0.00827 0.00268 -0.00849
O15 -0.00137 -0.00001 -0.00091
O16 0.00045 -0.00157 0.00047
O17 0.00310 -0.00035 -0.00771
O18 -0.00275 0.00279 -0.00207
O19 0.02898 0.01050 0.02064
O20 -0.01125 0.04790 -0.03144
O21 -0.00733 0.00194 0.01718
O22 0.00304 -0.00307 0.00603
O23 0.00271 -0.00067 -0.00443
O24 -0.00817 -0.01145 -0.00601
F1 -0.00430 0.00179 0.00541
F2 0.00294 0.00174 -0.00418
F3 -0.00099 -0.00103 0.00120
F4 0.00081 -0.00110 -0.00278
K1 -0.00172 0.00002 -0.00200
K2 0.00103 0.00074 0.00307
K3 0.00087 0.00284 -0.00130
K4 0.00015 -0.00198 -0.00300
K5 -0.00481 0.00315 -0.00396
K6 0.00212 0.00078 -0.00292
K7 0.00029 0.00020 0.00052
K8 -0.00124 -0.00040 -0.00167
K9 -0.00131 -0.00260 0.00032
K10 0.00001 -0.00121 -0.00072
K11 0.00058 0.00117 0.00334
K12 0.00022 0.00244 0.00059
Ca1 0.00541 0.00619 0.00041
Ca2 -0.00127 -0.00086 0.00208
Se1 -0.18233 0.05478 -0.15384
Se2 -0.00071 -0.00301 0.00070
Se3 0.01272 0.06052 0.00257
Se4 -0.00469 -0.00793 -0.00669
Se5 0.00607 -0.01532 0.00587
Se6 -0.00038 0.01357 0.00650
Se7 -0.00918 -0.06319 -0.00370
Se8 -0.00004 0.00278 0.00535
Pb1 -0.00950 0.00876 0.01708
Pb2 0.00408 -0.00031 0.00210

O4 moved by 0.00389 0.01449 0.00001
O1 0.00350 -0.00174 0.00039
O2 -0.00322 0.00508 -0.00462
O3 -0.00054 0.00153 0.00104
O4 -0.01842 -0.06300 -0.02755
O5 0.00959 -0.00374 -0.01959
O6 0.02869 -0.01621 0.03168
O7 0.01099 0.01911 0.00630
O8 -0.00809 0.00661 -0.00937
O9 -0.00027 0.00470 0.00610
O10 0.01203 -0.04394 0.03025
O11 0.00173 -0.01130 -0.00076
O12 -0.02402 -0.01131 -0.01627
O13 0.00452 0.01343 0.00073
O14 -0.00702 0.00229 -0.00629
O15 -0.00208 0.00110 0.00137
O16 0.00161 -0.00267 0.00367
O17 0.00139 -0.00074 -0.00415
O18 -0.00255 0.00303 0.00179
O19 0.02933 0.01068 0.02193
O20 -0.01088 0.04672 -0.02979
O21 -0.00783 0.00193 0.01917
O22 0.00584 -0.00491 0.00833
O23 0.00412 0.00082 0.00085
O24 -0.00810 -0.01089 -0.00416
F1 -0.00140 0.00162 0.00305
F2 0.00219 -0.00030 -0.00587
F3 -0.00121 -0.00141 0.00252
F4 0.00054 0.00067 -0.00044
K1 0.00057 -0.00248 -0.00219
K2 0.00071 -0.00017 0.00236
K3 -0.00321 -0.00199 0.00429
K4 0.00009 -0.00233 -0.00081
K5 -0.00578 0.00656 -0.00401
K6 0.00197 0.00504 -0.00031
K7 0.00030 0.00087 -0.00048
K8 -0.00127 -0.00049 -0.00313
K9 -0.00066 -0.00195 0.00057
K10 0.00005 -0.00129 -0.00226
K11 0.00035 0.00144 -0.00013
K12 0.00023 0.00233 -0.00089
Ca1 -0.00093 -0.00351 -0.00202
Ca2 -0.00136 0.00092 0.00033
Se1 -0.00808 0.06748 -0.01640
Se2 0.00038 -0.00502 -0.00061
Se3 0.00374 0.05759 0.00430
Se4 0.00010 -0.02129 0.00081
Se5 0.00304 -0.01452 0.00652
Se6 0.00063 0.01390 0.00222
Se7 -0.00900 -0.06278 -0.00637
Se8 -0.00040 0.00233 -0.00027
Pb1 -0.00599 0.01206 0.00995
Pb2 0.00409 0.00010 -0.00177

O4 moved by -0.00389 -0.01449 -0.00001
O1 0.00376 -0.00281 0.00062
O2 -0.00060 0.00046 -0.00129
O3 -0.00152 0.00043 0.00320
O4 0.02943 0.06054 0.03990
O5 0.00828 -0.00042 -0.01836
O6 -0.03471 -0.00626 -0.03202
O7 0.00704 0.00221 0.00350
O8 -0.00337 0.00078 -0.00585
O9 -0.00271 -0.00420 0.00262
O10 0.01137 -0.04227 0.02980
O11 0.00083 0.00835 -0.00557
O12 -0.03263 -0.00946 -0.02273
O13 0.00316 0.00922 -0.00021
O14 -0.00643 0.00159 -0.00594
O15 -0.00197 0.00027 0.00150
O16 0.00084 -0.00176 0.00137
O17 0.00242 -0.00037 -0.00633
O18 -0.00215 0.00342 -0.00161
O19 0.02926 0.01059 0.02152
O20 -0.01092 0.04687 -0.02992
O21 -0.00779 0.00193 0.01868
O22 0.00348 -0.00269 0.00555
O23 0.00134 -0.00143 -0.00536
O24 -0.00842 -0.01102 -0.00532
F1 -0.00006 -0.00098 0.00193
F2 0.00148 0.00292 -0.00012
F3 -0.00114 -0.00113 0.00224
F4 0.00081 -0.00090 -0.00262
K1 -0.00075 0.00219 0.00213
K2 0.00161 0.00169 0.00237
K3 0.00239 0.00412 -0.00085
K4 -0.00129 0.00125 -0.00103
K5 0.00456 -0.01058 0.00446
K6 -0.00094 -0.00222 0.00015
K7 0.00024 -0.00003 -0.00099
K8 -0.00117 -0.00041 -0.00247
K9 -0.00068 -0.00176 -0.00041
K10 0.00007 -0.00121 -0.00138
K11 0.00040 0.00061 0.00164
K12 0.00018 0.00249 -0.00004
Ca1 0.00196 0.00532 0.00176
Ca2 -0.00108 -0.00122 -0.00052
Se1 0.00097 -0.04200 0.00787
Se2 -0.00136 -0.00302 -0.00180
Se3 0.00671 0.05898 0.00467
Se4 -0.00059 -0.00680 -0.00443
Se5 0.00366 -0.01169 0.00518
Se6 0.00092 0.01286 0.00504
Se7 -0.00902 -0.06248 -0.00558
Se8 -0.00096 0.00280 0.00469
Pb1 0.00127 -0.01250 -0.00867
Pb2 0.00381 -0.00029 -0.00097

O4 moved by 0.00249 0.00283 0.01452
O1 0.00409 0.00013 0.00251
O2 -0.00236 0.00397 -0.00374
O3 0.00018 -0.00054 0.00120
O4 -0.18911 0.00132 -0.33965
O5 0.00807 -0.00243 -0.02630
O6 0.02493 0.01978 0.00951
O7 0.01008 0.01354 0.00042
O8 -0.01105 0.00901 -0.01685
O9 0.00564 0.00966 -0.00823
O10 0.01249 -0.04529 0.03180
O11 -0.00100 -0.00715 0.04800
O12 -0.01203 -0.00637 -0.01158
O13 0.00481 0.01208 0.00118
O14 -0.00427 0.00108 0.00034
O15 -0.00382 0.00309 0.00692
O16 0.00365 -0.00497 0.01072
O17 -0.00193 -0.00133 0.00295
O18 -0.00254 0.00341 0.00822
O19 0.03005 0.01101 0.02505
O20 -0.00993 0.04349 -0.02538
O21 -0.00901 0.00181 0.02447
O22 0.00733 -0.00493 0.01133
O23 0.00733 0.00405 0.01450
O24 -0.00907 -0.00951 -0.00057
F1 0.00148 0.00194 -0.00277
F2 0.00126 -0.00226 -0.00124
F3 -0.00174 -0.00219 0.00561
F4 0.00075 0.00154 0.00138
K1 0.00191 -0.00493 0.00040
K2 0.00065 -0.00012 0.00201
K3 0.00040 0.00153 0.00776
K4 -0.00039 -0.00044 0.00405
K5 0.00272 -0.00654 0.00807
K6 -0.00148 0.00306 0.00756
K7 -0.00019 0.00173 -0.00313
K8 -0.00148 -0.00070 -0.00615
K9 0.00047 0.00167 -0.00199
K10 0.00034 -0.00128 -0.00528
K11 -0.00134 0.00022 -0.00566
K12 0.00004 0.00240 -0.00387
Ca1 -0.00522 -0.00847 -0.00184
Ca2 -0.00014 0.00327 -0.00590
Se1 0.15713 -0.02166 0.23573
Se2 0.00162 -0.00773 -0.00346
Se3 0.00050 0.05670 0.00509
Se4 -0.00345 -0.02001 0.01628
Se5 0.00003 -0.01046 0.00271
Se6 0.00438 0.01330 -0.00648
Se7 -0.00846 -0.06133 -0.01303
Se8 0.00097 0.00206 -0.01251
Pb1 -0.01716 0.00304 0.02076
Pb2 0.00391 0.00067 -0.01090

O4 moved by -0.00249 -0.00283 -0.01452
O1 0.00317 -0.00469 -0.00146
O2 -0.00142 0.00151 -0.00210
O3 -0.00218 0.00249 0.00296
O4 0.18212 0.00114 0.33253
O5 0.00975 -0.00172 -0.01154
O6 -0.03090 -0.04212 -0.01026
O7 0.00794 0.00787 0.00943
O8 -0.00048 -0.00154 0.00159
O9 -0.00865 -0.00914 0.01719
O10 0.01092 -0.04092 0.02827
O11 0.00371 0.00389 -0.05226
O12 -0.04495 -0.01444 -0.02758
O13 0.00288 0.01057 -0.00069
O14 -0.00918 0.00279 -0.01260
O15 -0.00022 -0.00174 -0.00404
O16 -0.00120 0.00054 -0.00570
O17 0.00572 0.00022 -0.01339
O18 -0.00215 0.00306 -0.00809
O19 0.02853 0.01026 0.01841
O20 -0.01187 0.05009 -0.03431
O21 -0.00660 0.00205 0.01340
O22 0.00196 -0.00264 0.00249
O23 -0.00197 -0.00468 -0.01910
O24 -0.00747 -0.01239 -0.00890
F1 -0.00289 -0.00132 0.00771
F2 0.00240 0.00493 -0.00472
F3 -0.00060 -0.00035 -0.00083
F4 0.00060 -0.00177 -0.00447
K1 -0.00210 0.00464 -0.00035
K2 0.00167 0.00166 0.00267
K3 -0.00114 0.00062 -0.00437
K4 -0.00078 -0.00065 -0.00588
K5 -0.00369 0.00235 -0.00737
K6 0.00250 -0.00025 -0.00770
K7 0.00074 -0.00091 0.00163
K8 -0.00096 -0.00021 0.00055
K9 -0.00180 -0.00533 0.00218
K10 -0.00022 -0.00123 0.00165
K11 0.00206 0.00182 0.00716
K12 0.00037 0.00241 0.00295
Ca1 0.00623 0.01024 0.00165
Ca2 -0.00231 -0.00362 0.00568
Se1 -0.14690 0.04385 -0.22383
Se2 -0.00261 -0.00025 0.00097
Se3 0.00991 0.05989 0.00380
Se4 0.00314 -0.00817 -0.01994
Se5 0.00665 -0.01573 0.00905
Se6 -0.00274 0.01341 0.01374
Se7 -0.00957 -0.06392 0.00106
Se8 -0.00232 0.00307 0.01698
Pb1 0.01294 -0.00482 -0.02232
Pb2 0.00399 -0.00084 0.00816

O5 moved by 0.01500 0.00000 0.00000
O1 0.00347 -0.00104 0.00061
O2 -0.00201 0.00329 -0.00162
O3 -0.00144 0.00066 0.00178
O4 0.01172 -0.00205 0.00343
O5 -0.19976 0.00525 0.17130
O6 -0.00361 -0.01349 -0.00166
O7 0.01011 0.01109 0.00541
O8 -0.00454 0.00325 -0.00791
O9 0.00143 0.00215 0.00255
O10 -0.00103 -0.02588 0.02491
O11 0.00436 -0.00277 -0.00537
O12 0.04231 -0.00528 -0.03829
O13 0.00360 0.01121 -0.00014
O14 -0.00721 0.00205 -0.00730
O15 -0.00274 0.00039 0.00129
O16 0.00082 -0.00249 0.00263
O17 0.00227 -0.00039 -0.00620
O18 -0.00387 0.00216 0.00025
O19 0.02915 0.01066 0.02124
O20 -0.01127 0.04766 -0.03073
O21 -0.00763 0.00195 0.01815
O22 0.00424 -0.00344 0.00664
O23 0.00818 0.00147 0.00315
O24 -0.00814 -0.01108 -0.00534
F1 -0.00101 0.00160 0.00296
F2 0.00139 -0.00081 -0.00157
F3 -0.00120 -0.00073 0.00091
F4 0.00068 -0.00024 -0.00208
K1 -0.00040 0.00014 0.00022
K2 0.00018 0.00170 0.00214
K3 0.00140 0.00228 0.00023
K4 0.00130 -0.00032 -0.00154
K5 -0.00227 -0.00364 -0.00091
K6 0.00253 0.00130 -0.00083
K7 -0.00140 -0.00032 0.00046
K8 -0.00130 0.00003 -0.00103
K9 -0.00087 -0.00202 0.00058
K10 0.00016 -0.00121 -0.00129
K11 0.00050 0.00105 0.00149
K12 0.00008 0.00245 0.00015
Ca1 0.00141 0.00114 0.00068
Ca2 0.00312 -0.00202 0.00174
Se1 -0.00475 0.01538 0.00102
Se2 -0.00002 -0.00479 -0.00284
Se3 0.16612 0.02521 -0.16269
Se4 -0.00425 -0.01287 -0.00046
Se5 0.00407 -0.01334 0.00690
Se6 0.00030 0.01345 0.00473
Se7 -0.00909 -0.06309 -0.00496
Se8 0.00205 0.00288 0.00045
Pb1 -0.03119 0.00193 -0.00332
Pb2 0.00402 -0.00050 0.00009

O5 moved by -0.01500 0.00000 0.00000
O1 0.00379 -0.00354 0.00043
O2 -0.00178 0.00224 -0.00425
O3 -0.00059 0.00129 0.00240
O4 -0.00218 0.00032 0.00709
O5 0.21013 -0.00895 -0.19696
O6 -0.00302 -0.00906 0.00065
O7 0.00789 0.01030 0.00439
O8 -0.00697 0.00418 -0.00736
O9 -0.00446 -0.00163 0.00634
O10 0.02429 -0.06039 0.03542
O11 -0.00196 -0.00012 -0.00064
O12 -0.09743 -0.01537 -0.00156
O13 0.00408 0.01143 0.00065
O14 -0.00623 0.00182 -0.00492
O15 -0.00131 0.00097 0.00162
O16 0.00164 -0.00194 0.00241
O17 0.00152 -0.00072 -0.00423
O18 -0.00080 0.00433 -0.00005
O19 0.02944 0.01061 0.02222
O20 -0.01052 0.04590 -0.02895
O21 -0.00799 0.00191 0.01973
O22 0.00508 -0.00415 0.00724
O23 -0.00280 -0.00215 -0.00783
O24 -0.00840 -0.01082 -0.00412
F1 -0.00045 -0.00095 0.00197
F2 0.00231 0.00348 -0.00441
F3 -0.00114 -0.00182 0.00390
F4 0.00067 0.00002 -0.00099
K1 0.00023 -0.00046 -0.00023
K2 0.00216 -0.00019 0.00256
K3 -0.00223 -0.00012 0.00323
K4 -0.00250 -0.00074 -0.00027
K5 0.00139 -0.00068 0.00162
K6 -0.00135 0.00156 0.00085
K7 0.00198 0.00114 -0.00195
K8 -0.00113 -0.00095 -0.00460
K9 -0.00046 -0.00164 -0.00043
K10 -0.00004 -0.00129 -0.00236
K11 0.00023 0.00099 -0.00001
K12 0.00033 0.00237 -0.00109
Ca1 -0.00043 0.00061 -0.00090
Ca2 -0.00565 0.00174 -0.00200
Se1 -0.00081 0.00970 -0.00780
Se2 -0.00098 -0.00322 0.00036
Se3 -0.14917 0.09071 0.15993
Se4 0.00394 -0.01521 -0.00317
Se5 0.00259 -0.01284 0.00483
Se6 0.00129 0.01329 0.00248
Se7 -0.00894 -0.06216 -0.00704
Se8 -0.00348 0.00223 0.00400
Pb1 0.02638 -0.00241 0.00467
Pb2 0.00387 0.00033 -0.00288

O5 moved by 0.00389 0.01449 0.00001
O1 0.00456 -0.00020 0.00080
O2 -0.00095 0.00476 -0.00156
O3 -0.00123 0.00028 0.00085
O4 0.00434 -0.00225 0.00492
O5 -0.03649 -0.05564 0.02133
O6 -0.00494 -0.01208 0.00171
O7 0.00763 0.01191 0.00466
O8 -0.00527 0.00439 -0.00815
O9 -0.00004 -0.00024 0.00503
O10 0.02648 -0.05330 -0.00258
O11 0.00146 -0.00205 -0.00263
O12 0.00225 -0.02307 -0.03844
O13 0.00394 0.01161 -0.00007
O14 -0.00684 0.00197 -0.00650
O15 -0.00181 0.00143 0.00236
O16 0.00136 -0.00270 0.00297
O17 0.00172 -0.00063 -0.00485
O18 -0.00369 0.00191 -0.00017
O19 0.02921 0.01075 0.02176
O20 -0.01108 0.04739 -0.03019
O21 -0.00775 0.00199 0.01892
O22 0.00485 -0.00382 0.00758
O23 0.00130 -0.00033 0.00059
O24 -0.00820 -0.01089 -0.00461
F1 0.00013 0.00340 0.00316
F2 0.00077 0.00067 -0.00337
F3 -0.00127 -0.00079 0.00111
F4 0.00067 0.00010 -0.00145
K1 0.00006 -0.00078 0.00009
K2 0.00194 -0.00069 0.00216
K3 0.00065 -0.00330 0.00185
K4 0.00038 0.00703 -0.00360
K5 -0.00134 -0.00415 0.00029
K6 0.00035 0.00344 -0.00125
K7 -0.00054 -0.00005 -0.00027
K8 -0.00145 0.00038 -0.00335
K9 -0.00067 -0.00166 0.00015
K10 0.00013 -0.00128 -0.00175
K11 0.00035 0.00108 0.00049
K12 0.00014 0.00238 -0.00035
Ca1 0.00013 -0.00090 -0.00068
Ca2 0.00136 -0.00218 0.00205
Se1 -0.00145 0.01602 -0.00481
Se2 -0.00215 -0.00621 -0.00338
Se3 0.00923 0.12356 0.01564
Se4 0.00026 -0.01400 -0.00089
Se5 0.00302 -0.01291 0.00692
Se6 0.00066 0.01358 0.00295
Se7 -0.00889 -0.06307 -0.00598
Se8 0.00050 0.00348 0.00057
Pb1 -0.00766 0.00602 0.00161
Pb2 0.00387 -0.00040 -0.00164

O5 moved by -0.00389 -0.01449 -0.00001
O1 0.00269 -0.00438 0.00022
O2 -0.00286 0.00076 -0.00440
O3 -0.00080 0.00166 0.00338
O4 0.00528 0.00048 0.00540
O5 0.05573 0.05224 -0.06113
O6 -0.00175 -0.01053 -0.00272
O7 0.01042 0.00950 0.00514
O8 -0.00628 0.00307 -0.00713
O9 -0.00295 0.00091 0.00372
O10 -0.00300 -0.03305 0.06213
O11 0.00095 -0.00084 -0.00340
O12 -0.05868 0.00202 -0.00064
O13 0.00373 0.01103 0.00060
O14 -0.00658 0.00190 -0.00568
O15 -0.00222 -0.00006 0.00053
O16 0.00111 -0.00175 0.00212
O17 0.00206 -0.00049 -0.00556
O18 -0.00100 0.00455 0.00040
O19 0.02938 0.01053 0.02172
O20 -0.01071 0.04616 -0.02948
O21 -0.00788 0.00187 0.01898
O22 0.00447 -0.00378 0.00632
O23 0.00411 -0.00028 -0.00504
O24 -0.00833 -0.01101 -0.00484
F1 -0.00157 -0.00277 0.00181
F2 0.00290 0.00193 -0.00261
F3 -0.00108 -0.00176 0.00369
F4 0.00068 -0.00032 -0.00161
K1 -0.00025 0.00047 -0.00010
K2 0.00037 0.00219 0.00256
K3 -0.00143 0.00555 0.00162
K4 -0.00165 -0.00876 0.00214
K5 0.00041 -0.00013 0.00045
K6 0.00073 -0.00061 0.00115
K7 0.00110 0.00091 -0.00124
K8 -0.00099 -0.00129 -0.00230
K9 -0.00066 -0.00201 -0.00001
K10 -0.00001 -0.00122 -0.00192
K11 0.00039 0.00097 0.00098
K12 0.00027 0.00244 -0.00060
Ca1 0.00088 0.00265 0.00041
Ca2 -0.00385 0.00192 -0.00232
Se1 -0.00403 0.00908 -0.00191
Se2 0.00118 -0.00184 0.00100
Se3 -0.00034 -0.00676 -0.00466
Se4 -0.00066 -0.01414 -0.00263
Se5 0.00366 -0.01328 0.00474
Se6 0.00092 0.01317 0.00423
Se7 -0.00913 -0.06218 -0.00603
Se8 -0.00186 0.00164 0.00377
Pb1 0.00309 -0.00665 -0.00008
Pb2 0.00403 0.00022 -0.00116

O5 moved by 0.00249 0.00283 0.01452
O1 0.00338 -0.00378 0.00026
O2 -0.00215 0.00353 -0.00604
O3 -0.00209 -0.00030 0.00655
O4 -0.00233 0.00021 -0.00143
O5 0.14860 -0.01817 -0.27629
O6 -0.00592 -0.00889 0.00169
O7 0.00955 0.01022 0.00283
O8 -0.00730 0.00415 -0.00916
O9 -0.00100 0.00244 -0.00199
O10 0.00902 -0.06523 0.04835
O11 -0.00181 0.00043 -0.00026
O12 -0.02624 -0.02510 -0.05005
O13 0.00356 0.01101 0.00178
O14 -0.00508 0.00171 -0.00099
O15 -0.00096 0.00169 0.00240
O16 0.00213 -0.00317 0.00563
O17 0.00031 -0.00104 -0.00131
O18 -0.00199 0.00368 0.00128
O19 0.02987 0.01079 0.02337
O20 -0.01025 0.04471 -0.02748
O21 -0.00855 0.00211 0.02149
O22 0.00608 -0.00457 0.01064
O23 -0.00181 0.00079 0.00253
O24 -0.00800 -0.01029 -0.00267
F1 -0.00010 0.00119 0.00225
F2 0.00226 0.00059 -0.00495
F3 -0.00116 -0.00247 0.00553
F4 0.00044 0.00013 0.00022
K1 -0.00012 -0.00073 -0.00078
K2 0.00215 -0.00135 0.00336
K3 -0.00012 -0.00176 0.00691
K4 -0.00029 0.00095 0.00197
K5 -0.00067 -0.00196 0.00393
K6 -0.00155 0.00084 -0.00020
K7 0.00209 0.00193 -0.00200
K8 -0.00166 -0.00130 -0.00616
K9 -0.00067 -0.00134 -0.00152
K10 0.00013 -0.00119 -0.00377
K11 0.00024 0.00089 -0.00147
K12 0.00017 0.00262 -0.00244
Ca1 0.00036 -0.00082 -0.00294
Ca2 -0.00683 0.00413 -0.00437
Se1 0.00484 0.00964 -0.00413
Se2 -0.00042 -0.00555 0.00053
Se3 -0.13342 0.11066 0.25746
Se4 -0.00151 -0.01357 0.00385
Se5 0.00394 -0.01226 -0.00037
Se6 0.00064 0.01370 -0.00190
Se7 -0.00896 -0.06181 -0.00925
Se8 0.00007 0.00278 -0.00252
Pb1 0.00919 -0.00125 0.01793
Pb2 0.00394 0.00038 -0.00631

O5 moved by -0.00249 -0.00283 -0.01452
O1 0.00389 -0.00074 0.00079
O2 -0.00165 0.00202 0.00016
O3 0.00006 0.00222 -0.00232
O4 0.01192 -0.00197 0.01174
O5 -0.14268 0.01374 0.24916
O6 -0.00079 -0.01368 -0.00266
O7 0.00849 0.01120 0.00696
O8 -0.00423 0.00330 -0.00615
O9 -0.00190 -0.00179 0.01072
O10 0.01469 -0.02061 0.01125
O11 0.00424 -0.00333 -0.00576
O12 -0.03044 0.00457 0.01156
O13 0.00411 0.01163 -0.00127
O14 -0.00835 0.00216 -0.01121
O15 -0.00310 -0.00031 0.00052
O16 0.00034 -0.00128 -0.00055
O17 0.00348 -0.00008 -0.00910
O18 -0.00270 0.00278 -0.00104
O19 0.02872 0.01049 0.02010
O20 -0.01154 0.04886 -0.03219
O21 -0.00708 0.00175 0.01641
O22 0.00324 -0.00302 0.00327
O23 0.00732 -0.00138 -0.00698
O24 -0.00853 -0.01160 -0.00678
F1 -0.00135 -0.00051 0.00269
F2 0.00140 0.00200 -0.00100
F3 -0.00119 -0.00007 -0.00075
F4 0.00090 -0.00036 -0.00328
K1 -0.00007 0.00041 0.00078
K2 0.00016 0.00288 0.00134
K3 -0.00066 0.00391 -0.00343
K4 -0.00090 -0.00205 -0.00375
K5 -0.00025 -0.00234 -0.00319
K6 0.00284 0.00206 0.00033
K7 -0.00156 -0.00109 0.00050
K8 -0.00077 0.00039 0.00054
K9 -0.00066 -0.00232 0.00167
K10 -0.00001 -0.00131 0.00011
K11 0.00049 0.00116 0.00295
K12 0.00023 0.00220 0.00150
Ca1 0.00064 0.00254 0.00270
Ca2 0.00443 -0.00443 0.00411
Se1 -0.01029 0.01549 -0.00262
Se2 -0.00055 -0.00252 -0.00303
Se3 0.15582 0.00539 -0.25964
Se4 0.00109 -0.01453 -0.00731
Se5 0.00274 -0.01391 0.01204
Se6 0.00094 0.01305 0.00908
Se7 -0.00906 -0.06344 -0.00275
Se8 -0.00143 0.00235 0.00686
Pb1 -0.01437 0.00067 -0.01653
Pb2 0.00395 -0.00056 0.00350

O6 moved by 0.01500 0.00000 0.00000
O1 0.00373 -0.00176 0.00035
O2 -0.00175 0.00321 -0.00347
O3 0.00016 0.00058 0.00176
O4 0.01780 0.02803 0.02589
O5 0.00864 -0.00366 -0.02129
O6 -0.15239 -0.18659 -0.01864
O7 0.00846 0.00931 0.00526
O8 -0.00928 0.00944 -0.00995
O9 -0.00109 0.00227 0.00329
O10 0.01198 -0.04364 0.03002
O11 0.01699 0.03104 -0.01617
O12 -0.02531 -0.00984 -0.01843
O13 0.00773 0.01670 0.00228
O14 -0.00588 0.00240 -0.00534
O15 -0.00209 0.00094 0.00167
O16 0.00143 -0.00255 0.00318
O17 0.00174 -0.00161 -0.00353
O18 -0.00245 0.00321 0.00099
O19 0.02959 0.01065 0.02177
O20 -0.01088 0.04675 -0.02968
O21 -0.00805 0.00211 0.01867
O22 0.01285 -0.00899 0.01558
O23 0.00332 0.00014 -0.00065
O24 -0.00566 -0.00993 -0.00398
F1 0.00975 0.00465 -0.00007
F2 0.00141 0.00068 -0.00282
F3 -0.00121 -0.00137 0.00268
F4 -0.00259 0.00057 0.00048
K1 0.00057 0.00081 -0.00013
K2 0.00114 0.00062 0.00231
K3 0.00235 0.00097 0.00307
K4 -0.00094 -0.00166 -0.00025
K5 -0.00333 -0.00058 -0.00059
K6 -0.00696 0.00549 0.00064
K7 0.00012 0.00056 -0.00091
K8 -0.00128 -0.00045 -0.00309
K9 -0.00078 -0.00376 0.00067
K10 0.00010 -0.00146 -0.00262
K11 0.00254 0.00187 0.00105
K12 0.00016 0.00235 -0.00053
Ca1 0.01878 0.01388 0.00849
Ca2 -0.00084 0.00029 -0.00035
Se1 0.08745 0.10340 -0.00406
Se2 -0.00028 -0.00486 -0.00098
Se3 0.00315 0.05793 0.00522
Se4 0.00205 -0.01639 0.00133
Se5 0.00167 -0.01502 0.00578
Se6 -0.00464 0.01645 -0.00033
Se7 -0.00923 -0.06269 -0.00599
Se8 -0.00045 0.00246 0.00082
Pb1 -0.00232 -0.00317 -0.00727
Pb2 0.00403 0.00021 -0.00210

O6 moved by -0.01500 0.00000 0.00000
O1 0.00353 -0.00279 0.00069
O2 -0.00205 0.00232 -0.00242
O3 -0.00219 0.00137 0.00243
O4 -0.00826 -0.03059 -0.01592
O5 0.00923 -0.00052 -0.01671
O6 0.14617 0.16866 0.01696
O7 0.00959 0.01209 0.00455
O8 -0.00227 -0.00194 -0.00535
O9 -0.00186 -0.00164 0.00549
O10 0.01143 -0.04258 0.03006
O11 -0.01477 -0.03485 0.01049
O12 -0.03126 -0.01091 -0.02052
O13 -0.00001 0.00602 -0.00174
O14 -0.00755 0.00149 -0.00686
O15 -0.00197 0.00043 0.00124
O16 0.00103 -0.00189 0.00189
O17 0.00204 0.00049 -0.00688
O18 -0.00225 0.00325 -0.00078
O19 0.02900 0.01062 0.02170
O20 -0.01091 0.04682 -0.03000
O21 -0.00757 0.00175 0.01922
O22 -0.00345 0.00134 -0.00158
O23 0.00214 -0.00075 -0.00383
O24 -0.01084 -0.01196 -0.00547
F1 -0.01103 -0.00390 0.00496
F2 0.00225 0.00193 -0.00313
F3 -0.00114 -0.00117 0.00211
F4 0.00391 -0.00082 -0.00356
K1 -0.00097 -0.00097 0.00022
K2 0.00117 0.00090 0.00240
K3 -0.00312 0.00117 0.00037
K4 -0.00023 0.00055 -0.00156
K5 0.00240 -0.00372 0.00133
K6 0.00803 -0.00265 -0.00076
K7 0.00042 0.00027 -0.00058
K8 -0.00115 -0.00046 -0.00252
K9 -0.00056 0.00007 -0.00050
K10 0.00002 -0.00104 -0.00105
K11 -0.00180 0.00018 0.00046
K12 0.00025 0.00247 -0.00041
Ca1 -0.01722 -0.01113 -0.00808
Ca2 -0.00160 -0.00059 0.00011
Se1 -0.09362 -0.08248 -0.00280
Se2 -0.00068 -0.00318 -0.00148
Se3 0.00730 0.05864 0.00377
Se4 -0.00245 -0.01172 -0.00486
Se5 0.00501 -0.01121 0.00593
Se6 0.00618 0.01032 0.00750
Se7 -0.00879 -0.06257 -0.00600
Se8 -0.00092 0.00267 0.00356
Pb1 -0.00245 0.00257 0.00863
Pb2 0.00387 -0.00038 -0.00069

O6 moved by 0.00389 0.01449 0.00001
O1 0.00398 -0.00138 -0.00012
O2 -0.00174 0.00390 -0.00403
O3 -0.00062 0.00399 0.00042
O4 0.03113 -0.00444 0.03941
O5 0.00671 -0.00266 -0.01675
O6 -0.20594 -0.40896 -0.02910
O7 0.00761 0.01734 0.00234
O8 -0.00698 0.02074 -0.01165
O9 0.00151 0.00495 0.00024
O10 0.01258 -0.04568 0.03114
O11 0.03112 -0.00462 -0.02826
O12 -0.02549 -0.00978 -0.01772
O13 0.01004 0.02406 0.00437
O14 -0.00653 0.00418 -0.00554
O15 -0.00201 0.00114 0.00145
O16 0.00163 -0.00304 0.00384
O17 0.00216 -0.00182 -0.00432
O18 -0.00242 0.00311 0.00135
O19 0.02954 0.01097 0.02184
O20 -0.01087 0.04682 -0.02965
O21 -0.00797 0.00230 0.01852
O22 0.01114 -0.01146 0.01282
O23 0.00326 0.00046 0.00045
O24 -0.00682 -0.01192 -0.00438
F1 0.01093 0.00180 -0.00204
F2 0.00111 0.00000 -0.00334
F3 -0.00128 -0.00135 0.00303
F4 -0.00185 0.00395 0.00759
K1 0.00385 0.00108 -0.00182
K2 0.00132 0.00020 0.00294
K3 0.00044 0.00312 0.00586
K4 0.00001 -0.00562 -0.00086
K5 -0.00072 0.00117 0.00220
K6 -0.00439 0.00552 0.00011
K7 0.00023 0.00081 -0.00105
K8 -0.00127 -0.00044 -0.00331
K9 -0.00155 -0.00698 0.00148
K10 -0.00041 -0.00136 -0.00348
K11 0.00248 0.00450 0.00051
K12 0.00072 0.00216 -0.00185
Ca1 0.01383 0.01770 0.00823
Ca2 -0.00114 0.00093 -0.00037
Se1 0.11238 0.37712 0.00281
Se2 -0.00049 -0.00569 -0.00033
Se3 0.00454 0.05946 0.00307
Se4 -0.00154 -0.02507 0.00446
Se5 0.00125 -0.02142 0.00743
Se6 -0.00456 0.01699 0.00192
Se7 -0.00931 -0.06290 -0.00595
Se8 -0.00044 0.00261 -0.00004
Pb1 -0.00317 -0.00635 -0.01198
Pb2 0.00405 -0.00020 -0.00189

O6 moved by -0.00389 -0.01449 -0.00001
O1 0.00328 -0.00317 0.00116
O2 -0.00207 0.00162 -0.00186
O3 -0.00139 -0.00203 0.00377
O4 -0.02190 0.00273 -0.02963
O5 0.01116 -0.00144 -0.02116
O6 0.21499 0.41810 0.02804
O7 0.01039 0.00402 0.00743
O8 -0.00460 -0.01316 -0.00369
O9 -0.00446 -0.00433 0.00850
O10 0.01083 -0.04054 0.02894
O11 -0.02918 0.00180 0.02272
O12 -0.03114 -0.01099 -0.02125
O13 -0.00228 -0.00131 -0.00381
O14 -0.00687 -0.00030 -0.00663
O15 -0.00204 0.00023 0.00145
O16 0.00082 -0.00141 0.00121
O17 0.00162 0.00073 -0.00613
O18 -0.00227 0.00336 -0.00115
O19 0.02905 0.01031 0.02163
O20 -0.01092 0.04674 -0.03003
O21 -0.00764 0.00156 0.01938
O22 -0.00197 0.00388 0.00093
O23 0.00219 -0.00108 -0.00496
O24 -0.00974 -0.00999 -0.00510
F1 -0.01228 -0.00122 0.00693
F2 0.00257 0.00262 -0.00261
F3 -0.00107 -0.00119 0.00176
F4 0.00315 -0.00422 -0.01059
K1 -0.00411 -0.00129 0.00185
K2 0.00099 0.00133 0.00177
K3 -0.00117 -0.00091 -0.00255
K4 -0.00122 0.00456 -0.00092
K5 -0.00022 -0.00546 -0.00151
K6 0.00559 -0.00277 -0.00025
K7 0.00031 0.00003 -0.00045
K8 -0.00117 -0.00047 -0.00230
K9 0.00024 0.00332 -0.00136
K10 0.00053 -0.00114 -0.00018
K11 -0.00176 -0.00247 0.00108
K12 -0.00031 0.00267 0.00091
Ca1 -0.01110 -0.01418 -0.00711
Ca2 -0.00130 -0.00123 0.00012
Se1 -0.13441 -0.38589 -0.01073
Se2 -0.00048 -0.00234 -0.00213
Se3 0.00596 0.05713 0.00589
Se4 0.00125 -0.00303 -0.00789
Se5 0.00536 -0.00479 0.00425
Se6 0.00622 0.00967 0.00534
Se7 -0.00872 -0.06236 -0.00604
Se8 -0.00093 0.00252 0.00444
Pb1 -0.00161 0.00576 0.01345
Pb2 0.00385 0.00000 -0.00090

O6 moved by 0.00249 0.00283 0.01452
O1 0.00354 -0.00234 0.00213
O2 -0.00182 0.00197 -0.00182
O3 -0.00002 0.00177 -0.00029
O4 0.02469 0.02964 0.01634
O5 0.00736 0.00012 -0.01696
O6 -0.07901 -0.13663 -0.07993
O7 0.00918 0.00892 0.00343
O8 -0.00878 0.01017 -0.01352
O9 -0.00018 0.00175 0.00215
O10 0.01219 -0.04418 0.03216
O11 -0.00126 -0.02403 -0.01636
O12 -0.02687 -0.00983 -0.01827
O13 0.00746 0.01804 0.00197
O14 -0.00663 0.00292 -0.00504
O15 -0.00268 0.00118 0.00397
O16 0.00218 -0.00325 0.00553
O17 0.00069 -0.00194 -0.00161
O18 -0.00205 0.00367 0.00214
O19 0.02963 0.01086 0.02288
O20 -0.01047 0.04569 -0.02798
O21 -0.00825 0.00179 0.02045
O22 0.01343 -0.00908 0.01371
O23 0.00236 0.00045 0.00150
O24 -0.00702 -0.01045 -0.00294
F1 0.00222 -0.00036 -0.00330
F2 0.00215 0.00095 -0.00120
F3 -0.00143 -0.00148 0.00403
F4 -0.00020 0.00544 0.00481
K1 0.00152 -0.00044 0.00321
K2 0.00103 0.00086 0.00151
K3 -0.00022 0.00152 0.00683
K4 -0.00030 -0.00187 0.00053
K5 -0.00264 -0.00022 0.00000
K6 -0.00111 0.00255 0.00398
K7 0.00034 0.00063 -0.00206
K8 -0.00127 -0.00049 -0.00435
K9 -0.00084 -0.00318 0.00078
K10 -0.00031 -0.00167 -0.00370
K11 0.00151 0.00367 -0.00461
K12 0.00068 0.00187 -0.00225
Ca1 0.01428 0.01589 0.01844
Ca2 -0.00144 0.00028 -0.00357
Se1 0.03043 0.10316 0.05257
Se2 0.00015 -0.00388 -0.00366
Se3 0.00578 0.05881 0.00227
Se4 0.00139 -0.01662 0.00447
Se5 0.00126 -0.01632 0.00703
Se6 -0.00176 0.01627 -0.00170
Se7 -0.00899 -0.06210 -0.00852
Se8 -0.00075 0.00283 -0.00209
Pb1 -0.00308 -0.00416 -0.00833
Pb2 0.00397 0.00081 -0.00476

O6 moved by -0.00249 -0.00283 -0.01452
O1 0.00372 -0.00220 -0.00109
O2 -0.00198 0.00356 -0.00406
O3 -0.00200 0.00018 0.00446
O4 -0.01571 -0.03229 -0.00606
O5 0.01054 -0.00432 -0.02105
O6 0.07186 0.11335 0.07799
O7 0.00885 0.01248 0.00639
O8 -0.00276 -0.00266 -0.00179
O9 -0.00277 -0.00112 0.00663
O10 0.01122 -0.04204 0.02791
O11 0.00375 0.02119 0.01010
O12 -0.02969 -0.01092 -0.02067
O13 0.00027 0.00469 -0.00143
O14 -0.00680 0.00096 -0.00718
O15 -0.00137 0.00019 -0.00106
O16 0.00029 -0.00120 -0.00044
O17 0.00310 0.00081 -0.00881
O18 -0.00264 0.00279 -0.00191
O19 0.02896 0.01041 0.02059
O20 -0.01132 0.04788 -0.03169
O21 -0.00738 0.00206 0.01743
O22 -0.00396 0.00140 0.00026
O23 0.00310 -0.00107 -0.00598
O24 -0.00948 -0.01145 -0.00651
F1 -0.00364 0.00098 0.00820
F2 0.00151 0.00166 -0.00476
F3 -0.00092 -0.00106 0.00076
F4 0.00152 -0.00554 -0.00775
K1 -0.00172 0.00017 -0.00319
K2 0.00128 0.00067 0.00319
K3 -0.00043 0.00076 -0.00371
K4 -0.00087 0.00076 -0.00235
K5 0.00173 -0.00407 0.00071
K6 0.00216 0.00027 -0.00412
K7 0.00020 0.00021 0.00056
K8 -0.00116 -0.00042 -0.00127
K9 -0.00050 -0.00054 -0.00060
K10 0.00043 -0.00084 0.00003
K11 -0.00074 -0.00158 0.00607
K12 -0.00026 0.00294 0.00130
Ca1 -0.01229 -0.01302 -0.01825
Ca2 -0.00099 -0.00059 0.00333
Se1 -0.03612 -0.07795 -0.05826
Se2 -0.00112 -0.00416 0.00120
Se3 0.00466 0.05775 0.00670
Se4 -0.00178 -0.01149 -0.00800
Se5 0.00539 -0.00991 0.00471
Se6 0.00328 0.01052 0.00888
Se7 -0.00904 -0.06315 -0.00348
Se8 -0.00062 0.00230 0.00645
Pb1 -0.00168 0.00356 0.00968
Pb2 0.00393 -0.00099 0.00197

O7 moved by 0.01500 0.00000 0.00000
O1 0.00546 -0.00173 0.00095
O2 0.00365 0.00067 0.00206
O3 0.00021 -0.00144 -0.00211
O4 0.00400 0.00137 0.00600
O5 0.01006 -0.00382 -0.01831
O6 -0.00392 -0.01257 0.00001
O7 -0.22111 -0.20557 -0.06326
O8 0.01731 0.01882 0.01463
O9 0.02550 0.03462 -0.01137
O10 0.01235 -0.04398 0.02999
O11 0.00082 -0.00056 -0.00264
O12 -0.03002 -0.00857 -0.01949
O13 0.00648 0.01215 0.00096
O14 -0.00680 0.00213 -0.00695
O15 -0.00189 0.00008 0.00254
O16 0.00112 -0.00217 0.00232
O17 0.00192 -0.00061 -0.00518
O18 -0.00225 0.00310 -0.00070
O19 0.02924 0.01070 0.02201
O20 -0.01086 0.04681 -0.02962
O21 -0.00768 0.00196 0.01918
O22 0.00514 -0.00405 0.00699
O23 0.00214 -0.00092 -0.00317
O24 -0.00815 -0.01063 -0.00496
F1 0.00485 0.00190 0.00031
F2 0.00051 0.00454 -0.00268
F3 -0.00113 -0.00119 0.00245
F4 0.00010 -0.00077 -0.00077
K1 0.00208 -0.00143 0.00302
K2 0.00425 0.00132 0.00066
K3 -0.00024 0.00206 0.00244
K4 -0.00473 0.00033 -0.00078
K5 0.00821 0.00708 0.00427
K6 0.00070 0.00092 0.00031
K7 0.00044 -0.00005 -0.00117
K8 -0.00120 -0.00035 -0.00289
K9 0.00019 -0.00252 -0.00146
K10 -0.00009 -0.00127 -0.00191
K11 0.00038 0.00107 0.00066
K12 0.00041 0.00241 -0.00047
Ca1 -0.00423 0.00666 -0.00243
Ca2 -0.00169 -0.00088 0.00022
Se1 -0.00246 0.01188 -0.00364
Se2 -0.00414 -0.00126 -0.00405
Se3 0.00569 0.06081 0.00445
Se4 0.16565 0.14396 0.05293
Se5 0.00025 -0.01475 0.00819
Se6 0.00076 0.01298 0.00357
Se7 -0.00902 -0.06258 -0.00640
Se8 -0.00074 0.00295 0.00288
Pb1 -0.00146 -0.00968 0.00402
Pb2 0.00391 0.00001 -0.00161

O7 moved by -0.01500 0.00000 0.00000
O1 0.00177 -0.00282 0.00008
O2 -0.00750 0.00487 -0.00802
O3 -0.00220 0.00339 0.00631
O4 0.00566 -0.00317 0.00438
O5 0.00785 -0.00034 -0.01971
O6 -0.00278 -0.01000 -0.00103
O7 0.23283 0.21490 0.06915
O8 -0.02838 -0.01071 -0.02925
O9 -0.02793 -0.03299 0.01984
O10 0.01106 -0.04223 0.03007
O11 0.00163 -0.00235 -0.00341
O12 -0.02654 -0.01221 -0.01945
O13 0.00121 0.01049 -0.00043
O14 -0.00664 0.00174 -0.00527
O15 -0.00215 0.00129 0.00035
O16 0.00134 -0.00227 0.00274
O17 0.00188 -0.00051 -0.00526
O18 -0.00245 0.00336 0.00090
O19 0.02935 0.01057 0.02145
O20 -0.01093 0.04675 -0.03006
O21 -0.00794 0.00190 0.01871
O22 0.00418 -0.00354 0.00689
O23 0.00331 0.00030 -0.00132
O24 -0.00838 -0.01127 -0.00451
F1 -0.00636 -0.00129 0.00467
F2 0.00316 -0.00189 -0.00327
F3 -0.00122 -0.00134 0.00233
F4 0.00125 0.00054 -0.00230
K1 -0.00230 0.00111 -0.00300
K2 -0.00196 0.00021 0.00402
K3 -0.00040 -0.00003 0.00097
K4 0.00314 -0.00124 -0.00097
K5 -0.00931 -0.01185 -0.00374
K6 0.00034 0.00192 -0.00045
K7 0.00009 0.00088 -0.00032
K8 -0.00123 -0.00056 -0.00272
K9 -0.00152 -0.00115 0.00163
K10 0.00021 -0.00123 -0.00175
K11 0.00035 0.00097 0.00083
K12 0.00000 0.00241 -0.00046
Ca1 0.00527 -0.00490 0.00218
Ca2 -0.00074 0.00057 -0.00045
Se1 -0.00307 0.01325 -0.00307
Se2 0.00320 -0.00679 0.00162
Se3 0.00473 0.05574 0.00456
Se4 -0.16018 -0.16124 -0.05274
Se5 0.00642 -0.01145 0.00351
Se6 0.00082 0.01377 0.00364
Se7 -0.00901 -0.06268 -0.00559
Se8 -0.00063 0.00218 0.00151
Pb1 -0.00325 0.00907 -0.00263
Pb2 0.00399 -0.00019 -0.00117

O7 moved by 0.00389 0.01449 0.00001
O1 0.00441 -0.00299 0.00131
O2 0.00316 -0.00169 0.00131
O3 -0.00306 -0.00060 0.00325
O4 0.00760 0.00738 0.00621
O5 0.00962 -0.00145 -0.01959
O6 -0.00481 -0.00461 -0.00327
O7 -0.26358 -0.35249 -0.09817
O8 0.01221 -0.02883 0.00728
O9 0.02893 0.00727 -0.02413
O10 0.01139 -0.04144 0.02963
O11 0.00265 0.00108 -0.00330
O12 -0.02986 -0.00583 -0.02064
O13 0.00552 0.01034 0.00101
O14 -0.00625 0.00191 -0.00497
O15 -0.00177 -0.00025 0.00259
O16 0.00115 -0.00214 0.00237
O17 0.00196 -0.00048 -0.00514
O18 -0.00215 0.00353 -0.00041
O19 0.02941 0.01072 0.02224
O20 -0.01072 0.04635 -0.02900
O21 -0.00790 0.00203 0.01966
O22 0.00519 -0.00390 0.00712
O23 0.00230 -0.00087 -0.00338
O24 -0.00792 -0.01023 -0.00515
F1 0.00571 0.00058 -0.00131
F2 0.00060 0.00672 0.00076
F3 -0.00124 -0.00121 0.00276
F4 -0.00034 -0.00113 -0.00108
K1 0.00002 -0.00002 0.00567
K2 0.00309 0.00448 -0.00062
K3 0.00375 0.00060 0.00031
K4 -0.00715 0.00422 -0.00023
K5 0.01078 0.01225 0.00649
K6 0.00190 -0.00274 -0.00011
K7 0.00004 -0.00020 -0.00171
K8 -0.00121 -0.00040 -0.00287
K9 -0.00028 -0.00226 -0.00267
K10 -0.00002 -0.00118 -0.00208
K11 0.00049 0.00083 0.00087
K12 0.00035 0.00260 -0.00048
Ca1 -0.00225 0.00787 -0.00025
Ca2 -0.00060 -0.00135 -0.00155
Se1 -0.00769 0.00568 -0.00464
Se2 -0.00347 -0.00021 -0.00309
Se3 0.00632 0.05792 0.00696
Se4 0.21059 0.34896 0.10352
Se5 0.00226 -0.01302 0.00481
Se6 0.00043 0.01236 0.00343
Se7 -0.00910 -0.06224 -0.00696
Se8 -0.00096 0.00272 0.00281
Pb1 -0.00331 -0.01448 0.00690
Pb2 0.00384 -0.00020 -0.00245

O7 moved by -0.00389 -0.01449 -0.00001
O1 0.00285 -0.00156 -0.00027
O2 -0.00692 0.00725 -0.00718
O3 0.00109 0.00248 0.00085
O4 0.00212 -0.00911 0.00413
O5 0.00829 -0.00276 -0.01841
O6 -0.00183 -0.01799 0.00229
O7 0.26055 0.35174 0.09910
O8 -0.02366 0.03551 -0.02237
O9 -0.03134 -0.00659 0.03245
O10 0.01202 -0.04479 0.03043
O11 -0.00019 -0.00398 -0.00272
O12 -0.02675 -0.01498 -0.01833
O13 0.00218 0.01233 -0.00050
O14 -0.00719 0.00197 -0.00728
O15 -0.00227 0.00161 0.00031
O16 0.00131 -0.00231 0.00270
O17 0.00182 -0.00063 -0.00529
O18 -0.00255 0.00293 0.00062
O19 0.02918 0.01055 0.02123
O20 -0.01107 0.04722 -0.03068
O21 -0.00772 0.00183 0.01823
O22 0.00414 -0.00370 0.00679
O23 0.00315 0.00025 -0.00112
O24 -0.00861 -0.01167 -0.00430
F1 -0.00719 0.00009 0.00628
F2 0.00308 -0.00409 -0.00675
F3 -0.00111 -0.00132 0.00203
F4 0.00168 0.00090 -0.00198
K1 -0.00023 -0.00039 -0.00558
K2 -0.00077 -0.00298 0.00523
K3 -0.00447 0.00144 0.00313
K4 0.00585 -0.00532 -0.00158
K5 -0.01262 -0.01780 -0.00635
K6 -0.00079 0.00558 -0.00002
K7 0.00050 0.00103 0.00022
K8 -0.00122 -0.00051 -0.00275
K9 -0.00105 -0.00140 0.00280
K10 0.00014 -0.00133 -0.00157
K11 0.00025 0.00122 0.00060
K12 0.00006 0.00221 -0.00046
Ca1 0.00325 -0.00615 -0.00001
Ca2 -0.00184 0.00103 0.00133
Se1 0.00209 0.01946 -0.00213
Se2 0.00247 -0.00778 0.00063
Se3 0.00416 0.05871 0.00203
Se4 -0.18962 -0.35272 -0.09726
Se5 0.00437 -0.01319 0.00695
Se6 0.00116 0.01439 0.00377
Se7 -0.00892 -0.06302 -0.00504
Se8 -0.00041 0.00241 0.00157
Pb1 -0.00144 0.01387 -0.00540
Pb2 0.00406 0.00003 -0.00033

O7 moved by 0.00249 0.00283 0.01452
O1 0.00365 -0.00230 0.00241
O2 0.00375 0.00025 0.00081
O3 -0.00397 0.00297 0.00529
O4 0.00444 0.00261 0.00080
O5 0.00969 -0.00252 -0.02110
O6 -0.00335 -0.01277 -0.00201
O7 -0.13495 -0.16663 -0.10441
O8 0.02133 0.01155 0.00425
O9 -0.00590 -0.02110 -0.01933
O10 0.01156 -0.04286 0.02983
O11 0.00199 -0.00077 -0.00370
O12 -0.02908 -0.00819 -0.02148
O13 0.00521 0.01138 0.00212
O14 -0.00539 0.00218 -0.00207
O15 -0.00175 0.00036 0.00450
O16 0.00178 -0.00289 0.00424
O17 0.00097 -0.00101 -0.00312
O18 -0.00228 0.00361 0.00089
O19 0.02981 0.01101 0.02325
O20 -0.01043 0.04570 -0.02744
O21 -0.00840 0.00222 0.02120
O22 0.00546 -0.00474 0.00823
O23 0.00150 -0.00104 -0.00089
O24 -0.00840 -0.01114 -0.00361
F1 0.00151 -0.00044 -0.00147
F2 0.00102 0.00552 -0.00010
F3 -0.00140 -0.00134 0.00375
F4 0.00073 -0.00090 0.00042
K1 0.00124 0.00146 0.00144
K2 0.00237 0.00240 -0.00203
K3 0.00213 -0.00008 0.00470
K4 -0.00415 0.00079 0.00405
K5 0.00647 0.00674 0.00693
K6 0.00130 -0.00037 0.00111
K7 -0.00007 -0.00017 -0.00210
K8 -0.00132 -0.00024 -0.00388
K9 -0.00036 -0.00289 -0.00266
K10 0.00011 -0.00117 -0.00324
K11 0.00033 0.00118 -0.00027
K12 0.00021 0.00254 -0.00195
Ca1 -0.00303 0.00747 -0.00201
Ca2 -0.00045 -0.00139 -0.00311
Se1 -0.00268 0.01104 -0.00043
Se2 -0.00222 -0.00076 -0.00501
Se3 0.00558 0.05999 0.00673
Se4 0.11122 0.15745 0.10770
Se5 0.00229 -0.01334 0.00175
Se6 0.00117 0.01363 0.00122
Se7 -0.00908 -0.06186 -0.00918
Se8 -0.00048 0.00293 -0.00027
Pb1 -0.00335 -0.00383 0.00503
Pb2 0.00369 -0.00025 -0.00574

O7 moved by -0.00249 -0.00283 -0.01452
O1 0.00361 -0.00224 -0.00138
O2 -0.00762 0.00529 -0.00672
O3 0.00193 -0.00101 -0.00107
O4 0.00523 -0.00440 0.00956
O5 0.00819 -0.00164 -0.01688
O6 -0.00333 -0.00980 0.00100
O7 0.14762 0.18208 0.11462
O8 -0.03211 -0.00361 -0.01933
O9 0.00290 0.02140 0.02812
O10 0.01184 -0.04335 0.03025
O11 0.00046 -0.00214 -0.00236
O12 -0.02748 -0.01257 -0.01747
O13 0.00248 0.01125 -0.00161
O14 -0.00805 0.00169 -0.01016
O15 -0.00231 0.00102 -0.00160
O16 0.00068 -0.00155 0.00082
O17 0.00282 -0.00010 -0.00733
O18 -0.00241 0.00285 -0.00068
O19 0.02878 0.01026 0.02021
O20 -0.01136 0.04787 -0.03226
O21 -0.00721 0.00164 0.01668
O22 0.00385 -0.00284 0.00564
O23 0.00398 0.00045 -0.00360
O24 -0.00813 -0.01076 -0.00585
F1 -0.00296 0.00110 0.00643
F2 0.00265 -0.00299 -0.00588
F3 -0.00095 -0.00120 0.00103
F4 0.00062 0.00067 -0.00349
K1 -0.00146 -0.00183 -0.00130
K2 -0.00007 -0.00085 0.00650
K3 -0.00289 0.00219 -0.00128
K4 0.00297 -0.00187 -0.00588
K5 -0.00769 -0.01148 -0.00628
K6 -0.00024 0.00321 -0.00125
K7 0.00061 0.00101 0.00061
K8 -0.00112 -0.00066 -0.00172
K9 -0.00097 -0.00079 0.00283
K10 0.00002 -0.00133 -0.00041
K11 0.00040 0.00086 0.00176
K12 0.00020 0.00228 0.00102
Ca1 0.00404 -0.00572 0.00179
Ca2 -0.00199 0.00110 0.00288
Se1 -0.00286 0.01409 -0.00628
Se2 0.00127 -0.00731 0.00256
Se3 0.00488 0.05655 0.00223
Se4 -0.10658 -0.17936 -0.11158
Se5 0.00438 -0.01283 0.00997
Se6 0.00041 0.01312 0.00601
Se7 -0.00894 -0.06340 -0.00278
Se8 -0.00090 0.00219 0.00466
Pb1 -0.00142 0.00335 -0.00368
Pb2 0.00421 0.00006 0.00298

O8 moved by 0.01500 0.00000 0.00000
O1 0.00342 -0.00174 0.00179
O2 -0.00082 0.00248 -0.00287
O3 0.00502 0.00052 -0.00189
O4 0.00059 -0.00218 0.00070
O5 0.01016 -0.00187 -0.02085
O6 -0.00684 -0.01156 -0.00295
O7 0.03158 0.02312 0.02581
O8 -0.21274 0.10704 -0.17159
O9 -0.02967 0.00994 0.00908
O10 0.01236 -0.04389 0.03064
O11 0.00041 -0.00096 -0.00431
O12 -0.02651 -0.01165 -0.01748
O13 0.01215 0.01594 0.00713
O14 -0.00506 0.00272 -0.00374
O15 -0.00252 0.00133 0.00360
O16 0.00175 -0.00290 0.00418
O17 0.00109 -0.00101 -0.00314
O18 -0.00229 0.00345 0.00128
O19 0.02964 0.01086 0.02279
O20 -0.01058 0.04598 -0.02831
O21 -0.00823 0.00223 0.02041
O22 0.00764 -0.00766 0.01005
O23 0.00206 -0.00019 -0.00027
O24 -0.00779 -0.01053 -0.00406
F1 0.00680 -0.00592 -0.00058
F2 0.00143 0.00136 -0.00196
F3 -0.00130 -0.00140 0.00350
F4 -0.00247 -0.00030 0.00067
K1 -0.00274 -0.00192 0.00289
K2 0.00099 0.00079 -0.00056
K3 0.00216 0.00192 0.00494
K4 -0.00344 -0.00100 0.00181
K5 -0.00309 -0.00424 0.00095
K6 -0.00086 0.00402 0.00218
K7 0.00019 0.00043 -0.00168
K8 -0.00128 -0.00038 -0.00376
K9 0.00221 -0.00335 -0.00189
K10 0.00011 -0.00111 -0.00343
K11 0.00064 0.00128 0.00002
K12 0.00021 0.00249 -0.00141
Ca1 0.00795 -0.00220 0.00289
Ca2 -0.00110 -0.00021 -0.00220
Se1 0.00207 0.01091 0.00176
Se2 0.00070 -0.00464 -0.00329
Se3 0.00184 0.05883 0.00364
Se4 0.19492 -0.12240 0.12747
Se5 -0.00461 -0.02021 0.00522
Se6 -0.00001 0.01326 0.00095
Se7 -0.00897 -0.06220 -0.00809
Se8 -0.00053 0.00275 -0.00035
Pb1 -0.00047 0.00400 -0.00101
Pb2 0.00384 -0.00006 -0.00464

O8 moved by -0.01500 0.00000 0.00000
O1 0.00382 -0.00281 -0.00076
O2 -0.00301 0.00305 -0.00306
O3 -0.00701 0.00143 0.00611
O4 0.00910 0.00041 0.00966
O5 0.00773 -0.00227 -0.01718
O6 0.00016 -0.01097 0.00195
O7 -0.01411 -0.00172 -0.01674
O8 0.20779 -0.10521 0.16728
O9 0.02703 -0.00959 -0.00014
O10 0.01104 -0.04231 0.02942
O11 0.00203 -0.00197 -0.00174
O12 -0.03005 -0.00909 -0.02149
O13 -0.00441 0.00669 -0.00653
O14 -0.00835 0.00115 -0.00846
O15 -0.00153 0.00004 -0.00071
O16 0.00071 -0.00155 0.00088
O17 0.00270 -0.00010 -0.00729
O18 -0.00241 0.00302 -0.00106
O19 0.02896 0.01041 0.02066
O20 -0.01121 0.04758 -0.03138
O21 -0.00740 0.00163 0.01747
O22 0.00170 0.00005 0.00385
O23 0.00340 -0.00043 -0.00422
O24 -0.00874 -0.01137 -0.00540
F1 -0.00820 0.00648 0.00553
F2 0.00224 0.00123 -0.00399
F3 -0.00105 -0.00114 0.00128
F4 0.00379 0.00012 -0.00380
K1 0.00249 0.00160 -0.00290
K2 0.00130 0.00073 0.00528
K3 -0.00292 0.00018 -0.00151
K4 0.00270 -0.00001 -0.00384
K5 0.00216 -0.00004 -0.00023
K6 0.00192 -0.00119 -0.00232
K7 0.00034 0.00040 0.00019
K8 -0.00115 -0.00052 -0.00185
K9 -0.00352 -0.00030 0.00209
K10 0.00002 -0.00139 -0.00022
K11 0.00010 0.00076 0.00147
K12 0.00019 0.00233 0.00048
Ca1 -0.00684 0.00354 -0.00286
Ca2 -0.00133 -0.00009 0.00197
Se1 -0.00759 0.01422 -0.00850
Se2 -0.00165 -0.00340 0.00087
Se3 0.00860 0.05772 0.00539
Se4 -0.20225 0.10051 -0.14141
Se5 0.01125 -0.00599 0.00643
Se6 0.00158 0.01349 0.00626
Se7 -0.00905 -0.06305 -0.00389
Se8 -0.00084 0.00238 0.00474
Pb1 -0.00427 -0.00453 0.00242
Pb2 0.00405 -0.00012 0.00186

O8 moved by 0.00389 0.01449 0.00001
O1 0.00378 -0.00284 0.00002
O2 -0.00154 0.00200 -0.00279
O3 -0.00269 -0.00020 0.00493
O4 0.00699 0.00079 0.00826
O5 0.00882 -0.00126 -0.01915
O6 0.00121 0.00401 0.00129
O7 0.02916 -0.02212 0.02249
O8 0.04186 -0.09794 0.06587
O9 0.00227 -0.00448 -0.01147
O10 0.01106 -0.04190 0.02918
O11 0.00238 0.00127 -0.00292
O12 -0.02953 -0.00858 -0.02139
O13 0.00098 0.00620 -0.00114
O14 -0.00700 0.00122 -0.00635
O15 -0.00169 0.00023 0.00038
O16 0.00080 -0.00160 0.00114
O17 0.00259 0.00010 -0.00694
O18 -0.00237 0.00316 -0.00074
O19 0.02908 0.01052 0.02148
O20 -0.01101 0.04706 -0.03053
O21 -0.00758 0.00189 0.01852
O22 0.00171 0.00069 0.00376
O23 0.00316 -0.00046 -0.00403
O24 -0.00839 -0.01088 -0.00545
F1 -0.00564 0.00267 0.00499
F2 0.00205 0.00208 -0.00302
F3 -0.00106 -0.00122 0.00166
F4 0.00179 0.00060 -0.00773
K1 -0.00376 -0.00153 0.00106
K2 0.00178 0.00139 0.00294
K3 -0.00018 -0.00074 -0.00309
K4 0.00167 0.00344 -0.00285
K5 -0.00037 -0.00306 -0.00090
K6 0.00156 -0.00168 -0.00162
K7 0.00025 0.00029 -0.00025
K8 -0.00117 -0.00051 -0.00212
K9 -0.00071 0.00195 0.00120
K10 0.00033 -0.00103 -0.00071
K11 0.00009 -0.00006 0.00137
K12 -0.00010 0.00275 0.00062
Ca1 -0.00370 0.01580 -0.00791
Ca2 -0.00113 -0.00038 0.00089
Se1 -0.00805 0.00446 -0.00551
Se2 -0.00143 -0.00297 -0.00008
Se3 0.00717 0.05783 0.00665
Se4 -0.05990 0.09707 -0.06280
Se5 0.00484 -0.01015 0.00431
Se6 0.00163 0.01261 0.00594
Se7 -0.00904 -0.06274 -0.00514
Se8 -0.00086 0.00236 0.00422
Pb1 -0.00403 -0.00563 0.00342
Pb2 0.00394 -0.00048 0.00005

O8 moved by -0.00389 -0.01449 -0.00001
O1 0.00349 -0.00170 0.00103
O2 -0.00226 0.00353 -0.00308
O3 0.00071 0.00213 -0.00076
O4 0.00260 -0.00259 0.00199
O5 0.00908 -0.00292 -0.01889
O6 -0.00795 -0.02678 -0.00232
O7 -0.01123 0.04343 -0.01279
O8 -0.05378 0.10759 -0.08201
O9 -0.00538 0.00491 0.02043
O10 0.01235 -0.04432 0.03089
O11 0.00004 -0.00417 -0.00312
O12 -0.02701 -0.01217 -0.01756
O13 0.00674 0.01651 0.00167
O14 -0.00642 0.00265 -0.00584
O15 -0.00237 0.00115 0.00256
O16 0.00167 -0.00285 0.00395
O17 0.00119 -0.00122 -0.00346
O18 -0.00233 0.00331 0.00097
O19 0.02951 0.01076 0.02199
O20 -0.01078 0.04650 -0.02914
O21 -0.00805 0.00197 0.01938
O22 0.00765 -0.00833 0.01016
O23 0.00229 -0.00015 -0.00044
O24 -0.00814 -0.01102 -0.00399
F1 0.00425 -0.00202 -0.00009
F2 0.00161 0.00052 -0.00293
F3 -0.00129 -0.00131 0.00314
F4 -0.00046 -0.00081 0.00473
K1 0.00360 0.00119 -0.00105
K2 0.00052 0.00013 0.00173
K3 -0.00061 0.00283 0.00659
K4 -0.00279 -0.00451 0.00104
K5 -0.00057 -0.00128 0.00163
K6 -0.00051 0.00452 0.00151
K7 0.00029 0.00054 -0.00125
K8 -0.00126 -0.00040 -0.00351
K9 -0.00064 -0.00561 -0.00098
K10 -0.00021 -0.00148 -0.00296
K11 0.00065 0.00211 0.00010
K12 0.00052 0.00207 -0.00157
Ca1 0.00534 -0.01473 0.00838
Ca2 -0.00130 0.00007 -0.00115
Se1 0.00263 0.02067 -0.00112
Se2 0.00047 -0.00507 -0.00242
Se3 0.00325 0.05873 0.00234
Se4 0.05940 -0.12625 0.05924
Se5 0.00180 -0.01605 0.00741
Se6 -0.00005 0.01414 0.00123
Se7 -0.00898 -0.06251 -0.00688
Se8 -0.00052 0.00277 0.00013
Pb1 -0.00069 0.00518 -0.00200
Pb2 0.00396 0.00031 -0.00287

O8 moved by 0.00249 0.00283 0.01452
O1 0.00341 -0.00147 0.00332
O2 -0.00070 0.00200 -0.00033
O3 0.00011 0.00164 -0.00259
O4 0.00069 -0.00138 -0.00310
O5 0.00880 -0.00234 -0.02060
O6 -0.00506 -0.01168 -0.00527
O7 0.03640 0.01498 0.01702
O8 -0.17890 0.11028 -0.24891
O9 0.00132 -0.02375 0.04049
O10 0.01188 -0.04387 0.03163
O11 0.00312 0.00055 -0.00728
O12 -0.02632 -0.01120 -0.01906
O13 0.01272 0.01458 0.00547
O14 -0.00567 0.00304 -0.00181
O15 -0.00314 0.00170 0.00632
O16 0.00241 -0.00374 0.00613
O17 0.00046 -0.00112 -0.00188
O18 -0.00215 0.00377 0.00274
O19 0.02965 0.01139 0.02491
O20 -0.01008 0.04481 -0.02651
O21 -0.00810 0.00265 0.02259
O22 0.00744 -0.00736 0.00957
O23 0.00158 0.00003 0.00218
O24 -0.00818 -0.01073 -0.00354
F1 0.00155 -0.00029 -0.00387
F2 0.00164 -0.00008 -0.00073
F3 -0.00153 -0.00155 0.00470
F4 -0.00087 -0.00492 0.00554
K1 0.00175 0.00139 0.00362
K2 0.00025 0.00051 -0.00135
K3 0.00102 -0.00187 0.00213
K4 -0.00349 -0.00014 0.00548
K5 -0.00217 -0.00454 0.00126
K6 0.00017 0.00199 0.00323
K7 0.00018 0.00050 -0.00266
K8 -0.00127 -0.00037 -0.00470
K9 -0.00008 -0.00288 0.00101
K10 -0.00029 -0.00083 -0.00460
K11 0.00049 0.00160 -0.00047
K12 0.00081 0.00295 -0.00318
Ca1 0.00344 -0.00334 0.01374
Ca2 -0.00109 -0.00002 -0.00487
Se1 -0.00059 0.01055 0.00660
Se2 0.00099 -0.00420 -0.00684
Se3 0.00365 0.05871 0.00292
Se4 0.13318 -0.09093 0.17000
Se5 -0.00377 -0.01899 0.00459
Se6 0.00090 0.01283 0.00027
Se7 -0.00921 -0.06178 -0.01096
Se8 -0.00047 0.00278 -0.00332
Pb1 -0.00071 0.01061 -0.00115
Pb2 0.00385 -0.00044 -0.00789

O8 moved by -0.00249 -0.00283 -0.01452
O1 0.00385 -0.00307 -0.00227
O2 -0.00311 0.00352 -0.00554
O3 -0.00210 0.00029 0.00673
O4 0.00897 -0.00042 0.01348
O5 0.00910 -0.00183 -0.01738
O6 -0.00160 -0.01085 0.00424
O7 -0.01922 0.00659 -0.00751
O8 0.17886 -0.11078 0.24317
O9 -0.00455 0.02524 -0.03285
O10 0.01154 -0.04236 0.02845
O11 -0.00064 -0.00345 0.00119
O12 -0.03026 -0.00955 -0.01987
O13 -0.00495 0.00805 -0.00491
O14 -0.00778 0.00084 -0.01042
O15 -0.00092 -0.00034 -0.00340
O16 0.00005 -0.00070 -0.00107
O17 0.00333 0.00000 -0.00855
O18 -0.00254 0.00270 -0.00253
O19 0.02894 0.00988 0.01857
O20 -0.01171 0.04875 -0.03317
O21 -0.00751 0.00122 0.01530
O22 0.00189 -0.00023 0.00430
O23 0.00387 -0.00064 -0.00667
O24 -0.00835 -0.01116 -0.00592
F1 -0.00305 0.00098 0.00880
F2 0.00202 0.00272 -0.00522
F3 -0.00082 -0.00099 0.00009
F4 0.00220 0.00463 -0.00855
K1 -0.00196 -0.00171 -0.00358
K2 0.00207 0.00102 0.00605
K3 -0.00180 0.00397 0.00126
K4 0.00234 -0.00092 -0.00728
K5 0.00125 0.00023 -0.00056
K6 0.00089 0.00084 -0.00334
K7 0.00037 0.00033 0.00116
K8 -0.00116 -0.00054 -0.00092
K9 -0.00137 -0.00057 -0.00043
K10 0.00041 -0.00167 0.00095
K11 0.00025 0.00045 0.00196
K12 -0.00039 0.00188 0.00224
Ca1 -0.00223 0.00460 -0.01381
Ca2 -0.00135 -0.00028 0.00463
Se1 -0.00499 0.01459 -0.01328
Se2 -0.00197 -0.00382 0.00436
Se3 0.00680 0.05786 0.00605
Se4 -0.14401 0.07009 -0.18228
Se5 0.01040 -0.00721 0.00716
Se6 0.00069 0.01390 0.00695
Se7 -0.00882 -0.06347 -0.00105
Se8 -0.00091 0.00235 0.00770
Pb1 -0.00404 -0.01126 0.00250
Pb2 0.00406 0.00026 0.00510

O9 moved by 0.01500 0.00000 0.00000
O1 0.00273 -0.00435 -0.00103
O2 0.00269 0.00010 -0.00451
O3 0.00342 0.00021 -0.00174
O4 0.00478 0.00037 0.01230
O5 0.01191 -0.00135 -0.01921
O6 -0.00295 -0.00831 0.00019
O7 0.03540 0.03448 -0.00854
O8 -0.03398 0.01523 -0.00211
O9 -0.16099 -0.01261 0.14184
O10 0.01315 -0.04379 0.03026
O11 -0.00017 -0.00181 -0.00172
O12 -0.02914 -0.01340 -0.01656
O13 0.00368 0.01162 -0.00102
O14 -0.00793 0.00175 -0.00982
O15 0.00035 -0.00150 -0.00241
O16 0.00053 -0.00146 0.00083
O17 0.00275 -0.00022 -0.00717
O18 -0.00255 0.00283 -0.00220
O19 0.02921 0.01040 0.02054
O20 -0.01119 0.04771 -0.03100
O21 -0.00744 0.00166 0.01730
O22 0.00385 -0.00286 0.00541
O23 0.00123 -0.00199 -0.00482
O24 -0.00824 -0.01088 -0.00570
F1 -0.00008 0.00038 0.00377
F2 0.00209 0.00839 -0.00350
F3 -0.00100 -0.00116 0.00138
F4 0.00076 0.00033 -0.00297
K1 -0.00079 -0.00165 0.00212
K2 0.00312 0.00087 0.00038
K3 0.00179 0.00169 -0.00063
K4 -0.00376 0.00108 -0.00366
K5 -0.00215 -0.00540 -0.00270
K6 -0.00050 0.00333 -0.00054
K7 0.00052 0.00028 -0.00014
K8 -0.00134 -0.00057 -0.00201
K9 -0.00049 -0.00124 0.00248
K10 -0.00001 -0.00142 -0.00061
K11 0.00036 0.00094 0.00160
K12 0.00025 0.00223 0.00074
Ca1 0.00180 -0.00247 0.00157
Ca2 -0.00179 -0.00068 0.00193
Se1 -0.00387 0.01112 -0.00834
Se2 -0.00200 0.00015 0.00324
Se3 0.00052 0.05958 0.00497
Se4 0.14751 -0.03318 -0.12505
Se5 0.00366 -0.01320 0.00955
Se6 0.00070 0.01313 0.00594
Se7 -0.00934 -0.06294 -0.00416
Se8 -0.00001 0.00263 0.00517
Pb1 0.00867 -0.00433 -0.00224
Pb2 0.00432 0.00024 0.00262

O9 moved by -0.01500 0.00000 0.00000
O1 0.00449 -0.00022 0.00206
O2 -0.00645 0.00539 -0.00143
O3 -0.00545 0.00174 0.00597
O4 0.00487 -0.00217 -0.00198
O5 0.00601 -0.00277 -0.01884
O6 -0.00373 -0.01429 -0.00119
O7 -0.01803 -0.01360 0.01909
O8 0.02272 -0.00790 -0.01339
O9 0.16217 0.01460 -0.14196
O10 0.01024 -0.04241 0.02980
O11 0.00262 -0.00110 -0.00433
O12 -0.02744 -0.00734 -0.02238
O13 0.00399 0.01101 0.00153
O14 -0.00550 0.00212 -0.00239
O15 -0.00437 0.00283 0.00526
O16 0.00193 -0.00299 0.00425
O17 0.00105 -0.00089 -0.00326
O18 -0.00215 0.00364 0.00243
O19 0.02938 0.01088 0.02292
O20 -0.01060 0.04585 -0.02869
O21 -0.00819 0.00219 0.02058
O22 0.00547 -0.00473 0.00847
O23 0.00422 0.00137 0.00035
O24 -0.00828 -0.01102 -0.00376
F1 -0.00139 0.00025 0.00119
F2 0.00159 -0.00579 -0.00245
F3 -0.00135 -0.00138 0.00340
F4 0.00059 -0.00055 -0.00011
K1 0.00060 0.00135 -0.00214
K2 -0.00092 0.00060 0.00421
K3 -0.00255 0.00042 0.00408
K4 0.00292 -0.00219 0.00201
K5 0.00122 0.00111 0.00343
K6 0.00156 -0.00051 0.00041
K7 0.00002 0.00056 -0.00135
K8 -0.00109 -0.00034 -0.00360
K9 -0.00086 -0.00242 -0.00232
K10 0.00014 -0.00109 -0.00305
K11 0.00037 0.00110 -0.00011
K12 0.00016 0.00259 -0.00167
Ca1 -0.00076 0.00417 -0.00179
Ca2 -0.00063 0.00039 -0.00217
Se1 -0.00164 0.01402 0.00166
Se2 0.00105 -0.00812 -0.00564
Se3 0.00991 0.05696 0.00406
Se4 -0.15203 0.00467 0.12980
Se5 0.00302 -0.01298 0.00214
Se6 0.00089 0.01361 0.00127
Se7 -0.00868 -0.06231 -0.00783
Se8 -0.00136 0.00249 -0.00081
Pb1 -0.01332 0.00359 0.00370
Pb2 0.00358 -0.00042 -0.00539

O9 moved by 0.00389 0.01449 0.00001
O1 0.00231 -0.00214 0.00365
O2 -0.00190 0.00120 0.00058
O3 -0.00073 -0.00044 0.00145
O4 0.00725 0.00331 0.01535
O5 0.01156 -0.00298 -0.01703
O6 -0.00133 -0.00636 0.00000
O7 0.04812 0.01509 -0.02482
O8 -0.00375 -0.00031 -0.03082
O9 -0.05645 -0.10831 0.06775
O10 0.01271 -0.04172 0.02928
O11 0.00062 -0.00137 -0.00086
O12 -0.03472 -0.00992 -0.01920
O13 0.00277 0.01039 -0.00110
O14 -0.00724 0.00176 -0.00780
O15 -0.00179 -0.00048 0.00219
O16 0.00027 -0.00155 0.00040
O17 0.00244 -0.00071 -0.00644
O18 -0.00253 0.00196 -0.00475
O19 0.02903 0.01052 0.02105
O20 -0.01112 0.04804 -0.03066
O21 -0.00755 0.00175 0.01803
O22 0.00401 -0.00277 0.00591
O23 0.00076 -0.00391 -0.00641
O24 -0.00831 -0.01084 -0.00544
F1 -0.00097 0.00218 0.00194
F2 0.00283 0.01494 -0.00434
F3 -0.00091 -0.00074 0.00153
F4 0.00083 0.00061 -0.00330
K1 -0.00057 -0.00171 0.00198
K2 0.00033 0.00192 -0.00085
K3 0.00019 -0.00475 -0.00003
K4 -0.00005 0.00328 -0.00117
K5 -0.00071 -0.00768 -0.00234
K6 0.00075 0.00095 -0.00102
K7 0.00111 -0.00109 0.00009
K8 -0.00122 0.00000 -0.00211
K9 -0.00093 -0.00078 0.00126
K10 -0.00001 -0.00156 -0.00070
K11 0.00033 0.00091 0.00133
K12 0.00023 0.00210 0.00056
Ca1 0.00192 -0.00371 0.00324
Ca2 -0.00351 -0.00460 0.00257
Se1 -0.00793 0.01062 -0.01131
Se2 0.00082 0.00082 -0.00571
Se3 0.00675 0.06114 0.00718
Se4 0.00718 0.04124 0.00492
Se5 0.00403 -0.01185 0.00766
Se6 0.00093 0.01313 0.00494
Se7 -0.00885 -0.06288 -0.00501
Se8 0.00043 0.00441 0.00642
Pb1 0.00881 0.04267 -0.01766
Pb2 0.00378 0.00019 -0.00037

O9 moved by -0.00389 -0.01449 -0.00001
O1 0.00494 -0.00241 -0.00260
O2 -0.00190 0.00431 -0.00642
O3 -0.00122 0.00236 0.00268
O4 0.00246 -0.00495 -0.00479
O5 0.00639 -0.00121 -0.02094
O6 -0.00531 -0.01618 -0.00096
O7 -0.03101 0.00629 0.03526
O8 -0.00793 0.00814 0.01548
O9 0.05334 0.10582 -0.05706
O10 0.01073 -0.04451 0.03078
O11 0.00180 -0.00156 -0.00515
O12 -0.02193 -0.01084 -0.01972
O13 0.00490 0.01225 0.00157
O14 -0.00622 0.00211 -0.00450
O15 -0.00223 0.00181 0.00066
O16 0.00218 -0.00288 0.00462
O17 0.00137 -0.00040 -0.00403
O18 -0.00217 0.00447 0.00487
O19 0.02956 0.01075 0.02238
O20 -0.01068 0.04555 -0.02906
O21 -0.00806 0.00210 0.01982
O22 0.00529 -0.00480 0.00794
O23 0.00467 0.00325 0.00186
O24 -0.00822 -0.01106 -0.00403
F1 -0.00050 -0.00150 0.00304
F2 0.00083 -0.01215 -0.00163
F3 -0.00144 -0.00179 0.00323
F4 0.00053 -0.00081 0.00019
K1 0.00037 0.00137 -0.00197
K2 0.00193 -0.00043 0.00547
K3 -0.00096 0.00665 0.00344
K4 -0.00116 -0.00434 -0.00070
K5 -0.00021 0.00332 0.00300
K6 0.00030 0.00191 0.00086
K7 -0.00056 0.00191 -0.00156
K8 -0.00121 -0.00090 -0.00348
K9 -0.00040 -0.00287 -0.00104
K10 0.00013 -0.00095 -0.00292
K11 0.00040 0.00114 0.00017
K12 0.00018 0.00271 -0.00147
Ca1 -0.00087 0.00533 -0.00342
Ca2 0.00104 0.00425 -0.00272
Se1 0.00233 0.01456 0.00443
Se2 -0.00178 -0.00876 0.00320
Se3 0.00367 0.05549 0.00180
Se4 -0.00683 -0.06965 -0.00921
Se5 0.00265 -0.01432 0.00413
Se6 0.00065 0.01362 0.00232
Se7 -0.00917 -0.06239 -0.00693
Se8 -0.00178 0.00074 -0.00195
Pb1 -0.01301 -0.04021 0.01740
Pb2 0.00412 -0.00037 -0.00234

O9 moved by 0.00249 0.00283 0.01452
O1 0.00080 -0.00001 0.00423
O2 -0.00484 0.00540 -0.00630
O3 -0.00558 0.00215 0.00763
O4 0.00330 0.00234 -0.00485
O5 0.00795 -0.00103 -0.02490
O6 -0.00397 -0.01386 -0.00164
O7 0.00481 -0.01002 -0.01914
O8 -0.00433 -0.01320 0.02839
O9 0.11108 0.00462 -0.22272
O10 0.01065 -0.04254 0.02915
O11 0.00177 -0.00041 -0.00399
O12 -0.02431 -0.01162 -0.02282
O13 0.00528 0.01168 0.00310
O14 -0.00453 0.00228 0.00083
O15 -0.00380 0.00315 0.00644
O16 0.00245 -0.00375 0.00645
O17 0.00020 -0.00126 -0.00128
O18 -0.00257 0.00362 0.00298
O19 0.02984 0.01123 0.02425
O20 -0.01024 0.04512 -0.02666
O21 -0.00867 0.00246 0.02250
O22 0.00646 -0.00578 0.01002
O23 0.00114 -0.00093 0.00237
O24 -0.00823 -0.01086 -0.00289
F1 0.00020 -0.00162 0.00053
F2 0.00191 -0.00488 -0.00220
F3 -0.00153 -0.00145 0.00442
F4 0.00021 -0.00160 0.00236
K1 0.00125 0.00171 -0.00172
K2 -0.00101 -0.00015 0.00366
K3 -0.00025 0.00070 0.00773
K4 0.00149 -0.00111 0.00517
K5 -0.00039 0.00014 0.00495
K6 0.00136 -0.00079 0.00115
K7 -0.00022 0.00038 -0.00187
K8 -0.00131 -0.00015 -0.00452
K9 -0.00041 -0.00350 -0.00436
K10 0.00015 -0.00101 -0.00430
K11 0.00037 0.00123 -0.00118
K12 0.00022 0.00275 -0.00290
Ca1 -0.00383 0.00981 -0.00500
Ca2 -0.00020 -0.00063 -0.00401
Se1 -0.00075 0.01133 0.00034
Se2 0.00546 -0.00784 -0.00220
Se3 0.00336 0.05768 0.00742
Se4 -0.10492 0.01476 0.19518
Se5 0.00192 -0.01389 -0.00115
Se6 0.00092 0.01370 -0.00116
Se7 -0.00883 -0.06178 -0.01069
Se8 0.00022 0.00271 -0.00410
Pb1 -0.00357 0.00518 0.01623
Pb2 0.00354 -0.00048 -0.00890

O9 moved by -0.00249 -0.00283 -0.01452
O1 0.00649 -0.00458 -0.00325
O2 0.00104 0.00011 0.00046
O3 0.00354 -0.00021 -0.00344
O4 0.00634 -0.00413 0.01520
O5 0.00992 -0.00315 -0.01309
O6 -0.00272 -0.00876 0.00062
O7 0.01339 0.03128 0.02858
O8 -0.00752 0.02021 -0.04238
O9 -0.10504 -0.00226 0.22141
O10 0.01276 -0.04368 0.03094
O11 0.00068 -0.00250 -0.00207
O12 -0.03222 -0.00913 -0.01611
O13 0.00241 0.01097 -0.00258
O14 -0.00891 0.00159 -0.01305
O15 -0.00023 -0.00181 -0.00357
O16 0.00002 -0.00069 -0.00139
O17 0.00359 0.00015 -0.00916
O18 -0.00211 0.00286 -0.00273
O19 0.02875 0.01004 0.01921
O20 -0.01155 0.04843 -0.03302
O21 -0.00695 0.00140 0.01538
O22 0.00286 -0.00182 0.00387
O23 0.00435 0.00038 -0.00688
O24 -0.00830 -0.01104 -0.00657
F1 -0.00164 0.00229 0.00440
F2 0.00175 0.00744 -0.00375
F3 -0.00082 -0.00110 0.00037
F4 0.00113 0.00136 -0.00540
K1 -0.00142 -0.00202 0.00173
K2 0.00314 0.00160 0.00083
K3 -0.00053 0.00139 -0.00429
K4 -0.00253 0.00002 -0.00692
K5 -0.00054 -0.00445 -0.00426
K6 -0.00031 0.00360 -0.00126
K7 0.00075 0.00047 0.00037
K8 -0.00112 -0.00076 -0.00109
K9 -0.00092 -0.00018 0.00450
K10 -0.00002 -0.00149 0.00064
K11 0.00037 0.00082 0.00267
K12 0.00019 0.00207 0.00196
Ca1 0.00479 -0.00802 0.00478
Ca2 -0.00222 0.00037 0.00376
Se1 -0.00476 0.01382 -0.00700
Se2 -0.00646 -0.00015 -0.00029
Se3 0.00708 0.05885 0.00152
Se4 0.09579 -0.04375 -0.18923
Se5 0.00474 -0.01230 0.01287
Se6 0.00066 0.01305 0.00838
Se7 -0.00920 -0.06347 -0.00129
Se8 -0.00163 0.00239 0.00848
Pb1 -0.00122 -0.00583 -0.01495
Pb2 0.00436 0.00030 0.00613

O10 moved by 0.01500 0.00000 0.00000
O1 0.00034 -0.00838 -0.00044
O2 -0.00356 0.00437 -0.00431
O3 -0.00142 0.00088 0.00285
O4 0.00659 -0.00102 0.00573
O5 -0.00362 0.01661 -0.02343
O6 -0.00306 -0.01047 -0.00021
O7 0.00966 0.01020 0.00475
O8 -0.00511 0.00288 -0.00741
O9 -0.00003 0.00092 0.00296
O10 -0.10073 0.05026 -0.04559
O11 0.00091 -0.00128 -0.00237
O12 -0.00357 -0.03422 0.00312
O13 0.00386 0.01134 0.00069
O14 -0.00636 0.00185 -0.00514
O15 -0.00266 0.00082 0.00080
O16 0.00279 -0.00226 0.00298
O17 0.00159 -0.00070 -0.00444
O18 0.00537 0.01044 0.00413
O19 0.03015 0.01067 0.02228
O20 -0.00672 0.04359 -0.02714
O21 -0.00818 0.00183 0.01968
O22 0.00498 -0.00401 0.00778
O23 0.00762 -0.00242 -0.00585
O24 -0.00823 -0.01077 -0.00428
F1 -0.00107 0.00070 0.00276
F2 0.00985 -0.00056 -0.00486
F3 -0.00417 -0.00155 0.00510
F4 0.00063 -0.00008 -0.00105
K1 -0.00008 -0.00024 -0.00038
K2 0.00017 0.00234 0.00309
K3 0.00125 0.00191 0.00398
K4 -0.00030 -0.00023 -0.00134
K5 -0.00242 -0.00408 -0.00051
K6 0.00098 0.00122 -0.00181
K7 0.00682 0.00256 -0.00353
K8 0.00065 -0.00110 -0.00284
K9 -0.00067 -0.00178 -0.00042
K10 -0.00005 -0.00132 -0.00271
K11 0.00035 0.00103 0.00030
K12 0.00035 0.00241 -0.00065
Ca1 0.00046 0.00082 -0.00085
Ca2 0.01667 -0.01004 0.01226
Se1 -0.00253 0.01212 -0.00484
Se2 0.00352 -0.00320 0.00118
Se3 0.07514 -0.01559 0.04273
Se4 -0.00159 -0.01196 -0.00172
Se5 0.00331 -0.01300 0.00470
Se6 0.00074 0.01342 0.00243
Se7 -0.00944 -0.06148 -0.00730
Se8 -0.00709 -0.00126 0.00426
Pb1 -0.01650 -0.00287 0.00690
Pb2 0.00443 0.00061 -0.00199

O10 moved by -0.01500 0.00000 0.00000
O1 0.00697 0.00391 0.00151
O2 -0.00022 0.00115 -0.00154
O3 -0.00060 0.00106 0.00133
O4 0.00309 -0.00075 0.00466
O5 0.02171 -0.02070 -0.01465
O6 -0.00361 -0.01213 -0.00080
O7 0.00837 0.01120 0.00506
O8 -0.00642 0.00456 -0.00787
O9 -0.00294 -0.00034 0.00588
O10 0.12508 -0.13696 0.10608
O11 0.00156 -0.00164 -0.00369
O12 -0.05271 0.01279 -0.04131
O13 0.00382 0.01130 -0.00019
O14 -0.00709 0.00202 -0.00711
O15 -0.00139 0.00056 0.00212
O16 -0.00036 -0.00219 0.00207
O17 0.00221 -0.00041 -0.00601
O18 -0.01016 -0.00408 -0.00399
O19 0.02842 0.01061 0.02117
O20 -0.01512 0.05004 -0.03260
O21 -0.00743 0.00203 0.01818
O22 0.00433 -0.00358 0.00608
O23 -0.00217 0.00177 0.00140
O24 -0.00830 -0.01113 -0.00519
F1 -0.00038 -0.00005 0.00218
F2 -0.00632 0.00324 -0.00104
F3 0.00186 -0.00100 -0.00034
F4 0.00072 -0.00015 -0.00203
K1 -0.00010 -0.00006 0.00038
K2 0.00216 -0.00087 0.00159
K3 -0.00207 0.00024 -0.00054
K4 -0.00089 -0.00087 -0.00045
K5 0.00151 -0.00023 0.00120
K6 0.00010 0.00160 0.00171
K7 -0.00587 -0.00147 0.00170
K8 -0.00309 0.00019 -0.00280
K9 -0.00066 -0.00189 0.00059
K10 0.00017 -0.00119 -0.00092
K11 0.00038 0.00101 0.00120
K12 0.00006 0.00241 -0.00027
Ca1 0.00054 0.00093 0.00063
Ca2 -0.01984 0.01059 -0.01351
Se1 -0.00304 0.01305 -0.00185
Se2 -0.00455 -0.00485 -0.00369
Se3 -0.06566 0.13207 -0.03335
Se4 0.00122 -0.01615 -0.00183
Se5 0.00336 -0.01319 0.00704
Se6 0.00084 0.01332 0.00481
Se7 -0.00857 -0.06381 -0.00464
Se8 0.00579 0.00642 0.00012
Pb1 0.01181 0.00236 -0.00565
Pb2 0.00346 -0.00081 -0.00078

O10 moved by 0.00389 0.01449 0.00001
O1 0.00485 0.01167 0.00029
O2 0.00148 0.00913 0.00006
O3 -0.00019 0.00124 -0.00024
O4 0.00415 -0.00146 0.00342
O5 0.02225 -0.01173 -0.04226
O6 -0.00378 -0.01352 -0.00093
O7 0.00835 0.01248 0.00489
O8 -0.00635 0.00492 -0.00848
O9 -0.00176 0.00207 0.00438
O10 0.06977 -0.29671 0.19101
O11 0.00242 -0.00214 -0.00499
O12 -0.04177 -0.04341 -0.02184
O13 0.00381 0.01136 -0.00073
O14 -0.00770 0.00215 -0.00900
O15 -0.00071 0.00357 0.00149
O16 0.00214 -0.00345 0.00341
O17 0.00271 0.00042 -0.00701
O18 -0.00242 0.00009 0.00173
O19 0.02835 0.01112 0.02030
O20 -0.01294 0.05221 -0.03433
O21 -0.00706 0.00232 0.01686
O22 0.00397 -0.00336 0.00523
O23 0.00039 -0.00050 0.00353
O24 -0.00822 -0.01135 -0.00560
F1 -0.00034 0.00024 0.00300
F2 -0.00217 0.00052 0.00054
F3 -0.00123 -0.00069 -0.00465
F4 0.00082 -0.00025 -0.00260
K1 -0.00021 0.00002 0.00068
K2 0.00285 -0.00365 0.00035
K3 0.00157 0.00089 -0.00378
K4 -0.00159 -0.00365 0.00037
K5 -0.00261 -0.00170 -0.00322
K6 0.00123 0.00242 0.00244
K7 0.00178 0.00326 -0.00276
K8 -0.00094 0.00132 -0.00418
K9 -0.00070 -0.00201 0.00128
K10 0.00037 -0.00072 -0.00056
K11 0.00043 0.00094 0.00165
K12 -0.00009 0.00288 0.00113
Ca1 0.00089 0.00093 0.00120
Ca2 -0.00114 0.00582 -0.00232
Se1 -0.00390 0.01465 0.00015
Se2 -0.00677 -0.01297 -0.00369
Se3 -0.04849 0.33591 -0.11482
Se4 0.00065 -0.01597 -0.00021
Se5 0.00333 -0.01340 0.00922
Se6 0.00065 0.01322 0.00619
Se7 -0.00869 -0.06580 -0.00275
Se8 0.00061 0.00280 -0.00076
Pb1 -0.00183 0.00057 -0.00479
Pb2 0.00380 -0.00273 0.00171

O10 moved by -0.00389 -0.01449 -0.00001
O1 0.00237 -0.01616 0.00071
O2 -0.00532 -0.00355 -0.00598
O3 -0.00184 0.00071 0.00446
O4 0.00550 -0.00033 0.00691
O5 -0.00452 0.00780 0.00454
O6 -0.00291 -0.00909 -0.00007
O7 0.00971 0.00894 0.00494
O8 -0.00517 0.00252 -0.00680
O9 -0.00118 -0.00141 0.00439
O10 -0.05261 0.22226 -0.14180
O11 0.00002 -0.00077 -0.00105
O12 -0.01470 0.02331 -0.01723
O13 0.00387 0.01128 0.00125
O14 -0.00573 0.00172 -0.00320
O15 -0.00334 -0.00218 0.00138
O16 0.00034 -0.00099 0.00168
O17 0.00107 -0.00153 -0.00341
O18 -0.00220 0.00643 -0.00148
O19 0.03024 0.01015 0.02316
O20 -0.00884 0.04137 -0.02536
O21 -0.00856 0.00154 0.02102
O22 0.00535 -0.00423 0.00866
O23 0.00503 -0.00007 -0.00803
O24 -0.00830 -0.01054 -0.00384
F1 -0.00111 0.00041 0.00196
F2 0.00586 0.00205 -0.00651
F3 -0.00112 -0.00190 0.00945
F4 0.00053 0.00003 -0.00045
K1 0.00003 -0.00032 -0.00069
K2 -0.00057 0.00519 0.00439
K3 -0.00237 0.00132 0.00730
K4 0.00043 0.00259 -0.00221
K5 0.00168 -0.00258 0.00392
K6 -0.00017 0.00040 -0.00258
K7 -0.00094 -0.00230 0.00108
K8 -0.00149 -0.00230 -0.00151
K9 -0.00064 -0.00166 -0.00113
K10 -0.00024 -0.00178 -0.00311
K11 0.00031 0.00111 -0.00018
K12 0.00051 0.00195 -0.00208
Ca1 0.00011 0.00082 -0.00146
Ca2 -0.00157 -0.00601 0.00189
Se1 -0.00160 0.01049 -0.00687
Se2 0.00585 0.00489 0.00131
Se3 0.06526 -0.23234 0.13485
Se4 -0.00109 -0.01216 -0.00334
Se5 0.00335 -0.01278 0.00246
Se6 0.00093 0.01352 0.00100
Se7 -0.00933 -0.05946 -0.00923
Se8 -0.00203 0.00229 0.00512
Pb1 -0.00295 -0.00119 0.00627
Pb2 0.00410 0.00254 -0.00449

O10 moved by 0.00249 0.00283 0.01452
O1 0.00173 -0.00799 -0.00288
O2 -0.00319 0.00544 -0.00752
O3 -0.00219 0.00082 0.00523
O4 0.00637 -0.00118 0.00644
O5 0.00494 -0.03336 0.00163
O6 -0.00341 -0.01054 0.00135
O7 0.00892 0.01061 0.00475
O8 -0.00522 0.00285 -0.00610
O9 -0.00114 -0.00009 0.00344
O10 -0.06305 0.10599 -0.14223
O11 -0.00047 -0.00090 -0.00030
O12 -0.00074 -0.03394 -0.00776
O13 0.00399 0.01148 0.00192
O14 -0.00530 0.00158 -0.00226
O15 -0.00075 0.00033 -0.00160
O16 0.00182 -0.00144 0.00385
O17 0.00091 -0.00089 -0.00198
O18 0.00608 0.01004 0.00226
O19 0.03024 0.01043 0.02311
O20 -0.00817 0.04231 -0.02636
O21 -0.00857 0.00185 0.02114
O22 0.00606 -0.00483 0.01002
O23 0.00247 0.00035 -0.00856
O24 -0.00804 -0.01021 -0.00261
F1 -0.00055 0.00077 0.00415
F2 0.00341 0.00203 -0.00860
F3 -0.00156 -0.00590 0.01111
F4 0.00038 -0.00002 0.00043
K1 -0.00001 -0.00034 -0.00149
K2 0.00113 0.00122 0.00464
K3 0.00059 -0.00019 0.00410
K4 -0.00069 0.00092 -0.00132
K5 -0.00234 -0.00433 0.00066
K6 -0.00010 0.00106 -0.00343
K7 0.00020 0.00077 0.00352
K8 -0.00054 -0.00492 -0.00639
K9 -0.00059 -0.00170 -0.00166
K10 -0.00037 -0.00125 -0.00405
K11 0.00030 0.00094 -0.00101
K12 0.00071 0.00261 -0.00271
Ca1 0.00024 0.00083 -0.00389
Ca2 0.01118 -0.00744 0.01975
Se1 -0.00108 0.01185 -0.00740
Se2 0.00161 -0.00362 0.00533
Se3 0.03854 -0.02006 0.11377
Se4 -0.00059 -0.01249 -0.00289
Se5 0.00318 -0.01290 0.00122
Se6 0.00049 0.01335 -0.00099
Se7 -0.00931 -0.06080 -0.00883
Se8 -0.00543 -0.00160 0.00385
Pb1 -0.00652 0.00046 0.01122
Pb2 0.00442 0.00199 -0.00408

O10 moved by -0.00249 -0.00283 -0.01452
O1 0.00556 0.00347 0.00397
O2 -0.00059 0.00008 0.00166
O3 0.00017 0.00111 -0.00105
O4 0.00329 -0.00059 0.00390
O5 0.01282 0.02831 -0.03916
O6 -0.00326 -0.01207 -0.00237
O7 0.00911 0.01081 0.00505
O8 -0.00632 0.00461 -0.00920
O9 -0.00181 0.00072 0.00533
O10 0.08593 -0.18736 0.20087
O11 0.00293 -0.00201 -0.00578
O12 -0.05523 0.01253 -0.03098
O13 0.00369 0.01116 -0.00142
O14 -0.00814 0.00229 -0.00998
O15 -0.00331 0.00104 0.00455
O16 0.00064 -0.00302 0.00121
O17 0.00289 -0.00022 -0.00848
O18 -0.01091 -0.00367 -0.00209
O19 0.02834 0.01085 0.02034
O20 -0.01366 0.05130 -0.03336
O21 -0.00705 0.00201 0.01673
O22 0.00325 -0.00275 0.00384
O23 0.00295 -0.00097 0.00416
O24 -0.00850 -0.01169 -0.00687
F1 -0.00089 -0.00012 0.00079
F2 0.00026 0.00058 0.00269
F3 -0.00077 0.00345 -0.00648
F4 0.00098 -0.00020 -0.00351
K1 -0.00018 0.00003 0.00149
K2 0.00120 0.00028 0.00004
K3 -0.00142 0.00242 -0.00053
K4 -0.00050 -0.00202 -0.00046
K5 0.00141 0.00002 0.00006
K6 0.00116 0.00176 0.00332
K7 0.00036 0.00008 -0.00503
K8 -0.00191 0.00402 0.00073
K9 -0.00075 -0.00198 0.00183
K10 0.00050 -0.00126 0.00042
K11 0.00043 0.00111 0.00251
K12 -0.00030 0.00221 0.00180
Ca1 0.00076 0.00091 0.00367
Ca2 -0.01446 0.00789 -0.02051
Se1 -0.00446 0.01331 0.00072
Se2 -0.00261 -0.00441 -0.00785
Se3 -0.02701 0.13243 -0.10347
Se4 0.00020 -0.01563 -0.00063
Se5 0.00350 -0.01328 0.01051
Se6 0.00110 0.01340 0.00824
Se7 -0.00872 -0.06446 -0.00314
Se8 0.00412 0.00678 0.00049
Pb1 0.00178 -0.00107 -0.00986
Pb2 0.00347 -0.00220 0.00131

O11 moved by 0.01500 0.00000 0.00000
O1 0.00358 -0.00232 -0.00063
O2 -0.00226 0.00337 -0.00424
O3 0.00269 0.00112 0.00309
O4 -0.02694 0.00812 0.00659
O5 0.01211 -0.00267 -0.02259
O6 0.01270 0.01584 -0.01129
O7 0.00862 0.01228 0.00546
O8 -0.00657 0.00516 -0.00583
O9 -0.00287 0.00008 0.00524
O10 0.01137 -0.04177 0.02806
O11 -0.23178 0.00123 0.19797
O12 -0.02862 -0.01052 -0.01940
O13 0.00499 0.01141 0.00107
O14 -0.00445 0.00178 -0.00526
O15 -0.00153 0.00036 -0.00056
O16 0.00081 -0.00171 0.00147
O17 0.00634 -0.00147 -0.01049
O18 -0.00234 0.00290 -0.00119
O19 0.02885 0.01079 0.02021
O20 -0.01131 0.04775 -0.03118
O21 -0.00823 0.00183 0.01793
O22 0.01065 -0.00716 0.00776
O23 0.00322 -0.00092 -0.00459
O24 -0.00704 -0.01341 -0.00747
F1 0.00229 -0.00061 0.00414
F2 0.00176 0.00155 -0.00410
F3 -0.00104 -0.00101 0.00131
F4 -0.00002 0.00170 0.00022
K1 0.00232 0.00278 -0.00186
K2 0.00116 0.00077 0.00304
K3 -0.00118 -0.00013 0.00386
K4 -0.00156 0.00135 -0.00085
K5 0.00026 -0.00248 -0.00024
K6 -0.00445 0.00158 -0.00429
K7 0.00019 0.00023 0.00019
K8 -0.00100 -0.00032 -0.00140
K9 0.00120 -0.00336 -0.00010
K10 -0.00029 -0.00083 -0.00140
K11 0.00469 0.00233 0.00331
K12 0.00054 0.00254 0.00020
Ca1 -0.00624 -0.00333 -0.00719
Ca2 -0.00092 -0.00053 0.00229
Se1 0.23947 -0.02726 -0.19158
Se2 -0.00071 -0.00414 0.00090
Se3 0.00348 0.05710 0.00603
Se4 0.00164 -0.01590 -0.00433
Se5 0.00009 -0.01161 0.00447
Se6 -0.00581 0.01794 0.00884
Se7 -0.00824 -0.06307 -0.00376
Se8 -0.00126 0.00279 0.00469
Pb1 -0.00173 0.00182 0.00638
Pb2 0.00338 -0.00199 0.00108

O11 moved by -0.01500 0.00000 0.00000
O1 0.00368 -0.00222 0.00166
O2 -0.00155 0.00217 -0.00167
O3 -0.00474 0.00080 0.00115
O4 0.03616 -0.00974 0.00409
O5 0.00579 -0.00151 -0.01548
O6 -0.01907 -0.03808 0.00985
O7 0.00943 0.00913 0.00435
O8 -0.00495 0.00230 -0.00943
O9 -0.00008 0.00055 0.00354
O10 0.01203 -0.04443 0.03199
O11 0.22548 -0.00375 -0.18984
O12 -0.02793 -0.01024 -0.01956
O13 0.00268 0.01123 -0.00055
O14 -0.00899 0.00209 -0.00696
O15 -0.00253 0.00102 0.00346
O16 0.00165 -0.00274 0.00359
O17 -0.00261 0.00037 0.00013
O18 -0.00236 0.00356 0.00141
O19 0.02975 0.01048 0.02325
O20 -0.01048 0.04582 -0.02851
O21 -0.00739 0.00204 0.01992
O22 -0.00139 -0.00041 0.00616
O23 0.00225 0.00031 0.00011
O24 -0.00948 -0.00845 -0.00195
F1 -0.00373 0.00128 0.00081
F2 0.00190 0.00106 -0.00186
F3 -0.00131 -0.00153 0.00347
F4 0.00135 -0.00194 -0.00328
K1 -0.00254 -0.00306 0.00185
K2 0.00114 0.00076 0.00167
K3 0.00041 0.00225 -0.00040
K4 0.00038 -0.00241 -0.00096
K5 -0.00120 -0.00181 0.00096
K6 0.00522 0.00123 0.00400
K7 0.00035 0.00060 -0.00168
K8 -0.00144 -0.00058 -0.00422
K9 -0.00255 -0.00034 0.00028
K10 0.00042 -0.00168 -0.00226
K11 -0.00389 -0.00022 -0.00164
K12 -0.00013 0.00228 -0.00113
Ca1 0.00726 0.00504 0.00692
Ca2 -0.00150 0.00023 -0.00252
Se1 -0.23578 0.05144 0.17084
Se2 -0.00025 -0.00391 -0.00335
Se3 0.00695 0.05945 0.00298
Se4 -0.00206 -0.01220 0.00078
Se5 0.00664 -0.01459 0.00719
Se6 0.00746 0.00876 -0.00174
Se7 -0.00980 -0.06219 -0.00821
Se8 -0.00011 0.00233 -0.00031
Pb1 -0.00303 -0.00243 -0.00501
Pb2 0.00452 0.00183 -0.00387

O11 moved by 0.00389 0.01449 0.00001
O1 0.00366 -0.00220 0.00027
O2 -0.00191 0.00309 -0.00318
O3 0.00011 0.00305 0.00194
O4 0.00479 -0.01060 0.00117
O5 0.00847 -0.00250 -0.01776
O6 0.03301 -0.01596 -0.02932
O7 0.00978 0.01340 0.00512
O8 -0.00549 0.00667 -0.00580
O9 -0.00216 0.00045 0.00565
O10 0.01180 -0.04351 0.03021
O11 -0.05491 -0.06147 0.03825
O12 -0.02867 -0.01079 -0.01936
O13 0.00376 0.01444 0.00072
O14 -0.00657 0.00260 -0.00744
O15 -0.00192 0.00056 0.00101
O16 0.00140 -0.00217 0.00321
O17 0.00230 -0.00199 -0.00502
O18 -0.00223 0.00329 0.00002
O19 0.02942 0.01043 0.02061
O20 -0.01108 0.04732 -0.03035
O21 -0.00822 0.00131 0.01764
O22 0.00577 -0.00571 0.00807
O23 0.00250 -0.00048 -0.00232
O24 -0.01028 -0.01251 -0.00291
F1 -0.00030 0.00128 0.00173
F2 0.00178 0.00127 -0.00325
F3 -0.00118 -0.00112 0.00238
F4 0.00156 0.00337 -0.00028
K1 0.00128 -0.00167 -0.00019
K2 0.00118 0.00069 0.00240
K3 -0.00043 0.00056 0.00313
K4 -0.00044 -0.00172 -0.00123
K5 -0.00031 -0.00224 0.00147
K6 0.00054 0.00500 -0.00039
K7 0.00027 0.00031 -0.00063
K8 -0.00119 -0.00035 -0.00296
K9 0.00080 0.00445 -0.00199
K10 0.00006 -0.00187 -0.00186
K11 0.00158 0.00393 0.00148
K12 0.00006 0.00118 -0.00072
Ca1 -0.00214 -0.00498 -0.00288
Ca2 -0.00120 -0.00035 0.00021
Se1 0.01446 0.07367 -0.01231
Se2 -0.00058 -0.00416 -0.00093
Se3 0.00548 0.05873 0.00412
Se4 -0.00113 -0.01681 -0.00515
Se5 0.00320 -0.01570 0.00696
Se6 0.00161 0.01842 0.00283
Se7 -0.00885 -0.06270 -0.00485
Se8 -0.00100 0.00292 0.00188
Pb1 -0.00223 0.00052 0.00112
Pb2 0.00382 0.00067 -0.00051

O11 moved by -0.00389 -0.01449 -0.00001
O1 0.00361 -0.00234 0.00078
O2 -0.00189 0.00243 -0.00271
O3 -0.00217 -0.00109 0.00223
O4 0.00503 0.00875 0.00955
O5 0.00939 -0.00167 -0.02021
O6 -0.03885 -0.00645 0.02763
O7 0.00825 0.00799 0.00466
O8 -0.00605 0.00075 -0.00955
O9 -0.00076 0.00020 0.00308
O10 0.01161 -0.04273 0.02989
O11 0.05848 0.05896 -0.04602
O12 -0.02788 -0.00995 -0.01958
O13 0.00392 0.00820 -0.00021
O14 -0.00688 0.00128 -0.00476
O15 -0.00215 0.00082 0.00193
O16 0.00107 -0.00228 0.00189
O17 0.00145 0.00090 -0.00536
O18 -0.00246 0.00318 0.00022
O19 0.02917 0.01085 0.02289
O20 -0.01070 0.04623 -0.02931
O21 -0.00739 0.00256 0.02027
O22 0.00353 -0.00186 0.00578
O23 0.00296 -0.00012 -0.00211
O24 -0.00624 -0.00938 -0.00656
F1 -0.00115 -0.00064 0.00319
F2 0.00188 0.00133 -0.00269
F3 -0.00117 -0.00143 0.00242
F4 -0.00019 -0.00362 -0.00279
K1 -0.00151 0.00166 0.00018
K2 0.00113 0.00084 0.00230
K3 -0.00035 0.00159 0.00032
K4 -0.00073 0.00062 -0.00057
K5 -0.00062 -0.00203 -0.00075
K6 0.00053 -0.00218 0.00028
K7 0.00027 0.00053 -0.00088
K8 -0.00125 -0.00055 -0.00267
K9 -0.00230 -0.00873 0.00249
K10 0.00006 -0.00063 -0.00181
K11 -0.00081 -0.00189 0.00008
K12 0.00036 0.00365 -0.00024
Ca1 0.00315 0.00677 0.00271
Ca2 -0.00124 0.00006 -0.00048
Se1 -0.02191 -0.04860 0.00727
Se2 -0.00038 -0.00389 -0.00155
Se3 0.00498 0.05785 0.00485
Se4 0.00073 -0.01130 0.00173
Se5 0.00348 -0.01050 0.00477
Se6 0.00003 0.00822 0.00435
Se7 -0.00918 -0.06255 -0.00718
Se8 -0.00037 0.00221 0.00245
Pb1 -0.00255 -0.00117 0.00016
Pb2 0.00409 -0.00084 -0.00232

O11 moved by 0.00249 0.00283 0.01452
O1 0.00389 -0.00158 0.00254
O2 -0.00129 0.00202 -0.00096
O3 0.00058 0.00100 -0.00249
O4 -0.00444 0.00218 0.05396
O5 0.00694 -0.00123 -0.01621
O6 -0.00748 -0.03120 -0.01389
O7 0.00949 0.01103 0.00436
O8 -0.00704 0.00491 -0.01116
O9 -0.00053 0.00211 0.00324
O10 0.01232 -0.04518 0.03290
O11 0.14583 -0.02087 -0.25053
O12 -0.02669 -0.00976 -0.01775
O13 0.00364 0.01034 -0.00159
O14 -0.00793 0.00141 -0.00677
O15 -0.00322 0.00162 0.00549
O16 0.00269 -0.00318 0.00781
O17 -0.00124 -0.00058 0.00033
O18 -0.00190 0.00388 0.00350
O19 0.02921 0.01035 0.02354
O20 -0.01027 0.04445 -0.02662
O21 -0.00823 0.00058 0.02325
O22 0.00170 -0.00064 0.00244
O23 0.00265 0.00107 0.00460
O24 -0.01260 -0.00923 -0.00129
F1 -0.00110 -0.00077 0.00018
F2 0.00159 0.00036 -0.00069
F3 -0.00147 -0.00168 0.00441
F4 0.00203 0.00104 -0.00374
K1 0.00027 -0.00221 0.00488
K2 0.00103 0.00062 0.00091
K3 0.00057 0.00230 0.00041
K4 -0.00005 -0.00166 -0.00006
K5 -0.00175 0.00023 -0.00066
K6 0.00183 0.00172 0.00493
K7 0.00035 0.00080 -0.00266
K8 -0.00128 -0.00064 -0.00525
K9 -0.00039 -0.00102 0.00347
K10 0.00005 -0.00187 -0.00284
K11 0.00176 0.00164 0.00438
K12 0.00028 0.00144 -0.00188
Ca1 0.00255 0.00184 0.00896
Ca2 -0.00154 0.00081 -0.00469
Se1 -0.13725 0.04879 0.19649
Se2 0.00010 -0.00453 -0.00507
Se3 0.00523 0.05910 0.00091
Se4 -0.00054 -0.01687 0.00131
Se5 0.00202 -0.01158 0.01036
Se6 0.00913 0.01103 0.00229
Se7 -0.00780 -0.06120 -0.01152
Se8 -0.00066 0.00291 -0.00537
Pb1 -0.00486 -0.00622 -0.01205
Pb2 0.00382 0.00211 -0.00612

O11 moved by -0.00249 -0.00283 -0.01452
O1 0.00337 -0.00296 -0.00149
O2 -0.00251 0.00349 -0.00492
O3 -0.00258 0.00094 0.00666
O4 0.01471 -0.00402 -0.04543
O5 0.01096 -0.00293 -0.02176
O6 0.00062 0.00859 0.01310
O7 0.00855 0.01038 0.00546
O8 -0.00447 0.00255 -0.00409
O9 -0.00245 -0.00151 0.00560
O10 0.01109 -0.04104 0.02719
O11 -0.15467 0.01782 0.25386
O12 -0.02990 -0.01099 -0.02120
O13 0.00404 0.01229 0.00208
O14 -0.00552 0.00246 -0.00549
O15 -0.00084 -0.00025 -0.00257
O16 -0.00023 -0.00126 -0.00272
O17 0.00501 -0.00053 -0.01072
O18 -0.00279 0.00259 -0.00329
O19 0.02937 0.01091 0.01992
O20 -0.01152 0.04911 -0.03305
O21 -0.00739 0.00326 0.01465
O22 0.00760 -0.00691 0.01137
O23 0.00279 -0.00168 -0.00909
O24 -0.00398 -0.01263 -0.00812
F1 -0.00035 0.00140 0.00477
F2 0.00208 0.00226 -0.00527
F3 -0.00088 -0.00086 0.00038
F4 -0.00068 -0.00124 0.00063
K1 -0.00046 0.00192 -0.00485
K2 0.00128 0.00090 0.00378
K3 -0.00136 -0.00018 0.00301
K4 -0.00112 0.00058 -0.00177
K5 0.00084 -0.00454 0.00135
K6 -0.00091 0.00109 -0.00514
K7 0.00019 0.00003 0.00116
K8 -0.00115 -0.00027 -0.00037
K9 -0.00096 -0.00267 -0.00328
K10 0.00007 -0.00065 -0.00081
K11 -0.00065 0.00057 -0.00237
K12 0.00013 0.00336 0.00096
Ca1 -0.00152 -0.00007 -0.00911
Ca2 -0.00090 -0.00112 0.00444
Se1 0.14235 -0.02371 -0.21160
Se2 -0.00108 -0.00349 0.00258
Se3 0.00523 0.05748 0.00806
Se4 0.00014 -0.01123 -0.00492
Se5 0.00465 -0.01459 0.00141
Se6 -0.00746 0.01567 0.00494
Se7 -0.01021 -0.06404 -0.00049
Se8 -0.00072 0.00222 0.00972
Pb1 0.00013 0.00573 0.01350
Pb2 0.00407 -0.00226 0.00334

O12 moved by 0.01500 0.00000 0.00000
O1 0.00337 -0.00593 0.00029
O2 -0.00142 0.00231 -0.00284
O3 -0.00144 0.00123 0.00201
O4 0.02052 -0.00058 0.01968
O5 0.07798 0.01040 -0.03127
O6 -0.00033 -0.00914 0.00004
O7 0.00726 0.00955 0.00460
O8 -0.00401 0.00196 -0.00556
O9 -0.00239 -0.00616 0.00994
O10 0.03609 -0.06374 0.05768
O11 0.00086 -0.00177 -0.00122
O12 -0.35900 -0.09153 -0.12728
O13 0.00414 0.01149 0.00050
O14 -0.00641 0.00188 -0.00540
O15 -0.00037 0.00024 0.00071
O16 0.00059 -0.00168 0.00192
O17 0.00182 -0.00080 -0.00461
O18 -0.00055 0.00459 -0.00232
O19 0.02954 0.01057 0.02210
O20 -0.01003 0.04560 -0.02879
O21 -0.00795 0.00187 0.01955
O22 0.00499 -0.00410 0.00728
O23 0.00228 -0.00139 -0.00607
O24 -0.00833 -0.01082 -0.00422
F1 -0.00163 0.00013 0.00223
F2 0.00497 0.00409 -0.00539
F3 -0.00129 -0.00220 0.00469
F4 0.00064 -0.00012 -0.00105
K1 0.00023 -0.00032 -0.00055
K2 0.00276 0.00016 0.00323
K3 -0.00287 0.00435 0.00333
K4 -0.00163 -0.00308 0.00043
K5 0.00323 0.00258 0.00225
K6 0.00395 0.00149 -0.00044
K7 0.00350 0.00035 -0.00002
K8 -0.00117 -0.00143 -0.00523
K9 -0.00055 -0.00183 -0.00053
K10 -0.00020 -0.00139 -0.00221
K11 0.00032 0.00105 0.00037
K12 0.00047 0.00233 -0.00100
Ca1 -0.00038 0.00138 -0.00058
Ca2 -0.00985 0.00311 -0.00337
Se1 -0.00764 0.01319 -0.00711
Se2 -0.00188 -0.00217 -0.00142
Se3 0.21894 0.14837 0.10496
Se4 0.00312 -0.01023 -0.00721
Se5 0.00267 -0.01302 0.00558
Se6 0.00096 0.01326 0.00277
Se7 -0.00901 -0.06205 -0.00686
Se8 -0.00112 0.00230 0.00437
Pb1 0.00234 -0.00512 -0.01559
Pb2 0.00393 0.00071 -0.00236

O12 moved by -0.01500 0.00000 0.00000
O1 0.00389 0.00136 0.00075
O2 -0.00236 0.00317 -0.00303
O3 -0.00057 0.00073 0.00218
O4 -0.01057 -0.00112 -0.00890
O5 -0.06175 -0.01521 -0.00666
O6 -0.00628 -0.01340 -0.00102
O7 0.01073 0.01184 0.00521
O8 -0.00755 0.00551 -0.00971
O9 -0.00069 0.00663 -0.00101
O10 -0.01304 -0.02246 0.00178
O11 0.00155 -0.00114 -0.00478
O12 0.32134 0.08068 0.10048
O13 0.00354 0.01114 0.00000
O14 -0.00702 0.00199 -0.00683
O15 -0.00366 0.00111 0.00218
O16 0.00187 -0.00277 0.00314
O17 0.00197 -0.00031 -0.00583
O18 -0.00417 0.00185 0.00246
O19 0.02905 0.01070 0.02136
O20 -0.01177 0.04798 -0.03090
O21 -0.00767 0.00199 0.01833
O22 0.00433 -0.00349 0.00657
O23 0.00308 0.00076 0.00159
O24 -0.00821 -0.01109 -0.00524
F1 0.00018 0.00048 0.00270
F2 -0.00129 -0.00140 -0.00059
F3 -0.00105 -0.00034 0.00008
F4 0.00071 -0.00011 -0.00202
K1 -0.00040 0.00001 0.00055
K2 -0.00043 0.00132 0.00146
K3 0.00204 -0.00222 0.00012
K4 0.00041 0.00202 -0.00225
K5 -0.00414 -0.00680 -0.00152
K6 -0.00286 0.00134 0.00037
K7 -0.00293 0.00051 -0.00152
K8 -0.00127 0.00052 -0.00040
K9 -0.00078 -0.00184 0.00069
K10 0.00032 -0.00111 -0.00143
K11 0.00042 0.00099 0.00111
K12 -0.00006 0.00249 0.00007
Ca1 0.00136 0.00036 0.00035
Ca2 0.00737 -0.00343 0.00315
Se1 0.00210 0.01194 0.00036
Se2 0.00086 -0.00581 -0.00105
Se3 -0.22859 -0.04049 -0.10729
Se4 -0.00338 -0.01793 0.00356
Se5 0.00399 -0.01315 0.00614
Se6 0.00064 0.01348 0.00446
Se7 -0.00901 -0.06321 -0.00512
Se8 -0.00022 0.00287 0.00003
Pb1 -0.00401 0.00391 0.01631
Pb2 0.00397 -0.00090 -0.00041

O12 moved by 0.00389 0.01449 0.00001
O1 0.00379 -0.00245 0.00068
O2 -0.00287 0.00663 -0.00455
O3 -0.00098 0.00080 0.00183
O4 0.01462 -0.00332 0.01246
O5 0.03182 -0.01253 -0.03511
O6 -0.00204 -0.01028 0.00001
O7 0.01034 0.01454 0.00592
O8 -0.00654 0.00539 -0.00813
O9 -0.00461 -0.00009 0.00482
O10 -0.00445 -0.07555 0.02336
O11 0.00099 -0.00192 -0.00184
O12 -0.19580 -0.13117 -0.10360
O13 0.00394 0.01170 0.00048
O14 -0.00650 0.00193 -0.00556
O15 -0.00083 0.00179 0.00130
O16 0.00126 -0.00266 0.00321
O17 0.00164 -0.00067 -0.00440
O18 -0.00223 0.00275 -0.00066
O19 0.02930 0.01076 0.02190
O20 -0.01060 0.04693 -0.02987
O21 -0.00783 0.00202 0.01923
O22 0.00497 -0.00407 0.00779
O23 -0.00026 -0.00127 -0.00038
O24 -0.00822 -0.01085 -0.00424
F1 -0.00235 0.00207 0.00484
F2 0.00608 0.00169 -0.00520
F3 -0.00130 -0.00162 0.00284
F4 0.00061 0.00003 -0.00117
K1 -0.00033 -0.00066 -0.00078
K2 0.00202 -0.00254 0.00215
K3 0.00089 0.00062 0.00228
K4 -0.00102 -0.00307 0.00040
K5 0.00518 0.01158 0.00430
K6 0.00224 0.00389 -0.00166
K7 0.00127 -0.00079 0.00340
K8 -0.00130 -0.00032 -0.00493
K9 -0.00063 -0.00168 -0.00003
K10 0.00002 -0.00124 -0.00210
K11 0.00033 0.00101 0.00029
K12 0.00026 0.00247 -0.00071
Ca1 0.00112 -0.00012 -0.00111
Ca2 -0.00500 0.00096 -0.00073
Se1 -0.00488 0.01330 -0.00531
Se2 -0.00070 -0.00594 -0.00049
Se3 0.16980 0.19523 0.09850
Se4 -0.00054 -0.01629 -0.00182
Se5 0.00294 -0.01310 0.00562
Se6 0.00072 0.01351 0.00242
Se7 -0.00892 -0.06298 -0.00628
Se8 0.00014 0.00312 0.00168
Pb1 -0.01947 0.01248 0.00129
Pb2 0.00396 -0.00009 -0.00232

O12 moved by -0.00389 -0.01449 -0.00001
O1 0.00345 -0.00212 0.00034
O2 -0.00095 -0.00108 -0.00135
O3 -0.00104 0.00115 0.00237
O4 -0.00487 0.00146 -0.00202
O5 -0.01411 0.00853 -0.00281
O6 -0.00462 -0.01231 -0.00100
O7 0.00773 0.00693 0.00391
O8 -0.00499 0.00207 -0.00716
O9 0.00168 0.00074 0.00396
O10 0.02816 -0.01031 0.03683
O11 0.00144 -0.00099 -0.00419
O12 0.14668 0.10949 0.06797
O13 0.00374 0.01094 0.00003
O14 -0.00693 0.00194 -0.00666
O15 -0.00322 -0.00043 0.00158
O16 0.00122 -0.00179 0.00186
O17 0.00215 -0.00044 -0.00603
O18 -0.00247 0.00371 0.00088
O19 0.02929 0.01051 0.02157
O20 -0.01118 0.04663 -0.02981
O21 -0.00779 0.00184 0.01865
O22 0.00435 -0.00353 0.00609
O23 0.00568 0.00068 -0.00406
O24 -0.00831 -0.01105 -0.00522
F1 0.00088 -0.00142 0.00014
F2 -0.00233 0.00092 -0.00079
F3 -0.00105 -0.00092 0.00195
F4 0.00074 -0.00025 -0.00189
K1 0.00015 0.00035 0.00076
K2 0.00028 0.00406 0.00257
K3 -0.00166 0.00152 0.00117
K4 -0.00016 0.00198 -0.00221
K5 -0.00563 -0.01471 -0.00324
K6 -0.00116 -0.00104 0.00155
K7 -0.00072 0.00165 -0.00487
K8 -0.00114 -0.00060 -0.00068
K9 -0.00071 -0.00199 0.00018
K10 0.00010 -0.00126 -0.00156
K11 0.00041 0.00103 0.00119
K12 0.00015 0.00235 -0.00023
Ca1 -0.00011 0.00186 0.00086
Ca2 0.00253 -0.00121 0.00049
Se1 -0.00062 0.01185 -0.00139
Se2 -0.00023 -0.00207 -0.00194
Se3 -0.16750 -0.07987 -0.09379
Se4 0.00013 -0.01191 -0.00167
Se5 0.00373 -0.01308 0.00608
Se6 0.00087 0.01323 0.00479
Se7 -0.00911 -0.06227 -0.00570
Se8 -0.00150 0.00203 0.00268
Pb1 0.01466 -0.01273 0.00026
Pb2 0.00394 -0.00009 -0.00045

O12 moved by 0.00249 0.00283 0.01452
O1 0.00355 -0.00372 0.00022
O2 -0.00252 0.00468 -0.00541
O3 -0.00250 0.00022 0.00423
O4 0.02084 -0.00134 0.01423
O5 0.00371 -0.01671 -0.04837
O6 -0.00173 -0.00935 0.00040
O7 0.00906 0.01017 0.00328
O8 -0.00377 0.00140 -0.00696
O9 0.00064 -0.00098 0.00133
O10 0.03252 -0.05983 0.04130
O11 0.00122 -0.00150 -0.00089
O12 -0.20547 -0.09861 -0.17463
O13 0.00393 0.01152 0.00144
O14 -0.00558 0.00183 -0.00278
O15 -0.00082 0.00130 0.00154
O16 0.00204 -0.00311 0.00486
O17 0.00068 -0.00097 -0.00221
O18 -0.00167 0.00334 -0.00050
O19 0.02969 0.01071 0.02291
O20 -0.01023 0.04511 -0.02814
O21 -0.00830 0.00208 0.02074
O22 0.00578 -0.00441 0.01022
O23 -0.00386 0.00207 0.00359
O24 -0.00799 -0.01048 -0.00319
F1 -0.00164 0.00251 0.00351
F2 0.00395 0.00161 -0.00595
F3 -0.00124 -0.00213 0.00456
F4 0.00043 -0.00005 -0.00006
K1 -0.00017 -0.00060 -0.00119
K2 0.00227 -0.00088 0.00370
K3 -0.00012 0.00148 0.00478
K4 -0.00074 -0.00162 0.00091
K5 0.00228 0.00307 0.00453
K6 0.00156 0.00149 0.00164
K7 0.00220 0.00254 -0.00191
K8 -0.00140 -0.00111 -0.00552
K9 -0.00069 -0.00162 -0.00140
K10 0.00010 -0.00122 -0.00326
K11 0.00031 0.00096 -0.00081
K12 0.00020 0.00257 -0.00195
Ca1 0.00062 0.00044 -0.00255
Ca2 -0.00638 0.00347 -0.00308
Se1 -0.00493 0.01276 -0.00695
Se2 -0.00088 -0.00486 0.00022
Se3 0.17054 0.15654 0.14774
Se4 -0.00176 -0.00880 0.00134
Se5 0.00314 -0.01283 0.00236
Se6 0.00038 0.01378 -0.00069
Se7 -0.00899 -0.06204 -0.00827
Se8 0.00063 0.00463 0.00008
Pb1 -0.02295 0.00624 0.01584
Pb2 0.00406 0.00024 -0.00483

O12 moved by -0.00249 -0.00283 -0.01452
O1 0.00371 -0.00082 0.00082
O2 -0.00129 0.00083 -0.00048
O3 0.00047 0.00171 -0.00001
O4 -0.01089 -0.00040 -0.00372
O5 0.01417 0.01275 0.01077
O6 -0.00494 -0.01323 -0.00139
O7 0.00900 0.01125 0.00651
O8 -0.00776 0.00604 -0.00834
O9 -0.00358 0.00164 0.00739
O10 -0.00977 -0.02618 0.01848
O11 0.00123 -0.00142 -0.00515
O12 0.15994 0.08084 0.13748
O13 0.00374 0.01112 -0.00093
O14 -0.00785 0.00204 -0.00943
O15 -0.00325 0.00007 0.00138
O16 0.00043 -0.00133 0.00021
O17 0.00311 -0.00014 -0.00821
O18 -0.00303 0.00313 0.00073
O19 0.02890 0.01056 0.02056
O20 -0.01156 0.04846 -0.03154
O21 -0.00732 0.00178 0.01715
O22 0.00354 -0.00317 0.00369
O23 0.00940 -0.00274 -0.00823
O24 -0.00853 -0.01141 -0.00626
F1 0.00019 -0.00184 0.00143
F2 -0.00031 0.00098 0.00001
F3 -0.00111 -0.00041 0.00022
F4 0.00092 -0.00017 -0.00301
K1 -0.00002 0.00029 0.00118
K2 0.00003 0.00239 0.00099
K3 -0.00067 0.00064 -0.00132
K4 -0.00044 0.00054 -0.00271
K5 -0.00311 -0.00710 -0.00382
K6 -0.00063 0.00135 -0.00122
K7 -0.00167 -0.00170 0.00037
K8 -0.00104 0.00020 -0.00009
K9 -0.00065 -0.00204 0.00155
K10 0.00003 -0.00129 -0.00040
K11 0.00043 0.00108 0.00229
K12 0.00021 0.00224 0.00101
Ca1 0.00039 0.00129 0.00232
Ca2 0.00396 -0.00377 0.00283
Se1 -0.00056 0.01240 0.00031
Se2 -0.00007 -0.00315 -0.00268
Se3 -0.17080 -0.04378 -0.14165
Se4 0.00132 -0.01931 -0.00477
Se5 0.00354 -0.01335 0.00933
Se6 0.00120 0.01296 0.00788
Se7 -0.00903 -0.06321 -0.00373
Se8 -0.00201 0.00046 0.00426
Pb1 0.01821 -0.00670 -0.01405
Pb2 0.00384 -0.00042 0.00204

O13 moved by 0.01500 0.00000 0.00000
O1 0.00353 -0.00230 0.00142
O2 -0.00171 0.00243 -0.00229
O3 0.01555 0.03423 -0.01131
O4 0.00566 -0.00042 0.00594
O5 0.00871 -0.00191 -0.01928
O6 0.00051 -0.00600 0.00150
O7 0.01164 0.01172 0.00566
O8 0.00248 -0.00146 0.00103
O9 -0.00163 -0.00075 0.00610
O10 0.01172 -0.04314 0.03019
O11 0.00239 -0.00185 -0.00335
O12 -0.02799 -0.01036 -0.01943
O13 -0.14859 -0.17096 -0.01879
O14 0.00677 0.03121 0.01550
O15 -0.00144 0.00112 0.00306
O16 0.00136 -0.00178 0.00201
O17 0.00230 0.00140 -0.00635
O18 -0.00224 0.00375 -0.00006
O19 0.03229 0.01116 0.02278
O20 -0.01062 0.04623 -0.02986
O21 -0.00814 0.00037 0.01665
O22 0.00117 0.00187 0.00465
O23 0.00266 -0.00004 -0.00202
O24 -0.00884 -0.01231 -0.00439
F1 -0.00396 0.00105 0.00450
F2 0.00180 0.00121 -0.00269
F3 -0.00159 -0.00190 0.00254
F4 0.01097 0.00416 -0.00406
K1 0.00080 0.00067 -0.00023
K2 0.00109 0.00077 0.00206
K3 -0.00035 0.00085 0.00094
K4 0.00161 0.00032 -0.00063
K5 -0.00051 -0.00222 0.00029
K6 0.00041 -0.00052 0.00052
K7 0.00012 0.00056 -0.00091
K8 -0.00124 -0.00060 -0.00285
K9 -0.00818 0.00223 0.00081
K10 0.00280 -0.00137 -0.00040
K11 0.00002 -0.00008 0.00140
K12 -0.00261 0.00399 -0.00135
Ca1 0.01803 0.01290 0.00770
Ca2 -0.00084 0.00029 -0.00035
Se1 -0.00440 0.01064 -0.00343
Se2 -0.00025 -0.00412 -0.00262
Se3 0.00500 0.05823 0.00450
Se4 -0.00565 -0.01096 -0.00571
Se5 0.09615 0.08481 0.00616
Se6 0.00300 0.01107 0.00671
Se7 -0.01105 -0.06291 -0.00527
Se8 -0.00048 0.00173 0.00243
Pb1 -0.00229 0.00001 -0.00002
Pb2 0.00404 -0.00305 -0.00937

O13 moved by -0.01500 0.00000 0.00000
O1 0.00373 -0.00225 -0.00038
O2 -0.00210 0.00310 -0.00361
O3 -0.01734 -0.03138 0.01514
O4 0.00401 -0.00138 0.00441
O5 0.00919 -0.00226 -0.01872
O6 -0.00723 -0.01668 -0.00253
O7 0.00637 0.00968 0.00414
O8 -0.01408 0.00897 -0.01642
O9 -0.00132 0.00138 0.00267
O10 0.01168 -0.04307 0.02987
O11 0.00007 -0.00106 -0.00269
O12 -0.02858 -0.01039 -0.01952
O13 0.15564 0.18865 0.01990
O14 -0.02006 -0.02657 -0.02732
O15 -0.00261 0.00024 -0.00016
O16 0.00110 -0.00266 0.00305
O17 0.00148 -0.00252 -0.00408
O18 -0.00246 0.00271 0.00026
O19 0.02629 0.01011 0.02069
O20 -0.01117 0.04734 -0.02982
O21 -0.00745 0.00349 0.02123
O22 0.00818 -0.00951 0.00925
O23 0.00280 -0.00057 -0.00249
O24 -0.00770 -0.00958 -0.00507
F1 0.00255 -0.00037 0.00046
F2 0.00187 0.00141 -0.00327
F3 -0.00076 -0.00063 0.00224
F4 -0.00978 -0.00448 0.00105
K1 -0.00076 -0.00112 0.00013
K2 0.00122 0.00076 0.00265
K3 -0.00044 0.00128 0.00252
K4 -0.00280 -0.00139 -0.00121
K5 -0.00041 -0.00209 0.00042
K6 0.00066 0.00335 -0.00067
K7 0.00042 0.00027 -0.00058
K8 -0.00120 -0.00031 -0.00276
K9 0.00684 -0.00593 -0.00066
K10 -0.00269 -0.00115 -0.00324
K11 0.00070 0.00216 0.00009
K12 0.00303 0.00083 0.00039
Ca1 -0.01759 -0.01216 -0.00858
Ca2 -0.00160 -0.00059 0.00012
Se1 -0.00114 0.01456 -0.00329
Se2 -0.00072 -0.00392 0.00017
Se3 0.00545 0.05834 0.00450
Se4 0.00530 -0.01717 0.00221
Se5 -0.08870 -0.10649 0.00572
Se6 -0.00141 0.01567 0.00050
Se7 -0.00698 -0.06235 -0.00671
Se8 -0.00089 0.00340 0.00196
Pb1 -0.00246 -0.00060 0.00144
Pb2 0.00387 0.00290 0.00663

O13 moved by 0.00389 0.01449 0.00001
O1 0.00356 -0.00240 0.00178
O2 -0.00149 0.00193 -0.00160
O3 0.02949 -0.00246 -0.02362
O4 0.00500 0.00134 0.00570
O5 0.00878 -0.00172 -0.01943
O6 0.00278 0.00133 0.00357
O7 0.01052 0.00976 0.00527
O8 0.00093 -0.00399 -0.00158
O9 -0.00122 -0.00098 0.00535
O10 0.01173 -0.04308 0.03023
O11 0.00160 0.00153 -0.00470
O12 -0.02804 -0.01004 -0.01936
O13 -0.21747 -0.41620 -0.03125
O14 0.01980 -0.00268 0.02862
O15 -0.00152 0.00143 0.00417
O16 0.00139 -0.00112 0.00150
O17 0.00489 0.00408 -0.00932
O18 -0.00198 0.00414 -0.00051
O19 0.03213 0.01125 0.02349
O20 -0.01004 0.04416 -0.02879
O21 -0.01004 0.00127 0.02111
O22 0.00347 0.01309 0.00295
O23 0.00273 0.00015 -0.00220
O24 -0.00962 -0.00439 -0.00725
F1 -0.00322 0.00450 0.01152
F2 0.00173 0.00123 -0.00234
F3 -0.00191 -0.00258 0.00205
F4 0.01226 0.00151 -0.00607
K1 0.00394 0.00100 -0.00180
K2 0.00111 0.00078 0.00184
K3 -0.00086 0.00094 0.00007
K4 0.00156 0.00299 -0.00129
K5 0.00005 -0.00242 -0.00103
K6 -0.00037 -0.00374 0.00140
K7 0.00023 0.00079 -0.00105
K8 -0.00106 -0.00101 -0.00224
K9 -0.00577 0.00238 0.00029
K10 0.00088 0.00073 0.00250
K11 0.00102 -0.00406 0.00077
K12 -0.00016 0.00570 0.00133
Ca1 0.01205 0.01607 0.00684
Ca2 -0.00114 0.00091 -0.00038
Se1 -0.00475 0.00422 -0.00171
Se2 -0.00024 -0.00396 -0.00350
Se3 0.00492 0.05803 0.00453
Se4 -0.00565 -0.01036 -0.00353
Se5 0.13812 0.38445 0.01622
Se6 -0.00064 0.00246 0.00973
Se7 -0.00968 -0.06135 -0.00738
Se8 -0.00070 0.00090 0.00303
Pb1 -0.00228 -0.00037 0.00018
Pb2 0.00319 -0.00619 -0.01409

O13 moved by -0.00389 -0.01449 -0.00001
O1 0.00370 -0.00215 -0.00074
O2 -0.00231 0.00360 -0.00429
O3 -0.03100 0.00430 0.02731
O4 0.00464 -0.00313 0.00461
O5 0.00912 -0.00246 -0.01858
O6 -0.00954 -0.02405 -0.00462
O7 0.00755 0.01165 0.00455
O8 -0.01231 0.01143 -0.01357
O9 -0.00173 0.00158 0.00346
O10 0.01168 -0.04313 0.02984
O11 0.00082 -0.00446 -0.00134
O12 -0.02853 -0.01071 -0.01960
O13 0.20914 0.40739 0.03151
O14 -0.03281 0.00644 -0.04027
O15 -0.00253 -0.00006 -0.00125
O16 0.00108 -0.00332 0.00357
O17 -0.00110 -0.00519 -0.00107
O18 -0.00271 0.00233 0.00072
O19 0.02652 0.01003 0.02000
O20 -0.01175 0.04941 -0.03091
O21 -0.00555 0.00251 0.01668
O22 0.00591 -0.02081 0.01099
O23 0.00272 -0.00077 -0.00230
O24 -0.00687 -0.01746 -0.00218
F1 0.00183 -0.00380 -0.00664
F2 0.00193 0.00139 -0.00362
F3 -0.00045 0.00004 0.00272
F4 -0.01102 -0.00166 0.00307
K1 -0.00405 -0.00140 0.00176
K2 0.00120 0.00074 0.00287
K3 0.00008 0.00117 0.00340
K4 -0.00272 -0.00405 -0.00063
K5 -0.00097 -0.00189 0.00175
K6 0.00142 0.00656 -0.00150
K7 0.00031 0.00004 -0.00043
K8 -0.00138 0.00011 -0.00338
K9 0.00429 -0.00599 -0.00013
K10 -0.00080 -0.00333 -0.00601
K11 -0.00025 0.00610 0.00069
K12 0.00059 -0.00089 -0.00224
Ca1 -0.01278 -0.01612 -0.00844
Ca2 -0.00129 -0.00121 0.00015
Se1 -0.00072 0.02097 -0.00498
Se2 -0.00073 -0.00408 0.00103
Se3 0.00553 0.05854 0.00447
Se4 0.00518 -0.01766 -0.00006
Se5 -0.11464 -0.37697 -0.00299
Se6 0.00212 0.02427 -0.00263
Se7 -0.00840 -0.06392 -0.00458
Se8 -0.00068 0.00422 0.00135
Pb1 -0.00247 -0.00019 0.00125
Pb2 0.00474 0.00602 0.01125

O13 moved by 0.00249 0.00283 0.01452
O1 0.00393 -0.00183 0.00256
O2 -0.00096 0.00173 0.00005
O3 -0.00348 -0.02163 -0.01139
O4 0.00491 0.00008 0.00622
O5 0.00851 -0.00222 -0.01748
O6 0.00022 -0.00467 0.00119
O7 0.01027 0.01121 0.00669
O8 0.00302 -0.00153 -0.00083
O9 -0.00268 -0.00106 0.00802
O10 0.01214 -0.04421 0.03190
O11 0.00221 -0.00066 -0.00540
O12 -0.02796 -0.01015 -0.01834
O13 -0.07378 -0.11574 -0.07895
O14 0.01422 0.03285 0.00567
O15 -0.00241 0.00143 0.00520
O16 0.00132 -0.00298 0.00363
O17 0.00321 0.00089 -0.00748
O18 -0.00244 0.00316 0.00171
O19 0.03074 0.01120 0.02294
O20 -0.01043 0.04568 -0.02772
O21 -0.00940 0.00416 0.02103
O22 0.00167 0.00260 0.00109
O23 0.00207 0.00020 0.00029
O24 -0.00809 -0.01272 -0.00622
F1 -0.00160 0.00580 0.00868
F2 0.00158 0.00109 -0.00134
F3 -0.00085 -0.00164 0.00416
F4 0.00361 -0.00074 -0.00727
K1 0.00156 -0.00048 0.00320
K2 0.00110 0.00073 0.00081
K3 -0.00076 0.00064 -0.00014
K4 0.00057 0.00208 -0.00629
K5 0.00001 -0.00269 -0.00141
K6 0.00035 0.00010 0.00063
K7 0.00034 0.00063 -0.00206
K8 -0.00134 -0.00037 -0.00364
K9 -0.00233 -0.00068 0.00417
K10 0.00014 -0.00095 0.00357
K11 0.00066 -0.00030 0.00217
K12 -0.00190 0.00435 -0.00080
Ca1 0.01312 0.01476 0.01783
Ca2 -0.00145 0.00029 -0.00357
Se1 -0.00480 0.00936 -0.00217
Se2 -0.00054 -0.00375 -0.00551
Se3 0.00525 0.05880 0.00196
Se4 -0.00275 -0.01116 -0.00709
Se5 0.03845 0.08022 0.06143
Se6 0.00232 0.01083 0.00985
Se7 -0.00839 -0.06204 -0.00819
Se8 -0.00005 0.00268 -0.00023
Pb1 -0.00236 0.00062 -0.00267
Pb2 0.00326 -0.00401 -0.01044

O13 moved by -0.00249 -0.00283 -0.01452
O1 0.00333 -0.00272 -0.00153
O2 -0.00285 0.00381 -0.00597
O3 0.00141 0.02349 0.01580
O4 0.00476 -0.00187 0.00414
O5 0.00940 -0.00194 -0.02052
O6 -0.00696 -0.01802 -0.00222
O7 0.00774 0.01019 0.00311
O8 -0.01469 0.00906 -0.01454
O9 -0.00028 0.00170 0.00076
O10 0.01127 -0.04200 0.02816
O11 0.00022 -0.00226 -0.00062
O12 -0.02861 -0.01061 -0.02061
O13 0.08184 0.13888 0.08043
O14 -0.02696 -0.02812 -0.01780
O15 -0.00165 -0.00007 -0.00231
O16 0.00113 -0.00146 0.00143
O17 0.00058 -0.00201 -0.00295
O18 -0.00226 0.00329 -0.00150
O19 0.02785 0.01007 0.02052
O20 -0.01137 0.04789 -0.03197
O21 -0.00622 -0.00028 0.01686
O22 0.00767 -0.01025 0.01282
O23 0.00339 -0.00082 -0.00479
O24 -0.00843 -0.00917 -0.00324
F1 0.00018 -0.00528 -0.00386
F2 0.00209 0.00152 -0.00462
F3 -0.00149 -0.00089 0.00062
F4 -0.00229 0.00055 0.00425
K1 -0.00172 0.00014 -0.00323
K2 0.00121 0.00080 0.00391
K3 -0.00002 0.00149 0.00360
K4 -0.00179 -0.00319 0.00451
K5 -0.00094 -0.00160 0.00214
K6 0.00072 0.00277 -0.00079
K7 0.00020 0.00020 0.00057
K8 -0.00110 -0.00053 -0.00196
K9 0.00101 -0.00299 -0.00401
K10 -0.00015 -0.00172 -0.00689
K11 0.00007 0.00238 -0.00068
K12 0.00231 0.00047 -0.00013
Ca1 -0.01309 -0.01415 -0.01849
Ca2 -0.00098 -0.00060 0.00334
Se1 -0.00071 0.01584 -0.00458
Se2 -0.00042 -0.00429 0.00308
Se3 0.00520 0.05776 0.00704
Se4 0.00241 -0.01699 0.00358
Se5 -0.03155 -0.10629 -0.05079
Se6 -0.00074 0.01591 -0.00264
Se7 -0.00962 -0.06321 -0.00377
Se8 -0.00132 0.00246 0.00462
Pb1 -0.00239 -0.00121 0.00409
Pb2 0.00464 0.00385 0.00772

O14 moved by 0.01500 0.00000 0.00000
O1 0.00403 -0.00184 0.00269
O2 -0.00114 0.00211 -0.00089
O3 -0.03217 0.00945 -0.00397
O4 0.00639 -0.00162 0.00757
O5 0.00846 -0.00209 -0.01724
O6 -0.00251 -0.01135 -0.00055
O7 0.00894 0.01120 0.00619
O8 -0.00413 0.00298 -0.00670
O9 -0.00268 0.00010 0.00689
O10 0.01207 -0.04422 0.03165
O11 0.00349 -0.00189 -0.00458
O12 -0.02798 -0.01024 -0.01839
O13 0.01709 0.03477 0.01437
O14 -0.19591 0.03115 -0.16440
O15 -0.00202 0.00103 0.00362
O16 0.00231 -0.00318 0.00361
O17 0.00188 0.00191 -0.00732
O18 -0.00189 0.00416 0.00101
O19 0.04501 0.01662 0.03446
O20 -0.00916 0.04556 -0.02833
O21 -0.00088 -0.00041 0.01078
O22 0.00046 -0.00046 0.00277
O23 0.00207 0.00040 0.00014
O24 -0.00913 -0.00803 -0.00563
F1 -0.00087 0.00131 0.00371
F2 0.00165 0.00107 -0.00179
F3 -0.00230 -0.00171 0.00361
F4 0.00428 -0.00160 -0.00448
K1 0.00155 -0.00027 0.00204
K2 0.00118 0.00071 0.00122
K3 -0.00034 0.00103 0.00062
K4 -0.00079 -0.00068 -0.00350
K5 -0.00047 -0.00218 -0.00070
K6 0.00118 0.00217 -0.00033
K7 0.00025 0.00062 -0.00201
K8 -0.00109 -0.00043 -0.00351
K9 -0.00245 -0.00124 0.00303
K10 -0.00117 -0.00306 0.00121
K11 -0.00037 0.00246 0.00285
K12 0.00465 -0.00290 0.00390
Ca1 -0.00442 -0.00446 -0.00066
Ca2 -0.00117 0.00055 -0.00230
Se1 -0.00549 0.01476 -0.00338
Se2 -0.00112 -0.00423 -0.00437
Se3 0.00539 0.05883 0.00219
Se4 0.00096 -0.01424 -0.00467
Se5 0.18150 -0.05757 0.15515
Se6 0.00514 0.00736 0.00859
Se7 -0.01643 -0.06470 -0.00407
Se8 -0.00048 0.00153 0.00027
Pb1 -0.00250 -0.00007 -0.00280
Pb2 0.01113 -0.00925 -0.01753

O14 moved by -0.01500 0.00000 0.00000
O1 0.00324 -0.00270 -0.00169
O2 -0.00268 0.00343 -0.00504
O3 0.03059 -0.00764 0.00823
O4 0.00326 -0.00016 0.00275
O5 0.00944 -0.00208 -0.02078
O6 -0.00417 -0.01125 -0.00046
O7 0.00910 0.01020 0.00360
O8 -0.00741 0.00447 -0.00862
O9 -0.00026 0.00052 0.00187
O10 0.01134 -0.04198 0.02841
O11 -0.00105 -0.00100 -0.00148
O12 -0.02859 -0.01052 -0.02057
O13 -0.00975 -0.01249 -0.01438
O14 0.18634 -0.02788 0.16267
O15 -0.00209 0.00031 -0.00083
O16 0.00016 -0.00127 0.00146
O17 0.00186 -0.00307 -0.00306
O18 -0.00280 0.00229 -0.00081
O19 0.01380 0.00471 0.00928
O20 -0.01260 0.04797 -0.03132
O21 -0.01484 0.00431 0.02719
O22 0.00887 -0.00714 0.01115
O23 0.00340 -0.00103 -0.00465
O24 -0.00742 -0.01385 -0.00381
F1 -0.00057 -0.00067 0.00122
F2 0.00201 0.00155 -0.00417
F3 -0.00005 -0.00081 0.00116
F4 -0.00293 0.00135 0.00143
K1 -0.00173 -0.00004 -0.00205
K2 0.00114 0.00081 0.00350
K3 -0.00044 0.00110 0.00285
K4 -0.00040 -0.00039 0.00171
K5 -0.00045 -0.00212 0.00142
K6 -0.00011 0.00064 0.00020
K7 0.00030 0.00021 0.00052
K8 -0.00133 -0.00047 -0.00211
K9 0.00158 -0.00239 -0.00308
K10 0.00126 0.00055 -0.00488
K11 0.00109 -0.00041 -0.00138
K12 -0.00416 0.00745 -0.00469
Ca1 0.00542 0.00623 0.00042
Ca2 -0.00129 -0.00086 0.00208
Se1 -0.00002 0.01036 -0.00329
Se2 0.00012 -0.00381 0.00200
Se3 0.00506 0.05773 0.00682
Se4 -0.00135 -0.01387 0.00119
Se5 -0.17980 0.03269 -0.15357
Se6 -0.00350 0.01939 -0.00147
Se7 -0.00156 -0.06050 -0.00792
Se8 -0.00091 0.00362 0.00412
Pb1 -0.00225 -0.00051 0.00424
Pb2 -0.00284 0.00901 0.01466

O14 moved by 0.00389 0.01449 0.00001
O1 0.00343 -0.00248 0.00221
O2 -0.00153 0.00231 -0.00181
O3 -0.00044 -0.00894 0.00431
O4 0.00452 -0.00054 0.00498
O5 0.00893 -0.00208 -0.01878
O6 -0.00268 -0.00920 -0.00003
O7 0.00918 0.01076 0.00548
O8 -0.00458 0.00262 -0.00624
O9 -0.00198 0.00013 0.00547
O10 0.01172 -0.04317 0.03008
O11 0.00168 -0.00088 -0.00408
O12 -0.02826 -0.01033 -0.01928
O13 0.03491 0.00534 0.03165
O14 -0.02853 -0.05940 -0.03781
O15 -0.00064 0.00179 0.00455
O16 -0.00008 0.00009 0.00087
O17 0.00313 0.00392 -0.00355
O18 -0.00247 0.00378 -0.00001
O19 0.03374 0.00978 0.02506
O20 -0.01055 0.04591 -0.02962
O21 -0.00716 0.00025 0.01833
O22 0.00238 -0.00096 0.00525
O23 0.00267 0.00011 -0.00233
O24 -0.00630 -0.00254 -0.00336
F1 -0.00085 0.00110 0.00355
F2 0.00180 0.00117 -0.00285
F3 -0.00082 -0.00287 -0.00052
F4 -0.00004 0.00119 -0.00095
K1 0.00057 -0.00250 -0.00224
K2 0.00110 0.00072 0.00203
K3 -0.00040 0.00103 0.00129
K4 -0.00060 -0.00012 -0.00178
K5 -0.00044 -0.00223 -0.00006
K6 0.00053 0.00129 0.00041
K7 0.00030 0.00086 -0.00048
K8 -0.00166 -0.00139 -0.00279
K9 0.00077 0.00180 -0.00016
K10 -0.00280 -0.00434 0.00075
K11 0.00104 -0.00076 0.00083
K12 -0.00476 0.01056 -0.00451
Ca1 -0.00091 -0.00348 -0.00203
Ca2 -0.00136 0.00091 0.00035
Se1 -0.00304 0.01113 -0.00270
Se2 -0.00019 -0.00425 -0.00370
Se3 0.00524 0.05813 0.00413
Se4 -0.00036 -0.01353 -0.00316
Se5 -0.00292 0.04248 -0.00834
Se6 0.00097 0.00614 0.00624
Se7 -0.01052 -0.06327 -0.00619
Se8 0.00018 0.00156 0.00280
Pb1 -0.00223 -0.00010 0.00033
Pb2 0.00030 0.01249 0.00841

O14 moved by -0.00389 -0.01449 -0.00001
O1 0.00384 -0.00205 -0.00115
O2 -0.00227 0.00322 -0.00406
O3 -0.00170 0.01091 0.00018
O4 0.00516 -0.00126 0.00539
O5 0.00896 -0.00209 -0.01920
O6 -0.00399 -0.01341 -0.00098
O7 0.00885 0.01066 0.00434
O8 -0.00695 0.00484 -0.00903
O9 -0.00099 0.00049 0.00336
O10 0.01169 -0.04306 0.03001
O11 0.00080 -0.00205 -0.00200
O12 -0.02831 -0.01042 -0.01965
O13 -0.02787 0.01718 -0.03177
O14 0.01376 0.06403 0.02353
O15 -0.00342 -0.00042 -0.00164
O16 0.00255 -0.00455 0.00421
O17 0.00068 -0.00490 -0.00682
O18 -0.00223 0.00269 0.00025
O19 0.02494 0.01150 0.01846
O20 -0.01124 0.04766 -0.03004
O21 -0.00843 0.00360 0.01950
O22 0.00687 -0.00658 0.00856
O23 0.00278 -0.00072 -0.00213
O24 -0.01022 -0.01928 -0.00610
F1 -0.00059 -0.00044 0.00140
F2 0.00186 0.00144 -0.00309
F3 -0.00153 0.00032 0.00534
F4 0.00140 -0.00141 -0.00215
K1 -0.00076 0.00218 0.00228
K2 0.00121 0.00080 0.00266
K3 -0.00038 0.00110 0.00215
K4 -0.00059 -0.00096 -0.00006
K5 -0.00048 -0.00207 0.00077
K6 0.00054 0.00156 -0.00055
K7 0.00024 -0.00003 -0.00103
K8 -0.00078 0.00049 -0.00284
K9 -0.00208 -0.00547 0.00034
K10 0.00295 0.00183 -0.00440
K11 -0.00030 0.00282 0.00069
K12 0.00546 -0.00600 0.00384
Ca1 0.00188 0.00516 0.00181
Ca2 -0.00107 -0.00121 -0.00062
Se1 -0.00252 0.01406 -0.00401
Se2 -0.00079 -0.00379 0.00120
Se3 0.00521 0.05845 0.00483
Se4 0.00000 -0.01460 -0.00043
Se5 0.01117 -0.06907 0.02188
Se6 0.00070 0.02057 0.00105
Se7 -0.00750 -0.06198 -0.00578
Se8 -0.00155 0.00356 0.00154
Pb1 -0.00252 -0.00047 0.00103
Pb2 0.00757 -0.01280 -0.01104

O14 moved by 0.00249 0.00283 0.01452
O1 0.00344 -0.00211 0.00871
O2 0.00049 -0.00002 0.00526
O3 -0.00352 -0.00485 0.05118
O4 0.00729 -0.00171 0.01167
O5 0.00773 -0.00218 -0.01342
O6 -0.00238 -0.01055 0.00047
O7 0.00824 0.01214 0.00908
O8 -0.00304 0.00254 -0.00314
O9 -0.00531 -0.00044 0.01259
O10 0.01270 -0.04642 0.03454
O11 0.00238 -0.00296 -0.00386
O12 -0.02755 -0.00998 -0.01617
O13 0.03186 0.04172 0.01052
O14 -0.18301 0.00299 -0.33238
O15 0.00256 0.00493 0.01822
O16 0.00073 -0.00097 0.00169
O17 0.00905 0.00884 -0.01814
O18 -0.00188 0.00568 0.00208
O19 0.04587 0.01472 0.02974
O20 -0.01012 0.04454 -0.02813
O21 -0.00869 0.00162 0.01152
O22 -0.00059 0.00141 -0.00227
O23 0.00090 0.00216 0.00332
O24 -0.00719 -0.00820 -0.00928
F1 -0.00066 0.00198 0.00542
F2 0.00126 0.00039 0.00024
F3 -0.00175 -0.00487 0.00419
F4 0.00281 0.00154 -0.00680
K1 0.00191 -0.00498 0.00034
K2 0.00089 0.00052 -0.00100
K3 -0.00010 0.00105 -0.00176
K4 -0.00228 -0.00134 -0.00732
K5 -0.00063 -0.00216 -0.00305
K6 0.00166 0.00490 -0.00218
K7 -0.00019 0.00173 -0.00313
K8 -0.00173 -0.00135 -0.00313
K9 -0.00258 -0.00017 0.00770
K10 0.00084 -0.00079 0.00430
K11 0.00054 0.00116 0.00573
K12 0.00353 -0.00216 0.00733
Ca1 -0.00522 -0.00853 -0.00192
Ca2 -0.00013 0.00329 -0.00589
Se1 -0.00608 0.01513 -0.00654
Se2 0.00117 -0.00450 -0.01596
Se3 0.00579 0.05954 -0.00260
Se4 0.00331 -0.01409 -0.01192
Se5 0.14581 -0.04670 0.22474
Se6 -0.00258 0.00757 0.02175
Se7 -0.01351 -0.06395 -0.00542
Se8 0.00143 -0.00125 -0.00002
Pb1 -0.00242 0.00047 -0.00888
Pb2 -0.01108 0.00469 0.02201

O14 moved by -0.00249 -0.00283 -0.01452
O1 0.00382 -0.00244 -0.00759
O2 -0.00429 0.00553 -0.01111
O3 0.00124 0.00716 -0.04875
O4 0.00240 -0.00007 -0.00126
O5 0.01016 -0.00198 -0.02457
O6 -0.00430 -0.01206 -0.00145
O7 0.00982 0.00926 0.00073
O8 -0.00846 0.00489 -0.01207
O9 0.00235 0.00106 -0.00378
O10 0.01070 -0.03981 0.02553
O11 0.00004 0.00004 -0.00214
O12 -0.02901 -0.01076 -0.02277
O13 -0.02491 -0.01933 -0.01027
O14 0.18603 -0.00371 0.33746
O15 -0.00653 -0.00354 -0.01520
O16 0.00170 -0.00342 0.00332
O17 -0.00520 -0.00986 0.00754
O18 -0.00282 0.00080 -0.00188
O19 0.01313 0.00662 0.01393
O20 -0.01167 0.04902 -0.03156
O21 -0.00685 0.00222 0.02620
O22 0.00992 -0.00902 0.01614
O23 0.00454 -0.00275 -0.00779
O24 -0.00932 -0.01370 -0.00022
F1 -0.00079 -0.00133 -0.00044
F2 0.00240 0.00222 -0.00619
F3 -0.00060 0.00228 0.00059
F4 -0.00150 -0.00174 0.00374
K1 -0.00209 0.00465 -0.00040
K2 0.00142 0.00100 0.00570
K3 -0.00067 0.00108 0.00519
K4 0.00111 0.00027 0.00549
K5 -0.00029 -0.00213 0.00375
K6 -0.00060 -0.00209 0.00201
K7 0.00072 -0.00089 0.00164
K8 -0.00071 0.00043 -0.00246
K9 0.00130 -0.00349 -0.00754
K10 -0.00075 -0.00174 -0.00789
K11 0.00018 0.00091 -0.00422
K12 -0.00306 0.00686 -0.00825
Ca1 0.00621 0.01025 0.00162
Ca2 -0.00229 -0.00355 0.00565
Se1 0.00055 0.01003 -0.00023
Se2 -0.00216 -0.00355 0.01342
Se3 0.00466 0.05702 0.01158
Se4 -0.00376 -0.01399 0.00834
Se5 -0.15469 0.02377 -0.23146
Se6 0.00408 0.01923 -0.01442
Se7 -0.00448 -0.06132 -0.00647
Se8 -0.00278 0.00632 0.00443
Pb1 -0.00233 -0.00106 0.01024
Pb2 0.01846 -0.00363 -0.02182

O15 moved by 0.01500 0.00000 0.00000
O1 0.03195 0.01316 -0.01096
O2 -0.02541 0.01489 0.00231
O3 -0.00053 0.00059 0.00199
O4 0.00417 -0.00077 0.00342
O5 0.00824 -0.00168 -0.01785
O6 -0.00340 -0.01126 -0.00117
O7 0.00914 0.01093 0.00513
O8 -0.00625 0.00420 -0.00880
O9 0.00088 -0.00009 0.00224
O10 0.01107 -0.04157 0.03117
O11 0.00172 -0.00147 -0.00433
O12 -0.02663 -0.00958 -0.01865
O13 0.00443 0.01169 -0.00031
O14 -0.00668 0.00336 -0.00168
O15 -0.19615 0.00728 0.16023
O16 0.00301 -0.00333 0.00304
O17 0.00043 -0.00219 -0.00624
O18 -0.00192 0.00356 0.00137
O19 0.02887 0.00774 0.01553
O20 -0.00607 0.04307 -0.03025
O21 -0.00226 -0.00096 0.01377
O22 0.00400 -0.00317 0.00576
O23 0.00615 -0.00006 -0.00098
O24 -0.00885 -0.01123 -0.00584
F1 -0.00066 0.00050 0.00162
F2 0.00393 0.00079 -0.00170
F3 -0.00195 0.00090 0.00309
F4 0.00077 -0.00016 -0.00238
K1 -0.00008 -0.00029 0.00065
K2 -0.00405 0.00208 -0.00111
K3 -0.00093 0.00015 0.00331
K4 -0.00032 -0.00019 0.00027
K5 -0.00011 -0.00241 0.00016
K6 0.00048 0.00142 0.00039
K7 0.00236 0.00352 -0.00261
K8 0.00062 -0.00225 -0.00269
K9 -0.00044 -0.00168 0.00145
K10 -0.00024 -0.00096 -0.00127
K11 0.00008 0.00070 0.00156
K12 0.00064 0.00248 0.00036
Ca1 0.00049 0.00046 0.00148
Ca2 -0.00551 -0.00639 -0.00549
Se1 -0.00248 0.01248 -0.00174
Se2 0.17369 -0.03968 -0.15218
Se3 0.00587 0.05700 0.00203
Se4 -0.00069 -0.01507 -0.00044
Se5 0.00094 -0.01257 0.00588
Se6 0.00175 0.01323 0.00529
Se7 -0.01450 -0.05729 0.00137
Se8 -0.00324 0.00485 0.00154
Pb1 -0.00505 0.00214 0.00092
Pb2 0.01873 0.00313 0.00137

O15 moved by -0.01500 0.00000 0.00000
O1 -0.02553 -0.01799 0.01276
O2 0.02182 -0.00951 -0.00845
O3 -0.00150 0.00135 0.00222
O4 0.00550 -0.00101 0.00694
O5 0.00966 -0.00249 -0.02015
O6 -0.00328 -0.01134 0.00017
O7 0.00889 0.01048 0.00469
O8 -0.00527 0.00324 -0.00648
O9 -0.00383 0.00072 0.00658
O10 0.01234 -0.04463 0.02890
O11 0.00072 -0.00144 -0.00172
O12 -0.02993 -0.01117 -0.02029
O13 0.00326 0.01095 0.00082
O14 -0.00675 0.00051 -0.01051
O15 0.19849 -0.00613 -0.16818
O16 -0.00055 -0.00111 0.00202
O17 0.00334 0.00107 -0.00416
O18 -0.00275 0.00289 -0.00116
O19 0.02971 0.01348 0.02784
O20 -0.01567 0.05045 -0.02948
O21 -0.01325 0.00478 0.02403
O22 0.00532 -0.00442 0.00813
O23 -0.00065 -0.00053 -0.00353
O24 -0.00769 -0.01068 -0.00362
F1 -0.00079 0.00016 0.00333
F2 -0.00029 0.00179 -0.00424
F3 -0.00039 -0.00341 0.00169
F4 0.00058 -0.00007 -0.00068
K1 -0.00010 -0.00002 -0.00066
K2 0.00656 -0.00056 0.00593
K3 0.00013 0.00197 0.00012
K4 -0.00086 -0.00087 -0.00208
K5 -0.00078 -0.00191 0.00056
K6 0.00058 0.00139 -0.00053
K7 -0.00178 -0.00270 0.00112
K8 -0.00302 0.00139 -0.00294
K9 -0.00090 -0.00199 -0.00129
K10 0.00036 -0.00154 -0.00239
K11 0.00065 0.00134 -0.00007
K12 -0.00022 0.00234 -0.00129
Ca1 0.00051 0.00128 -0.00172
Ca2 0.00304 0.00614 0.00530
Se1 -0.00305 0.01267 -0.00498
Se2 -0.18054 0.03247 0.16044
Se3 0.00458 0.05954 0.00696
Se4 0.00029 -0.01304 -0.00312
Se5 0.00572 -0.01360 0.00581
Se6 -0.00015 0.01352 0.00190
Se7 -0.00361 -0.06791 -0.01320
Se8 0.00178 0.00029 0.00285
Pb1 0.00031 -0.00273 0.00048
Pb2 -0.01102 -0.00345 -0.00466

O15 moved by 0.00389 0.01449 0.00001
O1 0.02850 -0.01444 -0.02310
O2 0.00640 -0.01012 -0.02103
O3 -0.00147 0.00084 0.00351
O4 0.00533 -0.00063 0.00695
O5 0.00847 -0.00116 -0.01781
O6 -0.00311 -0.01090 -0.00030
O7 0.00847 0.00999 0.00488
O8 -0.00527 0.00322 -0.00692
O9 -0.00294 -0.00039 0.00677
O10 0.01166 -0.03986 0.02942
O11 0.00104 -0.00150 -0.00238
O12 -0.02825 -0.00894 -0.01880
O13 0.00442 0.01205 0.00066
O14 -0.00636 0.00331 -0.00099
O15 -0.04712 -0.05126 0.03578
O16 0.00133 -0.00088 0.00130
O17 -0.00008 -0.00408 -0.00522
O18 -0.00419 0.00495 -0.00026
O19 0.02824 0.00916 0.02272
O20 -0.01167 0.04612 -0.02895
O21 -0.00462 0.00068 0.01846
O22 0.00460 -0.00381 0.00698
O23 0.00384 0.00073 -0.00227
O24 -0.00900 -0.01141 -0.00559
F1 -0.00071 0.00054 0.00233
F2 0.00197 0.00300 -0.00405
F3 -0.00052 0.00171 0.00280
F4 0.00066 0.00009 -0.00145
K1 0.00003 -0.00038 -0.00017
K2 0.00051 0.00415 0.00222
K3 -0.00063 0.00053 0.00253
K4 -0.00076 0.00001 -0.00136
K5 0.00000 -0.00295 0.00107
K6 0.00058 0.00138 -0.00048
K7 0.00106 -0.00218 -0.00040
K8 0.00012 0.00436 -0.00376
K9 -0.00054 -0.00181 -0.00039
K10 0.00000 -0.00212 -0.00148
K11 0.00020 0.00142 0.00087
K12 0.00023 0.00111 -0.00046
Ca1 0.00015 0.00065 -0.00049
Ca2 -0.00242 -0.00621 -0.00068
Se1 -0.00326 0.01249 -0.00452
Se2 0.00764 0.06215 0.00474
Se3 0.00563 0.05504 0.00377
Se4 0.00035 -0.01291 -0.00317
Se5 0.00168 -0.01291 0.00335
Se6 0.00169 0.01388 0.00341
Se7 -0.00884 -0.05815 -0.00442
Se8 0.00061 0.00244 0.00397
Pb1 -0.00110 -0.00298 -0.00171
Pb2 0.00751 0.00600 -0.00587

O15 moved by -0.00389 -0.01449 -0.00001
O1 -0.02178 0.01006 0.02447
O2 -0.01021 0.01592 0.01512
O3 -0.00055 0.00110 0.00068
O4 0.00432 -0.00115 0.00337
O5 0.00941 -0.00301 -0.02018
O6 -0.00357 -0.01170 -0.00071
O7 0.00956 0.01141 0.00492
O8 -0.00627 0.00423 -0.00839
O9 0.00002 0.00099 0.00199
O10 0.01174 -0.04634 0.03069
O11 0.00142 -0.00141 -0.00370
O12 -0.02827 -0.01179 -0.02013
O13 0.00326 0.01059 -0.00016
O14 -0.00708 0.00055 -0.01124
O15 0.04196 0.05202 -0.03111
O16 0.00116 -0.00358 0.00377
O17 0.00388 0.00299 -0.00525
O18 -0.00053 0.00154 0.00049
O19 0.03035 0.01208 0.02073
O20 -0.01010 0.04743 -0.03070
O21 -0.01098 0.00314 0.01938
O22 0.00471 -0.00377 0.00687
O23 0.00164 -0.00136 -0.00218
O24 -0.00753 -0.01049 -0.00390
F1 -0.00073 0.00012 0.00259
F2 0.00170 -0.00038 -0.00188
F3 -0.00186 -0.00422 0.00198
F4 0.00070 -0.00031 -0.00164
K1 -0.00021 0.00007 0.00018
K2 0.00179 -0.00260 0.00246
K3 -0.00017 0.00157 0.00094
K4 -0.00041 -0.00106 -0.00041
K5 -0.00090 -0.00138 -0.00034
K6 0.00048 0.00144 0.00035
K7 -0.00050 0.00281 -0.00110
K8 -0.00238 -0.00474 -0.00212
K9 -0.00079 -0.00186 0.00057
K10 0.00013 -0.00039 -0.00216
K11 0.00054 0.00062 0.00063
K12 0.00018 0.00370 -0.00046
Ca1 0.00085 0.00108 0.00029
Ca2 -0.00002 0.00583 0.00037
Se1 -0.00226 0.01267 -0.00216
Se2 -0.00714 -0.07043 -0.00899
Se3 0.00484 0.06152 0.00516
Se4 -0.00075 -0.01520 -0.00034
Se5 0.00499 -0.01327 0.00838
Se6 -0.00010 0.01287 0.00386
Se7 -0.00923 -0.06700 -0.00751
Se8 -0.00197 0.00273 0.00038
Pb1 -0.00369 0.00244 0.00311
Pb2 0.00040 -0.00616 0.00304

O15 moved by 0.00249 0.00283 0.01452
O1 -0.00459 -0.02606 -0.02363
O2 -0.00856 -0.01093 0.03637
O3 -0.00330 0.00137 0.00940
O4 0.00714 -0.00151 0.01052
O5 0.00863 -0.00090 -0.01787
O6 -0.00310 -0.01128 0.00195
O7 0.00999 0.01145 0.00761
O8 -0.00365 0.00203 -0.00282
O9 -0.00521 0.00189 0.00989
O10 0.01098 -0.04206 0.02702
O11 -0.00069 -0.00141 0.00129
O12 -0.02881 -0.00996 -0.01907
O13 0.00557 0.01379 0.00330
O14 -0.00448 0.00485 0.01115
O15 0.13110 -0.01744 -0.25082
O16 -0.00060 -0.00100 -0.00110
O17 -0.00114 -0.00491 0.00027
O18 -0.00267 0.00195 -0.00403
O19 0.02552 0.01269 0.02701
O20 -0.01396 0.05291 -0.03653
O21 -0.00119 0.00271 0.02182
O22 0.00648 -0.00601 0.01131
O23 0.00452 -0.00045 -0.00956
O24 -0.00935 -0.01194 -0.00335
F1 -0.00116 -0.00034 0.00665
F2 0.00211 0.00039 -0.00555
F3 -0.00035 0.00151 -0.00220
F4 0.00037 0.00022 0.00062
K1 0.00019 -0.00043 -0.00275
K2 0.00058 0.00061 0.00680
K3 0.00147 0.00291 -0.00067
K4 -0.00107 -0.00212 -0.00585
K5 -0.00240 0.00088 -0.00236
K6 0.00075 0.00175 -0.00273
K7 0.00001 -0.00046 0.00516
K8 -0.00090 0.00029 0.00135
K9 -0.00030 -0.00209 -0.00318
K10 -0.00049 -0.00243 -0.00187
K11 0.00000 0.00224 -0.00090
K12 0.00081 0.00048 -0.00092
Ca1 -0.00025 0.00152 -0.00638
Ca2 0.00100 0.00285 0.01062
Se1 -0.00326 0.01288 -0.00950
Se2 -0.11893 0.04578 0.21717
Se3 0.00511 0.05507 0.00578
Se4 -0.00044 -0.01351 -0.00849
Se5 -0.00122 -0.01335 -0.00559
Se6 0.00307 0.01550 -0.00407
Se7 -0.00483 -0.06745 0.00109
Se8 -0.00148 0.00305 0.01138
Pb1 0.00030 -0.00421 -0.00030
Pb2 0.00271 -0.00134 -0.01341

O15 moved by -0.00249 -0.00283 -0.01452
O1 0.01210 0.02140 0.02437
O2 0.00422 0.01612 -0.04104
O3 0.00129 0.00056 -0.00526
O4 0.00251 -0.00027 -0.00021
O5 0.00929 -0.00327 -0.02017
O6 -0.00358 -0.01133 -0.00296
O7 0.00805 0.00996 0.00217
O8 -0.00789 0.00543 -0.01249
O9 0.00226 -0.00126 -0.00114
O10 0.01242 -0.04414 0.03303
O11 0.00316 -0.00150 -0.00737
O12 -0.02777 -0.01081 -0.01991
O13 0.00209 0.00883 -0.00281
O14 -0.00893 -0.00104 -0.02356
O15 -0.12399 0.01896 0.24319
O16 0.00308 -0.00345 0.00621
O17 0.00497 0.00386 -0.01076
O18 -0.00200 0.00452 0.00427
O19 0.03316 0.00851 0.01630
O20 -0.00783 0.04058 -0.02303
O21 -0.01458 0.00114 0.01604
O22 0.00283 -0.00156 0.00255
O23 0.00088 -0.00016 0.00510
O24 -0.00716 -0.00994 -0.00611
F1 -0.00028 0.00099 -0.00171
F2 0.00156 0.00226 -0.00042
F3 -0.00199 -0.00410 0.00705
F4 0.00098 -0.00045 -0.00369
K1 -0.00038 0.00013 0.00276
K2 0.00187 0.00091 -0.00199
K3 -0.00225 -0.00079 0.00416
K4 -0.00011 0.00104 0.00406
K5 0.00148 -0.00518 0.00310
K6 0.00031 0.00107 0.00262
K7 0.00054 0.00125 -0.00668
K8 -0.00152 -0.00117 -0.00702
K9 -0.00104 -0.00157 0.00335
K10 0.00062 -0.00005 -0.00180
K11 0.00074 -0.00021 0.00239
K12 -0.00041 0.00436 -0.00003
Ca1 0.00126 0.00022 0.00617
Ca2 -0.00346 -0.00321 -0.01095
Se1 -0.00226 0.01227 0.00284
Se2 0.10735 -0.05321 -0.20927
Se3 0.00534 0.06152 0.00327
Se4 0.00003 -0.01461 0.00502
Se5 0.00793 -0.01283 0.01739
Se6 -0.00153 0.01122 0.01133
Se7 -0.01314 -0.05771 -0.01322
Se8 0.00011 0.00204 -0.00707
Pb1 -0.00505 0.00361 0.00174
Pb2 0.00473 0.00104 0.01022

O16 moved by 0.01500 0.00000 0.00000
O1 0.00477 -0.00289 0.00065
O2 -0.00121 0.00186 -0.00275
O3 -0.00138 0.00106 0.00279
O4 0.00562 -0.00070 0.00750
O5 0.00853 -0.00184 -0.01805
O6 -0.00314 -0.01094 0.00037
O7 0.00891 0.01065 0.00550
O8 -0.00524 0.00314 -0.00640
O9 -0.00218 -0.00049 0.00592
O10 0.01329 -0.04260 0.03029
O11 0.00081 -0.00117 -0.00150
O12 -0.02892 -0.01019 -0.01857
O13 0.00397 0.01144 0.00031
O14 -0.00564 0.00029 -0.00647
O15 -0.00025 0.00028 -0.00067
O16 -0.17511 0.10549 -0.16059
O17 0.00649 -0.00175 -0.00884
O18 0.02459 0.00690 0.02503
O19 0.02978 0.00954 0.02123
O20 -0.01256 0.05079 -0.03166
O21 -0.00792 0.00295 0.01850
O22 0.00574 -0.00371 0.00800
O23 -0.02105 0.01460 -0.00744
O24 -0.00271 -0.00728 -0.00052
F1 -0.00082 0.00034 0.00325
F2 0.00138 0.00186 -0.00254
F3 0.00373 -0.00406 0.00043
F4 -0.00095 -0.00042 0.00035
K1 -0.00022 -0.00007 -0.00119
K2 0.00168 0.00118 0.00230
K3 -0.00038 0.00101 0.00113
K4 -0.00064 -0.00044 -0.00155
K5 -0.00043 -0.00224 -0.00010
K6 0.00056 0.00133 -0.00083
K7 0.00154 0.00237 0.00252
K8 -0.00462 -0.00041 -0.00051
K9 -0.00044 -0.00150 -0.00059
K10 -0.00004 -0.00241 0.00033
K11 0.00279 -0.00014 -0.00117
K12 0.00622 -0.00418 0.00564
Ca1 0.00083 0.00123 -0.00175
Ca2 -0.00448 -0.00670 0.00048
Se1 -0.00313 0.01241 -0.00567
Se2 -0.00307 -0.00231 -0.00070
Se3 0.00571 0.05831 0.00346
Se4 0.00001 -0.01376 -0.00369
Se5 0.00359 -0.01357 0.00492
Se6 -0.00437 0.00879 0.00408
Se7 -0.00820 -0.06525 -0.00507
Se8 0.15855 -0.10994 0.13499
Pb1 -0.00184 0.00016 -0.00353
Pb2 0.00187 0.00297 0.00242

O16 moved by -0.01500 0.00000 0.00000
O1 0.00248 -0.00166 0.00039
O2 -0.00259 0.00367 -0.00313
O3 -0.00065 0.00088 0.00142
O4 0.00405 -0.00108 0.00283
O5 0.00936 -0.00233 -0.01996
O6 -0.00354 -0.01167 -0.00137
O7 0.00913 0.01076 0.00431
O8 -0.00629 0.00431 -0.00889
O9 -0.00078 0.00112 0.00286
O10 0.01014 -0.04362 0.02981
O11 0.00165 -0.00174 -0.00455
O12 -0.02764 -0.01057 -0.02038
O13 0.00371 0.01120 0.00020
O14 -0.00780 0.00359 -0.00575
O15 -0.00382 0.00107 0.00359
O16 0.17490 -0.10543 0.15770
O17 -0.00269 0.00061 -0.00162
O18 -0.02868 -0.00060 -0.02391
O19 0.02881 0.01173 0.02223
O20 -0.00924 0.04273 -0.02802
O21 -0.00770 0.00091 0.01938
O22 0.00355 -0.00387 0.00587
O23 0.02638 -0.01498 0.00277
O24 -0.01387 -0.01464 -0.00900
F1 -0.00063 0.00032 0.00169
F2 0.00228 0.00075 -0.00341
F3 -0.00611 0.00157 0.00436
F4 0.00231 0.00018 -0.00340
K1 0.00003 -0.00024 0.00119
K2 0.00062 0.00034 0.00241
K3 -0.00040 0.00111 0.00232
K4 -0.00054 -0.00063 -0.00025
K5 -0.00049 -0.00206 0.00082
K6 0.00050 0.00149 0.00070
K7 -0.00104 -0.00151 -0.00400
K8 0.00174 -0.00060 -0.00495
K9 -0.00090 -0.00217 0.00075
K10 0.00030 -0.00004 -0.00403
K11 -0.00209 0.00220 0.00267
K12 -0.00593 0.00932 -0.00682
Ca1 0.00018 0.00051 0.00152
Ca2 0.00207 0.00636 -0.00072
Se1 -0.00239 0.01274 -0.00103
Se2 0.00211 -0.00572 -0.00178
Se3 0.00471 0.05828 0.00551
Se4 -0.00041 -0.01436 0.00016
Se5 0.00309 -0.01261 0.00679
Se6 0.00600 0.01797 0.00316
Se7 -0.00985 -0.05997 -0.00692
Se8 -0.15723 0.11022 -0.12326
Pb1 -0.00287 -0.00072 0.00499
Pb2 0.00605 -0.00317 -0.00521

O16 moved by 0.00389 0.01449 0.00001
O1 0.00306 -0.00057 0.00024
O2 -0.00259 0.00401 -0.00351
O3 -0.00054 0.00115 0.00142
O4 0.00440 -0.00113 0.00319
O5 0.00858 -0.00243 -0.01958
O6 -0.00361 -0.01194 -0.00111
O7 0.00904 0.01076 0.00436
O8 -0.00628 0.00438 -0.00889
O9 -0.00092 0.00058 0.00303
O10 0.01207 -0.04420 0.03113
O11 0.00161 -0.00146 -0.00366
O12 -0.02792 -0.01090 -0.02012
O13 0.00430 0.01234 -0.00076
O14 -0.00737 0.00409 -0.00533
O15 -0.00263 0.00222 0.00200
O16 0.05674 -0.11823 0.10226
O17 0.00054 -0.00178 -0.00292
O18 0.01141 -0.02995 0.01799
O19 0.02903 0.01418 0.02285
O20 -0.00973 0.05392 -0.02906
O21 -0.00732 0.00406 0.01912
O22 0.00465 -0.00446 0.00663
O23 0.00827 -0.01256 -0.01590
O24 -0.00888 -0.01393 -0.00508
F1 -0.00059 0.00023 0.00177
F2 0.00224 0.00113 -0.00226
F3 -0.00349 0.00038 0.00422
F4 0.00116 -0.00037 -0.00534
K1 0.00010 0.00011 0.00099
K2 0.00053 -0.00056 0.00297
K3 -0.00042 0.00103 0.00209
K4 -0.00054 -0.00065 -0.00027
K5 -0.00047 -0.00213 0.00053
K6 0.00048 0.00144 0.00047
K7 0.00184 -0.00164 -0.00552
K8 0.00066 0.00343 -0.00463
K9 -0.00085 -0.00287 0.00077
K10 -0.00347 -0.00196 0.00019
K11 0.00060 0.00567 0.00401
K12 -0.00498 0.01011 -0.00675
Ca1 -0.00005 0.00131 0.00223
Ca2 -0.00195 -0.00161 -0.00298
Se1 -0.00210 0.01278 -0.00200
Se2 0.00124 -0.00594 0.00003
Se3 0.00399 0.05980 0.00449
Se4 -0.00031 -0.01447 0.00001
Se5 0.00261 -0.01397 0.00671
Se6 0.00155 0.01479 0.00286
Se7 -0.00993 -0.06902 -0.00595
Se8 -0.06940 0.14860 -0.09542
Pb1 -0.00084 0.00113 0.00447
Pb2 0.00647 -0.00491 -0.00597

O16 moved by -0.00389 -0.01449 -0.00001
O1 0.00419 -0.00398 0.00081
O2 -0.00121 0.00152 -0.00238
O3 -0.00148 0.00079 0.00277
O4 0.00526 -0.00066 0.00713
O5 0.00932 -0.00175 -0.01844
O6 -0.00307 -0.01067 0.00010
O7 0.00900 0.01065 0.00543
O8 -0.00525 0.00308 -0.00641
O9 -0.00203 0.00006 0.00573
O10 0.01132 -0.04203 0.02893
O11 0.00084 -0.00145 -0.00241
O12 -0.02864 -0.00985 -0.01885
O13 0.00338 0.01030 0.00126
O14 -0.00608 -0.00020 -0.00690
O15 -0.00142 -0.00084 0.00094
O16 -0.05594 0.11259 -0.09858
O17 0.00322 0.00069 -0.00750
O18 -0.01600 0.03655 -0.01778
O19 0.02952 0.00710 0.02059
O20 -0.01202 0.03968 -0.03059
O21 -0.00829 -0.00020 0.01875
O22 0.00467 -0.00313 0.00725
O23 -0.00277 0.01209 0.01125
O24 -0.00764 -0.00799 -0.00438
F1 -0.00085 0.00042 0.00317
F2 0.00143 0.00147 -0.00369
F3 0.00112 -0.00293 0.00059
F4 0.00019 0.00014 0.00224
K1 -0.00028 -0.00041 -0.00098
K2 0.00177 0.00206 0.00173
K3 -0.00036 0.00109 0.00136
K4 -0.00064 -0.00043 -0.00153
K5 -0.00045 -0.00217 0.00019
K6 0.00058 0.00138 -0.00059
K7 -0.00129 0.00252 0.00401
K8 -0.00319 -0.00435 -0.00098
K9 -0.00048 -0.00081 -0.00060
K10 0.00365 -0.00047 -0.00388
K11 0.00014 -0.00364 -0.00264
K12 0.00512 -0.00507 0.00555
Ca1 0.00104 0.00044 -0.00244
Ca2 -0.00049 0.00140 0.00271
Se1 -0.00342 0.01238 -0.00468
Se2 -0.00221 -0.00209 -0.00251
Se3 0.00644 0.05677 0.00452
Se4 -0.00009 -0.01365 -0.00352
Se5 0.00406 -0.01221 0.00502
Se6 0.00004 0.01196 0.00434
Se7 -0.00810 -0.05626 -0.00600
Se8 0.06982 -0.14294 0.10171
Pb1 -0.00388 -0.00170 -0.00299
Pb2 0.00144 0.00471 0.00318

O16 moved by 0.00249 0.00283 0.01452
O1 0.00447 -0.00254 -0.00055
O2 -0.00178 0.00230 -0.00260
O3 -0.00220 0.00113 0.00422
O4 0.00685 -0.00031 0.01280
O5 0.00894 -0.00173 -0.01601
O6 -0.00274 -0.01023 0.00213
O7 0.00881 0.01060 0.00663
O8 -0.00421 0.00194 -0.00406
O9 -0.00310 -0.00140 0.00884
O10 0.01240 -0.04251 0.03137
O11 0.00022 -0.00049 0.00227
O12 -0.02888 -0.00962 -0.01723
O13 0.00344 0.01063 0.00143
O14 -0.00567 0.00022 -0.00659
O15 -0.00144 -0.00043 -0.00217
O16 -0.16709 0.13500 -0.27812
O17 0.00063 0.00296 -0.00900
O18 0.02760 0.00490 0.01363
O19 0.02938 0.00962 0.01976
O20 -0.01219 0.05200 -0.03488
O21 -0.00648 0.00362 0.01542
O22 0.00490 -0.00383 0.00959
O23 0.00673 -0.02079 0.03697
O24 -0.00288 -0.00823 -0.00193
F1 -0.00109 0.00035 0.00469
F2 0.00195 0.00239 -0.00238
F3 0.00059 -0.00079 -0.00222
F4 -0.00026 -0.00249 0.00356
K1 -0.00043 0.00018 -0.00251
K2 0.00182 0.00273 0.00215
K3 -0.00045 0.00078 0.00023
K4 -0.00070 -0.00018 -0.00265
K5 -0.00035 -0.00254 -0.00126
K6 0.00063 0.00114 -0.00236
K7 0.00129 -0.00209 0.00097
K8 -0.00414 0.00002 0.00370
K9 -0.00060 -0.00134 -0.00122
K10 0.00272 0.00082 0.00108
K11 -0.00001 0.00193 0.00409
K12 0.00563 -0.00420 0.00843
Ca1 0.00138 0.00211 -0.00570
Ca2 -0.00335 -0.00767 0.00237
Se1 -0.00389 0.01197 -0.01082
Se2 -0.00205 -0.00257 0.00047
Se3 0.00693 0.05841 0.00135
Se4 0.00044 -0.01315 -0.00739
Se5 0.00459 -0.01323 0.00374
Se6 -0.00256 0.00975 0.00259
Se7 -0.00995 -0.06585 0.00016
Se8 0.12809 -0.10663 0.21241
Pb1 -0.00545 -0.00166 -0.01159
Pb2 0.00355 -0.00102 0.00623

O16 moved by -0.00249 -0.00283 -0.01452
O1 0.00279 -0.00200 0.00157
O2 -0.00204 0.00324 -0.00332
O3 0.00017 0.00081 -0.00001
O4 0.00281 -0.00147 -0.00247
O5 0.00897 -0.00244 -0.02200
O6 -0.00393 -0.01237 -0.00315
O7 0.00923 0.01081 0.00317
O8 -0.00732 0.00551 -0.01123
O9 0.00015 0.00203 -0.00005
O10 0.01101 -0.04369 0.02868
O11 0.00222 -0.00243 -0.00835
O12 -0.02770 -0.01112 -0.02172
O13 0.00424 0.01201 -0.00091
O14 -0.00775 0.00366 -0.00559
O15 -0.00260 0.00180 0.00506
O16 0.15937 -0.12882 0.27215
O17 0.00314 -0.00408 -0.00136
O18 -0.03152 0.00131 -0.01311
O19 0.02922 0.01166 0.02373
O20 -0.00961 0.04152 -0.02479
O21 -0.00916 0.00022 0.02251
O22 0.00444 -0.00378 0.00430
O23 -0.00112 0.01934 -0.04023
O24 -0.01370 -0.01368 -0.00755
F1 -0.00036 0.00030 0.00025
F2 0.00171 0.00023 -0.00359
F3 -0.00291 -0.00177 0.00701
F4 0.00161 0.00230 -0.00666
K1 0.00025 -0.00049 0.00251
K2 0.00049 -0.00120 0.00258
K3 -0.00034 0.00134 0.00323
K4 -0.00048 -0.00089 0.00085
K5 -0.00056 -0.00176 0.00199
K6 0.00043 0.00167 0.00223
K7 -0.00076 0.00297 -0.00240
K8 0.00170 -0.00093 -0.00933
K9 -0.00073 -0.00233 0.00137
K10 -0.00257 -0.00332 -0.00478
K11 0.00080 -0.00023 -0.00328
K12 -0.00543 0.00937 -0.00951
Ca1 -0.00040 -0.00038 0.00548
Ca2 0.00093 0.00736 -0.00257
Se1 -0.00164 0.01319 0.00414
Se2 0.00109 -0.00547 -0.00289
Se3 0.00353 0.05814 0.00767
Se4 -0.00083 -0.01496 0.00386
Se5 0.00207 -0.01294 0.00794
Se6 0.00417 0.01704 0.00457
Se7 -0.00805 -0.05938 -0.01221
Se8 -0.12002 0.10218 -0.19769
Pb1 0.00066 0.00105 0.01299
Pb2 0.00435 0.00084 -0.00907

O17 moved by 0.01500 0.00000 0.00000
O1 0.00343 -0.00267 -0.00180
O2 -0.00260 0.00354 -0.00466
O3 -0.00244 0.00061 0.00342
O4 0.00362 -0.00109 0.00147
O5 0.00933 -0.00236 -0.02065
O6 -0.00348 -0.01098 -0.00178
O7 0.00904 0.01077 0.00393
O8 -0.00657 0.00466 -0.00917
O9 -0.00063 0.00064 0.00243
O10 0.01139 -0.04217 0.02888
O11 0.00570 -0.00222 -0.00688
O12 -0.02836 -0.01062 -0.02066
O13 0.00425 0.01431 0.00097
O14 -0.00670 0.00321 0.00102
O15 -0.00348 -0.00097 -0.00115
O16 0.00580 -0.00482 0.00099
O17 -0.16237 -0.01502 0.14128
O18 -0.00320 0.00118 -0.00145
O19 0.02863 0.00752 0.02470
O20 -0.00946 0.04614 -0.02960
O21 -0.00480 0.00270 0.01868
O22 -0.02391 0.00778 0.01263
O23 0.00503 -0.00244 -0.00607
O24 0.01855 0.01342 -0.01867
F1 -0.00064 0.00076 0.00105
F2 0.00201 0.00142 -0.00399
F3 -0.00092 0.00576 0.00187
F4 0.00133 -0.00005 -0.00024
K1 -0.00079 -0.00167 0.00213
K2 0.00103 0.00065 0.00315
K3 -0.00047 0.00089 0.00295
K4 -0.00060 -0.00061 -0.00005
K5 -0.00042 -0.00233 0.00157
K6 0.00072 0.00200 0.00234
K7 0.00051 0.00027 -0.00013
K8 0.00079 -0.00031 -0.00471
K9 -0.00170 0.00007 -0.00040
K10 0.00225 -0.00065 -0.00419
K11 -0.00301 0.00267 -0.00213
K12 -0.00148 -0.00078 -0.00353
Ca1 0.00176 -0.00244 0.00156
Ca2 -0.00178 -0.00069 0.00192
Se1 -0.00242 0.01248 0.00035
Se2 0.00018 -0.00395 0.00177
Se3 0.00489 0.05798 0.00634
Se4 -0.00029 -0.01429 0.00056
Se5 0.00226 -0.01450 0.00080
Se6 0.15328 -0.00483 -0.12836
Se7 -0.01381 -0.06144 -0.00554
Se8 -0.00223 0.00663 0.00666
Pb1 -0.00200 0.00004 0.00472
Pb2 0.01480 -0.00424 -0.00427

O17 moved by -0.01500 0.00000 0.00000
O1 0.00383 -0.00188 0.00282
O2 -0.00121 0.00199 -0.00124
O3 0.00041 0.00133 0.00079
O4 0.00605 -0.00069 0.00888
O5 0.00857 -0.00181 -0.01736
O6 -0.00318 -0.01162 0.00078
O7 0.00900 0.01064 0.00587
O8 -0.00496 0.00278 -0.00611
O9 -0.00233 -0.00002 0.00636
O10 0.01201 -0.04404 0.03118
O11 -0.00325 -0.00070 0.00081
O12 -0.02821 -0.01013 -0.01828
O13 0.00343 0.00832 -0.00045
O14 -0.00672 0.00069 -0.01320
O15 -0.00057 0.00235 0.00403
O16 -0.00338 0.00042 0.00413
O17 0.16199 0.01251 -0.14276
O18 -0.00146 0.00531 0.00166
O19 0.02996 0.01374 0.01875
O20 -0.01232 0.04741 -0.03007
O21 -0.01084 0.00111 0.01924
O22 0.03296 -0.01525 0.00147
O23 0.00039 0.00186 0.00163
O24 -0.03441 -0.03479 0.00848
F1 -0.00081 -0.00012 0.00391
F2 0.00166 0.00120 -0.00197
F3 -0.00145 -0.00828 0.00291
F4 0.00004 -0.00016 -0.00284
K1 0.00062 0.00136 -0.00212
K2 0.00128 0.00088 0.00156
K3 -0.00032 0.00123 0.00051
K4 -0.00058 -0.00046 -0.00175
K5 -0.00050 -0.00198 -0.00085
K6 0.00035 0.00081 -0.00248
K7 0.00004 0.00055 -0.00136
K8 -0.00311 -0.00054 -0.00079
K9 0.00037 -0.00375 0.00055
K10 -0.00215 -0.00184 0.00054
K11 0.00339 -0.00059 0.00346
K12 0.00190 0.00559 0.00259
Ca1 -0.00080 0.00422 -0.00181
Ca2 -0.00067 0.00037 -0.00214
Se1 -0.00311 0.01267 -0.00705
Se2 -0.00115 -0.00407 -0.00421
Se3 0.00556 0.05858 0.00265
Se4 -0.00011 -0.01383 -0.00410
Se5 0.00439 -0.01166 0.01087
Se6 -0.14752 0.03202 0.12723
Se7 -0.00419 -0.06379 -0.00648
Se8 0.00084 -0.00156 -0.00233
Pb1 -0.00275 -0.00062 -0.00332
Pb2 -0.00700 0.00422 0.00144

O17 moved by 0.00389 0.01449 0.00001
O1 0.00346 -0.00349 -0.00426
O2 -0.00285 0.00344 -0.00505
O3 -0.00161 0.00107 0.00424
O4 0.00433 -0.00107 0.00355
O5 0.00920 -0.00226 -0.01989
O6 -0.00438 -0.01222 -0.00182
O7 0.00898 0.01081 0.00420
O8 -0.00640 0.00473 -0.00865
O9 -0.00094 0.00016 0.00320
O10 0.01148 -0.04187 0.02925
O11 0.00145 -0.00285 -0.00361
O12 -0.02854 -0.01049 -0.02013
O13 0.00582 0.01618 0.00074
O14 -0.00434 0.00595 0.00381
O15 -0.00397 -0.00284 -0.00269
O16 0.00127 -0.00382 0.00599
O17 -0.05325 -0.10582 0.05716
O18 -0.00369 0.00333 0.00325
O19 0.02294 0.01108 0.02197
O20 -0.01003 0.04829 -0.03058
O21 -0.00515 0.00107 0.02083
O22 0.00676 -0.00805 -0.01627
O23 0.00293 -0.00145 -0.00150
O24 0.03174 -0.00629 -0.03494
F1 -0.00057 0.00103 0.00073
F2 0.00209 0.00182 -0.00382
F3 -0.00014 0.01214 0.00104
F4 0.00044 0.00172 -0.00209
K1 -0.00056 -0.00169 0.00197
K2 0.00115 0.00121 0.00303
K3 -0.00046 0.00075 0.00283
K4 -0.00063 -0.00065 -0.00033
K5 -0.00044 -0.00245 0.00137
K6 0.00026 0.00245 0.00107
K7 0.00109 -0.00106 0.00007
K8 -0.00204 0.00072 -0.00596
K9 -0.00045 -0.00233 -0.00087
K10 0.00063 -0.00683 -0.00358
K11 0.00094 0.00485 0.00051
K12 -0.00002 -0.00302 -0.00314
Ca1 0.00189 -0.00362 0.00320
Ca2 -0.00347 -0.00454 0.00246
Se1 -0.00209 0.01381 -0.00163
Se2 0.00060 -0.00223 0.00295
Se3 0.00537 0.05807 0.00545
Se4 -0.00006 -0.01430 -0.00047
Se5 -0.00172 -0.01502 -0.00197
Se6 0.00807 0.06874 0.01005
Se7 -0.00750 -0.05999 -0.00315
Se8 0.00059 0.00737 -0.00218
Pb1 -0.00254 -0.00002 0.00168
Pb2 0.01430 0.03947 -0.01801

O17 moved by -0.00389 -0.01449 -0.00001
O1 0.00381 -0.00103 0.00538
O2 -0.00094 0.00207 -0.00080
O3 -0.00038 0.00089 -0.00007
O4 0.00536 -0.00071 0.00688
O5 0.00869 -0.00190 -0.01808
O6 -0.00228 -0.01038 0.00085
O7 0.00906 0.01060 0.00562
O8 -0.00511 0.00269 -0.00660
O9 -0.00203 0.00047 0.00563
O10 0.01193 -0.04437 0.03085
O11 0.00092 -0.00005 -0.00235
O12 -0.02802 -0.01026 -0.01880
O13 0.00182 0.00639 -0.00027
O14 -0.00914 -0.00222 -0.01623
O15 -0.00006 0.00425 0.00565
O16 0.00118 -0.00061 -0.00097
O17 0.05716 0.10782 -0.06943
O18 -0.00100 0.00314 -0.00304
O19 0.03572 0.01021 0.02146
O20 -0.01180 0.04529 -0.02910
O21 -0.01052 0.00281 0.01701
O22 0.00272 0.00008 0.03021
O23 0.00249 0.00088 -0.00295
O24 -0.04734 -0.01558 0.02484
F1 -0.00088 -0.00040 0.00426
F2 0.00157 0.00079 -0.00212
F3 -0.00221 -0.01485 0.00376
F4 0.00092 -0.00198 -0.00101
K1 0.00039 0.00142 -0.00200
K2 0.00116 0.00032 0.00165
K3 -0.00032 0.00138 0.00059
K4 -0.00055 -0.00042 -0.00150
K5 -0.00048 -0.00185 -0.00068
K6 0.00080 0.00034 -0.00127
K7 -0.00056 0.00191 -0.00158
K8 -0.00035 -0.00159 0.00043
K9 -0.00087 -0.00138 0.00104
K10 -0.00052 0.00456 -0.00004
K11 -0.00018 -0.00281 0.00103
K12 0.00043 0.00790 0.00226
Ca1 -0.00094 0.00549 -0.00350
Ca2 0.00107 0.00428 -0.00277
Se1 -0.00345 0.01133 -0.00518
Se2 -0.00159 -0.00583 -0.00548
Se3 0.00507 0.05851 0.00350
Se4 -0.00034 -0.01381 -0.00312
Se5 0.00846 -0.01119 0.01383
Se6 -0.00722 -0.04172 -0.00212
Se7 -0.01050 -0.06533 -0.00883
Se8 -0.00197 -0.00234 0.00662
Pb1 -0.00221 -0.00057 -0.00034
Pb2 -0.00694 -0.04267 0.01687

O17 moved by 0.00249 0.00283 0.01452
O1 0.00342 -0.00189 0.00337
O2 -0.00071 0.00122 0.00094
O3 -0.00047 0.00204 0.00112
O4 0.00702 -0.00052 0.01210
O5 0.00809 -0.00154 -0.01543
O6 -0.00194 -0.01098 0.00232
O7 0.00905 0.01079 0.00674
O8 -0.00398 0.00175 -0.00458
O9 -0.00317 -0.00038 0.00833
O10 0.01238 -0.04476 0.03325
O11 -0.00335 -0.00027 0.00252
O12 -0.02775 -0.00978 -0.01697
O13 0.00318 0.00879 -0.00088
O14 -0.00829 0.00508 -0.01624
O15 -0.00360 0.00005 0.00598
O16 -0.00173 0.00041 -0.00084
O17 0.10546 0.00288 -0.22151
O18 -0.00524 0.00554 0.00393
O19 0.03321 0.00938 0.01833
O20 -0.01190 0.04733 -0.03074
O21 -0.00885 0.00301 0.01309
O22 0.00638 -0.02035 0.04161
O23 0.00093 0.00217 0.00279
O24 -0.01244 -0.03148 -0.02850
F1 -0.00118 -0.00115 0.00636
F2 0.00148 0.00114 -0.00096
F3 -0.00111 -0.00741 0.00317
F4 0.00160 -0.00208 -0.00346
K1 0.00124 0.00172 -0.00172
K2 0.00106 0.00107 0.00064
K3 -0.00030 0.00130 -0.00074
K4 -0.00059 -0.00033 -0.00282
K5 -0.00044 -0.00182 -0.00207
K6 0.00078 -0.00025 -0.00448
K7 -0.00020 0.00037 -0.00187
K8 -0.00328 -0.00132 -0.00141
K9 0.00016 -0.00402 0.00129
K10 0.00018 -0.00157 0.00419
K11 0.00240 0.00045 0.00682
K12 0.00029 0.00469 0.00413
Ca1 -0.00380 0.00976 -0.00501
Ca2 -0.00022 -0.00068 -0.00397
Se1 -0.00417 0.01177 -0.01036
Se2 0.00041 -0.00383 -0.00745
Se3 0.00540 0.05912 -0.00023
Se4 -0.00007 -0.01374 -0.00653
Se5 0.00541 -0.01443 0.00961
Se6 -0.09536 0.04238 0.19073
Se7 -0.01082 -0.06315 -0.00319
Se8 0.00536 -0.00122 0.00116
Pb1 -0.00279 -0.00067 -0.00683
Pb2 0.00284 0.00539 0.01429

O17 moved by -0.00249 -0.00283 -0.01452
O1 0.00383 -0.00267 -0.00238
O2 -0.00311 0.00430 -0.00684
O3 -0.00157 -0.00010 0.00310
O4 0.00265 -0.00127 -0.00174
O5 0.00981 -0.00263 -0.02258
O6 -0.00474 -0.01163 -0.00332
O7 0.00898 0.01061 0.00307
O8 -0.00755 0.00570 -0.01070
O9 0.00021 0.00100 0.00046
O10 0.01102 -0.04145 0.02682
O11 0.00580 -0.00264 -0.00856
O12 -0.02882 -0.01098 -0.02198
O13 0.00451 0.01386 0.00141
O14 -0.00511 -0.00120 0.00403
O15 -0.00049 0.00125 -0.00306
O16 0.00418 -0.00483 0.00585
O17 -0.11063 -0.00578 0.22110
O18 0.00052 0.00097 -0.00367
O19 0.02534 0.01190 0.02511
O20 -0.00990 0.04625 -0.02897
O21 -0.00674 0.00086 0.02477
O22 0.00327 0.01321 -0.02902
O23 0.00450 -0.00275 -0.00724
O24 -0.00426 0.00973 0.01940
F1 -0.00026 0.00182 -0.00142
F2 0.00218 0.00148 -0.00500
F3 -0.00124 0.00492 0.00161
F4 -0.00026 0.00184 0.00041
K1 -0.00144 -0.00204 0.00170
K2 0.00125 0.00046 0.00407
K3 -0.00048 0.00082 0.00419
K4 -0.00059 -0.00074 0.00101
K5 -0.00048 -0.00248 0.00279
K6 0.00028 0.00308 0.00435
K7 0.00075 0.00045 0.00039
K8 0.00103 0.00049 -0.00399
K9 -0.00149 0.00035 -0.00115
K10 -0.00007 -0.00091 -0.00784
K11 -0.00181 0.00161 -0.00539
K12 0.00013 0.00014 -0.00505
Ca1 0.00484 -0.00806 0.00475
Ca2 -0.00222 0.00034 0.00376
Se1 -0.00135 0.01339 0.00362
Se2 -0.00134 -0.00418 0.00500
Se3 0.00505 0.05745 0.00922
Se4 -0.00033 -0.01436 0.00298
Se5 0.00125 -0.01175 0.00204
Se6 0.10566 -0.01471 -0.19292
Se7 -0.00720 -0.06207 -0.00874
Se8 -0.00669 0.00630 0.00326
Pb1 -0.00197 0.00010 0.00822
Pb2 0.00509 -0.00550 -0.01693

O18 moved by 0.01500 0.00000 0.00000
O1 0.00497 0.00240 0.00110
O2 -0.00078 0.00188 -0.00210
O3 -0.00106 0.00101 0.00237
O4 0.00522 -0.00121 0.00495
O5 0.00740 -0.00306 -0.01816
O6 -0.00344 -0.01136 -0.00017
O7 0.00913 0.01088 0.00492
O8 -0.00570 0.00368 -0.00744
O9 -0.00167 0.00020 0.00421
O10 0.01951 -0.04529 0.03796
O11 0.00123 -0.00134 -0.00260
O12 -0.02645 -0.01073 -0.01901
O13 0.00395 0.01166 0.00008
O14 -0.00626 0.00169 -0.00565
O15 -0.00162 -0.00133 0.00143
O16 0.02754 0.00455 0.02677
O17 0.00101 -0.00171 -0.00781
O18 -0.25893 -0.17891 -0.06122
O19 0.02905 0.01091 0.02166
O20 -0.01420 0.04888 -0.03163
O21 -0.00798 0.00296 0.01853
O22 0.00446 -0.00359 0.00670
O23 0.03088 0.01765 -0.01945
O24 -0.00642 -0.01066 -0.00510
F1 -0.00076 0.00034 0.00283
F2 -0.00111 0.00130 -0.00146
F3 0.00704 0.00523 -0.00176
F4 0.00023 -0.00058 -0.00074
K1 -0.00027 -0.00013 -0.00027
K2 0.00048 -0.00159 0.00331
K3 -0.00017 0.00077 0.00089
K4 -0.00057 -0.00059 -0.00121
K5 -0.00067 -0.00214 0.00014
K6 0.00048 0.00144 -0.00031
K7 -0.00257 0.00302 0.00042
K8 -0.00217 -0.00101 -0.00347
K9 -0.00067 -0.00175 -0.00010
K10 0.00312 -0.00190 0.00129
K11 0.00070 0.00006 -0.00150
K12 -0.00242 0.00463 -0.00121
Ca1 0.00093 0.00091 -0.00064
Ca2 0.00781 0.00565 0.00152
Se1 -0.00238 0.01255 -0.00385
Se2 -0.00048 -0.00221 -0.00158
Se3 0.00043 0.06446 -0.00062
Se4 -0.00047 -0.01406 -0.00172
Se5 0.00323 -0.01341 0.00562
Se6 -0.00052 0.01295 0.00530
Se7 -0.00923 -0.06542 -0.00492
Se8 0.18117 0.14210 0.04966
Pb1 0.00359 0.00225 0.00450
Pb2 0.00545 -0.00211 -0.00045

O18 moved by -0.01500 0.00000 0.00000
O1 0.00231 -0.00692 -0.00006
O2 -0.00303 0.00365 -0.00378
O3 -0.00097 0.00093 0.00184
O4 0.00444 -0.00059 0.00536
O5 0.01047 -0.00110 -0.01981
O6 -0.00324 -0.01125 -0.00083
O7 0.00892 0.01053 0.00489
O8 -0.00583 0.00376 -0.00784
O9 -0.00127 0.00046 0.00456
O10 0.00397 -0.04088 0.02221
O11 0.00122 -0.00157 -0.00346
O12 -0.03007 -0.01001 -0.01992
O13 0.00373 0.01097 0.00044
O14 -0.00717 0.00218 -0.00656
O15 -0.00245 0.00268 0.00148
O16 -0.02572 -0.00950 -0.02245
O17 0.00275 0.00060 -0.00260
O18 0.26642 0.19922 0.06629
O19 0.02954 0.01037 0.02180
O20 -0.00758 0.04459 -0.02803
O21 -0.00765 0.00089 0.01936
O22 0.00486 -0.00400 0.00718
O23 -0.02627 -0.01915 0.01525
O24 -0.01013 -0.01126 -0.00439
F1 -0.00069 0.00031 0.00212
F2 0.00475 0.00127 -0.00453
F3 -0.00930 -0.00765 0.00649
F4 0.00112 0.00036 -0.00233
K1 0.00008 -0.00018 0.00026
K2 0.00182 0.00313 0.00140
K3 -0.00060 0.00135 0.00255
K4 -0.00061 -0.00048 -0.00060
K5 -0.00025 -0.00216 0.00057
K6 0.00058 0.00137 0.00017
K7 0.00305 -0.00219 -0.00191
K8 0.00037 -0.00012 -0.00231
K9 -0.00067 -0.00192 0.00026
K10 -0.00296 -0.00060 -0.00498
K11 0.00003 0.00199 0.00299
K12 0.00282 0.00017 0.00029
Ca1 0.00007 0.00083 0.00040
Ca2 -0.01019 -0.00553 -0.00161
Se1 -0.00313 0.01260 -0.00285
Se2 -0.00046 -0.00583 -0.00091
Se3 0.01000 0.05210 0.00951
Se4 0.00006 -0.01405 -0.00181
Se5 0.00344 -0.01277 0.00608
Se6 0.00213 0.01383 0.00191
Se7 -0.00881 -0.05982 -0.00708
Se8 -0.19399 -0.14970 -0.04963
Pb1 -0.00837 -0.00287 -0.00303
Pb2 0.00247 0.00191 -0.00233

O18 moved by 0.00389 0.01449 0.00001
O1 0.00852 0.01019 0.00214
O2 -0.00219 0.00440 -0.00324
O3 -0.00107 0.00106 0.00285
O4 0.00535 -0.00129 0.00525
O5 0.00749 -0.00338 -0.01795
O6 -0.00339 -0.01144 0.00005
O7 0.00893 0.01109 0.00524
O8 -0.00554 0.00358 -0.00707
O9 -0.00192 -0.00085 0.00501
O10 0.02077 -0.04879 0.03875
O11 0.00091 -0.00128 -0.00225
O12 -0.02646 -0.01131 -0.01930
O13 0.00437 0.01217 -0.00009
O14 -0.00570 0.00217 -0.00378
O15 -0.00159 0.00182 -0.00022
O16 0.01191 -0.03429 0.01676
O17 -0.00033 -0.00018 -0.00337
O18 -0.24431 -0.26829 -0.07464
O19 0.02566 0.01150 0.02068
O20 -0.01778 0.06312 -0.03814
O21 -0.00658 0.00401 0.01671
O22 0.00513 -0.00445 0.00773
O23 0.02511 -0.01169 -0.02985
O24 -0.00724 -0.01175 -0.00477
F1 -0.00081 0.00035 0.00309
F2 -0.00164 0.00409 0.00461
F3 0.01003 0.00518 -0.00436
F4 0.00009 -0.00066 -0.00102
K1 -0.00015 -0.00007 -0.00046
K2 0.00037 -0.00314 0.00394
K3 -0.00077 0.00053 0.00033
K4 -0.00059 -0.00057 -0.00112
K5 -0.00008 -0.00240 -0.00062
K6 0.00051 0.00143 -0.00058
K7 0.00353 0.00047 -0.00089
K8 -0.00801 0.00428 -0.00173
K9 -0.00048 -0.00193 -0.00006
K10 0.00137 -0.00045 0.00412
K11 0.00027 0.00035 -0.00191
K12 -0.00134 0.00434 -0.00027
Ca1 0.00064 0.00129 -0.00085
Ca2 0.00881 0.02160 0.00653
Se1 -0.00242 0.01264 -0.00437
Se2 -0.00205 -0.00690 0.00046
Se3 0.00045 0.06605 0.00010
Se4 -0.00018 -0.01433 -0.00255
Se5 0.00223 -0.01371 0.00486
Se6 0.00076 0.01457 0.00269
Se7 -0.00664 -0.07047 0.00104
Se8 0.18503 0.26254 0.07329
Pb1 0.00365 0.00661 0.00234
Pb2 0.00738 -0.00783 -0.00311

O18 moved by -0.00389 -0.01449 -0.00001
O1 -0.00113 -0.01452 -0.00101
O2 -0.00162 0.00116 -0.00264
O3 -0.00095 0.00088 0.00134
O4 0.00430 -0.00051 0.00503
O5 0.01039 -0.00079 -0.02003
O6 -0.00330 -0.01117 -0.00105
O7 0.00913 0.01033 0.00457
O8 -0.00599 0.00387 -0.00822
O9 -0.00102 0.00152 0.00375
O10 0.00272 -0.03754 0.02142
O11 0.00154 -0.00162 -0.00382
O12 -0.03004 -0.00945 -0.01962
O13 0.00330 0.01045 0.00060
O14 -0.00775 0.00170 -0.00847
O15 -0.00245 -0.00038 0.00311
O16 -0.00916 0.03052 -0.01169
O17 0.00412 -0.00084 -0.00702
O18 0.25720 0.28552 0.07970
O19 0.03289 0.00975 0.02274
O20 -0.00410 0.03059 -0.02164
O21 -0.00902 -0.00016 0.02111
O22 0.00420 -0.00314 0.00616
O23 -0.01982 0.01132 0.02559
O24 -0.00929 -0.01015 -0.00467
F1 -0.00064 0.00030 0.00186
F2 0.00522 -0.00147 -0.01045
F3 -0.01220 -0.00768 0.00901
F4 0.00126 0.00043 -0.00205
K1 -0.00003 -0.00023 0.00046
K2 0.00195 0.00463 0.00074
K3 -0.00002 0.00159 0.00309
K4 -0.00059 -0.00051 -0.00069
K5 -0.00083 -0.00190 0.00132
K6 0.00055 0.00138 0.00044
K7 -0.00302 0.00043 -0.00060
K8 0.00563 -0.00513 -0.00387
K9 -0.00085 -0.00174 0.00023
K10 -0.00122 -0.00194 -0.00783
K11 0.00046 0.00167 0.00340
K12 0.00173 0.00053 -0.00067
Ca1 0.00036 0.00047 0.00061
Ca2 -0.00981 -0.01899 -0.00568
Se1 -0.00308 0.01251 -0.00232
Se2 0.00101 -0.00127 -0.00291
Se3 0.00999 0.05056 0.00882
Se4 -0.00024 -0.01379 -0.00096
Se5 0.00446 -0.01247 0.00686
Se6 0.00083 0.01218 0.00449
Se7 -0.01132 -0.05475 -0.01294
Se8 -0.20569 -0.27262 -0.07523
Pb1 -0.00845 -0.00714 -0.00078
Pb2 0.00040 0.00759 0.00041

O18 moved by 0.00249 0.00283 0.01452
O1 0.00529 0.00214 -0.00093
O2 -0.00172 0.00268 -0.00394
O3 -0.00214 0.00104 0.00448
O4 0.00712 0.00014 0.01280
O5 0.00864 -0.00278 -0.01751
O6 -0.00250 -0.01030 0.00133
O7 0.00823 0.01049 0.00595
O8 -0.00458 0.00253 -0.00483
O9 -0.00385 -0.00420 0.00858
O10 0.01834 -0.04390 0.03405
O11 -0.00010 -0.00118 0.00076
O12 -0.03007 -0.01075 -0.01959
O13 0.00380 0.01095 0.00192
O14 -0.00558 0.00158 -0.00368
O15 -0.00066 -0.00003 -0.00312
O16 0.02961 0.00364 0.01511
O17 -0.00015 0.00291 -0.00180
O18 -0.14065 -0.13159 -0.09620
O19 0.02835 0.01109 0.02124
O20 -0.01352 0.05014 -0.03488
O21 -0.00751 0.00275 0.01815
O22 0.00597 -0.00475 0.00983
O23 -0.00121 -0.02123 -0.02746
O24 -0.00745 -0.01041 -0.00308
F1 -0.00095 0.00041 0.00409
F2 0.00024 0.00509 0.00072
F3 0.00182 -0.00053 -0.00326
F4 0.00061 -0.00056 0.00086
K1 0.00007 -0.00019 -0.00169
K2 0.00083 -0.00060 0.00415
K3 -0.00078 0.00052 0.00055
K4 -0.00082 -0.00024 -0.00207
K5 0.00004 -0.00279 -0.00068
K6 0.00072 0.00132 -0.00178
K7 0.00162 0.00021 0.00238
K8 -0.00506 0.00077 0.00200
K9 -0.00055 -0.00167 -0.00132
K10 0.00185 0.00118 -0.00264
K11 0.00018 -0.00013 -0.00252
K12 -0.00141 0.00495 -0.00173
Ca1 0.00008 0.00145 -0.00407
Ca2 0.00480 0.01159 0.01205
Se1 -0.00474 0.01265 -0.00909
Se2 -0.00197 -0.00258 0.00402
Se3 0.00229 0.06290 0.00223
Se4 0.00119 -0.01357 -0.00652
Se5 0.00335 -0.01269 0.00271
Se6 0.00074 0.01363 -0.00035
Se7 -0.00890 -0.06654 -0.00315
Se8 0.10109 0.12424 0.09406
Pb1 0.00401 0.00433 -0.00623
Pb2 0.00599 -0.00411 0.00014

O18 moved by -0.00249 -0.00283 -0.01452
O1 0.00199 -0.00664 0.00197
O2 -0.00209 0.00285 -0.00197
O3 0.00010 0.00090 -0.00025
O4 0.00257 -0.00189 -0.00234
O5 0.00926 -0.00140 -0.02051
O6 -0.00417 -0.01228 -0.00232
O7 0.00980 0.01092 0.00386
O8 -0.00694 0.00491 -0.01043
O9 0.00086 0.00474 0.00025
O10 0.00516 -0.04230 0.02606
O11 0.00254 -0.00173 -0.00677
O12 -0.02656 -0.01001 -0.01938
O13 0.00388 0.01169 -0.00140
O14 -0.00784 0.00229 -0.00850
O15 -0.00337 0.00140 0.00598
O16 -0.02801 -0.00847 -0.01024
O17 0.00394 -0.00406 -0.00865
O18 0.14095 0.14128 0.09620
O19 0.03024 0.01018 0.02222
O20 -0.00828 0.04337 -0.02480
O21 -0.00812 0.00111 0.01975
O22 0.00336 -0.00285 0.00407
O23 0.00677 0.02083 0.02293
O24 -0.00908 -0.01148 -0.00636
F1 -0.00051 0.00024 0.00087
F2 0.00339 -0.00239 -0.00662
F3 -0.00419 -0.00203 0.00800
F4 0.00074 0.00033 -0.00391
K1 -0.00025 -0.00012 0.00167
K2 0.00148 0.00209 0.00058
K3 0.00000 0.00160 0.00290
K4 -0.00037 -0.00082 0.00025
K5 -0.00095 -0.00152 0.00139
K6 0.00034 0.00150 0.00164
K7 -0.00110 0.00065 -0.00383
K8 0.00262 -0.00165 -0.00759
K9 -0.00078 -0.00200 0.00146
K10 -0.00171 -0.00363 -0.00117
K11 0.00055 0.00218 0.00399
K12 0.00181 -0.00013 0.00079
Ca1 0.00092 0.00029 0.00380
Ca2 -0.00688 -0.01113 -0.01222
Se1 -0.00082 0.01251 0.00232
Se2 0.00097 -0.00545 -0.00641
Se3 0.00813 0.05372 0.00678
Se4 -0.00156 -0.01454 0.00294
Se5 0.00332 -0.01349 0.00896
Se6 0.00084 0.01310 0.00753
Se7 -0.00912 -0.05872 -0.00885
Se8 -0.10709 -0.12306 -0.08931
Pb1 -0.00865 -0.00484 0.00764
Pb2 0.00192 0.00392 -0.00294

O19 moved by 0.01500 0.00000 0.00000
O1 0.00539 -0.00095 -0.00190
O2 -0.00253 0.00330 -0.00353
O3 -0.00133 0.00065 0.00384
O4 0.00515 -0.00094 0.00593
O5 0.00880 -0.00213 -0.01837
O6 -0.00304 -0.01113 -0.00024
O7 0.00896 0.01084 0.00542
O8 -0.00542 0.00341 -0.00726
O9 -0.00157 0.00006 0.00503
O10 0.01257 -0.04432 0.03111
O11 0.00077 -0.00121 -0.00307
O12 -0.02804 -0.01043 -0.01910
O13 0.00681 0.01339 0.00082
O14 0.00874 0.00225 0.00785
O15 -0.00240 -0.00029 -0.00223
O16 0.00170 -0.00258 0.00259
O17 0.00129 -0.00692 0.00014
O18 -0.00260 -0.00043 -0.00012
O19 -0.32095 -0.07585 -0.10111
O20 0.01290 0.02552 -0.00213
O21 0.06404 0.01477 0.00716
O22 0.00649 -0.00563 0.00904
O23 0.00435 -0.00075 -0.00297
O24 -0.00996 -0.01218 -0.00507
F1 -0.00077 0.00032 0.00297
F2 0.00172 0.00040 -0.00067
F3 0.00182 0.00143 0.00003
F4 -0.00021 -0.00027 -0.00176
K1 0.00022 -0.00031 -0.00056
K2 0.00119 -0.00019 -0.00004
K3 -0.00065 0.00092 0.00133
K4 -0.00064 -0.00050 -0.00128
K5 -0.00019 -0.00223 -0.00019
K6 0.00064 0.00141 -0.00069
K7 0.00340 0.00034 -0.00005
K8 0.00036 -0.00096 -0.00188
K9 0.00270 -0.00180 -0.00051
K10 -0.00236 0.00200 -0.00018
K11 -0.00062 -0.00153 0.00210
K12 0.00381 0.00681 0.00133
Ca1 -0.00036 0.00140 -0.00061
Ca2 -0.00976 0.00302 -0.00338
Se1 -0.00342 0.01263 -0.00368
Se2 -0.00088 -0.00425 0.00088
Se3 0.00522 0.05884 0.00360
Se4 -0.00005 -0.01416 -0.00265
Se5 -0.00156 -0.01234 0.00209
Se6 0.00392 0.01733 -0.00169
Se7 0.22567 0.03255 0.10934
Se8 -0.00201 0.00435 0.00199
Pb1 -0.00239 0.00052 -0.00031
Pb2 0.00508 -0.00420 -0.01735

O19 moved by -0.01500 0.00000 0.00000
O1 0.00190 -0.00358 0.00300
O2 -0.00127 0.00223 -0.00235
O3 -0.00066 0.00129 0.00031
O4 0.00452 -0.00084 0.00444
O5 0.00910 -0.00204 -0.01963
O6 -0.00364 -0.01148 -0.00076
O7 0.00908 0.01057 0.00439
O8 -0.00610 0.00403 -0.00800
O9 -0.00139 0.00056 0.00377
O10 0.01084 -0.04190 0.02897
O11 0.00166 -0.00171 -0.00296
O12 -0.02852 -0.01032 -0.01985
O13 0.00081 0.00919 -0.00033
O14 -0.02247 0.00153 -0.02049
O15 -0.00156 0.00167 0.00512
O16 0.00073 -0.00182 0.00245
O17 0.00262 0.00596 -0.01072
O18 -0.00210 0.00692 0.00033
O19 0.36058 0.08766 0.13206
O20 -0.03436 0.06802 -0.05696
O21 -0.07796 -0.01029 0.03068
O22 0.00286 -0.00199 0.00483
O23 0.00107 0.00015 -0.00151
O24 -0.00652 -0.00971 -0.00439
F1 -0.00068 0.00033 0.00198
F2 0.00193 0.00221 -0.00528
F3 -0.00419 -0.00404 0.00477
F4 0.00156 0.00008 -0.00129
K1 -0.00041 0.00000 0.00055
K2 0.00112 0.00171 0.00476
K3 -0.00013 0.00120 0.00212
K4 -0.00054 -0.00057 -0.00053
K5 -0.00072 -0.00207 0.00090
K6 0.00042 0.00141 0.00055
K7 -0.00289 0.00047 -0.00140
K8 -0.00282 0.00010 -0.00371
K9 -0.00407 -0.00188 0.00060
K10 0.00254 -0.00452 -0.00347
K11 0.00139 0.00357 -0.00060
K12 -0.00341 -0.00207 -0.00228
Ca1 0.00138 0.00035 0.00036
Ca2 0.00737 -0.00331 0.00314
Se1 -0.00210 0.01252 -0.00305
Se2 -0.00012 -0.00382 -0.00335
Se3 0.00523 0.05773 0.00539
Se4 -0.00036 -0.01394 -0.00091
Se5 0.00824 -0.01382 0.00965
Se6 -0.00248 0.00947 0.00902
Se7 -0.22354 -0.14950 -0.10966
Se8 0.00068 0.00072 0.00241
Pb1 -0.00236 -0.00110 0.00171
Pb2 -0.00026 0.00463 0.01527

O19 moved by 0.00389 0.01449 0.00001
O1 0.00373 -0.00277 -0.00027
O2 -0.00190 0.00235 -0.00228
O3 -0.00122 0.00051 0.00326
O4 0.00505 -0.00089 0.00572
O5 0.00893 -0.00199 -0.01871
O6 -0.00325 -0.01093 -0.00028
O7 0.00907 0.01081 0.00539
O8 -0.00546 0.00346 -0.00679
O9 -0.00173 0.00019 0.00520
O10 0.01195 -0.04294 0.03000
O11 0.00125 -0.00164 -0.00329
O12 -0.02828 -0.01025 -0.01932
O13 0.00511 0.01233 0.00079
O14 0.00304 -0.00035 0.00105
O15 -0.00490 -0.00030 0.00319
O16 0.00031 0.00149 0.00097
O17 -0.00129 -0.00100 -0.00479
O18 -0.00214 0.00310 0.00031
O19 -0.14136 -0.10410 -0.06466
O20 -0.02837 0.01464 -0.03781
O21 0.01539 -0.00844 0.00321
O22 0.00385 -0.00210 0.00644
O23 0.00390 0.00077 -0.00235
O24 -0.00699 -0.00725 -0.00374
F1 -0.00079 0.00047 0.00283
F2 0.00173 0.00098 -0.00258
F3 0.00281 -0.00091 0.00027
F4 -0.00091 0.00164 0.00080
K1 -0.00034 -0.00066 -0.00076
K2 0.00107 0.00092 0.00025
K3 -0.00043 0.00107 0.00146
K4 -0.00063 -0.00054 -0.00134
K5 -0.00041 -0.00210 0.00012
K6 0.00057 0.00156 -0.00017
K7 0.00122 -0.00079 0.00319
K8 -0.00037 -0.00373 -0.00307
K9 0.00098 0.00057 -0.00152
K10 0.00128 -0.00172 -0.00126
K11 -0.00006 -0.00146 0.00202
K12 0.00515 0.01469 0.00290
Ca1 0.00112 -0.00013 -0.00109
Ca2 -0.00483 0.00078 -0.00067
Se1 -0.00314 0.01256 -0.00359
Se2 0.00035 -0.00352 -0.00172
Se3 0.00532 0.05794 0.00420
Se4 -0.00028 -0.01392 -0.00295
Se5 0.00117 -0.01229 0.00380
Se6 0.00051 0.01121 0.00350
Se7 0.16025 0.07035 0.09267
Se8 -0.00093 0.00066 0.00282
Pb1 -0.00237 -0.00029 -0.00024
Pb2 -0.01270 0.01194 -0.00108

O19 moved by -0.00389 -0.01449 -0.00001
O1 0.00353 -0.00177 0.00129
O2 -0.00192 0.00319 -0.00362
O3 -0.00079 0.00143 0.00094
O4 0.00462 -0.00089 0.00463
O5 0.00897 -0.00218 -0.01930
O6 -0.00343 -0.01168 -0.00073
O7 0.00897 0.01060 0.00442
O8 -0.00607 0.00399 -0.00849
O9 -0.00122 0.00043 0.00359
O10 0.01145 -0.04327 0.03006
O11 0.00119 -0.00127 -0.00275
O12 -0.02829 -0.01050 -0.01964
O13 0.00254 0.01029 -0.00028
O14 -0.01656 0.00429 -0.01336
O15 0.00088 0.00164 -0.00033
O16 0.00217 -0.00596 0.00411
O17 0.00506 -0.00015 -0.00564
O18 -0.00253 0.00339 -0.00009
O19 0.19303 0.12658 0.10494
O20 0.00629 0.07859 -0.02199
O21 -0.03083 0.01213 0.03460
O22 0.00548 -0.00550 0.00745
O23 0.00156 -0.00137 -0.00212
O24 -0.00957 -0.01472 -0.00574
F1 -0.00066 0.00018 0.00212
F2 0.00194 0.00164 -0.00339
F3 -0.00525 -0.00162 0.00454
F4 0.00228 -0.00186 -0.00389
K1 0.00016 0.00035 0.00076
K2 0.00124 0.00062 0.00445
K3 -0.00036 0.00105 0.00199
K4 -0.00055 -0.00053 -0.00046
K5 -0.00051 -0.00221 0.00060
K6 0.00049 0.00125 0.00003
K7 -0.00070 0.00160 -0.00470
K8 -0.00205 0.00283 -0.00255
K9 -0.00232 -0.00427 0.00166
K10 -0.00116 -0.00079 -0.00239
K11 0.00079 0.00353 -0.00053
K12 -0.00520 -0.01103 -0.00416
Ca1 -0.00012 0.00187 0.00086
Ca2 0.00243 -0.00114 0.00045
Se1 -0.00238 0.01259 -0.00313
Se2 -0.00133 -0.00454 -0.00072
Se3 0.00513 0.05863 0.00479
Se4 -0.00012 -0.01419 -0.00059
Se5 0.00548 -0.01389 0.00789
Se6 0.00109 0.01563 0.00367
Se7 -0.17068 -0.19472 -0.10055
Se8 -0.00047 0.00444 0.00154
Pb1 -0.00238 -0.00029 0.00164
Pb2 0.02069 -0.01243 -0.00186

O19 moved by 0.00249 0.00283 0.01452
O1 0.00431 -0.00216 -0.00012
O2 -0.00112 0.00186 -0.00061
O3 -0.00097 0.00092 0.00421
O4 0.00597 -0.00098 0.00852
O5 0.00846 -0.00193 -0.01719
O6 -0.00325 -0.01112 0.00069
O7 0.00929 0.01117 0.00645
O8 -0.00464 0.00310 -0.00435
O9 -0.00269 -0.00010 0.00741
O10 0.01239 -0.04479 0.03175
O11 -0.00029 -0.00220 -0.00088
O12 -0.02789 -0.01029 -0.01830
O13 0.00545 0.01323 0.00117
O14 0.00904 0.00153 0.00267
O15 -0.00863 0.00300 0.00731
O16 0.00063 -0.00026 0.00008
O17 0.00407 -0.00192 -0.00826
O18 -0.00241 0.00177 -0.00017
O19 -0.16101 -0.07739 -0.13910
O20 0.00993 0.02908 -0.01861
O21 -0.01266 -0.01249 -0.01125
O22 0.00672 -0.00618 0.00766
O23 0.00394 0.00033 -0.00212
O24 -0.00825 -0.01161 -0.00637
F1 -0.00097 0.00039 0.00395
F2 0.00176 0.00045 -0.00080
F3 0.00096 -0.00095 -0.00056
F4 -0.00022 0.00206 -0.00052
K1 -0.00017 -0.00059 -0.00118
K2 0.00098 0.00012 -0.00039
K3 -0.00036 0.00110 0.00029
K4 -0.00065 -0.00060 -0.00245
K5 -0.00047 -0.00199 -0.00113
K6 0.00051 0.00161 -0.00156
K7 0.00220 0.00246 -0.00190
K8 -0.00009 -0.00209 -0.00145
K9 0.00039 -0.00176 0.00170
K10 0.00029 -0.00079 0.00126
K11 0.00026 -0.00004 0.00256
K12 0.00269 0.00697 0.00362
Ca1 0.00061 0.00046 -0.00256
Ca2 -0.00643 0.00340 -0.00311
Se1 -0.00295 0.01282 -0.00687
Se2 0.00087 -0.00196 -0.00331
Se3 0.00525 0.05884 0.00220
Se4 -0.00062 -0.01365 -0.00608
Se5 0.00104 -0.01279 0.00220
Se6 -0.00081 0.01869 0.00667
Se7 0.17008 0.03734 0.14458
Se8 -0.00110 0.00168 0.00359
Pb1 -0.00227 0.00005 -0.00277
Pb2 -0.01717 0.00617 0.01342

O19 moved by -0.00249 -0.00283 -0.01452
O1 0.00295 -0.00239 0.00114
O2 -0.00269 0.00367 -0.00529
O3 -0.00107 0.00102 -0.00001
O4 0.00370 -0.00080 0.00183
O5 0.00944 -0.00224 -0.02082
O6 -0.00342 -0.01148 -0.00169
O7 0.00874 0.01023 0.00336
O8 -0.00689 0.00434 -0.01096
O9 -0.00026 0.00072 0.00137
O10 0.01102 -0.04142 0.02831
O11 0.00274 -0.00069 -0.00518
O12 -0.02867 -0.01046 -0.02066
O13 0.00223 0.00939 -0.00066
O14 -0.02276 0.00229 -0.01503
O15 0.00450 -0.00157 -0.00427
O16 0.00184 -0.00416 0.00498
O17 -0.00030 0.00076 -0.00211
O18 -0.00229 0.00470 0.00037
O19 0.20820 0.09574 0.18052
O20 -0.03109 0.06427 -0.04079
O21 -0.00293 0.01614 0.04871
O22 0.00259 -0.00141 0.00624
O23 0.00152 -0.00094 -0.00238
O24 -0.00830 -0.01030 -0.00307
F1 -0.00048 0.00026 0.00100
F2 0.00190 0.00216 -0.00516
F3 -0.00329 -0.00156 0.00533
F4 0.00157 -0.00230 -0.00254
K1 -0.00001 0.00029 0.00118
K2 0.00134 0.00140 0.00510
K3 -0.00043 0.00103 0.00317
K4 -0.00053 -0.00048 0.00064
K5 -0.00045 -0.00231 0.00184
K6 0.00056 0.00120 0.00142
K7 -0.00165 -0.00163 0.00045
K8 -0.00234 0.00119 -0.00415
K9 -0.00158 -0.00194 -0.00213
K10 -0.00016 -0.00172 -0.00492
K11 0.00047 0.00210 -0.00108
K12 -0.00236 -0.00240 -0.00455
Ca1 0.00038 0.00130 0.00232
Ca2 0.00398 -0.00371 0.00289
Se1 -0.00259 0.01233 0.00016
Se2 -0.00184 -0.00604 0.00089
Se3 0.00520 0.05773 0.00680
Se4 0.00023 -0.01447 0.00256
Se5 0.00559 -0.01340 0.00942
Se6 0.00243 0.00807 0.00043
Se7 -0.17702 -0.15885 -0.15336
Se8 -0.00030 0.00342 0.00080
Pb1 -0.00248 -0.00063 0.00419
Pb2 0.02505 -0.00647 -0.01659

O20 moved by 0.01500 0.00000 0.00000
O1 0.01125 0.00492 0.00451
O2 -0.00036 0.00271 -0.00251
O3 -0.00131 0.00115 0.00275
O4 0.00520 -0.00097 0.00615
O5 0.00857 -0.00218 -0.01824
O6 -0.00332 -0.01128 -0.00006
O7 0.00905 0.01088 0.00535
O8 -0.00544 0.00351 -0.00680
O9 -0.00178 0.00016 0.00517
O10 0.01592 -0.04639 0.03282
O11 0.00081 -0.00155 -0.00228
O12 -0.02740 -0.01031 -0.01894
O13 0.00411 0.01213 0.00054
O14 -0.00500 0.00183 -0.00559
O15 0.00278 -0.00140 -0.00215
O16 -0.00044 -0.00059 0.00115
O17 0.00333 0.00000 -0.00662
O18 -0.00568 -0.00300 -0.00084
O19 0.05280 -0.01333 0.04323
O20 -0.12186 0.13853 -0.10220
O21 -0.02023 0.02080 0.01445
O22 0.00533 -0.00465 0.00718
O23 0.00209 -0.00020 -0.00291
O24 -0.00763 -0.01147 -0.00490
F1 -0.00077 0.00036 0.00296
F2 -0.00118 0.00107 -0.00030
F3 0.00704 -0.00318 0.00049
F4 0.00032 0.00027 -0.00123
K1 -0.00009 -0.00024 -0.00038
K2 0.00296 0.00014 0.00236
K3 -0.00050 0.00099 0.00084
K4 -0.00060 -0.00052 -0.00134
K5 -0.00032 -0.00215 0.00018
K6 0.00053 0.00146 -0.00057
K7 0.00616 0.00216 -0.00319
K8 -0.00221 0.00115 -0.00206
K9 -0.00022 -0.00203 -0.00167
K10 0.00176 -0.00049 0.00035
K11 0.00066 0.00133 0.00031
K12 -0.00183 0.00048 -0.00140
Ca1 0.00047 0.00082 -0.00085
Ca2 0.01761 -0.01058 0.01338
Se1 -0.00278 0.01266 -0.00451
Se2 -0.00687 -0.00778 0.00079
Se3 0.00476 0.05939 0.00314
Se4 -0.00025 -0.01401 -0.00294
Se5 0.00353 -0.01353 0.00436
Se6 -0.00060 0.01550 0.00364
Se7 0.06021 -0.13370 0.02895
Se8 0.00338 0.00343 0.00463
Pb1 -0.00188 0.00043 0.00011
Pb2 -0.01005 -0.00278 0.00473

O20 moved by -0.01500 0.00000 0.00000
O1 -0.00390 -0.00936 -0.00341
O2 -0.00343 0.00282 -0.00337
O3 -0.00073 0.00080 0.00147
O4 0.00449 -0.00082 0.00424
O5 0.00932 -0.00199 -0.01974
O6 -0.00336 -0.01132 -0.00092
O7 0.00899 0.01053 0.00447
O8 -0.00608 0.00393 -0.00846
O9 -0.00119 0.00046 0.00365
O10 0.00752 -0.03989 0.02731
O11 0.00163 -0.00137 -0.00375
O12 -0.02915 -0.01045 -0.01999
O13 0.00356 0.01051 -0.00002
O14 -0.00845 0.00203 -0.00665
O15 -0.00683 0.00280 0.00501
O16 0.00288 -0.00385 0.00387
O17 0.00047 -0.00107 -0.00386
O18 0.00094 0.00938 0.00102
O19 0.00553 0.03529 -0.00051
O20 0.09908 -0.04430 0.04193
O21 0.00440 -0.01701 0.02350
O22 0.00398 -0.00294 0.00671
O23 0.00336 -0.00043 -0.00161
O24 -0.00889 -0.01043 -0.00456
F1 -0.00068 0.00029 0.00201
F2 0.00481 0.00155 -0.00564
F3 -0.00924 0.00057 0.00424
F4 0.00103 -0.00049 -0.00182
K1 -0.00010 -0.00007 0.00036
K2 -0.00065 0.00138 0.00237
K3 -0.00028 0.00113 0.00259
K4 -0.00058 -0.00055 -0.00048
K5 -0.00060 -0.00215 0.00053
K6 0.00054 0.00136 0.00042
K7 -0.00602 -0.00157 0.00203
K8 -0.00024 -0.00201 -0.00353
K9 -0.00113 -0.00165 0.00179
K10 -0.00160 -0.00204 -0.00400
K11 0.00009 0.00075 0.00116
K12 0.00223 0.00434 0.00050
Ca1 0.00053 0.00092 0.00058
Ca2 -0.01930 0.00943 -0.01257
Se1 -0.00275 0.01249 -0.00224
Se2 0.00584 -0.00029 -0.00323
Se3 0.00568 0.05720 0.00582
Se4 -0.00015 -0.01410 -0.00063
Se5 0.00319 -0.01267 0.00731
Se6 0.00215 0.01124 0.00358
Se7 -0.07725 0.00831 -0.04118
Se8 -0.00469 0.00171 -0.00019
Pb1 -0.00286 -0.00099 0.00128
Pb2 0.01789 0.00253 -0.00735

O20 moved by 0.00389 0.01449 0.00001
O1 0.00346 -0.00543 0.00209
O2 -0.00101 0.00151 -0.00210
O3 0.00020 0.00027 0.00011
O4 0.00385 -0.00069 0.00227
O5 0.00970 -0.00172 -0.02110
O6 -0.00337 -0.01125 -0.00149
O7 0.00906 0.01030 0.00401
O8 -0.00646 0.00416 -0.00936
O9 -0.00066 0.00128 0.00258
O10 0.00968 -0.03770 0.02558
O11 0.00205 -0.00118 -0.00538
O12 -0.02921 -0.00990 -0.02090
O13 0.00338 0.00905 -0.00020
O14 -0.00742 0.00135 -0.00789
O15 -0.00434 0.00042 0.00723
O16 0.00470 0.00425 0.00557
O17 0.00165 0.00122 -0.00524
O18 -0.00112 0.01730 -0.00015
O19 0.01487 -0.02247 0.01857
O20 0.05194 -0.22560 0.14157
O21 0.00589 -0.00732 -0.00502
O22 0.00408 -0.00258 0.00611
O23 0.00405 0.00258 -0.00218
O24 -0.00891 -0.00911 -0.00470
F1 -0.00058 0.00018 0.00140
F2 0.00175 0.00186 -0.00994
F3 -0.00515 -0.00208 0.00587
F4 0.00105 -0.00019 -0.00098
K1 -0.00021 0.00002 0.00067
K2 0.00142 0.00252 0.00100
K3 -0.00009 0.00159 0.00299
K4 -0.00053 -0.00062 0.00002
K5 -0.00075 -0.00169 0.00196
K6 0.00050 0.00123 0.00114
K7 0.00129 0.00300 -0.00245
K8 0.00052 -0.00491 -0.00483
K9 0.00002 -0.00079 0.00262
K10 0.00206 -0.00140 -0.00730
K11 -0.00062 -0.00214 0.00203
K12 -0.00211 0.00282 -0.00421
Ca1 0.00090 0.00094 0.00120
Ca2 -0.00063 0.00547 -0.00193
Se1 -0.00278 0.01227 0.00003
Se2 0.00085 -0.00374 -0.00415
Se3 0.00554 0.05524 0.00776
Se4 -0.00033 -0.01420 0.00085
Se5 0.00218 -0.01100 0.00944
Se6 0.00159 0.01137 0.00517
Se7 -0.06680 0.23407 -0.13476
Se8 -0.00710 -0.00649 -0.00035
Pb1 -0.00252 -0.00293 0.00382
Pb2 0.00450 0.00079 -0.00705

O20 moved by -0.00389 -0.01449 -0.00001
O1 0.00372 0.00082 -0.00109
O2 -0.00281 0.00402 -0.00382
O3 -0.00222 0.00167 0.00409
O4 0.00582 -0.00109 0.00807
O5 0.00820 -0.00245 -0.01691
O6 -0.00331 -0.01135 0.00048
O7 0.00898 0.01110 0.00578
O8 -0.00508 0.00329 -0.00593
O9 -0.00230 -0.00066 0.00619
O10 0.01372 -0.04852 0.03449
O11 0.00040 -0.00173 -0.00068
O12 -0.02736 -0.01086 -0.01805
O13 0.00431 0.01359 0.00071
O14 -0.00600 0.00253 -0.00430
O15 0.00031 0.00091 -0.00431
O16 -0.00221 -0.00875 -0.00047
O17 0.00213 -0.00237 -0.00517
O18 -0.00354 -0.01089 0.00041
O19 0.04361 0.04307 0.02500
O20 -0.06746 0.30651 -0.19012
O21 -0.02133 0.01095 0.04259
O22 0.00523 -0.00501 0.00776
O23 0.00141 -0.00321 -0.00228
O24 -0.00764 -0.01280 -0.00478
F1 -0.00087 0.00047 0.00354
F2 0.00192 0.00082 0.00397
F3 0.00277 -0.00041 -0.00107
F4 0.00030 -0.00004 -0.00210
K1 0.00003 -0.00033 -0.00067
K2 0.00088 -0.00092 0.00378
K3 -0.00069 0.00053 0.00047
K4 -0.00065 -0.00045 -0.00182
K5 -0.00017 -0.00262 -0.00124
K6 0.00056 0.00158 -0.00127
K7 -0.00103 -0.00228 0.00114
K8 -0.00293 0.00399 -0.00082
K9 -0.00135 -0.00288 -0.00246
K10 -0.00191 -0.00120 0.00357
K11 0.00133 0.00417 -0.00051
K12 0.00254 0.00199 0.00329
Ca1 0.00010 0.00080 -0.00142
Ca2 -0.00155 -0.00588 0.00189
Se1 -0.00276 0.01288 -0.00673
Se2 -0.00177 -0.00426 0.00171
Se3 0.00491 0.06133 0.00123
Se4 -0.00006 -0.01391 -0.00436
Se5 0.00447 -0.01517 0.00227
Se6 0.00003 0.01539 0.00206
Se7 0.04246 -0.34545 0.11153
Se8 0.00567 0.01165 0.00465
Pb1 -0.00223 0.00235 -0.00241
Pb2 0.00344 -0.00093 0.00418

O20 moved by 0.00249 0.00283 0.01452
O1 0.01194 0.00450 0.00262
O2 -0.00131 0.00353 -0.00163
O3 -0.00268 0.00151 0.00482
O4 0.00624 -0.00122 0.00900
O5 0.00819 -0.00215 -0.01679
O6 -0.00319 -0.01114 0.00116
O7 0.00925 0.01144 0.00701
O8 -0.00437 0.00268 -0.00458
O9 -0.00247 -0.00002 0.00761
O10 0.01445 -0.04765 0.03356
O11 0.00004 -0.00159 0.00009
O12 -0.02734 -0.01058 -0.01811
O13 0.00376 0.01204 0.00213
O14 -0.00521 0.00163 -0.00488
O15 -0.00228 0.00138 -0.00476
O16 -0.00006 0.00048 -0.00204
O17 0.00224 -0.00095 -0.00615
O18 -0.00425 -0.00255 -0.00331
O19 0.05546 -0.01328 0.03300
O20 -0.08160 0.18818 -0.19568
O21 -0.01192 -0.02881 0.03814
O22 0.00523 -0.00467 0.00851
O23 0.00400 -0.00068 -0.00530
O24 -0.00838 -0.01101 -0.00487
F1 -0.00103 0.00042 0.00444
F2 0.00147 -0.00330 0.00584
F3 0.00042 -0.00054 -0.00327
F4 0.00085 0.00033 0.00017
K1 -0.00001 -0.00034 -0.00149
K2 0.00181 -0.00373 -0.00123
K3 -0.00082 0.00106 -0.00049
K4 -0.00065 -0.00062 -0.00265
K5 0.00004 -0.00197 -0.00189
K6 0.00061 0.00154 -0.00180
K7 0.00013 0.00076 0.00354
K8 -0.00123 0.00000 -0.00051
K9 -0.00127 -0.00216 -0.00327
K10 0.00106 -0.00247 0.00055
K11 0.00026 0.00243 0.00033
K12 -0.00177 0.00023 -0.00020
Ca1 0.00025 0.00083 -0.00390
Ca2 0.01224 -0.00796 0.02051
Se1 -0.00293 0.01274 -0.00795
Se2 -0.00518 -0.00809 0.00037
Se3 0.00492 0.06004 0.00163
Se4 -0.00050 -0.01408 -0.00634
Se5 0.00497 -0.01375 0.00181
Se6 0.00039 0.01493 0.00244
Se7 0.02076 -0.13280 0.09808
Se8 0.00144 0.00298 0.00874
Pb1 -0.00188 0.00185 -0.00198
Pb2 -0.00006 0.00056 0.00900

O20 moved by -0.00249 -0.00283 -0.01452
O1 -0.00455 -0.00895 -0.00155
O2 -0.00249 0.00201 -0.00426
O3 0.00064 0.00043 -0.00059
O4 0.00344 -0.00057 0.00138
O5 0.00970 -0.00202 -0.02120
O6 -0.00348 -0.01146 -0.00215
O7 0.00880 0.00998 0.00282
O8 -0.00714 0.00475 -0.01068
O9 -0.00049 0.00065 0.00120
O10 0.00899 -0.03860 0.02654
O11 0.00240 -0.00132 -0.00611
O12 -0.02922 -0.01018 -0.02084
O13 0.00392 0.01061 -0.00160
O14 -0.00822 0.00224 -0.00731
O15 -0.00174 0.00000 0.00757
O16 0.00249 -0.00492 0.00707
O17 0.00155 -0.00017 -0.00428
O18 -0.00047 0.00897 0.00347
O19 0.00255 0.03522 0.01026
O20 0.06010 -0.09900 0.13707
O21 -0.00356 0.03352 -0.00069
O22 0.00410 -0.00293 0.00539
O23 0.00147 0.00007 0.00076
O24 -0.00814 -0.01089 -0.00458
F1 -0.00042 0.00023 0.00053
F2 0.00219 0.00583 -0.01165
F3 -0.00277 -0.00198 0.00801
F4 0.00050 -0.00056 -0.00323
K1 -0.00017 0.00003 0.00147
K2 0.00052 0.00525 0.00597
K3 0.00004 0.00107 0.00393
K4 -0.00053 -0.00046 0.00083
K5 -0.00095 -0.00233 0.00258
K6 0.00045 0.00127 0.00165
K7 0.00039 0.00005 -0.00501
K8 -0.00122 -0.00088 -0.00508
K9 -0.00007 -0.00152 0.00340
K10 -0.00088 -0.00015 -0.00433
K11 0.00049 -0.00037 0.00114
K12 0.00219 0.00458 -0.00073
Ca1 0.00075 0.00091 0.00364
Ca2 -0.01381 0.00690 -0.02020
Se1 -0.00260 0.01241 0.00120
Se2 0.00415 0.00000 -0.00278
Se3 0.00553 0.05653 0.00735
Se4 0.00010 -0.01403 0.00276
Se5 0.00171 -0.01243 0.00985
Se6 0.00118 0.01183 0.00475
Se7 -0.03969 0.01130 -0.11108
Se8 -0.00278 0.00215 -0.00428
Pb1 -0.00286 -0.00240 0.00338
Pb2 0.00795 -0.00071 -0.01173

O21 moved by 0.01500 0.00000 0.00000
O1 0.00203 -0.00339 0.00066
O2 -0.00232 0.00247 -0.00281
O3 0.00216 -0.00038 -0.00031
O4 0.00435 -0.00078 0.00400
O5 0.00913 -0.00207 -0.01980
O6 -0.00358 -0.01141 -0.00088
O7 0.00915 0.01057 0.00429
O8 -0.00618 0.00408 -0.00794
O9 -0.00110 0.00048 0.00341
O10 0.01132 -0.04222 0.02914
O11 0.00081 -0.00178 -0.00331
O12 -0.02842 -0.01035 -0.01996
O13 0.00347 0.00906 -0.00089
O14 0.00033 0.00069 -0.00811
O15 0.00350 0.00254 0.00717
O16 0.00111 -0.00168 0.00382
O17 0.00495 0.00147 -0.00726
O18 -0.00252 0.00455 0.00019
O19 0.09956 0.01548 0.00402
O20 -0.02313 0.06421 -0.03556
O21 -0.21046 0.00746 0.19662
O22 0.00584 -0.00423 0.00663
O23 0.00201 -0.00059 -0.00242
O24 -0.00711 -0.01053 -0.00423
F1 -0.00072 0.00020 0.00193
F2 0.00180 0.00186 -0.00450
F3 -0.00173 -0.00348 0.00384
F4 0.00041 0.00114 -0.00101
K1 -0.00042 0.00016 0.00022
K2 0.00107 0.00126 0.00415
K3 -0.00028 0.00110 0.00226
K4 -0.00045 -0.00050 -0.00016
K5 -0.00059 -0.00211 0.00098
K6 0.00033 0.00121 0.00044
K7 -0.00145 -0.00028 0.00043
K8 -0.00223 0.00049 -0.00301
K9 0.00106 -0.00204 -0.00100
K10 0.00191 -0.00010 -0.00332
K11 0.00228 0.00121 0.00012
K12 -0.00167 0.00097 -0.00171
Ca1 0.00144 0.00113 0.00065
Ca2 0.00332 -0.00206 0.00182
Se1 -0.00201 0.01233 -0.00236
Se2 0.00238 -0.00367 -0.00308
Se3 0.00515 0.05783 0.00555
Se4 -0.00070 -0.01397 -0.00064
Se5 0.00147 -0.01018 0.01032
Se6 -0.00340 0.01451 0.00508
Se7 0.14554 -0.09362 -0.16127
Se8 -0.00019 0.00171 0.00061
Pb1 -0.00230 -0.00072 0.00219
Pb2 -0.02488 0.00195 -0.00497

O21 moved by -0.01500 0.00000 0.00000
O1 0.00520 -0.00117 0.00039
O2 -0.00148 0.00304 -0.00306
O3 -0.00414 0.00229 0.00447
O4 0.00532 -0.00100 0.00636
O5 0.00877 -0.00210 -0.01821
O6 -0.00310 -0.01120 -0.00011
O7 0.00889 0.01083 0.00551
O8 -0.00535 0.00337 -0.00734
O9 -0.00185 0.00015 0.00538
O10 0.01208 -0.04399 0.03092
O11 0.00164 -0.00114 -0.00271
O12 -0.02814 -0.01040 -0.01899
O13 0.00416 0.01353 0.00141
O14 -0.01363 0.00312 -0.00428
O15 -0.00748 -0.00110 -0.00408
O16 0.00133 -0.00275 0.00122
O17 -0.00108 -0.00248 -0.00328
O18 -0.00218 0.00194 0.00002
O19 -0.04244 0.00570 0.04033
O20 0.00149 0.02942 -0.02438
O21 0.20254 -0.00401 -0.17120
O22 0.00347 -0.00335 0.00723
O23 0.00344 -0.00002 -0.00208
O24 -0.00938 -0.01135 -0.00522
F1 -0.00073 0.00045 0.00302
F2 0.00187 0.00077 -0.00148
F3 -0.00066 0.00089 0.00096
F4 0.00094 -0.00137 -0.00204
K1 0.00023 -0.00046 -0.00023
K2 0.00124 0.00027 0.00057
K3 -0.00050 0.00102 0.00119
K4 -0.00073 -0.00057 -0.00165
K5 -0.00034 -0.00219 -0.00026
K6 0.00073 0.00160 -0.00057
K7 0.00196 0.00112 -0.00193
K8 -0.00024 -0.00138 -0.00259
K9 -0.00251 -0.00168 0.00100
K10 -0.00174 -0.00245 -0.00034
K11 -0.00153 0.00083 0.00137
K12 0.00204 0.00387 0.00078
Ca1 -0.00042 0.00061 -0.00090
Ca2 -0.00566 0.00173 -0.00202
Se1 -0.00350 0.01282 -0.00438
Se2 -0.00328 -0.00435 0.00057
Se3 0.00530 0.05873 0.00345
Se4 0.00029 -0.01414 -0.00290
Se5 0.00524 -0.01592 0.00145
Se6 0.00490 0.01220 0.00222
Se7 -0.17022 -0.03107 0.16112
Se8 -0.00115 0.00339 0.00380
Pb1 -0.00244 0.00013 -0.00077
Pb2 0.03288 -0.00223 0.00225

O21 moved by 0.00389 0.01449 0.00001
O1 0.00229 -0.00361 0.00022
O2 -0.00179 0.00229 -0.00254
O3 -0.00074 0.00034 0.00246
O4 0.00469 -0.00086 0.00474
O5 0.00902 -0.00203 -0.01905
O6 -0.00323 -0.01100 -0.00084
O7 0.00909 0.01076 0.00501
O8 -0.00558 0.00370 -0.00704
O9 -0.00163 0.00025 0.00472
O10 0.01151 -0.04245 0.02965
O11 0.00101 -0.00214 -0.00431
O12 -0.02838 -0.01026 -0.01947
O13 0.00224 0.01053 0.00248
O14 -0.00717 0.00055 -0.00630
O15 -0.00336 0.00066 0.00424
O16 0.00219 -0.00021 0.00406
O17 0.00346 -0.00114 -0.00457
O18 -0.00138 0.00540 0.00043
O19 0.05972 -0.00148 0.00335
O20 0.00413 0.03733 -0.06249
O21 -0.05629 -0.05260 0.06289
O22 0.00519 -0.00315 0.00645
O23 0.00290 0.00044 -0.00129
O24 -0.00963 -0.00972 -0.00495
F1 -0.00073 0.00053 0.00254
F2 0.00173 0.00179 -0.00431
F3 -0.00228 -0.00191 0.00205
F4 0.00151 0.00295 -0.00088
K1 0.00007 -0.00078 0.00009
K2 0.00094 0.00160 0.00185
K3 -0.00032 0.00103 0.00182
K4 -0.00061 -0.00048 -0.00113
K5 -0.00053 -0.00218 0.00050
K6 0.00053 0.00158 0.00002
K7 -0.00058 -0.00007 -0.00025
K8 -0.00045 -0.00184 -0.00302
K9 -0.00093 0.00014 -0.00122
K10 0.00113 -0.00576 -0.00178
K11 0.00140 0.00922 -0.00230
K12 -0.00067 0.00040 -0.00056
Ca1 0.00012 -0.00089 -0.00064
Ca2 0.00149 -0.00226 0.00215
Se1 -0.00309 0.01275 -0.00223
Se2 0.00070 -0.00309 -0.00278
Se3 0.00535 0.05783 0.00455
Se4 -0.00033 -0.01385 -0.00237
Se5 0.00459 -0.00955 0.00440
Se6 0.00119 0.01343 0.00448
Se7 -0.00202 0.00180 0.00138
Se8 -0.00238 0.00035 -0.00014
Pb1 -0.00246 -0.00062 0.00049
Pb2 -0.00162 0.00626 -0.00055

O21 moved by -0.00389 -0.01449 -0.00001
O1 0.00497 -0.00094 0.00081
O2 -0.00203 0.00325 -0.00338
O3 -0.00126 0.00158 0.00173
O4 0.00497 -0.00093 0.00558
O5 0.00888 -0.00214 -0.01897
O6 -0.00345 -0.01160 -0.00018
O7 0.00895 0.01065 0.00479
O8 -0.00595 0.00375 -0.00826
O9 -0.00131 0.00038 0.00404
O10 0.01190 -0.04375 0.03040
O11 0.00144 -0.00078 -0.00176
O12 -0.02819 -0.01049 -0.01949
O13 0.00544 0.01211 -0.00196
O14 -0.00621 0.00330 -0.00588
O15 -0.00065 0.00070 -0.00138
O16 0.00028 -0.00422 0.00106
O17 0.00036 -0.00001 -0.00582
O18 -0.00330 0.00110 -0.00020
O19 -0.00126 0.02305 0.04024
O20 -0.02601 0.05636 0.00336
O21 0.03936 0.05564 -0.02330
O22 0.00416 -0.00446 0.00744
O23 0.00253 -0.00106 -0.00319
O24 -0.00691 -0.01218 -0.00451
F1 -0.00072 0.00012 0.00240
F2 0.00194 0.00084 -0.00167
F3 -0.00007 -0.00062 0.00276
F4 -0.00017 -0.00316 -0.00220
K1 -0.00025 0.00047 -0.00009
K2 0.00138 -0.00007 0.00289
K3 -0.00046 0.00109 0.00164
K4 -0.00057 -0.00059 -0.00066
K5 -0.00039 -0.00213 0.00023
K6 0.00053 0.00124 -0.00015
K7 0.00110 0.00089 -0.00123
K8 -0.00199 0.00097 -0.00261
K9 -0.00042 -0.00383 0.00134
K10 -0.00101 0.00313 -0.00189
K11 -0.00058 -0.00652 0.00343
K12 0.00109 0.00439 -0.00040
Ca1 0.00087 0.00262 0.00043
Ca2 -0.00388 0.00191 -0.00235
Se1 -0.00244 0.01240 -0.00444
Se2 -0.00168 -0.00494 0.00037
Se3 0.00510 0.05873 0.00446
Se4 -0.00007 -0.01426 -0.00114
Se5 0.00204 -0.01657 0.00730
Se6 0.00039 0.01335 0.00271
Se7 -0.01447 -0.12724 -0.01531
Se8 0.00101 0.00479 0.00445
Pb1 -0.00229 0.00004 0.00095
Pb2 0.00933 -0.00638 -0.00236

O21 moved by 0.00249 0.00283 0.01452
O1 0.00394 -0.00186 0.00161
O2 -0.00102 0.00181 0.00013
O3 -0.00405 0.00286 0.00486
O4 0.00646 -0.00109 0.01023
O5 0.00822 -0.00190 -0.01647
O6 -0.00361 -0.01161 0.00102
O7 0.00927 0.01135 0.00694
O8 -0.00435 0.00294 -0.00401
O9 -0.00305 -0.00015 0.00826
O10 0.01235 -0.04516 0.03238
O11 0.00017 -0.00268 0.00135
O12 -0.02773 -0.01022 -0.01786
O13 0.00128 0.01370 0.00246
O14 -0.01390 0.00306 -0.01263
O15 -0.00665 0.00175 0.00620
O16 0.00098 -0.00147 -0.00056
O17 0.00225 0.00154 -0.01147
O18 -0.00259 0.00169 -0.00015
O19 0.03212 -0.00396 -0.00976
O20 -0.01391 0.02406 -0.01212
O21 0.14302 -0.01211 -0.24630
O22 0.00312 -0.00336 0.00547
O23 0.00380 0.00070 -0.00129
O24 -0.00774 -0.01142 -0.00674
F1 -0.00095 0.00057 0.00421
F2 0.00186 0.00014 0.00010
F3 -0.00075 -0.00194 0.00042
F4 0.00130 0.00068 -0.00174
K1 -0.00011 -0.00073 -0.00078
K2 0.00070 -0.00005 -0.00098
K3 -0.00032 0.00113 -0.00019
K4 -0.00072 -0.00067 -0.00310
K5 -0.00049 -0.00195 -0.00159
K6 0.00053 0.00190 -0.00165
K7 0.00208 0.00190 -0.00200
K8 -0.00022 -0.00257 -0.00179
K9 -0.00316 -0.00253 -0.00054
K10 0.00033 -0.00413 0.00328
K11 0.00065 0.00252 0.00360
K12 0.00003 0.00262 0.00309
Ca1 0.00034 -0.00079 -0.00293
Ca2 -0.00681 0.00401 -0.00430
Se1 -0.00219 0.01336 -0.00949
Se2 0.00032 -0.00375 -0.00588
Se3 0.00528 0.05906 0.00126
Se4 -0.00034 -0.01374 -0.00719
Se5 0.01086 -0.01606 0.00509
Se6 -0.00046 0.01378 0.00903
Se7 -0.15949 -0.01154 0.25673
Se8 -0.00063 0.00105 0.00395
Pb1 -0.00238 0.00018 -0.00417
Pb2 0.01637 -0.00094 0.01607

O21 moved by -0.00249 -0.00283 -0.01452
O1 0.00332 -0.00269 -0.00060
O2 -0.00279 0.00373 -0.00604
O3 0.00204 -0.00094 -0.00068
O4 0.00321 -0.00069 0.00010
O5 0.00968 -0.00227 -0.02154
O6 -0.00306 -0.01098 -0.00202
O7 0.00876 0.01006 0.00285
O8 -0.00718 0.00450 -0.01130
O9 0.00010 0.00078 0.00051
O10 0.01105 -0.04105 0.02768
O11 0.00228 -0.00021 -0.00742
O12 -0.02884 -0.01053 -0.02110
O13 0.00643 0.00890 -0.00198
O14 0.00055 0.00078 0.00045
O15 0.00254 -0.00040 -0.00334
O16 0.00148 -0.00299 0.00561
O17 0.00149 -0.00268 0.00110
O18 -0.00212 0.00475 0.00035
O19 0.02658 0.02501 0.05275
O20 -0.00818 0.06914 -0.04714
O21 -0.14681 0.01633 0.27358
O22 0.00621 -0.00424 0.00844
O23 0.00167 -0.00132 -0.00322
O24 -0.00879 -0.01048 -0.00270
F1 -0.00050 0.00008 0.00073
F2 0.00181 0.00247 -0.00606
F3 -0.00160 -0.00056 0.00435
F4 0.00005 -0.00094 -0.00131
K1 -0.00007 0.00043 0.00077
K2 0.00161 0.00157 0.00569
K3 -0.00047 0.00100 0.00365
K4 -0.00046 -0.00040 0.00130
K5 -0.00042 -0.00235 0.00232
K6 0.00053 0.00091 0.00152
K7 -0.00153 -0.00106 0.00052
K8 -0.00222 0.00165 -0.00381
K9 0.00162 -0.00122 0.00044
K10 -0.00021 0.00160 -0.00696
K11 0.00008 -0.00044 -0.00214
K12 0.00039 0.00220 -0.00405
Ca1 0.00066 0.00256 0.00269
Ca2 0.00434 -0.00432 0.00409
Se1 -0.00335 0.01178 0.00280
Se2 -0.00130 -0.00428 0.00347
Se3 0.00517 0.05751 0.00775
Se4 -0.00006 -0.01437 0.00369
Se5 -0.00426 -0.01010 0.00665
Se6 0.00207 0.01296 -0.00189
Se7 0.12963 -0.11331 -0.25778
Se8 -0.00074 0.00410 0.00048
Pb1 -0.00237 -0.00076 0.00561
Pb2 -0.00802 0.00076 -0.01884

O22 moved by 0.01500 0.00000 0.00000
O1 0.00370 -0.00205 0.00169
O2 -0.00139 0.00208 -0.00129
O3 -0.00184 0.00149 0.00082
O4 0.00645 -0.00011 0.00751
O5 0.00853 -0.00178 -0.01752
O6 0.00478 -0.00670 0.00615
O7 0.00949 0.01112 0.00557
O8 -0.00280 -0.00014 -0.00454
O9 -0.00229 -0.00014 0.00648
O10 0.01203 -0.04391 0.03159
O11 0.00723 -0.00192 -0.00702
O12 -0.02795 -0.01015 -0.01841
O13 0.00034 0.01096 -0.00218
O14 -0.01093 0.00074 -0.01059
O15 -0.00269 0.00081 0.00342
O16 0.00234 -0.00253 0.00266
O17 -0.02670 0.00930 -0.00070
O18 -0.00255 0.00377 0.00139
O19 0.03110 0.00930 0.02382
O20 -0.01022 0.04600 -0.02922
O21 -0.00662 0.00213 0.01711
O22 -0.20855 0.10498 -0.16777
O23 0.00223 0.00034 -0.00007
O24 0.01473 0.00154 0.01694
F1 -0.00387 0.00009 0.00474
F2 0.00171 0.00118 -0.00187
F3 -0.00159 -0.00119 0.00341
F4 0.00820 -0.00631 -0.00462
K1 -0.00269 -0.00193 0.00291
K2 0.00109 0.00084 0.00140
K3 -0.00035 0.00120 0.00012
K4 -0.00032 -0.00027 -0.00163
K5 -0.00045 -0.00208 -0.00059
K6 0.00340 -0.00013 -0.00207
K7 0.00020 0.00043 -0.00168
K8 -0.00137 -0.00041 -0.00573
K9 -0.00206 0.00078 0.00234
K10 0.00264 -0.00040 0.00141
K11 -0.00300 0.00047 0.00376
K12 -0.00243 0.00034 0.00013
Ca1 0.00790 -0.00176 0.00266
Ca2 -0.00110 -0.00022 -0.00221
Se1 -0.01063 0.00550 -0.00391
Se2 -0.00033 -0.00383 -0.00377
Se3 0.00526 0.05870 0.00238
Se4 -0.00099 -0.01418 -0.00443
Se5 0.00823 -0.01477 0.01100
Se6 0.20268 -0.10099 0.14296
Se7 -0.01244 -0.06209 -0.00691
Se8 0.00049 0.00196 0.00007
Pb1 -0.00248 -0.00026 -0.00256
Pb2 0.00585 0.00417 -0.00311

O22 moved by -0.01500 0.00000 0.00000
O1 0.00356 -0.00249 -0.00066
O2 -0.00242 0.00345 -0.00460
O3 -0.00018 0.00047 0.00339
O4 0.00320 -0.00167 0.00283
O5 0.00937 -0.00239 -0.02048
O6 -0.01152 -0.01590 -0.00723
O7 0.00854 0.01028 0.00423
O8 -0.00874 0.00761 -0.01076
O9 -0.00067 0.00076 0.00231
O10 0.01137 -0.04230 0.02848
O11 -0.00481 -0.00100 0.00097
O12 -0.02862 -0.01060 -0.02053
O13 0.00734 0.01160 0.00270
O14 -0.00252 0.00313 -0.00163
O15 -0.00137 0.00056 -0.00052
O16 0.00014 -0.00192 0.00244
O17 0.03017 -0.01013 -0.00989
O18 -0.00214 0.00270 -0.00117
O19 0.02748 0.01196 0.01966
O20 -0.01157 0.04756 -0.03046
O21 -0.00899 0.00170 0.02079
O22 0.21129 -0.10696 0.17070
O23 0.00322 -0.00096 -0.00441
O24 -0.03070 -0.02344 -0.02566
F1 0.00244 0.00052 0.00027
F2 0.00196 0.00144 -0.00409
F3 -0.00077 -0.00133 0.00137
F4 -0.00690 0.00617 0.00156
K1 0.00257 0.00163 -0.00291
K2 0.00122 0.00069 0.00331
K3 -0.00044 0.00092 0.00334
K4 -0.00087 -0.00080 -0.00018
K5 -0.00046 -0.00223 0.00130
K6 -0.00235 0.00293 0.00189
K7 0.00035 0.00040 0.00019
K8 -0.00105 -0.00049 0.00011
K9 0.00074 -0.00446 -0.00217
K10 -0.00254 -0.00209 -0.00503
K11 0.00330 0.00151 -0.00206
K12 0.00286 0.00446 -0.00107
Ca1 -0.00701 0.00391 -0.00317
Ca2 -0.00134 -0.00009 0.00197
Se1 0.00514 0.01968 -0.00276
Se2 -0.00064 -0.00421 0.00132
Se3 0.00519 0.05786 0.00661
Se4 0.00060 -0.01393 0.00090
Se5 -0.00156 -0.01139 0.00073
Se6 -0.19418 0.12153 -0.12536
Se7 -0.00558 -0.06314 -0.00510
Se8 -0.00188 0.00317 0.00429
Pb1 -0.00227 -0.00032 0.00396
Pb2 0.00204 -0.00440 0.00033

O22 moved by 0.00389 0.01449 0.00001
O1 0.00360 -0.00235 -0.00034
O2 -0.00234 0.00340 -0.00437
O3 0.00016 0.00368 0.00219
O4 0.00455 -0.00161 0.00493
O5 0.00919 -0.00212 -0.01943
O6 -0.00623 -0.01647 -0.00192
O7 0.00890 0.01078 0.00417
O8 -0.00873 0.00826 -0.01085
O9 -0.00077 0.00097 0.00264
O10 0.01158 -0.04282 0.02933
O11 -0.00050 -0.00262 -0.00015
O12 -0.02849 -0.01051 -0.01974
O13 0.00845 0.02679 0.00209
O14 -0.00455 0.00358 -0.00295
O15 -0.00159 0.00053 -0.00033
O16 0.00158 -0.00299 0.00265
O17 0.00574 -0.00500 -0.02136
O18 -0.00220 0.00266 -0.00042
O19 0.02799 0.01246 0.01977
O20 -0.01155 0.04802 -0.03069
O21 -0.00793 0.00276 0.01884
O22 0.05262 -0.10754 0.08119
O23 0.00307 -0.00077 -0.00336
O24 0.01205 -0.04362 0.01296
F1 0.00041 0.00102 -0.00383
F2 0.00194 0.00135 -0.00372
F3 -0.00096 -0.00048 0.00234
F4 -0.00431 0.00223 0.00104
K1 -0.00380 -0.00151 0.00103
K2 0.00120 0.00071 0.00306
K3 -0.00012 0.00129 0.00286
K4 -0.00087 -0.00163 -0.00026
K5 -0.00077 -0.00180 0.00146
K6 0.00050 0.00518 0.00098
K7 0.00025 0.00030 -0.00024
K8 -0.00059 0.00017 -0.00219
K9 0.00037 -0.00495 -0.00149
K10 0.00026 -0.00302 -0.00672
K11 0.00252 0.00499 -0.00117
K12 0.00034 0.00156 -0.00173
Ca1 -0.00436 0.01641 -0.00860
Ca2 -0.00113 -0.00037 0.00091
Se1 -0.00125 0.01559 -0.00494
Se2 -0.00065 -0.00424 0.00082
Se3 0.00520 0.05816 0.00538
Se4 0.00065 -0.01483 0.00060
Se5 -0.00200 -0.02112 0.00364
Se6 -0.05865 0.12524 -0.05710
Se7 -0.00702 -0.06309 -0.00384
Se8 -0.00164 0.00360 0.00341
Pb1 -0.00238 -0.00069 0.00218
Pb2 0.00227 -0.00558 0.00128

O22 moved by -0.00389 -0.01449 -0.00001
O1 0.00366 -0.00220 0.00136
O2 -0.00148 0.00214 -0.00155
O3 -0.00217 -0.00176 0.00201
O4 0.00511 -0.00018 0.00540
O5 0.00872 -0.00205 -0.01859
O6 -0.00049 -0.00620 0.00090
O7 0.00914 0.01063 0.00562
O8 -0.00283 -0.00076 -0.00447
O9 -0.00217 -0.00034 0.00611
O10 0.01182 -0.04338 0.03072
O11 0.00291 -0.00028 -0.00586
O12 -0.02808 -0.01025 -0.01923
O13 -0.00071 -0.00398 -0.00155
O14 -0.00881 0.00031 -0.00916
O15 -0.00245 0.00083 0.00321
O16 0.00087 -0.00146 0.00240
O17 -0.00179 0.00408 0.01075
O18 -0.00249 0.00379 0.00061
O19 0.03057 0.00881 0.02369
O20 -0.01024 0.04555 -0.02900
O21 -0.00770 0.00111 0.01907
O22 -0.04291 0.09777 -0.06646
O23 0.00239 0.00015 -0.00117
O24 -0.02847 0.02182 -0.02231
F1 -0.00184 -0.00038 0.00870
F2 0.00172 0.00127 -0.00225
F3 -0.00139 -0.00204 0.00243
F4 0.00560 -0.00245 -0.00405
K1 0.00360 0.00124 -0.00105
K2 0.00111 0.00082 0.00167
K3 -0.00066 0.00084 0.00061
K4 -0.00031 0.00055 -0.00153
K5 -0.00015 -0.00250 -0.00073
K6 0.00058 -0.00237 -0.00118
K7 0.00029 0.00054 -0.00124
K8 -0.00184 -0.00108 -0.00339
K9 -0.00169 0.00125 0.00162
K10 -0.00014 0.00055 0.00302
K11 -0.00184 -0.00294 0.00266
K12 0.00008 0.00329 0.00078
Ca1 0.00473 -0.01400 0.00766
Ca2 -0.00131 0.00006 -0.00112
Se1 -0.00424 0.00959 -0.00179
Se2 -0.00032 -0.00381 -0.00324
Se3 0.00525 0.05840 0.00364
Se4 -0.00104 -0.01329 -0.00410
Se5 0.00857 -0.00504 0.00797
Se6 0.06033 -0.09742 0.06434
Se7 -0.01098 -0.06216 -0.00814
Se8 0.00026 0.00153 0.00102
Pb1 -0.00236 0.00011 -0.00073
Pb2 0.00560 0.00528 -0.00406

O22 moved by 0.00249 0.00283 0.01452
O1 0.00384 -0.00173 0.00317
O2 -0.00073 0.00123 0.00066
O3 0.00084 0.00296 -0.00212
O4 0.00587 0.00021 0.00945
O5 0.00865 -0.00135 -0.01532
O6 0.00530 -0.00804 0.00455
O7 0.00910 0.01092 0.00610
O8 -0.00300 0.00015 -0.00500
O9 -0.00292 -0.00024 0.00775
O10 0.01254 -0.04508 0.03340
O11 0.00235 -0.00079 -0.00767
O12 -0.02794 -0.00962 -0.01635
O13 0.00210 0.01082 -0.00447
O14 -0.01084 0.00156 -0.01443
O15 -0.00316 0.00103 0.00584
O16 0.00245 -0.00299 0.00514
O17 0.00488 -0.02553 0.03196
O18 -0.00258 0.00403 0.00290
O19 0.03130 0.00979 0.02214
O20 -0.01072 0.04605 -0.02825
O21 -0.00799 0.00170 0.01734
O22 -0.17973 0.11054 -0.24361
O23 0.00162 0.00073 0.00264
O24 0.02004 -0.00684 0.00779
F1 -0.00227 -0.00446 0.00956
F2 0.00148 0.00103 -0.00068
F3 -0.00137 -0.00268 0.00465
F4 0.00299 -0.00077 -0.00789
K1 0.00176 0.00139 0.00363
K2 0.00110 0.00085 0.00047
K3 -0.00073 0.00148 -0.00106
K4 -0.00047 0.00005 -0.00212
K5 0.00014 -0.00162 -0.00235
K6 0.00124 0.00012 0.00043
K7 0.00017 0.00050 -0.00266
K8 -0.00212 -0.00069 -0.00650
K9 -0.00103 -0.00126 0.00336
K10 0.00148 -0.00418 -0.00136
K11 -0.00252 0.00142 0.00712
K12 -0.00151 0.00005 0.00043
Ca1 0.00329 -0.00281 0.01361
Ca2 -0.00108 -0.00002 -0.00487
Se1 -0.00980 0.00672 -0.00460
Se2 -0.00028 -0.00379 -0.00672
Se3 0.00504 0.05910 -0.00050
Se4 -0.00010 -0.01460 -0.00512
Se5 0.00561 -0.01516 0.01580
Se6 0.14440 -0.07054 0.18381
Se7 -0.01059 -0.06223 -0.00760
Se8 0.00081 0.00237 -0.00342
Pb1 -0.00249 -0.00063 -0.00580
Pb2 0.00560 0.01086 -0.00317

O22 moved by -0.00249 -0.00283 -0.01452
O1 0.00342 -0.00281 -0.00213
O2 -0.00308 0.00430 -0.00655
O3 -0.00289 -0.00104 0.00637
O4 0.00381 -0.00200 0.00091
O5 0.00924 -0.00282 -0.02270
O6 -0.01206 -0.01455 -0.00560
O7 0.00894 0.01049 0.00371
O8 -0.00853 0.00730 -0.01028
O9 -0.00004 0.00086 0.00104
O10 0.01086 -0.04112 0.02666
O11 0.00007 -0.00211 0.00169
O12 -0.02862 -0.01113 -0.02262
O13 0.00557 0.01174 0.00501
O14 -0.00259 0.00233 0.00219
O15 -0.00089 0.00034 -0.00294
O16 0.00001 -0.00144 -0.00010
O17 -0.00082 0.02355 -0.04125
O18 -0.00212 0.00244 -0.00270
O19 0.02731 0.01148 0.02130
O20 -0.01108 0.04752 -0.03145
O21 -0.00763 0.00217 0.02052
O22 0.17758 -0.11020 0.24796
O23 0.00384 -0.00134 -0.00715
O24 -0.03571 -0.01522 -0.01695
F1 0.00084 0.00518 -0.00467
F2 0.00218 0.00158 -0.00529
F3 -0.00098 0.00012 0.00013
F4 -0.00159 0.00050 0.00485
K1 -0.00192 -0.00169 -0.00368
K2 0.00121 0.00068 0.00424
K3 -0.00004 0.00064 0.00452
K4 -0.00072 -0.00112 0.00030
K5 -0.00107 -0.00268 0.00307
K6 -0.00006 0.00248 -0.00100
K7 0.00036 0.00033 0.00117
K8 -0.00032 -0.00022 0.00090
K9 -0.00029 -0.00242 -0.00322
K10 -0.00136 0.00171 -0.00223
K11 0.00323 0.00062 -0.00564
K12 0.00192 0.00477 -0.00135
Ca1 -0.00250 0.00504 -0.01402
Ca2 -0.00134 -0.00028 0.00464
Se1 0.00431 0.01846 -0.00216
Se2 -0.00069 -0.00425 0.00427
Se3 0.00541 0.05746 0.00951
Se4 -0.00030 -0.01349 0.00157
Se5 0.00112 -0.01101 -0.00413
Se6 -0.13240 0.09002 -0.16786
Se7 -0.00743 -0.06303 -0.00436
Se8 -0.00217 0.00274 0.00783
Pb1 -0.00226 0.00006 0.00722
Pb2 0.00230 -0.01097 0.00045

O23 moved by 0.01500 0.00000 0.00000
O1 0.00403 -0.00193 0.00178
O2 -0.00014 0.00164 -0.00244
O3 -0.00051 0.00096 0.00080
O4 0.00488 0.00053 0.00969
O5 0.01439 -0.00499 -0.02405
O6 -0.00275 -0.01091 -0.00106
O7 0.00844 0.01042 0.00378
O8 -0.00643 0.00435 -0.00884
O9 -0.00296 -0.00131 0.00329
O10 0.01657 -0.04680 0.02970
O11 0.00171 -0.00183 -0.00311
O12 -0.02868 -0.01331 -0.02563
O13 0.00377 0.01134 -0.00042
O14 -0.00738 0.00205 -0.00790
O15 0.00135 0.00090 0.00271
O16 -0.02260 0.00992 0.00844
O17 0.00421 -0.00095 -0.00739
O18 0.02665 0.01897 -0.01236
O19 0.03093 0.01140 0.02255
O20 -0.01153 0.04832 -0.02873
O21 -0.00852 0.00231 0.02009
O22 0.00416 -0.00331 0.00578
O23 -0.19613 0.00619 0.16632
O24 -0.00813 -0.01073 -0.00453
F1 -0.00063 0.00028 0.00163
F2 0.00104 0.00348 -0.00230
F3 0.00091 -0.00174 0.00366
F4 0.00074 0.00005 -0.00236
K1 -0.00009 -0.00029 0.00065
K2 0.00298 -0.00103 0.00247
K3 -0.00069 0.00135 0.00228
K4 -0.00088 -0.00085 -0.00009
K5 -0.00004 -0.00209 0.00118
K6 0.00077 0.00156 0.00130
K7 0.00229 0.00354 -0.00258
K8 -0.00673 0.00087 -0.00645
K9 -0.00072 -0.00181 0.00054
K10 -0.00043 -0.00215 -0.00025
K11 0.00063 0.00134 0.00190
K12 0.00051 0.00218 -0.00068
Ca1 0.00050 0.00045 0.00146
Ca2 -0.00546 -0.00641 -0.00553
Se1 -0.00519 0.01305 -0.00336
Se2 -0.00293 -0.00174 -0.00185
Se3 -0.00022 0.06362 0.01166
Se4 0.00074 -0.01418 -0.00005
Se5 0.00363 -0.01319 0.00748
Se6 0.00030 0.01236 0.00496
Se7 -0.00836 -0.06385 -0.00846
Se8 0.17783 -0.03363 -0.15861
Pb1 0.01293 0.00319 0.00408
Pb2 0.00128 0.00234 -0.00112

O23 moved by -0.01500 0.00000 0.00000
O1 0.00320 -0.00259 -0.00075
O2 -0.00367 0.00389 -0.00345
O3 -0.00151 0.00098 0.00341
O4 0.00479 -0.00232 0.00064
O5 0.00340 0.00086 -0.01387
O6 -0.00393 -0.01170 0.00006
O7 0.00961 0.01099 0.00603
O8 -0.00510 0.00310 -0.00645
O9 0.00003 0.00194 0.00546
O10 0.00678 -0.03937 0.03042
O11 0.00074 -0.00108 -0.00295
O12 -0.02788 -0.00738 -0.01323
O13 0.00391 0.01129 0.00093
O14 -0.00605 0.00181 -0.00432
O15 -0.00545 0.00045 0.00021
O16 0.02484 -0.01422 -0.00312
O17 -0.00042 -0.00017 -0.00307
O18 -0.03051 -0.01222 0.01179
O19 0.02765 0.00986 0.02091
O20 -0.01026 0.04524 -0.03096
O21 -0.00710 0.00155 0.01779
O22 0.00515 -0.00428 0.00810
O23 0.19536 -0.00660 -0.16012
O24 -0.00839 -0.01117 -0.00495
F1 -0.00082 0.00037 0.00332
F2 0.00261 -0.00089 -0.00365
F3 -0.00324 -0.00076 0.00111
F4 0.00061 -0.00028 -0.00069
K1 -0.00010 -0.00002 -0.00066
K2 -0.00070 0.00251 0.00226
K3 -0.00009 0.00077 0.00117
K4 -0.00030 -0.00022 -0.00172
K5 -0.00089 -0.00221 -0.00047
K6 0.00029 0.00126 -0.00144
K7 -0.00179 -0.00269 0.00109
K8 0.00410 -0.00177 0.00073
K9 -0.00062 -0.00186 -0.00038
K10 0.00057 -0.00036 -0.00339
K11 0.00011 0.00069 -0.00042
K12 -0.00012 0.00266 -0.00026
Ca1 0.00051 0.00129 -0.00170
Ca2 0.00306 0.00604 0.00526
Se1 -0.00032 0.01210 -0.00335
Se2 0.00205 -0.00631 -0.00061
Se3 0.01075 0.05289 -0.00283
Se4 -0.00117 -0.01393 -0.00347
Se5 0.00305 -0.01299 0.00423
Se6 0.00128 0.01438 0.00227
Se7 -0.00966 -0.06139 -0.00351
Se8 -0.17349 0.03795 0.15243
Pb1 -0.01749 -0.00362 -0.00215
Pb2 0.00662 -0.00250 -0.00165

O23 moved by 0.00389 0.01449 0.00001
O1 0.00179 -0.00056 0.00012
O2 -0.00185 0.00415 -0.00420
O3 -0.00122 0.00092 0.00279
O4 0.00521 0.00051 0.01046
O5 0.01212 -0.00332 -0.01942
O6 -0.00275 -0.01054 -0.00008
O7 0.00828 0.01023 0.00406
O8 -0.00581 0.00369 -0.00758
O9 -0.00350 -0.00326 0.00438
O10 0.01094 -0.04373 0.03086
O11 0.00075 -0.00158 -0.00155
O12 -0.02942 -0.01183 -0.01836
O13 0.00408 0.01172 0.00048
O14 -0.00619 0.00219 -0.00426
O15 -0.00093 0.00173 0.00137
O16 0.00937 -0.01538 -0.01525
O17 0.00040 -0.00126 -0.00283
O18 0.02309 -0.00908 -0.02407
O19 0.02927 0.01201 0.02241
O20 -0.01094 0.05004 -0.03052
O21 -0.00826 0.00285 0.02013
O22 0.00517 -0.00430 0.00770
O23 -0.04115 -0.05184 0.02998
O24 -0.00880 -0.01165 -0.00475
F1 -0.00075 0.00053 0.00258
F2 0.00250 0.00429 -0.00260
F3 -0.00103 0.00042 0.00130
F4 0.00068 0.00009 -0.00163
K1 0.00003 -0.00039 -0.00019
K2 0.00238 0.00519 0.00161
K3 -0.00046 0.00018 0.00207
K4 -0.00076 -0.00012 -0.00080
K5 -0.00043 -0.00346 0.00037
K6 0.00066 0.00143 -0.00057
K7 0.00105 -0.00200 -0.00040
K8 -0.00188 0.00290 -0.00292
K9 -0.00061 -0.00186 -0.00035
K10 -0.00014 -0.00176 -0.00105
K11 0.00019 0.00154 0.00023
K12 0.00063 0.00164 0.00023
Ca1 0.00015 0.00065 -0.00055
Ca2 -0.00242 -0.00615 -0.00058
Se1 -0.00447 0.01271 -0.00595
Se2 0.00083 -0.00419 0.00063
Se3 0.00548 0.06269 0.00603
Se4 0.00069 -0.01353 -0.00201
Se5 0.00283 -0.01315 0.00463
Se6 0.00135 0.01452 0.00216
Se7 -0.00862 -0.06589 -0.00665
Se8 0.00588 0.06891 0.01014
Pb1 0.00139 0.00589 -0.00375
Pb2 0.00527 -0.00280 -0.00384

O23 moved by -0.00389 -0.01449 -0.00001
O1 0.00550 -0.00400 0.00090
O2 -0.00198 0.00140 -0.00170
O3 -0.00082 0.00102 0.00144
O4 0.00446 -0.00228 -0.00009
O5 0.00576 -0.00082 -0.01854
O6 -0.00392 -0.01206 -0.00091
O7 0.00976 0.01118 0.00577
O8 -0.00570 0.00374 -0.00767
O9 0.00053 0.00387 0.00445
O10 0.01245 -0.04247 0.02918
O11 0.00168 -0.00133 -0.00447
O12 -0.02714 -0.00889 -0.02058
O13 0.00360 0.01092 0.00004
O14 -0.00723 0.00168 -0.00792
O15 -0.00315 -0.00035 0.00148
O16 -0.00690 0.01067 0.02033
O17 0.00336 0.00016 -0.00758
O18 -0.02724 0.01538 0.02394
O19 0.02928 0.00924 0.02103
O20 -0.01084 0.04351 -0.02920
O21 -0.00734 0.00100 0.01773
O22 0.00416 -0.00330 0.00621
O23 0.04771 0.05183 -0.03626
O24 -0.00772 -0.01024 -0.00470
F1 -0.00070 0.00012 0.00239
F2 0.00119 -0.00171 -0.00336
F3 -0.00132 -0.00296 0.00345
F4 0.00066 -0.00032 -0.00141
K1 -0.00021 0.00008 0.00017
K2 -0.00025 -0.00420 0.00337
K3 -0.00032 0.00194 0.00137
K4 -0.00042 -0.00094 -0.00103
K5 -0.00049 -0.00083 0.00033
K6 0.00040 0.00138 0.00042
K7 -0.00053 0.00304 -0.00108
K8 -0.00055 -0.00383 -0.00267
K9 -0.00072 -0.00181 0.00049
K10 0.00028 -0.00072 -0.00262
K11 0.00055 0.00049 0.00122
K12 -0.00023 0.00321 -0.00117
Ca1 0.00085 0.00110 0.00027
Ca2 -0.00001 0.00592 0.00043
Se1 -0.00105 0.01244 -0.00080
Se2 -0.00180 -0.00389 -0.00304
Se3 0.00502 0.05377 0.00291
Se4 -0.00109 -0.01458 -0.00158
Se5 0.00384 -0.01302 0.00704
Se6 0.00024 0.01223 0.00501
Se7 -0.00943 -0.05936 -0.00528
Se8 -0.00872 -0.06354 -0.00397
Pb1 -0.00614 -0.00649 0.00521
Pb2 0.00267 0.00258 0.00106

O23 moved by 0.00249 0.00283 0.01452
O1 0.00326 -0.00357 -0.00369
O2 -0.00373 0.00402 -0.00665
O3 -0.00296 0.00102 0.00648
O4 0.00706 0.00209 0.02277
O5 0.01560 -0.00127 -0.01609
O6 -0.00161 -0.00880 0.00256
O7 0.00790 0.00968 0.00629
O8 -0.00393 0.00147 -0.00321
O9 -0.00457 -0.00408 0.01002
O10 0.00861 -0.03688 0.02303
O11 -0.00110 -0.00102 0.00442
O12 -0.03231 -0.00813 -0.01391
O13 0.00411 0.01139 0.00273
O14 -0.00437 0.00128 -0.00063
O15 -0.00016 0.00054 -0.00590
O16 -0.00460 -0.01552 0.04094
O17 -0.00186 0.00098 0.00034
O18 -0.01104 -0.02056 -0.02360
O19 0.02878 0.01108 0.02221
O20 -0.01161 0.04781 -0.03280
O21 -0.00815 0.00315 0.02013
O22 0.00681 -0.00551 0.01183
O23 0.12392 -0.01873 -0.24516
O24 -0.00729 -0.01021 -0.00198
F1 -0.00103 0.00066 0.00464
F2 0.00262 0.00418 -0.00768
F3 -0.00089 -0.00221 -0.00018
F4 0.00023 -0.00078 0.00265
K1 0.00020 -0.00043 -0.00277
K2 0.00145 0.00145 0.00660
K3 -0.00096 -0.00015 0.00171
K4 -0.00097 0.00071 -0.00257
K5 0.00016 -0.00411 -0.00009
K6 0.00090 0.00114 -0.00335
K7 0.00001 -0.00043 0.00520
K8 -0.00203 -0.00058 0.00151
K9 -0.00044 -0.00150 -0.00263
K10 0.00189 0.00057 -0.00426
K11 -0.00011 -0.00054 -0.00427
K12 -0.00171 0.00548 -0.00321
Ca1 -0.00028 0.00153 -0.00644
Ca2 0.00106 0.00293 0.01080
Se1 -0.00740 0.01219 -0.01496
Se2 -0.00128 -0.00350 0.00807
Se3 0.00948 0.05341 0.01182
Se4 0.00217 -0.01189 -0.00956
Se5 0.00281 -0.01277 -0.00041
Se6 0.00057 0.01395 -0.00323
Se7 -0.00920 -0.06591 -0.00480
Se8 -0.10783 0.05179 0.21064
Pb1 -0.00285 -0.00144 -0.01081
Pb2 0.00665 -0.00401 -0.00250

O23 moved by -0.00249 -0.00283 -0.01452
O1 0.00397 -0.00098 0.00470
O2 -0.00009 0.00152 0.00071
O3 0.00091 0.00092 -0.00224
O4 0.00258 -0.00382 -0.01222
O5 0.00246 -0.00289 -0.02189
O6 -0.00505 -0.01378 -0.00354
O7 0.01012 0.01171 0.00351
O8 -0.00759 0.00596 -0.01204
O9 0.00157 0.00464 -0.00118
O10 0.01480 -0.04925 0.03692
O11 0.00352 -0.00189 -0.01040
O12 -0.02435 -0.01254 -0.02489
O13 0.00358 0.01126 -0.00220
O14 -0.00905 0.00259 -0.01153
O15 -0.00384 0.00083 0.00877
O16 0.00760 0.01141 -0.03712
O17 0.00564 -0.00210 -0.01073
O18 0.00610 0.02714 0.02412
O19 0.02982 0.01021 0.02128
O20 -0.01019 0.04574 -0.02687
O21 -0.00748 0.00071 0.01779
O22 0.00253 -0.00209 0.00209
O23 -0.12967 0.01796 0.25134
O24 -0.00925 -0.01168 -0.00746
F1 -0.00042 -0.00001 0.00031
F2 0.00103 -0.00151 0.00166
F3 -0.00146 -0.00036 0.00498
F4 0.00112 0.00056 -0.00571
K1 -0.00038 0.00012 0.00275
K2 0.00084 0.00005 -0.00184
K3 0.00017 0.00225 0.00175
K4 -0.00022 -0.00176 0.00075
K5 -0.00107 -0.00021 0.00082
K6 0.00016 0.00167 0.00320
K7 0.00052 0.00131 -0.00666
K8 -0.00054 -0.00033 -0.00722
K9 -0.00089 -0.00217 0.00276
K10 -0.00178 -0.00308 0.00057
K11 0.00085 0.00260 0.00574
K12 0.00213 -0.00067 0.00225
Ca1 0.00126 0.00021 0.00617
Ca2 -0.00346 -0.00318 -0.01094
Se1 0.00183 0.01296 0.00815
Se2 0.00032 -0.00451 -0.01045
Se3 0.00092 0.06306 -0.00268
Se4 -0.00253 -0.01620 0.00597
Se5 0.00385 -0.01341 0.01205
Se6 0.00102 0.01281 0.01037
Se7 -0.00883 -0.05937 -0.00724
Se8 0.11709 -0.04728 -0.21676
Pb1 -0.00142 0.00099 0.01265
Pb2 0.00125 0.00386 -0.00031

O24 moved by 0.01500 0.00000 0.00000
O1 0.00373 -0.00240 -0.00028
O2 -0.00201 0.00282 -0.00315
O3 -0.00142 0.00187 0.00248
O4 0.00475 -0.00071 0.00433
O5 0.00908 -0.00205 -0.01876
O6 -0.00075 -0.01049 0.00016
O7 0.00913 0.01103 0.00468
O8 -0.00529 0.00347 -0.00759
O9 -0.00146 0.00026 0.00444
O10 0.01173 -0.04308 0.03026
O11 0.00243 -0.00387 -0.00721
O12 -0.02834 -0.01031 -0.01920
O13 0.00328 0.01003 0.00078
O14 -0.00757 0.00420 -0.00531
O15 -0.00260 0.00008 0.00053
O16 0.00683 -0.00437 0.00761
O17 0.02811 0.03278 -0.02043
O18 -0.00048 0.00380 0.00052
O19 0.02757 0.01245 0.02170
O20 -0.01027 0.04596 -0.02991
O21 -0.00668 0.00021 0.01963
O22 0.02715 0.01074 0.02862
O23 0.00285 -0.00090 -0.00113
O24 -0.23024 -0.21358 -0.06903
F1 -0.00130 -0.00033 0.00325
F2 0.00188 0.00138 -0.00292
F3 -0.00252 0.00192 0.00269
F4 0.00632 0.00149 -0.00373
K1 0.00213 -0.00141 0.00297
K2 0.00117 0.00087 0.00227
K3 -0.00054 0.00104 0.00164
K4 -0.00057 -0.00049 -0.00099
K5 -0.00025 -0.00215 0.00036
K6 0.00138 0.00072 -0.00160
K7 0.00044 -0.00004 -0.00117
K8 0.00187 0.00011 -0.00448
K9 -0.00049 -0.00234 0.00045
K10 0.00036 -0.00030 -0.00114
K11 -0.00354 0.00182 0.00082
K12 0.00891 0.01160 0.00352
Ca1 -0.00427 0.00663 -0.00242
Ca2 -0.00167 -0.00088 0.00022
Se1 -0.00583 0.01096 -0.00101
Se2 -0.00053 -0.00364 -0.00055
Se3 0.00522 0.05833 0.00408
Se4 -0.00023 -0.01445 -0.00181
Se5 0.00369 -0.01376 0.00558
Se6 0.15939 0.15943 0.05452
Se7 -0.00858 -0.06018 -0.00603
Se8 -0.00439 0.00529 -0.00064
Pb1 -0.00242 -0.00019 0.00048
Pb2 0.00484 -0.00941 0.00192

O24 moved by -0.01500 0.00000 0.00000
O1 0.00353 -0.00214 0.00132
O2 -0.00180 0.00271 -0.00274
O3 -0.00060 0.00007 0.00173
O4 0.00492 -0.00108 0.00602
O5 0.00882 -0.00212 -0.01924
O6 -0.00594 -0.01212 -0.00118
O7 0.00891 0.01038 0.00513
O8 -0.00624 0.00398 -0.00769
O9 -0.00150 0.00036 0.00435
O10 0.01167 -0.04314 0.02981
O11 -0.00001 0.00095 0.00116
O12 -0.02822 -0.01044 -0.01975
O13 0.00441 0.01257 -0.00025
O14 -0.00586 -0.00032 -0.00693
O15 -0.00145 0.00130 0.00237
O16 -0.00433 -0.00008 -0.00249
O17 -0.02485 -0.03490 0.01030
O18 -0.00419 0.00267 -0.00031
O19 0.03102 0.00885 0.02175
O20 -0.01153 0.04761 -0.02976
O21 -0.00895 0.00363 0.01827
O22 -0.01828 -0.01899 -0.01541
O23 0.00260 0.00029 -0.00335
O24 0.21989 0.20362 0.06347
F1 -0.00015 0.00099 0.00171
F2 0.00179 0.00123 -0.00304
F3 0.00016 -0.00449 0.00209
F4 -0.00492 -0.00168 0.00064
K1 -0.00228 0.00111 -0.00299
K2 0.00114 0.00066 0.00243
K3 -0.00024 0.00108 0.00181
K4 -0.00061 -0.00058 -0.00082
K5 -0.00067 -0.00215 0.00036
K6 -0.00032 0.00209 0.00145
K7 0.00010 0.00088 -0.00033
K8 -0.00429 -0.00101 -0.00111
K9 -0.00082 -0.00135 -0.00030
K10 -0.00038 -0.00211 -0.00247
K11 0.00466 0.00007 0.00061
K12 -0.00830 -0.00631 -0.00426
Ca1 0.00523 -0.00491 0.00218
Ca2 -0.00077 0.00058 -0.00046
Se1 0.00031 0.01421 -0.00570
Se2 -0.00044 -0.00440 -0.00191
Se3 0.00523 0.05823 0.00491
Se4 -0.00016 -0.01366 -0.00174
Se5 0.00298 -0.01240 0.00611
Se6 -0.16354 -0.14338 -0.05101
Se7 -0.00942 -0.06507 -0.00597
Se8 0.00298 -0.00016 0.00499
Pb1 -0.00233 -0.00039 0.00092
Pb2 0.00302 0.00925 -0.00468

O24 moved by 0.00389 0.01449 0.00001
O1 0.00383 -0.00196 0.00001
O2 -0.00198 0.00285 -0.00310
O3 0.00042 0.00352 0.00179
O4 0.00530 -0.00091 0.00634
O5 0.00886 -0.00198 -0.01828
O6 -0.00169 -0.01233 0.00024
O7 0.00936 0.01142 0.00448
O8 -0.00524 0.00363 -0.00748
O9 -0.00141 0.00039 0.00447
O10 0.01188 -0.04355 0.03089
O11 -0.00088 -0.00297 -0.00177
O12 -0.02817 -0.01029 -0.01898
O13 0.00236 0.01788 -0.00251
O14 -0.00416 0.01012 -0.00511
O15 -0.00244 0.00014 0.00034
O16 0.00621 -0.00671 0.00670
O17 0.03175 0.00657 -0.03322
O18 -0.00158 0.00251 0.00087
O19 0.02768 0.01519 0.02050
O20 -0.01123 0.04856 -0.03022
O21 -0.00713 0.00263 0.01836
O22 0.02258 -0.03552 0.02167
O23 0.00297 -0.00122 -0.00111
O24 -0.25776 -0.35102 -0.09926
F1 -0.00174 -0.00070 0.00293
F2 0.00177 0.00136 -0.00261
F3 -0.00241 0.00414 0.00619
F4 0.00713 0.00011 -0.00535
K1 0.00005 0.00010 0.00553
K2 0.00116 0.00081 0.00230
K3 -0.00047 0.00114 0.00147
K4 -0.00047 -0.00074 -0.00076
K5 -0.00032 -0.00195 0.00036
K6 0.00091 0.00097 -0.00280
K7 0.00004 -0.00018 -0.00171
K8 0.00070 0.00327 -0.00564
K9 0.00066 -0.00600 0.00003
K10 0.00410 -0.00157 -0.00321
K11 -0.00605 0.00581 0.00140
K12 0.01180 0.01704 0.00591
Ca1 -0.00226 0.00791 -0.00023
Ca2 -0.00058 -0.00131 -0.00159
Se1 -0.00380 0.01268 -0.00446
Se2 -0.00076 -0.00388 -0.00062
Se3 0.00513 0.05867 0.00353
Se4 -0.00057 -0.01507 -0.00193
Se5 -0.00141 -0.01997 0.00480
Se6 0.18885 0.35197 0.09967
Se7 -0.00789 -0.06315 -0.00349
Se8 -0.00363 0.00627 0.00040
Pb1 -0.00248 -0.00041 -0.00036
Pb2 0.00301 -0.01430 0.00467

O24 moved by -0.00389 -0.01449 -0.00001
O1 0.00343 -0.00258 0.00103
O2 -0.00183 0.00268 -0.00279
O3 -0.00245 -0.00159 0.00239
O4 0.00438 -0.00087 0.00404
O5 0.00904 -0.00219 -0.01973
O6 -0.00500 -0.01030 -0.00124
O7 0.00868 0.00998 0.00533
O8 -0.00630 0.00383 -0.00782
O9 -0.00155 0.00024 0.00431
O10 0.01152 -0.04267 0.02917
O11 0.00328 0.00012 -0.00417
O12 -0.02840 -0.01046 -0.01998
O13 0.00528 0.00476 0.00299
O14 -0.00933 -0.00629 -0.00709
O15 -0.00160 0.00124 0.00257
O16 -0.00379 0.00224 -0.00167
O17 -0.02852 -0.00775 0.02325
O18 -0.00311 0.00396 -0.00066
O19 0.03096 0.00614 0.02299
O20 -0.01056 0.04503 -0.02946
O21 -0.00851 0.00126 0.01952
O22 -0.01335 0.02869 -0.00797
O23 0.00247 0.00062 -0.00338
O24 0.26222 0.35139 0.09877
F1 0.00029 0.00135 0.00201
F2 0.00189 0.00125 -0.00335
F3 0.00004 -0.00669 -0.00137
F4 -0.00574 -0.00036 0.00226
K1 -0.00021 -0.00032 -0.00563
K2 0.00115 0.00071 0.00241
K3 -0.00031 0.00098 0.00199
K4 -0.00071 -0.00034 -0.00104
K5 -0.00060 -0.00235 0.00036
K6 0.00015 0.00183 0.00268
K7 0.00050 0.00102 0.00021
K8 -0.00314 -0.00415 0.00013
K9 -0.00203 0.00230 0.00013
K10 -0.00403 -0.00085 -0.00042
K11 0.00690 -0.00373 0.00009
K12 -0.01050 -0.01104 -0.00629
Ca1 0.00327 -0.00614 0.00001
Ca2 -0.00184 0.00102 0.00135
Se1 -0.00169 0.01250 -0.00231
Se2 -0.00022 -0.00417 -0.00183
Se3 0.00532 0.05790 0.00547
Se4 0.00017 -0.01304 -0.00159
Se5 0.00816 -0.00620 0.00695
Se6 -0.20852 -0.34962 -0.10232
Se7 -0.01016 -0.06217 -0.00849
Se8 0.00229 -0.00119 0.00399
Pb1 -0.00227 -0.00018 0.00176
Pb2 0.00489 0.01415 -0.00754

O24 moved by 0.00249 0.00283 0.01452
O1 0.00370 -0.00189 0.00130
O2 -0.00136 0.00209 -0.00123
O3 -0.00023 0.00166 0.00142
O4 0.00616 -0.00063 0.00921
O5 0.00836 -0.00179 -0.01673
O6 -0.00200 -0.01123 0.00135
O7 0.00888 0.01051 0.00603
O8 -0.00495 0.00276 -0.00634
O9 -0.00241 -0.00014 0.00651
O10 0.01219 -0.04419 0.03249
O11 -0.00171 0.00050 0.00010
O12 -0.02777 -0.01000 -0.01796
O13 0.00382 0.00981 -0.00125
O14 -0.00719 0.00541 -0.01052
O15 -0.00326 -0.00006 0.00280
O16 0.00698 -0.00480 0.00633
O17 -0.00227 -0.02151 -0.02905
O18 -0.00233 0.00320 0.00200
O19 0.02844 0.01282 0.01968
O20 -0.01105 0.04712 -0.03006
O21 -0.00706 0.00152 0.01686
O22 0.03102 0.00355 0.01874
O23 0.00300 -0.00064 0.00083
O24 -0.14628 -0.18229 -0.11501
F1 -0.00067 -0.00046 0.00444
F2 0.00161 0.00124 -0.00162
F3 -0.00200 0.00306 0.00534
F4 0.00290 -0.00089 -0.00551
K1 0.00126 0.00148 0.00143
K2 0.00105 0.00097 0.00128
K3 -0.00035 0.00114 0.00031
K4 -0.00062 -0.00037 -0.00192
K5 -0.00046 -0.00203 -0.00113
K6 0.00084 0.00035 -0.00282
K7 -0.00007 -0.00017 -0.00211
K8 0.00000 0.00119 -0.00706
K9 0.00011 -0.00364 0.00126
K10 0.00252 -0.00235 0.00124
K11 -0.00320 0.00237 0.00571
K12 0.00719 0.01120 0.00611
Ca1 -0.00305 0.00748 -0.00204
Ca2 -0.00043 -0.00141 -0.00313
Se1 -0.00382 0.01228 -0.00746
Se2 -0.00027 -0.00365 -0.00368
Se3 0.00513 0.05905 0.00126
Se4 0.00018 -0.01381 -0.00418
Se5 0.00345 -0.01463 0.00888
Se6 0.10675 0.17911 0.11400
Se7 -0.00866 -0.06102 -0.00377
Se8 -0.00244 0.00585 -0.00160
Pb1 -0.00264 -0.00044 -0.00367
Pb2 0.00301 -0.00376 0.00297

O24 moved by -0.00249 -0.00283 -0.01452
O1 0.00356 -0.00266 -0.00027
O2 -0.00245 0.00344 -0.00466
O3 -0.00180 0.00028 0.00280
O4 0.00351 -0.00115 0.00116
O5 0.00954 -0.00238 -0.02127
O6 -0.00469 -0.01136 -0.00235
O7 0.00916 0.01089 0.00379
O8 -0.00657 0.00468 -0.00893
O9 -0.00056 0.00076 0.00229
O10 0.01122 -0.04202 0.02760
O11 0.00416 -0.00343 -0.00616
O12 -0.02879 -0.01075 -0.02098
O13 0.00386 0.01280 0.00177
O14 -0.00625 -0.00154 -0.00170
O15 -0.00081 0.00141 0.00010
O16 -0.00446 0.00034 -0.00125
O17 0.00611 0.02072 0.01862
O18 -0.00237 0.00327 -0.00178
O19 0.03014 0.00846 0.02378
O20 -0.01073 0.04645 -0.02963
O21 -0.00855 0.00234 0.02100
O22 -0.02245 -0.01163 -0.00506
O23 0.00247 0.00002 -0.00531
O24 0.13514 0.16642 0.10518
F1 -0.00078 0.00111 0.00051
F2 0.00206 0.00137 -0.00433
F3 -0.00036 -0.00552 -0.00053
F4 -0.00155 0.00065 0.00243
K1 -0.00140 -0.00173 -0.00158
K2 0.00125 0.00055 0.00343
K3 -0.00043 0.00098 0.00314
K4 -0.00056 -0.00070 0.00011
K5 -0.00046 -0.00228 0.00184
K6 0.00022 0.00246 0.00267
K7 0.00061 0.00099 0.00061
K8 -0.00243 -0.00212 0.00167
K9 -0.00144 -0.00005 -0.00110
K10 -0.00241 -0.00014 -0.00485
K11 0.00393 -0.00031 -0.00421
K12 -0.00648 -0.00595 -0.00697
Ca1 0.00404 -0.00575 0.00178
Ca2 -0.00200 0.00108 0.00289
Se1 -0.00171 0.01286 0.00073
Se2 -0.00069 -0.00438 0.00122
Se3 0.00531 0.05752 0.00771
Se4 -0.00058 -0.01430 0.00063
Se5 0.00323 -0.01152 0.00282
Se6 -0.11022 -0.15863 -0.10648
Se7 -0.00937 -0.06422 -0.00818
Se8 0.00105 -0.00069 0.00598
Pb1 -0.00211 -0.00014 0.00506
Pb2 0.00491 0.00349 -0.00569

F1 moved by 0.01500 0.00000 0.00000
O1 0.00319 -0.00275 0.00062
O2 -0.00356 0.00369 -0.00380
O3 -0.00171 0.00206 0.00340
O4 0.00840 -0.00256 0.00713
O5 0.00868 -0.00114 -0.01848
O6 0.00699 -0.00214 -0.00104
O7 0.01464 0.01590 0.00523
O8 0.00172 -0.00337 -0.00516
O9 -0.00081 -0.00011 0.00530
O10 0.01136 -0.04262 0.03018
O11 0.00422 -0.00184 -0.00385
O12 -0.02920 -0.01181 -0.01998
O13 0.00059 0.00957 0.00021
O14 -0.00687 0.00184 -0.00600
O15 -0.00196 0.00068 0.00100
O16 0.00114 -0.00206 0.00214
O17 0.00198 -0.00042 -0.00574
O18 -0.00238 0.00315 -0.00010
O19 0.02925 0.01058 0.02150
O20 -0.01094 0.04695 -0.03018
O21 -0.00780 0.00192 0.01871
O22 0.00151 -0.00177 0.00545
O23 0.00282 -0.00035 -0.00257
O24 -0.00885 -0.01185 -0.00440
F1 -0.06517 0.00845 0.05040
F2 0.00428 0.00095 -0.00438
F3 -0.00113 -0.00127 0.00215
F4 0.00662 -0.00114 -0.00583
K1 0.00077 0.00015 -0.00065
K2 0.00073 0.00044 0.00269
K3 -0.00034 0.00093 -0.00096
K4 0.00251 -0.00067 -0.00096
K5 0.01134 -0.00538 -0.01288
K6 0.00329 0.00195 -0.00035
K7 0.00042 0.00052 -0.00020
K8 -0.00121 -0.00048 -0.00267
K9 -0.00104 -0.00145 0.00023
K10 0.00033 -0.00117 -0.00136
K11 0.00002 0.00068 0.00109
K12 -0.00010 0.00241 -0.00049
Ca1 0.02819 -0.00389 -0.02298
Ca2 -0.00154 -0.00014 0.00010
Se1 -0.00876 0.00710 -0.00498
Se2 0.00016 -0.00379 -0.00065
Se3 0.00647 0.05793 0.00449
Se4 -0.00653 -0.01545 -0.00680
Se5 0.00481 -0.01276 0.00447
Se6 0.00193 0.01407 0.00419
Se7 -0.00898 -0.06270 -0.00556
Se8 -0.00063 0.00250 0.00267
Pb1 -0.00277 0.00086 0.00067
Pb2 0.00393 -0.00023 -0.00103

F1 moved by -0.01500 0.00000 0.00000
O1 0.00408 -0.00178 0.00042
O2 -0.00025 0.00183 -0.00206
O3 -0.00033 -0.00011 0.00079
O4 0.00125 0.00075 0.00320
O5 0.00923 -0.00304 -0.01951
O6 -0.01379 -0.02060 0.00006
O7 0.00343 0.00555 0.00456
O8 -0.01328 0.01090 -0.01012
O9 -0.00212 0.00074 0.00346
O10 0.01205 -0.04360 0.02990
O11 -0.00180 -0.00111 -0.00218
O12 -0.02739 -0.00894 -0.01896
O13 0.00710 0.01305 0.00025
O14 -0.00657 0.00203 -0.00622
O15 -0.00210 0.00069 0.00192
O16 0.00133 -0.00238 0.00293
O17 0.00181 -0.00069 -0.00471
O18 -0.00231 0.00331 0.00031
O19 0.02934 0.01069 0.02197
O20 -0.01085 0.04662 -0.02951
O21 -0.00782 0.00194 0.01918
O22 0.00782 -0.00580 0.00836
O23 0.00264 -0.00026 -0.00193
O24 -0.00770 -0.01006 -0.00506
F1 0.06447 -0.00806 -0.04674
F2 -0.00060 0.00166 -0.00159
F3 -0.00122 -0.00127 0.00263
F4 -0.00531 0.00092 0.00281
K1 -0.00058 -0.00040 0.00091
K2 0.00158 0.00108 0.00202
K3 -0.00065 0.00117 0.00426
K4 -0.00369 -0.00040 -0.00085
K5 -0.01184 0.00090 0.01285
K6 -0.00221 0.00085 0.00022
K7 0.00012 0.00032 -0.00129
K8 -0.00122 -0.00043 -0.00295
K9 -0.00029 -0.00224 -0.00008
K10 -0.00021 -0.00134 -0.00230
K11 0.00071 0.00138 0.00038
K12 0.00052 0.00241 -0.00046
Ca1 -0.02840 0.00605 0.02466
Ca2 -0.00090 -0.00016 -0.00032
Se1 0.00323 0.01813 -0.00172
Se2 -0.00115 -0.00424 -0.00183
Se3 0.00399 0.05863 0.00448
Se4 0.00612 -0.01269 0.00328
Se5 0.00188 -0.01340 0.00725
Se6 -0.00030 0.01267 0.00305
Se7 -0.00904 -0.06255 -0.00643
Se8 -0.00075 0.00263 0.00171
Pb1 -0.00197 -0.00143 0.00075
Pb2 0.00397 0.00005 -0.00176

F1 moved by 0.00389 0.01449 0.00001
O1 0.00306 -0.00282 0.00027
O2 -0.00262 0.00280 -0.00547
O3 0.00058 0.00425 0.00268
O4 0.00436 0.00037 0.00722
O5 0.01011 0.00093 -0.01879
O6 0.00345 -0.00848 -0.00208
O7 0.01203 0.01187 0.00398
O8 -0.00980 0.00580 -0.00737
O9 -0.00125 0.00203 0.00231
O10 0.01198 -0.04315 0.03047
O11 0.00109 -0.00034 -0.00440
O12 -0.02868 -0.00895 -0.01777
O13 0.00367 0.01481 0.00491
O14 -0.00579 0.00242 -0.00468
O15 -0.00184 0.00084 0.00061
O16 0.00121 -0.00228 0.00247
O17 0.00234 0.00009 -0.00703
O18 -0.00234 0.00324 0.00013
O19 0.02928 0.01077 0.02170
O20 -0.01087 0.04667 -0.02981
O21 -0.00793 0.00217 0.01911
O22 0.00363 -0.00249 0.00165
O23 0.00271 -0.00011 -0.00203
O24 -0.00905 -0.01203 -0.00516
F1 -0.00962 -0.03399 0.00757
F2 0.00199 0.00141 -0.00264
F3 -0.00118 -0.00130 0.00247
F4 0.00125 -0.00026 -0.00130
K1 0.00002 0.00364 -0.00021
K2 0.00103 0.00080 0.00274
K3 -0.00064 0.00430 0.00054
K4 0.00014 0.00647 -0.00193
K5 -0.00052 0.00024 0.00059
K6 0.00108 0.00501 -0.00054
K7 0.00030 0.00065 -0.00085
K8 -0.00120 -0.00053 -0.00273
K9 -0.00055 -0.00268 -0.00010
K10 0.00010 -0.00082 -0.00207
K11 0.00026 0.00103 0.00114
K12 0.00017 0.00267 -0.00073
Ca1 0.00330 0.00954 -0.00090
Ca2 -0.00130 0.00023 -0.00042
Se1 -0.00431 0.00790 -0.00379
Se2 0.00064 -0.00462 0.00064
Se3 0.00399 0.05733 0.00381
Se4 -0.00066 -0.01745 -0.00023
Se5 0.00108 -0.01695 0.00404
Se6 0.00304 0.01260 0.00701
Se7 -0.00895 -0.06260 -0.00590
Se8 -0.00065 0.00249 0.00227
Pb1 -0.00196 -0.00259 0.00010
Pb2 0.00386 -0.00093 -0.00150

F1 moved by -0.00389 -0.01449 -0.00001
O1 0.00420 -0.00172 0.00077
O2 -0.00119 0.00270 -0.00042
O3 -0.00262 -0.00233 0.00158
O4 0.00532 -0.00213 0.00313
O5 0.00780 -0.00507 -0.01927
O6 -0.01019 -0.01407 0.00112
O7 0.00605 0.00952 0.00581
O8 -0.00171 0.00159 -0.00789
O9 -0.00171 -0.00141 0.00647
O10 0.01142 -0.04304 0.02957
O11 0.00136 -0.00256 -0.00164
O12 -0.02787 -0.01179 -0.02120
O13 0.00397 0.00778 -0.00436
O14 -0.00763 0.00145 -0.00752
O15 -0.00221 0.00052 0.00229
O16 0.00125 -0.00216 0.00259
O17 0.00145 -0.00120 -0.00342
O18 -0.00236 0.00323 0.00008
O19 0.02931 0.01050 0.02176
O20 -0.01092 0.04689 -0.02987
O21 -0.00769 0.00169 0.01878
O22 0.00568 -0.00505 0.01223
O23 0.00275 -0.00051 -0.00247
O24 -0.00748 -0.00986 -0.00431
F1 0.00795 0.03456 -0.00234
F2 0.00166 0.00121 -0.00330
F3 -0.00117 -0.00124 0.00231
F4 0.00016 0.00002 -0.00184
K1 -0.00015 -0.00394 0.00024
K2 0.00128 0.00073 0.00197
K3 -0.00018 -0.00219 0.00287
K4 -0.00126 -0.00661 -0.00016
K5 -0.00051 -0.00451 0.00026
K6 0.00002 -0.00303 0.00050
K7 0.00023 0.00018 -0.00065
K8 -0.00123 -0.00038 -0.00288
K9 -0.00079 -0.00098 0.00025
K10 0.00002 -0.00168 -0.00158
K11 0.00047 0.00101 0.00035
K12 0.00024 0.00215 -0.00019
Ca1 -0.00208 -0.00782 0.00042
Ca2 -0.00113 -0.00054 0.00019
Se1 -0.00121 0.01723 -0.00293
Se2 -0.00161 -0.00342 -0.00309
Se3 0.00643 0.05922 0.00524
Se4 0.00024 -0.01064 -0.00333
Se5 0.00562 -0.00922 0.00760
Se6 -0.00146 0.01414 0.00022
Se7 -0.00907 -0.06265 -0.00608
Se8 -0.00072 0.00263 0.00212
Pb1 -0.00278 0.00200 0.00133
Pb2 0.00404 0.00075 -0.00129

F1 moved by 0.00249 0.00283 0.01452
O1 0.00425 -0.00211 0.00269
O2 -0.00042 -0.00143 0.00216
O3 0.00092 0.00253 -0.00029
O4 0.00230 0.00049 0.00081
O5 0.00962 -0.00086 -0.01929
O6 -0.00321 -0.01352 -0.00547
O7 0.00812 0.00829 0.00182
O8 -0.00862 0.00664 -0.01379
O9 -0.00011 -0.00029 0.00214
O10 0.01200 -0.04263 0.03168
O11 0.00315 -0.00244 -0.00575
O12 -0.02869 -0.00786 -0.01859
O13 0.00539 0.02043 0.00546
O14 -0.00535 0.00277 -0.00325
O15 -0.00281 0.00080 0.00553
O16 0.00197 -0.00312 0.00475
O17 0.00060 -0.00182 -0.00123
O18 -0.00201 0.00375 0.00154
O19 0.02977 0.01088 0.02305
O20 -0.01044 0.04559 -0.02777
O21 -0.00836 0.00219 0.02073
O22 0.00625 -0.01021 0.01385
O23 0.00191 0.00004 0.00001
O24 -0.00774 -0.01101 -0.00299
F1 0.03749 -0.01309 -0.06676
F2 0.00074 0.00227 0.00037
F3 -0.00140 -0.00143 0.00414
F4 -0.00268 0.00111 0.00396
K1 0.00036 0.00101 0.00442
K2 0.00144 0.00151 0.00135
K3 -0.00287 0.00141 0.00206
K4 0.00002 0.00017 0.00334
K5 -0.01111 0.00139 0.01608
K6 0.00086 0.00162 0.00471
K7 0.00033 0.00023 -0.00254
K8 -0.00127 -0.00040 -0.00427
K9 -0.00066 -0.00278 0.00030
K10 0.00010 -0.00142 -0.00382
K11 0.00073 0.00181 -0.00004
K12 0.00019 0.00222 -0.00218
Ca1 -0.01944 0.00728 0.03362
Ca2 -0.00137 -0.00048 -0.00385
Se1 -0.00234 0.01289 0.00193
Se2 -0.00183 -0.00241 -0.00651
Se3 0.00459 0.05710 0.00325
Se4 0.00062 -0.01381 0.00374
Se5 -0.00117 -0.01831 0.00566
Se6 -0.00168 0.01552 -0.00204
Se7 -0.00900 -0.06194 -0.00867
Se8 -0.00082 0.00285 -0.00090
Pb1 -0.00211 -0.00189 0.00080
Pb2 0.00377 0.00042 -0.00594

F1 moved by -0.00249 -0.00283 -0.01452
O1 0.00301 -0.00242 -0.00166
O2 -0.00339 0.00699 -0.00808
O3 -0.00293 -0.00059 0.00444
O4 0.00736 -0.00227 0.00959
O5 0.00827 -0.00334 -0.01869
O6 -0.00340 -0.00905 0.00445
O7 0.00989 0.01311 0.00801
O8 -0.00285 0.00078 -0.00151
O9 -0.00286 0.00091 0.00669
O10 0.01141 -0.04361 0.02839
O11 -0.00070 -0.00046 -0.00033
O12 -0.02787 -0.01291 -0.02036
O13 0.00229 0.00231 -0.00488
O14 -0.00808 0.00111 -0.00898
O15 -0.00124 0.00057 -0.00264
O16 0.00049 -0.00132 0.00032
O17 0.00319 0.00070 -0.00920
O18 -0.00269 0.00271 -0.00132
O19 0.02882 0.01039 0.02041
O20 -0.01135 0.04798 -0.03192
O21 -0.00726 0.00167 0.01715
O22 0.00305 0.00256 0.00008
O23 0.00354 -0.00066 -0.00449
O24 -0.00879 -0.01089 -0.00647
F1 -0.03816 0.01357 0.07094
F2 0.00292 0.00033 -0.00635
F3 -0.00095 -0.00111 0.00064
F4 0.00401 -0.00133 -0.00698
K1 -0.00022 -0.00126 -0.00418
K2 0.00087 0.00000 0.00336
K3 0.00190 0.00069 0.00117
K4 -0.00120 -0.00124 -0.00516
K5 0.01094 -0.00585 -0.01602
K6 0.00020 0.00119 -0.00485
K7 0.00021 0.00061 0.00105
K8 -0.00116 -0.00051 -0.00134
K9 -0.00067 -0.00090 -0.00013
K10 0.00002 -0.00109 0.00017
K11 0.00001 0.00024 0.00153
K12 0.00022 0.00260 0.00124
Ca1 0.01877 -0.00525 -0.03256
Ca2 -0.00107 0.00018 0.00363
Se1 -0.00319 0.01223 -0.00865
Se2 0.00088 -0.00564 0.00406
Se3 0.00587 0.05949 0.00572
Se4 -0.00102 -0.01429 -0.00731
Se5 0.00779 -0.00791 0.00609
Se6 0.00325 0.01123 0.00925
Se7 -0.00902 -0.06331 -0.00331
Se8 -0.00055 0.00228 0.00528
Pb1 -0.00264 0.00134 0.00057
Pb2 0.00413 -0.00060 0.00317

F2 moved by 0.01500 0.00000 0.00000
O1 0.01190 0.00713 0.00037
O2 0.00303 -0.00090 -0.00129
O3 -0.00088 0.00093 0.00178
O4 0.00373 -0.00023 0.00463
O5 0.00847 -0.00307 -0.01828
O6 -0.00376 -0.01195 0.00003
O7 0.00771 0.00978 0.00445
O8 -0.00618 0.00406 -0.00785
O9 -0.00121 0.00133 0.00420
O10 0.01983 -0.04949 0.03152
O11 0.00115 -0.00149 -0.00326
O12 -0.02515 -0.00689 -0.01848
O13 0.00380 0.01122 0.00002
O14 -0.00690 0.00195 -0.00667
O15 0.00009 0.00027 0.00145
O16 0.00079 -0.00169 0.00264
O17 0.00207 -0.00033 -0.00566
O18 -0.00529 0.00047 -0.00046
O19 0.02920 0.01056 0.02170
O20 -0.01389 0.04749 -0.02981
O21 -0.00785 0.00183 0.01900
O22 0.00454 -0.00365 0.00657
O23 0.00195 0.00057 -0.00145
O24 -0.00822 -0.01103 -0.00496
F1 0.00171 -0.00016 0.00104
F2 -0.05682 0.00841 0.03633
F3 0.00426 -0.00163 -0.00155
F4 0.00072 -0.00013 -0.00177
K1 0.00006 -0.00008 0.00052
K2 0.00428 0.00075 0.00207
K3 0.00145 0.00088 0.00059
K4 -0.00089 -0.00012 -0.00082
K5 0.00919 -0.00357 -0.00918
K6 0.00015 0.00109 0.00024
K7 0.00118 0.00004 -0.00088
K8 -0.00160 -0.00006 -0.00272
K9 -0.00068 -0.00184 0.00023
K10 0.00031 -0.00119 -0.00134
K11 0.00039 0.00103 0.00086
K12 -0.00005 0.00240 -0.00052
Ca1 0.00017 0.00079 0.00011
Ca2 0.02392 -0.00315 -0.02134
Se1 -0.00197 0.01329 -0.00288
Se2 -0.00744 -0.00592 -0.00487
Se3 0.00060 0.06118 -0.00001
Se4 0.00065 -0.01405 -0.00157
Se5 0.00347 -0.01308 0.00638
Se6 0.00076 0.01337 0.00416
Se7 -0.00895 -0.06248 -0.00606
Se8 0.00147 0.00229 0.00136
Pb1 0.00140 -0.00425 0.00214
Pb2 0.00336 -0.00073 -0.00066

F2 moved by -0.01500 0.00000 0.00000
O1 -0.00458 -0.01156 0.00064
O2 -0.00686 0.00647 -0.00460
O3 -0.00114 0.00101 0.00242
O4 0.00594 -0.00156 0.00569
O5 0.00939 -0.00111 -0.01970
O6 -0.00293 -0.01066 -0.00103
O7 0.01036 0.01163 0.00532
O8 -0.00536 0.00340 -0.00746
O9 -0.00171 -0.00062 0.00450
O10 0.00367 -0.03684 0.02857
O11 0.00130 -0.00143 -0.00280
O12 -0.03141 -0.01392 -0.02044
O13 0.00387 0.01142 0.00049
O14 -0.00654 0.00192 -0.00556
O15 -0.00413 0.00112 0.00144
O16 0.00168 -0.00276 0.00244
O17 0.00172 -0.00078 -0.00479
O18 0.00057 0.00600 0.00071
O19 0.02941 0.01072 0.02177
O20 -0.00790 0.04606 -0.02982
O21 -0.00778 0.00202 0.01890
O22 0.00478 -0.00394 0.00731
O23 0.00352 -0.00120 -0.00302
O24 -0.00831 -0.01088 -0.00451
F1 -0.00317 0.00081 0.00393
F2 0.05984 -0.00568 -0.04117
F3 -0.00658 -0.00091 0.00628
F4 0.00063 -0.00010 -0.00130
K1 -0.00024 -0.00023 -0.00052
K2 -0.00198 0.00077 0.00263
K3 -0.00197 0.00130 0.00307
K4 -0.00029 -0.00096 -0.00099
K5 -0.01051 -0.00064 0.01054
K6 0.00091 0.00173 -0.00038
K7 -0.00102 0.00075 -0.00088
K8 -0.00083 -0.00083 -0.00289
K9 -0.00065 -0.00183 -0.00007
K10 -0.00018 -0.00132 -0.00230
K11 0.00035 0.00102 0.00063
K12 0.00046 0.00242 -0.00040
Ca1 0.00085 0.00095 -0.00035
Ca2 -0.02528 0.00257 0.01941
Se1 -0.00354 0.01187 -0.00381
Se2 0.00647 -0.00215 0.00242
Se3 0.00986 0.05545 0.00893
Se4 -0.00108 -0.01405 -0.00191
Se5 0.00321 -0.01311 0.00533
Se6 0.00082 0.01338 0.00306
Se7 -0.00910 -0.06275 -0.00594
Se8 -0.00284 0.00283 0.00300
Pb1 -0.00623 0.00363 -0.00067
Pb2 0.00454 0.00054 -0.00210

F2 moved by 0.00389 0.01449 0.00001
O1 0.01210 0.00494 -0.00081
O2 -0.00332 0.00414 -0.00202
O3 -0.00073 0.00105 0.00157
O4 0.00412 -0.00218 0.00183
O5 0.00678 -0.00240 -0.01916
O6 -0.00405 -0.01262 -0.00039
O7 0.01175 0.01502 0.00763
O8 -0.00580 0.00456 -0.00922
O9 0.00538 0.01217 -0.00515
O10 0.01193 -0.04496 0.03147
O11 0.00144 -0.00156 -0.00405
O12 -0.02485 -0.00978 -0.01931
O13 0.00373 0.01124 0.00001
O14 -0.00699 0.00186 -0.00710
O15 -0.00195 0.00238 0.00023
O16 0.00165 -0.00239 0.00360
O17 0.00204 -0.00001 -0.00561
O18 -0.00307 0.00531 0.00313
O19 0.02840 0.01052 0.02105
O20 -0.01189 0.04750 -0.03443
O21 -0.00730 0.00223 0.01765
O22 0.00451 -0.00368 0.00658
O23 0.00464 0.00237 -0.00008
O24 -0.00818 -0.01093 -0.00487
F1 -0.00043 0.00039 0.00308
F2 -0.00639 -0.02867 0.00072
F3 -0.00017 -0.00143 0.00188
F4 0.00068 -0.00015 -0.00174
K1 -0.00019 -0.00003 0.00004
K2 0.00119 0.00493 0.00157
K3 -0.00088 0.00322 -0.00020
K4 -0.00012 -0.00136 -0.00102
K5 0.00146 -0.00049 -0.00210
K6 0.00038 0.00169 0.00034
K7 0.00194 0.00364 0.00006
K8 -0.00116 -0.00099 -0.00289
K9 -0.00068 -0.00185 0.00054
K10 0.00010 -0.00085 -0.00175
K11 0.00038 0.00086 0.00092
K12 0.00016 0.00270 -0.00043
Ca1 0.00087 0.00070 -0.00003
Ca2 -0.00126 0.00782 0.00145
Se1 -0.00114 0.01337 -0.00095
Se2 -0.00348 -0.00961 -0.00257
Se3 0.00385 0.05697 0.00123
Se4 -0.00661 -0.01596 0.00303
Se5 0.00349 -0.01314 0.00676
Se6 0.00064 0.01326 0.00427
Se7 -0.00817 -0.06479 -0.00332
Se8 -0.00182 0.00053 0.00011
Pb1 -0.00700 -0.00501 0.00834
Pb2 0.00405 -0.00052 0.00013

F2 moved by -0.00389 -0.01449 -0.00001
O1 -0.00475 -0.00949 0.00179
O2 -0.00047 0.00133 -0.00386
O3 -0.00131 0.00089 0.00266
O4 0.00555 0.00045 0.00855
O5 0.01116 -0.00174 -0.01886
O6 -0.00262 -0.00998 -0.00061
O7 0.00624 0.00634 0.00220
O8 -0.00571 0.00286 -0.00601
O9 -0.00844 -0.01175 0.01414
O10 0.01141 -0.04114 0.02854
O11 0.00101 -0.00135 -0.00200
O12 -0.03177 -0.01095 -0.01966
O13 0.00395 0.01140 0.00050
O14 -0.00644 0.00201 -0.00510
O15 -0.00208 -0.00103 0.00264
O16 0.00081 -0.00204 0.00145
O17 0.00174 -0.00111 -0.00482
O18 -0.00158 0.00119 -0.00295
O19 0.03020 0.01075 0.02243
O20 -0.00988 0.04597 -0.02518
O21 -0.00833 0.00162 0.02026
O22 0.00482 -0.00391 0.00731
O23 0.00083 -0.00296 -0.00448
O24 -0.00835 -0.01096 -0.00458
F1 -0.00100 0.00025 0.00185
F2 0.01016 0.03100 -0.00683
F3 -0.00224 -0.00110 0.00298
F4 0.00067 -0.00008 -0.00131
K1 0.00001 -0.00028 -0.00005
K2 0.00106 -0.00254 0.00306
K3 0.00017 -0.00105 0.00373
K4 -0.00107 0.00030 -0.00080
K5 -0.00231 -0.00379 0.00275
K6 0.00069 0.00112 -0.00047
K7 -0.00149 -0.00281 -0.00161
K8 -0.00127 0.00007 -0.00271
K9 -0.00066 -0.00182 -0.00040
K10 0.00002 -0.00166 -0.00192
K11 0.00036 0.00119 0.00056
K12 0.00026 0.00212 -0.00051
Ca1 0.00012 0.00106 -0.00022
Ca2 -0.00128 -0.00813 -0.00155
Se1 -0.00440 0.01178 -0.00577
Se2 0.00249 0.00159 0.00010
Se3 0.00663 0.05952 0.00786
Se4 0.00629 -0.01216 -0.00670
Se5 0.00319 -0.01304 0.00492
Se6 0.00095 0.01348 0.00293
Se7 -0.00987 -0.06041 -0.00869
Se8 0.00042 0.00458 0.00433
Pb1 0.00231 0.00396 -0.00693
Pb2 0.00385 0.00037 -0.00291

F2 moved by 0.00249 0.00283 0.01452
O1 0.00214 -0.00547 -0.00360
O2 -0.00350 0.00497 -0.00735
O3 -0.00198 0.00124 0.00409
O4 0.00573 -0.00430 0.00663
O5 0.00984 -0.00302 -0.02103
O6 -0.00338 -0.01204 0.00142
O7 0.00970 0.01516 0.00751
O8 -0.00484 0.00363 -0.00585
O9 -0.00058 0.00159 0.00354
O10 0.01082 -0.04017 0.02439
O11 0.00017 -0.00147 -0.00078
O12 -0.02955 -0.01144 -0.02161
O13 0.00410 0.01186 0.00166
O14 -0.00564 0.00173 -0.00332
O15 -0.00055 -0.00044 -0.00126
O16 0.00168 -0.00159 0.00318
O17 0.00097 -0.00102 -0.00304
O18 -0.00134 0.01041 0.00263
O19 0.03133 0.01041 0.02343
O20 -0.00886 0.03939 -0.02101
O21 -0.00917 0.00105 0.02219
O22 0.00569 -0.00479 0.00915
O23 0.00365 0.00052 -0.00652
O24 -0.00819 -0.01060 -0.00350
F1 -0.00174 0.00098 0.00589
F2 0.03059 -0.00990 -0.06620
F3 -0.00419 -0.00091 0.00740
F4 0.00045 0.00002 0.00016
K1 -0.00002 -0.00036 -0.00173
K2 0.00158 0.00104 0.00657
K3 -0.00065 0.00152 0.00408
K4 -0.00062 -0.00143 -0.00106
K5 -0.00919 -0.00024 0.01313
K6 0.00084 0.00212 -0.00102
K7 0.00034 0.00062 0.00362
K8 -0.00114 -0.00123 -0.00261
K9 -0.00064 -0.00184 -0.00147
K10 0.00010 -0.00163 -0.00359
K11 0.00032 0.00118 -0.00063
K12 0.00019 0.00219 -0.00204
Ca1 0.00038 0.00081 -0.00379
Ca2 -0.01617 0.00416 0.02901
Se1 -0.00296 0.01341 -0.00706
Se2 0.00013 -0.00421 0.00372
Se3 0.00529 0.05674 0.00902
Se4 -0.00263 -0.01629 -0.00279
Se5 0.00302 -0.01323 0.00261
Se6 0.00072 0.01372 0.00047
Se7 -0.01112 -0.05752 -0.01078
Se8 -0.00477 -0.00042 0.00308
Pb1 -0.00061 0.00351 0.00802
Pb2 0.00428 0.00152 -0.00293

F2 moved by -0.00249 -0.00283 -0.01452
O1 0.00507 0.00090 0.00467
O2 -0.00029 0.00056 0.00144
O3 -0.00004 0.00070 0.00011
O4 0.00393 0.00246 0.00373
O5 0.00805 -0.00117 -0.01700
O6 -0.00330 -0.01057 -0.00241
O7 0.00836 0.00631 0.00230
O8 -0.00669 0.00384 -0.00945
O9 -0.00231 -0.00086 0.00513
O10 0.01256 -0.04604 0.03570
O11 0.00228 -0.00144 -0.00527
O12 -0.02698 -0.00931 -0.01736
O13 0.00358 0.01078 -0.00115
O14 -0.00780 0.00214 -0.00890
O15 -0.00352 0.00182 0.00421
O16 0.00078 -0.00286 0.00190
O17 0.00282 -0.00010 -0.00739
O18 -0.00334 -0.00404 -0.00247
O19 0.02724 0.01086 0.02003
O20 -0.01295 0.05427 -0.03879
O21 -0.00643 0.00282 0.01567
O22 0.00363 -0.00280 0.00473
O23 0.00179 -0.00114 0.00208
O24 -0.00834 -0.01130 -0.00596
F1 0.00029 -0.00032 -0.00092
F2 -0.02775 0.01257 0.06101
F3 0.00186 -0.00164 -0.00267
F4 0.00090 -0.00025 -0.00323
K1 -0.00016 0.00004 0.00172
K2 0.00073 0.00048 -0.00187
K3 0.00015 0.00068 -0.00037
K4 -0.00055 0.00035 -0.00073
K5 0.00768 -0.00399 -0.01191
K6 0.00022 0.00071 0.00089
K7 -0.00011 0.00018 -0.00536
K8 -0.00130 0.00033 -0.00301
K9 -0.00069 -0.00183 0.00163
K10 0.00003 -0.00087 -0.00005
K11 0.00041 0.00087 0.00212
K12 0.00022 0.00263 0.00110
Ca1 0.00062 0.00092 0.00355
Ca2 0.01520 -0.00465 -0.03044
Se1 -0.00258 0.01176 0.00035
Se2 -0.00107 -0.00382 -0.00618
Se3 0.00514 0.05982 -0.00002
Se4 0.00216 -0.01184 -0.00067
Se5 0.00365 -0.01295 0.00910
Se6 0.00087 0.01302 0.00674
Se7 -0.00688 -0.06778 -0.00120
Se8 0.00344 0.00558 0.00127
Pb1 -0.00418 -0.00412 -0.00650
Pb2 0.00361 -0.00172 0.00013

F3 moved by 0.01500 0.00000 0.00000
O1 0.00068 -0.00508 -0.00011
O2 -0.00236 0.00331 -0.00285
O3 -0.00109 0.00094 0.00187
O4 0.00466 -0.00088 0.00462
O5 0.00892 -0.00218 -0.01897
O6 -0.00337 -0.01140 -0.00074
O7 0.00906 0.01063 0.00468
O8 -0.00589 0.00387 -0.00801
O9 -0.00130 0.00054 0.00396
O10 0.00869 -0.04235 0.02997
O11 0.00135 -0.00150 -0.00334
O12 -0.02841 -0.01048 -0.01950
O13 0.00343 0.01067 0.00078
O14 -0.00784 0.00261 -0.00662
O15 -0.00282 0.00160 0.00224
O16 0.00616 -0.00595 0.00422
O17 0.00214 0.00040 -0.00535
O18 0.00579 0.01249 0.00001
O19 0.03229 0.01403 0.02274
O20 -0.00280 0.04056 -0.02838
O21 -0.00833 0.00093 0.01965
O22 0.00426 -0.00347 0.00676
O23 0.00480 -0.00073 -0.00223
O24 -0.00961 -0.01186 -0.00515
F1 -0.00068 0.00031 0.00224
F2 0.00723 0.00093 -0.00693
F3 -0.05950 0.00573 0.04090
F4 0.00312 -0.00061 -0.00305
K1 0.00007 -0.00008 0.00052
K2 0.00077 0.00115 0.00244
K3 -0.00014 0.00113 0.00220
K4 -0.00057 -0.00053 -0.00079
K5 -0.00071 -0.00217 0.00030
K6 0.00052 0.00140 0.00008
K7 0.00140 0.00007 -0.00075
K8 0.00193 -0.00043 -0.00309
K9 -0.00104 -0.00216 0.00039
K10 0.00172 -0.00148 -0.00314
K11 0.00006 0.00146 0.00084
K12 0.01050 0.00086 -0.01074
Ca1 0.00015 0.00080 0.00012
Ca2 0.02314 -0.00285 -0.01976
Se1 -0.00264 0.01260 -0.00283
Se2 0.00171 -0.00428 -0.00204
Se3 0.00533 0.05840 0.00446
Se4 -0.00022 -0.01406 -0.00122
Se5 0.00411 -0.01239 0.00630
Se6 0.00166 0.01337 0.00375
Se7 -0.01353 -0.05968 -0.01039
Se8 -0.00762 0.00068 -0.00144
Pb1 -0.00297 -0.00093 0.00141
Pb2 0.00781 -0.00400 0.00001

F3 moved by -0.01500 0.00000 0.00000
O1 0.00661 0.00053 0.00112
O2 -0.00145 0.00223 -0.00305
O3 -0.00095 0.00100 0.00235
O4 0.00502 -0.00090 0.00574
O5 0.00898 -0.00199 -0.01905
O6 -0.00330 -0.01120 -0.00026
O7 0.00898 0.01078 0.00513
O8 -0.00564 0.00357 -0.00726
O9 -0.00166 0.00008 0.00484
O10 0.01472 -0.04385 0.03004
O11 0.00109 -0.00141 -0.00270
O12 -0.02817 -0.01028 -0.01945
O13 0.00426 0.01197 -0.00027
O14 -0.00559 0.00127 -0.00555
O15 -0.00125 -0.00021 0.00063
O16 -0.00368 0.00147 0.00084
O17 0.00161 -0.00160 -0.00500
O18 -0.01054 -0.00614 0.00022
O19 0.02628 0.00730 0.02069
O20 -0.01908 0.05313 -0.03132
O21 -0.00725 0.00293 0.01821
O22 0.00508 -0.00414 0.00715
O23 0.00065 0.00009 -0.00226
O24 -0.00694 -0.01004 -0.00428
F1 -0.00077 0.00034 0.00272
F2 -0.00361 0.00169 0.00103
F3 0.05781 -0.00837 -0.03723
F4 -0.00176 0.00038 -0.00003
K1 -0.00025 -0.00023 -0.00053
K2 0.00154 0.00036 0.00226
K3 -0.00064 0.00099 0.00124
K4 -0.00061 -0.00054 -0.00102
K5 -0.00020 -0.00214 0.00041
K6 0.00055 0.00141 -0.00022
K7 -0.00050 0.00081 -0.00047
K8 -0.00435 -0.00047 -0.00251
K9 -0.00029 -0.00152 -0.00023
K10 -0.00187 -0.00108 -0.00073
K11 0.00067 0.00060 0.00065
K12 -0.00967 0.00386 0.00916
Ca1 0.00084 0.00095 -0.00036
Ca2 -0.02668 0.00282 0.02125
Se1 -0.00289 0.01256 -0.00390
Se2 -0.00267 -0.00375 -0.00039
Se3 0.00514 0.05814 0.00454
Se4 -0.00017 -0.01406 -0.00233
Se5 0.00254 -0.01380 0.00537
Se6 -0.00005 0.01336 0.00339
Se7 -0.00450 -0.06564 -0.00152
Se8 0.00625 0.00448 0.00583
Pb1 -0.00177 0.00037 -0.00002
Pb2 0.00017 0.00387 -0.00285

F3 moved by 0.00389 0.01449 0.00001
O1 0.00284 -0.00020 0.00362
O2 -0.00148 0.00257 -0.00186
O3 -0.00080 0.00087 0.00107
O4 0.00455 -0.00096 0.00416
O5 0.00947 -0.00176 -0.02036
O6 -0.00344 -0.01138 -0.00075
O7 0.00910 0.01072 0.00475
O8 -0.00592 0.00384 -0.00801
O9 -0.00133 0.00087 0.00399
O10 0.01064 -0.04219 0.02525
O11 0.00152 -0.00138 -0.00358
O12 -0.02922 -0.01051 -0.02017
O13 0.00312 0.01000 0.00035
O14 -0.00744 0.00061 -0.00946
O15 -0.00015 0.00331 0.00367
O16 -0.00023 -0.00077 0.00345
O17 0.00880 0.01148 -0.01495
O18 0.00594 0.01041 -0.00114
O19 0.03274 0.01115 0.02193
O20 -0.01056 0.04475 -0.02834
O21 -0.01008 0.00157 0.01882
O22 0.00461 -0.00293 0.00531
O23 0.00278 0.00141 -0.00342
O24 -0.00549 -0.00657 -0.00199
F1 -0.00071 0.00029 0.00225
F2 0.00292 0.00113 -0.00361
F3 -0.00958 -0.03060 0.00641
F4 0.00097 -0.00005 -0.00092
K1 -0.00019 -0.00003 0.00005
K2 0.00121 0.00024 0.00226
K3 -0.00034 0.00148 0.00182
K4 -0.00058 -0.00071 -0.00072
K5 -0.00051 -0.00186 0.00041
K6 0.00052 0.00140 0.00041
K7 0.00195 0.00363 0.00006
K8 -0.00108 0.00263 -0.00349
K9 -0.00082 -0.00155 0.00048
K10 -0.00046 0.00088 -0.00381
K11 0.00084 0.00019 0.00064
K12 0.00210 0.00403 -0.00290
Ca1 0.00088 0.00069 -0.00001
Ca2 -0.00103 0.00779 0.00118
Se1 -0.00262 0.01254 -0.00243
Se2 -0.00161 -0.00603 -0.00338
Se3 0.00616 0.05603 0.00724
Se4 -0.00035 -0.01417 -0.00109
Se5 0.00497 -0.01232 0.00828
Se6 -0.00571 0.01144 0.00852
Se7 -0.01037 -0.06379 -0.00940
Se8 -0.00364 -0.00305 0.00092
Pb1 -0.00228 -0.00076 0.00222
Pb2 -0.00057 -0.00439 0.00631

F3 moved by -0.00389 -0.01449 -0.00001
O1 0.00437 -0.00438 -0.00255
O2 -0.00232 0.00294 -0.00401
O3 -0.00123 0.00106 0.00313
O4 0.00511 -0.00082 0.00618
O5 0.00844 -0.00240 -0.01767
O6 -0.00323 -0.01122 -0.00026
O7 0.00894 0.01069 0.00505
O8 -0.00561 0.00361 -0.00728
O9 -0.00163 -0.00024 0.00479
O10 0.01274 -0.04393 0.03475
O11 0.00094 -0.00153 -0.00248
O12 -0.02736 -0.01024 -0.01880
O13 0.00456 0.01263 0.00016
O14 -0.00599 0.00321 -0.00277
O15 -0.00391 -0.00197 -0.00069
O16 0.00267 -0.00362 0.00160
O17 -0.00491 -0.01240 0.00432
O18 -0.01072 -0.00394 0.00141
O19 0.02591 0.01011 0.02155
O20 -0.01116 0.04870 -0.03129
O21 -0.00558 0.00226 0.01907
O22 0.00469 -0.00463 0.00852
O23 0.00266 -0.00201 -0.00104
O24 -0.01099 -0.01528 -0.00749
F1 -0.00074 0.00036 0.00269
F2 0.00081 0.00147 -0.00243
F3 0.00713 0.02836 -0.00148
F4 0.00037 -0.00017 -0.00211
K1 0.00001 -0.00028 -0.00005
K2 0.00110 0.00130 0.00244
K3 -0.00044 0.00065 0.00165
K4 -0.00060 -0.00036 -0.00109
K5 -0.00041 -0.00244 0.00032
K6 0.00054 0.00142 -0.00054
K7 -0.00133 -0.00279 -0.00150
K8 -0.00129 -0.00435 -0.00204
K9 -0.00051 -0.00211 -0.00033
K10 0.00051 -0.00343 0.00007
K11 -0.00010 0.00184 0.00086
K12 -0.00176 0.00077 0.00203
Ca1 0.00014 0.00104 -0.00022
Ca2 -0.00129 -0.00809 -0.00155
Se1 -0.00292 0.01262 -0.00426
Se2 0.00067 -0.00199 0.00087
Se3 0.00431 0.06048 0.00179
Se4 -0.00005 -0.01395 -0.00244
Se5 0.00171 -0.01385 0.00343
Se6 0.00722 0.01531 -0.00118
Se7 -0.00769 -0.06139 -0.00268
Se8 0.00229 0.00816 0.00348
Pb1 -0.00247 0.00015 -0.00081
Pb2 0.00842 0.00468 -0.00909

F3 moved by 0.00249 0.00283 0.01452
O1 0.00460 0.00505 0.00315
O2 -0.00145 0.00340 -0.00229
O3 -0.00206 0.00096 0.00437
O4 0.00592 -0.00108 0.00797
O5 0.00759 -0.00295 -0.01568
O6 -0.00309 -0.01077 0.00091
O7 0.00910 0.01105 0.00613
O8 -0.00474 0.00273 -0.00543
O9 -0.00241 -0.00014 0.00657
O10 0.01380 -0.05068 0.03902
O11 0.00024 -0.00118 -0.00102
O12 -0.02624 -0.01057 -0.01779
O13 0.00380 0.01062 0.00215
O14 -0.00580 -0.00147 -0.00459
O15 -0.00106 0.00155 -0.00284
O16 -0.00040 -0.00004 -0.00183
O17 0.00273 0.00061 -0.00595
O18 -0.00374 0.00009 -0.00402
O19 0.02800 0.00960 0.01964
O20 -0.01170 0.04964 -0.03550
O21 -0.00691 0.00103 0.01695
O22 0.00560 -0.00391 0.00877
O23 0.00423 -0.00143 -0.00501
O24 -0.00761 -0.00653 -0.00209
F1 -0.00095 0.00046 0.00417
F2 -0.00114 0.00170 0.00206
F3 0.02866 -0.01237 -0.06156
F4 -0.00029 0.00052 0.00186
K1 -0.00002 -0.00035 -0.00172
K2 0.00123 -0.00002 0.00256
K3 -0.00036 0.00068 -0.00005
K4 -0.00063 -0.00038 -0.00229
K5 -0.00048 -0.00237 -0.00121
K6 0.00056 0.00140 -0.00162
K7 0.00050 0.00063 0.00373
K8 -0.00079 -0.00017 0.00144
K9 -0.00036 -0.00114 -0.00088
K10 -0.00040 -0.00084 0.00030
K11 0.00033 0.00014 0.00057
K12 -0.00805 0.00423 0.01172
Ca1 0.00037 0.00083 -0.00380
Ca2 -0.01781 0.00432 0.03016
Se1 -0.00308 0.01243 -0.00661
Se2 -0.00463 -0.00704 -0.00035
Se3 0.00302 0.06329 -0.00034
Se4 -0.00028 -0.01371 -0.00491
Se5 0.00312 -0.01230 0.00213
Se6 -0.00158 0.01114 0.00249
Se7 -0.00897 -0.06418 -0.00151
Se8 -0.00010 0.00237 0.00712
Pb1 -0.00203 0.00135 -0.00082
Pb2 0.00575 0.00376 0.00579

F3 moved by -0.00249 -0.00283 -0.01452
O1 0.00265 -0.00950 -0.00207
O2 -0.00236 0.00214 -0.00362
O3 0.00004 0.00098 -0.00016
O4 0.00375 -0.00071 0.00238
O5 0.01030 -0.00124 -0.02230
O6 -0.00359 -0.01183 -0.00190
O7 0.00894 0.01036 0.00368
O8 -0.00679 0.00472 -0.00985
O9 -0.00055 0.00077 0.00221
O10 0.00963 -0.03563 0.02117
O11 0.00220 -0.00173 -0.00502
O12 -0.03031 -0.01019 -0.02116
O13 0.00388 0.01203 -0.00165
O14 -0.00763 0.00540 -0.00763
O15 -0.00297 -0.00016 0.00569
O16 0.00284 -0.00441 0.00691
O17 0.00100 -0.00182 -0.00436
O18 -0.00090 0.00639 0.00420
O19 0.03056 0.01167 0.02384
O20 -0.01006 0.04392 -0.02421
O21 -0.00870 0.00285 0.02095
O22 0.00373 -0.00370 0.00514
O23 0.00125 0.00081 0.00048
O24 -0.00895 -0.01544 -0.00738
F1 -0.00050 0.00019 0.00078
F2 0.00478 0.00092 -0.00797
F3 -0.03018 0.00979 0.06560
F4 0.00164 -0.00075 -0.00495
K1 -0.00016 0.00004 0.00172
K2 0.00108 0.00154 0.00216
K3 -0.00042 0.00144 0.00349
K4 -0.00055 -0.00069 0.00048
K5 -0.00044 -0.00194 0.00193
K6 0.00051 0.00142 0.00148
K7 0.00035 0.00023 -0.00498
K8 -0.00164 -0.00073 -0.00705
K9 -0.00097 -0.00254 0.00103
K10 0.00024 -0.00174 -0.00422
K11 0.00041 0.00192 0.00090
K12 0.00905 0.00052 -0.01315
Ca1 0.00062 0.00092 0.00356
Ca2 0.01391 -0.00445 -0.02921
Se1 -0.00245 0.01273 -0.00012
Se2 0.00361 -0.00103 -0.00207
Se3 0.00740 0.05332 0.00932
Se4 -0.00012 -0.01440 0.00137
Se5 0.00356 -0.01389 0.00957
Se6 0.00323 0.01563 0.00464
Se7 -0.00904 -0.06107 -0.01047
Se8 -0.00130 0.00274 -0.00273
Pb1 -0.00271 -0.00192 0.00225
Pb2 0.00219 -0.00390 -0.00868

F4 moved by 0.01500 0.00000 0.00000
O1 0.00359 -0.00235 0.00031
O2 -0.00200 0.00293 -0.00334
O3 0.00202 0.00061 0.00127
O4 0.00470 -0.00099 0.00530
O5 0.00896 -0.00209 -0.01924
O6 -0.00659 -0.01300 -0.00048
O7 0.00845 0.00982 0.00523
O8 -0.00890 0.00572 -0.00905
O9 -0.00139 0.00044 0.00389
O10 0.01166 -0.04294 0.02970
O11 0.00054 -0.00037 -0.00171
O12 -0.02832 -0.01043 -0.01971
O13 0.01427 0.02066 -0.00029
O14 -0.00311 0.00024 -0.00415
O15 -0.00194 0.00064 0.00114
O16 -0.00040 -0.00127 0.00164
O17 0.00253 -0.00098 -0.00428
O18 -0.00280 0.00274 0.00021
O19 0.02842 0.00922 0.02123
O20 -0.01125 0.04727 -0.02970
O21 -0.00808 0.00287 0.01944
O22 0.01223 -0.01099 0.00940
O23 0.00280 -0.00031 -0.00272
O24 -0.00266 -0.00582 -0.00439
F1 0.00526 -0.00072 -0.00182
F2 0.00187 0.00131 -0.00321
F3 0.00126 -0.00161 0.00105
F4 -0.06426 0.00815 0.04767
K1 0.00051 0.00012 -0.00082
K2 0.00116 0.00074 0.00249
K3 -0.00012 0.00115 0.00220
K4 -0.00093 -0.00089 -0.00054
K5 -0.00077 -0.00215 0.00033
K6 0.00016 0.00180 0.00009
K7 0.00041 0.00052 -0.00020
K8 -0.00164 -0.00077 -0.00249
K9 0.00208 -0.00128 -0.00021
K10 0.00021 -0.00137 -0.00442
K11 0.00346 0.00089 0.00069
K12 0.01135 -0.00064 -0.01293
Ca1 0.02929 -0.00426 -0.02498
Ca2 -0.00153 -0.00014 0.00008
Se1 -0.00133 0.01289 -0.00477
Se2 -0.00043 -0.00408 -0.00075
Se3 0.00525 0.05821 0.00493
Se4 0.00089 -0.01335 -0.00121
Se5 -0.00271 -0.01858 0.00414
Se6 -0.00552 0.01201 -0.00147
Se7 -0.00779 -0.06297 -0.00597
Se8 -0.00001 0.00279 0.00280
Pb1 -0.00239 -0.00043 0.00107
Pb2 0.00355 0.00104 -0.00143

F4 moved by -0.01500 0.00000 0.00000
O1 0.00367 -0.00219 0.00072
O2 -0.00181 0.00261 -0.00256
O3 -0.00402 0.00136 0.00292
O4 0.00498 -0.00079 0.00506
O5 0.00894 -0.00208 -0.01877
O6 -0.00010 -0.00958 -0.00048
O7 0.00960 0.01160 0.00457
O8 -0.00264 0.00171 -0.00617
O9 -0.00156 0.00018 0.00492
O10 0.01175 -0.04327 0.03037
O11 0.00192 -0.00256 -0.00432
O12 -0.02824 -0.01032 -0.01924
O13 -0.00648 0.00212 0.00079
O14 -0.01031 0.00366 -0.00803
O15 -0.00212 0.00073 0.00177
O16 0.00286 -0.00316 0.00338
O17 0.00123 -0.00014 -0.00614
O18 -0.00191 0.00371 0.00000
O19 0.03019 0.01204 0.02222
O20 -0.01054 0.04630 -0.03000
O21 -0.00755 0.00099 0.01843
O22 -0.00288 0.00332 0.00448
O23 0.00266 -0.00030 -0.00179
O24 -0.01390 -0.01613 -0.00505
F1 -0.00667 0.00136 0.00672
F2 0.00179 0.00131 -0.00274
F3 -0.00362 -0.00092 0.00375
F4 0.06488 -0.00812 -0.04943
K1 -0.00108 -0.00048 0.00054
K2 0.00115 0.00079 0.00222
K3 -0.00065 0.00098 0.00125
K4 -0.00024 -0.00019 -0.00126
K5 -0.00015 -0.00215 0.00039
K6 0.00091 0.00102 -0.00022
K7 0.00012 0.00032 -0.00129
K8 -0.00080 -0.00014 -0.00313
K9 -0.00343 -0.00238 0.00036
K10 0.00011 -0.00111 0.00091
K11 -0.00272 0.00116 0.00079
K12 -0.01133 0.00563 0.01272
Ca1 -0.02709 0.00559 0.02282
Ca2 -0.00090 -0.00016 -0.00032
Se1 -0.00422 0.01224 -0.00196
Se2 -0.00054 -0.00396 -0.00171
Se3 0.00519 0.05836 0.00407
Se4 -0.00133 -0.01475 -0.00235
Se5 0.00938 -0.00768 0.00755
Se6 0.00711 0.01478 0.00866
Se7 -0.01024 -0.06228 -0.00599
Se8 -0.00134 0.00233 0.00161
Pb1 -0.00235 -0.00015 0.00034
Pb2 0.00435 -0.00123 -0.00136

F4 moved by 0.00389 0.01449 0.00001
O1 0.00364 -0.00227 0.00055
O2 -0.00192 0.00270 -0.00300
O3 -0.00113 0.00209 0.00072
O4 0.00575 -0.00039 0.00659
O5 0.00883 -0.00184 -0.01885
O6 -0.00349 -0.00781 0.00408
O7 0.00824 0.00963 0.00448
O8 -0.00677 0.00498 -0.01289
O9 -0.00104 0.00094 0.00260
O10 0.01173 -0.04322 0.03006
O11 0.00282 0.00186 -0.00248
O12 -0.02830 -0.01025 -0.01950
O13 0.01073 0.01416 -0.00135
O14 -0.00721 0.00316 -0.00405
O15 -0.00205 0.00089 0.00168
O16 0.00052 -0.00214 0.00001
O17 0.00212 0.00117 -0.00730
O18 -0.00291 0.00268 -0.00015
O19 0.02889 0.01206 0.02347
O20 -0.01062 0.04672 -0.02938
O21 -0.00667 0.00489 0.01917
O22 0.00058 -0.00166 0.00719
O23 0.00291 -0.00015 -0.00309
O24 -0.00529 -0.00979 -0.00564
F1 -0.00021 0.00019 0.00277
F2 0.00183 0.00128 -0.00289
F3 -0.00101 -0.00117 0.00271
F4 -0.00805 -0.03421 0.00323
K1 0.00001 0.00365 -0.00021
K2 0.00117 0.00069 0.00243
K3 -0.00035 0.00148 0.00148
K4 -0.00070 -0.00052 -0.00051
K5 -0.00050 -0.00189 0.00008
K6 0.00065 0.00056 -0.00024
K7 0.00030 0.00065 -0.00084
K8 -0.00134 -0.00042 -0.00242
K9 -0.00014 0.00251 -0.00048
K10 -0.00019 0.00199 -0.00298
K11 0.00105 0.00705 0.00003
K12 0.00023 0.00476 -0.00035
Ca1 0.00310 0.00955 -0.00070
Ca2 -0.00131 0.00024 -0.00042
Se1 -0.00500 0.00870 -0.00512
Se2 -0.00045 -0.00409 -0.00116
Se3 0.00528 0.05830 0.00459
Se4 0.00204 -0.01482 0.00160
Se5 0.00176 -0.01776 0.00539
Se6 0.00037 0.00998 0.00518
Se7 -0.01023 -0.06356 -0.00672
Se8 0.00044 0.00196 0.00407
Pb1 -0.00246 -0.00112 0.00061
Pb2 0.00436 -0.00238 -0.00203

F4 moved by -0.00389 -0.01449 -0.00001
O1 0.00362 -0.00228 0.00049
O2 -0.00189 0.00282 -0.00289
O3 -0.00090 -0.00016 0.00348
O4 0.00391 -0.00139 0.00375
O5 0.00908 -0.00233 -0.01916
O6 -0.00315 -0.01474 -0.00512
O7 0.00980 0.01178 0.00533
O8 -0.00475 0.00242 -0.00239
O9 -0.00192 -0.00032 0.00620
O10 0.01168 -0.04300 0.03000
O11 -0.00035 -0.00475 -0.00364
O12 -0.02827 -0.01050 -0.01945
O13 -0.00299 0.00843 0.00183
O14 -0.00623 0.00069 -0.00815
O15 -0.00201 0.00049 0.00124
O16 0.00194 -0.00227 0.00506
O17 0.00167 -0.00228 -0.00313
O18 -0.00178 0.00378 0.00036
O19 0.02968 0.00920 0.02001
O20 -0.01117 0.04682 -0.03029
O21 -0.00896 -0.00106 0.01877
O22 0.00873 -0.00587 0.00666
O23 0.00255 -0.00047 -0.00140
O24 -0.01127 -0.01210 -0.00381
F1 -0.00130 0.00048 0.00225
F2 0.00184 0.00134 -0.00306
F3 -0.00132 -0.00137 0.00205
F4 0.00962 0.03407 -0.00658
K1 -0.00026 -0.00397 0.00017
K2 0.00114 0.00084 0.00227
K3 -0.00044 0.00064 0.00196
K4 -0.00048 -0.00054 -0.00130
K5 -0.00041 -0.00241 0.00063
K6 0.00041 0.00225 0.00011
K7 0.00024 0.00018 -0.00065
K8 -0.00109 -0.00049 -0.00319
K9 -0.00123 -0.00535 0.00054
K10 0.00035 -0.00448 -0.00064
K11 -0.00037 -0.00593 0.00174
K12 0.00029 0.00002 -0.00072
Ca1 -0.00233 -0.00778 0.00070
Ca2 -0.00114 -0.00054 0.00019
Se1 -0.00057 0.01645 -0.00153
Se2 -0.00052 -0.00395 -0.00131
Se3 0.00517 0.05826 0.00441
Se4 -0.00244 -0.01328 -0.00516
Se5 0.00491 -0.00840 0.00632
Se6 0.00124 0.01675 0.00206
Se7 -0.00777 -0.06169 -0.00532
Se8 -0.00182 0.00316 0.00032
Pb1 -0.00228 0.00055 0.00081
Pb2 0.00354 0.00222 -0.00077

F4 moved by 0.00249 0.00283 0.01452
O1 0.00398 -0.00175 0.00195
O2 -0.00117 0.00186 -0.00073
O3 0.00091 -0.00003 -0.00059
O4 0.00621 -0.00005 0.00804
O5 0.00840 -0.00182 -0.01720
O6 -0.00180 -0.00229 0.00464
O7 0.00954 0.01064 0.00664
O8 -0.00415 -0.00260 -0.00085
O9 -0.00277 -0.00093 0.00837
O10 0.01218 -0.04431 0.03213
O11 0.00313 0.00012 -0.00537
O12 -0.02782 -0.01012 -0.01816
O13 0.00387 0.00902 -0.00469
O14 -0.00925 0.00335 -0.01055
O15 -0.00284 0.00103 0.00369
O16 0.00272 -0.00641 0.00758
O17 0.00328 -0.00114 -0.00752
O18 -0.00175 0.00337 0.00226
O19 0.02888 0.01317 0.02259
O20 -0.01060 0.04733 -0.02818
O21 -0.00712 0.00316 0.01862
O22 0.00172 -0.00084 0.00078
O23 0.00196 -0.00017 0.00183
O24 -0.00913 -0.01337 -0.00785
F1 -0.00410 0.00156 0.00792
F2 0.00161 0.00114 -0.00123
F3 -0.00233 -0.00030 0.00578
F4 0.03813 -0.01339 -0.07036
K1 0.00014 0.00097 0.00428
K2 0.00110 0.00081 0.00089
K3 -0.00035 0.00090 -0.00027
K4 -0.00023 0.00025 -0.00169
K5 -0.00048 -0.00235 -0.00135
K6 0.00053 0.00048 0.00014
K7 0.00033 0.00024 -0.00255
K8 -0.00093 0.00030 -0.00381
K9 -0.00034 -0.00162 0.00487
K10 -0.00231 -0.00088 -0.00132
K11 0.00098 0.00173 0.00500
K12 -0.01115 0.00615 0.01617
Ca1 -0.01777 0.00697 0.03249
Ca2 -0.00137 -0.00047 -0.00387
Se1 -0.00719 0.00732 -0.00356
Se2 -0.00062 -0.00373 -0.00432
Se3 0.00522 0.05896 0.00180
Se4 -0.00264 -0.01194 -0.00739
Se5 0.00378 -0.01274 0.01116
Se6 0.00161 0.01361 0.00918
Se7 -0.00965 -0.06387 -0.00720
Se8 -0.00203 0.00415 -0.00307
Pb1 -0.00255 0.00022 -0.00386
Pb2 0.00423 -0.00172 -0.00125

F4 moved by -0.00249 -0.00283 -0.01452
O1 0.00329 -0.00279 -0.00092
O2 -0.00264 0.00367 -0.00517
O3 -0.00294 0.00196 0.00482
O4 0.00346 -0.00174 0.00232
O5 0.00950 -0.00235 -0.02080
O6 -0.00488 -0.02042 -0.00571
O7 0.00850 0.01077 0.00317
O8 -0.00736 0.01010 -0.01448
O9 -0.00019 0.00155 0.00042
O10 0.01123 -0.04190 0.02794
O11 -0.00071 -0.00304 -0.00063
O12 -0.02875 -0.01063 -0.02079
O13 0.00374 0.01358 0.00521
O14 -0.00417 0.00051 -0.00170
O15 -0.00121 0.00034 -0.00079
O16 -0.00026 0.00193 -0.00250
O17 0.00053 0.00004 -0.00296
O18 -0.00295 0.00308 -0.00205
O19 0.02970 0.00812 0.02087
O20 -0.01119 0.04626 -0.03151
O21 -0.00849 0.00072 0.01923
O22 0.00755 -0.00672 0.01312
O23 0.00350 -0.00044 -0.00632
O24 -0.00736 -0.00852 -0.00163
F1 0.00267 -0.00092 -0.00303
F2 0.00206 0.00147 -0.00473
F3 -0.00003 -0.00223 -0.00097
F4 -0.03754 0.01333 0.06807
K1 -0.00066 -0.00133 -0.00453
K2 0.00121 0.00071 0.00382
K3 -0.00043 0.00122 0.00373
K4 -0.00096 -0.00133 -0.00012
K5 -0.00044 -0.00195 0.00207
K6 0.00053 0.00235 -0.00029
K7 0.00021 0.00060 0.00105
K8 -0.00150 -0.00120 -0.00180
K9 -0.00099 -0.00204 -0.00472
K10 0.00262 -0.00160 -0.00213
K11 -0.00024 0.00031 -0.00350
K12 0.01081 -0.00117 -0.01643
Ca1 0.02045 -0.00551 -0.03404
Ca2 -0.00107 0.00016 0.00363
Se1 0.00170 0.01788 -0.00321
Se2 -0.00035 -0.00430 0.00187
Se3 0.00522 0.05761 0.00719
Se4 0.00226 -0.01618 0.00386
Se5 0.00290 -0.01340 0.00055
Se6 -0.00003 0.01313 -0.00193
Se7 -0.00839 -0.06141 -0.00476
Se8 0.00065 0.00099 0.00745
Pb1 -0.00220 -0.00079 0.00526
Pb2 0.00368 0.00152 -0.00149

K1 moved by 0.01500 0.00000 0.00000
O1 0.00346 -0.00228 0.00072
O2 -0.00203 0.00299 -0.00332
O3 0.00141 0.00175 0.00191
O4 0.00647 -0.00065 0.00692
O5 0.00863 -0.00184 -0.01902
O6 -0.00244 -0.00743 0.00023
O7 0.01123 0.01026 0.00600
O8 -0.00835 0.00058 -0.00465
O9 -0.00217 0.00001 0.00596
O10 0.01171 -0.04323 0.03014
O11 0.00367 -0.00067 -0.00323
O12 -0.02797 -0.01071 -0.01954
O13 0.00449 0.01529 0.00109
O14 -0.00509 0.00219 -0.00436
O15 -0.00202 0.00081 0.00173
O16 0.00111 -0.00199 0.00215
O17 0.00119 -0.00086 -0.00366
O18 -0.00252 0.00322 0.00030
O19 0.02961 0.01029 0.02166
O20 -0.01089 0.04665 -0.02973
O21 -0.00813 0.00218 0.01893
O22 0.00200 -0.00689 0.00988
O23 0.00274 -0.00018 -0.00197
O24 -0.00608 -0.01143 -0.00363
F1 -0.00025 0.00021 0.00255
F2 0.00198 0.00116 -0.00290
F3 -0.00102 -0.00141 0.00247
F4 0.00167 -0.00016 -0.00111
K1 -0.03252 0.00431 -0.00594
K2 0.00103 0.00070 0.00208
K3 0.00090 0.00102 0.00124
K4 0.00059 -0.00298 0.00140
K5 -0.00225 -0.00172 0.00208
K6 0.00105 0.00394 0.00110
K7 0.00023 0.00049 -0.00075
K8 -0.00134 -0.00051 -0.00308
K9 -0.00014 0.00074 0.00125
K10 0.00138 -0.00129 -0.00233
K11 0.00154 -0.00144 0.00306
K12 -0.00158 0.00284 0.00126
Ca1 0.02640 0.00025 -0.00199
Ca2 -0.00112 -0.00004 -0.00042
Se1 -0.00446 0.00519 -0.00580
Se2 -0.00006 -0.00422 -0.00131
Se3 0.00515 0.05846 0.00451
Se4 -0.00108 -0.01034 -0.00684
Se5 0.00168 -0.02048 0.00337
Se6 0.00001 0.01715 -0.00144
Se7 -0.00907 -0.06245 -0.00598
Se8 -0.00026 0.00236 0.00211
Pb1 -0.00241 -0.00003 -0.00047
Pb2 0.00391 0.00016 -0.00257

K1 moved by -0.01500 0.00000 0.00000
O1 0.00380 -0.00226 0.00032
O2 -0.00178 0.00254 -0.00257
O3 -0.00348 0.00021 0.00231
O4 0.00322 -0.00114 0.00343
O5 0.00927 -0.00233 -0.01899
O6 -0.00398 -0.01526 -0.00132
O7 0.00685 0.01119 0.00379
O8 -0.00312 0.00680 -0.01059
O9 -0.00078 0.00061 0.00284
O10 0.01169 -0.04298 0.02992
O11 -0.00119 -0.00226 -0.00284
O12 -0.02860 -0.01004 -0.01941
O13 0.00293 0.00744 -0.00050
O14 -0.00837 0.00169 -0.00784
O15 -0.00204 0.00056 0.00118
O16 0.00136 -0.00245 0.00291
O17 0.00259 -0.00025 -0.00679
O18 -0.00217 0.00324 -0.00009
O19 0.02898 0.01098 0.02180
O20 -0.01090 0.04691 -0.02995
O21 -0.00749 0.00168 0.01895
O22 0.00726 -0.00063 0.00395
O23 0.00272 -0.00043 -0.00252
O24 -0.01049 -0.01051 -0.00581
F1 -0.00160 0.00039 0.00214
F2 0.00168 0.00145 -0.00305
F3 -0.00133 -0.00112 0.00232
F4 0.00009 -0.00002 -0.00169
K1 0.03233 -0.00462 0.00593
K2 0.00128 0.00082 0.00263
K3 -0.00169 0.00110 0.00220
K4 -0.00176 0.00192 -0.00322
K5 0.00135 -0.00258 -0.00133
K6 0.00002 -0.00115 -0.00124
K7 0.00031 0.00034 -0.00074
K8 -0.00109 -0.00039 -0.00253
K9 -0.00121 -0.00439 -0.00109
K10 -0.00125 -0.00121 -0.00131
K11 -0.00082 0.00347 -0.00156
K12 0.00197 0.00198 -0.00222
Ca1 -0.02540 0.00149 0.00174
Ca2 -0.00131 -0.00026 0.00019
Se1 -0.00114 0.01992 -0.00091
Se2 -0.00091 -0.00381 -0.00114
Se3 0.00529 0.05811 0.00448
Se4 0.00060 -0.01778 0.00324
Se5 0.00507 -0.00565 0.00832
Se6 0.00166 0.00960 0.00871
Se7 -0.00895 -0.06280 -0.00600
Se8 -0.00112 0.00277 0.00228
Pb1 -0.00234 -0.00054 0.00189
Pb2 0.00399 -0.00035 -0.00021

K1 moved by 0.00389 0.01449 0.00001
O1 0.00361 -0.00220 0.00051
O2 -0.00186 0.00307 -0.00279
O3 0.00240 -0.00100 -0.00003
O4 0.00508 -0.00311 0.00134
O5 0.00916 -0.00273 -0.01949
O6 -0.00227 -0.00936 -0.00094
O7 0.00838 0.01114 0.00692
O8 -0.00814 0.00202 -0.00485
O9 -0.00310 -0.00091 0.00713
O10 0.01162 -0.04295 0.02986
O11 0.00469 -0.00383 -0.00513
O12 -0.02836 -0.01093 -0.01982
O13 0.00490 0.01333 -0.00017
O14 -0.00639 -0.00031 -0.01000
O15 -0.00216 0.00053 0.00130
O16 0.00128 -0.00193 0.00271
O17 0.00025 -0.00181 -0.00246
O18 -0.00237 0.00330 0.00011
O19 0.02923 0.01008 0.02139
O20 -0.01098 0.04695 -0.03002
O21 -0.00760 0.00129 0.01845
O22 0.00227 -0.00554 0.00971
O23 0.00260 -0.00047 -0.00239
O24 -0.00892 -0.01057 -0.00272
F1 -0.00032 0.00402 0.00286
F2 0.00195 0.00137 -0.00319
F3 -0.00106 -0.00120 0.00218
F4 0.00121 0.00361 -0.00106
K1 -0.00418 -0.02220 -0.00402
K2 0.00109 0.00075 0.00198
K3 -0.00013 0.00016 0.00213
K4 -0.00219 0.00005 -0.00284
K5 -0.00066 -0.00366 0.00259
K6 0.00276 0.00556 0.00145
K7 0.00026 0.00028 -0.00061
K8 -0.00128 -0.00046 -0.00318
K9 0.00161 0.00235 0.00162
K10 0.00033 -0.00217 -0.00144
K11 -0.00122 0.00165 -0.00119
K12 0.00000 0.00088 0.00171
Ca1 0.00638 -0.00667 -0.00160
Ca2 -0.00118 -0.00047 0.00007
Se1 -0.00884 0.01888 0.00288
Se2 -0.00047 -0.00390 -0.00143
Se3 0.00527 0.05839 0.00459
Se4 0.00336 -0.00811 -0.00881
Se5 -0.00295 -0.00667 0.01213
Se6 0.00438 0.01938 -0.00341
Se7 -0.00898 -0.06253 -0.00590
Se8 -0.00068 0.00270 0.00197
Pb1 -0.00203 0.00184 0.00200
Pb2 0.00429 0.00206 -0.00007

K1 moved by -0.00389 -0.01449 -0.00001
O1 0.00365 -0.00234 0.00052
O2 -0.00195 0.00246 -0.00311
O3 -0.00445 0.00327 0.00420
O4 0.00456 0.00133 0.00904
O5 0.00874 -0.00144 -0.01851
O6 -0.00439 -0.01330 -0.00007
O7 0.00969 0.01034 0.00284
O8 -0.00339 0.00545 -0.01042
O9 0.00015 0.00154 0.00166
O10 0.01179 -0.04327 0.03021
O11 -0.00222 0.00060 -0.00089
O12 -0.02821 -0.00983 -0.01913
O13 0.00276 0.00937 0.00070
O14 -0.00702 0.00418 -0.00224
O15 -0.00190 0.00084 0.00160
O16 0.00118 -0.00252 0.00236
O17 0.00353 0.00068 -0.00797
O18 -0.00233 0.00316 0.00011
O19 0.02936 0.01119 0.02207
O20 -0.01081 0.04662 -0.02966
O21 -0.00802 0.00256 0.01943
O22 0.00706 -0.00208 0.00416
O23 0.00286 -0.00014 -0.00210
O24 -0.00764 -0.01141 -0.00669
F1 -0.00120 -0.00338 0.00203
F2 0.00172 0.00124 -0.00277
F3 -0.00129 -0.00134 0.00260
F4 0.00022 -0.00382 -0.00195
K1 0.00400 0.02189 0.00401
K2 0.00122 0.00077 0.00273
K3 -0.00065 0.00196 0.00133
K4 0.00100 -0.00114 0.00103
K5 -0.00025 -0.00062 -0.00185
K6 -0.00173 -0.00277 -0.00161
K7 0.00028 0.00055 -0.00088
K8 -0.00115 -0.00045 -0.00243
K9 -0.00291 -0.00600 -0.00144
K10 -0.00020 -0.00034 -0.00222
K11 0.00196 0.00042 0.00268
K12 0.00040 0.00392 -0.00267
Ca1 -0.00538 0.00841 0.00136
Ca2 -0.00125 0.00017 -0.00030
Se1 0.00343 0.00625 -0.00964
Se2 -0.00050 -0.00415 -0.00102
Se3 0.00518 0.05817 0.00440
Se4 -0.00374 -0.01999 0.00517
Se5 0.00950 -0.01948 -0.00038
Se6 -0.00282 0.00736 0.01072
Se7 -0.00904 -0.06272 -0.00608
Se8 -0.00070 0.00243 0.00241
Pb1 -0.00271 -0.00241 -0.00060
Pb2 0.00361 -0.00224 -0.00271

K1 moved by 0.00249 0.00283 0.01452
O1 0.00334 -0.00266 -0.00103
O2 -0.00305 0.00414 -0.00553
O3 -0.00187 0.00096 0.00680
O4 0.00699 -0.00396 0.00517
O5 0.00918 -0.00215 -0.01993
O6 -0.00319 -0.01229 0.00307
O7 0.01207 0.01561 0.00527
O8 -0.00372 0.00334 -0.00371
O9 0.00019 0.00147 0.00275
O10 0.01132 -0.04230 0.02843
O11 0.00039 -0.00152 0.00165
O12 -0.02879 -0.01115 -0.02052
O13 0.00395 0.01044 0.00386
O14 -0.00447 -0.00129 -0.00607
O15 -0.00141 0.00033 -0.00134
O16 0.00007 -0.00084 -0.00005
O17 0.00355 0.00060 -0.00683
O18 -0.00263 0.00285 -0.00143
O19 0.02878 0.00987 0.02069
O20 -0.01127 0.04757 -0.03143
O21 -0.00759 0.00187 0.01803
O22 0.00671 -0.00422 0.01096
O23 0.00334 -0.00067 -0.00505
O24 -0.00527 -0.00613 -0.00405
F1 -0.00148 0.00099 0.00689
F2 0.00237 0.00122 -0.00480
F3 -0.00062 -0.00136 0.00056
F4 0.00036 0.00061 0.00323
K1 -0.01037 -0.00640 -0.02455
K2 0.00110 0.00056 0.00380
K3 -0.00065 0.00131 0.00313
K4 0.00094 -0.00333 -0.00010
K5 0.00035 -0.00067 0.00703
K6 0.00206 0.00416 -0.00124
K7 0.00030 0.00046 0.00069
K8 -0.00127 -0.00066 -0.00136
K9 0.00088 0.00093 -0.00113
K10 -0.00023 -0.00100 -0.00042
K11 0.00190 -0.00178 0.00152
K12 0.00106 0.00388 0.00627
Ca1 0.00579 -0.00040 -0.01132
Ca2 -0.00122 -0.00013 0.00285
Se1 -0.00494 0.01784 -0.00735
Se2 -0.00032 -0.00440 0.00221
Se3 0.00555 0.05790 0.00647
Se4 -0.00634 -0.01906 -0.00318
Se5 0.00105 -0.00782 0.00169
Se6 -0.00539 0.00835 0.00209
Se7 -0.00868 -0.06301 -0.00404
Se8 -0.00052 0.00219 0.00564
Pb1 -0.00230 -0.00025 0.00392
Pb2 0.00402 -0.00003 0.00182

K1 moved by -0.00249 -0.00283 -0.01452
O1 0.00392 -0.00189 0.00206
O2 -0.00075 0.00138 -0.00036
O3 -0.00018 0.00101 -0.00258
O4 0.00264 0.00222 0.00514
O5 0.00873 -0.00202 -0.01809
O6 -0.00345 -0.01036 -0.00410
O7 0.00600 0.00585 0.00437
O8 -0.00780 0.00413 -0.01161
O9 -0.00314 -0.00084 0.00603
O10 0.01209 -0.04391 0.03163
O11 0.00207 -0.00142 -0.00771
O12 -0.02777 -0.00960 -0.01843
O13 0.00369 0.01224 -0.00332
O14 -0.00892 0.00512 -0.00610
O15 -0.00264 0.00104 0.00425
O16 0.00238 -0.00360 0.00510
O17 0.00023 -0.00172 -0.00359
O18 -0.00207 0.00361 0.00164
O19 0.02981 0.01139 0.02278
O20 -0.01052 0.04599 -0.02825
O21 -0.00804 0.00199 0.01986
O22 0.00261 -0.00340 0.00296
O23 0.00212 0.00006 0.00055
O24 -0.01129 -0.01582 -0.00523
F1 -0.00029 -0.00038 -0.00219
F2 0.00129 0.00140 -0.00115
F3 -0.00172 -0.00118 0.00421
F4 0.00132 -0.00079 -0.00605
K1 0.01019 0.00610 0.02455
K2 0.00121 0.00097 0.00091
K3 -0.00013 0.00082 0.00033
K4 -0.00213 0.00228 -0.00169
K5 -0.00129 -0.00366 -0.00642
K6 -0.00101 -0.00136 0.00112
K7 0.00024 0.00037 -0.00218
K8 -0.00117 -0.00025 -0.00425
K9 -0.00221 -0.00459 0.00126
K10 0.00035 -0.00150 -0.00324
K11 -0.00115 0.00381 -0.00004
K12 -0.00063 0.00097 -0.00710
Ca1 -0.00479 0.00214 0.01108
Ca2 -0.00121 -0.00018 -0.00308
Se1 -0.00056 0.00733 0.00073
Se2 -0.00065 -0.00364 -0.00467
Se3 0.00489 0.05867 0.00253
Se4 0.00596 -0.00905 -0.00031
Se5 0.00559 -0.01838 0.00991
Se6 0.00695 0.01840 0.00507
Se7 -0.00933 -0.06224 -0.00796
Se8 -0.00085 0.00293 -0.00125
Pb1 -0.00245 -0.00034 -0.00250
Pb2 0.00387 -0.00014 -0.00462

K2 moved by 0.01500 0.00000 0.00000
O1 0.00263 -0.00903 -0.00202
O2 -0.00560 0.00550 -0.00580
O3 -0.00080 0.00094 0.00200
O4 0.00495 -0.00139 0.00472
O5 0.00796 -0.00101 -0.01801
O6 -0.00336 -0.01113 -0.00066
O7 0.01213 0.01188 0.00542
O8 -0.00592 0.00441 -0.00868
O9 0.00062 -0.00103 0.00223
O10 0.01071 -0.04106 0.02977
O11 0.00123 -0.00144 -0.00316
O12 -0.02669 -0.00990 -0.01868
O13 0.00377 0.01129 0.00021
O14 -0.00670 0.00188 -0.00636
O15 -0.00743 0.00146 0.00152
O16 0.00177 -0.00301 0.00327
O17 0.00177 -0.00053 -0.00530
O18 -0.00301 0.00259 0.00001
O19 0.02932 0.01054 0.02156
O20 -0.00909 0.04658 -0.02946
O21 -0.00789 0.00172 0.01852
O22 0.00460 -0.00373 0.00688
O23 0.00458 0.00059 -0.00244
O24 -0.00825 -0.01095 -0.00484
F1 -0.00115 0.00031 0.00284
F2 0.00496 0.00054 -0.00293
F3 -0.00155 -0.00111 0.00251
F4 0.00068 -0.00010 -0.00159
K1 -0.00022 -0.00019 -0.00003
K2 -0.03256 0.00291 0.00553
K3 0.00146 -0.00118 0.00376
K4 0.00046 -0.00079 -0.00225
K5 -0.00074 0.00046 -0.00221
K6 0.00047 0.00151 -0.00024
K7 0.00106 0.00316 0.00050
K8 -0.00111 -0.00165 -0.00160
K9 -0.00067 -0.00178 0.00026
K10 0.00014 -0.00117 -0.00186
K11 0.00035 0.00094 0.00072
K12 0.00014 0.00251 -0.00038
Ca1 0.00083 0.00064 0.00002
Ca2 0.00001 -0.00490 -0.00221
Se1 -0.00246 0.01241 -0.00316
Se2 0.02727 -0.00323 0.00133
Se3 0.00548 0.05273 0.00206
Se4 -0.00361 -0.01537 0.00278
Se5 0.00343 -0.01308 0.00601
Se6 0.00076 0.01339 0.00379
Se7 -0.01011 -0.06198 -0.00534
Se8 0.00077 0.00541 -0.00040
Pb1 -0.00064 0.00430 0.00205
Pb2 0.00524 0.00013 -0.00065

K2 moved by -0.01500 0.00000 0.00000
O1 0.00534 0.00427 0.00289
O2 0.00135 -0.00003 0.00001
O3 -0.00124 0.00100 0.00221
O4 0.00472 -0.00039 0.00563
O5 0.00994 -0.00316 -0.01999
O6 -0.00332 -0.01147 -0.00035
O7 0.00592 0.00955 0.00442
O8 -0.00560 0.00303 -0.00659
O9 -0.00343 0.00171 0.00668
O10 0.01270 -0.04513 0.03029
O11 0.00122 -0.00148 -0.00289
O12 -0.02988 -0.01085 -0.02027
O13 0.00391 0.01135 0.00030
O14 -0.00673 0.00200 -0.00584
O15 0.00319 -0.00006 0.00134
O16 0.00070 -0.00144 0.00178
O17 0.00202 -0.00059 -0.00513
O18 -0.00166 0.00387 0.00020
O19 0.02925 0.01073 0.02191
O20 -0.01270 0.04699 -0.03026
O21 -0.00772 0.00213 0.01935
O22 0.00472 -0.00386 0.00700
O23 0.00090 -0.00115 -0.00210
O24 -0.00828 -0.01095 -0.00462
F1 -0.00030 0.00034 0.00210
F2 -0.00129 0.00207 -0.00303
F3 -0.00079 -0.00142 0.00228
F4 0.00067 -0.00013 -0.00147
K1 0.00003 -0.00012 0.00002
K2 0.03484 -0.00119 -0.00074
K3 -0.00226 0.00328 -0.00028
K4 -0.00164 -0.00027 0.00046
K5 -0.00014 -0.00477 0.00293
K6 0.00059 0.00130 0.00011
K7 -0.00050 -0.00235 -0.00200
K8 -0.00131 0.00075 -0.00401
K9 -0.00066 -0.00189 -0.00011
K10 -0.00002 -0.00133 -0.00179
K11 0.00038 0.00111 0.00077
K12 0.00028 0.00231 -0.00056
Ca1 0.00017 0.00110 -0.00026
Ca2 -0.00250 0.00456 0.00197
Se1 -0.00308 0.01274 -0.00356
Se2 -0.02840 -0.00487 -0.00387
Se3 0.00499 0.06386 0.00694
Se4 0.00317 -0.01277 -0.00636
Se5 0.00324 -0.01310 0.00569
Se6 0.00083 0.01336 0.00341
Se7 -0.00789 -0.06327 -0.00660
Se8 -0.00221 -0.00025 0.00482
Pb1 -0.00412 -0.00483 -0.00063
Pb2 0.00265 -0.00032 -0.00218

K2 moved by 0.00389 0.01449 0.00001
O1 0.00289 0.00083 0.00021
O2 -0.00288 0.00733 -0.00396
O3 -0.00083 0.00103 0.00186
O4 0.00488 -0.00196 0.00434
O5 0.00961 -0.00349 -0.02069
O6 -0.00348 -0.01179 -0.00032
O7 0.01036 0.01459 0.00589
O8 -0.00577 0.00452 -0.00829
O9 -0.00079 0.00113 0.00274
O10 0.01300 -0.04741 0.03112
O11 0.00123 -0.00153 -0.00319
O12 -0.02842 -0.01341 -0.02019
O13 0.00383 0.01133 0.00021
O14 -0.00676 0.00189 -0.00641
O15 -0.00215 0.00392 0.00051
O16 0.00178 -0.00386 0.00490
O17 0.00175 -0.00007 -0.00501
O18 -0.00480 -0.00021 -0.00023
O19 0.02838 0.01100 0.02113
O20 -0.01103 0.04859 -0.03449
O21 -0.00735 0.00258 0.01780
O22 0.00471 -0.00385 0.00701
O23 0.00160 0.00538 -0.00246
O24 -0.00816 -0.01093 -0.00457
F1 -0.00114 0.00044 0.00335
F2 0.00267 0.00439 -0.00335
F3 -0.00089 -0.00186 0.00171
F4 0.00065 -0.00018 -0.00148
K1 -0.00018 -0.00015 -0.00021
K2 -0.00569 -0.03777 0.00567
K3 -0.00240 0.00179 -0.00032
K4 -0.00050 -0.00139 -0.00098
K5 0.00229 0.00126 -0.00469
K6 0.00061 0.00178 0.00017
K7 0.00353 0.00485 0.00135
K8 -0.00236 0.00016 -0.00426
K9 -0.00063 -0.00182 0.00032
K10 0.00011 -0.00077 -0.00180
K11 0.00034 0.00082 0.00054
K12 0.00017 0.00287 -0.00042
Ca1 0.00077 0.00074 -0.00036
Ca2 -0.00748 0.00677 0.00442
Se1 -0.00254 0.01296 -0.00303
Se2 0.00474 -0.00877 0.00043
Se3 0.00068 0.06753 0.00674
Se4 -0.00238 -0.01660 0.00297
Se5 0.00328 -0.01312 0.00620
Se6 0.00067 0.01332 0.00355
Se7 -0.00812 -0.06665 -0.00207
Se8 0.00491 0.00661 -0.00479
Pb1 0.00286 0.00817 0.00322
Pb2 0.00446 -0.00100 -0.00075

K2 moved by -0.00389 -0.01449 -0.00001
O1 0.00436 -0.00536 0.00082
O2 -0.00105 -0.00182 -0.00190
O3 -0.00120 0.00091 0.00236
O4 0.00478 0.00018 0.00599
O5 0.00829 -0.00067 -0.01733
O6 -0.00320 -0.01082 -0.00068
O7 0.00769 0.00683 0.00397
O8 -0.00574 0.00292 -0.00698
O9 -0.00209 -0.00044 0.00612
O10 0.01041 -0.03878 0.02895
O11 0.00122 -0.00138 -0.00287
O12 -0.02812 -0.00736 -0.01877
O13 0.00385 0.01131 0.00031
O14 -0.00667 0.00197 -0.00581
O15 -0.00194 -0.00254 0.00237
O16 0.00069 -0.00060 0.00018
O17 0.00204 -0.00104 -0.00543
O18 0.00010 0.00667 0.00044
O19 0.03021 0.01026 0.02234
O20 -0.01077 0.04492 -0.02520
O21 -0.00827 0.00127 0.02008
O22 0.00461 -0.00374 0.00687
O23 0.00407 -0.00538 -0.00235
O24 -0.00837 -0.01097 -0.00489
F1 -0.00030 0.00021 0.00159
F2 0.00107 -0.00268 -0.00250
F3 -0.00146 -0.00068 0.00308
F4 0.00070 -0.00005 -0.00158
K1 0.00000 -0.00015 0.00020
K2 0.00779 0.03945 -0.00090
K3 0.00163 0.00036 0.00377
K4 -0.00068 0.00032 -0.00084
K5 -0.00325 -0.00557 0.00548
K6 0.00045 0.00103 -0.00029
K7 -0.00304 -0.00405 -0.00288
K8 -0.00009 -0.00108 -0.00136
K9 -0.00070 -0.00185 -0.00016
K10 0.00001 -0.00173 -0.00186
K11 0.00040 0.00123 0.00095
K12 0.00024 0.00195 -0.00052
Ca1 0.00023 0.00101 0.00012
Ca2 0.00513 -0.00708 -0.00471
Se1 -0.00298 0.01220 -0.00367
Se2 -0.00569 0.00069 -0.00288
Se3 0.00963 0.04916 0.00229
Se4 0.00195 -0.01156 -0.00654
Se5 0.00340 -0.01306 0.00550
Se6 0.00091 0.01343 0.00366
Se7 -0.00991 -0.05857 -0.00989
Se8 -0.00627 -0.00141 0.00913
Pb1 -0.00751 -0.00872 -0.00174
Pb2 0.00344 0.00082 -0.00202

K2 moved by 0.00249 0.00283 0.01452
O1 0.00277 -0.00121 0.00484
O2 -0.00026 0.00157 0.00313
O3 0.00041 0.00046 -0.00053
O4 0.00417 -0.00098 0.00473
O5 0.00875 -0.00238 -0.01813
O6 -0.00341 -0.01077 -0.00143
O7 0.00802 0.00910 0.00176
O8 -0.00862 0.00533 -0.01137
O9 -0.00290 -0.00233 0.00618
O10 0.01257 -0.04593 0.03283
O11 0.00189 -0.00159 -0.00459
O12 -0.02726 -0.01136 -0.01822
O13 0.00354 0.01088 -0.00117
O14 -0.00782 0.00191 -0.00936
O15 -0.00613 0.00219 0.00604
O16 0.00134 -0.00199 0.00274
O17 0.00263 0.00003 -0.00713
O18 -0.00197 0.00385 0.00139
O19 0.02681 0.00923 0.01954
O20 -0.01072 0.04572 -0.03406
O21 -0.00601 0.00106 0.01524
O22 0.00374 -0.00285 0.00503
O23 0.00281 -0.00006 0.00210
O24 -0.00832 -0.01098 -0.00577
F1 -0.00054 0.00065 0.00157
F2 0.00207 0.00123 0.00135
F3 -0.00108 -0.00147 0.00247
F4 0.00081 -0.00008 -0.00302
K1 -0.00039 -0.00047 0.00151
K2 -0.00105 -0.00410 -0.01827
K3 0.00175 -0.00135 0.00187
K4 -0.00137 -0.00026 0.00005
K5 -0.00239 -0.00498 0.00039
K6 0.00032 0.00165 0.00081
K7 0.00230 0.00325 -0.00175
K8 -0.00026 -0.00223 -0.00225
K9 -0.00064 -0.00160 0.00193
K10 -0.00013 -0.00079 -0.00083
K11 0.00033 0.00066 0.00197
K12 0.00038 0.00270 0.00048
Ca1 0.00115 -0.00027 0.00281
Ca2 -0.00503 0.00484 -0.00315
Se1 -0.00294 0.01253 -0.00144
Se2 0.00357 -0.00418 -0.01088
Se3 0.00258 0.06268 0.00174
Se4 0.00521 -0.00997 0.00976
Se5 0.00351 -0.01287 0.00959
Se6 0.00083 0.01291 0.00644
Se7 -0.00766 -0.06188 0.00446
Se8 -0.00160 -0.00005 0.00170
Pb1 0.00008 0.00493 -0.00392
Pb2 0.00417 -0.00036 0.00084

K2 moved by -0.00249 -0.00283 -0.01452
O1 0.00450 -0.00331 -0.00380
O2 -0.00355 0.00396 -0.00901
O3 -0.00244 0.00147 0.00473
O4 0.00550 -0.00081 0.00565
O5 0.00914 -0.00178 -0.01985
O6 -0.00327 -0.01182 0.00043
O7 0.01003 0.01230 0.00827
O8 -0.00292 0.00212 -0.00392
O9 0.00009 0.00302 0.00285
O10 0.01084 -0.04027 0.02724
O11 0.00056 -0.00132 -0.00145
O12 -0.02929 -0.00940 -0.02071
O13 0.00413 0.01176 0.00168
O14 -0.00561 0.00196 -0.00287
O15 0.00195 -0.00082 -0.00327
O16 0.00111 -0.00245 0.00230
O17 0.00117 -0.00114 -0.00331
O18 -0.00271 0.00262 -0.00119
O19 0.03180 0.01206 0.02394
O20 -0.01108 0.04784 -0.02568
O21 -0.00963 0.00281 0.02266
O22 0.00558 -0.00474 0.00885
O23 0.00267 -0.00054 -0.00660
O24 -0.00821 -0.01092 -0.00370
F1 -0.00092 0.00001 0.00338
F2 0.00159 0.00139 -0.00730
F3 -0.00127 -0.00106 0.00230
F4 0.00054 -0.00014 -0.00004
K1 0.00020 0.00015 -0.00151
K2 0.00328 0.00552 0.02262
K3 -0.00252 0.00345 0.00156
K4 0.00018 -0.00080 -0.00186
K5 0.00147 0.00067 0.00029
K6 0.00075 0.00117 -0.00095
K7 -0.00177 -0.00243 0.00029
K8 -0.00218 0.00134 -0.00335
K9 -0.00069 -0.00207 -0.00177
K10 0.00026 -0.00172 -0.00282
K11 0.00040 0.00139 -0.00048
K12 0.00003 0.00212 -0.00142
Ca1 -0.00015 0.00200 -0.00305
Ca2 0.00261 -0.00513 0.00298
Se1 -0.00260 0.01262 -0.00529
Se2 -0.00456 -0.00389 0.00844
Se3 0.00784 0.05388 0.00720
Se4 -0.00551 -0.01808 -0.01310
Se5 0.00317 -0.01331 0.00211
Se6 0.00075 0.01384 0.00078
Se7 -0.01038 -0.06345 -0.01663
Se8 0.00021 0.00517 0.00275
Pb1 -0.00481 -0.00546 0.00527
Pb2 0.00373 0.00019 -0.00359

K3 moved by 0.01500 0.00000 0.00000
O1 0.00676 -0.00168 0.00173
O2 -0.00170 -0.00074 0.00040
O3 -0.00137 0.00106 0.00214
O4 0.00358 -0.00344 0.00667
O5 0.01077 -0.00152 -0.01916
O6 -0.00061 -0.01122 -0.00086
O7 0.00902 0.01496 0.00667
O8 -0.00324 0.00328 -0.00652
O9 0.00068 0.00034 0.00416
O10 0.01338 -0.04154 0.03046
O11 0.00042 -0.00129 -0.00193
O12 -0.03072 -0.00837 -0.01914
O13 0.00388 0.01083 -0.00004
O14 -0.00667 0.00191 -0.00582
O15 -0.00256 0.00059 0.00349
O16 0.00124 -0.00226 0.00248
O17 0.00182 -0.00061 -0.00511
O18 -0.00214 0.00279 -0.00025
O19 0.02904 0.01067 0.02181
O20 -0.01101 0.04713 -0.03033
O21 -0.00770 0.00197 0.01899
O22 0.00471 -0.00353 0.00652
O23 0.00243 -0.00030 -0.00278
O24 -0.00841 -0.01099 -0.00465
F1 -0.00046 0.00006 0.00011
F2 0.00340 0.00028 -0.00360
F3 -0.00092 -0.00128 0.00238
F4 0.00094 -0.00014 -0.00153
K1 0.00120 -0.00023 -0.00047
K2 0.00302 -0.00181 0.00473
K3 -0.02227 0.00104 -0.00165
K4 0.00085 0.00257 0.00044
K5 0.01297 -0.00238 -0.00016
K6 0.00160 -0.00062 0.00142
K7 0.00163 0.00024 -0.00125
K8 -0.00113 -0.00041 -0.00302
K9 -0.00058 -0.00179 -0.00023
K10 0.00001 -0.00124 -0.00182
K11 0.00028 0.00100 0.00048
K12 0.00026 0.00239 -0.00056
Ca1 -0.00304 0.00144 0.00261
Ca2 -0.00472 0.00030 0.00270
Se1 -0.00295 0.01488 -0.00747
Se2 -0.00258 -0.00039 -0.00779
Se3 0.00560 0.05403 0.00401
Se4 -0.00304 -0.02014 -0.00456
Se5 0.00321 -0.01261 0.00581
Se6 0.00126 0.01326 0.00364
Se7 -0.00871 -0.06290 -0.00586
Se8 -0.00091 0.00294 0.00259
Pb1 -0.00029 0.00364 0.00233
Pb2 0.00377 -0.00019 -0.00220

K3 moved by -0.01500 0.00000 0.00000
O1 0.00053 -0.00284 -0.00070
O2 -0.00196 0.00632 -0.00634
O3 -0.00066 0.00087 0.00207
O4 0.00605 0.00170 0.00366
O5 0.00714 -0.00270 -0.01887
O6 -0.00608 -0.01142 -0.00010
O7 0.00885 0.00650 0.00317
O8 -0.00832 0.00420 -0.00875
O9 -0.00366 0.00031 0.00463
O10 0.01006 -0.04472 0.02958
O11 0.00202 -0.00163 -0.00413
O12 -0.02582 -0.01233 -0.01979
O13 0.00380 0.01181 0.00055
O14 -0.00677 0.00196 -0.00640
O15 -0.00150 0.00078 -0.00058
O16 0.00122 -0.00218 0.00258
O17 0.00197 -0.00051 -0.00533
O18 -0.00256 0.00367 0.00046
O19 0.02955 0.01060 0.02166
O20 -0.01078 0.04644 -0.02935
O21 -0.00792 0.00189 0.01889
O22 0.00461 -0.00406 0.00736
O23 0.00303 -0.00032 -0.00171
O24 -0.00812 -0.01091 -0.00481
F1 -0.00078 0.00061 0.00498
F2 -0.00002 0.00228 -0.00258
F3 -0.00143 -0.00125 0.00240
F4 0.00041 -0.00009 -0.00154
K1 -0.00138 -0.00008 0.00048
K2 -0.00070 0.00336 -0.00005
K3 0.02155 0.00096 0.00519
K4 -0.00204 -0.00361 -0.00224
K5 -0.01388 -0.00194 0.00089
K6 -0.00055 0.00343 -0.00154
K7 -0.00109 0.00059 -0.00026
K8 -0.00130 -0.00049 -0.00259
K9 -0.00075 -0.00188 0.00038
K10 0.00011 -0.00127 -0.00184
K11 0.00045 0.00104 0.00101
K12 0.00015 0.00243 -0.00038
Ca1 0.00401 0.00029 -0.00289
Ca2 0.00232 -0.00060 -0.00289
Se1 -0.00252 0.01031 0.00078
Se2 0.00156 -0.00765 0.00531
Se3 0.00477 0.06253 0.00498
Se4 0.00272 -0.00796 0.00103
Se5 0.00346 -0.01357 0.00589
Se6 0.00033 0.01349 0.00358
Se7 -0.00932 -0.06235 -0.00613
Se8 -0.00047 0.00219 0.00179
Pb1 -0.00445 -0.00427 -0.00092
Pb2 0.00412 0.00001 -0.00059

K3 moved by 0.00389 0.01449 0.00001
O1 0.00386 -0.00114 0.00314
O2 -0.00287 0.00160 0.00020
O3 -0.00071 0.00027 0.00158
O4 0.00280 -0.00415 0.00681
O5 0.01057 -0.00673 -0.02113
O6 -0.00274 -0.00927 -0.00054
O7 0.01005 0.01115 0.00420
O8 -0.00425 0.00161 -0.01002
O9 -0.00029 -0.00545 0.00501
O10 0.01295 -0.04317 0.02877
O11 -0.00013 -0.00163 -0.00127
O12 -0.02574 -0.01118 -0.01926
O13 0.00365 0.01114 -0.00020
O14 -0.00674 0.00190 -0.00604
O15 -0.00305 0.00038 0.00403
O16 0.00119 -0.00225 0.00225
O17 0.00172 -0.00084 -0.00487
O18 -0.00258 0.00266 -0.00039
O19 0.02909 0.01069 0.02180
O20 -0.01099 0.04742 -0.03007
O21 -0.00774 0.00190 0.01902
O22 0.00481 -0.00354 0.00719
O23 0.00293 -0.00126 -0.00344
O24 -0.00832 -0.01088 -0.00464
F1 -0.00079 0.00354 0.00160
F2 0.00204 0.00322 -0.00312
F3 -0.00104 -0.00088 0.00192
F4 0.00082 0.00028 -0.00178
K1 0.00021 -0.00106 0.00029
K2 -0.00052 0.00137 0.00069
K3 -0.00605 -0.01710 0.00072
K4 0.00239 0.00353 0.00077
K5 0.00292 -0.00574 0.00017
K6 -0.00068 0.00224 -0.00161
K7 0.00035 -0.00050 -0.00040
K8 -0.00112 0.00002 -0.00250
K9 -0.00065 -0.00138 0.00035
K10 0.00006 -0.00139 -0.00168
K11 0.00029 0.00104 0.00038
K12 0.00020 0.00224 -0.00035
Ca1 -0.00040 -0.00233 0.00247
Ca2 -0.00133 -0.00295 0.00403
Se1 -0.00006 0.01708 -0.00993
Se2 0.00186 0.00166 -0.00948
Se3 -0.00065 0.06410 0.00794
Se4 -0.00543 -0.00665 0.00212
Se5 0.00333 -0.01250 0.00616
Se6 0.00104 0.01348 0.00307
Se7 -0.00876 -0.06281 -0.00612
Se8 -0.00083 0.00315 0.00274
Pb1 0.00158 0.00912 0.00192
Pb2 0.00376 -0.00005 -0.00249

K3 moved by -0.00389 -0.01449 -0.00001
O1 0.00342 -0.00335 -0.00213
O2 -0.00087 0.00403 -0.00614
O3 -0.00132 0.00167 0.00261
O4 0.00688 0.00236 0.00350
O5 0.00732 0.00242 -0.01684
O6 -0.00398 -0.01341 -0.00035
O7 0.00798 0.01034 0.00563
O8 -0.00726 0.00587 -0.00527
O9 -0.00264 0.00627 0.00373
O10 0.01048 -0.04313 0.03125
O11 0.00258 -0.00130 -0.00478
O12 -0.03082 -0.00960 -0.01969
O13 0.00403 0.01151 0.00071
O14 -0.00670 0.00197 -0.00617
O15 -0.00101 0.00100 -0.00112
O16 0.00127 -0.00220 0.00282
O17 0.00207 -0.00028 -0.00556
O18 -0.00212 0.00380 0.00060
O19 0.02950 0.01058 0.02166
O20 -0.01080 0.04615 -0.02961
O21 -0.00788 0.00196 0.01887
O22 0.00452 -0.00406 0.00670
O23 0.00253 0.00065 -0.00104
O24 -0.00821 -0.01102 -0.00482
F1 -0.00062 -0.00287 0.00339
F2 0.00155 -0.00064 -0.00292
F3 -0.00131 -0.00166 0.00286
F4 0.00052 -0.00050 -0.00128
K1 -0.00039 0.00075 -0.00031
K2 0.00283 0.00013 0.00402
K3 0.00523 0.01909 0.00281
K4 -0.00352 -0.00458 -0.00255
K5 -0.00385 0.00144 0.00055
K6 0.00175 0.00060 0.00148
K7 0.00019 0.00134 -0.00108
K8 -0.00131 -0.00093 -0.00311
K9 -0.00069 -0.00229 -0.00020
K10 0.00006 -0.00112 -0.00198
K11 0.00045 0.00101 0.00110
K12 0.00021 0.00258 -0.00059
Ca1 0.00139 0.00404 -0.00276
Ca2 -0.00110 0.00268 -0.00422
Se1 -0.00546 0.00810 0.00332
Se2 -0.00280 -0.00969 0.00693
Se3 0.01117 0.05243 0.00097
Se4 0.00490 -0.02143 -0.00556
Se5 0.00334 -0.01368 0.00555
Se6 0.00054 0.01327 0.00414
Se7 -0.00926 -0.06245 -0.00587
Se8 -0.00054 0.00198 0.00163
Pb1 -0.00640 -0.00973 -0.00055
Pb2 0.00413 -0.00013 -0.00030

K3 moved by 0.00249 0.00283 0.01452
O1 0.00702 0.00316 -0.00114
O2 -0.00005 0.00356 0.00041
O3 -0.00059 0.00071 0.00095
O4 0.00723 -0.00005 0.01091
O5 0.00803 -0.00243 -0.01413
O6 -0.00165 -0.00710 0.00393
O7 0.00993 0.00969 0.00817
O8 -0.00203 -0.00246 -0.00694
O9 -0.00328 -0.00193 0.01111
O10 0.01434 -0.04911 0.03290
O11 0.00293 -0.00062 -0.00437
O12 -0.02651 -0.01017 -0.01665
O13 0.00303 0.00976 -0.00132
O14 -0.00779 0.00179 -0.00932
O15 -0.00074 0.00100 -0.00057
O16 0.00065 -0.00171 0.00096
O17 0.00303 0.00019 -0.00797
O18 -0.00317 0.00191 -0.00084
O19 0.02885 0.01049 0.02041
O20 -0.01177 0.04844 -0.03229
O21 -0.00727 0.00188 0.01696
O22 0.00313 -0.00216 0.00411
O23 0.00328 -0.00029 -0.00270
O24 -0.00837 -0.01118 -0.00606
F1 -0.00316 0.00044 0.00311
F2 0.00074 -0.00012 -0.00045
F3 -0.00066 -0.00123 0.00046
F4 0.00120 -0.00040 -0.00359
K1 -0.00035 0.00018 0.00138
K2 0.00299 -0.00198 0.00264
K3 -0.00723 -0.00246 -0.02939
K4 0.00140 0.00246 -0.00241
K5 0.00195 -0.00281 -0.00485
K6 0.00157 -0.00085 -0.00014
K7 -0.00004 0.00074 0.00050
K8 -0.00122 -0.00033 -0.00177
K9 -0.00080 -0.00168 0.00131
K10 0.00007 -0.00113 -0.00043
K11 0.00039 0.00080 0.00223
K12 0.00016 0.00249 0.00090
Ca1 0.00162 0.00279 0.01210
Ca2 0.00008 0.00300 0.01208
Se1 -0.00901 0.00585 -0.00457
Se2 -0.00691 -0.00968 -0.00063
Se3 0.00228 0.06436 -0.00145
Se4 -0.00352 -0.00694 -0.00785
Se5 0.00450 -0.01242 0.00859
Se6 0.00096 0.01279 0.00730
Se7 -0.00889 -0.06372 -0.00317
Se8 0.00003 0.00250 0.00387
Pb1 -0.00025 0.00461 -0.00506
Pb2 0.00393 -0.00064 0.00280

K3 moved by -0.00249 -0.00283 -0.01452
O1 0.00022 -0.00770 0.00201
O2 -0.00375 0.00201 -0.00637
O3 -0.00145 0.00123 0.00327
O4 0.00244 -0.00175 -0.00052
O5 0.00988 -0.00177 -0.02390
O6 -0.00513 -0.01565 -0.00453
O7 0.00809 0.01177 0.00168
O8 -0.00945 0.00986 -0.00828
O9 0.00032 0.00261 -0.00231
O10 0.00910 -0.03719 0.02700
O11 -0.00049 -0.00230 -0.00167
O12 -0.03005 -0.01059 -0.02232
O13 0.00464 0.01286 0.00183
O14 -0.00564 0.00208 -0.00289
O15 -0.00331 0.00037 0.00346
O16 0.00181 -0.00273 0.00410
O17 0.00076 -0.00130 -0.00247
O18 -0.00152 0.00457 0.00105
O19 0.02975 0.01079 0.02305
O20 -0.01001 0.04512 -0.02738
O21 -0.00835 0.00198 0.02092
O22 0.00618 -0.00542 0.00976
O23 0.00219 -0.00033 -0.00181
O24 -0.00816 -0.01072 -0.00340
F1 0.00189 0.00023 0.00207
F2 0.00265 0.00266 -0.00579
F3 -0.00170 -0.00130 0.00433
F4 0.00016 0.00018 0.00052
K1 0.00016 -0.00049 -0.00139
K2 -0.00069 0.00352 0.00209
K3 0.00663 0.00486 0.03278
K4 -0.00257 -0.00352 0.00058
K5 -0.00287 -0.00149 0.00556
K6 -0.00050 0.00366 -0.00001
K7 0.00058 0.00010 -0.00199
K8 -0.00121 -0.00058 -0.00384
K9 -0.00054 -0.00198 -0.00116
K10 0.00006 -0.00137 -0.00322
K11 0.00034 0.00125 -0.00075
K12 0.00025 0.00233 -0.00183
Ca1 -0.00059 -0.00102 -0.01215
Ca2 -0.00254 -0.00336 -0.01251
Se1 0.00346 0.01929 -0.00217
Se2 0.00599 0.00166 -0.00176
Se3 0.00817 0.05219 0.01050
Se4 0.00307 -0.02116 0.00421
Se5 0.00219 -0.01375 0.00310
Se6 0.00063 0.01396 -0.00008
Se7 -0.00914 -0.06152 -0.00882
Se8 -0.00141 0.00262 0.00053
Pb1 -0.00450 -0.00521 0.00652
Pb2 0.00397 0.00046 -0.00558

K4 moved by 0.01500 0.00000 0.00000
O1 0.00394 -0.00247 0.00030
O2 0.00052 0.00238 -0.00368
O3 0.00329 0.00106 0.00257
O4 0.00409 0.00001 0.00532
O5 0.01085 -0.00154 -0.01913
O6 -0.00370 -0.01056 -0.00029
O7 0.00534 0.00496 0.00298
O8 -0.00905 0.00685 -0.01065
O9 -0.00500 0.00180 0.00671
O10 0.01200 -0.04422 0.03010
O11 0.00025 -0.00105 -0.00239
O12 -0.02929 -0.01055 -0.01941
O13 0.00604 0.01295 0.00079
O14 -0.00691 0.00198 -0.00783
O15 -0.00176 0.00043 0.00095
O16 0.00118 -0.00216 0.00242
O17 0.00189 -0.00059 -0.00521
O18 -0.00233 0.00323 -0.00013
O19 0.02925 0.01061 0.02169
O20 -0.01091 0.04685 -0.02992
O21 -0.00768 0.00187 0.01880
O22 0.00493 -0.00416 0.00709
O23 0.00244 -0.00041 -0.00256
O24 -0.00825 -0.01083 -0.00479
F1 0.00237 0.00023 0.00260
F2 0.00153 0.00188 -0.00307
F3 -0.00116 -0.00126 0.00234
F4 0.00033 -0.00013 -0.00110
K1 0.00108 -0.00213 0.00177
K2 0.00220 0.00057 0.00140
K3 0.00106 0.00371 0.00300
K4 -0.03190 -0.00358 -0.00158
K5 -0.00047 -0.00544 -0.00085
K6 0.00143 0.00363 0.00052
K7 0.00034 0.00044 -0.00077
K8 -0.00123 -0.00048 -0.00284
K9 -0.00008 -0.00193 -0.00041
K10 -0.00002 -0.00131 -0.00178
K11 0.00033 0.00108 0.00063
K12 0.00032 0.00232 -0.00038
Ca1 0.00057 0.00419 -0.00450
Ca2 -0.00144 -0.00007 0.00005
Se1 -0.00144 0.01009 -0.00465
Se2 -0.00144 -0.00335 0.00051
Se3 0.00577 0.06146 0.00285
Se4 0.02671 -0.01155 -0.00072
Se5 -0.00037 -0.01414 0.01001
Se6 0.00081 0.01335 0.00356
Se7 -0.00907 -0.06266 -0.00591
Se8 -0.00071 0.00260 0.00248
Pb1 -0.00073 -0.00416 0.00386
Pb2 0.00407 0.00017 -0.00075

K4 moved by -0.01500 0.00000 0.00000
O1 0.00330 -0.00208 0.00073
O2 -0.00436 0.00317 -0.00223
O3 -0.00521 0.00094 0.00184
O4 0.00556 -0.00181 0.00502
O5 0.00704 -0.00263 -0.01890
O6 -0.00299 -0.01202 -0.00071
O7 0.01320 0.01631 0.00679
O8 -0.00292 0.00057 -0.00446
O9 0.00169 -0.00115 0.00198
O10 0.01141 -0.04198 0.02995
O11 0.00219 -0.00186 -0.00366
O12 -0.02724 -0.01020 -0.01952
O13 0.00163 0.00970 -0.00026
O14 -0.00652 0.00189 -0.00438
O15 -0.00230 0.00094 0.00194
O16 0.00128 -0.00229 0.00265
O17 0.00190 -0.00052 -0.00523
O18 -0.00237 0.00324 0.00034
O19 0.02935 0.01066 0.02178
O20 -0.01088 0.04672 -0.02977
O21 -0.00795 0.00198 0.01909
O22 0.00438 -0.00343 0.00679
O23 0.00302 -0.00021 -0.00193
O24 -0.00828 -0.01107 -0.00467
F1 -0.00382 0.00045 0.00235
F2 0.00213 0.00073 -0.00288
F3 -0.00119 -0.00127 0.00244
F4 0.00102 -0.00009 -0.00198
K1 -0.00128 0.00181 -0.00176
K2 0.00010 0.00095 0.00329
K3 -0.00183 -0.00163 0.00044
K4 0.03105 0.00264 -0.00044
K5 -0.00049 0.00114 0.00157
K6 -0.00038 -0.00080 -0.00065
K7 0.00019 0.00039 -0.00072
K8 -0.00120 -0.00042 -0.00277
K9 -0.00125 -0.00174 0.00058
K10 0.00015 -0.00119 -0.00188
K11 0.00041 0.00096 0.00086
K12 0.00009 0.00250 -0.00055
Ca1 0.00049 -0.00248 0.00428
Ca2 -0.00099 -0.00023 -0.00028
Se1 -0.00406 0.01507 -0.00204
Se2 0.00053 -0.00470 -0.00291
Se3 0.00460 0.05509 0.00617
Se4 -0.02720 -0.01662 -0.00284
Se5 0.00705 -0.01206 0.00163
Se6 0.00077 0.01339 0.00365
Se7 -0.00896 -0.06260 -0.00608
Se8 -0.00066 0.00252 0.00190
Pb1 -0.00400 0.00364 -0.00250
Pb2 0.00383 -0.00035 -0.00203

K4 moved by 0.00389 0.01449 0.00001
O1 0.00276 -0.00275 -0.00047
O2 -0.00242 0.00756 -0.00310
O3 0.00132 0.00357 0.00201
O4 0.00604 -0.00282 0.00551
O5 0.00971 0.00627 -0.01929
O6 -0.00449 -0.01591 -0.00064
O7 0.00877 0.01380 0.00472
O8 -0.00707 0.00863 -0.00874
O9 -0.00077 0.00410 0.00350
O10 0.01210 -0.04661 0.03209
O11 0.00280 -0.00301 -0.00397
O12 -0.03102 -0.01228 -0.01975
O13 0.00523 0.01503 0.00225
O14 -0.00691 0.00241 -0.00742
O15 -0.00162 0.00107 -0.00041
O16 0.00131 -0.00234 0.00286
O17 0.00182 -0.00066 -0.00498
O18 -0.00239 0.00321 0.00035
O19 0.02931 0.01061 0.02166
O20 -0.01089 0.04671 -0.02993
O21 -0.00774 0.00196 0.01876
O22 0.00498 -0.00505 0.00774
O23 0.00235 0.00016 -0.00114
O24 -0.00821 -0.01113 -0.00455
F1 -0.00009 0.00640 0.00210
F2 0.00216 0.00051 -0.00377
F3 -0.00117 -0.00144 0.00257
F4 0.00025 -0.00002 -0.00060
K1 -0.00214 0.00058 -0.00218
K2 0.00117 -0.00007 0.00258
K3 0.00294 0.00500 0.00388
K4 -0.01175 -0.04345 0.00230
K5 -0.00424 0.00342 0.00337
K6 0.00285 0.00596 0.00116
K7 0.00045 0.00099 -0.00067
K8 -0.00130 -0.00065 -0.00313
K9 -0.00054 -0.00232 0.00011
K10 0.00002 -0.00125 -0.00204
K11 0.00042 0.00130 0.00082
K12 0.00026 0.00235 -0.00065
Ca1 0.00610 0.00441 -0.00817
Ca2 -0.00182 0.00102 -0.00028
Se1 -0.00564 0.01924 -0.00157
Se2 0.00122 -0.00614 0.00314
Se3 0.01091 0.06389 -0.00301
Se4 0.00449 -0.01907 -0.00022
Se5 0.00079 -0.01656 0.01051
Se6 0.00041 0.01386 0.00327
Se7 -0.00914 -0.06270 -0.00585
Se8 -0.00039 0.00247 0.00156
Pb1 -0.00533 -0.00042 -0.00164
Pb2 0.00418 0.00017 -0.00062

K4 moved by -0.00389 -0.01449 -0.00001
O1 0.00449 -0.00181 0.00150
O2 -0.00140 -0.00208 -0.00295
O3 -0.00331 -0.00160 0.00231
O4 0.00363 0.00104 0.00485
O5 0.00832 -0.00970 -0.01910
O6 -0.00218 -0.00668 -0.00037
O7 0.00929 0.00761 0.00508
O8 -0.00453 -0.00120 -0.00650
O9 -0.00219 -0.00345 0.00526
O10 0.01132 -0.03962 0.02797
O11 -0.00034 0.00010 -0.00210
O12 -0.02556 -0.00847 -0.01919
O13 0.00244 0.00759 -0.00171
O14 -0.00652 0.00146 -0.00477
O15 -0.00243 0.00030 0.00330
O16 0.00115 -0.00211 0.00221
O17 0.00197 -0.00045 -0.00546
O18 -0.00230 0.00325 -0.00013
O19 0.02928 0.01066 0.02181
O20 -0.01090 0.04686 -0.02976
O21 -0.00788 0.00190 0.01913
O22 0.00433 -0.00254 0.00613
O23 0.00311 -0.00077 -0.00335
O24 -0.00832 -0.01077 -0.00491
F1 -0.00143 -0.00670 0.00314
F2 0.00151 0.00210 -0.00217
F3 -0.00118 -0.00110 0.00222
F4 0.00110 -0.00021 -0.00247
K1 0.00197 -0.00086 0.00217
K2 0.00113 0.00160 0.00214
K3 -0.00378 -0.00290 -0.00047
K4 0.01056 0.04266 -0.00402
K5 0.00339 -0.00775 -0.00269
K6 -0.00174 -0.00312 -0.00127
K7 0.00009 -0.00015 -0.00083
K8 -0.00113 -0.00026 -0.00248
K9 -0.00080 -0.00135 0.00004
K10 0.00011 -0.00125 -0.00162
K11 0.00032 0.00075 0.00067
K12 0.00015 0.00247 -0.00029
Ca1 -0.00516 -0.00265 0.00803
Ca2 -0.00062 -0.00132 0.00004
Se1 0.00006 0.00597 -0.00511
Se2 -0.00215 -0.00191 -0.00555
Se3 -0.00046 0.05277 0.01194
Se4 -0.00488 -0.00909 -0.00332
Se5 0.00589 -0.00966 0.00113
Se6 0.00118 0.01288 0.00395
Se7 -0.00889 -0.06255 -0.00614
Se8 -0.00098 0.00265 0.00282
Pb1 0.00057 -0.00022 0.00304
Pb2 0.00372 -0.00035 -0.00217

K4 moved by 0.00249 0.00283 0.01452
O1 0.00134 -0.00444 -0.00217
O2 -0.00355 0.00717 -0.00049
O3 0.00238 0.00158 0.00523
O4 0.00702 -0.00160 0.00996
O5 0.00870 -0.00317 -0.01555
O6 -0.00297 -0.01226 0.00086
O7 0.00861 0.01130 0.00947
O8 -0.00365 0.00236 -0.00178
O9 -0.00454 0.00173 0.01086
O10 0.01138 -0.04250 0.02980
O11 0.00146 -0.00206 -0.00221
O12 -0.02763 -0.00981 -0.01814
O13 0.00465 0.01184 -0.00468
O14 -0.00931 0.00186 -0.01250
O15 -0.00078 -0.00004 -0.00397
O16 0.00061 -0.00144 0.00079
O17 0.00270 -0.00022 -0.00729
O18 -0.00265 0.00309 -0.00096
O19 0.02893 0.01028 0.02030
O20 -0.01131 0.04781 -0.03174
O21 -0.00706 0.00150 0.01665
O22 0.00406 -0.00326 0.00587
O23 0.00341 -0.00033 -0.00385
O24 -0.00834 -0.01081 -0.00573
F1 -0.00029 0.00073 0.00681
F2 0.00195 0.00109 -0.00331
F3 -0.00106 -0.00114 0.00099
F4 0.00090 0.00021 -0.00220
K1 0.00188 -0.00279 0.00067
K2 -0.00002 0.00086 0.00342
K3 0.00172 0.00345 0.00034
K4 -0.00708 -0.00592 -0.03566
K5 -0.00249 0.00123 -0.00154
K6 0.00183 0.00346 -0.00164
K7 0.00002 0.00084 0.00033
K8 -0.00126 -0.00069 -0.00160
K9 -0.00069 -0.00156 0.00087
K10 -0.00021 -0.00155 -0.00027
K11 0.00026 0.00119 0.00162
K12 0.00045 0.00208 0.00087
Ca1 -0.00318 -0.00347 -0.00006
Ca2 -0.00059 0.00053 0.00215
Se1 -0.00590 0.01584 -0.00701
Se2 0.00294 -0.00396 0.01137
Se3 0.00335 0.05471 0.00477
Se4 0.00330 -0.01342 -0.01239
Se5 0.00532 -0.00967 0.02104
Se6 0.00073 0.01328 0.00596
Se7 -0.00939 -0.06322 -0.00328
Se8 -0.00047 0.00211 0.00467
Pb1 -0.00006 -0.00349 -0.00007
Pb2 0.00456 0.00066 0.00445

K4 moved by -0.00249 -0.00283 -0.01452
O1 0.00593 -0.00007 0.00322
O2 -0.00026 -0.00198 -0.00611
O3 -0.00408 0.00053 -0.00047
O4 0.00265 -0.00018 0.00039
O5 0.00922 -0.00099 -0.02248
O6 -0.00371 -0.01035 -0.00185
O7 0.00943 0.01011 0.00034
O8 -0.00792 0.00509 -0.01348
O9 0.00145 -0.00107 -0.00218
O10 0.01202 -0.04370 0.03024
O11 0.00097 -0.00085 -0.00382
O12 -0.02892 -0.01094 -0.02083
O13 0.00304 0.01081 0.00516
O14 -0.00415 0.00202 0.00029
O15 -0.00328 0.00143 0.00687
O16 0.00185 -0.00301 0.00427
O17 0.00109 -0.00090 -0.00314
O18 -0.00204 0.00337 0.00117
O19 0.02966 0.01099 0.02317
O20 -0.01048 0.04576 -0.02795
O21 -0.00856 0.00236 0.02124
O22 0.00527 -0.00434 0.00802
O23 0.00205 -0.00029 -0.00066
O24 -0.00819 -0.01109 -0.00373
F1 -0.00116 -0.00006 -0.00186
F2 0.00172 0.00153 -0.00266
F3 -0.00129 -0.00139 0.00379
F4 0.00045 -0.00043 -0.00086
K1 -0.00205 0.00246 -0.00070
K2 0.00235 0.00066 0.00130
K3 -0.00251 -0.00134 0.00314
K4 0.00563 0.00494 0.03398
K5 0.00158 -0.00553 0.00230
K6 -0.00076 -0.00063 0.00149
K7 0.00052 -0.00001 -0.00182
K8 -0.00118 -0.00021 -0.00401
K9 -0.00065 -0.00211 -0.00072
K10 0.00033 -0.00095 -0.00338
K11 0.00047 0.00086 -0.00014
K12 -0.00004 0.00273 -0.00181
Ca1 0.00416 0.00520 -0.00026
Ca2 -0.00185 -0.00085 -0.00237
Se1 0.00037 0.00932 0.00028
Se2 -0.00390 -0.00417 -0.01397
Se3 0.00708 0.06187 0.00431
Se4 -0.00367 -0.01473 0.00886
Se5 0.00145 -0.01643 -0.00911
Se6 0.00085 0.01347 0.00123
Se7 -0.00863 -0.06204 -0.00871
Se8 -0.00091 0.00303 -0.00027
Pb1 -0.00470 0.00292 0.00152
Pb2 0.00333 -0.00083 -0.00722

K5 moved by 0.01500 0.00000 0.00000
O1 0.00098 -0.00322 -0.00053
O2 0.00422 -0.00375 0.00295
O3 -0.00068 0.00072 0.00217
O4 0.00919 -0.00753 0.00910
O5 0.00711 -0.00248 -0.01882
O6 -0.00620 -0.01076 -0.00239
O7 0.01788 0.02070 0.00892
O8 -0.00838 0.00452 -0.00912
O9 -0.00316 0.00049 0.00472
O10 0.00973 -0.04477 0.02877
O11 0.00196 -0.00149 -0.00448
O12 -0.02460 -0.00584 -0.01824
O13 0.00379 0.01186 0.00065
O14 -0.00673 0.00196 -0.00628
O15 -0.00170 0.00106 -0.00068
O16 0.00126 -0.00224 0.00264
O17 0.00194 -0.00054 -0.00521
O18 -0.00256 0.00368 0.00057
O19 0.02956 0.01062 0.02168
O20 -0.01075 0.04644 -0.02929
O21 -0.00794 0.00189 0.01893
O22 0.00466 -0.00412 0.00763
O23 0.00316 -0.00039 -0.00167
O24 -0.00806 -0.01086 -0.00478
F1 0.01065 -0.00268 -0.00991
F2 0.01189 0.00057 -0.01357
F3 -0.00143 -0.00126 0.00241
F4 0.00037 -0.00007 -0.00151
K1 -0.00190 0.00011 0.00109
K2 0.00084 0.00372 -0.00016
K3 0.01303 0.00097 0.00193
K4 -0.00057 -0.00448 -0.00224
K5 -0.06095 0.00468 0.01267
K6 0.00041 0.00494 -0.00293
K7 -0.00145 0.00058 0.00031
K8 -0.00129 -0.00048 -0.00262
K9 -0.00076 -0.00188 0.00035
K10 0.00012 -0.00127 -0.00188
K11 0.00048 0.00105 0.00098
K12 0.00015 0.00243 -0.00038
Ca1 0.00414 0.00023 -0.00234
Ca2 0.00191 -0.00041 -0.00200
Se1 -0.00036 0.00988 0.00104
Se2 0.00373 -0.00738 0.00426
Se3 0.00709 0.06208 0.00504
Se4 0.00467 -0.00897 0.00068
Se5 0.00348 -0.01361 0.00571
Se6 0.00018 0.01353 0.00334
Se7 -0.00934 -0.06234 -0.00619
Se8 -0.00053 0.00219 0.00166
Pb1 -0.00339 -0.00812 -0.00222
Pb2 0.00415 0.00001 -0.00075

K5 moved by -0.01500 0.00000 0.00000
O1 0.00627 -0.00136 0.00158
O2 -0.00817 0.00963 -0.00912
O3 -0.00135 0.00122 0.00204
O4 0.00056 0.00549 0.00142
O5 0.01077 -0.00166 -0.01917
O6 -0.00047 -0.01178 0.00135
O7 0.00036 0.00120 0.00108
O8 -0.00313 0.00290 -0.00617
O9 0.00022 0.00011 0.00405
O10 0.01366 -0.04139 0.03131
O11 0.00050 -0.00142 -0.00157
O12 -0.03196 -0.01505 -0.02075
O13 0.00389 0.01077 -0.00014
O14 -0.00670 0.00191 -0.00593
O15 -0.00236 0.00031 0.00358
O16 0.00120 -0.00221 0.00243
O17 0.00185 -0.00057 -0.00523
O18 -0.00214 0.00279 -0.00036
O19 0.02903 0.01066 0.02178
O20 -0.01104 0.04713 -0.03039
O21 -0.00769 0.00197 0.01895
O22 0.00466 -0.00347 0.00625
O23 0.00230 -0.00022 -0.00283
O24 -0.00847 -0.01104 -0.00468
F1 -0.01253 0.00353 0.01562
F2 -0.00781 0.00194 0.00696
F3 -0.00092 -0.00128 0.00237
F4 0.00098 -0.00015 -0.00156
K1 0.00170 -0.00042 -0.00112
K2 0.00143 -0.00218 0.00487
K3 -0.01382 0.00117 0.00152
K4 -0.00058 0.00342 0.00043
K5 0.05992 -0.00961 -0.01208
K6 0.00069 -0.00213 0.00280
K7 0.00201 0.00026 -0.00178
K8 -0.00115 -0.00043 -0.00299
K9 -0.00057 -0.00179 -0.00020
K10 0.00001 -0.00124 -0.00178
K11 0.00025 0.00100 0.00050
K12 0.00026 0.00239 -0.00056
Ca1 -0.00314 0.00152 0.00213
Ca2 -0.00435 0.00011 0.00174
Se1 -0.00522 0.01518 -0.00776
Se2 -0.00467 -0.00060 -0.00673
Se3 0.00343 0.05443 0.00396
Se4 -0.00510 -0.01905 -0.00419
Se5 0.00320 -0.01257 0.00599
Se6 0.00140 0.01322 0.00387
Se7 -0.00869 -0.06291 -0.00580
Se8 -0.00085 0.00294 0.00273
Pb1 -0.00144 0.00752 0.00363
Pb2 0.00375 -0.00019 -0.00204

K5 moved by 0.00389 0.01449 0.00001
O1 0.00506 -0.00120 0.00214
O2 -0.00684 0.01008 -0.00873
O3 -0.00079 -0.00038 0.00137
O4 0.00113 0.00715 0.00081
O5 0.00706 -0.00382 -0.01819
O6 -0.00257 -0.00827 0.00011
O7 0.02095 0.02649 0.01132
O8 -0.00848 0.00359 -0.01000
O9 -0.00507 -0.00430 0.00821
O10 0.00935 -0.04262 0.02769
O11 0.00109 -0.00149 -0.00097
O12 -0.02305 0.00210 -0.01736
O13 0.00377 0.01121 -0.00013
O14 -0.00675 0.00187 -0.00616
O15 -0.00218 0.00006 0.00410
O16 0.00116 -0.00219 0.00218
O17 0.00174 -0.00081 -0.00481
O18 -0.00239 0.00309 -0.00037
O19 0.02928 0.01071 0.02188
O20 -0.01086 0.04716 -0.02962
O21 -0.00780 0.00188 0.01914
O22 0.00473 -0.00356 0.00757
O23 0.00289 -0.00166 -0.00378
O24 -0.00821 -0.01072 -0.00466
F1 -0.00071 0.00269 0.00264
F2 0.00293 0.00315 -0.00386
F3 -0.00125 -0.00097 0.00212
F4 0.00059 0.00016 -0.00177
K1 -0.00015 -0.00173 0.00202
K2 0.00361 0.00427 -0.00212
K3 0.00288 -0.00250 0.00184
K4 -0.00380 0.00488 0.00143
K5 -0.00958 -0.08164 0.00215
K6 0.00310 0.00509 -0.00510
K7 -0.00006 -0.00120 0.00089
K8 -0.00114 -0.00003 -0.00257
K9 -0.00064 -0.00134 0.00023
K10 0.00006 -0.00142 -0.00172
K11 0.00031 0.00099 0.00050
K12 0.00021 0.00225 -0.00031
Ca1 0.00065 -0.00117 0.00033
Ca2 -0.00047 -0.00219 0.00035
Se1 -0.00606 0.01256 -0.00838
Se2 -0.00426 0.00000 -0.00721
Se3 0.01206 0.06361 0.00773
Se4 0.00969 -0.00313 0.00031
Se5 0.00328 -0.01259 0.00629
Se6 0.00078 0.01343 0.00278
Se7 -0.00890 -0.06262 -0.00642
Se8 -0.00097 0.00291 0.00284
Pb1 -0.00906 0.01211 0.00549
Pb2 0.00373 0.00001 -0.00221

K5 moved by -0.00389 -0.01449 -0.00001
O1 0.00219 -0.00335 -0.00111
O2 0.00271 -0.00428 0.00252
O3 -0.00122 0.00232 0.00281
O4 0.00887 -0.00930 0.00983
O5 0.01087 -0.00035 -0.01980
O6 -0.00412 -0.01435 -0.00111
O7 -0.00189 -0.00371 -0.00088
O8 -0.00306 0.00386 -0.00530
O9 0.00210 0.00492 0.00056
O10 0.01409 -0.04361 0.03241
O11 0.00135 -0.00143 -0.00509
O12 -0.03403 -0.02414 -0.02197
O13 0.00392 0.01144 0.00064
O14 -0.00669 0.00200 -0.00607
O15 -0.00187 0.00131 -0.00120
O16 0.00131 -0.00226 0.00289
O17 0.00205 -0.00031 -0.00562
O18 -0.00231 0.00336 0.00058
O19 0.02931 0.01057 0.02159
O20 -0.01093 0.04641 -0.03007
O21 -0.00782 0.00198 0.01874
O22 0.00459 -0.00404 0.00631
O23 0.00256 0.00105 -0.00069
O24 -0.00832 -0.01118 -0.00480
F1 -0.00064 -0.00207 0.00220
F2 0.00066 -0.00055 -0.00201
F3 -0.00109 -0.00157 0.00266
F4 0.00076 -0.00038 -0.00129
K1 -0.00005 0.00140 -0.00204
K2 -0.00128 -0.00274 0.00676
K3 -0.00365 0.00461 0.00161
K4 0.00256 -0.00594 -0.00320
K5 0.00794 0.07746 -0.00167
K6 -0.00207 -0.00227 0.00505
K7 0.00061 0.00206 -0.00235
K8 -0.00129 -0.00088 -0.00304
K9 -0.00069 -0.00233 -0.00008
K10 0.00006 -0.00109 -0.00193
K11 0.00042 0.00105 0.00098
K12 0.00020 0.00257 -0.00063
Ca1 0.00038 0.00290 -0.00060
Ca2 -0.00198 0.00190 -0.00056
Se1 0.00056 0.01259 0.00169
Se2 0.00327 -0.00802 0.00475
Se3 -0.00169 0.05282 0.00118
Se4 -0.00995 -0.02479 -0.00374
Se5 0.00339 -0.01360 0.00543
Se6 0.00080 0.01332 0.00444
Se7 -0.00912 -0.06264 -0.00556
Se8 -0.00040 0.00222 0.00153
Pb1 0.00446 -0.01278 -0.00418
Pb2 0.00417 -0.00019 -0.00056

K5 moved by 0.00249 0.00283 0.01452
O1 0.00289 -0.00180 -0.00052
O2 0.00383 -0.00394 0.00600
O3 -0.00030 0.00027 0.00054
O4 0.00873 -0.00546 0.01280
O5 0.00714 -0.00222 -0.01511
O6 -0.00445 -0.00852 -0.00120
O7 0.01629 0.02041 0.01147
O8 -0.00602 0.00236 -0.00717
O9 -0.00533 -0.00245 0.01065
O10 0.01020 -0.04653 0.03051
O11 0.00069 -0.00018 -0.00393
O12 -0.02501 -0.00414 -0.01566
O13 0.00376 0.00998 -0.00127
O14 -0.00775 0.00179 -0.00933
O15 -0.00220 0.00136 -0.00113
O16 0.00077 -0.00193 0.00087
O17 0.00304 0.00011 -0.00791
O18 -0.00259 0.00234 -0.00076
O19 0.02880 0.01054 0.02038
O20 -0.01105 0.04846 -0.03226
O21 -0.00723 0.00189 0.01693
O22 0.00377 -0.00244 0.00433
O23 0.00361 -0.00077 -0.00305
O24 -0.00823 -0.01089 -0.00621
F1 -0.01223 0.00401 0.01888
F2 -0.00605 0.00167 0.00952
F3 -0.00127 -0.00115 0.00077
F4 0.00059 -0.00032 -0.00323
K1 0.00135 0.00136 0.00667
K2 -0.00088 -0.00264 0.00255
K3 0.00129 0.00030 -0.00334
K4 -0.00238 0.00342 -0.00299
K5 0.00289 -0.01840 -0.06246
K6 -0.00156 -0.00250 0.00010
K7 0.00136 0.00148 0.00566
K8 -0.00112 -0.00035 -0.00180
K9 -0.00064 -0.00172 0.00115
K10 -0.00002 -0.00114 -0.00046
K11 0.00046 0.00081 0.00209
K12 0.00029 0.00252 0.00111
Ca1 -0.00147 0.00168 0.00372
Ca2 -0.00256 0.00040 0.00325
Se1 -0.00180 0.00810 -0.00334
Se2 0.00235 -0.00775 0.00238
Se3 0.00868 0.06316 0.00161
Se4 0.00588 -0.00794 -0.00471
Se5 0.00397 -0.01237 0.00893
Se6 0.00076 0.01253 0.00723
Se7 -0.00898 -0.06382 -0.00311
Se8 -0.00050 0.00270 0.00413
Pb1 -0.00594 0.00826 -0.00575
Pb2 0.00421 -0.00053 0.00249

K5 moved by -0.00249 -0.00283 -0.01452
O1 0.00437 -0.00276 0.00155
O2 -0.00786 0.00984 -0.01204
O3 -0.00173 0.00166 0.00368
O4 0.00102 0.00353 -0.00244
O5 0.01076 -0.00195 -0.02291
O6 -0.00224 -0.01404 0.00021
O7 0.00207 0.00149 -0.00159
O8 -0.00550 0.00507 -0.00809
O9 0.00239 0.00308 -0.00188
O10 0.01323 -0.03962 0.02953
O11 0.00174 -0.00271 -0.00210
O12 -0.03165 -0.01688 -0.02330
O13 0.00392 0.01265 0.00178
O14 -0.00568 0.00208 -0.00288
O15 -0.00183 -0.00001 0.00401
O16 0.00168 -0.00251 0.00419
O17 0.00075 -0.00122 -0.00253
O18 -0.00211 0.00412 0.00096
O19 0.02979 0.01072 0.02309
O20 -0.01075 0.04510 -0.02742
O21 -0.00840 0.00197 0.02096
O22 0.00556 -0.00514 0.00955
O23 0.00185 0.00016 -0.00146
O24 -0.00830 -0.01100 -0.00325
F1 0.01002 -0.00318 -0.01327
F2 0.01032 0.00087 -0.01601
F3 -0.00107 -0.00139 0.00401
F4 0.00075 0.00009 0.00017
K1 -0.00151 -0.00164 -0.00657
K2 0.00320 0.00418 0.00219
K3 -0.00207 0.00181 0.00679
K4 0.00119 -0.00449 0.00115
K5 -0.00374 0.01347 0.06310
K6 0.00262 0.00531 -0.00028
K7 -0.00084 -0.00066 -0.00726
K8 -0.00131 -0.00056 -0.00380
K9 -0.00069 -0.00194 -0.00100
K10 0.00014 -0.00136 -0.00319
K11 0.00028 0.00123 -0.00061
K12 0.00012 0.00230 -0.00205
Ca1 0.00246 0.00007 -0.00397
Ca2 0.00013 -0.00070 -0.00348
Se1 -0.00373 0.01699 -0.00345
Se2 -0.00334 -0.00022 -0.00479
Se3 0.00178 0.05335 0.00744
Se4 -0.00626 -0.02011 0.00114
Se5 0.00270 -0.01380 0.00277
Se6 0.00082 0.01421 -0.00002
Se7 -0.00904 -0.06142 -0.00888
Se8 -0.00087 0.00242 0.00027
Pb1 0.00120 -0.00885 0.00724
Pb2 0.00369 0.00035 -0.00526

K6 moved by 0.01500 0.00000 0.00000
O1 0.00363 -0.00208 0.00060
O2 -0.00167 0.00252 -0.00287
O3 0.00086 0.00207 0.00187
O4 0.00323 0.00112 0.00298
O5 0.01083 -0.00282 -0.02154
O6 -0.01087 -0.01447 -0.00029
O7 0.00920 0.01205 0.00541
O8 -0.00715 0.00517 -0.00805
O9 -0.00250 0.00082 0.00533
O10 0.01214 -0.04250 0.02919
O11 -0.00347 -0.00015 -0.00098
O12 -0.02487 -0.00954 -0.01909
O13 0.00371 0.01042 0.00027
O14 -0.00607 0.00176 -0.00501
O15 -0.00208 0.00075 0.00168
O16 0.00126 -0.00229 0.00264
O17 0.00208 -0.00089 -0.00492
O18 -0.00240 0.00322 0.00031
O19 0.02941 0.01065 0.02168
O20 -0.01090 0.04676 -0.02976
O21 -0.00801 0.00198 0.01896
O22 0.00754 -0.00460 0.00731
O23 0.00297 -0.00023 -0.00191
O24 -0.00741 -0.01078 -0.00459
F1 0.00203 0.00013 0.00238
F2 0.00145 0.00125 -0.00258
F3 -0.00119 -0.00127 0.00242
F4 0.00030 0.00011 -0.00151
K1 0.00041 0.00205 0.00108
K2 0.00109 0.00086 0.00212
K3 0.00069 -0.00048 0.00291
K4 0.00032 0.00159 -0.00014
K5 -0.00062 0.00057 -0.00231
K6 -0.02360 -0.00005 0.00425
K7 0.00013 0.00039 -0.00087
K8 -0.00122 -0.00042 -0.00279
K9 -0.00037 -0.00316 0.00165
K10 0.00015 -0.00125 -0.00197
K11 0.00095 0.00100 0.00064
K12 0.00011 0.00246 -0.00043
Ca1 0.00164 -0.00344 -0.00142
Ca2 -0.00084 -0.00025 -0.00015
Se1 0.02067 0.01499 -0.00333
Se2 -0.00035 -0.00417 -0.00142
Se3 0.00042 0.05782 0.00835
Se4 0.00244 -0.02049 -0.00369
Se5 0.00426 -0.01043 0.00265
Se6 -0.00186 0.01441 0.00335
Se7 -0.00900 -0.06259 -0.00599
Se8 -0.00060 0.00254 0.00191
Pb1 -0.00071 -0.00088 -0.00242
Pb2 0.00387 -0.00023 -0.00187

K6 moved by -0.01500 0.00000 0.00000
O1 0.00363 -0.00246 0.00044
O2 -0.00214 0.00301 -0.00302
O3 -0.00290 -0.00016 0.00236
O4 0.00688 -0.00288 0.00724
O5 0.00694 -0.00139 -0.01662
O6 0.00413 -0.00817 -0.00071
O7 0.00885 0.00936 0.00440
O8 -0.00437 0.00227 -0.00722
O9 -0.00044 -0.00020 0.00345
O10 0.01127 -0.04371 0.03088
O11 0.00620 -0.00276 -0.00497
O12 -0.03168 -0.01122 -0.01987
O13 0.00395 0.01221 0.00025
O14 -0.00736 0.00212 -0.00719
O15 -0.00198 0.00062 0.00123
O16 0.00120 -0.00216 0.00242
O17 0.00171 -0.00023 -0.00549
O18 -0.00230 0.00324 -0.00010
O19 0.02919 0.01063 0.02178
O20 -0.01089 0.04681 -0.02993
O21 -0.00761 0.00188 0.01892
O22 0.00179 -0.00298 0.00663
O23 0.00249 -0.00038 -0.00257
O24 -0.00911 -0.01111 -0.00487
F1 -0.00348 0.00051 0.00257
F2 0.00221 0.00136 -0.00337
F3 -0.00116 -0.00126 0.00236
F4 0.00105 -0.00034 -0.00156
K1 -0.00062 -0.00233 -0.00107
K2 0.00122 0.00067 0.00258
K3 -0.00145 0.00262 0.00053
K4 -0.00149 -0.00268 -0.00167
K5 -0.00034 -0.00486 0.00302
K6 0.02405 0.00295 -0.00422
K7 0.00041 0.00045 -0.00063
K8 -0.00121 -0.00049 -0.00283
K9 -0.00098 -0.00052 -0.00149
K10 -0.00002 -0.00125 -0.00168
K11 -0.00021 0.00105 0.00086
K12 0.00030 0.00236 -0.00050
Ca1 -0.00056 0.00519 0.00119
Ca2 -0.00159 -0.00006 -0.00008
Se1 -0.02617 0.01022 -0.00336
Se2 -0.00061 -0.00387 -0.00104
Se3 0.01005 0.05875 0.00069
Se4 -0.00286 -0.00767 0.00013
Se5 0.00247 -0.01577 0.00901
Se6 0.00340 0.01234 0.00380
Se7 -0.00903 -0.06266 -0.00599
Se8 -0.00077 0.00259 0.00247
Pb1 -0.00404 0.00028 0.00377
Pb2 0.00403 0.00006 -0.00092

K6 moved by 0.00389 0.01449 0.00001
O1 0.00371 -0.00234 0.00072
O2 -0.00151 0.00156 -0.00224
O3 -0.00207 0.00793 0.00194
O4 0.00498 0.00310 0.00549
O5 0.00931 -0.00023 -0.02066
O6 -0.00136 -0.00900 -0.00058
O7 0.00857 0.00701 0.00411
O8 -0.00360 0.00031 -0.00687
O9 0.00010 -0.00054 0.00234
O10 0.01163 -0.04187 0.02928
O11 0.00016 0.00243 -0.00290
O12 -0.02733 -0.00772 -0.01980
O13 0.00193 0.00644 0.00015
O14 -0.00582 0.00156 -0.00241
O15 -0.00203 0.00066 0.00185
O16 0.00116 -0.00219 0.00230
O17 0.00252 0.00026 -0.00708
O18 -0.00233 0.00325 0.00006
O19 0.02932 0.01079 0.02189
O20 -0.01085 0.04659 -0.02966
O21 -0.00805 0.00216 0.01942
O22 0.00392 0.00019 0.00532
O23 0.00294 -0.00030 -0.00246
O24 -0.00870 -0.01116 -0.00559
F1 0.00049 0.00458 0.00179
F2 0.00142 0.00166 -0.00219
F3 -0.00118 -0.00128 0.00239
F4 0.00096 -0.00100 -0.00235
K1 0.00252 0.00393 0.00194
K2 0.00124 0.00114 0.00245
K3 -0.00207 0.00199 -0.00015
K4 0.00176 0.00397 0.00018
K5 0.00294 0.00132 -0.00539
K6 -0.00700 -0.04026 0.00253
K7 0.00019 0.00034 -0.00092
K8 -0.00116 -0.00044 -0.00257
K9 -0.00185 -0.00142 -0.00141
K10 0.00013 -0.00080 -0.00180
K11 0.00043 0.00055 0.00109
K12 0.00014 0.00293 -0.00044
Ca1 -0.00503 0.00870 0.00533
Ca2 -0.00097 -0.00028 -0.00030
Se1 0.00119 0.00685 -0.00368
Se2 -0.00075 -0.00367 -0.00165
Se3 0.00392 0.05693 0.00866
Se4 -0.00616 -0.00417 0.00199
Se5 0.00848 -0.00818 -0.00252
Se6 0.00210 0.01118 0.00815
Se7 -0.00890 -0.06253 -0.00616
Se8 -0.00074 0.00247 0.00250
Pb1 -0.00233 -0.00212 0.00028
Pb2 0.00366 -0.00128 -0.00239

K6 moved by -0.00389 -0.01449 -0.00001
O1 0.00355 -0.00220 0.00031
O2 -0.00229 0.00396 -0.00363
O3 -0.00015 -0.00668 0.00266
O4 0.00476 -0.00488 0.00483
O5 0.00855 -0.00397 -0.01741
O6 -0.00533 -0.01355 -0.00042
O7 0.00944 0.01437 0.00569
O8 -0.00791 0.00712 -0.00841
O9 -0.00307 0.00115 0.00648
O10 0.01177 -0.04432 0.03077
O11 0.00234 -0.00534 -0.00313
O12 -0.02924 -0.01305 -0.01917
O13 0.00573 0.01620 0.00036
O14 -0.00763 0.00232 -0.00983
O15 -0.00203 0.00070 0.00105
O16 0.00130 -0.00226 0.00276
O17 0.00127 -0.00137 -0.00335
O18 -0.00237 0.00322 0.00015
O19 0.02927 0.01048 0.02157
O20 -0.01094 0.04698 -0.03003
O21 -0.00757 0.00170 0.01846
O22 0.00539 -0.00774 0.00863
O23 0.00252 -0.00032 -0.00205
O24 -0.00782 -0.01073 -0.00388
F1 -0.00199 -0.00307 0.00309
F2 0.00224 0.00096 -0.00376
F3 -0.00117 -0.00125 0.00239
F4 0.00039 0.00078 -0.00073
K1 -0.00266 -0.00421 -0.00191
K2 0.00107 0.00039 0.00225
K3 0.00128 0.00011 0.00359
K4 -0.00299 -0.00506 -0.00202
K5 -0.00382 -0.00562 0.00603
K6 0.00823 0.04303 -0.00294
K7 0.00035 0.00049 -0.00057
K8 -0.00127 -0.00047 -0.00304
K9 0.00052 -0.00223 0.00157
K10 0.00000 -0.00171 -0.00185
K11 0.00031 0.00149 0.00039
K12 0.00027 0.00189 -0.00049
Ca1 0.00594 -0.00694 -0.00551
Ca2 -0.00146 -0.00004 0.00007
Se1 -0.00673 0.01829 -0.00305
Se2 -0.00022 -0.00436 -0.00081
Se3 0.00655 0.05966 0.00037
Se4 0.00591 -0.02406 -0.00562
Se5 -0.00180 -0.01807 0.01429
Se6 -0.00053 0.01555 -0.00098
Se7 -0.00913 -0.06273 -0.00583
Se8 -0.00063 0.00266 0.00189
Pb1 -0.00243 0.00157 0.00115
Pb2 0.00424 0.00111 -0.00038

K6 moved by 0.00249 0.00283 0.01452
O1 0.00347 -0.00237 -0.00078
O2 -0.00244 0.00338 -0.00416
O3 -0.00119 0.00028 0.00586
O4 0.00752 -0.00089 0.01231
O5 0.00835 -0.00281 -0.01966
O6 -0.00315 -0.01122 0.00344
O7 0.00932 0.00999 0.00595
O8 -0.00333 0.00107 -0.00421
O9 -0.00173 -0.00062 0.00552
O10 0.01004 -0.03983 0.02614
O11 -0.00348 0.00019 0.00286
O12 -0.02805 -0.01128 -0.01794
O13 0.00403 0.01155 0.00061
O14 -0.00671 0.00239 -0.00739
O15 -0.00159 0.00016 -0.00109
O16 0.00048 -0.00149 0.00019
O17 0.00438 0.00010 -0.01048
O18 -0.00258 0.00278 -0.00146
O19 0.02871 0.01073 0.02036
O20 -0.01136 0.04808 -0.03170
O21 -0.00739 0.00194 0.01738
O22 0.00289 -0.00141 0.00763
O23 0.00412 -0.00114 -0.00559
O24 -0.00973 -0.01333 -0.00692
F1 -0.00045 0.00060 0.00726
F2 0.00201 0.00169 -0.00385
F3 -0.00103 -0.00083 0.00073
F4 0.00083 -0.00048 -0.00145
K1 0.00161 0.00213 -0.00113
K2 0.00099 0.00112 0.00321
K3 0.00083 -0.00086 0.00158
K4 0.00054 0.00165 -0.00246
K5 -0.00258 -0.00550 0.00047
K6 0.00044 -0.00528 -0.03290
K7 -0.00007 -0.00006 0.00077
K8 -0.00103 -0.00025 -0.00098
K9 0.00066 -0.00382 0.00079
K10 -0.00021 -0.00080 -0.00062
K11 -0.00003 0.00108 0.00164
K12 0.00045 0.00260 0.00055
Ca1 -0.00297 0.00656 -0.00327
Ca2 -0.00025 -0.00106 0.00313
Se1 0.00088 0.01186 -0.01470
Se2 -0.00066 -0.00382 0.00132
Se3 0.00803 0.05898 0.01683
Se4 -0.00346 -0.00853 -0.00459
Se5 0.00226 -0.01607 0.00713
Se6 0.00298 0.01461 0.01682
Se7 -0.00875 -0.06326 -0.00340
Se8 -0.00103 0.00242 0.00579
Pb1 -0.00433 0.00057 0.00192
Pb2 0.00378 -0.00154 0.00256

K6 moved by -0.00249 -0.00283 -0.01452
O1 0.00379 -0.00218 0.00181
O2 -0.00137 0.00215 -0.00175
O3 -0.00088 0.00163 -0.00163
O4 0.00216 -0.00090 -0.00200
O5 0.00938 -0.00142 -0.01859
O6 -0.00355 -0.01137 -0.00444
O7 0.00871 0.01141 0.00385
O8 -0.00820 0.00637 -0.01107
O9 -0.00120 0.00124 0.00323
O10 0.01337 -0.04640 0.03395
O11 0.00609 -0.00309 -0.00880
O12 -0.02842 -0.00950 -0.02149
O13 0.00364 0.01107 -0.00008
O14 -0.00670 0.00148 -0.00478
O15 -0.00247 0.00121 0.00399
O16 0.00198 -0.00295 0.00488
O17 -0.00057 -0.00123 0.00003
O18 -0.00211 0.00368 0.00167
O19 0.02988 0.01054 0.02310
O20 -0.01043 0.04548 -0.02798
O21 -0.00823 0.00192 0.02051
O22 0.00634 -0.00596 0.00673
O23 0.00133 0.00053 0.00109
O24 -0.00680 -0.00860 -0.00254
F1 -0.00101 0.00005 -0.00230
F2 0.00166 0.00092 -0.00211
F3 -0.00132 -0.00170 0.00405
F4 0.00051 0.00025 -0.00160
K1 -0.00178 -0.00243 0.00110
K2 0.00132 0.00040 0.00151
K3 -0.00162 0.00300 0.00190
K4 -0.00173 -0.00273 0.00067
K5 0.00167 0.00121 0.00029
K6 0.00069 0.00800 0.03300
K7 0.00061 0.00090 -0.00226
K8 -0.00140 -0.00065 -0.00464
K9 -0.00198 0.00013 -0.00065
K10 0.00033 -0.00170 -0.00304
K11 0.00076 0.00096 -0.00017
K12 -0.00004 0.00223 -0.00149
Ca1 0.00396 -0.00481 0.00297
Ca2 -0.00219 0.00076 -0.00336
Se1 -0.00641 0.01330 0.00798
Se2 -0.00030 -0.00423 -0.00377
Se3 0.00236 0.05754 -0.00806
Se4 0.00306 -0.01958 0.00111
Se5 0.00443 -0.01011 0.00448
Se6 -0.00144 0.01224 -0.00944
Se7 -0.00926 -0.06199 -0.00859
Se8 -0.00034 0.00271 -0.00140
Pb1 -0.00039 -0.00115 -0.00048
Pb2 0.00411 0.00134 -0.00535

K7 moved by 0.01500 0.00000 0.00000
O1 0.00079 0.00185 0.00156
O2 -0.00061 0.00409 -0.00236
O3 -0.00109 0.00099 0.00220
O4 0.00481 -0.00085 0.00469
O5 0.00726 -0.00249 -0.01675
O6 -0.00349 -0.01130 -0.00041
O7 0.00920 0.01042 0.00458
O8 -0.00584 0.00372 -0.00773
O9 -0.00123 0.00112 0.00369
O10 0.01781 -0.04353 0.02907
O11 0.00114 -0.00144 -0.00293
O12 -0.02509 -0.01022 -0.01805
O13 0.00369 0.01132 0.00035
O14 -0.00674 0.00198 -0.00658
O15 0.00003 0.00096 0.00079
O16 0.00254 -0.00097 0.00311
O17 0.00213 0.00023 -0.00590
O18 -0.00513 0.00742 0.00120
O19 0.03245 0.01079 0.02315
O20 -0.00457 0.04648 -0.03109
O21 -0.00952 0.00151 0.02118
O22 0.00458 -0.00380 0.00686
O23 0.00479 -0.00006 -0.00292
O24 -0.00810 -0.01123 -0.00506
F1 -0.00058 0.00032 0.00251
F2 0.00313 0.00282 -0.00310
F3 -0.00042 0.00015 0.00190
F4 0.00082 -0.00012 -0.00150
K1 -0.00013 -0.00016 0.00003
K2 0.00193 0.00397 0.00370
K3 0.00097 0.00078 0.00123
K4 -0.00051 -0.00037 -0.00121
K5 -0.00220 -0.00204 0.00176
K6 0.00040 0.00136 -0.00039
K7 -0.04307 -0.01123 0.00133
K8 -0.00043 0.00271 -0.00145
K9 -0.00080 -0.00188 -0.00024
K10 0.00139 -0.00153 -0.00230
K11 0.00044 0.00119 0.00044
K12 -0.00153 0.00252 0.00092
Ca1 0.00060 0.00078 -0.00029
Ca2 0.02435 -0.00072 -0.00129
Se1 -0.00223 0.01250 -0.00337
Se2 -0.00107 -0.01016 -0.00243
Se3 0.00419 0.06370 -0.00252
Se4 -0.00045 -0.01366 -0.00135
Se5 0.00386 -0.01317 0.00583
Se6 0.00055 0.01377 0.00402
Se7 -0.01002 -0.05721 -0.01293
Se8 -0.00137 -0.00353 0.00097
Pb1 -0.00197 -0.00407 0.00463
Pb2 0.00436 -0.00376 0.00245

K7 moved by -0.01500 0.00000 0.00000
O1 0.00642 -0.00649 -0.00055
O2 -0.00324 0.00148 -0.00352
O3 -0.00094 0.00095 0.00201
O4 0.00486 -0.00093 0.00566
O5 0.01064 -0.00169 -0.02126
O6 -0.00319 -0.01130 -0.00059
O7 0.00885 0.01099 0.00523
O8 -0.00569 0.00372 -0.00756
O9 -0.00172 -0.00049 0.00509
O10 0.00511 -0.04295 0.03130
O11 0.00131 -0.00147 -0.00312
O12 -0.03151 -0.01056 -0.02089
O13 0.00398 0.01132 0.00016
O14 -0.00669 0.00190 -0.00563
O15 -0.00412 0.00046 0.00213
O16 -0.00004 -0.00351 0.00194
O17 0.00166 -0.00135 -0.00453
O18 0.00049 -0.00087 -0.00096
O19 0.02617 0.01050 0.02031
O20 -0.01675 0.04734 -0.02890
O21 -0.00611 0.00235 0.01671
O22 0.00474 -0.00380 0.00703
O23 0.00070 -0.00060 -0.00159
O24 -0.00843 -0.01067 -0.00440
F1 -0.00088 0.00033 0.00244
F2 0.00093 -0.00014 -0.00261
F3 -0.00232 -0.00274 0.00263
F4 0.00053 -0.00011 -0.00157
K1 -0.00005 -0.00015 -0.00004
K2 0.00036 -0.00242 0.00101
K3 -0.00175 0.00135 0.00223
K4 -0.00067 -0.00070 -0.00060
K5 0.00126 -0.00227 -0.00107
K6 0.00067 0.00146 0.00025
K7 0.04361 0.01207 -0.00283
K8 -0.00198 -0.00364 -0.00417
K9 -0.00053 -0.00179 0.00039
K10 -0.00127 -0.00098 -0.00137
K11 0.00029 0.00086 0.00104
K12 0.00195 0.00231 -0.00182
Ca1 0.00040 0.00096 0.00005
Ca2 -0.02679 0.00041 0.00105
Se1 -0.00330 0.01266 -0.00334
Se2 0.00021 0.00215 -0.00001
Se3 0.00628 0.05285 0.01154
Se4 0.00005 -0.01446 -0.00219
Se5 0.00281 -0.01301 0.00587
Se6 0.00104 0.01298 0.00319
Se7 -0.00802 -0.06803 0.00091
Se8 -0.00011 0.00862 0.00341
Pb1 -0.00281 0.00347 -0.00321
Pb2 0.00357 0.00360 -0.00524

K7 moved by 0.00389 0.01449 0.00001
O1 0.00544 -0.00183 0.00030
O2 0.00034 0.00056 -0.00510
O3 -0.00121 0.00091 0.00255
O4 0.00504 -0.00049 0.00626
O5 0.00781 -0.00249 -0.01673
O6 -0.00324 -0.01095 -0.00036
O7 0.00862 0.01014 0.00440
O8 -0.00577 0.00360 -0.00756
O9 -0.00155 -0.00095 0.00448
O10 0.01516 -0.04100 0.02941
O11 0.00102 -0.00151 -0.00258
O12 -0.02753 -0.01155 -0.01675
O13 0.00394 0.01166 0.00040
O14 -0.00652 0.00234 -0.00504
O15 0.00151 -0.00244 0.00054
O16 0.00344 -0.00451 0.00033
O17 0.00182 -0.00179 -0.00513
O18 -0.00056 0.00363 -0.00014
O19 0.03005 0.00950 0.02439
O20 -0.00740 0.04889 -0.03058
O21 -0.00893 0.00153 0.02117
O22 0.00466 -0.00392 0.00703
O23 0.00626 -0.00367 -0.00314
O24 -0.00867 -0.01150 -0.00522
F1 -0.00059 0.00054 0.00224
F2 0.00180 0.00501 -0.00339
F3 -0.00132 0.00241 0.00190
F4 0.00081 0.00009 -0.00176
K1 -0.00003 -0.00031 0.00007
K2 0.00404 0.00534 0.00438
K3 -0.00021 0.00011 0.00211
K4 -0.00055 0.00007 -0.00067
K5 -0.00075 -0.00380 0.00208
K6 0.00047 0.00133 -0.00061
K7 -0.02219 -0.02251 0.00464
K8 0.00161 0.00407 -0.00081
K9 -0.00073 -0.00191 -0.00046
K10 0.00025 -0.00218 -0.00144
K11 0.00041 0.00162 0.00098
K12 -0.00009 0.00077 0.00124
Ca1 0.00030 0.00059 -0.00014
Ca2 0.00673 -0.00731 -0.00018
Se1 -0.00286 0.01249 -0.00422
Se2 -0.00723 0.00247 0.00231
Se3 0.00884 0.06473 -0.00252
Se4 0.00028 -0.01339 -0.00206
Se5 0.00325 -0.01316 0.00498
Se6 0.00127 0.01403 0.00332
Se7 -0.00542 -0.05629 -0.01294
Se8 -0.00723 0.00889 0.00568
Pb1 -0.00548 0.00099 -0.00277
Pb2 0.00089 0.00113 -0.00485

K7 moved by -0.00389 -0.01449 -0.00001
O1 0.00181 -0.00266 0.00074
O2 -0.00414 0.00502 -0.00078
O3 -0.00082 0.00103 0.00166
O4 0.00463 -0.00129 0.00410
O5 0.01009 -0.00170 -0.02127
O6 -0.00344 -0.01165 -0.00064
O7 0.00943 0.01127 0.00540
O8 -0.00576 0.00385 -0.00773
O9 -0.00141 0.00157 0.00431
O10 0.00799 -0.04535 0.03083
O11 0.00142 -0.00140 -0.00347
O12 -0.02904 -0.00923 -0.02221
O13 0.00374 0.01098 0.00011
O14 -0.00691 0.00154 -0.00718
O15 -0.00556 0.00403 0.00233
O16 -0.00099 0.00001 0.00472
O17 0.00197 0.00069 -0.00530
O18 -0.00414 0.00279 0.00035
O19 0.02854 0.01179 0.01909
O20 -0.01415 0.04480 -0.02927
O21 -0.00669 0.00234 0.01671
O22 0.00467 -0.00367 0.00686
O23 -0.00081 0.00284 -0.00133
O24 -0.00786 -0.01040 -0.00423
F1 -0.00086 0.00012 0.00271
F2 0.00192 -0.00239 -0.00253
F3 -0.00109 -0.00495 0.00285
F4 0.00054 -0.00032 -0.00131
K1 -0.00015 0.00000 -0.00008
K2 -0.00168 -0.00378 0.00037
K3 -0.00057 0.00201 0.00133
K4 -0.00063 -0.00114 -0.00114
K5 -0.00017 -0.00051 -0.00140
K6 0.00059 0.00149 0.00048
K7 0.02275 0.02334 -0.00614
K8 -0.00409 -0.00501 -0.00484
K9 -0.00061 -0.00176 0.00061
K10 -0.00013 -0.00032 -0.00220
K11 0.00033 0.00043 0.00051
K12 0.00051 0.00407 -0.00215
Ca1 0.00070 0.00115 -0.00010
Ca2 -0.00916 0.00701 -0.00005
Se1 -0.00268 0.01267 -0.00249
Se2 0.00616 -0.01047 -0.00470
Se3 0.00153 0.05183 0.01160
Se4 -0.00068 -0.01472 -0.00148
Se5 0.00343 -0.01302 0.00672
Se6 0.00031 0.01272 0.00389
Se7 -0.01254 -0.06896 0.00087
Se8 0.00596 -0.00381 -0.00135
Pb1 0.00075 -0.00153 0.00419
Pb2 0.00699 -0.00135 0.00205

K7 moved by 0.00249 0.00283 0.01452
O1 0.00478 -0.00209 0.00365
O2 0.00184 -0.00315 -0.00093
O3 -0.00016 0.00084 0.00016
O4 0.00364 -0.00021 0.00305
O5 0.00970 -0.00203 -0.01978
O6 -0.00349 -0.01149 -0.00170
O7 0.00855 0.00970 0.00365
O8 -0.00667 0.00444 -0.00953
O9 -0.00088 0.00083 0.00298
O10 0.01060 -0.04399 0.03473
O11 0.00208 -0.00158 -0.00497
O12 -0.02703 -0.00661 -0.02080
O13 0.00368 0.01112 -0.00094
O14 -0.00790 0.00262 -0.00825
O15 -0.00292 0.00093 0.00727
O16 0.00496 -0.00814 0.00437
O17 0.00250 -0.00004 -0.00665
O18 -0.00119 0.00333 0.00317
O19 0.03045 0.01420 0.02038
O20 -0.01204 0.04603 -0.02518
O21 -0.00708 0.00199 0.01814
O22 0.00375 -0.00308 0.00504
O23 0.00189 -0.00011 0.00357
O24 -0.00873 -0.01194 -0.00599
F1 -0.00015 0.00012 0.00059
F2 0.00211 0.00306 0.00136
F3 -0.00139 0.00041 0.00635
F4 0.00124 -0.00031 -0.00341
K1 -0.00009 -0.00005 0.00142
K2 0.00302 0.00383 0.00131
K3 -0.00068 0.00131 0.00298
K4 -0.00060 -0.00031 0.00017
K5 0.00030 -0.00110 0.00693
K6 0.00039 0.00124 0.00135
K7 -0.00711 -0.00053 -0.02357
K8 0.00065 0.00260 -0.00381
K9 -0.00081 -0.00199 0.00149
K10 -0.00019 -0.00101 -0.00058
K11 0.00036 0.00124 0.00182
K12 0.00091 0.00341 0.00602
Ca1 0.00051 0.00068 0.00280
Ca2 0.00321 -0.00146 -0.01042
Se1 -0.00259 0.01259 -0.00039
Se2 -0.00377 0.00093 -0.00801
Se3 0.00108 0.05527 0.00431
Se4 0.00030 -0.01398 0.00070
Se5 0.00352 -0.01308 0.00882
Se6 0.00128 0.01344 0.00609
Se7 -0.01294 -0.06562 -0.00599
Se8 -0.00395 0.00751 -0.00443
Pb1 -0.00059 -0.00505 0.00135
Pb2 0.00566 -0.00475 -0.00069

K7 moved by -0.00249 -0.00283 -0.01452
O1 0.00247 -0.00242 -0.00259
O2 -0.00564 0.00869 -0.00488
O3 -0.00187 0.00110 0.00405
O4 0.00602 -0.00156 0.00731
O5 0.00820 -0.00214 -0.01822
O6 -0.00318 -0.01111 0.00070
O7 0.00948 0.01170 0.00616
O8 -0.00485 0.00300 -0.00575
O9 -0.00208 -0.00021 0.00582
O10 0.01279 -0.04227 0.02536
O11 0.00037 -0.00133 -0.00108
O12 -0.02951 -0.01411 -0.01813
O13 0.00400 0.01152 0.00145
O14 -0.00552 0.00124 -0.00397
O15 -0.00116 0.00047 -0.00436
O16 -0.00252 0.00369 0.00062
O17 0.00129 -0.00108 -0.00379
O18 -0.00350 0.00311 -0.00298
O19 0.02812 0.00704 0.02306
O20 -0.00972 0.04758 -0.03452
O21 -0.00854 0.00187 0.01973
O22 0.00557 -0.00451 0.00884
O23 0.00359 -0.00053 -0.00808
O24 -0.00779 -0.00995 -0.00347
F1 -0.00130 0.00053 0.00435
F2 0.00189 -0.00040 -0.00706
F3 -0.00129 -0.00299 -0.00182
F4 0.00010 0.00009 0.00036
K1 -0.00009 -0.00026 -0.00143
K2 -0.00070 -0.00228 0.00337
K3 -0.00010 0.00081 0.00047
K4 -0.00058 -0.00076 -0.00198
K5 -0.00121 -0.00319 -0.00611
K6 0.00067 0.00157 -0.00149
K7 0.00763 0.00135 0.02207
K8 -0.00309 -0.00353 -0.00178
K9 -0.00052 -0.00167 -0.00134
K10 0.00032 -0.00150 -0.00307
K11 0.00038 0.00080 -0.00033
K12 -0.00051 0.00139 -0.00706
Ca1 0.00049 0.00107 -0.00304
Ca2 -0.00565 0.00116 0.01019
Se1 -0.00295 0.01257 -0.00632
Se2 0.00279 -0.00898 0.00548
Se3 0.00933 0.06131 0.00461
Se4 -0.00069 -0.01412 -0.00425
Se5 0.00315 -0.01310 0.00288
Se6 0.00030 0.01330 0.00112
Se7 -0.00505 -0.05965 -0.00592
Se8 0.00258 -0.00237 0.00889
Pb1 -0.00414 0.00444 0.00004
Pb2 0.00223 0.00460 -0.00207

K8 moved by 0.01500 0.00000 0.00000
O1 0.00295 -0.00290 0.00042
O2 -0.00138 0.00197 -0.00220
O3 -0.00100 0.00099 0.00197
O4 0.00485 -0.00095 0.00491
O5 0.00886 -0.00230 -0.01940
O6 -0.00340 -0.01133 -0.00054
O7 0.00904 0.01071 0.00480
O8 -0.00583 0.00379 -0.00770
O9 -0.00160 0.00035 0.00430
O10 0.01357 -0.04332 0.03048
O11 0.00145 -0.00149 -0.00313
O12 -0.02822 -0.01047 -0.01965
O13 0.00382 0.01149 0.00010
O14 -0.00660 0.00145 -0.00656
O15 -0.00022 0.00146 0.00133
O16 -0.00172 0.00066 -0.00055
O17 0.00377 -0.00197 -0.00756
O18 -0.00398 -0.00338 -0.00225
O19 0.03089 0.01108 0.02254
O20 -0.01188 0.04882 -0.03008
O21 -0.00880 0.00299 0.01993
O22 0.00450 -0.00310 0.00590
O23 -0.00260 0.00044 -0.00221
O24 -0.00519 -0.00980 -0.00425
F1 -0.00072 0.00034 0.00242
F2 0.00145 0.00146 -0.00286
F3 0.00197 -0.00200 0.00244
F4 0.00026 -0.00013 -0.00116
K1 -0.00022 -0.00019 -0.00003
K2 0.00125 -0.00044 0.00356
K3 -0.00031 0.00114 0.00169
K4 -0.00060 -0.00062 -0.00093
K5 -0.00053 -0.00206 0.00045
K6 0.00053 0.00146 0.00011
K7 0.00103 0.00317 0.00053
K8 -0.03514 0.00150 0.00050
K9 -0.00073 -0.00173 -0.00010
K10 0.00189 -0.00347 0.00018
K11 0.00142 0.00076 -0.00062
K12 -0.00008 0.00504 -0.00304
Ca1 0.00083 0.00064 0.00002
Ca2 0.00008 -0.00492 -0.00221
Se1 -0.00266 0.01259 -0.00320
Se2 0.00103 -0.00120 -0.00382
Se3 0.00407 0.05896 0.00510
Se4 -0.00023 -0.01404 -0.00158
Se5 0.00365 -0.01326 0.00605
Se6 -0.00255 0.01208 0.00816
Se7 -0.00881 -0.06811 -0.00848
Se8 0.02724 0.00345 0.00482
Pb1 -0.00106 -0.00005 0.00150
Pb2 0.00570 0.00444 -0.00004

K8 moved by -0.01500 0.00000 0.00000
O1 0.00429 -0.00164 0.00062
O2 -0.00243 0.00356 -0.00368
O3 -0.00102 0.00095 0.00224
O4 0.00481 -0.00083 0.00543
O5 0.00903 -0.00187 -0.01859
O6 -0.00327 -0.01127 -0.00046
O7 0.00901 0.01070 0.00501
O8 -0.00570 0.00366 -0.00758
O9 -0.00135 0.00028 0.00448
O10 0.00983 -0.04289 0.02962
O11 0.00101 -0.00143 -0.00293
O12 -0.02832 -0.01027 -0.01930
O13 0.00386 0.01115 0.00041
O14 -0.00684 0.00242 -0.00565
O15 -0.00386 -0.00015 0.00162
O16 0.00464 -0.00504 0.00549
O17 -0.00012 0.00081 -0.00299
O18 -0.00144 0.01006 0.00263
O19 0.02771 0.01019 0.02093
O20 -0.00991 0.04472 -0.02960
O21 -0.00681 0.00086 0.01794
O22 0.00481 -0.00448 0.00797
O23 0.00823 -0.00108 -0.00224
O24 -0.01135 -0.01212 -0.00525
F1 -0.00073 0.00031 0.00253
F2 0.00221 0.00115 -0.00310
F3 -0.00432 -0.00053 0.00235
F4 0.00109 -0.00010 -0.00190
K1 0.00003 -0.00012 0.00002
K2 0.00105 0.00196 0.00115
K3 -0.00047 0.00098 0.00176
K4 -0.00058 -0.00045 -0.00088
K5 -0.00039 -0.00225 0.00027
K6 0.00053 0.00135 -0.00025
K7 -0.00052 -0.00231 -0.00201
K8 0.03272 -0.00261 -0.00618
K9 -0.00061 -0.00194 0.00025
K10 -0.00175 0.00099 -0.00386
K11 -0.00068 0.00128 0.00209
K12 0.00045 -0.00021 0.00210
Ca1 0.00017 0.00110 -0.00026
Ca2 -0.00246 0.00465 0.00199
Se1 -0.00286 0.01257 -0.00351
Se2 -0.00194 -0.00686 0.00133
Se3 0.00635 0.05761 0.00385
Se4 -0.00017 -0.01407 -0.00196
Se5 0.00303 -0.01292 0.00565
Se6 0.00418 0.01470 -0.00090
Se7 -0.00923 -0.05716 -0.00351
Se8 -0.02845 0.00175 -0.00035
Pb1 -0.00368 -0.00053 -0.00004
Pb2 0.00222 -0.00467 -0.00276

K8 moved by 0.00389 0.01449 0.00001
O1 0.00117 -0.00571 0.00016
O2 -0.00138 0.00112 -0.00060
O3 -0.00101 0.00090 0.00194
O4 0.00479 -0.00093 0.00488
O5 0.00940 -0.00143 -0.02017
O6 -0.00335 -0.01129 -0.00055
O7 0.00913 0.01073 0.00506
O8 -0.00571 0.00367 -0.00757
O9 -0.00162 0.00080 0.00460
O10 0.01157 -0.04115 0.02541
O11 0.00141 -0.00140 -0.00328
O12 -0.02921 -0.01001 -0.02009
O13 0.00370 0.01084 0.00042
O14 -0.00667 0.00086 -0.00692
O15 -0.00342 0.00561 0.00162
O16 0.00056 0.00239 0.00144
O17 0.00248 0.00018 -0.00698
O18 -0.00310 0.00630 -0.00018
O19 0.02918 0.00762 0.02101
O20 -0.00962 0.04244 -0.02878
O21 -0.00717 0.00056 0.01727
O22 0.00465 -0.00300 0.00630
O23 0.00262 0.00291 -0.00316
O24 -0.00694 -0.00709 -0.00376
F1 -0.00075 0.00026 0.00253
F2 0.00211 0.00072 -0.00367
F3 -0.00038 0.00249 0.00195
F4 0.00026 0.00000 -0.00065
K1 -0.00018 -0.00016 -0.00021
K2 0.00002 0.00139 0.00091
K3 -0.00033 0.00154 0.00175
K4 -0.00062 -0.00074 -0.00111
K5 -0.00050 -0.00169 0.00041
K6 0.00057 0.00143 0.00017
K7 0.00357 0.00486 0.00141
K8 -0.00792 -0.03867 0.00045
K9 -0.00059 -0.00147 0.00031
K10 -0.00195 -0.00055 -0.00388
K11 0.00046 0.00017 0.00068
K12 0.00300 0.00582 -0.00555
Ca1 0.00077 0.00074 -0.00036
Ca2 -0.00760 0.00678 0.00447
Se1 -0.00283 0.01255 -0.00300
Se2 0.00512 -0.00003 -0.00812
Se3 0.00617 0.05424 0.00843
Se4 -0.00032 -0.01411 -0.00182
Se5 0.00355 -0.01273 0.00618
Se6 -0.00136 0.01084 0.00830
Se7 -0.01342 -0.05362 -0.00382
Se8 0.00450 -0.00211 0.00381
Pb1 -0.00187 -0.00120 0.00132
Pb2 0.00909 0.00830 0.00107

K8 moved by -0.00389 -0.01449 -0.00001
O1 0.00608 0.00116 0.00087
O2 -0.00244 0.00442 -0.00531
O3 -0.00102 0.00104 0.00228
O4 0.00488 -0.00085 0.00548
O5 0.00850 -0.00273 -0.01783
O6 -0.00333 -0.01130 -0.00045
O7 0.00891 0.01068 0.00474
O8 -0.00582 0.00378 -0.00771
O9 -0.00134 -0.00018 0.00419
O10 0.01184 -0.04500 0.03467
O11 0.00104 -0.00151 -0.00278
O12 -0.02735 -0.01074 -0.01886
O13 0.00399 0.01180 0.00009
O14 -0.00676 0.00300 -0.00526
O15 -0.00084 -0.00484 0.00159
O16 0.00203 -0.00681 0.00359
O17 0.00124 -0.00135 -0.00352
O18 -0.00159 0.00015 0.00039
O19 0.02938 0.01367 0.02246
O20 -0.01217 0.05111 -0.03090
O21 -0.00846 0.00330 0.02063
O22 0.00466 -0.00459 0.00757
O23 0.00288 -0.00353 -0.00131
O24 -0.00961 -0.01482 -0.00575
F1 -0.00070 0.00039 0.00242
F2 0.00156 0.00190 -0.00230
F3 -0.00204 -0.00411 0.00273
F4 0.00109 -0.00022 -0.00240
K1 0.00000 -0.00016 0.00020
K2 0.00229 0.00015 0.00381
K3 -0.00045 0.00057 0.00170
K4 -0.00056 -0.00033 -0.00070
K5 -0.00042 -0.00261 0.00032
K6 0.00050 0.00139 -0.00031
K7 -0.00298 -0.00399 -0.00286
K8 0.00568 0.03763 -0.00613
K9 -0.00074 -0.00220 -0.00016
K10 0.00207 -0.00199 0.00022
K11 0.00027 0.00188 0.00082
K12 -0.00256 -0.00100 0.00454
Ca1 0.00023 0.00099 0.00012
Ca2 0.00509 -0.00708 -0.00465
Se1 -0.00271 0.01261 -0.00371
Se2 -0.00610 -0.00808 0.00572
Se3 0.00427 0.06229 0.00053
Se4 -0.00008 -0.01400 -0.00172
Se5 0.00311 -0.01345 0.00551
Se6 0.00298 0.01595 -0.00106
Se7 -0.00446 -0.07175 -0.00820
Se8 -0.00589 0.00728 0.00057
Pb1 -0.00288 0.00063 0.00007
Pb2 -0.00128 -0.00851 -0.00393

K8 moved by 0.00249 0.00283 0.01452
O1 0.00400 -0.00166 0.00182
O2 -0.00179 0.00298 -0.00272
O3 -0.00035 0.00083 0.00053
O4 0.00373 -0.00093 0.00194
O5 0.01076 -0.00298 -0.02274
O6 -0.00362 -0.01173 -0.00192
O7 0.00896 0.01067 0.00386
O8 -0.00669 0.00467 -0.00955
O9 -0.00075 0.00089 0.00249
O10 0.01188 -0.04407 0.02592
O11 0.00265 -0.00196 -0.00566
O12 -0.03081 -0.01183 -0.02164
O13 0.00377 0.01182 -0.00068
O14 -0.00737 0.00188 -0.00659
O15 -0.00196 0.00093 0.00577
O16 0.00287 -0.00341 0.00859
O17 0.00028 -0.00329 -0.00379
O18 -0.00321 0.00427 0.00442
O19 0.03034 0.00960 0.02297
O20 -0.01005 0.04397 -0.02707
O21 -0.00800 0.00163 0.01979
O22 0.00183 -0.00220 0.00322
O23 -0.00134 0.00121 0.00244
O24 -0.00928 -0.01251 -0.00820
F1 -0.00059 0.00036 0.00099
F2 0.00193 0.00110 -0.00289
F3 -0.00093 -0.00137 0.00674
F4 0.00086 0.00021 -0.00244
K1 -0.00039 -0.00046 0.00150
K2 0.00212 -0.00102 0.00290
K3 -0.00058 0.00153 0.00272
K4 -0.00063 -0.00091 0.00032
K5 -0.00029 -0.00186 0.00131
K6 0.00056 0.00165 0.00178
K7 0.00232 0.00327 -0.00176
K8 -0.00319 -0.00516 -0.02282
K9 -0.00088 -0.00160 0.00097
K10 0.00218 -0.00366 -0.00163
K11 -0.00040 0.00129 0.00171
K12 -0.00170 -0.00036 -0.00043
Ca1 0.00115 -0.00026 0.00281
Ca2 -0.00506 0.00483 -0.00326
Se1 -0.00261 0.01282 0.00038
Se2 -0.00138 -0.00661 -0.00180
Se3 0.00667 0.05909 0.01521
Se4 -0.00015 -0.01452 0.00107
Se5 0.00317 -0.01313 0.00778
Se6 0.00606 0.01733 0.01490
Se7 -0.01165 -0.05827 -0.00872
Se8 0.00334 0.00242 -0.00749
Pb1 -0.00216 -0.00059 0.00290
Pb2 0.00641 0.00509 -0.00590

K8 moved by -0.00249 -0.00283 -0.01452
O1 0.00324 -0.00289 -0.00078
O2 -0.00201 0.00254 -0.00315
O3 -0.00168 0.00111 0.00368
O4 0.00595 -0.00085 0.00843
O5 0.00715 -0.00121 -0.01528
O6 -0.00305 -0.01087 0.00092
O7 0.00908 0.01073 0.00594
O8 -0.00484 0.00278 -0.00573
O9 -0.00221 -0.00027 0.00631
O10 0.01154 -0.04213 0.03422
O11 -0.00021 -0.00095 -0.00039
O12 -0.02578 -0.00894 -0.01732
O13 0.00391 0.01081 0.00119
O14 -0.00606 0.00199 -0.00564
O15 -0.00212 0.00042 -0.00286
O16 -0.00041 -0.00104 -0.00353
O17 0.00338 0.00212 -0.00687
O18 -0.00150 0.00218 -0.00422
O19 0.02824 0.01168 0.02047
O20 -0.01174 0.04959 -0.03261
O21 -0.00762 0.00222 0.01807
O22 0.00751 -0.00540 0.01067
O23 0.00692 -0.00182 -0.00681
O24 -0.00726 -0.00938 -0.00148
F1 -0.00086 0.00029 0.00397
F2 0.00174 0.00152 -0.00306
F3 -0.00142 -0.00117 -0.00196
F4 0.00049 -0.00044 -0.00063
K1 0.00020 0.00016 -0.00151
K2 0.00020 0.00254 0.00180
K3 -0.00020 0.00060 0.00073
K4 -0.00055 -0.00017 -0.00213
K5 -0.00062 -0.00244 -0.00060
K6 0.00050 0.00117 -0.00192
K7 -0.00177 -0.00242 0.00024
K8 0.00083 0.00436 0.01754
K9 -0.00045 -0.00208 -0.00081
K10 -0.00207 0.00118 -0.00200
K11 0.00115 0.00075 -0.00022
K12 0.00211 0.00519 -0.00046
Ca1 -0.00015 0.00201 -0.00305
Ca2 0.00261 -0.00514 0.00297
Se1 -0.00293 0.01234 -0.00710
Se2 0.00043 -0.00142 -0.00073
Se3 0.00379 0.05755 -0.00602
Se4 -0.00025 -0.01360 -0.00461
Se5 0.00351 -0.01305 0.00393
Se6 -0.00456 0.00936 -0.00789
Se7 -0.00635 -0.06697 -0.00320
Se8 -0.00470 0.00274 0.01185
Pb1 -0.00259 0.00000 -0.00153
Pb2 0.00147 -0.00532 0.00318

K9 moved by 0.01500 0.00000 0.00000
O1 0.00358 -0.00228 0.00072
O2 -0.00187 0.00270 -0.00283
O3 -0.00595 0.00227 0.00408
O4 0.00548 -0.00106 0.00626
O5 0.00875 -0.00203 -0.01898
O6 -0.00344 -0.01219 -0.00049
O7 0.00986 0.01087 0.00504
O8 -0.00290 0.00292 -0.00733
O9 -0.00129 -0.00001 0.00468
O10 0.01170 -0.04314 0.03012
O11 0.00310 -0.00034 -0.00328
O12 -0.02817 -0.01036 -0.01952
O13 -0.00363 0.00814 0.00045
O14 -0.00894 0.00395 -0.00810
O15 -0.00180 0.00075 0.00178
O16 0.00146 -0.00247 0.00261
O17 0.00085 -0.00006 -0.00428
O18 -0.00235 0.00342 0.00019
O19 0.03268 0.01144 0.02202
O20 -0.01044 0.04737 -0.03065
O21 -0.00596 0.00121 0.01638
O22 0.00325 -0.00235 0.00651
O23 0.00268 -0.00024 -0.00202
O24 -0.00810 -0.00960 -0.00422
F1 -0.00110 0.00056 0.00250
F2 0.00182 0.00130 -0.00295
F3 -0.00155 -0.00133 0.00278
F4 0.00343 -0.00028 -0.00163
K1 0.00045 0.00203 0.00107
K2 0.00115 0.00080 0.00237
K3 -0.00031 0.00106 0.00158
K4 -0.00001 -0.00056 -0.00103
K5 -0.00055 -0.00210 0.00039
K6 0.00084 0.00010 0.00149
K7 0.00014 0.00039 -0.00087
K8 -0.00128 -0.00036 -0.00303
K9 -0.02394 -0.00334 0.00437
K10 0.00113 -0.00280 -0.00064
K11 0.00126 0.00317 0.00152
K12 0.00005 0.00507 -0.00310
Ca1 0.00153 -0.00346 -0.00144
Ca2 -0.00085 -0.00024 -0.00015
Se1 -0.00192 0.01524 -0.00652
Se2 -0.00040 -0.00404 -0.00150
Se3 0.00524 0.05832 0.00449
Se4 -0.00280 -0.01303 -0.00196
Se5 0.02682 -0.01073 0.00588
Se6 0.00347 0.00707 0.00175
Se7 -0.01382 -0.06306 -0.00223
Se8 -0.00056 0.00241 0.00200
Pb1 -0.00246 -0.00043 0.00023
Pb2 0.00565 -0.00067 -0.00445

K9 moved by -0.01500 0.00000 0.00000
O1 0.00368 -0.00226 0.00031
O2 -0.00194 0.00283 -0.00306
O3 0.00364 -0.00033 0.00003
O4 0.00419 -0.00073 0.00408
O5 0.00915 -0.00214 -0.01902
O6 -0.00322 -0.01040 -0.00052
O7 0.00816 0.01053 0.00476
O8 -0.00863 0.00453 -0.00800
O9 -0.00166 0.00064 0.00409
O10 0.01171 -0.04308 0.02994
O11 -0.00065 -0.00254 -0.00280
O12 -0.02840 -0.01039 -0.01943
O13 0.01138 0.01453 0.00007
O14 -0.00491 -0.00010 -0.00399
O15 -0.00226 0.00061 0.00112
O16 0.00100 -0.00197 0.00246
O17 0.00293 -0.00105 -0.00614
O18 -0.00235 0.00304 0.00002
O19 0.02591 0.00984 0.02145
O20 -0.01135 0.04620 -0.02903
O21 -0.00953 0.00269 0.02165
O22 0.00606 -0.00524 0.00736
O23 0.00278 -0.00037 -0.00248
O24 -0.00843 -0.01230 -0.00524
F1 -0.00035 0.00010 0.00245
F2 0.00185 0.00132 -0.00301
F3 -0.00080 -0.00121 0.00200
F4 -0.00208 0.00006 -0.00143
K1 -0.00061 -0.00237 -0.00108
K2 0.00116 0.00073 0.00234
K3 -0.00048 0.00106 0.00187
K4 -0.00118 -0.00051 -0.00079
K5 -0.00036 -0.00220 0.00033
K6 0.00023 0.00273 -0.00164
K7 0.00040 0.00044 -0.00063
K8 -0.00115 -0.00055 -0.00258
K9 0.02321 -0.00042 -0.00437
K10 -0.00103 0.00028 -0.00300
K11 -0.00054 -0.00110 -0.00003
K12 0.00040 -0.00026 0.00217
Ca1 -0.00061 0.00519 0.00119
Ca2 -0.00159 -0.00006 -0.00008
Se1 -0.00368 0.00992 -0.00016
Se2 -0.00057 -0.00399 -0.00094
Se3 0.00521 0.05825 0.00450
Se4 0.00245 -0.01508 -0.00152
Se5 -0.02017 -0.01551 0.00580
Se6 -0.00186 0.01972 0.00549
Se7 -0.00423 -0.06220 -0.00980
Se8 -0.00082 0.00272 0.00239
Pb1 -0.00229 -0.00015 0.00119
Pb2 0.00226 0.00051 0.00173

K9 moved by 0.00389 0.01449 0.00001
O1 0.00365 -0.00226 0.00048
O2 -0.00198 0.00280 -0.00318
O3 -0.00207 0.00486 0.00221
O4 0.00575 -0.00123 0.00890
O5 0.00871 -0.00185 -0.01852
O6 -0.00521 -0.01618 -0.00059
O7 0.00858 0.01049 0.00405
O8 -0.00649 0.00767 -0.00930
O9 -0.00085 0.00112 0.00253
O10 0.01176 -0.04330 0.03022
O11 0.00035 0.00616 -0.00357
O12 -0.02825 -0.01022 -0.01931
O13 0.00584 0.01359 0.00017
O14 -0.00672 0.00595 -0.00574
O15 -0.00182 0.00069 0.00126
O16 0.00161 -0.00340 0.00319
O17 0.00348 -0.00139 -0.00729
O18 -0.00227 0.00316 0.00030
O19 0.03021 0.01326 0.02143
O20 -0.01096 0.04802 -0.03055
O21 -0.00750 0.00379 0.01727
O22 0.00682 -0.00720 0.00771
O23 0.00274 -0.00032 -0.00186
O24 -0.00868 -0.01461 -0.00552
F1 -0.00044 -0.00057 0.00167
F2 0.00182 0.00129 -0.00297
F3 -0.00158 -0.00093 0.00317
F4 0.00194 0.00320 -0.00214
K1 0.00250 0.00391 0.00190
K2 0.00121 0.00077 0.00258
K3 -0.00032 0.00151 0.00174
K4 -0.00053 -0.00100 -0.00055
K5 -0.00053 -0.00163 0.00038
K6 -0.00066 0.00181 -0.00156
K7 0.00019 0.00035 -0.00092
K8 -0.00113 -0.00009 -0.00270
K9 -0.00826 -0.04325 0.00299
K10 -0.00161 -0.00030 -0.00367
K11 0.00277 0.00555 0.00187
K12 0.00351 0.00584 -0.00612
Ca1 -0.00495 0.00870 0.00531
Ca2 -0.00098 -0.00026 -0.00030
Se1 0.00235 0.01756 -0.01182
Se2 -0.00054 -0.00411 -0.00093
Se3 0.00533 0.05838 0.00433
Se4 0.00111 -0.01624 0.00278
Se5 0.00729 -0.01880 0.00556
Se6 -0.00526 0.02329 0.00741
Se7 -0.01029 -0.06402 -0.00194
Se8 -0.00095 0.00289 0.00180
Pb1 -0.00266 -0.00148 -0.00030
Pb2 0.00400 -0.00196 -0.00186

K9 moved by -0.00389 -0.01449 -0.00001
O1 0.00361 -0.00229 0.00056
O2 -0.00183 0.00273 -0.00271
O3 0.00000 -0.00292 0.00198
O4 0.00393 -0.00055 0.00149
O5 0.00919 -0.00232 -0.01949
O6 -0.00145 -0.00641 -0.00041
O7 0.00945 0.01091 0.00576
O8 -0.00503 -0.00027 -0.00605
O9 -0.00210 -0.00049 0.00625
O10 0.01165 -0.04292 0.02985
O11 0.00229 -0.00838 -0.00287
O12 -0.02831 -0.01053 -0.01964
O13 0.00185 0.00900 0.00033
O14 -0.00679 -0.00207 -0.00645
O15 -0.00224 0.00068 0.00166
O16 0.00085 -0.00103 0.00185
O17 0.00032 0.00029 -0.00317
O18 -0.00243 0.00330 -0.00009
O19 0.02839 0.00803 0.02205
O20 -0.01083 0.04553 -0.02912
O21 -0.00808 0.00011 0.02068
O22 0.00249 -0.00038 0.00616
O23 0.00272 -0.00029 -0.00264
O24 -0.00782 -0.00726 -0.00394
F1 -0.00101 0.00121 0.00329
F2 0.00184 0.00132 -0.00298
F3 -0.00076 -0.00162 0.00161
F4 -0.00055 -0.00428 -0.00085
K1 -0.00273 -0.00424 -0.00194
K2 0.00110 0.00075 0.00212
K3 -0.00046 0.00062 0.00170
K4 -0.00065 -0.00007 -0.00126
K5 -0.00039 -0.00267 0.00033
K6 0.00172 0.00099 0.00142
K7 0.00035 0.00049 -0.00058
K8 -0.00130 -0.00082 -0.00290
K9 0.00676 0.03962 -0.00256
K10 0.00174 -0.00219 0.00003
K11 -0.00199 -0.00348 -0.00035
K12 -0.00314 -0.00102 0.00527
Ca1 0.00604 -0.00698 -0.00561
Ca2 -0.00146 -0.00004 0.00007
Se1 -0.00788 0.00767 0.00503
Se2 -0.00043 -0.00393 -0.00153
Se3 0.00512 0.05819 0.00466
Se4 -0.00149 -0.01186 -0.00629
Se5 -0.00060 -0.00737 0.00615
Se6 0.00670 0.00358 -0.00011
Se7 -0.00776 -0.06125 -0.01009
Se8 -0.00042 0.00223 0.00260
Pb1 -0.00209 0.00090 0.00170
Pb2 0.00391 0.00175 -0.00094

K9 moved by 0.00249 0.00283 0.01452
O1 0.00339 -0.00272 -0.00105
O2 -0.00265 0.00350 -0.00529
O3 -0.00582 0.00261 0.00790
O4 0.00484 -0.00042 0.00385
O5 0.00937 -0.00208 -0.02058
O6 -0.00315 -0.01107 -0.00018
O7 0.00754 0.00836 0.00272
O8 -0.00746 0.00590 -0.00742
O9 0.00098 0.00098 -0.00086
O10 0.01123 -0.04180 0.02816
O11 0.00108 -0.00209 0.00070
O12 -0.02885 -0.01030 -0.02084
O13 0.00409 0.01141 0.00422
O14 -0.00399 0.00191 0.00107
O15 -0.00063 -0.00014 -0.00187
O16 0.00068 -0.00162 0.00132
O17 0.00161 -0.00149 -0.00404
O18 -0.00251 0.00314 -0.00119
O19 0.02928 0.00981 0.02425
O20 -0.01254 0.05010 -0.03371
O21 -0.00844 0.00121 0.01830
O22 0.00710 -0.00644 0.01038
O23 0.00317 -0.00084 -0.00481
O24 -0.00797 -0.01165 -0.00367
F1 -0.00057 -0.00004 0.00255
F2 0.00197 0.00174 -0.00464
F3 -0.00100 -0.00088 0.00152
F4 0.00096 0.00016 0.00326
K1 0.00161 0.00212 -0.00112
K2 0.00134 0.00096 0.00418
K3 -0.00066 0.00150 0.00294
K4 -0.00099 -0.00047 0.00000
K5 -0.00022 -0.00196 0.00138
K6 0.00185 -0.00056 0.00066
K7 -0.00007 -0.00006 0.00077
K8 -0.00138 -0.00009 -0.00195
K9 -0.00064 -0.00838 -0.03323
K10 0.00129 -0.00317 -0.00202
K11 0.00151 0.00323 -0.00083
K12 -0.00191 -0.00095 -0.00035
Ca1 -0.00298 0.00659 -0.00319
Ca2 -0.00024 -0.00107 0.00313
Se1 -0.00386 0.00961 -0.00202
Se2 -0.00083 -0.00416 0.00236
Se3 0.00547 0.05766 0.00711
Se4 0.00208 -0.01294 0.01127
Se5 0.00695 -0.01379 -0.00551
Se6 -0.00243 0.01884 0.00070
Se7 -0.00616 -0.06198 0.00647
Se8 -0.00087 0.00278 0.00475
Pb1 -0.00254 -0.00172 0.00468
Pb2 0.00196 0.00075 -0.00021

K9 moved by -0.00249 -0.00283 -0.01452
O1 0.00387 -0.00182 0.00209
O2 -0.00116 0.00203 -0.00060
O3 0.00364 -0.00069 -0.00380
O4 0.00481 -0.00136 0.00646
O5 0.00854 -0.00209 -0.01743
O6 -0.00351 -0.01151 -0.00084
O7 0.01050 0.01308 0.00709
O8 -0.00398 0.00131 -0.00834
O9 -0.00395 -0.00033 0.00966
O10 0.01218 -0.04441 0.03191
O11 0.00140 -0.00079 -0.00678
O12 -0.02771 -0.01046 -0.01812
O13 0.00362 0.01122 -0.00372
O14 -0.00945 0.00197 -0.01323
O15 -0.00342 0.00151 0.00478
O16 0.00178 -0.00283 0.00375
O17 0.00216 0.00038 -0.00636
O18 -0.00219 0.00332 0.00140
O19 0.02921 0.01150 0.01973
O20 -0.00927 0.04348 -0.02599
O21 -0.00703 0.00271 0.01981
O22 0.00222 -0.00115 0.00351
O23 0.00229 0.00023 0.00031
O24 -0.00856 -0.01024 -0.00577
F1 -0.00088 0.00069 0.00239
F2 0.00169 0.00087 -0.00132
F3 -0.00135 -0.00165 0.00327
F4 0.00040 -0.00038 -0.00632
K1 -0.00180 -0.00244 0.00114
K2 0.00097 0.00056 0.00053
K3 -0.00012 0.00062 0.00052
K4 -0.00019 -0.00060 -0.00180
K5 -0.00070 -0.00234 -0.00066
K6 -0.00080 0.00339 -0.00078
K7 0.00061 0.00089 -0.00226
K8 -0.00106 -0.00081 -0.00366
K9 -0.00074 0.00480 0.03313
K10 -0.00116 0.00065 -0.00166
K11 -0.00077 -0.00117 0.00229
K12 0.00232 0.00576 -0.00062
Ca1 0.00399 -0.00486 0.00301
Ca2 -0.00219 0.00076 -0.00336
Se1 -0.00169 0.01555 -0.00461
Se2 -0.00013 -0.00388 -0.00481
Se3 0.00497 0.05890 0.00189
Se4 -0.00243 -0.01527 -0.01498
Se5 -0.00028 -0.01239 0.01721
Se6 0.00401 0.00790 0.00646
Se7 -0.01181 -0.06323 -0.01824
Se8 -0.00051 0.00235 -0.00037
Pb1 -0.00221 0.00116 -0.00326
Pb2 0.00591 -0.00092 -0.00260

K10 moved by 0.01500 0.00000 0.00000
O1 0.00385 -0.00271 0.00017
O2 -0.00189 0.00273 -0.00300
O3 -0.00178 0.00115 0.00321
O4 0.00489 -0.00091 0.00546
O5 0.00906 -0.00204 -0.01896
O6 -0.00330 -0.01180 -0.00079
O7 0.00887 0.01066 0.00498
O8 -0.00572 0.00399 -0.00806
O9 -0.00155 0.00026 0.00450
O10 0.01159 -0.04276 0.02954
O11 0.00087 -0.00136 -0.00299
O12 -0.02854 -0.01035 -0.01940
O13 0.00659 0.01147 -0.00011
O14 -0.00791 -0.00073 -0.00454
O15 -0.00233 0.00070 0.00093
O16 0.00099 -0.00588 0.00602
O17 0.00410 -0.00056 -0.00547
O18 0.00068 0.00374 0.00132
O19 0.02683 0.01253 0.02200
O20 -0.00923 0.04841 -0.02943
O21 -0.00599 0.00257 0.01880
O22 0.00727 -0.00430 0.00806
O23 0.00222 -0.00039 -0.00026
O24 -0.00781 -0.00688 -0.00306
F1 -0.00045 0.00030 0.00248
F2 0.00208 0.00129 -0.00298
F3 0.00076 -0.00222 0.00206
F4 0.00062 -0.00041 -0.00410
K1 0.00122 -0.00023 -0.00052
K2 0.00124 0.00079 0.00213
K3 -0.00044 0.00108 0.00174
K4 -0.00068 -0.00056 -0.00116
K5 -0.00040 -0.00217 0.00027
K6 0.00062 0.00145 -0.00037
K7 0.00160 0.00026 -0.00120
K8 0.00060 -0.00304 -0.00041
K9 0.00042 -0.00385 0.00155
K10 -0.02184 -0.00055 -0.00536
K11 0.00183 0.00408 0.00206
K12 0.01363 0.00218 -0.00100
Ca1 -0.00298 0.00147 0.00271
Ca2 -0.00479 0.00029 0.00259
Se1 -0.00289 0.01305 -0.00340
Se2 -0.00070 -0.00365 -0.00083
Se3 0.00554 0.05801 0.00463
Se4 0.00027 -0.01417 -0.00174
Se5 0.00299 -0.01085 0.00168
Se6 -0.00221 0.00719 0.00076
Se7 -0.00848 -0.06691 -0.00643
Se8 -0.00270 0.00613 -0.00420
Pb1 -0.00254 -0.00039 -0.00009
Pb2 0.00598 0.00390 0.00024

K10 moved by -0.01500 0.00000 0.00000
O1 0.00341 -0.00183 0.00087
O2 -0.00192 0.00280 -0.00290
O3 -0.00024 0.00079 0.00100
O4 0.00478 -0.00087 0.00489
O5 0.00885 -0.00213 -0.01905
O6 -0.00338 -0.01080 -0.00020
O7 0.00917 0.01075 0.00482
O8 -0.00581 0.00346 -0.00722
O9 -0.00140 0.00036 0.00429
O10 0.01181 -0.04345 0.03053
O11 0.00158 -0.00155 -0.00306
O12 -0.02802 -0.01041 -0.01955
O13 0.00110 0.01120 0.00058
O14 -0.00548 0.00457 -0.00764
O15 -0.00172 0.00067 0.00198
O16 0.00133 0.00140 -0.00092
O17 -0.00030 -0.00058 -0.00497
O18 -0.00541 0.00269 -0.00110
O19 0.03173 0.00869 0.02144
O20 -0.01259 0.04520 -0.03023
O21 -0.00964 0.00133 0.01910
O22 0.00208 -0.00332 0.00582
O23 0.00323 -0.00022 -0.00425
O24 -0.00855 -0.01509 -0.00643
F1 -0.00099 0.00036 0.00247
F2 0.00159 0.00133 -0.00297
F3 -0.00283 -0.00025 0.00295
F4 0.00052 0.00017 0.00090
K1 -0.00141 -0.00008 0.00049
K2 0.00107 0.00073 0.00257
K3 -0.00034 0.00105 0.00171
K4 -0.00050 -0.00051 -0.00064
K5 -0.00052 -0.00213 0.00045
K6 0.00045 0.00136 0.00024
K7 -0.00106 0.00058 -0.00028
K8 -0.00304 0.00211 -0.00518
K9 -0.00174 0.00019 -0.00141
K10 0.02188 -0.00183 0.00162
K11 -0.00108 -0.00207 -0.00059
K12 -0.01323 0.00265 0.00006
Ca1 0.00401 0.00028 -0.00291
Ca2 0.00233 -0.00060 -0.00287
Se1 -0.00264 0.01210 -0.00332
Se2 -0.00027 -0.00439 -0.00162
Se3 0.00491 0.05855 0.00436
Se4 -0.00066 -0.01394 -0.00180
Se5 0.00362 -0.01536 0.01000
Se6 0.00372 0.01955 0.00644
Se7 -0.00946 -0.05834 -0.00555
Se8 0.00138 -0.00100 0.00861
Pb1 -0.00220 -0.00019 0.00150
Pb2 0.00190 -0.00403 -0.00302

K10 moved by 0.00389 0.01449 0.00001
O1 0.00341 -0.00284 0.00002
O2 -0.00195 0.00274 -0.00324
O3 -0.00237 0.00081 0.00388
O4 0.00481 -0.00093 0.00524
O5 0.00902 -0.00211 -0.01893
O6 -0.00353 -0.01149 -0.00095
O7 0.00896 0.01078 0.00499
O8 -0.00562 0.00399 -0.00739
O9 -0.00165 0.00003 0.00474
O10 0.01161 -0.04247 0.02981
O11 0.00154 -0.00216 -0.00355
O12 -0.02848 -0.01032 -0.01941
O13 0.00447 0.01345 0.00012
O14 -0.00877 -0.00137 -0.00440
O15 -0.00183 -0.00025 0.00025
O16 0.00001 -0.00365 0.00580
O17 0.00302 -0.00650 -0.00454
O18 -0.00220 0.00425 0.00276
O19 0.03181 0.00983 0.02198
O20 -0.00972 0.04694 -0.03094
O21 -0.00620 -0.00259 0.01676
O22 0.00614 -0.00595 0.00455
O23 0.00174 -0.00062 0.00029
O24 -0.00729 -0.01052 -0.00544
F1 -0.00057 0.00072 0.00221
F2 0.00196 0.00169 -0.00345
F3 -0.00086 0.00069 0.00237
F4 0.00054 0.00307 -0.00245
K1 0.00021 -0.00108 0.00030
K2 0.00125 0.00123 0.00266
K3 -0.00039 0.00093 0.00188
K4 -0.00067 -0.00052 -0.00126
K5 -0.00046 -0.00232 0.00048
K6 0.00055 0.00187 0.00021
K7 0.00035 -0.00048 -0.00041
K8 -0.00289 0.00019 -0.00449
K9 -0.00188 -0.00102 -0.00146
K10 -0.00497 -0.01937 -0.00342
K11 0.00328 0.00504 0.00236
K12 0.00356 -0.00118 -0.00066
Ca1 -0.00037 -0.00232 0.00253
Ca2 -0.00135 -0.00299 0.00397
Se1 -0.00277 0.01316 -0.00305
Se2 -0.00063 -0.00345 -0.00067
Se3 0.00547 0.05813 0.00438
Se4 0.00005 -0.01395 -0.00230
Se5 0.00601 -0.00855 -0.00091
Se6 -0.00439 0.02095 0.00750
Se7 -0.01495 -0.05680 -0.00247
Se8 0.00157 0.00813 -0.00575
Pb1 -0.00255 -0.00025 -0.00038
Pb2 0.00801 0.00940 -0.00011

K10 moved by -0.00389 -0.01449 -0.00001
O1 0.00386 -0.00170 0.00101
O2 -0.00186 0.00279 -0.00266
O3 0.00035 0.00114 0.00033
O4 0.00486 -0.00086 0.00512
O5 0.00888 -0.00206 -0.01908
O6 -0.00315 -0.01112 -0.00005
O7 0.00908 0.01063 0.00481
O8 -0.00591 0.00347 -0.00789
O9 -0.00130 0.00059 0.00405
O10 0.01180 -0.04375 0.03026
O11 0.00091 -0.00075 -0.00249
O12 -0.02808 -0.01043 -0.01954
O13 0.00325 0.00926 0.00029
O14 -0.00467 0.00524 -0.00778
O15 -0.00223 0.00162 0.00263
O16 0.00239 -0.00088 -0.00070
O17 0.00074 0.00519 -0.00584
O18 -0.00252 0.00215 -0.00252
O19 0.02678 0.01146 0.02148
O20 -0.01210 0.04672 -0.02869
O21 -0.00941 0.00659 0.02109
O22 0.00316 -0.00168 0.00934
O23 0.00372 0.00000 -0.00479
O24 -0.00923 -0.01146 -0.00404
F1 -0.00087 -0.00007 0.00273
F2 0.00170 0.00093 -0.00251
F3 -0.00141 -0.00320 0.00249
F4 0.00077 -0.00332 -0.00065
K1 -0.00039 0.00077 -0.00030
K2 0.00106 0.00029 0.00205
K3 -0.00039 0.00120 0.00158
K4 -0.00051 -0.00055 -0.00054
K5 -0.00046 -0.00198 0.00024
K6 0.00051 0.00095 -0.00035
K7 0.00019 0.00132 -0.00109
K8 0.00047 -0.00107 -0.00112
K9 0.00054 -0.00267 0.00161
K10 0.00511 0.01700 -0.00030
K11 -0.00260 -0.00301 -0.00091
K12 -0.00314 0.00600 -0.00028
Ca1 0.00137 0.00409 -0.00271
Ca2 -0.00109 0.00265 -0.00424
Se1 -0.00276 0.01200 -0.00368
Se2 -0.00035 -0.00459 -0.00178
Se3 0.00498 0.05845 0.00462
Se4 -0.00044 -0.01417 -0.00123
Se5 0.00065 -0.01765 0.01250
Se6 0.00611 0.00575 -0.00038
Se7 -0.00314 -0.06842 -0.00944
Se8 -0.00298 -0.00301 0.01023
Pb1 -0.00219 -0.00032 0.00179
Pb2 -0.00004 -0.00954 -0.00263

K10 moved by 0.00249 0.00283 0.01452
O1 0.00280 -0.00362 -0.00044
O2 -0.00248 0.00328 -0.00452
O3 0.00071 0.00181 0.00077
O4 0.00376 -0.00105 0.00197
O5 0.00949 -0.00214 -0.02100
O6 -0.00413 -0.01283 -0.00207
O7 0.00891 0.01048 0.00357
O8 -0.00728 0.00535 -0.01045
O9 -0.00034 0.00105 0.00165
O10 0.01080 -0.04143 0.02755
O11 0.00167 -0.00172 -0.00419
O12 -0.02873 -0.01053 -0.02079
O13 0.00570 0.01571 0.00424
O14 -0.00431 0.00278 -0.00037
O15 -0.00148 0.00070 0.00100
O16 0.00309 -0.00146 0.00588
O17 0.00009 -0.00289 0.00151
O18 0.00107 0.00867 -0.00142
O19 0.03109 0.01084 0.02461
O20 -0.00839 0.04102 -0.02668
O21 -0.00874 0.00156 0.02379
O22 0.00834 -0.00996 0.00759
O23 0.00400 0.00001 -0.00426
O24 -0.00738 -0.01198 -0.00145
F1 -0.00021 0.00004 0.00043
F2 0.00235 0.00134 -0.00492
F3 -0.00194 -0.00260 0.00525
F4 -0.00201 -0.00002 -0.00117
K1 -0.00038 0.00018 0.00139
K2 0.00115 0.00089 0.00338
K3 -0.00039 0.00118 0.00312
K4 -0.00057 -0.00076 0.00059
K5 -0.00050 -0.00207 0.00172
K6 0.00040 0.00156 0.00118
K7 -0.00001 0.00072 0.00049
K8 0.00063 -0.00322 -0.00252
K9 0.00036 -0.00406 0.00000
K10 -0.00691 -0.00551 -0.03296
K11 0.00233 0.00398 -0.00076
K12 0.00261 0.00175 -0.00568
Ca1 0.00166 0.00272 0.01189
Ca2 0.00005 0.00302 0.01237
Se1 -0.00162 0.01326 -0.00062
Se2 0.00024 -0.00408 0.00045
Se3 0.00536 0.05720 0.00734
Se4 -0.00004 -0.01463 0.00191
Se5 -0.00294 -0.01978 0.00460
Se6 -0.00254 0.02066 -0.00238
Se7 -0.01196 -0.05646 -0.01193
Se8 -0.00707 -0.00300 0.00267
Pb1 -0.00240 -0.00085 0.00489
Pb2 0.00609 0.00487 -0.00720

K10 moved by -0.00249 -0.00283 -0.01452
O1 0.00445 -0.00094 0.00148
O2 -0.00133 0.00225 -0.00137
O3 -0.00273 0.00014 0.00344
O4 0.00591 -0.00073 0.00838
O5 0.00841 -0.00203 -0.01701
O6 -0.00254 -0.00975 0.00107
O7 0.00913 0.01093 0.00623
O8 -0.00424 0.00209 -0.00483
O9 -0.00262 -0.00042 0.00714
O10 0.01260 -0.04478 0.03251
O11 0.00079 -0.00119 -0.00187
O12 -0.02784 -0.01022 -0.01817
O13 0.00209 0.00708 -0.00413
O14 -0.00912 0.00111 -0.01188
O15 -0.00258 0.00067 0.00192
O16 -0.00063 -0.00302 -0.00075
O17 0.00371 0.00173 -0.01195
O18 -0.00576 -0.00221 0.00179
O19 0.02749 0.01044 0.01887
O20 -0.01345 0.05264 -0.03283
O21 -0.00689 0.00233 0.01411
O22 0.00093 0.00242 0.00623
O23 0.00146 -0.00062 -0.00022
O24 -0.00913 -0.00997 -0.00805
F1 -0.00125 0.00062 0.00453
F2 0.00132 0.00127 -0.00105
F3 -0.00013 0.00014 -0.00018
F4 0.00318 -0.00023 -0.00212
K1 0.00020 -0.00048 -0.00140
K2 0.00116 0.00063 0.00132
K3 -0.00040 0.00094 0.00033
K4 -0.00061 -0.00031 -0.00239
K5 -0.00042 -0.00224 -0.00101
K6 0.00066 0.00125 -0.00131
K7 0.00055 0.00011 -0.00199
K8 -0.00305 0.00229 -0.00311
K9 -0.00170 0.00040 0.00017
K10 0.00684 0.00271 0.02935
K11 -0.00160 -0.00194 0.00227
K12 -0.00220 0.00306 0.00475
Ca1 -0.00069 -0.00101 -0.01232
Ca2 -0.00245 -0.00327 -0.01239
Se1 -0.00392 0.01189 -0.00609
Se2 -0.00120 -0.00396 -0.00291
Se3 0.00509 0.05936 0.00165
Se4 -0.00036 -0.01348 -0.00545
Se5 0.00964 -0.00639 0.00712
Se6 0.00417 0.00607 0.00969
Se7 -0.00607 -0.06878 -0.00011
Se8 0.00565 0.00811 0.00165
Pb1 -0.00235 0.00026 -0.00349
Pb2 0.00182 -0.00502 0.00438

K11 moved by 0.01500 0.00000 0.00000
O1 0.00365 -0.00228 0.00028
O2 -0.00195 0.00283 -0.00306
O3 -0.00199 0.00138 0.00274
O4 0.00463 -0.00086 0.00344
O5 0.00909 -0.00214 -0.01915
O6 -0.00116 -0.00969 -0.00003
O7 0.00903 0.01082 0.00484
O8 -0.00549 0.00336 -0.00749
O9 -0.00148 0.00027 0.00440
O10 0.01169 -0.04304 0.02996
O11 0.00546 -0.00140 -0.00264
O12 -0.02834 -0.01040 -0.01953
O13 0.00350 0.01206 0.00048
O14 -0.00744 0.00283 -0.00596
O15 -0.00231 0.00058 0.00114
O16 0.00368 -0.00264 0.00178
O17 -0.00113 0.00087 -0.00272
O18 -0.00200 0.00305 -0.00011
O19 0.02827 0.01046 0.02182
O20 -0.01061 0.04569 -0.02979
O21 -0.00590 0.00244 0.01882
O22 0.00173 -0.00068 0.00382
O23 0.00299 -0.00057 -0.00273
O24 -0.01261 -0.01648 -0.00660
F1 -0.00106 0.00030 0.00292
F2 0.00185 0.00131 -0.00303
F3 -0.00148 -0.00070 0.00229
F4 0.00377 -0.00022 -0.00141
K1 0.00110 -0.00212 0.00175
K2 0.00114 0.00073 0.00232
K3 -0.00048 0.00100 0.00178
K4 -0.00063 -0.00047 -0.00102
K5 -0.00035 -0.00224 0.00045
K6 0.00111 0.00131 -0.00056
K7 0.00035 0.00044 -0.00077
K8 -0.00016 -0.00064 -0.00374
K9 0.00024 0.00037 0.00067
K10 0.00151 0.00142 -0.00055
K11 -0.03107 -0.00209 0.00002
K12 0.00021 -0.00085 -0.00167
Ca1 0.00047 0.00418 -0.00448
Ca2 -0.00144 -0.00008 0.00006
Se1 -0.00644 0.01158 0.00087
Se2 -0.00051 -0.00398 -0.00093
Se3 0.00517 0.05825 0.00458
Se4 -0.00017 -0.01408 -0.00181
Se5 0.00467 -0.01560 0.00455
Se6 0.02773 0.01594 0.00465
Se7 -0.00847 -0.05949 -0.00765
Se8 -0.00171 0.00324 0.00388
Pb1 -0.00226 -0.00003 0.00134
Pb2 0.00559 -0.00403 0.00181

K11 moved by -0.01500 0.00000 0.00000
O1 0.00361 -0.00227 0.00075
O2 -0.00186 0.00270 -0.00283
O3 -0.00003 0.00055 0.00147
O4 0.00504 -0.00092 0.00690
O5 0.00882 -0.00203 -0.01886
O6 -0.00550 -0.01292 -0.00099
O7 0.00901 0.01058 0.00496
O8 -0.00603 0.00408 -0.00779
O9 -0.00147 0.00035 0.00439
O10 0.01172 -0.04317 0.03011
O11 -0.00311 -0.00157 -0.00362
O12 -0.02823 -0.01035 -0.01943
O13 0.00418 0.01057 0.00004
O14 -0.00598 0.00105 -0.00624
O15 -0.00174 0.00078 0.00176
O16 -0.00119 -0.00182 0.00329
O17 0.00528 -0.00201 -0.00761
O18 -0.00267 0.00342 0.00032
O19 0.03028 0.01081 0.02163
O20 -0.01118 0.04787 -0.02988
O21 -0.00971 0.00142 0.01908
O22 0.00803 -0.00689 0.00989
O23 0.00246 -0.00005 -0.00175
O24 -0.00441 -0.00528 -0.00282
F1 -0.00038 0.00034 0.00204
F2 0.00181 0.00130 -0.00293
F3 -0.00087 -0.00184 0.00249
F4 -0.00241 -0.00004 -0.00165
K1 -0.00126 0.00182 -0.00177
K2 0.00117 0.00079 0.00238
K3 -0.00031 0.00112 0.00167
K4 -0.00055 -0.00060 -0.00079
K5 -0.00057 -0.00206 0.00027
K6 -0.00005 0.00150 0.00041
K7 0.00020 0.00039 -0.00072
K8 -0.00226 -0.00027 -0.00185
K9 -0.00156 -0.00407 -0.00052
K10 -0.00140 -0.00389 -0.00309
K11 0.03143 0.00403 0.00168
K12 0.00025 0.00567 0.00074
Ca1 0.00047 -0.00240 0.00422
Ca2 -0.00100 -0.00023 -0.00029
Se1 0.00090 0.01359 -0.00753
Se2 -0.00046 -0.00406 -0.00152
Se3 0.00528 0.05831 0.00441
Se4 -0.00022 -0.01404 -0.00173
Se5 0.00198 -0.01059 0.00712
Se6 -0.02606 0.01086 0.00258
Se7 -0.00948 -0.06575 -0.00436
Se8 0.00028 0.00190 0.00045
Pb1 -0.00249 -0.00054 0.00006
Pb2 0.00228 0.00379 -0.00454

K11 moved by 0.00389 0.01449 0.00001
O1 0.00359 -0.00229 0.00075
O2 -0.00183 0.00265 -0.00262
O3 0.00053 -0.00059 0.00117
O4 0.00463 -0.00043 0.00385
O5 0.00902 -0.00206 -0.01919
O6 -0.00196 -0.00761 0.00145
O7 0.00907 0.01053 0.00508
O8 -0.00544 0.00247 -0.00684
O9 -0.00156 0.00021 0.00463
O10 0.01171 -0.04318 0.02994
O11 0.00355 0.00114 -0.00313
O12 -0.02827 -0.01040 -0.01955
O13 0.00266 0.00672 0.00010
O14 -0.00552 0.00000 -0.00576
O15 -0.00241 0.00114 0.00255
O16 0.00074 0.00266 0.00272
O17 0.00264 0.00321 -0.00608
O18 -0.00319 0.00277 -0.00086
O19 0.02658 0.00876 0.02146
O20 -0.01055 0.04327 -0.02785
O21 -0.00720 0.00951 0.01902
O22 0.00338 0.00112 0.00582
O23 0.00311 0.00006 -0.00407
O24 -0.00849 -0.00786 -0.00491
F1 -0.00115 0.00043 0.00341
F2 0.00184 0.00114 -0.00281
F3 -0.00084 -0.00206 0.00158
F4 0.00138 0.00687 -0.00219
K1 -0.00216 0.00057 -0.00218
K2 0.00107 0.00057 0.00203
K3 -0.00043 0.00106 0.00151
K4 -0.00054 -0.00026 -0.00083
K5 -0.00040 -0.00221 0.00018
K6 0.00066 0.00092 -0.00004
K7 0.00045 0.00097 -0.00066
K8 -0.00119 -0.00129 -0.00259
K9 0.00161 0.00269 0.00128
K10 0.00343 0.00267 0.00034
K11 -0.01068 -0.04212 0.00355
K12 -0.00364 0.00804 0.00263
Ca1 0.00611 0.00439 -0.00823
Ca2 -0.00182 0.00100 -0.00027
Se1 -0.00528 0.00914 0.00134
Se2 -0.00019 -0.00410 -0.00185
Se3 0.00510 0.05820 0.00464
Se4 -0.00058 -0.01357 -0.00211
Se5 0.00053 -0.00649 0.00761
Se6 0.00547 0.00837 0.00517
Se7 -0.00336 -0.05709 -0.01339
Se8 0.00096 0.00048 0.00646
Pb1 -0.00214 -0.00003 0.00148
Pb2 0.00099 -0.00014 -0.00371

K11 moved by -0.00389 -0.01449 -0.00001
O1 0.00368 -0.00225 0.00028
O2 -0.00198 0.00288 -0.00328
O3 -0.00258 0.00253 0.00306
O4 0.00503 -0.00135 0.00648
O5 0.00888 -0.00212 -0.01882
O6 -0.00471 -0.01498 -0.00248
O7 0.00897 0.01089 0.00473
O8 -0.00608 0.00497 -0.00842
O9 -0.00140 0.00041 0.00417
O10 0.01170 -0.04303 0.03012
O11 -0.00114 -0.00408 -0.00303
O12 -0.02830 -0.01035 -0.01940
O13 0.00500 0.01591 0.00042
O14 -0.00792 0.00387 -0.00646
O15 -0.00164 0.00023 0.00035
O16 0.00174 -0.00706 0.00250
O17 0.00116 -0.00435 -0.00433
O18 -0.00150 0.00370 0.00108
O19 0.03203 0.01251 0.02199
O20 -0.01125 0.05030 -0.03183
O21 -0.00855 -0.00639 0.01925
O22 0.00602 -0.00869 0.00802
O23 0.00234 -0.00068 -0.00041
O24 -0.00806 -0.01404 -0.00455
F1 -0.00030 0.00023 0.00154
F2 0.00183 0.00148 -0.00315
F3 -0.00151 -0.00048 0.00319
F4 0.00004 -0.00613 -0.00117
K1 0.00196 -0.00090 0.00217
K2 0.00124 0.00095 0.00268
K3 -0.00035 0.00106 0.00194
K4 -0.00064 -0.00081 -0.00098
K5 -0.00051 -0.00209 0.00054
K6 0.00040 0.00190 -0.00009
K7 0.00009 -0.00014 -0.00083
K8 -0.00124 0.00038 -0.00303
K9 -0.00298 -0.00639 -0.00116
K10 -0.00325 -0.00516 -0.00395
K11 0.01142 0.04391 -0.00216
K12 0.00399 -0.00320 -0.00352
Ca1 -0.00505 -0.00266 0.00788
Ca2 -0.00062 -0.00131 0.00004
Se1 -0.00026 0.01605 -0.00799
Se2 -0.00078 -0.00393 -0.00060
Se3 0.00534 0.05836 0.00435
Se4 0.00018 -0.01454 -0.00145
Se5 0.00620 -0.01975 0.00405
Se6 -0.00389 0.01842 0.00205
Se7 -0.01467 -0.06826 0.00147
Se8 -0.00237 0.00465 -0.00213
Pb1 -0.00260 -0.00054 -0.00006
Pb2 0.00692 0.00002 0.00094

K11 moved by 0.00249 0.00283 0.01452
O1 0.00332 -0.00241 -0.00055
O2 -0.00252 0.00356 -0.00469
O3 -0.00076 0.00036 0.00289
O4 0.00226 -0.00100 -0.00122
O5 0.00970 -0.00252 -0.02131
O6 -0.00254 -0.01076 -0.00537
O7 0.00895 0.01084 0.00390
O8 -0.00637 0.00427 -0.00873
O9 -0.00067 0.00065 0.00230
O10 0.01127 -0.04208 0.02812
O11 0.00440 -0.00097 -0.00030
O12 -0.02864 -0.01073 -0.02092
O13 0.00421 0.01038 0.00159
O14 -0.00452 0.00118 -0.00130
O15 -0.00135 0.00068 -0.00012
O16 -0.00045 0.00268 0.00609
O17 -0.00097 0.00080 0.00143
O18 -0.00465 0.00102 -0.00259
O19 0.02995 0.01118 0.02311
O20 -0.01120 0.04735 -0.03004
O21 -0.00807 0.00082 0.02241
O22 0.00688 -0.00516 0.01278
O23 0.00396 -0.00107 -0.00771
O24 -0.00868 -0.01037 -0.00016
F1 -0.00050 0.00064 0.00180
F2 0.00195 0.00143 -0.00438
F3 -0.00106 -0.00149 0.00208
F4 0.00111 0.00029 0.00280
K1 0.00187 -0.00276 0.00068
K2 0.00111 0.00052 0.00355
K3 -0.00066 0.00076 0.00328
K4 -0.00069 -0.00037 -0.00002
K5 -0.00021 -0.00247 0.00170
K6 0.00052 0.00168 0.00073
K7 0.00002 0.00084 0.00033
K8 -0.00241 -0.00035 -0.00174
K9 0.00063 0.00021 -0.00147
K10 0.00217 0.00112 -0.00326
K11 -0.00605 -0.00468 -0.03491
K12 -0.00185 0.00585 -0.00239
Ca1 -0.00315 -0.00344 0.00005
Ca2 -0.00058 0.00055 0.00213
Se1 -0.00092 0.01590 0.01162
Se2 -0.00026 -0.00449 0.00124
Se3 0.00485 0.05771 0.00723
Se4 -0.00025 -0.01414 0.00062
Se5 0.00021 -0.00978 0.00222
Se6 0.00426 0.01408 -0.00706
Se7 -0.01091 -0.06618 -0.00579
Se8 0.00278 0.00272 0.01504
Pb1 -0.00175 0.00045 0.00656
Pb2 0.00629 -0.00331 -0.00223

K11 moved by -0.00249 -0.00283 -0.01452
O1 0.00394 -0.00214 0.00159
O2 -0.00129 0.00197 -0.00120
O3 -0.00125 0.00158 0.00130
O4 0.00744 -0.00078 0.01157
O5 0.00819 -0.00165 -0.01670
O6 -0.00415 -0.01186 0.00439
O7 0.00909 0.01056 0.00591
O8 -0.00516 0.00319 -0.00656
O9 -0.00229 -0.00002 0.00648
O10 0.01214 -0.04414 0.03195
O11 -0.00229 -0.00212 -0.00631
O12 -0.02792 -0.01002 -0.01804
O13 0.00348 0.01226 -0.00109
O14 -0.00891 0.00269 -0.01091
O15 -0.00271 0.00070 0.00304
O16 0.00291 -0.00677 -0.00029
O17 0.00490 -0.00194 -0.01176
O18 -0.00005 0.00541 0.00279
O19 0.02863 0.01010 0.02037
O20 -0.01059 0.04621 -0.02962
O21 -0.00757 0.00302 0.01549
O22 0.00249 -0.00243 0.00108
O23 0.00151 0.00043 0.00321
O24 -0.00785 -0.01154 -0.00930
F1 -0.00095 0.00001 0.00314
F2 0.00172 0.00118 -0.00158
F3 -0.00130 -0.00105 0.00272
F4 0.00024 -0.00053 -0.00587
K1 -0.00206 0.00248 -0.00066
K2 0.00119 0.00100 0.00115
K3 -0.00012 0.00136 0.00017
K4 -0.00049 -0.00070 -0.00178
K5 -0.00072 -0.00182 -0.00099
K6 0.00055 0.00113 -0.00086
K7 0.00052 0.00000 -0.00183
K8 -0.00004 -0.00055 -0.00387
K9 -0.00197 -0.00389 0.00165
K10 -0.00204 -0.00361 -0.00042
K11 0.00707 0.00664 0.03624
K12 0.00225 -0.00103 0.00141
Ca1 0.00417 0.00520 -0.00021
Ca2 -0.00185 -0.00084 -0.00238
Se1 -0.00471 0.00918 -0.01856
Se2 -0.00071 -0.00355 -0.00370
Se3 0.00560 0.05886 0.00176
Se4 -0.00015 -0.01397 -0.00414
Se5 0.00646 -0.01641 0.00950
Se6 -0.00271 0.01270 0.01426
Se7 -0.00709 -0.05909 -0.00628
Se8 -0.00416 0.00250 -0.01051
Pb1 -0.00299 -0.00103 -0.00516
Pb2 0.00162 0.00312 -0.00059

K12 moved by 0.01500 0.00000 0.00000
O1 0.00341 -0.00183 0.00098
O2 -0.00188 0.00275 -0.00284
O3 -0.00033 0.00093 0.00065
O4 0.00482 -0.00086 0.00500
O5 0.00883 -0.00212 -0.01901
O6 -0.00338 -0.01076 -0.00011
O7 0.00923 0.01080 0.00485
O8 -0.00575 0.00340 -0.00696
O9 -0.00144 0.00033 0.00440
O10 0.01184 -0.04345 0.03060
O11 0.00156 -0.00170 -0.00296
O12 -0.02802 -0.01039 -0.01953
O13 0.00102 0.01166 -0.00149
O14 -0.00236 -0.00441 -0.00227
O15 -0.00160 0.00060 0.00203
O16 0.00737 -0.00926 0.00867
O17 0.00019 -0.00032 -0.00487
O18 -0.00496 0.00236 -0.00094
O19 0.03290 0.01508 0.02289
O20 -0.01292 0.04489 -0.03118
O21 -0.00966 0.00150 0.01914
O22 0.00201 -0.00294 0.00546
O23 0.00304 0.00005 -0.00435
O24 0.00023 -0.00196 -0.00104
F1 -0.00103 0.00037 0.00251
F2 0.00158 0.00133 -0.00296
F3 0.00869 -0.00192 -0.00769
F4 0.01222 -0.00328 -0.01459
K1 -0.00186 0.00012 0.00113
K2 0.00108 0.00074 0.00255
K3 -0.00033 0.00105 0.00167
K4 -0.00048 -0.00051 -0.00067
K5 -0.00052 -0.00213 0.00045
K6 0.00044 0.00137 0.00021
K7 -0.00148 0.00057 0.00025
K8 -0.00147 0.00249 -0.00530
K9 -0.00086 0.00166 -0.00276
K10 0.01349 -0.00140 -0.00162
K11 0.00033 -0.00292 -0.00060
K12 -0.05989 0.01101 0.01226
Ca1 0.00409 0.00021 -0.00238
Ca2 0.00197 -0.00042 -0.00196
Se1 -0.00263 0.01206 -0.00350
Se2 -0.00033 -0.00439 -0.00176
Se3 0.00489 0.05857 0.00429
Se4 -0.00080 -0.01390 -0.00203
Se5 0.00590 -0.01558 0.01025
Se6 0.00572 0.01826 0.00602
Se7 -0.00728 -0.05867 -0.00555
Se8 0.00344 -0.00086 0.00764
Pb1 -0.00217 -0.00019 0.00135
Pb2 0.00311 -0.00799 -0.00430

K12 moved by -0.01500 0.00000 0.00000
O1 0.00385 -0.00272 0.00005
O2 -0.00193 0.00278 -0.00305
O3 -0.00172 0.00101 0.00356
O4 0.00485 -0.00092 0.00535
O5 0.00907 -0.00205 -0.01900
O6 -0.00329 -0.01184 -0.00089
O7 0.00881 0.01061 0.00495
O8 -0.00577 0.00405 -0.00832
O9 -0.00152 0.00030 0.00439
O10 0.01156 -0.04276 0.02947
O11 0.00089 -0.00121 -0.00309
O12 -0.02855 -0.01036 -0.01943
O13 0.00665 0.01092 0.00204
O14 -0.01116 0.00855 -0.01011
O15 -0.00246 0.00077 0.00088
O16 -0.00478 0.00447 -0.00334
O17 0.00358 -0.00077 -0.00554
O18 0.00028 0.00413 0.00114
O19 0.02568 0.00632 0.02061
O20 -0.00886 0.04862 -0.02851
O21 -0.00595 0.00233 0.01872
O22 0.00730 -0.00463 0.00843
O23 0.00242 -0.00067 -0.00013
O24 -0.01697 -0.02042 -0.00862
F1 -0.00042 0.00028 0.00244
F2 0.00209 0.00129 -0.00300
F3 -0.01148 -0.00051 0.01314
F4 -0.01046 0.00286 0.01078
K1 0.00169 -0.00042 -0.00112
K2 0.00123 0.00078 0.00216
K3 -0.00045 0.00108 0.00178
K4 -0.00070 -0.00056 -0.00114
K5 -0.00040 -0.00217 0.00027
K6 0.00062 0.00145 -0.00034
K7 0.00200 0.00026 -0.00177
K8 -0.00093 -0.00341 -0.00030
K9 -0.00051 -0.00532 0.00291
K10 -0.01336 -0.00113 -0.00203
K11 0.00037 0.00496 0.00209
K12 0.06049 -0.00559 -0.01307
Ca1 -0.00309 0.00152 0.00212
Ca2 -0.00440 0.00012 0.00175
Se1 -0.00291 0.01309 -0.00322
Se2 -0.00064 -0.00364 -0.00069
Se3 0.00556 0.05800 0.00470
Se4 0.00040 -0.01421 -0.00151
Se5 0.00083 -0.01052 0.00145
Se6 -0.00411 0.00839 0.00115
Se7 -0.01082 -0.06652 -0.00643
Se8 -0.00485 0.00593 -0.00324
Pb1 -0.00258 -0.00039 0.00006
Pb2 0.00487 0.00783 0.00152

K12 moved by 0.00389 0.01449 0.00001
O1 0.00359 -0.00240 0.00004
O2 -0.00198 0.00280 -0.00331
O3 -0.00116 0.00093 0.00417
O4 0.00481 -0.00096 0.00515
O5 0.00896 -0.00213 -0.01879
O6 -0.00341 -0.01141 -0.00087
O7 0.00907 0.01093 0.00498
O8 -0.00569 0.00396 -0.00701
O9 -0.00164 0.00006 0.00481
O10 0.01174 -0.04274 0.03029
O11 0.00143 -0.00279 -0.00373
O12 -0.02829 -0.01030 -0.01933
O13 0.00464 0.01431 0.00091
O14 -0.01073 0.01005 -0.01074
O15 -0.00184 -0.00065 -0.00010
O16 -0.00355 0.00519 -0.00321
O17 -0.00162 -0.00514 -0.00142
O18 -0.00087 0.00433 0.00174
O19 0.03478 0.02412 0.02387
O20 -0.01330 0.04722 -0.03223
O21 -0.00970 0.00020 0.01975
O22 0.00199 -0.00391 0.00461
O23 0.00257 -0.00094 0.00046
O24 0.00212 0.00251 0.00075
F1 -0.00081 0.00060 0.00224
F2 0.00175 0.00161 -0.00324
F3 0.00002 0.00058 0.00137
F4 0.00053 0.00229 -0.00120
K1 -0.00013 -0.00171 0.00200
K2 0.00123 0.00119 0.00259
K3 -0.00039 0.00089 0.00183
K4 -0.00065 -0.00057 -0.00115
K5 -0.00045 -0.00231 0.00052
K6 0.00056 0.00190 0.00008
K7 -0.00008 -0.00123 0.00082
K8 0.00124 0.00304 -0.00716
K9 0.00188 0.00181 -0.00502
K10 0.00331 -0.00481 -0.00171
K11 -0.00276 0.00646 0.00309
K12 -0.00703 -0.07584 0.00254
Ca1 0.00061 -0.00115 0.00035
Ca2 -0.00043 -0.00223 0.00033
Se1 -0.00283 0.01307 -0.00294
Se2 -0.00078 -0.00367 -0.00056
Se3 0.00533 0.05831 0.00405
Se4 -0.00021 -0.01400 -0.00260
Se5 0.00006 -0.01304 0.00080
Se6 0.01040 0.02386 0.00554
Se7 -0.00217 -0.05719 -0.00272
Se8 -0.00455 0.00666 -0.00391
Pb1 -0.00260 -0.00020 -0.00015
Pb2 -0.00294 0.01239 0.00345

K12 moved by -0.00389 -0.01449 -0.00001
O1 0.00367 -0.00213 0.00099
O2 -0.00183 0.00273 -0.00259
O3 -0.00086 0.00101 0.00005
O4 0.00486 -0.00083 0.00521
O5 0.00894 -0.00204 -0.01921
O6 -0.00327 -0.01120 -0.00013
O7 0.00897 0.01048 0.00483
O8 -0.00584 0.00349 -0.00827
O9 -0.00132 0.00056 0.00398
O10 0.01166 -0.04348 0.02979
O11 0.00101 -0.00012 -0.00230
O12 -0.02827 -0.01045 -0.01962
O13 0.00305 0.00835 -0.00040
O14 -0.00302 -0.00583 -0.00174
O15 -0.00220 0.00202 0.00298
O16 0.00634 -0.00993 0.00860
O17 0.00542 0.00403 -0.00900
O18 -0.00381 0.00213 -0.00153
O19 0.02431 -0.00158 0.01994
O20 -0.00852 0.04636 -0.02748
O21 -0.00594 0.00365 0.01811
O22 0.00735 -0.00369 0.00928
O23 0.00287 0.00033 -0.00494
O24 -0.01965 -0.02571 -0.01082
F1 -0.00064 0.00005 0.00271
F2 0.00191 0.00101 -0.00271
F3 -0.00229 -0.00310 0.00332
F4 0.00073 -0.00248 -0.00176
K1 -0.00004 0.00142 -0.00199
K2 0.00108 0.00033 0.00212
K3 -0.00039 0.00123 0.00162
K4 -0.00053 -0.00051 -0.00066
K5 -0.00047 -0.00199 0.00020
K6 0.00050 0.00092 -0.00022
K7 0.00061 0.00205 -0.00234
K8 -0.00369 -0.00395 0.00161
K9 -0.00318 -0.00548 0.00509
K10 -0.00320 0.00232 -0.00195
K11 0.00355 -0.00443 -0.00164
K12 0.00812 0.08052 -0.00327
Ca1 0.00037 0.00291 -0.00056
Ca2 -0.00198 0.00191 -0.00058
Se1 -0.00269 0.01209 -0.00379
Se2 -0.00020 -0.00437 -0.00188
Se3 0.00512 0.05826 0.00494
Se4 -0.00019 -0.01412 -0.00093
Se5 0.00659 -0.01314 0.01087
Se6 -0.00895 0.00271 0.00157
Se7 -0.01578 -0.06793 -0.00918
Se8 0.00320 -0.00155 0.00830
Pb1 -0.00215 -0.00038 0.00155
Pb2 0.01069 -0.01248 -0.00614

K12 moved by 0.00249 0.00283 0.01452
O1 0.00339 -0.00317 -0.00034
O2 -0.00235 0.00305 -0.00461
O3 -0.00151 0.00219 0.00117
O4 0.00380 -0.00105 0.00195
O5 0.00954 -0.00213 -0.02103
O6 -0.00342 -0.01262 -0.00203
O7 0.00905 0.01075 0.00343
O8 -0.00666 0.00507 -0.01025
O9 -0.00034 0.00097 0.00171
O10 0.01155 -0.04141 0.02760
O11 0.00195 -0.00215 -0.00461
O12 -0.02877 -0.01046 -0.02083
O13 0.00284 0.01394 -0.00041
O14 -0.00285 -0.00249 0.00157
O15 -0.00115 0.00020 0.00069
O16 0.00710 -0.00951 0.01159
O17 -0.00196 -0.00334 0.00104
O18 -0.00309 0.00375 -0.00090
O19 0.03252 0.01683 0.02543
O20 -0.01253 0.04311 -0.02934
O21 -0.00960 0.00179 0.02286
O22 0.00441 -0.00512 0.00737
O23 0.00252 0.00038 -0.00479
O24 -0.00155 -0.00228 0.00170
F1 -0.00079 0.00012 0.00078
F2 0.00172 0.00143 -0.00460
F3 -0.00972 -0.00085 0.01533
F4 -0.01007 0.00342 0.01446
K1 0.00137 0.00130 0.00652
K2 0.00125 0.00087 0.00335
K3 -0.00047 0.00117 0.00309
K4 -0.00051 -0.00074 0.00044
K5 -0.00038 -0.00204 0.00194
K6 0.00056 0.00152 0.00101
K7 0.00133 0.00146 0.00578
K8 -0.00326 -0.00383 -0.00267
K9 -0.00274 -0.00574 0.00033
K10 0.00173 -0.00201 -0.00690
K11 -0.00141 0.00502 -0.00130
K12 0.00403 -0.01189 -0.06310
Ca1 -0.00150 0.00165 0.00377
Ca2 -0.00255 0.00037 0.00323
Se1 -0.00214 0.01331 -0.00028
Se2 -0.00031 -0.00387 0.00069
Se3 0.00526 0.05710 0.00740
Se4 -0.00022 -0.01488 0.00185
Se5 0.00433 -0.01735 0.00598
Se6 0.00683 0.01934 0.00074
Se7 -0.00568 -0.05759 -0.00906
Se8 0.00215 -0.00126 0.00571
Pb1 -0.00211 -0.00074 0.00458
Pb2 0.00038 0.00838 -0.00803

K12 moved by -0.00249 -0.00283 -0.01452
O1 0.00388 -0.00138 0.00138
O2 -0.00146 0.00247 -0.00128
O3 -0.00049 -0.00028 0.00302
O4 0.00587 -0.00073 0.00840
O5 0.00836 -0.00204 -0.01698
O6 -0.00326 -0.00997 0.00103
O7 0.00899 0.01065 0.00638
O8 -0.00487 0.00237 -0.00503
O9 -0.00262 -0.00035 0.00708
O10 0.01186 -0.04480 0.03246
O11 0.00050 -0.00075 -0.00145
O12 -0.02780 -0.01029 -0.01813
O13 0.00486 0.00865 0.00091
O14 -0.01067 0.00651 -0.01379
O15 -0.00291 0.00116 0.00223
O16 -0.00443 0.00470 -0.00639
O17 0.00574 0.00222 -0.01146
O18 -0.00160 0.00273 0.00113
O19 0.02616 0.00469 0.01803
O20 -0.00929 0.05040 -0.03032
O21 -0.00602 0.00208 0.01504
O22 0.00490 -0.00245 0.00649
O23 0.00292 -0.00097 0.00032
O24 -0.01531 -0.02010 -0.01123
F1 -0.00065 0.00053 0.00417
F2 0.00193 0.00119 -0.00136
F3 0.00677 -0.00161 -0.01002
F4 0.01219 -0.00382 -0.01821
K1 -0.00158 -0.00163 -0.00663
K2 0.00106 0.00066 0.00135
K3 -0.00031 0.00095 0.00036
K4 -0.00068 -0.00033 -0.00225
K5 -0.00054 -0.00226 -0.00122
K6 0.00050 0.00130 -0.00114
K7 -0.00078 -0.00061 -0.00717
K8 0.00082 0.00291 -0.00297
K9 0.00141 0.00208 -0.00014
K10 -0.00161 -0.00049 0.00324
K11 0.00216 -0.00298 0.00282
K12 -0.00368 0.01734 0.06230
Ca1 0.00251 0.00009 -0.00401
Ca2 0.00011 -0.00067 -0.00347
Se1 -0.00339 0.01183 -0.00644
Se2 -0.00066 -0.00416 -0.00315
Se3 0.00519 0.05946 0.00160
Se4 -0.00017 -0.01323 -0.00539
Se5 0.00234 -0.00877 0.00579
Se6 -0.00526 0.00734 0.00650
Se7 -0.01237 -0.06760 -0.00299
Se8 -0.00350 0.00633 -0.00137
Pb1 -0.00264 0.00016 -0.00318
Pb2 0.00750 -0.00856 0.00516

Ca1 moved by 0.01500 0.00000 0.00000
O1 0.00406 -0.00224 0.00001
O2 -0.00157 0.00211 -0.00194
O3 -0.00775 0.00005 0.00552
O4 -0.00009 -0.00107 0.00013
O5 0.00987 -0.00272 -0.01919
O6 0.01430 -0.00377 0.00823
O7 0.00424 0.00909 0.00238
O8 0.00156 -0.00273 -0.00481
O9 -0.00020 0.00142 -0.00051
O10 0.01167 -0.04269 0.02969
O11 -0.00554 -0.00235 0.00043
O12 -0.02915 -0.00951 -0.01938
O13 0.02201 0.01992 0.00951
O14 -0.01162 0.00182 -0.01114
O15 -0.00204 0.00032 0.00074
O16 0.00155 -0.00287 0.00352
O17 0.00318 0.00056 -0.01010
O18 -0.00192 0.00326 -0.00041
O19 0.02843 0.01151 0.02183
O20 -0.01093 0.04721 -0.03018
O21 -0.00688 0.00129 0.01874
O22 0.01219 -0.01071 0.01010
O23 0.00272 -0.00067 -0.00297
O24 -0.01299 -0.01249 -0.00728
F1 0.02822 -0.00467 -0.02211
F2 0.00149 0.00179 -0.00314
F3 -0.00152 -0.00079 0.00223
F4 0.02822 -0.00465 -0.02424
K1 0.02580 -0.00101 0.00119
K2 0.00149 0.00095 0.00293
K3 -0.00391 0.00108 0.00348
K4 -0.00058 0.00530 -0.00585
K5 0.00318 -0.00299 -0.00215
K6 0.00161 -0.00457 -0.00267
K7 0.00037 0.00019 -0.00071
K8 -0.00089 -0.00026 -0.00223
K9 0.00042 -0.00779 -0.00254
K10 -0.00344 -0.00122 -0.00004
K11 0.00039 0.00679 -0.00415
K12 0.00379 0.00158 -0.00297
Ca1 -0.14944 -0.00128 0.02114
Ca2 -0.00141 -0.00052 0.00067
Se1 0.01041 0.02584 -0.00056
Se2 -0.00162 -0.00342 -0.00103
Se3 0.00532 0.05779 0.00460
Se4 0.00924 -0.01933 0.00947
Se5 0.01658 0.00016 0.00882
Se6 0.01016 0.00799 0.01484
Se7 -0.00894 -0.06314 -0.00588
Se8 -0.00183 0.00316 0.00240
Pb1 -0.00226 -0.00097 0.00385
Pb2 0.00407 -0.00075 0.00173

Ca1 moved by -0.01500 0.00000 0.00000
O1 0.00320 -0.00230 0.00102
O2 -0.00223 0.00342 -0.00395
O3 0.00575 0.00183 -0.00134
O4 0.00973 -0.00072 0.01022
O5 0.00803 -0.00145 -0.01882
O6 -0.02170 -0.01990 -0.00991
O7 0.01375 0.01223 0.00744
O8 -0.01323 0.01060 -0.01074
O9 -0.00275 -0.00079 0.00926
O10 0.01174 -0.04352 0.03038
O11 0.00796 -0.00050 -0.00645
O12 -0.02742 -0.01124 -0.01958
O13 -0.01361 0.00379 -0.00833
O14 -0.00178 0.00206 -0.00107
O15 -0.00202 0.00105 0.00216
O16 0.00091 -0.00157 0.00154
O17 0.00061 -0.00168 -0.00030
O18 -0.00278 0.00320 0.00062
O19 0.03016 0.00976 0.02163
O20 -0.01086 0.04636 -0.02950
O21 -0.00874 0.00257 0.01914
O22 -0.00272 0.00269 0.00406
O23 0.00273 0.00006 -0.00152
O24 -0.00349 -0.00932 -0.00220
F1 -0.02837 0.00491 0.02519
F2 0.00217 0.00083 -0.00282
F3 -0.00082 -0.00175 0.00255
F4 -0.02816 0.00482 0.02305
K1 -0.02599 0.00071 -0.00119
K2 0.00082 0.00057 0.00177
K3 0.00314 0.00105 0.00000
K4 -0.00065 -0.00635 0.00401
K5 -0.00409 -0.00132 0.00283
K6 -0.00058 0.00737 0.00253
K7 0.00017 0.00065 -0.00078
K8 -0.00155 -0.00064 -0.00339
K9 -0.00172 0.00414 0.00270
K10 0.00355 -0.00129 -0.00365
K11 0.00039 -0.00476 0.00566
K12 -0.00339 0.00325 0.00207
Ca1 0.15043 0.00303 -0.02136
Ca2 -0.00102 0.00022 -0.00091
Se1 -0.01592 -0.00080 -0.00627
Se2 0.00065 -0.00462 -0.00142
Se3 0.00513 0.05878 0.00439
Se4 -0.00955 -0.00868 -0.01298
Se5 -0.00992 -0.02622 0.00300
Se6 -0.00867 0.01865 -0.00765
Se7 -0.00909 -0.06212 -0.00610
Se8 0.00046 0.00197 0.00199
Pb1 -0.00249 0.00038 -0.00244
Pb2 0.00384 0.00058 -0.00452

Ca1 moved by 0.00389 0.01449 0.00001
O1 0.00379 -0.00186 0.00087
O2 -0.00148 0.00297 -0.00160
O3 -0.00688 -0.00406 0.00559
O4 -0.00159 -0.00399 -0.00399
O5 0.00944 -0.00410 -0.02040
O6 0.01255 0.00258 0.01107
O7 0.01338 0.01581 0.00881
O8 -0.00696 0.01849 -0.01387
O9 -0.00435 -0.00307 0.01329
O10 0.01164 -0.04293 0.02990
O11 -0.00456 -0.00649 0.00046
O12 -0.02802 -0.01127 -0.01974
O13 0.02145 0.02717 0.01311
O14 -0.01315 -0.00100 -0.01533
O15 -0.00243 0.00048 0.00200
O16 0.00167 -0.00205 0.00391
O17 -0.00100 -0.00396 0.00367
O18 -0.00220 0.00363 0.00047
O19 0.02958 0.00973 0.02147
O20 -0.01095 0.04698 -0.02998
O21 -0.00731 -0.00006 0.01752
O22 0.00418 0.00993 0.00158
O23 0.00233 -0.00052 -0.00168
O24 -0.00394 -0.00583 -0.00083
F1 0.00166 0.00907 0.00165
F2 0.00167 0.00127 -0.00303
F3 -0.00134 -0.00130 0.00235
F4 0.00334 0.00858 -0.00267
K1 0.00602 -0.00776 0.00057
K2 0.00102 0.00074 0.00143
K3 -0.00073 -0.00226 0.00466
K4 0.00265 0.00363 -0.00762
K5 -0.00015 -0.00423 0.00100
K6 -0.00333 0.00880 0.00388
K7 0.00021 0.00010 -0.00086
K8 -0.00135 -0.00047 -0.00373
K9 -0.00460 0.00558 0.00411
K10 -0.00028 -0.00462 0.00105
K11 0.00353 0.00520 -0.00586
K12 0.00051 0.00033 0.00012
Ca1 -0.04042 -0.13389 -0.00557
Ca2 -0.00106 -0.00080 -0.00021
Se1 0.01617 0.03681 0.00314
Se2 -0.00063 -0.00380 -0.00282
Se3 0.00463 0.05840 0.00434
Se4 -0.00961 -0.00731 -0.01884
Se5 0.02261 0.01120 0.01262
Se6 -0.00850 0.01998 -0.01340
Se7 -0.00964 -0.06255 -0.00615
Se8 -0.00084 0.00281 0.00057
Pb1 -0.00152 0.00483 0.00255
Pb2 0.00481 0.00504 0.00049

Ca1 moved by -0.00389 -0.01449 -0.00001
O1 0.00348 -0.00268 0.00016
O2 -0.00234 0.00257 -0.00430
O3 0.00481 0.00599 -0.00139
O4 0.01125 0.00215 0.01435
O5 0.00845 -0.00007 -0.01758
O6 -0.02097 -0.02699 -0.01343
O7 0.00469 0.00560 0.00102
O8 -0.00524 -0.01008 -0.00221
O9 0.00141 0.00369 -0.00449
O10 0.01177 -0.04329 0.03017
O11 0.00704 0.00358 -0.00649
O12 -0.02855 -0.00949 -0.01921
O13 -0.01202 -0.00270 -0.01125
O14 -0.00027 0.00492 0.00312
O15 -0.00163 0.00089 0.00090
O16 0.00080 -0.00240 0.00116
O17 0.00477 0.00285 -0.01411
O18 -0.00250 0.00283 -0.00025
O19 0.02901 0.01155 0.02199
O20 -0.01084 0.04659 -0.02971
O21 -0.00830 0.00392 0.02034
O22 0.00581 -0.01848 0.01310
O23 0.00313 -0.00009 -0.00281
O24 -0.01262 -0.01606 -0.00865
F1 -0.00338 -0.00838 0.00358
F2 0.00200 0.00134 -0.00293
F3 -0.00101 -0.00123 0.00244
F4 -0.00172 -0.00885 -0.00068
K1 -0.00620 0.00745 -0.00058
K2 0.00129 0.00078 0.00328
K3 -0.00002 0.00441 -0.00116
K4 -0.00380 -0.00472 0.00572
K5 -0.00079 -0.00006 -0.00026
K6 0.00445 -0.00599 -0.00406
K7 0.00033 0.00073 -0.00063
K8 -0.00108 -0.00044 -0.00188
K9 0.00321 -0.00924 -0.00390
K10 0.00038 0.00209 -0.00475
K11 -0.00283 -0.00314 0.00743
K12 -0.00008 0.00448 -0.00108
Ca1 0.04142 0.13560 0.00533
Ca2 -0.00138 0.00049 -0.00002
Se1 -0.02192 -0.01185 -0.01005
Se2 -0.00034 -0.00425 0.00037
Se3 0.00583 0.05817 0.00464
Se4 0.00910 -0.02066 0.01520
Se5 -0.01571 -0.03718 -0.00072
Se6 0.01020 0.00663 0.02071
Se7 -0.00840 -0.06272 -0.00583
Se8 -0.00054 0.00233 0.00381
Pb1 -0.00324 -0.00541 -0.00115
Pb2 0.00310 -0.00522 -0.00326

Ca1 moved by 0.00249 0.00283 0.01452
O1 0.00319 -0.00280 -0.00321
O2 -0.00334 0.00551 -0.00845
O3 -0.00976 -0.00109 0.01352
O4 0.00249 -0.00327 0.00147
O5 0.00992 -0.00329 -0.02210
O6 0.00947 -0.00260 0.01852
O7 0.00708 0.01196 0.00374
O8 -0.00242 -0.00292 0.00648
O9 -0.00025 0.00268 -0.00020
O10 0.01097 -0.04149 0.02601
O11 -0.00751 -0.00352 0.00845
O12 -0.02879 -0.01131 -0.02171
O13 0.01758 0.02132 0.01970
O14 -0.00905 -0.00043 -0.00980
O15 -0.00056 -0.00020 -0.00490
O16 -0.00023 0.00051 -0.00295
O17 0.00309 0.00184 -0.00974
O18 -0.00277 0.00272 -0.00362
O19 0.02878 0.00971 0.01950
O20 -0.01160 0.04836 -0.03385
O21 -0.00685 0.00072 0.01585
O22 0.00831 -0.01097 0.02135
O23 0.00418 -0.00120 -0.00863
O24 -0.01019 -0.00962 -0.00586
F1 -0.01922 0.00682 0.03484
F2 0.00199 0.00140 -0.00672
F3 -0.00102 -0.00118 -0.00136
F4 -0.01953 0.00668 0.03240
K1 0.00228 -0.00273 -0.01045
K2 0.00130 0.00050 0.00520
K3 0.00178 0.00230 0.01370
K4 -0.00420 -0.00602 -0.00057
K5 -0.00213 -0.00161 0.00421
K6 -0.00136 0.00794 -0.00360
K7 0.00010 0.00035 0.00218
K8 -0.00107 -0.00071 0.00004
K9 -0.00258 0.00474 -0.00348
K10 0.00233 -0.00001 0.01031
K11 -0.00322 -0.00445 0.00106
K12 -0.00151 0.00294 0.00342
Ca1 -0.00418 -0.03652 -0.15649
Ca2 -0.00068 -0.00023 0.00708
Se1 0.01215 0.02857 -0.00776
Se2 -0.00050 -0.00505 0.00649
Se3 0.00496 0.05765 0.00930
Se4 0.00547 -0.01992 0.00535
Se5 0.01841 0.00292 0.00162
Se6 0.00646 0.00739 0.01061
Se7 -0.00931 -0.06325 -0.00122
Se8 -0.00070 0.00154 0.00991
Pb1 -0.00203 -0.00047 0.00825
Pb2 0.00430 -0.00024 0.00613

Ca1 moved by -0.00249 -0.00283 -0.01452
O1 0.00407 -0.00175 0.00426
O2 -0.00047 0.00000 0.00256
O3 0.00772 0.00303 -0.00932
O4 0.00716 0.00148 0.00884
O5 0.00798 -0.00086 -0.01591
O6 -0.01725 -0.02127 -0.02015
O7 0.01095 0.00937 0.00603
O8 -0.00936 0.01088 -0.02199
O9 -0.00267 -0.00207 0.00892
O10 0.01243 -0.04471 0.03406
O11 0.00997 0.00061 -0.01449
O12 -0.02779 -0.00944 -0.01725
O13 -0.00880 0.00259 -0.01857
O14 -0.00436 0.00431 -0.00237
O15 -0.00349 0.00156 0.00781
O16 0.00269 -0.00494 0.00801
O17 0.00067 -0.00294 -0.00063
O18 -0.00192 0.00375 0.00382
O19 0.02982 0.01156 0.02397
O20 -0.01019 0.04519 -0.02583
O21 -0.00877 0.00312 0.02204
O22 0.00127 0.00286 -0.00723
O23 0.00127 0.00059 0.00413
O24 -0.00633 -0.01221 -0.00356
F1 0.01939 -0.00648 -0.03126
F2 0.00169 0.00122 0.00077
F3 -0.00134 -0.00136 0.00614
F4 0.01926 -0.00659 -0.03408
K1 -0.00247 0.00242 0.01044
K2 0.00101 0.00103 -0.00049
K3 -0.00259 -0.00020 -0.01044
K4 0.00303 0.00496 -0.00120
K5 0.00123 -0.00269 -0.00349
K6 0.00243 -0.00513 0.00351
K7 0.00043 0.00048 -0.00367
K8 -0.00136 -0.00020 -0.00566
K9 0.00123 -0.00840 0.00359
K10 -0.00217 -0.00248 -0.01377
K11 0.00395 0.00648 0.00038
K12 0.00190 0.00188 -0.00435
Ca1 0.00519 0.03827 0.15625
Ca2 -0.00175 -0.00007 -0.00731
Se1 -0.01778 -0.00356 0.00103
Se2 -0.00047 -0.00297 -0.00895
Se3 0.00550 0.05890 -0.00030
Se4 -0.00586 -0.00808 -0.00877
Se5 -0.01164 -0.02895 0.01009
Se6 -0.00487 0.01925 -0.00352
Se7 -0.00873 -0.06199 -0.01077
Se8 -0.00067 0.00357 -0.00552
Pb1 -0.00272 -0.00013 -0.00682
Pb2 0.00361 0.00008 -0.00893

Ca2 moved by 0.01500 0.00000 0.00000
O1 0.01272 0.00516 0.00367
O2 -0.00514 0.00283 -0.00463
O3 -0.00072 0.00091 0.00173
O4 0.00489 -0.00105 0.00632
O5 0.01334 -0.00056 -0.02588
O6 -0.00296 -0.01133 -0.00079
O7 0.00855 0.01147 0.00563
O8 -0.00565 0.00378 -0.00754
O9 -0.00205 -0.00189 0.00597
O10 0.03044 -0.04825 0.04161
O11 0.00152 -0.00152 -0.00340
O12 -0.03688 -0.01196 -0.02303
O13 0.00422 0.01130 -0.00005
O14 -0.00666 0.00177 -0.00497
O15 -0.00627 0.00056 0.00449
O16 -0.00207 -0.00207 0.00084
O17 0.00134 -0.00276 -0.00366
O18 0.00659 0.01018 0.00311
O19 0.02072 0.00918 0.01810
O20 0.00707 0.04274 -0.01921
O21 -0.00332 0.00351 0.01212
O22 0.00478 -0.00374 0.00704
O23 -0.00156 -0.00039 0.00086
O24 -0.00872 -0.01018 -0.00399
F1 -0.00104 0.00032 0.00237
F2 0.02584 -0.00513 -0.02128
F3 0.02435 -0.00794 -0.01783
F4 0.00036 -0.00012 -0.00163
K1 0.00000 -0.00014 -0.00003
K2 0.00243 -0.00608 -0.00047
K3 -0.00392 0.00188 0.00350
K4 -0.00081 -0.00110 -0.00011
K5 0.00267 -0.00220 -0.00154
K6 0.00091 0.00156 0.00084
K7 0.02584 0.00178 -0.00082
K8 0.00004 -0.00737 -0.00565
K9 -0.00029 -0.00169 0.00099
K10 -0.00349 -0.00043 -0.00006
K11 0.00015 0.00046 0.00155
K12 0.00339 0.00236 -0.00239
Ca1 0.00031 0.00109 0.00042
Ca2 -0.14852 0.01021 0.00725
Se1 -0.00421 0.01285 -0.00313
Se2 0.00933 0.00473 0.00057
Se3 0.01421 0.04775 0.02047
Se4 0.00045 -0.01512 -0.00257
Se5 0.00190 -0.01282 0.00609
Se6 0.00142 0.01230 0.00281
Se7 -0.00033 -0.07332 0.00983
Se8 0.00929 0.01128 0.00393
Pb1 -0.00033 0.00846 -0.00770
Pb2 0.00592 0.00868 -0.00977

Ca2 moved by -0.01500 0.00000 0.00000
O1 -0.00533 -0.00919 -0.00247
O2 0.00139 0.00263 -0.00125
O3 -0.00131 0.00103 0.00248
O4 0.00477 -0.00073 0.00404
O5 0.00456 -0.00360 -0.01215
O6 -0.00372 -0.01128 -0.00020
O7 0.00949 0.00993 0.00418
O8 -0.00588 0.00366 -0.00774
O9 -0.00090 0.00252 0.00283
O10 -0.00606 -0.03886 0.01953
O11 0.00093 -0.00140 -0.00265
O12 -0.01966 -0.00879 -0.01592
O13 0.00346 0.01134 0.00056
O14 -0.00678 0.00210 -0.00725
O15 0.00228 0.00076 -0.00163
O16 0.00448 -0.00231 0.00420
O17 0.00245 0.00164 -0.00678
O18 -0.01141 -0.00424 -0.00306
O19 0.03785 0.01210 0.02535
O20 -0.02984 0.05172 -0.04156
O21 -0.01230 0.00034 0.02579
O22 0.00454 -0.00386 0.00684
O23 0.00696 -0.00018 -0.00531
O24 -0.00781 -0.01172 -0.00547
F1 -0.00041 0.00033 0.00258
F2 -0.02336 0.00803 0.01700
F3 -0.02548 0.00513 0.02092
F4 0.00099 -0.00011 -0.00143
K1 -0.00019 -0.00016 0.00002
K2 -0.00008 0.00763 0.00518
K3 0.00312 0.00024 -0.00010
K4 -0.00037 0.00003 -0.00170
K5 -0.00359 -0.00209 0.00229
K6 0.00015 0.00126 -0.00097
K7 -0.02530 -0.00095 -0.00067
K8 -0.00251 0.00644 0.00003
K9 -0.00104 -0.00199 -0.00084
K10 0.00363 -0.00207 -0.00355
K11 0.00059 0.00159 -0.00006
K12 -0.00298 0.00246 0.00142
Ca1 0.00070 0.00065 -0.00066
Ca2 0.14608 -0.01050 -0.00744
Se1 -0.00132 0.01231 -0.00359
Se2 -0.01046 -0.01269 -0.00301
Se3 -0.00368 0.06870 -0.01136
Se4 -0.00084 -0.01299 -0.00097
Se5 0.00478 -0.01336 0.00561
Se6 0.00016 0.01444 0.00440
Se7 -0.01777 -0.05183 -0.02193
Se8 -0.01051 -0.00623 0.00043
Pb1 -0.00437 -0.00907 0.00911
Pb2 0.00194 -0.00883 0.00698

Ca2 moved by 0.00389 0.01449 0.00001
O1 0.01199 0.01984 0.00851
O2 -0.00909 0.00303 -0.00990
O3 -0.00130 0.00084 0.00305
O4 0.00553 -0.00006 0.00860
O5 0.00825 -0.00327 -0.01587
O6 -0.00282 -0.01034 -0.00040
O7 0.00820 0.00991 0.00416
O8 -0.00580 0.00353 -0.00744
O9 -0.00213 -0.00454 0.00520
O10 0.00657 -0.03577 0.02536
O11 0.00093 -0.00158 -0.00208
O12 -0.02731 -0.01056 -0.01736
O13 0.00436 0.01226 0.00036
O14 -0.00602 0.00278 -0.00267
O15 -0.00924 -0.00376 0.00719
O16 -0.00588 -0.00199 -0.00432
O17 0.00123 -0.00540 -0.00438
O18 0.00462 0.02235 0.00708
O19 0.03008 0.01040 0.02377
O20 -0.01584 0.05392 -0.03435
O21 -0.00846 0.00076 0.02192
O22 0.00463 -0.00398 0.00715
O23 -0.00434 -0.00474 0.00349
O24 -0.00909 -0.01174 -0.00547
F1 -0.00080 0.00071 0.00204
F2 0.00553 0.00832 -0.00484
F3 0.00243 0.00572 0.00066
F4 0.00060 0.00027 -0.00195
K1 0.00004 -0.00050 0.00007
K2 -0.00313 0.00714 0.00581
K3 -0.00088 -0.00168 0.00585
K4 -0.00057 0.00047 -0.00024
K5 0.00011 -0.00415 0.00083
K6 0.00054 0.00135 -0.00071
K7 0.00635 -0.00625 -0.00062
K8 -0.00547 0.00593 0.00061
K9 -0.00066 -0.00188 -0.00056
K10 -0.00042 -0.00395 0.00229
K11 0.00038 0.00201 0.00141
K12 0.00076 0.00041 0.00001
Ca1 0.00009 0.00038 0.00012
Ca2 -0.02943 -0.12631 -0.00459
Se1 -0.00381 0.01240 -0.00536
Se2 0.02398 0.01808 0.00526
Se3 0.00137 0.06764 -0.00359
Se4 0.00112 -0.01336 -0.00269
Se5 0.00228 -0.01322 0.00384
Se6 0.00213 0.01407 0.00267
Se7 -0.01278 -0.05334 -0.01387
Se8 0.02338 0.02421 0.00836
Pb1 0.00072 0.00673 -0.01011
Pb2 0.00704 0.00688 -0.01225

Ca2 moved by -0.00389 -0.01449 -0.00001
O1 -0.00319 -0.02121 -0.00630
O2 0.00518 0.00249 0.00394
O3 -0.00072 0.00110 0.00116
O4 0.00413 -0.00174 0.00172
O5 0.00961 -0.00093 -0.02208
O6 -0.00386 -0.01226 -0.00059
O7 0.00985 0.01151 0.00564
O8 -0.00573 0.00392 -0.00785
O9 -0.00080 0.00517 0.00354
O10 0.01701 -0.05051 0.03483
O11 0.00151 -0.00133 -0.00397
O12 -0.02916 -0.01021 -0.02155
O13 0.00332 0.01038 0.00015
O14 -0.00741 0.00111 -0.00950
O15 0.00509 0.00510 -0.00426
O16 0.00844 -0.00243 0.00945
O17 0.00253 0.00428 -0.00600
O18 -0.01087 -0.01908 -0.00805
O19 0.02841 0.01089 0.01965
O20 -0.00611 0.03971 -0.02544
O21 -0.00712 0.00312 0.01591
O22 0.00469 -0.00362 0.00675
O23 0.00990 0.00416 -0.00801
O24 -0.00745 -0.01018 -0.00399
F1 -0.00065 -0.00006 0.00291
F2 -0.00167 -0.00571 -0.00133
F3 -0.00498 -0.00825 0.00434
F4 0.00075 -0.00050 -0.00112
K1 -0.00022 0.00019 -0.00007
K2 0.00536 -0.00561 -0.00106
K3 0.00007 0.00375 -0.00244
K4 -0.00061 -0.00154 -0.00156
K5 -0.00101 -0.00017 -0.00014
K6 0.00052 0.00146 0.00057
K7 -0.00581 0.00708 -0.00087
K8 0.00312 -0.00683 -0.00626
K9 -0.00067 -0.00179 0.00072
K10 0.00057 0.00150 -0.00590
K11 0.00035 0.00003 0.00007
K12 -0.00037 0.00443 -0.00092
Ca1 0.00091 0.00136 -0.00036
Ca2 0.02698 0.12602 0.00435
Se1 -0.00170 0.01275 -0.00135
Se2 -0.02458 -0.02555 -0.00750
Se3 0.00906 0.04904 0.01249
Se4 -0.00154 -0.01476 -0.00082
Se5 0.00438 -0.01296 0.00786
Se6 -0.00052 0.01269 0.00451
Se7 -0.00522 -0.07203 0.00197
Se8 -0.02512 -0.01965 -0.00419
Pb1 -0.00551 -0.00724 0.01164
Pb2 0.00089 -0.00712 0.00935

Ca2 moved by 0.00249 0.00283 0.01452
O1 0.00786 0.00864 0.01316
O2 -0.00312 -0.00024 -0.00152
O3 0.00128 0.00066 -0.00266
O4 0.00285 0.00026 0.00037
O5 0.01112 -0.00042 -0.02405
O6 -0.00341 -0.01129 -0.00389
O7 0.00913 0.00910 0.00209
O8 -0.00777 0.00526 -0.01230
O9 0.00031 0.00122 0.00011
O10 0.02572 -0.04808 0.04977
O11 0.00353 -0.00176 -0.00780
O12 -0.03223 -0.01036 -0.02191
O13 0.00375 0.01129 -0.00313
O14 -0.00870 0.00313 -0.01093
O15 -0.00914 0.00067 0.01441
O16 0.00003 -0.00515 0.00393
O17 0.00367 0.00035 -0.00950
O18 0.00152 0.01337 0.01264
O19 0.02530 0.01071 0.01918
O20 0.00236 0.04274 -0.01054
O21 -0.00556 0.00362 0.01387
O22 0.00264 -0.00226 0.00228
O23 -0.00438 -0.00030 0.01084
O24 -0.00815 -0.01256 -0.00755
F1 -0.00058 0.00004 -0.00133
F2 -0.01508 0.00879 0.02691
F3 -0.01670 0.00591 0.03094
F4 0.00083 -0.00040 -0.00533
K1 -0.00035 0.00004 0.00297
K2 -0.00156 0.00634 -0.00104
K3 0.00183 0.00405 0.01401
K4 -0.00045 -0.00061 0.00158
K5 -0.00180 -0.00161 0.00373
K6 0.00054 0.00124 0.00319
K7 0.00328 -0.00048 -0.01089
K8 -0.00393 0.00511 -0.00620
K9 -0.00066 -0.00200 0.00335
K10 0.00218 0.00168 0.01033
K11 0.00051 0.00095 0.00323
K12 -0.00111 0.00295 0.00288
Ca1 0.00116 0.00049 0.00712
Ca2 -0.01655 -0.02980 -0.14865
Se1 -0.00306 0.01218 0.00381
Se2 0.01326 0.00747 -0.00725
Se3 0.01218 0.04978 0.01453
Se4 0.00007 -0.01376 0.00466
Se5 0.00306 -0.01349 0.01303
Se6 0.00106 0.01364 0.01004
Se7 -0.00222 -0.07130 0.00405
Se8 0.01306 0.01396 -0.00391
Pb1 -0.00699 -0.01009 -0.00027
Pb2 -0.00059 -0.00974 -0.00232

Ca2 moved by -0.00249 -0.00283 -0.01452
O1 -0.00023 -0.01235 -0.01199
O2 -0.00069 0.00571 -0.00433
O3 -0.00332 0.00127 0.00687
O4 0.00683 -0.00203 0.01001
O5 0.00675 -0.00372 -0.01392
O6 -0.00326 -0.01129 0.00288
O7 0.00891 0.01229 0.00772
O8 -0.00375 0.00218 -0.00298
O9 -0.00327 -0.00062 0.00870
O10 -0.00139 -0.03892 0.01097
O11 -0.00108 -0.00115 0.00175
O12 -0.02430 -0.01040 -0.01700
O13 0.00392 0.01133 0.00365
O14 -0.00474 0.00073 -0.00130
O15 0.00509 0.00069 -0.01155
O16 0.00242 0.00076 0.00109
O17 0.00013 -0.00144 -0.00095
O18 -0.00659 -0.00775 -0.01255
O19 0.03326 0.01057 0.02424
O20 -0.02510 0.05161 -0.04984
O21 -0.01004 0.00020 0.02398
O22 0.00667 -0.00532 0.01160
O23 0.00983 -0.00031 -0.01530
O24 -0.00839 -0.00932 -0.00191
F1 -0.00088 0.00061 0.00627
F2 0.01728 -0.00597 -0.03156
F3 0.01581 -0.00864 -0.02744
F4 0.00053 0.00017 0.00227
K1 0.00017 -0.00035 -0.00298
K2 0.00385 -0.00481 0.00570
K3 -0.00258 -0.00188 -0.01036
K4 -0.00073 -0.00046 -0.00340
K5 0.00088 -0.00270 -0.00301
K6 0.00052 0.00158 -0.00333
K7 -0.00274 0.00132 0.00940
K8 0.00152 -0.00602 0.00064
K9 -0.00068 -0.00166 -0.00319
K10 -0.00209 -0.00424 -0.01419
K11 0.00022 0.00109 -0.00174
K12 0.00153 0.00187 -0.00382
Ca1 -0.00016 0.00125 -0.00736
Ca2 0.01414 0.02949 0.14842
Se1 -0.00249 0.01296 -0.01053
Se2 -0.01424 -0.01538 0.00477
Se3 -0.00163 0.06672 -0.00558
Se4 -0.00046 -0.01433 -0.00821
Se5 0.00363 -0.01268 -0.00133
Se6 0.00053 0.01309 -0.00281
Se7 -0.01590 -0.05389 -0.01600
Se8 -0.01442 -0.00897 0.00832
Pb1 0.00223 0.00949 0.00160
Pb2 0.00850 0.00957 -0.00039

Se1 moved by 0.01500 0.00000 0.00000
O1 0.00353 -0.00339 0.00077
O2 -0.00168 0.00192 -0.00153
O3 -0.00428 0.00173 0.00114
O4 0.18384 -0.05357 0.13598
O5 0.00697 -0.00022 -0.01118
O6 0.08753 0.09449 -0.00161
O7 0.00930 0.00557 0.00593
O8 -0.00099 -0.00312 -0.00489
O9 -0.00260 -0.00470 0.00761
O10 0.01196 -0.04439 0.03199
O11 0.23377 -0.04535 -0.17223
O12 -0.03317 -0.01128 -0.02071
O13 0.00223 0.00970 -0.00125
O14 -0.00945 0.00241 -0.00916
O15 -0.00174 0.00009 0.00100
O16 0.00086 -0.00144 0.00129
O17 0.00224 0.00006 -0.00686
O18 -0.00198 0.00347 -0.00203
O19 0.02863 0.01042 0.02170
O20 -0.01092 0.04678 -0.03001
O21 -0.00706 0.00139 0.01952
O22 -0.00322 -0.00014 0.00025
O23 0.00029 -0.00142 -0.00638
O24 -0.01134 -0.01122 -0.00524
F1 -0.00669 0.00029 0.00394
F2 0.00261 0.00279 -0.00360
F3 -0.00105 -0.00115 0.00202
F4 0.00212 -0.00278 -0.00583
K1 -0.00171 -0.00601 -0.00083
K2 0.00147 0.00090 0.00210
K3 -0.00063 0.00393 -0.00522
K4 0.00069 -0.00384 -0.00373
K5 0.00198 -0.00620 0.00170
K6 0.02388 -0.00079 0.00008
K7 0.00081 0.00018 -0.00061
K8 -0.00112 -0.00054 -0.00264
K9 0.00024 0.00320 -0.00218
K10 -0.00007 -0.00122 -0.00063
K11 -0.00330 -0.00059 0.00362
K12 0.00035 0.00230 0.00018
Ca1 0.01357 0.01707 0.00990
Ca2 -0.00267 -0.00086 -0.00002
Se1 -0.53243 -0.00476 0.02079
Se2 -0.00126 -0.00226 -0.00206
Se3 0.01198 0.06149 0.00120
Se4 -0.00107 -0.00271 -0.00644
Se5 0.00754 -0.01604 0.01041
Se6 0.00814 0.01074 0.00611
Se7 -0.00853 -0.06241 -0.00633
Se8 -0.00139 0.00291 0.00527
Pb1 -0.00010 0.00832 0.01815
Pb2 0.00391 0.00023 0.00056

Se1 moved by -0.01500 0.00000 0.00000
O1 0.00373 -0.00116 0.00026
O2 -0.00212 0.00360 -0.00436
O3 0.00229 0.00025 0.00303
O4 -0.18036 0.05376 -0.13639
O5 0.01092 -0.00394 -0.02675
O6 -0.09354 -0.11204 0.00081
O7 0.00869 0.01587 0.00385
O8 -0.01065 0.01053 -0.01044
O9 -0.00038 0.00533 0.00114
O10 0.01146 -0.04187 0.02809
O11 -0.24150 0.04422 0.18061
O12 -0.02343 -0.00947 -0.01822
O13 0.00549 0.01300 0.00178
O14 -0.00398 0.00147 -0.00306
O15 -0.00231 0.00128 0.00190
O16 0.00160 -0.00301 0.00378
O17 0.00155 -0.00117 -0.00358
O18 -0.00272 0.00299 0.00223
O19 0.02995 0.01086 0.02177
O20 -0.01088 0.04679 -0.02968
O21 -0.00855 0.00247 0.01837
O22 0.01254 -0.00748 0.01356
O23 0.00516 0.00081 0.00189
O24 -0.00521 -0.01069 -0.00422
F1 0.00531 0.00029 0.00100
F2 0.00105 -0.00017 -0.00237
F3 -0.00130 -0.00139 0.00276
F4 -0.00077 0.00258 0.00281
K1 0.00160 0.00579 0.00084
K2 0.00085 0.00062 0.00261
K3 -0.00019 -0.00179 0.00870
K4 -0.00193 0.00276 0.00192
K5 -0.00288 0.00197 -0.00105
K6 -0.02296 0.00358 -0.00026
K7 -0.00026 0.00066 -0.00089
K8 -0.00132 -0.00037 -0.00298
K9 -0.00153 -0.00692 0.00233
K10 0.00019 -0.00128 -0.00303
K11 0.00403 0.00264 -0.00219
K12 0.00007 0.00252 -0.00112
Ca1 -0.01275 -0.01529 -0.01021
Ca2 0.00022 0.00056 -0.00020
Se1 0.54275 0.02107 -0.03126
Se2 0.00028 -0.00578 -0.00039
Se3 -0.00150 0.05512 0.00772
Se4 0.00086 -0.02546 0.00302
Se5 -0.00094 -0.01019 0.00133
Se6 -0.00651 0.01598 0.00116
Se7 -0.00949 -0.06284 -0.00565
Se8 0.00002 0.00223 -0.00089
Pb1 -0.00463 -0.00890 -0.01674
Pb2 0.00399 -0.00042 -0.00333

Se1 moved by 0.00389 0.01449 0.00001
O1 0.00329 -0.00313 0.00115
O2 -0.00230 0.00171 -0.00241
O3 -0.00048 -0.00186 0.00369
O4 0.01146 0.05117 0.00279
O5 0.01119 0.00113 -0.02090
O6 0.11797 0.39049 0.00526
O7 0.00845 0.00260 0.00511
O8 -0.00610 -0.00581 -0.00713
O9 -0.00321 -0.00264 0.00462
O10 0.01131 -0.04121 0.02945
O11 0.02527 0.05868 -0.02020
O12 -0.02898 -0.01005 -0.01985
O13 0.00151 0.00299 -0.00153
O14 -0.00531 0.00002 -0.00434
O15 -0.00204 0.00046 0.00166
O16 0.00097 -0.00177 0.00156
O17 0.00188 0.00088 -0.00668
O18 -0.00227 0.00337 -0.00041
O19 0.02917 0.01055 0.02196
O20 -0.01082 0.04646 -0.02968
O21 -0.00785 0.00202 0.01987
O22 -0.00430 0.00206 -0.00048
O23 0.00255 -0.00059 -0.00383
O24 -0.01064 -0.01049 -0.00498
F1 -0.00765 -0.00291 0.00475
F2 0.00272 0.00232 -0.00255
F3 -0.00112 -0.00128 0.00214
F4 0.00136 -0.00479 -0.00726
K1 -0.00775 0.00659 0.00470
K2 0.00107 0.00123 0.00218
K3 0.00179 0.00572 -0.00803
K4 -0.00264 0.00588 0.00058
K5 -0.00240 -0.00257 -0.00344
K6 0.00896 -0.00551 0.00009
K7 0.00033 0.00028 -0.00067
K8 -0.00118 -0.00051 -0.00251
K9 0.00212 0.00376 -0.00471
K10 0.00049 -0.00079 -0.00098
K11 -0.00157 -0.00263 0.00566
K12 -0.00026 0.00300 0.00042
Ca1 0.01700 0.02613 0.01238
Ca2 -0.00133 -0.00059 -0.00047
Se1 -0.16393 -0.52702 0.00519
Se2 -0.00035 -0.00274 -0.00176
Se3 0.00568 0.05718 0.00539
Se4 0.00538 -0.00332 0.00037
Se5 0.00172 -0.00560 0.00251
Se6 0.00744 0.00950 0.00571
Se7 -0.00873 -0.06234 -0.00638
Se8 -0.00090 0.00233 0.00357
Pb1 -0.00075 0.00243 0.01046
Pb2 0.00377 -0.00084 -0.00201

Se1 moved by -0.00389 -0.01449 -0.00001
O1 0.00396 -0.00143 -0.00010
O2 -0.00151 0.00379 -0.00345
O3 -0.00155 0.00375 0.00050
O4 -0.00050 -0.05264 0.00867
O5 0.00672 -0.00530 -0.01710
O6 -0.10889 -0.37787 -0.00523
O7 0.00962 0.01869 0.00477
O8 -0.00541 0.01308 -0.00808
O9 0.00018 0.00316 0.00432
O10 0.01208 -0.04496 0.03061
O11 -0.02159 -0.06078 0.01320
O12 -0.02765 -0.01072 -0.01913
O13 0.00613 0.01957 0.00200
O14 -0.00814 0.00384 -0.00791
O15 -0.00201 0.00090 0.00124
O16 0.00149 -0.00266 0.00348
O17 0.00188 -0.00197 -0.00374
O18 -0.00242 0.00310 0.00059
O19 0.02941 0.01072 0.02150
O20 -0.01097 0.04711 -0.03001
O21 -0.00776 0.00182 0.01801
O22 0.01347 -0.00952 0.01424
O23 0.00289 -0.00004 -0.00073
O24 -0.00591 -0.01137 -0.00447
F1 0.00612 0.00356 0.00023
F2 0.00096 0.00032 -0.00340
F3 -0.00123 -0.00126 0.00263
F4 -0.00002 0.00452 0.00408
K1 0.00735 -0.00680 -0.00459
K2 0.00123 0.00031 0.00251
K3 -0.00251 -0.00356 0.01127
K4 0.00149 -0.00697 -0.00244
K5 0.00145 -0.00180 0.00410
K6 -0.00780 0.00829 -0.00022
K7 0.00021 0.00055 -0.00082
K8 -0.00125 -0.00040 -0.00309
K9 -0.00347 -0.00737 0.00491
K10 -0.00036 -0.00172 -0.00265
K11 0.00228 0.00459 -0.00415
K12 0.00066 0.00181 -0.00132
Ca1 -0.01555 -0.02401 -0.01234
Ca2 -0.00110 0.00026 0.00024
Se1 0.14000 0.51551 -0.01322
Se2 -0.00062 -0.00527 -0.00072
Se3 0.00478 0.05934 0.00359
Se4 -0.00580 -0.02466 -0.00410
Se5 0.00498 -0.02050 0.00921
Se6 -0.00572 0.01715 0.00147
Se7 -0.00929 -0.06291 -0.00561
Se8 -0.00048 0.00280 0.00086
Pb1 -0.00395 -0.00277 -0.00884
Pb2 0.00413 0.00068 -0.00075

Se1 moved by 0.00249 0.00283 0.01452
O1 0.00333 -0.00350 -0.00224
O2 -0.00287 0.00358 -0.00486
O3 -0.00261 0.00197 0.00670
O4 0.16958 -0.04797 0.22526
O5 0.01342 -0.00384 -0.01949
O6 0.02851 0.08277 0.05388
O7 0.00866 0.00737 0.00824
O8 -0.00033 -0.00241 0.00253
O9 -0.00675 -0.00740 0.01055
O10 0.01021 -0.03898 0.02557
O11 -0.14798 0.04225 0.20447
O12 -0.03259 -0.01141 -0.02251
O13 0.00314 0.01116 0.00063
O14 -0.00677 0.00228 -0.00936
O15 -0.00042 -0.00102 -0.00468
O16 -0.00111 -0.00010 -0.00527
O17 0.00550 0.00063 -0.01343
O18 -0.00278 0.00239 -0.00568
O19 0.02890 0.01045 0.01834
O20 -0.01198 0.05040 -0.03493
O21 -0.00675 0.00274 0.01271
O22 0.00146 -0.00367 0.00392
O23 0.00241 -0.00305 -0.01405
O24 -0.00679 -0.01257 -0.00899
F1 -0.00431 -0.00030 0.00863
F2 0.00254 0.00396 -0.00719
F3 -0.00063 -0.00048 -0.00118
F4 -0.00039 -0.00278 -0.00278
K1 -0.00412 0.00739 -0.00420
K2 0.00137 0.00114 0.00413
K3 -0.00397 -0.00325 -0.00036
K4 -0.00210 0.00243 -0.00477
K5 0.00369 -0.00887 0.00032
K6 0.00483 -0.00048 -0.01126
K7 0.00033 -0.00050 0.00242
K8 -0.00105 -0.00016 0.00092
K9 -0.00311 -0.00779 0.00218
K10 0.00010 -0.00083 0.00114
K11 0.00366 0.00372 0.01583
K12 -0.00001 0.00298 0.00278
Ca1 0.00794 0.01346 -0.00263
Ca2 -0.00118 -0.00238 0.00735
Se1 -0.05523 -0.08988 -0.52460
Se2 -0.00178 -0.00227 0.00382
Se3 0.00508 0.05655 0.01183
Se4 0.00177 -0.00189 -0.01673
Se5 0.00786 -0.01655 0.00705
Se6 -0.00472 0.01310 0.01494
Se7 -0.01001 -0.06442 0.00191
Se8 -0.00124 0.00229 0.01418
Pb1 0.00520 0.01560 0.04153
Pb2 0.00412 -0.00188 0.00744

Se1 moved by -0.00249 -0.00283 -0.01452
O1 0.00393 -0.00104 0.00328
O2 -0.00094 0.00195 -0.00104
O3 0.00055 -0.00002 -0.00254
O4 -0.17617 0.04969 -0.23341
O5 0.00446 -0.00033 -0.01858
O6 -0.03528 -0.10452 -0.05621
O7 0.00937 0.01407 0.00153
O8 -0.01123 0.00992 -0.01785
O9 0.00385 0.00807 -0.00182
O10 0.01320 -0.04724 0.03449
O11 0.13888 -0.04480 -0.20203
O12 -0.02398 -0.00934 -0.01645
O13 0.00455 0.01147 -0.00012
O14 -0.00660 0.00157 -0.00279
O15 -0.00363 0.00240 0.00760
O16 0.00357 -0.00436 0.01034
O17 -0.00175 -0.00173 0.00305
O18 -0.00193 0.00407 0.00590
O19 0.02971 0.01082 0.02514
O20 -0.00981 0.04316 -0.02474
O21 -0.00887 0.00113 0.02517
O22 0.00786 -0.00393 0.01002
O23 0.00305 0.00246 0.00961
O24 -0.00970 -0.00931 -0.00046
F1 0.00292 0.00098 -0.00371
F2 0.00112 -0.00136 0.00124
F3 -0.00172 -0.00207 0.00597
F4 0.00172 0.00253 -0.00025
K1 0.00394 -0.00769 0.00414
K2 0.00094 0.00039 0.00057
K3 0.00322 0.00541 0.00387
K4 0.00092 -0.00354 0.00297
K5 -0.00464 0.00461 0.00042
K6 -0.00386 0.00334 0.01119
K7 0.00021 0.00134 -0.00392
K8 -0.00139 -0.00074 -0.00654
K9 0.00175 0.00410 -0.00203
K10 0.00003 -0.00167 -0.00481
K11 -0.00287 -0.00164 -0.01415
K12 0.00041 0.00185 -0.00373
Ca1 -0.00698 -0.01179 0.00225
Ca2 -0.00125 0.00209 -0.00760
Se1 0.07771 0.11038 0.52963
Se2 0.00082 -0.00577 -0.00628
Se3 0.00541 0.06002 -0.00296
Se4 -0.00217 -0.02627 0.01334
Se5 -0.00120 -0.00965 0.00475
Se6 0.00630 0.01359 -0.00782
Se7 -0.00803 -0.06082 -0.01390
Se8 -0.00010 0.00283 -0.00983
Pb1 -0.01011 -0.01631 -0.04061
Pb2 0.00378 0.00169 -0.01026

Se2 moved by 0.01500 0.00000 0.00000
O1 0.18543 0.14216 0.04505
O2 0.15489 -0.11401 0.12242
O3 -0.00158 0.00080 0.00228
O4 0.00506 -0.00006 0.00713
O5 0.00942 -0.00393 -0.01866
O6 -0.00314 -0.01136 0.00013
O7 0.00536 0.00862 0.00412
O8 -0.00460 0.00243 -0.00608
O9 -0.00302 0.00205 0.01045
O10 0.01573 -0.05072 0.03301
O11 0.00100 -0.00149 -0.00238
O12 -0.02959 -0.01022 -0.01966
O13 0.00407 0.01150 0.00012
O14 -0.00734 0.00240 -0.00439
O15 0.17822 -0.03989 -0.14362
O16 -0.00136 0.00026 0.00088
O17 0.00256 0.00042 -0.00463
O18 -0.00238 0.00162 -0.00110
O19 0.02894 0.01160 0.02299
O20 -0.01726 0.04984 -0.03415
O21 -0.00499 0.00241 0.01920
O22 0.00481 -0.00401 0.00716
O23 0.00021 0.00171 -0.00303
O24 -0.00831 -0.01121 -0.00446
F1 -0.00007 0.00131 0.00078
F2 -0.00514 0.00010 -0.00092
F3 0.00102 -0.00305 -0.00190
F4 0.00073 -0.00009 -0.00169
K1 0.00033 -0.00026 0.00011
K2 0.02907 -0.00131 0.00221
K3 -0.00244 0.00402 -0.00514
K4 -0.00158 0.00147 0.00240
K5 0.00373 -0.00719 0.00358
K6 0.00066 0.00110 -0.00022
K7 -0.00039 -0.00637 -0.00272
K8 0.00026 0.00496 -0.00505
K9 -0.00058 -0.00191 -0.00028
K10 -0.00015 -0.00134 -0.00103
K11 0.00035 0.00133 0.00092
K12 0.00036 0.00207 -0.00024
Ca1 -0.00063 0.00102 0.00003
Ca2 0.00869 0.02232 0.00799
Se1 -0.00352 0.01292 -0.00462
Se2 -0.54519 0.00833 -0.02386
Se3 0.00528 0.06347 0.00439
Se4 0.00420 -0.01020 -0.00689
Se5 0.00265 -0.01310 0.00538
Se6 0.00118 0.01373 0.00273
Se7 -0.00299 -0.06704 -0.00438
Se8 0.00151 -0.00371 0.00505
Pb1 0.00043 -0.00672 -0.00344
Pb2 -0.00985 -0.00681 -0.00595

Se2 moved by -0.01500 0.00000 0.00000
O1 -0.18977 -0.15995 -0.04870
O2 -0.15579 0.11377 -0.12092
O3 -0.00044 0.00114 0.00191
O4 0.00460 -0.00173 0.00318
O5 0.00847 -0.00022 -0.01935
O6 -0.00354 -0.01125 -0.00113
O7 0.01270 0.01280 0.00565
O8 -0.00695 0.00504 -0.00924
O9 0.00004 -0.00145 -0.00171
O10 0.00766 -0.03548 0.02706
O11 0.00146 -0.00142 -0.00369
O12 -0.02685 -0.01047 -0.01924
O13 0.00360 0.01113 0.00039
O14 -0.00609 0.00145 -0.00786
O15 -0.17601 0.03964 0.13525
O16 0.00382 -0.00471 0.00420
O17 0.00124 -0.00150 -0.00583
O18 -0.00236 0.00478 0.00131
O19 0.02971 0.00965 0.02044
O20 -0.00456 0.04371 -0.02549
O21 -0.01065 0.00146 0.01869
O22 0.00451 -0.00358 0.00671
O23 0.00519 -0.00235 -0.00144
O24 -0.00821 -0.01068 -0.00500
F1 -0.00138 -0.00067 0.00419
F2 0.00877 0.00255 -0.00502
F3 -0.00337 0.00049 0.00667
F4 0.00062 -0.00014 -0.00138
K1 -0.00052 -0.00005 -0.00011
K2 -0.02660 0.00284 0.00255
K3 0.00170 -0.00193 0.00863
K4 0.00039 -0.00254 -0.00424
K5 -0.00467 0.00286 -0.00282
K6 0.00040 0.00172 0.00008
K7 0.00089 0.00715 0.00120
K8 -0.00271 -0.00585 -0.00057
K9 -0.00075 -0.00176 0.00044
K10 0.00028 -0.00116 -0.00262
K11 0.00039 0.00071 0.00057
K12 0.00005 0.00276 -0.00069
Ca1 0.00164 0.00071 -0.00026
Ca2 -0.01109 -0.02264 -0.00827
Se1 -0.00199 0.01223 -0.00207
Se2 0.54653 0.00437 0.02979
Se3 0.00518 0.05301 0.00458
Se4 -0.00463 -0.01793 0.00346
Se5 0.00403 -0.01308 0.00634
Se6 0.00038 0.01301 0.00451
Se7 -0.01509 -0.05820 -0.00766
Se8 -0.00284 0.00887 -0.00074
Pb1 -0.00518 0.00622 0.00491
Pb2 0.01781 0.00665 0.00337

Se2 moved by 0.00389 0.01449 0.00001
O1 0.18280 0.25660 0.06452
O2 -0.06593 0.14865 -0.09049
O3 -0.00094 0.00122 0.00240
O4 0.00391 -0.00140 0.00226
O5 0.00833 -0.00454 -0.01995
O6 -0.00409 -0.01277 0.00021
O7 0.01074 0.01321 0.00691
O8 -0.00605 0.00459 -0.00755
O9 0.00209 0.00450 0.00075
O10 0.01353 -0.05414 0.03281
O11 0.00106 -0.00157 -0.00335
O12 -0.02691 -0.01276 -0.02023
O13 0.00380 0.01145 0.00049
O14 -0.00708 0.00188 -0.00609
O15 0.00845 0.06589 0.00649
O16 0.00220 -0.00393 0.00374
O17 0.00213 0.00148 -0.00525
O18 -0.00057 -0.00042 0.00159
O19 0.02900 0.01143 0.02399
O20 -0.01613 0.04875 -0.03459
O21 -0.00675 0.00287 0.01903
O22 0.00488 -0.00411 0.00724
O23 0.00428 -0.00049 -0.00218
O24 -0.00791 -0.01097 -0.00436
F1 -0.00034 -0.00008 0.00373
F2 -0.00176 -0.00412 -0.00134
F3 -0.00087 -0.00368 -0.00125
F4 0.00063 -0.00016 -0.00127
K1 -0.00018 0.00000 -0.00035
K2 0.00911 -0.00469 0.00298
K3 0.00254 0.00655 -0.00714
K4 -0.00020 -0.00231 0.00039
K5 -0.00262 0.00143 -0.00293
K6 0.00042 0.00171 0.00006
K7 -0.00576 0.00668 0.00309
K8 0.00191 0.00422 -0.00711
K9 -0.00067 -0.00194 -0.00013
K10 0.00036 -0.00079 -0.00184
K11 0.00040 0.00100 0.00034
K12 -0.00011 0.00277 -0.00030
Ca1 0.00079 0.00099 -0.00122
Ca2 0.00959 0.02509 0.00803
Se1 -0.00127 0.01347 -0.00237
Se2 -0.13113 -0.50514 0.01487
Se3 0.00553 0.06736 0.00337
Se4 -0.00176 -0.01734 -0.00149
Se5 0.00347 -0.01342 0.00547
Se6 0.00031 0.01367 0.00333
Se7 -0.00329 -0.06738 -0.00451
Se8 -0.00617 0.00458 -0.00214
Pb1 -0.00981 0.01188 0.00942
Pb2 -0.00393 -0.00578 0.00195

Se2 moved by -0.00389 -0.01449 -0.00001
O1 -0.19468 -0.27746 -0.07021
O2 0.06449 -0.14394 0.08717
O3 -0.00109 0.00072 0.00181
O4 0.00576 -0.00037 0.00808
O5 0.00960 0.00038 -0.01814
O6 -0.00258 -0.00983 -0.00123
O7 0.00730 0.00816 0.00288
O8 -0.00546 0.00284 -0.00771
O9 -0.00510 -0.00384 0.00809
O10 0.00984 -0.03189 0.02718
O11 0.00140 -0.00134 -0.00272
O12 -0.02972 -0.00801 -0.01876
O13 0.00388 0.01118 0.00002
O14 -0.00635 0.00198 -0.00616
O15 -0.01342 -0.06477 -0.00291
O16 0.00026 -0.00048 0.00135
O17 0.00167 -0.00259 -0.00518
O18 -0.00405 0.00697 -0.00134
O19 0.02961 0.00980 0.01941
O20 -0.00561 0.04471 -0.02504
O21 -0.00887 0.00096 0.01882
O22 0.00444 -0.00348 0.00664
O23 0.00115 -0.00006 -0.00231
O24 -0.00862 -0.01092 -0.00509
F1 -0.00112 0.00072 0.00121
F2 0.00549 0.00675 -0.00464
F3 -0.00149 0.00115 0.00612
F4 0.00072 -0.00007 -0.00180
K1 0.00000 -0.00030 0.00035
K2 -0.00690 0.00627 0.00172
K3 -0.00340 -0.00445 0.01079
K4 -0.00100 0.00122 -0.00222
K5 0.00174 -0.00574 0.00370
K6 0.00065 0.00111 -0.00018
K7 0.00647 -0.00594 -0.00467
K8 -0.00432 -0.00516 0.00145
K9 -0.00066 -0.00173 0.00029
K10 -0.00024 -0.00170 -0.00183
K11 0.00034 0.00103 0.00115
K12 0.00053 0.00206 -0.00065
Ca1 0.00021 0.00077 0.00099
Ca2 -0.01236 -0.02568 -0.00848
Se1 -0.00427 0.01167 -0.00431
Se2 0.14810 0.51462 -0.01406
Se3 0.00498 0.04921 0.00578
Se4 0.00135 -0.01072 -0.00202
Se5 0.00321 -0.01276 0.00625
Se6 0.00127 0.01306 0.00390
Se7 -0.01484 -0.05778 -0.00744
Se8 0.00475 0.00042 0.00651
Pb1 0.00499 -0.01251 -0.00795
Pb2 0.01196 0.00573 -0.00456

Se2 moved by 0.00249 0.00283 0.01452
O1 0.10846 0.12671 0.09134
O2 0.13142 -0.12025 0.20832
O3 0.00134 0.00009 -0.00554
O4 0.00281 0.00019 0.00272
O5 0.00732 -0.00456 -0.01673
O6 -0.00322 -0.01076 -0.00292
O7 0.00619 0.00985 0.00213
O8 -0.00769 0.00547 -0.01304
O9 0.00336 -0.00430 0.00382
O10 0.01489 -0.04934 0.03774
O11 0.00322 -0.00172 -0.00714
O12 -0.02833 -0.01006 -0.01830
O13 0.00251 0.00947 -0.00341
O14 -0.00993 0.00037 -0.01971
O15 -0.12508 0.05549 0.21090
O16 0.00162 -0.00109 0.00392
O17 0.00491 0.00338 -0.01255
O18 -0.00235 0.00413 0.00516
O19 0.03120 0.00985 0.02008
O20 -0.01072 0.04408 -0.02939
O21 -0.00902 0.00105 0.01481
O22 0.00226 -0.00118 0.00142
O23 0.00213 0.00190 0.00667
O24 -0.00755 -0.01055 -0.00728
F1 0.00000 0.00209 -0.00319
F2 -0.00322 -0.00032 0.00323
F3 -0.00165 -0.00384 0.00253
F4 0.00114 -0.00017 -0.00467
K1 -0.00014 -0.00033 0.00344
K2 0.00847 0.00044 -0.00785
K3 -0.00641 -0.00406 0.00209
K4 0.00105 0.00326 0.01143
K5 0.00493 -0.00947 0.00419
K6 0.00034 0.00106 0.00258
K7 -0.00215 0.00469 -0.00749
K8 -0.00293 -0.00517 -0.00277
K9 -0.00093 -0.00149 0.00356
K10 0.00047 -0.00072 -0.00020
K11 0.00065 0.00035 0.00325
K12 -0.00035 0.00323 0.00145
Ca1 0.00061 -0.00075 0.00770
Ca2 0.00377 0.01334 -0.00499
Se1 -0.00337 0.01249 0.00193
Se2 -0.12451 -0.07292 -0.54358
Se3 0.00730 0.06447 -0.00168
Se4 0.00022 -0.01423 0.00563
Se5 0.00624 -0.01269 0.01708
Se6 -0.00091 0.01192 0.01271
Se7 -0.01174 -0.06034 -0.00241
Se8 0.00134 -0.00294 -0.00588
Pb1 -0.00606 0.00950 -0.00418
Pb2 0.00813 0.00438 0.03309

Se2 moved by -0.00249 -0.00283 -0.01452
O1 -0.10615 -0.13637 -0.08998
O2 -0.12559 0.11572 -0.20374
O3 -0.00337 0.00184 0.00974
O4 0.00685 -0.00199 0.00762
O5 0.01056 0.00038 -0.02123
O6 -0.00345 -0.01185 0.00192
O7 0.01185 0.01159 0.00770
O8 -0.00383 0.00199 -0.00225
O9 -0.00629 0.00489 0.00505
O10 0.00853 -0.03695 0.02237
O11 -0.00077 -0.00120 0.00109
O12 -0.02821 -0.01070 -0.02063
O13 0.00518 0.01318 0.00392
O14 -0.00349 0.00352 0.00756
O15 0.13252 -0.05540 -0.21859
O16 0.00078 -0.00325 0.00109
O17 -0.00113 -0.00454 0.00212
O18 -0.00237 0.00239 -0.00497
O19 0.02732 0.01140 0.02338
O20 -0.01109 0.04950 -0.03036
O21 -0.00655 0.00278 0.02302
O22 0.00706 -0.00641 0.01245
O23 0.00331 -0.00247 -0.01112
O24 -0.00899 -0.01135 -0.00219
F1 -0.00145 -0.00142 0.00814
F2 0.00686 0.00287 -0.00915
F3 -0.00068 0.00135 0.00223
F4 0.00021 -0.00005 0.00159
K1 -0.00004 0.00001 -0.00344
K2 -0.00611 0.00107 0.01251
K3 0.00559 0.00615 0.00132
K4 -0.00219 -0.00431 -0.01310
K5 -0.00582 0.00514 -0.00349
K6 0.00073 0.00176 -0.00272
K7 0.00272 -0.00388 0.00603
K8 0.00050 0.00428 -0.00282
K9 -0.00040 -0.00218 -0.00340
K10 -0.00036 -0.00179 -0.00343
K11 0.00008 0.00170 -0.00174
K12 0.00077 0.00157 -0.00237
Ca1 0.00039 0.00248 -0.00793
Ca2 -0.00625 -0.01362 0.00484
Se1 -0.00216 0.01267 -0.00865
Se2 0.10747 0.08140 0.54107
Se3 0.00317 0.05213 0.01059
Se4 -0.00067 -0.01392 -0.00911
Se5 0.00039 -0.01348 -0.00539
Se6 0.00252 0.01483 -0.00550
Se7 -0.00626 -0.06486 -0.00944
Se8 -0.00263 0.00791 0.01029
Pb1 0.00125 -0.00996 0.00552
Pb2 -0.00032 -0.00459 -0.03640

Se3 moved by 0.01500 0.00000 0.00000
O1 0.00347 0.00030 0.00020
O2 -0.00098 0.00160 -0.00375
O3 -0.00025 0.00092 0.00325
O4 -0.00269 -0.00040 0.00148
O5 0.16348 -0.03869 -0.18190
O6 -0.00542 -0.01147 0.00047
O7 0.00950 0.01170 0.00499
O8 -0.00915 0.00667 -0.00927
O9 -0.00617 0.00318 0.00270
O10 0.08270 -0.12031 0.06682
O11 -0.00053 -0.00072 -0.00287
O12 0.20544 0.10896 0.10219
O13 0.00361 0.01107 0.00037
O14 -0.00655 0.00190 -0.00555
O15 -0.00136 0.00093 0.00117
O16 0.00173 -0.00364 0.00449
O17 0.00156 -0.00031 -0.00503
O18 -0.00716 -0.00045 -0.00138
O19 0.02929 0.01074 0.02174
O20 -0.01137 0.04725 -0.03018
O21 -0.00788 0.00208 0.01897
O22 0.00469 -0.00383 0.00674
O23 -0.00276 0.00141 0.00283
O24 -0.00827 -0.01105 -0.00481
F1 0.00052 -0.00127 0.00191
F2 -0.00281 0.00110 -0.00205
F3 -0.00108 -0.00032 -0.00010
F4 0.00071 -0.00006 -0.00155
K1 -0.00016 -0.00009 0.00034
K2 0.00140 -0.00397 0.00050
K3 0.00004 -0.00516 -0.00020
K4 0.00000 0.00520 -0.00405
K5 0.00137 0.00450 0.00232
K6 -0.00430 0.00134 0.00373
K7 -0.00081 0.00450 -0.00564
K8 -0.00236 0.00085 -0.00135
K9 -0.00066 -0.00173 0.00032
K10 0.00038 -0.00108 -0.00177
K11 0.00032 0.00091 0.00039
K12 -0.00013 0.00261 -0.00041
Ca1 0.00059 0.00022 -0.00028
Ca2 0.00782 -0.00655 0.00675
Se1 0.00403 0.01121 -0.00439
Se2 -0.00050 -0.00376 0.00084
Se3 -0.52204 0.05558 0.00700
Se4 0.00171 -0.02162 0.00209
Se5 0.00384 -0.01293 0.00470
Se6 0.00098 0.01348 0.00365
Se7 -0.00900 -0.06308 -0.00592
Se8 0.00543 0.00701 -0.00270
Pb1 0.07566 -0.00362 0.00357
Pb2 0.00410 -0.00115 -0.00135

Se3 moved by -0.01500 0.00000 0.00000
O1 0.00377 -0.00482 0.00082
O2 -0.00278 0.00394 -0.00212
O3 -0.00177 0.00102 0.00095
O4 0.01233 -0.00137 0.00882
O5 -0.15182 0.03572 0.15633
O6 -0.00127 -0.01112 -0.00147
O7 0.00855 0.00972 0.00482
O8 -0.00239 0.00079 -0.00604
O9 0.00322 -0.00253 0.00604
O10 -0.05810 0.03509 -0.00703
O11 0.00295 -0.00217 -0.00318
O12 -0.24209 -0.12038 -0.12947
O13 0.00407 0.01157 0.00014
O14 -0.00689 0.00197 -0.00668
O15 -0.00266 0.00046 0.00173
O16 0.00074 -0.00083 0.00060
O17 0.00223 -0.00080 -0.00542
O18 0.00241 0.00685 0.00159
O19 0.02930 0.01054 0.02172
O20 -0.01044 0.04634 -0.02953
O21 -0.00774 0.00178 0.01890
O22 0.00462 -0.00376 0.00713
O23 0.00821 -0.00200 -0.00723
O24 -0.00826 -0.01085 -0.00466
F1 -0.00196 0.00192 0.00303
F2 0.00644 0.00149 -0.00386
F3 -0.00127 -0.00220 0.00482
F4 0.00064 -0.00016 -0.00152
K1 -0.00002 -0.00022 -0.00034
K2 0.00091 0.00543 0.00418
K3 -0.00079 0.00729 0.00361
K4 -0.00117 -0.00627 0.00224
K5 -0.00229 -0.00875 -0.00160
K6 0.00533 0.00148 -0.00381
K7 0.00128 -0.00364 0.00411
K8 -0.00008 -0.00172 -0.00422
K9 -0.00068 -0.00194 -0.00016
K10 -0.00025 -0.00142 -0.00188
K11 0.00042 0.00113 0.00110
K12 0.00054 0.00221 -0.00052
Ca1 0.00041 0.00151 0.00006
Ca2 -0.01007 0.00622 -0.00694
Se1 -0.00946 0.01390 -0.00227
Se2 -0.00060 -0.00430 -0.00331
Se3 0.51723 0.04938 -0.02191
Se4 -0.00215 -0.00653 -0.00558
Se5 0.00284 -0.01325 0.00701
Se6 0.00061 0.01327 0.00358
Se7 -0.00903 -0.06219 -0.00605
Se8 -0.00665 -0.00182 0.00693
Pb1 -0.08017 0.00305 -0.00205
Pb2 0.00380 0.00094 -0.00141

Se3 moved by 0.00389 0.01449 0.00001
O1 0.00099 -0.00859 -0.00153
O2 -0.00419 -0.00327 -0.00476
O3 -0.00124 0.00101 0.00387
O4 0.00068 -0.00085 0.00305
O5 0.01840 0.06208 -0.01948
O6 -0.00421 -0.01006 0.00010
O7 0.01158 0.00988 0.00641
O8 -0.00610 0.00388 -0.00762
O9 -0.00143 0.00351 0.00268
O10 -0.04466 0.24734 -0.08881
O11 -0.00038 -0.00051 -0.00211
O12 0.12524 0.13367 0.07538
O13 0.00372 0.01101 0.00086
O14 -0.00614 0.00162 -0.00472
O15 -0.00310 -0.00217 -0.00102
O16 0.00137 -0.00106 0.00286
O17 0.00152 -0.00064 -0.00425
O18 0.00240 0.00846 0.00209
O19 0.02983 0.01017 0.02230
O20 -0.00996 0.04356 -0.02769
O21 -0.00827 0.00163 0.01987
O22 0.00508 -0.00403 0.00769
O23 0.00653 0.00320 -0.00729
O24 -0.00822 -0.01060 -0.00406
F1 -0.00073 -0.00094 0.00133
F2 0.00339 -0.00075 -0.00436
F3 -0.00102 -0.00329 0.00716
F4 0.00061 -0.00006 -0.00086
K1 0.00006 -0.00008 -0.00034
K2 -0.00411 0.01014 0.00510
K3 -0.00446 0.00643 0.00672
K4 0.00262 0.00570 -0.00670
K5 0.00377 0.00401 0.00432
K6 -0.00117 0.00012 0.00196
K7 0.00529 0.00653 -0.00698
K8 -0.00085 -0.00432 -0.00094
K9 -0.00063 -0.00172 -0.00051
K10 -0.00012 -0.00130 -0.00283
K11 0.00033 0.00092 0.00009
K12 0.00039 0.00241 -0.00168
Ca1 0.00003 0.00094 -0.00074
Ca2 -0.00911 0.01023 -0.00750
Se1 0.00210 0.01029 -0.00556
Se2 0.00458 0.00379 0.00304
Se3 -0.12786 -0.46497 0.02954
Se4 -0.00349 -0.01653 -0.00173
Se5 0.00367 -0.01282 0.00370
Se6 0.00082 0.01324 0.00228
Se7 -0.00942 -0.06069 -0.00732
Se8 -0.00340 -0.00001 0.00469
Pb1 0.02487 -0.00808 0.00589
Pb2 0.00441 0.00152 -0.00156

Se3 moved by -0.00389 -0.01449 -0.00001
O1 0.00630 0.00398 0.00262
O2 0.00039 0.00869 -0.00110
O3 -0.00080 0.00092 0.00036
O4 0.00894 -0.00089 0.00735
O5 0.00021 -0.06592 -0.01952
O6 -0.00245 -0.01247 -0.00109
O7 0.00643 0.01147 0.00336
O8 -0.00542 0.00354 -0.00767
O9 -0.00152 -0.00295 0.00612
O10 0.06164 -0.31889 0.13787
O11 0.00279 -0.00237 -0.00390
O12 -0.17297 -0.15194 -0.10938
O13 0.00395 0.01162 -0.00035
O14 -0.00728 0.00225 -0.00746
O15 -0.00098 0.00352 0.00400
O16 0.00108 -0.00335 0.00218
O17 0.00227 -0.00049 -0.00617
O18 -0.00704 -0.00193 -0.00187
O19 0.02876 0.01110 0.02118
O20 -0.01183 0.04998 -0.03196
O21 -0.00736 0.00222 0.01804
O22 0.00425 -0.00356 0.00621
O23 -0.00100 -0.00384 0.00269
O24 -0.00831 -0.01129 -0.00539
F1 -0.00071 0.00159 0.00357
F2 0.00026 0.00339 -0.00160
F3 -0.00132 0.00075 -0.00234
F4 0.00074 -0.00016 -0.00220
K1 -0.00024 -0.00024 0.00034
K2 0.00651 -0.00867 -0.00043
K3 0.00354 -0.00421 -0.00313
K4 -0.00382 -0.00674 0.00497
K5 -0.00456 -0.00824 -0.00350
K6 0.00221 0.00265 -0.00208
K7 -0.00463 -0.00567 0.00533
K8 -0.00157 0.00341 -0.00464
K9 -0.00070 -0.00194 0.00065
K10 0.00024 -0.00121 -0.00083
K11 0.00041 0.00112 0.00138
K12 0.00002 0.00240 0.00073
Ca1 0.00095 0.00079 0.00051
Ca2 0.00646 -0.01049 0.00705
Se1 -0.00754 0.01479 -0.00124
Se2 -0.00555 -0.01178 -0.00561
Se3 0.13488 0.56397 -0.01342
Se4 0.00311 -0.01151 -0.00181
Se5 0.00301 -0.01335 0.00797
Se6 0.00077 0.01350 0.00491
Se7 -0.00860 -0.06454 -0.00470
Se8 0.00200 0.00507 -0.00028
Pb1 -0.02936 0.00751 -0.00440
Pb2 0.00348 -0.00168 -0.00128

Se3 moved by 0.00249 0.00283 0.01452
O1 0.00418 0.00353 0.00149
O2 -0.00130 0.00122 0.00272
O3 0.00120 0.00160 -0.00347
O4 0.00501 -0.00151 0.00484
O5 -0.13347 0.05862 0.24274
O6 -0.00303 -0.01269 -0.00230
O7 0.00954 0.01313 0.00703
O8 -0.00706 0.00648 -0.00969
O9 -0.00157 0.00384 0.00628
O10 0.04561 -0.12934 0.14004
O11 0.00219 -0.00195 -0.00651
O12 0.13488 0.10192 0.12748
O13 0.00380 0.01126 -0.00216
O14 -0.00883 0.00213 -0.01254
O15 -0.00454 0.00011 0.00258
O16 0.00032 -0.00191 -0.00022
O17 0.00358 -0.00004 -0.01015
O18 -0.00689 0.00074 -0.00054
O19 0.02852 0.01050 0.01969
O20 -0.01207 0.04985 -0.03283
O21 -0.00689 0.00167 0.01574
O22 0.00269 -0.00242 0.00212
O23 0.00982 0.00026 0.00349
O24 -0.00866 -0.01176 -0.00760
F1 -0.00058 -0.00085 0.00110
F2 -0.00275 -0.00127 0.00255
F3 -0.00117 0.00118 -0.00234
F4 0.00109 -0.00012 -0.00417
K1 -0.00005 -0.00004 0.00192
K2 -0.00222 0.00493 -0.00017
K3 -0.00161 0.00503 -0.00418
K4 -0.00149 -0.00573 -0.00057
K5 0.00111 0.00299 -0.00230
K6 0.00339 0.00433 0.01212
K7 -0.00570 -0.00317 -0.00045
K8 -0.00068 0.00272 0.00741
K9 -0.00066 -0.00197 0.00264
K10 0.00019 -0.00140 0.00084
K11 0.00044 0.00111 0.00328
K12 0.00001 0.00204 0.00232
Ca1 0.00051 0.00065 0.00456
Ca2 0.01373 -0.01105 0.00911
Se1 -0.00422 0.01372 0.00367
Se2 0.00040 -0.00368 -0.00600
Se3 -0.06508 -0.02937 -0.53199
Se4 0.00057 -0.02066 -0.00072
Se5 0.00312 -0.01336 0.01341
Se6 0.00131 0.01307 0.01052
Se7 -0.00902 -0.06372 -0.00196
Se8 0.00117 0.00372 0.00513
Pb1 0.00728 -0.00340 -0.01838
Pb2 0.00389 -0.00101 0.00444

Se3 moved by -0.00249 -0.00283 -0.01452
O1 0.00309 -0.00800 -0.00047
O2 -0.00252 0.00431 -0.00862
O3 -0.00321 0.00037 0.00765
O4 0.00462 -0.00025 0.00561
O5 0.13903 -0.06142 -0.26862
O6 -0.00362 -0.00992 0.00129
O7 0.00853 0.00826 0.00285
O8 -0.00445 0.00096 -0.00555
O9 -0.00139 -0.00323 0.00258
O10 -0.02357 0.04810 -0.08144
O11 0.00025 -0.00096 0.00046
O12 -0.18005 -0.11774 -0.16268
O13 0.00389 0.01138 0.00267
O14 -0.00461 0.00175 0.00030
O15 0.00050 0.00127 0.00027
O16 0.00214 -0.00254 0.00528
O17 0.00023 -0.00106 -0.00031
O18 0.00217 0.00566 0.00072
O19 0.03005 0.01078 0.02375
O20 -0.00974 0.04376 -0.02690
O21 -0.00872 0.00219 0.02212
O22 0.00662 -0.00517 0.01173
O23 -0.00441 -0.00086 -0.00794
O24 -0.00788 -0.01014 -0.00186
F1 -0.00087 0.00145 0.00385
F2 0.00637 0.00391 -0.00849
F3 -0.00117 -0.00374 0.00708
F4 0.00027 -0.00011 0.00110
K1 -0.00012 -0.00026 -0.00193
K2 0.00452 -0.00339 0.00494
K3 0.00079 -0.00285 0.00754
K4 0.00033 0.00463 -0.00132
K5 -0.00198 -0.00721 0.00296
K6 -0.00224 -0.00146 -0.01194
K7 0.00622 0.00401 -0.00100
K8 -0.00176 -0.00365 -0.01318
K9 -0.00067 -0.00170 -0.00248
K10 -0.00007 -0.00110 -0.00448
K11 0.00030 0.00093 -0.00178
K12 0.00041 0.00279 -0.00325
Ca1 0.00047 0.00113 -0.00479
Ca2 -0.01609 0.01077 -0.00920
Se1 -0.00135 0.01142 -0.01042
Se2 -0.00141 -0.00442 0.00361
Se3 0.07766 0.13450 0.52656
Se4 -0.00102 -0.00751 -0.00297
Se5 0.00354 -0.01282 -0.00166
Se6 0.00028 0.01367 -0.00327
Se7 -0.00900 -0.06156 -0.00999
Se8 -0.00247 0.00143 -0.00082
Pb1 -0.01187 0.00285 0.01963
Pb2 0.00401 0.00081 -0.00718

Se4 moved by 0.01500 0.00000 0.00000
O1 0.00233 -0.00196 0.00060
O2 -0.00708 0.00493 -0.00591
O3 -0.00759 0.00354 0.01126
O4 0.00935 -0.00163 0.00118
O5 0.00485 -0.00053 -0.01992
O6 -0.00107 -0.01336 0.00117
O7 0.16891 0.16828 0.05587
O8 0.19656 -0.11510 0.12925
O9 0.15069 -0.03266 -0.12302
O10 0.01030 -0.04183 0.02962
O11 0.00308 -0.00291 -0.00339
O12 -0.02506 -0.01159 -0.02138
O13 -0.00161 0.00721 -0.00068
O14 -0.00558 0.00144 -0.00260
O15 -0.00252 0.00137 0.00115
O16 0.00144 -0.00239 0.00317
O17 0.00180 -0.00039 -0.00511
O18 -0.00262 0.00333 0.00154
O19 0.02945 0.01051 0.02128
O20 -0.01095 0.04666 -0.03013
O21 -0.00830 0.00192 0.01887
O22 0.00386 -0.00271 0.00697
O23 0.00368 0.00036 -0.00013
O24 -0.00830 -0.01132 -0.00426
F1 -0.00706 0.00159 0.00416
F2 0.00270 -0.00559 -0.00427
F3 -0.00120 -0.00142 0.00234
F4 0.00178 0.00191 -0.00464
K1 -0.00091 0.00372 -0.00696
K2 -0.00222 -0.00058 0.00874
K3 -0.00330 -0.00354 -0.00031
K4 0.02643 -0.00293 -0.00148
K5 0.00444 0.00668 0.00405
K6 0.00320 -0.00551 -0.00253
K7 0.00002 0.00098 -0.00030
K8 -0.00125 -0.00057 -0.00272
K9 -0.00329 0.00022 0.00244
K10 0.00052 -0.00112 -0.00176
K11 0.00039 0.00063 0.00076
K12 -0.00040 0.00256 -0.00042
Ca1 0.00987 -0.01139 0.00654
Ca2 -0.00058 0.00105 -0.00017
Se1 -0.00381 0.01861 -0.00240
Se2 0.00390 -0.00679 -0.00099
Se3 0.00719 0.05435 0.00573
Se4 -0.54681 -0.03283 -0.05654
Se5 0.01065 -0.00822 -0.00187
Se6 0.00078 0.01378 0.00330
Se7 -0.00882 -0.06265 -0.00548
Se8 -0.00026 0.00195 0.00046
Pb1 -0.00137 0.02447 -0.00884
Pb2 0.00381 -0.00059 -0.00223

Se4 moved by -0.01500 0.00000 0.00000
O1 0.00496 -0.00259 0.00042
O2 0.00328 0.00060 0.00009
O3 0.00563 -0.00164 -0.00721
O4 0.00043 0.00005 0.00918
O5 0.01304 -0.00369 -0.01802
O6 -0.00556 -0.00925 -0.00214
O7 -0.15692 -0.15832 -0.04988
O8 -0.20061 0.11533 -0.13392
O9 -0.14886 0.03299 0.12275
O10 0.01311 -0.04439 0.03046
O11 -0.00062 0.00002 -0.00262
O12 -0.03156 -0.00916 -0.01757
O13 0.00933 0.01548 0.00117
O14 -0.00789 0.00244 -0.00970
O15 -0.00153 -0.00002 0.00174
O16 0.00102 -0.00204 0.00187
O17 0.00199 -0.00073 -0.00534
O18 -0.00208 0.00312 -0.00135
O19 0.02913 0.01076 0.02217
O20 -0.01085 0.04691 -0.02958
O21 -0.00731 0.00193 0.01899
O22 0.00546 -0.00489 0.00691
O23 0.00177 -0.00097 -0.00440
O24 -0.00823 -0.01058 -0.00520
F1 0.00559 -0.00087 0.00078
F2 0.00097 0.00822 -0.00172
F3 -0.00115 -0.00112 0.00243
F4 -0.00043 -0.00213 0.00158
K1 0.00077 -0.00408 0.00697
K2 0.00456 0.00210 -0.00402
K3 0.00246 0.00561 0.00373
K4 -0.02748 0.00184 -0.00037
K5 -0.00533 -0.01103 -0.00337
K6 -0.00210 0.00839 0.00240
K7 0.00052 -0.00015 -0.00119
K8 -0.00118 -0.00034 -0.00288
K9 0.00196 -0.00388 -0.00232
K10 -0.00041 -0.00139 -0.00188
K11 0.00034 0.00143 0.00072
K12 0.00081 0.00225 -0.00051
Ca1 -0.00892 0.01304 -0.00670
Ca2 -0.00187 -0.00136 -0.00003
Se1 -0.00189 0.00652 -0.00444
Se2 -0.00493 -0.00119 -0.00149
Se3 0.00332 0.06222 0.00322
Se4 0.54016 0.02363 0.05534
Se5 -0.00407 -0.01802 0.01378
Se6 0.00081 0.01296 0.00393
Se7 -0.00920 -0.06261 -0.00648
Se8 -0.00112 0.00317 0.00395
Pb1 -0.00343 -0.02504 0.01025
Pb2 0.00410 0.00042 -0.00050

Se4 moved by 0.00389 0.01449 0.00001
O1 0.00288 -0.00092 0.00059
O2 -0.00760 0.00587 -0.00710
O3 0.00165 0.00557 0.00072
O4 0.00007 -0.00668 0.00036
O5 0.00903 -0.00189 -0.01891
O6 -0.00504 -0.02220 -0.00026
O7 0.18822 0.35144 0.09589
O8 -0.06134 0.11445 -0.06241
O9 0.01875 0.05199 -0.00671
O10 0.01337 -0.04522 0.03163
O11 -0.00007 -0.00410 -0.00523
O12 -0.02371 -0.01384 -0.01470
O13 0.00544 0.01307 0.00187
O14 -0.00659 0.00239 -0.00530
O15 -0.00312 0.00226 0.00181
O16 0.00157 -0.00275 0.00364
O17 0.00166 -0.00069 -0.00482
O18 -0.00242 0.00299 0.00102
O19 0.02923 0.01077 0.02201
O20 -0.01087 0.04659 -0.02991
O21 -0.00786 0.00211 0.01919
O22 0.00433 -0.00425 0.00655
O23 0.00286 0.00043 0.00036
O24 -0.00865 -0.01196 -0.00413
F1 -0.00367 -0.00243 0.00396
F2 0.00206 -0.00235 -0.00514
F3 -0.00118 -0.00142 0.00275
F4 0.00163 -0.00056 -0.00015
K1 0.00325 0.00583 -0.00829
K2 -0.00096 -0.00173 0.00867
K3 -0.00693 0.00880 0.00749
K4 0.00878 -0.00677 0.00027
K5 0.00560 0.00960 0.00465
K6 -0.00504 0.01126 0.00364
K7 0.00059 0.00113 -0.00074
K8 -0.00121 -0.00054 -0.00323
K9 -0.00036 -0.00378 0.00215
K10 0.00007 -0.00108 -0.00240
K11 0.00036 0.00141 0.00058
K12 0.00020 0.00247 -0.00131
Ca1 -0.00217 0.00583 -0.00495
Ca2 -0.00207 0.00114 0.00012
Se1 0.00801 0.02183 0.00577
Se2 0.00435 -0.00901 -0.00109
Se3 -0.00160 0.05667 -0.00038
Se4 -0.15816 -0.54990 -0.01917
Se5 0.00266 -0.01494 0.00461
Se6 0.00117 0.01439 0.00365
Se7 -0.00887 -0.06278 -0.00613
Se8 -0.00023 0.00261 0.00021
Pb1 0.00804 0.01924 -0.01934
Pb2 0.00394 -0.00036 -0.00230

Se4 moved by -0.00389 -0.01449 -0.00001
O1 0.00438 -0.00367 0.00044
O2 0.00387 -0.00041 0.00125
O3 -0.00374 -0.00363 0.00351
O4 0.00959 0.00506 0.00999
O5 0.00888 -0.00223 -0.01909
O6 -0.00171 -0.00031 -0.00084
O7 -0.19136 -0.35579 -0.09637
O8 0.05071 -0.10692 0.04753
O9 -0.02211 -0.05172 0.01544
O10 0.01005 -0.04098 0.02846
O11 0.00255 0.00121 -0.00090
O12 -0.03283 -0.00684 -0.02417
O13 0.00228 0.00953 -0.00133
O14 -0.00682 0.00148 -0.00687
O15 -0.00090 -0.00092 0.00107
O16 0.00089 -0.00169 0.00142
O17 0.00215 -0.00042 -0.00563
O18 -0.00227 0.00348 -0.00080
O19 0.02936 0.01050 0.02146
O20 -0.01092 0.04696 -0.02976
O21 -0.00776 0.00175 0.01870
O22 0.00499 -0.00335 0.00732
O23 0.00260 -0.00103 -0.00486
O24 -0.00787 -0.00994 -0.00534
F1 0.00228 0.00303 0.00095
F2 0.00160 0.00502 -0.00076
F3 -0.00117 -0.00112 0.00204
F4 -0.00030 0.00030 -0.00291
K1 -0.00350 -0.00615 0.00847
K2 0.00330 0.00333 -0.00403
K3 0.00634 -0.00677 -0.00417
K4 -0.01009 0.00575 -0.00208
K5 -0.00666 -0.01403 -0.00403
K6 0.00598 -0.00835 -0.00370
K7 -0.00005 -0.00029 -0.00077
K8 -0.00122 -0.00037 -0.00238
K9 -0.00098 0.00007 -0.00205
K10 0.00005 -0.00142 -0.00126
K11 0.00038 0.00063 0.00092
K12 0.00022 0.00236 0.00037
Ca1 0.00323 -0.00392 0.00479
Ca2 -0.00036 -0.00143 -0.00039
Se1 -0.01346 0.00326 -0.01230
Se2 -0.00540 0.00107 -0.00132
Se3 0.01197 0.05982 0.00937
Se4 0.17852 0.54779 0.02561
Se5 0.00396 -0.01121 0.00709
Se6 0.00040 0.01234 0.00360
Se7 -0.00916 -0.06246 -0.00586
Se8 -0.00115 0.00251 0.00418
Pb1 -0.01268 -0.02010 0.02047
Pb2 0.00396 0.00017 -0.00049

Se4 moved by 0.00249 0.00283 0.01452
O1 0.00494 -0.00332 -0.00339
O2 -0.00313 0.00274 -0.00498
O3 0.00390 0.00004 0.00108
O4 0.00921 -0.00081 0.02080
O5 0.00979 -0.00134 -0.01385
O6 -0.00041 -0.00831 0.00443
O7 0.11335 0.18151 0.11378
O8 0.14177 -0.08810 0.17380
O9 -0.09886 0.04676 0.18855
O10 0.01191 -0.04181 0.02883
O11 -0.00131 -0.00494 0.00061
O12 -0.03225 -0.00981 -0.01515
O13 -0.00030 0.01050 -0.00406
O14 -0.00939 0.00137 -0.01507
O15 -0.00099 -0.00069 -0.00515
O16 -0.00054 -0.00007 -0.00293
O17 0.00409 0.00016 -0.01040
O18 -0.00235 0.00239 -0.00414
O19 0.02847 0.00969 0.01774
O20 -0.01201 0.04965 -0.03481
O21 -0.00678 0.00106 0.01353
O22 0.00193 -0.00072 0.00338
O23 0.00452 -0.00076 -0.00942
O24 -0.00838 -0.01135 -0.00692
F1 -0.00691 0.00278 0.00877
F2 0.00215 0.00465 -0.00559
F3 -0.00064 -0.00078 -0.00088
F4 0.00154 0.00329 -0.00797
K1 -0.00442 -0.00424 -0.00195
K2 0.00472 0.00366 0.01419
K3 -0.00470 0.00660 -0.00380
K4 0.00540 -0.00075 -0.01179
K5 0.00364 0.00256 -0.00196
K6 -0.00209 0.00684 -0.00304
K7 0.00071 0.00022 0.00180
K8 -0.00104 -0.00058 -0.00005
K9 -0.00112 0.00264 0.01311
K10 0.00015 -0.00175 0.00185
K11 0.00033 0.00073 0.00316
K12 -0.00012 0.00166 0.00319
Ca1 0.01194 -0.01956 0.00874
Ca2 -0.00208 -0.00052 0.00665
Se1 -0.00534 0.01857 -0.01643
Se2 -0.00402 -0.00370 0.00675
Se3 0.00787 0.05656 0.00442
Se4 -0.15738 -0.12434 -0.50845
Se5 0.00642 -0.01148 0.01544
Se6 0.00055 0.01370 0.00947
Se7 -0.00894 -0.06402 0.00113
Se8 -0.00142 0.00247 0.01090
Pb1 -0.00665 -0.02959 0.00739
Pb2 0.00429 0.00057 0.00871

Se4 moved by -0.00249 -0.00283 -0.01452
O1 0.00227 -0.00123 0.00444
O2 -0.00068 0.00279 -0.00095
O3 -0.00592 0.00192 0.00316
O4 0.00044 -0.00098 -0.01044
O5 0.00809 -0.00280 -0.02417
O6 -0.00627 -0.01433 -0.00542
O7 -0.10035 -0.16744 -0.10384
O8 -0.14239 0.08781 -0.18020
O9 0.10545 -0.04588 -0.18984
O10 0.01147 -0.04438 0.03119
O11 0.00373 0.00201 -0.00661
O12 -0.02435 -0.01080 -0.02394
O13 0.00800 0.01218 0.00461
O14 -0.00404 0.00251 0.00286
O15 -0.00305 0.00205 0.00804
O16 0.00300 -0.00437 0.00799
O17 -0.00031 -0.00128 -0.00002
O18 -0.00235 0.00407 0.00434
O19 0.03013 0.01158 0.02571
O20 -0.00978 0.04392 -0.02487
O21 -0.00884 0.00279 0.02435
O22 0.00740 -0.00689 0.01052
O23 0.00093 0.00012 0.00492
O24 -0.00815 -0.01055 -0.00253
F1 0.00546 -0.00216 -0.00381
F2 0.00153 -0.00198 -0.00038
F3 -0.00171 -0.00175 0.00566
F4 -0.00020 -0.00349 0.00491
K1 0.00421 0.00392 0.00191
K2 -0.00251 -0.00218 -0.00972
K3 0.00396 -0.00455 0.00731
K4 -0.00655 -0.00032 0.00998
K5 -0.00459 -0.00690 0.00270
K6 0.00314 -0.00401 0.00285
K7 -0.00017 0.00061 -0.00328
K8 -0.00140 -0.00032 -0.00555
K9 -0.00020 -0.00627 -0.01279
K10 -0.00002 -0.00076 -0.00550
K11 0.00041 0.00132 -0.00168
K12 0.00053 0.00315 -0.00412
Ca1 -0.01091 0.02131 -0.00905
Ca2 -0.00035 0.00018 -0.00686
Se1 -0.00015 0.00660 0.00965
Se2 0.00308 -0.00429 -0.00917
Se3 0.00265 0.05999 0.00469
Se4 0.14157 0.11088 0.50607
Se5 0.00020 -0.01474 -0.00369
Se6 0.00103 0.01306 -0.00227
Se7 -0.00909 -0.06123 -0.01311
Se8 0.00006 0.00266 -0.00652
Pb1 0.00198 0.02916 -0.00599
Pb2 0.00361 -0.00074 -0.01149

Se5 moved by 0.01500 0.00000 0.00000
O1 0.00400 -0.00203 -0.00161
O2 -0.00227 0.00356 -0.00422
O3 0.24146 -0.04476 -0.18180
O4 0.00209 -0.00048 0.00215
O5 0.00969 -0.00261 -0.01841
O6 -0.00503 -0.01301 -0.00203
O7 0.00595 0.01044 0.00441
O8 -0.01370 0.00744 -0.01429
O9 -0.00116 0.00094 0.00276
O10 0.01168 -0.04311 0.02987
O11 -0.00207 -0.00074 -0.00394
O12 -0.02894 -0.01061 -0.01952
O13 0.09586 0.11452 -0.00013
O14 0.17699 -0.05501 0.13426
O15 -0.00441 -0.00039 -0.00267
O16 0.00148 -0.00304 0.00395
O17 0.00084 -0.00555 -0.00190
O18 -0.00245 0.00211 0.00036
O19 0.02441 0.00972 0.02039
O20 -0.01074 0.04557 -0.02796
O21 -0.00969 0.00375 0.02668
O22 0.00961 -0.01056 0.00977
O23 0.00302 -0.00091 -0.00271
O24 -0.00789 -0.01602 -0.00368
F1 0.00074 -0.00243 -0.00190
F2 0.00196 0.00143 -0.00335
F3 -0.00039 0.00021 0.00175
F4 -0.00540 -0.00009 -0.00003
K1 -0.00182 -0.00618 -0.00090
K2 0.00125 0.00068 0.00253
K3 -0.00051 0.00109 0.00294
K4 -0.00430 -0.00219 0.00208
K5 -0.00033 -0.00225 0.00101
K6 0.00141 0.00651 -0.00232
K7 0.00079 0.00018 -0.00060
K8 -0.00091 -0.00030 -0.00306
K9 0.02290 -0.00405 0.00023
K10 -0.00023 0.00160 -0.00884
K11 0.00174 -0.00227 -0.00208
K12 0.00273 -0.00169 0.00095
Ca1 0.01384 0.01713 0.01000
Ca2 -0.00265 -0.00086 -0.00003
Se1 0.00151 0.00977 0.00113
Se2 -0.00118 -0.00370 0.00185
Se3 0.00572 0.05849 0.00415
Se4 0.00714 -0.01669 0.00067
Se5 -0.54221 -0.02182 0.03445
Se6 -0.00046 0.02462 -0.00123
Se7 -0.00223 -0.05951 -0.00910
Se8 -0.00145 0.00432 0.00135
Pb1 -0.00241 0.00003 0.00265
Pb2 0.00604 0.00871 0.01599

Se5 moved by -0.01500 0.00000 0.00000
O1 0.00326 -0.00251 0.00265
O2 -0.00154 0.00197 -0.00168
O3 -0.23331 0.04491 0.17157
O4 0.00757 -0.00131 0.00821
O5 0.00821 -0.00155 -0.01960
O6 -0.00169 -0.00965 0.00101
O7 0.01211 0.01097 0.00540
O8 0.00217 0.00003 -0.00092
O9 -0.00180 -0.00032 0.00604
O10 0.01173 -0.04311 0.03020
O11 0.00448 -0.00221 -0.00207
O12 -0.02762 -0.01015 -0.01943
O13 -0.08899 -0.09718 0.00038
O14 -0.18433 0.05676 -0.13582
O15 0.00036 0.00175 0.00556
O16 0.00098 -0.00140 0.00112
O17 0.00297 0.00442 -0.00850
O18 -0.00224 0.00436 -0.00014
O19 0.03421 0.01155 0.02305
O20 -0.01107 0.04803 -0.03175
O21 -0.00591 0.00010 0.01113
O22 -0.00019 0.00301 0.00416
O23 0.00243 0.00030 -0.00178
O24 -0.00859 -0.00591 -0.00576
F1 -0.00219 0.00305 0.00680
F2 0.00171 0.00119 -0.00261
F3 -0.00196 -0.00275 0.00305
F4 0.00669 -0.00006 -0.00302
K1 0.00157 0.00578 0.00088
K2 0.00106 0.00085 0.00218
K3 -0.00026 0.00103 0.00052
K4 0.00312 0.00111 -0.00384
K5 -0.00060 -0.00205 -0.00029
K6 -0.00038 -0.00365 0.00220
K7 -0.00026 0.00065 -0.00089
K8 -0.00153 -0.00060 -0.00256
K9 -0.02410 0.00040 -0.00004
K10 0.00039 -0.00413 0.00516
K11 -0.00095 0.00432 0.00356
K12 -0.00233 0.00643 -0.00182
Ca1 -0.01266 -0.01542 -0.01017
Ca2 0.00023 0.00054 -0.00021
Se1 -0.00697 0.01543 -0.00788
Se2 0.00021 -0.00434 -0.00431
Se3 0.00473 0.05807 0.00484
Se4 -0.00758 -0.01140 -0.00427
Se5 0.53329 0.00489 -0.01881
Se6 0.00186 0.00218 0.00833
Se7 -0.01583 -0.06578 -0.00281
Se8 0.00008 0.00080 0.00302
Pb1 -0.00234 -0.00060 -0.00125
Pb2 0.00184 -0.00888 -0.01877

Se5 moved by 0.00389 0.01449 0.00001
O1 0.00370 -0.00215 0.00009
O2 -0.00214 0.00319 -0.00386
O3 0.02168 0.06047 -0.01391
O4 0.00630 -0.00278 0.00705
O5 0.00890 -0.00196 -0.01804
O6 -0.00559 -0.01951 -0.00223
O7 0.00664 0.01113 0.00469
O8 -0.01461 0.00942 -0.01495
O9 -0.00149 0.00173 0.00294
O10 0.01179 -0.04344 0.03023
O11 0.00182 -0.00423 -0.00142
O12 -0.02839 -0.01045 -0.01923
O13 0.11235 0.37718 0.00761
O14 -0.00401 0.05480 -0.01232
O15 -0.00214 0.00046 0.00006
O16 0.00083 -0.00318 0.00297
O17 0.00028 -0.00335 -0.00523
O18 -0.00268 0.00241 0.00072
O19 0.02876 0.01102 0.02146
O20 -0.01126 0.04864 -0.03036
O21 -0.00553 0.00516 0.01696
O22 0.00430 -0.01307 0.00733
O23 0.00271 -0.00050 -0.00203
O24 -0.00884 -0.01891 -0.00463
F1 -0.00003 -0.00431 -0.00306
F2 0.00188 0.00129 -0.00320
F3 -0.00030 -0.00032 0.00278
F4 -0.00611 -0.00339 0.00071
K1 -0.00759 0.00657 0.00458
K2 0.00119 0.00070 0.00262
K3 0.00003 0.00154 0.00252
K4 -0.00254 -0.00410 0.00402
K5 -0.00092 -0.00154 0.00119
K6 0.00335 0.00695 -0.00492
K7 0.00033 0.00031 -0.00068
K8 -0.00130 -0.00002 -0.00295
K9 0.00768 -0.00873 0.00024
K10 0.00212 0.00344 -0.01136
K11 -0.00172 0.00746 0.00234
K12 -0.00156 0.00210 -0.00408
Ca1 0.01645 0.02567 0.01202
Ca2 -0.00133 -0.00052 -0.00050
Se1 -0.00450 0.02001 -0.00675
Se2 -0.00067 -0.00427 0.00002
Se3 0.00550 0.05855 0.00407
Se4 0.00636 -0.01783 0.00032
Se5 -0.13974 -0.51667 0.01568
Se6 0.00630 0.02388 0.00601
Se7 -0.00862 -0.06375 -0.00511
Se8 -0.00052 0.00376 0.00173
Pb1 -0.00255 -0.00108 0.00001
Pb2 0.00548 0.00219 0.00786

Se5 moved by -0.00389 -0.01449 -0.00001
O1 0.00356 -0.00240 0.00098
O2 -0.00166 0.00233 -0.00201
O3 -0.02494 -0.05933 0.01906
O4 0.00339 0.00101 0.00334
O5 0.00900 -0.00219 -0.01997
O6 -0.00105 -0.00301 0.00127
O7 0.01143 0.01024 0.00511
O8 0.00324 -0.00210 -0.00021
O9 -0.00144 -0.00112 0.00583
O10 0.01162 -0.04277 0.02984
O11 0.00063 0.00136 -0.00461
O12 -0.02817 -0.01029 -0.01971
O13 -0.12075 -0.38953 -0.00846
O14 -0.01071 -0.05116 -0.00103
O15 -0.00190 0.00093 0.00291
O16 0.00163 -0.00124 0.00207
O17 0.00359 0.00234 -0.00535
O18 -0.00201 0.00407 -0.00052
O19 0.02988 0.01027 0.02203
O20 -0.01051 0.04488 -0.02931
O21 -0.01010 -0.00131 0.02091
O22 0.00501 0.00566 0.00648
O23 0.00275 -0.00010 -0.00246
O24 -0.00771 -0.00288 -0.00491
F1 -0.00141 0.00501 0.00813
F2 0.00178 0.00133 -0.00275
F3 -0.00207 -0.00225 0.00200
F4 0.00755 0.00315 -0.00380
K1 0.00762 -0.00699 -0.00470
K2 0.00112 0.00082 0.00208
K3 -0.00082 0.00059 0.00091
K4 0.00139 0.00311 -0.00586
K5 0.00001 -0.00276 -0.00050
K6 -0.00227 -0.00419 0.00474
K7 0.00021 0.00053 -0.00082
K8 -0.00113 -0.00090 -0.00264
K9 -0.00912 0.00509 -0.00009
K10 -0.00206 -0.00598 0.00792
K11 0.00242 -0.00539 -0.00080
K12 0.00201 0.00279 0.00320
Ca1 -0.01589 -0.02431 -0.01255
Ca2 -0.00110 0.00024 0.00026
Se1 -0.00106 0.00506 0.00002
Se2 -0.00029 -0.00377 -0.00252
Se3 0.00494 0.05801 0.00492
Se4 -0.00690 -0.01019 -0.00383
Se5 0.16513 0.52683 -0.00228
Se6 -0.00470 0.00274 0.00140
Se7 -0.00941 -0.06145 -0.00687
Se8 -0.00085 0.00133 0.00268
Pb1 -0.00220 0.00048 0.00138
Pb2 0.00237 -0.00261 -0.01085

Se5 moved by 0.00249 0.00283 0.01452
O1 0.00320 -0.00311 -0.00528
O2 -0.00421 0.00491 -0.01073
O3 -0.13884 0.04461 0.20152
O4 0.00473 -0.00052 0.00186
O5 0.01003 -0.00131 -0.02528
O6 -0.00406 -0.01148 -0.00016
O7 0.01044 0.00907 0.00063
O8 -0.00901 0.00388 -0.01079
O9 0.00216 0.00147 -0.00388
O10 0.01058 -0.03947 0.02488
O11 -0.00034 -0.00047 0.00162
O12 -0.02866 -0.01057 -0.02285
O13 0.03738 0.10721 0.05668
O14 0.17230 -0.05150 0.23078
O15 -0.00229 -0.00202 -0.01034
O16 0.00027 -0.00141 0.00063
O17 -0.00345 -0.00832 0.00111
O18 -0.00265 0.00200 -0.00265
O19 0.02496 0.00954 0.01875
O20 -0.01237 0.05099 -0.03427
O21 -0.00328 0.00017 0.01847
O22 0.01014 -0.00995 0.01716
O23 0.00433 -0.00205 -0.00845
O24 -0.00858 -0.01413 -0.00129
F1 -0.00176 -0.00231 0.00116
F2 0.00237 0.00210 -0.00656
F3 -0.00046 0.00141 -0.00186
F4 -0.00304 -0.00079 0.00469
K1 -0.00416 0.00738 -0.00422
K2 0.00133 0.00105 0.00609
K3 -0.00036 0.00147 0.00472
K4 0.00262 0.00216 0.01398
K5 -0.00067 -0.00158 0.00361
K6 -0.00188 -0.00451 0.00207
K7 0.00032 -0.00050 0.00243
K8 -0.00101 -0.00007 -0.00103
K9 0.00377 -0.00376 -0.01121
K10 -0.00361 -0.00566 -0.00402
K11 -0.00113 0.00403 -0.00312
K12 0.00443 -0.00433 -0.00046
Ca1 0.00802 0.01359 -0.00236
Ca2 -0.00118 -0.00240 0.00737
Se1 0.00179 0.00918 -0.00226
Se2 -0.00109 -0.00430 0.01076
Se3 0.00422 0.05652 0.01246
Se4 -0.00563 -0.01430 0.00968
Se5 -0.07651 -0.11117 -0.52669
Se6 0.00270 0.02534 -0.01165
Se7 -0.00934 -0.06453 0.00143
Se8 -0.00198 0.00434 0.00726
Pb1 -0.00220 -0.00207 0.00961
Pb2 0.01164 0.01613 0.04002

Se5 moved by -0.00249 -0.00283 -0.01452
O1 0.00407 -0.00143 0.00630
O2 0.00041 0.00063 0.00483
O3 0.14836 -0.04305 -0.20580
O4 0.00487 -0.00124 0.00843
O5 0.00787 -0.00288 -0.01272
O6 -0.00263 -0.01111 -0.00084
O7 0.00756 0.01231 0.00917
O8 -0.00252 0.00357 -0.00455
O9 -0.00508 -0.00086 0.01262
O10 0.01282 -0.04673 0.03517
O11 0.00281 -0.00245 -0.00762
O12 -0.02792 -0.01018 -0.01612
O13 -0.02970 -0.08560 -0.05481
O14 -0.16969 0.05158 -0.22468
O15 -0.00176 0.00336 0.01318
O16 0.00218 -0.00303 0.00443
O17 0.00719 0.00716 -0.01148
O18 -0.00205 0.00446 0.00286
O19 0.03362 0.01173 0.02472
O20 -0.00942 0.04259 -0.02541
O21 -0.01232 0.00369 0.01947
O22 -0.00079 0.00229 -0.00324
O23 0.00112 0.00143 0.00394
O24 -0.00793 -0.00781 -0.00813
F1 0.00033 0.00299 0.00375
F2 0.00130 0.00052 0.00059
F3 -0.00189 -0.00393 0.00663
F4 0.00432 0.00054 -0.00772
K1 0.00398 -0.00771 0.00426
K2 0.00099 0.00047 -0.00137
K3 -0.00043 0.00065 -0.00125
K4 -0.00386 -0.00326 -0.01599
K5 -0.00025 -0.00273 -0.00289
K6 0.00297 0.00735 -0.00219
K7 0.00022 0.00133 -0.00391
K8 -0.00143 -0.00084 -0.00459
K9 -0.00501 0.00005 0.01130
K10 0.00370 0.00312 0.00031
K11 0.00186 -0.00195 0.00460
K12 -0.00399 0.00911 -0.00049
Ca1 -0.00698 -0.01178 0.00226
Ca2 -0.00126 0.00208 -0.00759
Se1 -0.00730 0.01599 -0.00455
Se2 0.00009 -0.00373 -0.01317
Se3 0.00624 0.06004 -0.00346
Se4 0.00524 -0.01376 -0.01312
Se5 0.05547 0.09013 0.52681
Se6 -0.00112 0.00145 0.01871
Se7 -0.00873 -0.06073 -0.01329
Se8 0.00061 0.00080 -0.00287
Pb1 -0.00255 0.00150 -0.00816
Pb2 -0.00358 -0.01618 -0.04231

Se6 moved by 0.01500 0.00000 0.00000
O1 0.00337 -0.00216 0.00198
O2 -0.00169 0.00259 -0.00231
O3 0.00089 -0.00048 0.00171
O4 0.00602 -0.00136 0.00879
O5 0.00845 -0.00209 -0.01906
O6 -0.00877 -0.01546 -0.00136
O7 0.00899 0.01033 0.00537
O8 -0.00656 0.00481 -0.00760
O9 -0.00157 0.00048 0.00452
O10 0.01166 -0.04324 0.02976
O11 -0.00545 0.00115 0.00626
O12 -0.02812 -0.01050 -0.01990
O13 0.00602 0.00930 0.00184
O14 -0.00245 0.00082 -0.01009
O15 -0.00108 0.00135 0.00355
O16 -0.00396 -0.00004 -0.00052
O17 0.14988 -0.03276 -0.12392
O18 -0.00369 0.00355 0.00022
O19 0.03252 0.00948 0.01974
O20 -0.01227 0.04797 -0.03025
O21 -0.01195 0.00348 0.01802
O22 0.19936 -0.11521 0.13301
O23 0.00224 0.00041 -0.00253
O24 0.15616 0.15692 0.05008
F1 0.00039 0.00236 -0.00067
F2 0.00180 0.00115 -0.00302
F3 -0.00032 -0.00820 0.00112
F4 -0.00563 0.00109 0.00016
K1 -0.00094 0.00382 -0.00701
K2 0.00112 0.00065 0.00242
K3 0.00008 0.00119 0.00178
K4 -0.00056 -0.00094 -0.00089
K5 -0.00107 -0.00200 0.00039
K6 -0.00210 0.00347 0.00228
K7 0.00002 0.00098 -0.00031
K8 -0.00460 -0.00180 0.00351
K9 0.00198 -0.00877 -0.00236
K10 -0.00288 -0.00586 -0.00387
K11 0.02720 -0.00134 0.00022
K12 0.00511 0.01113 0.00326
Ca1 0.00995 -0.01130 0.00646
Ca2 -0.00058 0.00105 -0.00020
Se1 0.00461 0.01746 -0.01135
Se2 -0.00008 -0.00462 -0.00297
Se3 0.00541 0.05826 0.00499
Se4 -0.00022 -0.01365 -0.00210
Se5 0.00226 -0.00707 0.00691
Se6 -0.53813 -0.02363 -0.05278
Se7 -0.00695 -0.06638 -0.00478
Se8 0.00377 -0.00025 0.00246
Pb1 -0.00252 -0.00079 -0.00020
Pb2 0.00491 0.02462 -0.01079

Se6 moved by -0.01500 0.00000 0.00000
O1 0.00389 -0.00238 -0.00093
O2 -0.00211 0.00293 -0.00357
O3 -0.00294 0.00240 0.00245
O4 0.00368 -0.00043 0.00166
O5 0.00944 -0.00208 -0.01892
O6 0.00205 -0.00720 0.00038
O7 0.00905 0.01107 0.00443
O8 -0.00497 0.00264 -0.00767
O9 -0.00138 0.00014 0.00428
O10 0.01175 -0.04299 0.03032
O11 0.00783 -0.00403 -0.01215
O12 -0.02844 -0.01025 -0.01905
O13 0.00161 0.01335 -0.00136
O14 -0.01109 0.00286 -0.00213
O15 -0.00298 0.00002 -0.00061
O16 0.00641 -0.00440 0.00551
O17 -0.15093 0.03190 0.12259
O18 -0.00104 0.00292 0.00000
O19 0.02612 0.01180 0.02372
O20 -0.00952 0.04561 -0.02945
O21 -0.00366 0.00042 0.01980
O22 -0.19751 0.11482 -0.12973
O23 0.00321 -0.00100 -0.00195
O24 -0.16678 -0.16750 -0.05574
F1 -0.00184 -0.00171 0.00561
F2 0.00186 0.00146 -0.00293
F3 -0.00203 0.00565 0.00369
F4 0.00700 -0.00139 -0.00322
K1 0.00072 -0.00408 0.00699
K2 0.00119 0.00088 0.00228
K3 -0.00085 0.00093 0.00166
K4 -0.00061 -0.00013 -0.00092
K5 0.00015 -0.00230 0.00031
K6 0.00316 -0.00066 -0.00238
K7 0.00051 -0.00014 -0.00119
K8 0.00214 0.00090 -0.00914
K9 -0.00335 0.00503 0.00251
K10 0.00306 0.00341 0.00024
K11 -0.02659 0.00340 0.00131
K12 -0.00472 -0.00626 -0.00417
Ca1 -0.00889 0.01313 -0.00678
Ca2 -0.00184 -0.00136 -0.00006
Se1 -0.01004 0.00775 0.00443
Se2 -0.00088 -0.00342 0.00048
Se3 0.00504 0.05831 0.00398
Se4 -0.00019 -0.01446 -0.00145
Se5 0.00458 -0.01908 0.00491
Se6 0.54614 0.03164 0.05762
Se7 -0.01113 -0.05888 -0.00717
Se8 -0.00507 0.00533 0.00196
Pb1 -0.00223 0.00020 0.00156
Pb2 0.00304 -0.02480 0.00800

Se6 moved by 0.00389 0.01449 0.00001
O1 0.00356 -0.00252 0.00143
O2 -0.00156 0.00222 -0.00182
O3 -0.00232 -0.00170 0.00003
O4 0.00494 -0.00044 0.00594
O5 0.00890 -0.00190 -0.01876
O6 -0.00181 -0.00948 0.00106
O7 0.00863 0.00970 0.00553
O8 -0.00608 0.00327 -0.00800
O9 -0.00174 0.00017 0.00483
O10 0.01173 -0.04329 0.02995
O11 0.00397 0.00313 -0.00449
O12 -0.02835 -0.01024 -0.01920
O13 0.00223 0.00045 0.00057
O14 -0.01139 -0.00406 -0.01085
O15 -0.00192 0.00139 0.00404
O16 -0.00459 0.00099 -0.00166
O17 0.02317 0.05127 -0.01707
O18 -0.00311 0.00464 0.00022
O19 0.03390 0.00707 0.02645
O20 -0.00921 0.04452 -0.02827
O21 -0.00778 0.00204 0.01898
O22 -0.05166 0.10651 -0.04801
O23 0.00161 0.00130 -0.00185
O24 0.19053 0.35555 0.09720
F1 0.00025 -0.00008 0.00386
F2 0.00182 0.00116 -0.00263
F3 -0.00094 -0.00502 0.00016
F4 -0.00234 -0.00279 -0.00001
K1 0.00337 0.00591 -0.00854
K2 0.00116 0.00068 0.00192
K3 -0.00038 0.00123 0.00116
K4 -0.00061 -0.00014 -0.00110
K5 -0.00047 -0.00211 -0.00049
K6 0.00085 -0.00049 0.00206
K7 0.00059 0.00111 -0.00072
K8 -0.00337 -0.00305 0.00350
K9 -0.00603 0.00782 0.00368
K10 -0.00678 0.00680 0.00421
K11 0.00985 -0.00530 0.00197
K12 0.00632 0.01402 0.00390
Ca1 -0.00223 0.00567 -0.00504
Ca2 -0.00209 0.00112 0.00015
Se1 -0.00337 0.01068 -0.00459
Se2 -0.00003 -0.00396 -0.00322
Se3 0.00537 0.05812 0.00435
Se4 0.00020 -0.01302 -0.00179
Se5 0.01383 -0.00384 0.01458
Se6 -0.17693 -0.54794 -0.02377
Se7 -0.01577 -0.06402 -0.01089
Se8 0.00425 -0.00249 0.00222
Pb1 -0.00238 -0.00054 -0.00021
Pb2 0.01421 0.01990 -0.02098

Se6 moved by -0.00389 -0.01449 -0.00001
O1 0.00370 -0.00203 -0.00040
O2 -0.00225 0.00331 -0.00407
O3 0.00027 0.00361 0.00426
O4 0.00471 -0.00134 0.00437
O5 0.00900 -0.00227 -0.01926
O6 -0.00491 -0.01308 -0.00209
O7 0.00941 0.01171 0.00430
O8 -0.00544 0.00418 -0.00726
O9 -0.00123 0.00045 0.00398
O10 0.01167 -0.04291 0.03010
O11 -0.00147 -0.00604 -0.00159
O12 -0.02822 -0.01051 -0.01976
O13 0.00552 0.02210 0.00003
O14 -0.00203 0.00777 -0.00136
O15 -0.00213 -0.00004 -0.00114
O16 0.00697 -0.00536 0.00668
O17 -0.01898 -0.05201 0.00673
O18 -0.00158 0.00187 0.00000
O19 0.02466 0.01413 0.01693
O20 -0.01261 0.04904 -0.03144
O21 -0.00786 0.00177 0.01890
O22 0.06010 -0.11419 0.06150
O23 0.00382 -0.00188 -0.00262
O24 -0.18601 -0.35164 -0.09630
F1 -0.00168 0.00077 0.00108
F2 0.00184 0.00146 -0.00334
F3 -0.00140 0.00243 0.00456
F4 0.00362 0.00262 -0.00301
K1 -0.00348 -0.00621 0.00834
K2 0.00115 0.00085 0.00279
K3 -0.00040 0.00089 0.00230
K4 -0.00058 -0.00093 -0.00073
K5 -0.00045 -0.00221 0.00121
K6 0.00022 0.00335 -0.00214
K7 -0.00005 -0.00028 -0.00075
K8 0.00091 0.00208 -0.00904
K9 0.00482 -0.01158 -0.00360
K10 0.00670 -0.00920 -0.00773
K11 -0.00899 0.00729 -0.00048
K12 -0.00576 -0.00908 -0.00474
Ca1 0.00317 -0.00409 0.00472
Ca2 -0.00035 -0.00143 -0.00035
Se1 -0.00210 0.01445 -0.00212
Se2 -0.00093 -0.00407 0.00076
Se3 0.00508 0.05844 0.00465
Se4 -0.00058 -0.01507 -0.00178
Se5 -0.00723 -0.02228 -0.00306
Se6 0.15790 0.54862 0.02088
Se7 -0.00218 -0.06116 -0.00110
Se8 -0.00554 0.00751 0.00212
Pb1 -0.00237 -0.00002 0.00163
Pb2 -0.00642 -0.01980 0.01848

Se6 moved by 0.00249 0.00283 0.01452
O1 0.00361 -0.00311 -0.00372
O2 -0.00366 0.00493 -0.00839
O3 -0.00352 -0.00250 0.00574
O4 0.00216 -0.00150 -0.00376
O5 0.00998 -0.00298 -0.02445
O6 -0.00746 -0.01214 -0.00482
O7 0.00891 0.01031 0.00271
O8 -0.00850 0.00682 -0.01121
O9 0.00072 0.00101 -0.00080
O10 0.01055 -0.04025 0.02500
O11 0.00611 -0.00240 -0.00405
O12 -0.02910 -0.01133 -0.02342
O13 0.00677 0.01438 0.00517
O14 -0.00226 0.00195 0.00950
O15 -0.00025 0.00026 -0.00565
O16 -0.00005 -0.00221 0.00049
O17 -0.10517 0.04473 0.18863
O18 -0.00098 0.00220 -0.00383
O19 0.02540 0.01105 0.02625
O20 -0.01068 0.04801 -0.03101
O21 -0.00689 0.00263 0.02398
O22 0.14104 -0.08756 0.17919
O23 0.00375 -0.00168 -0.00888
O24 0.10059 0.16773 0.10465
F1 0.00015 0.00372 -0.00399
F2 0.00236 0.00179 -0.00624
F3 -0.00086 0.00199 -0.00022
F4 -0.00554 0.00239 0.00479
K1 -0.00442 -0.00427 -0.00196
K2 0.00134 0.00063 0.00510
K3 -0.00031 0.00056 0.00541
K4 -0.00064 -0.00084 0.00150
K5 -0.00078 -0.00289 0.00401
K6 0.00006 0.00588 0.01279
K7 0.00070 0.00023 0.00179
K8 0.00241 0.00242 0.00922
K9 -0.00322 0.00351 -0.00287
K10 -0.00436 0.00450 -0.00740
K11 0.00629 0.00083 -0.01017
K12 0.00432 0.00704 -0.00276
Ca1 0.01192 -0.01960 0.00882
Ca2 -0.00209 -0.00047 0.00661
Se1 0.00038 0.01426 0.00615
Se2 -0.00122 -0.00414 0.00745
Se3 0.00531 0.05692 0.01167
Se4 -0.00043 -0.01371 0.00410
Se5 0.00061 -0.00704 -0.00736
Se6 -0.13995 -0.11151 -0.50412
Se7 -0.00648 -0.06428 -0.00595
Se8 -0.00424 0.00278 0.01020
Pb1 -0.00203 0.00035 0.01082
Pb2 -0.00035 -0.02940 0.00533

Se6 moved by -0.00249 -0.00283 -0.01452
O1 0.00365 -0.00143 0.00477
O2 -0.00015 0.00060 0.00250
O3 0.00153 0.00446 -0.00158
O4 0.00750 -0.00028 0.01411
O5 0.00792 -0.00119 -0.01355
O6 0.00076 -0.01051 0.00378
O7 0.00913 0.01110 0.00709
O8 -0.00304 0.00065 -0.00409
O9 -0.00367 -0.00038 0.00958
O10 0.01285 -0.04597 0.03506
O11 -0.00367 -0.00052 -0.00203
O12 -0.02747 -0.00942 -0.01552
O13 0.00090 0.00830 -0.00467
O14 -0.01116 0.00193 -0.02172
O15 -0.00379 0.00114 0.00856
O16 0.00251 -0.00223 0.00461
O17 0.09945 -0.04616 -0.18907
O18 -0.00367 0.00427 0.00402
O19 0.03323 0.01009 0.01735
O20 -0.01109 0.04552 -0.02863
O21 -0.00871 0.00120 0.01392
O22 -0.14260 0.08769 -0.17418
O23 0.00169 0.00108 0.00440
O24 -0.11206 -0.18221 -0.11420
F1 -0.00159 -0.00310 0.00894
F2 0.00131 0.00082 0.00029
F3 -0.00150 -0.00458 0.00501
F4 0.00689 -0.00259 -0.00786
K1 0.00426 0.00398 0.00200
K2 0.00097 0.00089 -0.00039
K3 -0.00048 0.00156 -0.00196
K4 -0.00055 -0.00024 -0.00331
K5 -0.00013 -0.00141 -0.00330
K6 0.00099 -0.00310 -0.01310
K7 -0.00016 0.00062 -0.00330
K8 -0.00474 -0.00328 -0.01460
K9 0.00190 -0.00719 0.00307
K10 0.00445 -0.00693 0.00369
K11 -0.00559 0.00122 0.01165
K12 -0.00388 -0.00219 0.00180
Ca1 -0.01096 0.02134 -0.00899
Ca2 -0.00036 0.00020 -0.00686
Se1 -0.00585 0.01093 -0.01291
Se2 0.00024 -0.00390 -0.00990
Se3 0.00514 0.05965 -0.00268
Se4 0.00003 -0.01441 -0.00762
Se5 0.00603 -0.01915 0.01912
Se6 0.15689 0.12360 0.51021
Se7 -0.01162 -0.06096 -0.00616
Se8 0.00283 0.00230 -0.00585
Pb1 -0.00272 -0.00094 -0.00941
Pb2 0.00819 0.02909 -0.00811

Se7 moved by 0.01500 0.00000 0.00000
O1 -0.00104 -0.00585 -0.00096
O2 -0.00145 0.00138 -0.00103
O3 -0.00280 0.00171 0.00232
O4 0.00501 -0.00093 0.00573
O5 0.00888 -0.00194 -0.01896
O6 -0.00356 -0.01155 -0.00039
O7 0.00902 0.01061 0.00485
O8 -0.00572 0.00368 -0.00784
O9 -0.00181 0.00056 0.00460
O10 0.01128 -0.04267 0.02973
O11 0.00200 -0.00149 -0.00190
O12 -0.02828 -0.01028 -0.01947
O13 0.00180 0.01120 0.00126
O14 -0.01414 0.00237 -0.00956
O15 -0.00747 0.00234 0.00631
O16 0.00203 -0.00340 0.00162
O17 -0.00291 0.00227 -0.00680
O18 -0.00255 0.00570 -0.00022
O19 0.24391 0.11731 0.13507
O20 0.05723 -0.02853 0.00425
O21 0.15327 -0.03440 -0.15669
O22 0.00124 -0.00083 0.00533
O23 0.00336 -0.00007 -0.00260
O24 -0.00786 -0.00989 -0.00464
F1 -0.00069 0.00038 0.00247
F2 0.00191 0.00216 -0.00532
F3 -0.00567 -0.00143 0.00322
F4 0.00190 -0.00171 -0.00208
K1 -0.00015 -0.00010 0.00033
K2 0.00005 0.00197 0.00369
K3 -0.00009 0.00123 0.00176
K4 -0.00064 -0.00065 -0.00127
K5 -0.00078 -0.00195 0.00040
K6 0.00055 0.00152 0.00017
K7 -0.00070 0.00436 -0.00540
K8 -0.00101 -0.00511 -0.00466
K9 -0.00545 -0.00186 0.00379
K10 0.00054 -0.00750 -0.00372
K11 0.00087 0.00674 -0.00244
K12 0.00198 0.00895 0.00141
Ca1 0.00057 0.00021 -0.00031
Ca2 0.00741 -0.00640 0.00666
Se1 -0.00229 0.01274 -0.00450
Se2 0.00549 0.00031 -0.00587
Se3 0.00524 0.05786 0.00456
Se4 -0.00001 -0.01396 -0.00175
Se5 0.01009 -0.01448 0.00462
Se6 0.00290 0.00579 0.00736
Se7 -0.52082 -0.05480 0.02017
Se8 -0.00043 0.00289 0.00445
Pb1 -0.00222 -0.00130 0.00075
Pb2 0.08207 -0.00319 0.00149

Se7 moved by -0.01500 0.00000 0.00000
O1 0.00837 0.00136 0.00201
O2 -0.00237 0.00418 -0.00489
O3 0.00080 0.00021 0.00189
O4 0.00467 -0.00086 0.00464
O5 0.00902 -0.00223 -0.01903
O6 -0.00312 -0.01105 -0.00061
O7 0.00902 0.01080 0.00497
O8 -0.00580 0.00376 -0.00743
O9 -0.00115 0.00006 0.00420
O10 0.01214 -0.04357 0.03036
O11 0.00044 -0.00142 -0.00414
O12 -0.02828 -0.01048 -0.01948
O13 0.00588 0.01143 -0.00075
O14 0.00073 0.00149 -0.00260
O15 0.00342 -0.00098 -0.00350
O16 0.00038 -0.00106 0.00341
O17 0.00670 -0.00342 -0.00359
O18 -0.00213 0.00074 0.00045
O19 -0.20530 -0.10497 -0.10363
O20 -0.08024 0.12131 -0.06382
O21 -0.16250 0.03716 0.18205
O22 0.00810 -0.00678 0.00858
O23 0.00206 -0.00056 -0.00190
O24 -0.00869 -0.01202 -0.00482
F1 -0.00076 0.00027 0.00249
F2 0.00176 0.00044 -0.00058
F3 0.00336 -0.00108 0.00152
F4 -0.00056 0.00150 -0.00098
K1 -0.00003 -0.00020 -0.00034
K2 0.00227 -0.00048 0.00097
K3 -0.00070 0.00089 0.00168
K4 -0.00054 -0.00042 -0.00054
K5 -0.00013 -0.00235 0.00030
K6 0.00051 0.00130 -0.00031
K7 0.00130 -0.00356 0.00395
K8 -0.00143 0.00427 -0.00093
K9 0.00414 -0.00181 -0.00370
K10 -0.00045 0.00499 0.00010
K11 -0.00014 -0.00470 0.00392
K12 -0.00157 -0.00419 -0.00234
Ca1 0.00043 0.00154 0.00005
Ca2 -0.01003 0.00612 -0.00693
Se1 -0.00324 0.01241 -0.00223
Se2 -0.00661 -0.00841 0.00356
Se3 0.00521 0.05872 0.00442
Se4 -0.00039 -0.01415 -0.00181
Se5 -0.00351 -0.01165 0.00703
Se6 -0.00128 0.02099 -0.00020
Se7 0.51798 -0.05956 -0.00765
Se8 -0.00082 0.00225 -0.00005
Pb1 -0.00252 0.00074 0.00064
Pb2 -0.07442 0.00301 -0.00439

Se7 moved by 0.00389 0.01449 0.00001
O1 0.00831 0.00296 0.00246
O2 -0.00177 0.00391 -0.00262
O3 -0.00262 0.00190 0.00306
O4 0.00542 -0.00120 0.00656
O5 0.00849 -0.00237 -0.01805
O6 -0.00345 -0.01162 0.00011
O7 0.00907 0.01106 0.00557
O8 -0.00534 0.00348 -0.00689
O9 -0.00186 0.00022 0.00537
O10 0.01272 -0.04645 0.03224
O11 0.00101 -0.00142 -0.00126
O12 -0.02773 -0.01085 -0.01890
O13 0.00303 0.01261 0.00088
O14 -0.01064 0.00193 -0.00798
O15 0.00166 0.00418 -0.00355
O16 -0.00111 -0.00816 0.00060
O17 0.00178 0.00258 -0.00683
O18 -0.00512 -0.00323 -0.00206
O19 0.17118 0.14732 0.11194
O20 -0.05854 0.32775 -0.13558
O21 0.00242 0.06509 0.01759
O22 0.00427 -0.00361 0.00695
O23 0.00172 -0.00318 -0.00486
O24 -0.00578 -0.01177 -0.00328
F1 -0.00079 0.00038 0.00316
F2 0.00198 -0.00070 0.00191
F3 0.00054 -0.00330 0.00095
F4 0.00065 -0.00137 -0.00266
K1 0.00006 -0.00009 -0.00034
K2 0.00148 -0.00313 0.00419
K3 -0.00058 0.00101 0.00071
K4 -0.00063 -0.00063 -0.00156
K5 -0.00027 -0.00216 -0.00085
K6 0.00057 0.00153 -0.00065
K7 0.00517 0.00636 -0.00671
K8 -0.00650 0.00884 -0.00007
K9 -0.00231 -0.00309 0.00199
K10 -0.00389 0.00400 0.00311
K11 0.00353 0.00726 -0.00510
K12 0.00439 0.00843 0.00346
Ca1 0.00004 0.00092 -0.00075
Ca2 -0.00921 0.01033 -0.00751
Se1 -0.00243 0.01284 -0.00551
Se2 -0.00317 -0.00651 0.00124
Se3 0.00480 0.06019 0.00314
Se4 -0.00017 -0.01419 -0.00311
Se5 0.00808 -0.01538 0.00355
Se6 -0.00230 0.01091 0.00364
Se7 -0.13958 -0.56797 0.01115
Se8 0.00451 0.01053 0.00676
Pb1 -0.00189 0.00138 0.00057
Pb2 0.03085 -0.00758 0.00382

Se7 moved by -0.00389 -0.01449 -0.00001
O1 -0.00111 -0.00758 -0.00143
O2 -0.00203 0.00159 -0.00325
O3 0.00064 0.00001 0.00110
O4 0.00424 -0.00059 0.00376
O5 0.00942 -0.00179 -0.01998
O6 -0.00322 -0.01098 -0.00111
O7 0.00898 0.01035 0.00423
O8 -0.00619 0.00396 -0.00841
O9 -0.00108 0.00042 0.00341
O10 0.01069 -0.03974 0.02779
O11 0.00145 -0.00148 -0.00481
O12 -0.02884 -0.00989 -0.02007
O13 0.00463 0.00995 -0.00038
O14 -0.00274 0.00190 -0.00428
O15 -0.00578 -0.00278 0.00657
O16 0.00356 0.00383 0.00443
O17 0.00200 -0.00363 -0.00361
O18 0.00039 0.00975 0.00222
O19 -0.12090 -0.12818 -0.07326
O20 0.04317 -0.24973 0.08709
O21 -0.01873 -0.06161 0.02125
O22 0.00505 -0.00396 0.00694
O23 0.00376 0.00259 0.00029
O24 -0.01072 -0.01007 -0.00615
F1 -0.00066 0.00027 0.00179
F2 0.00168 0.00331 -0.00791
F3 -0.00288 0.00073 0.00383
F4 0.00069 0.00115 -0.00035
K1 -0.00025 -0.00021 0.00032
K2 0.00081 0.00465 0.00048
K3 -0.00020 0.00112 0.00275
K4 -0.00055 -0.00044 -0.00024
K5 -0.00065 -0.00213 0.00158
K6 0.00049 0.00128 0.00053
K7 -0.00475 -0.00556 0.00538
K8 0.00398 -0.00969 -0.00551
K9 0.00100 -0.00053 -0.00185
K10 0.00414 -0.00660 -0.00691
K11 -0.00278 -0.00525 0.00651
K12 -0.00411 -0.00368 -0.00450
Ca1 0.00098 0.00083 0.00050
Ca2 0.00700 -0.01068 0.00750
Se1 -0.00310 0.01230 -0.00118
Se2 0.00223 -0.00146 -0.00372
Se3 0.00564 0.05634 0.00590
Se4 -0.00023 -0.01393 -0.00041
Se5 -0.00149 -0.01073 0.00823
Se6 0.00386 0.01576 0.00358
Se7 0.12442 0.46084 -0.03057
Se8 -0.00588 -0.00546 -0.00226
Pb1 -0.00285 -0.00198 0.00090
Pb2 -0.02318 0.00739 -0.00669

Se7 moved by 0.00249 0.00283 0.01452
O1 -0.00083 -0.00463 -0.00003
O2 -0.00282 0.00311 -0.00569
O3 -0.00009 0.00051 -0.00135
O4 0.00275 -0.00074 -0.00117
O5 0.00985 -0.00237 -0.02217
O6 -0.00338 -0.01135 -0.00289
O7 0.00863 0.00991 0.00207
O8 -0.00770 0.00509 -0.01238
O9 0.00018 0.00080 -0.00048
O10 0.01057 -0.04014 0.02713
O11 0.00342 -0.00087 -0.00853
O12 -0.02901 -0.01052 -0.02147
O13 0.00413 0.00998 -0.00152
O14 -0.00646 0.00127 -0.00657
O15 0.00515 0.00120 0.00702
O16 0.00177 -0.00375 0.00813
O17 0.00178 0.00310 -0.00358
O18 -0.00187 0.00893 0.00102
O19 0.18363 0.11623 0.16901
O20 0.02166 -0.04032 0.07751
O21 -0.13751 0.05953 0.26731
O22 0.00330 -0.00103 0.00480
O23 0.00020 -0.00089 -0.00113
O24 -0.00778 -0.00847 -0.00276
F1 -0.00032 0.00033 -0.00014
F2 0.00181 0.00373 -0.00758
F3 -0.00563 -0.00391 0.00785
F4 0.00082 -0.00122 -0.00290
K1 -0.00006 -0.00005 0.00191
K2 0.00171 0.00391 0.01266
K3 -0.00027 0.00091 0.00435
K4 -0.00052 -0.00045 0.00160
K5 -0.00065 -0.00252 0.00311
K6 0.00054 0.00128 0.00247
K7 -0.00556 -0.00309 -0.00037
K8 -0.00461 0.00365 -0.00542
K9 0.00207 0.00099 0.01185
K10 -0.00107 0.00265 -0.00756
K11 -0.00056 -0.00411 0.00117
K12 0.00164 0.00743 -0.00316
Ca1 0.00053 0.00060 0.00452
Ca2 0.01354 -0.01090 0.00887
Se1 -0.00297 0.01235 0.00409
Se2 0.00124 -0.00298 0.00179
Se3 0.00520 0.05729 0.00848
Se4 0.00031 -0.01434 0.00503
Se5 0.00203 -0.01201 0.01282
Se6 0.00161 0.00684 0.00504
Se7 -0.08172 -0.13971 -0.52675
Se8 0.00037 0.00297 -0.00246
Pb1 -0.00243 -0.00118 0.00647
Pb2 0.01343 -0.00306 -0.01998

Se7 moved by -0.00249 -0.00283 -0.01452
O1 0.00810 0.00014 0.00110
O2 -0.00099 0.00243 -0.00021
O3 -0.00192 0.00144 0.00555
O4 0.00693 -0.00104 0.01156
O5 0.00804 -0.00180 -0.01581
O6 -0.00330 -0.01126 0.00190
O7 0.00941 0.01150 0.00775
O8 -0.00382 0.00235 -0.00286
O9 -0.00315 -0.00019 0.00929
O10 0.01285 -0.04612 0.03298
O11 -0.00099 -0.00207 0.00252
O12 -0.02754 -0.01023 -0.01747
O13 0.00352 0.01267 0.00204
O14 -0.00693 0.00258 -0.00574
O15 -0.00915 0.00016 -0.00416
O16 0.00071 -0.00070 -0.00306
O17 0.00202 -0.00420 -0.00692
O18 -0.00283 -0.00255 -0.00079
O19 -0.13683 -0.09982 -0.12963
O20 -0.04228 0.12932 -0.13603
O21 0.13412 -0.05691 -0.24135
O22 0.00600 -0.00656 0.00904
O23 0.00524 0.00027 -0.00332
O24 -0.00878 -0.01342 -0.00678
F1 -0.00114 0.00033 0.00509
F2 0.00185 -0.00110 0.00166
F3 0.00333 0.00136 -0.00308
F4 0.00053 0.00105 -0.00016
K1 -0.00013 -0.00027 -0.00192
K2 0.00061 -0.00235 -0.00779
K3 -0.00052 0.00121 -0.00092
K4 -0.00066 -0.00062 -0.00341
K5 -0.00027 -0.00179 -0.00241
K6 0.00052 0.00154 -0.00261
K7 0.00612 0.00392 -0.00116
K8 0.00219 -0.00457 -0.00025
K9 -0.00349 -0.00471 -0.01201
K10 0.00123 -0.00521 0.00400
K11 0.00128 0.00618 0.00040
K12 -0.00128 -0.00270 0.00228
Ca1 0.00048 0.00111 -0.00477
Ca2 -0.01605 0.01058 -0.00925
Se1 -0.00255 0.01281 -0.01084
Se2 -0.00228 -0.00509 -0.00417
Se3 0.00524 0.05930 0.00047
Se4 -0.00071 -0.01376 -0.00862
Se5 0.00468 -0.01416 -0.00108
Se6 0.00002 0.01997 0.00231
Se7 0.06227 0.02529 0.52962
Se8 -0.00170 0.00221 0.00678
Pb1 -0.00232 0.00062 -0.00511
Pb2 -0.00569 0.00285 0.01736

Se8 moved by 0.01500 0.00000 0.00000
O1 0.00362 -0.00385 -0.00072
O2 -0.00445 0.00525 -0.00461
O3 -0.00125 0.00093 0.00276
O4 0.00420 -0.00043 0.00691
O5 0.01172 -0.00160 -0.01880
O6 -0.00310 -0.01111 -0.00064
O7 0.00897 0.01043 0.00518
O8 -0.00561 0.00350 -0.00739
O9 -0.00080 0.00126 0.00506
O10 0.00528 -0.04001 0.02558
O11 0.00064 -0.00162 -0.00285
O12 -0.02876 -0.00939 -0.01821
O13 0.00405 0.01125 0.00090
O14 -0.00650 0.00278 -0.00411
O15 -0.00450 0.00271 0.00065
O16 0.15757 -0.11387 0.12210
O17 0.00038 0.00119 0.00096
O18 0.19101 0.16177 0.04834
O19 0.02789 0.01073 0.02150
O20 -0.00685 0.03908 -0.02685
O21 -0.00733 0.00003 0.01929
O22 0.00586 -0.00511 0.00854
O23 0.17534 -0.03897 -0.13522
O24 -0.01196 -0.01303 -0.00548
F1 -0.00067 0.00035 0.00232
F2 0.00399 -0.00042 -0.00724
F3 -0.00809 -0.00250 0.00443
F4 0.00134 0.00088 -0.00324
K1 0.00034 -0.00026 0.00011
K2 0.00266 0.00614 0.00012
K3 -0.00061 0.00097 0.00253
K4 -0.00062 -0.00022 -0.00073
K5 -0.00030 -0.00249 0.00059
K6 0.00062 0.00133 -0.00043
K7 -0.00034 -0.00621 -0.00271
K8 0.02655 -0.00254 -0.00304
K9 -0.00054 -0.00215 -0.00007
K10 -0.00199 0.00167 -0.00863
K11 -0.00062 0.00301 0.00413
K12 0.00436 -0.00270 0.00272
Ca1 -0.00065 0.00103 0.00002
Ca2 0.00866 0.02230 0.00803
Se1 -0.00347 0.01255 -0.00383
Se2 0.00167 -0.01028 0.00170
Se3 0.01129 0.05386 0.00623
Se4 0.00024 -0.01370 -0.00269
Se5 0.00256 -0.01271 0.00456
Se6 0.00523 0.01727 -0.00161
Se7 -0.00883 -0.05726 -0.00598
Se8 -0.54872 -0.00605 -0.03046
Pb1 -0.01623 -0.00714 -0.00401
Pb2 0.00678 -0.00670 -0.00568

Se8 moved by -0.01500 0.00000 0.00000
O1 0.00369 -0.00064 0.00175
O2 0.00065 0.00028 -0.00129
O3 -0.00079 0.00101 0.00146
O4 0.00547 -0.00134 0.00348
O5 0.00620 -0.00257 -0.01921
O6 -0.00357 -0.01149 -0.00036
O7 0.00907 0.01097 0.00463
O8 -0.00591 0.00394 -0.00787
O9 -0.00216 -0.00067 0.00376
O10 0.01816 -0.04620 0.03445
O11 0.00179 -0.00129 -0.00318
O12 -0.02786 -0.01134 -0.02071
O13 0.00364 0.01139 -0.00038
O14 -0.00693 0.00111 -0.00806
O15 0.00051 -0.00131 0.00222
O16 -0.15821 0.11531 -0.12466
O17 0.00344 -0.00227 -0.01134
O18 -0.18416 -0.14201 -0.04353
O19 0.03058 0.01048 0.02191
O20 -0.01492 0.05447 -0.03283
O21 -0.00828 0.00380 0.01860
O22 0.00349 -0.00250 0.00537
O23 -0.17599 0.03997 0.14186
O24 -0.00459 -0.00888 -0.00395
F1 -0.00078 0.00030 0.00263
F2 -0.00033 0.00306 0.00130
F3 0.00578 -0.00008 0.00034
F4 0.00001 -0.00111 0.00016
K1 -0.00052 -0.00005 -0.00012
K2 -0.00032 -0.00463 0.00460
K3 -0.00017 0.00115 0.00092
K4 -0.00057 -0.00085 -0.00108
K5 -0.00061 -0.00182 0.00013
K6 0.00045 0.00149 0.00028
K7 0.00092 0.00710 0.00124
K8 -0.02914 0.00164 -0.00262
K9 -0.00079 -0.00153 0.00023
K10 0.00208 -0.00414 0.00494
K11 0.00137 -0.00096 -0.00262
K12 -0.00393 0.00755 -0.00369
Ca1 0.00163 0.00072 -0.00027
Ca2 -0.01114 -0.02259 -0.00823
Se1 -0.00207 0.01260 -0.00291
Se2 -0.00268 0.00221 -0.00408
Se3 -0.00079 0.06270 0.00282
Se4 -0.00062 -0.01441 -0.00088
Se5 0.00409 -0.01346 0.00712
Se6 -0.00361 0.00950 0.00871
Se7 -0.00921 -0.06791 -0.00598
Se8 0.54512 -0.00971 0.02692
Pb1 0.01142 0.00654 0.00521
Pb2 0.00113 0.00644 0.00284

Se8 moved by 0.00389 0.01449 0.00001
O1 0.00535 -0.00605 0.00198
O2 -0.00092 0.00101 -0.00175
O3 -0.00118 0.00087 0.00178
O4 0.00446 -0.00095 0.00520
O5 0.00998 -0.00111 -0.01893
O6 -0.00338 -0.01117 -0.00027
O7 0.00937 0.01068 0.00526
O8 -0.00554 0.00341 -0.00735
O9 -0.00123 0.00238 0.00435
O10 0.00629 -0.04100 0.02507
O11 0.00130 -0.00121 -0.00274
O12 -0.02868 -0.00949 -0.01712
O13 0.00308 0.00985 0.00096
O14 -0.00767 0.00142 -0.00905
O15 -0.00046 0.00044 0.00152
O16 -0.06519 0.14273 -0.08637
O17 0.00549 0.00366 -0.00881
O18 0.19689 0.28064 0.07000
O19 0.03074 0.00831 0.02099
O20 -0.00900 0.03539 -0.02694
O21 -0.00852 -0.00057 0.01809
O22 0.00437 -0.00293 0.00703
O23 0.01402 0.06509 0.00237
O24 -0.00659 -0.00845 -0.00270
F1 -0.00077 0.00028 0.00274
F2 0.00213 -0.00110 -0.00669
F3 -0.00484 -0.00670 0.00406
F4 0.00107 -0.00050 -0.00030
K1 -0.00018 0.00000 -0.00035
K2 0.00426 0.00545 -0.00191
K3 -0.00009 0.00152 0.00173
K4 -0.00056 -0.00055 -0.00131
K5 -0.00079 -0.00180 0.00054
K6 0.00053 0.00130 -0.00028
K7 -0.00585 0.00666 0.00318
K8 0.00687 -0.00594 -0.00221
K9 -0.00079 -0.00154 0.00020
K10 0.00300 0.00416 -0.01072
K11 0.00077 -0.00071 0.00208
K12 -0.00202 0.00607 -0.00385
Ca1 0.00078 0.00099 -0.00121
Ca2 0.00997 0.02547 0.00826
Se1 -0.00262 0.01225 -0.00374
Se2 -0.00597 -0.00186 -0.00558
Se3 0.01111 0.05340 0.00605
Se4 -0.00068 -0.01375 -0.00204
Se5 0.00484 -0.01223 0.00684
Se6 -0.00075 0.01007 0.00379
Se7 -0.00868 -0.05333 -0.00729
Se8 -0.14981 -0.51655 0.01411
Pb1 -0.01042 -0.00616 0.00400
Pb2 -0.00350 0.01210 0.00737

Se8 moved by -0.00389 -0.01449 -0.00001
O1 0.00184 0.00141 -0.00099
O2 -0.00289 0.00449 -0.00416
O3 -0.00086 0.00107 0.00244
O4 0.00521 -0.00082 0.00519
O5 0.00793 -0.00303 -0.01904
O6 -0.00329 -0.01142 -0.00073
O7 0.00866 0.01072 0.00454
O8 -0.00598 0.00403 -0.00793
O9 -0.00172 -0.00176 0.00444
O10 0.01705 -0.04511 0.03494
O11 0.00115 -0.00171 -0.00331
O12 -0.02791 -0.01123 -0.02177
O13 0.00459 0.01278 -0.00043
O14 -0.00576 0.00244 -0.00315
O15 -0.00357 0.00087 0.00138
O16 0.06536 -0.14645 0.08898
O17 -0.00164 -0.00481 -0.00167
O18 -0.18230 -0.25763 -0.06313
O19 0.02793 0.01298 0.02252
O20 -0.01275 0.05799 -0.03267
O21 -0.00714 0.00442 0.01988
O22 0.00493 -0.00464 0.00684
O23 -0.00764 -0.06545 -0.00755
O24 -0.00994 -0.01342 -0.00675
F1 -0.00068 0.00038 0.00221
F2 0.00154 0.00371 0.00065
F3 0.00243 0.00415 0.00074
F4 0.00028 0.00030 -0.00275
K1 -0.00001 -0.00032 0.00034
K2 -0.00197 -0.00389 0.00667
K3 -0.00069 0.00059 0.00174
K4 -0.00062 -0.00051 -0.00051
K5 -0.00014 -0.00252 0.00019
K6 0.00053 0.00151 0.00014
K7 0.00622 -0.00574 -0.00458
K8 -0.00921 0.00498 -0.00340
K9 -0.00055 -0.00212 -0.00006
K10 -0.00281 -0.00665 0.00687
K11 -0.00001 0.00277 -0.00057
K12 0.00239 -0.00125 0.00287
Ca1 0.00022 0.00074 0.00096
Ca2 -0.01207 -0.02548 -0.00827
Se1 -0.00292 0.01291 -0.00300
Se2 0.00505 -0.00605 0.00313
Se3 -0.00055 0.06306 0.00290
Se4 0.00028 -0.01434 -0.00151
Se5 0.00184 -0.01394 0.00483
Se6 0.00234 0.01662 0.00339
Se7 -0.00940 -0.07192 -0.00485
Se8 0.13026 0.50402 -0.01306
Pb1 0.00555 0.00545 -0.00275
Pb2 0.01146 -0.01223 -0.01022

Se8 moved by 0.00249 0.00283 0.01452
O1 0.00365 -0.00145 0.00565
O2 -0.00145 0.00377 -0.00149
O3 0.00098 0.00070 -0.00202
O4 0.00159 -0.00251 -0.00854
O5 0.00773 -0.00297 -0.02311
O6 -0.00465 -0.01314 -0.00414
O7 0.00975 0.01112 0.00235
O8 -0.00816 0.00635 -0.01317
O9 0.00155 0.00427 -0.00300
O10 0.01192 -0.04584 0.03061
O11 0.00359 -0.00235 -0.01072
O12 -0.02627 -0.01115 -0.02111
O13 0.00394 0.01181 -0.00215
O14 -0.00874 0.00308 -0.00857
O15 -0.00264 0.00282 0.01031
O16 0.12681 -0.11479 0.20380
O17 0.00675 -0.00509 -0.00595
O18 0.10663 0.13716 0.08967
O19 0.02920 0.01089 0.02284
O20 -0.00774 0.04060 -0.02224
O21 -0.00943 -0.00065 0.02115
O22 0.00270 -0.00204 0.00153
O23 -0.13126 0.05579 0.21838
O24 -0.01109 -0.01179 -0.00755
F1 -0.00026 0.00027 -0.00065
F2 0.00134 -0.00129 -0.00276
F3 -0.00619 -0.00278 0.00852
F4 0.00141 0.00164 -0.00719
K1 -0.00014 -0.00033 0.00344
K2 -0.00060 -0.00401 0.00238
K3 0.00003 0.00160 0.00332
K4 -0.00030 -0.00122 0.00159
K5 -0.00103 -0.00132 0.00227
K6 0.00027 0.00175 0.00341
K7 -0.00217 0.00472 -0.00743
K8 0.00604 -0.00079 -0.01298
K9 -0.00086 -0.00217 0.00275
K10 -0.00579 -0.00619 -0.00150
K11 0.00197 0.00475 0.01306
K12 0.00551 -0.00498 0.00336
Ca1 0.00063 -0.00076 0.00769
Ca2 0.00379 0.01323 -0.00515
Se1 0.00018 0.01306 0.00791
Se2 0.00146 -0.00933 -0.00933
Se3 0.00238 0.06054 0.00798
Se4 -0.00195 -0.01550 0.00738
Se5 0.00273 -0.01315 0.01115
Se6 0.00127 0.01318 0.01101
Se7 -0.00676 -0.05628 -0.01195
Se8 -0.11050 -0.08331 -0.54060
Pb1 0.00195 0.00441 0.03598
Pb2 0.00026 0.00964 -0.00614

Se8 moved by -0.00249 -0.00283 -0.01452
O1 0.00363 -0.00315 -0.00459
O2 -0.00230 0.00166 -0.00434
O3 -0.00301 0.00125 0.00623
O4 0.00807 0.00071 0.01884
O5 0.01012 -0.00117 -0.01484
O6 -0.00203 -0.00947 0.00315
O7 0.00830 0.01030 0.00747
O8 -0.00336 0.00109 -0.00210
O9 -0.00450 -0.00360 0.01178
O10 0.01150 -0.04039 0.02952
O11 -0.00115 -0.00056 0.00468
O12 -0.03022 -0.00958 -0.01783
O13 0.00374 0.01083 0.00266
O14 -0.00469 0.00081 -0.00363
O15 -0.00139 -0.00149 -0.00745
O16 -0.13416 0.12037 -0.20925
O17 -0.00298 0.00401 -0.00456
O18 -0.10649 -0.12565 -0.08983
O19 0.02936 0.01039 0.02060
O20 -0.01407 0.05305 -0.03748
O21 -0.00618 0.00452 0.01668
O22 0.00661 -0.00556 0.01236
O23 0.12520 -0.05511 -0.21213
O24 -0.00544 -0.01015 -0.00193
F1 -0.00119 0.00038 0.00561
F2 0.00231 0.00386 -0.00317
F3 0.00387 0.00031 -0.00378
F4 -0.00005 -0.00189 0.00412
K1 -0.00004 0.00003 -0.00344
K2 0.00290 0.00552 0.00231
K3 -0.00080 0.00053 0.00011
K4 -0.00088 0.00014 -0.00342
K5 0.00010 -0.00297 -0.00157
K6 0.00079 0.00106 -0.00356
K7 0.00269 -0.00385 0.00591
K8 -0.00852 -0.00010 0.00741
K9 -0.00047 -0.00150 -0.00259
K10 0.00594 0.00372 -0.00211
K11 -0.00127 -0.00272 -0.01171
K12 -0.00512 0.00983 -0.00428
Ca1 0.00038 0.00252 -0.00794
Ca2 -0.00618 -0.01356 0.00483
Se1 -0.00567 0.01209 -0.01461
Se2 -0.00251 0.00144 0.00686
Se3 0.00804 0.05597 0.00088
Se4 0.00152 -0.01261 -0.01091
Se5 0.00394 -0.01304 0.00054
Se6 0.00037 0.01360 -0.00385
Se7 -0.01130 -0.06901 0.00005
Se8 0.12550 0.07201 0.54496
Pb1 -0.00661 -0.00495 -0.03404
Pb2 0.00771 -0.00993 0.00343

Pb1 moved by 0.01500 0.00000 0.00000
O1 0.00512 0.00090 0.00176
O2 -0.00397 0.00593 -0.00363
O3 -0.00158 0.00099 0.00206
O4 0.01191 -0.00651 -0.01040
O5 -0.01981 0.00006 -0.00220
O6 -0.00323 -0.01209 -0.00107
O7 0.00986 0.00947 0.00399
O8 -0.00386 0.00147 -0.00576
O9 0.00949 0.00865 -0.00024
O10 -0.00243 -0.03881 0.02740
O11 0.00187 -0.00147 -0.00566
O12 -0.02695 -0.02851 -0.03728
O13 0.00393 0.01140 0.00025
O14 -0.00684 0.00212 -0.00616
O15 -0.00470 0.00274 0.00428
O16 0.00175 -0.00077 -0.00101
O17 0.00227 -0.00083 -0.00565
O18 0.00366 0.00790 0.00469
O19 0.02928 0.01064 0.02185
O20 -0.01040 0.04649 -0.02936
O21 -0.00774 0.00182 0.01895
O22 0.00456 -0.00378 0.00684
O23 0.01774 -0.00057 -0.00581
O24 -0.00831 -0.01105 -0.00497
F1 -0.00112 0.00085 0.00270
F2 0.00569 -0.00452 -0.00067
F3 -0.00177 -0.00102 0.00281
F4 0.00066 -0.00020 -0.00169
K1 -0.00012 0.00020 0.00001
K2 0.00292 0.00563 0.00362
K3 0.00166 0.00469 0.00289
K4 0.00103 -0.00407 0.00192
K5 -0.00138 -0.00886 -0.00184
K6 0.00221 0.00102 -0.00226
K7 0.00072 -0.00291 0.00164
K8 0.00010 -0.00029 -0.00287
K9 -0.00075 -0.00211 -0.00003
K10 -0.00011 -0.00139 -0.00180
K11 0.00048 0.00123 0.00132
K12 0.00041 0.00212 -0.00018
Ca1 0.00060 0.00173 0.00005
Ca2 0.00073 0.00256 -0.00578
Se1 -0.00063 0.01363 0.00387
Se2 0.00230 -0.01243 -0.00385
Se3 0.08318 0.06550 -0.00048
Se4 0.00098 -0.00361 -0.00855
Se5 0.00329 -0.01326 0.00608
Se6 0.00065 0.01340 0.00397
Se7 -0.00886 -0.06217 -0.00618
Se8 -0.01454 -0.00199 0.00996
Pb1 -0.08331 -0.00024 0.02466
Pb2 0.00341 0.00027 -0.00216

Pb1 moved by -0.01500 0.00000 0.00000
O1 0.00217 -0.00545 -0.00071
O2 0.00019 -0.00042 -0.00225
O3 -0.00045 0.00096 0.00213
O4 -0.00195 0.00469 0.02086
O5 0.03776 -0.00424 -0.03559
O6 -0.00336 -0.01044 0.00008
O7 0.00806 0.01188 0.00581
O8 -0.00766 0.00596 -0.00943
O9 -0.01250 -0.00805 0.00919
O10 0.02587 -0.04757 0.03282
O11 0.00056 -0.00146 -0.00028
O12 -0.03331 0.00851 -0.00086
O13 0.00376 0.01125 0.00027
O14 -0.00659 0.00175 -0.00604
O15 0.00066 -0.00137 -0.00137
O16 0.00072 -0.00365 0.00604
O17 0.00152 -0.00029 -0.00477
O18 -0.00830 -0.00142 -0.00453
O19 0.02931 0.01063 0.02163
O20 -0.01138 0.04706 -0.03031
O21 -0.00788 0.00204 0.01895
O22 0.00477 -0.00382 0.00704
O23 -0.01268 -0.00020 0.00082
O24 -0.00822 -0.01085 -0.00448
F1 -0.00032 -0.00021 0.00222
F2 -0.00194 0.00717 -0.00532
F3 -0.00057 -0.00153 0.00200
F4 0.00069 -0.00003 -0.00137
K1 -0.00005 -0.00052 -0.00002
K2 -0.00056 -0.00417 0.00108
K3 -0.00250 -0.00247 0.00060
K4 -0.00224 0.00293 -0.00368
K5 0.00057 0.00460 0.00258
K6 -0.00112 0.00181 0.00223
K7 -0.00012 0.00377 -0.00318
K8 -0.00252 -0.00063 -0.00279
K9 -0.00058 -0.00156 0.00017
K10 0.00023 -0.00111 -0.00186
K11 0.00025 0.00082 0.00016
K12 0.00001 0.00270 -0.00077
Ca1 0.00037 0.00002 -0.00029
Ca2 -0.00332 -0.00281 0.00549
Se1 -0.00517 0.01154 -0.01077
Se2 -0.00331 0.00439 0.00138
Se3 -0.07266 0.05117 0.00924
Se4 -0.00108 -0.02452 0.00479
Se5 0.00336 -0.01291 0.00563
Se6 0.00095 0.01334 0.00322
Se7 -0.00916 -0.06308 -0.00583
Se8 0.01312 0.00714 -0.00541
Pb1 0.08215 -0.00093 -0.02387
Pb2 0.00448 -0.00044 -0.00066

Pb1 moved by 0.00389 0.01449 0.00001
O1 0.00199 -0.00868 -0.00141
O2 0.00053 -0.00210 -0.00343
O3 -0.00298 0.00222 0.00432
O4 -0.00208 0.01229 0.00386
O5 0.00353 0.00425 -0.01710
O6 -0.00607 -0.01679 -0.00300
O7 0.00018 -0.00136 0.00492
O8 -0.00117 -0.00335 0.00429
O9 -0.00279 0.04310 0.00198
O10 0.00546 -0.04034 0.03019
O11 0.00344 -0.00116 -0.01007
O12 -0.03185 -0.00148 -0.01971
O13 0.00415 0.01117 0.00114
O14 -0.00654 0.00211 -0.00543
O15 -0.00037 -0.00213 -0.00146
O16 0.00178 -0.00053 -0.00009
O17 0.00232 -0.00044 -0.00581
O18 0.00169 0.01067 0.00419
O19 0.03007 0.01043 0.02201
O20 -0.01008 0.04388 -0.02714
O21 -0.00820 0.00168 0.01953
O22 0.00466 -0.00419 0.00664
O23 0.00991 0.00489 -0.00604
O24 -0.00818 -0.01112 -0.00494
F1 0.00028 -0.00212 0.00123
F2 -0.00099 -0.00337 0.00274
F3 -0.00196 -0.00148 0.00430
F4 0.00054 -0.00093 -0.00090
K1 0.00014 0.00199 -0.00039
K2 0.00597 0.00929 0.00566
K3 0.00401 0.01041 0.00466
K4 -0.00392 -0.00051 -0.00290
K5 -0.00835 0.01061 0.00685
K6 0.00041 -0.00039 0.00062
K7 -0.00328 0.00176 -0.00468
K8 -0.00064 -0.00138 -0.00295
K9 -0.00083 -0.00305 -0.00113
K10 -0.00008 -0.00123 -0.00236
K11 0.00064 0.00127 0.00156
K12 0.00036 0.00239 -0.00086
Ca1 -0.00012 0.00637 -0.00115
Ca2 0.00784 0.00523 -0.01382
Se1 0.00610 0.01320 0.01293
Se2 -0.00595 0.00764 0.00610
Se3 0.02231 0.05323 0.00211
Se4 0.02392 0.00179 -0.03932
Se5 0.00363 -0.01399 0.00426
Se6 0.00028 0.01325 0.00446
Se7 -0.00996 -0.06054 -0.00716
Se8 -0.01087 -0.00263 0.01087
Pb1 -0.02300 -0.10038 0.01242
Pb2 0.00414 0.00056 -0.00056

Pb1 moved by -0.00389 -0.01449 -0.00001
O1 0.00519 0.00409 0.00247
O2 -0.00432 0.00759 -0.00243
O3 0.00097 -0.00029 -0.00013
O4 0.01178 -0.01406 0.00682
O5 0.01427 -0.00841 -0.02090
O6 -0.00055 -0.00573 0.00200
O7 0.01782 0.02276 0.00488
O8 -0.01039 0.01085 -0.01960
O9 -0.00083 -0.04616 0.00867
O10 0.01784 -0.04572 0.02979
O11 -0.00101 -0.00176 0.00409
O12 -0.02475 -0.01944 -0.01935
O13 0.00352 0.01147 -0.00064
O14 -0.00690 0.00176 -0.00679
O15 -0.00368 0.00348 0.00439
O16 0.00066 -0.00389 0.00511
O17 0.00148 -0.00068 -0.00462
O18 -0.00636 -0.00417 -0.00407
O19 0.02852 0.01084 0.02146
O20 -0.01170 0.04967 -0.03249
O21 -0.00742 0.00217 0.01837
O22 0.00466 -0.00339 0.00724
O23 -0.00456 -0.00563 0.00133
O24 -0.00835 -0.01078 -0.00453
F1 -0.00172 0.00278 0.00369
F2 0.00465 0.00658 -0.00873
F3 -0.00040 -0.00104 0.00050
F4 0.00082 0.00071 -0.00217
K1 -0.00033 -0.00232 0.00040
K2 -0.00375 -0.00777 -0.00102
K3 -0.00470 -0.00825 -0.00114
K4 0.00276 -0.00052 0.00110
K5 0.00727 -0.01484 -0.00603
K6 0.00066 0.00320 -0.00078
K7 0.00378 -0.00098 0.00317
K8 -0.00179 0.00048 -0.00265
K9 -0.00051 -0.00061 0.00129
K10 0.00020 -0.00128 -0.00129
K11 0.00009 0.00078 -0.00007
K12 0.00005 0.00242 -0.00007
Ca1 0.00112 -0.00466 0.00093
Ca2 -0.01013 -0.00560 0.01338
Se1 -0.01172 0.01193 -0.01975
Se2 0.00511 -0.01575 -0.00870
Se3 -0.01164 0.06337 0.00708
Se4 -0.02444 -0.03017 0.03612
Se5 0.00304 -0.01218 0.00746
Se6 0.00131 0.01350 0.00275
Se7 -0.00807 -0.06468 -0.00486
Se8 0.00952 0.00780 -0.00634
Pb1 0.01917 0.10321 -0.01307
Pb2 0.00376 -0.00072 -0.00224

Pb1 moved by 0.00249 0.00283 0.01452
O1 0.00443 -0.00509 0.00205
O2 0.00196 -0.00338 0.00497
O3 0.00092 0.00150 -0.00265
O4 -0.01175 0.01531 0.02640
O5 0.00082 0.00126 0.00095
O6 -0.01157 -0.02319 -0.00667
O7 0.01057 0.01348 0.00760
O8 -0.00627 0.00522 -0.00718
O9 -0.00335 -0.00690 0.02262
O10 0.01492 -0.04921 0.04058
O11 0.00727 -0.00241 -0.01821
O12 -0.04410 -0.00616 -0.00508
O13 0.00321 0.01096 -0.00275
O14 -0.01009 0.00256 -0.01505
O15 -0.00178 -0.00211 0.00059
O16 -0.00270 0.00310 -0.01085
O17 0.00590 -0.00058 -0.01355
O18 0.00272 0.00578 -0.00626
O19 0.02847 0.00992 0.01862
O20 -0.01125 0.04946 -0.03250
O21 -0.00644 0.00126 0.01404
O22 0.00150 -0.00157 0.00047
O23 0.00868 -0.00466 -0.01481
O24 -0.00846 -0.01200 -0.00892
F1 -0.00061 -0.00071 0.00252
F2 0.00308 0.00696 0.00396
F3 -0.00070 0.00005 0.00088
F4 0.00100 -0.00048 -0.00600
K1 -0.00119 0.00192 0.00300
K2 0.00359 0.00511 -0.00204
K3 0.00228 0.00412 -0.00382
K4 0.00203 -0.00411 -0.00170
K5 -0.00493 0.00516 -0.00579
K6 -0.00231 0.00137 0.00144
K7 0.00341 -0.00418 -0.00032
K8 -0.00022 -0.00019 -0.00083
K9 -0.00117 -0.00299 0.00404
K10 -0.00075 -0.00214 0.00255
K11 0.00105 0.00169 0.00660
K12 0.00087 0.00136 0.00345
Ca1 0.00344 0.00311 0.00649
Ca2 -0.00734 -0.00747 -0.00117
Se1 0.01612 0.01803 0.03811
Se2 -0.00529 0.00707 -0.00610
Se3 0.02031 0.06260 -0.01674
Se4 -0.00453 -0.02723 0.00159
Se5 0.00528 -0.01449 0.01433
Se6 -0.00018 0.01265 0.01419
Se7 -0.00913 -0.06237 -0.00041
Se8 -0.00870 0.00552 0.03928
Pb1 0.00785 -0.01407 -0.09887
Pb2 0.00318 0.00113 0.00700

Pb1 moved by -0.00249 -0.00283 -0.01452
O1 0.00282 0.00054 -0.00106
O2 -0.00578 0.00893 -0.01090
O3 -0.00298 0.00046 0.00690
O4 0.02100 -0.01569 -0.01264
O5 0.01730 -0.00545 -0.03869
O6 0.00487 0.00050 0.00565
O7 0.00737 0.00787 0.00226
O8 -0.00520 0.00218 -0.00795
O9 0.00024 0.00735 -0.01369
O10 0.00846 -0.03692 0.01933
O11 -0.00478 -0.00054 0.01222
O12 -0.01258 -0.01469 -0.03417
O13 0.00447 0.01168 0.00329
O14 -0.00332 0.00131 0.00287
O15 -0.00224 0.00347 0.00224
O16 0.00520 -0.00759 0.01602
O17 -0.00213 -0.00051 0.00316
O18 -0.00752 0.00063 0.00641
O19 0.03012 0.01136 0.02485
O20 -0.01055 0.04411 -0.02722
O21 -0.00918 0.00261 0.02384
O22 0.00783 -0.00603 0.01344
O23 -0.00370 0.00391 0.00982
O24 -0.00806 -0.00990 -0.00052
F1 -0.00084 0.00135 0.00246
F2 0.00059 -0.00431 -0.01003
F3 -0.00165 -0.00260 0.00387
F4 0.00035 0.00024 0.00296
K1 0.00101 -0.00221 -0.00303
K2 -0.00130 -0.00363 0.00683
K3 -0.00305 -0.00199 0.00722
K4 -0.00321 0.00303 -0.00015
K5 0.00400 -0.00947 0.00642
K6 0.00335 0.00144 -0.00161
K7 -0.00290 0.00507 -0.00111
K8 -0.00223 -0.00072 -0.00477
K9 -0.00016 -0.00069 -0.00391
K10 0.00089 -0.00035 -0.00623
K11 -0.00032 0.00035 -0.00513
K12 -0.00047 0.00348 -0.00440
Ca1 -0.00243 -0.00131 -0.00677
Ca2 0.00495 0.00723 0.00112
Se1 -0.02163 0.00732 -0.04431
Se2 0.00431 -0.01514 0.00373
Se3 -0.00973 0.05405 0.02601
Se4 0.00426 -0.00093 -0.00550
Se5 0.00140 -0.01170 -0.00268
Se6 0.00176 0.01410 -0.00702
Se7 -0.00890 -0.06291 -0.01156
Se8 0.00740 -0.00051 -0.03562
Pb1 -0.01184 0.01257 0.09757
Pb2 0.00473 -0.00133 -0.00977

Pb2 moved by 0.01500 0.00000 0.00000
O1 0.00957 0.00234 0.00512
O2 -0.00136 0.00420 -0.00643
O3 -0.00032 0.00098 -0.00060
O4 0.00471 -0.00071 0.00512
O5 0.00902 -0.00219 -0.01901
O6 -0.00326 -0.01122 -0.00051
O7 0.00898 0.01060 0.00465
O8 -0.00587 0.00374 -0.00774
O9 -0.00110 0.00004 0.00396
O10 0.01218 -0.04338 0.03049
O11 0.00066 -0.00145 -0.00306
O12 -0.02831 -0.01036 -0.01937
O13 0.00388 0.01046 -0.00032
O14 0.00013 -0.00367 -0.02150
O15 0.01305 0.00045 -0.00185
O16 -0.00087 0.00095 0.00186
O17 0.01282 0.00753 -0.00989
O18 -0.00087 0.00645 0.00132
O19 0.03381 -0.00772 0.00255
O20 -0.02488 0.05116 -0.03250
O21 -0.03673 0.00400 0.03598
O22 0.00656 -0.00603 0.00871
O23 0.00005 0.00175 0.00059
O24 -0.00730 -0.01213 -0.00563
F1 -0.00074 0.00024 0.00231
F2 0.00124 0.00157 -0.00260
F3 0.00260 -0.00697 0.00470
F4 0.00027 0.00043 -0.00127
K1 -0.00014 0.00021 0.00001
K2 0.00245 0.00095 0.00235
K3 -0.00056 0.00092 0.00176
K4 -0.00047 -0.00033 -0.00032
K5 -0.00026 -0.00243 0.00066
K6 0.00045 0.00113 -0.00016
K7 0.00063 -0.00286 0.00162
K8 0.00051 0.00448 -0.00151
K9 0.00101 -0.00225 -0.00222
K10 0.00213 0.00232 -0.00069
K11 0.00204 -0.00246 0.00352
K12 -0.00073 -0.00442 -0.00268
Ca1 0.00063 0.00172 0.00006
Ca2 0.00085 0.00248 -0.00564
Se1 -0.00279 0.01240 -0.00314
Se2 -0.01429 -0.00855 0.00631
Se3 0.00537 0.05872 0.00433
Se4 -0.00035 -0.01402 -0.00139
Se5 0.00558 -0.01206 0.01325
Se6 0.00158 0.02381 -0.00289
Se7 0.06920 -0.05570 -0.01077
Se8 0.00216 -0.00593 -0.00048
Pb1 -0.00291 0.00005 -0.00005
Pb2 -0.07997 0.00074 0.02301

Pb2 moved by -0.01500 0.00000 0.00000
O1 -0.00236 -0.00690 -0.00403
O2 -0.00246 0.00131 0.00056
O3 -0.00169 0.00098 0.00470
O4 0.00496 -0.00107 0.00523
O5 0.00888 -0.00198 -0.01901
O6 -0.00342 -0.01138 -0.00049
O7 0.00906 0.01080 0.00514
O8 -0.00566 0.00371 -0.00755
O9 -0.00185 0.00059 0.00482
O10 0.01122 -0.04282 0.02956
O11 0.00180 -0.00147 -0.00298
O12 -0.02826 -0.01039 -0.01960
O13 0.00371 0.01211 0.00082
O14 -0.01385 0.00758 0.00919
O15 -0.01671 0.00107 0.00523
O16 0.00331 -0.00538 0.00319
O17 -0.00897 -0.00862 -0.00070
O18 -0.00385 0.00003 -0.00112
O19 0.02846 0.02826 0.04009
O20 0.00305 0.04257 -0.02734
O21 0.02103 -0.00014 0.00167
O22 0.00275 -0.00155 0.00508
O23 0.00539 -0.00236 -0.00510
O24 -0.00912 -0.00970 -0.00383
F1 -0.00071 0.00041 0.00263
F2 0.00242 0.00105 -0.00339
F3 -0.00504 0.00440 0.00012
F4 0.00108 -0.00064 -0.00177
K1 -0.00006 -0.00051 -0.00001
K2 -0.00015 0.00059 0.00240
K3 -0.00021 0.00121 0.00169
K4 -0.00071 -0.00074 -0.00148
K5 -0.00066 -0.00187 0.00007
K6 0.00061 0.00168 0.00004
K7 -0.00016 0.00367 -0.00306
K8 -0.00298 -0.00533 -0.00410
K9 -0.00238 -0.00144 0.00227
K10 -0.00195 -0.00492 -0.00300
K11 -0.00127 0.00457 -0.00210
K12 0.00103 0.00920 0.00172
Ca1 0.00040 0.00001 -0.00029
Ca2 -0.00312 -0.00283 0.00547
Se1 -0.00272 0.01275 -0.00358
Se2 0.01337 0.00049 -0.00892
Se3 0.00507 0.05784 0.00468
Se4 -0.00006 -0.01409 -0.00213
Se5 0.00137 -0.01414 -0.00137
Se6 -0.00030 0.00294 0.01032
Se7 -0.08730 -0.06966 -0.00097
Se8 -0.00349 0.01106 0.00489
Pb1 -0.00184 -0.00063 0.00149
Pb2 0.08434 -0.00035 -0.02514

Pb2 moved by 0.00389 0.01449 0.00001
O1 0.00758 0.00505 0.00467
O2 -0.00131 0.00441 -0.00545
O3 0.00124 0.00132 -0.00507
O4 0.00501 -0.00071 0.00585
O5 0.00857 -0.00231 -0.01843
O6 -0.00303 -0.01146 0.00038
O7 0.00911 0.01054 0.00469
O8 -0.00576 0.00332 -0.00794
O9 -0.00106 0.00044 0.00379
O10 0.01251 -0.04599 0.03265
O11 -0.00078 -0.00019 -0.00078
O12 -0.02752 -0.01058 -0.01922
O13 0.00096 0.00572 -0.00229
O14 -0.01375 0.01548 -0.00752
O15 0.00506 0.00589 -0.00212
O16 0.00364 -0.00700 0.00200
O17 0.00095 0.04552 -0.00942
O18 -0.00386 -0.00310 -0.00187
O19 0.02572 0.01939 0.02138
O20 -0.01703 0.04937 -0.02969
O21 -0.01323 0.00825 0.02108
O22 0.00931 -0.01094 0.01889
O23 0.00437 -0.00308 -0.00520
O24 -0.01701 -0.02307 -0.00473
F1 -0.00087 -0.00050 0.00312
F2 0.00107 0.00109 -0.00111
F3 -0.00398 -0.00655 0.00816
F4 0.00167 -0.00258 -0.00275
K1 0.00014 0.00203 -0.00040
K2 0.00171 -0.00016 0.00222
K3 -0.00053 0.00109 0.00119
K4 -0.00031 -0.00029 -0.00009
K5 -0.00031 -0.00215 -0.00004
K6 0.00037 0.00017 -0.00128
K7 -0.00316 0.00179 -0.00461
K8 0.00367 0.00805 0.00059
K9 -0.00080 -0.00364 0.00077
K10 0.00438 0.00811 0.00107
K11 -0.00298 0.00102 -0.00127
K12 -0.00759 0.01510 0.00585
Ca1 -0.00011 0.00642 -0.00117
Ca2 0.00768 0.00530 -0.01346
Se1 -0.00246 0.01168 -0.00497
Se2 -0.01058 -0.00922 0.00707
Se3 0.00426 0.06025 0.00338
Se4 -0.00073 -0.01418 -0.00091
Se5 0.01243 -0.01270 0.02246
Se6 0.02496 0.02967 -0.03416
Se7 0.00817 -0.06751 -0.00851
Se8 -0.00638 0.01427 0.00972
Pb1 -0.00217 0.00034 0.00158
Pb2 -0.01724 -0.10320 0.01192

Pb2 moved by -0.00389 -0.01449 -0.00001
O1 -0.00035 -0.00964 -0.00355
O2 -0.00248 0.00109 -0.00040
O3 -0.00325 0.00062 0.00921
O4 0.00466 -0.00107 0.00451
O5 0.00933 -0.00185 -0.01959
O6 -0.00364 -0.01115 -0.00137
O7 0.00893 0.01087 0.00512
O8 -0.00576 0.00412 -0.00734
O9 -0.00190 0.00020 0.00500
O10 0.01089 -0.04020 0.02737
O11 0.00321 -0.00270 -0.00525
O12 -0.02906 -0.01017 -0.01974
O13 0.00667 0.01684 0.00280
O14 0.00029 -0.01164 -0.00504
O15 -0.00901 -0.00440 0.00524
O16 -0.00120 0.00259 0.00302
O17 0.00348 -0.04298 -0.00287
O18 -0.00076 0.00961 0.00205
O19 0.03289 0.00205 0.02220
O20 -0.00466 0.04405 -0.02991
O21 -0.00229 -0.00439 0.01680
O22 0.00005 0.00330 -0.00497
O23 0.00108 0.00249 0.00069
O24 0.00053 0.00117 -0.00472
F1 -0.00059 0.00115 0.00184
F2 0.00260 0.00151 -0.00486
F3 0.00163 0.00342 -0.00335
F4 -0.00032 0.00234 -0.00028
K1 -0.00033 -0.00233 0.00038
K2 0.00060 0.00168 0.00248
K3 -0.00025 0.00104 0.00226
K4 -0.00087 -0.00078 -0.00172
K5 -0.00061 -0.00214 0.00075
K6 0.00069 0.00263 0.00114
K7 0.00374 -0.00090 0.00314
K8 -0.00602 -0.00894 -0.00614
K9 -0.00054 -0.00003 -0.00059
K10 -0.00434 -0.01065 -0.00479
K11 0.00370 0.00098 0.00275
K12 0.00816 -0.01034 -0.00689
Ca1 0.00111 -0.00464 0.00090
Ca2 -0.01026 -0.00554 0.01343
Se1 -0.00307 0.01347 -0.00176
Se2 0.00960 0.00114 -0.00967
Se3 0.00620 0.05628 0.00565
Se4 0.00032 -0.01393 -0.00263
Se5 -0.00567 -0.01346 -0.01066
Se6 -0.02325 -0.00266 0.04104
Se7 -0.02641 -0.05777 -0.00367
Se8 0.00487 -0.00907 -0.00518
Pb1 -0.00257 -0.00093 -0.00016
Pb2 0.02424 0.09964 -0.01263

Pb2 moved by 0.00249 0.00283 0.01452
O1 0.00875 0.00029 -0.00576
O2 -0.00579 0.00816 -0.01636
O3 0.00500 0.00009 -0.01308
O4 0.00145 -0.00032 -0.00376
O5 0.01032 -0.00277 -0.02392
O6 -0.00395 -0.01163 -0.00353
O7 0.00882 0.00965 0.00070
O8 -0.00892 0.00597 -0.01412
O9 0.00253 0.00024 -0.00396
O10 0.01134 -0.04045 0.02739
O11 0.00318 -0.00095 -0.00781
O12 -0.02908 -0.01110 -0.02255
O13 -0.00444 -0.00043 -0.00598
O14 -0.02267 0.01715 0.01205
O15 0.00422 -0.00352 -0.01074
O16 0.00516 -0.00838 0.01048
O17 0.00022 -0.00764 0.01288
O18 -0.00156 0.00035 0.00166
O19 0.01318 0.01492 0.03645
O20 -0.00785 0.04055 -0.01927
O21 -0.01582 0.00524 0.03890
O22 0.00409 -0.00229 0.00728
O23 0.00298 -0.00313 -0.00310
O24 -0.00663 -0.00817 -0.00210
F1 -0.00040 -0.00003 -0.00201
F2 0.00231 0.00264 -0.00446
F3 0.00010 0.00443 0.00941
F4 0.00079 -0.00114 -0.00152
K1 -0.00119 0.00193 0.00303
K2 0.00216 0.00104 0.00433
K3 -0.00122 0.00015 0.00613
K4 0.00009 0.00014 0.00494
K5 0.00022 -0.00319 0.00429
K6 0.00003 0.00026 0.00390
K7 0.00338 -0.00418 -0.00034
K8 0.00125 0.00394 -0.00722
K9 -0.00348 -0.00189 0.00161
K10 0.00272 0.00183 -0.00732
K11 0.00298 -0.00252 -0.00003
K12 -0.00424 0.00968 -0.00663
Ca1 0.00341 0.00308 0.00653
Ca2 -0.00736 -0.00747 -0.00136
Se1 -0.00083 0.01124 0.00513
Se2 -0.00860 -0.00105 0.03630
Se3 0.00508 0.05858 0.01008
Se4 -0.00116 -0.01477 0.00884
Se5 0.02215 -0.00815 0.04700
Se6 -0.00355 0.00041 0.00735
Se7 0.00617 -0.05829 -0.02721
Se8 -0.00558 0.01380 -0.00271
Pb1 -0.00313 0.00092 0.00908
Pb2 0.01339 -0.01325 -0.09883

Pb2 moved by -0.00249 -0.00283 -0.01452
O1 -0.00139 -0.00478 0.00686
O2 0.00194 -0.00258 0.01036
O3 -0.00707 0.00189 0.01722
O4 0.00821 -0.00146 0.01408
O5 0.00758 -0.00141 -0.01409
O6 -0.00273 -0.01097 0.00251
O7 0.00921 0.01175 0.00909
O8 -0.00261 0.00149 -0.00118
O9 -0.00547 0.00036 0.01271
O10 0.01208 -0.04577 0.03271
O11 -0.00070 -0.00198 0.00171
O12 -0.02749 -0.00966 -0.01640
O13 0.01214 0.02316 0.00651
O14 0.00964 -0.01471 -0.02768
O15 -0.00781 0.00501 0.01411
O16 -0.00269 0.00392 -0.00537
O17 0.00373 0.00670 -0.02346
O18 -0.00312 0.00612 -0.00141
O19 0.04552 0.00645 0.00732
O20 -0.01391 0.05293 -0.04025
O21 -0.00003 -0.00136 -0.00128
O22 0.00517 -0.00525 0.00646
O23 0.00244 0.00253 -0.00132
O24 -0.00980 -0.01367 -0.00741
F1 -0.00105 0.00070 0.00693
F2 0.00136 -0.00002 -0.00147
F3 -0.00245 -0.00699 -0.00451
F4 0.00056 0.00093 -0.00158
K1 0.00101 -0.00226 -0.00302
K2 0.00016 0.00049 0.00037
K3 0.00043 0.00196 -0.00266
K4 -0.00127 -0.00121 -0.00673
K5 -0.00113 -0.00113 -0.00356
K6 0.00103 0.00257 -0.00402
K7 -0.00281 0.00496 -0.00121
K8 -0.00367 -0.00481 0.00153
K9 0.00217 -0.00177 -0.00142
K10 -0.00261 -0.00435 0.00372
K11 -0.00224 0.00458 0.00157
K12 0.00466 -0.00485 0.00579
Ca1 -0.00242 -0.00139 -0.00672
Ca2 0.00489 0.00710 0.00095
Se1 -0.00471 0.01392 -0.01179
Se2 0.00756 -0.00687 -0.03803
Se3 0.00537 0.05801 -0.00110
Se4 0.00076 -0.01335 -0.01234
Se5 -0.01549 -0.01822 -0.03581
Se6 0.00501 0.02638 0.00024
Se7 -0.02432 -0.06704 0.01494
Se8 0.00422 -0.00864 0.00701
Pb1 -0.00163 -0.00147 -0.00769
Pb2 -0.00621 0.01403 0.09881
```

### The modes' shifts

Each relaxed mode's eigenvector was applied to the two cells' dynamical matrices, which gives its frequency in each to first order and keeps the modes paired. The bulk modulus from the two cells is 0.8966/0.02400 = 37.4 GPa. For the highest mode the slope is (849.38 − 843.03)/0.8966 = 7.08 cm⁻¹ per GPa, and its Grüneisen parameter, the modulus times the slope over the frequency, is 37.4 × 7.08/847.2 = 0.31. An error bar is half the difference between the slopes from squeezing and from stretching, so it holds both the noise and the curvature.

| cm⁻¹ | Symmetry | Squeezed | Stretched | Slope (cm⁻¹ per GPa) | Grüneisen parameter | Kinetic energy and motion |
| --- | --- | --- | --- | --- | --- | --- |
| 12.27 | A | 25.82 | 24.62 | 1.34 ± 29.04 | 4.08 | O 44%, K 27%, Se 22% |
| 23.66 | A | 35.72 | 31.90 | 4.26 ± 22.90 | 6.73 | O 44%, Se 23%, K 22% |
| 45.82 | A | 48.53 | 44.63 | 4.35 ± 1.90 | 3.54 | Pb 44%, Se 21%, O 18% |
| 49.49 | A | 52.27 | 50.51 | 1.97 ± 4.35 | 1.49 | K 36%, O 31%, Se 20% |
| 49.95 | A | 52.85 | 49.50 | 3.73 ± 2.92 | 2.79 | K 37%, O 23%, Pb 21% |
| 50.82 | A | 52.73 | 55.54 | -3.14 ± 7.27 | -2.30 | Pb 46%, O 31% |
| 54.14 | A | 56.67 | 52.59 | 4.54 ± 1.32 | 3.14 | Pb 48%, O 24%, Se 17% |
| 56.04 | A | 57.16 | 58.20 | -1.16 ± 3.62 | -0.77 | O 52%, K 25% |
| 57.55 | A | 59.55 | 57.11 | 2.71 ± 1.88 | 1.76 | K 31%, Pb 29%, O 19% |
| 61.00 | A | 62.70 | 61.90 | 0.90 ± 2.95 | 0.55 | Pb 42%, O 24%, K 18% |
| 62.43 | A | 64.80 | 61.15 | 4.07 ± 1.44 | 2.44 | K 38%, Pb 30%, O 20% |
| 67.00 | A | 69.80 | 66.46 | 3.72 ± 2.70 | 2.08 | K 51%, O 27% |
| 68.04 | A | 70.57 | 65.97 | 5.13 ± 0.77 | 2.82 | Se 37%, O 27%, K 26%; shifts SeO₃ groups |
| 72.09 | A | 76.26 | 69.55 | 7.48 ± 2.19 | 3.88 | O 47%, Se 22%, K 19% |
| 72.90 | A | 75.64 | 71.05 | 5.12 ± 1.25 | 2.63 | K 56%, O 27% |
| 75.99 | A | 79.15 | 74.19 | 5.53 ± 1.79 | 2.72 | K 36%, O 34%, Se 25% |
| 76.73 | A | 78.92 | 75.44 | 3.88 ± 1.20 | 1.89 | K 26%, Se 24%, Pb 24% |
| 77.61 | A | 80.14 | 76.24 | 4.35 ± 1.50 | 2.10 | K 38%, O 29%, Se 17% |
| 78.50 | A | 81.86 | 78.10 | 4.20 ± 3.51 | 2.00 | K 53%, O 26%, Se 19% |
| 80.39 | A | 81.07 | 81.42 | -0.39 ± 1.90 | -0.18 | K 51%, Se 20%, O 19% |
| 80.69 | A | 82.67 | 79.58 | 3.45 ± 1.15 | 1.60 | K 34%, O 30%, Se 28% |
| 81.53 | A | 82.87 | 80.87 | 2.22 ± 0.87 | 1.02 | O 30%, K 29%, Se 28% |
| 84.88 | A | 86.82 | 83.65 | 3.53 ± 0.98 | 1.55 | Se 36%, O 29%, K 27%; shifts SeO₃ groups |
| 86.74 | A | 92.11 | 84.00 | 9.04 ± 3.38 | 3.90 | K 44%, O 24%, Se 24% |
| 88.69 | A | 90.03 | 88.05 | 2.21 ± 0.90 | 0.93 | K 49%, O 24%, Se 22% |
| 89.45 | A | 91.59 | 87.83 | 4.19 ± 0.80 | 1.75 | Se 36%, O 31%, K 29% |
| 91.47 | A | 92.70 | 91.01 | 1.87 ± 0.96 | 0.77 | O 37%, Se 31%, K 29% |
| 94.73 | A | 96.68 | 93.35 | 3.72 ± 0.82 | 1.47 | K 58%, Se 23%, O 15% |
| 95.15 | A | 96.64 | 94.41 | 2.48 ± 0.97 | 0.97 | K 34%, O 28%, Se 27% |
| 95.65 | A | 99.29 | 93.40 | 6.57 ± 1.87 | 2.56 | O 42%, K 40% |
| 95.77 | A | 98.29 | 94.14 | 4.64 ± 1.23 | 1.81 | K 37%, O 28%, Se 28% |
| 97.66 | A | 99.82 | 96.28 | 3.95 ± 1.06 | 1.51 | K 38%, O 30%, Se 27% |
| 98.20 | A | 100.25 | 97.10 | 3.52 ± 1.25 | 1.34 | K 43%, O 29%, Se 21% |
| 98.93 | A | 102.69 | 96.04 | 7.41 ± 1.35 | 2.80 | O 34%, K 31%, Se 21% |
| 101.16 | A | 105.16 | 98.70 | 7.20 ± 2.07 | 2.66 | O 50%, Se 22%, K 19% |
| 102.80 | A | 107.22 | 101.55 | 6.32 ± 3.86 | 2.30 | K 33%, O 33%, Se 17% |
| 105.31 | A | 107.01 | 104.54 | 2.76 ± 1.18 | 0.98 | K 42%, O 36% |
| 106.90 | A | 111.17 | 103.92 | 8.08 ± 1.84 | 2.82 | K 38%, O 33%, Se 20% |
| 108.01 | A | 111.48 | 105.54 | 6.63 ± 1.44 | 2.29 | O 37%, K 32%, Se 21% |
| 108.76 | A | 110.97 | 106.94 | 4.50 ± 0.66 | 1.54 | K 53%, Se 21%, O 20% |
| 111.77 | A | 114.63 | 109.62 | 5.59 ± 1.06 | 1.87 | K 58%, O 30% |
| 112.49 | A | 116.14 | 110.65 | 6.12 ± 2.33 | 2.03 | K 38%, O 30%, Se 26% |
| 114.16 | A | 117.33 | 111.80 | 6.17 ± 1.22 | 2.02 | O 40%, K 34% |
| 114.34 | A | 117.19 | 111.71 | 6.11 ± 0.55 | 2.00 | K 56%, Se 19% |
| 116.41 | A | 117.57 | 115.91 | 1.86 ± 0.84 | 0.60 | K 33%, O 31%, Se 23% |
| 118.32 | A | 121.24 | 115.74 | 6.13 ± 0.69 | 1.94 | K 41%, O 25%, Se 20% |
| 120.73 | A | 124.45 | 117.94 | 7.26 ± 1.40 | 2.25 | K 40%, O 33%, Se 20% |
| 121.10 | A | 124.79 | 117.96 | 7.62 ± 0.98 | 2.35 | K 43%, O 26%, Se 25% |
| 122.56 | A | 126.04 | 120.41 | 6.28 ± 1.79 | 1.91 | K 46%, O 27%, Se 18% |
| 123.28 | A | 126.59 | 120.28 | 7.05 ± 0.69 | 2.14 | K 51%, Se 27%, O 18% |
| 124.84 | A | 128.92 | 121.55 | 8.22 ± 1.29 | 2.46 | O 43%, K 31%, Se 19% |
| 128.09 | A | 130.75 | 125.78 | 5.54 ± 0.67 | 1.62 | K 42%, O 31%, Se 17% |
| 128.72 | A | 130.94 | 127.57 | 3.76 ± 1.39 | 1.09 | O 52%, K 31% |
| 129.28 | A | 131.11 | 127.94 | 3.53 ± 0.71 | 1.02 | O 42%, K 33% |
| 129.65 | A | 134.44 | 125.87 | 9.56 ± 1.59 | 2.75 | K 60%, O 25% |
| 130.12 | A | 134.50 | 126.57 | 8.84 ± 1.36 | 2.54 | K 50%, O 30% |
| 131.98 | A | 135.79 | 128.50 | 8.13 ± 0.75 | 2.30 | K 55%, O 18% |
| 135.36 | A | 139.43 | 131.62 | 8.71 ± 0.79 | 2.40 | K 51%, O 28%, Se 15% |
| 136.05 | A | 139.13 | 133.44 | 6.34 ± 0.83 | 1.74 | O 40%, K 28% |
| 137.53 | A | 139.12 | 136.33 | 3.11 ± 0.58 | 0.84 | K 51%, F 30% |
| 138.44 | A | 142.22 | 135.27 | 7.75 ± 1.04 | 2.09 | K 46%, O 32% |
| 141.62 | A | 144.78 | 138.84 | 6.63 ± 0.74 | 1.75 | K 60% |
| 143.50 | A | 147.34 | 140.13 | 8.04 ± 0.92 | 2.09 | K 41%, O 32%, Se 21% |
| 143.72 | A | 147.05 | 141.04 | 6.71 ± 1.05 | 1.74 | K 61%, O 20% |
| 144.85 | A | 147.86 | 142.34 | 6.15 ± 0.87 | 1.59 | K 53%, O 22% |
| 146.64 | A | 151.02 | 142.64 | 9.34 ± 0.87 | 2.38 | K 53%, O 22%, Se 17% |
| 147.46 | A | 151.34 | 143.97 | 8.22 ± 0.83 | 2.08 | K 59%, O 23% |
| 147.94 | A | 152.27 | 144.31 | 8.88 ± 1.22 | 2.24 | K 43%, O 34% |
| 150.76 | A | 154.77 | 147.56 | 8.04 ± 1.30 | 1.99 | O 41%, K 38%, Se 15% |
| 151.71 | A | 155.31 | 148.60 | 7.49 ± 0.92 | 1.85 | K 51%, O 28% |
| 152.54 | A | 156.20 | 149.74 | 7.21 ± 1.32 | 1.76 | O 45%, K 36% |
| 155.58 | A | 157.95 | 153.66 | 4.79 ± 0.74 | 1.15 | O 46%, K 30% |
| 159.29 | A | 162.39 | 157.26 | 5.72 ± 1.48 | 1.34 | O 32%, F 28%, K 25% |
| 159.71 | A | 164.22 | 156.14 | 9.01 ± 1.49 | 2.11 | K 44%, O 31% |
| 162.95 | A | 165.94 | 160.66 | 5.89 ± 1.07 | 1.35 | O 38%, Se 32%, F 16% |
| 163.28 | A | 166.22 | 161.04 | 5.77 ± 1.06 | 1.32 | O 36%, K 31%, F 19% |
| 164.65 | A | 166.42 | 163.65 | 3.10 ± 1.02 | 0.70 | O 39%, Se 24%, F 21% |
| 166.39 | A | 170.57 | 162.87 | 8.58 ± 1.16 | 1.93 | O 38%, K 33%, F 16% |
| 168.88 | A | 173.34 | 165.03 | 9.26 ± 1.13 | 2.05 | F 47%, O 24%, K 18% |
| 171.07 | A | 174.86 | 168.27 | 7.35 ± 1.47 | 1.60 | O 52%, F 24% |
| 174.18 | A | 177.52 | 171.30 | 6.94 ± 0.85 | 1.49 | O 39%, K 24%, Se 24% |
| 175.45 | A | 178.27 | 173.36 | 5.47 ± 1.09 | 1.16 | O 40%, K 38% |
| 178.33 | A | 180.83 | 176.28 | 5.07 ± 0.76 | 1.06 | O 41%, Se 26%, F 21% |
| 179.29 | A | 181.09 | 177.89 | 3.57 ± 0.62 | 0.74 | O 42%, F 27%, K 17% |
| 179.78 | A | 182.98 | 177.07 | 6.59 ± 0.87 | 1.37 | O 43%, K 27%, F 16% |
| 184.97 | A | 187.56 | 182.90 | 5.20 ± 0.83 | 1.05 | K 57%, O 26% |
| 190.05 | A | 193.26 | 187.35 | 6.59 ± 0.89 | 1.30 | K 38%, F 35%, O 20% |
| 192.05 | A | 196.84 | 187.92 | 9.95 ± 1.21 | 1.94 | F 35%, K 33%, O 22% |
| 198.91 | A | 203.44 | 194.71 | 9.73 ± 0.84 | 1.83 | F 60%, O 20% |
| 202.56 | A | 206.87 | 198.90 | 8.89 ± 1.17 | 1.64 | O 54%, K 27% |
| 205.96 | A | 209.35 | 202.95 | 7.14 ± 0.77 | 1.29 | F 31%, Ca 27%, O 22% |
| 208.88 | A | 212.83 | 205.36 | 8.34 ± 0.88 | 1.49 | O 42%, F 28%, K 16% |
| 216.58 | A | 219.70 | 213.70 | 6.69 ± 0.58 | 1.15 | O 33%, K 30%, F 15% |
| 219.88 | A | 223.27 | 216.96 | 7.04 ± 0.87 | 1.20 | O 53%, K 20%, F 19% |
| 232.83 | A | 236.14 | 229.76 | 7.12 ± 0.63 | 1.14 | O 38%, K 32% |
| 233.63 | A | 238.11 | 229.55 | 9.55 ± 0.91 | 1.53 | O 46%, K 41% |
| 246.55 | A | 250.52 | 242.51 | 8.93 ± 0.35 | 1.35 | K 45%, Ca 37% |
| 255.73 | A | 257.75 | 253.55 | 4.69 ± 0.06 | 0.69 | Ca 68%, O 20% |
| 266.97 | A | 269.45 | 264.38 | 5.66 ± 0.16 | 0.79 | Ca 71%, O 17% |
| 267.78 | A | 270.49 | 264.34 | 6.87 ± 0.50 | 0.96 | Ca 69%, O 19% |
| 275.25 | A | 278.12 | 272.38 | 6.40 ± 0.31 | 0.87 | Ca 62%, O 21% |
| 339.27 | A | 345.82 | 332.46 | 14.91 ± 0.43 | 1.64 | F 89% |
| 341.11 | A | 343.37 | 338.98 | 4.90 ± 0.37 | 0.54 | O 88%; bends SeO₃ groups |
| 343.61 | A | 345.58 | 341.74 | 4.28 ± 0.32 | 0.47 | O 85%; bends SeO₃ groups |
| 352.86 | A | 354.93 | 350.79 | 4.62 ± 0.22 | 0.49 | O 78%; bends SeO₃ groups |
| 354.27 | A | 356.77 | 352.01 | 5.31 ± 0.53 | 0.56 | O 69%, F 19%; bends SeO₃ groups |
| 355.18 | A | 356.81 | 353.79 | 3.36 ± 0.44 | 0.35 | O 86%; bends SeO₃ groups |
| 356.96 | A | 359.17 | 354.93 | 4.73 ± 0.44 | 0.50 | O 82%; bends SeO₃ groups |
| 359.96 | A | 361.78 | 358.42 | 3.75 ± 0.51 | 0.39 | O 82%; bends SeO₃ groups |
| 360.11 | A | 361.86 | 358.42 | 3.84 ± 0.28 | 0.40 | O 80%; bends SeO₃ groups |
| 363.34 | A | 364.90 | 361.82 | 3.43 ± 0.23 | 0.35 | O 77%; bends SeO₃ groups |
| 365.10 | A | 367.24 | 363.18 | 4.53 ± 0.48 | 0.46 | O 67%, F 18%; bends SeO₃ groups |
| 365.56 | A | 368.29 | 362.91 | 6.00 ± 0.38 | 0.61 | O 62%, F 21%; bends SeO₃ groups |
| 367.19 | A | 369.11 | 365.47 | 4.07 ± 0.42 | 0.41 | O 84%; bends SeO₃ groups |
| 371.04 | A | 373.51 | 368.63 | 5.44 ± 0.32 | 0.55 | O 71%, F 18%; bends SeO₃ groups |
| 371.93 | A | 375.71 | 368.20 | 8.37 ± 0.47 | 0.84 | O 51%, F 23%, Ca 19%; bends SeO₃ groups |
| 372.91 | A | 374.96 | 371.06 | 4.35 ± 0.45 | 0.44 | O 78%; bends SeO₃ groups |
| 376.30 | A | 378.95 | 373.85 | 5.70 ± 0.51 | 0.57 | O 74%, F 18%; bends SeO₃ groups |
| 383.76 | A | 385.46 | 382.43 | 3.37 ± 0.59 | 0.33 | O 88%; bends SeO₃ groups |
| 386.53 | A | 388.12 | 385.24 | 3.21 ± 0.50 | 0.31 | O 74%; bends SeO₃ groups |
| 396.20 | A | 401.46 | 390.86 | 11.82 ± 0.49 | 1.11 | F 52%, Ca 34% |
| 414.02 | A | 415.16 | 412.88 | 2.54 ± 0.13 | 0.23 | O 72%, Se 27%; bends SeO₃ groups |
| 421.84 | A | 422.82 | 420.87 | 2.17 ± 0.13 | 0.19 | O 76%, Se 24%; bends SeO₃ groups |
| 440.95 | A | 442.01 | 440.12 | 2.10 ± 0.35 | 0.18 | O 75%, Se 23%; bends SeO₃ groups |
| 445.40 | A | 446.57 | 444.71 | 2.07 ± 0.65 | 0.17 | O 78%, Se 22%; bends SeO₃ groups |
| 445.92 | A | 446.76 | 445.41 | 1.50 ± 0.46 | 0.13 | O 76%, Se 22%; bends SeO₃ groups |
| 449.60 | A | 450.73 | 448.69 | 2.27 ± 0.36 | 0.19 | O 78%, Se 20%; bends SeO₃ groups |
| 453.07 | A | 454.25 | 452.06 | 2.44 ± 0.32 | 0.20 | O 79%, Se 20%; bends SeO₃ groups |
| 456.43 | A | 457.58 | 455.55 | 2.26 ± 0.42 | 0.19 | O 77%, Se 18%; bends SeO₃ groups |
| 675.30 | A | 676.69 | 672.87 | 4.25 ± 0.97 | 0.24 | O 82%, Se 18%; stretches Se–O out of phase |
| 679.36 | A | 680.95 | 676.56 | 4.90 ± 1.13 | 0.27 | O 82%, Se 18%; stretches Se–O out of phase |
| 710.10 | A | 711.90 | 704.31 | 8.46 ± 4.06 | 0.45 | O 81%, Se 19%; stretches Se–O out of phase |
| 718.21 | A | 719.50 | 712.23 | 8.11 ± 4.86 | 0.42 | O 81%, Se 19%; stretches Se–O out of phase |
| 726.14 | A | 730.60 | 720.87 | 10.85 ± 0.38 | 0.56 | O 82%, Se 18%; stretches Se–O out of phase |
| 728.53 | A | 731.88 | 723.34 | 9.53 ± 1.62 | 0.49 | O 82%, Se 18%; stretches Se–O out of phase |
| 744.46 | A | 745.52 | 741.00 | 5.04 ± 2.43 | 0.25 | O 82%, Se 18%; stretches Se–O out of phase |
| 755.38 | A | 756.49 | 752.13 | 4.86 ± 2.17 | 0.24 | O 83%, Se 17%; stretches Se–O out of phase |
| 757.22 | A | 756.54 | 755.92 | 0.68 ± 2.17 | 0.03 | O 82%, Se 18%; stretches Se–O out of phase |
| 762.93 | A | 763.98 | 758.29 | 6.35 ± 3.73 | 0.31 | O 83%, Se 16%; stretches Se–O out of phase |
| 763.91 | A | 764.59 | 759.06 | 6.17 ± 4.36 | 0.30 | O 82%, Se 18%; stretches Se–O out of phase |
| 765.90 | A | 766.07 | 764.88 | 1.34 ± 0.88 | 0.07 | O 81%, Se 19%; stretches Se–O out of phase |
| 772.40 | A | 773.57 | 769.52 | 4.52 ± 1.70 | 0.22 | O 82%, Se 17%; stretches Se–O out of phase |
| 795.52 | A | 796.74 | 791.73 | 5.58 ± 2.62 | 0.26 | O 84%, Se 16%; stretches Se–O |
| 801.25 | A | 802.88 | 797.78 | 5.69 ± 1.78 | 0.27 | O 84%, Se 16%; stretches Se–O |
| 805.89 | A | 805.67 | 804.29 | 1.54 ± 1.96 | 0.07 | O 83%, Se 17%; stretches Se–O out of phase |
| 819.13 | A | 819.22 | 817.86 | 1.52 ± 1.24 | 0.07 | O 90%; stretches Se–O symmetrically |
| 824.13 | A | 826.11 | 821.56 | 5.07 ± 0.42 | 0.23 | O 89%; stretches Se–O |
| 827.77 | A | 829.35 | 824.39 | 5.53 ± 1.75 | 0.25 | O 89%; stretches Se–O |
| 829.28 | A | 830.35 | 820.76 | 10.70 ± 7.82 | 0.48 | O 89%; stretches Se–O symmetrically |
| 832.12 | A | 832.82 | 829.83 | 3.34 ± 1.63 | 0.15 | O 89%; stretches Se–O symmetrically |
| 839.90 | A | 841.65 | 831.66 | 11.15 ± 6.72 | 0.50 | O 89%; stretches Se–O |
| 842.43 | A | 845.35 | 837.96 | 8.24 ± 1.33 | 0.37 | O 88%; stretches Se–O |
| 847.22 | A | 849.38 | 843.03 | 7.08 ± 1.92 | 0.31 | O 88%; stretches Se–O |

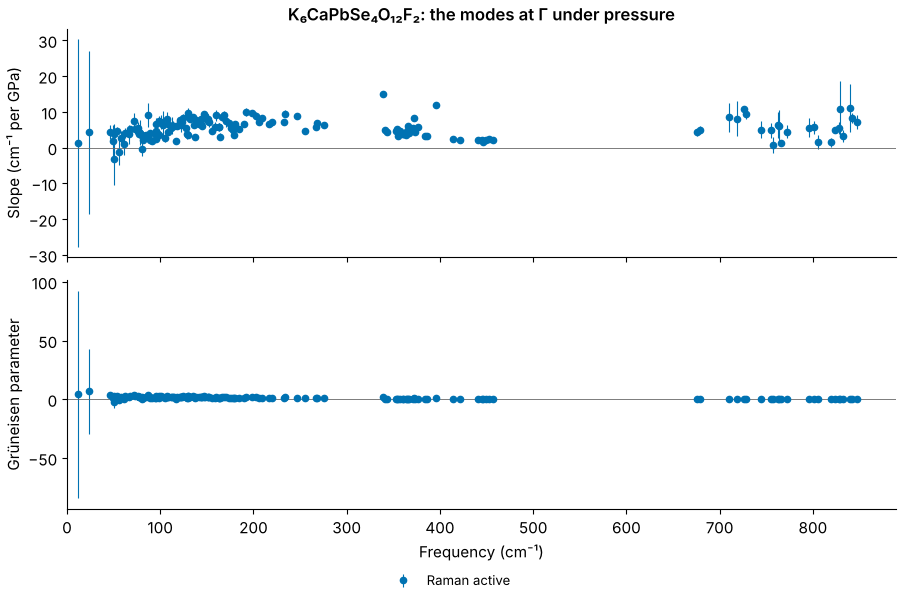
The slope with pressure (top) and the Grüneisen parameter (bottom) of each mode at Γ of polymorph F1 of K6CaPbSe4O12F2. An error bar is half the difference between the slopes from squeezing and from stretching.

The error bars are numerical, and rounded up. They leave out the functional's own error, which is usually the larger, and all effects of temperature.

```
Our DFT code, r²SCAN+rVV10, the forces in the squeezed cell: 52 atoms (P1 at rest), 4×3×2 k-points, 500 eV, 5 s (median of 313 runs) on one NVIDIA GB200 GPU
Our DFT code, r²SCAN+rVV10, the forces in the stretched cell: 52 atoms (P1 at rest), 4×3×2 k-points, 500 eV, 5 s (median of 313 runs) on one NVIDIA GB200 GPU
```
